# Simulated properties of ZnSb12O19, polymorph S1 (part 2 of 3)

The nominal charges in ZnSb12O19 are Zn +2, Sb +3 and O -2. A structure search gave the polymorphs and their orderings their names. “The learned potential” is the interatomic potential of that search. Our DFT code, like VASP, is a plane-wave DFT code. These logs supplement a report on the compound, whose other calculations supply the inputs that aren't derived here.

S1, an ordered state, as relaxed in r²SCAN+rVV10 with no U, in fractional coordinates:
P1; a 9.617, b 9.903, c 12.556, α 68.5, β 75.4, γ 84.9
Zn 0.182 0.169 0.586
Zn 0.303 0.489 0.817
Sb 0.992 0.968 0.463
Sb 0.610 0.940 0.137
Sb 0.047 0.565 0.562
Sb 0.914 0.349 0.424
Sb 0.326 0.137 0.831
Sb 0.818 0.699 0.343
Sb 0.820 0.179 0.719
Sb 0.188 0.778 0.219
Sb 0.516 0.295 0.570
Sb 0.396 0.667 0.511
Sb 0.672 0.570 0.683
Sb 0.349 0.396 0.258
Sb 0.975 0.959 0.970
Sb 0.618 0.919 0.610
Sb 0.069 0.566 0.049
Sb 0.928 0.340 0.927
Sb 0.391 0.062 0.386
Sb 0.167 0.147 0.170
Sb 0.831 0.811 0.815
Sb 0.800 0.174 0.222
Sb 0.194 0.820 0.723
Sb 0.572 0.358 0.968
Sb 0.422 0.704 0.966
Sb 0.658 0.589 0.157
O 0.744 0.297 0.562
O 0.994 0.246 0.587
O 0.291 0.226 0.671
O 0.246 0.976 0.569
O 0.776 0.962 0.473
O 0.746 0.993 0.214
O 0.028 0.770 0.458
O 0.986 0.766 0.208
O 0.551 0.740 0.593
O 0.673 0.742 0.229
O 0.794 0.507 0.329
O 0.985 0.528 0.433
O 0.249 0.546 0.494
O 0.264 0.648 0.671
O 0.524 0.212 0.741
O 0.299 0.239 0.420
O 0.970 0.006 0.801
O 0.501 0.491 0.581
O 0.506 0.478 0.290
O 0.984 0.222 0.092
O 0.993 0.518 0.930
O 0.233 0.015 0.332
O 0.212 0.984 0.114
O 0.762 0.962 0.996
O 0.767 0.999 0.700
O 0.996 0.760 0.969
O 0.006 0.786 0.702
O 0.524 0.746 0.084
O 0.719 0.750 0.712
O 0.752 0.459 0.853
O 0.742 0.293 0.058
O 0.260 0.581 0.940
O 0.239 0.716 0.079
O 0.456 0.231 0.225
O 0.247 0.292 0.886
O 0.986 0.054 0.290
O 0.502 0.506 0.047
O 0.504 0.511 0.816
Zn has 4 O at 1.89–2.04 Å; Sb has 3 or 4 O at 1.92–2.31 Å (uncounted ones from 2.36).
By those neighbours, no two Zn share an anion; the Sb polyhedra share corners and edges with one another and form a three-dimensional network. All the bonds between cations and anions together form a three-dimensional network.

A calculation below may use another cell or other axes, or relax the structure again.

## The vibrations under pressure: polymorph S1 of ZnSb12O19

The modes are from r²SCAN+rVV10, in our DFT code.

Pressure shortens bonds and usually raises their frequencies, and a mode that falls instead may point to a coming distortion. The elastic constants and the atoms' shifts under strain, from strained cells, gave the cell and the atoms for a small pressure of each sign. Each of those cells then had its force constants calculated as the relaxed one had, by displacements of 0.015 Å in r²SCAN+rVV10, in our DFT code.

### The squeezed cell

Its vectors, as rows in Å, are:

```
 9.5797  -0.0019   0.0098
 0.8687   9.8156  -0.0073
 3.1570   4.2992  11.2758
```

It returned this stress in GPa, positive in tension:

```
-0.3280   0.0004  -0.0021
 0.0004  -0.3265   0.0010
-0.0021   0.0010  -0.3238
```

So its pressure is +0.3266 GPa from the relaxed cell's -0.0005, at a volume -1.20% from it. The largest force left on an atom is 7.2 meV/Å. Its displaced cells returned these forces in eV/Å, with the shifts in Å:

```
at rest
O1 0.00108 0.00007 0.00128
O2 0.00115 0.00016 -0.00284
O3 0.00222 0.00208 0.00190
O4 0.00204 -0.00139 -0.00262
O5 -0.00256 -0.00046 -0.00043
O6 0.00051 -0.00012 0.00074
O7 -0.00013 0.00057 -0.00152
O8 -0.00158 -0.00002 0.00024
O9 -0.00052 0.00044 -0.00199
O10 -0.00068 0.00005 0.00074
O11 0.00024 -0.00054 0.00044
O12 -0.00016 0.00072 -0.00101
O13 -0.00195 0.00069 -0.00223
O14 0.00112 -0.00109 0.00043
O15 -0.00131 -0.00037 0.00082
O16 -0.00085 -0.00022 -0.00101
O17 0.00245 0.00135 0.00138
O18 -0.00106 -0.00117 -0.00170
O19 -0.00012 -0.00073 -0.00053
O20 -0.00247 0.00115 0.00109
O21 -0.00003 0.00001 0.00090
O22 0.00142 -0.00097 0.00059
O23 -0.00025 -0.00239 0.00236
O24 -0.00025 0.00005 0.00073
O25 0.00192 0.00256 0.00134
O26 -0.00171 0.00120 0.00092
O27 -0.00016 0.00117 0.00036
O28 -0.00169 0.00174 -0.00015
O29 -0.00162 -0.00184 -0.00052
O30 0.00208 -0.00013 0.00110
O31 0.00261 0.00013 0.00167
O32 -0.00066 -0.00212 0.00104
O33 -0.00021 0.00073 0.00032
O34 0.00175 -0.00142 0.00058
O35 0.00226 0.00526 -0.00435
O36 -0.00078 -0.00022 -0.00024
O37 -0.00022 0.00023 -0.00015
O38 -0.00036 -0.00094 0.00124
Zn1 -0.00103 -0.00034 0.00223
Zn2 -0.00080 -0.00237 0.00139
Sb1 -0.00113 0.00118 0.00246
Sb2 0.00081 -0.00195 -0.00254
Sb3 0.00149 -0.00022 0.00087
Sb4 0.00144 0.00135 0.00258
Sb5 0.00104 0.00044 -0.00395
Sb6 0.00229 0.00049 -0.00138
Sb7 -0.00271 0.00010 -0.00351
Sb8 0.00159 -0.00100 0.00083
Sb9 -0.00215 0.00211 0.00196
Sb10 -0.00077 -0.00201 0.00378
Sb11 -0.00070 0.00190 0.00043
Sb12 0.00021 0.00182 0.00142
Sb13 -0.00120 -0.00287 -0.00040
Sb14 0.00154 -0.00119 0.00020
Sb15 0.00162 0.00071 -0.00268
Sb16 -0.00149 0.00130 0.00007
Sb17 -0.00324 0.00005 0.00221
Sb18 0.00106 0.00231 -0.00331
Sb19 0.00036 -0.00275 -0.00076
Sb20 0.00132 -0.00020 -0.00221
Sb21 0.00065 -0.00064 -0.00099
Sb22 -0.00271 -0.00002 -0.00072
Sb23 -0.00056 -0.00077 0.00130
Sb24 0.00158 -0.00163 -0.00016

O1 moved by 0.01500 0.00000 0.00002
O1 -0.26743 0.02389 0.06228
O2 0.07531 -0.01407 0.00887
O3 0.02851 0.00666 -0.02414
O4 0.00458 -0.00176 -0.00284
O5 -0.00598 0.00025 0.00075
O6 -0.00022 -0.00040 0.00042
O7 0.00031 0.00132 -0.00204
O8 -0.00112 0.00046 -0.00079
O9 -0.00215 0.00081 -0.00180
O10 -0.00225 -0.00014 -0.00033
O11 -0.00940 0.00154 0.00449
O12 0.00670 0.01459 -0.00171
O13 0.00549 0.00003 -0.00234
O14 0.00305 -0.00376 -0.00125
O15 0.01467 0.00270 -0.02278
O16 0.00833 0.00157 0.00224
O17 0.00877 -0.00547 0.00610
O18 0.00320 -0.02291 -0.00092
O19 0.00005 -0.00171 0.00408
O20 -0.00224 0.00126 0.00120
O21 0.00037 -0.00018 0.00040
O22 0.00381 -0.00071 0.00093
O23 0.00003 -0.00228 0.00078
O24 0.00033 -0.00048 0.00278
O25 -0.00377 -0.00434 0.00180
O26 -0.00128 0.00085 0.00110
O27 0.00144 0.00077 0.00052
O28 -0.00245 0.00141 -0.00046
O29 -0.00457 -0.00328 -0.00232
O30 0.00115 0.00082 0.00068
O31 0.00171 0.00020 0.00064
O32 0.00026 -0.00279 -0.00052
O33 0.00044 0.00070 -0.00079
O34 0.00222 -0.00193 0.00153
O35 0.00388 -0.00029 -0.00816
O36 -0.00071 -0.00125 -0.00146
O37 -0.00046 0.00048 -0.00075
O38 -0.00210 -0.00135 0.00040
Zn1 -0.02098 0.00179 0.00072
Zn2 -0.00078 0.00088 0.00260
Sb1 -0.00001 0.00378 0.00321
Sb2 0.00247 -0.00214 -0.00303
Sb3 -0.00798 -0.00686 -0.00324
Sb4 0.09259 -0.01634 -0.06377
Sb5 -0.00049 0.00162 0.00763
Sb6 0.00697 -0.00294 0.00156
Sb7 0.02852 0.00621 -0.00145
Sb8 0.00001 -0.00200 0.00274
Sb9 0.03678 0.01534 0.02939
Sb10 -0.00758 0.00561 -0.00033
Sb11 0.00516 0.00481 0.00409
Sb12 -0.00350 0.00267 -0.00175
Sb13 -0.00431 -0.00378 -0.00326
Sb14 0.00747 -0.00371 0.00003
Sb15 0.00052 0.00100 -0.00078
Sb16 -0.00284 0.00130 -0.00027
Sb17 -0.00558 -0.00231 0.00003
Sb18 -0.00055 0.00346 -0.00135
Sb19 0.00164 0.00131 -0.00059
Sb20 0.00270 -0.00011 -0.00132
Sb21 -0.00235 0.00149 -0.00001
Sb22 -0.00058 -0.00047 0.00011
Sb23 -0.00059 -0.00118 0.00284
Sb24 0.00481 -0.00064 -0.00036

O1 moved by -0.01500 0.00000 -0.00002
O1 0.27042 -0.02306 -0.05719
O2 -0.07026 0.01387 -0.01410
O3 -0.02433 -0.00255 0.02821
O4 -0.00050 -0.00108 -0.00240
O5 0.00089 -0.00115 -0.00163
O6 0.00126 0.00015 0.00106
O7 -0.00059 -0.00016 -0.00102
O8 -0.00208 -0.00052 0.00129
O9 0.00117 0.00007 -0.00219
O10 0.00092 0.00024 0.00183
O11 0.00999 -0.00271 -0.00345
O12 -0.00701 -0.01327 -0.00049
O13 -0.00950 0.00138 -0.00212
O14 -0.00084 0.00164 0.00217
O15 -0.01773 -0.00349 0.02522
O16 -0.01009 -0.00204 -0.00438
O17 -0.00410 0.00836 -0.00337
O18 -0.00554 0.02105 -0.00249
O19 -0.00027 0.00026 -0.00518
O20 -0.00271 0.00103 0.00096
O21 -0.00045 0.00019 0.00141
O22 -0.00101 -0.00124 0.00025
O23 -0.00053 -0.00250 0.00396
O24 -0.00084 0.00059 -0.00136
O25 0.00758 0.00969 0.00069
O26 -0.00217 0.00156 0.00072
O27 -0.00181 0.00160 0.00023
O28 -0.00090 0.00207 0.00017
O29 0.00139 -0.00040 0.00130
O30 0.00303 -0.00110 0.00150
O31 0.00353 0.00006 0.00271
O32 -0.00160 -0.00144 0.00262
O33 -0.00087 0.00075 0.00143
O34 0.00128 -0.00090 -0.00040
O35 0.00058 0.01091 -0.00047
O36 -0.00087 0.00083 0.00098
O37 0.00003 -0.00003 0.00045
O38 0.00142 -0.00052 0.00209
Zn1 0.01896 -0.00238 0.00376
Zn2 -0.00083 -0.00568 0.00015
Sb1 -0.00221 -0.00148 0.00171
Sb2 -0.00088 -0.00174 -0.00204
Sb3 0.01109 0.00638 0.00505
Sb4 -0.08656 0.01898 0.06343
Sb5 0.00265 -0.00080 -0.01558
Sb6 -0.00239 0.00404 -0.00435
Sb7 -0.03283 -0.00663 -0.00391
Sb8 0.00319 0.00002 -0.00108
Sb9 -0.04795 -0.01117 -0.02555
Sb10 0.00611 -0.00973 0.00796
Sb11 -0.00670 -0.00106 -0.00327
Sb12 0.00396 0.00093 0.00467
Sb13 0.00198 -0.00196 0.00252
Sb14 -0.00454 0.00134 0.00039
Sb15 0.00276 0.00041 -0.00462
Sb16 -0.00012 0.00130 0.00043
Sb17 -0.00086 0.00246 0.00445
Sb18 0.00270 0.00114 -0.00529
Sb19 -0.00089 -0.00691 -0.00092
Sb20 -0.00008 -0.00029 -0.00311
Sb21 0.00371 -0.00279 -0.00204
Sb22 -0.00489 0.00043 -0.00154
Sb23 -0.00055 -0.00036 -0.00026
Sb24 -0.00174 -0.00261 0.00003

O1 moved by 0.00132 0.01494 -0.00001
O1 0.00092 -0.05201 0.02109
O2 -0.00128 -0.00709 -0.00170
O3 0.00512 0.00322 -0.00331
O4 0.00212 -0.00086 -0.00298
O5 -0.00254 0.00226 -0.00046
O6 0.00065 0.00059 0.00075
O7 -0.00002 0.00208 -0.00165
O8 -0.00035 0.00045 -0.00088
O9 -0.00252 0.00409 -0.00262
O10 -0.00170 0.00049 -0.00019
O11 0.00267 0.00114 -0.01320
O12 0.00676 -0.00120 -0.00854
O13 -0.00141 0.00011 -0.00256
O14 0.00054 -0.00009 0.00125
O15 -0.00037 -0.00250 -0.00012
O16 -0.00031 0.00075 0.00006
O17 0.00398 -0.00107 0.00186
O18 -0.01338 0.00033 -0.00410
O19 -0.00109 -0.00146 0.00093
O20 -0.00210 0.00121 0.00152
O21 -0.00008 0.00047 0.00092
O22 0.00136 -0.00049 0.00100
O23 -0.00018 -0.00147 0.00199
O24 -0.00007 -0.00018 0.00089
O25 -0.00472 0.01468 -0.01536
O26 -0.00209 0.00057 0.00077
O27 -0.00111 0.00153 0.00091
O28 -0.00225 0.00195 -0.00045
O29 -0.00084 0.00441 0.00085
O30 0.00317 -0.00084 0.00356
O31 0.00308 -0.00004 0.00239
O32 -0.00086 -0.00201 0.00120
O33 -0.00024 0.00045 0.00011
O34 0.00153 -0.00117 0.00099
O35 0.00257 0.00432 -0.00466
O36 -0.00055 0.00023 0.00036
O37 -0.00075 0.00043 0.00028
O38 -0.00164 -0.00091 0.00318
Zn1 -0.00225 -0.00139 0.00255
Zn2 -0.00018 -0.00197 0.00083
Sb1 0.00061 -0.00179 0.00169
Sb2 0.00095 -0.00254 -0.00228
Sb3 -0.00142 -0.00194 -0.00032
Sb4 -0.01169 0.02824 0.01469
Sb5 0.00131 0.00010 -0.00217
Sb6 0.00208 -0.00493 0.00142
Sb7 -0.00126 0.01925 -0.00252
Sb8 0.00076 -0.00157 0.00175
Sb9 0.01640 0.01662 0.00584
Sb10 0.00026 -0.00351 0.00493
Sb11 0.00189 -0.00127 -0.00397
Sb12 0.00070 0.00228 0.00013
Sb13 -0.00155 -0.00272 -0.00056
Sb14 -0.00177 -0.00780 0.00182
Sb15 0.00169 0.00097 -0.00255
Sb16 -0.00272 0.00133 -0.00057
Sb17 -0.00297 -0.00120 0.00198
Sb18 0.00096 0.00163 -0.00396
Sb19 0.00332 -0.00595 0.00089
Sb20 0.00049 -0.00075 -0.00340
Sb21 0.00125 -0.00138 -0.00060
Sb22 -0.00274 0.00008 -0.00186
Sb23 -0.00048 -0.00094 0.00144
Sb24 0.00435 -0.00121 0.00073

O1 moved by -0.00132 -0.01494 0.00001
O1 0.00172 0.05168 -0.01946
O2 0.00343 0.00750 -0.00399
O3 -0.00061 0.00094 0.00696
O4 0.00196 -0.00190 -0.00227
O5 -0.00256 -0.00324 -0.00042
O6 0.00038 -0.00082 0.00073
O7 -0.00023 -0.00096 -0.00139
O8 -0.00282 -0.00050 0.00135
O9 0.00143 -0.00320 -0.00138
O10 0.00034 -0.00038 0.00167
O11 -0.00221 -0.00227 0.01390
O12 -0.00692 0.00267 0.00638
O13 -0.00250 0.00125 -0.00190
O14 0.00169 -0.00206 -0.00037
O15 -0.00222 0.00179 0.00174
O16 -0.00138 -0.00116 -0.00205
O17 0.00088 0.00388 0.00087
O18 0.01106 -0.00251 0.00075
O19 0.00082 -0.00001 -0.00198
O20 -0.00283 0.00108 0.00065
O21 0.00004 -0.00046 0.00089
O22 0.00150 -0.00145 0.00017
O23 -0.00032 -0.00330 0.00272
O24 -0.00042 0.00029 0.00055
O25 0.00867 -0.00991 0.01840
O26 -0.00133 0.00184 0.00107
O27 0.00082 0.00083 -0.00019
O28 -0.00113 0.00153 0.00014
O29 -0.00239 -0.00800 -0.00184
O30 0.00102 0.00055 -0.00132
O31 0.00215 0.00029 0.00096
O32 -0.00048 -0.00223 0.00089
O33 -0.00018 0.00100 0.00053
O34 0.00197 -0.00165 0.00018
O35 0.00194 0.00618 -0.00405
O36 -0.00101 -0.00066 -0.00086
O37 0.00030 0.00003 -0.00057
O38 0.00089 -0.00099 -0.00065
Zn1 0.00020 0.00067 0.00189
Zn2 -0.00141 -0.00276 0.00194
Sb1 -0.00295 0.00415 0.00329
Sb2 0.00067 -0.00136 -0.00279
Sb3 0.00436 0.00152 0.00207
Sb4 0.01373 -0.02534 -0.00854
Sb5 0.00078 0.00078 -0.00566
Sb6 0.00250 0.00593 -0.00413
Sb7 -0.00425 -0.01900 -0.00467
Sb8 0.00241 -0.00044 -0.00008
Sb9 -0.02021 -0.01223 -0.00185
Sb10 -0.00178 -0.00050 0.00265
Sb11 -0.00324 0.00508 0.00475
Sb12 -0.00027 0.00135 0.00268
Sb13 -0.00084 -0.00303 -0.00022
Sb14 0.00493 0.00546 -0.00143
Sb15 0.00156 0.00045 -0.00283
Sb16 -0.00029 0.00129 0.00071
Sb17 -0.00350 0.00126 0.00243
Sb18 0.00115 0.00298 -0.00265
Sb19 -0.00270 0.00042 -0.00245
Sb20 0.00215 0.00034 -0.00101
Sb21 0.00004 0.00007 -0.00140
Sb22 -0.00268 -0.00011 0.00040
Sb23 -0.00064 -0.00060 0.00115
Sb24 -0.00119 -0.00204 -0.00105

O1 moved by 0.00380 0.00517 0.01356
O1 -0.00762 0.00121 -0.17663
O2 0.02295 -0.00468 -0.01362
O3 0.01307 0.00336 -0.01427
O4 0.00268 -0.00080 -0.00511
O5 -0.00133 0.00061 -0.00263
O6 0.00134 0.00047 0.00271
O7 -0.00062 0.00029 -0.00251
O8 -0.00405 -0.00166 0.00358
O9 -0.00341 0.00184 -0.00371
O10 0.00214 -0.00299 0.00392
O11 0.00090 -0.01490 0.01820
O12 -0.00259 -0.01250 -0.01155
O13 -0.00251 -0.00048 -0.00297
O14 0.00119 -0.00324 -0.00168
O15 -0.02237 -0.00439 0.01583
O16 0.00041 0.00173 -0.00064
O17 0.02043 -0.01844 0.00978
O18 -0.00542 -0.00394 -0.00497
O19 -0.00092 -0.00106 0.00068
O20 -0.00118 0.00163 0.00492
O21 0.00175 0.00241 0.00334
O22 0.00170 -0.00066 0.00085
O23 0.00017 -0.00230 0.00341
O24 -0.00249 -0.00134 0.00728
O25 -0.00017 -0.00878 0.00123
O26 0.00000 -0.00336 0.00439
O27 0.00126 -0.00067 -0.00201
O28 -0.00029 0.00043 0.00159
O29 -0.00417 -0.00063 -0.00174
O30 0.00150 0.00118 0.00318
O31 0.00288 0.00049 0.00452
O32 -0.00065 -0.00197 0.00255
O33 -0.00013 0.00103 0.00198
O34 0.00100 0.00013 0.00128
O35 0.00202 0.00574 -0.00421
O36 -0.00074 0.00078 0.00054
O37 -0.00035 0.00226 0.00235
O38 -0.00150 -0.00075 0.00185
Zn1 -0.00742 -0.00038 0.00451
Zn2 -0.00050 -0.00274 0.00167
Sb1 -0.00089 -0.00094 0.00500
Sb2 0.00219 -0.00099 -0.00796
Sb3 0.00311 0.00050 0.00733
Sb4 -0.04116 0.02284 0.09669
Sb5 0.00672 0.00042 -0.00102
Sb6 0.00287 0.01205 -0.00240
Sb7 0.00182 0.02237 0.04365
Sb8 0.00278 -0.00046 -0.00093
Sb9 0.02192 0.01103 0.03252
Sb10 -0.00036 0.00069 0.00545
Sb11 0.00358 0.00126 0.00088
Sb12 0.00201 0.00103 -0.00097
Sb13 -0.00448 -0.00116 -0.01048
Sb14 0.00468 -0.00172 0.00570
Sb15 -0.00005 0.00147 -0.00717
Sb16 -0.00264 -0.00141 -0.00418
Sb17 -0.00330 -0.00278 0.00292
Sb18 0.00022 0.00141 -0.00590
Sb19 0.00051 0.00514 -0.00203
Sb20 0.00044 -0.00177 -0.00615
Sb21 -0.00183 0.00225 0.00214
Sb22 -0.00155 -0.00274 -0.00444
Sb23 -0.00059 -0.00115 -0.00056
Sb24 -0.00296 -0.00022 -0.00600

O1 moved by -0.00380 -0.00517 -0.01356
O1 0.00398 -0.00034 0.17746
O2 -0.02058 0.00492 0.00801
O3 -0.00854 0.00084 0.01779
O4 0.00141 -0.00196 -0.00014
O5 -0.00379 -0.00155 0.00176
O6 -0.00032 -0.00071 -0.00122
O7 0.00038 0.00084 -0.00053
O8 0.00091 0.00163 -0.00310
O9 0.00232 -0.00096 -0.00029
O10 -0.00353 0.00311 -0.00243
O11 -0.00032 0.01413 -0.01770
O12 0.00227 0.01405 0.00958
O13 -0.00136 0.00183 -0.00149
O14 0.00106 0.00102 0.00251
O15 0.01942 0.00360 -0.01383
O16 -0.00203 -0.00212 -0.00133
O17 -0.01533 0.02093 -0.00697
O18 0.00339 0.00140 0.00155
O19 0.00066 -0.00042 -0.00166
O20 -0.00374 0.00065 -0.00274
O21 -0.00179 -0.00237 -0.00153
O22 0.00116 -0.00128 0.00035
O23 -0.00066 -0.00248 0.00131
O24 0.00198 0.00141 -0.00578
O25 0.00392 0.01381 0.00133
O26 -0.00342 0.00574 -0.00255
O27 -0.00156 0.00300 0.00273
O28 -0.00310 0.00304 -0.00189
O29 0.00091 -0.00305 0.00070
O30 0.00266 -0.00144 -0.00101
O31 0.00233 -0.00023 -0.00118
O32 -0.00066 -0.00226 -0.00048
O33 -0.00028 0.00043 -0.00134
O34 0.00250 -0.00296 -0.00010
O35 0.00250 0.00478 -0.00450
O36 -0.00081 -0.00122 -0.00101
O37 -0.00010 -0.00179 -0.00264
O38 0.00077 -0.00114 0.00061
Zn1 0.00529 -0.00033 -0.00006
Zn2 -0.00110 -0.00200 0.00113
Sb1 -0.00140 0.00330 -0.00006
Sb2 -0.00055 -0.00291 0.00285
Sb3 -0.00018 -0.00091 -0.00557
Sb4 0.04738 -0.01996 -0.09440
Sb5 -0.00464 0.00043 -0.00676
Sb6 0.00170 -0.01108 -0.00043
Sb7 -0.00473 -0.02313 -0.04660
Sb8 0.00038 -0.00153 0.00258
Sb9 -0.02640 -0.00665 -0.02794
Sb10 -0.00123 -0.00459 0.00208
Sb11 -0.00492 0.00260 0.00000
Sb12 -0.00161 0.00261 0.00375
Sb13 0.00206 -0.00456 0.00964
Sb14 -0.00155 -0.00066 -0.00529
Sb15 0.00328 -0.00005 0.00181
Sb16 -0.00037 0.00396 0.00430
Sb17 -0.00318 0.00284 0.00148
Sb18 0.00188 0.00322 -0.00073
Sb19 0.00022 -0.01061 0.00050
Sb20 0.00220 0.00138 0.00173
Sb21 0.00311 -0.00349 -0.00409
Sb22 -0.00385 0.00266 0.00301
Sb23 -0.00053 -0.00039 0.00317
Sb24 0.00616 -0.00302 0.00567

O2 moved by 0.01500 0.00000 0.00002
O1 0.07241 -0.00851 0.00811
O2 -0.32411 0.07811 0.05508
O3 0.02983 0.00450 0.00722
O4 0.00846 -0.01021 -0.00191
O5 -0.00422 -0.00002 0.00033
O6 0.00088 -0.00010 0.00056
O7 -0.00121 0.00353 -0.00450
O8 -0.00268 -0.00034 0.00080
O9 0.00117 0.00126 -0.00112
O10 -0.00015 -0.00037 0.00058
O11 0.00386 -0.00745 0.00273
O12 -0.00740 -0.00120 -0.00274
O13 -0.00014 0.00331 -0.00242
O14 0.00193 -0.00208 0.00081
O15 0.01028 0.00020 -0.00022
O16 0.01170 -0.00467 -0.01627
O17 -0.00537 -0.00097 0.01073
O18 0.00116 -0.00487 -0.00141
O19 0.00178 0.00025 -0.00113
O20 -0.00313 0.00129 0.00065
O21 -0.00053 -0.00033 0.00100
O22 -0.00060 -0.00138 -0.00042
O23 -0.00044 -0.00242 0.00248
O24 -0.00164 0.00127 -0.00127
O25 0.00610 0.01502 -0.00091
O26 -0.00229 0.00076 0.00149
O27 -0.00292 0.00190 0.00173
O28 -0.00126 0.00163 -0.00019
O29 -0.00119 -0.00051 -0.00068
O30 0.00192 -0.00100 0.00029
O31 0.00246 0.00028 0.00178
O32 -0.00064 -0.00227 0.00180
O33 -0.00046 0.00068 -0.00012
O34 0.00247 -0.00191 -0.00360
O35 0.00239 0.00582 -0.00368
O36 -0.00164 0.00079 -0.00062
O37 0.00049 -0.00031 -0.00115
O38 0.00000 -0.00102 0.00135
Zn1 0.10980 -0.05533 0.00449
Zn2 -0.00164 -0.00239 0.00077
Sb1 0.00278 -0.00029 0.00295
Sb2 -0.00050 -0.00130 -0.00102
Sb3 0.00520 -0.01000 0.00610
Sb4 0.02572 0.00680 0.00940
Sb5 -0.00306 0.00037 -0.00885
Sb6 0.00415 0.00344 -0.00111
Sb7 0.09084 -0.00730 -0.08173
Sb8 0.00254 -0.00058 0.00145
Sb9 -0.02830 0.00272 0.01034
Sb10 -0.00499 -0.00118 0.00250
Sb11 -0.00149 0.00341 0.00051
Sb12 -0.00064 -0.00211 0.00829
Sb13 -0.00006 -0.00365 -0.00213
Sb14 -0.00276 -0.00509 -0.00266
Sb15 0.00241 0.00090 -0.00333
Sb16 -0.00017 0.00135 0.00036
Sb17 -0.00463 0.00495 0.00626
Sb18 0.00257 0.00168 -0.00263
Sb19 0.00678 -0.00608 0.00186
Sb20 0.00118 -0.00068 -0.00253
Sb21 0.00214 0.00324 -0.00647
Sb22 -0.00353 0.00121 0.00114
Sb23 -0.00125 -0.00087 0.00141
Sb24 -0.00037 -0.00189 -0.00049

O2 moved by -0.01500 0.00000 -0.00002
O1 -0.07317 0.00909 -0.00599
O2 0.32287 -0.07219 -0.06521
O3 -0.02505 -0.00030 -0.00318
O4 -0.00428 0.00738 -0.00334
O5 -0.00086 -0.00090 -0.00122
O6 0.00016 -0.00013 0.00093
O7 0.00095 -0.00237 0.00146
O8 -0.00050 0.00028 -0.00030
O9 -0.00219 -0.00038 -0.00287
O10 -0.00119 0.00048 0.00093
O11 -0.00328 0.00621 -0.00186
O12 0.00712 0.00248 0.00087
O13 -0.00377 -0.00186 -0.00204
O14 0.00029 -0.00008 0.00007
O15 -0.01277 -0.00094 0.00196
O16 -0.01322 0.00413 0.01402
O17 0.01021 0.00365 -0.00808
O18 -0.00329 0.00262 -0.00198
O19 -0.00201 -0.00170 0.00006
O20 -0.00182 0.00100 0.00154
O21 0.00047 0.00035 0.00081
O22 0.00341 -0.00058 0.00161
O23 -0.00006 -0.00236 0.00225
O24 0.00113 -0.00118 0.00272
O25 -0.00230 -0.00990 0.00367
O26 -0.00114 0.00164 0.00034
O27 0.00259 0.00044 -0.00101
O28 -0.00211 0.00186 -0.00011
O29 -0.00204 -0.00317 -0.00035
O30 0.00226 0.00073 0.00191
O31 0.00277 -0.00002 0.00159
O32 -0.00069 -0.00197 0.00029
O33 0.00003 0.00078 0.00077
O34 0.00104 -0.00094 0.00472
O35 0.00212 0.00474 -0.00499
O36 0.00007 -0.00121 0.00016
O37 -0.00093 0.00077 0.00084
O38 -0.00072 -0.00087 0.00113
Zn1 -0.10179 0.04896 0.00006
Zn2 0.00003 -0.00238 0.00200
Sb1 -0.00503 0.00264 0.00198
Sb2 0.00211 -0.00259 -0.00406
Sb3 -0.00207 0.00942 -0.00432
Sb4 -0.02365 -0.00376 -0.00548
Sb5 0.00510 0.00048 0.00090
Sb6 0.00039 -0.00240 -0.00168
Sb7 -0.10012 0.00717 0.08062
Sb8 0.00066 -0.00142 0.00019
Sb9 0.02419 0.00148 -0.00658
Sb10 0.00344 -0.00287 0.00506
Sb11 0.00005 0.00037 0.00033
Sb12 0.00106 0.00573 -0.00540
Sb13 -0.00232 -0.00208 0.00135
Sb14 0.00581 0.00273 0.00308
Sb15 0.00085 0.00051 -0.00206
Sb16 -0.00281 0.00124 -0.00023
Sb17 -0.00183 -0.00480 -0.00183
Sb18 -0.00044 0.00293 -0.00401
Sb19 -0.00608 0.00055 -0.00338
Sb20 0.00146 0.00027 -0.00191
Sb21 -0.00082 -0.00451 0.00447
Sb22 -0.00191 -0.00124 -0.00258
Sb23 0.00012 -0.00068 0.00118
Sb24 0.00348 -0.00137 0.00017

O2 moved by 0.00132 0.01494 -0.00001
O1 -0.00627 -0.00684 0.00285
O2 0.04655 -0.06607 0.02283
O3 0.00167 0.00113 0.00397
O4 -0.00321 0.00634 -0.00276
O5 -0.00042 -0.00005 -0.00064
O6 0.00055 0.00041 0.00061
O7 -0.00107 0.01462 -0.00778
O8 -0.00167 0.00077 -0.00189
O9 -0.00005 0.00248 -0.00166
O10 -0.00166 -0.00056 -0.00053
O11 0.00141 -0.00496 0.00059
O12 -0.00789 0.01726 -0.02047
O13 0.00248 0.00145 -0.00371
O14 0.00212 0.00152 0.00141
O15 -0.00294 -0.00065 0.00079
O16 -0.00334 -0.00162 0.00197
O17 0.00353 0.00239 -0.01364
O18 -0.00058 -0.00144 -0.00165
O19 -0.00040 -0.00112 -0.00067
O20 -0.00208 0.00098 0.00184
O21 0.00011 0.00060 0.00122
O22 0.00063 -0.00037 0.00229
O23 -0.00047 -0.00136 0.00205
O24 0.00112 -0.00077 0.00053
O25 0.00882 0.00208 -0.00733
O26 -0.00230 0.00227 -0.00029
O27 0.00011 0.00356 0.00099
O28 -0.00174 0.00170 -0.00051
O29 -0.00107 0.00022 0.00036
O30 0.00215 -0.00003 0.00179
O31 0.00286 0.00023 0.00246
O32 -0.00099 -0.00182 0.00103
O33 -0.00030 0.00027 -0.00033
O34 0.00184 -0.00208 0.00161
O35 0.00223 0.00534 -0.00397
O36 0.00005 0.00052 0.00212
O37 -0.00036 0.00055 0.00013
O38 -0.00072 -0.00067 0.00209
Zn1 -0.03972 0.02004 -0.00198
Zn2 -0.00078 -0.00270 0.00095
Sb1 -0.00272 -0.00480 -0.00075
Sb2 0.00093 -0.00254 -0.00236
Sb3 -0.00424 -0.01468 0.00821
Sb4 0.00671 0.01986 0.01079
Sb5 0.00143 0.00090 -0.00466
Sb6 0.00911 -0.00129 0.00323
Sb7 -0.00426 0.02613 -0.00230
Sb8 0.00074 -0.00177 0.00329
Sb9 -0.00135 0.00238 0.00169
Sb10 -0.00385 -0.00457 0.00274
Sb11 0.00064 -0.00057 -0.00055
Sb12 0.00015 0.00337 0.00061
Sb13 -0.00037 -0.00152 0.00365
Sb14 0.00019 -0.00360 -0.00021
Sb15 0.00197 0.00032 -0.00254
Sb16 -0.00216 0.00080 -0.00173
Sb17 -0.00206 0.00026 -0.00019
Sb18 0.00088 0.00205 -0.00449
Sb19 0.00020 -0.00669 -0.00023
Sb20 0.00074 -0.00017 -0.00294
Sb21 0.00099 -0.00505 0.00220
Sb22 -0.00280 -0.00041 -0.00172
Sb23 -0.00059 -0.00081 0.00162
Sb24 0.00152 -0.00122 -0.00004

O2 moved by -0.00132 -0.01494 0.00001
O1 0.00875 0.00683 -0.00026
O2 -0.04583 0.06551 -0.02784
O3 0.00271 0.00301 -0.00025
O4 0.00734 -0.00919 -0.00249
O5 -0.00476 -0.00083 -0.00021
O6 0.00047 -0.00064 0.00087
O7 0.00078 -0.01340 0.00459
O8 -0.00151 -0.00081 0.00234
O9 -0.00098 -0.00160 -0.00232
O10 0.00028 0.00065 0.00200
O11 -0.00090 0.00369 0.00030
O12 0.00743 -0.01539 0.01795
O13 -0.00629 -0.00011 -0.00078
O14 0.00015 -0.00368 -0.00052
O15 0.00039 -0.00009 0.00084
O16 0.00162 0.00123 -0.00393
O17 0.00140 0.00031 0.01659
O18 -0.00152 -0.00097 -0.00173
O19 0.00015 -0.00034 -0.00036
O20 -0.00287 0.00132 0.00033
O21 -0.00016 -0.00059 0.00059
O22 0.00226 -0.00156 -0.00114
O23 -0.00002 -0.00341 0.00265
O24 -0.00164 0.00088 0.00090
O25 -0.00513 0.00305 0.01014
O26 -0.00113 0.00012 0.00213
O27 -0.00043 -0.00118 -0.00022
O28 -0.00163 0.00178 0.00021
O29 -0.00217 -0.00389 -0.00139
O30 0.00202 -0.00025 0.00041
O31 0.00235 0.00002 0.00089
O32 -0.00034 -0.00242 0.00104
O33 -0.00012 0.00118 0.00095
O34 0.00167 -0.00074 -0.00046
O35 0.00230 0.00516 -0.00475
O36 -0.00165 -0.00092 -0.00267
O37 -0.00008 -0.00010 -0.00043
O38 -0.00002 -0.00122 0.00041
Zn1 0.03841 -0.02004 0.00650
Zn2 -0.00083 -0.00203 0.00181
Sb1 0.00050 0.00704 0.00575
Sb2 0.00069 -0.00136 -0.00270
Sb3 0.00712 0.01407 -0.00625
Sb4 -0.00374 -0.01693 -0.00555
Sb5 0.00062 -0.00003 -0.00318
Sb6 -0.00441 0.00230 -0.00594
Sb7 -0.00049 -0.02581 -0.00547
Sb8 0.00242 -0.00023 -0.00157
Sb9 -0.00306 0.00188 0.00222
Sb10 0.00221 0.00056 0.00480
Sb11 -0.00199 0.00438 0.00139
Sb12 0.00027 0.00027 0.00222
Sb13 -0.00200 -0.00424 -0.00443
Sb14 0.00290 0.00121 0.00060
Sb15 0.00128 0.00110 -0.00283
Sb16 -0.00082 0.00182 0.00185
Sb17 -0.00443 -0.00020 0.00462
Sb18 0.00123 0.00256 -0.00211
Sb19 0.00054 0.00114 -0.00133
Sb20 0.00193 -0.00025 -0.00148
Sb21 0.00028 0.00375 -0.00422
Sb22 -0.00262 0.00039 0.00027
Sb23 -0.00055 -0.00074 0.00097
Sb24 0.00163 -0.00203 -0.00029

O2 moved by 0.00380 0.00517 0.01356
O1 0.02509 -0.00413 -0.01038
O2 0.00266 0.01198 -0.15064
O3 0.01281 0.00369 0.00128
O4 0.00172 -0.00032 -0.00637
O5 0.00118 -0.00069 -0.00364
O6 0.00239 0.00237 0.00338
O7 -0.00146 0.00748 -0.00615
O8 -0.00365 -0.00108 0.00389
O9 -0.00140 0.00010 -0.00334
O10 0.00287 -0.00335 0.00492
O11 0.01496 -0.02680 0.00616
O12 -0.00053 -0.01137 -0.00008
O13 -0.00258 -0.00002 -0.00368
O14 0.00158 -0.00167 -0.00088
O15 -0.00933 -0.00025 -0.00243
O16 -0.00659 0.00183 0.00339
O17 0.00315 -0.00890 0.02130
O18 -0.00071 -0.00084 -0.00318
O19 -0.00038 -0.00094 -0.00032
O20 -0.00191 0.00142 0.00465
O21 0.00133 0.00159 0.00331
O22 0.00037 -0.00054 0.00133
O23 -0.00004 -0.00168 0.00393
O24 -0.00263 -0.00065 0.00772
O25 -0.00051 -0.01320 -0.00638
O26 0.00023 -0.00380 0.00438
O27 0.00129 0.00037 -0.00184
O28 -0.00026 0.00106 0.00165
O29 -0.00380 -0.00372 -0.00217
O30 0.00164 0.00134 0.00273
O31 0.00376 0.00050 0.00619
O32 -0.00101 -0.00189 0.00273
O33 -0.00049 0.00090 0.00206
O34 0.00131 -0.00018 0.00183
O35 0.00208 0.00696 -0.00272
O36 -0.00103 0.00218 0.00179
O37 -0.00023 0.00184 0.00217
O38 -0.00052 -0.00064 0.00167
Zn1 0.00677 -0.00747 0.01034
Zn2 -0.00087 -0.00356 0.00112
Sb1 -0.00173 -0.00314 0.00490
Sb2 0.00089 -0.00170 -0.00822
Sb3 0.00446 -0.00186 0.01424
Sb4 -0.00324 0.03400 0.03574
Sb5 0.00245 0.00038 -0.00971
Sb6 0.00309 0.01016 -0.00405
Sb7 -0.03757 0.01539 0.08827
Sb8 0.00320 -0.00048 -0.00084
Sb9 -0.01251 0.00071 0.01196
Sb10 -0.00063 -0.00168 0.00563
Sb11 0.00138 0.00071 0.00236
Sb12 0.00216 0.00229 -0.00109
Sb13 -0.00465 -0.00235 -0.01007
Sb14 0.00405 0.00119 0.00558
Sb15 0.00051 0.00181 -0.00718
Sb16 -0.00258 -0.00092 -0.00486
Sb17 -0.00249 -0.00264 0.00407
Sb18 0.00163 0.00069 -0.00683
Sb19 0.00104 0.00540 -0.00167
Sb20 0.00049 -0.00259 -0.00752
Sb21 -0.00118 0.00100 0.00112
Sb22 -0.00269 -0.00233 -0.00491
Sb23 -0.00040 -0.00091 -0.00077
Sb24 -0.00295 -0.00103 -0.00586

O2 moved by -0.00380 -0.00517 -0.01356
O1 -0.02289 0.00430 0.01294
O2 0.00562 -0.01202 0.14650
O3 -0.00847 0.00046 0.00242
O4 0.00227 -0.00234 0.00114
O5 -0.00633 -0.00021 0.00280
O6 -0.00138 -0.00264 -0.00191
O7 0.00121 -0.00640 0.00312
O8 0.00050 0.00104 -0.00342
O9 0.00035 0.00078 -0.00065
O10 -0.00426 0.00347 -0.00345
O11 -0.01469 0.02598 -0.00537
O12 0.00025 0.01291 -0.00186
O13 -0.00132 0.00137 -0.00077
O14 0.00066 -0.00049 0.00175
O15 0.00669 -0.00048 0.00406
O16 0.00494 -0.00229 -0.00534
O17 0.00169 0.01131 -0.01837
O18 -0.00142 -0.00151 -0.00020
O19 0.00013 -0.00053 -0.00073
O20 -0.00303 0.00087 -0.00248
O21 -0.00140 -0.00158 -0.00152
O22 0.00250 -0.00140 -0.00013
O23 -0.00045 -0.00311 0.00078
O24 0.00213 0.00075 -0.00629
O25 0.00444 0.01831 0.00896
O26 -0.00366 0.00620 -0.00255
O27 -0.00159 0.00198 0.00258
O28 -0.00313 0.00242 -0.00197
O29 0.00055 0.00005 0.00112
O30 0.00251 -0.00161 -0.00056
O31 0.00145 -0.00023 -0.00287
O32 -0.00030 -0.00234 -0.00067
O33 0.00008 0.00056 -0.00143
O34 0.00220 -0.00268 -0.00064
O35 0.00244 0.00354 -0.00600
O36 -0.00053 -0.00264 -0.00228
O37 -0.00022 -0.00139 -0.00248
O38 -0.00020 -0.00125 0.00079
Zn1 -0.00963 0.00709 -0.00628
Zn2 -0.00073 -0.00118 0.00167
Sb1 -0.00055 0.00544 0.00000
Sb2 0.00074 -0.00219 0.00316
Sb3 -0.00151 0.00154 -0.01252
Sb4 0.00416 -0.03102 -0.03405
Sb5 -0.00038 0.00051 0.00189
Sb6 0.00147 -0.00917 0.00130
Sb7 0.02920 -0.01555 -0.09313
Sb8 -0.00003 -0.00152 0.00250
Sb9 0.00822 0.00354 -0.00807
Sb10 -0.00092 -0.00233 0.00192
Sb11 -0.00278 0.00308 -0.00150
Sb12 -0.00176 0.00137 0.00389
Sb13 0.00227 -0.00341 0.00929
Sb14 -0.00098 -0.00359 -0.00521
Sb15 0.00273 -0.00040 0.00186
Sb16 -0.00040 0.00350 0.00501
Sb17 -0.00398 0.00275 0.00028
Sb18 0.00046 0.00396 0.00022
Sb19 -0.00027 -0.01093 0.00020
Sb20 0.00218 0.00224 0.00314
Sb21 0.00247 -0.00233 -0.00303
Sb22 -0.00272 0.00228 0.00349
Sb23 -0.00073 -0.00064 0.00339
Sb24 0.00613 -0.00223 0.00556

O3 moved by 0.01500 0.00000 0.00002
O1 0.02745 0.00060 0.00559
O2 0.02843 -0.00276 0.00227
O3 -0.21359 -0.04380 -0.13718
O4 0.00205 0.01114 0.00159
O5 -0.00040 -0.00094 -0.00101
O6 0.00040 -0.00006 0.00073
O7 0.00048 -0.00042 -0.00036
O8 -0.00098 0.00006 -0.00013
O9 -0.00085 0.00016 -0.00251
O10 -0.00072 0.00033 0.00075
O11 0.00207 -0.00032 -0.00061
O12 0.00151 0.00117 0.00050
O13 -0.00394 -0.00318 -0.00017
O14 -0.00029 0.00120 0.00136
O15 0.05031 -0.00184 0.02362
O16 -0.00291 0.00159 0.00992
O17 0.00932 0.00255 -0.00225
O18 -0.00191 0.01100 -0.00245
O19 -0.00209 -0.00042 -0.00352
O20 -0.00249 0.00098 0.00054
O21 -0.00020 -0.00006 0.00059
O22 0.00210 -0.00059 0.00172
O23 -0.00025 -0.00238 0.00316
O24 -0.00005 -0.00026 0.00015
O25 0.00500 0.00187 0.00227
O26 -0.00135 0.00149 0.00019
O27 0.00155 0.00132 -0.00020
O28 -0.00184 0.00213 -0.00047
O29 -0.00011 -0.00136 0.00078
O30 0.00323 -0.00053 0.00178
O31 0.00347 -0.00018 0.00134
O32 -0.00117 -0.00160 0.00066
O33 -0.00031 0.00061 0.00069
O34 0.00098 -0.00158 0.00287
O35 -0.00235 0.00916 -0.00348
O36 -0.00023 -0.00037 0.00037
O37 -0.00065 0.00057 0.00043
O38 0.00015 -0.00017 0.00198
Zn1 0.05365 0.03900 0.03304
Zn2 0.00070 -0.00385 0.00141
Sb1 -0.00439 0.00127 0.00157
Sb2 0.00079 -0.00234 -0.00275
Sb3 -0.00136 0.00320 -0.00177
Sb4 -0.00798 0.00324 0.00136
Sb5 0.06634 -0.00797 0.06837
Sb6 0.00105 -0.00046 -0.00112
Sb7 -0.02228 0.00496 -0.00157
Sb8 0.00135 -0.00085 0.00019
Sb9 0.01174 -0.00879 -0.00989
Sb10 0.00660 -0.00569 0.00551
Sb11 -0.00354 -0.00056 -0.00133
Sb12 0.00281 0.00460 -0.00166
Sb13 -0.00061 -0.00264 0.00373
Sb14 0.00016 0.00176 0.00082
Sb15 0.00178 0.00049 -0.00224
Sb16 -0.00231 0.00244 0.00139
Sb17 -0.00014 -0.00169 -0.00207
Sb18 0.00064 0.00216 -0.00449
Sb19 -0.00330 -0.00387 -0.00186
Sb20 0.00105 0.00028 -0.00166
Sb21 0.00015 -0.00622 0.00361
Sb22 -0.00393 -0.00075 -0.00239
Sb23 0.00000 -0.00068 0.00117
Sb24 0.00121 -0.00216 0.00112

O3 moved by -0.01500 0.00000 -0.00002
O1 -0.02532 -0.00049 -0.00308
O2 -0.02645 0.00313 -0.00814
O3 0.21696 0.05133 0.14350
O4 0.00205 -0.01393 -0.00689
O5 -0.00471 0.00002 0.00014
O6 0.00061 -0.00018 0.00075
O7 -0.00074 0.00158 -0.00270
O8 -0.00216 -0.00011 0.00061
O9 -0.00020 0.00073 -0.00148
O10 -0.00065 -0.00021 0.00073
O11 -0.00160 -0.00074 0.00147
O12 -0.00182 0.00029 -0.00255
O13 0.00007 0.00454 -0.00429
O14 0.00253 -0.00340 -0.00047
O15 -0.05080 0.00118 -0.02102
O16 0.00119 -0.00206 -0.01197
O17 -0.00449 0.00005 0.00509
O18 -0.00020 -0.01326 -0.00095
O19 0.00184 -0.00104 0.00247
O20 -0.00243 0.00131 0.00165
O21 0.00016 0.00009 0.00122
O22 0.00074 -0.00135 -0.00055
O23 -0.00023 -0.00240 0.00147
O24 -0.00046 0.00035 0.00133
O25 -0.00117 0.00319 0.00040
O26 -0.00207 0.00087 0.00166
O27 -0.00184 0.00102 0.00093
O28 -0.00156 0.00136 0.00015
O29 -0.00315 -0.00232 -0.00182
O30 0.00093 0.00027 0.00043
O31 0.00175 0.00044 0.00202
O32 -0.00015 -0.00265 0.00140
O33 -0.00010 0.00086 -0.00007
O34 0.00252 -0.00126 -0.00171
O35 0.00687 0.00118 -0.00536
O36 -0.00132 -0.00008 -0.00087
O37 0.00020 -0.00008 -0.00075
O38 -0.00090 -0.00171 0.00051
Zn1 -0.05907 -0.04325 -0.03221
Zn2 -0.00226 -0.00081 0.00135
Sb1 0.00211 0.00108 0.00338
Sb2 0.00086 -0.00156 -0.00233
Sb3 0.00432 -0.00369 0.00356
Sb4 0.01090 -0.00057 0.00382
Sb5 -0.06431 0.00879 -0.07405
Sb6 0.00353 0.00142 -0.00163
Sb7 0.01680 -0.00468 -0.00535
Sb8 0.00181 -0.00118 0.00150
Sb9 -0.01335 0.01336 0.01207
Sb10 -0.00813 0.00167 0.00204
Sb11 0.00216 0.00432 0.00218
Sb12 -0.00238 -0.00096 0.00449
Sb13 -0.00184 -0.00310 -0.00461
Sb14 0.00296 -0.00412 -0.00041
Sb15 0.00143 0.00094 -0.00312
Sb16 -0.00072 0.00014 -0.00128
Sb17 -0.00631 0.00179 0.00648
Sb18 0.00145 0.00248 -0.00207
Sb19 0.00404 -0.00158 0.00033
Sb20 0.00159 -0.00068 -0.00276
Sb21 0.00111 0.00496 -0.00556
Sb22 -0.00147 0.00069 0.00093
Sb23 -0.00111 -0.00090 0.00145
Sb24 0.00196 -0.00110 -0.00143

O3 moved by 0.00132 0.01494 -0.00001
O1 0.00795 0.00084 0.00146
O2 0.00597 -0.00126 -0.00083
O3 -0.06228 -0.07749 -0.03225
O4 0.00382 0.01370 0.00183
O5 -0.00269 -0.00004 -0.00018
O6 0.00012 -0.00035 0.00062
O7 -0.00050 0.00285 -0.00252
O8 -0.00109 0.00010 -0.00038
O9 0.00002 0.00209 -0.00164
O10 -0.00105 0.00015 0.00025
O11 0.00022 -0.00052 -0.00024
O12 -0.00067 0.00020 -0.00184
O13 -0.00396 0.00554 -0.00633
O14 0.00039 0.00320 0.00188
O15 0.01446 -0.00989 0.00970
O16 -0.00129 -0.00079 0.00459
O17 0.00539 0.00149 -0.00010
O18 0.00511 0.00190 -0.00810
O19 -0.00051 -0.00098 -0.00075
O20 -0.00227 0.00108 0.00203
O21 0.00027 0.00069 0.00112
O22 0.00245 -0.00100 0.00181
O23 0.00029 -0.00278 -0.00001
O24 0.00036 -0.00015 0.00042
O25 0.00241 0.00171 0.00153
O26 -0.00145 0.00141 0.00030
O27 0.00167 0.00187 0.00032
O28 -0.00202 0.00193 -0.00051
O29 -0.00098 -0.00064 0.00019
O30 0.00202 0.00003 0.00168
O31 0.00250 0.00028 0.00238
O32 -0.00064 -0.00094 0.00069
O33 -0.00008 0.00107 -0.00003
O34 0.00166 -0.00181 0.00183
O35 0.00861 0.00053 0.01485
O36 -0.00061 -0.00054 0.00029
O37 -0.00067 0.00105 -0.00001
O38 0.00015 -0.00040 0.00209
Zn1 0.05159 0.03637 0.03250
Zn2 -0.00138 -0.00712 -0.00043
Sb1 -0.00262 -0.00030 0.00158
Sb2 0.00135 -0.00203 -0.00207
Sb3 0.00586 -0.00285 0.00241
Sb4 -0.00042 0.00246 0.00300
Sb5 -0.01056 0.03498 -0.03697
Sb6 0.00233 0.00000 -0.00022
Sb7 -0.00743 0.00277 -0.00409
Sb8 0.00125 -0.00176 0.00222
Sb9 -0.01791 0.01447 0.01164
Sb10 -0.00096 -0.00851 0.00481
Sb11 -0.00211 -0.00027 -0.00106
Sb12 0.00068 0.00326 0.00029
Sb13 -0.00185 -0.00248 0.00093
Sb14 0.00182 -0.00221 0.00077
Sb15 0.00131 -0.00017 -0.00256
Sb16 -0.00074 0.00033 -0.00109
Sb17 -0.00160 -0.00029 -0.00257
Sb18 0.00027 0.00437 -0.00521
Sb19 -0.00125 -0.00341 -0.00125
Sb20 0.00147 0.00029 -0.00262
Sb21 -0.00095 -0.00755 0.00380
Sb22 -0.00289 -0.00044 -0.00212
Sb23 -0.00037 -0.00228 0.00182
Sb24 0.00205 -0.00176 0.00039

O3 moved by -0.00132 -0.01494 0.00001
O1 -0.00592 -0.00072 0.00104
O2 -0.00364 0.00156 -0.00486
O3 0.07013 0.08171 0.03925
O4 0.00022 -0.01671 -0.00720
O5 -0.00241 -0.00087 -0.00070
O6 0.00091 0.00011 0.00086
O7 0.00024 -0.00171 -0.00053
O8 -0.00207 -0.00015 0.00086
O9 -0.00105 -0.00122 -0.00235
O10 -0.00032 -0.00004 0.00123
O11 0.00025 -0.00059 0.00111
O12 0.00035 0.00121 -0.00019
O13 0.00002 -0.00412 0.00179
O14 0.00185 -0.00537 -0.00102
O15 -0.01722 0.00898 -0.00810
O16 -0.00042 0.00036 -0.00664
O17 -0.00054 0.00123 0.00288
O18 -0.00702 -0.00415 0.00457
O19 0.00027 -0.00049 -0.00028
O20 -0.00267 0.00122 0.00015
O21 -0.00033 -0.00068 0.00069
O22 0.00039 -0.00094 -0.00064
O23 -0.00078 -0.00200 0.00470
O24 -0.00086 0.00025 0.00104
O25 0.00144 0.00343 0.00114
O26 -0.00198 0.00099 0.00155
O27 -0.00203 0.00048 0.00042
O28 -0.00136 0.00155 0.00021
O29 -0.00226 -0.00304 -0.00122
O30 0.00215 -0.00029 0.00053
O31 0.00272 -0.00002 0.00097
O32 -0.00067 -0.00330 0.00141
O33 -0.00034 0.00040 0.00066
O34 0.00185 -0.00101 -0.00067
O35 -0.00411 0.01002 -0.02329
O36 -0.00096 0.00010 -0.00079
O37 0.00023 -0.00059 -0.00030
O38 -0.00086 -0.00149 0.00040
Zn1 -0.05631 -0.03748 -0.02991
Zn2 -0.00024 0.00236 0.00315
Sb1 0.00036 0.00264 0.00336
Sb2 0.00028 -0.00187 -0.00301
Sb3 -0.00283 0.00241 -0.00063
Sb4 0.00332 0.00025 0.00209
Sb5 0.01206 -0.03360 0.02784
Sb6 0.00225 0.00100 -0.00254
Sb7 0.00207 -0.00262 -0.00287
Sb8 0.00192 -0.00024 -0.00055
Sb9 0.01351 -0.01003 -0.00760
Sb10 -0.00060 0.00447 0.00280
Sb11 0.00069 0.00408 0.00189
Sb12 -0.00027 0.00037 0.00254
Sb13 -0.00057 -0.00328 -0.00175
Sb14 0.00124 -0.00018 -0.00038
Sb15 0.00194 0.00159 -0.00282
Sb16 -0.00224 0.00228 0.00123
Sb17 -0.00489 0.00036 0.00705
Sb18 0.00185 0.00027 -0.00140
Sb19 0.00200 -0.00210 -0.00028
Sb20 0.00118 -0.00071 -0.00180
Sb21 0.00229 0.00631 -0.00583
Sb22 -0.00252 0.00040 0.00068
Sb23 -0.00077 0.00073 0.00079
Sb24 0.00111 -0.00148 -0.00072

O3 moved by 0.00380 0.00517 0.01356
O1 -0.01434 -0.00212 -0.00617
O2 0.01363 0.00049 -0.00344
O3 -0.19573 -0.05416 -0.29392
O4 0.00431 0.01547 -0.00116
O5 -0.00230 0.00002 -0.00011
O6 0.00077 0.00026 0.00202
O7 0.00026 0.00040 -0.00072
O8 -0.00323 -0.00057 0.00204
O9 -0.00141 0.00176 -0.00281
O10 0.00026 -0.00087 0.00210
O11 0.00044 -0.00312 0.00240
O12 -0.00023 -0.00133 -0.00036
O13 -0.00092 -0.00451 -0.00119
O14 0.00071 0.00173 -0.00336
O15 0.03757 -0.00293 -0.00864
O16 -0.00121 0.00417 0.02098
O17 0.00227 0.00081 -0.00220
O18 0.00072 -0.00404 -0.00774
O19 -0.00096 -0.00200 0.00225
O20 -0.00324 0.00159 0.00377
O21 -0.00094 0.00151 0.00155
O22 0.00516 -0.00052 0.00529
O23 -0.00134 -0.00262 0.00966
O24 -0.00241 -0.00028 0.00087
O25 0.00237 0.00277 -0.00054
O26 -0.00209 0.00059 0.00012
O27 0.00121 0.00126 -0.00102
O28 -0.00001 0.00117 0.00167
O29 -0.00248 -0.00046 -0.00197
O30 0.00131 0.00095 -0.00042
O31 0.00291 0.00083 0.00425
O32 -0.00136 0.00030 0.00167
O33 -0.00005 -0.00016 0.00216
O34 0.00071 -0.00062 0.00578
O35 0.00264 0.02594 0.01540
O36 -0.00156 -0.00038 0.00331
O37 -0.00018 0.00005 0.00352
O38 0.00231 0.00036 -0.00098
Zn1 0.06685 0.04397 0.05162
Zn2 -0.00368 -0.01373 0.00588
Sb1 -0.00301 0.00015 -0.00003
Sb2 -0.00042 -0.00195 -0.00522
Sb3 -0.00029 0.00271 0.00255
Sb4 0.00144 0.00366 -0.00490
Sb5 0.07944 -0.02515 0.17072
Sb6 0.00242 0.00264 -0.00373
Sb7 -0.01062 0.00003 0.00901
Sb8 0.00244 0.00159 -0.00312
Sb9 0.01438 0.01931 0.04442
Sb10 0.00037 -0.00074 0.00521
Sb11 -0.00105 0.00049 0.00521
Sb12 0.00106 0.00563 -0.00763
Sb13 0.00325 0.00004 0.00119
Sb14 0.00338 -0.00325 0.00201
Sb15 0.00252 -0.00071 -0.00462
Sb16 0.00397 -0.00150 -0.00111
Sb17 -0.00244 -0.00619 -0.00427
Sb18 0.00018 0.00157 -0.01278
Sb19 0.00026 -0.00263 0.00134
Sb20 0.00236 -0.00066 -0.00580
Sb21 -0.00030 -0.00644 0.00801
Sb22 -0.00521 -0.00184 -0.00283
Sb23 -0.00196 0.00168 -0.00154
Sb24 0.00113 -0.00042 -0.00362

O3 moved by -0.00380 -0.00517 -0.01356
O1 0.01641 0.00224 0.00861
O2 -0.01132 -0.00023 -0.00223
O3 0.19939 0.06490 0.28738
O4 -0.00027 -0.01837 -0.00408
O5 -0.00282 -0.00093 -0.00074
O6 0.00026 -0.00050 -0.00053
O7 -0.00052 0.00072 -0.00231
O8 0.00005 0.00052 -0.00154
O9 0.00036 -0.00089 -0.00119
O10 -0.00161 0.00097 -0.00061
O11 0.00004 0.00202 -0.00151
O12 -0.00009 0.00276 -0.00165
O13 -0.00297 0.00591 -0.00324
O14 0.00153 -0.00391 0.00421
O15 -0.03962 0.00209 0.01006
O16 -0.00050 -0.00472 -0.02345
O17 0.00263 0.00190 0.00493
O18 -0.00288 0.00159 0.00437
O19 0.00074 0.00053 -0.00326
O20 -0.00172 0.00070 -0.00157
O21 0.00088 -0.00148 0.00025
O22 -0.00231 -0.00145 -0.00407
O23 0.00083 -0.00219 -0.00493
O24 0.00191 0.00037 0.00058
O25 0.00147 0.00234 0.00320
O26 -0.00134 0.00181 0.00171
O27 -0.00153 0.00108 0.00175
O28 -0.00336 0.00230 -0.00197
O29 -0.00076 -0.00321 0.00092
O30 0.00285 -0.00120 0.00260
O31 0.00232 -0.00057 -0.00089
O32 0.00004 -0.00450 0.00041
O33 -0.00037 0.00162 -0.00152
O34 0.00282 -0.00223 -0.00464
O35 0.00199 -0.01504 -0.02340
O36 -0.00001 -0.00006 -0.00376
O37 -0.00025 0.00041 -0.00382
O38 -0.00301 -0.00223 0.00342
Zn1 -0.07536 -0.04861 -0.05048
Zn2 0.00207 0.00891 -0.00302
Sb1 0.00075 0.00220 0.00494
Sb2 0.00202 -0.00194 0.00012
Sb3 0.00325 -0.00312 -0.00081
Sb4 0.00145 -0.00095 0.00997
Sb5 -0.07107 0.02342 -0.16487
Sb6 0.00216 -0.00164 0.00094
Sb7 0.00514 0.00018 -0.01592
Sb8 0.00075 -0.00359 0.00476
Sb9 -0.01821 -0.01499 -0.04060
Sb10 -0.00197 -0.00319 0.00233
Sb11 -0.00033 0.00332 -0.00429
Sb12 -0.00068 -0.00203 0.01047
Sb13 -0.00563 -0.00578 -0.00198
Sb14 -0.00028 0.00087 -0.00160
Sb15 0.00074 0.00210 -0.00076
Sb16 -0.00691 0.00407 0.00125
Sb17 -0.00404 0.00633 0.00865
Sb18 0.00195 0.00309 0.00608
Sb19 0.00047 -0.00288 -0.00285
Sb20 0.00029 0.00025 0.00135
Sb21 0.00159 0.00514 -0.00996
Sb22 -0.00023 0.00178 0.00141
Sb23 0.00082 -0.00320 0.00414
Sb24 0.00202 -0.00283 0.00328

O4 moved by 0.01500 0.00000 0.00002
O1 0.00362 -0.00007 0.00132
O2 0.00751 -0.00568 -0.00269
O3 0.00217 0.00387 0.00373
O4 -0.05286 0.00270 0.03011
O5 0.01130 -0.00021 -0.00341
O6 0.00256 -0.00014 -0.00051
O7 -0.00049 0.00387 -0.00141
O8 -0.00164 -0.00002 0.00029
O9 0.00135 -0.00056 -0.00124
O10 0.00004 -0.00028 0.00121
O11 0.00149 -0.00174 0.00103
O12 0.00005 -0.00019 -0.00041
O13 -0.00432 0.00030 -0.00140
O14 -0.00073 0.00085 0.00355
O15 -0.00069 -0.00028 0.00118
O16 -0.00534 0.00187 -0.00105
O17 0.00219 0.00113 -0.00223
O18 -0.00064 -0.00140 -0.00112
O19 0.00114 0.00026 -0.00071
O20 -0.00188 0.00058 0.00147
O21 -0.00018 0.00027 0.00037
O22 -0.00544 -0.00075 0.00654
O23 -0.00062 -0.00217 0.00261
O24 0.00158 -0.00085 -0.00114
O25 0.00554 0.00318 0.00249
O26 -0.00231 0.00162 0.00125
O27 0.00825 0.00601 -0.01804
O28 -0.00179 0.00131 -0.00080
O29 0.00112 -0.00281 0.00046
O30 0.00288 0.00001 0.00083
O31 0.00331 0.00012 0.00140
O32 -0.00092 -0.00178 0.00023
O33 -0.00045 0.00094 0.00023
O34 -0.00264 0.01054 -0.00866
O35 0.00217 0.00550 -0.00417
O36 0.00066 0.00026 0.00750
O37 -0.00009 0.00135 -0.00203
O38 -0.00048 -0.00075 0.00088
Zn1 0.00734 -0.00666 -0.00254
Zn2 -0.00057 -0.00296 0.00154
Sb1 -0.00654 -0.00555 -0.00478
Sb2 -0.00041 0.00043 -0.00047
Sb3 0.00266 -0.00183 0.00085
Sb4 -0.00106 0.00349 0.00046
Sb5 0.00099 0.00031 -0.00500
Sb6 0.00078 0.00127 -0.00233
Sb7 -0.00600 0.00035 -0.00123
Sb8 0.00232 -0.00156 0.00032
Sb9 -0.00414 0.00069 0.00160
Sb10 0.00201 0.00065 0.00213
Sb11 -0.00198 0.00232 -0.00027
Sb12 0.00077 -0.00212 0.00027
Sb13 -0.00088 -0.00291 0.00162
Sb14 -0.00533 0.00086 0.00226
Sb15 0.00167 0.00106 -0.00231
Sb16 -0.00216 0.00108 0.00057
Sb17 0.02320 -0.01222 -0.00554
Sb18 0.00339 0.00289 -0.00463
Sb19 -0.00408 0.00019 0.00149
Sb20 -0.00293 -0.00023 -0.00254
Sb21 0.01827 -0.00289 -0.00328
Sb22 -0.00338 -0.00020 0.00161
Sb23 0.00027 -0.00115 0.00214
Sb24 0.00038 -0.00218 0.00042

O4 moved by -0.01500 0.00000 -0.00002
O1 -0.00146 0.00021 0.00124
O2 -0.00524 0.00605 -0.00298
O3 0.00217 0.00026 0.00004
O4 0.05695 -0.00582 -0.03385
O5 -0.01660 -0.00075 0.00253
O6 -0.00153 -0.00011 0.00197
O7 0.00027 -0.00279 -0.00161
O8 -0.00151 -0.00004 0.00018
O9 -0.00239 0.00136 -0.00274
O10 -0.00141 0.00039 0.00027
O11 -0.00103 0.00066 -0.00017
O12 -0.00035 0.00165 -0.00160
O13 0.00042 0.00106 -0.00304
O14 0.00289 -0.00292 -0.00263
O15 -0.00196 -0.00045 0.00047
O16 0.00356 -0.00236 -0.00084
O17 0.00275 0.00157 0.00504
O18 -0.00149 -0.00094 -0.00227
O19 -0.00139 -0.00172 -0.00034
O20 -0.00306 0.00172 0.00067
O21 0.00014 -0.00024 0.00144
O22 0.00825 -0.00120 -0.00529
O23 0.00013 -0.00262 0.00209
O24 -0.00206 0.00094 0.00259
O25 -0.00162 0.00197 0.00024
O26 -0.00106 0.00074 0.00052
O27 -0.00868 -0.00390 0.01908
O28 -0.00160 0.00216 0.00048
O29 -0.00432 -0.00093 -0.00146
O30 0.00129 -0.00027 0.00138
O31 0.00191 0.00014 0.00193
O32 -0.00044 -0.00241 0.00176
O33 0.00003 0.00050 0.00038
O34 0.00615 -0.01333 0.00980
O35 0.00235 0.00503 -0.00454
O36 -0.00223 -0.00071 -0.00816
O37 -0.00037 -0.00089 0.00172
O38 -0.00026 -0.00114 0.00161
Zn1 -0.00910 0.00594 0.00699
Zn2 -0.00101 -0.00183 0.00126
Sb1 0.00422 0.00803 0.00975
Sb2 0.00203 -0.00429 -0.00458
Sb3 0.00028 0.00139 0.00087
Sb4 0.00394 -0.00084 0.00468
Sb5 0.00111 0.00055 -0.00289
Sb6 0.00380 -0.00027 -0.00042
Sb7 0.00057 -0.00017 -0.00582
Sb8 0.00085 -0.00042 0.00136
Sb9 -0.00011 0.00349 0.00229
Sb10 -0.00349 -0.00466 0.00538
Sb11 0.00059 0.00152 0.00109
Sb12 -0.00036 0.00578 0.00253
Sb13 -0.00155 -0.00279 -0.00242
Sb14 0.00840 -0.00317 -0.00187
Sb15 0.00154 0.00034 -0.00300
Sb16 -0.00085 0.00150 -0.00042
Sb17 -0.02957 0.01225 0.00939
Sb18 -0.00133 0.00173 -0.00197
Sb19 0.00471 -0.00568 -0.00304
Sb20 0.00559 -0.00019 -0.00183
Sb21 -0.01692 0.00220 0.00002
Sb22 -0.00202 0.00014 -0.00304
Sb23 -0.00133 -0.00037 0.00049
Sb24 0.00279 -0.00107 -0.00072

O4 moved by 0.00132 0.01494 -0.00001
O1 0.00097 0.00060 0.00181
O2 -0.00705 0.00824 -0.00250
O3 0.01477 0.01647 0.01190
O4 0.00233 -0.17423 0.09544
O5 -0.00173 -0.00076 -0.00061
O6 0.00067 -0.00036 0.00056
O7 0.00087 0.00001 -0.00089
O8 -0.00176 -0.00008 0.00017
O9 -0.00363 0.00017 -0.00256
O10 -0.00091 0.00061 0.00129
O11 0.00011 0.00081 0.00001
O12 0.00021 0.00275 -0.00072
O13 0.00020 0.00354 -0.00196
O14 -0.00205 0.01309 -0.00984
O15 0.00106 -0.00016 0.00175
O16 0.00738 0.02539 -0.04235
O17 0.00243 -0.00268 0.00535
O18 -0.00242 0.00476 -0.00290
O19 0.00321 0.00144 -0.00220
O20 -0.00240 0.00123 0.00097
O21 0.00058 0.00115 -0.00020
O22 -0.00089 -0.00383 0.00330
O23 -0.00051 -0.00267 0.00267
O24 -0.00025 -0.00065 0.00084
O25 0.00223 -0.00035 0.00247
O26 -0.00006 -0.00044 -0.00204
O27 0.01552 0.00163 -0.00855
O28 -0.00211 0.00200 -0.00129
O29 -0.00032 -0.00259 -0.00026
O30 0.00205 0.00043 0.00018
O31 0.00288 0.00019 0.00113
O32 -0.00228 -0.00106 -0.00227
O33 -0.00076 0.00079 -0.00078
O34 0.00368 -0.00483 -0.00111
O35 0.00198 0.00883 -0.00328
O36 -0.00075 -0.00023 0.00148
O37 0.00082 0.00039 -0.00339
O38 -0.00166 -0.00021 -0.00025
Zn1 -0.01633 0.05228 0.01127
Zn2 0.00146 -0.00604 0.00630
Sb1 -0.00462 0.00304 -0.00162
Sb2 0.00061 -0.00130 -0.00258
Sb3 -0.00106 -0.00514 -0.00092
Sb4 0.00409 -0.00060 0.00716
Sb5 -0.00153 0.00037 -0.01336
Sb6 0.00254 -0.00068 -0.00166
Sb7 0.00014 0.00248 -0.00773
Sb8 0.00187 -0.00107 0.00044
Sb9 -0.00966 -0.00334 0.00394
Sb10 0.00240 -0.01192 -0.00034
Sb11 0.00053 0.00021 0.00150
Sb12 -0.00318 -0.00231 0.01333
Sb13 -0.00192 -0.00040 -0.00130
Sb14 0.00251 0.00263 0.00020
Sb15 0.00154 0.00009 0.00023
Sb16 -0.00189 -0.00031 0.00039
Sb17 -0.00810 0.01733 0.01143
Sb18 0.00173 0.00246 -0.00347
Sb19 -0.00430 0.00361 0.00180
Sb20 0.00053 0.00019 -0.00195
Sb21 0.00112 0.05287 -0.07093
Sb22 -0.00265 -0.00019 0.00119
Sb23 0.00141 -0.00061 0.00376
Sb24 0.00032 -0.00306 0.00158

O4 moved by -0.00132 -0.01494 0.00001
O1 0.00121 -0.00047 0.00075
O2 0.00934 -0.00780 -0.00316
O3 -0.01019 -0.01205 -0.00796
O4 0.00378 0.16419 -0.10474
O5 -0.00334 -0.00013 -0.00028
O6 0.00034 0.00012 0.00094
O7 -0.00118 0.00116 -0.00218
O8 -0.00140 0.00003 0.00030
O9 0.00265 0.00073 -0.00141
O10 -0.00046 -0.00050 0.00017
O11 0.00036 -0.00190 0.00085
O12 -0.00053 -0.00132 -0.00132
O13 -0.00416 -0.00219 -0.00249
O14 0.00432 -0.01573 0.01114
O15 -0.00366 -0.00059 -0.00010
O16 -0.00901 -0.02517 0.03950
O17 0.00246 0.00537 -0.00259
O18 0.00035 -0.00718 -0.00044
O19 -0.00344 -0.00290 0.00114
O20 -0.00253 0.00106 0.00124
O21 -0.00064 -0.00113 0.00201
O22 0.00381 0.00192 -0.00203
O23 0.00002 -0.00209 0.00205
O24 -0.00026 0.00075 0.00062
O25 0.00160 0.00546 0.00019
O26 -0.00335 0.00282 0.00386
O27 -0.01592 0.00074 0.00946
O28 -0.00127 0.00149 0.00098
O29 -0.00292 -0.00107 -0.00078
O30 0.00213 -0.00070 0.00203
O31 0.00235 0.00006 0.00224
O32 0.00094 -0.00313 0.00431
O33 0.00034 0.00067 0.00141
O34 -0.00010 0.00180 0.00236
O35 0.00254 0.00169 -0.00538
O36 -0.00080 -0.00021 -0.00192
O37 -0.00126 0.00006 0.00308
O38 0.00095 -0.00167 0.00275
Zn1 0.01234 -0.04621 -0.00605
Zn2 -0.00310 0.00128 -0.00362
Sb1 0.00241 -0.00078 0.00658
Sb2 0.00102 -0.00263 -0.00251
Sb3 0.00409 0.00471 0.00269
Sb4 -0.00121 0.00332 -0.00200
Sb5 0.00359 0.00052 0.00541
Sb6 0.00204 0.00165 -0.00109
Sb7 -0.00558 -0.00224 0.00070
Sb8 0.00130 -0.00095 0.00124
Sb9 0.00531 0.00761 0.00000
Sb10 -0.00401 0.00804 0.00790
Sb11 -0.00196 0.00357 -0.00066
Sb12 0.00356 0.00600 -0.01045
Sb13 -0.00047 -0.00534 0.00050
Sb14 0.00056 -0.00504 0.00025
Sb15 0.00170 0.00132 -0.00558
Sb16 -0.00110 0.00291 -0.00028
Sb17 0.00143 -0.01692 -0.00685
Sb18 0.00035 0.00219 -0.00321
Sb19 0.00499 -0.00912 -0.00332
Sb20 0.00212 -0.00058 -0.00250
Sb21 -0.00002 -0.05453 0.07196
Sb22 -0.00278 0.00015 -0.00267
Sb23 -0.00252 -0.00094 -0.00115
Sb24 0.00284 -0.00019 -0.00188

O4 moved by 0.00380 0.00517 0.01356
O1 0.00142 -0.00009 -0.00084
O2 0.00043 0.00141 -0.00656
O3 0.01036 0.01119 0.00468
O4 0.01909 0.03098 -0.20493
O5 0.00770 -0.00001 -0.00415
O6 -0.00066 0.00137 0.00366
O7 -0.00015 0.00468 -0.00350
O8 -0.00092 0.00057 0.00177
O9 -0.00107 0.00103 -0.00477
O10 -0.00074 0.00053 0.00134
O11 0.00021 -0.00053 0.00069
O12 -0.00047 0.00056 -0.00265
O13 -0.00163 0.00022 -0.00518
O14 0.00469 -0.01106 -0.01956
O15 0.00030 -0.00023 -0.00073
O16 -0.00323 -0.01650 0.00756
O17 -0.00131 0.00500 0.00526
O18 -0.00094 0.00043 -0.00391
O19 -0.00427 -0.00342 0.00107
O20 0.00017 0.00066 0.00531
O21 -0.00221 -0.00318 0.00258
O22 0.01457 -0.00032 0.02115
O23 0.00066 0.00065 0.00478
O24 -0.00503 0.00197 0.00433
O25 0.00067 0.00332 -0.00133
O26 -0.00645 0.00434 0.00901
O27 -0.02049 -0.00010 -0.00578
O28 0.00020 0.00280 0.00306
O29 -0.00471 -0.00224 -0.00281
O30 0.00127 -0.00095 0.00233
O31 0.00285 -0.00014 0.00496
O32 0.00469 -0.00790 0.01296
O33 0.00063 0.00245 0.00435
O34 0.00776 -0.01798 0.01633
O35 0.00215 0.00605 -0.00218
O36 0.00140 -0.00028 0.00277
O37 0.00058 -0.00246 0.00478
O38 0.00140 -0.00203 0.00192
Zn1 -0.00863 0.02257 0.01851
Zn2 -0.00303 0.00244 0.00126
Sb1 -0.01210 -0.00433 0.00626
Sb2 0.00202 -0.00653 -0.00745
Sb3 0.00311 -0.00101 0.00520
Sb4 0.00113 0.00284 0.00570
Sb5 -0.00129 -0.00111 -0.00846
Sb6 0.00313 -0.00102 -0.00158
Sb7 -0.00057 -0.00165 -0.00070
Sb8 -0.00004 -0.00430 -0.00164
Sb9 -0.00578 0.00133 0.00660
Sb10 -0.00308 -0.00525 0.01391
Sb11 -0.00024 0.00234 0.00164
Sb12 0.00047 0.01053 -0.00308
Sb13 0.00042 -0.00866 -0.00575
Sb14 0.00231 -0.00052 0.00894
Sb15 0.00390 0.00271 -0.01072
Sb16 0.00025 0.00398 -0.00329
Sb17 -0.01227 0.01918 -0.00722
Sb18 -0.00742 0.00411 -0.01414
Sb19 0.01018 -0.00593 -0.00351
Sb20 0.00263 0.00094 -0.00628
Sb21 0.00358 -0.04275 0.16297
Sb22 -0.00310 0.00159 -0.00628
Sb23 -0.00743 -0.00206 -0.00517
Sb24 0.00291 -0.00022 -0.00348

O4 moved by -0.00380 -0.00517 -0.01356
O1 0.00076 0.00022 0.00340
O2 0.00197 -0.00117 0.00089
O3 -0.00594 -0.00699 -0.00093
O4 -0.01435 -0.03010 0.19593
O5 -0.01289 -0.00090 0.00331
O6 0.00170 -0.00161 -0.00220
O7 -0.00012 -0.00356 0.00047
O8 -0.00225 -0.00063 -0.00130
O9 0.00003 -0.00014 0.00080
O10 -0.00062 -0.00042 0.00014
O11 0.00027 -0.00056 0.00019
O12 0.00016 0.00087 0.00064
O13 -0.00230 0.00114 0.00073
O14 -0.00243 0.00886 0.02020
O15 -0.00293 -0.00052 0.00237
O16 0.00154 0.01629 -0.00943
O17 0.00620 -0.00230 -0.00250
O18 -0.00116 -0.00283 0.00055
O19 0.00404 0.00196 -0.00213
O20 -0.00515 0.00163 -0.00315
O21 0.00214 0.00319 -0.00077
O22 -0.01192 -0.00168 -0.02070
O23 -0.00117 -0.00547 -0.00010
O24 0.00456 -0.00190 -0.00290
O25 0.00316 0.00180 0.00402
O26 0.00302 -0.00194 -0.00720
O27 0.02022 0.00252 0.00624
O28 -0.00358 0.00068 -0.00338
O29 0.00147 -0.00143 0.00179
O30 0.00290 0.00070 -0.00014
O31 0.00236 0.00040 -0.00162
O32 -0.00600 0.00366 -0.01086
O33 -0.00105 -0.00100 -0.00374
O34 -0.00427 0.01520 -0.01524
O35 0.00237 0.00446 -0.00654
O36 -0.00299 -0.00015 -0.00325
O37 -0.00102 0.00292 -0.00510
O38 -0.00213 0.00015 0.00055
Zn1 0.00625 -0.02242 -0.01441
Zn2 0.00142 -0.00716 0.00153
Sb1 0.00991 0.00668 -0.00138
Sb2 -0.00042 0.00267 0.00241
Sb3 -0.00013 0.00059 -0.00348
Sb4 0.00172 -0.00015 -0.00061
Sb5 0.00337 0.00198 0.00059
Sb6 0.00144 0.00202 -0.00119
Sb7 -0.00489 0.00185 -0.00629
Sb8 0.00323 0.00233 0.00331
Sb9 0.00150 0.00293 -0.00270
Sb10 0.00153 0.00124 -0.00645
Sb11 -0.00117 0.00144 -0.00078
Sb12 -0.00007 -0.00684 0.00590
Sb13 -0.00283 0.00295 0.00497
Sb14 0.00080 -0.00186 -0.00860
Sb15 -0.00064 -0.00132 0.00535
Sb16 -0.00323 -0.00138 0.00346
Sb17 0.00667 -0.01912 0.01001
Sb18 0.00964 0.00048 0.00762
Sb19 -0.00950 0.00046 0.00199
Sb20 0.00001 -0.00135 0.00188
Sb21 -0.00345 0.03677 -0.15801
Sb22 -0.00232 -0.00164 0.00487
Sb23 0.00630 0.00053 0.00778
Sb24 0.00023 -0.00303 0.00318

O5 moved by 0.01500 0.00000 0.00002
O1 -0.00236 0.00037 0.00348
O2 -0.00055 0.00249 0.00091
O3 0.00437 0.00175 0.00170
O4 0.01601 -0.00181 0.00506
O5 -0.27808 0.00335 0.14045
O6 -0.00057 -0.00093 0.00241
O7 0.00548 -0.02735 0.00303
O8 -0.00365 -0.00053 0.00041
O9 0.01093 0.02458 -0.00536
O10 -0.00177 0.00007 -0.00040
O11 -0.00201 0.00175 -0.00020
O12 -0.00212 0.00036 -0.00084
O13 0.00510 0.00116 -0.00265
O14 0.00459 -0.00169 0.00017
O15 -0.00104 -0.00266 -0.00034
O16 0.00125 0.00161 -0.00128
O17 0.00068 0.00049 0.00109
O18 0.00013 -0.00105 -0.00098
O19 0.00132 -0.00011 -0.00040
O20 -0.00802 0.00356 -0.00301
O21 -0.00016 0.00017 0.00036
O22 0.02841 -0.00321 -0.01904
O23 -0.00017 -0.00596 0.00006
O24 0.00039 -0.00017 0.00028
O25 -0.00785 0.00009 0.00371
O26 -0.00250 0.00157 -0.00022
O27 -0.00177 0.00045 0.00696
O28 -0.00296 0.00111 -0.00226
O29 -0.01636 0.00617 -0.00348
O30 0.00024 0.00147 -0.00177
O31 0.00115 0.00055 0.00082
O32 0.00086 -0.00189 -0.00034
O33 0.00075 -0.00115 -0.00416
O34 0.00370 -0.00081 0.00025
O35 0.00279 0.00404 -0.00597
O36 0.01194 0.00508 -0.02722
O37 -0.00034 0.00083 -0.00246
O38 -0.00034 0.00088 -0.00298
Zn1 -0.00503 -0.00355 -0.00083
Zn2 -0.00240 -0.00271 0.00239
Sb1 0.11428 0.02912 0.01855
Sb2 -0.00020 -0.00178 -0.00228
Sb3 -0.00175 0.01079 -0.00709
Sb4 0.00643 -0.00286 -0.00020
Sb5 -0.00133 0.00292 -0.00088
Sb6 0.00711 -0.00020 -0.00112
Sb7 0.00179 0.00223 -0.00635
Sb8 0.00225 0.00398 0.00544
Sb9 -0.00154 0.00682 0.00116
Sb10 -0.01516 -0.00826 -0.00152
Sb11 0.00597 -0.00841 0.00664
Sb12 -0.00179 -0.00012 0.00333
Sb13 -0.00083 -0.00252 0.00083
Sb14 0.12310 -0.03355 -0.11660
Sb15 0.00155 0.00028 -0.00094
Sb16 0.00109 0.00018 0.00240
Sb17 -0.01719 -0.00145 -0.00138
Sb18 0.00067 0.00050 0.00949
Sb19 0.00929 -0.00107 0.00135
Sb20 0.01241 -0.00322 -0.00177
Sb21 -0.00475 0.00190 -0.00649
Sb22 -0.00184 -0.00100 0.00281
Sb23 -0.00215 -0.00090 0.00586
Sb24 0.00253 -0.00176 0.00144

O5 moved by -0.01500 0.00000 -0.00002
O1 0.00451 -0.00027 -0.00092
O2 0.00282 -0.00217 -0.00656
O3 0.00007 0.00241 0.00209
O4 -0.01186 -0.00097 -0.01023
O5 0.26274 -0.00482 -0.14675
O6 0.00162 0.00071 -0.00090
O7 -0.00556 0.02802 -0.00599
O8 0.00045 0.00047 0.00009
O9 -0.01208 -0.02381 0.00164
O10 0.00042 0.00004 0.00190
O11 0.00247 -0.00279 0.00108
O12 0.00176 0.00105 -0.00120
O13 -0.00895 0.00020 -0.00181
O14 -0.00234 -0.00047 0.00071
O15 -0.00158 0.00192 0.00197
O16 -0.00294 -0.00202 -0.00075
O17 0.00419 0.00220 0.00167
O18 -0.00222 -0.00134 -0.00241
O19 -0.00155 -0.00135 -0.00066
O20 0.00298 -0.00122 0.00515
O21 0.00010 -0.00015 0.00144
O22 -0.02546 0.00125 0.02011
O23 -0.00031 0.00113 0.00462
O24 -0.00088 0.00027 0.00117
O25 0.01169 0.00500 -0.00114
O26 -0.00095 0.00083 0.00204
O27 0.00141 0.00192 -0.00621
O28 -0.00041 0.00237 0.00195
O29 0.01324 -0.00986 0.00218
O30 0.00391 -0.00172 0.00396
O31 0.00409 -0.00028 0.00259
O32 -0.00218 -0.00234 0.00241
O33 -0.00117 0.00260 0.00476
O34 -0.00017 -0.00200 0.00089
O35 0.00173 0.00648 -0.00274
O36 -0.01318 -0.00543 0.02592
O37 -0.00009 -0.00038 0.00215
O38 -0.00037 -0.00276 0.00545
Zn1 0.00295 0.00286 0.00525
Zn2 0.00079 -0.00204 0.00039
Sb1 -0.10344 -0.02643 -0.01434
Sb2 0.00179 -0.00212 -0.00280
Sb3 0.00473 -0.01114 0.00876
Sb4 -0.00347 0.00557 0.00533
Sb5 0.00339 -0.00205 -0.00701
Sb6 -0.00247 0.00116 -0.00167
Sb7 -0.00716 -0.00197 -0.00068
Sb8 0.00094 -0.00593 -0.00373
Sb9 -0.00279 -0.00258 0.00277
Sb10 0.01356 0.00424 0.00905
Sb11 -0.00742 0.01211 -0.00576
Sb12 0.00220 0.00374 -0.00047
Sb13 -0.00156 -0.00322 -0.00162
Sb14 -0.12361 0.03193 0.12423
Sb15 0.00171 0.00114 -0.00441
Sb16 -0.00404 0.00241 -0.00226
Sb17 0.01069 0.00151 0.00575
Sb18 0.00138 0.00411 -0.01605
Sb19 -0.00847 -0.00442 -0.00283
Sb20 -0.00968 0.00278 -0.00281
Sb21 0.00607 -0.00318 0.00449
Sb22 -0.00360 0.00096 -0.00423
Sb23 0.00101 -0.00064 -0.00326
Sb24 0.00060 -0.00149 -0.00175

O5 moved by 0.00132 0.01494 -0.00001
O1 0.00148 0.00281 0.00146
O2 0.00144 0.00071 -0.00302
O3 0.00192 0.00251 0.00237
O4 0.00353 -0.00176 -0.00141
O5 -0.02251 -0.04272 -0.00785
O6 0.00095 -0.00185 0.00293
O7 -0.01290 0.00044 -0.00162
O8 -0.00389 -0.00008 0.00235
O9 0.01060 0.00093 -0.01209
O10 0.00145 0.00062 0.00345
O11 -0.00023 0.00577 0.00129
O12 -0.00152 0.00313 -0.00129
O13 -0.00276 0.00176 -0.00240
O14 0.00244 -0.00170 -0.00068
O15 -0.00141 0.00024 0.00116
O16 -0.00055 0.00010 -0.00143
O17 0.00276 0.00079 0.00225
O18 -0.00072 0.00083 -0.00160
O19 0.00034 -0.00015 -0.00077
O20 -0.00143 0.00026 -0.00060
O21 0.00015 0.00021 0.00098
O22 0.00471 -0.00139 -0.00303
O23 -0.00022 -0.00359 0.00251
O24 -0.00053 -0.00005 0.00130
O25 0.00333 0.00311 0.00889
O26 -0.00198 0.00143 0.00104
O27 -0.00084 0.00037 0.00168
O28 -0.00130 0.00208 0.00041
O29 0.00080 -0.00295 -0.01377
O30 0.00111 0.00076 -0.00062
O31 0.00105 -0.00017 -0.00163
O32 -0.00044 -0.00218 0.00104
O33 -0.00030 0.00121 0.00094
O34 0.00163 -0.00098 0.00036
O35 0.00237 0.00572 -0.00446
O36 -0.00093 -0.00264 -0.00027
O37 0.00001 0.00029 -0.00026
O38 0.00006 -0.00011 -0.00095
Zn1 -0.00109 -0.00114 0.00204
Zn2 -0.00136 -0.00279 0.00204
Sb1 0.02893 0.02197 0.00244
Sb2 0.00006 -0.00138 -0.00360
Sb3 0.00171 -0.00350 0.00264
Sb4 0.00089 -0.00412 0.00452
Sb5 0.00119 0.00000 -0.00464
Sb6 0.00347 -0.00442 -0.00673
Sb7 -0.00447 -0.00186 -0.00444
Sb8 0.00277 -0.00059 -0.00059
Sb9 -0.00070 -0.00101 0.00176
Sb10 -0.00327 -0.00379 0.00305
Sb11 -0.00046 -0.00438 0.00492
Sb12 0.00009 0.00086 0.00183
Sb13 -0.00103 -0.00270 -0.00131
Sb14 -0.01511 0.02731 0.02240
Sb15 0.00133 0.00008 -0.00286
Sb16 -0.00105 0.00075 0.00127
Sb17 -0.00468 -0.00007 0.00238
Sb18 0.00135 0.00236 -0.00262
Sb19 0.00247 0.00140 -0.00053
Sb20 0.00219 0.00626 -0.00020
Sb21 0.00047 0.00150 -0.00197
Sb22 -0.00153 -0.00075 0.00095
Sb23 -0.00067 -0.00073 0.00117
Sb24 0.00083 -0.00301 -0.00060

O5 moved by -0.00132 -0.01494 0.00001
O1 0.00069 -0.00262 0.00113
O2 0.00087 -0.00041 -0.00264
O3 0.00250 0.00165 0.00144
O4 0.00053 -0.00101 -0.00385
O5 0.01721 0.04268 0.00845
O6 0.00007 0.00161 -0.00145
O7 0.01281 0.00062 -0.00147
O8 0.00077 0.00004 -0.00190
O9 -0.01185 -0.00008 0.00821
O10 -0.00286 -0.00051 -0.00201
O11 0.00070 -0.00694 -0.00045
O12 0.00124 -0.00166 -0.00071
O13 -0.00114 -0.00039 -0.00206
O14 -0.00021 -0.00047 0.00155
O15 -0.00122 -0.00099 0.00048
O16 -0.00115 -0.00055 -0.00059
O17 0.00214 0.00191 0.00051
O18 -0.00140 -0.00316 -0.00179
O19 -0.00060 -0.00132 -0.00028
O20 -0.00348 0.00202 0.00278
O21 -0.00020 -0.00020 0.00082
O22 -0.00196 -0.00054 0.00431
O23 -0.00027 -0.00117 0.00221
O24 0.00003 0.00015 0.00015
O25 0.00051 0.00195 -0.00610
O26 -0.00145 0.00096 0.00079
O27 0.00054 0.00199 -0.00096
O28 -0.00209 0.00141 -0.00072
O29 -0.00403 -0.00063 0.01279
O30 0.00305 -0.00101 0.00281
O31 0.00416 0.00042 0.00495
O32 -0.00088 -0.00205 0.00104
O33 -0.00011 0.00025 -0.00031
O34 0.00188 -0.00188 0.00081
O35 0.00215 0.00480 -0.00423
O36 -0.00066 0.00217 -0.00017
O37 -0.00046 0.00017 -0.00005
O38 -0.00078 -0.00177 0.00342
Zn1 -0.00097 0.00049 0.00241
Zn2 -0.00024 -0.00195 0.00075
Sb1 -0.03186 -0.01999 0.00237
Sb2 0.00157 -0.00254 -0.00148
Sb3 0.00125 0.00304 -0.00091
Sb4 0.00194 0.00680 0.00061
Sb5 0.00088 0.00088 -0.00326
Sb6 0.00108 0.00539 0.00401
Sb7 -0.00097 0.00208 -0.00263
Sb8 0.00038 -0.00143 0.00225
Sb9 -0.00354 0.00524 0.00212
Sb10 0.00172 -0.00024 0.00451
Sb11 -0.00093 0.00814 -0.00411
Sb12 0.00033 0.00279 0.00100
Sb13 -0.00138 -0.00305 0.00051
Sb14 0.01919 -0.03009 -0.02354
Sb15 0.00192 0.00134 -0.00250
Sb16 -0.00194 0.00185 -0.00113
Sb17 -0.00175 0.00021 0.00204
Sb18 0.00075 0.00227 -0.00406
Sb19 -0.00173 -0.00688 -0.00096
Sb20 0.00042 -0.00662 -0.00425
Sb21 0.00082 -0.00279 0.00001
Sb22 -0.00388 0.00070 -0.00238
Sb23 -0.00045 -0.00082 0.00145
Sb24 0.00235 -0.00023 0.00030

O5 moved by 0.00380 0.00517 0.01356
O1 0.00153 0.00096 -0.00064
O2 0.00159 0.00061 -0.00541
O3 0.00207 0.00244 0.00237
O4 0.00294 -0.00153 -0.00354
O5 0.06368 -0.03330 -0.19867
O6 0.00519 0.00286 0.00723
O7 -0.00630 0.00253 -0.00409
O8 -0.00322 0.00019 0.00173
O9 0.00026 -0.00767 -0.00912
O10 0.00113 0.00090 0.00244
O11 -0.00034 0.00444 0.00080
O12 -0.00217 0.00190 -0.00261
O13 -0.00335 0.00069 -0.00251
O14 0.00103 -0.00185 0.00001
O15 -0.00199 0.00040 0.00131
O16 -0.00043 -0.00016 -0.00214
O17 0.00495 0.00275 0.00333
O18 -0.00148 -0.00090 -0.00220
O19 0.00037 -0.00076 -0.00084
O20 -0.00508 0.00202 0.00765
O21 -0.00014 -0.00107 0.00166
O22 0.00524 -0.00146 -0.00650
O23 -0.00104 -0.00055 0.00296
O24 -0.00128 0.00133 0.00335
O25 0.00643 0.01130 0.01444
O26 -0.00061 0.00108 0.00254
O27 0.00098 0.00090 -0.00137
O28 -0.00018 0.00252 0.00161
O29 -0.00247 -0.01139 0.01327
O30 0.00347 -0.00222 0.00437
O31 0.00584 0.00002 0.00918
O32 -0.00122 -0.00246 0.00205
O33 -0.00081 0.00140 0.00207
O34 0.00227 -0.00124 -0.00014
O35 0.00184 0.00597 -0.00324
O36 -0.02429 -0.00638 0.01690
O37 0.00034 -0.00016 0.00074
O38 -0.00095 -0.00213 0.00331
Zn1 -0.00122 -0.00129 0.00262
Zn2 -0.00040 -0.00210 0.00074
Sb1 0.04847 0.01120 0.02332
Sb2 -0.00283 -0.00493 -0.00598
Sb3 0.00195 -0.00117 0.00327
Sb4 0.00293 0.00001 0.00731
Sb5 0.00195 -0.00077 -0.00599
Sb6 0.00397 -0.00555 -0.00439
Sb7 -0.00583 -0.00533 -0.00204
Sb8 0.00289 -0.00257 0.00058
Sb9 -0.00202 0.00040 0.00279
Sb10 0.00144 -0.00077 0.00585
Sb11 0.00108 0.00858 0.00095
Sb12 0.00006 0.00185 0.00202
Sb13 -0.00116 -0.00416 -0.00358
Sb14 -0.09372 0.02947 0.15370
Sb15 0.00201 0.00165 -0.00415
Sb16 -0.00227 0.00283 -0.00420
Sb17 -0.00621 -0.00035 0.00460
Sb18 0.00784 0.00175 -0.00424
Sb19 -0.00753 -0.00239 -0.00621
Sb20 -0.00080 0.00201 -0.01999
Sb21 0.00093 0.00052 -0.00216
Sb22 -0.00482 0.00146 -0.00423
Sb23 -0.00046 -0.00078 -0.00142
Sb24 -0.00006 -0.00151 -0.00147

O5 moved by -0.00380 -0.00517 -0.01356
O1 0.00063 -0.00083 0.00317
O2 0.00073 -0.00030 -0.00030
O3 0.00235 0.00173 0.00142
O4 0.00105 -0.00125 -0.00176
O5 -0.06234 0.03255 0.19264
O6 -0.00426 -0.00314 -0.00592
O7 0.00600 -0.00123 0.00107
O8 0.00006 -0.00023 -0.00124
O9 -0.00130 0.00846 0.00510
O10 -0.00249 -0.00078 -0.00094
O11 0.00084 -0.00559 0.00007
O12 0.00189 -0.00046 0.00059
O13 -0.00058 0.00069 -0.00195
O14 0.00121 -0.00033 0.00085
O15 -0.00065 -0.00113 0.00031
O16 -0.00127 -0.00029 0.00012
O17 -0.00001 -0.00004 -0.00056
O18 -0.00064 -0.00145 -0.00119
O19 -0.00063 -0.00070 -0.00020
O20 0.00020 0.00024 -0.00552
O21 0.00010 0.00109 0.00015
O22 -0.00249 -0.00048 0.00784
O23 0.00055 -0.00423 0.00176
O24 0.00078 -0.00125 -0.00190
O25 -0.00247 -0.00590 -0.01128
O26 -0.00281 0.00131 -0.00071
O27 -0.00126 0.00145 0.00203
O28 -0.00320 0.00096 -0.00191
O29 -0.00083 0.00752 -0.01409
O30 0.00069 0.00195 -0.00218
O31 -0.00065 0.00024 -0.00590
O32 -0.00011 -0.00177 0.00002
O33 0.00039 0.00007 -0.00142
O34 0.00123 -0.00161 0.00132
O35 0.00268 0.00456 -0.00546
O36 0.02303 0.00602 -0.01770
O37 -0.00079 0.00061 -0.00104
O38 0.00022 0.00024 -0.00085
Zn1 -0.00083 0.00065 0.00185
Zn2 -0.00120 -0.00265 0.00205
Sb1 -0.05083 -0.00919 -0.01911
Sb2 0.00450 0.00107 0.00089
Sb3 0.00105 0.00063 -0.00146
Sb4 -0.00008 0.00272 -0.00216
Sb5 0.00013 0.00163 -0.00191
Sb6 0.00056 0.00656 0.00162
Sb7 0.00037 0.00547 -0.00490
Sb8 0.00028 0.00056 0.00103
Sb9 -0.00227 0.00382 0.00114
Sb10 -0.00296 -0.00325 0.00172
Sb11 -0.00247 -0.00477 -0.00003
Sb12 0.00037 0.00179 0.00080
Sb13 -0.00125 -0.00158 0.00277
Sb14 0.09031 -0.03177 -0.14779
Sb15 0.00122 -0.00023 -0.00122
Sb16 -0.00073 -0.00024 0.00435
Sb17 -0.00020 0.00049 -0.00019
Sb18 -0.00575 0.00289 -0.00246
Sb19 0.00817 -0.00305 0.00467
Sb20 0.00340 -0.00241 0.01573
Sb21 0.00038 -0.00181 0.00024
Sb22 -0.00058 -0.00151 0.00280
Sb23 -0.00065 -0.00076 0.00401
Sb24 0.00322 -0.00175 0.00114

O6 moved by 0.01500 0.00000 0.00002
O1 0.00035 0.00027 0.00232
O2 0.00150 0.00017 -0.00087
O3 0.00211 0.00170 0.00235
O4 0.00407 -0.00141 -0.00448
O5 -0.00367 0.00010 0.00489
O6 -0.18139 -0.14526 -0.06931
O7 0.00046 -0.00170 -0.00125
O8 0.00446 -0.00613 0.00124
O9 -0.00147 0.00018 -0.00187
O10 -0.00354 0.02079 -0.00173
O11 -0.00259 -0.00090 -0.00298
O12 0.00080 0.00141 -0.00006
O13 -0.00062 0.00083 -0.00265
O14 0.00131 -0.00064 0.00014
O15 -0.00135 -0.00042 0.00128
O16 0.00039 -0.00133 -0.00133
O17 0.00044 0.00071 0.00205
O18 -0.00147 -0.00077 -0.00177
O19 0.00150 0.00166 -0.00282
O20 0.00905 0.00986 -0.00926
O21 0.00032 0.00245 0.00025
O22 0.00788 -0.00222 0.00242
O23 0.00372 -0.00591 0.00110
O24 -0.01827 0.00353 0.01164
O25 0.00172 0.00248 0.00244
O26 -0.00280 0.00228 0.00051
O27 0.00004 0.00135 0.00189
O28 0.00313 0.02495 0.00596
O29 -0.00135 -0.00190 0.00081
O30 -0.00044 0.00044 0.00068
O31 -0.00673 -0.00242 -0.00408
O32 0.00169 -0.00064 0.00007
O33 0.00267 0.00017 -0.00142
O34 0.00204 -0.00260 0.00055
O35 0.00309 0.00440 -0.00523
O36 0.01687 0.00862 0.00687
O37 0.00049 0.00455 0.00095
O38 -0.00086 -0.00078 0.00241
Zn1 -0.00183 0.00011 0.00238
Zn2 -0.00124 -0.00298 0.00144
Sb1 -0.00496 0.00343 -0.00491
Sb2 0.12390 0.02275 0.04076
Sb3 -0.00016 0.00031 0.00005
Sb4 0.00125 -0.00073 -0.00010
Sb5 0.00016 0.00187 -0.00461
Sb6 0.01083 0.00968 0.00081
Sb7 -0.00220 0.00051 -0.00577
Sb8 -0.00580 -0.00019 0.00293
Sb9 -0.00109 0.00191 0.00144
Sb10 -0.00075 -0.00301 0.00517
Sb11 0.00035 0.00163 -0.00035
Sb12 -0.00149 0.00070 0.00191
Sb13 0.00793 0.00038 0.00399
Sb14 0.00424 -0.00080 -0.00261
Sb15 -0.00024 -0.00196 -0.00118
Sb16 0.00308 -0.00214 0.00775
Sb17 -0.00704 0.00092 0.00258
Sb18 -0.01260 0.00706 -0.00168
Sb19 0.00084 -0.00387 -0.00367
Sb20 0.04410 0.06532 0.01387
Sb21 0.00004 -0.00144 -0.00090
Sb22 0.00200 -0.00003 -0.00147
Sb23 -0.00868 -0.00490 -0.00276
Sb24 0.00584 -0.01238 0.00321

O6 moved by -0.01500 0.00000 -0.00002
O1 0.00183 -0.00014 0.00021
O2 0.00079 0.00016 -0.00484
O3 0.00232 0.00247 0.00143
O4 -0.00002 -0.00137 -0.00075
O5 -0.00147 -0.00100 -0.00578
O6 0.18865 0.14805 0.07505
O7 -0.00073 0.00283 -0.00179
O8 -0.00760 0.00597 -0.00074
O9 0.00044 0.00069 -0.00212
O10 0.00236 -0.02109 0.00328
O11 0.00310 -0.00021 0.00390
O12 -0.00114 0.00002 -0.00198
O13 -0.00330 0.00053 -0.00180
O14 0.00093 -0.00154 0.00072
O15 -0.00127 -0.00031 0.00033
O16 -0.00210 0.00092 -0.00070
O17 0.00445 0.00199 0.00066
O18 -0.00063 -0.00159 -0.00162
O19 -0.00175 -0.00314 0.00178
O20 -0.01398 -0.00729 0.01148
O21 -0.00040 -0.00247 0.00155
O22 -0.00501 0.00028 -0.00122
O23 -0.00425 0.00116 0.00362
O24 0.01815 -0.00338 -0.01024
O25 0.00211 0.00264 0.00022
O26 -0.00063 0.00008 0.00133
O27 -0.00036 0.00099 -0.00117
O28 -0.00658 -0.02170 -0.00631
O29 -0.00190 -0.00179 -0.00186
O30 0.00464 -0.00071 0.00156
O31 0.01205 0.00253 0.00761
O32 -0.00302 -0.00361 0.00202
O33 -0.00310 0.00128 0.00205
O34 0.00144 -0.00021 0.00062
O35 0.00142 0.00613 -0.00347
O36 -0.01800 -0.00876 -0.00717
O37 -0.00093 -0.00414 -0.00126
O38 0.00016 -0.00112 0.00006
Zn1 -0.00022 -0.00079 0.00207
Zn2 -0.00037 -0.00177 0.00134
Sb1 0.00274 -0.00108 0.00983
Sb2 -0.12971 -0.03121 -0.05047
Sb3 0.00317 -0.00074 0.00170
Sb4 0.00163 0.00346 0.00530
Sb5 0.00192 -0.00103 -0.00327
Sb6 -0.00623 -0.00881 -0.00360
Sb7 -0.00321 -0.00032 -0.00122
Sb8 0.00901 -0.00180 -0.00129
Sb9 -0.00323 0.00232 0.00249
Sb10 -0.00081 -0.00099 0.00238
Sb11 -0.00177 0.00217 0.00121
Sb12 0.00191 0.00294 0.00093
Sb13 -0.01032 -0.00612 -0.00481
Sb14 -0.00118 -0.00156 0.00305
Sb15 0.00351 0.00342 -0.00419
Sb16 -0.00601 0.00476 -0.00771
Sb17 0.00059 -0.00081 0.00184
Sb18 0.01479 -0.00250 -0.00490
Sb19 -0.00010 -0.00161 0.00216
Sb20 -0.04140 -0.06390 -0.01828
Sb21 0.00126 0.00018 -0.00109
Sb22 -0.00753 -0.00001 0.00000
Sb23 0.00758 0.00339 0.00538
Sb24 -0.00268 0.00920 -0.00353

O6 moved by 0.00132 0.01494 -0.00001
O1 0.00074 0.00081 0.00183
O2 0.00120 0.00069 -0.00008
O3 0.00226 0.00181 0.00244
O4 0.00222 -0.00163 -0.00107
O5 -0.00349 -0.00208 0.00421
O6 -0.16454 -0.32964 -0.04681
O7 -0.00091 -0.00275 -0.00168
O8 -0.01059 0.00343 0.00034
O9 -0.00124 -0.00011 -0.00301
O10 0.01697 0.05181 0.00242
O11 -0.00229 0.01188 0.00043
O12 -0.00450 0.00741 -0.00257
O13 -0.00154 0.00091 -0.00270
O14 0.00128 -0.00083 -0.00059
O15 -0.00136 -0.00070 0.00157
O16 -0.00075 0.00048 -0.00077
O17 0.00268 0.00199 0.00512
O18 -0.00091 -0.00048 -0.00215
O19 0.00396 0.00377 -0.00306
O20 0.01371 -0.00171 -0.01679
O21 0.00206 0.00448 0.00050
O22 0.00504 -0.00272 0.00232
O23 0.00231 -0.00875 0.00204
O24 -0.00592 0.00624 0.02213
O25 0.00252 0.00270 0.00261
O26 -0.00275 0.00531 0.00058
O27 -0.00075 0.00149 0.00197
O28 0.00162 0.01454 0.00434
O29 -0.00099 -0.00187 0.00088
O30 -0.00199 0.00143 -0.00488
O31 -0.00469 0.01079 -0.01953
O32 0.00114 -0.00055 0.00061
O33 0.00070 0.00193 0.00067
O34 -0.00053 0.00037 0.00139
O35 0.00348 0.00368 -0.00568
O36 0.01354 -0.00431 0.00586
O37 0.00059 0.00521 0.00083
O38 -0.00109 0.00003 -0.00026
Zn1 -0.00118 -0.00040 0.00154
Zn2 -0.00103 -0.00316 0.00193
Sb1 -0.00371 0.00490 -0.00522
Sb2 0.04658 0.02419 0.01404
Sb3 0.00180 0.00098 0.00233
Sb4 0.00252 -0.00707 0.00032
Sb5 0.00021 0.00308 -0.00470
Sb6 0.01773 -0.01696 0.00933
Sb7 -0.00277 0.00164 -0.00661
Sb8 0.00363 0.00212 0.00032
Sb9 -0.00212 0.00073 0.00122
Sb10 -0.00147 -0.00235 0.00590
Sb11 0.00084 0.00162 0.00391
Sb12 -0.00156 -0.00244 0.00169
Sb13 0.00904 -0.00438 -0.00749
Sb14 0.00301 -0.00014 -0.00270
Sb15 -0.00053 -0.00563 -0.00238
Sb16 -0.00217 -0.00149 0.01431
Sb17 -0.00293 0.00119 0.00053
Sb18 -0.01259 0.00929 -0.00335
Sb19 -0.00001 -0.00617 -0.00450
Sb20 0.07601 0.24484 0.02874
Sb21 0.00074 -0.00078 -0.00207
Sb22 0.00841 -0.00278 0.00436
Sb23 -0.00509 -0.00492 -0.00122
Sb24 -0.00057 -0.02095 -0.00371

O6 moved by -0.00132 -0.01494 0.00001
O1 0.00142 -0.00068 0.00076
O2 0.00112 -0.00037 -0.00554
O3 0.00216 0.00235 0.00137
O4 0.00189 -0.00115 -0.00421
O5 -0.00165 0.00114 -0.00505
O6 0.16033 0.31292 0.04892
O7 0.00065 0.00387 -0.00136
O8 0.00755 -0.00349 0.00013
O9 0.00018 0.00099 -0.00099
O10 -0.01914 -0.05339 -0.00092
O11 0.00279 -0.01296 0.00045
O12 0.00422 -0.00593 0.00056
O13 -0.00234 0.00047 -0.00176
O14 0.00095 -0.00133 0.00145
O15 -0.00127 -0.00005 0.00008
O16 -0.00093 -0.00095 -0.00124
O17 0.00225 0.00072 -0.00231
O18 -0.00122 -0.00186 -0.00124
O19 -0.00426 -0.00524 0.00200
O20 -0.01836 0.00396 0.01864
O21 -0.00209 -0.00443 0.00129
O22 -0.00211 0.00076 -0.00109
O23 -0.00276 0.00391 0.00265
O24 0.00521 -0.00600 -0.02071
O25 0.00132 0.00240 0.00007
O26 -0.00068 -0.00284 0.00123
O27 0.00044 0.00087 -0.00123
O28 -0.00498 -0.01060 -0.00458
O29 -0.00225 -0.00179 -0.00190
O30 0.00610 -0.00166 0.00699
O31 0.00977 -0.01027 0.02243
O32 -0.00243 -0.00366 0.00144
O33 -0.00108 -0.00046 -0.00005
O34 0.00401 -0.00321 -0.00020
O35 0.00105 0.00682 -0.00304
O36 -0.01480 0.00377 -0.00622
O37 -0.00106 -0.00466 -0.00113
O38 0.00035 -0.00190 0.00272
Zn1 -0.00089 -0.00026 0.00290
Zn2 -0.00057 -0.00159 0.00086
Sb1 0.00143 -0.00251 0.01005
Sb2 -0.04791 -0.02963 -0.02089
Sb3 0.00116 -0.00143 -0.00059
Sb4 0.00029 0.00967 0.00471
Sb5 0.00185 -0.00217 -0.00322
Sb6 -0.01322 0.01789 -0.01210
Sb7 -0.00266 -0.00140 -0.00046
Sb8 -0.00049 -0.00413 0.00138
Sb9 -0.00216 0.00349 0.00266
Sb10 -0.00008 -0.00169 0.00168
Sb11 -0.00222 0.00215 -0.00304
Sb12 0.00198 0.00607 0.00114
Sb13 -0.01135 -0.00146 0.00661
Sb14 0.00009 -0.00223 0.00310
Sb15 0.00374 0.00697 -0.00295
Sb16 -0.00081 0.00408 -0.01406
Sb17 -0.00361 -0.00103 0.00387
Sb18 0.01453 -0.00456 -0.00327
Sb19 0.00072 0.00063 0.00294
Sb20 -0.06483 -0.22600 -0.03141
Sb21 0.00055 -0.00052 0.00009
Sb22 -0.01371 0.00273 -0.00576
Sb23 0.00386 0.00330 0.00376
Sb24 0.00393 0.01757 0.00355

O6 moved by 0.00380 0.00517 0.01356
O1 0.00051 0.00040 0.00372
O2 0.00107 0.00025 0.00127
O3 0.00220 0.00179 0.00350
O4 0.00143 -0.00154 0.00078
O5 -0.00159 0.00100 0.00789
O6 -0.15927 -0.18124 -0.10410
O7 0.00063 -0.00198 -0.00125
O8 -0.00244 0.00026 -0.00220
O9 -0.00085 -0.00044 -0.00125
O10 0.00123 0.02435 -0.00514
O11 -0.00265 0.00036 -0.00353
O12 0.00144 0.00203 0.00014
O13 -0.00117 0.00074 -0.00242
O14 0.00115 -0.00064 0.00082
O15 -0.00159 -0.00075 0.00292
O16 -0.00131 0.00153 -0.00179
O17 0.00325 0.00231 0.00670
O18 -0.00120 -0.00115 -0.00126
O19 0.00221 0.00244 -0.00306
O20 0.00483 -0.00552 -0.01394
O21 0.00010 0.00165 0.00051
O22 0.00446 -0.00231 -0.00066
O23 0.00235 -0.00660 0.00097
O24 -0.00146 0.01492 0.02775
O25 0.00333 0.00313 0.00392
O26 -0.00268 0.00639 0.00041
O27 -0.00139 0.00168 0.00300
O28 0.00208 0.01972 0.00454
O29 -0.00005 -0.00195 0.00240
O30 0.00087 0.00044 0.00146
O31 -0.00491 -0.01133 -0.00383
O32 0.00090 -0.00081 0.00066
O33 0.00119 0.00084 -0.00087
O34 0.00095 -0.00084 -0.00071
O35 0.00279 0.00426 -0.00507
O36 0.01451 0.00271 0.00299
O37 0.00067 0.00340 -0.00006
O38 -0.00084 -0.00088 0.00276
Zn1 -0.00130 -0.00063 0.00107
Zn2 -0.00095 -0.00267 0.00088
Sb1 -0.00600 0.00377 -0.00357
Sb2 0.08337 0.02307 0.04791
Sb3 -0.00010 0.00006 -0.00063
Sb4 0.00121 -0.00224 -0.00176
Sb5 0.00053 0.00247 -0.00621
Sb6 0.00789 0.00558 0.01051
Sb7 -0.00344 0.00186 -0.00933
Sb8 -0.00127 0.00050 0.00305
Sb9 -0.00136 0.00174 -0.00003
Sb10 -0.00005 -0.00186 0.00408
Sb11 -0.00052 0.00214 -0.00147
Sb12 -0.00142 -0.00104 0.00346
Sb13 0.01211 -0.00823 -0.00713
Sb14 0.00327 -0.00096 -0.00596
Sb15 0.00124 -0.00327 -0.00048
Sb16 0.00263 0.00011 0.00422
Sb17 -0.00092 -0.00027 0.00359
Sb18 -0.00856 0.00667 0.00121
Sb19 -0.00074 -0.00683 -0.00702
Sb20 0.04480 0.12101 0.03962
Sb21 0.00140 -0.00069 -0.00364
Sb22 -0.00067 0.00010 -0.00144
Sb23 -0.00658 -0.00464 -0.00190
Sb24 0.00466 -0.01437 0.00305

O6 moved by -0.00380 -0.00517 -0.01356
O1 0.00166 -0.00027 -0.00119
O2 0.00123 0.00008 -0.00697
O3 0.00223 0.00237 0.00029
O4 0.00265 -0.00123 -0.00602
O5 -0.00345 -0.00186 -0.00858
O6 0.16580 0.18171 0.10938
O7 -0.00090 0.00310 -0.00180
O8 -0.00077 -0.00026 0.00269
O9 -0.00019 0.00129 -0.00274
O10 -0.00260 -0.02460 0.00682
O11 0.00315 -0.00142 0.00444
O12 -0.00178 -0.00057 -0.00218
O13 -0.00275 0.00062 -0.00203
O14 0.00109 -0.00155 0.00005
O15 -0.00104 0.00002 -0.00130
O16 -0.00038 -0.00195 -0.00024
O17 0.00168 0.00040 -0.00399
O18 -0.00091 -0.00120 -0.00213
O19 -0.00248 -0.00392 0.00202
O20 -0.00983 0.00768 0.01613
O21 -0.00016 -0.00166 0.00130
O22 -0.00160 0.00037 0.00183
O23 -0.00286 0.00183 0.00375
O24 0.00068 -0.01534 -0.02714
O25 0.00051 0.00199 -0.00125
O26 -0.00073 -0.00404 0.00143
O27 0.00110 0.00066 -0.00229
O28 -0.00548 -0.01622 -0.00484
O29 -0.00321 -0.00175 -0.00344
O30 0.00331 -0.00070 0.00077
O31 0.01012 0.01154 0.00726
O32 -0.00222 -0.00343 0.00142
O33 -0.00161 0.00062 0.00151
O34 0.00258 -0.00201 0.00186
O35 0.00173 0.00627 -0.00362
O36 -0.01584 -0.00303 -0.00349
O37 -0.00111 -0.00295 -0.00025
O38 0.00013 -0.00102 -0.00028
Zn1 -0.00077 -0.00005 0.00339
Zn2 -0.00066 -0.00208 0.00190
Sb1 0.00370 -0.00141 0.00852
Sb2 -0.08858 -0.03039 -0.05555
Sb3 0.00309 -0.00049 0.00239
Sb4 0.00164 0.00490 0.00692
Sb5 0.00155 -0.00162 -0.00169
Sb6 -0.00329 -0.00479 -0.01325
Sb7 -0.00197 -0.00168 0.00236
Sb8 0.00449 -0.00249 -0.00139
Sb9 -0.00294 0.00248 0.00395
Sb10 -0.00150 -0.00214 0.00348
Sb11 -0.00089 0.00168 0.00232
Sb12 0.00184 0.00469 -0.00061
Sb13 -0.01467 0.00249 0.00632
Sb14 -0.00015 -0.00140 0.00634
Sb15 0.00200 0.00471 -0.00489
Sb16 -0.00561 0.00249 -0.00417
Sb17 -0.00557 0.00034 0.00085
Sb18 0.01074 -0.00207 -0.00778
Sb19 0.00146 0.00139 0.00556
Sb20 -0.04072 -0.11768 -0.04495
Sb21 -0.00012 -0.00057 0.00166
Sb22 -0.00480 -0.00015 -0.00003
Sb23 0.00544 0.00309 0.00448
Sb24 -0.00145 0.01113 -0.00333

O7 moved by 0.01500 0.00000 0.00002
O1 0.00154 0.00012 0.00057
O2 0.00008 -0.00067 -0.00370
O3 0.00282 0.00166 0.00233
O4 0.00166 -0.00030 -0.00294
O5 0.00291 -0.01371 -0.00368
O6 0.00112 -0.00094 0.00174
O7 -0.04610 0.03884 -0.01615
O8 -0.00523 0.00100 0.00318
O9 0.00201 0.00212 -0.00121
O10 0.00460 0.00146 0.00691
O11 -0.00104 0.00690 0.00136
O12 -0.00275 0.00694 -0.00464
O13 0.00476 -0.01000 0.00389
O14 0.00230 -0.00066 0.00237
O15 -0.00099 -0.00065 0.00100
O16 -0.00074 -0.00004 -0.00119
O17 0.00211 0.00176 0.00178
O18 0.00169 -0.00277 -0.00091
O19 0.00117 -0.00060 -0.00128
O20 -0.00346 0.00106 0.00242
O21 -0.00032 -0.00019 0.00106
O22 0.00272 0.00669 -0.00259
O23 -0.00104 -0.00036 0.00177
O24 -0.00060 0.00006 0.00140
O25 0.00137 0.00230 0.00100
O26 -0.00214 0.00153 0.00122
O27 -0.00265 0.00290 0.00292
O28 0.00021 0.00190 0.00047
O29 -0.00104 -0.00140 -0.00244
O30 0.00207 -0.00018 0.00051
O31 0.00277 0.00023 0.00271
O32 -0.00067 -0.00248 0.00108
O33 -0.00084 -0.00149 -0.00390
O34 0.00260 -0.00115 -0.00019
O35 0.00225 0.00516 -0.00415
O36 -0.00221 -0.00550 0.00309
O37 0.00045 0.00013 -0.00024
O38 0.00026 -0.00092 0.00132
Zn1 -0.00054 0.00001 0.00199
Zn2 -0.00142 -0.00207 0.00040
Sb1 0.02094 -0.00564 0.00294
Sb2 -0.00095 -0.00066 -0.00395
Sb3 0.02386 -0.01290 0.01334
Sb4 0.00336 0.00058 0.00535
Sb5 0.00080 0.00056 -0.00426
Sb6 0.00074 -0.00801 -0.01195
Sb7 -0.00203 0.00033 -0.00377
Sb8 0.00988 -0.00237 0.00447
Sb9 -0.00436 0.00369 0.00218
Sb10 -0.01271 -0.00399 0.00107
Sb11 -0.00303 0.00039 0.00248
Sb12 -0.00045 0.00200 0.00234
Sb13 -0.00080 -0.00299 -0.00138
Sb14 -0.00218 -0.00211 0.00452
Sb15 0.00289 0.00090 -0.00308
Sb16 -0.00097 0.00142 -0.00073
Sb17 -0.00610 -0.00110 0.00224
Sb18 0.00519 0.00159 -0.00327
Sb19 0.00241 -0.00262 -0.00036
Sb20 0.00044 0.00078 -0.00456
Sb21 0.00001 -0.00271 -0.00315
Sb22 -0.00340 0.00011 -0.00062
Sb23 -0.00243 -0.00048 0.00184
Sb24 -0.00077 -0.00345 -0.00097

O7 moved by -0.01500 0.00000 -0.00002
O1 0.00065 0.00000 0.00197
O2 0.00224 0.00101 -0.00199
O3 0.00160 0.00251 0.00148
O4 0.00242 -0.00243 -0.00230
O5 -0.00816 0.01310 0.00281
O6 -0.00007 0.00073 -0.00026
O7 0.04637 -0.03705 0.01393
O8 0.00209 -0.00105 -0.00271
O9 -0.00303 -0.00123 -0.00277
O10 -0.00606 -0.00137 -0.00556
O11 0.00156 -0.00813 -0.00050
O12 0.00247 -0.00551 0.00259
O13 -0.00865 0.01103 -0.00826
O14 -0.00004 -0.00152 -0.00146
O15 -0.00163 -0.00010 0.00064
O16 -0.00096 -0.00040 -0.00083
O17 0.00279 0.00096 0.00097
O18 -0.00381 0.00038 -0.00246
O19 -0.00143 -0.00088 0.00023
O20 -0.00148 0.00122 -0.00024
O21 0.00026 0.00020 0.00074
O22 0.00009 -0.00854 0.00369
O23 0.00055 -0.00442 0.00295
O24 0.00011 0.00004 0.00005
O25 0.00249 0.00282 0.00164
O26 -0.00129 0.00087 0.00061
O27 0.00230 -0.00056 -0.00221
O28 -0.00361 0.00158 -0.00079
O29 -0.00220 -0.00226 0.00142
O30 0.00212 -0.00008 0.00170
O31 0.00247 0.00003 0.00065
O32 -0.00065 -0.00175 0.00101
O33 0.00043 0.00295 0.00455
O34 0.00090 -0.00170 0.00135
O35 0.00226 0.00536 -0.00455
O36 0.00068 0.00511 -0.00355
O37 -0.00090 0.00032 -0.00007
O38 -0.00098 -0.00097 0.00118
Zn1 -0.00149 -0.00069 0.00246
Zn2 -0.00018 -0.00267 0.00237
Sb1 -0.02311 0.00674 0.00180
Sb2 0.00259 -0.00328 -0.00111
Sb3 -0.02122 0.01295 -0.01213
Sb4 -0.00054 0.00213 -0.00021
Sb5 0.00127 0.00031 -0.00365
Sb6 0.00371 0.00911 0.00931
Sb7 -0.00341 -0.00011 -0.00322
Sb8 -0.00671 0.00034 -0.00286
Sb9 0.00006 0.00057 0.00172
Sb10 0.01114 0.00005 0.00646
Sb11 0.00161 0.00340 -0.00166
Sb12 0.00089 0.00164 0.00049
Sb13 -0.00161 -0.00276 0.00058
Sb14 0.00524 -0.00029 -0.00410
Sb15 0.00035 0.00052 -0.00229
Sb16 -0.00203 0.00119 0.00087
Sb17 -0.00036 0.00119 0.00220
Sb18 -0.00304 0.00304 -0.00338
Sb19 -0.00171 -0.00289 -0.00115
Sb20 0.00216 -0.00118 0.00012
Sb21 0.00131 0.00140 0.00113
Sb22 -0.00203 -0.00014 -0.00083
Sb23 0.00132 -0.00107 0.00076
Sb24 0.00394 0.00024 0.00066

O7 moved by 0.00132 0.01494 -0.00001
O1 0.00184 0.00153 0.00017
O2 0.00403 0.01388 -0.00129
O3 0.00127 0.00441 0.00114
O4 0.00531 -0.00217 0.00131
O5 -0.02985 0.00073 0.00824
O6 -0.00171 -0.00333 -0.00016
O7 0.03362 -0.38678 0.07136
O8 -0.00188 -0.00146 0.00314
O9 -0.00392 -0.00724 -0.00332
O10 0.00188 0.00068 0.00455
O11 0.00080 0.00606 0.00226
O12 0.02165 0.04942 0.01045
O13 -0.03222 0.00416 0.00301
O14 -0.00033 -0.00683 -0.00319
O15 -0.00137 0.00050 0.00019
O16 -0.00013 0.00342 -0.00102
O17 0.00288 0.00284 0.00169
O18 -0.00349 0.00047 -0.00248
O19 0.00065 0.00085 0.00016
O20 -0.00601 0.00256 -0.00726
O21 -0.00010 -0.00026 0.00017
O22 0.01456 0.00390 -0.00742
O23 0.00132 -0.01075 0.00295
O24 -0.00004 0.00001 0.00061
O25 0.00144 0.00554 0.00625
O26 -0.00140 0.00178 0.00153
O27 0.00134 0.00049 0.00534
O28 -0.00186 0.00166 0.00091
O29 -0.00193 -0.00630 0.00127
O30 0.00249 0.00027 -0.00173
O31 0.00143 -0.00015 -0.00336
O32 -0.00039 -0.00211 0.00106
O33 0.00042 0.00303 0.00396
O34 0.00225 0.00178 -0.00082
O35 0.00207 0.00536 -0.00601
O36 -0.00681 0.00875 -0.02500
O37 -0.00002 0.00041 -0.00052
O38 0.00017 -0.00130 -0.00116
Zn1 -0.00244 -0.00644 -0.00009
Zn2 -0.00022 -0.00234 0.00320
Sb1 -0.00024 0.21871 0.02017
Sb2 0.00143 0.00128 -0.00260
Sb3 -0.00781 0.09787 -0.08182
Sb4 -0.00253 -0.01788 -0.00038
Sb5 0.00141 -0.00001 -0.00267
Sb6 -0.00828 0.00379 -0.01124
Sb7 -0.00478 -0.00685 -0.00268
Sb8 -0.00046 0.00665 -0.00653
Sb9 -0.00028 -0.00261 0.00236
Sb10 0.01485 0.01087 0.00882
Sb11 -0.00278 0.00853 0.00291
Sb12 -0.00015 -0.00320 0.00124
Sb13 -0.00160 -0.00297 -0.00101
Sb14 0.00929 0.00383 -0.01198
Sb15 0.00099 -0.00050 -0.00266
Sb16 0.00023 0.00138 0.00726
Sb17 -0.01069 -0.00307 -0.00009
Sb18 -0.00283 0.00293 0.01044
Sb19 0.00019 -0.00211 -0.00403
Sb20 0.01185 -0.00270 0.00680
Sb21 -0.00209 0.00435 -0.00371
Sb22 -0.00243 -0.00110 0.00211
Sb23 0.00039 -0.00104 0.00017
Sb24 0.00107 -0.00316 -0.00092

O7 moved by -0.00132 -0.01494 0.00001
O1 0.00029 -0.00139 0.00243
O2 -0.00167 -0.01348 -0.00430
O3 0.00316 -0.00025 0.00267
O4 -0.00125 -0.00063 -0.00652
O5 0.02436 -0.00163 -0.00899
O6 0.00270 0.00304 0.00163
O7 -0.03367 0.37815 -0.08080
O8 -0.00126 0.00144 -0.00262
O9 0.00285 0.00805 -0.00069
O10 -0.00320 -0.00055 -0.00299
O11 -0.00044 -0.00700 -0.00144
O12 -0.02236 -0.04948 -0.01254
O13 0.02851 -0.00289 -0.00739
O14 0.00254 0.00464 0.00401
O15 -0.00126 -0.00124 0.00145
O16 -0.00156 -0.00382 -0.00102
O17 0.00203 -0.00015 0.00109
O18 0.00139 -0.00277 -0.00090
O19 -0.00089 -0.00229 -0.00122
O20 0.00103 -0.00024 0.00931
O21 0.00005 0.00028 0.00163
O22 -0.01146 -0.00571 0.00846
O23 -0.00180 0.00588 0.00175
O24 -0.00046 0.00008 0.00085
O25 0.00240 -0.00044 -0.00354
O26 -0.00202 0.00062 0.00031
O27 -0.00164 0.00182 -0.00460
O28 -0.00154 0.00183 -0.00121
O29 -0.00129 0.00257 -0.00231
O30 0.00167 -0.00052 0.00391
O31 0.00377 0.00041 0.00666
O32 -0.00092 -0.00210 0.00102
O33 -0.00082 -0.00150 -0.00319
O34 0.00127 -0.00459 0.00197
O35 0.00245 0.00517 -0.00270
O36 0.00508 -0.00895 0.02402
O37 -0.00042 0.00006 0.00020
O38 -0.00088 -0.00058 0.00361
Zn1 0.00035 0.00574 0.00451
Zn2 -0.00138 -0.00242 -0.00040
Sb1 -0.00386 -0.19686 -0.01504
Sb2 0.00021 -0.00513 -0.00249
Sb3 0.01284 -0.10654 0.09041
Sb4 0.00550 0.02030 0.00548
Sb5 0.00067 0.00088 -0.00524
Sb6 0.01276 -0.00298 0.00838
Sb7 -0.00065 0.00704 -0.00438
Sb8 0.00362 -0.00865 0.00795
Sb9 -0.00398 0.00679 0.00154
Sb10 -0.01626 -0.01490 -0.00120
Sb11 0.00135 -0.00474 -0.00200
Sb12 0.00056 0.00678 0.00162
Sb13 -0.00081 -0.00276 0.00019
Sb14 -0.00621 -0.00611 0.01229
Sb15 0.00222 0.00187 -0.00270
Sb16 -0.00319 0.00120 -0.00708
Sb17 0.00418 0.00317 0.00445
Sb18 0.00487 0.00172 -0.01692
Sb19 0.00052 -0.00336 0.00251
Sb20 -0.00906 0.00229 -0.01112
Sb21 0.00339 -0.00557 0.00173
Sb22 -0.00298 0.00103 -0.00351
Sb23 -0.00147 -0.00052 0.00241
Sb24 0.00209 -0.00013 0.00062

O7 moved by 0.00380 0.00517 0.01356
O1 0.00099 0.00050 -0.00010
O2 -0.00079 -0.00066 -0.00434
O3 0.00308 0.00180 0.00260
O4 0.00317 -0.00083 -0.00359
O5 -0.00657 -0.00349 -0.00175
O6 0.00013 -0.00157 0.00093
O7 -0.01200 -0.05303 -0.07653
O8 0.00086 0.00194 0.00387
O9 -0.00038 -0.00007 -0.00232
O10 0.00314 0.00100 0.00528
O11 -0.00152 0.00779 0.00055
O12 0.00321 0.02279 -0.00811
O13 0.00088 0.00341 -0.00882
O14 0.00253 -0.00183 0.00101
O15 -0.00163 -0.00043 0.00114
O16 -0.00063 0.00044 -0.00293
O17 0.00328 0.00269 0.00354
O18 -0.00071 -0.00168 -0.00212
O19 0.00049 -0.00002 -0.00129
O20 -0.00161 0.00113 0.00235
O21 0.00078 0.00055 0.00252
O22 0.00061 -0.00466 -0.00251
O23 0.00110 -0.00813 0.00374
O24 -0.00110 0.00023 0.00226
O25 0.00137 0.00293 0.00227
O26 -0.00081 0.00108 0.00297
O27 0.00112 0.00723 0.01058
O28 -0.00276 0.00261 0.00174
O29 -0.00297 -0.00191 0.00068
O30 0.00171 -0.00051 0.00231
O31 0.00246 0.00027 0.00299
O32 -0.00020 -0.00043 0.00323
O33 0.00106 0.00743 0.01158
O34 0.00113 -0.00043 -0.00020
O35 0.00233 0.00524 -0.00362
O36 -0.00138 -0.01266 -0.00443
O37 -0.00022 0.00151 0.00027
O38 -0.00074 -0.00079 0.00287
Zn1 -0.00264 -0.00066 0.00232
Zn2 -0.00120 -0.00239 -0.00032
Sb1 0.00312 0.08883 0.03030
Sb2 0.00138 0.00027 -0.00405
Sb3 0.01231 -0.04129 0.06256
Sb4 0.00371 -0.00435 0.00629
Sb5 0.00108 0.00072 -0.00570
Sb6 -0.00703 -0.00799 -0.00685
Sb7 -0.00097 -0.00018 -0.00513
Sb8 -0.00066 -0.00104 -0.01450
Sb9 -0.00284 0.00205 0.00251
Sb10 -0.00417 -0.00149 0.00515
Sb11 0.00088 0.00282 0.00035
Sb12 0.00059 0.00003 0.00321
Sb13 -0.00218 -0.00229 -0.00415
Sb14 0.00349 -0.00169 -0.00085
Sb15 -0.00113 -0.00193 -0.00517
Sb16 -0.00193 0.00096 -0.00238
Sb17 -0.00375 -0.00056 0.00518
Sb18 0.00102 0.00425 -0.00219
Sb19 0.00261 -0.00463 -0.00453
Sb20 0.00111 0.00044 -0.00222
Sb21 -0.00316 -0.00180 -0.00310
Sb22 -0.00236 -0.00038 -0.00243
Sb23 0.00219 -0.00319 -0.00235
Sb24 0.00109 -0.00393 -0.00056

O7 moved by -0.00380 -0.00517 -0.01356
O1 0.00118 -0.00037 0.00265
O2 0.00311 0.00100 -0.00133
O3 0.00134 0.00237 0.00119
O4 0.00088 -0.00192 -0.00169
O5 0.00157 0.00253 0.00086
O6 0.00090 0.00135 0.00056
O7 0.01230 0.05436 0.07510
O8 -0.00411 -0.00207 -0.00356
O9 -0.00067 0.00095 -0.00168
O10 -0.00454 -0.00089 -0.00385
O11 0.00202 -0.00897 0.00032
O12 -0.00362 -0.02165 0.00607
O13 -0.00489 -0.00201 0.00443
O14 -0.00028 -0.00039 -0.00017
O15 -0.00099 -0.00030 0.00047
O16 -0.00107 -0.00088 0.00093
O17 0.00160 0.00004 -0.00080
O18 -0.00142 -0.00066 -0.00128
O19 -0.00075 -0.00146 0.00025
O20 -0.00334 0.00117 -0.00018
O21 -0.00085 -0.00056 -0.00072
O22 0.00222 0.00270 0.00376
O23 -0.00162 0.00343 0.00097
O24 0.00061 -0.00013 -0.00081
O25 0.00247 0.00220 0.00036
O26 -0.00263 0.00132 -0.00115
O27 -0.00137 -0.00469 -0.00946
O28 -0.00059 0.00086 -0.00206
O29 -0.00031 -0.00177 -0.00175
O30 0.00246 0.00025 -0.00013
O31 0.00277 -0.00001 0.00035
O32 -0.00113 -0.00383 -0.00118
O33 -0.00152 -0.00609 -0.01113
O34 0.00237 -0.00243 0.00138
O35 0.00218 0.00528 -0.00508
O36 -0.00025 0.01234 0.00381
O37 -0.00023 -0.00108 -0.00058
O38 0.00003 -0.00110 -0.00042
Zn1 0.00060 -0.00003 0.00213
Zn2 -0.00040 -0.00234 0.00311
Sb1 -0.00582 -0.08556 -0.02658
Sb2 0.00023 -0.00421 -0.00104
Sb3 -0.00936 0.03987 -0.06139
Sb4 -0.00087 0.00703 -0.00116
Sb5 0.00098 0.00014 -0.00218
Sb6 0.01171 0.00909 0.00409
Sb7 -0.00445 0.00037 -0.00185
Sb8 0.00390 -0.00096 0.01634
Sb9 -0.00145 0.00216 0.00140
Sb10 0.00272 -0.00247 0.00246
Sb11 -0.00230 0.00099 0.00053
Sb12 -0.00018 0.00363 -0.00041
Sb13 -0.00021 -0.00348 0.00338
Sb14 -0.00045 -0.00070 0.00134
Sb15 0.00440 0.00340 -0.00018
Sb16 -0.00105 0.00166 0.00254
Sb17 -0.00270 0.00068 -0.00076
Sb18 0.00109 0.00036 -0.00447
Sb19 -0.00181 -0.00090 0.00304
Sb20 0.00153 -0.00085 -0.00222
Sb21 0.00439 0.00052 0.00116
Sb22 -0.00307 0.00035 0.00101
Sb23 -0.00335 0.00169 0.00499
Sb24 0.00205 0.00071 0.00023

O8 moved by 0.01500 0.00000 0.00002
O1 0.00157 0.00126 -0.00205
O2 0.00006 0.00018 -0.00484
O3 0.00281 0.00252 -0.00025
O4 0.00197 -0.00157 -0.00179
O5 -0.00461 -0.00263 -0.00085
O6 0.00654 -0.00968 0.00182
O7 -0.00381 0.00058 0.00226
O8 -0.32926 -0.01794 0.08918
O9 0.00195 -0.00113 -0.00468
O10 0.02057 0.00086 0.00562
O11 0.00223 0.02409 -0.00298
O12 -0.00974 0.00060 0.00020
O13 -0.00152 0.00086 0.00190
O14 0.00159 -0.00099 -0.00044
O15 -0.00017 -0.00007 -0.00062
O16 -0.00031 -0.00016 0.00081
O17 0.00268 0.00238 0.00202
O18 0.00144 -0.00142 -0.00239
O19 0.00498 -0.00034 -0.00106
O20 -0.00714 0.00225 0.00059
O21 -0.00131 -0.00066 -0.00019
O22 0.00333 0.00314 0.00509
O23 0.00297 0.02797 -0.01056
O24 -0.00150 -0.00082 0.00332
O25 0.00193 0.00330 0.00098
O26 -0.00516 0.00438 0.00444
O27 -0.00056 0.00128 0.00059
O28 0.01032 0.00005 -0.00001
O29 -0.00154 -0.00295 -0.00158
O30 0.00169 0.00014 -0.00131
O31 0.00214 -0.00001 0.00217
O32 -0.00281 -0.00546 -0.00110
O33 0.01665 -0.01878 -0.02731
O34 0.00374 -0.00269 0.00093
O35 0.00229 0.00558 -0.00580
O36 -0.00556 0.00164 0.00335
O37 0.00288 -0.00267 0.00074
O38 0.00118 -0.00193 -0.00156
Zn1 0.00017 -0.00071 0.00163
Zn2 -0.00147 -0.00223 0.00290
Sb1 0.00302 -0.00018 -0.00108
Sb2 -0.01131 0.00208 -0.00944
Sb3 0.00626 0.00227 0.00057
Sb4 0.01111 -0.00500 0.01084
Sb5 -0.00032 -0.00014 0.00038
Sb6 0.08851 -0.00707 -0.08634
Sb7 -0.00240 -0.00077 -0.00224
Sb8 0.20297 0.00554 0.03457
Sb9 -0.00583 0.00055 0.00425
Sb10 -0.00839 -0.00261 0.00212
Sb11 -0.00107 0.00363 0.00651
Sb12 -0.00369 0.00432 -0.00089
Sb13 0.00481 -0.00063 -0.00785
Sb14 0.00125 0.00066 0.00180
Sb15 0.01217 0.00318 -0.00166
Sb16 0.00093 0.00115 0.00117
Sb17 -0.00700 -0.00054 0.00004
Sb18 0.00691 -0.01222 -0.00920
Sb19 0.00010 -0.00382 -0.00059
Sb20 0.00683 0.00283 -0.00341
Sb21 0.00121 -0.00060 -0.00072
Sb22 -0.00435 0.00097 0.00125
Sb23 -0.01044 0.00609 0.00917
Sb24 -0.01245 -0.00793 -0.00842

O8 moved by -0.01500 0.00000 -0.00002
O1 0.00061 -0.00112 0.00460
O2 0.00223 0.00015 -0.00085
O3 0.00162 0.00165 0.00403
O4 0.00210 -0.00122 -0.00343
O5 -0.00052 0.00169 -0.00002
O6 -0.00553 0.00960 -0.00030
O7 0.00352 0.00054 -0.00528
O8 0.31198 0.01674 -0.09532
O9 -0.00297 0.00199 0.00065
O10 -0.02252 -0.00076 -0.00392
O11 -0.00178 -0.02519 0.00402
O12 0.00940 0.00087 -0.00236
O13 -0.00240 0.00051 -0.00634
O14 0.00064 -0.00119 0.00130
O15 -0.00244 -0.00067 0.00225
O16 -0.00138 -0.00027 -0.00280
O17 0.00228 0.00037 0.00080
O18 -0.00354 -0.00093 -0.00099
O19 -0.00522 -0.00115 0.00002
O20 0.00217 0.00005 0.00157
O21 0.00127 0.00069 0.00202
O22 -0.00049 -0.00506 -0.00385
O23 -0.00331 -0.03225 0.01505
O24 0.00104 0.00092 -0.00193
O25 0.00192 0.00182 0.00169
O26 0.00177 -0.00195 -0.00254
O27 0.00024 0.00107 0.00013
O28 -0.01363 0.00339 -0.00034
O29 -0.00170 -0.00074 0.00053
O30 0.00249 -0.00040 0.00348
O31 0.00310 0.00027 0.00116
O32 0.00140 0.00115 0.00316
O33 -0.01649 0.01982 0.02737
O34 -0.00022 -0.00017 0.00024
O35 0.00222 0.00494 -0.00292
O36 0.00395 -0.00215 -0.00381
O37 -0.00331 0.00308 -0.00105
O38 -0.00188 0.00004 0.00400
Zn1 -0.00221 0.00003 0.00281
Zn2 -0.00013 -0.00252 -0.00010
Sb1 -0.00524 0.00256 0.00600
Sb2 0.01286 -0.00605 0.00440
Sb3 -0.00323 -0.00268 0.00119
Sb4 -0.00823 0.00758 -0.00565
Sb5 0.00239 0.00101 -0.00825
Sb6 -0.08788 0.00760 0.08957
Sb7 -0.00304 0.00099 -0.00478
Sb8 -0.18170 -0.00597 -0.03168
Sb9 0.00151 0.00367 -0.00033
Sb10 0.00680 -0.00140 0.00539
Sb11 -0.00033 0.00017 -0.00563
Sb12 0.00410 -0.00064 0.00370
Sb13 -0.00739 -0.00513 0.00697
Sb14 0.00183 -0.00301 -0.00137
Sb15 -0.00882 -0.00180 -0.00380
Sb16 -0.00394 0.00144 -0.00099
Sb17 0.00051 0.00065 0.00434
Sb18 -0.00468 0.01677 0.00249
Sb19 0.00058 -0.00170 -0.00092
Sb20 -0.00423 -0.00322 -0.00103
Sb21 0.00011 -0.00068 -0.00127
Sb22 -0.00109 -0.00100 -0.00264
Sb23 0.00926 -0.00756 -0.00652
Sb24 0.01555 0.00477 0.00809

O8 moved by 0.00132 0.01494 -0.00001
O1 0.00162 0.00060 -0.00113
O2 0.00074 0.00098 -0.00441
O3 0.00235 0.00224 0.00104
O4 0.00204 -0.00146 -0.00187
O5 -0.00325 -0.00067 -0.00009
O6 -0.00504 0.00303 0.00129
O7 0.00057 -0.00099 0.00134
O8 -0.04710 -0.05194 0.01482
O9 -0.00053 0.00036 -0.00175
O10 0.00344 -0.00172 0.00068
O11 0.00841 0.00368 -0.01115
O12 -0.00155 0.00182 -0.01156
O13 -0.00247 0.00042 -0.00139
O14 0.00094 -0.00125 0.00068
O15 -0.00080 -0.00011 -0.00016
O16 -0.00102 0.00033 -0.00101
O17 -0.00018 -0.00051 -0.00194
O18 -0.00092 -0.00144 -0.00176
O19 0.00100 -0.00050 -0.00072
O20 -0.00318 0.00282 -0.00059
O21 0.00282 0.00322 0.00470
O22 0.00221 -0.00086 0.00127
O23 0.01166 0.00340 0.00068
O24 -0.00047 -0.00057 0.00096
O25 0.00140 0.00254 0.00133
O26 -0.00107 0.00054 0.00676
O27 -0.00003 0.00064 0.00089
O28 -0.00067 0.00018 -0.00057
O29 -0.00158 -0.00191 -0.00032
O30 0.00195 0.00031 0.00094
O31 0.00240 0.00061 0.00074
O32 -0.00379 -0.00326 0.00409
O33 -0.00903 -0.00085 0.00080
O34 0.00177 -0.00095 0.00059
O35 0.00221 0.00589 -0.00474
O36 -0.00011 0.00637 0.00245
O37 -0.00006 0.00057 -0.00017
O38 -0.00074 -0.00053 0.00133
Zn1 -0.00075 -0.00057 0.00245
Zn2 -0.00071 -0.00332 0.00094
Sb1 -0.00157 0.00045 -0.00103
Sb2 0.00131 0.00147 -0.00256
Sb3 0.00387 0.00332 0.00154
Sb4 0.00370 -0.00460 0.00728
Sb5 0.00062 -0.00022 -0.00218
Sb6 0.00728 0.02221 -0.00384
Sb7 -0.00180 -0.00111 -0.00178
Sb8 0.02787 0.02071 0.00474
Sb9 -0.00352 0.00199 0.00328
Sb10 -0.00084 -0.00173 0.00335
Sb11 -0.00071 0.00208 0.00028
Sb12 0.00022 0.00081 0.00154
Sb13 0.00320 0.00480 0.00219
Sb14 0.00159 -0.00111 -0.00019
Sb15 0.00243 -0.00143 -0.01197
Sb16 -0.00182 -0.00153 0.00111
Sb17 -0.00336 -0.00060 0.00168
Sb18 -0.00015 -0.00400 -0.00314
Sb19 0.00022 -0.00147 -0.00191
Sb20 0.00292 -0.00423 -0.00111
Sb21 0.00044 0.00002 -0.00205
Sb22 -0.00244 -0.00073 -0.00039
Sb23 0.00061 -0.00023 0.00199
Sb24 -0.00257 -0.00201 -0.00225

O8 moved by -0.00132 -0.01494 0.00001
O1 0.00055 -0.00046 0.00369
O2 0.00155 -0.00066 -0.00127
O3 0.00208 0.00192 0.00276
O4 0.00203 -0.00132 -0.00337
O5 -0.00188 -0.00026 -0.00077
O6 0.00595 -0.00325 0.00019
O7 -0.00082 0.00209 -0.00434
O8 0.04404 0.05217 -0.01327
O9 -0.00051 0.00050 -0.00227
O10 -0.00484 0.00186 0.00086
O11 -0.00820 -0.00487 0.01225
O12 0.00125 -0.00036 0.00968
O13 -0.00143 0.00096 -0.00309
O14 0.00130 -0.00093 0.00016
O15 -0.00183 -0.00063 0.00178
O16 -0.00067 -0.00076 -0.00101
O17 0.00507 0.00322 0.00469
O18 -0.00119 -0.00090 -0.00164
O19 -0.00123 -0.00095 -0.00034
O20 -0.00176 -0.00055 0.00276
O21 -0.00293 -0.00325 -0.00298
O22 0.00064 -0.00111 -0.00007
O23 -0.01188 -0.00817 0.00394
O24 -0.00004 0.00067 0.00050
O25 0.00243 0.00257 0.00134
O26 -0.00237 0.00187 -0.00496
O27 -0.00029 0.00171 -0.00016
O28 -0.00272 0.00332 0.00029
O29 -0.00167 -0.00178 -0.00073
O30 0.00219 -0.00056 0.00124
O31 0.00281 -0.00035 0.00260
O32 0.00253 -0.00094 -0.00207
O33 0.00867 0.00233 -0.00021
O34 0.00173 -0.00188 0.00058
O35 0.00231 0.00462 -0.00396
O36 -0.00143 -0.00664 -0.00288
O37 -0.00037 -0.00011 -0.00014
O38 0.00002 -0.00135 0.00113
Zn1 -0.00131 -0.00011 0.00200
Zn2 -0.00090 -0.00143 0.00186
Sb1 -0.00071 0.00191 0.00591
Sb2 0.00031 -0.00533 -0.00253
Sb3 -0.00090 -0.00375 0.00022
Sb4 -0.00081 0.00728 -0.00216
Sb5 0.00145 0.00110 -0.00572
Sb6 -0.00203 -0.02118 -0.00001
Sb7 -0.00361 0.00132 -0.00524
Sb8 -0.02547 -0.02309 -0.00333
Sb9 -0.00078 0.00222 0.00063
Sb10 -0.00072 -0.00228 0.00424
Sb11 -0.00068 0.00171 0.00062
Sb12 0.00018 0.00281 0.00129
Sb13 -0.00557 -0.01052 -0.00300
Sb14 0.00150 -0.00124 0.00060
Sb15 0.00081 0.00275 0.00674
Sb16 -0.00113 0.00415 -0.00096
Sb17 -0.00311 0.00071 0.00274
Sb18 0.00221 0.00864 -0.00345
Sb19 0.00052 -0.00403 0.00039
Sb20 -0.00023 0.00381 -0.00331
Sb21 0.00085 -0.00129 0.00008
Sb22 -0.00298 0.00068 -0.00103
Sb23 -0.00175 -0.00134 0.00058
Sb24 0.00573 -0.00127 0.00193

O8 moved by 0.00380 0.00517 0.01356
O1 0.00043 -0.00040 0.00364
O2 0.00126 -0.00152 0.00043
O3 0.00206 0.00170 0.00321
O4 0.00208 -0.00151 -0.00065
O5 -0.00311 0.00090 0.00030
O6 0.00087 -0.00117 -0.00153
O7 0.00200 0.00245 0.00246
O8 -0.00383 -0.01599 -0.14652
O9 -0.00057 0.00210 0.00097
O10 0.00217 -0.00070 -0.00997
O11 0.00350 -0.00830 -0.00870
O12 0.00095 -0.00577 0.00754
O13 -0.00088 0.00032 -0.00120
O14 0.00089 0.00038 0.00313
O15 -0.00182 -0.00098 0.00301
O16 -0.00083 0.00006 -0.00108
O17 0.00912 0.00405 0.01010
O18 -0.00156 -0.00240 -0.00064
O19 0.00012 -0.00122 -0.00132
O20 -0.00304 0.00201 -0.00090
O21 0.00208 0.00212 0.00325
O22 0.00181 0.00038 0.00017
O23 -0.00656 -0.00102 -0.00130
O24 0.00378 -0.00045 -0.00143
O25 0.00394 0.00250 0.00335
O26 0.00029 0.00637 0.01453
O27 -0.00028 0.00244 0.00253
O28 -0.00197 0.00042 -0.00308
O29 -0.00005 -0.00033 0.00185
O30 0.00413 -0.00050 0.00276
O31 0.00313 -0.00001 0.00059
O32 -0.00389 -0.00253 0.00422
O33 -0.02144 0.00425 0.00368
O34 0.00202 -0.00155 0.00010
O35 0.00203 0.00506 -0.00411
O36 -0.00063 0.00342 -0.00145
O37 -0.00087 0.00092 -0.00106
O38 -0.00121 -0.00053 0.00341
Zn1 -0.00126 0.00016 0.00112
Zn2 -0.00018 -0.00287 -0.00032
Sb1 -0.00127 -0.00217 0.00145
Sb2 -0.00200 -0.00180 0.00042
Sb3 -0.00104 -0.00029 -0.00297
Sb4 0.00237 0.00597 0.00138
Sb5 0.00180 0.00145 -0.00625
Sb6 -0.05930 0.01080 0.11833
Sb7 -0.00496 0.00292 -0.00796
Sb8 0.08544 0.00824 0.03672
Sb9 -0.00143 0.00375 0.00016
Sb10 -0.00005 -0.00243 0.00111
Sb11 -0.00145 0.00110 -0.00431
Sb12 0.00021 0.00226 0.00264
Sb13 -0.01138 0.00110 -0.01606
Sb14 0.00068 -0.00329 -0.00212
Sb15 0.00474 -0.00869 -0.00873
Sb16 -0.00413 0.00066 0.00128
Sb17 -0.00353 -0.00053 0.00179
Sb18 0.00091 0.00020 -0.00066
Sb19 -0.00460 -0.00541 -0.00517
Sb20 0.00217 -0.00063 0.00060
Sb21 0.00191 -0.00245 -0.00520
Sb22 -0.00310 -0.00018 -0.00098
Sb23 0.00306 -0.00067 0.00148
Sb24 0.00025 -0.00216 0.00195

O8 moved by -0.00380 -0.00517 -0.01356
O1 0.00173 0.00054 -0.00113
O2 0.00104 0.00183 -0.00612
O3 0.00238 0.00246 0.00058
O4 0.00200 -0.00126 -0.00462
O5 -0.00201 -0.00183 -0.00118
O6 0.00019 0.00092 0.00302
O7 -0.00217 -0.00126 -0.00531
O8 0.00321 0.01727 0.14580
O9 -0.00048 -0.00123 -0.00497
O10 -0.00371 0.00079 0.01139
O11 -0.00296 0.00724 0.00952
O12 -0.00128 0.00703 -0.00943
O13 -0.00302 0.00104 -0.00329
O14 0.00135 -0.00257 -0.00229
O15 -0.00081 0.00025 -0.00141
O16 -0.00087 -0.00049 -0.00096
O17 -0.00431 -0.00139 -0.00746
O18 -0.00056 0.00005 -0.00276
O19 -0.00037 -0.00024 0.00027
O20 -0.00188 0.00027 0.00310
O21 -0.00216 -0.00212 -0.00146
O22 0.00102 -0.00236 0.00099
O23 0.00604 -0.00389 0.00613
O24 -0.00432 0.00056 0.00290
O25 -0.00013 0.00261 -0.00070
O26 -0.00380 -0.00418 -0.01315
O27 -0.00004 -0.00010 -0.00181
O28 -0.00143 0.00307 0.00280
O29 -0.00322 -0.00336 -0.00292
O30 0.00001 0.00024 -0.00056
O31 0.00209 0.00027 0.00277
O32 0.00260 -0.00169 -0.00216
O33 0.02118 -0.00291 -0.00311
O34 0.00147 -0.00128 0.00106
O35 0.00249 0.00546 -0.00459
O36 -0.00092 -0.00383 0.00092
O37 0.00043 -0.00046 0.00076
O38 0.00049 -0.00135 -0.00094
Zn1 -0.00081 -0.00084 0.00334
Zn2 -0.00143 -0.00187 0.00311
Sb1 -0.00099 0.00448 0.00353
Sb2 0.00365 -0.00212 -0.00554
Sb3 0.00400 -0.00010 0.00473
Sb4 0.00057 -0.00332 0.00386
Sb5 0.00025 -0.00059 -0.00165
Sb6 0.06021 -0.01049 -0.11870
Sb7 -0.00042 -0.00274 0.00097
Sb8 -0.08127 -0.01035 -0.03612
Sb9 -0.00287 0.00047 0.00377
Sb10 -0.00148 -0.00157 0.00648
Sb11 0.00006 0.00270 0.00517
Sb12 0.00023 0.00135 0.00020
Sb13 0.00910 -0.00685 0.01543
Sb14 0.00242 0.00093 0.00254
Sb15 -0.00156 0.01017 0.00339
Sb16 0.00117 0.00193 -0.00117
Sb17 -0.00293 0.00065 0.00265
Sb18 0.00117 0.00454 -0.00593
Sb19 0.00540 -0.00006 0.00369
Sb20 0.00047 0.00025 -0.00504
Sb21 -0.00064 0.00119 0.00326
Sb22 -0.00232 0.00013 -0.00047
Sb23 -0.00416 -0.00091 0.00107
Sb24 0.00291 -0.00107 -0.00229

O9 moved by 0.01500 0.00000 0.00002
O1 -0.00058 -0.00177 -0.00073
O2 0.00282 0.00047 -0.00439
O3 0.00190 0.00265 0.00079
O4 0.00389 -0.00466 -0.00251
O5 0.00889 0.00991 -0.00670
O6 -0.00044 -0.00074 0.00089
O7 0.00238 -0.00304 -0.00069
O8 0.00086 -0.00025 -0.00040
O9 -0.16985 -0.04107 -0.06623
O10 -0.00288 0.00012 0.00207
O11 -0.00002 -0.00119 0.00040
O12 0.00371 0.00136 0.00025
O13 0.02514 0.01492 -0.01199
O14 0.02639 0.00209 -0.01050
O15 -0.00311 -0.00010 -0.00078
O16 0.00030 -0.00181 0.00008
O17 0.00681 0.00260 0.00085
O18 -0.00429 0.01872 -0.00373
O19 -0.00080 0.00026 0.00109
O20 -0.00104 0.00106 0.00203
O21 0.00199 0.00087 0.00103
O22 0.00522 -0.00307 0.00170
O23 0.00018 -0.00305 0.00282
O24 -0.00154 0.00106 0.00261
O25 0.00254 0.00479 0.00142
O26 0.00117 0.00043 0.00182
O27 0.00868 -0.00015 -0.00151
O28 -0.00169 0.00204 0.00081
O29 0.04577 0.01981 0.03696
O30 0.00743 -0.00190 0.01704
O31 0.00373 -0.00117 0.00511
O32 -0.00142 -0.00214 0.00010
O33 -0.00013 0.00120 0.00186
O34 0.00203 -0.00224 0.00316
O35 0.00225 0.00551 -0.00518
O36 0.00113 -0.00047 -0.00112
O37 -0.00117 0.00182 0.00179
O38 -0.00945 0.00186 0.00244
Zn1 -0.00243 0.00051 0.00313
Zn2 0.00250 -0.00521 0.00841
Sb1 -0.01139 0.00433 0.00490
Sb2 0.00275 -0.00126 -0.00547
Sb3 -0.01362 0.00321 0.00340
Sb4 0.00009 0.00017 0.00352
Sb5 0.00150 0.00033 -0.00316
Sb6 0.00393 0.00205 -0.00035
Sb7 -0.00416 0.00076 -0.00163
Sb8 -0.00091 -0.00115 -0.00197
Sb9 0.00159 -0.00377 0.00372
Sb10 -0.00932 -0.02698 0.01787
Sb11 0.05659 -0.02687 0.01037
Sb12 0.00003 0.00175 -0.00102
Sb13 -0.00191 -0.00284 -0.00156
Sb14 0.04034 0.02419 0.01041
Sb15 0.00015 0.00094 -0.00307
Sb16 -0.00766 0.00273 -0.00221
Sb17 -0.00496 0.00465 -0.00181
Sb18 -0.00148 0.00290 -0.00438
Sb19 -0.01542 -0.01199 -0.00547
Sb20 0.00135 0.00043 -0.00218
Sb21 -0.00941 0.00981 0.00527
Sb22 0.00141 0.00067 -0.00670
Sb23 0.00116 -0.00158 0.00019
Sb24 0.00247 -0.00253 -0.00288

O9 moved by -0.01500 0.00000 -0.00002
O1 0.00273 0.00190 0.00329
O2 -0.00054 -0.00015 -0.00127
O3 0.00256 0.00151 0.00300
O4 0.00014 0.00197 -0.00277
O5 -0.01413 -0.01055 0.00584
O6 0.00148 0.00051 0.00061
O7 -0.00266 0.00420 -0.00237
O8 -0.00405 0.00021 0.00089
O9 0.16709 0.04318 0.05948
O10 0.00154 -0.00001 -0.00060
O11 0.00049 0.00010 0.00048
O12 -0.00406 0.00008 -0.00230
O13 -0.02925 -0.01370 0.00758
O14 -0.02501 -0.00449 0.01177
O15 0.00050 -0.00069 0.00241
O16 -0.00200 0.00142 -0.00210
O17 -0.00195 0.00016 0.00186
O18 0.00225 -0.02133 0.00033
O19 0.00056 -0.00174 -0.00214
O20 -0.00391 0.00123 0.00014
O21 -0.00207 -0.00087 0.00078
O22 -0.00242 0.00114 -0.00051
O23 -0.00068 -0.00172 0.00188
O24 0.00105 -0.00095 -0.00115
O25 0.00102 0.00030 0.00107
O26 -0.00458 0.00197 0.00004
O27 -0.00903 0.00252 0.00223
O28 -0.00169 0.00143 -0.00112
O29 -0.04767 -0.02290 -0.03665
O30 -0.00329 0.00166 -0.01493
O31 0.00146 0.00144 -0.00179
O32 0.00011 -0.00209 0.00199
O33 -0.00028 0.00026 -0.00123
O34 0.00148 -0.00059 -0.00203
O35 0.00228 0.00499 -0.00352
O36 -0.00272 0.00002 0.00064
O37 0.00073 -0.00137 -0.00211
O38 0.00865 -0.00359 -0.00008
Zn1 0.00037 -0.00122 0.00131
Zn2 -0.00418 0.00050 -0.00570
Sb1 0.00925 -0.00200 0.00003
Sb2 -0.00114 -0.00265 0.00041
Sb3 0.01662 -0.00364 -0.00159
Sb4 0.00281 0.00253 0.00161
Sb5 0.00055 0.00057 -0.00471
Sb6 0.00063 -0.00108 -0.00246
Sb7 -0.00121 -0.00048 -0.00539
Sb8 0.00411 -0.00086 0.00365
Sb9 -0.00589 0.00811 0.00022
Sb10 0.00669 0.02237 -0.01130
Sb11 -0.05580 0.02798 -0.00733
Sb12 0.00039 0.00188 0.00387
Sb13 -0.00051 -0.00294 0.00075
Sb14 -0.03648 -0.02486 -0.00979
Sb15 0.00310 0.00048 -0.00231
Sb16 0.00473 -0.00013 0.00235
Sb17 -0.00150 -0.00458 0.00627
Sb18 0.00360 0.00172 -0.00225
Sb19 0.01609 0.00632 0.00398
Sb20 0.00130 -0.00084 -0.00224
Sb21 0.01080 -0.01124 -0.00735
Sb22 -0.00683 -0.00072 0.00533
Sb23 -0.00230 0.00004 0.00243
Sb24 0.00069 -0.00071 0.00258

O9 moved by 0.00132 0.01494 -0.00001
O1 0.00135 0.00354 0.00116
O2 0.00213 0.00217 -0.00434
O3 0.00187 0.00381 0.00272
O4 0.00123 -0.00188 -0.00160
O5 0.02276 -0.00121 -0.01612
O6 0.00017 -0.00071 0.00007
O7 0.00177 -0.00758 0.00051
O8 -0.00293 0.00002 0.00244
O9 -0.06080 -0.21598 0.00136
O10 -0.00042 0.00038 0.00211
O11 0.00038 0.00088 0.00057
O12 0.00093 0.00307 0.00137
O13 0.00720 0.00894 -0.00423
O14 0.01057 -0.00799 -0.00617
O15 -0.00216 0.00456 0.00033
O16 -0.00077 0.00057 -0.00191
O17 0.00643 0.00446 0.00379
O18 0.00672 0.04780 0.00416
O19 -0.00016 0.00030 -0.00067
O20 -0.00370 0.00140 -0.00156
O21 -0.00098 -0.00151 0.00033
O22 0.00166 -0.00198 -0.00234
O23 -0.00013 -0.00370 0.00264
O24 -0.00103 0.00092 0.00174
O25 0.02515 0.01315 0.01478
O26 -0.00012 0.00078 0.00262
O27 0.00393 -0.00110 -0.00087
O28 -0.00143 0.00161 0.00098
O29 0.02356 -0.00527 0.01894
O30 -0.00617 0.00101 -0.01742
O31 -0.00111 0.00138 -0.00466
O32 -0.00036 -0.00398 0.00025
O33 -0.00061 0.00091 0.00142
O34 0.00147 0.00060 -0.00153
O35 0.00234 0.00780 -0.00491
O36 0.00002 0.00062 -0.00443
O37 0.00058 -0.00250 -0.00152
O38 -0.00143 0.00320 -0.01558
Zn1 -0.00114 -0.00241 0.00246
Zn2 -0.00422 -0.00310 0.00528
Sb1 -0.01637 0.00798 0.00715
Sb2 0.00165 -0.00148 -0.00381
Sb3 -0.00240 0.00382 -0.00402
Sb4 0.00093 -0.00303 0.00318
Sb5 0.00236 -0.00300 -0.00612
Sb6 0.00174 0.00097 -0.00314
Sb7 -0.00496 -0.01293 -0.00271
Sb8 0.00179 -0.00006 -0.00090
Sb9 -0.00089 -0.01599 0.00166
Sb10 -0.01483 -0.00544 0.00611
Sb11 -0.01582 0.05958 0.00432
Sb12 0.00018 0.00007 0.00204
Sb13 -0.00157 -0.00374 -0.00258
Sb14 0.01484 0.11543 0.01064
Sb15 0.00119 0.00198 -0.00267
Sb16 0.00517 -0.00082 0.00339
Sb17 -0.00220 -0.00089 0.00345
Sb18 0.00087 0.00184 -0.00039
Sb19 -0.00925 -0.00143 -0.00769
Sb20 0.00382 -0.00188 0.00424
Sb21 0.00130 0.00710 -0.00181
Sb22 -0.00189 -0.00141 0.00906
Sb23 0.00015 0.00206 -0.00056
Sb24 0.00165 -0.00172 -0.00099

O9 moved by -0.00132 -0.01494 0.00001
O1 0.00090 -0.00336 0.00138
O2 0.00019 -0.00183 -0.00135
O3 0.00250 0.00035 0.00111
O4 0.00281 -0.00090 -0.00360
O5 -0.02750 0.00025 0.01501
O6 0.00085 0.00045 0.00141
O7 -0.00200 0.00863 -0.00352
O8 -0.00025 -0.00007 -0.00194
O9 0.05297 0.21044 -0.00801
O10 -0.00095 -0.00026 -0.00058
O11 0.00010 -0.00192 0.00030
O12 -0.00121 -0.00158 -0.00336
O13 -0.01079 -0.00738 -0.00036
O14 -0.00819 0.00592 0.00701
O15 -0.00046 -0.00525 0.00141
O16 -0.00095 -0.00097 -0.00013
O17 -0.00152 -0.00177 -0.00102
O18 -0.00931 -0.05166 -0.00773
O19 -0.00008 -0.00172 -0.00039
O20 -0.00125 0.00089 0.00370
O21 0.00092 0.00153 0.00146
O22 0.00115 0.00000 0.00350
O23 -0.00037 -0.00111 0.00208
O24 0.00052 -0.00083 -0.00028
O25 -0.02112 -0.00801 -0.01198
O26 -0.00331 0.00161 -0.00078
O27 -0.00423 0.00342 0.00159
O28 -0.00195 0.00187 -0.00128
O29 -0.02679 0.00116 -0.01992
O30 0.01031 -0.00127 0.01955
O31 0.00630 -0.00111 0.00795
O32 -0.00096 -0.00026 0.00181
O33 0.00019 0.00055 -0.00078
O34 0.00202 -0.00339 0.00263
O35 0.00218 0.00277 -0.00378
O36 -0.00157 -0.00106 0.00389
O37 -0.00101 0.00295 0.00121
O38 0.00074 -0.00501 0.01806
Zn1 -0.00089 0.00172 0.00200
Zn2 0.00260 -0.00170 -0.00245
Sb1 0.01397 -0.00554 -0.00221
Sb2 -0.00001 -0.00239 -0.00129
Sb3 0.00523 -0.00419 0.00576
Sb4 0.00191 0.00566 0.00201
Sb5 -0.00024 0.00383 -0.00188
Sb6 0.00284 0.00000 0.00034
Sb7 -0.00051 0.01315 -0.00435
Sb8 0.00138 -0.00192 0.00253
Sb9 -0.00344 0.01989 0.00223
Sb10 0.01242 0.00059 0.00136
Sb11 0.01693 -0.05769 -0.00155
Sb12 0.00024 0.00352 0.00081
Sb13 -0.00082 -0.00200 0.00178
Sb14 -0.00699 -0.10700 -0.00907
Sb15 0.00206 -0.00057 -0.00269
Sb16 -0.00809 0.00339 -0.00323
Sb17 -0.00422 0.00102 0.00099
Sb18 0.00124 0.00278 -0.00620
Sb19 0.01000 -0.00405 0.00620
Sb20 -0.00115 0.00147 -0.00858
Sb21 -0.00002 -0.00826 -0.00021
Sb22 -0.00354 0.00135 -0.01040
Sb23 -0.00127 -0.00359 0.00316
Sb24 0.00150 -0.00156 0.00067

O9 moved by 0.00380 0.00517 0.01356
O1 0.00097 0.00029 -0.00073
O2 0.00264 0.00115 -0.00534
O3 0.00157 0.00317 0.00112
O4 0.00285 -0.00287 -0.00499
O5 0.00546 -0.00744 -0.00999
O6 0.00030 -0.00137 0.00160
O7 0.00178 -0.00428 -0.00067
O8 -0.00390 0.00039 0.00430
O9 -0.11550 -0.07396 -0.09933
O10 0.00001 0.00060 0.00387
O11 0.00071 0.00250 0.00110
O12 0.00135 0.00344 -0.00082
O13 0.02371 0.01671 -0.01199
O14 0.00255 -0.00514 -0.00989
O15 -0.00257 0.00137 -0.00074
O16 0.00020 -0.00156 -0.00071
O17 0.00633 0.00423 0.00209
O18 -0.00003 0.02488 -0.00397
O19 -0.00058 0.00049 0.00065
O20 -0.00137 0.00092 0.00192
O21 0.00080 -0.00001 0.00135
O22 0.00368 -0.00336 0.00166
O23 -0.00007 -0.00372 0.00340
O24 -0.00186 0.00123 0.00299
O25 0.00977 0.00850 0.00558
O26 0.00056 0.00090 0.00293
O27 0.00555 0.00012 -0.00185
O28 -0.00054 0.00233 0.00229
O29 0.05007 0.01646 0.02967
O30 0.00374 -0.00156 0.00280
O31 0.00479 -0.00006 0.00336
O32 -0.00151 -0.00217 0.00147
O33 -0.00107 0.00217 0.00388
O34 0.00189 -0.00176 0.00298
O35 0.00180 0.00532 -0.00446
O36 0.00058 -0.00049 -0.00137
O37 -0.00027 0.00087 0.00201
O38 0.00129 -0.01284 0.01508
Zn1 -0.00150 -0.00095 0.00355
Zn2 0.00360 -0.00192 0.00363
Sb1 -0.00899 0.00394 0.00548
Sb2 0.00155 -0.00104 -0.00664
Sb3 -0.00903 0.00505 0.00403
Sb4 0.00037 -0.00166 0.00458
Sb5 0.00180 -0.00025 -0.00394
Sb6 0.00238 -0.00212 -0.00351
Sb7 -0.00458 -0.00437 -0.00108
Sb8 0.00177 -0.00108 -0.00310
Sb9 0.00003 -0.00830 0.00258
Sb10 -0.00895 -0.02047 0.03373
Sb11 0.02015 0.00682 0.02682
Sb12 0.00037 0.00121 -0.00080
Sb13 -0.00179 -0.00349 -0.00326
Sb14 0.02220 0.05432 0.02769
Sb15 0.00097 0.00078 -0.00441
Sb16 -0.00340 0.00184 -0.00067
Sb17 -0.00425 0.00420 0.00101
Sb18 -0.00084 0.00322 -0.00458
Sb19 -0.01418 -0.01074 -0.00836
Sb20 0.00175 0.00089 -0.00251
Sb21 -0.00053 0.00308 0.00274
Sb22 -0.00625 0.00042 -0.00704
Sb23 0.00064 -0.00184 -0.00347
Sb24 0.00102 -0.00297 -0.00372

O9 moved by -0.00380 -0.00517 -0.01356
O1 0.00120 -0.00013 0.00332
O2 -0.00036 -0.00083 -0.00031
O3 0.00287 0.00099 0.00268
O4 0.00121 0.00011 -0.00024
O5 -0.01073 0.00638 0.00920
O6 0.00073 0.00115 -0.00012
O7 -0.00205 0.00545 -0.00236
O8 0.00076 -0.00044 -0.00388
O9 0.11225 0.07386 0.09492
O10 -0.00137 -0.00049 -0.00238
O11 -0.00024 -0.00362 -0.00023
O12 -0.00168 -0.00203 -0.00119
O13 -0.02793 -0.01560 0.00762
O14 -0.00022 0.00302 0.01092
O15 -0.00002 -0.00214 0.00239
O16 -0.00192 0.00117 -0.00130
O17 -0.00147 -0.00149 0.00063
O18 -0.00215 -0.02764 0.00066
O19 0.00034 -0.00196 -0.00170
O20 -0.00359 0.00137 0.00024
O21 -0.00088 0.00000 0.00044
O22 -0.00091 0.00144 -0.00048
O23 -0.00043 -0.00104 0.00130
O24 0.00138 -0.00113 -0.00155
O25 -0.00616 -0.00339 -0.00304
O26 -0.00398 0.00149 -0.00109
O27 -0.00581 0.00225 0.00257
O28 -0.00284 0.00115 -0.00260
O29 -0.05158 -0.01973 -0.02997
O30 0.00032 0.00129 -0.00086
O31 0.00041 0.00033 -0.00007
O32 0.00019 -0.00208 0.00059
O33 0.00065 -0.00073 -0.00327
O34 0.00161 -0.00105 -0.00187
O35 0.00272 0.00520 -0.00424
O36 -0.00218 0.00006 0.00091
O37 -0.00016 -0.00044 -0.00234
O38 -0.00199 0.01075 -0.01252
Zn1 -0.00055 0.00027 0.00088
Zn2 -0.00525 -0.00282 -0.00085
Sb1 0.00687 -0.00165 -0.00057
Sb2 0.00005 -0.00287 0.00160
Sb3 0.01208 -0.00552 -0.00234
Sb4 0.00253 0.00438 0.00053
Sb5 0.00026 0.00113 -0.00396
Sb6 0.00221 0.00315 0.00074
Sb7 -0.00079 0.00461 -0.00595
Sb8 0.00141 -0.00092 0.00479
Sb9 -0.00437 0.01256 0.00134
Sb10 0.00630 0.01612 -0.02698
Sb11 -0.02073 -0.00385 -0.02530
Sb12 0.00005 0.00242 0.00366
Sb13 -0.00062 -0.00228 0.00249
Sb14 -0.01774 -0.05385 -0.02757
Sb15 0.00229 0.00066 -0.00094
Sb16 0.00049 0.00074 0.00084
Sb17 -0.00218 -0.00415 0.00343
Sb18 0.00298 0.00139 -0.00203
Sb19 0.01486 0.00506 0.00683
Sb20 0.00090 -0.00132 -0.00191
Sb21 0.00181 -0.00437 -0.00473
Sb22 0.00078 -0.00048 0.00570
Sb23 -0.00176 0.00032 0.00607
Sb24 0.00213 -0.00026 0.00342

O10 moved by 0.01500 0.00000 0.00002
O1 -0.00051 -0.00082 0.00523
O2 0.00167 -0.00086 0.00137
O3 0.00218 0.00172 0.00309
O4 0.00277 -0.00168 -0.00278
O5 -0.00366 0.00181 0.00101
O6 -0.00246 0.01832 -0.00333
O7 0.00522 0.00266 0.00046
O8 0.02030 0.00227 -0.00337
O9 -0.00273 0.00090 -0.00077
O10 -0.16450 0.00779 -0.11500
O11 0.01126 -0.02336 0.01368
O12 0.01078 -0.00913 0.00417
O13 0.00188 0.00177 -0.00262
O14 0.00182 -0.00064 -0.00054
O15 -0.00197 -0.00049 0.00203
O16 0.00024 0.00003 -0.00274
O17 0.00233 0.00056 0.00304
O18 -0.00210 -0.00077 -0.00137
O19 0.00573 0.00963 0.00019
O20 -0.00224 0.00121 0.00025
O21 0.00028 0.00021 0.00072
O22 0.00343 -0.00067 -0.00040
O23 0.00156 -0.00041 0.00049
O24 -0.01458 0.00661 0.00323
O25 0.00191 0.00178 0.00233
O26 -0.00182 0.00163 -0.00030
O27 0.00021 0.00169 0.00163
O28 0.02984 0.01950 0.03285
O29 -0.00168 -0.00135 0.00070
O30 0.00105 -0.00063 0.00360
O31 0.00079 -0.00007 0.00068
O32 0.00323 0.00004 -0.00073
O33 0.00391 -0.00126 -0.00349
O34 0.00275 -0.00195 -0.00048
O35 0.00244 0.00536 -0.00418
O36 -0.00039 0.00045 -0.00168
O37 -0.00154 0.00147 -0.00041
O38 -0.00144 -0.00080 0.00492
Zn1 -0.00251 0.00045 0.00237
Zn2 -0.00092 -0.00287 0.00068
Sb1 -0.00277 -0.00142 0.00285
Sb2 0.05813 -0.04909 0.03019
Sb3 -0.00435 -0.00124 -0.00404
Sb4 -0.00122 0.00858 -0.00402
Sb5 0.00086 0.00090 -0.00551
Sb6 0.03150 0.00980 0.02676
Sb7 -0.00245 0.00153 -0.00734
Sb8 -0.00940 -0.00142 0.00678
Sb9 0.00065 0.00270 0.00099
Sb10 0.00005 -0.00466 0.00581
Sb11 0.00101 0.00048 -0.00455
Sb12 -0.00509 0.00051 0.00233
Sb13 0.00273 -0.00478 0.00297
Sb14 0.00305 -0.00163 -0.00207
Sb15 -0.00038 0.00223 -0.00017
Sb16 -0.00096 0.00107 -0.00028
Sb17 -0.00451 0.00029 0.00478
Sb18 -0.00161 0.00211 -0.00225
Sb19 0.00061 -0.00308 -0.00298
Sb20 0.00257 0.00048 0.00048
Sb21 -0.00013 -0.00053 -0.00174
Sb22 -0.00022 0.00145 -0.00316
Sb23 -0.01234 -0.00907 -0.00214
Sb24 0.03177 0.00467 0.01180

O10 moved by -0.01500 0.00000 -0.00002
O1 0.00267 0.00094 -0.00263
O2 0.00064 0.00118 -0.00701
O3 0.00225 0.00244 0.00072
O4 0.00131 -0.00110 -0.00246
O5 -0.00147 -0.00271 -0.00188
O6 0.00343 -0.01842 0.00482
O7 -0.00545 -0.00150 -0.00347
O8 -0.02281 -0.00223 0.00393
O9 0.00169 -0.00002 -0.00320
O10 0.15915 -0.00835 0.11448
O11 -0.01067 0.02176 -0.01249
O12 -0.01101 0.01050 -0.00616
O13 -0.00576 -0.00040 -0.00184
O14 0.00041 -0.00153 0.00142
O15 -0.00066 -0.00026 -0.00039
O16 -0.00193 -0.00045 0.00070
O17 0.00256 0.00215 -0.00027
O18 -0.00001 -0.00159 -0.00202
O19 -0.00586 -0.01122 -0.00130
O20 -0.00272 0.00109 0.00192
O21 -0.00036 -0.00019 0.00109
O22 -0.00057 -0.00126 0.00158
O23 -0.00203 -0.00432 0.00420
O24 0.01398 -0.00665 -0.00164
O25 0.00193 0.00332 0.00035
O26 -0.00162 0.00077 0.00211
O27 -0.00054 0.00067 -0.00089
O28 -0.03387 -0.01634 -0.03406
O29 -0.00155 -0.00233 -0.00173
O30 0.00312 0.00037 -0.00137
O31 0.00442 0.00038 0.00267
O32 -0.00456 -0.00430 0.00282
O33 -0.00432 0.00268 0.00408
O34 0.00077 -0.00088 0.00163
O35 0.00207 0.00517 -0.00452
O36 -0.00118 -0.00088 0.00118
O37 0.00123 -0.00104 0.00017
O38 0.00071 -0.00109 -0.00241
Zn1 0.00045 -0.00112 0.00208
Zn2 -0.00068 -0.00187 0.00209
Sb1 0.00050 0.00376 0.00208
Sb2 -0.05627 0.04663 -0.03609
Sb3 0.00729 0.00080 0.00576
Sb4 0.00407 -0.00588 0.00911
Sb5 0.00121 -0.00004 -0.00239
Sb6 -0.02367 -0.00858 -0.02636
Sb7 -0.00297 -0.00130 0.00027
Sb8 0.01249 -0.00062 -0.00509
Sb9 -0.00493 0.00153 0.00292
Sb10 -0.00160 0.00066 0.00174
Sb11 -0.00240 0.00331 0.00536
Sb12 0.00542 0.00309 0.00052
Sb13 -0.00502 -0.00102 -0.00374
Sb14 0.00004 -0.00075 0.00247
Sb15 0.00368 -0.00078 -0.00517
Sb16 -0.00200 0.00151 0.00039
Sb17 -0.00198 -0.00020 -0.00033
Sb18 0.00371 0.00249 -0.00437
Sb19 0.00011 -0.00244 0.00142
Sb20 0.00012 -0.00088 -0.00487
Sb21 0.00143 -0.00076 -0.00024
Sb22 -0.00520 -0.00152 0.00168
Sb23 0.01119 0.00761 0.00469
Sb24 -0.02841 -0.00805 -0.01208

O10 moved by 0.00132 0.01494 -0.00001
O1 0.00076 0.00044 -0.00185
O2 0.00078 -0.00048 -0.00589
O3 0.00248 0.00212 0.00089
O4 0.00176 -0.00084 -0.00223
O5 -0.00263 0.00027 0.00040
O6 0.02143 0.05311 0.00209
O7 0.00168 0.00120 -0.00091
O8 0.00099 -0.00170 -0.00034
O9 -0.00065 0.00078 -0.00145
O10 -0.00387 -0.31299 0.02215
O11 -0.02705 0.02472 -0.02422
O12 0.00330 -0.00651 -0.00040
O13 -0.00147 -0.00034 -0.00268
O14 0.00098 -0.00116 0.00116
O15 -0.00112 -0.00027 -0.00075
O16 -0.00113 0.00324 -0.00336
O17 0.00212 -0.00007 -0.00159
O18 -0.00101 -0.00213 -0.00194
O19 0.01944 0.00916 -0.00843
O20 -0.00032 0.00235 -0.00162
O21 -0.00060 0.00205 0.00265
O22 0.00175 -0.00012 0.00133
O23 -0.00146 -0.00263 0.00317
O24 0.01292 -0.00330 -0.01429
O25 0.00176 0.00203 0.00176
O26 -0.00130 -0.00364 0.00202
O27 -0.00024 0.00112 0.00083
O28 0.00989 -0.00365 0.01106
O29 -0.00169 -0.00154 -0.00012
O30 0.00201 0.00105 0.00207
O31 0.00139 0.00703 0.00030
O32 0.00134 -0.00161 0.00231
O33 0.00156 -0.00096 -0.00129
O34 0.00089 0.00555 0.00071
O35 0.00227 0.00563 -0.00461
O36 0.00025 0.00056 0.00060
O37 0.01286 0.00751 0.00799
O38 -0.00095 0.00064 0.00156
Zn1 -0.00125 -0.00058 0.00339
Zn2 -0.00057 -0.00324 0.00060
Sb1 -0.00188 -0.00010 0.00124
Sb2 -0.04408 0.10938 -0.05233
Sb3 -0.00010 -0.00024 -0.00027
Sb4 0.00855 -0.00043 0.01094
Sb5 0.00116 -0.00001 -0.00250
Sb6 0.00933 0.03119 0.00963
Sb7 -0.00187 -0.00062 0.00002
Sb8 -0.00022 0.00198 0.00185
Sb9 -0.00257 0.00223 0.00499
Sb10 -0.00092 0.00042 0.00427
Sb11 -0.00034 0.00174 -0.00128
Sb12 -0.00974 -0.00633 0.00246
Sb13 -0.01011 0.00144 0.00342
Sb14 0.00185 -0.00187 -0.00100
Sb15 0.00315 0.00222 -0.00483
Sb16 -0.00070 -0.00227 0.00055
Sb17 -0.00211 -0.00449 0.00135
Sb18 0.00001 0.00061 -0.00374
Sb19 0.00118 -0.00014 -0.00160
Sb20 -0.00326 -0.01304 -0.00039
Sb21 0.00037 -0.00017 -0.00162
Sb22 -0.00254 -0.00833 -0.00353
Sb23 -0.00666 0.00074 -0.00198
Sb24 0.00418 0.10329 0.04327

O10 moved by -0.00132 -0.01494 0.00001
O1 0.00141 -0.00030 0.00442
O2 0.00153 0.00084 0.00022
O3 0.00195 0.00204 0.00291
O4 0.00230 -0.00196 -0.00299
O5 -0.00248 -0.00125 -0.00127
O6 -0.01979 -0.05164 -0.00076
O7 -0.00206 -0.00014 -0.00218
O8 -0.00442 0.00163 0.00096
O9 -0.00039 0.00007 -0.00258
O10 0.00856 0.31633 -0.01100
O11 0.02820 -0.02640 0.02564
O12 -0.00376 0.00822 -0.00167
O13 -0.00247 0.00172 -0.00177
O14 0.00126 -0.00102 -0.00033
O15 -0.00150 -0.00047 0.00237
O16 -0.00058 -0.00371 0.00137
O17 0.00279 0.00278 0.00434
O18 -0.00110 -0.00019 -0.00145
O19 -0.02005 -0.01099 0.00745
O20 -0.00456 -0.00006 0.00375
O21 0.00056 -0.00203 -0.00086
O22 0.00108 -0.00185 -0.00013
O23 0.00096 -0.00221 0.00157
O24 -0.01331 0.00330 0.01566
O25 0.00208 0.00308 0.00090
O26 -0.00213 0.00605 -0.00017
O27 -0.00007 0.00122 -0.00012
O28 -0.01340 0.00713 -0.01147
O29 -0.00157 -0.00215 -0.00093
O30 0.00214 -0.00131 0.00007
O31 0.00382 -0.00676 0.00295
O32 -0.00266 -0.00263 -0.00024
O33 -0.00201 0.00245 0.00197
O34 0.00261 -0.00843 0.00046
O35 0.00225 0.00489 -0.00409
O36 -0.00176 -0.00103 -0.00104
O37 -0.01341 -0.00712 -0.00836
O38 0.00024 -0.00253 0.00087
Zn1 -0.00080 -0.00010 0.00104
Zn2 -0.00103 -0.00151 0.00220
Sb1 -0.00036 0.00256 0.00365
Sb2 0.04178 -0.10733 0.04240
Sb3 0.00315 -0.00020 0.00209
Sb4 -0.00572 0.00297 -0.00583
Sb5 0.00092 0.00088 -0.00540
Sb6 -0.00460 -0.03069 -0.01257
Sb7 -0.00355 0.00082 -0.00703
Sb8 0.00354 -0.00397 -0.00027
Sb9 -0.00174 0.00197 -0.00109
Sb10 -0.00062 -0.00445 0.00331
Sb11 -0.00107 0.00206 0.00222
Sb12 0.01025 0.01001 0.00040
Sb13 0.00770 -0.00715 -0.00429
Sb14 0.00123 -0.00047 0.00142
Sb15 0.00006 -0.00085 -0.00053
Sb16 -0.00231 0.00487 -0.00034
Sb17 -0.00434 0.00465 0.00303
Sb18 0.00208 0.00406 -0.00289
Sb19 -0.00046 -0.00535 0.00011
Sb20 0.00587 0.01272 -0.00405
Sb21 0.00092 -0.00108 -0.00036
Sb22 -0.00283 0.00828 0.00219
Sb23 0.00558 -0.00226 0.00459
Sb24 -0.00391 -0.11602 -0.04849

O10 moved by 0.00380 0.00517 0.01356
O1 -0.00037 -0.00076 0.00482
O2 0.00098 -0.00143 0.00172
O3 0.00231 0.00157 0.00334
O4 0.00253 -0.00079 -0.00222
O5 -0.00387 0.00289 0.00118
O6 0.00473 0.02384 -0.00580
O7 0.00738 0.00421 0.00102
O8 0.00849 -0.00057 -0.01260
O9 0.00014 0.00178 0.00083
O10 -0.14303 -0.08006 -0.17300
O11 0.00554 -0.01572 0.00208
O12 0.01506 -0.01590 0.00534
O13 0.00010 -0.00077 -0.00252
O14 0.00070 0.00025 0.00511
O15 -0.00183 -0.00072 0.00238
O16 -0.00037 0.00141 -0.00363
O17 0.00226 0.00071 0.00390
O18 -0.00130 -0.00261 -0.00095
O19 0.01036 -0.00096 -0.01166
O20 -0.00234 0.00204 -0.00068
O21 -0.00064 0.00125 0.00207
O22 0.00291 -0.00014 -0.00108
O23 0.00053 -0.00132 0.00101
O24 -0.00471 -0.00982 0.01335
O25 0.00251 0.00167 0.00341
O26 -0.00273 0.00137 0.00140
O27 -0.00087 0.00223 0.00282
O28 0.03410 0.01651 0.03061
O29 -0.00048 -0.00049 0.00218
O30 0.00197 -0.00014 0.00538
O31 0.00060 0.00408 0.00135
O32 0.00344 0.00021 0.00109
O33 0.00465 -0.00182 -0.00418
O34 0.00226 0.00045 -0.00133
O35 0.00221 0.00536 -0.00387
O36 -0.00091 0.00115 -0.00241
O37 0.00869 0.00622 0.00505
O38 -0.00154 -0.00011 0.00633
Zn1 -0.00237 0.00031 0.00231
Zn2 -0.00111 -0.00290 -0.00121
Sb1 -0.00271 -0.00342 0.00311
Sb2 0.02864 -0.02170 0.04120
Sb3 -0.00433 -0.00165 -0.00597
Sb4 0.00317 0.00957 -0.00125
Sb5 0.00111 0.00096 -0.00587
Sb6 0.02448 0.02399 0.05081
Sb7 -0.00260 0.00182 -0.00889
Sb8 -0.00781 0.00038 0.00773
Sb9 0.00019 0.00428 0.00122
Sb10 -0.00158 -0.00008 0.00055
Sb11 0.00013 0.00045 -0.00782
Sb12 -0.00728 -0.00274 0.00482
Sb13 0.00679 -0.00300 -0.00061
Sb14 0.00214 -0.00313 -0.00329
Sb15 0.00268 0.00118 -0.00127
Sb16 -0.00024 -0.00032 -0.00139
Sb17 -0.00381 -0.00257 0.00514
Sb18 -0.00054 0.00166 -0.00139
Sb19 0.00009 -0.00353 -0.00650
Sb20 0.00304 -0.00529 0.00138
Sb21 0.00102 -0.00253 -0.00393
Sb22 -0.00171 -0.00331 -0.00600
Sb23 -0.01469 -0.00669 -0.00546
Sb24 0.01783 0.07316 0.06078

O10 moved by -0.00380 -0.00517 -0.01356
O1 0.00252 0.00088 -0.00223
O2 0.00133 0.00174 -0.00735
O3 0.00212 0.00259 0.00047
O4 0.00155 -0.00199 -0.00302
O5 -0.00126 -0.00379 -0.00205
O6 -0.00371 -0.02400 0.00703
O7 -0.00757 -0.00303 -0.00403
O8 -0.01162 0.00053 0.01290
O9 -0.00119 -0.00091 -0.00482
O10 0.14047 0.08593 0.17467
O11 -0.00501 0.01451 -0.00123
O12 -0.01517 0.01716 -0.00728
O13 -0.00399 0.00212 -0.00195
O14 0.00153 -0.00241 -0.00420
O15 -0.00080 -0.00002 -0.00073
O16 -0.00132 -0.00185 0.00159
O17 0.00264 0.00200 -0.00111
O18 -0.00081 0.00026 -0.00243
O19 -0.01063 -0.00042 0.01070
O20 -0.00260 0.00025 0.00286
O21 0.00057 -0.00124 -0.00028
O22 -0.00005 -0.00181 0.00224
O23 -0.00099 -0.00344 0.00369
O24 0.00405 0.01017 -0.01190
O25 0.00134 0.00344 -0.00072
O26 -0.00072 0.00106 0.00043
O27 0.00055 0.00012 -0.00208
O28 -0.03874 -0.01346 -0.03182
O29 -0.00274 -0.00318 -0.00321
O30 0.00219 -0.00013 -0.00314
O31 0.00460 -0.00382 0.00199
O32 -0.00479 -0.00447 0.00099
O33 -0.00513 0.00327 0.00481
O34 0.00127 -0.00331 0.00247
O35 0.00231 0.00516 -0.00483
O36 -0.00065 -0.00159 0.00190
O37 -0.00910 -0.00587 -0.00536
O38 0.00081 -0.00180 -0.00380
Zn1 0.00030 -0.00098 0.00214
Zn2 -0.00049 -0.00184 0.00398
Sb1 0.00044 0.00573 0.00184
Sb2 -0.02691 0.01839 -0.04604
Sb3 0.00726 0.00120 0.00767
Sb4 -0.00028 -0.00687 0.00637
Sb5 0.00096 -0.00009 -0.00206
Sb6 -0.01619 -0.02290 -0.05079
Sb7 -0.00283 -0.00158 0.00182
Sb8 0.01092 -0.00243 -0.00607
Sb9 -0.00448 -0.00004 0.00268
Sb10 0.00002 -0.00391 0.00699
Sb11 -0.00150 0.00333 0.00859
Sb12 0.00765 0.00640 -0.00196
Sb13 -0.00906 -0.00277 -0.00023
Sb14 0.00094 0.00075 0.00369
Sb15 0.00060 0.00024 -0.00407
Sb16 -0.00274 0.00292 0.00151
Sb17 -0.00267 0.00268 -0.00066
Sb18 0.00262 0.00298 -0.00521
Sb19 0.00061 -0.00201 0.00493
Sb20 -0.00033 0.00496 -0.00580
Sb21 0.00029 0.00123 0.00194
Sb22 -0.00369 0.00331 0.00452
Sb23 0.01359 0.00527 0.00807
Sb24 -0.01627 -0.08266 -0.06305

O11 moved by 0.01500 0.00000 0.00002
O1 -0.00865 0.00344 0.00340
O2 0.00471 0.00101 0.01223
O3 0.00404 0.00190 0.00169
O4 0.00329 -0.00163 -0.00291
O5 -0.00480 -0.00075 -0.00037
O6 -0.00231 -0.00245 -0.00076
O7 -0.00146 0.00134 -0.00343
O8 0.00030 0.00818 0.00018
O9 -0.00076 0.00060 -0.00148
O10 0.01027 -0.02844 0.01433
O11 -0.14910 0.01169 -0.07483
O12 0.03727 0.01933 0.02909
O13 0.00465 0.00196 -0.00302
O14 0.00243 -0.00068 0.00034
O15 -0.00280 -0.00057 0.00029
O16 0.00074 0.00036 -0.00340
O17 0.00251 0.00033 0.00360
O18 0.00075 -0.00188 -0.00389
O19 0.01608 0.00489 0.00142
O20 -0.00330 0.00135 0.00127
O21 -0.00121 -0.00002 0.00079
O22 0.00315 -0.00080 -0.00059
O23 0.00056 -0.00183 0.00147
O24 -0.00313 -0.00041 0.00389
O25 0.00142 0.00055 0.00252
O26 -0.00274 0.00146 0.00148
O27 -0.00024 0.00192 0.00248
O28 0.00795 -0.00530 0.00352
O29 -0.00163 -0.00182 0.00034
O30 0.00139 0.00002 0.00253
O31 0.00157 0.00135 0.00202
O32 0.00153 -0.00148 0.00014
O33 0.00157 0.00045 -0.00102
O34 0.00197 0.00033 -0.00044
O35 0.00234 0.00529 -0.00427
O36 -0.00204 -0.00078 -0.00229
O37 0.00456 0.00272 0.00210
O38 -0.00058 -0.00096 0.00279
Zn1 -0.00492 0.00094 0.00218
Zn2 -0.00126 -0.00227 0.00100
Sb1 -0.00044 0.00332 0.00429
Sb2 0.00192 0.00504 -0.00553
Sb3 -0.00508 -0.00765 -0.00577
Sb4 0.07141 -0.04617 0.02839
Sb5 0.00080 0.00059 -0.00450
Sb6 0.04139 0.03176 0.00820
Sb7 0.00106 0.00182 -0.00860
Sb8 -0.00278 -0.00069 0.00429
Sb9 -0.00131 -0.00023 0.00864
Sb10 -0.00519 -0.00128 0.00495
Sb11 0.00062 0.00193 -0.00059
Sb12 -0.00585 -0.00297 0.00432
Sb13 0.00096 -0.00254 -0.00150
Sb14 0.00291 -0.00082 -0.00091
Sb15 0.00326 -0.00058 -0.00129
Sb16 -0.00038 0.00067 -0.00166
Sb17 -0.00493 -0.00077 0.00412
Sb18 -0.00003 0.00260 -0.00154
Sb19 0.00110 -0.00225 -0.00422
Sb20 0.00494 -0.00039 -0.00036
Sb21 -0.00007 -0.00070 -0.00197
Sb22 -0.00222 -0.00174 -0.00323
Sb23 -0.00614 -0.00225 -0.00185
Sb24 -0.02009 0.00393 -0.01806

O11 moved by -0.01500 0.00000 -0.00002
O1 0.01073 -0.00315 -0.00092
O2 -0.00241 -0.00070 -0.01795
O3 0.00038 0.00226 0.00212
O4 0.00078 -0.00115 -0.00233
O5 -0.00032 -0.00022 -0.00052
O6 0.00339 0.00216 0.00231
O7 0.00113 -0.00013 0.00033
O8 -0.00369 -0.00811 0.00039
O9 -0.00026 0.00027 -0.00254
O10 -0.01165 0.02900 -0.01311
O11 0.14684 -0.01028 0.07223
O12 -0.03640 -0.01739 -0.03011
O13 -0.00849 -0.00057 -0.00145
O14 -0.00018 -0.00148 0.00053
O15 0.00019 -0.00017 0.00136
O16 -0.00244 -0.00081 0.00140
O17 0.00240 0.00239 -0.00084
O18 -0.00287 -0.00046 0.00054
O19 -0.01675 -0.00647 -0.00258
O20 -0.00164 0.00093 0.00092
O21 0.00116 0.00003 0.00101
O22 -0.00032 -0.00116 0.00178
O23 -0.00107 -0.00298 0.00325
O24 0.00265 0.00052 -0.00244
O25 0.00241 0.00457 0.00013
O26 -0.00068 0.00095 0.00036
O27 -0.00008 0.00044 -0.00175
O28 -0.01143 0.00888 -0.00385
O29 -0.00162 -0.00185 -0.00139
O30 0.00277 -0.00029 -0.00034
O31 0.00366 -0.00110 0.00133
O32 -0.00286 -0.00276 0.00195
O33 -0.00202 0.00102 0.00168
O34 0.00154 -0.00320 0.00161
O35 0.00217 0.00523 -0.00443
O36 0.00047 0.00031 0.00181
O37 -0.00504 -0.00228 -0.00243
O38 -0.00014 -0.00092 -0.00033
Zn1 0.00288 -0.00162 0.00226
Zn2 -0.00035 -0.00248 0.00178
Sb1 -0.00178 -0.00093 0.00065
Sb2 -0.00035 -0.00893 0.00041
Sb3 0.00804 0.00714 0.00753
Sb4 -0.06583 0.04534 -0.02023
Sb5 0.00127 0.00029 -0.00341
Sb6 -0.03731 -0.03076 -0.01120
Sb7 -0.00647 -0.00162 0.00163
Sb8 0.00609 -0.00132 -0.00262
Sb9 -0.00302 0.00447 -0.00479
Sb10 0.00360 -0.00278 0.00261
Sb11 -0.00203 0.00186 0.00149
Sb12 0.00628 0.00665 -0.00149
Sb13 -0.00339 -0.00320 0.00067
Sb14 0.00015 -0.00154 0.00134
Sb15 -0.00002 0.00197 -0.00412
Sb16 -0.00261 0.00194 0.00179
Sb17 -0.00154 0.00090 0.00028
Sb18 0.00216 0.00204 -0.00509
Sb19 -0.00037 -0.00327 0.00272
Sb20 -0.00230 0.00004 -0.00406
Sb21 0.00137 -0.00059 -0.00002
Sb22 -0.00320 0.00171 0.00182
Sb23 0.00506 0.00071 0.00447
Sb24 0.02336 -0.00733 0.01786

O11 moved by 0.00132 0.01494 -0.00001
O1 0.00237 0.00192 -0.01569
O2 -0.00532 -0.00353 -0.02727
O3 0.00259 0.00208 -0.00102
O4 0.00095 0.00005 -0.00285
O5 -0.00049 0.00569 0.00213
O6 -0.00009 0.01212 -0.00309
O7 0.00725 0.00650 0.00322
O8 0.02333 0.00284 -0.01612
O9 -0.00119 0.00191 0.00105
O10 -0.02253 0.02542 -0.01920
O11 -0.00468 -0.27297 0.02095
O12 0.01610 -0.00804 0.01078
O13 -0.00084 -0.00031 -0.00151
O14 0.00072 -0.00054 0.00181
O15 0.00067 -0.00039 -0.00203
O16 -0.00348 0.00146 0.00040
O17 0.00028 0.00345 -0.00350
O18 -0.00127 -0.00477 -0.00082
O19 0.00102 -0.00258 0.00206
O20 -0.00238 0.00179 0.00116
O21 0.00003 0.00020 0.00094
O22 0.00150 0.00038 0.00162
O23 0.00113 0.00298 0.00053
O24 0.00243 -0.00014 -0.00342
O25 0.00253 0.00634 0.00064
O26 -0.00196 -0.00049 -0.00028
O27 -0.00062 0.00203 -0.00034
O28 -0.00041 -0.00293 -0.00207
O29 -0.00092 -0.00073 -0.00002
O30 0.00266 -0.00041 0.00201
O31 0.00316 0.00071 0.00226
O32 -0.00169 -0.00274 0.00161
O33 0.00132 -0.00238 -0.00296
O34 0.00130 -0.00010 0.00119
O35 0.00236 0.00451 -0.00491
O36 -0.00078 0.00421 0.00097
O37 -0.00060 -0.00007 0.00077
O38 -0.00096 -0.00104 0.00211
Zn1 0.00328 -0.00261 0.00290
Zn2 -0.00048 -0.00186 0.00107
Sb1 -0.00443 -0.00956 0.00063
Sb2 0.00334 -0.00723 0.00498
Sb3 0.00013 0.00166 -0.00274
Sb4 -0.02727 0.07018 0.00306
Sb5 0.00048 0.00021 -0.00047
Sb6 0.02441 0.16983 0.02847
Sb7 -0.00373 -0.00495 0.00664
Sb8 -0.01206 -0.00134 0.00276
Sb9 -0.00983 0.00569 0.00641
Sb10 0.00052 -0.00048 0.00118
Sb11 -0.00099 0.00267 -0.00311
Sb12 0.00251 0.00218 -0.00087
Sb13 -0.00074 -0.00273 0.00698
Sb14 0.00089 -0.00514 -0.00224
Sb15 0.00213 0.00455 -0.00267
Sb16 -0.00206 0.00149 0.00054
Sb17 -0.00227 -0.00333 0.00137
Sb18 0.00134 -0.00219 -0.00548
Sb19 0.00048 -0.00435 0.00052
Sb20 -0.00079 -0.00878 -0.00543
Sb21 0.00143 -0.00229 -0.00032
Sb22 -0.00292 0.00000 -0.00085
Sb23 -0.00089 0.00052 0.00245
Sb24 0.00406 0.01545 0.00309

O11 moved by -0.00132 -0.01494 0.00001
O1 -0.00019 -0.00169 0.01829
O2 0.00762 0.00381 0.02158
O3 0.00184 0.00208 0.00481
O4 0.00311 -0.00283 -0.00238
O5 -0.00461 -0.00658 -0.00297
O6 0.00108 -0.01238 0.00453
O7 -0.00748 -0.00538 -0.00625
O8 -0.02616 -0.00279 0.01636
O9 0.00014 -0.00104 -0.00503
O10 0.02046 -0.02462 0.02013
O11 -0.00030 0.25603 -0.02283
O12 -0.01643 0.00933 -0.01282
O13 -0.00308 0.00167 -0.00295
O14 0.00151 -0.00164 -0.00094
O15 -0.00328 -0.00035 0.00365
O16 0.00179 -0.00188 -0.00242
O17 0.00460 -0.00076 0.00623
O18 -0.00082 0.00241 -0.00259
O19 -0.00115 0.00119 -0.00311
O20 -0.00253 0.00051 0.00098
O21 -0.00008 -0.00016 0.00088
O22 0.00135 -0.00233 -0.00042
O23 -0.00161 -0.00772 0.00417
O24 -0.00289 0.00022 0.00482
O25 0.00131 -0.00122 0.00203
O26 -0.00147 0.00286 0.00210
O27 0.00030 0.00032 0.00107
O28 -0.00288 0.00623 0.00174
O29 -0.00231 -0.00295 -0.00102
O30 0.00151 0.00016 0.00018
O31 0.00205 -0.00042 0.00105
O32 0.00036 -0.00150 0.00048
O33 -0.00171 0.00380 0.00355
O34 0.00219 -0.00271 -0.00003
O35 0.00216 0.00602 -0.00380
O36 -0.00075 -0.00463 -0.00144
O37 0.00023 0.00057 -0.00105
O38 0.00024 -0.00084 0.00036
Zn1 -0.00532 0.00193 0.00154
Zn2 -0.00112 -0.00290 0.00171
Sb1 0.00212 0.01194 0.00424
Sb2 -0.00171 0.00334 -0.01002
Sb3 0.00287 -0.00208 0.00453
Sb4 0.03257 -0.06888 0.00391
Sb5 0.00159 0.00066 -0.00742
Sb6 -0.01621 -0.15254 -0.02941
Sb7 -0.00170 0.00517 -0.01357
Sb8 0.01515 -0.00064 -0.00111
Sb9 0.00548 -0.00152 -0.00246
Sb10 -0.00208 -0.00349 0.00637
Sb11 -0.00039 0.00114 0.00396
Sb12 -0.00213 0.00140 0.00373
Sb13 -0.00166 -0.00299 -0.00772
Sb14 0.00220 0.00275 0.00262
Sb15 0.00112 -0.00310 -0.00271
Sb16 -0.00093 0.00108 -0.00038
Sb17 -0.00419 0.00343 0.00303
Sb18 0.00076 0.00680 -0.00114
Sb19 0.00025 -0.00115 -0.00205
Sb20 0.00338 0.00836 0.00107
Sb21 -0.00013 0.00102 -0.00167
Sb22 -0.00249 -0.00008 -0.00060
Sb23 -0.00027 -0.00206 0.00014
Sb24 -0.00126 -0.01843 -0.00357

O11 moved by 0.00380 0.00517 0.01356
O1 0.00294 -0.01130 0.01772
O2 0.00174 -0.00099 -0.00287
O3 0.00181 0.00151 0.00325
O4 0.00248 -0.00137 -0.00251
O5 -0.00291 0.00244 0.00067
O6 -0.00342 0.00387 -0.00413
O7 0.00295 0.00443 -0.00105
O8 0.00424 -0.00763 -0.00966
O9 -0.00084 0.00111 -0.00021
O10 0.00610 -0.02129 0.00438
O11 -0.10102 -0.06459 -0.10197
O12 0.03854 0.01401 0.02075
O13 0.00330 0.00157 -0.00259
O14 0.00150 0.00012 0.00220
O15 -0.00267 -0.00065 0.00272
O16 -0.00104 0.00081 -0.00336
O17 0.00327 -0.00031 0.00315
O18 -0.00227 -0.00065 -0.00045
O19 0.00865 0.00188 -0.00354
O20 -0.00280 0.00199 0.00090
O21 0.00081 0.00205 0.00357
O22 0.00232 -0.00036 -0.00082
O23 0.00008 -0.00150 0.00165
O24 -0.00210 -0.00069 0.00234
O25 0.00265 0.00014 0.00406
O26 -0.00197 -0.00117 0.00223
O27 -0.00060 0.00204 0.00214
O28 0.01094 -0.00974 0.00301
O29 -0.00078 -0.00102 0.00143
O30 0.00218 0.00003 0.00390
O31 0.00197 0.00220 0.00204
O32 -0.00161 -0.00195 0.00444
O33 0.00161 -0.00173 -0.00233
O34 0.00187 0.00031 -0.00067
O35 0.00206 0.00596 -0.00367
O36 -0.00153 0.00104 -0.00226
O37 0.00604 0.00372 0.00269
O38 -0.00110 -0.00057 0.00443
Zn1 -0.00187 0.00042 0.00263
Zn2 -0.00081 -0.00343 -0.00076
Sb1 -0.00280 -0.00211 0.00370
Sb2 0.00490 0.00437 -0.00228
Sb3 -0.00422 -0.00581 -0.00767
Sb4 0.03310 -0.00655 0.04156
Sb5 0.00153 0.00056 -0.00593
Sb6 0.02736 0.08934 0.04511
Sb7 -0.00710 0.00284 -0.01054
Sb8 -0.00390 -0.00066 0.00570
Sb9 0.00433 0.00430 0.00102
Sb10 -0.00108 -0.00403 0.00389
Sb11 -0.00068 0.00070 -0.00496
Sb12 -0.00346 -0.00181 0.00448
Sb13 0.00037 -0.00137 -0.00077
Sb14 0.00232 -0.00163 -0.00190
Sb15 0.00262 0.00301 -0.00648
Sb16 -0.00150 -0.00092 -0.00178
Sb17 -0.00367 -0.00145 0.00419
Sb18 0.00039 0.00135 -0.00170
Sb19 -0.00013 -0.00204 -0.00552
Sb20 0.00287 -0.00452 -0.00071
Sb21 0.00056 -0.00123 -0.00294
Sb22 -0.00237 -0.00263 -0.00424
Sb23 -0.00546 -0.00174 -0.00218
Sb24 -0.02467 0.01133 -0.00348

O11 moved by -0.00380 -0.00517 -0.01356
O1 -0.00076 0.01117 -0.01499
O2 0.00049 0.00126 -0.00309
O3 0.00262 0.00265 0.00052
O4 0.00158 -0.00140 -0.00274
O5 -0.00218 -0.00337 -0.00154
O6 0.00447 -0.00411 0.00563
O7 -0.00326 -0.00322 -0.00201
O8 -0.00745 0.00748 0.01019
O9 -0.00019 -0.00023 -0.00380
O10 -0.00754 0.02150 -0.00285
O11 0.09902 0.06209 0.10274
O12 -0.03775 -0.01236 -0.02251
O13 -0.00716 -0.00018 -0.00186
O14 0.00073 -0.00229 -0.00135
O15 0.00005 -0.00009 -0.00110
O16 -0.00068 -0.00125 0.00137
O17 0.00163 0.00305 -0.00042
O18 0.00016 -0.00170 -0.00294
O19 -0.00903 -0.00338 0.00255
O20 -0.00212 0.00030 0.00129
O21 -0.00087 -0.00205 -0.00178
O22 0.00050 -0.00158 0.00204
O23 -0.00059 -0.00327 0.00307
O24 0.00162 0.00079 -0.00091
O25 0.00119 0.00500 -0.00141
O26 -0.00146 0.00359 -0.00041
O27 0.00029 0.00031 -0.00144
O28 -0.01457 0.01347 -0.00337
O29 -0.00247 -0.00265 -0.00249
O30 0.00199 -0.00030 -0.00173
O31 0.00327 -0.00196 0.00131
O32 0.00030 -0.00229 -0.00241
O33 -0.00205 0.00321 0.00300
O34 0.00163 -0.00317 0.00186
O35 0.00246 0.00455 -0.00503
O36 -0.00001 -0.00147 0.00181
O37 -0.00662 -0.00334 -0.00304
O38 0.00039 -0.00132 -0.00199
Zn1 -0.00013 -0.00111 0.00182
Zn2 -0.00079 -0.00131 0.00357
Sb1 0.00055 0.00443 0.00121
Sb2 -0.00335 -0.00828 -0.00282
Sb3 0.00723 0.00532 0.00940
Sb4 -0.02888 0.00783 -0.03548
Sb5 0.00054 0.00031 -0.00195
Sb6 -0.02239 -0.08529 -0.04868
Sb7 0.00162 -0.00267 0.00359
Sb8 0.00719 -0.00137 -0.00407
Sb9 -0.00867 -0.00008 0.00293
Sb10 -0.00049 0.00001 0.00367
Sb11 -0.00071 0.00308 0.00586
Sb12 0.00394 0.00549 -0.00169
Sb13 -0.00280 -0.00439 -0.00003
Sb14 0.00075 -0.00075 0.00234
Sb15 0.00064 -0.00163 0.00114
Sb16 -0.00150 0.00355 0.00193
Sb17 -0.00278 0.00156 0.00020
Sb18 0.00173 0.00327 -0.00496
Sb19 0.00085 -0.00348 0.00407
Sb20 -0.00029 0.00414 -0.00375
Sb21 0.00074 -0.00006 0.00099
Sb22 -0.00306 0.00264 0.00285
Sb23 0.00441 0.00020 0.00482
Sb24 0.02801 -0.01487 0.00289

O12 moved by 0.01500 0.00000 0.00002
O1 0.00793 0.00622 -0.00576
O2 -0.00617 -0.00683 0.00141
O3 0.00387 0.00142 0.00161
O4 0.00223 -0.00103 -0.00316
O5 -0.00450 -0.00166 -0.00168
O6 0.00149 -0.00456 0.00395
O7 -0.00276 0.02299 -0.00553
O8 -0.01113 -0.00064 0.00443
O9 0.00338 0.00118 -0.00168
O10 0.01017 0.00266 0.01340
O11 0.03643 0.01232 0.02686
O12 -0.15925 -0.11238 -0.09361
O13 0.02865 0.01320 0.00458
O14 0.00452 0.00244 0.00277
O15 -0.00035 -0.00054 -0.00009
O16 -0.00050 -0.00048 -0.00172
O17 0.00219 0.00248 0.00300
O18 0.00334 -0.00414 -0.00120
O19 0.00499 0.00074 -0.00167
O20 -0.00360 0.00144 0.00221
O21 0.00002 0.00038 0.00210
O22 0.00162 -0.00001 0.00016
O23 -0.00139 0.00078 0.00026
O24 -0.00163 0.00007 0.00268
O25 0.00108 0.00308 0.00112
O26 -0.00211 0.00129 0.00181
O27 -0.00090 0.00462 0.00243
O28 0.00352 0.00095 0.00235
O29 -0.00152 -0.00211 -0.00021
O30 0.00127 -0.00035 0.00127
O31 0.00233 0.00023 0.00342
O32 -0.00057 -0.00196 0.00193
O33 -0.00106 -0.00050 -0.00115
O34 0.00294 -0.00218 0.00003
O35 0.00247 0.00488 -0.00407
O36 -0.00271 0.00052 -0.00166
O37 0.00193 0.00107 -0.00023
O38 0.00001 -0.00102 0.00213
Zn1 -0.00175 0.00104 0.00130
Zn2 -0.00197 -0.00212 -0.00061
Sb1 0.00315 -0.00598 0.00456
Sb2 -0.00205 0.00153 -0.00608
Sb3 0.04139 0.01832 0.04969
Sb4 0.05286 0.05536 0.01773
Sb5 0.00035 0.00072 -0.00415
Sb6 0.01037 0.00601 -0.01768
Sb7 0.00250 -0.00143 -0.00198
Sb8 0.00804 -0.00230 0.01009
Sb9 -0.01005 0.00478 0.00443
Sb10 -0.01658 -0.00979 0.00226
Sb11 0.00023 0.00216 0.00057
Sb12 -0.00390 0.00232 0.00344
Sb13 -0.00009 -0.00279 -0.00259
Sb14 0.00063 -0.00201 0.00101
Sb15 0.00284 0.00025 -0.00448
Sb16 -0.00073 0.00099 -0.00267
Sb17 -0.00410 -0.00004 0.00319
Sb18 0.00222 0.00089 -0.00351
Sb19 0.00196 -0.00429 -0.00312
Sb20 0.00378 0.00147 -0.00312
Sb21 0.00026 -0.00339 -0.00240
Sb22 -0.00313 0.00000 -0.00166
Sb23 -0.00307 -0.00187 0.00041
Sb24 -0.00940 -0.00443 -0.00712

O12 moved by -0.01500 0.00000 -0.00002
O1 -0.00579 -0.00628 0.00825
O2 0.00837 0.00729 -0.00719
O3 0.00055 0.00274 0.00219
O4 0.00183 -0.00174 -0.00207
O5 -0.00061 0.00076 0.00081
O6 -0.00045 0.00437 -0.00247
O7 0.00245 -0.02164 0.00251
O8 0.00802 0.00049 -0.00385
O9 -0.00439 -0.00029 -0.00229
O10 -0.01161 -0.00253 -0.01199
O11 -0.03724 -0.01390 -0.02697
O12 0.15980 0.11392 0.09031
O13 -0.03182 -0.01152 -0.00872
O14 -0.00231 -0.00459 -0.00186
O15 -0.00227 -0.00020 0.00172
O16 -0.00120 0.00003 -0.00029
O17 0.00271 0.00024 -0.00027
O18 -0.00540 0.00176 -0.00217
O19 -0.00527 -0.00221 0.00063
O20 -0.00134 0.00086 -0.00003
O21 -0.00008 -0.00036 -0.00031
O22 0.00121 -0.00193 0.00103
O23 0.00088 -0.00551 0.00443
O24 0.00114 0.00002 -0.00124
O25 0.00277 0.00205 0.00155
O26 -0.00131 0.00111 0.00002
O27 0.00058 -0.00228 -0.00171
O28 -0.00694 0.00255 -0.00268
O29 -0.00171 -0.00156 -0.00082
O30 0.00292 0.00008 0.00093
O31 0.00291 0.00002 -0.00006
O32 -0.00076 -0.00228 0.00014
O33 0.00062 0.00194 0.00178
O34 0.00058 -0.00069 0.00113
O35 0.00205 0.00564 -0.00463
O36 0.00114 -0.00094 0.00119
O37 -0.00238 -0.00063 -0.00009
O38 -0.00073 -0.00087 0.00036
Zn1 -0.00026 -0.00171 0.00312
Zn2 0.00038 -0.00263 0.00339
Sb1 -0.00542 0.00831 0.00034
Sb2 0.00365 -0.00545 0.00102
Sb3 -0.03734 -0.01710 -0.04537
Sb4 -0.05030 -0.05492 -0.01277
Sb5 0.00172 0.00016 -0.00375
Sb6 -0.00673 -0.00443 0.01447
Sb7 -0.00797 0.00163 -0.00496
Sb8 -0.00475 0.00028 -0.00838
Sb9 0.00571 -0.00054 -0.00053
Sb10 0.01498 0.00573 0.00523
Sb11 -0.00166 0.00163 0.00031
Sb12 0.00430 0.00135 -0.00058
Sb13 -0.00233 -0.00297 0.00179
Sb14 0.00244 -0.00038 -0.00060
Sb15 0.00041 0.00117 -0.00089
Sb16 -0.00227 0.00162 0.00281
Sb17 -0.00236 0.00015 0.00122
Sb18 -0.00009 0.00372 -0.00312
Sb19 -0.00126 -0.00123 0.00161
Sb20 -0.00114 -0.00189 -0.00132
Sb21 0.00106 0.00210 0.00041
Sb22 -0.00231 -0.00003 0.00022
Sb23 0.00196 0.00033 0.00221
Sb24 0.01266 0.00115 0.00688

O12 moved by 0.00132 0.01494 -0.00001
O1 0.01545 -0.00253 -0.01650
O2 -0.00125 0.01581 -0.02133
O3 0.00281 0.00148 -0.00028
O4 0.00115 0.00074 -0.00338
O5 -0.00310 0.00184 -0.00006
O6 0.00129 0.00606 -0.00025
O7 0.00610 0.05209 0.00241
O8 -0.00257 0.00101 -0.00683
O9 0.00044 0.00274 0.00000
O10 -0.00950 -0.00620 -0.01113
O11 0.02162 -0.00953 0.01607
O12 -0.12407 -0.26454 -0.06441
O13 0.01126 -0.00075 -0.00564
O14 0.00389 0.00200 0.00273
O15 0.00130 -0.00027 -0.00171
O16 -0.00197 0.00112 0.00004
O17 0.00047 0.00417 -0.00300
O18 0.00102 -0.00591 -0.00104
O19 -0.00020 -0.00170 -0.00009
O20 -0.00286 0.00168 0.00235
O21 0.00009 0.00026 0.00174
O22 0.00192 0.00091 0.00080
O23 -0.00081 0.00206 0.00024
O24 0.00066 0.00033 -0.00087
O25 0.00286 0.00691 0.00020
O26 -0.00210 0.00089 0.00054
O27 -0.00088 0.00459 0.00130
O28 -0.00131 -0.00065 -0.00138
O29 -0.00117 -0.00024 0.00010
O30 0.00178 -0.00065 0.00319
O31 0.00295 0.00058 0.00436
O32 -0.00128 -0.00238 0.00179
O33 -0.00046 -0.00146 -0.00218
O34 0.00159 -0.00031 0.00055
O35 0.00256 0.00414 -0.00445
O36 -0.00167 0.00296 -0.00105
O37 -0.00028 0.00017 0.00092
O38 -0.00059 -0.00113 0.00281
Zn1 0.00446 -0.00271 0.00201
Zn2 -0.00135 -0.00158 -0.00020
Sb1 0.00350 -0.01379 0.00467
Sb2 0.00073 -0.00476 -0.00026
Sb3 0.02928 0.04634 0.05627
Sb4 0.05334 0.14951 0.02053
Sb5 0.00017 0.00070 -0.00165
Sb6 0.01331 0.02711 0.01593
Sb7 -0.00424 -0.00318 0.00979
Sb8 0.00005 -0.00152 0.00904
Sb9 -0.01382 0.00614 0.00433
Sb10 -0.00763 -0.00459 0.00183
Sb11 -0.00015 0.00211 -0.00088
Sb12 0.00212 0.00262 0.00065
Sb13 -0.00014 -0.00265 0.00348
Sb14 -0.00020 -0.00525 -0.00044
Sb15 0.00246 0.00179 -0.00432
Sb16 -0.00166 0.00150 -0.00234
Sb17 -0.00361 -0.00272 0.00244
Sb18 0.00197 -0.00114 -0.00467
Sb19 0.00131 -0.00602 -0.00110
Sb20 0.00102 -0.00499 -0.00585
Sb21 0.00089 -0.00471 -0.00118
Sb22 -0.00292 0.00056 -0.00212
Sb23 -0.00119 0.00009 0.00154
Sb24 -0.00281 0.00483 -0.00403

O12 moved by -0.00132 -0.01494 0.00001
O1 -0.01355 0.00271 0.01934
O2 0.00365 -0.01592 0.01623
O3 0.00163 0.00269 0.00410
O4 0.00294 -0.00355 -0.00184
O5 -0.00208 -0.00280 -0.00078
O6 -0.00027 -0.00636 0.00174
O7 -0.00587 -0.04962 -0.00512
O8 -0.00063 -0.00110 0.00733
O9 -0.00151 -0.00193 -0.00401
O10 0.00811 0.00636 0.01263
O11 -0.02137 0.00877 -0.01533
O12 0.12949 0.27670 0.06068
O13 -0.01542 0.00202 0.00119
O14 -0.00173 -0.00424 -0.00189
O15 -0.00397 -0.00047 0.00338
O16 0.00029 -0.00157 -0.00208
O17 0.00445 -0.00152 0.00582
O18 -0.00317 0.00363 -0.00235
O19 -0.00005 0.00024 -0.00097
O20 -0.00209 0.00061 -0.00020
O21 -0.00014 -0.00025 0.00005
O22 0.00095 -0.00285 0.00037
O23 0.00032 -0.00689 0.00448
O24 -0.00116 -0.00024 0.00234
O25 0.00097 -0.00185 0.00249
O26 -0.00133 0.00150 0.00130
O27 0.00057 -0.00232 -0.00058
O28 -0.00207 0.00414 0.00108
O29 -0.00207 -0.00348 -0.00114
O30 0.00239 0.00040 -0.00103
O31 0.00227 -0.00033 -0.00107
O32 -0.00004 -0.00185 0.00027
O33 0.00004 0.00292 0.00283
O34 0.00192 -0.00252 0.00061
O35 0.00196 0.00641 -0.00425
O36 0.00010 -0.00346 0.00051
O37 -0.00017 0.00028 -0.00124
O38 -0.00012 -0.00076 -0.00038
Zn1 -0.00660 0.00206 0.00244
Zn2 -0.00024 -0.00319 0.00302
Sb1 -0.00576 0.01644 0.00022
Sb2 0.00089 0.00087 -0.00484
Sb3 -0.02443 -0.04583 -0.05196
Sb4 -0.05729 -0.16028 -0.01680
Sb5 0.00191 0.00017 -0.00628
Sb6 -0.00946 -0.02570 -0.01912
Sb7 -0.00115 0.00342 -0.01693
Sb8 0.00317 -0.00043 -0.00743
Sb9 0.00966 -0.00198 -0.00043
Sb10 0.00624 0.00065 0.00574
Sb11 -0.00130 0.00169 0.00177
Sb12 -0.00170 0.00098 0.00220
Sb13 -0.00228 -0.00310 -0.00431
Sb14 0.00334 0.00295 0.00081
Sb15 0.00078 -0.00038 -0.00103
Sb16 -0.00132 0.00109 0.00253
Sb17 -0.00289 0.00285 0.00196
Sb18 0.00012 0.00580 -0.00189
Sb19 -0.00061 0.00058 -0.00041
Sb20 0.00169 0.00466 0.00152
Sb21 0.00041 0.00351 -0.00081
Sb22 -0.00250 -0.00062 0.00071
Sb23 0.00007 -0.00163 0.00106
Sb24 0.00599 -0.00812 0.00375

O12 moved by 0.00380 0.00517 0.01356
O1 0.00714 -0.00611 -0.01438
O2 -0.00298 -0.01322 -0.00049
O3 0.00417 0.00085 0.00166
O4 0.00231 -0.00033 -0.00490
O5 -0.00303 -0.00021 -0.00213
O6 0.00188 -0.00049 0.00263
O7 -0.00187 0.03420 -0.01145
O8 -0.00297 -0.00943 0.01055
O9 0.00186 0.00346 -0.00216
O10 0.00344 -0.00131 0.00450
O11 0.04202 0.00739 0.02269
O12 -0.16514 -0.16963 -0.19294
O13 0.02133 0.00236 -0.01146
O14 0.00819 0.00448 0.00315
O15 -0.00029 -0.00066 -0.00032
O16 -0.00123 0.00043 -0.00300
O17 0.00269 0.00350 0.00391
O18 0.00195 -0.00519 -0.00184
O19 0.00287 -0.00018 -0.00166
O20 -0.00220 0.00145 0.00425
O21 0.00097 0.00125 0.00389
O22 0.00119 -0.00010 -0.00088
O23 -0.00049 -0.00378 0.00359
O24 -0.00131 0.00027 0.00252
O25 0.00144 0.00359 0.00110
O26 -0.00161 0.00066 0.00295
O27 -0.00078 0.00834 0.00316
O28 0.00153 0.00053 0.00213
O29 -0.00180 0.00070 0.00052
O30 0.00117 -0.00096 0.00544
O31 0.00278 0.00044 0.00619
O32 -0.00104 -0.00135 0.00368
O33 -0.00054 0.00118 0.00097
O34 0.00131 0.00033 -0.00043
O35 0.00255 0.00429 -0.00318
O36 -0.00219 0.00192 -0.00256
O37 0.00060 0.00188 0.00193
O38 -0.00109 -0.00075 0.00503
Zn1 -0.00191 0.00049 0.00320
Zn2 -0.00205 -0.00183 -0.00230
Sb1 0.00339 -0.01295 0.00671
Sb2 -0.00086 -0.00034 -0.00490
Sb3 0.06737 0.06365 0.14416
Sb4 0.04068 0.07792 0.04580
Sb5 0.00043 0.00133 -0.00516
Sb6 -0.00533 0.02409 0.00033
Sb7 0.00303 -0.00065 -0.00158
Sb8 0.00821 0.00270 0.00239
Sb9 -0.01066 0.00519 0.00482
Sb10 -0.01555 -0.00819 0.00433
Sb11 0.00273 0.00029 -0.00021
Sb12 0.00124 0.00063 0.00360
Sb13 -0.00166 -0.00228 -0.00483
Sb14 0.00022 -0.00393 0.00202
Sb15 0.00144 -0.00075 -0.00807
Sb16 -0.00228 0.00104 -0.00654
Sb17 -0.00358 -0.00175 0.00538
Sb18 0.00146 0.00231 -0.00345
Sb19 0.00178 -0.00614 -0.00482
Sb20 0.00236 -0.00110 -0.00579
Sb21 -0.00048 -0.00635 -0.00291
Sb22 -0.00258 -0.00004 -0.00493
Sb23 -0.00181 -0.00224 -0.00159
Sb24 -0.00842 -0.00089 -0.00826

O12 moved by -0.00380 -0.00517 -0.01356
O1 -0.00486 0.00638 0.01683
O2 0.00524 0.01349 -0.00529
O3 0.00027 0.00330 0.00213
O4 0.00176 -0.00242 -0.00036
O5 -0.00213 -0.00072 0.00125
O6 -0.00083 0.00018 -0.00108
O7 0.00166 -0.03236 0.00826
O8 -0.00032 0.00956 -0.01014
O9 -0.00286 -0.00257 -0.00185
O10 -0.00463 0.00155 -0.00280
O11 -0.04275 -0.00882 -0.02208
O12 0.15970 0.16712 0.18156
O13 -0.02476 -0.00100 0.00686
O14 -0.00583 -0.00657 -0.00224
O15 -0.00232 -0.00009 0.00194
O16 -0.00047 -0.00086 0.00097
O17 0.00220 -0.00076 -0.00116
O18 -0.00402 0.00280 -0.00155
O19 -0.00312 -0.00128 0.00059
O20 -0.00275 0.00084 -0.00204
O21 -0.00103 -0.00124 -0.00206
O22 0.00166 -0.00183 0.00205
O23 0.00000 -0.00102 0.00114
O24 0.00079 -0.00017 -0.00104
O25 0.00240 0.00155 0.00156
O26 -0.00183 0.00175 -0.00110
O27 0.00045 -0.00590 -0.00239
O28 -0.00489 0.00299 -0.00240
O29 -0.00144 -0.00436 -0.00155
O30 0.00299 0.00069 -0.00320
O31 0.00245 -0.00019 -0.00279
O32 -0.00028 -0.00287 -0.00158
O33 0.00012 0.00029 -0.00032
O34 0.00220 -0.00318 0.00159
O35 0.00197 0.00622 -0.00550
O36 0.00060 -0.00235 0.00203
O37 -0.00104 -0.00142 -0.00223
O38 0.00036 -0.00114 -0.00252
Zn1 -0.00012 -0.00117 0.00125
Zn2 0.00042 -0.00291 0.00504
Sb1 -0.00560 0.01524 -0.00179
Sb2 0.00244 -0.00352 -0.00024
Sb3 -0.05684 -0.05755 -0.13245
Sb4 -0.03926 -0.07852 -0.04015
Sb5 0.00163 -0.00045 -0.00275
Sb6 0.00953 -0.02305 -0.00367
Sb7 -0.00843 0.00084 -0.00535
Sb8 -0.00498 -0.00468 -0.00075
Sb9 0.00624 -0.00091 -0.00089
Sb10 0.01379 0.00409 0.00322
Sb11 -0.00413 0.00349 0.00111
Sb12 -0.00082 0.00301 -0.00077
Sb13 -0.00072 -0.00346 0.00401
Sb14 0.00285 0.00154 -0.00161
Sb15 0.00180 0.00215 0.00270
Sb16 -0.00069 0.00157 0.00657
Sb17 -0.00291 0.00184 -0.00094
Sb18 0.00065 0.00231 -0.00315
Sb19 -0.00104 0.00059 0.00326
Sb20 0.00034 0.00074 0.00136
Sb21 0.00177 0.00499 0.00090
Sb22 -0.00285 0.00001 0.00346
Sb23 0.00067 0.00068 0.00417
Sb24 0.01157 -0.00247 0.00796

O13 moved by 0.01500 0.00000 0.00002
O1 0.00858 -0.00006 -0.00140
O2 0.00297 0.00440 -0.00564
O3 0.00018 0.00028 0.00427
O4 -0.00033 0.00102 -0.00249
O5 0.00445 -0.00189 -0.00337
O6 0.00185 0.00016 0.00113
O7 0.00652 -0.03034 0.01159
O8 -0.00111 -0.00058 0.00150
O9 0.02661 0.00704 0.01637
O10 0.00312 0.00022 0.00187
O11 0.00676 0.00000 0.00414
O12 0.02962 0.01138 0.01182
O13 -0.32597 -0.01670 0.06460
O14 -0.00591 0.00909 0.01648
O15 0.00001 -0.00152 0.00393
O16 -0.00428 0.00283 -0.00156
O17 0.00172 0.00250 0.00095
O18 0.03248 -0.00832 0.01030
O19 0.00196 -0.00288 -0.00575
O20 -0.00266 0.00075 0.00064
O21 -0.00078 -0.00063 0.00077
O22 -0.00350 -0.00112 -0.00036
O23 -0.00009 -0.00472 0.00400
O24 0.00031 0.00017 0.00033
O25 0.00420 0.00442 0.00155
O26 -0.00160 0.00129 0.00175
O27 -0.00385 -0.00239 -0.00194
O28 -0.00173 0.00192 0.00007
O29 0.00459 -0.00013 0.00307
O30 0.00395 -0.00014 0.00062
O31 0.00376 -0.00021 0.00133
O32 -0.00047 -0.00152 0.00284
O33 -0.00016 0.00266 0.00316
O34 0.00005 0.00074 -0.00264
O35 0.00168 0.00547 -0.00295
O36 -0.00046 -0.00179 0.00236
O37 -0.00018 0.00005 -0.00061
O38 0.00380 -0.00243 -0.00002
Zn1 0.00346 -0.00338 0.00269
Zn2 -0.00219 -0.00189 -0.00353
Sb1 -0.00208 0.01515 0.00165
Sb2 -0.00047 -0.00202 -0.00084
Sb3 0.18338 -0.03796 -0.09866
Sb4 -0.00689 -0.01042 0.00388
Sb5 0.00200 0.00025 -0.00641
Sb6 -0.01112 0.00605 -0.00865
Sb7 -0.00686 -0.00254 -0.00045
Sb8 0.00246 -0.00090 -0.00538
Sb9 -0.00988 0.01679 -0.00137
Sb10 0.06456 0.05475 -0.02028
Sb11 -0.01515 0.00851 -0.00675
Sb12 0.00454 0.00157 0.00320
Sb13 -0.00154 -0.00354 -0.00127
Sb14 -0.00701 -0.00761 0.00132
Sb15 0.00200 0.00070 -0.00396
Sb16 -0.00064 0.00180 0.00324
Sb17 0.00305 -0.00474 0.00752
Sb18 0.00355 0.00304 -0.00351
Sb19 -0.00193 -0.00267 -0.00035
Sb20 -0.00096 -0.00023 -0.00250
Sb21 0.00756 -0.00613 -0.00324
Sb22 -0.00437 -0.00011 0.00024
Sb23 -0.00003 -0.00111 -0.00001
Sb24 -0.00153 -0.00241 0.00075

O13 moved by -0.01500 0.00000 -0.00002
O1 -0.00641 0.00018 0.00398
O2 -0.00066 -0.00408 0.00001
O3 0.00419 0.00394 -0.00051
O4 0.00441 -0.00377 -0.00274
O5 -0.00960 0.00098 0.00252
O6 -0.00083 -0.00040 0.00035
O7 -0.00686 0.03179 -0.01473
O8 -0.00200 0.00055 -0.00104
O9 -0.02773 -0.00623 -0.02046
O10 -0.00451 -0.00011 -0.00039
O11 -0.00637 -0.00110 -0.00334
O12 -0.03082 -0.01007 -0.01404
O13 0.33158 0.00706 -0.07818
O14 0.00800 -0.01139 -0.01560
O15 -0.00266 0.00076 -0.00225
O16 0.00256 -0.00320 -0.00046
O17 0.00320 0.00019 0.00182
O18 -0.03364 0.00599 -0.01331
O19 -0.00222 0.00138 0.00464
O20 -0.00228 0.00154 0.00153
O21 0.00073 0.00065 0.00104
O22 0.00634 -0.00082 0.00153
O23 -0.00040 -0.00011 0.00074
O24 -0.00080 -0.00008 0.00113
O25 -0.00037 0.00068 0.00112
O26 -0.00182 0.00110 0.00008
O27 0.00354 0.00474 0.00268
O28 -0.00167 0.00157 -0.00038
O29 -0.00788 -0.00354 -0.00412
O30 0.00018 -0.00012 0.00159
O31 0.00146 0.00046 0.00201
O32 -0.00085 -0.00271 -0.00076
O33 -0.00025 -0.00118 -0.00250
O34 0.00344 -0.00357 0.00380
O35 0.00284 0.00504 -0.00575
O36 -0.00111 0.00137 -0.00288
O37 -0.00027 0.00041 0.00031
O38 -0.00453 0.00056 0.00252
Zn1 -0.00556 0.00267 0.00177
Zn2 0.00059 -0.00286 0.00632
Sb1 -0.00018 -0.01278 0.00327
Sb2 0.00211 -0.00188 -0.00424
Sb3 -0.19606 0.04252 0.10897
Sb4 0.00978 0.01321 0.00125
Sb5 0.00010 0.00063 -0.00150
Sb6 0.01578 -0.00516 0.00599
Sb7 0.00144 0.00277 -0.00661
Sb8 0.00067 -0.00111 0.00703
Sb9 0.00565 -0.01244 0.00522
Sb10 -0.05975 -0.05282 0.02851
Sb11 0.01389 -0.00486 0.00754
Sb12 -0.00408 0.00201 -0.00042
Sb13 -0.00088 -0.00220 0.00046
Sb14 0.01014 0.00533 -0.00092
Sb15 0.00123 0.00071 -0.00140
Sb16 -0.00236 0.00080 -0.00311
Sb17 -0.00951 0.00477 -0.00307
Sb18 -0.00146 0.00160 -0.00308
Sb19 0.00266 -0.00282 -0.00118
Sb20 0.00361 -0.00017 -0.00191
Sb21 -0.00631 0.00489 0.00125
Sb22 -0.00104 0.00006 -0.00167
Sb23 -0.00108 -0.00044 0.00261
Sb24 0.00470 -0.00086 -0.00105

O13 moved by 0.00132 0.01494 -0.00001
O1 0.00108 -0.00045 0.00015
O2 0.00386 0.00108 -0.00477
O3 -0.00178 0.00706 -0.00447
O4 0.00145 0.00172 -0.00411
O5 -0.00145 0.00045 -0.00123
O6 0.00078 0.00011 0.00072
O7 -0.01012 0.00221 0.00389
O8 -0.00136 -0.00036 0.00001
O9 0.01617 0.00795 0.01085
O10 0.00074 -0.00106 -0.00063
O11 0.00208 -0.00160 0.00180
O12 0.01480 -0.00071 -0.00050
O13 -0.04592 -0.12611 -0.03814
O14 0.00409 0.01018 0.01554
O15 -0.00211 -0.00105 0.00054
O16 -0.00316 0.00807 0.00066
O17 0.00208 0.00272 0.00093
O18 -0.00457 -0.01385 0.00133
O19 -0.00314 -0.00092 0.00257
O20 -0.00230 0.00113 0.00082
O21 -0.00022 -0.00017 0.00121
O22 0.00112 0.00004 -0.00030
O23 -0.00005 -0.00264 0.00228
O24 0.00016 0.00015 0.00042
O25 0.00304 0.00415 0.00172
O26 -0.00180 0.00112 0.00160
O27 -0.00178 0.00009 0.00002
O28 -0.00127 0.00110 0.00034
O29 0.00217 -0.00077 0.00212
O30 0.00297 -0.00039 0.00177
O31 0.00279 0.00009 0.00174
O32 -0.00052 -0.00182 0.00236
O33 -0.00003 0.00065 0.00031
O34 -0.00026 0.00227 -0.00054
O35 0.00240 0.00368 -0.00455
O36 -0.00057 0.00002 -0.00096
O37 -0.00074 0.00043 0.00130
O38 0.00078 -0.00201 0.00260
Zn1 -0.00242 -0.00819 0.00432
Zn2 -0.00118 0.00032 -0.00155
Sb1 -0.00278 -0.00163 0.00349
Sb2 0.00063 -0.00210 -0.00100
Sb3 -0.04340 0.03869 0.02216
Sb4 -0.00217 -0.00209 0.00115
Sb5 0.00184 0.00137 -0.00097
Sb6 -0.00211 0.00484 -0.00277
Sb7 -0.00375 -0.00142 -0.00095
Sb8 0.00097 0.00024 -0.00031
Sb9 0.00662 0.00327 0.00389
Sb10 0.07130 0.08491 -0.00906
Sb11 -0.00575 0.00755 -0.00273
Sb12 0.00244 -0.00365 -0.00594
Sb13 -0.00151 -0.00336 -0.00048
Sb14 -0.00249 -0.00725 -0.00056
Sb15 0.00194 0.00097 -0.00372
Sb16 -0.00179 0.00172 0.00067
Sb17 -0.00011 -0.00718 0.00539
Sb18 0.00092 0.00215 -0.00244
Sb19 -0.00069 -0.00384 -0.00165
Sb20 0.00133 -0.00086 -0.00172
Sb21 0.00479 -0.00669 -0.00145
Sb22 -0.00309 -0.00016 -0.00191
Sb23 -0.00128 -0.00085 0.00008
Sb24 0.00236 0.00073 -0.00136

O13 moved by -0.00132 -0.01494 0.00001
O1 0.00111 0.00060 0.00239
O2 -0.00163 -0.00077 -0.00088
O3 0.00626 -0.00295 0.00838
O4 0.00262 -0.00451 -0.00113
O5 -0.00365 -0.00136 0.00035
O6 0.00025 -0.00035 0.00076
O7 0.00966 -0.00122 -0.00688
O8 -0.00179 0.00031 0.00047
O9 -0.01713 -0.00703 -0.01477
O10 -0.00209 0.00116 0.00211
O11 -0.00159 0.00052 -0.00092
O12 -0.01515 0.00234 -0.00149
O13 0.03586 0.12542 0.03310
O14 -0.00169 -0.01220 -0.01430
O15 -0.00050 0.00031 0.00111
O16 0.00148 -0.00862 -0.00272
O17 0.00282 -0.00001 0.00183
O18 0.00247 0.01134 -0.00458
O19 0.00291 -0.00053 -0.00364
O20 -0.00265 0.00116 0.00135
O21 0.00016 0.00018 0.00059
O22 0.00169 -0.00200 0.00148
O23 -0.00044 -0.00217 0.00246
O24 -0.00065 -0.00006 0.00103
O25 0.00080 0.00095 0.00095
O26 -0.00163 0.00127 0.00024
O27 0.00144 0.00224 0.00069
O28 -0.00211 0.00239 -0.00065
O29 -0.00541 -0.00293 -0.00316
O30 0.00119 0.00013 0.00039
O31 0.00244 0.00017 0.00160
O32 -0.00080 -0.00241 -0.00027
O33 -0.00038 0.00083 0.00035
O34 0.00379 -0.00514 0.00168
O35 0.00212 0.00687 -0.00415
O36 -0.00099 -0.00047 0.00049
O37 0.00030 0.00003 -0.00162
O38 -0.00147 0.00012 -0.00016
Zn1 0.00039 0.00762 0.00009
Zn2 -0.00043 -0.00504 0.00432
Sb1 0.00050 0.00406 0.00144
Sb2 0.00099 -0.00180 -0.00407
Sb3 0.04696 -0.04023 -0.02092
Sb4 0.00505 0.00471 0.00403
Sb5 0.00025 -0.00052 -0.00695
Sb6 0.00663 -0.00384 -0.00001
Sb7 -0.00167 0.00162 -0.00609
Sb8 0.00218 -0.00224 0.00191
Sb9 -0.01100 0.00095 0.00001
Sb10 -0.06725 -0.08572 0.01696
Sb11 0.00434 -0.00373 0.00361
Sb12 -0.00206 0.00733 0.00888
Sb13 -0.00089 -0.00239 -0.00033
Sb14 0.00556 0.00491 0.00097
Sb15 0.00131 0.00045 -0.00165
Sb16 -0.00118 0.00088 -0.00050
Sb17 -0.00634 0.00730 -0.00095
Sb18 0.00121 0.00249 -0.00418
Sb19 0.00142 -0.00165 0.00014
Sb20 0.00131 0.00046 -0.00270
Sb21 -0.00347 0.00539 -0.00053
Sb22 -0.00234 0.00011 0.00049
Sb23 0.00016 -0.00070 0.00252
Sb24 0.00079 -0.00398 0.00105

O13 moved by 0.00380 0.00517 0.01356
O1 0.00265 -0.00044 -0.00031
O2 0.00233 0.00012 -0.00504
O3 0.00224 -0.00044 0.00217
O4 0.00205 0.00040 -0.00636
O5 -0.00099 -0.00059 -0.00148
O6 0.00052 -0.00037 0.00089
O7 0.00348 -0.00161 -0.00645
O8 0.00229 0.00017 0.00029
O9 0.00242 0.00349 -0.00046
O10 0.00031 -0.00067 0.00049
O11 0.00163 -0.00007 0.00130
O12 0.01766 -0.00107 -0.00745
O13 -0.02591 -0.08442 -0.08264
O14 0.00797 0.02242 0.01657
O15 -0.00117 -0.00103 0.00075
O16 -0.00202 0.00439 -0.00163
O17 0.00183 0.00251 0.00215
O18 0.00784 -0.00524 -0.00182
O19 -0.00366 0.00044 0.00306
O20 -0.00155 0.00098 0.00205
O21 0.00012 0.00037 0.00218
O22 0.00126 -0.00084 -0.00041
O23 0.00051 -0.00748 0.00587
O24 -0.00086 0.00017 0.00141
O25 0.00236 0.00310 0.00132
O26 -0.00179 0.00088 0.00231
O27 -0.00209 0.00146 0.00043
O28 -0.00154 0.00154 0.00114
O29 -0.00086 -0.00022 0.00029
O30 0.00263 -0.00060 0.00302
O31 0.00292 0.00016 0.00294
O32 -0.00043 -0.00084 0.00338
O33 0.00018 0.00323 0.00436
O34 -0.00003 0.00187 0.00000
O35 0.00220 0.00460 -0.00308
O36 -0.00040 -0.00030 -0.00107
O37 -0.00074 0.00111 0.00200
O38 0.00009 -0.00097 0.00425
Zn1 -0.00073 -0.00295 0.00527
Zn2 -0.00186 -0.00125 -0.00337
Sb1 -0.00159 0.00119 0.00379
Sb2 0.00132 -0.00147 -0.00285
Sb3 -0.06149 0.02880 0.05960
Sb4 -0.00099 -0.00262 0.00359
Sb5 0.00095 0.00088 -0.00528
Sb6 -0.00121 0.00259 -0.00128
Sb7 -0.00330 0.00038 -0.00232
Sb8 -0.00220 -0.00018 -0.00436
Sb9 -0.00114 0.00719 0.00476
Sb10 0.04793 0.04363 0.02073
Sb11 -0.00295 0.00006 -0.00214
Sb12 0.00238 -0.00511 -0.00417
Sb13 -0.00137 -0.00303 -0.00227
Sb14 -0.00014 -0.00341 0.00101
Sb15 0.00097 -0.00001 -0.00496
Sb16 -0.00197 0.00159 -0.00188
Sb17 -0.00214 -0.00320 0.00533
Sb18 0.00001 0.00422 -0.00274
Sb19 0.00051 -0.00371 -0.00235
Sb20 0.00123 -0.00014 -0.00260
Sb21 0.00546 -0.00745 -0.00038
Sb22 -0.00313 -0.00022 -0.00384
Sb23 -0.00067 -0.00189 -0.00157
Sb24 0.00266 -0.00012 -0.00207

O13 moved by -0.00380 -0.00517 -0.01356
O1 -0.00049 0.00057 0.00286
O2 -0.00004 0.00022 -0.00063
O3 0.00219 0.00460 0.00160
O4 0.00202 -0.00317 0.00109
O5 -0.00412 -0.00033 0.00062
O6 0.00051 0.00013 0.00060
O7 -0.00366 0.00257 0.00352
O8 -0.00551 -0.00023 0.00021
O9 -0.00353 -0.00269 -0.00360
O10 -0.00167 0.00079 0.00102
O11 -0.00115 -0.00101 -0.00042
O12 -0.01820 0.00249 0.00537
O13 0.01960 0.08411 0.07948
O14 -0.00545 -0.02386 -0.01510
O15 -0.00145 0.00030 0.00088
O16 0.00034 -0.00488 -0.00039
O17 0.00304 0.00021 0.00061
O18 -0.00976 0.00288 -0.00156
O19 0.00347 -0.00191 -0.00415
O20 -0.00340 0.00131 0.00012
O21 -0.00019 -0.00037 -0.00038
O22 0.00157 -0.00112 0.00162
O23 -0.00102 0.00279 -0.00121
O24 0.00035 -0.00007 0.00005
O25 0.00146 0.00201 0.00134
O26 -0.00164 0.00152 -0.00048
O27 0.00172 0.00086 0.00028
O28 -0.00184 0.00195 -0.00144
O29 -0.00241 -0.00348 -0.00136
O30 0.00153 0.00034 -0.00085
O31 0.00231 0.00010 0.00040
O32 -0.00089 -0.00339 -0.00129
O33 -0.00060 -0.00180 -0.00374
O34 0.00357 -0.00476 0.00118
O35 0.00232 0.00592 -0.00562
O36 -0.00117 -0.00015 0.00062
O37 0.00031 -0.00066 -0.00233
O38 -0.00078 -0.00092 -0.00181
Zn1 -0.00133 0.00226 -0.00084
Zn2 0.00022 -0.00347 0.00611
Sb1 -0.00066 0.00128 0.00112
Sb2 0.00030 -0.00243 -0.00224
Sb3 0.06434 -0.02965 -0.05902
Sb4 0.00387 0.00530 0.00155
Sb5 0.00112 0.00000 -0.00260
Sb6 0.00578 -0.00162 -0.00153
Sb7 -0.00212 -0.00018 -0.00469
Sb8 0.00543 -0.00182 0.00604
Sb9 -0.00315 -0.00297 -0.00086
Sb10 -0.04725 -0.04605 -0.01376
Sb11 0.00154 0.00373 0.00304
Sb12 -0.00203 0.00884 0.00707
Sb13 -0.00103 -0.00273 0.00146
Sb14 0.00324 0.00109 -0.00060
Sb15 0.00230 0.00143 -0.00040
Sb16 -0.00100 0.00101 0.00205
Sb17 -0.00435 0.00334 -0.00092
Sb18 0.00213 0.00037 -0.00391
Sb19 0.00024 -0.00178 0.00085
Sb20 0.00141 -0.00026 -0.00183
Sb21 -0.00407 0.00611 -0.00157
Sb22 -0.00230 0.00018 0.00244
Sb23 -0.00047 0.00034 0.00419
Sb24 0.00048 -0.00315 0.00176

O14 moved by 0.01500 0.00000 0.00002
O1 0.00303 -0.00068 0.00110
O2 0.00198 0.00106 -0.00290
O3 0.00080 0.00147 0.00208
O4 0.00022 -0.00445 0.00301
O5 0.00092 0.00058 -0.00190
O6 0.00070 0.00003 0.00066
O7 0.00103 -0.00097 0.00028
O8 -0.00110 -0.00025 -0.00007
O9 0.02556 0.00769 -0.01055
O10 0.00001 -0.00015 0.00017
O11 0.00153 -0.00106 0.00068
O12 0.00322 0.00321 0.00476
O13 -0.00887 0.00420 0.00581
O14 -0.10728 0.05109 0.04262
O15 -0.00116 -0.00104 0.00182
O16 -0.00162 -0.00030 0.00000
O17 0.00309 -0.00041 0.00021
O18 0.00461 -0.01275 -0.00624
O19 -0.00046 -0.00115 -0.00086
O20 -0.00224 0.00115 0.00103
O21 0.00062 0.00063 -0.00141
O22 0.00090 -0.00070 0.00117
O23 -0.00028 -0.00246 0.00246
O24 0.00027 -0.00043 -0.00005
O25 0.00466 0.00130 0.00263
O26 -0.00192 0.00143 0.00085
O27 0.01900 -0.01842 -0.01200
O28 -0.00150 0.00174 -0.00049
O29 0.00277 0.00085 0.00241
O30 0.00560 -0.00066 0.00247
O31 0.00417 0.00009 0.00214
O32 -0.00206 -0.00085 0.00297
O33 -0.00041 0.00094 0.00077
O34 0.00157 -0.00146 0.00103
O35 0.00198 0.00576 -0.00328
O36 -0.00030 -0.00033 0.00070
O37 -0.00037 0.00100 0.00054
O38 0.01087 -0.00364 0.00765
Zn1 -0.00054 0.00107 0.00209
Zn2 0.01145 -0.01540 0.01329
Sb1 -0.00451 0.00310 -0.00020
Sb2 0.00037 -0.00201 -0.00158
Sb3 -0.00432 -0.00632 -0.00932
Sb4 -0.00083 -0.00010 0.00287
Sb5 0.00173 0.00156 -0.00443
Sb6 -0.00073 0.00199 -0.00155
Sb7 -0.00452 0.00117 -0.00351
Sb8 0.00188 -0.00102 0.00013
Sb9 -0.00124 0.00724 0.00059
Sb10 0.03816 -0.00790 -0.03413
Sb11 -0.01005 0.00488 -0.00254
Sb12 0.00095 0.00176 0.00068
Sb13 -0.00115 -0.00267 0.00071
Sb14 -0.00376 -0.00981 -0.00134
Sb15 0.00324 0.00110 -0.00231
Sb16 -0.00354 0.00022 0.00080
Sb17 -0.00131 -0.00071 0.00002
Sb18 0.00136 0.00250 -0.00386
Sb19 -0.00612 -0.00111 0.00300
Sb20 0.00065 -0.00011 -0.00233
Sb21 0.01826 -0.00899 -0.00548
Sb22 -0.00544 0.00095 -0.00504
Sb23 -0.00068 -0.00211 0.00071
Sb24 0.00116 -0.00134 0.00045

O14 moved by -0.01500 0.00000 -0.00002
O1 -0.00086 0.00081 0.00147
O2 0.00033 -0.00077 -0.00276
O3 0.00362 0.00269 0.00174
O4 0.00385 0.00165 -0.00816
O5 -0.00601 -0.00147 0.00102
O6 0.00032 -0.00027 0.00081
O7 -0.00131 0.00212 -0.00335
O8 -0.00206 0.00020 0.00053
O9 -0.02584 -0.00658 0.00624
O10 -0.00139 0.00026 0.00131
O11 -0.00108 -0.00003 0.00017
O12 -0.00360 -0.00184 -0.00693
O13 0.00503 -0.00287 -0.01025
O14 0.10925 -0.05248 -0.04063
O15 -0.00148 0.00030 -0.00016
O16 -0.00008 -0.00015 -0.00200
O17 0.00190 0.00308 0.00255
O18 -0.00661 0.01019 0.00267
O19 0.00021 -0.00031 -0.00019
O20 -0.00269 0.00114 0.00115
O21 -0.00068 -0.00060 0.00325
O22 0.00196 -0.00124 0.00002
O23 -0.00021 -0.00232 0.00224
O24 -0.00075 0.00052 0.00150
O25 -0.00082 0.00384 0.00005
O26 -0.00147 0.00096 0.00093
O27 -0.01983 0.02128 0.01291
O28 -0.00189 0.00174 0.00018
O29 -0.00599 -0.00451 -0.00340
O30 -0.00142 0.00039 -0.00025
O31 0.00106 0.00017 0.00121
O32 0.00072 -0.00341 -0.00094
O33 -0.00001 0.00051 -0.00015
O34 0.00194 -0.00138 0.00014
O35 0.00253 0.00480 -0.00543
O36 -0.00126 -0.00011 -0.00120
O37 -0.00008 -0.00053 -0.00084
O38 -0.01151 0.00171 -0.00505
Zn1 -0.00154 -0.00171 0.00235
Zn2 -0.01325 0.01035 -0.01006
Sb1 0.00222 -0.00077 0.00515
Sb2 0.00126 -0.00188 -0.00351
Sb3 0.00727 0.00599 0.01127
Sb4 0.00373 0.00283 0.00227
Sb5 0.00036 -0.00069 -0.00351
Sb6 0.00535 -0.00102 -0.00117
Sb7 -0.00092 -0.00095 -0.00356
Sb8 0.00128 -0.00098 0.00155
Sb9 -0.00302 -0.00301 0.00330
Sb10 -0.03984 0.00340 0.04051
Sb11 0.00863 -0.00105 0.00334
Sb12 -0.00053 0.00188 0.00215
Sb13 -0.00127 -0.00305 -0.00148
Sb14 0.00683 0.00735 0.00173
Sb15 -0.00002 0.00030 -0.00304
Sb16 0.00054 0.00239 -0.00068
Sb17 -0.00516 0.00083 0.00435
Sb18 0.00074 0.00212 -0.00274
Sb19 0.00678 -0.00442 -0.00456
Sb20 0.00200 -0.00029 -0.00208
Sb21 -0.01684 0.00722 0.00332
Sb22 0.00002 -0.00099 0.00357
Sb23 -0.00041 0.00057 0.00190
Sb24 0.00200 -0.00191 -0.00076

O14 moved by 0.00132 0.01494 -0.00001
O1 -0.00144 0.00122 -0.00080
O2 0.00022 0.00294 -0.00424
O3 0.00440 0.00612 0.00283
O4 0.00376 0.01284 -0.01916
O5 -0.00288 -0.00094 -0.00101
O6 0.00098 0.00010 0.00103
O7 0.00040 -0.00535 -0.00008
O8 -0.00145 -0.00021 0.00189
O9 0.00495 -0.00629 -0.00538
O10 -0.00019 -0.00007 0.00209
O11 0.00074 -0.00006 0.00148
O12 0.00363 0.00376 0.00353
O13 0.00757 0.01122 0.01697
O14 0.04439 -0.21667 -0.04534
O15 -0.00239 0.00093 -0.00057
O16 0.00033 0.00322 -0.00490
O17 -0.00597 0.00961 0.00412
O18 -0.01356 0.01457 0.00864
O19 -0.00019 -0.00011 0.00057
O20 -0.00269 0.00124 0.00019
O21 0.00039 -0.00198 0.00007
O22 -0.00007 -0.00152 -0.00165
O23 -0.00004 -0.00283 0.00263
O24 -0.00198 0.00112 0.00255
O25 -0.00005 0.00454 -0.00004
O26 -0.00438 0.00077 0.00741
O27 -0.02068 0.00352 0.00387
O28 -0.00140 0.00155 0.00111
O29 -0.00494 -0.00508 -0.00221
O30 0.00026 0.00005 0.00029
O31 0.00198 -0.00001 0.00067
O32 0.00008 -0.00601 -0.00051
O33 0.00003 0.00090 0.00134
O34 0.00127 0.00011 -0.00105
O35 0.00096 0.01692 -0.01214
O36 -0.00113 -0.00027 -0.00178
O37 0.00007 -0.00097 -0.00053
O38 -0.00780 -0.00131 -0.00352
Zn1 -0.00105 -0.00995 0.00315
Zn2 -0.00401 0.01400 -0.00031
Sb1 0.00172 0.00420 0.00693
Sb2 0.00115 -0.00176 -0.00405
Sb3 -0.01369 0.00342 -0.00431
Sb4 0.00119 -0.00195 0.00311
Sb5 0.00166 -0.00676 -0.00550
Sb6 0.00134 0.00186 -0.00380
Sb7 0.00110 -0.00431 0.00124
Sb8 0.00110 -0.00075 -0.00173
Sb9 -0.00190 -0.00796 0.00355
Sb10 0.00468 0.02545 -0.00115
Sb11 0.00351 0.00778 -0.00018
Sb12 0.00009 -0.00053 0.00154
Sb13 -0.00120 -0.00719 -0.00609
Sb14 0.00187 -0.00027 0.00087
Sb15 0.00035 0.00481 -0.00448
Sb16 -0.00227 0.00161 0.00188
Sb17 -0.00639 -0.00165 0.01218
Sb18 0.00156 0.00171 -0.00069
Sb19 0.00976 -0.00347 -0.00451
Sb20 0.00143 -0.00100 -0.00152
Sb21 -0.00501 0.13568 0.04482
Sb22 -0.00055 -0.00054 0.00307
Sb23 -0.00118 0.00118 -0.00042
Sb24 0.00154 -0.00120 -0.00195

O14 moved by -0.00132 -0.01494 0.00001
O1 0.00360 -0.00109 0.00334
O2 0.00206 -0.00259 -0.00144
O3 0.00007 -0.00193 0.00097
O4 0.00029 -0.01510 0.01369
O5 -0.00228 0.00001 0.00015
O6 0.00005 -0.00035 0.00046
O7 -0.00065 0.00646 -0.00297
O8 -0.00173 0.00016 -0.00139
O9 -0.00614 0.00695 0.00139
O10 -0.00120 0.00018 -0.00056
O11 -0.00028 -0.00101 -0.00061
O12 -0.00396 -0.00231 -0.00557
O13 -0.01155 -0.00998 -0.02186
O14 -0.03973 0.20357 0.04164
O15 -0.00022 -0.00165 0.00218
O16 -0.00201 -0.00361 0.00280
O17 0.01078 -0.00681 -0.00133
O18 0.01170 -0.01699 -0.01227
O19 -0.00004 -0.00132 -0.00162
O20 -0.00226 0.00105 0.00199
O21 -0.00044 0.00197 0.00172
O22 0.00290 -0.00044 0.00282
O23 -0.00046 -0.00196 0.00209
O24 0.00145 -0.00102 -0.00106
O25 0.00385 0.00059 0.00269
O26 0.00094 0.00161 -0.00553
O27 0.01990 -0.00111 -0.00309
O28 -0.00198 0.00194 -0.00139
O29 0.00161 0.00136 0.00113
O30 0.00388 -0.00030 0.00189
O31 0.00322 0.00027 0.00267
O32 -0.00138 0.00170 0.00256
O33 -0.00045 0.00056 -0.00070
O34 0.00224 -0.00294 0.00220
O35 0.00352 -0.00643 0.00350
O36 -0.00045 -0.00017 0.00128
O37 -0.00051 0.00141 0.00022
O38 0.00699 -0.00054 0.00592
Zn1 -0.00100 0.00915 0.00131
Zn2 0.00293 -0.01879 0.00412
Sb1 -0.00392 -0.00181 -0.00193
Sb2 0.00048 -0.00212 -0.00107
Sb3 0.01661 -0.00388 0.00609
Sb4 0.00170 0.00462 0.00206
Sb5 0.00039 0.00758 -0.00244
Sb6 0.00327 -0.00090 0.00102
Sb7 -0.00649 0.00448 -0.00824
Sb8 0.00207 -0.00125 0.00336
Sb9 -0.00242 0.01211 0.00039
Sb10 -0.00627 -0.02947 0.00896
Sb11 -0.00481 -0.00400 0.00106
Sb12 0.00031 0.00414 0.00131
Sb13 -0.00118 0.00142 0.00522
Sb14 0.00126 -0.00199 -0.00043
Sb15 0.00288 -0.00337 -0.00090
Sb16 -0.00070 0.00098 -0.00174
Sb17 -0.00014 0.00177 -0.00762
Sb18 0.00056 0.00291 -0.00592
Sb19 -0.00893 -0.00208 0.00291
Sb20 0.00123 0.00059 -0.00290
Sb21 0.00399 -0.12598 -0.04270
Sb22 -0.00483 0.00048 -0.00445
Sb23 0.00005 -0.00270 0.00300
Sb24 0.00161 -0.00207 0.00161

O14 moved by 0.00380 0.00517 0.01356
O1 -0.00090 0.00116 -0.00147
O2 0.00135 0.00216 -0.00506
O3 0.00349 0.00458 -0.00222
O4 0.00507 -0.00710 -0.02404
O5 -0.00215 -0.00139 -0.00092
O6 0.00046 -0.00091 0.00163
O7 0.00202 -0.00523 0.00079
O8 -0.00222 0.00017 0.00355
O9 -0.00307 -0.00539 -0.01064
O10 -0.00124 0.00072 0.00568
O11 0.00062 0.00076 0.00217
O12 0.00399 0.00424 0.00324
O13 0.01420 0.01706 0.01304
O14 0.02753 -0.10471 -0.20108
O15 -0.00084 0.00130 -0.00461
O16 0.00043 0.00049 -0.00134
O17 -0.00661 0.00903 0.00311
O18 -0.01146 0.01787 -0.00970
O19 -0.00012 0.00107 0.00216
O20 -0.00227 0.00066 0.00275
O21 -0.00355 -0.00188 0.00414
O22 0.00174 -0.00271 0.00081
O23 0.00003 -0.00373 0.00417
O24 -0.00359 0.00083 0.00329
O25 -0.00028 0.00383 -0.00059
O26 -0.00490 0.00233 0.00534
O27 -0.01298 -0.00010 -0.00372
O28 0.00048 0.00237 0.00328
O29 -0.00542 -0.00392 -0.00379
O30 0.00293 -0.00032 -0.00076
O31 0.00279 0.00004 0.00308
O32 0.00242 0.00476 0.01450
O33 0.00044 0.00436 0.00522
O34 0.00136 -0.00034 0.00168
O35 0.00444 0.00250 -0.00304
O36 -0.00081 -0.00094 0.00051
O37 0.00126 -0.00034 0.00222
O38 0.01162 -0.00436 0.00143
Zn1 -0.00089 -0.00498 0.00518
Zn2 0.00409 -0.01664 0.03301
Sb1 -0.00093 0.00583 0.00456
Sb2 0.00119 -0.00045 -0.00734
Sb3 -0.01858 0.00083 0.00023
Sb4 0.00047 -0.00231 0.00275
Sb5 -0.00094 0.00006 0.00143
Sb6 0.00378 0.00068 -0.00524
Sb7 0.00023 -0.00346 0.00277
Sb8 0.00076 -0.00130 -0.00584
Sb9 -0.00228 -0.01032 0.00629
Sb10 -0.02188 0.01572 0.10650
Sb11 0.00103 0.00481 0.01081
Sb12 -0.00050 -0.00051 -0.00228
Sb13 0.00067 -0.00640 -0.00606
Sb14 0.00366 0.00195 0.00254
Sb15 0.00470 -0.00016 -0.00839
Sb16 0.00155 0.00437 -0.00032
Sb17 -0.00634 0.00111 0.00601
Sb18 0.00025 0.00325 -0.00580
Sb19 0.00883 -0.00317 -0.00222
Sb20 0.00172 0.00040 -0.00443
Sb21 0.00437 0.07774 0.06295
Sb22 -0.00482 0.00107 -0.00339
Sb23 -0.00736 -0.00386 -0.00351
Sb24 0.00094 -0.00321 -0.00505

O14 moved by -0.00380 -0.00517 -0.01356
O1 0.00307 -0.00104 0.00404
O2 0.00095 -0.00185 -0.00060
O3 0.00095 -0.00041 0.00605
O4 -0.00094 0.00414 0.01873
O5 -0.00300 0.00047 0.00008
O6 0.00057 0.00068 -0.00015
O7 -0.00232 0.00639 -0.00384
O8 -0.00095 -0.00022 -0.00308
O9 0.00178 0.00620 0.00672
O10 -0.00012 -0.00062 -0.00422
O11 -0.00014 -0.00186 -0.00130
O12 -0.00433 -0.00281 -0.00526
O13 -0.01832 -0.01638 -0.01818
O14 -0.02909 0.10345 0.20688
O15 -0.00179 -0.00205 0.00627
O16 -0.00213 -0.00094 -0.00065
O17 0.01147 -0.00631 -0.00035
O18 0.00947 -0.02037 0.00642
O19 -0.00013 -0.00255 -0.00324
O20 -0.00267 0.00163 -0.00058
O21 0.00345 0.00187 -0.00232
O22 0.00109 0.00078 0.00038
O23 -0.00053 -0.00102 0.00053
O24 0.00311 -0.00074 -0.00186
O25 0.00412 0.00126 0.00327
O26 0.00148 0.00005 -0.00356
O27 0.01278 0.00226 0.00428
O28 -0.00386 0.00111 -0.00360
O29 0.00217 0.00025 0.00275
O30 0.00123 0.00007 0.00294
O31 0.00242 0.00021 0.00026
O32 -0.00369 -0.00888 -0.01212
O33 -0.00086 -0.00290 -0.00459
O34 0.00215 -0.00252 -0.00051
O35 0.00012 0.00818 -0.00574
O36 -0.00075 0.00050 -0.00099
O37 -0.00169 0.00078 -0.00254
O38 -0.01233 0.00244 0.00102
Zn1 -0.00117 0.00434 -0.00072
Zn2 -0.00483 0.01017 -0.02783
Sb1 -0.00132 -0.00352 0.00035
Sb2 0.00042 -0.00346 0.00229
Sb3 0.02170 -0.00127 0.00138
Sb4 0.00242 0.00502 0.00239
Sb5 0.00303 0.00074 -0.00938
Sb6 0.00077 0.00031 0.00248
Sb7 -0.00565 0.00368 -0.00981
Sb8 0.00243 -0.00071 0.00754
Sb9 -0.00203 0.01459 -0.00240
Sb10 0.02412 -0.02166 -0.10666
Sb11 -0.00237 -0.00107 -0.00995
Sb12 0.00092 0.00418 0.00514
Sb13 -0.00307 0.00067 0.00526
Sb14 -0.00056 -0.00424 -0.00213
Sb15 -0.00141 0.00154 0.00305
Sb16 -0.00454 -0.00176 0.00048
Sb17 -0.00011 -0.00104 -0.00164
Sb18 0.00187 0.00136 -0.00080
Sb19 -0.00813 -0.00232 0.00072
Sb20 0.00092 -0.00082 0.00002
Sb21 -0.00402 -0.07515 -0.06398
Sb22 -0.00057 -0.00112 0.00200
Sb23 0.00620 0.00231 0.00613
Sb24 0.00221 -0.00003 0.00476

O15 moved by 0.01500 0.00000 0.00002
O1 0.01743 -0.00045 -0.02643
O2 0.01271 -0.00255 -0.01404
O3 0.05181 0.01342 0.02570
O4 0.00268 0.00091 -0.00191
O5 -0.00232 -0.00057 -0.00119
O6 0.00047 -0.00016 0.00047
O7 0.00019 0.00049 -0.00194
O8 -0.00045 0.00039 -0.00078
O9 -0.00234 -0.00025 -0.00264
O10 -0.00134 0.00030 0.00026
O11 -0.00128 0.00158 -0.00147
O12 0.00081 0.00330 -0.00114
O13 -0.00058 -0.00023 -0.00210
O14 0.00129 -0.00221 0.00130
O15 -0.24193 -0.02703 0.02767
O16 -0.00019 -0.00008 0.00093
O17 0.01164 -0.00621 0.00654
O18 -0.00441 -0.00359 0.00046
O19 -0.00030 -0.00103 0.00029
O20 -0.00099 0.00081 0.00119
O21 0.00147 0.00037 0.00118
O22 0.00152 -0.00079 -0.00050
O23 0.00020 -0.00226 -0.00136
O24 0.00216 0.00000 0.00186
O25 0.00701 -0.00625 0.00199
O26 -0.00068 0.00099 0.00216
O27 0.00258 0.00030 -0.00006
O28 -0.00237 0.00192 -0.00043
O29 -0.00254 -0.00194 -0.00029
O30 0.00240 -0.00013 0.00241
O31 0.00359 -0.00014 0.00173
O32 -0.00079 -0.00325 0.00033
O33 -0.00025 0.00138 0.00003
O34 0.00151 -0.00133 0.00133
O35 0.00652 -0.00838 -0.01172
O36 -0.00004 -0.00038 -0.00166
O37 -0.00092 0.00212 -0.00032
O38 -0.00280 0.00024 0.00250
Zn1 -0.01130 -0.00559 -0.00478
Zn2 0.00179 0.00411 -0.00019
Sb1 -0.00238 0.00202 0.00425
Sb2 0.00133 -0.00198 -0.00264
Sb3 -0.00186 -0.00067 0.00078
Sb4 0.00006 -0.00126 0.00862
Sb5 0.13343 0.03383 -0.05854
Sb6 0.00236 -0.00110 0.00005
Sb7 -0.02487 0.01304 0.00429
Sb8 0.00075 -0.00246 0.00233
Sb9 0.04877 0.00328 0.04234
Sb10 -0.00056 -0.00064 0.00308
Sb11 0.00086 -0.00227 0.00030
Sb12 0.00013 0.00219 0.00078
Sb13 -0.00529 -0.00484 -0.00519
Sb14 0.00502 0.00184 0.00250
Sb15 0.00028 0.00117 -0.00188
Sb16 -0.00643 0.00202 -0.00120
Sb17 -0.00274 -0.00049 0.00125
Sb18 0.00044 0.00323 0.00041
Sb19 -0.00196 0.00171 -0.00392
Sb20 0.00094 0.00006 -0.00164
Sb21 -0.00193 -0.00056 -0.00005
Sb22 -0.00244 -0.00203 -0.00313
Sb23 0.00123 -0.00233 0.00198
Sb24 0.00286 -0.00158 -0.00011

O15 moved by -0.01500 0.00000 -0.00002
O1 -0.01498 0.00061 0.02844
O2 -0.01037 0.00285 0.00809
O3 -0.04929 -0.00951 -0.02265
O4 0.00141 -0.00373 -0.00336
O5 -0.00286 -0.00033 0.00035
O6 0.00055 -0.00007 0.00102
O7 -0.00045 0.00065 -0.00111
O8 -0.00272 -0.00044 0.00128
O9 0.00126 0.00114 -0.00136
O10 -0.00003 -0.00020 0.00123
O11 0.00171 -0.00264 0.00232
O12 -0.00112 -0.00182 -0.00089
O13 -0.00325 0.00162 -0.00237
O14 0.00097 0.00000 -0.00049
O15 0.24964 0.02909 -0.03175
O16 -0.00143 -0.00035 -0.00298
O17 -0.00666 0.00873 -0.00367
O18 0.00239 0.00087 -0.00373
O19 0.00007 -0.00045 -0.00124
O20 -0.00395 0.00148 0.00102
O21 -0.00152 -0.00032 0.00064
O22 0.00134 -0.00116 0.00171
O23 -0.00069 -0.00253 0.00607
O24 -0.00268 0.00009 -0.00037
O25 -0.00310 0.01118 0.00066
O26 -0.00274 0.00138 -0.00030
O27 -0.00287 0.00203 0.00078
O28 -0.00101 0.00155 0.00014
O29 -0.00075 -0.00174 -0.00078
O30 0.00174 -0.00011 -0.00022
O31 0.00162 0.00040 0.00163
O32 -0.00052 -0.00099 0.00174
O33 -0.00016 0.00008 0.00060
O34 0.00200 -0.00151 -0.00015
O35 -0.00207 0.01901 0.00312
O36 -0.00153 -0.00006 0.00118
O37 0.00048 -0.00164 0.00002
O38 0.00204 -0.00215 -0.00007
Zn1 0.00921 0.00500 0.00931
Zn2 -0.00343 -0.00884 0.00302
Sb1 0.00014 0.00035 0.00069
Sb2 0.00030 -0.00191 -0.00247
Sb3 0.00480 0.00019 0.00100
Sb4 0.00291 0.00390 -0.00347
Sb5 -0.14082 -0.03547 0.05796
Sb6 0.00224 0.00208 -0.00282
Sb7 0.01935 -0.01260 -0.01108
Sb8 0.00241 0.00046 -0.00068
Sb9 -0.05255 0.00115 -0.03898
Sb10 -0.00113 -0.00328 0.00448
Sb11 -0.00215 0.00604 0.00062
Sb12 0.00025 0.00143 0.00202
Sb13 0.00290 -0.00088 0.00428
Sb14 -0.00184 -0.00423 -0.00208
Sb15 0.00294 0.00024 -0.00349
Sb16 0.00345 0.00053 0.00130
Sb17 -0.00377 0.00058 0.00316
Sb18 0.00166 0.00140 -0.00705
Sb19 0.00272 -0.00714 0.00239
Sb20 0.00172 -0.00047 -0.00281
Sb21 0.00319 -0.00065 -0.00192
Sb22 -0.00296 0.00195 0.00169
Sb23 -0.00236 0.00078 0.00063
Sb24 0.00032 -0.00165 -0.00025

O15 moved by 0.00132 0.01494 -0.00001
O1 0.00560 -0.00242 -0.00550
O2 0.00275 -0.00040 -0.00370
O3 0.00526 -0.00614 0.00529
O4 0.00217 -0.00096 -0.00249
O5 -0.00479 0.00035 0.00065
O6 0.00045 -0.00044 0.00043
O7 -0.00038 0.00145 -0.00189
O8 -0.00118 0.00024 -0.00070
O9 -0.00039 0.00524 -0.00207
O10 -0.00085 0.00019 0.00030
O11 -0.00010 -0.00036 0.00001
O12 -0.00024 0.00106 -0.00134
O13 -0.00298 0.00002 -0.00241
O14 0.00046 0.00017 0.00204
O15 -0.05119 -0.05998 0.02795
O16 -0.00051 0.00013 -0.00053
O17 0.00410 -0.00011 0.00250
O18 -0.00865 0.01117 -0.02200
O19 0.00016 -0.00101 0.00039
O20 -0.00232 0.00081 0.00180
O21 0.00016 0.00054 0.00103
O22 0.00136 -0.00092 0.00065
O23 -0.00018 -0.00277 -0.00005
O24 0.00217 -0.00008 0.00050
O25 -0.00390 0.00574 0.00150
O26 -0.00185 0.00216 0.00104
O27 -0.00066 0.00171 0.00073
O28 -0.00169 0.00213 -0.00028
O29 -0.00151 0.00158 -0.00029
O30 0.00319 -0.00044 0.00134
O31 0.00415 0.00015 0.00273
O32 -0.00100 -0.00168 0.00138
O33 -0.00032 0.00147 0.00006
O34 0.00165 -0.00136 0.00122
O35 -0.00834 -0.00553 0.00335
O36 -0.00072 -0.00058 0.00005
O37 -0.00051 0.00241 0.00033
O38 0.00099 0.00481 0.00326
Zn1 -0.00238 -0.00121 0.00139
Zn2 0.00269 -0.00544 -0.00056
Sb1 0.00006 0.00052 0.00201
Sb2 0.00053 -0.00161 -0.00138
Sb3 0.00172 -0.00054 0.00118
Sb4 0.00125 0.00077 0.00376
Sb5 0.05523 0.04516 -0.03262
Sb6 0.00195 0.00011 -0.00019
Sb7 -0.00289 0.00772 -0.00380
Sb8 0.00152 -0.00178 0.00187
Sb9 0.00757 0.02621 0.01966
Sb10 0.00210 -0.00448 0.00277
Sb11 -0.00472 -0.00573 0.00247
Sb12 -0.00008 0.00160 0.00088
Sb13 -0.00362 -0.00435 -0.00163
Sb14 0.00250 -0.00576 -0.00009
Sb15 0.00165 -0.00022 -0.00261
Sb16 -0.00217 0.00132 -0.00040
Sb17 -0.00318 -0.00027 0.00205
Sb18 0.00101 0.00386 -0.00362
Sb19 0.00112 -0.00490 0.00035
Sb20 0.00097 0.00043 -0.00310
Sb21 0.00086 -0.00238 -0.00175
Sb22 -0.00604 -0.00180 -0.00519
Sb23 0.00016 -0.00373 0.00149
Sb24 0.00182 -0.00182 -0.00021

O15 moved by -0.00132 -0.01494 0.00001
O1 -0.00348 0.00252 0.00807
O2 -0.00042 0.00073 -0.00194
O3 -0.00061 0.01046 -0.00141
O4 0.00190 -0.00179 -0.00274
O5 -0.00028 -0.00126 -0.00155
O6 0.00057 0.00021 0.00106
O7 0.00012 -0.00033 -0.00115
O8 -0.00198 -0.00029 0.00118
O9 -0.00067 -0.00441 -0.00193
O10 -0.00051 -0.00008 0.00119
O11 0.00057 -0.00074 0.00086
O12 -0.00008 0.00037 -0.00069
O13 -0.00093 0.00133 -0.00205
O14 0.00177 -0.00234 -0.00116
O15 0.04808 0.05811 -0.02725
O16 -0.00117 -0.00053 -0.00145
O17 0.00079 0.00285 0.00025
O18 0.00645 -0.01331 0.01827
O19 -0.00040 -0.00046 -0.00141
O20 -0.00262 0.00148 0.00037
O21 -0.00021 -0.00052 0.00077
O22 0.00149 -0.00101 0.00054
O23 -0.00031 -0.00201 0.00475
O24 -0.00267 0.00017 0.00095
O25 0.00784 -0.00070 0.00114
O26 -0.00158 0.00023 0.00080
O27 0.00036 0.00064 0.00000
O28 -0.00168 0.00135 -0.00002
O29 -0.00171 -0.00525 -0.00074
O30 0.00099 0.00017 0.00086
O31 0.00109 0.00011 0.00062
O32 -0.00033 -0.00255 0.00070
O33 -0.00010 -0.00001 0.00059
O34 0.00185 -0.00147 -0.00004
O35 0.01279 0.01614 -0.01199
O36 -0.00084 0.00014 -0.00055
O37 0.00007 -0.00193 -0.00062
O38 -0.00169 -0.00655 -0.00074
Zn1 0.00028 0.00048 0.00302
Zn2 -0.00424 0.00068 0.00332
Sb1 -0.00236 0.00183 0.00292
Sb2 0.00109 -0.00228 -0.00371
Sb3 0.00125 0.00012 0.00057
Sb4 0.00165 0.00193 0.00135
Sb5 -0.05320 -0.04365 0.02502
Sb6 0.00263 0.00089 -0.00257
Sb7 -0.00256 -0.00755 -0.00319
Sb8 0.00166 -0.00023 -0.00021
Sb9 -0.01147 -0.02187 -0.01487
Sb10 -0.00364 0.00052 0.00477
Sb11 0.00327 0.00947 -0.00158
Sb12 0.00049 0.00203 0.00193
Sb13 0.00125 -0.00140 0.00083
Sb14 0.00056 0.00338 0.00050
Sb15 0.00160 0.00164 -0.00276
Sb16 -0.00084 0.00129 0.00054
Sb17 -0.00329 0.00035 0.00236
Sb18 0.00110 0.00076 -0.00300
Sb19 -0.00044 -0.00060 -0.00189
Sb20 0.00168 -0.00084 -0.00133
Sb21 0.00044 0.00108 -0.00023
Sb22 0.00058 0.00176 0.00369
Sb23 -0.00128 0.00217 0.00109
Sb24 0.00134 -0.00142 -0.00012

O15 moved by 0.00380 0.00517 0.01356
O1 -0.01530 0.00020 0.01315
O2 0.00330 -0.00057 -0.00856
O3 0.03444 0.00811 -0.00890
O4 0.00255 0.00008 -0.00435
O5 -0.00432 0.00019 0.00041
O6 0.00091 0.00040 0.00231
O7 0.00002 0.00027 -0.00123
O8 -0.00248 -0.00060 0.00253
O9 -0.00231 0.00160 -0.00318
O10 0.00021 -0.00135 0.00230
O11 -0.00068 -0.00253 0.00287
O12 -0.00078 -0.00082 -0.00120
O13 0.00077 -0.00025 -0.00291
O14 0.00182 -0.00223 -0.00398
O15 -0.04435 -0.00529 -0.20360
O16 0.00322 0.00232 0.00235
O17 0.00236 -0.00077 0.00012
O18 0.00091 -0.02178 -0.00349
O19 0.00038 -0.00212 0.00674
O20 -0.00244 0.00153 0.00377
O21 -0.00023 0.00137 0.00167
O22 0.00342 -0.00099 0.00302
O23 0.00024 -0.00268 0.00429
O24 -0.00397 -0.00029 0.00183
O25 -0.00042 0.00260 -0.00176
O26 -0.00184 -0.00082 0.00071
O27 -0.00039 0.00082 -0.00074
O28 -0.00036 0.00095 0.00183
O29 -0.00348 -0.00079 -0.00265
O30 0.00161 0.00095 -0.00121
O31 0.00499 0.00083 0.00451
O32 -0.00077 -0.00078 0.00175
O33 -0.00006 0.00071 0.00208
O34 0.00161 -0.00065 0.00370
O35 -0.00858 0.01351 0.00194
O36 -0.00097 -0.00051 0.00173
O37 -0.00027 0.00348 0.00271
O38 0.00188 0.00394 -0.00168
Zn1 -0.00457 -0.00275 0.00209
Zn2 0.00010 -0.00935 0.00547
Sb1 -0.00046 0.00091 0.00176
Sb2 0.00059 -0.00109 -0.00656
Sb3 -0.00005 0.00094 0.00250
Sb4 0.00708 0.00175 -0.00184
Sb5 -0.01252 -0.00514 0.03821
Sb6 0.00300 0.00297 -0.00380
Sb7 0.00030 0.00276 0.01069
Sb8 0.00157 -0.00049 -0.00175
Sb9 0.03889 0.01787 0.14821
Sb10 -0.00648 0.00448 0.00382
Sb11 0.00110 0.00042 0.00966
Sb12 -0.00169 0.00113 -0.00400
Sb13 0.00215 0.00043 0.00040
Sb14 0.00509 -0.00327 0.00190
Sb15 0.00161 0.00026 -0.00485
Sb16 0.00157 -0.00112 -0.00093
Sb17 -0.00458 -0.00286 -0.00006
Sb18 -0.00009 0.00279 -0.00857
Sb19 0.00201 -0.00161 0.00169
Sb20 0.00145 -0.00078 -0.00627
Sb21 0.00007 -0.00032 0.00286
Sb22 -0.00756 -0.00525 -0.00411
Sb23 -0.00135 -0.00085 -0.00033
Sb24 0.00212 0.00010 -0.00511

O15 moved by -0.00380 -0.00517 -0.01356
O1 0.01778 -0.00004 -0.01093
O2 -0.00097 0.00090 0.00296
O3 -0.03047 -0.00380 0.01281
O4 0.00152 -0.00286 -0.00087
O5 -0.00079 -0.00111 -0.00128
O6 0.00012 -0.00064 -0.00084
O7 -0.00028 0.00087 -0.00181
O8 -0.00066 0.00056 -0.00208
O9 0.00129 -0.00070 -0.00080
O10 -0.00157 0.00147 -0.00082
O11 0.00118 0.00147 -0.00202
O12 0.00048 0.00228 -0.00082
O13 -0.00470 0.00164 -0.00154
O14 0.00040 0.00006 0.00488
O15 0.04546 0.00302 0.21936
O16 -0.00496 -0.00277 -0.00438
O17 0.00251 0.00353 0.00263
O18 -0.00301 0.01965 0.00025
O19 -0.00064 0.00067 -0.00786
O20 -0.00248 0.00075 -0.00162
O21 0.00018 -0.00136 0.00013
O22 -0.00059 -0.00096 -0.00184
O23 -0.00074 -0.00210 0.00035
O24 0.00356 0.00038 -0.00038
O25 0.00423 0.00255 0.00445
O26 -0.00159 0.00325 0.00112
O27 0.00007 0.00153 0.00148
O28 -0.00303 0.00254 -0.00215
O29 0.00026 -0.00288 0.00162
O30 0.00259 -0.00122 0.00340
O31 0.00029 -0.00058 -0.00116
O32 -0.00056 -0.00347 0.00032
O33 -0.00037 0.00076 -0.00146
O34 0.00189 -0.00220 -0.00252
O35 0.01291 -0.00314 -0.01066
O36 -0.00058 0.00006 -0.00222
O37 -0.00018 -0.00294 -0.00302
O38 -0.00263 -0.00578 0.00415
Zn1 0.00251 0.00206 0.00234
Zn2 -0.00168 0.00467 -0.00270
Sb1 -0.00181 0.00145 0.00316
Sb2 0.00100 -0.00280 0.00149
Sb3 0.00303 -0.00139 -0.00077
Sb4 -0.00425 0.00095 0.00699
Sb5 0.01491 0.00618 -0.04635
Sb6 0.00155 -0.00202 0.00105
Sb7 -0.00568 -0.00260 -0.01782
Sb8 0.00161 -0.00153 0.00344
Sb9 -0.04691 -0.01259 -0.15796
Sb10 0.00497 -0.00853 0.00376
Sb11 -0.00253 0.00339 -0.00883
Sb12 0.00215 0.00250 0.00686
Sb13 -0.00459 -0.00622 -0.00122
Sb14 -0.00204 0.00085 -0.00152
Sb15 0.00163 0.00115 -0.00050
Sb16 -0.00462 0.00374 0.00109
Sb17 -0.00187 0.00301 0.00446
Sb18 0.00222 0.00186 0.00200
Sb19 -0.00131 -0.00393 -0.00321
Sb20 0.00117 0.00039 0.00186
Sb21 0.00124 -0.00096 -0.00487
Sb22 0.00207 0.00512 0.00268
Sb23 0.00027 -0.00074 0.00296
Sb24 0.00102 -0.00338 0.00482

O16 moved by 0.01500 0.00000 0.00002
O1 0.01032 -0.00020 0.00017
O2 0.01356 -0.00341 -0.01128
O3 0.00014 0.00182 0.00218
O4 -0.00239 0.00724 -0.00730
O5 -0.00047 -0.00034 -0.00060
O6 0.00175 -0.00014 -0.00012
O7 -0.00002 0.00127 -0.00158
O8 -0.00103 -0.00025 0.00019
O9 0.00063 0.00042 -0.00114
O10 0.00039 -0.00032 0.00110
O11 0.00181 -0.00329 0.00084
O12 0.00019 -0.00043 -0.00109
O13 -0.00537 -0.00134 -0.00180
O14 0.00034 0.00016 0.00160
O15 -0.00070 -0.00009 0.00511
O16 -0.07391 0.04241 0.06734
O17 0.00289 0.00145 0.00041
O18 -0.00089 0.00080 -0.00041
O19 -0.00161 0.00473 -0.01224
O20 -0.00198 0.00110 0.00066
O21 0.00043 0.00054 0.00132
O22 -0.00906 0.01096 0.00138
O23 -0.00018 -0.00281 0.00279
O24 0.00098 -0.00030 -0.00031
O25 0.00293 0.00362 0.00154
O26 -0.00130 0.00066 0.00098
O27 -0.00005 0.00128 0.00021
O28 -0.00266 0.00099 -0.00097
O29 -0.00073 -0.00168 0.00005
O30 0.00258 0.00030 0.00115
O31 0.00304 0.00024 0.00126
O32 -0.00059 -0.00189 0.00164
O33 0.00046 -0.00085 0.00156
O34 -0.00033 -0.00797 -0.02344
O35 0.00201 0.00554 -0.00403
O36 -0.00154 -0.00019 0.00026
O37 -0.00400 0.00206 0.00542
O38 -0.00036 -0.00024 0.00134
Zn1 0.00946 -0.00256 -0.01978
Zn2 -0.00051 -0.00284 0.00092
Sb1 -0.00313 -0.00112 0.00145
Sb2 0.00008 0.00019 -0.00102
Sb3 0.00262 0.00080 0.00149
Sb4 -0.00444 0.00599 0.00274
Sb5 0.00254 0.00074 -0.00481
Sb6 0.00090 0.00216 -0.00173
Sb7 -0.00696 -0.00087 -0.00092
Sb8 0.00120 0.00042 0.00092
Sb9 -0.00329 -0.00017 -0.00120
Sb10 0.00190 -0.00206 0.00191
Sb11 -0.00212 0.00195 -0.00043
Sb12 0.02822 -0.00816 0.00463
Sb13 -0.00172 -0.00227 0.00019
Sb14 -0.00131 -0.00120 -0.00115
Sb15 0.00022 0.00047 -0.00377
Sb16 -0.00191 0.00109 0.00050
Sb17 0.04462 -0.04599 -0.00988
Sb18 0.00112 0.00186 -0.00345
Sb19 -0.00034 -0.00327 -0.00070
Sb20 -0.00081 -0.00087 -0.00171
Sb21 0.00040 -0.00206 -0.00010
Sb22 -0.00306 -0.00362 0.00085
Sb23 0.00023 0.00069 -0.00034
Sb24 0.00081 -0.00115 0.00118

O16 moved by -0.01500 0.00000 -0.00002
O1 -0.00811 0.00035 0.00243
O2 -0.01135 0.00378 0.00571
O3 0.00423 0.00232 0.00159
O4 0.00651 -0.00991 0.00199
O5 -0.00467 -0.00058 -0.00026
O6 -0.00073 -0.00010 0.00160
O7 -0.00023 -0.00015 -0.00147
O8 -0.00211 0.00020 0.00028
O9 -0.00167 0.00044 -0.00284
O10 -0.00177 0.00043 0.00037
O11 -0.00136 0.00228 0.00000
O12 -0.00051 0.00190 -0.00093
O13 0.00148 0.00271 -0.00266
O14 0.00189 -0.00232 -0.00073
O15 -0.00194 -0.00064 -0.00339
O16 0.07232 -0.04180 -0.07059
O17 0.00203 0.00125 0.00235
O18 -0.00123 -0.00307 -0.00297
O19 0.00141 -0.00605 0.01107
O20 -0.00296 0.00120 0.00151
O21 -0.00047 -0.00052 0.00049
O22 0.01186 -0.01295 -0.00025
O23 -0.00032 -0.00198 0.00193
O24 -0.00147 0.00039 0.00177
O25 0.00091 0.00147 0.00114
O26 -0.00212 0.00172 0.00086
O27 -0.00025 0.00107 0.00052
O28 -0.00073 0.00249 0.00065
O29 -0.00252 -0.00200 -0.00108
O30 0.00158 -0.00056 0.00106
O31 0.00216 0.00002 0.00209
O32 -0.00073 -0.00234 0.00044
O33 -0.00086 0.00228 -0.00092
O34 0.00365 0.00501 0.02444
O35 0.00251 0.00498 -0.00467
O36 -0.00002 -0.00025 -0.00076
O37 0.00350 -0.00159 -0.00564
O38 -0.00036 -0.00164 0.00115
Zn1 -0.01112 0.00190 0.02477
Zn2 -0.00109 -0.00192 0.00186
Sb1 0.00086 0.00352 0.00348
Sb2 0.00155 -0.00409 -0.00406
Sb3 0.00034 -0.00126 0.00024
Sb4 0.00736 -0.00341 0.00242
Sb5 -0.00044 0.00013 -0.00310
Sb6 0.00367 -0.00120 -0.00102
Sb7 0.00153 0.00111 -0.00615
Sb8 0.00195 -0.00238 0.00075
Sb9 -0.00093 0.00438 0.00510
Sb10 -0.00343 -0.00196 0.00566
Sb11 0.00071 0.00183 0.00127
Sb12 -0.02778 0.01141 -0.00085
Sb13 -0.00069 -0.00347 -0.00100
Sb14 0.00441 -0.00115 0.00155
Sb15 0.00300 0.00094 -0.00161
Sb16 -0.00107 0.00149 -0.00036
Sb17 -0.05142 0.04526 0.01418
Sb18 0.00098 0.00278 -0.00315
Sb19 0.00105 -0.00222 -0.00083
Sb20 0.00347 0.00047 -0.00269
Sb21 0.00088 0.00076 -0.00185
Sb22 -0.00235 0.00353 -0.00233
Sb23 -0.00135 -0.00221 0.00291
Sb24 0.00238 -0.00207 -0.00148

O16 moved by 0.00132 0.01494 -0.00001
O1 0.00369 0.00084 0.00249
O2 -0.00205 -0.00122 0.00026
O3 0.00380 0.00130 0.00650
O4 0.00374 0.02418 -0.03087
O5 -0.00057 -0.00028 -0.00094
O6 -0.00049 0.00069 0.00258
O7 0.00005 0.00423 -0.00221
O8 -0.00148 0.00050 0.00032
O9 -0.00202 0.00134 -0.00331
O10 -0.00035 0.00348 0.00119
O11 0.00097 0.00082 0.00083
O12 -0.00039 0.00198 -0.00076
O13 0.00075 0.00865 -0.00098
O14 0.00098 0.00244 0.00004
O15 -0.00113 -0.00002 0.00383
O16 0.03222 -0.21145 0.03151
O17 0.00295 0.00031 0.00139
O18 -0.00233 0.00310 -0.00324
O19 0.01259 0.00691 -0.01087
O20 -0.00102 0.00078 0.00279
O21 -0.00049 -0.00084 -0.00054
O22 0.01887 0.01058 0.01254
O23 0.00028 -0.00026 0.00358
O24 -0.00152 0.00066 0.00150
O25 0.00122 0.00097 0.00053
O26 -0.00135 0.00226 -0.00116
O27 0.00314 0.00150 -0.00142
O28 -0.00189 0.00526 -0.00142
O29 -0.00201 -0.00109 -0.00141
O30 0.00250 -0.00080 0.00031
O31 0.00330 -0.00058 0.00319
O32 -0.00211 -0.00152 -0.00150
O33 -0.00212 0.00461 -0.00032
O34 -0.00173 -0.01314 0.02252
O35 0.00200 0.00621 -0.00367
O36 0.00220 -0.00123 0.00145
O37 0.00726 -0.00255 -0.01307
O38 -0.00051 -0.00142 0.00013
Zn1 -0.00105 0.00919 -0.00180
Zn2 -0.00032 -0.00300 0.00273
Sb1 -0.00953 -0.00097 0.00480
Sb2 0.00121 -0.00691 -0.00439
Sb3 0.00299 -0.00406 -0.00014
Sb4 0.00311 0.00152 0.00310
Sb5 0.00177 0.00034 -0.00598
Sb6 0.00214 -0.00232 -0.00184
Sb7 -0.00297 0.00220 -0.00589
Sb8 0.00131 -0.00729 -0.00179
Sb9 -0.00601 -0.00193 -0.00230
Sb10 -0.00352 -0.00742 0.00489
Sb11 0.00009 0.00008 0.00181
Sb12 -0.01612 0.04855 -0.03548
Sb13 -0.00059 -0.00337 -0.00028
Sb14 0.00399 -0.00037 0.00407
Sb15 0.00325 0.00068 0.00059
Sb16 -0.00189 0.00207 -0.00108
Sb17 -0.04199 0.11946 0.01697
Sb18 -0.00518 0.00526 -0.01402
Sb19 -0.00098 -0.00183 0.00145
Sb20 0.00142 0.00221 -0.00443
Sb21 -0.00210 -0.00536 0.00815
Sb22 -0.00365 0.00605 -0.00086
Sb23 0.00141 -0.00392 0.00599
Sb24 -0.00372 -0.00606 0.00395

O16 moved by -0.00132 -0.01494 0.00001
O1 -0.00153 -0.00071 0.00006
O2 0.00451 0.00148 -0.00601
O3 0.00055 0.00282 -0.00286
O4 0.00025 -0.02754 0.02645
O5 -0.00456 -0.00063 0.00008
O6 0.00153 -0.00094 -0.00111
O7 -0.00032 -0.00310 -0.00082
O8 -0.00168 -0.00055 0.00016
O9 0.00099 -0.00049 -0.00067
O10 -0.00102 -0.00337 0.00030
O11 -0.00049 -0.00193 0.00005
O12 0.00005 -0.00055 -0.00128
O13 -0.00465 -0.00715 -0.00343
O14 0.00127 -0.00463 0.00084
O15 -0.00151 -0.00072 -0.00220
O16 -0.03866 0.22317 -0.02850
O17 0.00196 0.00241 0.00135
O18 0.00023 -0.00552 -0.00015
O19 -0.01276 -0.00826 0.00958
O20 -0.00394 0.00152 -0.00063
O21 0.00044 0.00085 0.00235
O22 -0.01625 -0.01289 -0.01160
O23 -0.00078 -0.00456 0.00111
O24 0.00104 -0.00056 -0.00007
O25 0.00262 0.00417 0.00214
O26 -0.00208 0.00014 0.00300
O27 -0.00349 0.00084 0.00216
O28 -0.00151 -0.00179 0.00111
O29 -0.00122 -0.00260 0.00038
O30 0.00165 0.00053 0.00190
O31 0.00191 0.00084 0.00015
O32 0.00080 -0.00272 0.00358
O33 0.00172 -0.00319 0.00096
O34 0.00536 0.01035 -0.02132
O35 0.00252 0.00429 -0.00505
O36 -0.00380 0.00081 -0.00194
O37 -0.00774 0.00303 0.01281
O38 -0.00021 -0.00048 0.00236
Zn1 -0.00076 -0.01001 0.00569
Zn2 -0.00129 -0.00173 0.00004
Sb1 0.00731 0.00330 0.00011
Sb2 0.00040 0.00304 -0.00066
Sb3 0.00004 0.00362 0.00186
Sb4 -0.00022 0.00123 0.00201
Sb5 0.00032 0.00052 -0.00186
Sb6 0.00244 0.00332 -0.00092
Sb7 -0.00248 -0.00202 -0.00109
Sb8 0.00188 0.00535 0.00349
Sb9 0.00168 0.00618 0.00617
Sb10 0.00192 0.00344 0.00264
Sb11 -0.00148 0.00373 -0.00096
Sb12 0.01658 -0.04465 0.03635
Sb13 -0.00182 -0.00238 -0.00051
Sb14 -0.00092 -0.00201 -0.00368
Sb15 -0.00001 0.00072 -0.00597
Sb16 -0.00109 0.00053 0.00123
Sb17 0.04000 -0.13074 -0.01527
Sb18 0.00733 -0.00068 0.00747
Sb19 0.00171 -0.00370 -0.00299
Sb20 0.00124 -0.00264 0.00003
Sb21 0.00341 0.00407 -0.01014
Sb22 -0.00176 -0.00611 -0.00059
Sb23 -0.00254 0.00239 -0.00342
Sb24 0.00693 0.00282 -0.00428

O16 moved by 0.00380 0.00517 0.01356
O1 0.00709 0.00097 0.00068
O2 -0.01093 0.00278 0.00311
O3 0.01229 0.00606 0.02161
O4 0.00148 -0.02772 0.00908
O5 -0.00163 -0.00073 -0.00158
O6 0.00015 0.00039 0.00041
O7 -0.00020 0.00202 -0.00367
O8 0.00021 -0.00004 -0.00020
O9 0.00019 -0.00014 -0.00191
O10 -0.00188 -0.00086 -0.00043
O11 -0.00132 0.00078 -0.00166
O12 -0.00081 0.00193 -0.00313
O13 -0.00226 0.00458 -0.00279
O14 0.00180 -0.00316 0.00132
O15 0.00066 0.00008 0.00560
O16 0.05777 -0.04470 -0.27620
O17 0.00218 0.00031 0.00474
O18 -0.00116 0.00406 -0.00191
O19 -0.01041 -0.00287 -0.00622
O20 -0.00121 0.00154 0.00240
O21 0.00007 0.00031 0.00240
O22 0.00465 0.01058 0.00090
O23 0.00017 -0.00207 0.00422
O24 -0.00208 0.00027 0.00263
O25 0.00168 0.00047 0.00176
O26 -0.00134 -0.00034 0.00298
O27 -0.00265 0.00103 0.00123
O28 -0.00209 0.00077 0.00094
O29 -0.00172 -0.00231 -0.00001
O30 0.00032 -0.00054 0.00417
O31 0.00048 0.00058 0.00374
O32 0.00062 -0.00198 0.00335
O33 0.00139 -0.00185 0.00296
O34 -0.01777 0.01723 0.04224
O35 0.00192 0.00854 -0.00103
O36 -0.00037 0.00001 -0.00251
O37 -0.00467 0.00042 0.01066
O38 0.00062 -0.00144 0.00494
Zn1 -0.02085 0.00411 0.05507
Zn2 -0.00203 -0.00370 -0.00057
Sb1 -0.00307 0.00149 0.00776
Sb2 0.00253 -0.00308 -0.00357
Sb3 0.00401 -0.00323 0.00189
Sb4 0.00369 -0.00017 0.01111
Sb5 0.00026 0.00029 -0.01367
Sb6 0.00319 -0.00055 0.00116
Sb7 -0.00120 0.00245 -0.00874
Sb8 -0.00093 0.00094 0.00171
Sb9 -0.01112 -0.00425 0.00013
Sb10 -0.00183 -0.00347 0.00659
Sb11 -0.00153 0.00147 -0.00277
Sb12 0.00994 -0.02441 0.10664
Sb13 -0.00116 -0.00252 -0.00346
Sb14 0.00104 0.00075 0.00119
Sb15 -0.00059 0.00099 -0.00567
Sb16 0.00034 0.00053 -0.00244
Sb17 -0.01777 0.05348 0.04957
Sb18 -0.00496 0.00114 -0.00688
Sb19 0.00115 -0.00145 -0.00308
Sb20 0.00418 -0.00144 -0.00083
Sb21 0.00230 0.00301 -0.00899
Sb22 -0.00142 -0.00121 -0.01073
Sb23 -0.00194 0.00221 -0.00393
Sb24 0.00653 0.00165 -0.00229

O16 moved by -0.00380 -0.00517 -0.01356
O1 -0.00482 -0.00083 0.00187
O2 0.01319 -0.00246 -0.00872
O3 -0.00769 -0.00178 -0.01743
O4 0.00251 0.02479 -0.01439
O5 -0.00347 -0.00019 0.00071
O6 0.00087 -0.00064 0.00109
O7 -0.00006 -0.00086 0.00062
O8 -0.00337 -0.00001 0.00068
O9 -0.00124 0.00101 -0.00210
O10 0.00051 0.00096 0.00191
O11 0.00180 -0.00187 0.00252
O12 0.00049 -0.00047 0.00111
O13 -0.00161 -0.00314 -0.00166
O14 0.00044 0.00098 -0.00045
O15 -0.00326 -0.00082 -0.00392
O16 -0.05958 0.04382 0.27536
O17 0.00273 0.00239 -0.00199
O18 -0.00098 -0.00635 -0.00149
O19 0.01022 0.00136 0.00527
O20 -0.00372 0.00074 -0.00022
O21 -0.00012 -0.00029 -0.00059
O22 -0.00171 -0.01273 0.00038
O23 -0.00067 -0.00270 0.00051
O24 0.00157 -0.00018 -0.00117
O25 0.00216 0.00463 0.00091
O26 -0.00209 0.00273 -0.00114
O27 0.00233 0.00131 -0.00051
O28 -0.00129 0.00271 -0.00124
O29 -0.00153 -0.00136 -0.00104
O30 0.00386 0.00030 -0.00198
O31 0.00478 -0.00032 -0.00041
O32 -0.00195 -0.00225 -0.00127
O33 -0.00181 0.00330 -0.00232
O34 0.02220 -0.02063 -0.04255
O35 0.00260 0.00202 -0.00764
O36 -0.00116 -0.00045 0.00204
O37 0.00419 0.00008 -0.01095
O38 -0.00134 -0.00043 -0.00248
Zn1 0.01638 -0.00512 -0.04606
Zn2 0.00043 -0.00106 0.00336
Sb1 0.00076 0.00084 -0.00282
Sb2 -0.00091 -0.00081 -0.00153
Sb3 -0.00102 0.00277 -0.00014
Sb4 -0.00083 0.00289 -0.00593
Sb5 0.00182 0.00059 0.00574
Sb6 0.00140 0.00152 -0.00392
Sb7 -0.00426 -0.00222 0.00172
Sb8 0.00411 -0.00295 -0.00004
Sb9 0.00669 0.00838 0.00372
Sb10 0.00026 -0.00056 0.00101
Sb11 0.00013 0.00230 0.00364
Sb12 -0.00890 0.03141 -0.10889
Sb13 -0.00124 -0.00322 0.00265
Sb14 0.00206 -0.00310 -0.00075
Sb15 0.00383 0.00042 0.00030
Sb16 -0.00333 0.00206 0.00258
Sb17 0.01217 -0.05516 -0.04497
Sb18 0.00705 0.00350 0.00019
Sb19 -0.00044 -0.00404 0.00155
Sb20 -0.00157 0.00106 -0.00361
Sb21 -0.00102 -0.00433 0.00704
Sb22 -0.00401 0.00109 0.00936
Sb23 0.00082 -0.00374 0.00652
Sb24 -0.00336 -0.00490 0.00196

O17 moved by 0.01500 0.00000 0.00002
O1 0.00750 0.00107 0.01888
O2 -0.00660 0.00188 -0.00046
O3 0.00917 0.00446 -0.00116
O4 0.00175 -0.00137 -0.00670
O5 -0.00430 0.00000 0.00261
O6 -0.00149 0.00028 0.00203
O7 -0.00047 0.00102 -0.00067
O8 -0.00139 -0.00266 0.00860
O9 0.00387 0.00402 -0.00029
O10 -0.00079 -0.00028 0.00069
O11 0.00029 -0.00272 0.00215
O12 -0.00042 -0.00126 0.00008
O13 -0.00270 0.00038 -0.00258
O14 0.00172 -0.00962 -0.00655
O15 0.00788 0.00049 -0.00216
O16 -0.00042 0.00024 -0.00161
O17 -0.09637 0.01508 -0.05045
O18 0.00072 -0.00250 -0.00145
O19 0.00061 -0.00061 -0.00045
O20 -0.00289 0.00355 0.00202
O21 -0.00281 -0.00004 -0.00035
O22 0.00133 -0.00097 0.00207
O23 0.00237 -0.00094 0.00441
O24 -0.00355 -0.00452 -0.02170
O25 0.03749 0.01427 0.01899
O26 -0.00133 -0.01668 0.01066
O27 -0.01035 0.00194 0.00185
O28 -0.00042 0.00122 -0.00052
O29 0.00638 0.00320 0.00823
O30 0.00044 0.00063 -0.00188
O31 0.00120 0.00085 0.00117
O32 0.00196 -0.00308 0.00209
O33 0.00176 0.00004 -0.00037
O34 0.00188 -0.00143 0.00009
O35 0.00287 0.00570 -0.00489
O36 -0.00088 0.00010 0.00200
O37 0.00069 -0.00122 -0.00051
O38 0.00147 -0.00087 -0.00057
Zn1 -0.00031 -0.00260 0.01002
Zn2 -0.00279 -0.00088 0.00118
Sb1 0.00215 0.00003 -0.00080
Sb2 0.00229 -0.00168 -0.00361
Sb3 0.00420 0.00061 0.00026
Sb4 0.00465 0.00293 -0.00299
Sb5 -0.00492 -0.00183 -0.00091
Sb6 0.00492 0.00218 -0.00554
Sb7 0.01344 -0.00765 -0.02038
Sb8 -0.00108 -0.00022 -0.00115
Sb9 -0.01031 0.00313 0.00415
Sb10 -0.00522 -0.00161 0.00608
Sb11 -0.00457 -0.00032 0.00153
Sb12 -0.00057 0.00179 0.00117
Sb13 0.03762 0.00928 0.03383
Sb14 -0.00781 -0.00790 -0.00680
Sb15 -0.00017 0.00587 -0.00306
Sb16 0.00394 -0.00104 0.00230
Sb17 -0.00427 0.00004 0.00403
Sb18 0.00011 0.00059 -0.00597
Sb19 0.01220 -0.01949 -0.00835
Sb20 0.00225 -0.00159 -0.00459
Sb21 0.00597 0.01176 0.01080
Sb22 -0.00380 0.00083 0.00280
Sb23 -0.00560 -0.00083 0.00189
Sb24 0.00147 -0.00106 0.00078

O17 moved by -0.01500 0.00000 -0.00002
O1 -0.00534 -0.00094 -0.01634
O2 0.00897 -0.00162 -0.00515
O3 -0.00464 -0.00026 0.00492
O4 0.00230 -0.00139 0.00145
O5 -0.00079 -0.00093 -0.00352
O6 0.00251 -0.00051 -0.00054
O7 0.00021 0.00011 -0.00237
O8 -0.00177 0.00263 -0.00819
O9 -0.00490 -0.00319 -0.00371
O10 -0.00057 0.00039 0.00079
O11 0.00018 0.00163 -0.00129
O12 0.00010 0.00270 -0.00212
O13 -0.00122 0.00098 -0.00189
O14 0.00051 0.00731 0.00733
O15 -0.01043 -0.00121 0.00378
O16 -0.00128 -0.00067 -0.00041
O17 0.10476 -0.01292 0.05407
O18 -0.00282 0.00015 -0.00194
O19 -0.00085 -0.00085 -0.00061
O20 -0.00203 -0.00127 0.00015
O21 0.00277 0.00006 0.00216
O22 0.00150 -0.00097 -0.00090
O23 -0.00291 -0.00387 0.00028
O24 0.00294 0.00462 0.02330
O25 -0.03489 -0.00951 -0.01709
O26 -0.00230 0.01921 -0.00887
O27 0.01003 0.00056 -0.00107
O28 -0.00295 0.00227 0.00023
O29 -0.00960 -0.00693 -0.00923
O30 0.00374 -0.00089 0.00409
O31 0.00402 -0.00059 0.00219
O32 -0.00330 -0.00116 0.00004
O33 -0.00220 0.00144 0.00101
O34 0.00162 -0.00141 0.00106
O35 0.00163 0.00485 -0.00380
O36 -0.00069 -0.00054 -0.00249
O37 -0.00113 0.00167 0.00021
O38 -0.00218 -0.00102 0.00306
Zn1 -0.00170 0.00193 -0.00553
Zn2 0.00118 -0.00386 0.00158
Sb1 -0.00446 0.00234 0.00574
Sb2 -0.00066 -0.00221 -0.00142
Sb3 -0.00120 -0.00105 0.00150
Sb4 -0.00178 -0.00025 0.00811
Sb5 0.00696 0.00265 -0.00703
Sb6 -0.00037 -0.00119 0.00281
Sb7 -0.02043 0.00920 0.01242
Sb8 0.00428 -0.00179 0.00283
Sb9 0.00596 0.00108 -0.00021
Sb10 0.00366 -0.00240 0.00153
Sb11 0.00316 0.00410 -0.00068
Sb12 0.00099 0.00183 0.00168
Sb13 -0.04003 -0.01494 -0.03402
Sb14 0.01098 0.00569 0.00725
Sb15 0.00344 -0.00454 -0.00232
Sb16 -0.00694 0.00364 -0.00218
Sb17 -0.00220 0.00006 0.00041
Sb18 0.00200 0.00406 -0.00063
Sb19 -0.01233 0.01324 0.00678
Sb20 0.00039 0.00118 0.00018
Sb21 -0.00447 -0.01292 -0.01269
Sb22 -0.00162 -0.00087 -0.00426
Sb23 0.00448 -0.00073 0.00067
Sb24 0.00168 -0.00220 -0.00110

O17 moved by 0.00132 0.01494 -0.00001
O1 -0.00524 -0.00172 -0.01626
O2 -0.00186 0.00157 -0.01367
O3 0.00409 0.00230 0.00067
O4 0.00179 -0.00536 0.00261
O5 -0.00356 -0.00090 0.00178
O6 -0.00030 0.00058 0.00180
O7 0.00023 0.00207 -0.00067
O8 -0.00058 -0.00217 0.00438
O9 0.00108 0.00377 -0.00019
O10 -0.00149 -0.00130 0.00076
O11 -0.00078 0.00148 -0.00182
O12 0.00093 0.00330 0.00005
O13 -0.00087 0.00192 -0.00180
O14 -0.00056 0.00649 0.00554
O15 -0.00797 -0.00112 0.00059
O16 -0.00071 -0.00124 -0.00184
O17 0.00854 -0.08299 -0.01297
O18 -0.00156 0.00248 -0.00181
O19 0.00078 -0.00038 -0.00169
O20 -0.00159 0.00305 0.00301
O21 -0.00010 0.00450 0.00058
O22 0.00167 -0.00092 0.00195
O23 0.00172 -0.00114 0.00423
O24 -0.00692 -0.00274 0.00434
O25 0.01624 -0.00636 0.00918
O26 -0.01149 0.01112 -0.02418
O27 -0.00255 0.02091 0.01029
O28 -0.00213 0.00057 -0.00270
O29 0.01077 0.00578 0.01484
O30 0.00101 0.00550 0.00119
O31 0.00199 0.00123 0.00198
O32 -0.00130 -0.00091 -0.00059
O33 0.00038 -0.00107 -0.00199
O34 0.00193 -0.00190 0.00109
O35 0.00226 0.00749 -0.00390
O36 -0.00028 -0.00034 0.00201
O37 -0.00055 0.00173 -0.00077
O38 -0.00058 0.00044 -0.00008
Zn1 -0.00396 0.00461 0.00717
Zn2 -0.00019 -0.00581 0.00259
Sb1 -0.00144 0.00171 -0.00298
Sb2 0.00306 -0.00149 -0.00455
Sb3 -0.00102 -0.00523 -0.00128
Sb4 0.00037 -0.00116 0.00989
Sb5 0.00063 -0.00009 -0.00698
Sb6 0.00365 -0.00080 -0.00261
Sb7 0.00155 0.03567 0.01391
Sb8 -0.00073 0.00065 0.00064
Sb9 0.00079 0.00014 0.00390
Sb10 0.00012 -0.00520 0.00050
Sb11 -0.00143 -0.00800 0.00070
Sb12 -0.00028 0.00124 0.00230
Sb13 0.01165 0.03369 0.02915
Sb14 -0.00199 0.00125 -0.00443
Sb15 0.00267 -0.00110 -0.00280
Sb16 -0.00169 -0.00467 -0.00149
Sb17 -0.00293 0.00169 -0.00042
Sb18 0.00017 0.00099 -0.00500
Sb19 -0.02360 -0.01192 -0.01938
Sb20 0.00114 -0.00080 -0.00326
Sb21 0.01208 -0.00667 -0.00913
Sb22 -0.00186 -0.00311 -0.00090
Sb23 -0.00133 -0.00052 0.00490
Sb24 0.00208 -0.00080 0.00364

O17 moved by -0.00132 -0.01494 0.00001
O1 0.00738 0.00187 0.01875
O2 0.00411 -0.00123 0.00789
O3 0.00037 0.00185 0.00311
O4 0.00228 0.00264 -0.00789
O5 -0.00155 -0.00001 -0.00266
O6 0.00133 -0.00086 -0.00036
O7 -0.00050 -0.00093 -0.00240
O8 -0.00260 0.00218 -0.00401
O9 -0.00213 -0.00288 -0.00381
O10 0.00012 0.00146 0.00071
O11 0.00125 -0.00254 0.00269
O12 -0.00125 -0.00186 -0.00211
O13 -0.00304 -0.00055 -0.00267
O14 0.00282 -0.00875 -0.00473
O15 0.00532 0.00037 0.00106
O16 -0.00099 0.00080 -0.00018
O17 -0.00167 0.08786 0.01666
O18 -0.00056 -0.00483 -0.00159
O19 -0.00103 -0.00108 0.00064
O20 -0.00334 -0.00082 -0.00081
O21 0.00008 -0.00447 0.00126
O22 0.00118 -0.00103 -0.00078
O23 -0.00226 -0.00367 0.00045
O24 0.00664 0.00276 -0.00303
O25 -0.01236 0.01154 -0.00646
O26 0.00816 -0.00902 0.02651
O27 0.00218 -0.01923 -0.00990
O28 -0.00124 0.00294 0.00243
O29 -0.01411 -0.00950 -0.01603
O30 0.00312 -0.00579 0.00101
O31 0.00323 -0.00098 0.00141
O32 -0.00003 -0.00332 0.00269
O33 -0.00081 0.00255 0.00265
O34 0.00157 -0.00094 0.00008
O35 0.00226 0.00300 -0.00479
O36 -0.00129 -0.00011 -0.00252
O37 0.00010 -0.00127 0.00048
O38 -0.00014 -0.00233 0.00257
Zn1 0.00192 -0.00526 -0.00277
Zn2 -0.00142 0.00108 0.00017
Sb1 -0.00082 0.00063 0.00797
Sb2 -0.00150 -0.00244 -0.00046
Sb3 0.00401 0.00483 0.00309
Sb4 0.00252 0.00383 -0.00474
Sb5 0.00143 0.00098 -0.00096
Sb6 0.00091 0.00176 -0.00010
Sb7 -0.00790 -0.03475 -0.02147
Sb8 0.00394 -0.00269 0.00103
Sb9 -0.00509 0.00409 0.00001
Sb10 -0.00169 0.00119 0.00710
Sb11 0.00006 0.01179 0.00018
Sb12 0.00071 0.00240 0.00053
Sb13 -0.01434 -0.03999 -0.03036
Sb14 0.00506 -0.00367 0.00485
Sb15 0.00057 0.00245 -0.00255
Sb16 -0.00128 0.00737 0.00155
Sb17 -0.00355 -0.00158 0.00485
Sb18 0.00195 0.00368 -0.00159
Sb19 0.02356 0.00507 0.01821
Sb20 0.00151 0.00045 -0.00115
Sb21 -0.01087 0.00540 0.00723
Sb22 -0.00356 0.00308 -0.00057
Sb23 0.00022 -0.00104 -0.00235
Sb24 0.00106 -0.00248 -0.00400

O17 moved by 0.00380 0.00517 0.01356
O1 0.00465 -0.00024 0.00646
O2 0.00686 -0.01326 0.01684
O3 0.00108 0.00163 -0.00144
O4 -0.00137 0.00110 0.00160
O5 -0.00357 0.00031 0.00274
O6 0.00041 0.00357 0.00534
O7 0.00029 0.00142 0.00096
O8 -0.00064 -0.00444 0.01343
O9 0.00057 0.00460 -0.00096
O10 0.00052 -0.00334 0.00392
O11 0.00191 -0.00495 0.00303
O12 0.00164 -0.00297 0.00331
O13 -0.00213 0.00067 -0.00112
O14 -0.00038 0.00227 0.00173
O15 0.00311 0.00019 -0.00273
O16 -0.00158 -0.00037 0.00216
O17 -0.06655 -0.03506 -0.24606
O18 -0.00096 -0.00124 -0.00154
O19 -0.00095 -0.00133 0.00082
O20 -0.00217 0.00475 0.00285
O21 -0.00164 0.00016 -0.00132
O22 0.00203 -0.00048 0.00470
O23 0.00436 0.00062 0.00588
O24 -0.02792 0.00469 0.02063
O25 0.04257 0.01248 0.01429
O26 0.00309 -0.02833 0.00854
O27 -0.00201 0.02183 0.00447
O28 -0.00230 -0.00075 -0.00158
O29 0.00218 0.00219 0.00192
O30 -0.00036 0.00151 -0.00169
O31 0.00123 0.00135 0.00121
O32 0.00155 -0.00208 -0.00299
O33 0.00238 -0.00109 -0.00084
O34 0.00193 -0.00218 0.00261
O35 0.00324 0.00542 -0.00610
O36 0.00017 0.00028 0.00486
O37 -0.00042 -0.00067 -0.00042
O38 0.00003 -0.00041 -0.00171
Zn1 0.00689 0.00239 -0.00319
Zn2 -0.00103 -0.00304 0.00414
Sb1 -0.00105 -0.00086 -0.00602
Sb2 0.00520 -0.00173 -0.01109
Sb3 0.00165 0.00022 -0.00198
Sb4 -0.00366 0.00529 -0.00830
Sb5 -0.00182 -0.00098 0.00390
Sb6 0.00367 0.00356 -0.00966
Sb7 -0.01634 0.01956 0.00016
Sb8 -0.00265 0.00052 -0.00318
Sb9 -0.00407 0.00302 0.00247
Sb10 -0.00122 -0.00295 0.00088
Sb11 -0.00176 -0.00095 0.00297
Sb12 0.00029 0.00325 -0.00092
Sb13 0.05219 0.03965 0.15956
Sb14 -0.00475 -0.00943 -0.00571
Sb15 -0.00350 0.00922 -0.00229
Sb16 0.00234 -0.00255 0.00277
Sb17 -0.00280 0.00029 -0.00373
Sb18 -0.00078 -0.00102 -0.00833
Sb19 -0.00890 -0.02040 0.01971
Sb20 0.00097 -0.00379 -0.00639
Sb21 0.01231 -0.00853 0.00391
Sb22 -0.00203 -0.00051 0.00240
Sb23 -0.00267 0.00065 0.00498
Sb24 0.00267 0.00129 -0.00083

O17 moved by -0.00380 -0.00517 -0.01356
O1 -0.00239 0.00040 -0.00356
O2 -0.00457 0.01390 -0.02269
O3 0.00335 0.00254 0.00522
O4 0.00550 -0.00392 -0.00686
O5 -0.00156 -0.00123 -0.00358
O6 0.00062 -0.00375 -0.00379
O7 -0.00054 -0.00030 -0.00397
O8 -0.00250 0.00434 -0.01279
O9 -0.00158 -0.00375 -0.00299
O10 -0.00186 0.00340 -0.00240
O11 -0.00143 0.00381 -0.00213
O12 -0.00195 0.00439 -0.00532
O13 -0.00176 0.00070 -0.00332
O14 0.00263 -0.00437 -0.00082
O15 -0.00560 -0.00090 0.00431
O16 -0.00012 -0.00006 -0.00415
O17 0.06881 0.03678 0.23419
O18 -0.00115 -0.00113 -0.00184
O19 0.00071 -0.00014 -0.00186
O20 -0.00277 -0.00243 -0.00068
O21 0.00155 -0.00016 0.00310
O22 0.00081 -0.00146 -0.00349
O23 -0.00481 -0.00538 -0.00116
O24 0.02682 -0.00452 -0.01873
O25 -0.03967 -0.00747 -0.01181
O26 -0.00646 0.03015 -0.00654
O27 0.00169 -0.01989 -0.00375
O28 -0.00110 0.00418 0.00125
O29 -0.00530 -0.00586 -0.00280
O30 0.00449 -0.00176 0.00384
O31 0.00397 -0.00107 0.00212
O32 -0.00284 -0.00215 0.00501
O33 -0.00276 0.00253 0.00146
O34 0.00157 -0.00065 -0.00145
O35 0.00129 0.00511 -0.00262
O36 -0.00173 -0.00072 -0.00532
O37 -0.00003 0.00111 0.00010
O38 -0.00075 -0.00147 0.00415
Zn1 -0.00896 -0.00312 0.00759
Zn2 -0.00058 -0.00172 -0.00133
Sb1 -0.00120 0.00323 0.01093
Sb2 -0.00358 -0.00217 0.00592
Sb3 0.00133 -0.00065 0.00371
Sb4 0.00661 -0.00257 0.01334
Sb5 0.00386 0.00183 -0.01168
Sb6 0.00091 -0.00253 0.00682
Sb7 0.01044 -0.01929 -0.00787
Sb8 0.00577 -0.00250 0.00480
Sb9 -0.00029 0.00122 0.00144
Sb10 -0.00034 -0.00106 0.00663
Sb11 0.00032 0.00474 -0.00210
Sb12 0.00013 0.00039 0.00374
Sb13 -0.05002 -0.04336 -0.14527
Sb14 0.00781 0.00715 0.00608
Sb15 0.00667 -0.00773 -0.00310
Sb16 -0.00526 0.00513 -0.00260
Sb17 -0.00367 -0.00021 0.00812
Sb18 0.00287 0.00562 0.00169
Sb19 0.00933 0.01448 -0.02152
Sb20 0.00166 0.00332 0.00195
Sb21 -0.01103 0.00718 -0.00601
Sb22 -0.00339 0.00047 -0.00376
Sb23 0.00152 -0.00218 -0.00232
Sb24 0.00049 -0.00449 0.00052

O18 moved by 0.01500 0.00000 0.00002
O1 0.00554 -0.01277 -0.00001
O2 0.00338 0.00043 -0.00317
O3 0.00139 0.00818 0.00178
O4 0.00247 -0.00281 -0.00209
O5 -0.00140 -0.00021 -0.00131
O6 0.00009 0.00007 0.00063
O7 0.00261 -0.00209 -0.00089
O8 0.00092 -0.00011 -0.00099
O9 -0.00377 0.00883 -0.00306
O10 -0.00174 0.00019 0.00071
O11 0.00204 -0.00094 -0.00128
O12 0.00418 0.00242 0.00039
O13 0.03074 -0.00568 0.00053
O14 0.00668 -0.01412 -0.00769
O15 -0.00477 -0.00767 0.00667
O16 -0.00065 -0.00152 -0.00064
O17 0.00421 0.00070 0.00124
O18 -0.13231 0.07956 -0.06226
O19 -0.00089 -0.00059 0.00028
O20 -0.00155 0.00109 0.00177
O21 0.00096 0.00052 0.00080
O22 0.00259 -0.00179 0.00136
O23 0.00004 -0.00268 0.00261
O24 -0.00058 0.00012 0.00108
O25 0.00305 0.00314 0.00181
O26 -0.00085 0.00089 0.00080
O27 0.00349 0.00022 -0.00088
O28 -0.00191 0.00195 -0.00003
O29 -0.00211 0.01229 0.00256
O30 0.00473 -0.00237 0.01041
O31 0.00360 -0.00059 0.00386
O32 -0.00112 -0.00229 0.00028
O33 -0.00009 0.00097 0.00106
O34 0.00195 -0.00215 0.00225
O35 0.00256 0.00651 -0.00557
O36 0.00001 -0.00048 -0.00002
O37 -0.00080 0.00113 0.00103
O38 -0.00226 -0.00046 0.00406
Zn1 -0.00257 -0.00002 0.00179
Zn2 0.00228 -0.00208 0.00709
Sb1 -0.00383 0.00235 0.00283
Sb2 0.00165 -0.00199 -0.00332
Sb3 -0.01453 0.00225 0.00833
Sb4 -0.00245 0.00049 0.00456
Sb5 0.00358 -0.00095 -0.00310
Sb6 0.00018 -0.00010 0.00206
Sb7 -0.00570 0.00128 -0.00591
Sb8 -0.00051 -0.00125 -0.00108
Sb9 0.02364 0.01451 0.00399
Sb10 0.07477 -0.07284 0.05172
Sb11 0.00262 -0.01215 -0.01557
Sb12 0.00039 0.00175 -0.00007
Sb13 -0.00139 -0.00253 -0.00022
Sb14 0.00402 -0.00333 0.00321
Sb15 0.00093 0.00078 -0.00239
Sb16 -0.00519 0.00206 -0.00119
Sb17 -0.00427 0.00181 0.00001
Sb18 -0.00018 0.00269 -0.00383
Sb19 -0.00466 -0.00377 -0.00187
Sb20 0.00082 0.00012 -0.00295
Sb21 -0.00204 0.00535 0.00173
Sb22 -0.00106 0.00072 -0.00432
Sb23 0.00043 -0.00138 0.00081
Sb24 0.00266 -0.00161 -0.00039

O18 moved by -0.01500 0.00000 -0.00002
O1 -0.00321 0.01256 0.00254
O2 -0.00107 -0.00012 -0.00249
O3 0.00310 -0.00413 0.00202
O4 0.00162 0.00005 -0.00318
O5 -0.00375 -0.00068 0.00046
O6 0.00093 -0.00031 0.00085
O7 -0.00288 0.00330 -0.00218
O8 -0.00406 0.00006 0.00144
O9 0.00277 -0.00783 -0.00087
O10 0.00035 -0.00009 0.00076
O11 -0.00158 -0.00017 0.00212
O12 -0.00456 -0.00102 -0.00246
O13 -0.03541 0.00723 -0.00534
O14 -0.00454 0.01222 0.00860
O15 0.00203 0.00692 -0.00514
O16 -0.00099 0.00108 -0.00134
O17 0.00068 0.00202 0.00151
O18 0.13171 -0.08791 0.06103
O19 0.00065 -0.00088 -0.00131
O20 -0.00339 0.00121 0.00042
O21 -0.00100 -0.00050 0.00100
O22 0.00028 -0.00015 -0.00017
O23 -0.00053 -0.00208 0.00209
O24 0.00008 -0.00002 0.00038
O25 0.00077 0.00199 0.00085
O26 -0.00257 0.00150 0.00103
O27 -0.00380 0.00214 0.00162
O28 -0.00147 0.00153 -0.00028
O29 -0.00116 -0.01567 -0.00355
O30 -0.00054 0.00207 -0.00806
O31 0.00163 0.00084 -0.00048
O32 -0.00020 -0.00195 0.00178
O33 -0.00032 0.00048 -0.00044
O34 0.00157 -0.00070 -0.00107
O35 0.00197 0.00399 -0.00314
O36 -0.00157 0.00004 -0.00047
O37 0.00035 -0.00067 -0.00132
O38 0.00149 -0.00144 -0.00157
Zn1 0.00047 -0.00065 0.00265
Zn2 -0.00390 -0.00264 -0.00430
Sb1 0.00155 -0.00005 0.00211
Sb2 -0.00001 -0.00191 -0.00176
Sb3 0.01748 -0.00271 -0.00654
Sb4 0.00535 0.00224 0.00057
Sb5 -0.00157 0.00181 -0.00470
Sb6 0.00443 0.00110 -0.00477
Sb7 0.00034 -0.00106 -0.00113
Sb8 0.00367 -0.00077 0.00277
Sb9 -0.02749 -0.00869 0.00027
Sb10 -0.07784 0.07308 -0.04644
Sb11 -0.00364 0.01585 0.01633
Sb12 0.00002 0.00191 0.00289
Sb13 -0.00102 -0.00322 -0.00057
Sb14 -0.00084 0.00089 -0.00280
Sb15 0.00231 0.00064 -0.00298
Sb16 0.00217 0.00056 0.00130
Sb17 -0.00225 -0.00174 0.00439
Sb18 0.00227 0.00193 -0.00280
Sb19 0.00535 -0.00177 0.00033
Sb20 0.00183 -0.00053 -0.00149
Sb21 0.00332 -0.00665 -0.00369
Sb22 -0.00433 -0.00074 0.00285
Sb23 -0.00157 -0.00017 0.00179
Sb24 0.00051 -0.00163 0.00007

O18 moved by 0.00132 0.01494 -0.00001
O1 -0.02022 0.00223 0.00302
O2 -0.00235 0.00029 -0.00150
O3 0.01413 0.00451 -0.00528
O4 0.00184 0.00446 -0.00300
O5 -0.00228 0.00154 -0.00101
O6 0.00088 0.00055 0.00039
O7 -0.00145 0.00204 -0.00225
O8 -0.00161 -0.00028 -0.00104
O9 0.01935 0.04988 0.00300
O10 -0.00036 -0.00094 -0.00056
O11 -0.00033 -0.00408 0.00241
O12 -0.00268 -0.00361 -0.00273
O13 -0.00600 -0.01188 0.00015
O14 -0.00992 0.01459 0.01759
O15 -0.00376 0.01127 -0.02527
O16 0.00109 0.00381 0.00262
O17 0.00129 0.00505 0.00025
O18 0.07343 -0.38413 0.05033
O19 0.00037 -0.00192 0.00119
O20 -0.00262 0.00110 0.00097
O21 -0.00003 -0.00044 0.00146
O22 0.00047 0.00155 -0.00105
O23 -0.00027 -0.00166 0.00053
O24 0.00142 0.00028 -0.00037
O25 0.00241 0.00724 0.00132
O26 -0.00204 0.00209 0.00120
O27 -0.00347 0.00324 0.00195
O28 -0.00153 0.00122 -0.00033
O29 -0.00100 0.00757 0.00202
O30 0.00495 -0.00178 0.00638
O31 0.00344 -0.00036 0.00301
O32 -0.00064 -0.00185 0.00230
O33 -0.00008 0.00057 -0.00069
O34 0.00087 0.00098 -0.00100
O35 0.00366 -0.00191 -0.00669
O36 -0.00121 0.00042 -0.00092
O37 -0.00034 0.00085 0.00056
O38 0.00211 -0.00271 0.00854
Zn1 -0.00530 -0.00500 -0.00125
Zn2 -0.00030 0.00346 -0.00671
Sb1 0.00080 -0.00203 0.00301
Sb2 0.00000 -0.00190 0.00006
Sb3 0.00844 0.00200 0.00188
Sb4 0.00796 0.00548 -0.00607
Sb5 -0.00658 0.00279 0.00984
Sb6 0.00182 0.00474 0.00073
Sb7 0.00690 -0.00422 0.00312
Sb8 0.00240 -0.00130 0.00367
Sb9 0.00891 0.19761 0.03016
Sb10 -0.07282 0.13082 -0.06371
Sb11 -0.01417 0.00294 -0.01383
Sb12 -0.00048 0.00199 -0.00076
Sb13 -0.00228 -0.00438 0.00066
Sb14 -0.00318 -0.01911 -0.00359
Sb15 0.00220 0.00074 -0.00327
Sb16 -0.00426 0.00358 -0.00046
Sb17 -0.00279 -0.00844 0.00361
Sb18 0.00227 0.00191 -0.00116
Sb19 0.00074 -0.00654 -0.00208
Sb20 0.00094 -0.00139 -0.00295
Sb21 0.00357 -0.01319 -0.00481
Sb22 -0.00275 0.00225 -0.00354
Sb23 -0.00120 -0.00240 0.00123
Sb24 0.00160 -0.00020 -0.00128

O18 moved by -0.00132 -0.01494 0.00001
O1 0.02279 -0.00226 -0.00058
O2 0.00472 0.00004 -0.00420
O3 -0.00990 -0.00049 0.00920
O4 0.00223 -0.00727 -0.00225
O5 -0.00278 -0.00247 0.00012
O6 0.00014 -0.00079 0.00110
O7 0.00120 -0.00099 -0.00077
O8 -0.00157 0.00023 0.00155
O9 -0.01999 -0.04752 -0.00694
O10 -0.00100 0.00105 0.00207
O11 0.00077 0.00305 -0.00153
O12 0.00242 0.00512 0.00073
O13 0.00245 0.01319 -0.00454
O14 0.01196 -0.01667 -0.01672
O15 0.00123 -0.01231 0.02758
O16 -0.00279 -0.00424 -0.00468
O17 0.00362 -0.00238 0.00253
O18 -0.06999 0.39357 -0.04918
O19 -0.00061 0.00047 -0.00223
O20 -0.00232 0.00119 0.00120
O21 -0.00003 0.00045 0.00034
O22 0.00237 -0.00350 0.00223
O23 -0.00023 -0.00313 0.00420
O24 -0.00194 -0.00019 0.00184
O25 0.00143 -0.00218 0.00137
O26 -0.00139 0.00029 0.00064
O27 0.00314 -0.00091 -0.00123
O28 -0.00185 0.00226 0.00004
O29 -0.00215 -0.01146 -0.00303
O30 -0.00083 0.00154 -0.00429
O31 0.00176 0.00062 0.00031
O32 -0.00067 -0.00239 -0.00023
O33 -0.00033 0.00089 0.00133
O34 0.00264 -0.00383 0.00217
O35 0.00084 0.01254 -0.00201
O36 -0.00035 -0.00087 0.00043
O37 -0.00010 -0.00040 -0.00087
O38 -0.00285 0.00078 -0.00612
Zn1 0.00328 0.00435 0.00577
Zn2 -0.00135 -0.00818 0.00961
Sb1 -0.00311 0.00444 0.00193
Sb2 0.00162 -0.00199 -0.00518
Sb3 -0.00560 -0.00241 -0.00011
Sb4 -0.00513 -0.00290 0.01135
Sb5 0.00876 -0.00201 -0.01790
Sb6 0.00278 -0.00375 -0.00355
Sb7 -0.01243 0.00447 -0.01021
Sb8 0.00078 -0.00068 -0.00204
Sb9 -0.01363 -0.21294 -0.02752
Sb10 0.06524 -0.12845 0.06695
Sb11 0.01290 0.00123 0.01494
Sb12 0.00089 0.00163 0.00360
Sb13 -0.00011 -0.00135 -0.00149
Sb14 0.00615 0.01700 0.00393
Sb15 0.00103 0.00068 -0.00210
Sb16 0.00132 -0.00101 0.00062
Sb17 -0.00368 0.00853 0.00087
Sb18 -0.00016 0.00272 -0.00546
Sb19 -0.00001 0.00108 0.00055
Sb20 0.00171 0.00099 -0.00144
Sb21 -0.00228 0.01199 0.00285
Sb22 -0.00267 -0.00234 0.00216
Sb23 0.00008 0.00088 0.00137
Sb24 0.00155 -0.00305 0.00094

O18 moved by 0.00380 0.00517 0.01356
O1 -0.00468 -0.00425 -0.00099
O2 0.00069 0.00027 -0.00401
O3 0.00552 -0.00135 -0.00437
O4 0.00259 -0.00084 -0.00457
O5 -0.00156 0.00032 -0.00152
O6 0.00048 -0.00025 0.00121
O7 0.00073 -0.00029 -0.00195
O8 -0.00167 -0.00013 0.00076
O9 0.00378 0.02486 -0.00448
O10 -0.00051 -0.00050 0.00104
O11 -0.00154 -0.00089 0.00217
O12 0.00039 0.00015 -0.00178
O13 0.01460 -0.00330 -0.00453
O14 -0.00550 0.01125 -0.00614
O15 -0.00104 -0.01638 -0.00228
O16 0.00104 -0.00062 0.00039
O17 0.00267 0.00237 0.00109
O18 -0.06170 -0.06651 -0.06899
O19 0.00033 -0.00018 0.00159
O20 -0.00175 0.00110 0.00247
O21 0.00049 0.00050 0.00149
O22 0.00289 -0.00143 0.00144
O23 -0.00013 -0.00261 0.00275
O24 -0.00081 0.00022 0.00125
O25 0.00265 0.00450 0.00085
O26 -0.00144 0.00121 0.00134
O27 -0.00023 0.00179 0.00025
O28 -0.00096 0.00171 0.00080
O29 -0.00231 0.01221 0.00183
O30 0.00595 -0.00251 0.00824
O31 0.00443 -0.00032 0.00462
O32 -0.00131 -0.00107 0.00195
O33 -0.00035 0.00127 0.00166
O34 0.00183 -0.00142 0.00238
O35 0.00168 0.00258 -0.00329
O36 -0.00044 -0.00035 0.00007
O37 -0.00027 0.00176 0.00267
O38 0.00645 0.00220 0.01366
Zn1 -0.00260 -0.00090 0.00284
Zn2 0.00525 -0.00520 -0.00529
Sb1 -0.00247 0.00103 0.00335
Sb2 0.00089 -0.00158 -0.00367
Sb3 -0.00471 0.00168 0.00741
Sb4 0.00376 0.00094 0.00184
Sb5 0.00161 0.00262 -0.00104
Sb6 0.00349 0.00290 -0.00116
Sb7 -0.00202 -0.00048 -0.00016
Sb8 0.00131 -0.00116 -0.00042
Sb9 0.00951 0.10254 0.03602
Sb10 0.04004 -0.03874 0.05081
Sb11 -0.01365 -0.01240 -0.01073
Sb12 -0.00058 0.00177 -0.00125
Sb13 -0.00102 -0.00281 -0.00077
Sb14 0.00271 -0.00957 0.00138
Sb15 0.00171 0.00027 -0.00399
Sb16 -0.00427 0.00227 -0.00170
Sb17 -0.00522 -0.00044 0.00078
Sb18 0.00006 0.00269 -0.00487
Sb19 -0.00237 -0.00485 -0.00210
Sb20 0.00112 -0.00005 -0.00414
Sb21 0.00042 -0.00385 -0.00004
Sb22 -0.00476 0.00234 -0.00821
Sb23 -0.00059 -0.00285 -0.00075
Sb24 0.00144 -0.00127 -0.00316

O18 moved by -0.00380 -0.00517 -0.01356
O1 0.00684 0.00437 0.00351
O2 0.00163 0.00005 -0.00166
O3 -0.00107 0.00557 0.00810
O4 0.00149 -0.00193 -0.00068
O5 -0.00355 -0.00122 0.00065
O6 0.00055 0.00001 0.00029
O7 -0.00098 0.00142 -0.00109
O8 -0.00149 0.00008 -0.00027
O9 -0.00471 -0.02365 0.00041
O10 -0.00085 0.00063 0.00045
O11 0.00205 -0.00021 -0.00130
O12 -0.00068 0.00129 -0.00025
O13 -0.01854 0.00478 0.00010
O14 0.00761 -0.01337 0.00697
O15 -0.00157 0.01557 0.00411
O16 -0.00269 0.00018 -0.00237
O17 0.00224 0.00034 0.00167
O18 0.05872 0.06514 0.06328
O19 -0.00061 -0.00133 -0.00270
O20 -0.00318 0.00119 -0.00028
O21 -0.00054 -0.00048 0.00032
O22 -0.00003 -0.00053 -0.00024
O23 -0.00037 -0.00218 0.00196
O24 0.00030 -0.00012 0.00021
O25 0.00119 0.00063 0.00182
O26 -0.00198 0.00118 0.00049
O27 -0.00007 0.00056 0.00047
O28 -0.00242 0.00178 -0.00110
O29 -0.00092 -0.01573 -0.00283
O30 -0.00173 0.00221 -0.00600
O31 0.00082 0.00058 -0.00124
O32 -0.00003 -0.00316 0.00013
O33 -0.00007 0.00020 -0.00100
O34 0.00168 -0.00144 -0.00118
O35 0.00282 0.00790 -0.00540
O36 -0.00112 -0.00009 -0.00055
O37 -0.00018 -0.00129 -0.00294
O38 -0.00696 -0.00392 -0.01074
Zn1 0.00051 0.00022 0.00161
Zn2 -0.00675 0.00042 0.00803
Sb1 0.00017 0.00132 0.00159
Sb2 0.00074 -0.00233 -0.00142
Sb3 0.00754 -0.00209 -0.00558
Sb4 -0.00088 0.00176 0.00328
Sb5 0.00049 -0.00172 -0.00682
Sb6 0.00107 -0.00193 -0.00161
Sb7 -0.00339 0.00069 -0.00685
Sb8 0.00185 -0.00085 0.00206
Sb9 -0.01342 -0.10026 -0.03109
Sb10 -0.04130 0.03505 -0.04239
Sb11 0.01225 0.01606 0.01158
Sb12 0.00104 0.00190 0.00404
Sb13 -0.00139 -0.00294 -0.00003
Sb14 0.00040 0.00723 -0.00097
Sb15 0.00153 0.00114 -0.00138
Sb16 0.00126 0.00034 0.00182
Sb17 -0.00127 0.00055 0.00361
Sb18 0.00204 0.00194 -0.00177
Sb19 0.00306 -0.00068 0.00057
Sb20 0.00152 -0.00035 -0.00030
Sb21 0.00086 0.00259 -0.00191
Sb22 -0.00072 -0.00233 0.00668
Sb23 -0.00053 0.00127 0.00333
Sb24 0.00170 -0.00200 0.00286

O19 moved by 0.01500 0.00000 0.00002
O1 0.00122 -0.00091 0.00074
O2 0.00304 -0.00028 -0.00347
O3 0.00027 0.00187 0.00160
O4 0.00331 0.00181 -0.00877
O5 -0.00113 -0.00011 -0.00040
O6 0.00213 0.00386 0.00135
O7 0.00117 0.00122 -0.00145
O8 0.00352 0.00065 -0.00118
O9 -0.00121 0.00046 -0.00232
O10 0.00515 0.01944 0.00328
O11 0.01685 -0.00086 0.00577
O12 0.00498 0.00021 0.00108
O13 0.00014 -0.00251 -0.00550
O14 0.00079 -0.00114 0.00055
O15 -0.00150 -0.00007 0.00131
O16 -0.00241 0.01248 -0.01678
O17 0.00318 0.00219 -0.00006
O18 -0.00183 -0.00061 -0.00117
O19 -0.28577 -0.13110 0.06589
O20 0.00219 0.00075 0.00174
O21 0.00225 -0.00083 0.00089
O22 0.00508 0.00141 0.00008
O23 0.00061 0.00179 0.00258
O24 0.00118 0.00164 -0.00152
O25 0.00139 0.00373 -0.00044
O26 0.00226 0.00057 -0.00039
O27 0.00214 0.00103 -0.00164
O28 -0.02159 0.00737 -0.00155
O29 -0.00280 -0.00236 -0.00195
O30 0.00098 -0.00090 0.00135
O31 0.00175 -0.00156 0.00182
O32 -0.00023 -0.00304 0.00063
O33 -0.00125 -0.00062 0.00271
O34 -0.01212 0.01823 -0.00009
O35 0.00245 0.00536 -0.00341
O36 0.00264 -0.00028 -0.00113
O37 -0.00681 -0.00172 0.00675
O38 -0.00026 -0.00137 0.00196
Zn1 -0.00310 0.00026 0.00874
Zn2 -0.00089 -0.00189 0.00144
Sb1 -0.00465 0.00017 0.00415
Sb2 0.00403 -0.01339 0.00052
Sb3 -0.00110 0.00002 0.00085
Sb4 -0.00636 0.00780 -0.00182
Sb5 0.00147 -0.00034 -0.00390
Sb6 -0.00815 -0.00393 -0.00611
Sb7 -0.00318 -0.00109 -0.00205
Sb8 -0.00097 -0.00092 -0.00034
Sb9 0.00070 0.00297 -0.00019
Sb10 0.00250 -0.00192 0.00351
Sb11 -0.00022 0.00212 0.00000
Sb12 0.19270 0.07172 0.03981
Sb13 -0.00388 -0.00497 0.00113
Sb14 0.00299 -0.00144 0.00157
Sb15 -0.00653 0.00342 -0.00445
Sb16 -0.00228 0.00336 0.00024
Sb17 -0.00187 -0.01313 0.00952
Sb18 -0.00614 -0.00051 -0.00363
Sb19 -0.00012 -0.00268 0.00454
Sb20 -0.00018 0.00037 -0.00193
Sb21 -0.00083 -0.00237 0.00213
Sb22 0.00024 -0.00005 -0.00410
Sb23 0.00588 0.00548 0.00196
Sb24 0.10822 0.01517 -0.10048

O19 moved by -0.01500 0.00000 -0.00002
O1 0.00089 0.00104 0.00185
O2 -0.00075 0.00061 -0.00218
O3 0.00420 0.00230 0.00220
O4 0.00076 -0.00464 0.00359
O5 -0.00400 -0.00080 -0.00045
O6 -0.00112 -0.00410 0.00012
O7 -0.00143 -0.00009 -0.00159
O8 -0.00668 -0.00069 0.00165
O9 0.00016 0.00041 -0.00167
O10 -0.00644 -0.01916 -0.00196
O11 -0.01597 -0.00015 -0.00486
O12 -0.00527 0.00126 -0.00307
O13 -0.00403 0.00393 0.00108
O14 0.00146 -0.00104 0.00031
O15 -0.00113 -0.00067 0.00029
O16 0.00061 -0.01320 0.01500
O17 0.00172 0.00051 0.00283
O18 -0.00028 -0.00174 -0.00221
O19 0.29489 0.13609 -0.05858
O20 -0.00715 0.00155 0.00042
O21 -0.00231 0.00084 0.00091
O22 -0.00225 -0.00338 0.00109
O23 -0.00111 -0.00663 0.00213
O24 -0.00170 -0.00155 0.00297
O25 0.00244 0.00138 0.00312
O26 -0.00569 0.00184 0.00221
O27 -0.00246 0.00132 0.00238
O28 0.01817 -0.00400 0.00150
O29 -0.00045 -0.00132 0.00092
O30 0.00318 0.00064 0.00085
O31 0.00347 0.00183 0.00152
O32 -0.00107 -0.00117 0.00143
O33 0.00085 0.00206 -0.00209
O34 0.01596 -0.02120 0.00123
O35 0.00207 0.00516 -0.00530
O36 -0.00422 -0.00016 0.00065
O37 0.00642 0.00221 -0.00705
O38 -0.00046 -0.00050 0.00052
Zn1 0.00105 -0.00095 -0.00436
Zn2 -0.00072 -0.00286 0.00134
Sb1 0.00241 0.00220 0.00076
Sb2 -0.00233 0.00958 -0.00557
Sb3 0.00407 -0.00047 0.00088
Sb4 0.00928 -0.00512 0.00689
Sb5 0.00059 0.00122 -0.00400
Sb6 0.01275 0.00488 0.00338
Sb7 -0.00222 0.00131 -0.00500
Sb8 0.00411 -0.00104 0.00202
Sb9 -0.00498 0.00128 0.00414
Sb10 -0.00407 -0.00207 0.00410
Sb11 -0.00117 0.00167 0.00085
Sb12 -0.20550 -0.07648 -0.03998
Sb13 0.00148 -0.00078 -0.00194
Sb14 0.00010 -0.00093 -0.00118
Sb15 0.00980 -0.00202 -0.00085
Sb16 -0.00070 -0.00077 -0.00010
Sb17 -0.00464 0.01332 -0.00508
Sb18 0.00831 0.00520 -0.00296
Sb19 0.00086 -0.00282 -0.00607
Sb20 0.00283 -0.00077 -0.00246
Sb21 0.00213 0.00112 -0.00414
Sb22 -0.00565 -0.00002 0.00267
Sb23 -0.00710 -0.00708 0.00060
Sb24 -0.10194 -0.01639 0.09434

O19 moved by 0.00132 0.01494 -0.00001
O1 0.00011 -0.00066 0.00139
O2 0.00228 -0.00035 -0.00321
O3 0.00236 0.00179 0.00049
O4 0.00314 0.00097 -0.00718
O5 -0.00181 0.00010 -0.00084
O6 0.00304 0.00453 0.00199
O7 0.00012 0.00218 -0.00135
O8 -0.00073 0.00022 -0.00062
O9 0.00042 0.00137 -0.00129
O10 0.01040 0.01103 -0.00582
O11 0.00735 -0.00298 0.00312
O12 0.00176 -0.00043 -0.00022
O13 -0.00389 0.00039 -0.00063
O14 0.00067 -0.00045 0.00232
O15 -0.00161 -0.00059 -0.00051
O16 0.00428 0.00796 -0.00890
O17 0.00263 0.00177 0.00043
O18 -0.00098 -0.00234 -0.00058
O19 -0.15632 -0.12581 0.03229
O20 -0.00104 0.00145 0.00252
O21 0.00026 -0.00065 0.00085
O22 0.00535 0.00156 -0.00001
O23 -0.00011 0.00103 0.00178
O24 0.00139 0.00112 -0.00098
O25 0.00161 0.00307 0.00054
O26 -0.00063 0.00062 0.00053
O27 0.00086 0.00134 -0.00062
O28 -0.00518 0.00994 -0.01791
O29 -0.00191 -0.00161 -0.00105
O30 0.00154 -0.00068 0.00199
O31 0.00225 -0.00073 0.00242
O32 -0.00173 -0.00336 0.00132
O33 -0.00082 -0.00046 0.00126
O34 0.01082 0.02173 0.00196
O35 0.00235 0.00508 -0.00398
O36 -0.00035 0.00069 -0.00090
O37 -0.00155 -0.00335 0.00622
O38 -0.00007 -0.00160 0.00247
Zn1 -0.00244 0.00011 0.00628
Zn2 -0.00104 -0.00172 0.00107
Sb1 -0.00309 -0.00041 0.00407
Sb2 0.00044 -0.01278 -0.00080
Sb3 0.00227 -0.00024 0.00065
Sb4 -0.00120 0.00515 0.00025
Sb5 0.00096 -0.00013 -0.00293
Sb6 -0.00425 -0.00076 -0.00536
Sb7 -0.00264 -0.00053 -0.00259
Sb8 0.00275 -0.00238 0.00209
Sb9 -0.00078 0.00633 0.00108
Sb10 -0.00127 -0.00462 -0.00145
Sb11 -0.00090 0.00199 -0.00064
Sb12 0.09458 0.06440 0.02112
Sb13 -0.00271 -0.00349 0.00093
Sb14 0.00215 -0.00239 0.00136
Sb15 -0.00003 0.00203 -0.00334
Sb16 -0.00164 0.00235 -0.00072
Sb17 -0.00451 -0.01144 0.01189
Sb18 -0.00267 -0.00004 -0.00484
Sb19 0.00001 -0.00269 0.00146
Sb20 0.00198 -0.00324 -0.00349
Sb21 0.00019 -0.00276 0.00090
Sb22 -0.00169 0.00021 -0.00457
Sb23 0.00531 0.00627 0.00346
Sb24 0.03398 0.02687 -0.03519

O19 moved by -0.00132 -0.01494 0.00001
O1 0.00206 0.00079 0.00116
O2 0.00001 0.00068 -0.00246
O3 0.00208 0.00237 0.00331
O4 0.00093 -0.00376 0.00198
O5 -0.00331 -0.00102 -0.00002
O6 -0.00202 -0.00476 -0.00051
O7 -0.00039 -0.00105 -0.00168
O8 -0.00244 -0.00028 0.00109
O9 -0.00144 -0.00049 -0.00268
O10 -0.01142 -0.01068 0.00708
O11 -0.00685 0.00185 -0.00227
O12 -0.00207 0.00186 -0.00181
O13 -0.00002 0.00097 -0.00383
O14 0.00156 -0.00172 -0.00142
O15 -0.00101 -0.00015 0.00213
O16 -0.00623 -0.00853 0.00698
O17 0.00226 0.00094 0.00234
O18 -0.00112 -0.00001 -0.00278
O19 0.16103 0.12658 -0.03152
O20 -0.00390 0.00085 -0.00036
O21 -0.00032 0.00069 0.00097
O22 -0.00254 -0.00351 0.00120
O23 -0.00039 -0.00580 0.00292
O24 -0.00188 -0.00104 0.00242
O25 0.00223 0.00204 0.00214
O26 -0.00282 0.00175 0.00133
O27 -0.00119 0.00101 0.00136
O28 0.00185 -0.00648 0.01737
O29 -0.00132 -0.00206 0.00002
O30 0.00264 0.00043 0.00022
O31 0.00298 0.00099 0.00092
O32 0.00039 -0.00088 0.00078
O33 0.00041 0.00191 -0.00064
O34 -0.00769 -0.02514 -0.00096
O35 0.00216 0.00545 -0.00472
O36 -0.00122 -0.00114 0.00042
O37 0.00110 0.00386 -0.00654
O38 -0.00065 -0.00028 0.00001
Zn1 0.00039 -0.00080 -0.00185
Zn2 -0.00056 -0.00303 0.00170
Sb1 0.00084 0.00277 0.00085
Sb2 0.00119 0.00891 -0.00424
Sb3 0.00072 -0.00019 0.00109
Sb4 0.00409 -0.00246 0.00491
Sb5 0.00111 0.00100 -0.00497
Sb6 0.00880 0.00177 0.00258
Sb7 -0.00277 0.00074 -0.00444
Sb8 0.00045 0.00039 -0.00040
Sb9 -0.00353 -0.00208 0.00282
Sb10 -0.00027 0.00061 0.00894
Sb11 -0.00051 0.00180 0.00148
Sb12 -0.09921 -0.06216 -0.01917
Sb13 0.00031 -0.00223 -0.00174
Sb14 0.00091 0.00002 -0.00097
Sb15 0.00332 -0.00062 -0.00206
Sb16 -0.00135 0.00022 0.00086
Sb17 -0.00193 0.01158 -0.00754
Sb18 0.00480 0.00466 -0.00175
Sb19 0.00071 -0.00281 -0.00302
Sb20 0.00065 0.00284 -0.00092
Sb21 0.00112 0.00148 -0.00291
Sb22 -0.00373 -0.00028 0.00316
Sb23 -0.00645 -0.00781 -0.00089
Sb24 -0.03052 -0.03054 0.03453

O19 moved by 0.00380 0.00517 0.01356
O1 0.00498 0.00055 0.00082
O2 0.00142 -0.00021 -0.00272
O3 -0.00090 0.00197 0.00485
O4 0.00253 -0.00136 -0.00336
O5 -0.00186 -0.00042 -0.00084
O6 -0.00033 0.00026 0.00016
O7 -0.00043 0.00196 -0.00230
O8 -0.00063 0.00008 -0.00098
O9 0.00111 0.00051 -0.00096
O10 0.00507 0.00088 -0.00952
O11 0.00820 0.00073 -0.00183
O12 0.00060 0.00070 -0.00130
O13 -0.00689 0.00311 0.00130
O14 0.00058 0.00015 0.00352
O15 -0.00077 0.00039 0.00734
O16 -0.00991 -0.00291 -0.00688
O17 0.00275 0.00062 0.00246
O18 -0.00048 0.00005 0.00021
O19 -0.06214 -0.04986 -0.15852
O20 -0.00174 0.00136 0.00101
O21 -0.00002 0.00082 0.00195
O22 0.00248 -0.00014 -0.00121
O23 -0.00006 -0.00124 0.00206
O24 -0.00119 -0.00023 0.00085
O25 0.00261 0.00195 0.00223
O26 -0.00219 -0.00016 0.00214
O27 -0.00066 0.00153 0.00100
O28 -0.00167 -0.00491 0.00472
O29 -0.00039 -0.00176 0.00086
O30 0.00158 -0.00019 0.00297
O31 0.00186 0.00045 0.00163
O32 0.00031 -0.00167 0.00216
O33 0.00060 -0.00023 -0.00079
O34 0.00411 0.00880 -0.00285
O35 0.00198 0.00623 -0.00320
O36 -0.00039 0.00000 -0.00130
O37 0.00302 0.00402 0.01145
O38 -0.00010 -0.00040 0.00453
Zn1 -0.00039 0.00059 0.00286
Zn2 -0.00125 -0.00311 -0.00040
Sb1 -0.00207 0.00044 0.00348
Sb2 0.00386 -0.00179 -0.00033
Sb3 0.00451 -0.00106 0.00098
Sb4 -0.00130 0.00324 0.00285
Sb5 0.00255 0.00029 -0.00746
Sb6 0.00051 -0.00251 -0.00011
Sb7 -0.00418 0.00114 -0.00524
Sb8 0.00124 -0.00020 0.00354
Sb9 -0.00467 0.00047 -0.00758
Sb10 -0.00103 -0.00867 -0.00202
Sb11 -0.00204 0.00131 -0.00297
Sb12 0.11647 0.06165 0.05037
Sb13 -0.00085 -0.00180 -0.00097
Sb14 0.00022 -0.00069 0.00031
Sb15 0.00206 0.00082 -0.00382
Sb16 -0.00105 0.00031 -0.00097
Sb17 -0.00379 -0.00121 0.00884
Sb18 -0.00053 0.00131 -0.00270
Sb19 -0.00019 -0.00250 -0.00327
Sb20 0.00196 -0.00029 -0.00047
Sb21 0.00132 -0.00179 -0.00227
Sb22 -0.00107 -0.00406 -0.00461
Sb23 -0.00467 0.00120 -0.00114
Sb24 -0.05865 -0.01453 0.11141

O19 moved by -0.00380 -0.00517 -0.01356
O1 -0.00279 -0.00041 0.00171
O2 0.00088 0.00053 -0.00296
O3 0.00529 0.00220 -0.00104
O4 0.00154 -0.00142 -0.00188
O5 -0.00324 -0.00049 -0.00004
O6 0.00135 -0.00050 0.00132
O7 0.00017 -0.00081 -0.00076
O8 -0.00252 -0.00013 0.00146
O9 -0.00214 0.00036 -0.00303
O10 -0.00643 -0.00068 0.01098
O11 -0.00764 -0.00182 0.00270
O12 -0.00092 0.00074 -0.00074
O13 0.00292 -0.00172 -0.00572
O14 0.00165 -0.00231 -0.00262
O15 -0.00185 -0.00112 -0.00561
O16 0.00820 0.00236 0.00492
O17 0.00215 0.00208 0.00032
O18 -0.00162 -0.00238 -0.00353
O19 0.06397 0.04922 0.15857
O20 -0.00319 0.00094 0.00118
O21 -0.00004 -0.00080 -0.00013
O22 0.00036 -0.00180 0.00238
O23 -0.00044 -0.00354 0.00266
O24 0.00068 0.00032 0.00062
O25 0.00124 0.00315 0.00045
O26 -0.00125 0.00254 -0.00029
O27 0.00034 0.00082 -0.00027
O28 -0.00159 0.00844 -0.00498
O29 -0.00283 -0.00191 -0.00188
O30 0.00261 -0.00008 -0.00077
O31 0.00339 -0.00018 0.00174
O32 -0.00165 -0.00255 -0.00008
O33 -0.00101 0.00168 0.00145
O34 -0.00070 -0.01169 0.00405
O35 0.00253 0.00430 -0.00549
O36 -0.00118 -0.00044 0.00080
O37 -0.00362 -0.00371 -0.01232
O38 -0.00062 -0.00150 -0.00207
Zn1 -0.00166 -0.00126 0.00159
Zn2 -0.00035 -0.00164 0.00317
Sb1 -0.00020 0.00191 0.00146
Sb2 -0.00223 -0.00207 -0.00476
Sb3 -0.00152 0.00062 0.00078
Sb4 0.00419 -0.00055 0.00233
Sb5 -0.00045 0.00059 -0.00048
Sb6 0.00408 0.00349 -0.00262
Sb7 -0.00126 -0.00092 -0.00179
Sb8 0.00192 -0.00178 -0.00187
Sb9 0.00034 0.00374 0.01136
Sb10 -0.00049 0.00459 0.00952
Sb11 0.00061 0.00247 0.00382
Sb12 -0.12068 -0.06021 -0.04679
Sb13 -0.00155 -0.00394 0.00014
Sb14 0.00284 -0.00167 0.00011
Sb15 0.00121 0.00060 -0.00157
Sb16 -0.00195 0.00228 0.00109
Sb17 -0.00269 0.00129 -0.00437
Sb18 0.00264 0.00331 -0.00391
Sb19 0.00090 -0.00301 0.00171
Sb20 0.00070 -0.00013 -0.00397
Sb21 -0.00001 0.00050 0.00027
Sb22 -0.00440 0.00409 0.00315
Sb23 0.00354 -0.00286 0.00370
Sb24 0.06450 0.01287 -0.11319

O20 moved by 0.01500 0.00000 0.00002
O1 0.00133 0.00041 0.00252
O2 0.00049 0.00062 -0.00219
O3 0.00218 0.00229 0.00098
O4 0.00262 -0.00138 0.00018
O5 -0.00809 0.00107 -0.00239
O6 0.01200 0.01497 -0.00006
O7 -0.00113 -0.00291 0.00106
O8 -0.00627 -0.00033 0.00101
O9 0.00092 -0.00092 -0.00064
O10 -0.00043 0.00216 0.00002
O11 -0.00059 -0.00040 0.00024
O12 -0.00129 0.00043 -0.00026
O13 -0.00215 0.00088 -0.00121
O14 0.00134 -0.00132 0.00069
O15 0.00019 -0.00036 0.00040
O16 -0.00036 0.00121 -0.00029
O17 0.00203 0.00228 0.00149
O18 -0.00013 -0.00141 -0.00108
O19 0.00458 0.00030 -0.00142
O20 -0.23924 0.03937 -0.00024
O21 -0.00876 -0.00537 -0.00320
O22 0.01247 -0.01111 0.02961
O23 0.00045 -0.02219 0.00461
O24 -0.00158 0.00140 0.00232
O25 0.00210 0.00339 0.00223
O26 -0.00289 0.00413 -0.00081
O27 -0.00080 0.00077 0.00190
O28 -0.00005 0.00213 0.00018
O29 -0.00131 -0.00301 -0.00025
O30 0.01007 -0.00288 0.00649
O31 0.07999 -0.01680 0.02177
O32 -0.00063 -0.00243 -0.00010
O33 0.00048 -0.00178 -0.00282
O34 0.01326 0.00139 0.00102
O35 0.00587 0.00416 -0.01219
O36 -0.00602 -0.00519 0.02304
O37 0.00292 -0.00444 -0.00206
O38 0.00266 -0.00334 0.00589
Zn1 -0.00032 -0.00119 0.00093
Zn2 -0.00228 -0.00385 0.00221
Sb1 0.00583 0.00197 -0.00571
Sb2 -0.00823 -0.00846 -0.00644
Sb3 0.00243 0.00122 -0.00161
Sb4 0.00312 0.00124 0.00275
Sb5 -0.00025 0.00248 -0.00115
Sb6 0.00602 -0.00151 -0.00140
Sb7 -0.00316 -0.00134 -0.00574
Sb8 0.00533 0.00825 -0.00285
Sb9 -0.00322 0.00215 0.00250
Sb10 -0.00223 -0.00174 0.00248
Sb11 -0.00298 0.00343 -0.00423
Sb12 -0.00596 -0.00256 0.00143
Sb13 0.00182 -0.00567 -0.00033
Sb14 -0.00003 -0.00023 0.00001
Sb15 0.00633 -0.00035 0.00272
Sb16 0.02593 0.00545 0.00857
Sb17 -0.01414 -0.00387 -0.00069
Sb18 0.05150 0.02301 -0.01087
Sb19 0.00137 -0.00234 -0.00164
Sb20 0.08195 -0.01926 -0.04816
Sb21 0.00127 0.00055 -0.00248
Sb22 -0.02214 0.00539 -0.01074
Sb23 -0.00399 0.00160 0.00208
Sb24 -0.00024 -0.00018 0.00193

O20 moved by -0.01500 0.00000 -0.00002
O1 0.00085 -0.00028 0.00007
O2 0.00180 -0.00029 -0.00346
O3 0.00224 0.00188 0.00279
O4 0.00144 -0.00140 -0.00537
O5 0.00292 -0.00196 0.00151
O6 -0.01102 -0.01515 0.00168
O7 0.00086 0.00400 -0.00405
O8 0.00304 0.00027 -0.00054
O9 -0.00195 0.00179 -0.00334
O10 -0.00092 -0.00205 0.00147
O11 0.00107 -0.00070 0.00064
O12 0.00097 0.00101 -0.00174
O13 -0.00177 0.00049 -0.00322
O14 0.00089 -0.00085 0.00019
O15 -0.00278 -0.00040 0.00120
O16 -0.00133 -0.00164 -0.00170
O17 0.00288 0.00045 0.00128
O18 -0.00197 -0.00094 -0.00231
O19 -0.00476 -0.00175 0.00037
O20 0.23682 -0.03706 -0.00360
O21 0.00859 0.00509 0.00515
O22 -0.00957 0.00902 -0.02804
O23 -0.00087 0.01701 0.00017
O24 0.00112 -0.00131 -0.00088
O25 0.00175 0.00175 0.00046
O26 -0.00054 -0.00170 0.00263
O27 0.00047 0.00156 -0.00114
O28 -0.00332 0.00136 -0.00049
O29 -0.00191 -0.00067 -0.00078
O30 -0.00547 0.00248 -0.00442
O31 -0.07764 0.01787 -0.01904
O32 -0.00075 -0.00181 0.00218
O33 -0.00094 0.00318 0.00342
O34 -0.00962 -0.00423 0.00020
O35 -0.00124 0.00633 0.00325
O36 0.00418 0.00467 -0.02349
O37 -0.00339 0.00496 0.00172
O38 -0.00331 0.00150 -0.00348
Zn1 -0.00172 0.00051 0.00349
Zn2 0.00070 -0.00095 0.00059
Sb1 -0.00805 0.00039 0.01061
Sb2 0.00975 0.00457 0.00136
Sb3 0.00057 -0.00165 0.00330
Sb4 -0.00023 0.00145 0.00239
Sb5 0.00233 -0.00156 -0.00670
Sb6 -0.00144 0.00249 -0.00138
Sb7 -0.00229 0.00152 -0.00135
Sb8 -0.00207 -0.01013 0.00445
Sb9 -0.00110 0.00208 0.00143
Sb10 0.00068 -0.00227 0.00506
Sb11 0.00151 0.00037 0.00504
Sb12 0.00628 0.00612 0.00136
Sb13 -0.00424 -0.00013 -0.00044
Sb14 0.00306 -0.00214 0.00039
Sb15 -0.00290 0.00183 -0.00800
Sb16 -0.02989 -0.00223 -0.00982
Sb17 0.00763 0.00397 0.00505
Sb18 -0.04442 -0.01904 0.00623
Sb19 -0.00068 -0.00314 0.00009
Sb20 -0.08328 0.01902 0.04913
Sb21 0.00006 -0.00180 0.00045
Sb22 0.01669 -0.00557 0.00964
Sb23 0.00287 -0.00315 0.00057
Sb24 0.00335 -0.00308 -0.00224

O20 moved by 0.00132 0.01494 -0.00001
O1 0.00122 0.00015 0.00187
O2 0.00124 0.00002 -0.00246
O3 0.00205 0.00205 0.00236
O4 0.00153 -0.00125 -0.00283
O5 -0.00066 -0.00141 0.00010
O6 0.01001 -0.00239 -0.00756
O7 -0.00030 0.00169 -0.00184
O8 -0.00090 0.00155 0.00037
O9 -0.00048 0.00058 -0.00220
O10 -0.00060 0.00144 0.00120
O11 0.00037 0.00008 0.00106
O12 0.00003 0.00120 -0.00088
O13 -0.00237 0.00072 -0.00222
O14 0.00114 -0.00102 -0.00013
O15 -0.00151 -0.00067 0.00141
O16 -0.00086 -0.00046 -0.00036
O17 0.00478 0.00317 0.00397
O18 -0.00104 -0.00124 -0.00166
O19 -0.00013 -0.00032 -0.00038
O20 0.01423 -0.05384 0.03837
O21 -0.00256 0.00935 -0.01445
O22 -0.00015 -0.00170 0.00265
O23 -0.00908 0.00055 -0.00126
O24 0.00008 -0.00001 0.00044
O25 0.00251 0.00314 0.00095
O26 -0.00272 0.01068 -0.00206
O27 -0.00058 0.00223 -0.00121
O28 -0.00152 0.00292 0.00019
O29 -0.00151 -0.00182 -0.00048
O30 0.00451 -0.00104 0.00058
O31 -0.00953 -0.00543 0.00011
O32 0.00157 -0.00196 -0.00066
O33 0.00214 0.00363 0.00074
O34 0.00131 -0.00130 0.00122
O35 0.00163 0.00342 -0.00417
O36 -0.00859 -0.00042 -0.02969
O37 0.00016 0.00051 -0.00012
O38 0.00031 -0.00056 -0.00008
Zn1 -0.00074 -0.00039 0.00183
Zn2 -0.00141 -0.00128 0.00246
Sb1 -0.00042 -0.00004 0.00720
Sb2 -0.00032 -0.00426 -0.00408
Sb3 0.00179 -0.00067 0.00108
Sb4 0.00070 0.00089 0.00118
Sb5 0.00168 0.00115 -0.00526
Sb6 0.00190 -0.00116 -0.00103
Sb7 -0.00360 0.00050 -0.00418
Sb8 0.00091 -0.00581 0.00114
Sb9 -0.00205 0.00206 0.00125
Sb10 -0.00062 -0.00185 0.00403
Sb11 -0.00119 0.00197 0.00075
Sb12 0.00016 0.00109 0.00068
Sb13 -0.00581 -0.00761 -0.00231
Sb14 0.00145 -0.00141 0.00002
Sb15 -0.00271 -0.00813 0.00030
Sb16 -0.00113 0.02027 0.00261
Sb17 -0.00283 0.00076 0.00129
Sb18 0.01749 0.01650 -0.00160
Sb19 0.00086 -0.00512 0.00069
Sb20 -0.00828 0.02914 0.00787
Sb21 0.00062 -0.00179 0.00019
Sb22 -0.00231 -0.00192 0.00222
Sb23 -0.00186 -0.00174 0.00126
Sb24 0.00198 -0.00342 -0.00046

O20 moved by -0.00132 -0.01494 0.00001
O1 0.00095 -0.00002 0.00069
O2 0.00106 0.00030 -0.00322
O3 0.00238 0.00212 0.00142
O4 0.00255 -0.00152 -0.00246
O5 -0.00445 0.00050 -0.00100
O6 -0.00914 0.00212 0.00917
O7 0.00004 -0.00054 -0.00120
O8 -0.00228 -0.00158 0.00014
O9 -0.00056 0.00029 -0.00179
O10 -0.00076 -0.00133 0.00029
O11 0.00010 -0.00118 -0.00018
O12 -0.00034 0.00024 -0.00114
O13 -0.00154 0.00065 -0.00224
O14 0.00110 -0.00117 0.00097
O15 -0.00110 -0.00006 0.00020
O16 -0.00084 0.00002 -0.00167
O17 0.00005 -0.00044 -0.00130
O18 -0.00108 -0.00111 -0.00173
O19 -0.00015 -0.00117 -0.00066
O20 -0.01978 0.05628 -0.03547
O21 0.00246 -0.00907 0.01587
O22 0.00293 -0.00019 -0.00160
O23 0.00877 -0.00542 0.00601
O24 -0.00061 0.00013 0.00103
O25 0.00131 0.00198 0.00170
O26 -0.00076 -0.00829 0.00383
O27 0.00027 0.00012 0.00191
O28 -0.00184 0.00056 -0.00048
O29 -0.00175 -0.00186 -0.00058
O30 -0.00025 0.00073 0.00165
O31 0.01491 0.00552 0.00333
O32 -0.00284 -0.00230 0.00270
O33 -0.00248 -0.00214 -0.00011
O34 0.00219 -0.00157 -0.00007
O35 0.00289 0.00710 -0.00454
O36 0.00705 0.00012 0.02929
O37 -0.00059 -0.00010 -0.00018
O38 -0.00100 -0.00134 0.00256
Zn1 -0.00133 -0.00028 0.00263
Zn2 -0.00021 -0.00345 0.00034
Sb1 -0.00184 0.00240 -0.00217
Sb2 0.00194 0.00034 -0.00102
Sb3 0.00119 0.00022 0.00066
Sb4 0.00218 0.00182 0.00396
Sb5 0.00038 -0.00031 -0.00261
Sb6 0.00269 0.00213 -0.00177
Sb7 -0.00179 -0.00033 -0.00283
Sb8 0.00226 0.00379 0.00048
Sb9 -0.00225 0.00217 0.00268
Sb10 -0.00093 -0.00216 0.00354
Sb11 -0.00023 0.00183 0.00008
Sb12 0.00026 0.00260 0.00216
Sb13 0.00354 0.00182 0.00153
Sb14 0.00163 -0.00096 0.00041
Sb15 0.00587 0.00951 -0.00556
Sb16 -0.00174 -0.01770 -0.00221
Sb17 -0.00362 -0.00063 0.00317
Sb18 -0.01574 -0.01198 -0.00514
Sb19 -0.00008 -0.00037 -0.00216
Sb20 0.01157 -0.02968 -0.01303
Sb21 0.00067 0.00051 -0.00212
Sb22 -0.00319 0.00190 -0.00369
Sb23 0.00069 0.00022 0.00135
Sb24 0.00120 0.00018 0.00012

O20 moved by 0.00380 0.00517 0.01356
O1 0.00128 0.00056 0.00539
O2 0.00063 0.00094 0.00082
O3 0.00165 0.00300 0.00432
O4 0.00236 -0.00149 0.00209
O5 -0.00685 -0.00164 0.00740
O6 -0.00288 -0.01277 -0.00896
O7 0.00080 -0.00745 0.00277
O8 -0.00281 -0.00103 -0.00085
O9 0.00066 -0.00227 -0.00023
O10 -0.00136 -0.00136 0.00008
O11 0.00025 -0.00022 0.00033
O12 0.00066 0.00188 0.00163
O13 -0.00253 0.00054 -0.00086
O14 0.00112 -0.00192 0.00228
O15 -0.00098 0.00017 0.00335
O16 -0.00112 0.00159 0.00017
O17 0.00401 0.00383 0.00321
O18 -0.00024 -0.00140 -0.00029
O19 0.00150 0.00089 -0.00141
O20 -0.04628 0.02384 -0.21369
O21 -0.00659 -0.01468 -0.00265
O22 0.00773 -0.00416 0.01211
O23 -0.00473 -0.01264 -0.00086
O24 0.00304 -0.00054 -0.00286
O25 0.00327 0.00556 0.00422
O26 -0.00198 0.00621 -0.00092
O27 -0.00035 0.00015 0.00382
O28 -0.00250 0.00053 -0.00169
O29 -0.00037 -0.00440 0.00226
O30 0.02839 -0.01037 0.00338
O31 0.03330 -0.00761 -0.00234
O32 -0.00200 -0.00373 -0.00050
O33 -0.00057 -0.00141 -0.00254
O34 0.00267 0.00151 -0.00003
O35 -0.00331 0.00762 -0.00209
O36 0.01483 -0.01778 0.06255
O37 0.00162 -0.00345 -0.00340
O38 0.00400 -0.00202 0.00368
Zn1 -0.00092 -0.00203 -0.00029
Zn2 -0.00003 -0.00057 0.00067
Sb1 -0.00348 0.00410 -0.01383
Sb2 0.00302 0.00091 0.00295
Sb3 0.00158 0.00234 -0.00491
Sb4 0.00093 -0.00141 -0.00179
Sb5 0.00266 -0.00306 -0.00551
Sb6 0.00235 0.00276 -0.00235
Sb7 -0.00419 -0.00339 -0.00947
Sb8 0.00200 0.00436 0.00114
Sb9 -0.00187 0.00152 -0.00128
Sb10 -0.00096 -0.00127 0.00142
Sb11 -0.00560 0.00528 -0.00862
Sb12 -0.00117 -0.00296 0.00225
Sb13 -0.00523 -0.00800 0.00247
Sb14 0.00227 0.00002 -0.00591
Sb15 0.00868 0.00487 0.00654
Sb16 -0.00147 0.02103 0.05299
Sb17 -0.00524 -0.00173 -0.00253
Sb18 0.02538 0.01381 0.01820
Sb19 -0.00060 -0.00189 -0.00326
Sb20 -0.03272 0.01952 0.08488
Sb21 0.00145 0.00140 -0.00451
Sb22 -0.01426 -0.00018 0.00418
Sb23 -0.00065 0.00176 0.00327
Sb24 0.00175 -0.00169 0.00359

O20 moved by -0.00380 -0.00517 -0.01356
O1 0.00087 -0.00043 -0.00287
O2 0.00167 -0.00062 -0.00653
O3 0.00279 0.00114 -0.00055
O4 0.00173 -0.00129 -0.00739
O5 0.00169 0.00075 -0.00827
O6 0.00411 0.01259 0.01041
O7 -0.00104 0.00855 -0.00581
O8 -0.00033 0.00099 0.00134
O9 -0.00171 0.00315 -0.00377
O10 -0.00001 0.00149 0.00140
O11 0.00020 -0.00086 0.00052
O12 -0.00099 -0.00046 -0.00370
O13 -0.00135 0.00082 -0.00363
O14 0.00112 -0.00025 -0.00143
O15 -0.00164 -0.00091 -0.00175
O16 -0.00057 -0.00204 -0.00222
O17 0.00087 -0.00114 -0.00046
O18 -0.00188 -0.00093 -0.00311
O19 -0.00178 -0.00236 0.00037
O20 0.04441 -0.02150 0.21621
O21 0.00663 0.01488 0.00459
O22 -0.00497 0.00237 -0.01124
O23 0.00413 0.00794 0.00556
O24 -0.00359 0.00065 0.00436
O25 0.00055 -0.00048 -0.00156
O26 -0.00145 -0.00389 0.00278
O27 0.00004 0.00220 -0.00309
O28 -0.00087 0.00298 0.00140
O29 -0.00288 0.00072 -0.00330
O30 -0.02447 0.01020 -0.00115
O31 -0.02815 0.00799 0.00596
O32 0.00070 -0.00049 0.00258
O33 0.00017 0.00288 0.00320
O34 0.00079 -0.00438 0.00118
O35 0.00795 0.00287 -0.00674
O36 -0.01605 0.01629 -0.06137
O37 -0.00208 0.00392 0.00313
O38 -0.00473 0.00013 -0.00119
Zn1 -0.00115 0.00137 0.00477
Zn2 -0.00160 -0.00421 0.00212
Sb1 0.00113 -0.00180 0.01874
Sb2 -0.00144 -0.00488 -0.00812
Sb3 0.00139 -0.00278 0.00674
Sb4 0.00196 0.00410 0.00698
Sb5 -0.00060 0.00398 -0.00239
Sb6 0.00226 -0.00180 -0.00039
Sb7 -0.00118 0.00365 0.00250
Sb8 0.00113 -0.00644 0.00056
Sb9 -0.00244 0.00271 0.00523
Sb10 -0.00060 -0.00276 0.00618
Sb11 0.00423 -0.00150 0.00950
Sb12 0.00162 0.00665 0.00059
Sb13 0.00290 0.00221 -0.00332
Sb14 0.00083 -0.00238 0.00635
Sb15 -0.00549 -0.00342 -0.01200
Sb16 -0.00367 -0.01720 -0.05772
Sb17 -0.00115 0.00189 0.00702
Sb18 -0.02132 -0.00983 -0.02399
Sb19 0.00133 -0.00362 0.00173
Sb20 0.03242 -0.02003 -0.08721
Sb21 -0.00017 -0.00270 0.00255
Sb22 0.00879 0.00016 -0.00568
Sb23 -0.00049 -0.00332 -0.00070
Sb24 0.00141 -0.00156 -0.00393

O21 moved by 0.01500 0.00000 0.00002
O1 0.00149 -0.00003 0.00316
O2 0.00065 0.00034 -0.00125
O3 0.00204 0.00240 0.00082
O4 0.00188 -0.00076 -0.00523
O5 -0.00268 -0.00027 -0.00060
O6 0.00088 0.00194 0.00001
O7 -0.00042 0.00052 -0.00051
O8 -0.00288 0.00298 0.00180
O9 0.00150 -0.00069 -0.00120
O10 -0.00036 -0.00055 0.00022
O11 -0.00094 -0.00039 0.00164
O12 -0.00010 0.00083 0.00004
O13 -0.00271 0.00056 -0.00179
O14 0.00177 -0.00073 -0.00377
O15 0.00019 -0.00032 0.00014
O16 -0.00040 -0.00073 -0.00083
O17 -0.00033 0.00152 0.00033
O18 -0.00008 -0.00126 -0.00136
O19 0.00215 -0.00064 -0.00118
O20 -0.01115 -0.00055 -0.00318
O21 -0.14370 -0.14199 -0.06943
O22 0.00127 -0.00078 0.00071
O23 -0.00071 -0.00066 0.00201
O24 -0.00127 0.00075 0.00012
O25 0.00302 0.00166 0.00451
O26 -0.00672 0.01946 -0.00251
O27 -0.00384 0.00016 0.00131
O28 0.00339 0.00162 0.00327
O29 -0.00082 -0.00202 -0.00028
O30 0.01999 0.00940 0.00705
O31 0.01183 0.00586 -0.00674
O32 0.03723 0.01502 0.00656
O33 0.00755 0.00921 0.00155
O34 0.00293 -0.00228 -0.00072
O35 0.00344 -0.00174 -0.00535
O36 -0.00260 0.00070 -0.00104
O37 0.00450 -0.00504 0.00021
O38 0.00608 -0.00340 0.00196
Zn1 -0.00024 -0.00095 0.00204
Zn2 -0.01001 0.00330 0.00888
Sb1 -0.00007 0.00092 0.00246
Sb2 -0.00134 -0.00450 -0.00235
Sb3 0.00282 -0.00008 -0.00085
Sb4 0.00145 0.00189 -0.00004
Sb5 0.00042 0.00062 -0.00177
Sb6 0.00393 -0.00066 -0.00303
Sb7 -0.00258 -0.00031 -0.00577
Sb8 0.00139 -0.00513 -0.00264
Sb9 -0.00294 0.00232 0.00234
Sb10 -0.00214 -0.00122 0.00481
Sb11 -0.00674 0.00438 -0.00528
Sb12 -0.00204 0.00345 0.00058
Sb13 0.00071 -0.01205 0.00143
Sb14 -0.00023 -0.00133 -0.00011
Sb15 0.05298 0.02062 0.05291
Sb16 0.05172 0.08150 0.01156
Sb17 -0.00409 -0.00007 0.00364
Sb18 0.00422 0.00223 -0.00381
Sb19 0.00277 0.00246 -0.00539
Sb20 0.00536 -0.00327 0.00443
Sb21 0.00349 -0.00429 0.00535
Sb22 -0.01493 0.00436 0.00166
Sb23 -0.01570 -0.00508 -0.00275
Sb24 -0.00028 0.00079 0.00128

O21 moved by -0.01500 0.00000 -0.00002
O1 0.00068 0.00016 -0.00060
O2 0.00165 -0.00002 -0.00442
O3 0.00239 0.00177 0.00297
O4 0.00219 -0.00201 -0.00003
O5 -0.00242 -0.00064 -0.00027
O6 0.00017 -0.00217 0.00148
O7 0.00016 0.00061 -0.00252
O8 -0.00029 -0.00303 -0.00133
O9 -0.00255 0.00157 -0.00279
O10 -0.00100 0.00067 0.00127
O11 0.00143 -0.00070 -0.00076
O12 -0.00020 0.00061 -0.00207
O13 -0.00120 0.00081 -0.00266
O14 0.00046 -0.00144 0.00460
O15 -0.00280 -0.00043 0.00148
O16 -0.00130 0.00029 -0.00119
O17 0.00525 0.00121 0.00242
O18 -0.00204 -0.00109 -0.00203
O19 -0.00241 -0.00083 0.00014
O20 0.00620 0.00299 0.00523
O21 0.14196 0.14242 0.06839
O22 0.00157 -0.00116 0.00047
O23 0.00020 -0.00410 0.00270
O24 0.00077 -0.00065 0.00135
O25 0.00082 0.00349 -0.00187
O26 0.00322 -0.01702 0.00433
O27 0.00354 0.00215 -0.00054
O28 -0.00675 0.00187 -0.00353
O29 -0.00240 -0.00166 -0.00076
O30 -0.01627 -0.00999 -0.00505
O31 -0.00667 -0.00584 0.01013
O32 -0.03736 -0.01872 -0.00425
O33 -0.00807 -0.00776 -0.00084
O34 0.00057 -0.00056 0.00190
O35 0.00110 0.01218 -0.00335
O36 0.00102 -0.00114 0.00052
O37 -0.00490 0.00549 -0.00049
O38 -0.00683 0.00152 0.00049
Zn1 -0.00182 0.00026 0.00241
Zn2 0.00837 -0.00800 -0.00603
Sb1 -0.00220 0.00143 0.00248
Sb2 0.00295 0.00059 -0.00275
Sb3 0.00016 -0.00036 0.00259
Sb4 0.00142 0.00081 0.00519
Sb5 0.00166 0.00025 -0.00613
Sb6 0.00063 0.00164 0.00027
Sb7 -0.00285 0.00050 -0.00127
Sb8 0.00179 0.00313 0.00431
Sb9 -0.00136 0.00191 0.00157
Sb10 0.00060 -0.00278 0.00276
Sb11 0.00536 -0.00062 0.00619
Sb12 0.00248 0.00018 0.00225
Sb13 -0.00315 0.00629 -0.00226
Sb14 0.00330 -0.00105 0.00053
Sb15 -0.04810 -0.01688 -0.05535
Sb16 -0.05503 -0.08169 -0.01153
Sb17 -0.00238 0.00018 0.00079
Sb18 -0.00202 0.00239 -0.00278
Sb19 -0.00214 -0.00795 0.00388
Sb20 -0.00279 0.00287 -0.00882
Sb21 -0.00215 0.00301 -0.00730
Sb22 0.00949 -0.00438 -0.00314
Sb23 0.01451 0.00344 0.00521
Sb24 0.00342 -0.00405 -0.00162

O21 moved by 0.00132 0.01494 -0.00001
O1 0.00092 0.00054 0.00392
O2 0.00077 0.00080 -0.00111
O3 0.00213 0.00280 0.00320
O4 0.00228 -0.00022 -0.00686
O5 -0.00241 -0.00025 -0.00176
O6 0.00299 0.00428 0.00021
O7 -0.00035 0.00030 -0.00067
O8 -0.00236 0.00350 0.00165
O9 0.00051 -0.00126 -0.00157
O10 -0.00046 0.00200 0.00125
O11 0.00011 -0.00035 0.00271
O12 0.00022 0.00096 0.00026
O13 -0.00266 0.00055 -0.00156
O14 0.00178 -0.00310 -0.00137
O15 -0.00084 0.00014 0.00196
O16 -0.00028 -0.00114 -0.00048
O17 0.00214 0.00583 -0.00025
O18 -0.00047 -0.00167 -0.00108
O19 -0.00075 -0.00131 0.00076
O20 -0.00837 0.01055 -0.01760
O21 -0.15085 -0.30439 -0.04999
O22 0.00045 -0.00039 -0.00108
O23 -0.00128 0.00077 0.00133
O24 -0.00158 0.00338 0.00156
O25 0.00125 0.00909 -0.00203
O26 0.00116 0.05456 0.00607
O27 -0.00168 0.00435 -0.00611
O28 0.00038 0.00279 0.00206
O29 -0.00292 -0.00470 -0.00245
O30 0.01599 -0.00431 0.00617
O31 0.01608 -0.00420 -0.01281
O32 0.02326 0.00052 -0.00227
O33 0.00867 0.00942 0.00087
O34 0.00321 -0.00291 -0.00112
O35 -0.00166 0.00919 -0.00307
O36 -0.00401 0.00144 -0.00598
O37 0.00355 -0.00575 -0.00066
O38 0.00430 -0.00379 0.00247
Zn1 -0.00093 -0.00196 0.00164
Zn2 -0.00064 0.00488 0.00344
Sb1 0.00026 0.00103 0.00645
Sb2 -0.00160 -0.00662 -0.00329
Sb3 0.00227 0.00063 -0.00110
Sb4 0.00136 0.00222 -0.00062
Sb5 0.00178 -0.00342 -0.00513
Sb6 0.00314 -0.00129 -0.00322
Sb7 -0.00313 -0.00613 -0.00710
Sb8 0.00137 -0.00684 -0.00252
Sb9 -0.00183 0.00246 0.00055
Sb10 -0.00157 -0.00116 0.00414
Sb11 -0.00471 0.00553 -0.00531
Sb12 -0.00115 0.00535 0.00087
Sb13 0.00047 -0.02220 0.00088
Sb14 0.00145 -0.00079 0.00150
Sb15 0.02688 0.02682 0.04403
Sb16 0.07762 0.22607 0.01836
Sb17 -0.00398 0.00012 0.00459
Sb18 0.01060 -0.00005 0.00105
Sb19 0.00862 -0.00864 0.01011
Sb20 0.00062 -0.00297 0.00989
Sb21 -0.00270 -0.00371 0.00845
Sb22 -0.01534 0.00605 -0.00041
Sb23 -0.01045 -0.00233 -0.00014
Sb24 0.00238 -0.00107 -0.00166

O21 moved by -0.00132 -0.01494 0.00001
O1 0.00123 -0.00041 -0.00141
O2 0.00153 -0.00048 -0.00460
O3 0.00231 0.00136 0.00059
O4 0.00179 -0.00256 0.00162
O5 -0.00271 -0.00067 0.00090
O6 -0.00198 -0.00455 0.00129
O7 0.00009 0.00081 -0.00237
O8 -0.00078 -0.00361 -0.00116
O9 -0.00157 0.00213 -0.00243
O10 -0.00091 -0.00193 0.00024
O11 0.00037 -0.00074 -0.00188
O12 -0.00053 0.00049 -0.00229
O13 -0.00125 0.00082 -0.00290
O14 0.00043 0.00090 0.00230
O15 -0.00179 -0.00088 -0.00035
O16 -0.00142 0.00072 -0.00155
O17 0.00272 -0.00318 0.00297
O18 -0.00166 -0.00067 -0.00231
O19 0.00051 -0.00014 -0.00182
O20 0.00352 -0.00847 0.02018
O21 0.15780 0.32035 0.04900
O22 0.00241 -0.00157 0.00229
O23 0.00079 -0.00560 0.00339
O24 0.00100 -0.00332 -0.00005
O25 0.00256 -0.00401 0.00468
O26 -0.00435 -0.05099 -0.00382
O27 0.00134 -0.00205 0.00679
O28 -0.00380 0.00066 -0.00240
O29 -0.00033 0.00102 0.00140
O30 -0.01203 0.00415 -0.00405
O31 -0.01104 0.00457 0.01638
O32 -0.02462 -0.00497 0.00437
O33 -0.00929 -0.00815 -0.00022
O34 0.00028 0.00010 0.00230
O35 0.00623 0.00133 -0.00565
O36 0.00248 -0.00190 0.00557
O37 -0.00401 0.00626 0.00036
O38 -0.00509 0.00192 -0.00001
Zn1 -0.00114 0.00129 0.00282
Zn2 -0.00080 -0.00972 -0.00073
Sb1 -0.00254 0.00133 -0.00154
Sb2 0.00329 0.00278 -0.00185
Sb3 0.00069 -0.00108 0.00284
Sb4 0.00152 0.00044 0.00582
Sb5 0.00028 0.00431 -0.00277
Sb6 0.00142 0.00231 0.00047
Sb7 -0.00222 0.00638 0.00019
Sb8 0.00180 0.00493 0.00425
Sb9 -0.00246 0.00175 0.00337
Sb10 0.00004 -0.00286 0.00342
Sb11 0.00335 -0.00176 0.00622
Sb12 0.00158 -0.00177 0.00197
Sb13 -0.00288 0.01686 -0.00176
Sb14 0.00165 -0.00156 -0.00110
Sb15 -0.02109 -0.02360 -0.04663
Sb16 -0.09008 -0.24226 -0.01910
Sb17 -0.00249 -0.00002 -0.00018
Sb18 -0.00857 0.00470 -0.00769
Sb19 -0.00789 0.00326 -0.01162
Sb20 0.00204 0.00257 -0.01439
Sb21 0.00399 0.00250 -0.01040
Sb22 0.01003 -0.00616 -0.00102
Sb23 0.00947 0.00078 0.00272
Sb24 0.00076 -0.00217 0.00136

O21 moved by 0.00380 0.00517 0.01356
O1 0.00066 0.00027 0.00518
O2 0.00099 0.00070 0.00041
O3 0.00186 0.00263 0.00276
O4 0.00160 -0.00181 -0.00249
O5 -0.00302 -0.00022 -0.00008
O6 0.00088 0.00158 0.00028
O7 -0.00013 -0.00020 0.00084
O8 -0.00315 0.00547 0.00236
O9 0.00041 -0.00092 -0.00104
O10 -0.00070 0.00221 0.00141
O11 -0.00018 -0.00041 0.00419
O12 0.00107 0.00149 0.00207
O13 -0.00248 0.00090 -0.00070
O14 -0.00060 -0.00225 0.00288
O15 -0.00057 -0.00009 0.00174
O16 -0.00017 -0.00201 0.00112
O17 0.00057 0.00273 -0.00125
O18 -0.00072 -0.00085 -0.00099
O19 0.00017 -0.00096 0.00084
O20 -0.01025 -0.00935 -0.00389
O21 -0.15052 -0.18119 -0.14356
O22 0.00137 -0.00080 0.00160
O23 -0.00065 -0.00030 0.00135
O24 -0.00019 0.00163 -0.00063
O25 0.00286 0.00434 0.00262
O26 -0.00468 0.03605 -0.00529
O27 -0.00063 -0.00544 0.00448
O28 0.00123 0.00287 0.00105
O29 -0.00123 -0.00321 -0.00121
O30 0.02017 0.00400 0.00425
O31 0.00950 -0.00759 -0.01269
O32 0.01680 -0.00041 -0.01074
O33 0.01731 0.01522 -0.00212
O34 0.00341 -0.00357 -0.00031
O35 -0.00063 0.00811 -0.00534
O36 -0.00207 0.00080 0.00032
O37 0.00283 -0.00577 -0.00147
O38 0.00444 -0.00353 0.00070
Zn1 -0.00070 -0.00090 0.00089
Zn2 0.00454 0.00178 0.00559
Sb1 -0.00062 0.00138 0.00051
Sb2 -0.00128 -0.00531 -0.00125
Sb3 0.00121 -0.00067 -0.00468
Sb4 0.00078 0.00223 -0.00381
Sb5 0.00165 -0.00233 -0.00410
Sb6 0.00365 -0.00141 -0.00527
Sb7 -0.00304 -0.00268 -0.00777
Sb8 0.00117 -0.00838 -0.00545
Sb9 -0.00171 0.00204 0.00018
Sb10 -0.00080 -0.00270 0.00156
Sb11 -0.00585 0.00453 -0.00537
Sb12 -0.00239 0.00595 -0.00011
Sb13 0.00070 -0.02009 0.00332
Sb14 0.00049 -0.00102 -0.00045
Sb15 0.06749 0.04405 0.12460
Sb16 0.04183 0.11233 0.03928
Sb17 -0.00384 0.00097 0.00142
Sb18 0.00327 0.00243 -0.00365
Sb19 0.00024 0.00321 0.00327
Sb20 0.00538 -0.00180 0.00195
Sb21 0.00536 0.00312 0.00232
Sb22 -0.01318 0.00455 0.00494
Sb23 -0.01244 0.00026 0.00364
Sb24 0.00260 -0.00167 -0.00020

O21 moved by -0.00380 -0.00517 -0.01356
O1 0.00150 -0.00013 -0.00259
O2 0.00131 -0.00038 -0.00606
O3 0.00257 0.00154 0.00105
O4 0.00247 -0.00097 -0.00275
O5 -0.00210 -0.00068 -0.00079
O6 0.00017 -0.00178 0.00120
O7 -0.00013 0.00135 -0.00388
O8 -0.00003 -0.00547 -0.00185
O9 -0.00144 0.00180 -0.00294
O10 -0.00066 -0.00209 0.00008
O11 0.00064 -0.00069 -0.00332
O12 -0.00139 -0.00006 -0.00411
O13 -0.00141 0.00046 -0.00376
O14 0.00286 0.00009 -0.00205
O15 -0.00205 -0.00065 -0.00009
O16 -0.00152 0.00156 -0.00312
O17 0.00428 -0.00003 0.00395
O18 -0.00139 -0.00150 -0.00239
O19 -0.00039 -0.00049 -0.00188
O20 0.00530 0.01170 0.00595
O21 0.14430 0.17727 0.13683
O22 0.00147 -0.00114 -0.00042
O23 0.00014 -0.00445 0.00335
O24 -0.00036 -0.00153 0.00210
O25 0.00098 0.00075 0.00009
O26 0.00123 -0.03305 0.00707
O27 0.00033 0.00784 -0.00376
O28 -0.00458 0.00062 -0.00135
O29 -0.00200 -0.00046 0.00018
O30 -0.01617 -0.00443 -0.00198
O31 -0.00416 0.00800 0.01598
O32 -0.01790 -0.00391 0.01254
O33 -0.01753 -0.01360 0.00274
O34 0.00012 0.00070 0.00146
O35 0.00512 0.00245 -0.00334
O36 0.00047 -0.00122 -0.00085
O37 -0.00325 0.00619 0.00115
O38 -0.00516 0.00162 0.00177
Zn1 -0.00136 0.00022 0.00355
Zn2 -0.00609 -0.00650 -0.00283
Sb1 -0.00164 0.00096 0.00443
Sb2 0.00289 0.00137 -0.00386
Sb3 0.00177 0.00023 0.00644
Sb4 0.00212 0.00048 0.00890
Sb5 0.00042 0.00317 -0.00381
Sb6 0.00096 0.00238 0.00248
Sb7 -0.00233 0.00289 0.00075
Sb8 0.00199 0.00631 0.00708
Sb9 -0.00259 0.00219 0.00372
Sb10 -0.00077 -0.00131 0.00600
Sb11 0.00443 -0.00074 0.00621
Sb12 0.00277 -0.00227 0.00293
Sb13 -0.00310 0.01438 -0.00415
Sb14 0.00258 -0.00136 0.00085
Sb15 -0.05682 -0.03639 -0.12171
Sb16 -0.04626 -0.11301 -0.03828
Sb17 -0.00264 -0.00085 0.00300
Sb18 -0.00107 0.00219 -0.00293
Sb19 0.00047 -0.00865 -0.00486
Sb20 -0.00273 0.00137 -0.00625
Sb21 -0.00401 -0.00436 -0.00433
Sb22 0.00763 -0.00454 -0.00643
Sb23 0.01124 -0.00180 -0.00106
Sb24 0.00053 -0.00157 -0.00009

O22 moved by 0.01500 0.00000 0.00002
O1 0.00350 -0.00021 0.00101
O2 -0.00086 -0.00047 -0.00321
O3 0.00289 0.00306 0.00549
O4 -0.00489 -0.00314 0.01472
O5 0.02439 0.00050 -0.00407
O6 0.00694 0.00288 0.00112
O7 0.00120 0.01346 -0.00768
O8 0.00037 0.00059 -0.00010
O9 0.00330 0.00033 -0.00048
O10 0.00132 0.00021 0.00176
O11 0.00198 -0.00062 0.00098
O12 0.00006 0.00119 -0.00152
O13 -0.00689 0.00083 -0.00108
O14 0.00059 -0.00254 0.00149
O15 -0.00123 -0.00043 0.00306
O16 -0.01146 0.01846 -0.00168
O17 0.00238 0.00161 0.00200
O18 0.00010 -0.00222 0.00001
O19 0.00354 0.00292 -0.00177
O20 0.00883 -0.00136 0.00598
O21 -0.00017 -0.00097 0.00127
O22 -0.26349 -0.07855 -0.08420
O23 0.00014 0.00728 0.00915
O24 0.00286 -0.00044 -0.00048
O25 0.00528 0.00202 -0.00114
O26 -0.00162 0.00075 0.00208
O27 -0.00529 0.00202 -0.00409
O28 -0.00251 0.00146 -0.00063
O29 0.00043 -0.00215 -0.00079
O30 0.00420 -0.00069 0.00164
O31 0.00734 -0.00060 0.00421
O32 -0.00111 -0.00303 0.00298
O33 -0.00138 0.00362 0.00350
O34 0.00663 0.01763 -0.01500
O35 0.00185 0.00682 -0.00034
O36 0.05742 -0.01455 0.01229
O37 0.00025 0.00132 -0.00398
O38 -0.00010 -0.00103 0.00134
Zn1 0.00341 -0.00295 -0.00292
Zn2 -0.00050 -0.00102 -0.00027
Sb1 -0.02155 -0.00913 0.01731
Sb2 -0.00288 -0.00027 -0.00233
Sb3 0.00617 -0.00604 0.00299
Sb4 0.00038 0.00409 0.00424
Sb5 0.00210 -0.00118 -0.00806
Sb6 -0.00178 -0.00106 -0.00192
Sb7 -0.00319 0.00139 -0.00285
Sb8 0.00154 -0.00994 -0.00093
Sb9 -0.00531 0.00121 -0.00063
Sb10 0.00177 0.00104 0.00085
Sb11 -0.00321 0.00234 -0.00067
Sb12 0.00496 -0.01201 0.00930
Sb13 -0.00368 -0.00383 -0.00180
Sb14 -0.01137 -0.00004 0.00449
Sb15 0.00182 0.00222 -0.00408
Sb16 -0.00473 0.00316 -0.00351
Sb17 0.19923 0.05432 0.06418
Sb18 0.00756 -0.00062 -0.00803
Sb19 -0.00020 -0.00297 0.00073
Sb20 -0.01876 0.00503 -0.00869
Sb21 0.00564 0.00465 -0.00699
Sb22 -0.00475 0.00100 0.00305
Sb23 0.00209 -0.00232 0.00106
Sb24 -0.00154 -0.00303 0.00168

O22 moved by -0.01500 0.00000 -0.00002
O1 -0.00132 0.00035 0.00154
O2 0.00315 0.00080 -0.00246
O3 0.00154 0.00111 -0.00164
O4 0.00883 0.00033 -0.01979
O5 -0.02945 -0.00141 0.00320
O6 -0.00596 -0.00316 0.00032
O7 -0.00143 -0.01240 0.00471
O8 -0.00345 -0.00065 0.00057
O9 -0.00433 0.00050 -0.00349
O10 -0.00268 -0.00011 -0.00026
O11 -0.00149 -0.00046 -0.00012
O12 -0.00036 0.00026 -0.00052
O13 0.00296 0.00054 -0.00339
O14 0.00164 0.00035 -0.00062
O15 -0.00140 -0.00030 -0.00139
O16 0.00945 -0.01867 -0.00041
O17 0.00254 0.00110 0.00079
O18 -0.00221 -0.00011 -0.00339
O19 -0.00379 -0.00435 0.00071
O20 -0.01326 0.00368 -0.00383
O21 0.00013 0.00098 0.00055
O22 0.25573 0.06937 0.08043
O23 -0.00052 -0.01193 -0.00447
O24 -0.00332 0.00053 0.00192
O25 -0.00140 0.00312 0.00383
O26 -0.00179 0.00162 -0.00022
O27 0.00496 0.00031 0.00483
O28 -0.00089 0.00202 0.00032
O29 -0.00364 -0.00157 -0.00023
O30 0.00000 0.00042 0.00057
O31 -0.00204 0.00083 -0.00090
O32 -0.00022 -0.00123 -0.00086
O33 0.00094 -0.00213 -0.00281
O34 -0.00303 -0.02012 0.01591
O35 0.00267 0.00374 -0.00828
O36 -0.06129 0.01443 -0.01330
O37 -0.00070 -0.00084 0.00364
O38 -0.00062 -0.00086 0.00115
Zn1 -0.00545 0.00226 0.00735
Zn2 -0.00109 -0.00370 0.00302
Sb1 0.01840 0.01154 -0.01190
Sb2 0.00451 -0.00361 -0.00276
Sb3 -0.00320 0.00557 -0.00121
Sb4 0.00249 -0.00141 0.00093
Sb5 -0.00001 0.00201 0.00009
Sb6 0.00632 0.00205 -0.00082
Sb7 -0.00224 -0.00120 -0.00419
Sb8 0.00155 0.00785 0.00259
Sb9 0.00100 0.00298 0.00450
Sb10 -0.00326 -0.00506 0.00674
Sb11 0.00180 0.00148 0.00150
Sb12 -0.00445 0.01560 -0.00642
Sb13 0.00123 -0.00192 0.00097
Sb14 0.01426 -0.00226 -0.00417
Sb15 0.00141 -0.00077 -0.00133
Sb16 0.00167 -0.00053 0.00356
Sb17 -0.19098 -0.04797 -0.05359
Sb18 -0.00672 0.00538 0.00017
Sb19 0.00089 -0.00253 -0.00228
Sb20 0.02140 -0.00548 0.00458
Sb21 -0.00433 -0.00588 0.00497
Sb22 -0.00067 -0.00104 -0.00447
Sb23 -0.00316 0.00076 0.00152
Sb24 0.00468 -0.00024 -0.00199

O22 moved by 0.00132 0.01494 -0.00001
O1 0.00156 0.00049 0.00135
O2 0.00057 0.00072 -0.00252
O3 0.00265 0.00210 0.00265
O4 0.00166 -0.00444 0.00066
O5 -0.00232 -0.00059 -0.00059
O6 -0.00016 -0.00147 0.00028
O7 0.00750 0.00578 -0.00974
O8 0.00262 -0.00019 0.00066
O9 -0.00226 -0.00035 -0.00361
O10 -0.00021 0.00091 0.00135
O11 0.00057 0.00079 0.00060
O12 0.00081 0.00254 -0.00105
O13 -0.00253 0.00174 -0.00232
O14 0.00133 -0.00177 -0.00124
O15 -0.00112 -0.00035 0.00093
O16 0.01031 0.01224 0.00450
O17 0.00244 0.00143 0.00194
O18 -0.00176 0.00131 -0.00279
O19 0.00259 0.00191 -0.00128
O20 -0.01148 0.00107 0.00070
O21 0.00015 0.00049 0.00085
O22 -0.09652 -0.09387 -0.01481
O23 0.00464 -0.00668 0.01475
O24 -0.00134 0.00031 0.00139
O25 0.00182 0.00236 0.00124
O26 -0.00180 0.00219 0.00086
O27 -0.00035 0.00075 0.00049
O28 -0.00239 0.00293 -0.00001
O29 -0.00185 -0.00216 -0.00085
O30 0.00205 0.00029 0.00001
O31 0.00211 0.00042 0.00127
O32 -0.00036 -0.00084 0.00132
O33 -0.00033 0.00444 0.00636
O34 0.01264 0.00746 -0.00488
O35 0.00220 0.00432 -0.00681
O36 0.00867 -0.00762 0.00233
O37 0.00002 0.00169 -0.00209
O38 -0.00038 -0.00039 0.00000
Zn1 0.00038 -0.00055 -0.00199
Zn2 -0.00086 -0.00323 0.00233
Sb1 -0.01341 0.01278 0.01166
Sb2 0.00285 -0.00159 -0.00225
Sb3 0.00282 -0.00420 0.00281
Sb4 0.00147 -0.00093 0.00276
Sb5 0.00078 0.00237 -0.00449
Sb6 0.00005 -0.00067 -0.00127
Sb7 -0.00285 0.00040 -0.00369
Sb8 -0.00441 -0.00737 -0.00785
Sb9 -0.00346 0.00005 0.00113
Sb10 0.00069 -0.00316 0.00792
Sb11 -0.00043 0.00154 0.00211
Sb12 0.00029 -0.00843 0.00729
Sb13 -0.00143 -0.00303 -0.00154
Sb14 0.00158 -0.00016 0.00022
Sb15 0.00086 -0.00195 -0.00259
Sb16 -0.00064 0.00055 0.00242
Sb17 0.07331 0.05189 0.02462
Sb18 0.00084 0.03359 -0.02717
Sb19 0.00067 -0.00285 -0.00065
Sb20 -0.00044 0.00159 -0.00609
Sb21 0.00101 0.00114 -0.00128
Sb22 -0.00302 -0.00066 0.00244
Sb23 0.00113 -0.00313 0.00057
Sb24 0.00047 -0.00396 0.00073

O22 moved by -0.00132 -0.01494 0.00001
O1 0.00061 -0.00036 0.00121
O2 0.00172 -0.00042 -0.00315
O3 0.00178 0.00206 0.00116
O4 0.00243 0.00167 -0.00593
O5 -0.00266 -0.00030 -0.00029
O6 0.00120 0.00126 0.00122
O7 -0.00793 -0.00477 0.00686
O8 -0.00587 0.00016 -0.00019
O9 0.00125 0.00127 -0.00037
O10 -0.00116 -0.00079 0.00013
O11 -0.00010 -0.00188 0.00028
O12 -0.00114 -0.00113 -0.00097
O13 -0.00137 -0.00036 -0.00213
O14 0.00090 -0.00038 0.00213
O15 -0.00150 -0.00040 0.00071
O16 -0.01166 -0.01239 -0.00628
O17 0.00246 0.00127 0.00081
O18 -0.00034 -0.00370 -0.00057
O19 -0.00283 -0.00338 0.00022
O20 0.00667 0.00124 0.00153
O21 -0.00021 -0.00048 0.00096
O22 0.09630 0.09246 0.01513
O23 -0.00517 0.00183 -0.01020
O24 0.00085 -0.00021 0.00006
O25 0.00201 0.00274 0.00141
O26 -0.00163 0.00019 0.00097
O27 0.00002 0.00161 0.00022
O28 -0.00098 0.00056 -0.00030
O29 -0.00139 -0.00150 -0.00020
O30 0.00213 -0.00056 0.00219
O31 0.00315 -0.00017 0.00209
O32 -0.00098 -0.00341 0.00074
O33 -0.00009 -0.00305 -0.00587
O34 -0.00883 -0.01021 0.00591
O35 0.00231 0.00622 -0.00187
O36 -0.01006 0.00720 -0.00278
O37 -0.00046 -0.00124 0.00177
O38 -0.00034 -0.00150 0.00247
Zn1 -0.00242 -0.00010 0.00640
Zn2 -0.00074 -0.00152 0.00045
Sb1 0.01113 -0.01061 -0.00678
Sb2 -0.00126 -0.00232 -0.00283
Sb3 0.00015 0.00376 -0.00108
Sb4 0.00140 0.00366 0.00238
Sb5 0.00130 -0.00152 -0.00341
Sb6 0.00455 0.00164 -0.00152
Sb7 -0.00257 -0.00016 -0.00334
Sb8 0.00770 0.00537 0.00969
Sb9 -0.00085 0.00420 0.00277
Sb10 -0.00227 -0.00087 -0.00042
Sb11 -0.00098 0.00223 -0.00126
Sb12 0.00012 0.01205 -0.00440
Sb13 -0.00097 -0.00273 0.00075
Sb14 0.00149 -0.00224 0.00024
Sb15 0.00242 0.00340 -0.00277
Sb16 -0.00237 0.00206 -0.00233
Sb17 -0.07730 -0.05201 -0.01925
Sb18 0.00103 -0.02934 0.02032
Sb19 0.00006 -0.00265 -0.00085
Sb20 0.00301 -0.00196 0.00166
Sb21 0.00030 -0.00244 -0.00069
Sb22 -0.00241 0.00062 -0.00387
Sb23 -0.00228 0.00160 0.00206
Sb24 0.00267 0.00071 -0.00104

O22 moved by 0.00380 0.00517 0.01356
O1 0.00209 0.00050 0.00127
O2 -0.00041 0.00185 -0.00246
O3 0.00354 0.00334 0.00694
O4 0.00583 -0.00081 0.02141
O5 -0.01415 -0.00205 -0.00282
O6 0.00336 0.00148 -0.00157
O7 0.00003 -0.00162 -0.00549
O8 0.00433 0.00030 -0.00131
O9 0.00071 -0.00259 -0.00040
O10 -0.00096 0.00112 -0.00050
O11 -0.00033 0.00091 -0.00090
O12 -0.00017 0.00169 -0.00257
O13 -0.00411 0.00035 -0.00250
O14 0.00160 -0.00373 0.00092
O15 -0.00222 -0.00024 0.00400
O16 0.00146 0.01916 -0.00339
O17 0.00376 0.00255 0.00499
O18 -0.00036 -0.00208 -0.00047
O19 0.00119 0.00048 -0.00254
O20 0.02288 0.00017 0.00656
O21 0.00010 -0.00158 0.00252
O22 -0.16644 -0.05868 -0.13866
O23 0.00723 0.01025 0.01524
O24 -0.00071 0.00082 0.00182
O25 0.00341 0.00432 0.00460
O26 -0.00108 0.00035 0.00409
O27 -0.00178 0.00061 0.00253
O28 -0.00260 0.00296 0.00014
O29 -0.00033 -0.00392 0.00158
O30 0.00420 -0.00159 0.00355
O31 0.00768 -0.00131 0.00363
O32 -0.00070 -0.00355 0.00457
O33 -0.00152 0.00439 0.00545
O34 -0.00443 -0.00025 -0.01071
O35 0.00176 0.00759 0.00196
O36 0.02981 -0.00807 -0.00377
O37 0.00033 0.00035 -0.00195
O38 -0.00038 -0.00174 0.00394
Zn1 0.00040 -0.00520 -0.00299
Zn2 -0.00063 -0.00019 -0.00192
Sb1 0.00948 0.01249 0.02926
Sb2 0.00266 -0.00299 -0.00085
Sb3 0.00282 0.00052 0.00094
Sb4 0.00310 -0.00143 0.00561
Sb5 0.00274 -0.00197 -0.01124
Sb6 0.00025 -0.00012 0.00302
Sb7 -0.00308 -0.00185 -0.00620
Sb8 -0.00417 -0.01392 0.00245
Sb9 -0.00369 0.00096 -0.00058
Sb10 0.00071 0.00073 0.00337
Sb11 -0.00214 0.00453 -0.00324
Sb12 0.00177 -0.00428 0.01396
Sb13 -0.00364 -0.00489 -0.00427
Sb14 -0.00109 0.00064 -0.00593
Sb15 0.00067 0.00350 -0.00613
Sb16 -0.00623 0.00457 -0.00704
Sb17 0.12503 0.04229 0.07227
Sb18 -0.01898 -0.00623 0.01405
Sb19 -0.00039 -0.00314 -0.00561
Sb20 -0.01101 0.00125 0.00250
Sb21 0.00327 0.00590 -0.00927
Sb22 -0.00360 0.00187 -0.00198
Sb23 0.00200 -0.00237 -0.00132
Sb24 0.00112 -0.00240 0.00143

O22 moved by -0.00380 -0.00517 -0.01356
O1 0.00007 -0.00037 0.00128
O2 0.00271 -0.00154 -0.00323
O3 0.00089 0.00084 -0.00316
O4 -0.00152 -0.00185 -0.02592
O5 0.00914 0.00116 0.00198
O6 -0.00233 -0.00172 0.00306
O7 -0.00022 0.00289 0.00239
O8 -0.00755 -0.00035 0.00182
O9 -0.00176 0.00349 -0.00361
O10 -0.00039 -0.00102 0.00201
O11 0.00081 -0.00201 0.00178
O12 -0.00014 -0.00025 0.00057
O13 0.00020 0.00103 -0.00194
O14 0.00065 0.00153 -0.00010
O15 -0.00039 -0.00050 -0.00238
O16 -0.00298 -0.01940 0.00137
O17 0.00112 0.00015 -0.00226
O18 -0.00176 -0.00025 -0.00293
O19 -0.00142 -0.00195 0.00148
O20 -0.02786 0.00210 -0.00438
O21 -0.00017 0.00159 -0.00073
O22 0.16437 0.05289 0.14113
O23 -0.00803 -0.01525 -0.01118
O24 0.00021 -0.00073 -0.00037
O25 0.00041 0.00078 -0.00197
O26 -0.00236 0.00206 -0.00226
O27 0.00142 0.00175 -0.00186
O28 -0.00077 0.00051 -0.00044
O29 -0.00293 0.00025 -0.00265
O30 -0.00004 0.00133 -0.00136
O31 -0.00246 0.00157 -0.00027
O32 -0.00061 -0.00069 -0.00249
O33 0.00111 -0.00297 -0.00486
O34 0.00785 -0.00265 0.01191
O35 0.00276 0.00294 -0.01066
O36 -0.03172 0.00774 0.00349
O37 -0.00076 0.00009 0.00165
O38 -0.00033 -0.00015 -0.00148
Zn1 -0.00244 0.00449 0.00746
Zn2 -0.00098 -0.00455 0.00472
Sb1 -0.01233 -0.01020 -0.02411
Sb2 -0.00107 -0.00091 -0.00425
Sb3 0.00019 -0.00102 0.00082
Sb4 -0.00024 0.00415 -0.00047
Sb5 -0.00068 0.00281 0.00339
Sb6 0.00434 0.00110 -0.00584
Sb7 -0.00233 0.00208 -0.00080
Sb8 0.00740 0.01205 -0.00083
Sb9 -0.00062 0.00327 0.00450
Sb10 -0.00228 -0.00477 0.00424
Sb11 0.00075 -0.00076 0.00413
Sb12 -0.00142 0.00802 -0.01113
Sb13 0.00127 -0.00085 0.00349
Sb14 0.00416 -0.00302 0.00639
Sb15 0.00261 -0.00210 0.00078
Sb16 0.00325 -0.00196 0.00715
Sb17 -0.12431 -0.03976 -0.06672
Sb18 0.01959 0.01189 -0.02356
Sb19 0.00115 -0.00236 0.00413
Sb20 0.01362 -0.00165 -0.00688
Sb21 -0.00190 -0.00710 0.00730
Sb22 -0.00184 -0.00191 0.00054
Sb23 -0.00316 0.00085 0.00394
Sb24 0.00202 -0.00084 -0.00176

O23 moved by 0.01500 0.00000 0.00002
O1 0.00136 0.00011 0.00163
O2 0.00096 -0.00005 -0.00248
O3 0.00221 0.00261 0.00050
O4 0.00166 -0.00162 -0.00142
O5 -0.00249 -0.00044 -0.00134
O6 0.00453 0.00209 0.00169
O7 -0.00092 0.00219 -0.00042
O8 0.00149 0.01138 -0.01195
O9 -0.00010 0.00052 -0.00195
O10 0.00112 -0.00134 0.00161
O11 0.00106 0.00075 0.00008
O12 -0.00128 0.00025 -0.00078
O13 -0.00180 0.00086 -0.00150
O14 0.00108 -0.00087 0.00067
O15 -0.00088 -0.00035 0.00123
O16 -0.00078 0.00032 -0.00077
O17 0.00507 0.00311 0.00500
O18 -0.00077 -0.00122 -0.00163
O19 0.00073 -0.00067 -0.00058
O20 -0.00182 -0.00779 -0.00056
O21 -0.00048 -0.00099 0.00098
O22 0.00170 0.00396 0.00710
O23 -0.04694 0.00536 0.00812
O24 0.00596 -0.00037 -0.00185
O25 0.00272 0.00275 0.00164
O26 -0.00191 0.00365 0.00051
O27 -0.00055 0.00157 0.00033
O28 -0.00114 0.00069 0.00012
O29 -0.00126 -0.00168 -0.00030
O30 0.00307 -0.00030 0.00110
O31 0.00425 0.00033 0.00246
O32 -0.00120 -0.00212 0.00125
O33 -0.00197 0.00133 0.00013
O34 0.00202 -0.00167 0.00023
O35 0.00173 0.00572 -0.00427
O36 0.00149 -0.01160 -0.01015
O37 -0.00005 0.00015 -0.00048
O38 -0.00016 -0.00089 0.00096
Zn1 -0.00032 -0.00019 0.00182
Zn2 -0.00074 -0.00253 0.00145
Sb1 0.00247 -0.00035 0.00541
Sb2 -0.00476 -0.00015 -0.00154
Sb3 0.00205 -0.00037 0.00006
Sb4 0.00213 0.00147 0.00296
Sb5 0.00115 -0.00081 -0.00289
Sb6 -0.00077 0.00067 0.00135
Sb7 -0.00388 0.00091 -0.00446
Sb8 0.02189 -0.00818 0.00548
Sb9 -0.00320 0.00197 0.00203
Sb10 -0.00143 -0.00220 0.00328
Sb11 -0.00113 0.00184 0.00046
Sb12 -0.00102 0.00193 0.00148
Sb13 -0.00463 -0.00709 -0.00165
Sb14 0.00079 -0.00119 0.00021
Sb15 0.00313 0.00002 -0.00209
Sb16 -0.00308 0.00222 -0.00205
Sb17 -0.00570 -0.00097 0.00090
Sb18 0.02524 0.00327 -0.00351
Sb19 -0.00066 -0.00369 -0.00098
Sb20 -0.00317 -0.00084 -0.00218
Sb21 0.00141 -0.00075 -0.00157
Sb22 -0.00413 -0.00039 -0.00021
Sb23 0.00024 0.00072 0.00168
Sb24 0.00042 -0.00107 -0.00037

O23 moved by -0.01500 0.00000 -0.00002
O1 0.00080 0.00002 0.00091
O2 0.00134 0.00037 -0.00320
O3 0.00222 0.00155 0.00329
O4 0.00241 -0.00116 -0.00383
O5 -0.00263 -0.00048 0.00047
O6 -0.00344 -0.00230 -0.00017
O7 0.00067 -0.00108 -0.00264
O8 -0.00479 -0.01167 0.01254
O9 -0.00095 0.00035 -0.00204
O10 -0.00246 0.00140 -0.00010
O11 -0.00058 -0.00185 0.00080
O12 0.00099 0.00119 -0.00125
O13 -0.00212 0.00051 -0.00298
O14 0.00115 -0.00131 0.00019
O15 -0.00175 -0.00040 0.00040
O16 -0.00092 -0.00074 -0.00126
O17 -0.00021 -0.00044 -0.00232
O18 -0.00135 -0.00112 -0.00177
O19 -0.00100 -0.00080 -0.00047
O20 -0.00316 0.01026 0.00274
O21 0.00043 0.00102 0.00083
O22 0.00105 -0.00587 -0.00586
O23 0.04644 -0.00975 -0.00206
O24 -0.00647 0.00044 0.00329
O25 0.00110 0.00235 0.00102
O26 -0.00150 -0.00130 0.00134
O27 0.00024 0.00077 0.00039
O28 -0.00225 0.00276 -0.00042
O29 -0.00199 -0.00200 -0.00075
O30 0.00109 0.00004 0.00109
O31 0.00098 -0.00007 0.00089
O32 -0.00012 -0.00211 0.00084
O33 0.00154 0.00013 0.00061
O34 0.00145 -0.00116 0.00093
O35 0.00278 0.00482 -0.00444
O36 -0.00304 0.01126 0.00981
O37 -0.00040 0.00032 0.00018
O38 -0.00056 -0.00100 0.00150
Zn1 -0.00174 -0.00049 0.00265
Zn2 -0.00086 -0.00222 0.00133
Sb1 -0.00474 0.00272 -0.00046
Sb2 0.00633 -0.00370 -0.00356
Sb3 0.00091 -0.00007 0.00171
Sb4 0.00074 0.00121 0.00220
Sb5 0.00092 0.00168 -0.00496
Sb6 0.00531 0.00032 -0.00412
Sb7 -0.00152 -0.00071 -0.00254
Sb8 -0.01864 0.00726 -0.00487
Sb9 -0.00110 0.00225 0.00189
Sb10 -0.00010 -0.00180 0.00430
Sb11 -0.00027 0.00195 0.00041
Sb12 0.00147 0.00169 0.00137
Sb13 0.00219 0.00140 0.00081
Sb14 0.00230 -0.00118 0.00020
Sb15 0.00008 0.00139 -0.00330
Sb16 0.00009 0.00036 0.00219
Sb17 -0.00075 0.00107 0.00351
Sb18 -0.02285 -0.00015 -0.00374
Sb19 0.00140 -0.00178 -0.00054
Sb20 0.00579 0.00040 -0.00227
Sb21 -0.00012 -0.00051 -0.00041
Sb22 -0.00129 0.00032 -0.00123
Sb23 -0.00131 -0.00226 0.00090
Sb24 0.00274 -0.00215 0.00003

O23 moved by 0.00132 0.01494 -0.00001
O1 0.00121 0.00098 0.00105
O2 0.00111 0.00117 -0.00239
O3 0.00223 0.00172 0.00171
O4 0.00223 -0.00171 0.00091
O5 -0.00609 -0.00135 0.00286
O6 -0.00268 -0.00596 -0.00055
O7 0.00183 -0.00780 -0.00511
O8 0.02860 0.00406 -0.00877
O9 -0.00115 -0.00079 -0.00281
O10 0.00141 -0.00043 0.00159
O11 0.00088 0.00487 -0.00080
O12 0.00289 0.00488 -0.00499
O13 -0.00423 0.00066 -0.00719
O14 0.00104 -0.00150 -0.00086
O15 -0.00115 -0.00078 0.00065
O16 -0.00125 0.00201 -0.00135
O17 0.00415 0.00266 0.00418
O18 -0.00133 -0.00042 -0.00213
O19 0.00417 0.00232 -0.00160
O20 -0.02203 0.00512 -0.00674
O21 0.00164 0.00295 0.00155
O22 0.01102 -0.00568 0.01450
O23 0.00428 -0.38295 0.01134
O24 0.00176 -0.00046 0.00013
O25 0.00243 0.00271 0.00234
O26 -0.00125 0.00342 0.00102
O27 -0.00031 0.00089 0.00166
O28 -0.00669 0.00300 0.00007
O29 -0.00158 -0.00231 0.00041
O30 0.00094 0.00116 -0.00083
O31 -0.00207 0.00121 -0.00148
O32 0.00154 0.00352 0.00411
O33 -0.00240 0.03359 0.01494
O34 0.00409 0.00226 0.00130
O35 0.00289 0.00573 -0.01038
O36 -0.01429 -0.00531 0.01762
O37 -0.00138 0.00475 -0.00112
O38 -0.00056 0.00070 0.00004
Zn1 -0.00070 -0.00117 0.00124
Zn2 -0.00133 -0.00556 0.00204
Sb1 -0.00044 0.00845 -0.01035
Sb2 0.00325 0.00384 -0.00104
Sb3 0.00029 0.00095 0.00574
Sb4 0.00157 -0.00596 0.00273
Sb5 0.00042 0.00622 -0.00042
Sb6 -0.00839 0.00106 0.00825
Sb7 -0.00341 0.00061 -0.00384
Sb8 -0.01152 0.11395 -0.08424
Sb9 -0.00252 0.00082 0.00231
Sb10 0.00250 0.00014 0.00613
Sb11 -0.00042 0.00205 0.00228
Sb12 -0.00285 -0.00687 0.00242
Sb13 -0.00542 -0.00275 -0.00537
Sb14 0.00210 0.00001 -0.00230
Sb15 -0.00677 -0.01190 -0.00428
Sb16 0.00330 -0.00251 0.00976
Sb17 -0.00972 -0.00207 -0.00158
Sb18 0.00469 0.24269 0.05856
Sb19 0.00017 -0.00360 -0.00220
Sb20 0.01373 0.00158 -0.00332
Sb21 0.00047 0.00045 -0.00307
Sb22 -0.00197 -0.00378 0.00180
Sb23 0.00919 -0.00965 -0.00799
Sb24 0.00190 -0.00593 0.00188

O23 moved by -0.00132 -0.01494 0.00001
O1 0.00094 -0.00084 0.00153
O2 0.00120 -0.00085 -0.00326
O3 0.00221 0.00241 0.00215
O4 0.00185 -0.00106 -0.00615
O5 0.00096 0.00044 -0.00370
O6 0.00366 0.00568 0.00201
O7 -0.00207 0.00891 0.00208
O8 -0.03197 -0.00421 0.00941
O9 0.00010 0.00167 -0.00118
O10 -0.00281 0.00058 -0.00011
O11 -0.00041 -0.00595 0.00167
O12 -0.00319 -0.00343 0.00298
O13 0.00032 0.00070 0.00270
O14 0.00119 -0.00067 0.00171
O15 -0.00150 0.00001 0.00100
O16 -0.00044 -0.00246 -0.00065
O17 0.00078 0.00007 -0.00138
O18 -0.00079 -0.00193 -0.00126
O19 -0.00437 -0.00378 0.00055
O20 0.01688 -0.00270 0.00889
O21 -0.00171 -0.00294 0.00023
O22 -0.00814 0.00366 -0.01326
O23 -0.00240 0.36985 -0.02163
O24 -0.00224 0.00057 0.00134
O25 0.00141 0.00240 0.00033
O26 -0.00220 -0.00093 0.00077
O27 -0.00001 0.00146 -0.00093
O28 0.00333 0.00050 -0.00036
O29 -0.00166 -0.00137 -0.00145
O30 0.00322 -0.00142 0.00303
O31 0.00723 -0.00095 0.00482
O32 -0.00287 -0.00778 -0.00210
O33 0.00195 -0.03306 -0.01425
O34 -0.00056 -0.00513 -0.00014
O35 0.00163 0.00483 0.00155
O36 0.01262 0.00462 -0.01800
O37 0.00095 -0.00430 0.00082
O38 -0.00015 -0.00259 0.00242
Zn1 -0.00138 0.00048 0.00319
Zn2 -0.00027 0.00080 0.00076
Sb1 -0.00185 -0.00608 0.01525
Sb2 -0.00158 -0.00777 -0.00403
Sb3 0.00267 -0.00139 -0.00399
Sb4 0.00131 0.00861 0.00238
Sb5 0.00167 -0.00518 -0.00753
Sb6 0.01294 -0.00008 -0.01101
Sb7 -0.00202 -0.00039 -0.00320
Sb8 0.01433 -0.12508 0.09382
Sb9 -0.00175 0.00341 0.00158
Sb10 -0.00402 -0.00413 0.00145
Sb11 -0.00098 0.00175 -0.00141
Sb12 0.00313 0.01047 0.00038
Sb13 0.00302 -0.00306 0.00457
Sb14 0.00099 -0.00239 0.00270
Sb15 0.01011 0.01327 -0.00100
Sb16 -0.00626 0.00510 -0.00957
Sb17 0.00327 0.00220 0.00603
Sb18 -0.00400 -0.21944 -0.05836
Sb19 0.00054 -0.00192 0.00068
Sb20 -0.01103 -0.00192 -0.00116
Sb21 0.00083 -0.00174 0.00109
Sb22 -0.00344 0.00374 -0.00322
Sb23 -0.01036 0.00807 0.01063
Sb24 0.00126 0.00266 -0.00220

O23 moved by 0.00380 0.00517 0.01356
O1 -0.00024 0.00019 0.00279
O2 0.00119 0.00019 -0.00096
O3 0.00296 -0.00010 0.00939
O4 0.00225 -0.00129 0.00116
O5 -0.00583 -0.00045 0.00156
O6 -0.00084 -0.00183 -0.00050
O7 -0.00016 -0.00140 -0.00123
O8 -0.00187 0.00355 -0.00595
O9 -0.00022 0.00024 -0.00142
O10 -0.00122 0.00045 0.00003
O11 -0.00016 0.00006 0.00004
O12 -0.00124 0.00032 0.00006
O13 -0.00125 0.00051 -0.00058
O14 0.00118 -0.00095 0.00174
O15 -0.00449 -0.00236 0.00446
O16 -0.00058 0.00178 0.00025
O17 0.00548 0.00374 0.00554
O18 -0.00086 -0.00260 -0.00086
O19 0.00176 -0.00019 -0.00107
O20 -0.00707 -0.00299 -0.00443
O21 0.00014 -0.00009 0.00059
O22 0.01110 0.00948 0.01450
O23 -0.00407 -0.11980 -0.13576
O24 0.00641 0.00013 -0.00152
O25 0.00261 0.00327 0.00245
O26 -0.00216 0.00441 0.00011
O27 0.00008 0.00151 0.00181
O28 -0.00276 0.00264 -0.00164
O29 -0.00108 -0.00196 0.00046
O30 0.00236 -0.00015 0.00075
O31 0.00153 0.00019 -0.00079
O32 -0.00021 -0.00149 0.00126
O33 -0.00119 0.01703 -0.00904
O34 0.00293 -0.00108 0.00013
O35 0.00205 0.00116 -0.00349
O36 -0.01021 0.00708 0.00849
O37 -0.00051 0.00120 -0.00152
O38 -0.00107 -0.00103 0.00136
Zn1 -0.00216 -0.00187 -0.00039
Zn2 -0.00020 -0.00060 0.00099
Sb1 0.00137 0.00342 -0.00470
Sb2 0.00163 -0.00037 0.00094
Sb3 0.00132 0.00046 -0.00111
Sb4 0.00242 0.00116 0.00105
Sb5 0.00409 0.00758 -0.01054
Sb6 0.00307 0.00094 -0.00077
Sb7 -0.00288 0.00052 -0.00558
Sb8 0.00692 -0.05133 0.07052
Sb9 -0.00011 0.00302 -0.00151
Sb10 -0.00187 -0.00172 0.00204
Sb11 -0.00045 0.00245 -0.00020
Sb12 -0.00166 0.00065 0.00205
Sb13 -0.00648 -0.00827 -0.00081
Sb14 0.00179 -0.00166 -0.00209
Sb15 0.00055 -0.00179 -0.00151
Sb16 -0.00238 0.00186 0.00261
Sb17 -0.00983 -0.00237 -0.00026
Sb18 0.00342 0.14134 0.06216
Sb19 -0.00065 -0.00450 -0.00202
Sb20 0.00574 -0.00054 0.00190
Sb21 0.00061 -0.00070 -0.00315
Sb22 -0.00208 -0.00012 0.00092
Sb23 0.00161 -0.00416 -0.00040
Sb24 0.00144 -0.00277 0.00170

O23 moved by -0.00380 -0.00517 -0.01356
O1 0.00242 -0.00005 -0.00026
O2 0.00110 0.00014 -0.00473
O3 0.00144 0.00430 -0.00569
O4 0.00182 -0.00149 -0.00636
O5 0.00070 -0.00048 -0.00242
O6 0.00186 0.00158 0.00199
O7 -0.00009 0.00247 -0.00185
O8 -0.00109 -0.00353 0.00640
O9 -0.00083 0.00062 -0.00257
O10 -0.00012 -0.00034 0.00147
O11 0.00064 -0.00111 0.00082
O12 0.00095 0.00116 -0.00213
O13 -0.00269 0.00086 -0.00392
O14 0.00105 -0.00123 -0.00089
O15 0.00192 0.00165 -0.00286
O16 -0.00111 -0.00217 -0.00229
O17 -0.00059 -0.00106 -0.00283
O18 -0.00126 0.00027 -0.00254
O19 -0.00199 -0.00126 0.00001
O20 0.00209 0.00528 0.00661
O21 -0.00019 0.00013 0.00123
O22 -0.00798 -0.01104 -0.01274
O23 0.00488 0.10837 0.14030
O24 -0.00704 -0.00004 0.00302
O25 0.00123 0.00184 0.00022
O26 -0.00124 -0.00203 0.00174
O27 -0.00041 0.00083 -0.00109
O28 -0.00063 0.00084 0.00135
O29 -0.00217 -0.00172 -0.00150
O30 0.00180 -0.00011 0.00145
O31 0.00369 0.00007 0.00414
O32 -0.00111 -0.00274 0.00083
O33 0.00075 -0.01582 0.00968
O34 0.00056 -0.00173 0.00100
O35 0.00247 0.00939 -0.00524
O36 0.00846 -0.00740 -0.00889
O37 0.00007 -0.00074 0.00121
O38 0.00036 -0.00085 0.00111
Zn1 0.00011 0.00119 0.00485
Zn2 -0.00141 -0.00416 0.00180
Sb1 -0.00359 -0.00101 0.00960
Sb2 0.00002 -0.00352 -0.00607
Sb3 0.00166 -0.00090 0.00291
Sb4 0.00046 0.00147 0.00412
Sb5 -0.00201 -0.00678 0.00260
Sb6 0.00141 0.00004 -0.00191
Sb7 -0.00254 -0.00032 -0.00143
Sb8 -0.00410 0.04871 -0.06967
Sb9 -0.00422 0.00118 0.00545
Sb10 0.00036 -0.00227 0.00555
Sb11 -0.00096 0.00135 0.00107
Sb12 0.00208 0.00293 0.00081
Sb13 0.00403 0.00260 -0.00003
Sb14 0.00128 -0.00069 0.00249
Sb15 0.00268 0.00317 -0.00388
Sb16 -0.00061 0.00071 -0.00248
Sb17 0.00327 0.00244 0.00470
Sb18 -0.00229 -0.12978 -0.06820
Sb19 0.00138 -0.00099 0.00049
Sb20 -0.00308 0.00015 -0.00630
Sb21 0.00069 -0.00054 0.00116
Sb22 -0.00333 0.00007 -0.00236
Sb23 -0.00271 0.00261 0.00297
Sb24 0.00170 -0.00050 -0.00203

O24 moved by 0.01500 0.00000 0.00002
O1 0.00169 0.00019 -0.00140
O2 -0.00025 0.00169 -0.00565
O3 0.00243 0.00267 -0.00078
O4 0.00386 -0.00155 -0.00839
O5 -0.00192 -0.00080 -0.00163
O6 -0.01772 -0.00415 0.00606
O7 -0.00049 0.00081 -0.00246
O8 -0.00287 -0.00012 0.00513
O9 -0.00180 -0.00023 -0.00317
O10 -0.01491 0.01450 -0.00571
O11 -0.00265 0.00239 -0.00193
O12 -0.00155 0.00176 -0.00219
O13 -0.00140 0.00104 -0.00319
O14 0.00163 -0.00287 -0.00276
O15 0.00113 0.00185 -0.00491
O16 0.00038 -0.00161 -0.00285
O17 -0.00079 -0.00526 -0.02582
O18 -0.00138 0.00054 -0.00287
O19 0.00133 0.00079 -0.00254
O20 -0.00384 0.00161 0.00496
O21 -0.00107 -0.00122 0.00174
O22 0.00450 -0.00234 -0.00025
O23 0.00597 -0.00091 0.00750
O24 -0.30338 0.03161 0.13873
O25 -0.00223 0.00199 -0.00063
O26 0.00095 -0.02823 0.00505
O27 -0.00148 -0.00055 -0.00014
O28 0.01046 0.01743 0.00046
O29 -0.00378 -0.00318 -0.00297
O30 -0.00147 0.00015 0.00240
O31 0.00023 -0.00025 0.00446
O32 0.00402 -0.00205 0.00010
O33 0.00510 0.00002 0.00221
O34 0.00308 -0.00410 -0.00030
O35 0.00263 0.00830 -0.00440
O36 -0.00201 -0.00042 -0.00028
O37 0.00122 0.00117 0.00205
O38 0.00021 -0.00159 0.00310
Zn1 -0.00196 -0.00036 0.00634
Zn2 -0.00227 -0.00330 0.00225
Sb1 -0.00213 0.00123 0.00462
Sb2 0.10605 -0.03469 -0.09443
Sb3 0.00172 -0.00030 0.00278
Sb4 0.00245 0.00001 0.00605
Sb5 -0.00015 -0.00450 0.00136
Sb6 0.01246 -0.00086 0.00239
Sb7 0.00627 -0.00548 0.00010
Sb8 -0.00362 -0.00040 -0.00290
Sb9 -0.00229 0.00122 0.00638
Sb10 -0.00096 -0.00312 0.00785
Sb11 0.00035 0.00200 0.00089
Sb12 -0.00245 0.00211 0.00180
Sb13 0.20182 0.00318 -0.02517
Sb14 0.00289 -0.00017 0.00242
Sb15 -0.00463 0.01104 -0.00981
Sb16 0.00423 -0.00064 -0.00458
Sb17 -0.00677 0.00314 0.00864
Sb18 -0.00261 0.00165 -0.00746
Sb19 0.01189 0.00384 0.00206
Sb20 0.00596 0.00536 -0.00358
Sb21 -0.00150 0.00359 0.00539
Sb22 -0.00094 0.00268 -0.00521
Sb23 -0.01205 -0.00454 -0.00552
Sb24 0.00441 -0.01174 0.00062

O24 moved by -0.01500 0.00000 -0.00002
O1 0.00050 -0.00005 0.00396
O2 0.00252 -0.00133 -0.00003
O3 0.00202 0.00149 0.00456
O4 0.00021 -0.00123 0.00311
O5 -0.00319 -0.00012 0.00075
O6 0.01869 0.00375 -0.00483
O7 0.00022 0.00033 -0.00058
O8 -0.00032 0.00008 -0.00461
O9 0.00077 0.00110 -0.00082
O10 0.01363 -0.01431 0.00693
O11 0.00310 -0.00345 0.00279
O12 0.00122 -0.00031 0.00015
O13 -0.00251 0.00032 -0.00128
O14 0.00060 0.00067 0.00360
O15 -0.00372 -0.00256 0.00646
O16 -0.00208 0.00119 0.00082
O17 0.00569 0.00781 0.02789
O18 -0.00073 -0.00288 -0.00052
O19 -0.00154 -0.00223 0.00150
O20 -0.00113 0.00067 -0.00275
O21 0.00098 0.00119 0.00005
O22 -0.00168 0.00040 0.00144
O23 -0.00645 -0.00385 -0.00278
O24 0.28727 -0.03062 -0.13853
O25 0.00603 0.00311 0.00328
O26 -0.00424 0.03014 -0.00318
O27 0.00108 0.00286 0.00090
O28 -0.01398 -0.01415 -0.00060
O29 0.00058 -0.00048 0.00198
O30 0.00563 -0.00040 -0.00020
O31 0.00499 0.00046 -0.00107
O32 -0.00531 -0.00219 0.00196
O33 -0.00548 0.00143 -0.00154
O34 0.00044 0.00126 0.00145
O35 0.00189 0.00226 -0.00429
O36 0.00042 -0.00002 -0.00021
O37 -0.00164 -0.00074 -0.00235
O38 -0.00092 -0.00030 -0.00062
Zn1 -0.00010 -0.00033 -0.00184
Zn2 0.00066 -0.00145 0.00054
Sb1 -0.00012 0.00113 0.00033
Sb2 -0.10680 0.03208 0.09477
Sb3 0.00127 -0.00014 -0.00103
Sb4 0.00045 0.00267 -0.00087
Sb5 0.00211 0.00528 -0.00914
Sb6 -0.00776 0.00180 -0.00511
Sb7 -0.01160 0.00560 -0.00716
Sb8 0.00679 -0.00163 0.00453
Sb9 -0.00204 0.00299 -0.00242
Sb10 -0.00060 -0.00089 -0.00027
Sb11 -0.00177 0.00177 -0.00002
Sb12 0.00285 0.00153 0.00103
Sb13 -0.18637 -0.01017 0.02121
Sb14 0.00018 -0.00217 -0.00201
Sb15 0.00784 -0.00954 0.00439
Sb16 -0.00714 0.00328 0.00465
Sb17 0.00031 -0.00308 -0.00423
Sb18 0.00473 0.00298 0.00083
Sb19 -0.01103 -0.00928 -0.00369
Sb20 -0.00322 -0.00564 -0.00086
Sb21 0.00280 -0.00479 -0.00730
Sb22 -0.00453 -0.00269 0.00374
Sb23 0.01088 0.00302 0.00811
Sb24 -0.00134 0.00838 -0.00095

O24 moved by 0.00132 0.01494 -0.00001
O1 0.00060 -0.00011 -0.00026
O2 0.00225 -0.00065 -0.00384
O3 0.00193 0.00196 0.00147
O4 0.00131 -0.00202 -0.00052
O5 -0.00272 -0.00056 0.00097
O6 0.00231 0.00529 0.01478
O7 -0.00015 0.00055 -0.00140
O8 -0.00256 -0.00057 0.00056
O9 0.00036 0.00116 -0.00139
O10 0.00467 -0.00252 -0.01116
O11 -0.00048 -0.00041 -0.00041
O12 -0.00026 0.00109 -0.00099
O13 -0.00178 0.00081 -0.00225
O14 0.00069 -0.00013 0.00073
O15 -0.00115 -0.00030 0.00002
O16 -0.00108 0.00030 -0.00107
O17 -0.00236 -0.00154 0.00625
O18 -0.00102 -0.00080 -0.00172
O19 0.00159 0.00034 -0.00180
O20 -0.00124 0.00099 0.00048
O21 0.00060 0.00321 0.00128
O22 0.00121 -0.00079 0.00139
O23 -0.00011 -0.00274 0.00319
O24 0.00500 -0.04921 -0.03465
O25 0.00215 -0.00024 0.00270
O26 -0.01612 0.00494 0.00189
O27 -0.00549 0.00159 0.00487
O28 0.00615 0.00473 -0.00424
O29 0.00280 0.00031 0.00465
O30 0.00167 0.00140 0.00010
O31 0.00298 0.00432 0.00114
O32 -0.00150 -0.00093 0.00122
O33 0.00078 0.00016 -0.00056
O34 0.00138 -0.00056 0.00109
O35 0.00283 0.00565 -0.00462
O36 0.00008 -0.00036 0.00079
O37 -0.00007 0.00294 0.00032
O38 -0.00056 0.00016 -0.00019
Zn1 -0.00101 0.00035 0.00182
Zn2 -0.00061 -0.00350 0.00149
Sb1 -0.00126 0.00156 0.00039
Sb2 -0.02104 0.02765 0.02901
Sb3 0.00122 -0.00086 0.00073
Sb4 0.00148 0.00054 0.00306
Sb5 0.00111 0.00045 -0.00282
Sb6 0.00417 0.00195 -0.00052
Sb7 -0.00309 0.00518 -0.00285
Sb8 0.00183 0.00085 0.00071
Sb9 -0.00175 0.00184 0.00255
Sb10 -0.00087 -0.00227 0.00337
Sb11 -0.00138 -0.00062 0.00109
Sb12 -0.00055 0.00013 0.00164
Sb13 0.02166 0.01598 -0.00312
Sb14 0.00047 -0.00008 -0.00175
Sb15 0.00218 -0.00365 -0.00047
Sb16 -0.00369 -0.00307 0.00137
Sb17 -0.00241 -0.00062 0.00057
Sb18 0.00068 0.00197 -0.00373
Sb19 0.00047 -0.00133 -0.01147
Sb20 -0.00247 -0.00495 -0.00334
Sb21 0.00322 -0.00044 -0.00214
Sb22 -0.00073 -0.00404 0.00107
Sb23 -0.00271 -0.00249 0.00013
Sb24 0.00037 -0.00795 0.00440

O24 moved by -0.00132 -0.01494 0.00001
O1 0.00156 0.00024 0.00281
O2 0.00005 0.00096 -0.00183
O3 0.00250 0.00220 0.00234
O4 0.00278 -0.00076 -0.00473
O5 -0.00239 -0.00035 -0.00184
O6 -0.00132 -0.00564 -0.01312
O7 -0.00011 0.00058 -0.00165
O8 -0.00060 0.00053 -0.00009
O9 -0.00142 -0.00029 -0.00262
O10 -0.00603 0.00271 0.01275
O11 0.00095 -0.00066 0.00128
O12 -0.00006 0.00035 -0.00104
O13 -0.00213 0.00056 -0.00221
O14 0.00155 -0.00204 0.00014
O15 -0.00148 -0.00045 0.00164
O16 -0.00062 -0.00073 -0.00095
O17 0.00729 0.00431 -0.00346
O18 -0.00110 -0.00156 -0.00168
O19 -0.00185 -0.00180 0.00076
O20 -0.00369 0.00128 0.00172
O21 -0.00062 -0.00317 0.00055
O22 0.00164 -0.00116 -0.00021
O23 -0.00040 -0.00205 0.00150
O24 -0.00473 0.05033 0.03690
O25 0.00170 0.00538 -0.00003
O26 0.01290 -0.00264 -0.00012
O27 0.00527 0.00077 -0.00421
O28 -0.00967 -0.00129 0.00398
O29 -0.00611 -0.00400 -0.00576
O30 0.00248 -0.00168 0.00209
O31 0.00227 -0.00396 0.00224
O32 0.00019 -0.00330 0.00086
O33 -0.00121 0.00131 0.00120
O34 0.00213 -0.00229 0.00009
O35 0.00170 0.00485 -0.00408
O36 -0.00164 -0.00009 -0.00128
O37 -0.00039 -0.00245 -0.00061
O38 -0.00017 -0.00204 0.00265
Zn1 -0.00105 -0.00103 0.00262
Zn2 -0.00098 -0.00124 0.00130
Sb1 -0.00101 0.00079 0.00455
Sb2 0.02314 -0.03224 -0.03507
Sb3 0.00175 0.00042 0.00103
Sb4 0.00140 0.00215 0.00210
Sb5 0.00094 0.00046 -0.00511
Sb6 0.00042 -0.00097 -0.00222
Sb7 -0.00236 -0.00494 -0.00420
Sb8 0.00135 -0.00287 0.00096
Sb9 -0.00255 0.00239 0.00135
Sb10 -0.00068 -0.00173 0.00420
Sb11 -0.00001 0.00443 -0.00022
Sb12 0.00098 0.00351 0.00119
Sb13 -0.02539 -0.02186 0.00237
Sb14 0.00262 -0.00232 0.00217
Sb15 0.00106 0.00503 -0.00491
Sb16 0.00065 0.00565 -0.00123
Sb17 -0.00407 0.00073 0.00386
Sb18 0.00142 0.00268 -0.00289
Sb19 0.00021 -0.00432 0.01001
Sb20 0.00511 0.00458 -0.00116
Sb21 -0.00195 -0.00086 0.00015
Sb22 -0.00464 0.00396 -0.00249
Sb23 0.00160 0.00093 0.00247
Sb24 0.00281 0.00468 -0.00480

O24 moved by 0.00380 0.00517 0.01356
O1 0.00290 0.00002 0.00616
O2 -0.00057 0.00021 0.00368
O3 0.00163 0.00193 0.00155
O4 0.00050 -0.00139 0.00083
O5 -0.00288 -0.00001 0.00232
O6 0.00705 0.01975 0.02480
O7 0.00040 0.00045 -0.00026
O8 0.00019 -0.00024 -0.00141
O9 0.00119 0.00130 -0.00054
O10 0.00016 -0.01151 0.01256
O11 0.00221 -0.00385 0.00196
O12 0.00128 -0.00053 0.00063
O13 -0.00213 0.00056 -0.00157
O14 0.00038 0.00055 0.00196
O15 0.00028 -0.00016 0.00024
O16 -0.00160 0.00046 0.00042
O17 -0.02006 0.00402 0.02027
O18 -0.00080 -0.00170 -0.00113
O19 -0.00124 -0.00139 -0.00022
O20 -0.00088 0.00079 -0.00216
O21 -0.00059 0.00162 -0.00029
O22 0.00094 -0.00051 0.00181
O23 -0.00116 -0.00254 0.00227
O24 0.06491 -0.05459 -0.20110
O25 0.00288 0.00313 0.00338
O26 -0.00860 0.00547 -0.00195
O27 -0.00638 0.00250 0.00574
O28 -0.00167 -0.00014 -0.00590
O29 0.00383 0.00057 0.00526
O30 0.00239 0.00107 -0.00073
O31 0.00186 0.00195 -0.00196
O32 -0.00156 -0.00189 0.00048
O33 -0.00021 -0.00003 -0.00114
O34 0.00113 -0.00062 0.00100
O35 0.00217 0.00524 -0.00504
O36 0.00100 -0.00004 0.00138
O37 -0.00083 -0.00032 -0.00132
O38 -0.00020 -0.00048 0.00007
Zn1 0.00097 -0.00020 0.00000
Zn2 -0.00070 -0.00274 0.00174
Sb1 -0.00130 0.00103 -0.00142
Sb2 -0.07648 0.03780 0.13856
Sb3 0.00138 -0.00019 -0.00114
Sb4 0.00017 0.00297 -0.00240
Sb5 0.00084 0.00034 -0.00175
Sb6 -0.00516 0.00433 -0.00672
Sb7 -0.00493 0.00211 -0.01426
Sb8 0.00169 0.00011 0.00111
Sb9 -0.00312 0.00267 0.00122
Sb10 -0.00089 -0.00189 0.00120
Sb11 -0.00238 0.00015 0.00028
Sb12 0.00102 0.00160 0.00119
Sb13 0.03913 0.00235 0.01558
Sb14 -0.00087 -0.00138 -0.00355
Sb15 0.00262 -0.00111 0.00005
Sb16 -0.00161 0.00014 0.00430
Sb17 -0.00157 -0.00103 -0.00113
Sb18 0.00082 0.00154 -0.00317
Sb19 0.00083 -0.00822 -0.01172
Sb20 -0.00549 -0.00964 0.00087
Sb21 0.00501 -0.00272 -0.00224
Sb22 -0.00190 -0.00048 0.00282
Sb23 -0.00022 -0.00041 0.00364
Sb24 0.00419 0.00320 0.00489

O24 moved by -0.00380 -0.00517 -0.01356
O1 -0.00076 0.00011 -0.00361
O2 0.00290 0.00010 -0.00939
O3 0.00281 0.00223 0.00228
O4 0.00358 -0.00139 -0.00605
O5 -0.00224 -0.00090 -0.00317
O6 -0.00586 -0.01943 -0.02247
O7 -0.00065 0.00068 -0.00278
O8 -0.00331 0.00019 0.00186
O9 -0.00225 -0.00043 -0.00345
O10 -0.00155 0.01142 -0.01089
O11 -0.00173 0.00275 -0.00109
O12 -0.00158 0.00198 -0.00266
O13 -0.00178 0.00080 -0.00288
O14 0.00186 -0.00273 -0.00108
O15 -0.00293 -0.00060 0.00146
O16 -0.00010 -0.00087 -0.00245
O17 0.02546 -0.00137 -0.01796
O18 -0.00132 -0.00066 -0.00225
O19 0.00099 -0.00008 -0.00084
O20 -0.00403 0.00148 0.00428
O21 0.00056 -0.00160 0.00210
O22 0.00189 -0.00143 -0.00063
O23 0.00062 -0.00226 0.00239
O24 -0.05815 0.05352 0.19579
O25 0.00098 0.00196 -0.00073
O26 0.00518 -0.00284 0.00382
O27 0.00617 -0.00015 -0.00509
O28 -0.00172 0.00357 0.00558
O29 -0.00714 -0.00426 -0.00635
O30 0.00180 -0.00136 0.00294
O31 0.00336 -0.00170 0.00526
O32 0.00021 -0.00234 0.00162
O33 -0.00023 0.00150 0.00175
O34 0.00237 -0.00220 0.00015
O35 0.00235 0.00525 -0.00365
O36 -0.00254 -0.00040 -0.00188
O37 0.00038 0.00078 0.00101
O38 -0.00053 -0.00141 0.00242
Zn1 -0.00305 -0.00048 0.00443
Zn2 -0.00089 -0.00199 0.00103
Sb1 -0.00098 0.00134 0.00636
Sb2 0.07165 -0.04050 -0.13712
Sb3 0.00159 -0.00024 0.00288
Sb4 0.00271 -0.00029 0.00754
Sb5 0.00123 0.00058 -0.00623
Sb6 0.00967 -0.00330 0.00394
Sb7 -0.00054 -0.00189 0.00728
Sb8 0.00150 -0.00212 0.00061
Sb9 -0.00117 0.00156 0.00265
Sb10 -0.00065 -0.00210 0.00635
Sb11 0.00099 0.00366 0.00056
Sb12 -0.00059 0.00202 0.00166
Sb13 -0.04283 -0.00837 -0.01672
Sb14 0.00398 -0.00100 0.00395
Sb15 0.00068 0.00242 -0.00536
Sb16 -0.00143 0.00250 -0.00412
Sb17 -0.00487 0.00110 0.00553
Sb18 0.00129 0.00311 -0.00340
Sb19 -0.00023 0.00267 0.01029
Sb20 0.00806 0.00913 -0.00519
Sb21 -0.00375 0.00144 0.00020
Sb22 -0.00351 0.00045 -0.00426
Sb23 -0.00086 -0.00114 -0.00104
Sb24 -0.00105 -0.00643 -0.00516

O25 moved by 0.01500 0.00000 0.00002
O1 -0.00452 -0.00616 0.00300
O2 0.00534 0.00687 -0.00920
O3 0.00529 0.00230 0.00144
O4 0.00559 -0.00139 -0.00500
O5 -0.01225 0.00183 0.00633
O6 0.00031 0.00050 0.00212
O7 -0.00068 0.00012 -0.00180
O8 -0.00158 -0.00055 0.00270
O9 0.00024 0.02345 -0.00220
O10 -0.00069 -0.00011 0.00145
O11 -0.00026 0.00010 0.00113
O12 -0.00100 0.00173 -0.00170
O13 0.00032 0.00160 -0.00272
O14 0.00386 -0.00330 -0.00193
O15 0.00368 -0.00663 -0.00074
O16 0.00015 -0.00100 -0.00125
O17 0.03927 0.01276 0.03292
O18 0.00009 -0.00079 -0.00136
O19 -0.00064 -0.00099 0.00048
O20 -0.00230 0.00174 0.00230
O21 0.00105 -0.00075 0.00191
O22 0.00473 -0.00136 0.00146
O23 0.00057 -0.00195 0.00273
O24 -0.00441 0.00064 0.00269
O25 -0.13953 -0.03627 -0.07172
O26 -0.00021 -0.00232 0.00249
O27 0.01065 -0.00601 0.00208
O28 -0.00265 0.00152 -0.00012
O29 -0.00168 0.01732 -0.00338
O30 -0.00038 0.00101 -0.00086
O31 0.00164 0.00039 0.00194
O32 0.00079 -0.00221 0.00027
O33 0.00075 0.00061 -0.00018
O34 0.00221 -0.00272 0.00161
O35 0.00334 0.00432 -0.00516
O36 -0.00180 -0.00074 -0.00125
O37 -0.00052 0.00055 -0.00057
O38 -0.00024 -0.00011 -0.00157
Zn1 -0.00639 0.00072 0.00393
Zn2 -0.00209 -0.00179 0.00210
Sb1 0.00633 0.00241 0.00419
Sb2 0.00225 -0.00247 -0.00478
Sb3 0.00038 -0.00121 0.00188
Sb4 0.00622 -0.00015 0.00495
Sb5 -0.00333 0.00080 -0.00059
Sb6 0.00361 -0.00049 -0.00329
Sb7 0.04193 0.04579 0.01223
Sb8 0.00068 -0.00092 0.00032
Sb9 -0.00249 0.00504 0.00043
Sb10 -0.00789 -0.00446 0.00282
Sb11 0.00294 -0.00485 0.00591
Sb12 -0.00024 0.00255 0.00125
Sb13 -0.00025 -0.00182 -0.01145
Sb14 0.01932 -0.02519 -0.00103
Sb15 -0.00069 0.00192 -0.00348
Sb16 -0.00022 0.00121 -0.00084
Sb17 -0.00626 0.00232 0.00072
Sb18 -0.00039 0.00209 -0.00444
Sb19 0.03879 -0.02204 0.03072
Sb20 0.00211 -0.00050 -0.00464
Sb21 -0.00942 0.00006 0.00276
Sb22 -0.00093 -0.00078 -0.00004
Sb23 -0.00108 -0.00096 0.00355
Sb24 0.00255 -0.00129 -0.00153

O25 moved by -0.01500 0.00000 -0.00002
O1 0.00683 0.00631 -0.00043
O2 -0.00308 -0.00637 0.00368
O3 -0.00088 0.00187 0.00235
O4 -0.00158 -0.00139 -0.00023
O5 0.00730 -0.00276 -0.00726
O6 0.00071 -0.00073 -0.00064
O7 0.00043 0.00098 -0.00122
O8 -0.00158 0.00048 -0.00220
O9 -0.00128 -0.02289 -0.00173
O10 -0.00067 0.00021 0.00003
O11 0.00073 -0.00121 -0.00026
O12 0.00069 -0.00031 -0.00033
O13 -0.00425 -0.00024 -0.00173
O14 -0.00163 0.00111 0.00280
O15 -0.00643 0.00606 0.00240
O16 -0.00186 0.00059 -0.00077
O17 -0.03307 -0.00962 -0.02931
O18 -0.00220 -0.00157 -0.00203
O19 0.00041 -0.00047 -0.00154
O20 -0.00265 0.00057 -0.00017
O21 -0.00116 0.00077 -0.00014
O22 -0.00193 -0.00058 -0.00029
O23 -0.00106 -0.00283 0.00199
O24 0.00385 -0.00055 -0.00127
O25 0.14324 0.04148 0.07327
O26 -0.00333 0.00462 -0.00071
O27 -0.01100 0.00817 -0.00121
O28 -0.00072 0.00195 -0.00019
O29 -0.00142 -0.02125 0.00233
O30 0.00459 -0.00129 0.00306
O31 0.00359 -0.00013 0.00139
O32 -0.00213 -0.00204 0.00182
O33 -0.00118 0.00084 0.00082
O34 0.00129 -0.00009 -0.00047
O35 0.00116 0.00623 -0.00353
O36 0.00024 0.00032 0.00075
O37 0.00009 -0.00011 0.00026
O38 -0.00047 -0.00178 0.00408
Zn1 0.00439 -0.00143 0.00053
Zn2 0.00049 -0.00296 0.00068
Sb1 -0.00865 -0.00007 0.00070
Sb2 -0.00063 -0.00142 -0.00029
Sb3 0.00262 0.00080 -0.00015
Sb4 -0.00336 0.00287 0.00014
Sb5 0.00543 0.00005 -0.00734
Sb6 0.00097 0.00150 0.00052
Sb7 -0.04763 -0.04427 -0.01940
Sb8 0.00249 -0.00107 0.00134
Sb9 -0.00187 -0.00086 0.00352
Sb10 0.00637 0.00048 0.00474
Sb11 -0.00438 0.00866 -0.00511
Sb12 0.00066 0.00106 0.00160
Sb13 -0.00205 -0.00385 0.01062
Sb14 -0.01729 0.02261 0.00078
Sb15 0.00399 -0.00050 -0.00186
Sb16 -0.00276 0.00137 0.00103
Sb17 -0.00016 -0.00225 0.00375
Sb18 0.00252 0.00251 -0.00216
Sb19 -0.03806 0.01538 -0.03136
Sb20 0.00054 0.00007 0.00025
Sb21 0.01082 -0.00127 -0.00477
Sb22 -0.00454 0.00076 -0.00137
Sb23 -0.00007 -0.00057 -0.00098
Sb24 0.00058 -0.00195 0.00125

O25 moved by 0.00132 0.01494 -0.00001
O1 -0.00646 0.01265 -0.01424
O2 0.01410 -0.00083 -0.02379
O3 0.00182 0.00129 0.00259
O4 0.00296 -0.00436 -0.00103
O5 -0.00592 0.00058 0.01001
O6 0.00041 0.00009 0.00146
O7 -0.00044 0.00358 -0.00223
O8 -0.00084 -0.00015 0.00020
O9 0.00174 0.01303 -0.00008
O10 -0.00146 -0.00042 0.00021
O11 -0.00182 0.00350 -0.00317
O12 0.00029 0.00518 -0.00176
O13 0.00013 0.00221 -0.00275
O14 0.00010 0.00081 0.00121
O15 -0.00964 0.00310 0.00166
O16 0.00032 -0.00200 -0.00299
O17 0.01747 -0.00780 0.01560
O18 -0.00040 0.00355 -0.00148
O19 0.00101 -0.00033 -0.00159
O20 -0.00163 0.00171 0.00412
O21 -0.00085 0.00662 0.00069
O22 0.00116 -0.00115 0.00285
O23 0.00002 -0.00222 0.00307
O24 -0.00117 -0.00267 0.00276
O25 -0.05312 -0.31552 0.03010
O26 -0.00901 -0.00327 -0.00337
O27 -0.01821 0.00505 0.00498
O28 -0.00193 0.00136 -0.00191
O29 0.02005 0.06241 -0.00222
O30 0.00060 0.00837 0.00054
O31 0.00178 0.00094 0.00231
O32 -0.00023 -0.00145 0.00042
O33 0.00004 0.00022 -0.00130
O34 0.00212 -0.00261 0.00107
O35 0.00249 0.00697 -0.00351
O36 -0.00037 -0.00089 0.00284
O37 -0.00017 0.00173 -0.00093
O38 0.00124 0.00155 -0.00210
Zn1 -0.00795 0.00503 0.00350
Zn2 -0.00149 -0.00450 0.00209
Sb1 0.00450 0.00046 -0.00402
Sb2 0.00192 -0.00162 -0.00392
Sb3 -0.00106 -0.00749 0.00090
Sb4 0.00220 -0.00274 0.01730
Sb5 0.00389 0.00149 -0.00760
Sb6 0.00314 -0.00340 -0.00106
Sb7 0.04785 0.17064 0.03106
Sb8 0.00069 -0.00062 0.00137
Sb9 0.00860 0.00029 0.00535
Sb10 -0.00413 -0.00592 0.00199
Sb11 -0.00405 -0.01962 -0.00025
Sb12 -0.00079 0.00147 0.00286
Sb13 -0.00177 0.00273 -0.00659
Sb14 -0.01020 -0.00426 -0.01163
Sb15 0.00229 -0.00110 -0.00093
Sb16 -0.00174 -0.00494 -0.00343
Sb17 -0.00375 0.00324 0.00096
Sb18 0.00026 0.00293 -0.00550
Sb19 -0.00167 0.06876 -0.04264
Sb20 0.00104 0.00075 -0.00464
Sb21 0.00743 0.00366 -0.00055
Sb22 -0.00113 -0.00380 -0.00089
Sb23 -0.00230 -0.00099 0.00424
Sb24 0.00208 -0.00129 0.00382

O25 moved by -0.00132 -0.01494 0.00001
O1 0.00848 -0.01209 0.01630
O2 -0.01151 0.00119 0.01780
O3 0.00259 0.00285 0.00123
O4 0.00113 0.00155 -0.00420
O5 0.00072 -0.00142 -0.01088
O6 0.00061 -0.00033 0.00003
O7 0.00018 -0.00236 -0.00084
O8 -0.00231 0.00010 0.00025
O9 -0.00287 -0.01180 -0.00397
O10 0.00008 0.00053 0.00126
O11 0.00227 -0.00452 0.00396
O12 -0.00060 -0.00368 -0.00029
O13 -0.00401 -0.00082 -0.00173
O14 0.00214 -0.00297 -0.00034
O15 0.00683 -0.00376 0.00005
O16 -0.00200 0.00153 0.00094
O17 -0.01252 0.01021 -0.01284
O18 -0.00175 -0.00584 -0.00193
O19 -0.00124 -0.00112 0.00052
O20 -0.00329 0.00058 -0.00190
O21 0.00078 -0.00651 0.00110
O22 0.00167 -0.00080 -0.00161
O23 -0.00052 -0.00256 0.00165
O24 0.00066 0.00275 -0.00129
O25 0.04949 0.31186 -0.03255
O26 0.00551 0.00563 0.00517
O27 0.01790 -0.00275 -0.00414
O28 -0.00144 0.00213 0.00158
O29 -0.02395 -0.06865 0.00139
O30 0.00361 -0.00859 0.00174
O31 0.00346 -0.00068 0.00107
O32 -0.00110 -0.00276 0.00166
O33 -0.00046 0.00124 0.00192
O34 0.00140 -0.00026 0.00010
O35 0.00202 0.00357 -0.00517
O36 -0.00118 0.00044 -0.00327
O37 -0.00028 -0.00123 0.00062
O38 -0.00202 -0.00344 0.00461
Zn1 0.00582 -0.00562 0.00095
Zn2 -0.00008 -0.00028 0.00069
Sb1 -0.00673 0.00183 0.00888
Sb2 -0.00029 -0.00227 -0.00116
Sb3 0.00398 0.00696 0.00089
Sb4 0.00066 0.00541 -0.01197
Sb5 -0.00179 -0.00057 -0.00035
Sb6 0.00144 0.00432 -0.00167
Sb7 -0.04720 -0.15572 -0.03607
Sb8 0.00248 -0.00139 0.00031
Sb9 -0.01274 0.00393 -0.00143
Sb10 0.00254 0.00183 0.00556
Sb11 0.00286 0.02333 0.00120
Sb12 0.00120 0.00217 0.00000
Sb13 -0.00063 -0.00845 0.00579
Sb14 0.01287 0.00103 0.01176
Sb15 0.00098 0.00250 -0.00441
Sb16 -0.00134 0.00744 0.00348
Sb17 -0.00273 -0.00307 0.00343
Sb18 0.00184 0.00171 -0.00116
Sb19 0.00491 -0.07739 0.04480
Sb20 0.00159 -0.00113 0.00019
Sb21 -0.00606 -0.00495 -0.00142
Sb22 -0.00428 0.00372 -0.00062
Sb23 0.00115 -0.00059 -0.00163
Sb24 0.00109 -0.00197 -0.00408

O25 moved by 0.00380 0.00517 0.01356
O1 -0.00228 -0.01235 0.00201
O2 0.00445 -0.00651 -0.01557
O3 0.00362 0.00196 -0.00011
O4 0.00416 -0.00147 -0.00590
O5 -0.00377 0.00688 0.01417
O6 0.00143 0.00116 0.00319
O7 -0.00065 0.00594 -0.00249
O8 -0.00165 -0.00016 0.00288
O9 0.00060 0.02194 -0.00173
O10 -0.00006 0.00016 0.00241
O11 0.00050 0.00025 0.00206
O12 -0.00038 0.00145 -0.00120
O13 -0.00054 0.00174 -0.00270
O14 0.00254 -0.00227 -0.00157
O15 -0.00241 -0.00050 -0.00257
O16 -0.00004 -0.00174 -0.00109
O17 0.03246 0.00645 0.01961
O18 -0.00014 0.00047 -0.00212
O19 -0.00146 -0.00124 0.00089
O20 -0.00135 0.00106 0.00521
O21 0.00281 -0.00118 0.00276
O22 -0.00017 -0.00099 0.00541
O23 0.00031 -0.00135 0.00338
O24 -0.00325 0.00064 0.00390
O25 -0.11349 -0.08085 -0.11709
O26 0.00327 -0.00067 0.00419
O27 0.00363 0.00271 -0.01064
O28 -0.00249 0.00180 0.00060
O29 0.00397 0.02912 -0.00942
O30 -0.00127 0.00160 -0.00074
O31 0.00208 0.00028 0.00376
O32 0.00053 -0.00224 0.00031
O33 0.00072 0.00125 0.00120
O34 0.00195 -0.00321 0.00224
O35 0.00312 0.00506 -0.00452
O36 0.00020 -0.00095 0.00534
O37 -0.00081 0.00057 0.00044
O38 0.00016 0.00040 -0.00232
Zn1 -0.00412 0.00145 0.00429
Zn2 -0.00198 -0.00248 0.00287
Sb1 0.00935 -0.00496 -0.00420
Sb2 0.00205 -0.00338 -0.00692
Sb3 0.00099 -0.00281 0.00321
Sb4 0.00543 0.00187 0.00228
Sb5 0.00061 0.00055 -0.00234
Sb6 0.00236 -0.00129 -0.00458
Sb7 0.04050 0.09852 0.04430
Sb8 0.00105 -0.00214 -0.00114
Sb9 -0.00362 0.00400 0.00497
Sb10 -0.00661 -0.00489 0.00291
Sb11 0.00286 -0.00892 0.00655
Sb12 0.00044 0.00328 0.00032
Sb13 -0.00171 -0.00306 -0.00962
Sb14 -0.00348 -0.02624 0.00326
Sb15 -0.00188 0.00195 -0.00482
Sb16 -0.00070 0.00166 -0.00307
Sb17 -0.00382 0.00323 0.00103
Sb18 -0.00008 0.00275 -0.00793
Sb19 0.02943 -0.03263 0.07184
Sb20 -0.00025 0.00086 -0.00824
Sb21 -0.00564 0.00061 0.00369
Sb22 -0.00024 -0.00111 -0.00146
Sb23 0.00031 -0.00052 0.00219
Sb24 0.00246 -0.00154 -0.00357

O25 moved by -0.00380 -0.00517 -0.01356
O1 0.00444 0.01258 0.00048
O2 -0.00216 0.00673 0.00997
O3 0.00082 0.00221 0.00391
O4 -0.00011 -0.00130 0.00070
O5 -0.00149 -0.00807 -0.01553
O6 -0.00042 -0.00139 -0.00171
O7 0.00039 -0.00486 -0.00054
O8 -0.00151 0.00010 -0.00241
O9 -0.00166 -0.02123 -0.00225
O10 -0.00131 -0.00007 -0.00093
O11 -0.00002 -0.00136 -0.00120
O12 0.00008 -0.00003 -0.00081
O13 -0.00338 -0.00038 -0.00175
O14 -0.00032 0.00010 0.00245
O15 -0.00017 -0.00026 0.00421
O16 -0.00166 0.00132 -0.00093
O17 -0.02662 -0.00362 -0.01674
O18 -0.00198 -0.00283 -0.00126
O19 0.00123 -0.00022 -0.00195
O20 -0.00360 0.00123 -0.00307
O21 -0.00288 0.00121 -0.00098
O22 0.00303 -0.00095 -0.00427
O23 -0.00080 -0.00344 0.00133
O24 0.00277 -0.00054 -0.00241
O25 0.11575 0.08518 0.12040
O26 -0.00681 0.00302 -0.00242
O27 -0.00407 -0.00028 0.01137
O28 -0.00089 0.00167 -0.00092
O29 -0.00729 -0.03317 0.00855
O30 0.00546 -0.00187 0.00296
O31 0.00315 -0.00002 -0.00043
O32 -0.00187 -0.00199 0.00177
O33 -0.00115 0.00020 -0.00057
O34 0.00156 0.00038 -0.00109
O35 0.00139 0.00547 -0.00418
O36 -0.00177 0.00052 -0.00587
O37 0.00037 -0.00012 -0.00075
O38 -0.00088 -0.00229 0.00482
Zn1 0.00211 -0.00215 0.00016
Zn2 0.00038 -0.00227 -0.00009
Sb1 -0.01173 0.00737 0.00916
Sb2 -0.00041 -0.00051 0.00184
Sb3 0.00198 0.00240 -0.00149
Sb4 -0.00260 0.00082 0.00281
Sb5 0.00144 0.00030 -0.00556
Sb6 0.00222 0.00232 0.00183
Sb7 -0.04478 -0.09464 -0.05199
Sb8 0.00212 0.00016 0.00282
Sb9 -0.00070 0.00021 -0.00108
Sb10 0.00508 0.00089 0.00464
Sb11 -0.00426 0.01270 -0.00572
Sb12 -0.00002 0.00034 0.00252
Sb13 -0.00067 -0.00262 0.00881
Sb14 0.00568 0.02360 -0.00337
Sb15 0.00517 -0.00056 -0.00053
Sb16 -0.00231 0.00091 0.00324
Sb17 -0.00264 -0.00315 0.00340
Sb18 0.00221 0.00187 0.00135
Sb19 -0.02795 0.02515 -0.07256
Sb20 0.00291 -0.00129 0.00389
Sb21 0.00707 -0.00183 -0.00570
Sb22 -0.00519 0.00107 0.00004
Sb23 -0.00144 -0.00103 0.00042
Sb24 0.00069 -0.00170 0.00328

O26 moved by 0.01500 0.00000 0.00002
O1 0.00153 -0.00035 0.00321
O2 0.00057 -0.00037 -0.00032
O3 0.00257 0.00232 0.00130
O4 0.00142 0.00031 -0.00833
O5 -0.00333 -0.00065 0.00107
O6 -0.00056 -0.00106 0.00032
O7 -0.00055 0.00091 -0.00052
O8 -0.00509 0.00093 0.00309
O9 0.00234 0.00178 -0.00081
O10 -0.00077 0.00048 -0.00049
O11 -0.00078 -0.00070 0.00050
O12 -0.00055 0.00037 -0.00064
O13 -0.00185 0.00058 -0.00230
O14 0.00089 -0.00374 -0.00202
O15 -0.00029 -0.00060 0.00048
O16 -0.00044 0.00011 -0.00083
O17 0.00302 -0.00855 0.01031
O18 -0.00020 -0.00158 -0.00149
O19 0.00382 0.00001 -0.00242
O20 -0.00364 0.00025 0.00144
O21 -0.00501 0.00319 -0.00224
O22 0.00150 -0.00106 0.00131
O23 -0.00046 -0.00188 0.00170
O24 0.00229 -0.01460 -0.00198
O25 0.00349 -0.00479 0.00926
O26 -0.08824 0.07240 -0.05529
O27 -0.00620 0.00181 0.00250
O28 0.00272 0.00184 0.00061
O29 0.00771 0.00549 0.01117
O30 0.00162 0.00135 0.00017
O31 0.00191 0.00030 0.00183
O32 0.00983 -0.00875 -0.00067
O33 0.01675 0.00008 0.00903
O34 0.00219 -0.00149 0.00044
O35 0.00256 0.00409 -0.00482
O36 -0.00132 -0.00017 0.00091
O37 0.00307 -0.00079 0.00071
O38 0.00188 -0.00142 -0.00066
Zn1 0.00024 -0.00153 0.00153
Zn2 -0.00134 0.00021 0.00406
Sb1 0.00055 0.00081 0.00050
Sb2 -0.00169 -0.00166 0.00179
Sb3 0.00226 -0.00002 0.00041
Sb4 0.00179 0.00160 0.00034
Sb5 -0.00073 0.00054 -0.00254
Sb6 0.00465 0.00096 -0.00135
Sb7 -0.00346 0.00479 -0.00546
Sb8 0.00247 -0.00513 -0.00387
Sb9 -0.00336 0.00243 0.00218
Sb10 -0.00264 -0.00189 0.00471
Sb11 -0.00338 -0.00234 0.00147
Sb12 -0.00237 0.00144 0.00031
Sb13 0.01887 0.00684 0.00196
Sb14 -0.00277 -0.00017 -0.00310
Sb15 0.04218 -0.05198 0.03471
Sb16 0.00110 0.00255 0.00068
Sb17 -0.00448 0.00003 0.00377
Sb18 0.00104 0.00302 -0.00466
Sb19 0.00483 -0.00466 -0.01983
Sb20 0.00292 0.00024 -0.00331
Sb21 0.00914 0.00003 0.00316
Sb22 -0.00420 0.00071 0.00002
Sb23 -0.01384 -0.00189 0.00428
Sb24 -0.00223 -0.00102 0.00270

O26 moved by -0.01500 0.00000 -0.00002
O1 0.00064 0.00049 -0.00065
O2 0.00174 0.00069 -0.00536
O3 0.00185 0.00185 0.00251
O4 0.00265 -0.00308 0.00308
O5 -0.00177 -0.00026 -0.00196
O6 0.00161 0.00082 0.00116
O7 0.00029 0.00021 -0.00251
O8 0.00185 -0.00100 -0.00267
O9 -0.00342 -0.00092 -0.00320
O10 -0.00058 -0.00036 0.00199
O11 0.00127 -0.00039 0.00038
O12 0.00024 0.00107 -0.00139
O13 -0.00206 0.00078 -0.00216
O14 0.00134 0.00155 0.00289
O15 -0.00235 -0.00014 0.00117
O16 -0.00125 -0.00054 -0.00118
O17 0.00205 0.01130 -0.00757
O18 -0.00192 -0.00077 -0.00191
O19 -0.00413 -0.00148 0.00142
O20 -0.00129 0.00202 0.00070
O21 0.00494 -0.00320 0.00398
O22 0.00134 -0.00088 -0.00014
O23 -0.00005 -0.00287 0.00299
O24 -0.00292 0.01501 0.00343
O25 0.00038 0.01006 -0.00669
O26 0.08525 -0.06665 0.05643
O27 0.00592 0.00054 -0.00175
O28 -0.00607 0.00167 -0.00091
O29 -0.01111 -0.00932 -0.01242
O30 0.00260 -0.00165 0.00203
O31 0.00334 -0.00006 0.00151
O32 -0.01110 0.00424 0.00283
O33 -0.01668 0.00139 -0.00805
O34 0.00131 -0.00136 0.00072
O35 0.00195 0.00644 -0.00388
O36 -0.00025 -0.00027 -0.00141
O37 -0.00353 0.00122 -0.00102
O38 -0.00261 -0.00048 0.00314
Zn1 -0.00229 0.00085 0.00291
Zn2 -0.00025 -0.00495 -0.00128
Sb1 -0.00283 0.00154 0.00445
Sb2 0.00328 -0.00224 -0.00686
Sb3 0.00072 -0.00042 0.00133
Sb4 0.00108 0.00110 0.00481
Sb5 0.00283 0.00033 -0.00539
Sb6 -0.00010 0.00002 -0.00140
Sb7 -0.00203 -0.00458 -0.00161
Sb8 0.00076 0.00305 0.00547
Sb9 -0.00094 0.00180 0.00172
Sb10 0.00110 -0.00212 0.00285
Sb11 0.00200 0.00619 -0.00062
Sb12 0.00282 0.00222 0.00252
Sb13 -0.02162 -0.01416 -0.00285
Sb14 0.00588 -0.00223 0.00355
Sb15 -0.03915 0.05162 -0.03930
Sb16 -0.00416 0.00006 -0.00052
Sb17 -0.00199 0.00008 0.00065
Sb18 0.00109 0.00160 -0.00193
Sb19 -0.00444 -0.00088 0.01839
Sb20 -0.00030 -0.00063 -0.00107
Sb21 -0.00780 -0.00134 -0.00519
Sb22 -0.00125 -0.00073 -0.00147
Sb23 0.01272 0.00041 -0.00166
Sb24 0.00540 -0.00226 -0.00306

O26 moved by 0.00132 0.01494 -0.00001
O1 0.00077 -0.00058 -0.00326
O2 0.00067 0.00124 -0.00847
O3 0.00257 0.00229 0.00101
O4 0.00242 -0.00293 0.00091
O5 -0.00226 -0.00027 -0.00059
O6 0.00152 0.00379 0.00466
O7 0.00016 0.00115 -0.00187
O8 0.00126 -0.00091 0.00580
O9 -0.00102 0.00022 -0.00186
O10 -0.00025 -0.00482 0.00256
O11 0.00040 -0.00225 -0.00162
O12 -0.00010 0.00038 -0.00149
O13 -0.00184 0.00060 -0.00259
O14 0.00133 -0.00172 0.00159
O15 -0.00141 0.00059 -0.00179
O16 -0.00134 0.00091 -0.00296
O17 -0.01554 0.01228 -0.02992
O18 -0.00129 -0.00028 -0.00193
O19 -0.00039 -0.00117 -0.00182
O20 0.00035 0.01032 0.00239
O21 0.01764 0.05076 0.01401
O22 0.00099 0.00006 -0.00055
O23 0.00220 -0.00040 0.00442
O24 -0.02940 0.00517 0.01087
O25 -0.00144 -0.00233 0.00259
O26 0.05802 -0.40754 0.07551
O27 0.00221 -0.00146 0.00084
O28 -0.00418 -0.00255 -0.00198
O29 -0.00252 -0.00161 -0.00075
O30 -0.00110 0.00181 0.00225
O31 0.00355 0.00144 0.00089
O32 -0.02206 -0.00004 0.01534
O33 -0.00108 -0.00639 -0.00109
O34 0.00081 0.00021 0.00023
O35 0.00263 0.00979 -0.00386
O36 -0.00004 0.00048 -0.00061
O37 -0.00219 0.00160 0.00005
O38 -0.00348 0.00046 0.00304
Zn1 -0.00300 0.00071 0.00527
Zn2 0.00015 -0.00828 -0.00420
Sb1 -0.00194 0.00097 0.00273
Sb2 0.00706 -0.00108 -0.01585
Sb3 0.00095 -0.00106 0.00126
Sb4 0.00189 0.00140 0.00806
Sb5 -0.00110 -0.00263 -0.00144
Sb6 0.00254 0.00300 -0.00324
Sb7 0.00841 -0.00493 0.00665
Sb8 -0.00094 0.00251 0.00307
Sb9 -0.00173 0.00154 0.00423
Sb10 -0.00013 -0.00239 0.00340
Sb11 0.00039 0.00153 -0.00033
Sb12 0.00181 -0.00041 0.00318
Sb13 0.01642 0.22125 0.00014
Sb14 0.00265 -0.00030 0.00063
Sb15 -0.04230 0.11652 -0.07986
Sb16 -0.00729 -0.01269 -0.00380
Sb17 -0.00197 -0.00105 0.00165
Sb18 -0.00120 -0.00327 -0.00290
Sb19 0.00452 0.01292 -0.00203
Sb20 -0.00036 -0.00564 -0.00203
Sb21 -0.00219 0.00437 -0.00778
Sb22 -0.00068 -0.00301 -0.00235
Sb23 0.00993 0.00683 0.00463
Sb24 0.00154 0.00490 0.00097

O26 moved by -0.00132 -0.01494 0.00001
O1 0.00138 0.00070 0.00578
O2 0.00163 -0.00089 0.00272
O3 0.00188 0.00187 0.00276
O4 0.00167 0.00009 -0.00601
O5 -0.00287 -0.00064 -0.00024
O6 -0.00048 -0.00401 -0.00312
O7 -0.00042 -0.00001 -0.00117
O8 -0.00442 0.00082 -0.00526
O9 0.00000 0.00068 -0.00211
O10 -0.00108 0.00487 -0.00105
O11 0.00006 0.00116 0.00247
O12 -0.00021 0.00107 -0.00054
O13 -0.00205 0.00078 -0.00187
O14 0.00091 -0.00036 -0.00069
O15 -0.00121 -0.00133 0.00338
O16 -0.00036 -0.00135 0.00095
O17 0.02008 -0.00926 0.03185
O18 -0.00083 -0.00205 -0.00146
O19 0.00017 -0.00028 0.00076
O20 -0.00525 -0.00799 -0.00013
O21 -0.01783 -0.05215 -0.01242
O22 0.00186 -0.00200 0.00176
O23 -0.00270 -0.00441 0.00031
O24 0.02831 -0.00496 -0.00926
O25 0.00520 0.00725 0.00016
O26 -0.06512 0.39885 -0.07785
O27 -0.00253 0.00379 -0.00010
O28 0.00077 0.00599 0.00164
O29 -0.00059 -0.00195 -0.00010
O30 0.00521 -0.00205 -0.00009
O31 0.00164 -0.00116 0.00248
O32 0.02090 -0.00424 -0.01331
O33 0.00054 0.00785 0.00162
O34 0.00269 -0.00305 0.00094
O35 0.00192 0.00077 -0.00486
O36 -0.00151 -0.00093 0.00015
O37 0.00174 -0.00111 -0.00035
O38 0.00277 -0.00233 -0.00060
Zn1 0.00091 -0.00135 -0.00078
Zn2 -0.00176 0.00349 0.00701
Sb1 -0.00033 0.00139 0.00217
Sb2 -0.00541 -0.00275 0.01062
Sb3 0.00201 0.00059 0.00049
Sb4 0.00101 0.00127 -0.00289
Sb5 0.00309 0.00350 -0.00639
Sb6 0.00203 -0.00201 0.00047
Sb7 -0.01365 0.00511 -0.01354
Sb8 0.00411 -0.00447 -0.00138
Sb9 -0.00258 0.00267 -0.00028
Sb10 -0.00142 -0.00165 0.00414
Sb11 -0.00180 0.00217 0.00122
Sb12 -0.00141 0.00403 -0.00035
Sb13 -0.01921 -0.20627 -0.00137
Sb14 0.00043 -0.00201 -0.00027
Sb15 0.05061 -0.12344 0.08015
Sb16 0.00434 0.01495 0.00390
Sb17 -0.00448 0.00116 0.00271
Sb18 0.00326 0.00792 -0.00377
Sb19 -0.00388 -0.01825 0.00012
Sb20 0.00300 0.00520 -0.00245
Sb21 0.00340 -0.00567 0.00569
Sb22 -0.00471 0.00291 0.00092
Sb23 -0.01102 -0.00841 -0.00203
Sb24 0.00158 -0.00814 -0.00123

O26 moved by 0.00380 0.00517 0.01356
O1 0.00124 -0.00039 0.00361
O2 0.00137 -0.00073 -0.00047
O3 0.00175 0.00170 0.00106
O4 0.00234 -0.00421 0.00630
O5 -0.00365 -0.00023 0.00167
O6 0.00025 0.00076 0.00168
O7 0.00015 0.00137 0.00036
O8 0.00184 0.00502 0.01407
O9 0.00074 0.00212 -0.00047
O10 -0.00167 -0.00043 0.00145
O11 0.00057 -0.00231 0.00134
O12 0.00058 0.00010 0.00086
O13 -0.00114 0.00118 -0.00140
O14 0.00110 0.00394 0.00251
O15 -0.00001 -0.00008 -0.00067
O16 -0.00088 -0.00163 0.00111
O17 0.00516 -0.02078 0.00669
O18 -0.00105 -0.00069 -0.00137
O19 -0.00051 -0.00098 0.00023
O20 -0.00331 0.00158 0.00115
O21 0.00188 0.02310 -0.00237
O22 0.00232 -0.00077 0.00327
O23 0.00017 -0.00142 0.00214
O24 -0.00589 -0.00091 -0.00054
O25 0.00256 -0.00470 0.00791
O26 -0.04971 -0.04903 -0.07280
O27 -0.00024 0.00101 0.00339
O28 -0.00076 0.00120 -0.00192
O29 0.00569 0.00439 0.00849
O30 0.00057 0.00168 -0.00010
O31 0.00222 0.00031 0.00076
O32 -0.00076 0.00257 -0.00683
O33 0.01100 -0.00203 0.00118
O34 0.00232 -0.00252 0.00155
O35 0.00242 0.00550 -0.00522
O36 -0.00063 0.00007 0.00207
O37 -0.00042 -0.00051 -0.00114
O38 -0.00020 -0.00058 -0.00037
Zn1 -0.00081 0.00164 0.00147
Zn2 -0.00047 -0.00339 0.00309
Sb1 -0.00098 0.00053 -0.00178
Sb2 0.00239 -0.00316 -0.00432
Sb3 0.00051 -0.00111 -0.00106
Sb4 0.00098 0.00261 -0.00106
Sb5 0.00026 0.00017 -0.00070
Sb6 0.00543 0.00171 -0.00634
Sb7 -0.00388 0.00430 -0.00465
Sb8 -0.00215 -0.00307 -0.00077
Sb9 -0.00212 0.00227 0.00208
Sb10 -0.00102 -0.00340 0.00105
Sb11 -0.00199 -0.00225 0.00148
Sb12 -0.00041 0.00332 0.00017
Sb13 0.01063 0.07468 0.01665
Sb14 -0.00039 -0.00044 -0.00286
Sb15 0.02547 -0.03624 0.04423
Sb16 -0.00079 -0.00107 0.00084
Sb17 -0.00257 0.00084 -0.00227
Sb18 0.00021 0.00218 -0.00572
Sb19 -0.00441 0.00070 -0.01527
Sb20 0.00213 -0.00071 -0.00375
Sb21 0.00003 -0.00321 -0.00885
Sb22 -0.00264 -0.00032 0.00098
Sb23 -0.00422 0.00111 0.00721
Sb24 0.00337 -0.00036 0.00096

O26 moved by -0.00380 -0.00517 -0.01356
O1 0.00092 0.00053 -0.00107
O2 0.00093 0.00106 -0.00523
O3 0.00268 0.00247 0.00276
O4 0.00172 0.00148 -0.01165
O5 -0.00146 -0.00069 -0.00255
O6 0.00078 -0.00100 -0.00022
O7 -0.00041 -0.00024 -0.00341
O8 -0.00487 -0.00491 -0.01311
O9 -0.00180 -0.00127 -0.00353
O10 0.00027 0.00055 0.00001
O11 -0.00010 0.00119 -0.00049
O12 -0.00090 0.00132 -0.00288
O13 -0.00277 0.00018 -0.00306
O14 0.00112 -0.00617 -0.00163
O15 -0.00263 -0.00066 0.00231
O16 -0.00082 0.00121 -0.00316
O17 -0.00035 0.02373 -0.00419
O18 -0.00107 -0.00166 -0.00202
O19 0.00027 -0.00049 -0.00130
O20 -0.00162 0.00071 0.00101
O21 -0.00202 -0.02344 0.00414
O22 0.00051 -0.00116 -0.00213
O23 -0.00068 -0.00332 0.00254
O24 0.00547 0.00102 0.00199
O25 0.00128 0.00992 -0.00533
O26 0.04713 0.05099 0.07678
O27 -0.00014 0.00130 -0.00285
O28 -0.00261 0.00228 0.00162
O29 -0.00902 -0.00818 -0.00964
O30 0.00362 -0.00197 0.00233
O31 0.00302 -0.00006 0.00258
O32 -0.00065 -0.00680 0.00902
O33 -0.01126 0.00342 -0.00057
O34 0.00117 -0.00031 -0.00040
O35 0.00209 0.00504 -0.00346
O36 -0.00094 -0.00050 -0.00260
O37 -0.00003 0.00096 0.00084
O38 -0.00054 -0.00130 0.00289
Zn1 -0.00125 -0.00234 0.00299
Zn2 -0.00113 -0.00137 -0.00036
Sb1 -0.00128 0.00182 0.00678
Sb2 -0.00078 -0.00075 -0.00072
Sb3 0.00247 0.00070 0.00281
Sb4 0.00190 0.00010 0.00624
Sb5 0.00182 0.00069 -0.00724
Sb6 -0.00079 -0.00069 0.00356
Sb7 -0.00154 -0.00411 -0.00238
Sb8 0.00526 0.00107 0.00249
Sb9 -0.00218 0.00195 0.00183
Sb10 -0.00052 -0.00060 0.00652
Sb11 0.00060 0.00609 -0.00066
Sb12 0.00084 0.00030 0.00269
Sb13 -0.01349 -0.07957 -0.01861
Sb14 0.00349 -0.00194 0.00329
Sb15 -0.02247 0.03733 -0.05057
Sb16 -0.00225 0.00361 -0.00070
Sb17 -0.00391 -0.00075 0.00674
Sb18 0.00191 0.00241 -0.00085
Sb19 0.00506 -0.00625 0.01381
Sb20 0.00050 0.00029 -0.00063
Sb21 0.00126 0.00196 0.00694
Sb22 -0.00278 0.00027 -0.00243
Sb23 0.00320 -0.00260 -0.00462
Sb24 -0.00023 -0.00287 -0.00127

O27 moved by 0.01500 0.00000 0.00002
O1 0.00272 -0.00104 0.00280
O2 -0.00161 0.00068 -0.00067
O3 0.00391 0.00380 0.00229
O4 0.01065 0.01376 -0.03348
O5 -0.00408 -0.00100 0.00142
O6 0.00072 -0.00073 -0.00046
O7 -0.00259 0.00230 -0.00008
O8 -0.00199 0.00014 0.00015
O9 0.00834 0.00373 0.00051
O10 -0.00030 -0.00006 -0.00011
O11 0.00017 -0.00100 0.00014
O12 -0.00089 0.00006 -0.00121
O13 -0.00570 -0.00062 -0.00281
O14 0.02088 -0.02348 -0.01093
O15 0.00142 -0.00112 0.00009
O16 -0.00075 0.00312 -0.00509
O17 -0.00775 -0.00020 0.00267
O18 0.00261 -0.00484 -0.00143
O19 0.00219 0.00010 -0.00205
O20 -0.00310 0.00077 0.00120
O21 -0.00373 -0.00115 0.00182
O22 -0.00375 -0.00070 0.00015
O23 -0.00065 -0.00250 0.00278
O24 -0.00152 -0.00525 -0.00386
O25 0.01267 -0.01641 0.00989
O26 -0.00777 0.00411 0.00145
O27 -0.36599 0.01072 0.06557
O28 0.00161 0.00217 -0.00111
O29 0.03003 0.00277 0.00330
O30 0.00347 0.00220 -0.00023
O31 0.00259 0.00024 0.00146
O32 0.00059 -0.00351 0.00704
O33 0.00016 0.00118 0.00008
O34 0.00096 0.00097 -0.00239
O35 0.00204 0.00555 -0.00340
O36 -0.00037 0.00004 0.00335
O37 0.00148 -0.00047 -0.00050
O38 0.00388 -0.00058 0.00077
Zn1 0.00300 -0.00890 0.00229
Zn2 -0.00418 0.00166 -0.00477
Sb1 0.00543 -0.00030 -0.00599
Sb2 -0.00119 -0.00074 0.00136
Sb3 0.00898 0.00020 0.00109
Sb4 0.00191 0.00212 0.00197
Sb5 -0.00040 -0.00107 -0.00372
Sb6 0.00215 0.00061 -0.00130
Sb7 0.00251 0.01067 -0.00498
Sb8 0.00205 -0.00096 0.00066
Sb9 -0.00602 0.00393 0.00241
Sb10 -0.00690 0.00274 0.01546
Sb11 -0.00976 -0.00822 -0.00225
Sb12 -0.00072 -0.00033 0.00327
Sb13 0.00406 -0.00380 0.00016
Sb14 -0.01367 -0.00032 -0.01015
Sb15 0.00541 -0.00030 -0.00464
Sb16 0.00106 0.00109 0.00120
Sb17 -0.00492 -0.00216 0.01757
Sb18 0.00339 0.00236 -0.00370
Sb19 0.10332 -0.03496 -0.08750
Sb20 0.00033 0.00034 -0.00254
Sb21 0.21691 0.04730 0.04110
Sb22 -0.00520 0.00018 0.00102
Sb23 -0.00820 -0.00264 -0.00129
Sb24 0.00010 -0.00227 0.00411

O27 moved by -0.01500 0.00000 -0.00002
O1 -0.00052 0.00118 -0.00025
O2 0.00391 -0.00035 -0.00500
O3 0.00053 0.00039 0.00151
O4 -0.00631 -0.01624 0.02777
O5 -0.00092 0.00010 -0.00236
O6 0.00031 0.00049 0.00193
O7 0.00236 -0.00114 -0.00291
O8 -0.00118 -0.00019 0.00031
O9 -0.00936 -0.00290 -0.00457
O10 -0.00105 0.00017 0.00158
O11 0.00032 -0.00010 0.00073
O12 0.00060 0.00139 -0.00078
O13 0.00170 0.00195 -0.00165
O14 -0.01794 0.02071 0.01160
O15 -0.00403 0.00038 0.00155
O16 -0.00096 -0.00349 0.00301
O17 0.01262 0.00273 -0.00005
O18 -0.00468 0.00243 -0.00197
O19 -0.00241 -0.00155 0.00098
O20 -0.00184 0.00152 0.00098
O21 0.00365 0.00124 -0.00011
O22 0.00651 -0.00124 0.00102
O23 0.00015 -0.00228 0.00193
O24 0.00103 0.00531 0.00527
O25 -0.00895 0.02174 -0.00709
O26 0.00433 -0.00172 0.00038
O27 0.35222 -0.01604 -0.07331
O28 -0.00496 0.00133 0.00080
O29 -0.03425 -0.00648 -0.00420
O30 0.00073 -0.00247 0.00245
O31 0.00265 0.00002 0.00190
O32 -0.00193 -0.00071 -0.00493
O33 -0.00059 0.00029 0.00057
O34 0.00254 -0.00378 0.00351
O35 0.00247 0.00499 -0.00528
O36 -0.00116 -0.00048 -0.00372
O37 -0.00191 0.00092 0.00020
O38 -0.00459 -0.00133 0.00175
Zn1 -0.00500 0.00817 0.00215
Zn2 0.00257 -0.00638 0.00746
Sb1 -0.00780 0.00257 0.01089
Sb2 0.00279 -0.00315 -0.00640
Sb3 -0.00591 -0.00070 0.00058
Sb4 0.00094 0.00058 0.00321
Sb5 0.00247 0.00192 -0.00421
Sb6 0.00239 0.00038 -0.00146
Sb7 -0.00801 -0.01041 -0.00207
Sb8 0.00114 -0.00105 0.00100
Sb9 0.00168 0.00031 0.00151
Sb10 0.00534 -0.00669 -0.00774
Sb11 0.00831 0.01209 0.00310
Sb12 0.00114 0.00394 -0.00041
Sb13 -0.00642 -0.00196 -0.00092
Sb14 0.01665 -0.00211 0.01063
Sb15 -0.00211 0.00172 -0.00072
Sb16 -0.00409 0.00148 -0.00107
Sb17 -0.00153 0.00226 -0.01298
Sb18 -0.00123 0.00227 -0.00294
Sb19 -0.10750 0.03299 0.09212
Sb20 0.00227 -0.00073 -0.00188
Sb21 -0.19701 -0.04414 -0.04028
Sb22 -0.00026 -0.00022 -0.00249
Sb23 0.00703 0.00108 0.00380
Sb24 0.00304 -0.00099 -0.00440

O27 moved by 0.00132 0.01494 -0.00001
O1 0.00081 0.00035 -0.00065
O2 0.00163 0.00249 -0.00462
O3 0.00251 0.00291 0.00173
O4 0.00779 -0.00007 -0.00812
O5 -0.00343 -0.00124 -0.00008
O6 0.00070 0.00012 0.00103
O7 0.00136 -0.00010 0.00495
O8 -0.00151 -0.00055 0.00181
O9 -0.00107 -0.00140 -0.00175
O10 -0.00015 -0.00005 0.00172
O11 0.00095 0.00020 0.00085
O12 0.00318 0.00379 0.00459
O13 -0.00580 -0.00017 -0.00067
O14 -0.01682 0.00096 0.00208
O15 -0.00194 0.00017 0.00038
O16 -0.00073 0.00039 -0.00167
O17 0.00224 0.02158 0.01688
O18 -0.00168 0.00066 -0.00155
O19 -0.00006 -0.00048 -0.00030
O20 -0.00292 0.00220 -0.00033
O21 -0.00132 0.00319 -0.00726
O22 0.00182 -0.00146 -0.00011
O23 0.00012 -0.00272 0.00278
O24 -0.00208 0.00012 0.00205
O25 -0.00425 0.00538 0.00404
O26 -0.00162 -0.00124 0.00164
O27 -0.01835 -0.10176 -0.05968
O28 -0.00154 0.00151 0.00038
O29 0.00625 -0.00585 -0.00315
O30 0.00299 0.00063 0.00008
O31 0.00296 0.00033 0.00071
O32 -0.00102 -0.00401 0.00314
O33 -0.00063 0.00062 0.00114
O34 0.00144 -0.00034 -0.00031
O35 0.00201 0.00643 -0.00462
O36 -0.00180 -0.00058 -0.00273
O37 0.00004 -0.00024 -0.00026
O38 -0.00022 -0.00094 0.00007
Zn1 -0.00158 -0.00302 0.00314
Zn2 0.00047 -0.00258 0.00350
Sb1 -0.00109 0.01040 -0.00217
Sb2 0.00095 -0.00178 -0.00349
Sb3 0.00233 -0.00514 -0.00876
Sb4 0.00045 -0.00164 0.00358
Sb5 0.00111 -0.00065 -0.00412
Sb6 0.00046 0.00104 -0.00343
Sb7 -0.00025 -0.00487 0.00089
Sb8 0.00165 -0.00068 -0.00117
Sb9 -0.00199 0.00048 0.00268
Sb10 0.00182 -0.00200 0.00133
Sb11 -0.00307 0.00087 0.00039
Sb12 0.00032 0.00096 0.00150
Sb13 -0.00229 -0.00120 -0.00693
Sb14 0.00165 0.00280 -0.00039
Sb15 0.00388 0.00397 -0.00224
Sb16 -0.00252 -0.00288 0.00212
Sb17 -0.00328 -0.00079 0.00499
Sb18 0.00115 0.00187 -0.00244
Sb19 -0.03830 0.04088 0.04559
Sb20 0.00172 -0.00099 -0.00145
Sb21 0.06933 0.03594 0.01242
Sb22 -0.00323 -0.00005 0.00050
Sb23 -0.00069 -0.00037 0.00053
Sb24 0.00117 -0.00140 -0.00072

O27 moved by -0.00132 -0.01494 0.00001
O1 0.00134 -0.00022 0.00319
O2 0.00066 -0.00221 -0.00106
O3 0.00192 0.00124 0.00207
O4 -0.00360 -0.00275 0.00293
O5 -0.00168 0.00034 -0.00078
O6 0.00032 -0.00036 0.00045
O7 -0.00164 0.00123 -0.00807
O8 -0.00165 0.00050 -0.00133
O9 0.00003 0.00230 -0.00223
O10 -0.00123 0.00016 -0.00024
O11 -0.00050 -0.00129 0.00001
O12 -0.00356 -0.00240 -0.00674
O13 0.00196 0.00157 -0.00380
O14 0.01929 -0.00328 -0.00131
O15 -0.00070 -0.00092 0.00126
O16 -0.00097 -0.00084 -0.00034
O17 0.00268 -0.01818 -0.01370
O18 -0.00043 -0.00302 -0.00184
O19 -0.00018 -0.00098 -0.00076
O20 -0.00202 0.00009 0.00252
O21 0.00130 -0.00317 0.00916
O22 0.00102 -0.00048 0.00132
O23 -0.00061 -0.00205 0.00193
O24 0.00154 -0.00006 -0.00059
O25 0.00796 -0.00030 -0.00128
O26 -0.00181 0.00360 0.00019
O27 0.01823 0.10544 0.05973
O28 -0.00184 0.00197 -0.00071
O29 -0.00959 0.00223 0.00211
O30 0.00116 -0.00090 0.00213
O31 0.00226 -0.00007 0.00265
O32 -0.00029 -0.00020 -0.00109
O33 0.00023 0.00083 -0.00052
O34 0.00207 -0.00251 0.00148
O35 0.00251 0.00408 -0.00408
O36 0.00025 0.00014 0.00228
O37 -0.00048 0.00071 -0.00005
O38 -0.00050 -0.00094 0.00240
Zn1 -0.00051 0.00238 0.00133
Zn2 -0.00208 -0.00217 -0.00072
Sb1 -0.00120 -0.00813 0.00704
Sb2 0.00068 -0.00211 -0.00159
Sb3 0.00061 0.00467 0.01065
Sb4 0.00245 0.00437 0.00158
Sb5 0.00095 0.00154 -0.00379
Sb6 0.00415 -0.00007 0.00068
Sb7 -0.00507 0.00512 -0.00789
Sb8 0.00151 -0.00132 0.00286
Sb9 -0.00230 0.00376 0.00123
Sb10 -0.00339 -0.00202 0.00622
Sb11 0.00169 0.00290 0.00047
Sb12 0.00009 0.00267 0.00134
Sb13 -0.00011 -0.00447 0.00607
Sb14 0.00142 -0.00518 0.00079
Sb15 -0.00066 -0.00257 -0.00312
Sb16 -0.00048 0.00548 -0.00202
Sb17 -0.00317 0.00090 -0.00061
Sb18 0.00096 0.00275 -0.00419
Sb19 0.03831 -0.04718 -0.04674
Sb20 0.00092 0.00059 -0.00298
Sb21 -0.06763 -0.03817 -0.01449
Sb22 -0.00218 0.00000 -0.00195
Sb23 -0.00044 -0.00119 0.00210
Sb24 0.00199 -0.00185 0.00043

O27 moved by 0.00380 0.00517 0.01356
O1 0.00148 0.00040 -0.00163
O2 0.00194 0.00152 -0.00568
O3 0.00219 0.00274 0.00069
O4 -0.01090 -0.00424 -0.01007
O5 0.00273 -0.00019 -0.00349
O6 0.00200 0.00115 0.00232
O7 0.00212 0.00496 0.00858
O8 -0.00144 0.00029 0.00270
O9 -0.00044 -0.00043 -0.00271
O10 0.00071 0.00032 0.00289
O11 0.00237 -0.00119 0.00207
O12 0.00270 0.00233 0.00287
O13 -0.00617 -0.00001 -0.00111
O14 -0.01208 -0.00113 -0.00384
O15 -0.00130 0.00001 -0.00064
O16 -0.00092 -0.00088 -0.00061
O17 0.00140 0.01713 0.00727
O18 -0.00159 0.00020 -0.00197
O19 -0.00140 -0.00120 0.00064
O20 -0.00140 -0.00010 0.00426
O21 -0.00048 -0.00510 0.00442
O22 -0.00359 -0.00060 0.00339
O23 -0.00024 -0.00136 0.00360
O24 -0.00164 0.00305 0.00411
O25 0.00376 0.00326 -0.00880
O26 -0.00110 0.00130 0.00387
O27 -0.02249 -0.09252 -0.14987
O28 -0.00166 0.00190 0.00288
O29 0.00956 -0.00545 -0.00844
O30 0.00186 -0.00035 0.00012
O31 0.00291 -0.00003 0.00294
O32 -0.00103 -0.00376 0.00248
O33 -0.00037 0.00209 0.00333
O34 0.00143 -0.00202 0.00118
O35 0.00223 0.00617 -0.00440
O36 0.00305 0.00023 0.01234
O37 -0.00012 -0.00107 0.00102
O38 0.00011 -0.00115 -0.00030
Zn1 -0.00001 -0.00078 0.00417
Zn2 -0.00088 -0.00155 0.00340
Sb1 -0.00881 -0.00019 -0.01411
Sb2 0.00109 -0.00346 -0.00595
Sb3 0.00363 -0.00989 -0.00468
Sb4 -0.00128 0.00168 0.00423
Sb5 0.00097 -0.00125 -0.00291
Sb6 -0.00074 0.00048 -0.00467
Sb7 -0.00098 -0.00383 0.00249
Sb8 0.00200 -0.00319 -0.00374
Sb9 -0.00240 0.00108 0.00320
Sb10 0.00210 -0.00144 0.00432
Sb11 -0.00247 0.00050 0.00165
Sb12 0.00119 0.00283 0.00002
Sb13 -0.00282 -0.00488 -0.00544
Sb14 -0.00037 0.00167 0.00268
Sb15 0.00008 0.00230 -0.00537
Sb16 -0.00023 0.00318 0.00019
Sb17 -0.00185 0.00116 0.00308
Sb18 0.00297 0.00280 -0.00811
Sb19 -0.07651 0.05071 0.11620
Sb20 -0.00251 0.00072 -0.00545
Sb21 0.11501 0.03456 0.04483
Sb22 -0.00275 0.00070 -0.00049
Sb23 0.00061 0.00069 -0.00171
Sb24 0.00081 -0.00088 -0.00422

O27 moved by -0.00380 -0.00517 -0.01356
O1 0.00067 -0.00027 0.00420
O2 0.00035 -0.00121 0.00004
O3 0.00225 0.00141 0.00311
O4 0.01495 0.00154 0.00491
O5 -0.00788 -0.00073 0.00267
O6 -0.00099 -0.00140 -0.00085
O7 -0.00245 -0.00398 -0.01201
O8 -0.00172 -0.00034 -0.00222
O9 -0.00062 0.00131 -0.00127
O10 -0.00210 -0.00021 -0.00142
O11 -0.00192 0.00011 -0.00122
O12 -0.00304 -0.00090 -0.00493
O13 0.00233 0.00140 -0.00335
O14 0.01428 -0.00106 0.00486
O15 -0.00133 -0.00076 0.00228
O16 -0.00077 0.00044 -0.00140
O17 0.00345 -0.01406 -0.00451
O18 -0.00053 -0.00254 -0.00142
O19 0.00116 -0.00026 -0.00170
O20 -0.00355 0.00241 -0.00212
O21 0.00041 0.00507 -0.00262
O22 0.00649 -0.00136 -0.00221
O23 -0.00025 -0.00343 0.00110
O24 0.00113 -0.00299 -0.00269
O25 0.00017 0.00179 0.01148
O26 -0.00230 0.00116 -0.00185
O27 0.02407 0.09295 0.14936
O28 -0.00172 0.00158 -0.00321
O29 -0.01296 0.00173 0.00738
O30 0.00231 0.00010 0.00208
O31 0.00230 0.00029 0.00038
O32 -0.00030 -0.00045 -0.00046
O33 -0.00004 -0.00066 -0.00273
O34 0.00208 -0.00083 0.00000
O35 0.00229 0.00435 -0.00431
O36 -0.00468 -0.00069 -0.01304
O37 -0.00033 0.00153 -0.00133
O38 -0.00084 -0.00073 0.00278
Zn1 -0.00207 0.00016 0.00026
Zn2 -0.00070 -0.00322 -0.00061
Sb1 0.00665 0.00261 0.01932
Sb2 0.00053 -0.00043 0.00090
Sb3 -0.00070 0.00954 0.00648
Sb4 0.00419 0.00098 0.00089
Sb5 0.00110 0.00213 -0.00500
Sb6 0.00536 0.00051 0.00193
Sb7 -0.00438 0.00413 -0.00953
Sb8 0.00116 0.00122 0.00546
Sb9 -0.00189 0.00315 0.00070
Sb10 -0.00366 -0.00260 0.00318
Sb11 0.00109 0.00328 -0.00081
Sb12 -0.00078 0.00081 0.00283
Sb13 0.00045 -0.00089 0.00467
Sb14 0.00344 -0.00407 -0.00231
Sb15 0.00314 -0.00082 0.00004
Sb16 -0.00276 -0.00062 -0.00003
Sb17 -0.00463 -0.00104 0.00125
Sb18 -0.00090 0.00182 0.00154
Sb19 0.07275 -0.05464 -0.11541
Sb20 0.00522 -0.00114 0.00106
Sb21 -0.11095 -0.03578 -0.04791
Sb22 -0.00267 -0.00075 -0.00093
Sb23 -0.00173 -0.00223 0.00434
Sb24 0.00236 -0.00237 0.00393

O28 moved by 0.01500 0.00000 0.00002
O1 0.00030 -0.00042 0.00324
O2 0.00158 0.00007 -0.00133
O3 0.00207 0.00176 0.00391
O4 0.00194 -0.00180 -0.00034
O5 -0.00383 0.00006 0.00140
O6 0.00526 0.00274 0.00242
O7 0.00178 0.00025 -0.00312
O8 0.01036 -0.00006 -0.00340
O9 -0.00053 0.00070 -0.00082
O10 0.03157 0.00909 0.02924
O11 0.00992 -0.00018 0.01168
O12 0.00508 0.00062 0.00111
O13 -0.00198 0.00111 -0.00221
O14 0.00131 -0.00081 0.00268
O15 -0.00200 -0.00032 0.00246
O16 -0.00180 -0.00033 -0.00114
O17 0.00371 0.00079 0.00057
O18 -0.00128 -0.00099 -0.00089
O19 -0.02010 -0.00243 0.00566
O20 -0.00084 0.00116 -0.00027
O21 0.00504 0.00165 0.00205
O22 0.00063 -0.00161 0.00005
O23 0.00030 -0.00743 0.00295
O24 0.01201 0.00701 -0.00532
O25 0.00095 0.00239 0.00079
O26 0.00265 -0.00168 0.00179
O27 0.00313 0.00104 -0.00046
O28 -0.16985 0.03530 -0.08468
O29 -0.00409 -0.00234 0.00050
O30 0.00024 0.00014 0.00122
O31 0.00100 -0.00201 -0.00189
O32 0.01618 0.00888 -0.00473
O33 0.03432 0.00482 -0.00157
O34 0.00085 -0.00141 -0.00004
O35 0.00277 0.00533 -0.00415
O36 0.00160 -0.00102 -0.00061
O37 -0.00650 0.02037 0.00026
O38 -0.00214 0.00382 0.00302
Zn1 -0.00191 0.00001 0.00171
Zn2 -0.00165 -0.00465 -0.00125
Sb1 -0.00132 0.00205 0.00206
Sb2 0.00118 -0.02235 -0.00409
Sb3 0.00006 -0.00176 -0.00027
Sb4 -0.00243 0.00491 -0.00188
Sb5 0.00140 0.00200 -0.00641
Sb6 -0.01396 -0.00177 -0.00462
Sb7 -0.00215 0.00025 -0.00393
Sb8 -0.01044 0.00880 0.01233
Sb9 -0.00051 0.00244 -0.00061
Sb10 -0.00029 -0.00271 0.00166
Sb11 0.00101 0.00083 -0.00313
Sb12 0.00639 0.00204 0.00852
Sb13 -0.00939 0.00057 0.00062
Sb14 0.00332 -0.00085 -0.00314
Sb15 -0.01525 -0.00345 -0.00051
Sb16 -0.00299 0.00023 0.00246
Sb17 -0.00187 0.00057 0.00056
Sb18 -0.00005 0.00476 -0.00143
Sb19 0.00195 -0.00115 0.00248
Sb20 -0.00243 -0.00008 -0.00120
Sb21 -0.00223 -0.00042 -0.00451
Sb22 0.00279 -0.00489 0.00019
Sb23 0.01309 -0.01217 0.02052
Sb24 0.09608 -0.05745 0.02385

O28 moved by -0.01500 0.00000 -0.00002
O1 0.00185 0.00056 -0.00068
O2 0.00073 0.00025 -0.00433
O3 0.00236 0.00240 -0.00012
O4 0.00214 -0.00098 -0.00490
O5 -0.00128 -0.00096 -0.00227
O6 -0.00446 -0.00304 -0.00102
O7 -0.00203 0.00090 0.00010
O8 -0.01360 0.00002 0.00388
O9 -0.00052 0.00017 -0.00317
O10 -0.03214 -0.00871 -0.02677
O11 -0.00946 -0.00096 -0.01083
O12 -0.00538 0.00078 -0.00313
O13 -0.00191 0.00025 -0.00225
O14 0.00093 -0.00136 -0.00181
O15 -0.00063 -0.00042 -0.00083
O16 0.00012 -0.00012 -0.00087
O17 0.00118 0.00191 0.00218
O18 -0.00084 -0.00136 -0.00250
O19 0.01968 0.00114 -0.00674
O20 -0.00411 0.00113 0.00246
O21 -0.00511 -0.00165 -0.00029
O22 0.00224 -0.00033 0.00114
O23 -0.00081 0.00272 0.00176
O24 -0.01245 -0.00669 0.00671
O25 0.00288 0.00272 0.00189
O26 -0.00614 0.00407 0.00001
O27 -0.00344 0.00131 0.00120
O28 0.16423 -0.02650 0.08281
O29 0.00086 -0.00134 -0.00154
O30 0.00391 -0.00041 0.00099
O31 0.00422 0.00225 0.00524
O32 -0.01738 -0.01308 0.00673
O33 -0.03591 -0.00355 0.00213
O34 0.00268 -0.00146 0.00120
O35 0.00175 0.00520 -0.00455
O36 -0.00318 0.00058 0.00012
O37 0.00619 -0.01985 -0.00052
O38 0.00142 -0.00572 -0.00054
Zn1 -0.00015 -0.00068 0.00274
Zn2 0.00005 -0.00011 0.00402
Sb1 -0.00096 0.00029 0.00287
Sb2 0.00104 0.01849 -0.00088
Sb3 0.00290 0.00133 0.00200
Sb4 0.00533 -0.00222 0.00702
Sb5 0.00066 -0.00114 -0.00149
Sb6 0.01847 0.00283 0.00184
Sb7 -0.00326 -0.00003 -0.00310
Sb8 0.01371 -0.01090 -0.01082
Sb9 -0.00379 0.00179 0.00453
Sb10 -0.00127 -0.00131 0.00591
Sb11 -0.00241 0.00297 0.00398
Sb12 -0.00607 0.00160 -0.00569
Sb13 0.00702 -0.00633 -0.00140
Sb14 -0.00023 -0.00153 0.00356
Sb15 0.01854 0.00500 -0.00471
Sb16 0.00002 0.00237 -0.00233
Sb17 -0.00463 -0.00045 0.00389
Sb18 0.00215 -0.00016 -0.00521
Sb19 -0.00121 -0.00435 -0.00402
Sb20 0.00511 -0.00022 -0.00323
Sb21 0.00353 -0.00086 0.00254
Sb22 -0.00817 0.00485 -0.00166
Sb23 -0.01632 0.00918 -0.02015
Sb24 -0.08867 0.04971 -0.02111

O28 moved by 0.00132 0.01494 -0.00001
O1 0.00069 0.00027 0.00000
O2 0.00108 0.00012 -0.00341
O3 0.00259 0.00221 0.00128
O4 0.00159 -0.00114 -0.00121
O5 -0.00331 -0.00002 0.00063
O6 0.02438 0.01071 0.01027
O7 0.00020 0.00043 -0.00071
O8 -0.00217 -0.00146 -0.00054
O9 -0.00022 0.00031 -0.00127
O10 0.01996 -0.00618 0.01744
O11 -0.00598 -0.00449 -0.00790
O12 -0.00050 -0.00162 -0.00108
O13 -0.00178 0.00006 -0.00225
O14 0.00113 -0.00125 0.00141
O15 -0.00119 0.00000 -0.00012
O16 -0.00168 0.00338 -0.00326
O17 0.00204 0.00014 -0.00084
O18 -0.00087 -0.00170 -0.00151
O19 0.00388 0.00685 -0.01184
O20 -0.00193 0.00230 -0.00094
O21 0.00032 0.00126 0.00188
O22 0.00106 0.00018 0.00152
O23 -0.00125 -0.00150 0.00320
O24 0.01673 0.00227 -0.00694
O25 0.00162 0.00216 0.00156
O26 -0.00123 -0.00337 0.00202
O27 0.00055 0.00090 0.00047
O28 0.01336 -0.13833 0.00470
O29 -0.00213 -0.00230 -0.00036
O30 0.00002 -0.00007 0.00242
O31 0.00058 0.00351 -0.00067
O32 0.00421 0.00064 0.00087
O33 0.00443 -0.00629 -0.00413
O34 0.00024 0.00542 -0.00067
O35 0.00257 0.00580 -0.00454
O36 0.00064 0.00109 0.00070
O37 0.00539 0.04774 0.01506
O38 -0.00070 0.00017 0.00244
Zn1 -0.00148 -0.00052 0.00288
Zn2 -0.00130 -0.00351 0.00011
Sb1 -0.00086 0.00104 0.00113
Sb2 -0.03708 -0.01105 -0.01396
Sb3 0.00111 0.00028 0.00024
Sb4 0.00391 -0.00034 0.00445
Sb5 0.00139 -0.00093 -0.00265
Sb6 -0.00345 0.00824 -0.00668
Sb7 -0.00181 -0.00088 -0.00143
Sb8 0.00673 0.00362 0.00236
Sb9 -0.00205 0.00248 0.00389
Sb10 -0.00072 -0.00077 0.00249
Sb11 -0.00050 0.00239 -0.00171
Sb12 -0.00607 -0.00683 0.00748
Sb13 -0.00869 0.00230 0.00277
Sb14 0.00213 -0.00122 -0.00124
Sb15 0.00035 0.00215 -0.00380
Sb16 -0.00012 -0.00130 0.00116
Sb17 -0.00160 -0.00470 -0.00001
Sb18 0.00121 -0.00058 -0.00271
Sb19 0.00036 0.00005 0.00097
Sb20 -0.00135 -0.01271 -0.00041
Sb21 -0.00035 0.00016 -0.00249
Sb22 0.00299 -0.00853 -0.00495
Sb23 0.00314 0.02716 0.01271
Sb24 -0.04019 0.07582 -0.01425

O28 moved by -0.00132 -0.01494 0.00001
O1 0.00148 -0.00013 0.00254
O2 0.00123 0.00020 -0.00227
O3 0.00184 0.00196 0.00251
O4 0.00246 -0.00165 -0.00396
O5 -0.00183 -0.00089 -0.00147
O6 -0.02291 -0.01084 -0.00859
O7 -0.00045 0.00069 -0.00234
O8 -0.00096 0.00139 0.00100
O9 -0.00082 0.00058 -0.00271
O10 -0.02126 0.00618 -0.01581
O11 0.00643 0.00336 0.00873
O12 0.00018 0.00305 -0.00095
O13 -0.00213 0.00131 -0.00221
O14 0.00110 -0.00091 -0.00052
O15 -0.00144 -0.00075 0.00173
O16 -0.00003 -0.00378 0.00124
O17 0.00285 0.00252 0.00357
O18 -0.00124 -0.00065 -0.00188
O19 -0.00396 -0.00826 0.01084
O20 -0.00299 0.00001 0.00309
O21 -0.00032 -0.00119 -0.00005
O22 0.00176 -0.00213 -0.00031
O23 0.00072 -0.00329 0.00155
O24 -0.01690 -0.00217 0.00825
O25 0.00222 0.00292 0.00112
O26 -0.00217 0.00569 -0.00017
O27 -0.00087 0.00145 0.00029
O28 -0.01879 0.14507 -0.00554
O29 -0.00112 -0.00136 -0.00064
O30 0.00419 -0.00015 -0.00027
O31 0.00470 -0.00320 0.00401
O32 -0.00529 -0.00468 0.00111
O33 -0.00461 0.00774 0.00472
O34 0.00325 -0.00820 0.00188
O35 0.00195 0.00474 -0.00416
O36 -0.00217 -0.00153 -0.00115
O37 -0.00625 -0.04893 -0.01576
O38 -0.00005 -0.00197 -0.00004
Zn1 -0.00058 -0.00015 0.00157
Zn2 -0.00029 -0.00130 0.00264
Sb1 -0.00139 0.00133 0.00376
Sb2 0.03827 0.00787 0.00883
Sb3 0.00186 -0.00072 0.00151
Sb4 -0.00101 0.00300 0.00072
Sb5 0.00070 0.00180 -0.00523
Sb6 0.00800 -0.00719 0.00390
Sb7 -0.00360 0.00111 -0.00556
Sb8 -0.00352 -0.00547 -0.00066
Sb9 -0.00225 0.00174 0.00004
Sb10 -0.00083 -0.00323 0.00505
Sb11 -0.00089 0.00136 0.00258
Sb12 0.00645 0.01035 -0.00469
Sb13 0.00620 -0.00794 -0.00355
Sb14 0.00096 -0.00114 0.00159
Sb15 0.00277 -0.00074 -0.00155
Sb16 -0.00292 0.00384 -0.00100
Sb17 -0.00482 0.00475 0.00433
Sb18 0.00092 0.00518 -0.00390
Sb19 0.00037 -0.00550 -0.00251
Sb20 0.00393 0.01219 -0.00402
Sb21 0.00164 -0.00141 0.00044
Sb22 -0.00849 0.00835 0.00366
Sb23 -0.00579 -0.02951 -0.01123
Sb24 0.04656 -0.08077 0.01592

O28 moved by 0.00380 0.00517 0.01356
O1 0.00049 -0.00021 0.00317
O2 0.00118 -0.00019 -0.00076
O3 0.00203 0.00176 0.00413
O4 0.00129 -0.00236 0.00210
O5 -0.00499 0.00049 0.00236
O6 0.01532 0.00782 0.00618
O7 0.00098 0.00136 -0.00020
O8 0.00103 -0.00093 -0.00365
O9 0.00045 0.00140 0.00035
O10 0.04448 0.00759 0.03307
O11 0.00350 -0.00390 0.00299
O12 0.00316 -0.00145 0.00156
O13 -0.00170 0.00099 -0.00117
O14 0.00086 0.00007 0.00434
O15 -0.00168 -0.00032 0.00295
O16 -0.00208 -0.00008 -0.00012
O17 0.00225 -0.00147 0.00000
O18 -0.00093 -0.00149 -0.00047
O19 -0.00448 -0.01443 0.00818
O20 -0.00163 0.00182 -0.00164
O21 0.00426 0.00255 0.00118
O22 0.00069 -0.00055 0.00114
O23 -0.00022 -0.00303 0.00115
O24 0.00871 -0.00149 -0.00766
O25 0.00163 0.00081 0.00264
O26 0.00011 -0.00271 0.00019
O27 -0.00006 0.00162 0.00327
O28 -0.10769 -0.02740 -0.12026
O29 -0.00208 -0.00152 0.00230
O30 0.00033 0.00066 0.00131
O31 0.00084 0.00046 -0.00251
O32 0.02349 0.01332 -0.00768
O33 0.01252 -0.00357 -0.01256
O34 0.00082 -0.00062 -0.00067
O35 0.00275 0.00557 -0.00445
O36 0.00123 0.00021 0.00052
O37 -0.00104 0.03105 -0.00054
O38 -0.00254 0.00491 0.00293
Zn1 -0.00160 0.00023 0.00093
Zn2 -0.00153 -0.00581 -0.00235
Sb1 -0.00041 0.00071 -0.00018
Sb2 -0.02070 -0.02048 0.00302
Sb3 0.00032 -0.00127 -0.00216
Sb4 0.00024 0.00376 -0.00070
Sb5 0.00149 0.00195 -0.00578
Sb6 -0.01312 0.00385 -0.01020
Sb7 -0.00184 0.00149 -0.00473
Sb8 0.00418 0.00347 0.01052
Sb9 -0.00132 0.00263 -0.00119
Sb10 -0.00131 -0.00303 -0.00125
Sb11 0.00060 -0.00001 -0.00435
Sb12 0.00743 0.00564 0.00836
Sb13 -0.00739 0.00041 0.00366
Sb14 0.00286 -0.00127 -0.00520
Sb15 -0.01000 0.00267 0.00286
Sb16 -0.00235 -0.00138 0.00295
Sb17 -0.00154 -0.00017 -0.00192
Sb18 0.00139 0.00121 -0.00156
Sb19 0.00199 0.00012 -0.00113
Sb20 -0.00271 -0.00633 -0.00009
Sb21 -0.00068 -0.00017 -0.00624
Sb22 0.00351 -0.00748 -0.00008
Sb23 0.00940 0.00361 0.06173
Sb24 0.02981 -0.00106 0.03141

O28 moved by -0.00380 -0.00517 -0.01356
O1 0.00168 0.00035 -0.00065
O2 0.00112 0.00052 -0.00493
O3 0.00241 0.00241 -0.00036
O4 0.00280 -0.00040 -0.00738
O5 -0.00010 -0.00141 -0.00325
O6 -0.01430 -0.00804 -0.00468
O7 -0.00123 -0.00023 -0.00284
O8 -0.00418 0.00089 0.00415
O9 -0.00150 -0.00053 -0.00435
O10 -0.04442 -0.00722 -0.03064
O11 -0.00318 0.00269 -0.00232
O12 -0.00349 0.00283 -0.00361
O13 -0.00221 0.00037 -0.00330
O14 0.00138 -0.00226 -0.00349
O15 -0.00094 -0.00042 -0.00135
O16 0.00038 -0.00034 -0.00193
O17 0.00265 0.00420 0.00277
O18 -0.00119 -0.00086 -0.00293
O19 0.00444 0.01289 -0.00933
O20 -0.00332 0.00047 0.00383
O21 -0.00437 -0.00254 0.00064
O22 0.00216 -0.00140 0.00004
O23 -0.00027 -0.00173 0.00357
O24 -0.00934 0.00147 0.00914
O25 0.00221 0.00431 0.00003
O26 -0.00355 0.00511 0.00167
O27 -0.00028 0.00072 -0.00256
O28 0.10676 0.03449 0.12213
O29 -0.00114 -0.00215 -0.00333
O30 0.00386 -0.00092 0.00090
O31 0.00442 -0.00016 0.00590
O32 -0.02510 -0.01779 0.00985
O33 -0.01308 0.00509 0.01350
O34 0.00268 -0.00219 0.00185
O35 0.00177 0.00497 -0.00425
O36 -0.00282 -0.00064 -0.00102
O37 0.00056 -0.03109 0.00041
O38 0.00183 -0.00684 -0.00047
Zn1 -0.00046 -0.00091 0.00354
Zn2 -0.00006 0.00108 0.00515
Sb1 -0.00187 0.00163 0.00513
Sb2 0.02248 0.01693 -0.00787
Sb3 0.00266 0.00084 0.00392
Sb4 0.00269 -0.00111 0.00591
Sb5 0.00057 -0.00112 -0.00209
Sb6 0.01761 -0.00273 0.00738
Sb7 -0.00358 -0.00129 -0.00229
Sb8 -0.00110 -0.00549 -0.00887
Sb9 -0.00299 0.00160 0.00515
Sb10 -0.00023 -0.00095 0.00882
Sb11 -0.00203 0.00381 0.00522
Sb12 -0.00712 -0.00215 -0.00555
Sb13 0.00505 -0.00618 -0.00449
Sb14 0.00017 -0.00110 0.00567
Sb15 0.01335 -0.00125 -0.00827
Sb16 -0.00063 0.00397 -0.00284
Sb17 -0.00494 0.00024 0.00636
Sb18 0.00073 0.00341 -0.00507
Sb19 -0.00125 -0.00563 -0.00044
Sb20 0.00540 0.00590 -0.00434
Sb21 0.00202 -0.00110 0.00430
Sb22 -0.00897 0.00743 -0.00134
Sb23 -0.01472 -0.00754 -0.06335
Sb24 -0.02588 -0.00296 -0.03116

O29 moved by 0.01500 0.00000 0.00002
O1 -0.00191 0.00115 -0.00110
O2 0.00157 0.00067 -0.00556
O3 0.00375 0.00259 0.00032
O4 0.00478 -0.00031 -0.00725
O5 -0.01735 0.00319 0.00147
O6 0.00079 0.00050 0.00219
O7 0.00045 0.00019 -0.00302
O8 -0.00151 0.00002 0.00197
O9 0.04551 0.02135 0.03243
O10 -0.00074 0.00000 0.00204
O11 0.00023 0.00016 0.00111
O12 -0.00007 0.00116 -0.00141
O13 0.00428 0.00392 -0.00435
O14 0.00552 -0.00480 -0.00360
O15 -0.00220 -0.00018 -0.00108
O16 0.00005 -0.00069 -0.00119
O17 0.01047 0.01319 -0.00123
O18 -0.00145 -0.00057 -0.00252
O19 -0.00130 -0.00093 0.00123
O20 -0.00218 0.00124 0.00236
O21 0.00076 -0.00137 0.00164
O22 0.00345 -0.00138 0.00162
O23 0.00011 -0.00237 0.00285
O24 -0.00243 0.00474 0.00564
O25 0.00173 0.02472 -0.00085
O26 0.00770 -0.00061 0.00713
O27 0.03251 0.00640 0.00192
O28 -0.00416 0.00145 0.00015
O29 -0.19621 -0.04843 -0.11625
O30 -0.00208 -0.00738 0.00440
O31 0.00133 0.00011 0.00258
O32 0.00171 -0.00236 0.00019
O33 0.00192 0.00065 -0.00120
O34 0.00213 -0.00257 0.00171
O35 0.00326 0.00575 -0.00503
O36 -0.00121 -0.00068 -0.00005
O37 -0.00074 0.00050 -0.00032
O38 0.00411 0.00841 -0.00473
Zn1 -0.00305 -0.00093 0.00363
Zn2 -0.00408 -0.00195 0.00266
Sb1 0.00236 -0.00059 0.00880
Sb2 0.00294 -0.00266 -0.00680
Sb3 -0.00197 0.00307 0.00300
Sb4 0.00228 0.00075 0.00317
Sb5 0.00022 0.00007 -0.00233
Sb6 0.00306 -0.00056 -0.00347
Sb7 -0.00070 -0.00644 0.00135
Sb8 0.00109 -0.00067 0.00030
Sb9 -0.00036 0.00224 0.00475
Sb10 -0.01568 -0.01178 0.00411
Sb11 0.03514 0.02354 0.01541
Sb12 0.00005 0.00258 0.00085
Sb13 -0.00429 -0.00636 -0.00516
Sb14 0.07546 -0.03874 0.03920
Sb15 -0.00210 0.00413 -0.00463
Sb16 -0.00165 0.00203 -0.00141
Sb17 -0.00538 0.00181 0.00278
Sb18 -0.00016 0.00246 -0.00451
Sb19 0.01723 0.00358 0.02296
Sb20 0.00146 -0.00034 -0.00403
Sb21 -0.01136 0.00137 0.00344
Sb22 0.00263 -0.00144 0.00165
Sb23 0.00108 -0.00128 0.00369
Sb24 0.00321 -0.00136 -0.00360

O29 moved by -0.01500 0.00000 -0.00002
O1 0.00405 -0.00094 0.00365
O2 0.00072 -0.00035 -0.00011
O3 0.00070 0.00158 0.00347
O4 -0.00068 -0.00243 0.00193
O5 0.01227 -0.00425 -0.00221
O6 0.00024 -0.00073 -0.00069
O7 -0.00071 0.00093 -0.00004
O8 -0.00167 -0.00007 -0.00147
O9 -0.04793 -0.02103 -0.03776
O10 -0.00061 0.00011 -0.00054
O11 0.00024 -0.00124 -0.00023
O12 -0.00027 0.00027 -0.00062
O13 -0.00821 -0.00258 -0.00009
O14 -0.00326 0.00256 0.00446
O15 -0.00042 -0.00054 0.00270
O16 -0.00174 0.00026 -0.00085
O17 -0.00554 -0.01039 0.00397
O18 -0.00050 -0.00181 -0.00078
O19 0.00105 -0.00055 -0.00228
O20 -0.00278 0.00105 -0.00019
O21 -0.00082 0.00137 0.00018
O22 -0.00062 -0.00056 -0.00044
O23 -0.00061 -0.00240 0.00186
O24 0.00194 -0.00461 -0.00416
O25 0.00199 -0.01942 0.00349
O26 -0.01113 0.00299 -0.00527
O27 -0.03177 -0.00382 -0.00109
O28 0.00078 0.00203 -0.00043
O29 0.19316 0.04134 0.11686
O30 0.00611 0.00708 -0.00222
O31 0.00389 0.00015 0.00076
O32 -0.00302 -0.00189 0.00189
O33 -0.00235 0.00081 0.00185
O34 0.00138 -0.00027 -0.00056
O35 0.00126 0.00478 -0.00367
O36 -0.00036 0.00024 -0.00045
O37 0.00031 -0.00007 0.00000
O38 -0.00481 -0.01049 0.00714
Zn1 0.00099 0.00023 0.00083
Zn2 0.00243 -0.00278 0.00011
Sb1 -0.00454 0.00292 -0.00380
Sb2 -0.00132 -0.00125 0.00170
Sb3 0.00500 -0.00348 -0.00122
Sb4 0.00062 0.00193 0.00196
Sb5 0.00184 0.00079 -0.00556
Sb6 0.00152 0.00154 0.00067
Sb7 -0.00469 0.00659 -0.00836
Sb8 0.00210 -0.00133 0.00136
Sb9 -0.00396 0.00192 -0.00083
Sb10 0.01421 0.00795 0.00345
Sb11 -0.03658 -0.02051 -0.01459
Sb12 0.00037 0.00105 0.00200
Sb13 0.00186 0.00059 0.00433
Sb14 -0.07417 0.03928 -0.04145
Sb15 0.00535 -0.00272 -0.00074
Sb16 -0.00130 0.00058 0.00156
Sb17 -0.00110 -0.00172 0.00168
Sb18 0.00228 0.00215 -0.00210
Sb19 -0.01467 -0.00741 -0.02235
Sb20 0.00119 -0.00007 -0.00041
Sb21 0.01260 -0.00266 -0.00544
Sb22 -0.00804 0.00137 -0.00301
Sb23 -0.00220 -0.00022 -0.00108
Sb24 -0.00006 -0.00188 0.00325

O29 moved by 0.00132 0.01494 -0.00001
O1 -0.00063 0.00648 0.00034
O2 0.00255 0.00214 -0.00629
O3 0.00281 0.00328 0.00270
O4 0.00134 -0.00198 -0.00293
O5 0.00411 -0.00205 -0.01217
O6 0.00048 -0.00011 0.00078
O7 0.00034 -0.00391 -0.00015
O8 -0.00267 0.00001 0.00234
O9 0.02475 -0.00261 0.01696
O10 -0.00021 0.00031 0.00209
O11 0.00024 0.00063 0.00095
O12 -0.00042 0.00241 0.00117
O13 0.00032 0.00191 -0.00147
O14 0.00416 -0.00485 -0.00164
O15 -0.00152 0.00305 0.00054
O16 -0.00061 0.00047 -0.00188
O17 0.00817 0.00945 0.00150
O18 0.01275 0.00714 0.00652
O19 -0.00074 -0.00047 -0.00026
O20 -0.00360 0.00127 -0.00132
O21 -0.00012 -0.00293 0.00060
O22 0.00131 -0.00131 -0.00141
O23 -0.00006 -0.00288 0.00241
O24 -0.00178 0.00268 0.00330
O25 0.02156 0.06958 0.00575
O26 0.00640 0.00057 0.00646
O27 0.00715 -0.00284 -0.00305
O28 -0.00241 0.00129 0.00050
O29 -0.06104 -0.28652 -0.00106
O30 -0.00515 0.01460 -0.01206
O31 -0.00151 0.00087 -0.00353
O32 0.00105 -0.00467 -0.00059
O33 0.00047 0.00060 0.00067
O34 0.00165 -0.00013 -0.00175
O35 0.00333 0.00787 -0.00510
O36 -0.00088 0.00040 -0.00313
O37 0.00030 -0.00344 -0.00272
O38 0.01249 0.00226 -0.01560
Zn1 -0.00225 -0.00152 0.00283
Zn2 -0.00770 -0.00177 0.00278
Sb1 -0.00810 0.00539 0.00733
Sb2 0.00217 -0.00230 -0.00461
Sb3 0.00391 0.00079 -0.00245
Sb4 0.00257 -0.00236 0.00297
Sb5 0.00072 -0.00232 -0.00508
Sb6 0.00244 0.00048 -0.00555
Sb7 -0.00405 -0.01717 -0.00016
Sb8 0.00183 -0.00053 -0.00015
Sb9 -0.00290 -0.00789 0.00063
Sb10 -0.00841 -0.00179 0.00255
Sb11 0.01233 0.10434 0.02300
Sb12 0.00012 0.00110 0.00274
Sb13 -0.00295 -0.00657 -0.00390
Sb14 -0.03506 0.07673 -0.03435
Sb15 -0.00082 0.00440 -0.00323
Sb16 0.00723 0.00032 0.00423
Sb17 -0.00324 -0.00137 0.00322
Sb18 0.00107 0.00163 -0.00104
Sb19 0.00686 0.02927 0.01415
Sb20 0.00316 -0.00178 0.00261
Sb21 -0.00408 0.00344 -0.00040
Sb22 -0.00051 -0.00188 0.01298
Sb23 -0.00151 0.00398 0.00310
Sb24 0.00280 -0.00120 -0.00169

O29 moved by -0.00132 -0.01494 0.00001
O1 0.00276 -0.00636 0.00212
O2 -0.00018 -0.00182 0.00057
O3 0.00160 0.00087 0.00109
O4 0.00274 -0.00081 -0.00227
O5 -0.00927 0.00103 0.01142
O6 0.00054 -0.00014 0.00070
O7 -0.00062 0.00510 -0.00290
O8 -0.00048 -0.00006 -0.00189
O9 -0.02593 0.00385 -0.02105
O10 -0.00117 -0.00020 -0.00062
O11 0.00022 -0.00171 -0.00011
O12 0.00012 -0.00096 -0.00324
O13 -0.00417 -0.00053 -0.00303
O14 -0.00194 0.00272 0.00252
O15 -0.00116 -0.00382 0.00111
O16 -0.00108 -0.00092 -0.00014
O17 -0.00332 -0.00700 0.00139
O18 -0.01499 -0.00954 -0.00999
O19 0.00051 -0.00098 -0.00080
O20 -0.00132 0.00101 0.00355
O21 0.00010 0.00300 0.00122
O22 0.00153 -0.00063 0.00261
O23 -0.00044 -0.00191 0.00231
O24 0.00130 -0.00269 -0.00191
O25 -0.01687 -0.06199 -0.00309
O26 -0.00998 0.00184 -0.00471
O27 -0.00773 0.00516 0.00376
O28 -0.00097 0.00220 -0.00084
O29 0.06275 0.28869 0.00325
O30 0.00946 -0.01531 0.01462
O31 0.00679 -0.00062 0.00700
O32 -0.00238 0.00049 0.00268
O33 -0.00088 0.00086 -0.00007
O34 0.00186 -0.00272 0.00294
O35 0.00118 0.00262 -0.00358
O36 -0.00068 -0.00086 0.00268
O37 -0.00075 0.00396 0.00245
O38 -0.01354 -0.00426 0.01838
Zn1 0.00017 0.00088 0.00161
Zn2 0.00619 -0.00301 0.00001
Sb1 0.00594 -0.00302 -0.00248
Sb2 -0.00057 -0.00157 -0.00043
Sb3 -0.00099 -0.00129 0.00427
Sb4 0.00029 0.00507 0.00226
Sb5 0.00138 0.00323 -0.00284
Sb6 0.00214 0.00048 0.00284
Sb7 -0.00151 0.01754 -0.00693
Sb8 0.00134 -0.00146 0.00183
Sb9 -0.00131 0.01213 0.00333
Sb10 0.00682 -0.00225 0.00499
Sb11 -0.01769 -0.11142 -0.02430
Sb12 0.00030 0.00252 0.00009
Sb13 0.00060 0.00091 0.00313
Sb14 0.03525 -0.07715 0.03196
Sb15 0.00409 -0.00307 -0.00213
Sb16 -0.01035 0.00227 -0.00418
Sb17 -0.00322 0.00149 0.00119
Sb18 0.00104 0.00301 -0.00561
Sb19 -0.00419 -0.03364 -0.01434
Sb20 -0.00054 0.00140 -0.00710
Sb21 0.00545 -0.00476 -0.00162
Sb22 -0.00492 0.00182 -0.01460
Sb23 0.00039 -0.00562 -0.00049
Sb24 0.00035 -0.00208 0.00141

O29 moved by 0.00380 0.00517 0.01356
O1 -0.00183 0.00391 -0.00086
O2 0.00158 0.00178 -0.00656
O3 0.00395 0.00315 -0.00016
O4 0.00329 -0.00118 -0.00639
O5 -0.00619 -0.01185 0.01474
O6 0.00177 0.00118 0.00323
O7 -0.00158 0.00071 -0.00036
O8 -0.00291 0.00027 0.00391
O9 0.05104 0.01853 0.02694
O10 0.00057 0.00040 0.00379
O11 0.00102 0.00040 0.00236
O12 0.00004 0.00195 0.00041
O13 0.00346 0.00392 -0.00332
O14 0.00577 -0.00499 -0.00451
O15 -0.00136 0.00104 -0.00198
O16 -0.00005 -0.00094 -0.00065
O17 0.01422 0.02027 -0.00414
O18 0.00645 0.00386 0.00177
O19 -0.00191 -0.00105 0.00185
O20 -0.00256 0.00123 0.00324
O21 0.00033 -0.00310 0.00087
O22 0.00159 -0.00145 0.00243
O23 0.00010 -0.00172 0.00310
O24 -0.00353 0.00697 0.00730
O25 0.00600 0.02898 -0.00545
O26 0.01394 -0.00067 0.01084
O27 0.01305 -0.00180 -0.00842
O28 -0.00157 0.00157 0.00268
O29 -0.17175 -0.10482 -0.16354
O30 -0.00106 -0.00981 0.00116
O31 0.00164 0.00023 0.00275
O32 -0.00014 -0.00497 -0.00035
O33 -0.00022 0.00187 0.00465
O34 0.00202 -0.00235 0.00156
O35 0.00316 0.00585 -0.00514
O36 -0.00181 -0.00085 0.00199
O37 -0.00005 -0.00168 -0.00040
O38 0.00324 -0.00511 -0.01264
Zn1 -0.00274 -0.00096 0.00416
Zn2 -0.00409 -0.00189 0.00436
Sb1 0.00914 0.00314 0.00225
Sb2 0.00252 -0.00366 -0.00877
Sb3 0.00175 -0.00023 0.00117
Sb4 0.00252 0.00007 0.00228
Sb5 -0.00052 -0.00077 -0.00150
Sb6 0.00223 -0.00114 -0.00757
Sb7 0.00197 -0.01202 0.00331
Sb8 0.00160 -0.00280 -0.00310
Sb9 -0.00232 -0.00276 0.00413
Sb10 -0.01661 -0.00968 0.00261
Sb11 0.02167 0.06059 0.04173
Sb12 0.00038 0.00290 -0.00001
Sb13 -0.00504 -0.00913 -0.00665
Sb14 0.03942 -0.00929 0.04597
Sb15 -0.00200 0.00685 -0.00536
Sb16 0.00002 0.00218 -0.00078
Sb17 -0.00438 0.00163 0.00216
Sb18 0.00064 0.00228 -0.00559
Sb19 0.01915 0.02005 0.05379
Sb20 0.00069 -0.00041 -0.00699
Sb21 -0.00955 0.00310 0.00428
Sb22 0.00152 -0.00039 0.00365
Sb23 -0.00039 0.00341 -0.00018
Sb24 0.00270 -0.00084 -0.00610

O29 moved by -0.00380 -0.00517 -0.01356
O1 0.00394 -0.00373 0.00337
O2 0.00073 -0.00144 0.00085
O3 0.00050 0.00102 0.00393
O4 0.00083 -0.00157 0.00110
O5 0.00093 0.01118 -0.01573
O6 -0.00074 -0.00141 -0.00173
O7 0.00132 0.00043 -0.00270
O8 -0.00027 -0.00032 -0.00341
O9 -0.05382 -0.01807 -0.03164
O10 -0.00192 -0.00030 -0.00229
O11 -0.00055 -0.00149 -0.00148
O12 -0.00036 -0.00050 -0.00244
O13 -0.00738 -0.00258 -0.00112
O14 -0.00355 0.00276 0.00539
O15 -0.00128 -0.00178 0.00359
O16 -0.00164 0.00050 -0.00137
O17 -0.00913 -0.01728 0.00683
O18 -0.00846 -0.00628 -0.00512
O19 0.00165 -0.00041 -0.00288
O20 -0.00238 0.00106 -0.00105
O21 -0.00038 0.00309 0.00093
O22 0.00127 -0.00048 -0.00122
O23 -0.00059 -0.00305 0.00162
O24 0.00299 -0.00682 -0.00579
O25 -0.00208 -0.02354 0.00790
O26 -0.01722 0.00304 -0.00889
O27 -0.01320 0.00408 0.00894
O28 -0.00182 0.00191 -0.00299
O29 0.16820 0.09965 0.16164
O30 0.00518 0.00945 0.00106
O31 0.00356 0.00003 0.00061
O32 -0.00118 0.00070 0.00241
O33 -0.00020 -0.00040 -0.00398
O34 0.00149 -0.00051 -0.00039
O35 0.00137 0.00469 -0.00357
O36 0.00024 0.00040 -0.00246
O37 -0.00039 0.00212 0.00009
O38 -0.00389 0.00339 0.01502
Zn1 0.00066 0.00028 0.00031
Zn2 0.00242 -0.00284 -0.00158
Sb1 -0.01130 -0.00078 0.00267
Sb2 -0.00088 -0.00025 0.00365
Sb3 0.00126 -0.00020 0.00059
Sb4 0.00038 0.00261 0.00287
Sb5 0.00258 0.00163 -0.00638
Sb6 0.00234 0.00212 0.00477
Sb7 -0.00735 0.01219 -0.01032
Sb8 0.00158 0.00078 0.00475
Sb9 -0.00197 0.00697 -0.00018
Sb10 0.01512 0.00584 0.00496
Sb11 -0.02432 -0.06035 -0.04087
Sb12 0.00003 0.00075 0.00284
Sb13 0.00259 0.00332 0.00577
Sb14 -0.03756 0.00870 -0.04645
Sb15 0.00522 -0.00540 -0.00002
Sb16 -0.00299 0.00043 0.00091
Sb17 -0.00211 -0.00151 0.00227
Sb18 0.00146 0.00234 -0.00105
Sb19 -0.01447 -0.02281 -0.05232
Sb20 0.00196 0.00000 0.00255
Sb21 0.01073 -0.00440 -0.00626
Sb22 -0.00687 0.00034 -0.00503
Sb23 -0.00076 -0.00493 0.00277
Sb24 0.00049 -0.00241 0.00573

O30 moved by 0.01500 0.00000 0.00002
O1 0.00013 0.00125 0.00046
O2 0.00097 0.00024 -0.00329
O3 0.00337 0.00191 0.00077
O4 0.00284 -0.00150 -0.00371
O5 -0.00442 -0.00127 0.00196
O6 -0.00203 -0.00397 0.00158
O7 -0.00017 0.00099 -0.00209
O8 -0.00201 -0.00010 0.00269
O9 0.00496 -0.00845 0.00175
O10 -0.00170 0.00008 0.00093
O11 -0.00046 0.00010 0.00050
O12 -0.00100 0.00048 -0.00171
O13 -0.00003 0.00141 -0.00244
O14 0.00462 -0.00320 0.00116
O15 -0.00097 0.00070 -0.00025
O16 -0.00034 0.00016 -0.00325
O17 0.00076 0.00043 -0.00052
O18 0.00166 0.00152 0.00081
O19 -0.00122 -0.00118 -0.00060
O20 0.00530 0.00287 0.02763
O21 0.01839 0.01260 0.01132
O22 0.00353 -0.00121 0.00245
O23 0.00075 -0.00363 0.00287
O24 -0.00382 -0.00005 0.00208
O25 -0.00059 0.00125 -0.00121
O26 -0.00223 -0.00194 0.00054
O27 0.00120 0.00198 -0.00057
O28 -0.00351 -0.00019 -0.00085
O29 -0.00568 -0.00892 -0.00011
O30 -0.21891 0.00588 0.02351
O31 -0.00747 -0.00620 0.02245
O32 0.00810 -0.00319 -0.00290
O33 0.00326 0.00046 -0.00197
O34 0.00174 -0.00109 -0.00621
O35 0.01400 0.00554 -0.00598
O36 0.00185 -0.00179 0.00427
O37 0.00305 -0.01404 -0.00811
O38 0.06609 -0.00401 0.01504
Zn1 -0.00183 0.00007 0.00355
Zn2 -0.01577 -0.00415 0.00447
Sb1 -0.00061 0.00149 0.00070
Sb2 0.00627 -0.00188 -0.00350
Sb3 0.00171 -0.00049 0.00242
Sb4 0.00188 0.00042 0.00172
Sb5 -0.00235 0.00125 -0.00222
Sb6 0.00382 0.00023 -0.00383
Sb7 0.00072 0.00024 -0.00023
Sb8 0.00054 0.00040 0.00031
Sb9 -0.00229 -0.00035 0.00251
Sb10 -0.00466 -0.00309 0.00174
Sb11 0.00930 0.01110 -0.01623
Sb12 -0.00120 0.00267 0.00585
Sb13 0.00212 0.00461 -0.00063
Sb14 0.00445 0.00435 -0.00089
Sb15 -0.00891 -0.00633 -0.00840
Sb16 0.02198 -0.02375 -0.01911
Sb17 -0.00474 -0.00165 0.00399
Sb18 -0.00865 0.00423 -0.00683
Sb19 0.00560 -0.00607 0.00445
Sb20 0.00402 0.00310 -0.00915
Sb21 -0.00318 0.00101 0.00126
Sb22 0.10172 0.03214 -0.04393
Sb23 -0.00590 0.00746 0.00236
Sb24 0.00592 -0.00097 0.00062

O30 moved by -0.01500 0.00000 -0.00002
O1 0.00202 -0.00108 0.00211
O2 0.00131 0.00008 -0.00236
O3 0.00107 0.00225 0.00299
O4 0.00125 -0.00127 -0.00156
O5 -0.00074 0.00035 -0.00278
O6 0.00306 0.00372 -0.00008
O7 -0.00012 0.00017 -0.00097
O8 -0.00120 0.00006 -0.00216
O9 -0.00577 0.00908 -0.00570
O10 0.00036 0.00003 0.00059
O11 0.00092 -0.00118 0.00039
O12 0.00065 0.00095 -0.00033
O13 -0.00380 -0.00004 -0.00205
O14 -0.00240 0.00106 -0.00038
O15 -0.00163 -0.00145 0.00184
O16 -0.00135 -0.00060 0.00123
O17 0.00406 0.00226 0.00324
O18 -0.00362 -0.00383 -0.00418
O19 0.00098 -0.00028 -0.00044
O20 -0.01021 -0.00057 -0.02520
O21 -0.01786 -0.01236 -0.00923
O22 -0.00067 -0.00074 -0.00124
O23 -0.00124 -0.00116 0.00186
O24 0.00327 0.00014 -0.00062
O25 0.00438 0.00385 0.00386
O26 -0.00125 0.00431 0.00127
O27 -0.00153 0.00040 0.00130
O28 0.00015 0.00368 0.00056
O29 0.00251 0.00505 -0.00083
O30 0.22776 -0.00268 -0.02791
O31 0.01232 0.00658 -0.01929
O32 -0.00937 -0.00098 0.00500
O33 -0.00365 0.00103 0.00262
O34 0.00177 -0.00176 0.00737
O35 -0.00946 0.00493 -0.00271
O36 -0.00343 0.00135 -0.00472
O37 -0.00349 0.01449 0.00783
O38 -0.06948 0.00256 -0.01315
Zn1 -0.00023 -0.00074 0.00092
Zn2 0.01424 -0.00056 -0.00167
Sb1 -0.00162 0.00086 0.00421
Sb2 -0.00465 -0.00202 -0.00162
Sb3 0.00134 0.00005 -0.00063
Sb4 0.00102 0.00226 0.00339
Sb5 0.00437 -0.00036 -0.00563
Sb6 0.00078 0.00072 0.00098
Sb7 -0.00608 -0.00002 -0.00677
Sb8 0.00264 -0.00241 0.00132
Sb9 -0.00205 0.00453 0.00144
Sb10 0.00299 -0.00094 0.00583
Sb11 -0.01187 -0.00696 0.01636
Sb12 0.00161 0.00098 -0.00301
Sb13 -0.00446 -0.01021 -0.00017
Sb14 -0.00134 -0.00661 0.00127
Sb15 0.01208 0.00764 0.00295
Sb16 -0.02127 0.02433 0.02066
Sb17 -0.00175 0.00176 0.00043
Sb18 0.01074 0.00041 0.00015
Sb19 -0.00472 0.00055 -0.00591
Sb20 -0.00132 -0.00351 0.00479
Sb21 0.00446 -0.00232 -0.00319
Sb22 -0.11243 -0.03456 0.04847
Sb23 0.00468 -0.00902 0.00021
Sb24 -0.00276 -0.00227 -0.00094

O30 moved by 0.00132 0.01494 -0.00001
O1 0.00194 -0.00060 0.00266
O2 0.00029 0.00036 -0.00111
O3 0.00192 0.00226 0.00302
O4 0.00225 -0.00085 -0.00388
O5 -0.00113 0.00022 -0.00327
O6 0.00087 0.00105 0.00071
O7 -0.00018 0.00100 -0.00213
O8 -0.00135 0.00038 -0.00018
O9 -0.00180 0.00089 -0.00322
O10 -0.00127 0.00128 0.00043
O11 0.00033 -0.00078 0.00070
O12 -0.00044 0.00019 -0.00174
O13 -0.00179 0.00049 -0.00266
O14 0.00091 -0.00106 0.00035
O15 -0.00131 -0.00057 0.00205
O16 -0.00037 -0.00089 -0.00153
O17 0.00311 0.00687 0.00069
O18 -0.00302 -0.00239 -0.00289
O19 -0.00099 -0.00126 -0.00020
O20 -0.00448 0.00063 -0.00696
O21 0.01125 -0.00396 0.00572
O22 0.00106 -0.00052 -0.00089
O23 -0.00033 -0.00119 0.00193
O24 -0.00030 0.00157 0.00155
O25 0.00283 0.01082 -0.00053
O26 -0.00025 0.00272 0.00180
O27 0.00232 0.00180 -0.00084
O28 -0.00158 0.00159 0.00058
O29 -0.00925 0.01332 -0.01520
O30 -0.01346 -0.07872 0.06018
O31 -0.00234 -0.00169 -0.01179
O32 0.00010 -0.00201 0.00151
O33 -0.00030 0.00148 0.00133
O34 0.00203 -0.00219 -0.00376
O35 -0.00052 0.00597 -0.00295
O36 -0.00190 0.00117 -0.00321
O37 -0.00766 -0.00814 0.00654
O38 -0.01403 -0.00791 0.00157
Zn1 -0.00089 -0.00097 0.00227
Zn2 0.00104 -0.00045 0.00002
Sb1 -0.00231 0.00060 0.00544
Sb2 0.00161 -0.00444 -0.00270
Sb3 0.00163 0.00049 0.00192
Sb4 0.00116 0.00229 0.00252
Sb5 0.00158 -0.00201 -0.00589
Sb6 0.00252 0.00033 -0.00030
Sb7 -0.00330 -0.00209 -0.00584
Sb8 0.00143 -0.00234 0.00105
Sb9 -0.00205 0.00339 0.00100
Sb10 0.00019 -0.00217 0.00465
Sb11 0.01466 0.01080 0.01964
Sb12 -0.00008 0.00462 0.00064
Sb13 -0.00234 -0.00669 -0.00075
Sb14 0.00459 -0.00524 0.00452
Sb15 0.00075 -0.00075 -0.00431
Sb16 -0.02334 0.03777 -0.00722
Sb17 -0.00358 -0.00094 0.00482
Sb18 0.00239 0.00061 -0.00154
Sb19 -0.00703 -0.01563 0.00207
Sb20 0.00224 -0.00285 0.00141
Sb21 -0.00071 -0.00179 -0.00083
Sb22 0.04577 0.05105 -0.04336
Sb23 0.00076 -0.00242 -0.00127
Sb24 0.00215 -0.00252 -0.00230

O30 moved by -0.00132 -0.01494 0.00001
O1 0.00020 0.00076 -0.00014
O2 0.00204 -0.00003 -0.00461
O3 0.00252 0.00190 0.00078
O4 0.00183 -0.00193 -0.00137
O5 -0.00398 -0.00113 0.00237
O6 0.00016 -0.00127 0.00077
O7 -0.00008 0.00012 -0.00091
O8 -0.00182 -0.00043 0.00067
O9 0.00082 -0.00018 -0.00074
O10 -0.00009 -0.00116 0.00107
O11 0.00014 -0.00029 0.00017
O12 0.00012 0.00125 -0.00030
O13 -0.00210 0.00088 -0.00180
O14 0.00134 -0.00113 0.00051
O15 -0.00133 -0.00016 -0.00041
O16 -0.00132 0.00046 -0.00050
O17 0.00187 -0.00413 0.00209
O18 0.00095 0.00007 -0.00047
O19 0.00074 -0.00020 -0.00085
O20 -0.00052 0.00164 0.00907
O21 -0.01123 0.00402 -0.00386
O22 0.00179 -0.00143 0.00206
O23 -0.00017 -0.00358 0.00279
O24 -0.00021 -0.00144 -0.00007
O25 0.00096 -0.00571 0.00312
O26 -0.00316 -0.00033 0.00005
O27 -0.00259 0.00054 0.00154
O28 -0.00180 0.00190 -0.00088
O29 0.00585 -0.01663 0.01382
O30 0.01758 0.07730 -0.05883
O31 0.00757 0.00220 0.01515
O32 -0.00142 -0.00224 0.00055
O33 -0.00012 -0.00002 -0.00069
O34 0.00148 -0.00066 0.00491
O35 0.00505 0.00456 -0.00575
O36 0.00033 -0.00160 0.00269
O37 0.00722 0.00864 -0.00679
O38 0.01351 0.00596 0.00095
Zn1 -0.00118 0.00030 0.00219
Zn2 -0.00269 -0.00430 0.00278
Sb1 0.00002 0.00176 -0.00048
Sb2 0.00001 0.00053 -0.00240
Sb3 0.00136 -0.00093 -0.00017
Sb4 0.00173 0.00039 0.00265
Sb5 0.00050 0.00287 -0.00203
Sb6 0.00206 0.00064 -0.00248
Sb7 -0.00215 0.00220 -0.00118
Sb8 0.00174 0.00033 0.00061
Sb9 -0.00224 0.00080 0.00292
Sb10 -0.00177 -0.00184 0.00291
Sb11 -0.01605 -0.00677 -0.01874
Sb12 0.00050 -0.00099 0.00220
Sb13 -0.00009 0.00093 -0.00009
Sb14 -0.00141 0.00293 -0.00406
Sb15 0.00249 0.00218 -0.00105
Sb16 0.02095 -0.03509 0.00758
Sb17 -0.00289 0.00105 -0.00038
Sb18 -0.00024 0.00400 -0.00506
Sb19 0.00764 0.00998 -0.00351
Sb20 0.00043 0.00245 -0.00574
Sb21 0.00197 0.00053 -0.00115
Sb22 -0.05194 -0.05064 0.04269
Sb23 -0.00186 0.00090 0.00385
Sb24 0.00101 -0.00074 0.00196

O30 moved by 0.00380 0.00517 0.01356
O1 0.00080 0.00233 0.00293
O2 0.00008 0.00094 -0.00075
O3 0.00297 0.00257 0.00021
O4 0.00204 -0.00203 -0.00169
O5 -0.00505 -0.00172 0.00361
O6 -0.00034 -0.00595 0.00342
O7 -0.00069 -0.00168 0.00045
O8 -0.00374 0.00015 0.00285
O9 0.01452 -0.01921 0.00303
O10 0.00110 0.00120 0.00400
O11 0.00141 0.00022 0.00271
O12 -0.00028 0.00237 0.00211
O13 -0.00190 0.00144 -0.00064
O14 0.00305 -0.00238 -0.00128
O15 -0.00005 -0.00010 -0.00164
O16 -0.00054 -0.00109 0.00164
O17 -0.00037 0.00337 -0.00139
O18 0.00715 0.00306 0.00165
O19 -0.00045 -0.00024 0.00107
O20 0.00350 0.00042 0.00525
O21 0.01344 0.00551 0.00482
O22 0.00224 -0.00189 0.00319
O23 -0.00005 -0.00399 0.00263
O24 0.00013 -0.00046 -0.00047
O25 -0.00007 0.00473 -0.00105
O26 -0.00215 0.00218 -0.00026
O27 -0.00021 0.00075 -0.00058
O28 -0.00196 0.00246 -0.00035
O29 -0.00215 -0.01050 -0.00149
O30 -0.02902 0.02616 -0.14904
O31 0.01732 -0.03000 0.06657
O32 0.00241 -0.00213 -0.00193
O33 -0.00005 0.00207 0.00081
O34 0.00067 -0.00208 0.00366
O35 0.00508 0.00442 -0.00647
O36 0.00320 -0.00303 0.00375
O37 -0.00883 0.00548 0.00595
O38 0.02559 -0.00327 -0.00634
Zn1 -0.00055 -0.00066 0.00165
Zn2 -0.00630 -0.00331 0.00521
Sb1 0.00041 0.00327 -0.00166
Sb2 0.00223 0.00125 -0.00244
Sb3 0.00563 0.00002 -0.00211
Sb4 0.00136 -0.00105 -0.00142
Sb5 -0.00042 0.00172 -0.00049
Sb6 0.00103 0.00007 -0.00832
Sb7 -0.00015 -0.00127 -0.00294
Sb8 0.00271 -0.00069 -0.00165
Sb9 -0.00358 -0.00195 0.00257
Sb10 -0.00662 -0.00259 0.00139
Sb11 -0.01823 0.02288 0.01790
Sb12 0.00075 0.00193 -0.00323
Sb13 -0.00098 -0.00132 0.00168
Sb14 0.00538 0.00638 -0.00170
Sb15 -0.00286 -0.00464 -0.00609
Sb16 -0.01030 0.00553 0.01619
Sb17 -0.00327 0.00194 -0.00139
Sb18 -0.00216 0.00444 -0.00571
Sb19 0.00413 -0.00428 0.00740
Sb20 -0.00971 0.00782 -0.01812
Sb21 -0.00103 0.00076 0.00123
Sb22 -0.00906 -0.00612 0.05014
Sb23 0.00195 -0.00410 0.00559
Sb24 0.00087 -0.00618 -0.00463

O30 moved by -0.00380 -0.00517 -0.01356
O1 0.00136 -0.00222 -0.00036
O2 0.00223 -0.00062 -0.00492
O3 0.00145 0.00159 0.00364
O4 0.00204 -0.00073 -0.00356
O5 -0.00003 0.00082 -0.00451
O6 0.00135 0.00566 -0.00192
O7 0.00044 0.00285 -0.00353
O8 0.00062 -0.00020 -0.00243
O9 -0.01586 0.02043 -0.00710
O10 -0.00252 -0.00109 -0.00256
O11 -0.00094 -0.00132 -0.00186
O12 -0.00003 -0.00096 -0.00419
O13 -0.00196 -0.00008 -0.00386
O14 -0.00082 0.00021 0.00219
O15 -0.00260 -0.00064 0.00333
O16 -0.00116 0.00066 -0.00369
O17 0.00534 -0.00066 0.00420
O18 -0.00935 -0.00549 -0.00505
O19 0.00019 -0.00124 -0.00214
O20 -0.00844 0.00185 -0.00344
O21 -0.01335 -0.00559 -0.00306
O22 0.00060 -0.00004 -0.00205
O23 -0.00044 -0.00076 0.00207
O24 -0.00061 0.00056 0.00193
O25 0.00393 0.00036 0.00374
O26 -0.00126 0.00025 0.00212
O27 -0.00009 0.00160 0.00132
O28 -0.00144 0.00100 0.00003
O29 -0.00108 0.00698 0.00052
O30 0.03431 -0.02538 0.15082
O31 -0.01183 0.02937 -0.06150
O32 -0.00375 -0.00211 0.00403
O33 -0.00037 -0.00063 -0.00020
O34 0.00283 -0.00076 -0.00260
O35 -0.00065 0.00615 -0.00219
O36 -0.00474 0.00260 -0.00433
O37 0.00826 -0.00518 -0.00623
O38 -0.02654 0.00154 0.00909
Zn1 -0.00153 -0.00002 0.00280
Zn2 0.00471 -0.00138 -0.00247
Sb1 -0.00271 -0.00094 0.00663
Sb2 -0.00056 -0.00517 -0.00260
Sb3 -0.00272 -0.00045 0.00389
Sb4 0.00152 0.00377 0.00657
Sb5 0.00253 -0.00093 -0.00750
Sb6 0.00355 0.00095 0.00569
Sb7 -0.00530 0.00146 -0.00410
Sb8 0.00044 -0.00132 0.00336
Sb9 -0.00069 0.00622 0.00130
Sb10 0.00512 -0.00141 0.00617
Sb11 0.01610 -0.01900 -0.01908
Sb12 -0.00033 0.00173 0.00612
Sb13 -0.00148 -0.00453 -0.00250
Sb14 -0.00234 -0.00882 0.00211
Sb15 0.00614 0.00610 0.00076
Sb16 0.00837 -0.00316 -0.01534
Sb17 -0.00320 -0.00187 0.00587
Sb18 0.00431 0.00013 -0.00083
Sb19 -0.00348 -0.00122 -0.00900
Sb20 0.01219 -0.00820 0.01375
Sb21 0.00234 -0.00206 -0.00325
Sb22 0.00271 0.00581 -0.05142
Sb23 -0.00310 0.00260 -0.00301
Sb24 0.00233 0.00293 0.00434

O31 moved by 0.01500 0.00000 0.00002
O1 0.00018 0.00062 0.00162
O2 0.00099 0.00043 -0.00163
O3 0.00307 0.00190 0.00205
O4 0.00273 -0.00118 -0.00262
O5 -0.00404 -0.00186 0.00407
O6 -0.00883 -0.00641 -0.00257
O7 0.00001 -0.00062 -0.00128
O8 -0.00209 -0.00018 0.00102
O9 0.00062 -0.00339 0.00156
O10 -0.00247 -0.00100 -0.00055
O11 -0.00081 0.00010 -0.00023
O12 -0.00045 0.00108 -0.00089
O13 -0.00081 0.00075 -0.00224
O14 0.00267 -0.00185 0.00049
O15 -0.00033 0.00107 0.00257
O16 -0.00041 0.00044 -0.00372
O17 0.00104 0.00086 0.00045
O18 -0.00007 -0.00042 -0.00027
O19 -0.00095 -0.00101 -0.00101
O20 0.07778 -0.01850 0.02067
O21 0.00924 0.01277 0.00091
O22 0.00609 -0.00193 0.00529
O23 0.00139 -0.00724 0.00256
O24 -0.00262 0.00063 0.00036
O25 0.00094 0.00180 0.00130
O26 -0.00244 0.00223 0.00028
O27 -0.00020 0.00153 0.00057
O28 -0.00327 -0.00017 -0.00094
O29 -0.00290 -0.00588 0.00032
O30 -0.00762 -0.00420 0.02164
O31 -0.23835 0.03611 -0.00994
O32 0.00562 -0.00249 -0.00039
O33 0.00285 -0.00006 -0.00239
O34 0.01003 -0.00065 -0.00852
O35 0.01160 0.00500 -0.00442
O36 0.00629 -0.00324 0.00590
O37 0.00569 -0.01771 -0.00226
O38 0.00212 -0.01636 0.02869
Zn1 -0.00176 -0.00040 0.00283
Zn2 -0.01007 -0.00191 0.00119
Sb1 -0.00223 0.00241 -0.00184
Sb2 0.00619 -0.00403 0.00085
Sb3 0.00109 0.00038 0.00072
Sb4 0.00162 -0.00031 0.00098
Sb5 -0.00246 -0.00030 -0.00394
Sb6 0.00395 0.00110 -0.00206
Sb7 -0.00011 -0.00070 -0.00376
Sb8 0.00098 0.00227 0.00070
Sb9 -0.00193 0.00133 0.00087
Sb10 -0.00286 -0.00220 0.00283
Sb11 0.00334 0.00425 -0.01033
Sb12 -0.00233 0.00336 0.00628
Sb13 0.00127 0.00001 0.00038
Sb14 0.00406 0.00165 -0.00287
Sb15 -0.00701 -0.00633 -0.00512
Sb16 0.07422 -0.01521 -0.04473
Sb17 -0.00503 -0.00362 0.00525
Sb18 -0.01962 0.00874 -0.01382
Sb19 0.00395 -0.00198 0.00046
Sb20 0.02956 0.00523 0.00642
Sb21 -0.00115 -0.00041 -0.00012
Sb22 0.05390 0.02683 -0.00069
Sb23 -0.00589 0.00719 0.00002
Sb24 0.00599 0.00168 0.00307

O31 moved by -0.01500 0.00000 -0.00002
O1 0.00200 -0.00049 0.00091
O2 0.00130 -0.00011 -0.00408
O3 0.00135 0.00227 0.00173
O4 0.00133 -0.00160 -0.00261
O5 -0.00109 0.00099 -0.00504
O6 0.00995 0.00650 0.00388
O7 -0.00029 0.00177 -0.00176
O8 -0.00112 0.00014 -0.00052
O9 -0.00165 0.00427 -0.00557
O10 0.00115 0.00112 0.00205
O11 0.00128 -0.00120 0.00111
O12 0.00012 0.00034 -0.00115
O13 -0.00311 0.00062 -0.00221
O14 -0.00044 -0.00032 0.00036
O15 -0.00230 -0.00183 -0.00098
O16 -0.00129 -0.00087 0.00178
O17 0.00386 0.00186 0.00231
O18 -0.00204 -0.00193 -0.00313
O19 0.00076 -0.00043 -0.00003
O20 -0.07986 0.01998 -0.01785
O21 -0.00925 -0.01280 0.00076
O22 -0.00329 -0.00007 -0.00402
O23 -0.00187 0.00239 0.00219
O24 0.00213 -0.00050 0.00113
O25 0.00290 0.00332 0.00136
O26 -0.00101 0.00019 0.00155
O27 -0.00013 0.00082 0.00015
O28 -0.00004 0.00369 0.00066
O29 -0.00033 0.00224 -0.00138
O30 0.01216 0.00399 -0.01941
O31 0.24199 -0.03540 0.01959
O32 -0.00699 -0.00173 0.00246
O33 -0.00330 0.00154 0.00305
O34 -0.00674 -0.00218 0.00995
O35 -0.00719 0.00554 -0.00432
O36 -0.00823 0.00294 -0.00627
O37 -0.00638 0.01855 0.00194
O38 -0.00287 0.01466 -0.02654
Zn1 -0.00027 -0.00028 0.00161
Zn2 0.00852 -0.00285 0.00164
Sb1 0.00005 -0.00007 0.00683
Sb2 -0.00479 0.00010 -0.00602
Sb3 0.00191 -0.00082 0.00105
Sb4 0.00128 0.00305 0.00423
Sb5 0.00457 0.00119 -0.00393
Sb6 0.00066 -0.00018 -0.00071
Sb7 -0.00533 0.00092 -0.00325
Sb8 0.00224 -0.00428 0.00091
Sb9 -0.00240 0.00290 0.00308
Sb10 0.00130 -0.00181 0.00474
Sb11 -0.00478 -0.00045 0.01121
Sb12 0.00274 0.00021 -0.00354
Sb13 -0.00363 -0.00580 -0.00120
Sb14 -0.00102 -0.00403 0.00334
Sb15 0.01034 0.00773 -0.00024
Sb16 -0.07352 0.01754 0.03993
Sb17 -0.00147 0.00378 -0.00091
Sb18 0.02173 -0.00396 0.00689
Sb19 -0.00324 -0.00354 -0.00199
Sb20 -0.02593 -0.00632 -0.00946
Sb21 0.00246 -0.00088 -0.00185
Sb22 -0.06470 -0.02657 -0.00362
Sb23 0.00480 -0.00885 0.00262
Sb24 -0.00296 -0.00498 -0.00341

O31 moved by 0.00132 0.01494 -0.00001
O1 0.00107 -0.00006 0.00175
O2 0.00129 0.00028 -0.00241
O3 0.00198 0.00225 0.00270
O4 0.00209 -0.00130 -0.00294
O5 -0.00227 -0.00090 -0.00016
O6 -0.00272 0.00992 -0.01535
O7 -0.00002 0.00018 -0.00126
O8 -0.00176 0.00046 0.00001
O9 -0.00172 0.00145 -0.00204
O10 -0.00106 0.00692 0.00244
O11 0.00138 -0.00005 0.00217
O12 -0.00007 0.00119 -0.00085
O13 -0.00219 0.00068 -0.00209
O14 0.00122 -0.00129 0.00041
O15 -0.00150 -0.00019 0.00181
O16 -0.00070 -0.00089 -0.00050
O17 0.00304 0.00235 0.00202
O18 -0.00168 -0.00154 -0.00170
O19 -0.00191 -0.00148 0.00053
O20 -0.01287 -0.00442 0.00050
O21 0.00670 -0.00376 -0.00750
O22 0.00111 -0.00069 -0.00053
O23 0.00009 -0.00173 0.00198
O24 -0.00080 0.00421 0.00121
O25 0.00209 0.00328 0.00112
O26 -0.00159 0.00257 0.00052
O27 -0.00005 0.00140 0.00010
O28 -0.00399 0.00512 -0.00065
O29 -0.00176 -0.00146 -0.00062
O30 -0.00514 -0.00196 -0.02758
O31 0.01712 -0.05335 0.03296
O32 -0.00023 -0.00212 0.00062
O33 -0.00082 0.00145 0.00102
O34 0.00126 -0.00336 0.00086
O35 0.00120 0.00580 -0.00398
O36 0.00144 -0.00123 -0.00049
O37 -0.00963 0.00280 -0.00374
O38 -0.00176 -0.00382 0.00748
Zn1 -0.00105 -0.00061 0.00183
Zn2 -0.00176 -0.00082 0.00130
Sb1 -0.00162 0.00141 0.00264
Sb2 -0.00541 -0.01167 -0.00100
Sb3 0.00135 -0.00003 0.00057
Sb4 0.00078 0.00142 0.00187
Sb5 0.00122 -0.00097 -0.00503
Sb6 0.00248 -0.00252 -0.00068
Sb7 -0.00339 -0.00053 -0.00474
Sb8 0.00183 -0.00200 0.00059
Sb9 -0.00181 0.00236 0.00100
Sb10 -0.00048 -0.00194 0.00382
Sb11 0.00550 -0.00029 0.00267
Sb12 0.00169 0.00317 0.00013
Sb13 0.00137 -0.00639 -0.00159
Sb14 0.00163 -0.00153 0.00029
Sb15 -0.00027 -0.00124 -0.00391
Sb16 -0.01126 0.03171 0.01357
Sb17 -0.00320 0.00078 0.00244
Sb18 0.00104 0.00045 -0.00077
Sb19 -0.00020 -0.00474 -0.00028
Sb20 0.00146 0.01994 -0.00210
Sb21 0.00047 -0.00113 -0.00041
Sb22 0.01736 0.01806 0.00231
Sb23 0.00053 -0.00283 0.00284
Sb24 0.00487 -0.00678 -0.00517

O31 moved by -0.00132 -0.01494 0.00001
O1 0.00109 0.00019 0.00081
O2 0.00101 0.00005 -0.00327
O3 0.00245 0.00192 0.00111
O4 0.00198 -0.00147 -0.00230
O5 -0.00284 0.00000 -0.00072
O6 0.00383 -0.01045 0.01724
O7 -0.00024 0.00096 -0.00177
O8 -0.00139 -0.00051 0.00047
O9 0.00069 -0.00059 -0.00193
O10 -0.00029 -0.00673 -0.00088
O11 -0.00088 -0.00108 -0.00127
O12 -0.00022 0.00024 -0.00116
O13 -0.00172 0.00069 -0.00235
O14 0.00102 -0.00089 0.00046
O15 -0.00113 -0.00054 -0.00017
O16 -0.00100 0.00044 -0.00151
O17 0.00185 0.00036 0.00071
O18 -0.00043 -0.00081 -0.00168
O19 0.00162 -0.00001 -0.00156
O20 0.00779 0.00686 0.00160
O21 -0.00662 0.00378 0.00918
O22 0.00171 -0.00125 0.00170
O23 -0.00060 -0.00301 0.00273
O24 0.00033 -0.00423 0.00022
O25 0.00175 0.00184 0.00154
O26 -0.00182 -0.00018 0.00130
O27 -0.00026 0.00095 0.00062
O28 0.00053 -0.00163 0.00031
O29 -0.00150 -0.00224 -0.00043
O30 0.00931 0.00155 0.02971
O31 -0.01167 0.05327 -0.03045
O32 -0.00110 -0.00213 0.00144
O33 0.00039 0.00001 -0.00038
O34 0.00223 0.00052 0.00031
O35 0.00330 0.00474 -0.00471
O36 -0.00309 0.00084 -0.00003
O37 0.00899 -0.00223 0.00341
O38 0.00106 0.00185 -0.00489
Zn1 -0.00101 -0.00007 0.00261
Zn2 0.00012 -0.00391 0.00148
Sb1 -0.00063 0.00094 0.00232
Sb2 0.00713 0.00784 -0.00412
Sb3 0.00163 -0.00041 0.00116
Sb4 0.00208 0.00129 0.00327
Sb5 0.00085 0.00180 -0.00288
Sb6 0.00203 0.00354 -0.00214
Sb7 -0.00202 0.00072 -0.00228
Sb8 0.00134 -0.00002 0.00107
Sb9 -0.00249 0.00187 0.00290
Sb10 -0.00107 -0.00207 0.00373
Sb11 -0.00689 0.00410 -0.00189
Sb12 -0.00124 0.00049 0.00269
Sb13 -0.00386 0.00064 0.00083
Sb14 0.00145 -0.00083 0.00012
Sb15 0.00349 0.00268 -0.00145
Sb16 0.00774 -0.02891 -0.01274
Sb17 -0.00326 -0.00067 0.00197
Sb18 0.00115 0.00414 -0.00583
Sb19 0.00094 -0.00074 -0.00119
Sb20 0.00106 -0.02026 -0.00257
Sb21 0.00082 -0.00014 -0.00157
Sb22 -0.02224 -0.01793 -0.00348
Sb23 -0.00161 0.00131 -0.00019
Sb24 -0.00163 0.00351 0.00477

O31 moved by 0.00380 0.00517 0.01356
O1 -0.00006 0.00088 0.00437
O2 0.00124 0.00097 0.00184
O3 0.00202 0.00277 0.00463
O4 0.00197 -0.00180 0.00083
O5 -0.00359 -0.00386 0.00960
O6 -0.00806 -0.01670 -0.00268
O7 0.00087 -0.00447 0.00145
O8 -0.00129 -0.00078 -0.00056
O9 0.00242 -0.00606 0.00192
O10 -0.00213 0.00105 0.00139
O11 0.00070 0.00030 0.00095
O12 0.00138 0.00331 0.00224
O13 -0.00208 0.00079 -0.00086
O14 0.00192 -0.00227 0.00210
O15 -0.00111 0.00098 0.00404
O16 -0.00108 0.00112 0.00019
O17 0.00188 0.00189 0.00096
O18 0.00090 -0.00008 0.00060
O19 -0.00078 -0.00038 -0.00063
O20 0.02997 -0.00825 -0.00310
O21 -0.00336 -0.01106 -0.00937
O22 0.00466 -0.00166 0.00276
O23 0.00095 -0.00617 0.00071
O24 0.00154 0.00090 -0.00324
O25 0.00201 0.00319 0.00309
O26 -0.00168 0.00116 -0.00003
O27 -0.00032 0.00047 0.00199
O28 -0.00608 0.00064 -0.00311
O29 -0.00114 -0.00744 0.00233
O30 0.01604 -0.01503 0.05895
O31 -0.05994 0.01954 -0.21450
O32 -0.00029 -0.00438 -0.00064
O33 -0.00032 -0.00105 -0.00240
O34 -0.00460 -0.00035 0.00285
O35 0.00025 0.00887 -0.00475
O36 0.02381 -0.01160 0.00400
O37 -0.00311 -0.00934 -0.00802
O38 0.00404 -0.00949 0.01726
Zn1 -0.00172 -0.00124 0.00038
Zn2 -0.00459 -0.00022 0.00010
Sb1 -0.00489 0.00500 -0.00733
Sb2 0.00754 0.00162 0.00616
Sb3 0.00100 0.00061 -0.00424
Sb4 0.00040 -0.00322 -0.00358
Sb5 0.00091 -0.00425 -0.00631
Sb6 0.00058 0.00308 -0.00379
Sb7 -0.00213 -0.00265 -0.00803
Sb8 0.00133 0.00234 0.00189
Sb9 -0.00089 0.00051 -0.00185
Sb10 -0.00209 -0.00174 0.00102
Sb11 -0.00926 0.00853 -0.01667
Sb12 0.00092 -0.00130 0.00405
Sb13 -0.00153 -0.00481 0.00272
Sb14 0.00462 0.00238 -0.00692
Sb15 0.00260 0.00227 0.00312
Sb16 -0.02223 0.02017 0.08243
Sb17 -0.00215 0.00023 -0.00169
Sb18 -0.01087 0.00298 0.00068
Sb19 0.00179 0.00004 -0.00105
Sb20 0.00540 0.02288 0.04968
Sb21 0.00028 0.00156 -0.00292
Sb22 0.03124 0.01787 0.02996
Sb23 -0.00052 0.00463 0.00391
Sb24 0.00670 -0.00387 0.00113

O31 moved by -0.00380 -0.00517 -0.01356
O1 0.00222 -0.00074 -0.00179
O2 0.00106 -0.00065 -0.00748
O3 0.00241 0.00140 -0.00080
O4 0.00210 -0.00099 -0.00603
O5 -0.00152 0.00291 -0.01038
O6 0.00896 0.01626 0.00401
O7 -0.00112 0.00558 -0.00448
O8 -0.00186 0.00073 0.00102
O9 -0.00348 0.00692 -0.00588
O10 0.00074 -0.00095 0.00010
O11 -0.00024 -0.00139 -0.00010
O12 -0.00168 -0.00184 -0.00425
O13 -0.00181 0.00057 -0.00359
O14 0.00032 0.00009 -0.00121
O15 -0.00151 -0.00170 -0.00236
O16 -0.00062 -0.00153 -0.00220
O17 0.00302 0.00082 0.00181
O18 -0.00303 -0.00227 -0.00398
O19 0.00055 -0.00107 -0.00043
O20 -0.03485 0.01042 0.00497
O21 0.00315 0.01101 0.01118
O22 -0.00183 -0.00029 -0.00159
O23 -0.00143 0.00137 0.00399
O24 -0.00202 -0.00082 0.00466
O25 0.00184 0.00194 -0.00040
O26 -0.00174 0.00122 0.00187
O27 0.00002 0.00187 -0.00125
O28 0.00265 0.00284 0.00278
O29 -0.00212 0.00379 -0.00337
O30 -0.01216 0.01570 -0.05847
O31 0.06324 -0.01910 0.21860
O32 -0.00105 0.00012 0.00270
O33 -0.00010 0.00248 0.00301
O34 0.00796 -0.00248 -0.00161
O35 0.00426 0.00169 -0.00395
O36 -0.02513 0.01105 -0.00450
O37 0.00281 0.00971 0.00771
O38 -0.00480 0.00744 -0.01455
Zn1 -0.00034 0.00056 0.00406
Zn2 0.00296 -0.00452 0.00266
Sb1 0.00258 -0.00261 0.01223
Sb2 -0.00588 -0.00553 -0.01117
Sb3 0.00196 -0.00105 0.00597
Sb4 0.00245 0.00583 0.00867
Sb5 0.00116 0.00508 -0.00162
Sb6 0.00399 -0.00207 0.00103
Sb7 -0.00328 0.00286 0.00096
Sb8 0.00184 -0.00432 -0.00020
Sb9 -0.00340 0.00371 0.00571
Sb10 0.00054 -0.00227 0.00652
Sb11 0.00810 -0.00473 0.01750
Sb12 -0.00050 0.00488 -0.00118
Sb13 -0.00088 -0.00096 -0.00351
Sb14 -0.00151 -0.00474 0.00728
Sb15 0.00069 -0.00078 -0.00839
Sb16 0.02205 -0.01752 -0.08439
Sb17 -0.00428 -0.00011 0.00607
Sb18 0.01303 0.00162 -0.00725
Sb19 -0.00110 -0.00555 -0.00050
Sb20 -0.00059 -0.02439 -0.04953
Sb21 0.00102 -0.00282 0.00090
Sb22 -0.03968 -0.01724 -0.03288
Sb23 -0.00060 -0.00609 -0.00131
Sb24 -0.00351 0.00062 -0.00141

O32 moved by 0.01500 0.00000 0.00002
O1 0.00201 -0.00021 0.00113
O2 0.00118 -0.00017 -0.00311
O3 0.00170 0.00214 0.00126
O4 0.00178 -0.00300 0.00404
O5 -0.00103 -0.00037 -0.00151
O6 0.00287 0.00146 0.00121
O7 -0.00014 0.00083 -0.00111
O8 -0.00368 -0.00302 -0.00161
O9 -0.00130 0.00080 -0.00286
O10 0.00321 0.00173 0.00358
O11 0.00244 -0.00177 -0.00075
O12 -0.00006 0.00009 -0.00122
O13 -0.00176 0.00082 -0.00207
O14 -0.00026 -0.00024 0.00399
O15 -0.00146 -0.00070 0.00087
O16 -0.00078 -0.00169 0.00097
O17 0.00509 0.00048 0.00338
O18 -0.00153 -0.00111 -0.00230
O19 0.00029 -0.00183 0.00088
O20 -0.00239 0.00335 -0.00125
O21 0.03666 0.02052 0.00172
O22 0.00098 -0.00062 0.00054
O23 -0.00079 -0.00012 0.00215
O24 0.00441 -0.00121 -0.00107
O25 0.00338 0.00286 0.00213
O26 0.00866 -0.02117 0.00651
O27 0.00115 0.00070 -0.00022
O28 0.01509 0.00507 0.02082
O29 0.00074 -0.00032 -0.00119
O30 0.01079 -0.00014 0.00204
O31 0.00892 -0.00002 0.00039
O32 -0.22408 -0.00178 0.09469
O33 -0.01054 0.00863 0.01067
O34 0.00168 -0.00285 0.00235
O35 -0.00030 0.01168 -0.00382
O36 -0.00095 0.00003 -0.00097
O37 0.02267 -0.00479 0.00976
O38 0.01969 -0.01258 -0.01511
Zn1 -0.00058 0.00080 0.00160
Zn2 0.01115 -0.00097 0.00037
Sb1 -0.00227 0.00051 0.00253
Sb2 -0.00502 -0.00638 -0.00251
Sb3 0.00103 -0.00011 0.00060
Sb4 0.00169 0.00168 0.00491
Sb5 0.00178 -0.00146 -0.00413
Sb6 -0.00008 0.00243 -0.00048
Sb7 -0.00484 0.00033 -0.00434
Sb8 0.00490 -0.00321 -0.00254
Sb9 -0.00273 0.00204 0.00177
Sb10 0.00065 -0.00298 0.00277
Sb11 -0.00329 0.00091 0.00394
Sb12 0.00190 0.00354 -0.00490
Sb13 -0.00243 0.00671 -0.00050
Sb14 0.00074 -0.00202 0.00312
Sb15 0.11890 -0.00309 -0.08929
Sb16 -0.01120 -0.01234 0.00023
Sb17 -0.00198 0.00115 -0.00082
Sb18 0.00360 0.00045 -0.00194
Sb19 -0.00876 -0.00264 -0.00457
Sb20 -0.00090 -0.00170 -0.00052
Sb21 -0.00029 -0.00058 -0.00771
Sb22 -0.01247 0.00997 0.00025
Sb23 0.01629 0.00443 -0.02679
Sb24 -0.01014 0.00102 -0.00594

O32 moved by -0.01500 0.00000 -0.00002
O1 0.00015 0.00034 0.00142
O2 0.00113 0.00049 -0.00257
O3 0.00273 0.00203 0.00256
O4 0.00228 0.00020 -0.00918
O5 -0.00407 -0.00055 0.00064
O6 -0.00184 -0.00170 0.00029
O7 -0.00011 0.00030 -0.00193
O8 0.00053 0.00296 0.00210
O9 0.00023 0.00007 -0.00114
O10 -0.00457 -0.00160 -0.00207
O11 -0.00195 0.00068 0.00164
O12 -0.00024 0.00135 -0.00080
O13 -0.00213 0.00056 -0.00238
O14 0.00252 -0.00196 -0.00292
O15 -0.00119 -0.00005 0.00078
O16 -0.00091 0.00124 -0.00296
O17 -0.00016 0.00222 -0.00066
O18 -0.00060 -0.00123 -0.00109
O19 -0.00055 0.00037 -0.00190
O20 -0.00251 -0.00106 0.00346
O21 -0.03795 -0.02096 0.00005
O22 0.00186 -0.00132 0.00065
O23 0.00030 -0.00465 0.00257
O24 -0.00492 0.00131 0.00254
O25 0.00046 0.00226 0.00052
O26 -0.01225 0.02378 -0.00464
O27 -0.00138 0.00166 0.00093
O28 -0.01841 -0.00153 -0.02102
O29 -0.00399 -0.00335 0.00014
O30 -0.00668 -0.00013 0.00012
O31 -0.00370 0.00024 0.00298
O32 0.22788 -0.00655 -0.10098
O33 0.01007 -0.00728 -0.01020
O34 0.00182 -0.00002 -0.00116
O35 0.00484 -0.00087 -0.00484
O36 -0.00059 -0.00047 0.00049
O37 -0.02245 0.00515 -0.00972
O38 -0.02023 0.01036 0.01720
Zn1 -0.00149 -0.00146 0.00284
Zn2 -0.01256 -0.00351 0.00255
Sb1 -0.00002 0.00185 0.00239
Sb2 0.00664 0.00247 -0.00260
Sb3 0.00190 -0.00034 0.00114
Sb4 0.00118 0.00101 0.00023
Sb5 0.00033 0.00226 -0.00381
Sb6 0.00465 -0.00145 -0.00229
Sb7 -0.00057 -0.00013 -0.00267
Sb8 -0.00174 0.00123 0.00423
Sb9 -0.00155 0.00218 0.00212
Sb10 -0.00215 -0.00106 0.00474
Sb11 0.00195 0.00283 -0.00309
Sb12 -0.00143 0.00011 0.00768
Sb13 0.00000 -0.01246 -0.00029
Sb14 0.00235 -0.00034 -0.00269
Sb15 -0.12318 0.00651 0.09172
Sb16 0.00816 0.01503 -0.00011
Sb17 -0.00447 -0.00102 0.00519
Sb18 -0.00152 0.00416 -0.00466
Sb19 0.00944 -0.00288 0.00312
Sb20 0.00352 0.00131 -0.00394
Sb21 0.00150 -0.00069 0.00574
Sb22 0.00709 -0.00992 -0.00161
Sb23 -0.01472 -0.00363 0.02960
Sb24 0.01328 -0.00437 0.00556

O32 moved by 0.00132 0.01494 -0.00001
O1 0.00050 0.00021 0.00154
O2 0.00100 0.00045 -0.00270
O3 0.00269 0.00322 0.00389
O4 0.00234 -0.00052 -0.00889
O5 -0.00220 -0.00053 -0.00094
O6 0.00220 0.00144 0.00127
O7 -0.00050 0.00062 0.00049
O8 -0.00509 -0.00118 0.00087
O9 -0.00061 -0.00139 -0.00141
O10 0.00182 0.00051 0.00284
O11 0.00108 -0.00134 0.00058
O12 0.00001 0.00038 -0.00014
O13 -0.00135 0.00094 -0.00107
O14 0.00226 -0.00499 0.00938
O15 -0.00245 0.00014 0.00241
O16 -0.00062 0.00024 -0.00098
O17 0.00173 0.00257 0.00138
O18 -0.00127 -0.00088 -0.00065
O19 -0.00101 -0.00199 0.00078
O20 -0.00278 0.00156 -0.00090
O21 0.01999 0.00321 -0.00225
O22 0.00050 0.00042 -0.00125
O23 -0.00030 0.00348 0.00087
O24 0.00024 0.00111 0.00035
O25 0.00197 0.00325 0.00104
O26 -0.00731 0.00180 0.00742
O27 -0.00145 -0.00066 -0.00044
O28 0.01075 0.00375 0.01517
O29 -0.00163 -0.00427 -0.00266
O30 0.00176 0.00008 0.00140
O31 0.00280 0.00016 -0.00083
O32 -0.01961 -0.15176 -0.08946
O33 0.00425 0.03559 0.03731
O34 0.00177 -0.00173 -0.00005
O35 0.00305 0.02807 -0.00178
O36 -0.00056 0.00084 -0.00169
O37 -0.00371 -0.00829 -0.00093
O38 -0.01728 0.00121 0.01090
Zn1 -0.00132 -0.00198 0.00187
Zn2 0.00718 0.03250 0.02715
Sb1 -0.00080 0.00069 0.00342
Sb2 -0.00250 -0.00608 -0.00372
Sb3 0.00062 0.00037 -0.00115
Sb4 0.00160 0.00165 0.00254
Sb5 0.00311 -0.00593 -0.00733
Sb6 0.00219 0.00145 -0.00322
Sb7 -0.00196 -0.00162 -0.00319
Sb8 0.00610 -0.00766 -0.00619
Sb9 -0.00164 0.00118 0.00009
Sb10 -0.00020 -0.00255 0.00091
Sb11 0.00143 0.00537 -0.00363
Sb12 0.00124 0.00345 0.00137
Sb13 -0.00167 -0.00639 0.00057
Sb14 0.00150 -0.00017 0.00190
Sb15 -0.00990 0.03437 0.01364
Sb16 -0.00573 -0.00492 0.00121
Sb17 -0.00353 -0.00029 0.00385
Sb18 0.00159 -0.00254 -0.00007
Sb19 -0.00110 -0.00168 0.00026
Sb20 0.00076 -0.00180 -0.00021
Sb21 0.00046 0.00968 -0.00056
Sb22 0.00261 0.00056 0.00432
Sb23 0.00990 0.03270 -0.01177
Sb24 -0.00291 0.00391 -0.00294

O32 moved by -0.00132 -0.01494 0.00001
O1 0.00168 -0.00008 0.00100
O2 0.00130 -0.00012 -0.00298
O3 0.00174 0.00094 -0.00012
O4 0.00174 -0.00225 0.00366
O5 -0.00292 -0.00038 0.00008
O6 -0.00118 -0.00168 0.00022
O7 0.00023 0.00052 -0.00351
O8 0.00185 0.00109 -0.00039
O9 -0.00043 0.00226 -0.00258
O10 -0.00318 -0.00042 -0.00136
O11 -0.00059 0.00024 0.00026
O12 -0.00033 0.00105 -0.00189
O13 -0.00256 0.00043 -0.00338
O14 -0.00002 0.00278 -0.00854
O15 -0.00017 -0.00087 -0.00079
O16 -0.00108 -0.00067 -0.00105
O17 0.00318 0.00013 0.00140
O18 -0.00085 -0.00146 -0.00273
O19 0.00078 0.00053 -0.00184
O20 -0.00218 0.00077 0.00307
O21 -0.02018 -0.00296 0.00408
O22 0.00237 -0.00236 0.00246
O23 -0.00020 -0.00822 0.00383
O24 -0.00072 -0.00102 0.00111
O25 0.00188 0.00187 0.00163
O26 0.00379 0.00043 -0.00549
O27 0.00112 0.00300 0.00117
O28 -0.01406 -0.00023 -0.01540
O29 -0.00160 0.00059 0.00162
O30 0.00242 -0.00034 0.00080
O31 0.00244 0.00011 0.00417
O32 0.01554 0.14860 0.09452
O33 -0.00441 -0.03319 -0.03556
O34 0.00174 -0.00111 0.00122
O35 0.00142 -0.01791 -0.00696
O36 -0.00103 -0.00128 0.00121
O37 0.00319 0.00870 0.00067
O38 0.01664 -0.00311 -0.00850
Zn1 -0.00073 0.00131 0.00258
Zn2 -0.00890 -0.03969 -0.02773
Sb1 -0.00146 0.00165 0.00149
Sb2 0.00410 0.00219 -0.00136
Sb3 0.00236 -0.00079 0.00289
Sb4 0.00129 0.00104 0.00265
Sb5 -0.00105 0.00676 -0.00054
Sb6 0.00241 -0.00042 0.00046
Sb7 -0.00347 0.00183 -0.00384
Sb8 -0.00285 0.00565 0.00786
Sb9 -0.00268 0.00304 0.00384
Sb10 -0.00135 -0.00147 0.00663
Sb11 -0.00282 -0.00156 0.00447
Sb12 -0.00082 0.00016 0.00147
Sb13 -0.00072 0.00072 -0.00137
Sb14 0.00158 -0.00220 -0.00148
Sb15 0.01398 -0.03353 -0.01990
Sb16 0.00273 0.00745 -0.00107
Sb17 -0.00296 0.00039 0.00055
Sb18 0.00056 0.00716 -0.00658
Sb19 0.00177 -0.00383 -0.00180
Sb20 0.00189 0.00137 -0.00420
Sb21 0.00079 -0.01093 -0.00156
Sb22 -0.00810 -0.00062 -0.00576
Sb23 -0.00894 -0.03291 0.01457
Sb24 0.00604 -0.00714 0.00263

O32 moved by 0.00380 0.00517 0.01356
O1 -0.00033 0.00032 0.00314
O2 0.00178 0.00012 -0.00132
O3 0.00194 0.00219 0.00329
O4 0.00139 -0.00435 0.00984
O5 -0.00335 -0.00035 0.00047
O6 0.00073 0.00047 0.00101
O7 -0.00024 0.00067 0.00146
O8 -0.00523 0.00187 0.00264
O9 -0.00157 -0.00074 -0.00106
O10 -0.00057 0.00187 0.00209
O11 0.00019 -0.00051 0.00364
O12 0.00072 0.00108 0.00140
O13 -0.00008 0.00184 -0.00032
O14 0.00293 -0.00375 0.01749
O15 -0.00238 0.00009 0.00213
O16 -0.00021 -0.00274 0.00249
O17 0.00370 0.00001 -0.00182
O18 -0.00190 0.00014 -0.00082
O19 -0.00068 -0.00113 0.00134
O20 -0.00360 0.00034 -0.00083
O21 0.02006 0.00224 -0.01168
O22 0.00273 -0.00029 0.00293
O23 -0.00020 0.00299 0.00089
O24 0.00012 0.00036 -0.00023
O25 0.00156 0.00236 0.00107
O26 -0.00283 0.00948 -0.00808
O27 0.00507 0.00187 -0.00062
O28 0.00112 0.00349 0.00226
O29 -0.00187 -0.00375 -0.00201
O30 0.00036 0.00069 -0.00083
O31 0.00279 -0.00015 -0.00069
O32 0.03208 -0.14357 -0.18537
O33 0.00591 0.04685 0.03770
O34 0.00279 -0.00398 0.00199
O35 0.00280 0.02045 -0.00396
O36 -0.00083 0.00018 0.00092
O37 0.01217 -0.00502 0.00017
O38 -0.02333 0.00609 0.00880
Zn1 -0.00216 0.00165 0.00070
Zn2 0.00764 0.03883 0.03899
Sb1 -0.00164 0.00076 0.00015
Sb2 -0.00029 -0.00423 -0.00265
Sb3 -0.00129 -0.00067 -0.00269
Sb4 0.00054 0.00219 -0.00189
Sb5 0.00250 -0.00236 -0.00531
Sb6 0.00359 -0.00059 -0.00520
Sb7 -0.00216 -0.00012 -0.00411
Sb8 0.00394 -0.00902 -0.00934
Sb9 -0.00038 0.00093 -0.00055
Sb10 0.00142 -0.00542 -0.00239
Sb11 0.00279 0.00404 -0.00315
Sb12 -0.00155 0.00552 -0.00391
Sb13 -0.00028 -0.00709 0.00336
Sb14 0.00314 -0.00002 0.00000
Sb15 -0.06072 0.02474 0.09509
Sb16 -0.00319 -0.00269 0.00241
Sb17 -0.00298 0.00204 -0.00391
Sb18 0.00157 0.00113 -0.00314
Sb19 -0.00071 -0.00106 0.00317
Sb20 0.00205 0.00016 -0.00208
Sb21 -0.00720 0.00270 -0.00832
Sb22 -0.00013 0.00380 0.00903
Sb23 0.00096 0.01018 0.01911
Sb24 0.00080 -0.00316 -0.00291

O32 moved by -0.00380 -0.00517 -0.01356
O1 0.00250 -0.00019 -0.00059
O2 0.00051 0.00020 -0.00436
O3 0.00250 0.00198 0.00052
O4 0.00270 0.00159 -0.01519
O5 -0.00178 -0.00056 -0.00133
O6 0.00028 -0.00071 0.00047
O7 -0.00004 0.00048 -0.00448
O8 0.00197 -0.00195 -0.00216
O9 0.00055 0.00163 -0.00292
O10 -0.00082 -0.00178 -0.00063
O11 0.00028 -0.00059 -0.00280
O12 -0.00106 0.00035 -0.00344
O13 -0.00384 -0.00049 -0.00414
O14 -0.00075 0.00163 -0.01707
O15 -0.00025 -0.00083 -0.00050
O16 -0.00148 0.00231 -0.00452
O17 0.00117 0.00271 0.00461
O18 -0.00020 -0.00251 -0.00255
O19 0.00047 -0.00032 -0.00242
O20 -0.00135 0.00196 0.00300
O21 -0.02024 -0.00221 0.01353
O22 0.00011 -0.00164 -0.00176
O23 -0.00029 -0.00767 0.00381
O24 -0.00061 -0.00028 0.00168
O25 0.00228 0.00275 0.00161
O26 -0.00050 -0.00725 0.00996
O27 -0.00542 0.00047 0.00138
O28 -0.00458 -0.00005 -0.00274
O29 -0.00137 0.00009 0.00100
O30 0.00383 -0.00095 0.00305
O31 0.00243 0.00041 0.00404
O32 -0.03229 0.14226 0.19001
O33 -0.00612 -0.04376 -0.03605
O34 0.00072 0.00115 -0.00085
O35 0.00172 -0.01006 -0.00476
O36 -0.00074 -0.00062 -0.00141
O37 -0.01249 0.00543 -0.00053
O38 0.02284 -0.00809 -0.00635
Zn1 0.00011 -0.00235 0.00375
Zn2 -0.00927 -0.04867 -0.04019
Sb1 -0.00060 0.00158 0.00478
Sb2 0.00193 0.00037 -0.00241
Sb3 0.00431 0.00025 0.00444
Sb4 0.00236 0.00051 0.00707
Sb5 -0.00042 0.00319 -0.00259
Sb6 0.00102 0.00160 0.00245
Sb7 -0.00325 0.00034 -0.00292
Sb8 -0.00070 0.00701 0.01095
Sb9 -0.00393 0.00331 0.00446
Sb10 -0.00304 0.00146 0.00997
Sb11 -0.00419 -0.00026 0.00397
Sb12 0.00193 -0.00188 0.00676
Sb13 -0.00210 0.00144 -0.00418
Sb14 -0.00008 -0.00236 0.00038
Sb15 0.06114 -0.02323 -0.09977
Sb16 0.00019 0.00525 -0.00228
Sb17 -0.00350 -0.00194 0.00837
Sb18 0.00056 0.00345 -0.00346
Sb19 0.00145 -0.00445 -0.00476
Sb20 0.00060 -0.00057 -0.00234
Sb21 0.00861 -0.00411 0.00654
Sb22 -0.00526 -0.00387 -0.01048
Sb23 -0.00090 -0.01082 -0.01627
Sb24 0.00238 -0.00012 0.00264

O33 moved by 0.01500 0.00000 0.00002
O1 0.00173 -0.00002 0.00121
O2 0.00092 0.00009 -0.00306
O3 0.00211 0.00222 0.00206
O4 0.00179 -0.00191 -0.00143
O5 -0.00158 -0.00064 -0.00130
O6 0.00340 0.00053 0.00125
O7 -0.00073 0.00122 -0.00025
O8 0.01477 -0.01022 -0.02377
O9 -0.00046 0.00002 -0.00282
O10 0.00346 0.00150 0.00450
O11 0.00204 0.00081 0.00145
O12 -0.00097 0.00055 -0.00108
O13 -0.00192 0.00085 -0.00190
O14 0.00092 -0.00083 0.00110
O15 -0.00136 -0.00048 0.00105
O16 -0.00019 -0.00220 0.00134
O17 0.00443 0.00179 0.00349
O18 -0.00095 -0.00106 -0.00193
O19 -0.00121 -0.00126 0.00089
O20 -0.00174 0.00338 -0.00036
O21 0.00772 0.00830 0.01471
O22 0.00025 -0.00103 -0.00054
O23 -0.00199 -0.00461 0.00257
O24 0.00504 0.00058 -0.00095
O25 0.00288 0.00273 0.00202
O26 0.01475 -0.00108 0.00929
O27 0.00022 0.00070 0.00023
O28 0.03398 0.00322 0.00363
O29 0.00051 -0.00136 -0.00133
O30 0.00554 -0.00053 0.00045
O31 0.00569 -0.00076 0.00104
O32 -0.01100 0.00319 0.00865
O33 -0.16588 0.03451 0.08522
O34 0.00215 -0.00309 0.00128
O35 0.00151 0.00638 -0.00394
O36 -0.00065 -0.00019 -0.00130
O37 0.00341 -0.01146 0.00367
O38 -0.00065 -0.00453 -0.00020
Zn1 -0.00042 -0.00034 0.00141
Zn2 0.00117 -0.00281 0.00015
Sb1 -0.00140 0.00053 0.00329
Sb2 -0.00552 -0.00853 -0.00418
Sb3 0.00186 0.00022 0.00047
Sb4 0.00179 0.00129 0.00419
Sb5 0.00193 -0.00035 -0.00455
Sb6 -0.00254 -0.00215 0.00071
Sb7 -0.00400 0.00024 -0.00409
Sb8 0.02407 0.00902 0.01127
Sb9 -0.00288 0.00178 0.00162
Sb10 -0.00076 -0.00218 0.00359
Sb11 -0.00200 0.00314 0.00255
Sb12 0.00070 0.00382 -0.00209
Sb13 -0.00809 0.00474 -0.00382
Sb14 0.00075 -0.00147 0.00232
Sb15 -0.00549 -0.01490 -0.02480
Sb16 -0.00708 -0.00324 0.00119
Sb17 -0.00240 0.00153 0.00146
Sb18 0.00221 0.00109 -0.00127
Sb19 -0.00586 -0.00349 -0.00417
Sb20 -0.00121 -0.00071 -0.00085
Sb21 0.00147 -0.00046 -0.00317
Sb22 -0.00565 0.00577 0.00193
Sb23 0.09911 -0.02199 -0.07908
Sb24 -0.00769 0.00413 -0.00903

O33 moved by -0.01500 0.00000 -0.00002
O1 0.00043 0.00016 0.00133
O2 0.00140 0.00024 -0.00262
O3 0.00232 0.00194 0.00175
O4 0.00228 -0.00086 -0.00384
O5 -0.00350 -0.00028 0.00042
O6 -0.00235 -0.00075 0.00025
O7 0.00055 -0.00015 -0.00297
O8 -0.01836 0.01052 0.02474
O9 -0.00061 0.00084 -0.00119
O10 -0.00476 -0.00136 -0.00292
O11 -0.00154 -0.00190 -0.00054
O12 0.00071 0.00092 -0.00095
O13 -0.00202 0.00052 -0.00262
O14 0.00131 -0.00136 -0.00026
O15 -0.00128 -0.00026 0.00059
O16 -0.00151 0.00176 -0.00336
O17 0.00047 0.00095 -0.00076
O18 -0.00118 -0.00128 -0.00147
O19 0.00088 -0.00022 -0.00189
O20 -0.00315 -0.00113 0.00258
O21 -0.00787 -0.00837 -0.01310
O22 0.00255 -0.00100 0.00170
O23 0.00151 -0.00058 0.00223
O24 -0.00554 -0.00047 0.00240
O25 0.00095 0.00240 0.00062
O26 -0.01868 0.00349 -0.00773
O27 -0.00052 0.00164 0.00045
O28 -0.03623 0.00036 -0.00391
O29 -0.00376 -0.00233 0.00024
O30 -0.00138 0.00026 0.00173
O31 -0.00046 0.00100 0.00233
O32 0.00960 -0.00740 -0.00645
O33 0.16191 -0.02912 -0.07792
O34 0.00133 0.00025 -0.00010
O35 0.00302 0.00413 -0.00476
O36 -0.00086 -0.00028 0.00081
O37 -0.00376 0.01176 -0.00399
O38 -0.00009 0.00263 0.00265
Zn1 -0.00164 -0.00034 0.00306
Zn2 -0.00277 -0.00193 0.00264
Sb1 -0.00092 0.00191 0.00168
Sb2 0.00712 0.00452 -0.00096
Sb3 0.00110 -0.00072 0.00135
Sb4 0.00106 0.00139 0.00094
Sb5 0.00014 0.00123 -0.00338
Sb6 0.00697 0.00315 -0.00346
Sb7 -0.00142 -0.00004 -0.00290
Sb8 -0.02145 -0.01180 -0.01062
Sb9 -0.00140 0.00244 0.00229
Sb10 -0.00072 -0.00181 0.00402
Sb11 0.00062 0.00067 -0.00165
Sb12 -0.00021 -0.00014 0.00485
Sb13 0.00565 -0.01057 0.00300
Sb14 0.00234 -0.00090 -0.00187
Sb15 0.00823 0.01592 0.01964
Sb16 0.00409 0.00589 -0.00107
Sb17 -0.00402 -0.00140 0.00298
Sb18 -0.00018 0.00371 -0.00536
Sb19 0.00661 -0.00202 0.00277
Sb20 0.00381 0.00032 -0.00362
Sb21 -0.00020 -0.00082 0.00122
Sb22 0.00024 -0.00576 -0.00335
Sb23 -0.09574 0.01774 0.07577
Sb24 0.01084 -0.00732 0.00856

O33 moved by 0.00132 0.01494 -0.00001
O1 0.00112 -0.00022 0.00172
O2 0.00107 -0.00029 -0.00248
O3 0.00208 0.00244 0.00083
O4 0.00224 -0.00140 -0.00069
O5 -0.00435 0.00017 0.00051
O6 0.00020 0.00117 0.00059
O7 -0.00240 0.00309 0.00572
O8 -0.01945 -0.00081 0.00744
O9 -0.00004 0.00055 -0.00065
O10 -0.00230 -0.00136 -0.00062
O11 0.00010 -0.00349 -0.00095
O12 -0.00145 -0.00138 0.00061
O13 -0.00004 0.00044 0.00013
O14 0.00131 -0.00090 0.00436
O15 -0.00067 0.00030 0.00037
O16 -0.00234 0.00363 -0.00473
O17 0.00192 -0.00037 0.00043
O18 -0.00081 -0.00135 -0.00112
O19 -0.00153 -0.00183 -0.00069
O20 -0.00489 0.00444 -0.00189
O21 0.00906 0.00876 0.01251
O22 0.00419 0.00251 0.00243
O23 0.00020 0.03113 0.00779
O24 -0.00051 -0.00043 0.00014
O25 0.00188 0.00207 0.00220
O26 -0.00084 -0.00605 0.00155
O27 0.00031 0.00099 0.00181
O28 0.00545 -0.00558 -0.00297
O29 -0.00152 -0.00191 0.00075
O30 0.00209 0.00061 0.00231
O31 0.00207 0.00084 -0.00041
O32 0.00619 0.03156 0.03599
O33 0.01755 -0.15882 -0.14831
O34 0.00083 0.00118 0.00006
O35 0.00214 0.00978 -0.00453
O36 -0.00316 0.00168 0.00072
O37 -0.00459 0.00476 0.00286
O38 -0.00310 0.00013 0.00358
Zn1 -0.00144 0.00023 0.00299
Zn2 0.00020 -0.00858 -0.00508
Sb1 -0.00005 -0.00241 0.00026
Sb2 -0.00001 -0.00241 -0.00184
Sb3 0.00107 0.00173 -0.00313
Sb4 0.00176 0.00344 0.00310
Sb5 0.00076 -0.00230 -0.00225
Sb6 0.00859 0.00350 -0.00509
Sb7 -0.00259 0.00018 -0.00436
Sb8 0.01470 0.06228 0.07311
Sb9 -0.00221 0.00239 0.00221
Sb10 -0.00246 -0.00331 0.00073
Sb11 -0.00054 0.00189 -0.00286
Sb12 0.00332 0.00170 0.00345
Sb13 0.00392 -0.00065 0.00444
Sb14 0.00184 -0.00108 -0.00155
Sb15 -0.01527 0.00538 -0.01368
Sb16 -0.00385 -0.00555 0.00185
Sb17 -0.00525 -0.00297 0.00105
Sb18 0.00446 -0.00849 -0.00391
Sb19 0.00015 -0.00084 -0.00251
Sb20 0.00293 -0.00279 0.00068
Sb21 -0.00071 0.00141 -0.00487
Sb22 -0.00165 -0.00411 -0.00157
Sb23 -0.01828 0.03309 0.03082
Sb24 0.00256 0.00223 0.00066

O33 moved by -0.00132 -0.01494 0.00001
O1 0.00104 0.00035 0.00085
O2 0.00122 0.00062 -0.00318
O3 0.00235 0.00173 0.00296
O4 0.00184 -0.00139 -0.00454
O5 -0.00079 -0.00109 -0.00135
O6 0.00079 -0.00142 0.00089
O7 0.00215 -0.00196 -0.00876
O8 0.01605 0.00078 -0.00683
O9 -0.00099 0.00034 -0.00332
O10 0.00089 0.00145 0.00207
O11 0.00035 0.00240 0.00182
O12 0.00113 0.00282 -0.00262
O13 -0.00387 0.00093 -0.00459
O14 0.00093 -0.00126 -0.00352
O15 -0.00195 -0.00104 0.00126
O16 0.00066 -0.00409 0.00274
O17 0.00296 0.00305 0.00232
O18 -0.00130 -0.00100 -0.00227
O19 0.00133 0.00039 -0.00039
O20 -0.00009 -0.00215 0.00407
O21 -0.00920 -0.00881 -0.01083
O22 -0.00133 -0.00446 -0.00120
O23 -0.00069 -0.03504 -0.00277
O24 -0.00003 0.00050 0.00133
O25 0.00195 0.00303 0.00048
O26 -0.00246 0.00847 0.00031
O27 -0.00064 0.00136 -0.00106
O28 -0.00908 0.00893 0.00259
O29 -0.00174 -0.00175 -0.00174
O30 0.00205 -0.00086 -0.00012
O31 0.00313 -0.00058 0.00375
O32 -0.00777 -0.03675 -0.03502
O33 -0.01700 0.15825 0.14477
O34 0.00270 -0.00403 0.00109
O35 0.00238 0.00072 -0.00418
O36 0.00156 -0.00211 -0.00116
O37 0.00423 -0.00426 -0.00335
O38 0.00241 -0.00195 -0.00110
Zn1 -0.00062 -0.00090 0.00145
Zn2 -0.00184 0.00385 0.00789
Sb1 -0.00220 0.00479 0.00462
Sb2 0.00168 -0.00140 -0.00321
Sb3 0.00190 -0.00218 0.00486
Sb4 0.00113 -0.00075 0.00203
Sb5 0.00128 0.00318 -0.00562
Sb6 -0.00399 -0.00251 0.00229
Sb7 -0.00282 0.00004 -0.00267
Sb8 -0.01165 -0.06186 -0.06649
Sb9 -0.00210 0.00183 0.00171
Sb10 0.00090 -0.00070 0.00683
Sb11 -0.00085 0.00186 0.00369
Sb12 -0.00295 0.00190 -0.00055
Sb13 -0.00626 -0.00502 -0.00522
Sb14 0.00124 -0.00128 0.00190
Sb15 0.01806 -0.00451 0.00837
Sb16 0.00091 0.00816 -0.00170
Sb17 -0.00125 0.00309 0.00336
Sb18 -0.00235 0.01314 -0.00276
Sb19 0.00062 -0.00465 0.00096
Sb20 -0.00024 0.00239 -0.00511
Sb21 0.00201 -0.00270 0.00288
Sb22 -0.00373 0.00401 0.00014
Sb23 0.01725 -0.03433 -0.02816
Sb24 0.00068 -0.00556 -0.00088

O33 moved by 0.00380 0.00517 0.01356
O1 0.00023 -0.00015 0.00340
O2 0.00067 -0.00056 -0.00069
O3 0.00249 0.00189 0.00344
O4 0.00198 -0.00249 0.00276
O5 -0.00702 0.00065 0.00223
O6 -0.00053 0.00095 -0.00014
O7 -0.00490 0.00519 0.01241
O8 -0.02910 0.00009 0.00670
O9 0.00106 0.00126 0.00115
O10 -0.00379 -0.00131 -0.00201
O11 -0.00065 -0.00414 -0.00107
O12 -0.00212 -0.00222 0.00138
O13 0.00128 0.00038 0.00210
O14 0.00155 -0.00007 0.00639
O15 -0.00136 -0.00038 0.00264
O16 -0.00011 0.00004 0.00078
O17 0.00208 -0.00121 0.00133
O18 -0.00027 -0.00219 -0.00003
O19 0.00132 -0.00056 -0.00225
O20 -0.00598 0.00345 -0.00262
O21 0.00598 0.00535 0.00523
O22 0.00501 0.00557 0.00333
O23 -0.00067 0.02211 -0.01027
O24 0.00254 -0.00095 -0.00141
O25 0.00167 0.00100 0.00335
O26 0.00995 -0.00375 0.00249
O27 -0.00014 0.00178 0.00365
O28 0.00686 -0.00437 -0.01143
O29 -0.00249 -0.00129 0.00428
O30 0.00078 0.00115 0.00205
O31 0.00065 0.00104 -0.00154
O32 0.00879 0.04231 0.03642
O33 0.04227 -0.19022 -0.27243
O34 0.00448 -0.00210 -0.00117
O35 0.00259 0.00874 -0.00509
O36 -0.00384 0.00262 0.00054
O37 -0.00455 0.01204 -0.01211
O38 -0.00431 0.00483 0.00551
Zn1 -0.00144 0.00023 0.00052
Zn2 -0.00133 -0.00959 -0.00690
Sb1 0.00261 -0.00534 -0.00169
Sb2 0.00017 -0.00142 0.00088
Sb3 0.00101 0.00336 -0.00644
Sb4 0.00274 0.00407 0.00092
Sb5 0.00089 0.00060 -0.00419
Sb6 0.01246 0.00448 -0.00758
Sb7 -0.00195 0.00150 -0.00620
Sb8 0.02363 0.09615 0.15408
Sb9 -0.00192 0.00298 0.00011
Sb10 -0.00498 -0.00402 -0.00252
Sb11 0.00056 0.00007 -0.00610
Sb12 -0.00411 0.00006 0.00723
Sb13 -0.00180 0.00393 0.00507
Sb14 0.00203 -0.00076 -0.00605
Sb15 -0.02012 -0.00617 0.00503
Sb16 -0.00221 -0.00369 0.00261
Sb17 -0.00694 -0.00108 -0.00104
Sb18 0.00534 -0.01051 -0.00247
Sb19 0.00230 -0.00056 -0.00502
Sb20 0.00373 -0.00262 0.00135
Sb21 -0.00189 0.00097 -0.00903
Sb22 0.00089 -0.00699 0.00068
Sb23 -0.04628 0.02790 0.09278
Sb24 0.00420 0.00194 0.00466

O33 moved by -0.00380 -0.00517 -0.01356
O1 0.00193 0.00028 -0.00084
O2 0.00164 0.00087 -0.00497
O3 0.00194 0.00227 0.00036
O4 0.00210 -0.00028 -0.00799
O5 0.00186 -0.00155 -0.00308
O6 0.00152 -0.00117 0.00161
O7 0.00461 -0.00405 -0.01531
O8 0.02525 -0.00005 -0.00606
O9 -0.00209 -0.00038 -0.00511
O10 0.00233 0.00138 0.00344
O11 0.00109 0.00298 0.00191
O12 0.00180 0.00362 -0.00338
O13 -0.00517 0.00096 -0.00656
O14 0.00068 -0.00210 -0.00553
O15 -0.00126 -0.00036 -0.00100
O16 -0.00160 -0.00039 -0.00284
O17 0.00281 0.00389 0.00142
O18 -0.00184 -0.00017 -0.00335
O19 -0.00156 -0.00089 0.00119
O20 0.00100 -0.00110 0.00475
O21 -0.00598 -0.00523 -0.00326
O22 -0.00210 -0.00743 -0.00209
O23 0.00021 -0.02640 0.01472
O24 -0.00305 0.00103 0.00286
O25 0.00217 0.00410 -0.00066
O26 -0.01349 0.00612 -0.00062
O27 -0.00018 0.00057 -0.00289
O28 -0.01046 0.00777 0.01098
O29 -0.00075 -0.00238 -0.00528
O30 0.00338 -0.00140 0.00016
O31 0.00456 -0.00077 0.00486
O32 -0.01028 -0.04819 -0.03540
O33 -0.04464 0.18495 0.26525
O34 -0.00096 -0.00072 0.00232
O35 0.00192 0.00176 -0.00363
O36 0.00221 -0.00300 -0.00101
O37 0.00403 -0.01145 0.01180
O38 0.00362 -0.00667 -0.00301
Zn1 -0.00062 -0.00090 0.00394
Zn2 -0.00030 0.00485 0.00972
Sb1 -0.00485 0.00765 0.00655
Sb2 0.00149 -0.00240 -0.00590
Sb3 0.00196 -0.00377 0.00813
Sb4 0.00015 -0.00135 0.00423
Sb5 0.00117 0.00028 -0.00369
Sb6 -0.00774 -0.00344 0.00468
Sb7 -0.00347 -0.00127 -0.00085
Sb8 -0.02090 -0.08871 -0.14084
Sb9 -0.00238 0.00125 0.00380
Sb10 0.00339 0.00001 0.01004
Sb11 -0.00195 0.00370 0.00691
Sb12 0.00455 0.00349 -0.00434
Sb13 -0.00060 -0.00962 -0.00582
Sb14 0.00106 -0.00161 0.00643
Sb15 0.02299 0.00721 -0.01078
Sb16 -0.00079 0.00621 -0.00245
Sb17 0.00043 0.00114 0.00544
Sb18 -0.00321 0.01496 -0.00419
Sb19 -0.00158 -0.00493 0.00346
Sb20 -0.00103 0.00218 -0.00572
Sb21 0.00321 -0.00227 0.00705
Sb22 -0.00630 0.00685 -0.00216
Sb23 0.04901 -0.03075 -0.09255
Sb24 -0.00095 -0.00521 -0.00486

O34 moved by 0.01500 0.00000 0.00002
O1 0.00156 -0.00020 0.00042
O2 0.00187 0.00018 -0.00354
O3 0.00144 0.00205 0.00096
O4 -0.00234 0.00090 0.00434
O5 -0.00064 -0.00075 -0.00027
O6 0.00080 -0.00246 0.00063
O7 0.00072 0.00097 -0.00259
O8 0.00040 -0.00018 0.00005
O9 -0.00025 0.00014 -0.00180
O10 0.00030 -0.00091 0.00138
O11 0.00045 -0.00101 0.00069
O12 0.00102 0.00046 -0.00173
O13 -0.00363 -0.00120 -0.00303
O14 0.00093 -0.00155 0.00022
O15 -0.00156 -0.00045 0.00075
O16 -0.00273 -0.00355 -0.02123
O17 0.00258 0.00152 0.00147
O18 -0.00087 -0.00207 -0.00133
O19 -0.01413 0.00981 0.00208
O20 0.00896 -0.00032 -0.00058
O21 0.00116 0.00138 0.00187
O22 0.00622 0.00926 -0.01143
O23 0.00005 -0.00013 0.00271
O24 0.00107 -0.00045 -0.00015
O25 0.00238 0.00288 0.00130
O26 -0.00127 0.00021 0.00180
O27 -0.00094 0.00093 0.00032
O28 -0.00261 0.00030 -0.00038
O29 -0.00125 -0.00197 -0.00028
O30 0.00204 0.00014 -0.00020
O31 0.01106 -0.00111 -0.00724
O32 -0.00073 -0.00209 0.00219
O33 0.00020 -0.00025 0.00357
O34 -0.08897 0.06348 0.05249
O35 0.00245 0.00512 -0.00356
O36 0.00690 -0.00172 -0.00188
O37 -0.00294 0.00390 -0.00112
O38 -0.00075 -0.00039 0.00033
Zn1 -0.00231 -0.00237 0.00624
Zn2 -0.00048 -0.00213 0.00097
Sb1 -0.00516 0.00178 0.00442
Sb2 0.00130 0.00247 -0.00097
Sb3 0.00147 -0.00001 0.00217
Sb4 -0.00054 0.00100 0.00281
Sb5 0.00144 0.00032 -0.00409
Sb6 0.00019 0.00173 -0.00164
Sb7 -0.00288 -0.00017 -0.00256
Sb8 -0.00055 0.00015 0.00040
Sb9 -0.00138 0.00242 0.00200
Sb10 0.00121 -0.00035 0.00337
Sb11 -0.00095 0.00217 0.00093
Sb12 0.07360 -0.07768 -0.01866
Sb13 -0.00249 -0.00207 -0.00056
Sb14 -0.00030 -0.00128 -0.00070
Sb15 -0.00047 0.00041 -0.00528
Sb16 -0.00493 0.00096 0.00192
Sb17 0.02821 -0.00535 -0.00701
Sb18 -0.00650 -0.00162 -0.00335
Sb19 0.00018 -0.00305 -0.00100
Sb20 -0.01273 0.00765 0.00013
Sb21 0.00091 0.00084 -0.00221
Sb22 0.00125 -0.00220 0.00734
Sb23 0.00174 -0.00149 -0.00112
Sb24 0.00119 -0.00302 -0.00078

O34 moved by -0.01500 0.00000 -0.00002
O1 0.00061 0.00033 0.00214
O2 0.00046 0.00013 -0.00214
O3 0.00298 0.00210 0.00282
O4 0.00650 -0.00368 -0.00974
O5 -0.00450 -0.00016 -0.00057
O6 0.00021 0.00215 0.00085
O7 -0.00098 0.00015 -0.00043
O8 -0.00357 0.00013 0.00044
O9 -0.00080 0.00074 -0.00220
O10 -0.00167 0.00100 0.00012
O11 0.00003 -0.00008 0.00019
O12 -0.00133 0.00099 -0.00028
O13 -0.00024 0.00257 -0.00143
O14 0.00130 -0.00061 0.00063
O15 -0.00107 -0.00029 0.00087
O16 0.00126 0.00319 0.01920
O17 0.00232 0.00118 0.00127
O18 -0.00125 -0.00026 -0.00207
O19 0.01396 -0.01126 -0.00306
O20 -0.01393 0.00258 0.00263
O21 -0.00120 -0.00134 -0.00007
O22 -0.00343 -0.01141 0.01276
O23 -0.00052 -0.00475 0.00201
O24 -0.00157 0.00054 0.00159
O25 0.00145 0.00223 0.00137
O26 -0.00215 0.00218 0.00002
O27 0.00064 0.00142 0.00041
O28 -0.00077 0.00316 0.00007
O29 -0.00200 -0.00170 -0.00077
O30 0.00208 -0.00040 0.00238
O31 -0.00570 0.00136 0.01040
O32 -0.00059 -0.00214 -0.00013
O33 -0.00061 0.00169 -0.00295
O34 0.09195 -0.06866 -0.05146
O35 0.00208 0.00539 -0.00517
O36 -0.00840 0.00119 0.00149
O37 0.00249 -0.00347 0.00082
O38 0.00003 -0.00150 0.00214
Zn1 0.00023 0.00172 -0.00172
Zn2 -0.00113 -0.00263 0.00183
Sb1 0.00285 0.00058 0.00043
Sb2 0.00035 -0.00632 -0.00410
Sb3 0.00149 -0.00042 -0.00043
Sb4 0.00341 0.00168 0.00230
Sb5 0.00062 0.00057 -0.00378
Sb6 0.00440 -0.00073 -0.00114
Sb7 -0.00254 0.00039 -0.00446
Sb8 0.00373 -0.00213 0.00126
Sb9 -0.00291 0.00180 0.00191
Sb10 -0.00277 -0.00367 0.00421
Sb11 -0.00043 0.00161 -0.00006
Sb12 -0.07315 0.08379 0.02195
Sb13 0.00009 -0.00365 -0.00022
Sb14 0.00342 -0.00109 0.00111
Sb15 0.00370 0.00098 -0.00008
Sb16 0.00196 0.00160 -0.00170
Sb17 -0.03455 0.00554 0.01120
Sb18 0.00850 0.00629 -0.00334
Sb19 0.00055 -0.00244 -0.00051
Sb20 0.01524 -0.00789 -0.00449
Sb21 0.00037 -0.00216 0.00028
Sb22 -0.00660 0.00215 -0.00878
Sb23 -0.00286 -0.00003 0.00373
Sb24 0.00201 -0.00024 0.00044

O34 moved by 0.00132 0.01494 -0.00001
O1 0.00061 0.00033 0.00294
O2 0.00074 -0.00046 -0.00115
O3 0.00198 0.00170 0.00288
O4 0.01357 -0.00559 -0.02197
O5 -0.00180 -0.00009 -0.00054
O6 -0.00062 0.00157 0.00100
O7 0.00022 0.00377 -0.00179
O8 -0.00266 0.00054 0.00020
O9 -0.00132 0.00246 -0.00293
O10 -0.00109 0.00701 0.00036
O11 0.00203 0.00055 0.00145
O12 -0.00079 0.00187 0.00063
O13 0.00006 0.00405 -0.00059
O14 0.00107 0.00040 0.00104
O15 -0.00125 -0.00032 0.00163
O16 -0.00750 -0.01180 0.02403
O17 0.00246 0.00089 0.00072
O18 -0.00176 0.00123 -0.00239
O19 0.01837 0.02219 -0.00272
O20 0.00135 0.00091 0.00346
O21 -0.00079 -0.00132 -0.00059
O22 0.02056 0.00706 -0.00701
O23 -0.00048 0.00157 0.00140
O24 -0.00277 0.00111 0.00182
O25 0.00065 0.00153 0.00012
O26 -0.00174 0.00274 -0.00083
O27 0.00214 0.00202 -0.00129
O28 -0.00176 0.00841 -0.00193
O29 -0.00273 -0.00046 -0.00172
O30 0.00240 -0.00092 0.00048
O31 0.00410 -0.00199 0.00264
O32 -0.00209 -0.00231 -0.00122
O33 -0.00185 0.00340 -0.00073
O34 0.06315 -0.24561 -0.00467
O35 0.00223 0.00564 -0.00381
O36 0.00203 -0.00052 0.00006
O37 -0.00155 0.01078 -0.01646
O38 -0.00024 -0.00188 0.00027
Zn1 -0.00020 0.00415 -0.00265
Zn2 -0.00063 -0.00224 0.00237
Sb1 -0.00780 0.00015 0.00554
Sb2 0.00342 -0.01071 -0.00359
Sb3 0.00177 -0.00254 -0.00045
Sb4 0.00227 0.00238 0.00008
Sb5 0.00095 0.00025 -0.00398
Sb6 0.00233 -0.00258 -0.00221
Sb7 -0.00281 0.00158 -0.00457
Sb8 0.00311 -0.00812 0.00051
Sb9 -0.00269 0.00168 -0.00102
Sb10 -0.00351 -0.00729 0.00379
Sb11 -0.00009 0.00004 0.00172
Sb12 -0.07574 0.16834 0.03124
Sb13 0.00001 -0.00418 0.00033
Sb14 0.00610 -0.00202 0.00383
Sb15 0.00323 0.00159 0.00052
Sb16 -0.00216 0.00240 -0.00136
Sb17 -0.01773 0.04703 -0.01630
Sb18 -0.00742 0.00055 -0.01075
Sb19 -0.00001 -0.00248 0.00188
Sb20 0.00343 0.00309 -0.00354
Sb21 0.00011 -0.00564 0.00465
Sb22 -0.00439 0.00978 0.00556
Sb23 0.00258 -0.00418 0.00507
Sb24 -0.00906 -0.01149 0.01055

O34 moved by -0.00132 -0.01494 0.00001
O1 0.00155 -0.00020 -0.00038
O2 0.00158 0.00079 -0.00453
O3 0.00244 0.00247 0.00091
O4 -0.00949 0.00278 0.01671
O5 -0.00333 -0.00083 -0.00034
O6 0.00171 -0.00181 0.00050
O7 -0.00048 -0.00264 -0.00124
O8 -0.00050 -0.00059 0.00028
O9 0.00027 -0.00161 -0.00106
O10 -0.00020 -0.00690 0.00117
O11 -0.00153 -0.00165 -0.00056
O12 0.00048 -0.00043 -0.00264
O13 -0.00394 -0.00265 -0.00386
O14 0.00117 -0.00258 -0.00019
O15 -0.00138 -0.00041 0.00002
O16 0.00580 0.01114 -0.02618
O17 0.00245 0.00182 0.00202
O18 -0.00035 -0.00355 -0.00100
O19 -0.01845 -0.02306 0.00179
O20 -0.00626 0.00139 -0.00126
O21 0.00072 0.00130 0.00238
O22 -0.01794 -0.00909 0.00846
O23 -0.00002 -0.00627 0.00330
O24 0.00234 -0.00101 -0.00042
O25 0.00319 0.00360 0.00255
O26 -0.00168 -0.00035 0.00266
O27 -0.00245 0.00032 0.00202
O28 -0.00165 -0.00496 0.00159
O29 -0.00051 -0.00323 0.00068
O30 0.00173 0.00061 0.00175
O31 0.00108 0.00225 0.00076
O32 0.00074 -0.00194 0.00329
O33 0.00141 -0.00194 0.00138
O34 -0.05254 0.23063 0.00047
O35 0.00229 0.00489 -0.00488
O36 -0.00363 0.00012 -0.00058
O37 0.00111 -0.01007 0.01573
O38 -0.00046 -0.00006 0.00224
Zn1 -0.00188 -0.00483 0.00716
Zn2 -0.00098 -0.00250 0.00042
Sb1 0.00557 0.00221 -0.00060
Sb2 -0.00188 0.00683 -0.00149
Sb3 0.00120 0.00210 0.00218
Sb4 0.00062 0.00033 0.00504
Sb5 0.00112 0.00060 -0.00392
Sb6 0.00221 0.00355 -0.00059
Sb7 -0.00260 -0.00139 -0.00245
Sb8 0.00008 0.00606 0.00117
Sb9 -0.00159 0.00254 0.00491
Sb10 0.00195 0.00328 0.00377
Sb11 -0.00131 0.00376 -0.00089
Sb12 0.06931 -0.15214 -0.02535
Sb13 -0.00244 -0.00157 -0.00113
Sb14 -0.00304 -0.00033 -0.00343
Sb15 0.00002 -0.00015 -0.00588
Sb16 -0.00081 0.00021 0.00147
Sb17 0.01101 -0.04786 0.02312
Sb18 0.00955 0.00402 0.00415
Sb19 0.00073 -0.00301 -0.00338
Sb20 -0.00080 -0.00360 -0.00087
Sb21 0.00118 0.00435 -0.00659
Sb22 -0.00101 -0.00960 -0.00711
Sb23 -0.00361 0.00263 -0.00248
Sb24 0.01213 0.00824 -0.01080

O34 moved by 0.00380 0.00517 0.01356
O1 0.00190 0.00039 0.00198
O2 -0.00261 0.00123 -0.00060
O3 0.00403 0.00290 0.00630
O4 -0.00327 -0.00317 0.01062
O5 -0.00215 -0.00057 -0.00102
O6 0.00015 0.00068 -0.00074
O7 -0.00051 0.00057 -0.00200
O8 -0.00119 0.00011 -0.00037
O9 0.00160 -0.00101 0.00028
O10 -0.00156 0.00242 -0.00095
O11 -0.00003 0.00037 -0.00041
O12 -0.00061 0.00108 -0.00149
O13 -0.00454 0.00068 -0.00134
O14 0.00146 -0.00218 0.00215
O15 -0.00068 0.00014 0.00380
O16 -0.02577 0.01719 0.04400
O17 0.00204 0.00173 0.00314
O18 0.00023 -0.00211 0.00010
O19 0.00245 0.01085 -0.00455
O20 0.00175 0.00129 0.00063
O21 -0.00120 -0.00157 0.00061
O22 -0.00478 0.00052 -0.01082
O23 -0.00057 0.00015 0.00151
O24 -0.00162 0.00082 0.00137
O25 0.00252 0.00262 0.00217
O26 -0.00175 0.00119 0.00165
O27 -0.00220 0.00084 0.00134
O28 -0.00247 0.00261 -0.00148
O29 -0.00090 -0.00359 0.00065
O30 -0.00387 -0.00368 0.00668
O31 -0.00332 0.00012 0.00422
O32 0.00041 -0.00288 0.00177
O33 -0.00005 0.00090 -0.00101
O34 0.05009 -0.07579 -0.15319
O35 0.00264 0.00662 -0.00288
O36 0.00037 0.00139 -0.00479
O37 0.00164 -0.01239 0.00593
O38 0.00155 -0.00566 0.00930
Zn1 0.00197 -0.00112 -0.00718
Zn2 -0.00294 -0.00169 -0.00037
Sb1 0.00113 0.00176 0.00461
Sb2 0.00336 -0.00584 -0.00081
Sb3 0.00351 -0.00116 0.00019
Sb4 0.00266 0.00044 0.00424
Sb5 0.00038 -0.00106 -0.00780
Sb6 0.00232 -0.00023 -0.00011
Sb7 -0.00170 -0.00043 -0.00637
Sb8 0.00140 -0.00141 0.00276
Sb9 -0.00502 0.00133 -0.00092
Sb10 -0.00082 -0.00141 0.00107
Sb11 -0.00168 0.00359 -0.00605
Sb12 -0.02359 0.06753 0.04730
Sb13 -0.00090 -0.00394 -0.00156
Sb14 -0.00157 -0.00035 -0.00195
Sb15 0.00170 0.00218 -0.00242
Sb16 0.00276 0.00148 -0.00150
Sb17 0.00450 -0.01474 0.06506
Sb18 -0.00232 -0.00385 0.00169
Sb19 0.00118 -0.00215 -0.00243
Sb20 0.00350 0.00035 0.00392
Sb21 0.00186 0.00310 -0.00644
Sb22 0.00268 0.01203 -0.01581
Sb23 -0.00357 0.00261 0.00139
Sb24 -0.00001 -0.00179 0.00695

O34 moved by -0.00380 -0.00517 -0.01356
O1 0.00026 -0.00026 0.00055
O2 0.00489 -0.00090 -0.00507
O3 0.00040 0.00127 -0.00250
O4 0.00744 0.00035 -0.01600
O5 -0.00296 -0.00034 0.00015
O6 0.00089 -0.00093 0.00224
O7 0.00027 0.00057 -0.00106
O8 -0.00196 -0.00016 0.00086
O9 -0.00266 0.00190 -0.00430
O10 0.00022 -0.00236 0.00246
O11 0.00049 -0.00145 0.00127
O12 0.00030 0.00036 -0.00055
O13 0.00065 0.00069 -0.00314
O14 0.00077 0.00002 -0.00130
O15 -0.00195 -0.00089 -0.00219
O16 0.02310 -0.01705 -0.04466
O17 0.00286 0.00097 -0.00038
O18 -0.00236 -0.00022 -0.00350
O19 -0.00286 -0.01223 0.00348
O20 -0.00672 0.00100 0.00156
O21 0.00117 0.00162 0.00121
O22 0.00768 -0.00235 0.01192
O23 0.00009 -0.00495 0.00322
O24 0.00114 -0.00074 0.00008
O25 0.00131 0.00247 0.00049
O26 -0.00167 0.00118 0.00019
O27 0.00190 0.00151 -0.00062
O28 -0.00090 0.00084 0.00119
O29 -0.00235 -0.00006 -0.00170
O30 0.00820 0.00351 -0.00459
O31 0.00861 0.00015 -0.00089
O32 -0.00175 -0.00134 0.00031
O33 -0.00036 0.00054 0.00170
O34 -0.04395 0.07268 0.15108
O35 0.00187 0.00391 -0.00581
O36 -0.00197 -0.00186 0.00437
O37 -0.00206 0.01304 -0.00632
O38 -0.00233 0.00388 -0.00695
Zn1 -0.00404 0.00051 0.01156
Zn2 0.00137 -0.00307 0.00316
Sb1 -0.00346 0.00060 0.00033
Sb2 -0.00177 0.00201 -0.00427
Sb3 -0.00055 0.00071 0.00158
Sb4 0.00022 0.00224 0.00095
Sb5 0.00171 0.00195 -0.00010
Sb6 0.00225 0.00122 -0.00266
Sb7 -0.00373 0.00067 -0.00063
Sb8 0.00175 -0.00056 -0.00112
Sb9 0.00071 0.00288 0.00486
Sb10 -0.00072 -0.00260 0.00652
Sb11 0.00030 0.00017 0.00700
Sb12 0.02295 -0.06231 -0.04498
Sb13 -0.00152 -0.00179 0.00075
Sb14 0.00468 -0.00203 0.00239
Sb15 0.00153 -0.00079 -0.00299
Sb16 -0.00581 0.00112 0.00161
Sb17 -0.01168 0.01263 -0.05775
Sb18 0.00445 0.00854 -0.00836
Sb19 -0.00047 -0.00336 0.00091
Sb20 -0.00081 -0.00079 -0.00840
Sb21 -0.00057 -0.00442 0.00451
Sb22 -0.00820 -0.01236 0.01451
Sb23 0.00248 -0.00418 0.00116
Sb24 0.00322 -0.00139 -0.00736

O35 moved by 0.01500 0.00000 0.00002
O1 0.00272 0.00024 0.00047
O2 0.00129 0.00012 -0.00305
O3 -0.00236 0.00892 0.00104
O4 0.00195 -0.00166 -0.00260
O5 -0.00203 -0.00039 -0.00106
O6 0.00134 0.00102 0.00066
O7 -0.00013 0.00038 -0.00136
O8 -0.00155 -0.00008 0.00000
O9 -0.00055 0.00052 -0.00253
O10 -0.00050 0.00004 0.00065
O11 0.00032 -0.00045 0.00016
O12 0.00006 0.00100 -0.00086
O13 -0.00252 0.00087 -0.00221
O14 0.00084 -0.00238 0.00342
O15 0.00299 -0.01146 -0.00815
O16 -0.00110 -0.00046 -0.00121
O17 0.00307 0.00130 0.00230
O18 -0.00077 0.00020 -0.00293
O19 0.00007 -0.00065 -0.00091
O20 0.00105 0.00020 -0.00571
O21 0.00115 -0.00402 -0.00104
O22 0.00101 -0.00099 0.00017
O23 -0.00077 -0.00172 0.00201
O24 0.00012 0.00057 0.00033
O25 0.00300 0.00269 0.00193
O26 -0.00140 0.00151 0.00089
O27 -0.00036 0.00094 0.00048
O28 -0.00119 0.00201 0.00014
O29 -0.00062 -0.00084 -0.00019
O30 0.01375 -0.00391 0.00240
O31 0.01199 -0.00173 -0.00238
O32 -0.00323 -0.00110 0.00193
O33 -0.00096 0.00068 0.00091
O34 0.00193 -0.00146 0.00099
O35 -0.05258 0.02237 0.03926
O36 -0.00177 -0.00017 -0.00113
O37 0.00000 0.00171 0.00044
O38 0.01306 0.00474 -0.00157
Zn1 -0.00038 -0.00009 0.00236
Zn2 0.01011 0.02776 -0.01810
Sb1 -0.00131 0.00124 0.00294
Sb2 -0.00060 -0.00198 -0.00262
Sb3 0.00143 -0.00023 -0.00017
Sb4 0.00105 0.00135 0.00344
Sb5 0.03034 -0.04875 -0.02122
Sb6 0.00209 0.00026 -0.00091
Sb7 -0.00659 -0.00001 -0.00476
Sb8 0.00170 -0.00121 0.00091
Sb9 -0.00078 0.00106 0.00801
Sb10 0.00065 -0.00308 0.00403
Sb11 -0.00515 0.00159 0.00234
Sb12 0.00038 0.00174 0.00135
Sb13 -0.00167 -0.00609 0.00015
Sb14 0.00082 -0.00107 0.00079
Sb15 0.00500 0.00336 -0.00117
Sb16 -0.01608 0.01312 0.00481
Sb17 -0.00310 0.00034 0.00239
Sb18 0.00601 0.00210 0.00001
Sb19 -0.00092 -0.00237 -0.00214
Sb20 0.00031 -0.00131 0.00068
Sb21 0.00131 0.00002 -0.00102
Sb22 -0.01271 -0.00330 -0.00412
Sb23 -0.00002 -0.00153 0.00033
Sb24 0.00079 -0.00145 0.00006

O35 moved by -0.01500 0.00000 -0.00002
O1 -0.00058 -0.00010 0.00206
O2 0.00102 0.00020 -0.00262
O3 0.00685 -0.00471 0.00290
O4 0.00213 -0.00111 -0.00262
O5 -0.00309 -0.00052 0.00021
O6 -0.00033 -0.00128 0.00083
O7 -0.00012 0.00076 -0.00168
O8 -0.00161 0.00003 0.00049
O9 -0.00052 0.00036 -0.00147
O10 -0.00087 0.00006 0.00085
O11 0.00015 -0.00064 0.00072
O12 -0.00036 0.00044 -0.00117
O13 -0.00137 0.00049 -0.00225
O14 0.00139 0.00016 -0.00249
O15 -0.00561 0.01050 0.00963
O16 -0.00060 0.00002 -0.00078
O17 0.00183 0.00141 0.00045
O18 -0.00136 -0.00257 -0.00045
O19 -0.00032 -0.00081 -0.00013
O20 -0.00606 0.00210 0.00801
O21 -0.00120 0.00412 0.00287
O22 0.00183 -0.00095 0.00102
O23 0.00028 -0.00307 0.00269
O24 -0.00062 -0.00050 0.00114
O25 0.00082 0.00240 0.00073
O26 -0.00202 0.00085 0.00095
O27 0.00007 0.00141 0.00025
O28 -0.00221 0.00147 -0.00046
O29 -0.00262 -0.00282 -0.00086
O30 -0.00971 0.00375 -0.00028
O31 -0.00680 0.00204 0.00589
O32 0.00191 -0.00318 0.00011
O33 0.00055 0.00078 -0.00029
O34 0.00156 -0.00137 0.00020
O35 0.05878 -0.01204 -0.04824
O36 0.00024 -0.00028 0.00065
O37 -0.00048 -0.00118 -0.00074
O38 -0.01377 -0.00654 0.00400
Zn1 -0.00173 -0.00061 0.00206
Zn2 -0.01240 -0.03261 0.02100
Sb1 -0.00097 0.00112 0.00198
Sb2 0.00224 -0.00189 -0.00247
Sb3 0.00152 -0.00021 0.00193
Sb4 0.00183 0.00134 0.00169
Sb5 -0.02922 0.05014 0.01345
Sb6 0.00248 0.00073 -0.00186
Sb7 0.00120 0.00024 -0.00222
Sb8 0.00147 -0.00079 0.00076
Sb9 -0.00342 0.00316 -0.00416
Sb10 -0.00218 -0.00093 0.00351
Sb11 0.00379 0.00219 -0.00142
Sb12 0.00005 0.00189 0.00147
Sb13 -0.00076 0.00040 -0.00096
Sb14 0.00228 -0.00131 -0.00039
Sb15 -0.00182 -0.00195 -0.00420
Sb16 0.01320 -0.01076 -0.00476
Sb17 -0.00336 -0.00023 0.00199
Sb18 -0.00394 0.00252 -0.00661
Sb19 0.00164 -0.00313 0.00063
Sb20 0.00231 0.00095 -0.00517
Sb21 -0.00004 -0.00127 -0.00095
Sb22 0.00732 0.00316 0.00267
Sb23 -0.00106 -0.00003 0.00231
Sb24 0.00237 -0.00181 -0.00039

O35 moved by 0.00132 0.01494 -0.00001
O1 -0.00434 -0.00036 0.00346
O2 0.00170 0.00020 -0.00114
O3 0.00572 -0.00233 0.02510
O4 0.00227 0.00214 -0.00318
O5 -0.00371 0.00011 0.00040
O6 -0.00027 -0.00150 0.00044
O7 -0.00023 0.00065 -0.00154
O8 -0.00126 0.00058 -0.00032
O9 -0.00026 0.00292 -0.00299
O10 -0.00057 0.00042 0.00068
O11 0.00028 -0.00129 0.00147
O12 -0.00052 -0.00036 -0.00154
O13 -0.00179 -0.00091 -0.00240
O14 0.00162 0.01044 -0.00703
O15 -0.01450 -0.01082 0.01664
O16 -0.00060 0.00070 0.00211
O17 0.00292 0.00356 0.00067
O18 0.00022 -0.00838 -0.00229
O19 -0.00001 -0.00092 0.00055
O20 -0.00321 -0.00069 0.00403
O21 -0.00693 0.00423 0.00408
O22 0.00289 -0.00204 0.00307
O23 0.00016 -0.00192 -0.00248
O24 0.00278 0.00023 -0.00021
O25 0.00107 0.00436 0.00074
O26 -0.00287 0.00584 -0.00025
O27 0.00009 0.00230 0.00085
O28 -0.00157 0.00229 -0.00001
O29 -0.00105 0.00082 -0.00097
O30 0.00345 0.00018 -0.00006
O31 0.00317 0.00051 0.00511
O32 0.00540 0.02058 0.00768
O33 0.00084 0.00516 0.00224
O34 0.00163 -0.00104 0.00199
O35 0.01010 -0.39733 -0.02196
O36 -0.00126 -0.00147 0.00170
O37 -0.00034 0.00338 -0.00029
O38 0.01846 0.00644 -0.00479
Zn1 -0.00624 -0.00443 -0.00218
Zn2 0.02340 0.10319 -0.05840
Sb1 -0.00059 0.00063 0.00113
Sb2 0.00121 -0.00099 -0.00066
Sb3 0.00203 0.00140 0.00285
Sb4 0.00211 0.00238 -0.00099
Sb5 -0.04396 0.27160 0.05355
Sb6 0.00195 0.00117 -0.00114
Sb7 0.00185 -0.00082 -0.00254
Sb8 0.00129 -0.00301 0.00146
Sb9 0.00451 0.00963 -0.01045
Sb10 -0.00280 0.00113 0.00721
Sb11 -0.00318 0.00201 0.00831
Sb12 -0.00032 0.00189 -0.00086
Sb13 -0.00564 -0.00549 0.00063
Sb14 0.00250 -0.00561 -0.00032
Sb15 0.00474 -0.00798 -0.00866
Sb16 0.01034 0.00455 -0.00213
Sb17 -0.00387 -0.00132 0.00086
Sb18 0.00054 0.01099 -0.00553
Sb19 0.00072 -0.00637 0.00031
Sb20 0.00175 0.00113 -0.00522
Sb21 0.00155 -0.00942 -0.00129
Sb22 -0.00796 -0.00040 -0.00626
Sb23 -0.00741 -0.00997 0.00182
Sb24 0.00200 -0.00258 -0.00105

O35 moved by -0.00132 -0.01494 0.00001
O1 0.00653 0.00049 -0.00092
O2 0.00060 0.00012 -0.00454
O3 -0.00137 0.00665 -0.02152
O4 0.00181 -0.00491 -0.00209
O5 -0.00138 -0.00103 -0.00129
O6 0.00131 0.00128 0.00105
O7 -0.00003 0.00048 -0.00150
O8 -0.00191 -0.00062 0.00081
O9 -0.00078 -0.00207 -0.00099
O10 -0.00079 -0.00031 0.00081
O11 0.00020 0.00021 -0.00059
O12 0.00021 0.00180 -0.00049
O13 -0.00212 0.00228 -0.00206
O14 0.00070 -0.01260 0.00786
O15 0.01204 0.01035 -0.01510
O16 -0.00110 -0.00114 -0.00415
O17 0.00196 -0.00085 0.00208
O18 -0.00234 0.00604 -0.00110
O19 -0.00025 -0.00055 -0.00160
O20 -0.00167 0.00296 -0.00192
O21 0.00673 -0.00414 -0.00224
O22 -0.00008 0.00013 -0.00194
O23 -0.00065 -0.00286 0.00721
O24 -0.00331 -0.00013 0.00167
O25 0.00277 0.00076 0.00192
O26 -0.00058 -0.00345 0.00210
O27 -0.00043 0.00004 -0.00014
O28 -0.00179 0.00119 -0.00028
O29 -0.00219 -0.00452 -0.00007
O30 0.00076 -0.00049 0.00229
O31 0.00206 -0.00027 -0.00180
O32 -0.00664 -0.02449 -0.00551
O33 -0.00126 -0.00370 -0.00155
O34 0.00187 -0.00181 -0.00085
O35 -0.01430 0.41687 0.02710
O36 -0.00028 0.00106 -0.00223
O37 -0.00007 -0.00302 0.00001
O38 -0.01906 -0.00828 0.00721
Zn1 0.00420 0.00377 0.00665
Zn2 -0.02227 -0.09839 0.05532
Sb1 -0.00169 0.00172 0.00385
Sb2 0.00041 -0.00293 -0.00444
Sb3 0.00095 -0.00184 -0.00111
Sb4 0.00076 0.00031 0.00616
Sb5 0.05163 -0.29032 -0.06923
Sb6 0.00263 -0.00019 -0.00164
Sb7 -0.00729 0.00102 -0.00449
Sb8 0.00189 0.00098 0.00019
Sb9 -0.00883 -0.00545 0.01439
Sb10 0.00125 -0.00513 0.00033
Sb11 0.00180 0.00180 -0.00753
Sb12 0.00076 0.00176 0.00370
Sb13 0.00328 -0.00032 -0.00144
Sb14 0.00056 0.00329 0.00074
Sb15 -0.00149 0.00937 0.00325
Sb16 -0.01329 -0.00176 0.00227
Sb17 -0.00259 0.00143 0.00359
Sb18 0.00156 -0.00647 -0.00090
Sb19 0.00001 0.00088 -0.00182
Sb20 0.00087 -0.00156 0.00083
Sb21 -0.00023 0.00821 -0.00064
Sb22 0.00253 0.00041 0.00488
Sb23 0.00624 0.00854 0.00069
Sb24 0.00115 -0.00066 0.00072

O35 moved by 0.00380 0.00517 0.01356
O1 -0.00390 -0.00001 0.00297
O2 0.00196 0.00047 -0.00093
O3 0.00325 0.01902 0.02210
O4 0.00226 0.00069 -0.00102
O5 -0.00432 -0.00022 0.00124
O6 -0.00038 -0.00148 0.00054
O7 0.00001 -0.00097 -0.00023
O8 -0.00277 -0.00007 0.00068
O9 -0.00119 0.00086 -0.00219
O10 -0.00045 -0.00007 0.00123
O11 0.00034 -0.00129 0.00158
O12 0.00002 0.00030 -0.00002
O13 -0.00076 -0.00011 -0.00125
O14 0.00219 -0.00460 0.00237
O15 -0.01162 0.00106 0.00965
O16 -0.00053 0.00065 0.00301
O17 0.00226 0.00255 -0.00042
O18 -0.00165 -0.00538 -0.00003
O19 0.00083 -0.00051 0.00056
O20 -0.00897 0.00109 0.00459
O21 -0.00304 0.00180 0.00032
O22 0.00546 -0.00394 0.00770
O23 -0.00015 -0.00752 0.00353
O24 0.00085 -0.00001 -0.00028
O25 0.00113 0.00403 0.00099
O26 -0.00247 0.00337 -0.00045
O27 0.00073 0.00119 0.00040
O28 -0.00136 0.00180 -0.00013
O29 -0.00182 -0.00134 -0.00097
O30 0.00370 0.00053 -0.00128
O31 0.00486 0.00017 0.00142
O32 0.00132 0.00824 0.00289
O33 0.00036 0.00206 0.00033
O34 0.00249 -0.00087 0.00225
O35 0.03274 -0.15348 -0.09719
O36 -0.00439 -0.00252 0.00494
O37 -0.00023 0.00198 -0.00037
O38 0.00251 -0.00019 -0.00344
Zn1 -0.00632 -0.00403 -0.00214
Zn2 -0.00385 -0.00531 0.00950
Sb1 -0.00043 0.00174 -0.00194
Sb2 0.00059 -0.00063 -0.00174
Sb3 -0.00044 0.00145 -0.00054
Sb4 0.00198 0.00153 -0.00132
Sb5 -0.02408 0.13777 0.05933
Sb6 0.00255 0.00156 -0.00278
Sb7 0.00088 -0.00138 -0.00242
Sb8 0.00244 0.00118 -0.00034
Sb9 0.00553 0.00513 -0.00780
Sb10 -0.00125 -0.00003 0.00168
Sb11 0.00051 0.00279 0.00388
Sb12 -0.00136 0.00108 -0.00132
Sb13 -0.00155 -0.00376 0.00200
Sb14 0.00261 -0.00285 -0.00086
Sb15 0.00404 -0.00379 -0.00387
Sb16 0.00509 0.00351 0.00535
Sb17 -0.00524 -0.00163 -0.00147
Sb18 0.00257 0.01258 -0.01762
Sb19 0.00077 -0.00430 0.00074
Sb20 0.00457 0.00033 -0.00441
Sb21 -0.00026 -0.00083 0.00129
Sb22 -0.00636 -0.00344 0.00024
Sb23 -0.00368 -0.00379 0.00231
Sb24 0.00141 -0.00214 -0.00083

O35 moved by -0.00380 -0.00517 -0.01356
O1 0.00608 0.00015 -0.00040
O2 0.00034 -0.00015 -0.00473
O3 0.00117 -0.01538 -0.01881
O4 0.00181 -0.00351 -0.00420
O5 -0.00082 -0.00070 -0.00209
O6 0.00139 0.00123 0.00094
O7 -0.00027 0.00208 -0.00280
O8 -0.00040 0.00002 -0.00021
O9 0.00014 -0.00001 -0.00179
O10 -0.00092 0.00018 0.00026
O11 0.00013 0.00021 -0.00072
O12 -0.00033 0.00115 -0.00200
O13 -0.00314 0.00148 -0.00320
O14 0.00005 0.00235 -0.00143
O15 0.00908 -0.00184 -0.00797
O16 -0.00117 -0.00108 -0.00505
O17 0.00264 0.00016 0.00320
O18 -0.00047 0.00304 -0.00334
O19 -0.00105 -0.00094 -0.00161
O20 0.00395 0.00120 -0.00237
O21 0.00297 -0.00178 0.00145
O22 -0.00255 0.00193 -0.00641
O23 -0.00034 0.00269 0.00120
O24 -0.00132 0.00011 0.00173
O25 0.00270 0.00108 0.00169
O26 -0.00096 -0.00097 0.00228
O27 -0.00104 0.00115 0.00033
O28 -0.00203 0.00168 -0.00019
O29 -0.00143 -0.00235 -0.00006
O30 0.00049 -0.00079 0.00345
O31 0.00039 0.00008 0.00189
O32 -0.00262 -0.01243 -0.00086
O33 -0.00077 -0.00060 0.00028
O34 0.00104 -0.00196 -0.00111
O35 -0.03020 0.17211 0.08874
O36 0.00274 0.00203 -0.00536
O37 -0.00022 -0.00152 0.00004
O38 -0.00336 -0.00176 0.00593
Zn1 0.00431 0.00338 0.00659
Zn2 0.00199 -0.00029 -0.00595
Sb1 -0.00183 0.00063 0.00682
Sb2 0.00104 -0.00325 -0.00332
Sb3 0.00341 -0.00190 0.00227
Sb4 0.00091 0.00115 0.00647
Sb5 0.02852 -0.14352 -0.06788
Sb6 0.00203 -0.00058 0.00000
Sb7 -0.00630 0.00159 -0.00463
Sb8 0.00074 -0.00316 0.00201
Sb9 -0.00991 -0.00094 0.01168
Sb10 -0.00030 -0.00400 0.00585
Sb11 -0.00187 0.00101 -0.00307
Sb12 0.00174 0.00253 0.00417
Sb13 -0.00087 -0.00203 -0.00279
Sb14 0.00048 0.00050 0.00125
Sb15 -0.00078 0.00519 -0.00147
Sb16 -0.00814 -0.00084 -0.00514
Sb17 -0.00126 0.00174 0.00588
Sb18 -0.00040 -0.00775 0.01088
Sb19 -0.00004 -0.00120 -0.00227
Sb20 -0.00189 -0.00074 0.00002
Sb21 0.00154 -0.00039 -0.00328
Sb22 0.00091 0.00336 -0.00163
Sb23 0.00255 0.00226 0.00031
Sb24 0.00175 -0.00112 0.00053

O36 moved by 0.01500 0.00000 0.00002
O1 0.00118 0.00028 0.00120
O2 0.00030 0.00107 -0.00323
O3 0.00276 0.00221 0.00085
O4 0.00341 -0.00150 -0.00053
O5 0.00991 -0.00175 -0.02934
O6 0.01768 0.01248 0.00771
O7 -0.00160 -0.00511 0.00045
O8 -0.00632 0.00108 0.00132
O9 0.00140 0.00105 -0.00124
O10 -0.00028 0.00102 0.00013
O11 -0.00099 -0.00045 -0.00008
O12 -0.00207 0.00000 -0.00173
O13 -0.00166 0.00087 -0.00196
O14 0.00159 -0.00146 0.00041
O15 -0.00056 -0.00037 0.00040
O16 -0.00163 0.00289 -0.00152
O17 0.00235 0.00186 0.00225
O18 -0.00026 -0.00167 -0.00135
O19 0.00330 -0.00059 -0.00110
O20 -0.00751 -0.00626 0.02246
O21 -0.00183 -0.00308 0.00118
O22 0.06187 0.00310 0.01669
O23 0.00201 -0.01612 -0.00341
O24 -0.00145 0.00101 0.00263
O25 0.00093 0.00305 0.00250
O26 -0.00225 0.00198 0.00093
O27 0.00020 0.00013 0.00484
O28 0.00069 0.00293 0.00095
O29 -0.00203 -0.00191 -0.00149
O30 0.00472 -0.00148 0.00526
O31 0.00984 0.00178 0.02596
O32 -0.00084 -0.00187 0.00094
O33 -0.00010 -0.00165 -0.00214
O34 0.00937 0.00077 -0.00112
O35 0.00125 0.00486 -0.00786
O36 -0.23571 0.00230 0.01679
O37 0.00123 -0.00082 -0.00086
O38 0.00078 -0.00149 0.00264
Zn1 -0.00080 -0.00149 0.00104
Zn2 -0.00151 -0.00317 0.00161
Sb1 0.04005 0.00346 0.03845
Sb2 -0.00630 -0.00836 -0.00705
Sb3 0.00175 0.00227 0.00019
Sb4 0.00427 0.00165 0.00563
Sb5 0.00007 0.00127 -0.00211
Sb6 0.00491 -0.00377 -0.00064
Sb7 -0.00254 -0.00097 -0.00477
Sb8 0.00526 0.00877 -0.00027
Sb9 -0.00350 0.00248 0.00299
Sb10 -0.00278 -0.00176 0.00282
Sb11 -0.00187 0.00204 -0.00108
Sb12 -0.00366 -0.00070 0.00282
Sb13 0.00083 -0.00449 -0.00184
Sb14 -0.00085 -0.00098 0.00204
Sb15 0.00509 0.00158 -0.00176
Sb16 0.00163 0.00346 -0.00707
Sb17 -0.01185 -0.00822 0.00092
Sb18 0.09776 0.02698 -0.05629
Sb19 0.00219 -0.00276 -0.00290
Sb20 0.01767 -0.01846 -0.02763
Sb21 -0.00027 0.00021 -0.00275
Sb22 -0.01099 0.00175 -0.00336
Sb23 -0.00350 -0.00015 0.00141
Sb24 -0.00071 0.00025 0.00011

O36 moved by -0.01500 0.00000 -0.00002
O1 0.00102 -0.00016 0.00134
O2 0.00201 -0.00078 -0.00246
O3 0.00166 0.00196 0.00295
O4 0.00051 -0.00130 -0.00465
O5 -0.01521 0.00079 0.02902
O6 -0.01720 -0.01292 -0.00643
O7 0.00128 0.00661 -0.00358
O8 0.00318 -0.00109 -0.00082
O9 -0.00245 -0.00020 -0.00274
O10 -0.00107 -0.00094 0.00139
O11 0.00151 -0.00065 0.00098
O12 0.00179 0.00145 -0.00028
O13 -0.00231 0.00050 -0.00248
O14 0.00062 -0.00070 0.00046
O15 -0.00206 -0.00036 0.00124
O16 -0.00012 -0.00327 -0.00047
O17 0.00254 0.00083 0.00047
O18 -0.00185 -0.00067 -0.00203
O19 -0.00355 -0.00084 0.00006
O20 0.00270 0.00857 -0.02035
O21 0.00179 0.00313 0.00060
O22 -0.05685 -0.00523 -0.01498
O23 -0.00251 0.01126 0.00804
O24 0.00099 -0.00094 -0.00123
O25 0.00297 0.00205 0.00013
O26 -0.00118 0.00041 0.00089
O27 -0.00058 0.00226 -0.00433
O28 -0.00409 0.00053 -0.00128
O29 -0.00118 -0.00177 0.00047
O30 -0.00056 0.00123 -0.00310
O31 -0.00466 -0.00153 -0.02287
O32 -0.00048 -0.00236 0.00112
O33 -0.00032 0.00312 0.00279
O34 -0.00592 -0.00355 0.00223
O35 0.00327 0.00567 -0.00085
O36 0.23211 -0.00577 -0.01152
O37 -0.00168 0.00129 0.00054
O38 -0.00151 -0.00039 -0.00020
Zn1 -0.00120 0.00084 0.00340
Zn2 -0.00008 -0.00159 0.00119
Sb1 -0.04292 -0.00130 -0.03315
Sb2 0.00796 0.00456 0.00203
Sb3 0.00127 -0.00286 0.00159
Sb4 -0.00146 0.00106 -0.00052
Sb5 0.00201 -0.00040 -0.00578
Sb6 -0.00043 0.00478 -0.00218
Sb7 -0.00290 0.00122 -0.00220
Sb8 -0.00201 -0.01082 0.00186
Sb9 -0.00082 0.00173 0.00091
Sb10 0.00128 -0.00224 0.00472
Sb11 0.00045 0.00175 0.00197
Sb12 0.00411 0.00428 0.00002
Sb13 -0.00325 -0.00123 0.00106
Sb14 0.00381 -0.00138 -0.00158
Sb15 -0.00185 -0.00019 -0.00360
Sb16 -0.00463 -0.00088 0.00721
Sb17 0.00557 0.00825 0.00343
Sb18 -0.09141 -0.02067 0.04421
Sb19 -0.00154 -0.00272 0.00146
Sb20 -0.01810 0.01982 0.02227
Sb21 0.00167 -0.00148 0.00080
Sb22 0.00558 -0.00181 0.00197
Sb23 0.00240 -0.00140 0.00121
Sb24 0.00386 -0.00354 -0.00042

O36 moved by 0.00132 0.01494 -0.00001
O1 0.00004 0.00063 0.00248
O2 0.00208 0.00086 -0.00071
O3 0.00212 0.00179 0.00178
O4 0.00262 -0.00146 -0.00263
O5 0.00384 -0.00342 -0.01026
O6 0.01067 -0.00383 0.00392
O7 -0.00548 0.00930 -0.01706
O8 -0.00013 0.00632 0.00136
O9 -0.00059 0.00136 -0.00249
O10 0.00000 0.00088 0.00172
O11 -0.00043 0.00393 0.00021
O12 0.00041 0.00383 -0.00010
O13 -0.00349 0.00109 -0.00199
O14 0.00105 -0.00116 -0.00031
O15 -0.00141 -0.00072 0.00064
O16 -0.00088 -0.00098 -0.00042
O17 0.00276 0.00125 0.00197
O18 -0.00125 -0.00055 -0.00199
O19 0.00011 0.00019 -0.00067
O20 -0.00786 0.00058 -0.01459
O21 0.00072 0.00132 0.00117
O22 -0.00790 -0.00674 -0.00036
O23 -0.01141 -0.00759 0.01446
O24 -0.00056 0.00002 0.00120
O25 0.00130 0.00197 0.00100
O26 -0.00171 0.00196 0.00094
O27 0.00013 0.00071 0.00131
O28 -0.00227 0.00323 0.00011
O29 -0.00212 -0.00117 -0.00143
O30 0.00076 0.00127 -0.00177
O31 0.00020 -0.00048 -0.00748
O32 -0.00043 -0.00106 0.00100
O33 -0.00015 0.00239 0.00244
O34 0.00098 -0.00142 0.00271
O35 0.00222 0.00396 -0.00670
O36 -0.01705 -0.07145 0.04778
O37 -0.00053 0.00161 -0.00016
O38 -0.00054 -0.00025 -0.00035
Zn1 -0.00124 -0.00027 0.00219
Zn2 -0.00083 -0.00323 0.00221
Sb1 0.00818 0.01791 0.02724
Sb2 0.00098 -0.00266 -0.00357
Sb3 0.00186 -0.00472 0.00100
Sb4 0.00188 0.00017 0.00152
Sb5 0.00081 0.00271 -0.00394
Sb6 -0.00292 -0.00618 0.00035
Sb7 -0.00277 0.00093 -0.00367
Sb8 0.00739 -0.01014 -0.00345
Sb9 -0.00145 0.00176 0.00186
Sb10 0.00005 -0.00200 0.00457
Sb11 -0.00021 0.00089 0.00280
Sb12 0.00014 -0.00005 0.00035
Sb13 -0.00202 -0.00289 -0.00245
Sb14 0.00117 -0.00201 0.00181
Sb15 0.00088 -0.00225 -0.00316
Sb16 -0.00111 -0.00082 0.00416
Sb17 -0.00178 0.00203 0.00063
Sb18 0.04156 0.04381 -0.04356
Sb19 0.00098 -0.00305 -0.00045
Sb20 -0.01886 0.03078 -0.00461
Sb21 0.00013 -0.00054 -0.00075
Sb22 -0.00047 -0.00184 0.00110
Sb23 -0.00003 -0.00239 0.00092
Sb24 0.00183 -0.00411 0.00019

O36 moved by -0.00132 -0.01494 0.00001
O1 0.00210 -0.00049 0.00012
O2 0.00024 -0.00057 -0.00491
O3 0.00231 0.00238 0.00201
O4 0.00142 -0.00133 -0.00263
O5 -0.00890 0.00256 0.00934
O6 -0.00969 0.00355 -0.00246
O7 0.00532 -0.00832 0.01428
O8 -0.00307 -0.00655 -0.00093
O9 -0.00045 -0.00047 -0.00149
O10 -0.00139 -0.00077 -0.00025
O11 0.00087 -0.00502 0.00064
O12 -0.00070 -0.00234 -0.00189
O13 -0.00039 0.00028 -0.00246
O14 0.00118 -0.00101 0.00119
O15 -0.00122 -0.00002 0.00100
O16 -0.00081 0.00053 -0.00160
O17 0.00214 0.00145 0.00079
O18 -0.00087 -0.00180 -0.00140
O19 -0.00037 -0.00167 -0.00038
O20 0.00286 0.00154 0.01666
O21 -0.00079 -0.00132 0.00063
O22 0.01052 0.00480 0.00149
O23 0.01098 0.00275 -0.00988
O24 0.00006 0.00008 0.00025
O25 0.00254 0.00312 0.00166
O26 -0.00172 0.00043 0.00088
O27 -0.00045 0.00166 -0.00063
O28 -0.00111 0.00025 -0.00042
O29 -0.00113 -0.00250 0.00038
O30 0.00342 -0.00153 0.00398
O31 0.00506 0.00076 0.01087
O32 -0.00090 -0.00318 0.00107
O33 -0.00026 -0.00096 -0.00185
O34 0.00253 -0.00143 -0.00154
O35 0.00229 0.00657 -0.00200
O36 0.01629 0.07210 -0.04662
O37 0.00009 -0.00116 -0.00015
O38 -0.00018 -0.00164 0.00283
Zn1 -0.00082 -0.00038 0.00227
Zn2 -0.00077 -0.00152 0.00057
Sb1 -0.01076 -0.01579 -0.02325
Sb2 0.00063 -0.00126 -0.00151
Sb3 0.00110 0.00425 0.00074
Sb4 0.00104 0.00262 0.00362
Sb5 0.00126 -0.00184 -0.00396
Sb6 0.00757 0.00721 -0.00315
Sb7 -0.00264 -0.00070 -0.00336
Sb8 -0.00434 0.00824 0.00520
Sb9 -0.00284 0.00247 0.00205
Sb10 -0.00162 -0.00203 0.00298
Sb11 -0.00119 0.00289 -0.00195
Sb12 0.00027 0.00369 0.00248
Sb13 -0.00038 -0.00286 0.00167
Sb14 0.00188 -0.00037 -0.00137
Sb15 0.00239 0.00368 -0.00218
Sb16 -0.00188 0.00341 -0.00408
Sb17 -0.00465 -0.00188 0.00379
Sb18 -0.03915 -0.03970 0.03654
Sb19 -0.00026 -0.00244 -0.00105
Sb20 0.02094 -0.03122 -0.00004
Sb21 0.00118 -0.00075 -0.00122
Sb22 -0.00498 0.00181 -0.00254
Sb23 -0.00110 0.00086 0.00169
Sb24 0.00134 0.00087 -0.00049

O36 moved by 0.00380 0.00517 0.01356
O1 -0.00037 0.00096 0.00250
O2 0.00093 0.00283 -0.00091
O3 0.00286 0.00245 0.00485
O4 0.00968 -0.00051 -0.00149
O5 -0.02184 0.00032 0.01311
O6 0.01420 0.00639 0.00302
O7 0.00070 -0.02043 -0.00287
O8 0.00112 0.00455 -0.00204
O9 -0.00093 -0.00284 -0.00150
O10 -0.00165 0.00141 -0.00119
O11 -0.00214 0.00228 -0.00176
O12 -0.00170 0.00101 -0.00259
O13 -0.00002 -0.00002 -0.00328
O14 0.00207 -0.00267 0.00124
O15 -0.00247 -0.00010 0.00286
O16 -0.00056 0.00171 -0.00392
O17 0.00457 0.00332 0.00561
O18 -0.00074 -0.00170 -0.00123
O19 -0.00009 -0.00091 -0.00132
O20 0.01534 -0.02877 0.06661
O21 -0.00088 -0.00538 0.00381
O22 0.02317 -0.00081 -0.00367
O23 -0.01253 0.00980 0.00998
O24 -0.00067 0.00120 0.00261
O25 0.00056 0.00535 0.00629
O26 -0.00078 0.00120 0.00315
O27 0.00325 -0.00179 0.01459
O28 -0.00168 0.00339 0.00072
O29 -0.00171 -0.00429 0.00216
O30 0.00626 -0.00299 0.00513
O31 0.00887 -0.00041 0.00707
O32 -0.00128 -0.00296 0.00284
O33 -0.00112 0.00172 0.00120
O34 0.00168 -0.00052 -0.00340
O35 0.00122 0.00659 -0.00124
O36 -0.04728 0.01736 -0.29587
O37 0.00035 -0.00057 -0.00039
O38 0.00003 -0.00206 0.00477
Zn1 -0.00375 -0.00351 0.00125
Zn2 -0.00065 -0.00097 -0.00115
Sb1 0.04113 0.02070 0.15081
Sb2 -0.00129 -0.00708 -0.00503
Sb3 -0.00039 0.00739 -0.00190
Sb4 0.00497 -0.00094 0.00529
Sb5 0.00238 -0.00114 -0.00919
Sb6 0.00290 -0.00206 0.00598
Sb7 -0.00256 -0.00339 -0.00787
Sb8 0.00328 -0.01032 0.00919
Sb9 -0.00109 0.00189 0.00105
Sb10 -0.00162 -0.00106 0.00446
Sb11 -0.00115 0.00518 -0.00418
Sb12 0.00031 0.00165 0.00494
Sb13 -0.00347 -0.00648 -0.00564
Sb14 0.00633 0.00057 -0.00526
Sb15 0.00305 0.00406 -0.00391
Sb16 -0.01227 0.00778 -0.01581
Sb17 -0.00656 -0.00425 0.00766
Sb18 -0.00646 -0.00302 0.04364
Sb19 0.00168 -0.00429 -0.00904
Sb20 -0.01331 0.00455 0.00969
Sb21 -0.00405 0.00079 -0.00598
Sb22 -0.00590 0.00218 -0.00398
Sb23 0.00008 -0.00117 -0.00130
Sb24 0.00201 -0.00120 0.00083

O36 moved by -0.00380 -0.00517 -0.01356
O1 0.00252 -0.00083 0.00004
O2 0.00138 -0.00249 -0.00478
O3 0.00158 0.00172 -0.00102
O4 -0.00553 -0.00225 -0.00377
O5 0.01624 -0.00125 -0.01357
O6 -0.01331 -0.00654 -0.00151
O7 -0.00091 0.02111 -0.00016
O8 -0.00426 -0.00464 0.00250
O9 -0.00014 0.00366 -0.00248
O10 0.00027 -0.00131 0.00265
O11 0.00257 -0.00336 0.00261
O12 0.00135 0.00039 0.00053
O13 -0.00384 0.00136 -0.00119
O14 0.00018 0.00048 -0.00037
O15 -0.00017 -0.00063 -0.00121
O16 -0.00113 -0.00213 0.00186
O17 0.00035 -0.00060 -0.00281
O18 -0.00137 -0.00066 -0.00216
O19 -0.00017 -0.00057 0.00027
O20 -0.02060 0.03201 -0.06608
O21 0.00083 0.00544 -0.00202
O22 -0.02001 -0.00125 0.00465
O23 0.01226 -0.01446 -0.00539
O24 0.00015 -0.00110 -0.00113
O25 0.00326 -0.00018 -0.00355
O26 -0.00264 0.00119 -0.00129
O27 -0.00349 0.00410 -0.01366
O28 -0.00169 0.00009 -0.00101
O29 -0.00154 0.00058 -0.00315
O30 -0.00211 0.00271 -0.00286
O31 -0.00366 0.00068 -0.00341
O32 -0.00004 -0.00129 -0.00075
O33 0.00070 -0.00026 -0.00056
O34 0.00184 -0.00232 0.00450
O35 0.00331 0.00395 -0.00739
O36 0.04225 -0.01773 0.28525
O37 -0.00078 0.00101 0.00009
O38 -0.00076 0.00015 -0.00225
Zn1 0.00165 0.00281 0.00320
Zn2 -0.00096 -0.00375 0.00390
Sb1 -0.04026 -0.01940 -0.13366
Sb2 0.00289 0.00313 -0.00008
Sb3 0.00333 -0.00771 0.00359
Sb4 -0.00205 0.00368 -0.00011
Sb5 -0.00029 0.00198 0.00123
Sb6 0.00173 0.00303 -0.00867
Sb7 -0.00285 0.00355 0.00082
Sb8 -0.00011 0.00822 -0.00744
Sb9 -0.00320 0.00234 0.00287
Sb10 0.00005 -0.00294 0.00312
Sb11 -0.00024 -0.00133 0.00499
Sb12 0.00011 0.00202 -0.00206
Sb13 0.00106 0.00073 0.00481
Sb14 -0.00321 -0.00293 0.00563
Sb15 0.00017 -0.00263 -0.00149
Sb16 0.00940 -0.00518 0.01589
Sb17 0.00009 0.00430 -0.00317
Sb18 0.00976 0.00800 -0.05070
Sb19 -0.00095 -0.00124 0.00742
Sb20 0.01533 -0.00482 -0.01464
Sb21 0.00527 -0.00207 0.00396
Sb22 0.00044 -0.00217 0.00247
Sb23 -0.00121 -0.00038 0.00386
Sb24 0.00115 -0.00201 -0.00116

O37 moved by 0.01500 0.00000 0.00002
O1 0.00083 -0.00044 0.00142
O2 0.00186 -0.00004 -0.00295
O3 0.00180 0.00167 0.00223
O4 0.00218 -0.00036 -0.00217
O5 -0.00270 -0.00020 0.00015
O6 0.00122 0.00064 0.00123
O7 0.00055 0.00071 -0.00175
O8 0.00152 -0.00014 -0.00130
O9 -0.00147 0.00132 -0.00211
O10 -0.00209 0.01351 0.00595
O11 0.00507 -0.00138 0.00647
O12 0.00201 0.00048 -0.00060
O13 -0.00191 0.00016 -0.00262
O14 0.00098 -0.00079 0.00199
O15 -0.00201 -0.00059 0.00107
O16 -0.00457 0.00761 -0.00783
O17 0.00335 0.00096 0.00106
O18 -0.00163 -0.00124 -0.00155
O19 -0.00674 -0.00147 0.00528
O20 0.00069 0.00124 0.00221
O21 0.00465 0.00337 0.00165
O22 0.00190 -0.00078 0.00099
O23 -0.00007 -0.00358 0.00244
O24 0.00118 0.00009 -0.00036
O25 0.00161 0.00264 0.00073
O26 0.00159 -0.00105 0.00062
O27 0.00154 0.00129 -0.00003
O28 -0.00805 0.00812 -0.00170
O29 -0.00215 -0.00128 -0.00041
O30 0.00533 -0.00798 -0.00636
O31 0.00873 -0.00991 0.00046
O32 0.02158 -0.00751 0.01023
O33 0.00337 -0.00393 -0.00370
O34 -0.00097 -0.00250 0.00377
O35 0.00251 0.00509 -0.00436
O36 0.00067 -0.00066 0.00015
O37 -0.08993 0.06187 -0.03139
O38 -0.00436 0.00280 0.00440
Zn1 -0.00218 0.00012 0.00389
Zn2 -0.00035 -0.00567 -0.00190
Sb1 -0.00206 0.00099 0.00218
Sb2 0.00239 -0.00465 0.00051
Sb3 0.00030 -0.00025 0.00103
Sb4 -0.00149 0.00371 0.00097
Sb5 0.00182 0.00143 -0.00444
Sb6 -0.00237 -0.00043 -0.00261
Sb7 -0.00285 0.00053 -0.00290
Sb8 0.00042 0.00248 0.00445
Sb9 -0.00089 0.00249 0.00126
Sb10 0.00024 -0.00220 0.00283
Sb11 0.00306 0.00086 0.00253
Sb12 0.01799 -0.00448 0.00605
Sb13 -0.00324 -0.00176 0.00015
Sb14 0.00252 -0.00164 -0.00042
Sb15 -0.01114 0.00169 0.00282
Sb16 -0.00861 0.00000 0.00101
Sb17 -0.00202 -0.00317 -0.00026
Sb18 -0.00132 0.00216 -0.00349
Sb19 -0.00063 -0.00330 0.00125
Sb20 -0.00181 0.00088 -0.00623
Sb21 -0.00146 -0.00040 -0.00328
Sb22 0.02108 -0.00705 0.00001
Sb23 0.03696 -0.03204 0.02727
Sb24 0.00758 -0.01801 -0.01598

O37 moved by -0.01500 0.00000 -0.00002
O1 0.00132 0.00057 0.00117
O2 0.00044 0.00036 -0.00270
O3 0.00264 0.00250 0.00159
O4 0.00190 -0.00241 -0.00310
O5 -0.00244 -0.00070 -0.00100
O6 -0.00020 -0.00088 0.00025
O7 -0.00081 0.00043 -0.00128
O8 -0.00467 0.00010 0.00178
O9 0.00043 -0.00045 -0.00186
O10 0.00069 -0.01313 -0.00437
O11 -0.00452 0.00029 -0.00549
O12 -0.00230 0.00096 -0.00140
O13 -0.00199 0.00121 -0.00183
O14 0.00127 -0.00140 -0.00113
O15 -0.00061 -0.00014 0.00059
O16 0.00289 -0.00808 0.00584
O17 0.00154 0.00177 0.00169
O18 -0.00048 -0.00111 -0.00183
O19 0.00648 0.00000 -0.00635
O20 -0.00562 0.00105 -0.00004
O21 -0.00475 -0.00340 0.00013
O22 0.00096 -0.00117 0.00021
O23 -0.00042 -0.00120 0.00227
O24 -0.00168 0.00002 0.00180
O25 0.00222 0.00248 0.00193
O26 -0.00501 0.00348 0.00118
O27 -0.00185 0.00106 0.00076
O28 0.00464 -0.00470 0.00141
O29 -0.00110 -0.00242 -0.00063
O30 -0.00121 0.00753 0.00846
O31 -0.00335 0.00986 0.00286
O32 -0.02354 0.00340 -0.00858
O33 -0.00382 0.00555 0.00423
O34 0.00447 -0.00028 -0.00271
O35 0.00203 0.00540 -0.00434
O36 -0.00224 0.00022 -0.00063
O37 0.08962 -0.06370 0.03155
O38 0.00369 -0.00469 -0.00184
Zn1 0.00011 -0.00080 0.00056
Zn2 -0.00130 0.00099 0.00473
Sb1 -0.00020 0.00137 0.00274
Sb2 -0.00069 0.00069 -0.00553
Sb3 0.00268 -0.00020 0.00069
Sb4 0.00435 -0.00099 0.00412
Sb5 0.00024 -0.00056 -0.00349
Sb6 0.00691 0.00139 -0.00018
Sb7 -0.00255 -0.00034 -0.00414
Sb8 0.00274 -0.00449 -0.00280
Sb9 -0.00339 0.00174 0.00262
Sb10 -0.00180 -0.00180 0.00472
Sb11 -0.00443 0.00296 -0.00175
Sb12 -0.01766 0.00822 -0.00309
Sb13 0.00083 -0.00402 -0.00094
Sb14 0.00057 -0.00073 0.00081
Sb15 0.01440 -0.00029 -0.00820
Sb16 0.00567 0.00261 -0.00083
Sb17 -0.00448 0.00326 0.00471
Sb18 0.00342 0.00248 -0.00312
Sb19 0.00138 -0.00220 -0.00273
Sb20 0.00446 -0.00128 0.00180
Sb21 0.00275 -0.00088 0.00133
Sb22 -0.02642 0.00783 -0.00107
Sb23 -0.03822 0.03197 -0.02519
Sb24 -0.00399 0.01464 0.01562

O37 moved by 0.00132 0.01494 -0.00001
O1 0.00131 0.00020 0.00336
O2 0.00068 0.00052 -0.00109
O3 0.00250 0.00283 0.00132
O4 0.00317 -0.00122 -0.00589
O5 -0.00196 -0.00043 -0.00097
O6 0.00493 0.00450 0.00136
O7 -0.00017 0.00076 -0.00016
O8 -0.00419 0.00055 0.00145
O9 0.00098 -0.00234 -0.00065
O10 0.00050 0.00833 0.00478
O11 0.00312 -0.00117 0.00432
O12 0.00088 0.00056 0.00064
O13 -0.00213 0.00084 -0.00133
O14 0.00186 -0.00232 0.00021
O15 0.00048 0.00161 0.00305
O16 0.00058 -0.00235 -0.00090
O17 0.00110 0.00294 0.00015
O18 -0.00022 -0.00064 -0.00047
O19 -0.00270 -0.00426 0.00606
O20 -0.00683 0.00187 -0.00182
O21 -0.00483 -0.00521 -0.00203
O22 0.00255 0.00042 -0.00004
O23 -0.00032 0.00204 0.00173
O24 0.00087 0.00264 -0.00124
O25 0.00222 0.00401 0.00101
O26 -0.00243 0.00241 -0.00017
O27 -0.00070 0.00077 -0.00076
O28 0.01802 0.04977 0.01076
O29 -0.00139 -0.00551 -0.00126
O30 -0.01176 -0.00783 0.01295
O31 -0.01475 0.00329 -0.00541
O32 -0.00354 -0.01068 0.00063
O33 -0.01153 0.00592 0.01407
O34 0.00519 0.00849 -0.01781
O35 0.00372 0.00832 -0.00399
O36 -0.00169 0.00121 -0.00134
O37 0.05495 -0.28209 -0.00460
O38 0.00315 -0.00667 0.01088
Zn1 -0.00066 -0.00050 0.00230
Zn2 -0.00508 0.00040 0.00221
Sb1 -0.00135 0.00068 0.00346
Sb2 -0.00763 -0.01925 -0.00382
Sb3 0.00210 0.00005 -0.00143
Sb4 0.00014 0.00322 -0.00001
Sb5 -0.00229 -0.00489 -0.00327
Sb6 0.00074 -0.00041 -0.00436
Sb7 -0.00179 -0.00349 -0.00570
Sb8 0.00355 -0.00860 -0.00674
Sb9 -0.00284 0.00178 -0.00024
Sb10 -0.00195 -0.00222 0.00283
Sb11 -0.00266 0.00731 -0.00995
Sb12 -0.00246 0.01696 0.00598
Sb13 0.00018 -0.00592 0.00124
Sb14 0.00083 0.00056 0.00180
Sb15 0.00768 0.00576 0.00012
Sb16 0.01281 0.00273 -0.00002
Sb17 -0.00607 -0.00213 0.00844
Sb18 0.00093 -0.00126 -0.00226
Sb19 0.00038 -0.00123 0.00195
Sb20 0.00546 -0.00504 0.00635
Sb21 0.00141 -0.00034 0.00212
Sb22 -0.00324 0.13419 0.03838
Sb23 -0.02714 0.09817 -0.05116
Sb24 -0.01269 0.00135 -0.01504

O37 moved by -0.00132 -0.01494 0.00001
O1 0.00086 -0.00007 -0.00085
O2 0.00164 -0.00020 -0.00463
O3 0.00193 0.00132 0.00245
O4 0.00090 -0.00153 0.00064
O5 -0.00315 -0.00048 0.00012
O6 -0.00385 -0.00474 0.00017
O7 -0.00009 0.00037 -0.00288
O8 0.00099 -0.00061 -0.00095
O9 -0.00203 0.00323 -0.00336
O10 -0.00175 -0.00842 -0.00326
O11 -0.00269 0.00006 -0.00351
O12 -0.00119 0.00086 -0.00269
O13 -0.00178 0.00051 -0.00314
O14 0.00037 0.00014 0.00065
O15 -0.00313 -0.00237 -0.00148
O16 -0.00238 0.00214 -0.00128
O17 0.00381 -0.00025 0.00260
O18 -0.00190 -0.00172 -0.00293
O19 0.00241 0.00272 -0.00718
O20 0.00197 0.00042 0.00402
O21 0.00482 0.00528 0.00385
O22 0.00031 -0.00236 0.00125
O23 -0.00018 -0.00682 0.00300
O24 -0.00129 -0.00258 0.00268
O25 0.00162 0.00109 0.00165
O26 -0.00100 -0.00008 0.00203
O27 0.00038 0.00158 0.00148
O28 -0.02093 -0.04448 -0.01073
O29 -0.00186 0.00184 0.00022
O30 0.01610 0.00779 -0.01087
O31 0.02028 -0.00318 0.00881
O32 0.00240 0.00639 0.00156
O33 0.01100 -0.00434 -0.01340
O34 -0.00171 -0.01152 0.01942
O35 0.00079 0.00221 -0.00470
O36 0.00015 -0.00166 0.00088
O37 -0.05440 0.28489 0.01283
O38 -0.00390 0.00482 -0.00847
Zn1 -0.00142 -0.00018 0.00220
Zn2 0.00351 -0.00518 0.00056
Sb1 -0.00093 0.00168 0.00145
Sb2 0.00903 0.01538 -0.00143
Sb3 0.00086 -0.00048 0.00320
Sb4 0.00274 -0.00055 0.00521
Sb5 0.00442 0.00576 -0.00461
Sb6 0.00384 0.00144 0.00158
Sb7 -0.00365 0.00372 -0.00125
Sb8 -0.00037 0.00663 0.00835
Sb9 -0.00144 0.00244 0.00420
Sb10 0.00043 -0.00177 0.00474
Sb11 0.00127 -0.00354 0.01087
Sb12 0.00295 -0.01368 -0.00278
Sb13 -0.00262 0.00023 -0.00205
Sb14 0.00225 -0.00294 -0.00139
Sb15 -0.00447 -0.00432 -0.00548
Sb16 -0.01591 -0.00018 0.00019
Sb17 -0.00036 0.00213 -0.00410
Sb18 0.00117 0.00587 -0.00438
Sb19 0.00034 -0.00426 -0.00349
Sb20 -0.00286 0.00464 -0.01086
Sb21 -0.00013 -0.00093 -0.00411
Sb22 -0.00026 -0.14445 -0.04507
Sb23 0.02217 -0.09360 0.04961
Sb24 0.01593 -0.00416 0.01486

O37 moved by 0.00380 0.00517 0.01356
O1 0.00056 0.00044 0.00453
O2 0.00024 0.00057 0.00021
O3 0.00275 0.00233 0.00529
O4 0.00076 -0.00390 0.00285
O5 -0.00447 -0.00030 0.00095
O6 0.00319 0.00245 0.00057
O7 -0.00007 0.00035 -0.00054
O8 -0.00096 0.00007 -0.00080
O9 0.00155 -0.00171 0.00065
O10 -0.00087 0.01343 0.00575
O11 0.00437 -0.00029 0.00518
O12 0.00062 0.00160 0.00138
O13 -0.00242 0.00200 -0.00024
O14 0.00196 -0.00183 0.00308
O15 -0.00101 0.00071 0.00442
O16 0.00384 -0.01147 0.01166
O17 0.00186 0.00127 0.00093
O18 0.00016 -0.00046 0.00106
O19 0.00383 0.00323 0.01148
O20 -0.00499 0.00159 -0.00253
O21 -0.00033 -0.00155 -0.00116
O22 -0.00155 -0.00190 0.00017
O23 -0.00053 -0.00200 0.00120
O24 0.00245 0.00120 -0.00202
O25 0.00158 0.00241 0.00206
O26 -0.00044 0.00124 -0.00078
O27 -0.00028 0.00099 0.00119
O28 0.00404 0.03365 -0.00274
O29 -0.00180 -0.00530 -0.00006
O30 -0.00918 0.00208 0.00911
O31 -0.00397 -0.00403 -0.00722
O32 0.01211 -0.00774 0.00146
O33 0.00019 0.00393 -0.00978
O34 0.00144 -0.01279 0.00682
O35 0.00336 0.00609 -0.00450
O36 -0.00141 0.00023 -0.00062
O37 -0.03036 -0.08701 -0.13024
O38 0.00143 0.00651 0.02207
Zn1 -0.00010 -0.00075 -0.00202
Zn2 -0.00603 -0.00262 -0.00025
Sb1 0.00120 0.00171 0.00124
Sb2 -0.00257 -0.01200 0.00041
Sb3 0.00223 -0.00122 -0.00261
Sb4 0.00091 0.00244 -0.00151
Sb5 0.00047 -0.00095 -0.00645
Sb6 -0.00147 -0.00170 -0.00395
Sb7 -0.00156 -0.00081 -0.00663
Sb8 0.00287 -0.00204 0.00245
Sb9 -0.00265 0.00130 -0.00306
Sb10 -0.00265 -0.00318 -0.00019
Sb11 0.00159 0.00584 -0.01142
Sb12 0.00077 0.01728 -0.01573
Sb13 -0.00242 -0.00426 0.00129
Sb14 0.00139 0.00050 -0.00275
Sb15 -0.00288 0.00329 0.00518
Sb16 0.00649 0.00007 0.00461
Sb17 -0.00221 0.00780 -0.00179
Sb18 0.00388 0.00197 -0.00048
Sb19 0.00282 -0.00079 0.00063
Sb20 0.00115 -0.00177 0.00244
Sb21 -0.00015 0.00141 -0.00459
Sb22 0.00346 0.08061 0.05744
Sb23 0.01856 -0.02085 0.05502
Sb24 -0.01078 -0.01738 -0.00808

O37 moved by -0.00380 -0.00517 -0.01356
O1 0.00160 -0.00030 -0.00195
O2 0.00206 -0.00025 -0.00586
O3 0.00168 0.00183 -0.00144
O4 0.00331 0.00110 -0.00804
O5 -0.00066 -0.00061 -0.00181
O6 -0.00216 -0.00269 0.00091
O7 -0.00019 0.00079 -0.00251
O8 -0.00217 -0.00011 0.00126
O9 -0.00259 0.00261 -0.00465
O10 -0.00051 -0.01319 -0.00421
O11 -0.00387 -0.00079 -0.00429
O12 -0.00093 -0.00015 -0.00340
O13 -0.00148 -0.00062 -0.00421
O14 0.00026 -0.00032 -0.00218
O15 -0.00163 -0.00146 -0.00274
O16 -0.00549 0.01095 -0.01353
O17 0.00304 0.00143 0.00184
O18 -0.00228 -0.00191 -0.00446
O19 -0.00392 -0.00452 -0.01197
O20 0.00006 0.00070 0.00470
O21 0.00029 0.00157 0.00296
O22 0.00436 -0.00006 0.00101
O23 0.00003 -0.00282 0.00351
O24 -0.00292 -0.00111 0.00345
O25 0.00226 0.00270 0.00063
O26 -0.00297 0.00116 0.00260
O27 -0.00003 0.00136 -0.00044
O28 -0.00733 -0.02970 0.00229
O29 -0.00144 0.00165 -0.00095
O30 0.01343 -0.00244 -0.00695
O31 0.00925 0.00428 0.01056
O32 -0.01348 0.00361 0.00067
O33 -0.00057 -0.00250 0.01024
O34 0.00204 0.00981 -0.00557
O35 0.00117 0.00441 -0.00418
O36 -0.00015 -0.00067 0.00014
O37 0.02841 0.09217 0.13096
O38 -0.00228 -0.00879 -0.02040
Zn1 -0.00196 0.00008 0.00644
Zn2 0.00450 -0.00214 0.00298
Sb1 -0.00346 0.00065 0.00368
Sb2 0.00419 0.00811 -0.00547
Sb3 0.00074 0.00077 0.00435
Sb4 0.00197 0.00026 0.00663
Sb5 0.00162 0.00183 -0.00150
Sb6 0.00601 0.00266 0.00119
Sb7 -0.00386 0.00103 -0.00042
Sb8 0.00030 0.00008 -0.00069
Sb9 -0.00165 0.00295 0.00691
Sb10 0.00111 -0.00086 0.00773
Sb11 -0.00310 -0.00209 0.01230
Sb12 -0.00043 -0.01346 0.01868
Sb13 0.00000 -0.00149 -0.00209
Sb14 0.00169 -0.00289 0.00312
Sb15 0.00600 -0.00188 -0.01049
Sb16 -0.00949 0.00251 -0.00448
Sb17 -0.00424 -0.00765 0.00618
Sb18 -0.00176 0.00267 -0.00611
Sb19 -0.00209 -0.00471 -0.00217
Sb20 0.00149 0.00138 -0.00684
Sb21 0.00143 -0.00269 0.00254
Sb22 -0.00752 -0.08596 -0.06058
Sb23 -0.01975 0.01968 -0.05174
Sb24 0.01403 0.01401 0.00791

O38 moved by 0.01500 0.00000 0.00002
O1 -0.00068 -0.00104 0.00094
O2 0.00152 -0.00022 -0.00297
O3 0.00274 0.00254 0.00451
O4 0.00193 -0.00268 -0.00016
O5 -0.00255 -0.00003 -0.00124
O6 -0.00001 -0.00081 0.00060
O7 0.00050 0.00103 -0.00230
O8 -0.00005 -0.00054 -0.00093
O9 -0.00958 0.00013 0.00253
O10 -0.00177 -0.00044 -0.00007
O11 0.00001 -0.00113 -0.00011
O12 0.00022 0.00045 -0.00182
O13 0.00222 0.00144 -0.00322
O14 0.01218 -0.00942 0.01362
O15 -0.00372 0.00121 0.00339
O16 -0.00085 -0.00036 0.00012
O17 0.00427 0.00097 0.00144
O18 -0.00293 0.00148 0.00523
O19 -0.00003 -0.00044 -0.00037
O20 0.00051 0.00155 0.00497
O21 0.00647 0.00417 0.00283
O22 0.00169 -0.00102 0.00051
O23 -0.00004 -0.00261 0.00160
O24 0.00030 -0.00019 0.00086
O25 0.00203 0.00419 0.00125
O26 0.00052 -0.00214 0.00174
O27 0.00407 0.00094 -0.00020
O28 -0.00348 0.00157 -0.00202
O29 0.00288 0.01087 -0.00272
O30 0.07120 -0.02022 0.01886
O31 0.00498 -0.00153 0.00653
O32 0.01915 -0.02072 -0.02268
O33 -0.00046 -0.00200 -0.00295
O34 0.00137 -0.00128 0.00274
O35 0.01558 0.02278 -0.01153
O36 0.00036 -0.00050 -0.00001
O37 -0.00425 0.00410 0.00150
O38 -0.34082 0.00835 0.09522
Zn1 -0.00238 -0.00001 0.00150
Zn2 0.08452 0.01253 0.00580
Sb1 -0.00293 0.00055 0.00272
Sb2 0.00192 -0.00091 -0.00215
Sb3 -0.00325 -0.00091 0.00292
Sb4 0.00159 0.00207 0.00318
Sb5 0.00310 -0.00590 -0.00807
Sb6 0.00265 0.00167 0.00097
Sb7 -0.00217 0.00123 -0.00306
Sb8 0.00051 -0.00028 0.00242
Sb9 -0.00015 -0.00031 -0.00075
Sb10 0.00035 -0.00260 -0.00325
Sb11 0.12720 -0.00485 -0.11452
Sb12 0.00073 0.00114 0.00062
Sb13 -0.00222 -0.00042 -0.00048
Sb14 0.00657 -0.00405 0.00288
Sb15 -0.00713 0.00119 -0.00040
Sb16 -0.02065 0.00414 -0.01092
Sb17 -0.00264 0.00069 0.00007
Sb18 -0.00040 0.00269 -0.00142
Sb19 -0.00567 -0.00665 -0.00343
Sb20 0.00021 0.00067 -0.00415
Sb21 -0.00402 0.00657 -0.00163
Sb22 0.02871 -0.00868 0.00836
Sb23 0.00800 0.00426 0.00730
Sb24 0.00207 -0.00226 -0.00021

O38 moved by -0.01500 0.00000 -0.00002
O1 0.00284 0.00118 0.00161
O2 0.00079 0.00054 -0.00271
O3 0.00170 0.00161 -0.00072
O4 0.00216 -0.00008 -0.00512
O5 -0.00257 -0.00087 0.00037
O6 0.00101 0.00056 0.00088
O7 -0.00075 0.00010 -0.00074
O8 -0.00311 0.00049 0.00141
O9 0.00853 0.00074 -0.00642
O10 0.00038 0.00056 0.00154
O11 0.00045 0.00004 0.00098
O12 -0.00053 0.00099 -0.00022
O13 -0.00612 -0.00009 -0.00126
O14 -0.01019 0.00740 -0.01303
O15 0.00113 -0.00192 -0.00176
O16 -0.00084 -0.00006 -0.00217
O17 0.00062 0.00174 0.00131
O18 0.00083 -0.00387 -0.00865
O19 -0.00022 -0.00102 -0.00068
O20 -0.00547 0.00076 -0.00271
O21 -0.00645 -0.00412 -0.00100
O22 0.00117 -0.00092 0.00067
O23 -0.00045 -0.00217 0.00312
O24 -0.00084 0.00030 0.00062
O25 0.00180 0.00094 0.00141
O26 -0.00396 0.00453 0.00009
O27 -0.00440 0.00142 0.00094
O28 0.00008 0.00191 0.00170
O29 -0.00603 -0.01443 0.00157
O30 -0.06436 0.01941 -0.01597
O31 -0.00006 0.00172 -0.00312
O32 -0.02078 0.01689 0.02523
O33 0.00009 0.00348 0.00356
O34 0.00215 -0.00156 -0.00166
O35 -0.01126 -0.01249 0.00295
O36 -0.00193 0.00006 -0.00047
O37 0.00380 -0.00372 -0.00192
O38 0.34455 -0.00826 -0.08760
Zn1 0.00032 -0.00066 0.00296
Zn2 -0.09649 -0.01871 -0.00287
Sb1 0.00066 0.00179 0.00223
Sb2 -0.00025 -0.00302 -0.00294
Sb3 0.00620 0.00050 -0.00115
Sb4 0.00129 0.00062 0.00197
Sb5 -0.00108 0.00678 0.00019
Sb6 0.00194 -0.00069 -0.00371
Sb7 -0.00322 -0.00102 -0.00395
Sb8 0.00265 -0.00172 -0.00075
Sb9 -0.00416 0.00455 0.00466
Sb10 -0.00195 -0.00141 0.01088
Sb11 -0.12484 0.00864 0.10810
Sb12 -0.00034 0.00251 0.00226
Sb13 -0.00015 -0.00531 -0.00033
Sb14 -0.00344 0.00171 -0.00247
Sb15 0.01034 0.00021 -0.00496
Sb16 0.01753 -0.00149 0.01079
Sb17 -0.00385 -0.00060 0.00439
Sb18 0.00247 0.00193 -0.00522
Sb19 0.00640 0.00112 0.00191
Sb20 0.00248 -0.00108 -0.00025
Sb21 0.00533 -0.00790 -0.00036
Sb22 -0.03348 0.00821 -0.00864
Sb23 -0.00923 -0.00580 -0.00467
Sb24 0.00113 -0.00098 -0.00010

O38 moved by 0.00132 0.01494 -0.00001
O1 0.00052 0.00005 0.00155
O2 0.00111 0.00041 -0.00261
O3 0.00302 0.00261 0.00315
O4 0.00222 -0.00080 -0.00393
O5 -0.00074 0.00025 -0.00258
O6 0.00064 0.00078 0.00040
O7 -0.00005 0.00024 -0.00128
O8 -0.00244 0.00043 0.00068
O9 0.00141 0.00427 -0.01696
O10 -0.00062 0.00159 0.00097
O11 0.00020 -0.00070 0.00085
O12 -0.00019 0.00052 -0.00077
O13 -0.00309 -0.00018 -0.00156
O14 -0.00055 -0.00201 -0.00132
O15 -0.00036 0.00527 0.00390
O16 -0.00015 -0.00076 -0.00146
O17 0.00268 0.00270 0.00142
O18 -0.00075 -0.00270 0.00282
O19 -0.00055 -0.00133 0.00046
O20 -0.00463 0.00179 0.00067
O21 -0.00192 -0.00228 -0.00008
O22 0.00136 -0.00041 -0.00048
O23 -0.00018 -0.00076 0.00155
O24 -0.00084 0.00118 0.00099
O25 0.00277 0.00512 0.00165
O26 -0.00198 0.00233 0.00097
O27 0.00060 0.00112 -0.00001
O28 0.00295 0.00239 0.00462
O29 0.00832 0.00175 -0.00904
O30 0.00463 -0.00847 0.00341
O31 -0.01264 -0.00150 -0.00238
O32 -0.01034 -0.00064 0.00871
O33 -0.00385 0.00185 0.00691
O34 0.00228 -0.00237 -0.00427
O35 0.00902 0.01368 -0.00829
O36 -0.00123 0.00050 -0.00157
O37 0.00314 -0.00546 0.00973
O38 -0.02212 -0.05773 0.03310
Zn1 -0.00143 -0.00112 0.00209
Zn2 0.02139 0.00325 0.00278
Sb1 -0.00242 0.00105 0.00433
Sb2 0.00115 -0.00614 -0.00230
Sb3 0.00208 0.00037 0.00017
Sb4 0.00143 0.00158 0.00219
Sb5 -0.00063 -0.00463 -0.00473
Sb6 0.00261 0.00073 -0.00145
Sb7 -0.00159 -0.00233 -0.00399
Sb8 0.00168 -0.00375 -0.00067
Sb9 -0.00213 0.00135 -0.00151
Sb10 0.00132 0.00264 0.00509
Sb11 -0.00474 0.02579 0.00284
Sb12 0.00021 0.00472 -0.00022
Sb13 -0.00073 -0.00463 -0.00074
Sb14 0.00031 -0.00839 0.00336
Sb15 0.00528 0.00206 -0.00255
Sb16 0.00034 0.00214 -0.00361
Sb17 -0.00368 -0.00130 0.00464
Sb18 0.00096 0.00094 -0.00137
Sb19 -0.00334 -0.00540 -0.00320
Sb20 0.00343 -0.00213 0.00206
Sb21 0.00237 -0.00175 0.00030
Sb22 -0.00061 0.03775 -0.01812
Sb23 -0.00053 -0.00472 -0.01351
Sb24 -0.00039 -0.00083 -0.00179

O38 moved by -0.00132 -0.01494 0.00001
O1 0.00166 0.00010 0.00101
O2 0.00119 -0.00008 -0.00307
O3 0.00140 0.00156 0.00063
O4 0.00185 -0.00199 -0.00131
O5 -0.00438 -0.00117 0.00171
O6 0.00040 -0.00101 0.00109
O7 -0.00021 0.00088 -0.00174
O8 -0.00075 -0.00047 -0.00018
O9 -0.00245 -0.00341 0.01275
O10 -0.00071 -0.00147 0.00054
O11 0.00028 -0.00039 0.00003
O12 -0.00011 0.00093 -0.00123
O13 -0.00084 0.00155 -0.00287
O14 0.00281 -0.00023 0.00222
O15 -0.00230 -0.00616 -0.00234
O16 -0.00154 0.00032 -0.00055
O17 0.00222 0.00000 0.00134
O18 -0.00138 0.00041 -0.00623
O19 0.00030 -0.00014 -0.00150
O20 -0.00033 0.00051 0.00148
O21 0.00185 0.00227 0.00186
O22 0.00148 -0.00153 0.00167
O23 -0.00032 -0.00400 0.00317
O24 0.00035 -0.00109 0.00047
O25 0.00107 -0.00001 0.00102
O26 -0.00145 0.00006 0.00086
O27 -0.00090 0.00122 0.00073
O28 -0.00623 0.00111 -0.00484
O29 -0.01132 -0.00534 0.00781
O30 -0.00075 0.00831 -0.00128
O31 0.01786 0.00174 0.00568
O32 0.00898 -0.00366 -0.00665
O33 0.00334 -0.00039 -0.00614
O34 0.00123 -0.00048 0.00545
O35 -0.00460 -0.00316 -0.00037
O36 -0.00034 -0.00094 0.00109
O37 -0.00359 0.00600 -0.00994
O38 0.02192 0.05512 -0.03215
Zn1 -0.00063 0.00044 0.00236
Zn2 -0.02263 -0.00755 0.00009
Sb1 0.00015 0.00132 0.00060
Sb2 0.00043 0.00223 -0.00280
Sb3 0.00089 -0.00081 0.00153
Sb4 0.00144 0.00110 0.00295
Sb5 0.00274 0.00549 -0.00319
Sb6 0.00196 0.00025 -0.00135
Sb7 -0.00385 0.00252 -0.00302
Sb8 0.00151 0.00171 0.00230
Sb9 -0.00217 0.00283 0.00549
Sb10 -0.00285 -0.00664 0.00245
Sb11 0.00234 -0.02188 -0.00081
Sb12 0.00022 -0.00108 0.00303
Sb13 -0.00167 -0.00112 -0.00006
Sb14 0.00278 0.00604 -0.00292
Sb15 -0.00202 -0.00061 -0.00279
Sb16 -0.00323 0.00043 0.00380
Sb17 -0.00280 0.00141 -0.00023
Sb18 0.00117 0.00367 -0.00525
Sb19 0.00405 -0.00009 0.00168
Sb20 -0.00078 0.00170 -0.00646
Sb21 -0.00106 0.00052 -0.00226
Sb22 -0.00462 -0.03772 0.01732
Sb23 -0.00054 0.00324 0.01589
Sb24 0.00351 -0.00240 0.00145

O38 moved by 0.00380 0.00517 0.01356
O1 -0.00027 0.00163 0.00145
O2 0.00131 0.00092 -0.00266
O3 0.00328 0.00308 0.00027
O4 0.00174 -0.00280 -0.00123
O5 -0.00574 -0.00176 0.00242
O6 0.00151 -0.00140 0.00237
O7 0.00010 -0.00161 0.00084
O8 -0.00405 0.00033 0.00289
O9 -0.00072 -0.01351 0.01307
O10 0.00242 0.00050 0.00478
O11 0.00159 -0.00006 0.00302
O12 0.00071 0.00197 0.00191
O13 -0.00258 0.00191 0.00062
O14 0.00876 -0.00805 0.00324
O15 -0.00036 0.00365 -0.00140
O16 -0.00052 -0.00146 0.00317
O17 0.00130 0.00067 -0.00066
O18 0.00110 0.00522 0.01023
O19 0.00041 0.00019 0.00258
O20 0.00167 -0.00011 0.00364
O21 0.00142 0.00120 -0.00014
O22 0.00153 -0.00191 0.00332
O23 -0.00043 -0.00293 0.00250
O24 0.00136 -0.00105 -0.00025
O25 -0.00031 0.00098 -0.00035
O26 -0.00302 0.00265 -0.00072
O27 0.00060 0.00008 -0.00092
O28 0.00112 0.00292 0.00194
O29 -0.00263 -0.01275 -0.01052
O30 0.03092 -0.00835 -0.00526
O31 0.02282 0.00263 0.00895
O32 -0.01427 0.00434 0.00614
O33 -0.00283 0.00274 0.00564
O34 0.00102 -0.00255 0.00805
O35 0.00513 0.00695 -0.00934
O36 0.00059 -0.00159 0.00309
O37 0.00295 0.00776 0.02125
O38 -0.00417 0.00378 -0.18712
Zn1 -0.00106 -0.00059 0.00119
Zn2 0.02327 0.00311 0.01240
Sb1 0.00079 0.00320 -0.00101
Sb2 -0.00215 0.00092 -0.00427
Sb3 0.00114 -0.00014 -0.00427
Sb4 0.00133 -0.00049 -0.00063
Sb5 -0.00056 -0.00105 0.00048
Sb6 0.00064 -0.00013 -0.00820
Sb7 -0.00064 -0.00047 -0.00039
Sb8 0.00311 -0.00245 -0.00322
Sb9 -0.00273 -0.00434 0.00178
Sb10 -0.00679 -0.00143 -0.00206
Sb11 -0.05952 0.01746 0.11462
Sb12 0.00227 0.00194 -0.00686
Sb13 -0.00188 -0.00207 0.00149
Sb14 0.00645 0.00828 0.00011
Sb15 0.00374 -0.00040 -0.00370
Sb16 -0.01106 0.00223 0.00124
Sb17 -0.00301 0.00330 -0.00332
Sb18 0.00071 0.00388 -0.00556
Sb19 0.00398 -0.00146 0.00520
Sb20 -0.00236 0.00331 -0.00977
Sb21 -0.00128 0.00508 0.00312
Sb22 -0.00826 -0.01502 0.02316
Sb23 0.00377 -0.01184 -0.00338
Sb24 -0.00341 -0.00504 -0.00496

O38 moved by -0.00380 -0.00517 -0.01356
O1 0.00244 -0.00147 0.00112
O2 0.00099 -0.00059 -0.00301
O3 0.00114 0.00109 0.00355
O4 0.00233 0.00002 -0.00400
O5 0.00063 0.00085 -0.00328
O6 -0.00047 0.00118 -0.00088
O7 -0.00035 0.00274 -0.00387
O8 0.00088 -0.00038 -0.00241
O9 -0.00026 0.01466 -0.01733
O10 -0.00376 -0.00038 -0.00327
O11 -0.00110 -0.00103 -0.00214
O12 -0.00102 -0.00053 -0.00393
O13 -0.00136 -0.00054 -0.00506
O14 -0.00653 0.00589 -0.00231
O15 -0.00228 -0.00442 0.00307
O16 -0.00117 0.00101 -0.00517
O17 0.00360 0.00203 0.00342
O18 -0.00336 -0.00776 -0.01406
O19 -0.00064 -0.00165 -0.00360
O20 -0.00664 0.00241 -0.00148
O21 -0.00148 -0.00120 0.00193
O22 0.00130 -0.00003 -0.00214
O23 -0.00007 -0.00184 0.00221
O24 -0.00185 0.00114 0.00170
O25 0.00416 0.00412 0.00303
O26 -0.00041 -0.00025 0.00255
O27 -0.00092 0.00226 0.00165
O28 -0.00448 0.00059 -0.00225
O29 -0.00068 0.00906 0.00954
O30 -0.02660 0.00798 0.00728
O31 -0.01766 -0.00234 -0.00564
O32 0.01275 -0.00854 -0.00414
O33 0.00237 -0.00129 -0.00497
O34 0.00249 -0.00032 -0.00690
O35 -0.00052 0.00372 0.00060
O36 -0.00216 0.00115 -0.00358
O37 -0.00321 -0.00711 -0.02070
O38 -0.00212 -0.00518 0.18967
Zn1 -0.00100 -0.00008 0.00325
Zn2 -0.02500 -0.00770 -0.00903
Sb1 -0.00305 -0.00083 0.00594
Sb2 0.00374 -0.00482 -0.00083
Sb3 0.00179 -0.00030 0.00600
Sb4 0.00155 0.00318 0.00577
Sb5 0.00267 0.00186 -0.00843
Sb6 0.00392 0.00110 0.00543
Sb7 -0.00477 0.00067 -0.00663
Sb8 0.00008 0.00043 0.00488
Sb9 -0.00159 0.00863 0.00209
Sb10 0.00532 -0.00265 0.00962
Sb11 0.06225 -0.01311 -0.11691
Sb12 -0.00182 0.00175 0.00960
Sb13 -0.00054 -0.00368 -0.00229
Sb14 -0.00343 -0.01061 0.00024
Sb15 -0.00051 0.00184 -0.00165
Sb16 0.00812 0.00035 -0.00112
Sb17 -0.00345 -0.00319 0.00774
Sb18 0.00143 0.00073 -0.00103
Sb19 -0.00324 -0.00401 -0.00669
Sb20 0.00502 -0.00373 0.00539
Sb21 0.00255 -0.00631 -0.00512
Sb22 0.00431 0.01346 -0.02198
Sb23 -0.00479 0.01021 0.00597
Sb24 0.00648 0.00173 0.00461

Zn1 moved by 0.01500 0.00000 0.00002
O1 -0.01900 0.00060 -0.00038
O2 0.10189 -0.04578 -0.00479
O3 0.06015 0.05304 0.04781
O4 0.01006 -0.01624 -0.00739
O5 -0.00655 -0.00016 0.00036
O6 -0.00029 -0.00020 0.00071
O7 0.00034 -0.00086 -0.00290
O8 -0.00039 0.00015 -0.00041
O9 -0.00192 0.00045 -0.00213
O10 -0.00216 -0.00004 -0.00028
O11 -0.00366 0.00410 -0.00121
O12 -0.00090 0.00633 -0.00394
O13 0.00257 -0.00111 -0.00247
O14 0.00162 -0.00116 0.00048
O15 -0.01153 -0.00080 -0.00007
O16 0.00926 -0.00135 -0.02418
O17 0.00311 -0.00166 0.01108
O18 -0.00257 -0.00536 -0.00141
O19 -0.00218 -0.00195 0.00124
O20 -0.00177 0.00138 0.00093
O21 0.00076 0.00004 0.00103
O22 0.00583 0.00003 0.00053
O23 0.00046 -0.00212 0.00079
O24 -0.00118 0.00015 0.00316
O25 -0.00347 -0.00387 0.00184
O26 -0.00045 -0.00087 0.00160
O27 0.00383 0.00028 0.00072
O28 -0.00256 0.00137 -0.00040
O29 -0.00364 -0.00287 -0.00144
O30 0.00128 0.00009 0.00177
O31 0.00187 0.00018 0.00110
O32 -0.00021 -0.00245 -0.00022
O33 0.00040 0.00026 -0.00014
O34 0.00049 -0.00048 0.00385
O35 0.00294 -0.00004 -0.00839
O36 -0.00059 -0.00045 -0.00319
O37 -0.00137 0.00072 0.00100
O38 -0.00171 -0.00122 0.00168
Zn1 -0.23014 0.02687 -0.01560
Zn2 0.00006 0.00031 0.00160
Sb1 0.00012 0.00588 0.00730
Sb2 0.00260 -0.00237 -0.00330
Sb3 -0.00500 -0.00640 0.00151
Sb4 0.02134 -0.00881 0.02180
Sb5 0.00877 0.00298 0.01388
Sb6 0.00442 -0.00186 0.00059
Sb7 0.02766 -0.00019 -0.02118
Sb8 -0.00020 -0.00126 0.00243
Sb9 0.03201 0.01252 -0.00351
Sb10 -0.00189 -0.00060 0.00281
Sb11 0.00258 0.00208 0.00044
Sb12 0.00151 0.00580 -0.00579
Sb13 -0.00450 -0.00331 -0.00548
Sb14 0.00756 -0.00130 0.00039
Sb15 -0.00012 0.00145 -0.00195
Sb16 -0.00305 0.00121 -0.00065
Sb17 -0.00216 -0.01227 -0.00974
Sb18 -0.00151 0.00258 -0.00179
Sb19 0.00181 0.00290 -0.00187
Sb20 0.00256 -0.00032 -0.00101
Sb21 -0.00692 -0.00206 0.00321
Sb22 -0.00079 -0.00069 -0.00186
Sb23 -0.00005 -0.00079 0.00181
Sb24 0.00451 -0.00049 -0.00042

Zn1 moved by -0.01500 0.00000 -0.00002
O1 0.02094 -0.00048 0.00291
O2 -0.10971 0.05153 -0.00083
O3 -0.05255 -0.04547 -0.04043
O4 -0.00638 0.01394 0.00213
O5 0.00143 -0.00075 -0.00121
O6 0.00132 -0.00004 0.00079
O7 -0.00061 0.00202 -0.00014
O8 -0.00278 -0.00020 0.00089
O9 0.00088 0.00045 -0.00186
O10 0.00080 0.00014 0.00177
O11 0.00415 -0.00522 0.00209
O12 0.00059 -0.00490 0.00191
O13 -0.00646 0.00250 -0.00199
O14 0.00062 -0.00103 0.00038
O15 0.00899 0.00005 0.00169
O16 -0.01132 0.00081 0.02176
O17 0.00172 0.00434 -0.00834
O18 0.00047 0.00298 -0.00200
O19 0.00197 0.00051 -0.00228
O20 -0.00318 0.00091 0.00125
O21 -0.00082 -0.00003 0.00077
O22 -0.00302 -0.00199 0.00065
O23 -0.00096 -0.00267 0.00392
O24 0.00068 -0.00006 -0.00171
O25 0.00732 0.00900 0.00080
O26 -0.00298 0.00327 0.00024
O27 -0.00417 0.00207 0.00000
O28 -0.00081 0.00211 0.00009
O29 0.00039 -0.00079 0.00040
O30 0.00289 -0.00035 0.00041
O31 0.00336 0.00008 0.00225
O32 -0.00112 -0.00178 0.00230
O33 -0.00082 0.00120 0.00077
O34 0.00303 -0.00239 -0.00276
O35 0.00158 0.01058 -0.00029
O36 -0.00098 0.00001 0.00273
O37 0.00093 -0.00026 -0.00132
O38 0.00100 -0.00066 0.00078
Zn1 0.23617 -0.03729 0.01685
Zn2 -0.00167 -0.00506 0.00119
Sb1 -0.00237 -0.00358 -0.00242
Sb2 -0.00098 -0.00152 -0.00178
Sb3 0.00802 0.00594 0.00025
Sb4 -0.01862 0.01163 -0.01676
Sb5 -0.00668 -0.00205 -0.02174
Sb6 0.00016 0.00286 -0.00336
Sb7 -0.03346 0.00060 0.01432
Sb8 0.00338 -0.00075 -0.00077
Sb9 -0.03597 -0.00809 0.00746
Sb10 0.00031 -0.00341 0.00474
Sb11 -0.00398 0.00171 0.00044
Sb12 -0.00111 -0.00221 0.00870
Sb13 0.00211 -0.00244 0.00468
Sb14 -0.00448 -0.00111 0.00001
Sb15 0.00337 -0.00004 -0.00342
Sb16 0.00006 0.00139 0.00078
Sb17 -0.00442 0.01242 0.01414
Sb18 0.00364 0.00204 -0.00484
Sb19 -0.00108 -0.00842 0.00037
Sb20 0.00008 -0.00008 -0.00342
Sb21 0.00822 0.00091 -0.00525
Sb22 -0.00464 0.00064 0.00043
Sb23 -0.00109 -0.00076 0.00080
Sb24 -0.00137 -0.00277 0.00010

Zn1 moved by 0.00132 0.01494 -0.00001
O1 0.00139 -0.00110 0.00098
O2 -0.04149 0.02015 -0.00602
O3 0.04929 0.03999 0.03339
O4 -0.00271 0.04373 0.00420
O5 -0.00608 -0.00096 -0.00034
O6 0.00089 -0.00023 0.00034
O7 0.00026 -0.00569 0.00026
O8 -0.00184 -0.00021 0.00092
O9 0.00021 -0.00171 -0.00211
O10 -0.00002 -0.00026 0.00126
O11 0.00117 -0.00250 0.00168
O12 0.00116 -0.00128 0.00023
O13 -0.00459 -0.00717 -0.00136
O14 0.00254 -0.01080 -0.00139
O15 -0.00746 -0.00079 -0.00029
O16 -0.00228 0.00956 -0.00083
O17 0.00022 0.00620 0.00399
O18 -0.00088 -0.00622 -0.00058
O19 0.00030 -0.00043 0.00032
O20 -0.00325 0.00118 -0.00057
O21 -0.00056 -0.00156 0.00106
O22 -0.00078 -0.00089 -0.00401
O23 -0.00003 -0.00321 0.00082
O24 -0.00035 0.00074 0.00085
O25 0.00251 0.00721 0.00107
O26 -0.00278 0.00214 0.00307
O27 -0.00828 -0.00084 0.00298
O28 -0.00142 0.00150 0.00043
O29 -0.00238 -0.00308 -0.00069
O30 0.00241 -0.00078 0.00095
O31 0.00249 -0.00014 0.00075
O32 0.00050 -0.00389 0.00347
O33 -0.00016 0.00126 0.00068
O34 -0.00039 0.00331 -0.00125
O35 0.00258 0.00068 -0.00728
O36 -0.00192 -0.00009 -0.00370
O37 0.00014 0.00007 -0.00057
O38 -0.00015 -0.00177 0.00121
Zn1 0.00847 -0.13566 -0.04301
Zn2 -0.00119 0.00196 0.00007
Sb1 0.00814 0.00743 0.00877
Sb2 0.00062 -0.00118 -0.00190
Sb3 -0.00223 0.01222 -0.00042
Sb4 -0.00411 0.00268 -0.00576
Sb5 0.00494 0.00091 0.00995
Sb6 0.00138 0.00276 -0.00268
Sb7 -0.00575 -0.00677 0.00482
Sb8 0.00186 -0.00070 0.00047
Sb9 0.01436 0.00621 -0.00337
Sb10 0.00083 0.00727 0.00654
Sb11 -0.00081 0.00514 0.00050
Sb12 0.00077 0.00028 -0.00112
Sb13 -0.00243 -0.00533 -0.00221
Sb14 -0.00040 -0.00179 -0.00164
Sb15 0.00222 0.00146 -0.00427
Sb16 -0.00185 0.00332 0.00178
Sb17 -0.01392 -0.00314 0.03321
Sb18 0.00243 0.00187 0.00071
Sb19 0.00535 -0.00490 -0.00298
Sb20 0.00181 -0.00128 -0.00102
Sb21 0.00436 0.02723 -0.02998
Sb22 -0.00265 0.00081 0.00041
Sb23 -0.00164 -0.00160 0.00048
Sb24 0.00121 -0.00132 -0.00125

Zn1 moved by -0.00132 -0.01494 0.00001
O1 0.00076 0.00123 0.00157
O2 0.04359 -0.02055 0.00014
O3 -0.04244 -0.03529 -0.02795
O4 0.00844 -0.05321 -0.01014
O5 0.00100 0.00005 -0.00053
O6 0.00014 -0.00001 0.00115
O7 -0.00051 0.00680 -0.00327
O8 -0.00132 0.00016 -0.00043
O9 -0.00126 0.00257 -0.00189
O10 -0.00133 0.00038 0.00023
O11 -0.00069 0.00144 -0.00081
O12 -0.00144 0.00274 -0.00223
O13 0.00065 0.00843 -0.00308
O14 -0.00032 0.00856 0.00228
O15 0.00488 0.00004 0.00193
O16 0.00031 -0.00985 -0.00064
O17 0.00462 -0.00354 -0.00116
O18 -0.00124 0.00391 -0.00281
O19 -0.00052 -0.00101 -0.00139
O20 -0.00169 0.00111 0.00275
O21 0.00051 0.00158 0.00074
O22 0.00361 -0.00107 0.00523
O23 -0.00046 -0.00158 0.00391
O24 -0.00016 -0.00065 0.00062
O25 0.00132 -0.00212 0.00159
O26 -0.00064 0.00024 -0.00124
O27 0.00802 0.00320 -0.00229
O28 -0.00196 0.00199 -0.00075
O29 -0.00087 -0.00060 -0.00036
O30 0.00176 0.00052 0.00124
O31 0.00274 0.00039 0.00259
O32 -0.00183 -0.00033 -0.00142
O33 -0.00027 0.00021 -0.00005
O34 0.00392 -0.00621 0.00238
O35 0.00193 0.00987 -0.00140
O36 0.00036 -0.00036 0.00326
O37 -0.00057 0.00038 0.00023
O38 -0.00056 -0.00011 0.00125
Zn1 -0.01434 0.14230 0.04606
Zn2 -0.00041 -0.00672 0.00272
Sb1 -0.01049 -0.00509 -0.00391
Sb2 0.00100 -0.00272 -0.00319
Sb3 0.00510 -0.01255 0.00215
Sb4 0.00702 -0.00006 0.01095
Sb5 -0.00289 -0.00003 -0.01792
Sb6 0.00317 -0.00179 -0.00011
Sb7 0.00041 0.00696 -0.01185
Sb8 0.00131 -0.00131 0.00117
Sb9 -0.01864 -0.00205 0.00730
Sb10 -0.00230 -0.01122 0.00104
Sb11 -0.00060 -0.00135 0.00037
Sb12 -0.00038 0.00328 0.00406
Sb13 0.00002 -0.00041 0.00136
Sb14 0.00348 -0.00057 0.00206
Sb15 0.00102 -0.00004 -0.00108
Sb16 -0.00114 -0.00072 -0.00164
Sb17 0.00759 0.00333 -0.02904
Sb18 -0.00031 0.00276 -0.00735
Sb19 -0.00464 -0.00055 0.00150
Sb20 0.00082 0.00089 -0.00341
Sb21 -0.00298 -0.02891 0.02825
Sb22 -0.00278 -0.00085 -0.00183
Sb23 0.00053 0.00006 0.00214
Sb24 0.00193 -0.00194 0.00095

Zn1 moved by 0.00380 0.00517 0.01356
O1 -0.00466 0.00021 0.00330
O2 0.01259 -0.00792 0.00506
O3 0.06314 0.05374 0.05702
O4 -0.00225 0.01987 0.01342
O5 -0.00740 -0.00049 0.00090
O6 0.00061 -0.00081 -0.00036
O7 -0.00011 -0.00397 -0.00028
O8 -0.00194 0.00020 -0.00073
O9 0.00025 -0.00017 -0.00101
O10 -0.00065 0.00098 0.00034
O11 -0.00035 0.00042 0.00068
O12 -0.00070 0.00116 0.00000
O13 -0.00144 -0.00052 0.00024
O14 0.00160 -0.00363 0.00248
O15 -0.01206 -0.00079 0.00198
O16 -0.01814 0.00146 0.04842
O17 0.00892 0.00628 -0.00441
O18 -0.00172 -0.00700 0.00068
O19 0.00548 0.00226 -0.00207
O20 -0.00374 0.00095 -0.00163
O21 -0.00020 -0.00105 -0.00009
O22 -0.00300 -0.00410 -0.00363
O23 -0.00039 -0.00346 -0.00072
O24 0.00322 -0.00038 -0.00168
O25 0.00246 0.00375 0.00261
O26 -0.00243 0.00387 0.00016
O27 -0.00205 0.00109 0.00299
O28 -0.00225 0.00221 -0.00142
O29 -0.00106 -0.00206 0.00062
O30 0.00321 -0.00038 0.00032
O31 0.00296 -0.00036 -0.00061
O32 -0.00072 -0.00308 0.00035
O33 -0.00080 0.00157 -0.00145
O34 0.00434 -0.00435 -0.00790
O35 0.00265 -0.00153 -0.00912
O36 -0.00220 -0.00016 -0.00280
O37 0.00115 0.00019 -0.00465
O38 -0.00125 -0.00136 0.00051
Zn1 -0.06875 -0.08186 -0.14429
Zn2 0.00016 0.00190 0.00111
Sb1 0.00714 0.00743 0.00423
Sb2 0.00018 -0.00112 0.00004
Sb3 -0.00086 0.00272 -0.00294
Sb4 0.00880 -0.00277 -0.00016
Sb5 0.01344 0.00495 0.02036
Sb6 0.00212 0.00053 -0.00130
Sb7 -0.00595 0.00190 -0.00773
Sb8 0.00249 -0.00154 0.00226
Sb9 0.02119 0.00712 -0.01390
Sb10 -0.00196 0.00217 0.00104
Sb11 -0.00005 0.00352 0.00037
Sb12 -0.00453 -0.00850 0.02169
Sb13 -0.00207 -0.00461 0.00631
Sb14 0.00142 -0.00252 -0.00310
Sb15 0.00269 0.00055 -0.00082
Sb16 -0.00353 0.00324 0.00272
Sb17 -0.01712 0.02595 0.01848
Sb18 0.00454 0.00290 0.00326
Sb19 -0.00131 -0.00729 -0.00290
Sb20 0.00107 -0.00026 -0.00017
Sb21 0.00238 -0.00243 -0.01162
Sb22 -0.00262 0.00095 0.00328
Sb23 0.00006 -0.00245 0.00405
Sb24 -0.00001 -0.00316 0.00223

Zn1 moved by -0.00380 -0.00517 -0.01356
O1 0.00676 -0.00007 -0.00077
O2 -0.00900 0.00764 -0.01050
O3 -0.05268 -0.04577 -0.04983
O4 0.00658 -0.02338 -0.01847
O5 0.00232 -0.00042 -0.00177
O6 0.00043 0.00057 0.00185
O7 -0.00016 0.00514 -0.00277
O8 -0.00123 -0.00025 0.00121
O9 -0.00128 0.00104 -0.00298
O10 -0.00071 -0.00087 0.00115
O11 0.00082 -0.00152 0.00019
O12 0.00038 0.00030 -0.00205
O13 -0.00246 0.00191 -0.00470
O14 0.00064 0.00141 -0.00160
O15 0.00952 0.00003 -0.00031
O16 0.01863 -0.00162 -0.05492
O17 -0.00394 -0.00352 0.00716
O18 -0.00038 0.00466 -0.00407
O19 -0.00573 -0.00372 0.00102
O20 -0.00120 0.00134 0.00380
O21 0.00015 0.00106 0.00190
O22 0.00584 0.00219 0.00485
O23 -0.00011 -0.00131 0.00543
O24 -0.00370 0.00048 0.00313
O25 0.00138 0.00134 0.00007
O26 -0.00100 -0.00147 0.00167
O27 0.00169 0.00126 -0.00225
O28 -0.00113 0.00128 0.00111
O29 -0.00217 -0.00162 -0.00166
O30 0.00097 0.00011 0.00188
O31 0.00228 0.00061 0.00396
O32 -0.00060 -0.00115 0.00174
O33 0.00038 -0.00011 0.00209
O34 -0.00082 0.00149 0.00900
O35 0.00185 0.01205 0.00046
O36 0.00064 -0.00028 0.00232
O37 -0.00160 0.00026 0.00435
O38 0.00053 -0.00053 0.00197
Zn1 0.05618 0.07851 0.14982
Zn2 -0.00176 -0.00664 0.00166
Sb1 -0.00946 -0.00514 0.00071
Sb2 0.00143 -0.00277 -0.00512
Sb3 0.00386 -0.00323 0.00469
Sb4 -0.00592 0.00552 0.00538
Sb5 -0.01112 -0.00394 -0.02816
Sb6 0.00246 0.00045 -0.00146
Sb7 0.00057 -0.00170 0.00060
Sb8 0.00068 -0.00047 -0.00059
Sb9 -0.02544 -0.00290 0.01777
Sb10 0.00039 -0.00616 0.00654
Sb11 -0.00137 0.00027 0.00049
Sb12 0.00498 0.01213 -0.01894
Sb13 -0.00034 -0.00115 -0.00707
Sb14 0.00164 0.00016 0.00352
Sb15 0.00057 0.00087 -0.00455
Sb16 0.00053 -0.00063 -0.00258
Sb17 0.01098 -0.02616 -0.01427
Sb18 -0.00243 0.00173 -0.00990
Sb19 0.00201 0.00176 0.00134
Sb20 0.00156 -0.00015 -0.00426
Sb21 -0.00107 0.00130 0.00944
Sb22 -0.00281 -0.00100 -0.00471
Sb23 -0.00119 0.00090 -0.00145
Sb24 0.00316 -0.00009 -0.00255

Zn2 moved by 0.01500 0.00000 0.00002
O1 0.00111 0.00068 0.00137
O2 0.00031 0.00026 -0.00272
O3 0.00370 0.00136 -0.00143
O4 0.00226 0.00089 -0.00603
O5 -0.00416 -0.00088 0.00062
O6 0.00008 -0.00031 0.00077
O7 -0.00075 0.00120 -0.00203
O8 -0.00226 0.00013 0.00106
O9 0.00283 -0.00329 0.00341
O10 -0.00080 0.00030 0.00034
O11 -0.00022 -0.00018 0.00041
O12 -0.00133 0.00027 -0.00188
O13 -0.00336 0.00042 -0.00290
O14 0.01347 -0.00554 0.00357
O15 0.00132 0.00289 -0.00017
O16 -0.00055 0.00025 -0.00264
O17 0.00046 0.00215 0.00139
O18 0.00206 -0.00093 0.00396
O19 -0.00020 -0.00097 -0.00091
O20 -0.00398 0.00069 0.00253
O21 -0.00916 0.00089 0.00890
O22 0.00171 -0.00106 0.00073
O23 -0.00019 -0.00292 0.00321
O24 -0.00172 0.00037 0.00113
O25 0.00063 0.00196 0.00062
O26 -0.00227 0.00221 0.00106
O27 -0.00356 0.00274 0.00062
O28 -0.00253 0.00130 -0.00056
O29 -0.00488 -0.00852 -0.00066
O30 -0.01284 0.00306 -0.00199
O31 -0.00670 0.00000 0.00012
O32 0.01108 0.00477 0.00431
O33 0.00176 0.00160 -0.00111
O34 0.00208 -0.00128 -0.00197
O35 0.01375 0.02730 -0.01910
O36 -0.00151 -0.00018 0.00011
O37 0.00027 -0.00415 -0.00446
O38 0.09528 0.01382 -0.00290
Zn1 -0.00016 -0.00082 0.00323
Zn2 -0.15185 -0.03485 -0.00045
Sb1 0.00087 0.00099 0.00272
Sb2 0.00194 -0.00291 -0.00239
Sb3 0.00679 0.00042 0.00336
Sb4 0.00220 0.00123 0.00235
Sb5 -0.00483 0.00226 0.00176
Sb6 0.00306 -0.00012 -0.00257
Sb7 -0.00081 -0.00095 -0.00345
Sb8 0.00177 -0.00036 0.00089
Sb9 -0.00492 -0.00027 0.00222
Sb10 -0.01123 0.00350 0.00705
Sb11 0.02063 0.00665 -0.02098
Sb12 -0.00077 0.00202 0.00376
Sb13 0.00039 -0.00294 -0.00102
Sb14 0.00212 0.00322 -0.00154
Sb15 -0.00256 -0.00828 -0.01179
Sb16 0.01782 0.00721 -0.00270
Sb17 -0.00439 -0.00080 0.00494
Sb18 0.00016 0.00266 -0.00577
Sb19 0.00638 -0.00243 0.00097
Sb20 0.00329 -0.00075 -0.00184
Sb21 0.00234 -0.01607 0.00123
Sb22 0.02207 -0.00579 0.02564
Sb23 -0.00465 0.00695 0.00689
Sb24 0.00313 -0.00106 0.00071

Zn2 moved by -0.01500 0.00000 -0.00002
O1 0.00107 -0.00054 0.00119
O2 0.00198 0.00007 -0.00295
O3 0.00072 0.00278 0.00520
O4 0.00181 -0.00364 0.00075
O5 -0.00097 -0.00003 -0.00148
O6 0.00095 0.00008 0.00071
O7 0.00049 -0.00008 -0.00100
O8 -0.00092 -0.00018 -0.00058
O9 -0.00386 0.00413 -0.00735
O10 -0.00056 -0.00019 0.00114
O11 0.00069 -0.00090 0.00046
O12 0.00102 0.00118 -0.00014
O13 -0.00057 0.00094 -0.00156
O14 -0.01126 0.00361 -0.00292
O15 -0.00390 -0.00361 0.00179
O16 -0.00114 -0.00068 0.00060
O17 0.00443 0.00056 0.00137
O18 -0.00412 -0.00143 -0.00738
O19 -0.00004 -0.00050 -0.00015
O20 -0.00100 0.00163 -0.00039
O21 0.00922 -0.00092 -0.00733
O22 0.00113 -0.00089 0.00046
O23 -0.00031 -0.00186 0.00151
O24 0.00121 -0.00027 0.00033
O25 0.00321 0.00315 0.00206
O26 -0.00119 0.00020 0.00078
O27 0.00320 -0.00042 0.00013
O28 -0.00083 0.00218 0.00027
O29 0.00164 0.00484 -0.00038
O30 0.01715 -0.00334 0.00423
O31 0.01189 0.00025 0.00318
O32 -0.01262 -0.00932 -0.00247
O33 -0.00217 -0.00010 0.00179
O34 0.00143 -0.00156 0.00310
O35 -0.00875 -0.01629 0.01027
O36 -0.00008 -0.00025 -0.00060
O37 -0.00069 0.00456 0.00414
O38 -0.08575 -0.01441 0.00503
Zn1 -0.00189 0.00013 0.00123
Zn2 0.13889 0.02842 0.00405
Sb1 -0.00313 0.00136 0.00221
Sb2 -0.00032 -0.00100 -0.00270
Sb3 -0.00380 -0.00084 -0.00165
Sb4 0.00068 0.00146 0.00280
Sb5 0.00687 -0.00127 -0.00964
Sb6 0.00152 0.00110 -0.00019
Sb7 -0.00461 0.00115 -0.00359
Sb8 0.00142 -0.00164 0.00076
Sb9 0.00059 0.00452 0.00172
Sb10 0.00963 -0.00753 0.00064
Sb11 -0.02171 -0.00281 0.02171
Sb12 0.00117 0.00162 -0.00092
Sb13 -0.00278 -0.00283 0.00021
Sb14 0.00096 -0.00556 0.00194
Sb15 0.00609 0.00981 0.00652
Sb16 -0.02102 -0.00479 0.00289
Sb17 -0.00209 0.00090 -0.00049
Sb18 0.00199 0.00197 -0.00088
Sb19 -0.00566 -0.00304 -0.00251
Sb20 -0.00063 0.00032 -0.00253
Sb21 -0.00089 0.01474 -0.00323
Sb22 -0.02721 0.00572 -0.02685
Sb23 0.00340 -0.00847 -0.00428
Sb24 0.00002 -0.00218 -0.00101

Zn2 moved by 0.00132 0.01494 -0.00001
O1 0.00434 0.00023 -0.00008
O2 0.00107 -0.00016 -0.00401
O3 0.00084 -0.00255 -0.00867
O4 0.00149 -0.00478 0.00394
O5 -0.00304 -0.00088 0.00021
O6 -0.00013 -0.00087 0.00087
O7 0.00011 0.00064 -0.00168
O8 -0.00150 -0.00097 0.00009
O9 -0.00308 -0.00033 -0.00006
O10 -0.00119 -0.00075 0.00057
O11 0.00030 0.00000 -0.00095
O12 -0.00001 0.00146 -0.00086
O13 -0.00159 0.00330 -0.00221
O14 -0.01078 0.01599 -0.01761
O15 0.00536 -0.00368 -0.00740
O16 -0.00128 -0.00078 -0.00224
O17 0.00377 -0.00215 0.00159
O18 -0.00051 0.00462 -0.00657
O19 0.00035 -0.00014 -0.00174
O20 -0.00405 0.00232 0.00316
O21 0.00476 0.00691 0.00203
O22 0.00278 -0.00195 0.00301
O23 -0.00040 -0.00560 0.00565
O24 -0.00130 -0.00097 0.00101
O25 0.00239 0.00034 0.00181
O26 0.00081 -0.00482 0.00141
O27 0.00357 0.00076 0.00040
O28 -0.00403 0.00080 -0.00302
O29 -0.00149 -0.00183 -0.00035
O30 -0.00101 0.00222 -0.00053
O31 0.00226 0.00162 0.00321
O32 0.00169 0.03571 0.03707
O33 -0.00046 -0.00535 -0.00527
O34 0.00203 -0.00130 0.00101
O35 0.03203 0.10066 -0.05164
O36 -0.00163 -0.00100 0.00185
O37 -0.00349 0.00293 -0.00104
O38 0.02286 0.00413 0.00093
Zn1 0.00171 0.00373 0.00470
Zn2 -0.04322 -0.20971 0.04146
Sb1 -0.00165 0.00181 0.00025
Sb2 0.00143 -0.00019 -0.00329
Sb3 0.00041 -0.00282 0.00048
Sb4 0.00101 0.00030 0.00503
Sb5 -0.00416 0.03592 0.00572
Sb6 0.00248 0.00029 -0.00107
Sb7 -0.00613 0.00250 -0.00390
Sb8 0.00159 0.00281 0.00184
Sb9 -0.00700 0.00198 0.01178
Sb10 0.00367 -0.01167 -0.00212
Sb11 0.00150 -0.00151 -0.00016
Sb12 0.00021 0.00028 0.00320
Sb13 0.00066 0.00310 -0.00021
Sb14 0.00288 0.00246 -0.00027
Sb15 -0.01334 0.00446 0.00640
Sb16 0.00756 -0.00770 -0.00208
Sb17 -0.00328 0.00117 -0.00030
Sb18 0.00084 0.00421 -0.01226
Sb19 -0.00167 -0.00047 -0.00100
Sb20 0.00216 0.00019 -0.00343
Sb21 -0.01245 0.02218 -0.01499
Sb22 -0.00356 -0.00699 -0.00025
Sb23 0.01444 0.01187 0.00904
Sb24 0.00201 -0.00194 0.00154

Zn2 moved by -0.00132 -0.01494 0.00001
O1 -0.00219 -0.00009 0.00264
O2 0.00123 0.00048 -0.00166
O3 0.00358 0.00680 0.01251
O4 0.00259 0.00203 -0.00911
O5 -0.00208 -0.00003 -0.00107
O6 0.00116 0.00063 0.00062
O7 -0.00038 0.00050 -0.00136
O8 -0.00167 0.00092 0.00039
O9 0.00203 0.00123 -0.00393
O10 -0.00018 0.00086 0.00091
O11 0.00017 -0.00109 0.00183
O12 -0.00031 -0.00003 -0.00117
O13 -0.00232 -0.00194 -0.00226
O14 0.01267 -0.01825 0.01756
O15 -0.00800 0.00302 0.00906
O16 -0.00041 0.00034 0.00024
O17 0.00115 0.00485 0.00115
O18 -0.00161 -0.00702 0.00319
O19 -0.00060 -0.00132 0.00069
O20 -0.00089 -0.00003 -0.00098
O21 -0.00486 -0.00685 -0.00018
O22 0.00007 0.00001 -0.00181
O23 -0.00009 0.00082 -0.00093
O24 0.00080 0.00107 0.00045
O25 0.00145 0.00478 0.00086
O26 -0.00424 0.00722 0.00040
O27 -0.00386 0.00161 0.00034
O28 0.00063 0.00268 0.00269
O29 -0.00174 -0.00182 -0.00069
O30 0.00522 -0.00251 0.00274
O31 0.00297 -0.00137 0.00015
O32 -0.00288 -0.03750 -0.03167
O33 0.00006 0.00686 0.00594
O34 0.00148 -0.00155 0.00016
O35 -0.03034 -0.09946 0.04830
O36 0.00007 0.00056 -0.00233
O37 0.00305 -0.00247 0.00075
O38 -0.02414 -0.00640 0.00150
Zn1 -0.00379 -0.00440 -0.00027
Zn2 0.04561 0.21249 -0.04674
Sb1 -0.00062 0.00054 0.00468
Sb2 0.00019 -0.00371 -0.00179
Sb3 0.00257 0.00239 0.00128
Sb4 0.00187 0.00241 0.00011
Sb5 0.00616 -0.03584 -0.01338
Sb6 0.00210 0.00070 -0.00170
Sb7 0.00072 -0.00229 -0.00313
Sb8 0.00159 -0.00482 -0.00018
Sb9 0.00274 0.00226 -0.00794
Sb10 -0.00524 0.00766 0.00976
Sb11 -0.00295 0.00527 0.00107
Sb12 0.00021 0.00336 -0.00037
Sb13 -0.00305 -0.00884 -0.00058
Sb14 0.00021 -0.00484 0.00067
Sb15 0.01656 -0.00307 -0.01172
Sb16 -0.01056 0.01037 0.00221
Sb17 -0.00319 -0.00106 0.00469
Sb18 0.00127 0.00041 0.00564
Sb19 0.00237 -0.00504 -0.00051
Sb20 0.00048 -0.00059 -0.00100
Sb21 0.01350 -0.02324 0.01274
Sb22 -0.00194 0.00699 -0.00126
Sb23 -0.01552 -0.01333 -0.00631
Sb24 0.00115 -0.00132 -0.00186

Zn2 moved by 0.00380 0.00517 0.01356
O1 0.00331 -0.00034 0.00101
O2 0.00038 -0.00027 -0.00321
O3 0.00209 -0.00129 0.00254
O4 0.00202 0.00243 -0.00300
O5 -0.00217 -0.00019 -0.00108
O6 0.00024 0.00006 0.00008
O7 -0.00107 0.00243 -0.00381
O8 -0.00034 -0.00086 -0.00152
O9 0.00570 0.00229 -0.00081
O10 -0.00152 -0.00085 -0.00156
O11 -0.00019 -0.00054 -0.00202
O12 -0.00216 -0.00043 -0.00382
O13 -0.00657 -0.00075 -0.00499
O14 0.00993 0.00157 0.02253
O15 0.00013 -0.00244 0.00283
O16 -0.00136 0.00095 -0.00412
O17 0.00228 0.00143 0.00382
O18 0.00493 -0.00696 -0.00716
O19 0.00007 -0.00087 -0.00271
O20 -0.00261 0.00234 0.00087
O21 0.00632 0.00392 0.00496
O22 0.00047 -0.00035 -0.00183
O23 -0.00023 -0.00304 0.00305
O24 -0.00017 -0.00022 0.00105
O25 0.00243 0.00224 0.00242
O26 0.00145 -0.00597 0.00420
O27 -0.00515 0.00378 0.00306
O28 -0.00507 0.00038 -0.00396
O29 -0.00114 -0.00215 0.00171
O30 0.00048 -0.00011 0.00349
O31 0.00022 0.00055 0.00068
O32 0.00173 0.03957 0.04602
O33 -0.00098 -0.00696 -0.00771
O34 0.00153 -0.00043 -0.00184
O35 -0.00196 -0.00457 0.00637
O36 -0.00104 0.00024 -0.00229
O37 -0.00427 0.00121 -0.00258
O38 0.03188 0.00479 0.00931
Zn1 0.00029 -0.00026 0.00344
Zn2 -0.05027 -0.04634 -0.10053
Sb1 -0.00031 -0.00010 0.00473
Sb2 0.00189 -0.00140 -0.00122
Sb3 0.01053 0.00055 0.00551
Sb4 0.00202 0.00180 0.00543
Sb5 0.00121 0.01029 -0.00966
Sb6 0.00228 0.00028 0.00173
Sb7 -0.00367 0.00070 -0.00528
Sb8 0.00109 0.00180 0.00558
Sb9 -0.00542 0.01056 0.00423
Sb10 -0.00633 -0.00186 0.02782
Sb11 -0.00671 0.00151 -0.00898
Sb12 0.00078 0.00082 0.00638
Sb13 -0.00145 0.00025 -0.00230
Sb14 -0.00087 -0.00257 -0.00107
Sb15 -0.01919 0.01163 0.01078
Sb16 -0.00121 -0.00373 -0.00298
Sb17 -0.00298 -0.00143 0.00625
Sb18 0.00096 0.00009 -0.00176
Sb19 0.00133 -0.00261 -0.00542
Sb20 0.00158 -0.00108 0.00025
Sb21 0.00441 -0.02026 -0.01750
Sb22 0.00970 -0.00351 0.00216
Sb23 0.01774 0.01505 0.00899
Sb24 0.00299 -0.00078 0.00344

Zn2 moved by -0.00380 -0.00517 -0.01356
O1 -0.00117 0.00048 0.00153
O2 0.00192 0.00059 -0.00247
O3 0.00233 0.00551 0.00122
O4 0.00205 -0.00520 -0.00224
O5 -0.00294 -0.00072 0.00021
O6 0.00079 -0.00031 0.00141
O7 0.00081 -0.00132 0.00077
O8 -0.00282 0.00081 0.00200
O9 -0.00677 -0.00141 -0.00321
O10 0.00015 0.00095 0.00305
O11 0.00066 -0.00055 0.00289
O12 0.00186 0.00187 0.00180
O13 0.00271 0.00209 0.00055
O14 -0.00852 -0.00236 -0.02393
O15 -0.00275 0.00170 -0.00126
O16 -0.00034 -0.00138 0.00211
O17 0.00262 0.00127 -0.00106
O18 -0.00713 0.00464 0.00390
O19 -0.00032 -0.00059 0.00167
O20 -0.00231 -0.00005 0.00133
O21 -0.00639 -0.00384 -0.00307
O22 0.00237 -0.00159 0.00300
O23 -0.00026 -0.00173 0.00167
O24 -0.00034 0.00031 0.00041
O25 0.00140 0.00288 0.00025
O26 -0.00487 0.00834 -0.00236
O27 0.00484 -0.00144 -0.00234
O28 0.00168 0.00310 0.00365
O29 -0.00209 -0.00149 -0.00276
O30 0.00377 -0.00018 -0.00127
O31 0.00501 -0.00030 0.00270
O32 -0.00309 -0.03898 -0.03996
O33 0.00057 0.00847 0.00839
O34 0.00197 -0.00241 0.00301
O35 0.00691 0.01642 -0.01603
O36 -0.00052 -0.00068 0.00181
O37 0.00378 -0.00075 0.00228
O38 -0.03243 -0.00689 -0.00729
Zn1 -0.00236 -0.00042 0.00100
Zn2 0.04892 0.03373 0.10275
Sb1 -0.00197 0.00246 0.00021
Sb2 -0.00026 -0.00249 -0.00387
Sb3 -0.00761 -0.00096 -0.00378
Sb4 0.00086 0.00089 -0.00028
Sb5 0.00089 -0.00939 0.00187
Sb6 0.00230 0.00072 -0.00451
Sb7 -0.00175 -0.00049 -0.00173
Sb8 0.00209 -0.00380 -0.00393
Sb9 0.00117 -0.00646 -0.00032
Sb10 0.00475 -0.00190 -0.02061
Sb11 0.00527 0.00228 0.01002
Sb12 -0.00036 0.00281 -0.00354
Sb13 -0.00094 -0.00597 0.00150
Sb14 0.00396 0.00018 0.00148
Sb15 0.02225 -0.01006 -0.01598
Sb16 -0.00172 0.00636 0.00307
Sb17 -0.00348 0.00154 -0.00184
Sb18 0.00113 0.00451 -0.00487
Sb19 -0.00063 -0.00291 0.00389
Sb20 0.00107 0.00068 -0.00469
Sb21 -0.00308 0.01892 0.01560
Sb22 -0.01505 0.00342 -0.00374
Sb23 -0.01877 -0.01642 -0.00633
Sb24 0.00018 -0.00247 -0.00376

Sb1 moved by 0.01500 0.00000 0.00002
O1 0.00215 0.00176 0.00063
O2 0.00508 -0.00182 -0.00382
O3 -0.00105 0.00085 0.00117
O4 -0.00336 -0.00449 -0.01224
O5 0.09943 0.02021 0.01648
O6 -0.00336 -0.00239 -0.00268
O7 0.02185 0.00086 -0.00262
O8 0.00254 -0.00083 -0.00077
O9 -0.01084 -0.01386 -0.00243
O10 -0.00233 -0.00056 -0.00031
O11 0.00087 -0.00386 -0.00034
O12 0.00410 0.00497 0.00112
O13 -0.00280 -0.00088 -0.00190
O14 -0.00224 0.00208 0.00040
O15 -0.00258 0.00096 0.00140
O16 -0.00285 -0.00856 0.00062
O17 0.00576 0.00074 0.00076
O18 -0.00375 0.00104 -0.00324
O19 -0.00367 -0.00239 0.00008
O20 0.00448 0.00128 -0.00352
O21 0.00104 0.00133 0.00066
O22 -0.01825 -0.01161 0.02228
O23 0.00339 -0.00201 0.00393
O24 -0.00126 0.00001 0.00085
O25 0.00935 0.00753 0.00901
O26 -0.00003 0.00023 0.00097
O27 0.00657 0.00065 -0.00982
O28 -0.00187 0.00202 0.00060
O29 0.00182 -0.00916 0.01256
O30 0.00257 -0.00134 0.00314
O31 0.00146 -0.00027 -0.00200
O32 -0.00178 -0.00168 0.00059
O33 -0.00045 0.00182 0.00407
O34 -0.00226 -0.00781 0.00670
O35 0.00209 0.00583 -0.00376
O36 0.04088 0.00570 0.03086
O37 -0.00116 0.00010 0.00274
O38 -0.00216 -0.00207 0.00429
Zn1 0.00019 0.00902 0.00757
Zn2 0.00120 -0.00307 0.00202
Sb1 -0.20465 -0.00582 -0.03973
Sb2 0.00571 -0.00166 -0.00155
Sb3 0.00210 -0.00900 0.00372
Sb4 -0.00525 -0.00159 0.00221
Sb5 0.00287 -0.00063 -0.00471
Sb6 0.00026 0.01018 0.00345
Sb7 -0.00897 -0.00393 -0.00252
Sb8 -0.00407 -0.00555 -0.00576
Sb9 0.00211 -0.00114 0.00136
Sb10 0.01127 -0.00267 0.00834
Sb11 0.00059 0.01258 -0.00432
Sb12 0.00228 0.00855 -0.00390
Sb13 -0.00149 -0.00198 -0.00005
Sb14 0.04085 0.00459 -0.04211
Sb15 0.00013 0.00063 -0.00293
Sb16 -0.00356 0.00073 0.00056
Sb17 0.03689 0.01337 0.00335
Sb18 -0.03263 0.00667 -0.02679
Sb19 -0.01558 -0.00119 -0.00587
Sb20 0.01028 -0.00439 0.02274
Sb21 0.00758 -0.00632 0.01574
Sb22 -0.00069 -0.00019 -0.00450
Sb23 0.00144 -0.00042 -0.00161
Sb24 0.00376 -0.00118 -0.00115

Sb1 moved by -0.01500 0.00000 -0.00002
O1 -0.00005 -0.00162 0.00196
O2 -0.00274 0.00211 -0.00183
O3 0.00545 0.00327 0.00260
O4 0.00740 0.00164 0.00676
O5 -0.11830 -0.02161 -0.01661
O6 0.00435 0.00212 0.00418
O7 -0.02220 0.00109 -0.00030
O8 -0.00572 0.00076 0.00124
O9 0.00979 0.01477 -0.00157
O10 0.00094 0.00068 0.00179
O11 -0.00047 0.00284 0.00118
O12 -0.00449 -0.00358 -0.00318
O13 -0.00090 0.00224 -0.00260
O14 0.00449 -0.00419 0.00047
O15 -0.00006 -0.00169 0.00022
O16 0.00114 0.00798 -0.00259
O17 -0.00084 0.00196 0.00200
O18 0.00163 -0.00336 -0.00016
O19 0.00339 0.00091 -0.00111
O20 -0.00940 0.00108 0.00558
O21 -0.00109 -0.00130 0.00115
O22 0.02170 0.00944 -0.02109
O23 -0.00383 -0.00276 0.00077
O24 0.00075 0.00009 0.00062
O25 -0.00562 -0.00243 -0.00630
O26 -0.00340 0.00215 0.00085
O27 -0.00667 0.00174 0.01061
O28 -0.00150 0.00146 -0.00091
O29 -0.00506 0.00551 -0.01373
O30 0.00156 0.00109 -0.00094
O31 0.00374 0.00053 0.00535
O32 0.00046 -0.00255 0.00145
O33 0.00003 -0.00039 -0.00347
O34 0.00576 0.00489 -0.00545
O35 0.00243 0.00470 -0.00494
O36 -0.04210 -0.00605 -0.03168
O37 0.00071 0.00035 -0.00303
O38 0.00143 0.00019 -0.00181
Zn1 -0.00231 -0.00948 -0.00305
Zn2 -0.00280 -0.00168 0.00078
Sb1 0.21567 0.00772 0.04433
Sb2 -0.00407 -0.00227 -0.00354
Sb3 0.00070 0.00886 -0.00208
Sb4 0.00823 0.00414 0.00290
Sb5 -0.00079 0.00150 -0.00317
Sb6 0.00447 -0.00926 -0.00620
Sb7 0.00358 0.00412 -0.00456
Sb8 0.00717 0.00358 0.00755
Sb9 -0.00636 0.00536 0.00256
Sb10 -0.01291 -0.00146 -0.00077
Sb11 -0.00194 -0.00888 0.00521
Sb12 -0.00186 -0.00481 0.00666
Sb13 -0.00090 -0.00376 -0.00074
Sb14 -0.03858 -0.00686 0.04290
Sb15 0.00310 0.00079 -0.00242
Sb16 0.00059 0.00185 -0.00044
Sb17 -0.04256 -0.01303 0.00086
Sb18 0.03416 -0.00202 0.02005
Sb19 0.01636 -0.00430 0.00425
Sb20 -0.00744 0.00401 -0.02728
Sb21 -0.00637 0.00486 -0.01734
Sb22 -0.00471 0.00015 0.00304
Sb23 -0.00257 -0.00111 0.00421
Sb24 -0.00057 -0.00207 0.00084

Sb1 moved by 0.00132 0.01494 -0.00001
O1 0.00386 -0.00300 -0.00069
O2 0.00005 -0.00579 -0.00510
O3 0.00202 0.00050 0.00123
O4 -0.00523 0.00092 -0.00860
O5 0.03482 0.02009 -0.00253
O6 0.00239 0.00315 0.00132
O7 -0.00352 0.19862 0.01657
O8 -0.00260 -0.00071 -0.00287
O9 0.00169 0.00559 -0.00231
O10 -0.00336 -0.00111 -0.00321
O11 0.00246 -0.01184 0.00037
O12 -0.00691 -0.01349 -0.00887
O13 0.01185 -0.00355 -0.00458
O14 0.00274 0.00201 0.00394
O15 -0.00058 -0.00097 0.00061
O16 -0.00337 -0.00285 0.00089
O17 0.00159 0.00196 -0.00086
O18 -0.00010 -0.00433 -0.00105
O19 -0.00144 -0.00237 -0.00042
O20 -0.00110 -0.00010 0.00411
O21 -0.00018 0.00000 0.00124
O22 -0.01061 0.01081 0.01310
O23 -0.00144 0.00499 0.00253
O24 -0.00029 0.00042 0.00041
O25 0.00387 0.00226 -0.00484
O26 -0.00192 0.00094 0.00039
O27 -0.00095 0.01052 -0.00513
O28 -0.00082 0.00154 -0.00074
O29 -0.00306 0.00182 0.00166
O30 0.00243 -0.00085 0.00373
O31 0.00372 0.00022 0.00512
O32 -0.00143 -0.00250 0.00090
O33 -0.00092 -0.00270 -0.00493
O34 0.00200 -0.00301 0.00199
O35 0.00230 0.00476 -0.00351
O36 0.00530 0.01700 0.01780
O37 -0.00049 -0.00026 0.00094
O38 -0.00114 -0.00112 0.00392
Zn1 0.00387 0.00632 0.00611
Zn2 -0.00081 -0.00179 -0.00016
Sb1 -0.02757 -0.30984 -0.02407
Sb2 0.00046 -0.00491 -0.00204
Sb3 -0.00473 0.04585 -0.00818
Sb4 -0.00262 0.02678 0.00383
Sb5 0.00080 0.00059 -0.00350
Sb6 0.01599 0.01318 0.00969
Sb7 -0.00223 0.00688 0.00121
Sb8 -0.00036 0.00171 0.02036
Sb9 -0.00517 0.00610 0.00222
Sb10 -0.01224 -0.00564 -0.00040
Sb11 0.00317 0.00152 -0.00335
Sb12 0.00169 0.00629 -0.00126
Sb13 -0.00047 -0.00330 0.00155
Sb14 -0.00226 -0.00679 0.00758
Sb15 0.00294 0.00249 -0.00273
Sb16 -0.00258 0.00155 -0.00404
Sb17 0.00620 0.00068 0.00090
Sb18 0.00342 0.00011 -0.01834
Sb19 0.00017 -0.00866 0.00108
Sb20 -0.00624 0.00023 -0.00943
Sb21 0.00075 -0.00876 0.00285
Sb22 -0.00329 0.00122 -0.00340
Sb23 -0.00191 0.00017 0.00183
Sb24 0.00140 0.00049 -0.00085

Sb1 moved by -0.00132 -0.01494 0.00001
O1 -0.00158 0.00311 0.00313
O2 0.00228 0.00613 -0.00069
O3 0.00240 0.00367 0.00253
O4 0.00922 -0.00356 0.00335
O5 -0.03966 -0.02066 0.00174
O6 -0.00143 -0.00347 0.00015
O7 0.00498 -0.21802 -0.02015
O8 -0.00061 0.00065 0.00340
O9 -0.00279 -0.00485 -0.00169
O10 0.00207 0.00120 0.00478
O11 -0.00190 0.01062 0.00056
O12 0.00656 0.01475 0.00678
O13 -0.01581 0.00488 0.00013
O14 -0.00052 -0.00421 -0.00311
O15 -0.00202 0.00025 0.00100
O16 0.00160 0.00248 -0.00287
O17 0.00331 0.00078 0.00359
O18 -0.00201 0.00197 -0.00234
O19 0.00121 0.00093 -0.00062
O20 -0.00390 0.00246 -0.00215
O21 0.00014 0.00003 0.00057
O22 0.01355 -0.01256 -0.01184
O23 0.00099 -0.00991 0.00215
O24 -0.00021 -0.00033 0.00104
O25 0.00007 0.00298 0.00747
O26 -0.00150 0.00147 0.00146
O27 0.00071 -0.00817 0.00608
O28 -0.00254 0.00193 0.00046
O29 -0.00015 -0.00561 -0.00263
O30 0.00172 0.00059 -0.00157
O31 0.00146 0.00004 -0.00184
O32 0.00010 -0.00173 0.00118
O33 0.00049 0.00418 0.00563
O34 0.00151 0.00026 -0.00085
O35 0.00222 0.00576 -0.00522
O36 -0.00667 -0.01730 -0.01771
O37 0.00005 0.00073 -0.00122
O38 0.00041 -0.00077 -0.00147
Zn1 -0.00576 -0.00699 -0.00159
Zn2 -0.00079 -0.00297 0.00295
Sb1 0.02285 0.33292 0.02871
Sb2 0.00117 0.00109 -0.00305
Sb3 0.00786 -0.04691 0.01008
Sb4 0.00530 -0.02377 0.00144
Sb5 0.00126 0.00029 -0.00437
Sb6 -0.01153 -0.01217 -0.01263
Sb7 -0.00327 -0.00669 -0.00804
Sb8 0.00361 -0.00366 -0.01889
Sb9 0.00078 -0.00192 0.00172
Sb10 0.01080 0.00171 0.00801
Sb11 -0.00459 0.00238 0.00427
Sb12 -0.00123 -0.00271 0.00404
Sb13 -0.00193 -0.00243 -0.00235
Sb14 0.00545 0.00449 -0.00743
Sb15 0.00029 -0.00111 -0.00268
Sb16 -0.00037 0.00102 0.00425
Sb17 -0.01271 -0.00073 0.00345
Sb18 -0.00152 0.00444 0.01203
Sb19 0.00057 0.00308 -0.00270
Sb20 0.00920 -0.00077 0.00525
Sb21 0.00046 0.00748 -0.00485
Sb22 -0.00212 -0.00129 0.00199
Sb23 0.00080 -0.00172 0.00073
Sb24 0.00168 -0.00377 0.00047

Sb1 moved by 0.00380 0.00517 0.01356
O1 0.00294 -0.00140 0.00315
O2 0.00208 -0.00536 -0.00031
O3 0.00060 0.00051 -0.00045
O4 -0.00835 -0.00446 0.00011
O5 0.04922 0.01012 0.02034
O6 -0.00634 -0.00582 -0.00158
O7 0.00401 0.08764 0.02722
O8 -0.00420 -0.00328 -0.00014
O9 0.00013 0.00306 -0.00131
O10 -0.00165 -0.00160 0.00008
O11 0.00275 -0.00694 0.00168
O12 0.00035 -0.00139 -0.00024
O13 0.00196 -0.00015 -0.00181
O14 -0.00152 0.00498 0.00286
O15 0.00027 -0.00084 -0.00004
O16 -0.00307 -0.00075 0.00472
O17 -0.00007 -0.00333 -0.00542
O18 -0.00100 -0.00132 -0.00120
O19 0.00018 -0.00034 -0.00028
O20 -0.00783 0.00565 -0.01503
O21 0.00015 0.00395 -0.00241
O22 0.00625 0.00791 0.02975
O23 0.00278 -0.01158 -0.00060
O24 0.00147 -0.00191 -0.00303
O25 0.00590 -0.00250 -0.00394
O26 -0.00320 0.00130 -0.00322
O27 -0.00667 0.00079 -0.01733
O28 -0.00180 0.00057 -0.00232
O29 0.00441 0.00176 -0.00009
O30 0.00074 0.00218 -0.00230
O31 -0.00116 0.00056 -0.00680
O32 -0.00112 -0.00128 -0.00179
O33 0.00022 -0.00227 -0.00422
O34 0.00276 -0.00076 0.00305
O35 0.00267 0.00394 -0.00794
O36 0.04099 0.02744 0.13182
O37 -0.00078 0.00097 -0.00065
O38 -0.00082 0.00041 -0.00131
Zn1 0.00535 0.00947 0.00320
Zn2 -0.00012 -0.00436 0.00397
Sb1 -0.09290 -0.13184 -0.24543
Sb2 0.00245 0.00173 0.00135
Sb3 0.00036 0.00198 -0.00038
Sb4 -0.00374 0.01065 -0.00472
Sb5 0.00016 0.00231 0.00059
Sb6 0.00765 0.01196 -0.00226
Sb7 -0.00336 0.01174 0.00115
Sb8 -0.00159 0.01326 0.00596
Sb9 -0.00369 0.00295 0.00125
Sb10 -0.00209 -0.00533 -0.00142
Sb11 -0.00159 -0.00299 0.00136
Sb12 0.00009 0.00062 -0.00174
Sb13 0.00100 0.00026 0.00724
Sb14 -0.01402 -0.00181 0.00163
Sb15 0.00290 -0.00117 0.00103
Sb16 0.00062 -0.00330 0.00791
Sb17 -0.00017 -0.00097 -0.01461
Sb18 -0.02637 -0.00168 0.03292
Sb19 -0.00900 -0.00018 0.02054
Sb20 0.03513 -0.01001 0.02003
Sb21 0.02031 -0.00516 0.01160
Sb22 -0.00061 -0.00224 0.00356
Sb23 -0.00152 -0.00023 0.00533
Sb24 0.00151 -0.00215 0.00094

Sb1 moved by -0.00380 -0.00517 -0.01356
O1 -0.00077 0.00153 -0.00052
O2 0.00025 0.00561 -0.00527
O3 0.00380 0.00363 0.00426
O4 0.01220 0.00162 -0.00524
O5 -0.05463 -0.01075 -0.02064
O6 0.00737 0.00556 0.00307
O7 -0.00386 -0.08819 -0.02941
O8 0.00105 0.00327 0.00057
O9 -0.00123 -0.00228 -0.00263
O10 0.00027 0.00172 0.00138
O11 -0.00235 0.00590 -0.00085
O12 -0.00071 0.00277 -0.00180
O13 -0.00572 0.00147 -0.00265
O14 0.00370 -0.00703 -0.00190
O15 -0.00289 0.00010 0.00171
O16 0.00138 0.00035 -0.00669
O17 0.00495 0.00595 0.00809
O18 -0.00111 -0.00104 -0.00217
O19 -0.00040 -0.00111 -0.00077
O20 0.00284 -0.00330 0.01701
O21 -0.00020 -0.00387 0.00415
O22 -0.00288 -0.00991 -0.02903
O23 -0.00330 0.00681 0.00531
O24 -0.00194 0.00197 0.00444
O25 -0.00190 0.00753 0.00658
O26 -0.00024 0.00110 0.00500
O27 0.00619 0.00159 0.01759
O28 -0.00158 0.00291 0.00199
O29 -0.00751 -0.00543 -0.00081
O30 0.00343 -0.00243 0.00451
O31 0.00638 -0.00030 0.01016
O32 -0.00022 -0.00294 0.00383
O33 -0.00065 0.00372 0.00483
O34 0.00077 -0.00205 -0.00191
O35 0.00185 0.00659 -0.00076
O36 -0.04620 -0.02730 -0.14546
O37 0.00033 -0.00050 0.00032
O38 0.00007 -0.00230 0.00381
Zn1 -0.00733 -0.00999 0.00121
Zn2 -0.00146 -0.00040 -0.00118
Sb1 0.09367 0.13489 0.26389
Sb2 -0.00086 -0.00563 -0.00639
Sb3 0.00251 -0.00218 0.00190
Sb4 0.00666 -0.00816 0.00972
Sb5 0.00193 -0.00144 -0.00851
Sb6 -0.00308 -0.01106 -0.00040
Sb7 -0.00210 -0.01129 -0.00818
Sb8 0.00486 -0.01539 -0.00426
Sb9 -0.00060 0.00127 0.00263
Sb10 0.00051 0.00128 0.00890
Sb11 0.00019 0.00680 -0.00057
Sb12 0.00031 0.00300 0.00460
Sb13 -0.00339 -0.00598 -0.00797
Sb14 0.01708 -0.00061 -0.00166
Sb15 0.00037 0.00257 -0.00635
Sb16 -0.00360 0.00584 -0.00776
Sb17 -0.00639 0.00100 0.01881
Sb18 0.02874 0.00650 -0.03994
Sb19 0.00936 -0.00530 -0.02169
Sb20 -0.03264 0.00975 -0.02459
Sb21 -0.01851 0.00379 -0.01340
Sb22 -0.00482 0.00220 -0.00501
Sb23 0.00040 -0.00133 -0.00272
Sb24 0.00166 -0.00112 -0.00120

Sb2 moved by 0.01500 0.00000 0.00002
O1 0.00275 0.00006 0.00231
O2 -0.00015 0.00040 -0.00249
O3 0.00218 0.00262 0.00036
O4 0.00082 -0.00149 -0.00089
O5 -0.00354 -0.00112 -0.00396
O6 0.13142 0.03859 0.04894
O7 -0.00189 0.00133 -0.00069
O8 -0.01365 0.00157 -0.00012
O9 0.00142 0.00110 -0.00197
O10 0.05664 -0.04899 0.03440
O11 0.00140 0.00188 0.00377
O12 -0.00300 0.00089 -0.00212
O13 -0.00325 0.00061 -0.00128
O14 0.00068 -0.00071 0.00084
O15 -0.00081 -0.00069 0.00056
O16 -0.00159 0.00027 0.00091
O17 0.00396 0.00351 0.00496
O18 -0.00023 -0.00206 -0.00151
O19 0.00304 -0.00139 0.00221
O20 -0.01145 0.00080 0.00622
O21 -0.00216 -0.00226 0.00007
O22 -0.00228 0.00140 0.00276
O23 -0.00577 0.00051 0.00367
O24 0.10750 -0.03235 -0.10162
O25 0.00336 0.00354 0.00191
O26 -0.00417 0.00764 0.00091
O27 -0.00214 0.00148 0.00109
O28 -0.00186 -0.03599 -0.00964
O29 0.00050 -0.00066 0.00030
O30 0.00754 0.00019 0.00099
O31 0.00813 -0.00664 0.01015
O32 -0.00648 -0.00490 0.00251
O33 -0.00654 0.00047 0.00149
O34 0.00221 0.00121 0.00229
O35 0.00084 0.00579 -0.00440
O36 -0.00788 0.00059 -0.00088
O37 0.00131 -0.00826 -0.00108
O38 0.00072 -0.00068 -0.00243
Zn1 0.00075 -0.00069 0.00117
Zn2 0.00033 -0.00185 0.00206
Sb1 0.00374 0.00040 0.00325
Sb2 -0.33645 0.07718 0.03653
Sb3 0.00381 0.00027 0.00103
Sb4 0.00201 0.00270 0.00435
Sb5 0.00211 -0.00065 -0.00173
Sb6 0.01729 -0.01719 0.01142
Sb7 -0.00495 0.00090 -0.00831
Sb8 0.01837 0.00118 -0.00380
Sb9 -0.00451 0.00215 0.00251
Sb10 -0.00219 -0.00120 0.00218
Sb11 -0.00340 0.00203 0.00267
Sb12 0.00177 0.00244 -0.00151
Sb13 0.02773 -0.01396 -0.02320
Sb14 -0.00179 -0.00154 0.00241
Sb15 0.00846 -0.00014 -0.00156
Sb16 -0.00078 0.00589 -0.00559
Sb17 -0.00378 -0.00356 -0.00532
Sb18 0.01467 -0.00425 -0.00323
Sb19 -0.00171 -0.00765 -0.00543
Sb20 0.02151 0.02369 -0.00388
Sb21 0.00289 -0.00118 -0.00178
Sb22 -0.01513 -0.00079 0.00083
Sb23 0.01883 0.01190 0.01314
Sb24 -0.02719 -0.00433 -0.01675

Sb2 moved by -0.01500 0.00000 -0.00002
O1 -0.00060 0.00007 0.00023
O2 0.00246 -0.00008 -0.00319
O3 0.00225 0.00154 0.00346
O4 0.00325 -0.00129 -0.00434
O5 -0.00156 0.00022 0.00309
O6 -0.12220 -0.03402 -0.04273
O7 0.00165 -0.00020 -0.00237
O8 0.01053 -0.00158 0.00055
O9 -0.00247 -0.00023 -0.00203
O10 -0.05776 0.04734 -0.03186
O11 -0.00086 -0.00302 -0.00285
O12 0.00272 0.00054 0.00008
O13 -0.00067 0.00074 -0.00319
O14 0.00156 -0.00147 0.00004
O15 -0.00184 -0.00005 0.00107
O16 -0.00012 -0.00068 -0.00293
O17 0.00102 -0.00081 -0.00227
O18 -0.00189 -0.00029 -0.00188
O19 -0.00332 -0.00008 -0.00324
O20 0.00655 0.00147 -0.00403
O21 0.00213 0.00227 0.00174
O22 0.00511 -0.00338 -0.00162
O23 0.00532 -0.00533 0.00101
O24 -0.10537 0.03096 0.09734
O25 0.00048 0.00157 0.00075
O26 0.00078 -0.00530 0.00095
O27 0.00184 0.00086 -0.00039
O28 -0.00202 0.03970 0.00929
O29 -0.00376 -0.00303 -0.00135
O30 -0.00337 -0.00046 0.00120
O31 -0.00285 0.00689 -0.00681
O32 0.00518 0.00068 -0.00043
O33 0.00610 0.00104 -0.00081
O34 0.00126 -0.00404 -0.00113
O35 0.00368 0.00473 -0.00429
O36 0.00638 -0.00102 0.00037
O37 -0.00178 0.00873 0.00076
O38 -0.00146 -0.00121 0.00490
Zn1 -0.00282 0.00001 0.00328
Zn2 -0.00193 -0.00290 0.00071
Sb1 -0.00603 0.00197 0.00172
Sb2 0.32689 -0.08279 -0.04156
Sb3 -0.00084 -0.00073 0.00073
Sb4 0.00086 -0.00002 0.00079
Sb5 -0.00002 0.00153 -0.00620
Sb6 -0.01290 0.01799 -0.01398
Sb7 -0.00047 -0.00068 0.00135
Sb8 -0.01531 -0.00327 0.00550
Sb9 0.00023 0.00207 0.00140
Sb10 0.00065 -0.00280 0.00535
Sb11 0.00201 0.00176 -0.00181
Sb12 -0.00134 0.00119 0.00437
Sb13 -0.02994 0.00813 0.02190
Sb14 0.00488 -0.00082 -0.00199
Sb15 -0.00525 0.00155 -0.00383
Sb16 -0.00226 -0.00328 0.00571
Sb17 -0.00254 0.00363 0.00969
Sb18 -0.01263 0.00900 -0.00336
Sb19 0.00242 0.00219 0.00397
Sb20 -0.01872 -0.02385 -0.00039
Sb21 -0.00161 -0.00009 -0.00021
Sb22 0.00975 0.00059 -0.00218
Sb23 -0.02001 -0.01354 -0.01061
Sb24 0.03056 0.00135 0.01656

Sb2 moved by 0.00132 0.01494 -0.00001
O1 0.00102 -0.00051 0.00269
O2 0.00168 -0.00046 -0.00247
O3 0.00183 0.00208 0.00188
O4 0.00429 -0.00094 -0.00838
O5 -0.00248 0.00006 -0.00429
O6 0.03995 0.02823 0.01811
O7 0.00102 0.00372 -0.00052
O8 0.00143 0.00314 -0.00191
O9 0.00035 0.00089 -0.00131
O10 -0.04128 0.10513 -0.04564
O11 0.00729 -0.00629 0.00799
O12 0.00307 -0.00238 0.00086
O13 -0.00214 0.00052 -0.00154
O14 0.00101 -0.00087 0.00209
O15 -0.00130 -0.00005 0.00161
O16 0.00122 -0.00532 -0.00076
O17 0.00284 0.00197 0.00162
O18 -0.00102 -0.00121 -0.00127
O19 -0.01127 -0.01059 0.00678
O20 -0.00975 -0.00059 0.00716
O21 -0.00276 -0.00467 -0.00043
O22 0.00278 -0.00053 -0.00090
O23 0.00103 0.00352 0.00157
O24 -0.02419 0.03041 0.03212
O25 0.00151 0.00300 -0.00018
O26 -0.00163 0.00250 -0.00079
O27 0.00087 0.00125 -0.00159
O28 -0.02202 -0.00969 -0.01304
O29 -0.00214 -0.00205 -0.00201
O30 0.00260 -0.00260 0.00559
O31 0.00094 -0.01006 0.01059
O32 -0.00554 -0.00609 0.00129
O33 -0.00721 0.00076 0.00272
O34 0.00620 -0.01035 -0.00136
O35 0.00210 0.00630 -0.00327
O36 -0.00779 -0.00026 -0.00406
O37 -0.00273 -0.01759 -0.00404
O38 0.00077 -0.00520 0.00546
Zn1 -0.00131 0.00044 0.00286
Zn2 -0.00167 -0.00049 0.00161
Sb1 -0.00042 -0.00191 0.00764
Sb2 0.04769 -0.23662 -0.00069
Sb3 0.00134 -0.00083 -0.00083
Sb4 -0.00077 0.00695 0.00039
Sb5 0.00085 -0.00191 -0.00444
Sb6 -0.02543 -0.00997 -0.01742
Sb7 -0.00317 -0.00057 -0.00378
Sb8 0.00481 -0.00846 -0.00112
Sb9 -0.00150 0.00325 0.00041
Sb10 -0.00143 -0.00309 0.00034
Sb11 -0.00106 0.00237 -0.00274
Sb12 0.00581 0.01527 -0.00088
Sb13 -0.00174 -0.00828 -0.00047
Sb14 0.00140 -0.00170 0.00425
Sb15 0.00422 0.00514 -0.00081
Sb16 0.00346 0.00585 -0.00935
Sb17 -0.01159 0.00535 0.01275
Sb18 0.00342 0.00043 -0.00466
Sb19 -0.00094 -0.00229 0.00382
Sb20 0.02916 0.03765 0.00328
Sb21 0.00064 -0.00266 0.00206
Sb22 -0.00944 0.01749 -0.00943
Sb23 0.02130 0.01651 0.01529
Sb24 -0.00424 0.06688 -0.00843

Sb2 moved by -0.00132 -0.01494 0.00001
O1 0.00113 0.00064 -0.00016
O2 0.00064 0.00079 -0.00322
O3 0.00261 0.00208 0.00191
O4 -0.00020 -0.00183 0.00311
O5 -0.00265 -0.00096 0.00346
O6 -0.03597 -0.02723 -0.01502
O7 -0.00128 -0.00260 -0.00252
O8 -0.00456 -0.00322 0.00239
O9 -0.00138 -0.00003 -0.00265
O10 0.04397 -0.11153 0.05203
O11 -0.00681 0.00508 -0.00714
O12 -0.00338 0.00383 -0.00289
O13 -0.00177 0.00083 -0.00292
O14 0.00122 -0.00131 -0.00120
O15 -0.00132 -0.00067 0.00000
O16 -0.00291 0.00492 -0.00134
O17 0.00205 0.00068 0.00098
O18 -0.00109 -0.00114 -0.00211
O19 0.01108 0.00919 -0.00792
O20 0.00482 0.00292 -0.00506
O21 0.00269 0.00469 0.00225
O22 0.00010 -0.00139 0.00210
O23 -0.00153 -0.00829 0.00317
O24 0.02344 -0.02979 -0.02987
O25 0.00230 0.00209 0.00286
O26 -0.00177 -0.00028 0.00265
O27 -0.00118 0.00108 0.00233
O28 0.01863 0.01230 0.01263
O29 -0.00112 -0.00165 0.00097
O30 0.00151 0.00232 -0.00332
O31 0.00412 0.01027 -0.00723
O32 0.00430 0.00189 0.00078
O33 0.00691 0.00067 -0.00214
O34 -0.00264 0.00751 0.00246
O35 0.00244 0.00426 -0.00543
O36 0.00632 -0.00013 0.00360
O37 0.00232 0.01806 0.00377
O38 -0.00150 0.00330 -0.00289
Zn1 -0.00078 -0.00111 0.00162
Zn2 0.00003 -0.00427 0.00116
Sb1 -0.00187 0.00428 -0.00274
Sb2 -0.05318 0.23988 -0.01200
Sb3 0.00163 0.00039 0.00256
Sb4 0.00365 -0.00429 0.00475
Sb5 0.00122 0.00274 -0.00344
Sb6 0.03001 0.01110 0.01466
Sb7 -0.00222 0.00075 -0.00315
Sb8 -0.00167 0.00656 0.00284
Sb9 -0.00278 0.00098 0.00354
Sb10 -0.00011 -0.00089 0.00719
Sb11 -0.00033 0.00143 0.00352
Sb12 -0.00549 -0.01165 0.00378
Sb13 -0.00100 0.00271 -0.00020
Sb14 0.00171 -0.00065 -0.00387
Sb15 -0.00102 -0.00368 -0.00458
Sb16 -0.00631 -0.00332 0.00943
Sb17 0.00507 -0.00536 -0.00823
Sb18 -0.00137 0.00414 -0.00194
Sb19 0.00171 -0.00310 -0.00532
Sb20 -0.02615 -0.03818 -0.00731
Sb21 0.00063 0.00141 -0.00404
Sb22 0.00403 -0.01746 0.00783
Sb23 -0.02280 -0.01826 -0.01296
Sb24 0.00783 -0.07147 0.00852

Sb2 moved by 0.00380 0.00517 0.01356
O1 0.00099 0.00013 -0.00337
O2 0.00242 0.00003 -0.00870
O3 0.00189 0.00264 -0.00123
O4 0.00442 -0.00146 -0.00961
O5 -0.00253 -0.00141 -0.00569
O6 0.08655 0.03157 0.05352
O7 -0.00141 0.00189 -0.00215
O8 -0.00947 0.00197 0.00395
O9 -0.00245 -0.00016 -0.00479
O10 0.02730 -0.01903 0.04375
O11 0.00028 0.00504 0.00216
O12 -0.00288 0.00205 -0.00294
O13 -0.00075 0.00187 -0.00300
O14 0.00186 -0.00236 -0.00342
O15 -0.00126 0.00073 -0.00337
O16 0.00108 -0.00369 -0.00119
O17 0.00194 0.00026 -0.00531
O18 -0.00157 0.00106 -0.00337
O19 -0.00055 -0.00298 0.00358
O20 -0.01052 -0.00060 0.01127
O21 -0.00127 -0.00278 0.00176
O22 0.00126 -0.00004 0.00214
O23 -0.00013 0.00158 0.00515
O24 -0.06727 0.03951 0.13372
O25 0.00007 0.00185 -0.00246
O26 0.00166 -0.00926 0.00212
O27 0.00326 0.00009 -0.00410
O28 -0.01023 -0.02079 0.00287
O29 -0.00515 -0.00320 -0.00539
O30 0.00264 -0.00096 0.00294
O31 0.00639 -0.00376 0.01403
O32 -0.00361 -0.00519 0.00172
O33 -0.00550 0.00143 0.00492
O34 0.00480 -0.00501 0.00206
O35 0.00182 0.00745 -0.00384
O36 -0.00889 -0.00063 -0.00281
O37 0.00196 -0.00913 0.00097
O38 0.00063 -0.00215 -0.00005
Zn1 -0.00142 0.00050 0.00473
Zn2 -0.00070 -0.00230 0.00317
Sb1 0.00111 0.00032 0.00789
Sb2 -0.02696 -0.06554 -0.25389
Sb3 0.00207 0.00003 0.00348
Sb4 0.00225 0.00135 0.00803
Sb5 0.00191 -0.00352 -0.00040
Sb6 0.02090 -0.01920 0.01017
Sb7 -0.00246 -0.00231 0.00748
Sb8 0.00886 -0.00395 -0.00588
Sb9 -0.00244 0.00076 0.00569
Sb10 -0.00182 -0.00469 0.00942
Sb11 -0.00013 0.00241 0.00362
Sb12 0.00135 0.00788 -0.00228
Sb13 -0.02863 0.00337 0.00186
Sb14 0.00307 0.00033 0.00721
Sb15 0.00228 0.00678 -0.00663
Sb16 -0.00057 0.00170 -0.00933
Sb17 -0.01288 0.00508 0.00798
Sb18 0.00642 -0.00074 -0.00685
Sb19 0.00034 0.00479 0.01151
Sb20 0.02585 0.03533 -0.00619
Sb21 -0.00166 0.00033 0.00443
Sb22 -0.00890 0.00033 -0.00446
Sb23 0.01701 0.01348 0.01153
Sb24 -0.02264 0.01088 -0.02810

Sb2 moved by -0.00380 -0.00517 -0.01356
O1 0.00117 0.00000 0.00594
O2 -0.00012 0.00030 0.00306
O3 0.00254 0.00152 0.00503
O4 -0.00033 -0.00132 0.00435
O5 -0.00262 0.00050 0.00483
O6 -0.07858 -0.02828 -0.04942
O7 0.00115 -0.00076 -0.00088
O8 0.00636 -0.00202 -0.00346
O9 0.00140 0.00105 0.00079
O10 -0.02848 0.01854 -0.04247
O11 0.00027 -0.00620 -0.00122
O12 0.00258 -0.00060 0.00092
O13 -0.00313 -0.00050 -0.00146
O14 0.00037 0.00019 0.00429
O15 -0.00135 -0.00147 0.00500
O16 -0.00277 0.00326 -0.00082
O17 0.00298 0.00241 0.00796
O18 -0.00055 -0.00340 -0.00002
O19 0.00026 0.00151 -0.00462
O20 0.00559 0.00290 -0.00910
O21 0.00121 0.00281 0.00004
O22 0.00160 -0.00189 -0.00091
O23 -0.00036 -0.00636 -0.00043
O24 0.07323 -0.04079 -0.13906
O25 0.00375 0.00325 0.00514
O26 -0.00510 0.01161 -0.00031
O27 -0.00359 0.00225 0.00485
O28 0.00672 0.02409 -0.00353
O29 0.00192 -0.00047 0.00436
O30 0.00153 0.00071 -0.00077
O31 -0.00115 0.00400 -0.01065
O32 0.00231 0.00097 0.00034
O33 0.00512 0.00002 -0.00430
O34 -0.00129 0.00216 -0.00088
O35 0.00270 0.00307 -0.00486
O36 0.00737 0.00021 0.00235
O37 -0.00243 0.00964 -0.00128
O38 -0.00135 0.00028 0.00249
Zn1 -0.00065 -0.00118 -0.00028
Zn2 -0.00090 -0.00246 -0.00038
Sb1 -0.00336 0.00204 -0.00299
Sb2 0.01460 0.06028 0.25338
Sb3 0.00090 -0.00046 -0.00174
Sb4 0.00060 0.00134 -0.00293
Sb5 0.00014 0.00440 -0.00748
Sb6 -0.01640 0.01998 -0.01307
Sb7 -0.00292 0.00253 -0.01452
Sb8 -0.00570 0.00198 0.00757
Sb9 -0.00186 0.00347 -0.00179
Sb10 0.00026 0.00066 -0.00185
Sb11 -0.00127 0.00136 -0.00274
Sb12 -0.00092 -0.00423 0.00512
Sb13 0.02624 -0.00907 -0.00265
Sb14 0.00002 -0.00270 -0.00680
Sb15 0.00095 -0.00537 0.00128
Sb16 -0.00244 0.00088 0.00947
Sb17 0.00634 -0.00497 -0.00360
Sb18 -0.00431 0.00535 0.00024
Sb19 0.00044 -0.01030 -0.01309
Sb20 -0.02292 -0.03551 0.00185
Sb21 0.00296 -0.00161 -0.00640
Sb22 0.00347 -0.00044 0.00305
Sb23 -0.01828 -0.01518 -0.00902
Sb24 0.02605 -0.01397 0.02806

Sb3 moved by 0.01500 0.00000 0.00002
O1 -0.00850 -0.00195 0.00660
O2 0.00475 -0.00587 0.00179
O3 -0.00062 0.00672 -0.00104
O4 0.00323 -0.00409 -0.00011
O5 -0.00589 0.00007 0.00081
O6 -0.00116 0.00034 -0.00074
O7 0.02258 -0.01197 0.00907
O8 0.00314 0.00195 -0.00464
O9 -0.01566 -0.00212 -0.00851
O10 -0.00651 -0.00106 -0.00361
O11 -0.00641 -0.00133 -0.00380
O12 0.03861 0.02332 0.04628
O13 0.19567 -0.06420 -0.10572
O14 -0.00464 -0.01589 -0.01470
O15 -0.00465 0.00017 -0.00016
O16 0.00030 0.00117 0.00094
O17 0.00514 -0.00140 0.00186
O18 -0.01703 0.00733 -0.00718
O19 -0.00271 0.00028 0.00315
O20 -0.00156 0.00137 0.00082
O21 0.00130 0.00067 -0.00004
O22 0.00615 -0.00003 0.00037
O23 0.00032 -0.00362 0.00247
O24 -0.00002 -0.00024 0.00066
O25 0.00078 0.00013 0.00204
O26 -0.00095 0.00060 -0.00016
O27 0.00730 0.00141 0.00065
O28 -0.00311 0.00149 -0.00096
O29 -0.00512 0.00086 -0.00034
O30 0.00225 0.00000 0.00551
O31 0.00218 0.00003 0.00126
O32 -0.00109 -0.00297 -0.00164
O33 0.00017 0.00026 -0.00018
O34 0.00175 -0.00114 0.00272
O35 0.00222 0.00582 -0.00669
O36 -0.00056 0.00018 -0.00257
O37 -0.00141 0.00094 0.00071
O38 -0.00510 0.00008 0.00180
Zn1 -0.00757 -0.00344 0.00261
Zn2 0.00449 -0.00393 0.01059
Sb1 -0.00037 -0.00536 0.00353
Sb2 0.00314 -0.00230 -0.00240
Sb3 -0.34579 0.03022 0.04866
Sb4 0.01625 0.02437 0.00366
Sb5 0.00237 0.00009 -0.00083
Sb6 0.02522 -0.00764 0.02056
Sb7 -0.00011 0.00558 -0.00978
Sb8 -0.00686 -0.00131 0.00106
Sb9 0.01292 -0.00693 0.00164
Sb10 0.07460 0.02577 0.00550
Sb11 0.02116 -0.00591 -0.00479
Sb12 -0.00054 -0.00141 -0.00447
Sb13 -0.00186 -0.00218 0.00112
Sb14 0.00856 0.00069 -0.00055
Sb15 0.00036 0.00115 -0.00026
Sb16 -0.00496 0.00068 -0.00104
Sb17 -0.00544 0.00112 -0.00250
Sb18 -0.00159 0.00289 -0.00142
Sb19 -0.00246 -0.00239 -0.00143
Sb20 0.00242 -0.00040 -0.00057
Sb21 -0.00612 0.01417 0.00392
Sb22 -0.00011 -0.00029 -0.00209
Sb23 0.00090 -0.00050 0.00232
Sb24 0.00626 -0.00001 0.00026

Sb3 moved by -0.01500 0.00000 -0.00002
O1 0.01060 0.00216 -0.00397
O2 -0.00252 0.00616 -0.00740
O3 0.00506 -0.00251 0.00481
O4 0.00087 0.00129 -0.00509
O5 0.00062 -0.00098 -0.00161
O6 0.00217 -0.00060 0.00222
O7 -0.02250 0.01288 -0.01192
O8 -0.00635 -0.00199 0.00510
O9 0.01457 0.00288 0.00448
O10 0.00514 0.00119 0.00510
O11 0.00671 0.00027 0.00461
O12 -0.04012 -0.02380 -0.05121
O13 -0.18376 0.06034 0.09232
O14 0.00694 0.01353 0.01541
O15 0.00201 -0.00089 0.00179
O16 -0.00198 -0.00159 -0.00295
O17 -0.00025 0.00412 0.00091
O18 0.01495 -0.00959 0.00384
O19 0.00247 -0.00174 -0.00421
O20 -0.00341 0.00093 0.00131
O21 -0.00136 -0.00067 0.00184
O22 -0.00323 -0.00189 0.00079
O23 -0.00082 -0.00115 0.00222
O24 -0.00048 0.00033 0.00080
O25 0.00302 0.00498 0.00065
O26 -0.00248 0.00180 0.00198
O27 -0.00759 0.00101 0.00018
O28 -0.00027 0.00199 0.00064
O29 0.00185 -0.00468 -0.00073
O30 0.00188 -0.00025 -0.00352
O31 0.00300 0.00024 0.00202
O32 -0.00022 -0.00129 0.00367
O33 -0.00059 0.00117 0.00075
O34 0.00177 -0.00171 -0.00156
O35 0.00231 0.00472 -0.00203
O36 -0.00104 -0.00055 0.00196
O37 0.00097 -0.00051 -0.00105
O38 0.00435 -0.00196 0.00066
Zn1 0.00544 0.00278 0.00182
Zn2 -0.00609 -0.00084 -0.00770
Sb1 -0.00178 0.00743 0.00143
Sb2 -0.00151 -0.00159 -0.00268
Sb3 0.33315 -0.02342 -0.03460
Sb4 -0.01323 -0.02170 0.00128
Sb5 -0.00030 0.00077 -0.00704
Sb6 -0.02060 0.00855 -0.02350
Sb7 -0.00522 -0.00543 0.00270
Sb8 0.01002 -0.00067 0.00079
Sb9 -0.01718 0.01106 0.00224
Sb10 -0.07499 -0.02949 0.00164
Sb11 -0.02293 0.00990 0.00585
Sb12 0.00093 0.00505 0.00732
Sb13 -0.00054 -0.00357 -0.00191
Sb14 -0.00541 -0.00295 0.00088
Sb15 0.00288 0.00028 -0.00506
Sb16 0.00206 0.00190 0.00120
Sb17 -0.00107 -0.00102 0.00688
Sb18 0.00367 0.00172 -0.00513
Sb19 0.00328 -0.00310 -0.00011
Sb20 0.00030 -0.00001 -0.00379
Sb21 0.00726 -0.01526 -0.00588
Sb22 -0.00533 0.00023 0.00076
Sb23 -0.00203 -0.00101 0.00032
Sb24 -0.00308 -0.00326 -0.00055

Sb3 moved by 0.00132 0.01494 -0.00001
O1 -0.00631 -0.00127 0.00483
O2 -0.00809 -0.01384 0.00349
O3 0.00537 -0.00045 0.00500
O4 0.00052 -0.00640 -0.00100
O5 0.00809 -0.00465 -0.00275
O6 0.00088 0.00108 0.00032
O7 -0.01196 0.10686 -0.08482
O8 0.00129 0.00347 -0.00228
O9 0.00158 0.00396 0.00091
O10 -0.00222 0.00003 -0.00096
O11 -0.00776 0.00187 -0.00500
O12 0.01996 0.04686 0.04659
O13 -0.02544 0.03865 0.01608
O14 -0.00552 0.00191 0.00042
O15 -0.00203 -0.00062 0.00225
O16 0.00026 -0.00402 -0.00291
O17 0.00350 -0.00399 0.00358
O18 0.00005 0.00154 -0.00153
O19 -0.00011 -0.00070 -0.00120
O20 -0.00096 0.00060 0.00371
O21 0.00023 0.00091 -0.00004
O22 -0.00395 -0.00435 0.00438
O23 -0.00035 -0.00130 0.00269
O24 -0.00030 -0.00061 0.00100
O25 0.00084 -0.00477 0.00153
O26 -0.00145 0.00030 0.00008
O27 0.00097 -0.00373 -0.00862
O28 -0.00336 0.00236 -0.00121
O29 0.00135 -0.00081 -0.00171
O30 0.00183 0.00062 0.00156
O31 0.00318 0.00026 0.00234
O32 -0.00059 -0.00162 0.00005
O33 0.00029 0.00260 0.00333
O34 0.00195 -0.00374 0.00059
O35 0.00225 0.00692 -0.00333
O36 0.00178 -0.00486 0.00896
O37 -0.00035 0.00056 -0.00127
O38 -0.00148 -0.00020 0.00134
Zn1 -0.00766 0.01225 0.00233
Zn2 0.00029 -0.00517 0.00386
Sb1 -0.01004 0.04797 -0.01087
Sb2 0.00151 -0.00264 -0.00214
Sb3 0.00048 -0.22437 0.02187
Sb4 0.02366 0.02856 0.01926
Sb5 0.00070 0.00044 -0.00815
Sb6 0.00892 -0.02063 0.00511
Sb7 0.00671 0.00903 -0.01732
Sb8 -0.00041 -0.00828 -0.00862
Sb9 -0.00057 0.00194 0.00154
Sb10 0.00620 -0.01463 -0.00895
Sb11 -0.00268 -0.00489 -0.00003
Sb12 -0.00164 0.00371 0.00461
Sb13 -0.00159 -0.00190 -0.00087
Sb14 -0.00230 0.00017 0.00424
Sb15 0.00083 0.00050 -0.00098
Sb16 -0.00230 -0.00015 -0.00202
Sb17 0.00123 0.00447 0.00188
Sb18 0.00208 0.00355 -0.00856
Sb19 -0.00503 0.00441 0.00446
Sb20 -0.00302 0.00141 -0.00467
Sb21 0.00829 0.00854 0.00317
Sb22 -0.00264 -0.00039 -0.00072
Sb23 0.00107 -0.00128 0.00218
Sb24 0.00395 -0.00201 0.00299

Sb3 moved by -0.00132 -0.01494 0.00001
O1 0.00856 0.00138 -0.00221
O2 0.01065 0.01425 -0.00929
O3 -0.00099 0.00459 -0.00122
O4 0.00352 0.00363 -0.00421
O5 -0.01319 0.00374 0.00191
O6 0.00014 -0.00132 0.00115
O7 0.00969 -0.09765 0.07465
O8 -0.00448 -0.00351 0.00269
O9 -0.00257 -0.00303 -0.00485
O10 0.00083 0.00009 0.00242
O11 0.00811 -0.00304 0.00580
O12 -0.02211 -0.04634 -0.05135
O13 0.02102 -0.03638 -0.02036
O14 0.00775 -0.00390 0.00053
O15 -0.00058 -0.00013 -0.00061
O16 -0.00200 0.00360 0.00095
O17 0.00137 0.00669 -0.00090
O18 -0.00206 -0.00393 -0.00181
O19 -0.00014 -0.00078 0.00012
O20 -0.00398 0.00170 -0.00154
O21 -0.00029 -0.00089 0.00183
O22 0.00679 0.00241 -0.00315
O23 -0.00015 -0.00344 0.00199
O24 -0.00018 0.00070 0.00042
O25 0.00304 0.00993 0.00114
O26 -0.00199 0.00210 0.00173
O27 -0.00125 0.00612 0.00923
O28 -0.00003 0.00113 0.00088
O29 -0.00455 -0.00280 0.00069
O30 0.00234 -0.00088 0.00065
O31 0.00205 0.00000 0.00101
O32 -0.00074 -0.00261 0.00201
O33 -0.00071 -0.00116 -0.00273
O34 0.00156 0.00088 0.00059
O35 0.00227 0.00359 -0.00538
O36 -0.00335 0.00448 -0.00944
O37 -0.00010 -0.00010 0.00095
O38 0.00075 -0.00168 0.00116
Zn1 0.00578 -0.01306 0.00212
Zn2 -0.00189 0.00041 -0.00109
Sb1 0.00758 -0.04522 0.01535
Sb2 0.00011 -0.00127 -0.00291
Sb3 0.00714 0.21560 -0.00970
Sb4 -0.02110 -0.02578 -0.01466
Sb5 0.00137 0.00045 0.00028
Sb6 -0.00418 0.02153 -0.00776
Sb7 -0.01239 -0.00885 0.01054
Sb8 0.00358 0.00624 0.01041
Sb9 -0.00376 0.00237 0.00233
Sb10 -0.00809 0.01025 0.01636
Sb11 0.00139 0.00860 0.00081
Sb12 0.00207 -0.00001 -0.00179
Sb13 -0.00079 -0.00384 0.00014
Sb14 0.00532 -0.00258 -0.00384
Sb15 0.00243 0.00091 -0.00436
Sb16 -0.00070 0.00275 0.00216
Sb17 -0.00766 -0.00439 0.00250
Sb18 0.00002 0.00107 0.00192
Sb19 0.00564 -0.00990 -0.00590
Sb20 0.00568 -0.00181 0.00026
Sb21 -0.00681 -0.00979 -0.00508
Sb22 -0.00278 0.00036 -0.00072
Sb23 -0.00220 -0.00027 0.00044
Sb24 -0.00078 -0.00125 -0.00326

Sb3 moved by 0.00380 0.00517 0.01356
O1 -0.00735 -0.00158 0.01144
O2 0.00336 0.00002 0.01008
O3 0.00029 0.00381 0.00410
O4 0.00176 -0.00539 0.00351
O5 -0.00682 0.00047 0.00256
O6 -0.00047 0.00178 -0.00157
O7 0.01254 -0.04527 0.06220
O8 0.00019 0.00223 -0.00572
O9 -0.00090 -0.00352 0.00191
O10 -0.00692 -0.00088 -0.00612
O11 -0.01003 -0.00264 -0.00819
O12 0.05500 0.06406 0.13024
O13 -0.06128 0.02787 0.05730
O14 -0.01192 -0.00730 0.00065
O15 -0.00241 -0.00005 0.00266
O16 0.00035 -0.00219 -0.00003
O17 0.00287 -0.00308 0.00031
O18 0.00250 0.00196 0.00165
O19 -0.00070 -0.00069 0.00022
O20 -0.00396 0.00139 -0.00344
O21 -0.00119 -0.00118 -0.00416
O22 0.00253 -0.00033 0.00075
O23 -0.00089 0.00215 -0.00099
O24 0.00151 -0.00054 -0.00157
O25 0.00221 -0.00064 0.00371
O26 -0.00186 0.00113 -0.00158
O27 0.00214 -0.00944 -0.00500
O28 -0.00361 0.00141 -0.00326
O29 0.00056 -0.00408 0.00012
O30 0.00344 0.00098 -0.00141
O31 0.00258 -0.00011 -0.00316
O32 -0.00099 -0.00395 -0.00270
O33 -0.00035 -0.00232 -0.00454
O34 0.00299 -0.00345 0.00052
O35 0.00129 0.00786 -0.00637
O36 -0.00049 -0.00155 -0.00025
O37 -0.00038 -0.00161 -0.00306
O38 0.00001 -0.00124 -0.00392
Zn1 -0.00425 0.00219 -0.00116
Zn2 0.00306 -0.00427 0.00855
Sb1 -0.00139 0.00721 -0.00048
Sb2 0.00170 -0.00381 0.00079
Sb3 -0.03339 -0.05653 -0.28291
Sb4 0.02198 0.03577 0.00272
Sb5 0.00231 -0.00146 -0.00351
Sb6 0.03009 -0.01422 0.02239
Sb7 -0.00356 0.00036 -0.01213
Sb8 -0.00173 -0.00634 0.01636
Sb9 0.00486 0.00030 -0.00174
Sb10 0.00796 -0.00750 -0.01308
Sb11 -0.00780 0.00437 -0.00116
Sb12 -0.00324 0.00389 0.00315
Sb13 -0.00122 -0.00323 0.00399
Sb14 0.00346 0.00262 -0.00426
Sb15 0.00349 0.00342 0.00325
Sb16 -0.00147 -0.00001 0.01077
Sb17 -0.00356 0.00212 -0.00183
Sb18 0.00219 0.00017 -0.00149
Sb19 -0.00602 0.00519 0.00574
Sb20 0.00116 -0.00132 0.00189
Sb21 0.00611 0.01530 0.00189
Sb22 -0.00280 -0.00031 0.00494
Sb23 0.00016 0.00171 0.00569
Sb24 0.00630 0.00025 0.00478

Sb3 moved by -0.00380 -0.00517 -0.01356
O1 0.00955 0.00175 -0.00891
O2 -0.00116 0.00012 -0.01583
O3 0.00417 0.00032 -0.00024
O4 0.00231 0.00256 -0.00865
O5 0.00160 -0.00135 -0.00340
O6 0.00150 -0.00204 0.00305
O7 -0.01283 0.04758 -0.06516
O8 -0.00336 -0.00230 0.00619
O9 -0.00011 0.00443 -0.00583
O10 0.00558 0.00101 0.00763
O11 0.01039 0.00155 0.00901
O12 -0.06299 -0.06964 -0.14336
O13 0.05804 -0.02622 -0.06116
O14 0.01387 0.00503 0.00036
O15 -0.00022 -0.00070 -0.00100
O16 -0.00206 0.00175 -0.00201
O17 0.00205 0.00572 0.00245
O18 -0.00454 -0.00432 -0.00498
O19 0.00047 -0.00077 -0.00131
O20 -0.00099 0.00091 0.00556
O21 0.00114 0.00120 0.00590
O22 0.00035 -0.00158 0.00038
O23 0.00040 -0.00699 0.00573
O24 -0.00200 0.00062 0.00302
O25 0.00164 0.00569 -0.00099
O26 -0.00156 0.00125 0.00340
O27 -0.00241 0.01154 0.00562
O28 0.00022 0.00208 0.00295
O29 -0.00375 0.00043 -0.00110
O30 0.00077 -0.00124 0.00365
O31 0.00266 0.00036 0.00649
O32 -0.00036 -0.00029 0.00476
O33 -0.00008 0.00377 0.00518
O34 0.00052 0.00062 0.00062
O35 0.00321 0.00271 -0.00233
O36 -0.00111 0.00117 -0.00034
O37 -0.00007 0.00207 0.00275
O38 -0.00080 -0.00063 0.00648
Zn1 0.00216 -0.00275 0.00560
Zn2 -0.00457 -0.00053 -0.00568
Sb1 -0.00085 -0.00516 0.00537
Sb2 -0.00009 -0.00008 -0.00586
Sb3 0.04449 0.06258 0.29584
Sb4 -0.01933 -0.03348 0.00228
Sb5 -0.00023 0.00232 -0.00446
Sb6 -0.02584 0.01532 -0.02532
Sb7 -0.00180 -0.00004 0.00501
Sb8 0.00494 0.00444 -0.01481
Sb9 -0.00924 0.00399 0.00563
Sb10 -0.00997 0.00315 0.02020
Sb11 0.00656 -0.00068 0.00185
Sb12 0.00369 -0.00026 -0.00027
Sb13 -0.00120 -0.00251 -0.00479
Sb14 -0.00036 -0.00498 0.00461
Sb15 -0.00023 -0.00199 -0.00859
Sb16 -0.00155 0.00256 -0.01055
Sb17 -0.00291 -0.00203 0.00624
Sb18 -0.00007 0.00447 -0.00505
Sb19 0.00654 -0.01059 -0.00719
Sb20 0.00152 0.00091 -0.00625
Sb21 -0.00467 -0.01632 -0.00388
Sb22 -0.00264 0.00027 -0.00639
Sb23 -0.00126 -0.00326 -0.00309
Sb24 -0.00314 -0.00353 -0.00506

Sb4 moved by 0.01500 0.00000 0.00002
O1 0.08896 -0.02039 -0.06203
O2 0.02627 0.00311 -0.01458
O3 -0.00721 0.00104 0.00490
O4 -0.00046 0.00151 -0.00335
O5 0.00239 -0.00143 0.00023
O6 0.00031 0.00100 0.00012
O7 0.00183 -0.00356 0.00207
O8 0.00811 0.00139 -0.00204
O9 -0.00189 0.00007 -0.00267
O10 -0.00337 0.00749 0.00054
O11 0.06736 -0.03498 0.02785
O12 0.05158 0.05271 0.00958
O13 -0.01026 -0.00223 -0.00150
O14 -0.00116 -0.00113 0.00001
O15 -0.00278 -0.00045 0.00753
O16 -0.00677 0.00201 0.00234
O17 0.00567 -0.00002 -0.00469
O18 -0.00495 0.00573 -0.00068
O19 -0.00796 -0.00271 -0.00060
O20 -0.00078 0.00025 0.00040
O21 -0.00001 -0.00008 0.00018
O22 0.00038 -0.00083 0.00269
O23 0.00045 -0.00230 0.00322
O24 0.00075 -0.00001 -0.00094
O25 0.00670 0.00291 0.00430
O26 -0.00136 0.00161 0.00014
O27 0.00033 0.00013 -0.00240
O28 -0.00558 0.00456 -0.00150
O29 -0.00080 -0.00076 0.00002
O30 0.00251 -0.00045 0.00101
O31 0.00278 -0.00054 0.00072
O32 -0.00040 -0.00199 -0.00010
O33 0.00016 0.00101 0.00154
O34 -0.00024 -0.00040 0.00211
O35 0.00187 0.00597 -0.00392
O36 0.00209 -0.00002 0.00279
O37 -0.00316 -0.00082 0.00049
O38 -0.00021 -0.00096 0.00108
Zn1 0.01902 -0.00775 0.00767
Zn2 -0.00004 -0.00287 0.00202
Sb1 -0.00790 -0.00219 -0.00011
Sb2 0.00139 -0.00422 -0.00091
Sb3 0.01613 0.02102 0.01151
Sb4 -0.23020 0.00938 0.03683
Sb5 0.00280 0.00013 -0.00428
Sb6 -0.02475 -0.03138 -0.00925
Sb7 -0.04949 0.00645 -0.00723
Sb8 -0.00066 0.00077 -0.00490
Sb9 0.03301 -0.00036 -0.01574
Sb10 0.00798 -0.00310 0.00556
Sb11 -0.00242 -0.00044 -0.00249
Sb12 0.01022 0.00393 -0.00495
Sb13 -0.00122 -0.00284 0.00191
Sb14 0.00182 0.00131 -0.00024
Sb15 0.00005 0.00080 -0.00097
Sb16 -0.00174 0.00175 0.00171
Sb17 -0.00029 -0.00273 0.00082
Sb18 0.00010 0.00208 -0.00609
Sb19 -0.00246 -0.00314 0.00120
Sb20 -0.00108 0.00317 -0.00075
Sb21 0.00161 -0.00171 0.00196
Sb22 -0.00248 0.00033 -0.00067
Sb23 0.00132 0.00008 0.00168
Sb24 0.01818 -0.00492 0.01089

Sb4 moved by -0.01500 0.00000 -0.00002
O1 -0.09021 0.02109 0.07010
O2 -0.02315 -0.00299 0.00973
O3 0.01168 0.00312 -0.00116
O4 0.00454 -0.00427 -0.00191
O5 -0.00751 0.00049 -0.00107
O6 0.00070 -0.00128 0.00136
O7 -0.00207 0.00485 -0.00512
O8 -0.01125 -0.00142 0.00248
O9 0.00083 0.00081 -0.00133
O10 0.00193 -0.00733 0.00089
O11 -0.06988 0.03726 -0.02996
O12 -0.05159 -0.04902 -0.01125
O13 0.00640 0.00355 -0.00300
O14 0.00341 -0.00104 0.00085
O15 0.00007 -0.00032 -0.00585
O16 0.00504 -0.00238 -0.00431
O17 -0.00076 0.00270 0.00747
O18 0.00284 -0.00809 -0.00273
O19 0.00769 0.00122 -0.00041
O20 -0.00414 0.00204 0.00179
O21 -0.00004 0.00010 0.00162
O22 0.00250 -0.00110 -0.00150
O23 -0.00094 -0.00245 0.00149
O24 -0.00125 0.00010 0.00239
O25 -0.00288 0.00218 -0.00162
O26 -0.00207 0.00078 0.00169
O27 -0.00064 0.00223 0.00312
O28 0.00218 -0.00108 0.00119
O29 -0.00245 -0.00291 -0.00106
O30 0.00165 0.00019 0.00119
O31 0.00244 0.00080 0.00259
O32 -0.00092 -0.00225 0.00217
O33 -0.00057 0.00044 -0.00090
O34 0.00371 -0.00241 -0.00093
O35 0.00264 0.00455 -0.00477
O36 -0.00364 -0.00036 -0.00326
O37 0.00269 0.00128 -0.00077
O38 -0.00051 -0.00092 0.00140
Zn1 -0.02097 0.00698 -0.00302
Zn2 -0.00156 -0.00188 0.00077
Sb1 0.00558 0.00457 0.00506
Sb2 0.00024 0.00032 -0.00416
Sb3 -0.01332 -0.02134 -0.00977
Sb4 0.23843 -0.01293 -0.03572
Sb5 -0.00072 0.00074 -0.00359
Sb6 0.02951 0.03236 0.00654
Sb7 0.04402 -0.00619 0.00009
Sb8 0.00381 -0.00278 0.00659
Sb9 -0.03744 0.00461 0.01997
Sb10 -0.00953 -0.00089 0.00200
Sb11 0.00106 0.00421 0.00334
Sb12 -0.00969 -0.00028 0.00767
Sb13 -0.00119 -0.00290 -0.00271
Sb14 0.00130 -0.00369 0.00064
Sb15 0.00318 0.00062 -0.00437
Sb16 -0.00126 0.00085 -0.00158
Sb17 -0.00617 0.00274 0.00359
Sb18 0.00199 0.00252 -0.00056
Sb19 0.00319 -0.00236 -0.00271
Sb20 0.00368 -0.00357 -0.00365
Sb21 -0.00032 0.00042 -0.00392
Sb22 -0.00292 -0.00039 -0.00078
Sb23 -0.00244 -0.00161 0.00092
Sb24 -0.01494 0.00171 -0.01124

Sb4 moved by 0.00132 0.01494 -0.00001
O1 -0.00837 0.02652 0.01280
O2 0.00856 0.01825 0.02355
O3 0.00328 0.00293 0.00386
O4 0.00395 -0.00331 -0.00084
O5 -0.00626 -0.00562 0.00120
O6 -0.00157 -0.00819 0.00049
O7 -0.00074 -0.01869 -0.00001
O8 -0.00703 -0.00529 0.00901
O9 -0.00181 -0.00384 -0.00345
O10 0.00630 -0.00156 0.00870
O11 -0.04049 0.07058 -0.02118
O12 0.06298 0.16245 0.01438
O13 -0.01448 -0.00193 -0.00234
O14 -0.00054 -0.00425 -0.00204
O15 -0.00406 -0.00073 0.00276
O16 0.00333 -0.00034 -0.00363
O17 0.00434 -0.00147 0.00580
O18 -0.00228 0.00376 -0.00345
O19 0.00565 0.00234 -0.00148
O20 -0.00243 0.00061 -0.00176
O21 0.00050 0.00084 0.00132
O22 0.00401 -0.00350 -0.00206
O23 -0.00006 -0.00968 0.00502
O24 -0.00151 -0.00064 0.00303
O25 0.00082 -0.00142 0.00409
O26 -0.00143 0.00128 0.00214
O27 0.00065 -0.00200 0.00142
O28 0.00152 0.00003 0.00218
O29 -0.00214 -0.00541 -0.00033
O30 0.00121 0.00087 -0.00171
O31 0.00098 0.00028 -0.00295
O32 -0.00029 -0.00183 0.00165
O33 -0.00023 0.00287 0.00264
O34 0.00126 -0.00032 -0.00059
O35 0.00222 0.00638 -0.00448
O36 -0.00025 -0.00148 -0.00210
O37 0.00187 0.00181 -0.00021
O38 0.00038 -0.00077 -0.00108
Zn1 -0.00951 0.00135 0.00014
Zn2 -0.00085 -0.00347 0.00238
Sb1 -0.00454 0.02625 0.00367
Sb2 0.00220 0.00334 -0.00491
Sb3 0.02585 0.02690 0.02407
Sb4 -0.01075 -0.35265 -0.01540
Sb5 0.00161 0.00015 -0.00673
Sb6 -0.02835 0.05598 -0.03087
Sb7 0.00211 0.00012 -0.01938
Sb8 0.00847 0.00577 -0.00812
Sb9 0.00702 -0.00325 0.00332
Sb10 0.00487 0.00180 0.00692
Sb11 -0.00200 0.00540 0.00412
Sb12 -0.00293 -0.00372 0.00440
Sb13 -0.00244 -0.00214 -0.00588
Sb14 0.00650 0.00481 -0.00333
Sb15 0.00105 -0.00151 -0.00519
Sb16 -0.00088 -0.00057 0.00273
Sb17 -0.00546 0.00239 0.00280
Sb18 -0.00049 0.00800 0.00147
Sb19 -0.00041 0.00107 -0.00313
Sb20 0.00530 0.00766 0.00665
Sb21 -0.00039 0.00367 -0.00245
Sb22 -0.00141 -0.00229 0.00065
Sb23 -0.00117 -0.00197 -0.00054
Sb24 -0.01123 -0.00264 -0.00776

Sb4 moved by -0.00132 -0.01494 0.00001
O1 0.01094 -0.02651 -0.01077
O2 -0.00626 -0.01818 -0.02929
O3 0.00115 0.00123 0.00001
O4 0.00008 0.00049 -0.00444
O5 0.00127 0.00473 -0.00215
O6 0.00265 0.00798 0.00105
O7 0.00048 0.02010 -0.00305
O8 0.00383 0.00523 -0.00847
O9 0.00078 0.00471 -0.00056
O10 -0.00763 0.00180 -0.00715
O11 0.03849 -0.07014 0.02023
O12 -0.05616 -0.14659 -0.01475
O13 0.01052 0.00330 -0.00213
O14 0.00277 0.00208 0.00289
O15 0.00134 -0.00002 -0.00101
O16 -0.00500 -0.00018 0.00158
O17 0.00061 0.00406 -0.00293
O18 0.00015 -0.00600 0.00005
O19 -0.00586 -0.00378 0.00043
O20 -0.00252 0.00168 0.00402
O21 -0.00058 -0.00085 0.00046
O22 -0.00129 0.00156 0.00332
O23 -0.00044 0.00490 -0.00028
O24 0.00098 0.00074 -0.00153
O25 0.00299 0.00641 -0.00144
O26 -0.00200 0.00113 -0.00032
O27 -0.00098 0.00434 -0.00078
O28 -0.00490 0.00349 -0.00248
O29 -0.00111 0.00173 -0.00075
O30 0.00296 -0.00113 0.00389
O31 0.00428 -0.00002 0.00640
O32 -0.00100 -0.00240 0.00039
O33 -0.00019 -0.00138 -0.00197
O34 0.00228 -0.00260 0.00176
O35 0.00229 0.00418 -0.00419
O36 -0.00133 0.00099 0.00167
O37 -0.00230 -0.00136 -0.00014
O38 -0.00109 -0.00112 0.00353
Zn1 0.00735 -0.00190 0.00434
Zn2 -0.00076 -0.00129 0.00041
Sb1 0.00234 -0.02420 0.00125
Sb2 -0.00062 -0.00727 -0.00024
Sb3 -0.02260 -0.02712 -0.02210
Sb4 0.00872 0.33841 0.02176
Sb5 0.00047 0.00071 -0.00125
Sb6 0.03233 -0.05408 0.02752
Sb7 -0.00756 0.00034 0.01200
Sb8 -0.00523 -0.00780 0.00972
Sb9 -0.01098 0.00741 0.00051
Sb10 -0.00639 -0.00585 0.00067
Sb11 0.00058 -0.00165 -0.00323
Sb12 0.00323 0.00741 -0.00153
Sb13 0.00002 -0.00362 0.00500
Sb14 -0.00348 -0.00714 0.00388
Sb15 0.00218 0.00290 -0.00011
Sb16 -0.00208 0.00317 -0.00266
Sb17 -0.00095 -0.00219 0.00164
Sb18 0.00263 -0.00336 -0.00818
Sb19 0.00113 -0.00650 0.00166
Sb20 -0.00268 -0.00807 -0.01121
Sb21 0.00171 -0.00493 0.00049
Sb22 -0.00405 0.00226 -0.00210
Sb23 0.00004 0.00040 0.00314
Sb24 0.01443 -0.00068 0.00750

Sb4 moved by 0.00380 0.00517 0.01356
O1 -0.04169 0.02030 0.09805
O2 0.01697 0.01384 0.03587
O3 -0.00064 0.00265 -0.00408
O4 0.00023 0.00294 -0.00011
O5 -0.00528 -0.00047 0.00496
O6 -0.00266 -0.00438 -0.00245
O7 0.00261 -0.00995 0.00395
O8 0.00619 0.00211 -0.00200
O9 -0.00040 -0.00068 -0.00102
O10 -0.00486 0.00934 -0.00188
O11 0.02307 0.01416 0.03245
O12 0.04640 0.08296 0.03936
O13 -0.00693 -0.00227 -0.00086
O14 0.00031 -0.00173 -0.00057
O15 0.00289 0.00009 -0.00316
O16 -0.00056 0.00072 0.00714
O17 -0.00120 0.00717 -0.01060
O18 -0.00055 -0.00599 -0.00021
O19 -0.00383 -0.00189 0.00116
O20 -0.00194 -0.00050 -0.00400
O21 -0.00220 -0.00244 -0.00375
O22 0.00359 -0.00178 0.00272
O23 0.00031 -0.00474 0.00177
O24 0.00269 -0.00004 -0.00478
O25 0.00482 0.01440 -0.00291
O26 -0.00355 0.00644 -0.00387
O27 -0.00033 0.00080 0.00161
O28 -0.00549 0.00383 -0.00263
O29 -0.00106 -0.00257 -0.00088
O30 0.00114 0.00014 -0.00367
O31 0.00063 -0.00047 -0.00563
O32 0.00162 -0.00224 -0.00397
O33 0.00132 0.00186 -0.00083
O34 0.00138 -0.00309 0.00296
O35 0.00295 0.00249 -0.00715
O36 0.00278 -0.00180 0.00213
O37 -0.00158 -0.00172 -0.00286
O38 0.00048 -0.00129 -0.00280
Zn1 0.01804 -0.01059 -0.00151
Zn2 -0.00085 -0.00061 0.00392
Sb1 -0.00412 0.01035 -0.00521
Sb2 0.00299 -0.00278 0.00286
Sb3 0.01429 0.02929 0.00521
Sb4 -0.02036 -0.13793 -0.25374
Sb5 0.00035 0.00114 0.00338
Sb6 -0.02415 -0.02198 -0.01925
Sb7 -0.01866 -0.01332 0.05678
Sb8 -0.00168 -0.00031 -0.00407
Sb9 -0.01932 0.00610 0.00150
Sb10 0.00164 0.00120 0.00157
Sb11 -0.00269 0.00662 0.00487
Sb12 -0.00146 0.00473 -0.00341
Sb13 -0.00048 -0.00443 0.00797
Sb14 0.00106 -0.00478 -0.00585
Sb15 0.00049 -0.00185 0.00910
Sb16 -0.00034 0.00334 0.00665
Sb17 -0.00311 -0.00038 -0.00385
Sb18 -0.00158 0.00618 -0.00093
Sb19 0.00282 -0.00843 0.00445
Sb20 0.00254 0.00885 0.00726
Sb21 0.00117 -0.00252 0.00170
Sb22 -0.00106 0.00106 0.00518
Sb23 -0.00024 -0.00053 0.00481
Sb24 0.01703 -0.00464 0.01312

Sb4 moved by -0.00380 -0.00517 -0.01356
O1 0.04029 -0.02023 -0.09206
O2 -0.01258 -0.01378 -0.03784
O3 0.00503 0.00151 0.00787
O4 0.00383 -0.00568 -0.00512
O5 0.00013 -0.00045 -0.00584
O6 0.00376 0.00428 0.00397
O7 -0.00285 0.01110 -0.00695
O8 -0.00928 -0.00212 0.00238
O9 -0.00063 0.00154 -0.00295
O10 0.00335 -0.00905 0.00322
O11 -0.02400 -0.01388 -0.03260
O12 -0.04524 -0.07799 -0.04160
O13 0.00306 0.00365 -0.00357
O14 0.00193 -0.00043 0.00146
O15 -0.00555 -0.00084 0.00491
O16 -0.00109 -0.00118 -0.00912
O17 0.00607 -0.00446 0.01332
O18 -0.00158 0.00368 -0.00316
O19 0.00355 0.00040 -0.00221
O20 -0.00304 0.00282 0.00621
O21 0.00215 0.00245 0.00558
O22 -0.00075 -0.00016 -0.00157
O23 -0.00082 0.00001 0.00292
O24 -0.00316 0.00015 0.00620
O25 -0.00093 -0.00921 0.00559
O26 0.00013 -0.00408 0.00572
O27 0.00002 0.00155 -0.00085
O28 0.00206 -0.00032 0.00228
O29 -0.00217 -0.00111 -0.00015
O30 0.00305 -0.00041 0.00588
O31 0.00463 0.00074 0.00906
O32 -0.00298 -0.00201 0.00607
O33 -0.00177 -0.00044 0.00144
O34 0.00216 0.00022 -0.00180
O35 0.00156 0.00805 -0.00153
O36 -0.00442 0.00137 -0.00267
O37 0.00112 0.00215 0.00251
O38 -0.00119 -0.00061 0.00527
Zn1 -0.01989 0.00982 0.00591
Zn2 -0.00075 -0.00414 -0.00115
Sb1 0.00187 -0.00781 0.01021
Sb2 -0.00144 -0.00120 -0.00792
Sb3 -0.01121 -0.02942 -0.00366
Sb4 0.02455 0.13605 0.25193
Sb5 0.00174 -0.00029 -0.01126
Sb6 0.02876 0.02256 0.01660
Sb7 0.01287 0.01324 -0.06285
Sb8 0.00482 -0.00173 0.00582
Sb9 0.01517 -0.00188 0.00234
Sb10 -0.00318 -0.00524 0.00597
Sb11 0.00124 -0.00280 -0.00404
Sb12 0.00179 -0.00105 0.00630
Sb13 -0.00191 -0.00131 -0.00872
Sb14 0.00201 0.00242 0.00622
Sb15 0.00278 0.00332 -0.01451
Sb16 -0.00264 -0.00074 -0.00654
Sb17 -0.00338 0.00051 0.00826
Sb18 0.00376 -0.00161 -0.00567
Sb19 -0.00210 0.00289 -0.00596
Sb20 0.00013 -0.00940 -0.01177
Sb21 0.00013 0.00122 -0.00370
Sb22 -0.00441 -0.00108 -0.00661
Sb23 -0.00084 -0.00099 -0.00217
Sb24 -0.01370 0.00143 -0.01327

Sb5 moved by 0.01500 0.00000 0.00002
O1 -0.00044 0.00048 0.00782
O2 -0.00294 0.00093 -0.00041
O3 0.06765 -0.01494 0.07238
O4 0.00197 -0.00398 -0.00420
O5 -0.00492 -0.00009 0.00110
O6 -0.00037 -0.00086 0.00071
O7 -0.00037 0.00096 -0.00155
O8 -0.00294 -0.00032 0.00159
O9 -0.00004 0.00170 -0.00175
O10 -0.00086 0.00019 0.00083
O11 0.00000 -0.00107 0.00125
O12 -0.00084 -0.00009 -0.00117
O13 -0.00101 0.00141 -0.00286
O14 0.00181 -0.00049 -0.00218
O15 0.14061 0.04319 -0.07263
O16 0.00064 0.00037 -0.00255
O17 -0.00349 0.00148 -0.00015
O18 0.00153 -0.00910 0.00123
O19 0.00032 -0.00084 0.00105
O20 -0.00378 0.00191 0.00295
O21 -0.00067 0.00082 0.00144
O22 0.00248 -0.00133 0.00233
O23 -0.00015 -0.00305 0.00593
O24 -0.00143 0.00024 0.00075
O25 -0.00246 0.00580 0.00088
O26 -0.00348 -0.00073 0.00127
O27 -0.00160 0.00139 0.00062
O28 -0.00133 0.00205 0.00013
O29 -0.00242 -0.00210 -0.00190
O30 -0.00126 0.00070 0.00009
O31 -0.00091 0.00063 0.00232
O32 0.00007 -0.00007 0.00169
O33 0.00069 0.00040 0.00003
O34 0.00217 -0.00154 -0.00023
O35 0.03252 -0.04544 -0.02253
O36 -0.00177 -0.00036 0.00156
O37 0.00057 -0.00322 0.00029
O38 0.00176 -0.00282 -0.00042
Zn1 0.00673 0.00293 0.01237
Zn2 -0.00668 -0.00714 0.00501
Sb1 0.00070 0.00078 0.00112
Sb2 0.00187 -0.00223 -0.00175
Sb3 0.00283 -0.00068 0.00207
Sb4 0.00320 0.00176 0.00116
Sb5 -0.23830 0.02556 0.04583
Sb6 0.00353 0.00104 -0.00264
Sb7 0.01874 -0.00362 -0.00684
Sb8 0.00202 0.00074 -0.00069
Sb9 -0.02849 0.00716 -0.03970
Sb10 -0.00517 -0.00030 0.00442
Sb11 0.00212 0.00548 0.00191
Sb12 -0.00118 0.00144 0.00119
Sb13 0.00678 0.00130 -0.00459
Sb14 0.00234 -0.00524 -0.00188
Sb15 0.00162 0.00026 -0.00414
Sb16 0.00668 -0.00323 -0.00226
Sb17 -0.00478 -0.00013 0.00327
Sb18 -0.00010 0.00174 -0.00916
Sb19 0.00485 -0.00385 0.00214
Sb20 0.00288 0.00012 -0.00336
Sb21 0.00209 0.00166 -0.00090
Sb22 0.00143 0.00473 0.00202
Sb23 -0.00312 -0.00088 0.00058
Sb24 0.00210 -0.00160 -0.00086

Sb5 moved by -0.01500 0.00000 -0.00002
O1 0.00269 -0.00034 -0.00532
O2 0.00524 -0.00061 -0.00523
O3 -0.06299 0.01931 -0.07082
O4 0.00209 0.00118 -0.00103
O5 -0.00021 -0.00082 -0.00195
O6 0.00139 0.00063 0.00078
O7 0.00011 0.00017 -0.00148
O8 -0.00023 0.00026 -0.00110
O9 -0.00099 -0.00082 -0.00223
O10 -0.00050 -0.00009 0.00066
O11 0.00047 -0.00001 -0.00038
O12 0.00053 0.00153 -0.00084
O13 -0.00290 -0.00003 -0.00159
O14 0.00043 -0.00164 0.00302
O15 -0.13367 -0.04130 0.06674
O16 -0.00233 -0.00081 0.00049
O17 0.00838 0.00125 0.00289
O18 -0.00360 0.00672 -0.00461
O19 -0.00056 -0.00062 -0.00209
O20 -0.00120 0.00038 -0.00080
O21 0.00057 -0.00080 0.00036
O22 0.00038 -0.00062 -0.00111
O23 -0.00038 -0.00179 -0.00122
O24 0.00082 -0.00014 0.00069
O25 0.00628 -0.00066 0.00181
O26 0.00008 0.00315 0.00052
O27 0.00127 0.00097 0.00012
O28 -0.00205 0.00141 -0.00044
O29 -0.00081 -0.00157 0.00087
O30 0.00545 -0.00097 0.00210
O31 0.00612 -0.00037 0.00101
O32 -0.00138 -0.00411 0.00041
O33 -0.00111 0.00108 0.00058
O34 0.00135 -0.00130 0.00138
O35 -0.02704 0.05562 0.01364
O36 0.00018 -0.00009 -0.00202
O37 -0.00101 0.00364 -0.00061
O38 -0.00243 0.00093 0.00288
Zn1 -0.00873 -0.00360 -0.00803
Zn2 0.00501 0.00217 -0.00216
Sb1 -0.00295 0.00157 0.00379
Sb2 -0.00027 -0.00167 -0.00334
Sb3 0.00016 0.00024 -0.00034
Sb4 -0.00032 0.00093 0.00398
Sb5 0.22993 -0.02704 -0.04340
Sb6 0.00105 -0.00005 -0.00014
Sb7 -0.02413 0.00385 -0.00025
Sb8 0.00116 -0.00269 0.00234
Sb9 0.02396 -0.00288 0.04343
Sb10 0.00359 -0.00370 0.00315
Sb11 -0.00353 -0.00167 -0.00106
Sb12 0.00159 0.00218 0.00166
Sb13 -0.00929 -0.00705 0.00397
Sb14 0.00073 0.00285 0.00226
Sb15 0.00167 0.00111 -0.00123
Sb16 -0.00963 0.00587 0.00244
Sb17 -0.00171 0.00023 0.00115
Sb18 0.00225 0.00288 0.00241
Sb19 -0.00412 -0.00169 -0.00366
Sb20 -0.00022 -0.00054 -0.00105
Sb21 -0.00079 -0.00297 -0.00111
Sb22 -0.00686 -0.00475 -0.00344
Sb23 0.00199 -0.00067 0.00203
Sb24 0.00106 -0.00164 0.00055

Sb5 moved by 0.00132 0.01494 -0.00001
O1 0.00222 -0.00034 0.00164
O2 0.00073 0.00069 -0.00288
O3 -0.00021 0.03541 -0.02925
O4 0.00191 -0.00171 -0.00437
O5 -0.00030 -0.00108 -0.00205
O6 0.00188 0.00231 0.00164
O7 -0.00003 0.00015 -0.00107
O8 -0.00228 -0.00066 0.00188
O9 -0.00060 -0.00285 -0.00139
O10 -0.00023 -0.00043 0.00138
O11 0.00037 -0.00081 0.00068
O12 0.00007 0.00090 -0.00021
O13 -0.00205 0.00172 -0.00211
O14 0.00230 -0.00831 0.00233
O15 0.04569 0.04453 -0.03735
O16 -0.00042 -0.00030 -0.00138
O17 -0.00030 0.00099 0.00047
O18 -0.00222 0.00072 0.00040
O19 -0.00086 -0.00123 -0.00016
O20 -0.00057 0.00176 -0.00341
O21 0.00010 -0.00379 -0.00065
O22 -0.00008 0.00108 -0.00224
O23 -0.00149 0.00332 0.00873
O24 -0.00523 0.00049 0.00180
O25 0.00190 0.00381 0.00095
O26 -0.00175 -0.00207 0.00180
O27 -0.00174 0.00022 -0.00069
O28 -0.00012 0.00026 0.00168
O29 -0.00206 -0.00462 -0.00081
O30 0.00258 -0.00256 0.00320
O31 0.00155 -0.00114 -0.00271
O32 -0.00244 -0.00812 0.00088
O33 -0.00091 -0.00198 0.00167
O34 0.00167 -0.00160 -0.00106
O35 -0.04742 0.29629 0.05808
O36 -0.00003 0.00196 -0.00287
O37 0.00083 -0.00548 0.00012
O38 -0.00656 -0.00562 0.00298
Zn1 0.00218 0.00027 0.00725
Zn2 0.00043 0.03327 -0.00155
Sb1 -0.00203 0.00140 0.00461
Sb2 -0.00019 -0.00419 -0.00569
Sb3 0.00126 -0.00026 -0.00103
Sb4 0.00128 0.00111 0.00345
Sb5 0.00914 -0.40276 -0.00655
Sb6 0.00270 0.00066 -0.00273
Sb7 0.00027 -0.00281 -0.00349
Sb8 0.00190 0.00003 -0.00223
Sb9 -0.00427 -0.00579 -0.00730
Sb10 -0.00096 -0.00102 0.00181
Sb11 0.00130 0.00472 -0.00505
Sb12 0.00075 0.00302 0.00212
Sb13 0.00726 -0.00142 -0.00156
Sb14 -0.00058 0.00300 0.00146
Sb15 0.00264 0.00670 -0.00154
Sb16 -0.01350 0.00808 0.00303
Sb17 -0.00274 -0.00022 0.00429
Sb18 0.00153 -0.00729 0.01047
Sb19 0.00139 -0.00014 -0.00020
Sb20 0.00057 -0.00287 0.00146
Sb21 0.00256 0.00737 0.00265
Sb22 0.00339 0.00585 0.00424
Sb23 -0.00122 0.01088 -0.00262
Sb24 0.00103 0.00051 -0.00093

Sb5 moved by -0.00132 -0.01494 0.00001
O1 0.00010 0.00049 0.00083
O2 0.00155 -0.00038 -0.00284
O3 0.00499 -0.03163 0.03387
O4 0.00216 -0.00114 -0.00081
O5 -0.00484 0.00017 0.00120
O6 -0.00085 -0.00255 -0.00015
O7 -0.00023 0.00099 -0.00198
O8 -0.00088 0.00061 -0.00141
O9 -0.00044 0.00373 -0.00258
O10 -0.00114 0.00053 0.00010
O11 0.00010 -0.00024 0.00016
O12 -0.00037 0.00057 -0.00181
O13 -0.00185 -0.00032 -0.00234
O14 -0.00005 0.00612 -0.00137
O15 -0.04761 -0.04560 0.03836
O16 -0.00129 -0.00017 -0.00073
O17 0.00521 0.00164 0.00234
O18 0.00008 -0.00292 -0.00375
O19 0.00062 -0.00022 -0.00093
O20 -0.00437 0.00053 0.00556
O21 -0.00015 0.00383 0.00245
O22 0.00291 -0.00302 0.00342
O23 0.00098 -0.00820 -0.00400
O24 0.00473 -0.00040 -0.00034
O25 0.00193 0.00124 0.00172
O26 -0.00165 0.00442 0.00003
O27 0.00149 0.00212 0.00143
O28 -0.00330 0.00321 -0.00203
O29 -0.00120 0.00092 -0.00021
O30 0.00156 0.00231 -0.00100
O31 0.00364 0.00141 0.00604
O32 0.00114 0.00387 0.00112
O33 0.00050 0.00343 -0.00111
O34 0.00184 -0.00125 0.00220
O35 0.04601 -0.26544 -0.05888
O36 -0.00154 -0.00241 0.00239
O37 -0.00129 0.00595 -0.00047
O38 0.00571 0.00371 -0.00049
Zn1 -0.00416 -0.00079 -0.00273
Zn2 -0.00207 -0.03733 0.00434
Sb1 -0.00023 0.00097 0.00032
Sb2 0.00179 0.00032 0.00060
Sb3 0.00170 -0.00023 0.00276
Sb4 0.00158 0.00155 0.00178
Sb5 -0.00203 0.38360 -0.00974
Sb6 0.00187 0.00030 -0.00003
Sb7 -0.00585 0.00311 -0.00355
Sb8 0.00128 -0.00199 0.00394
Sb9 -0.00025 0.00967 0.01160
Sb10 -0.00057 -0.00303 0.00568
Sb11 -0.00264 -0.00096 0.00582
Sb12 -0.00033 0.00060 0.00078
Sb13 -0.00957 -0.00423 0.00066
Sb14 0.00368 -0.00532 -0.00105
Sb15 0.00054 -0.00528 -0.00378
Sb16 0.01051 -0.00553 -0.00288
Sb17 -0.00373 0.00037 0.00012
Sb18 0.00060 0.01188 -0.01708
Sb19 -0.00068 -0.00529 -0.00132
Sb20 0.00207 0.00246 -0.00586
Sb21 -0.00133 -0.00861 -0.00473
Sb22 -0.00872 -0.00592 -0.00558
Sb23 0.00018 -0.01248 0.00535
Sb24 0.00214 -0.00377 0.00066

Sb5 moved by 0.00380 0.00517 0.01356
O1 0.01160 0.00066 0.00249
O2 -0.00428 0.00022 -0.00679
O3 0.07685 -0.02371 0.16300
O4 0.00104 -0.01045 -0.00465
O5 0.00049 -0.00147 -0.00315
O6 0.00019 -0.00006 -0.00081
O7 -0.00042 0.00170 -0.00352
O8 0.00180 0.00095 -0.00278
O9 0.00025 -0.00240 -0.00117
O10 -0.00198 0.00136 -0.00108
O11 -0.00026 0.00244 -0.00237
O12 -0.00041 0.00272 -0.00274
O13 -0.00400 0.00410 -0.00416
O14 0.00126 -0.00481 0.00651
O15 -0.00744 0.00318 0.03745
O16 -0.00113 -0.00192 -0.01028
O17 0.00294 -0.00171 0.00889
O18 -0.00017 0.01024 -0.00245
O19 -0.00024 -0.00001 -0.00390
O20 0.00043 0.00009 -0.00175
O21 0.00184 -0.00236 0.00028
O22 -0.00255 -0.00051 -0.00624
O23 0.00029 0.00263 -0.00265
O24 0.00255 0.00087 0.00179
O25 0.00399 0.00014 0.00321
O26 -0.00084 0.00179 0.00341
O27 -0.00083 0.00073 0.00109
O28 -0.00328 0.00267 -0.00118
O29 -0.00050 -0.00400 0.00154
O30 0.00304 -0.00267 0.00540
O31 0.00145 -0.00118 -0.00165
O32 -0.00125 -0.00680 0.00101
O33 -0.00078 0.00132 0.00005
O34 0.00168 -0.00153 -0.00397
O35 -0.02426 0.15156 0.05842
O36 0.00094 0.00036 -0.00640
O37 -0.00011 -0.00187 -0.00255
O38 -0.00574 -0.00333 0.00713
Zn1 0.01778 0.01181 0.02156
Zn2 0.00345 0.01696 -0.00918
Sb1 -0.00175 0.00162 0.00750
Sb2 0.00273 -0.00343 -0.00025
Sb3 0.00452 -0.00440 0.00174
Sb4 0.00145 -0.00110 0.01091
Sb5 -0.00416 -0.13701 -0.32714
Sb6 0.00169 -0.00205 0.00297
Sb7 -0.00846 0.00385 -0.00861
Sb8 -0.00033 -0.00743 0.00744
Sb9 -0.05417 -0.01770 0.05107
Sb10 0.00192 -0.00751 0.00441
Sb11 -0.00233 0.00093 -0.00852
Sb12 0.00095 0.00082 0.00828
Sb13 -0.00787 -0.00796 -0.00924
Sb14 -0.00205 0.00478 0.00093
Sb15 0.00072 0.00336 -0.00093
Sb16 -0.01274 0.00618 -0.00062
Sb17 -0.00213 0.00296 0.00979
Sb18 -0.00008 0.00673 0.01724
Sb19 -0.00074 0.00015 -0.00478
Sb20 -0.00014 -0.00012 0.00328
Sb21 0.00275 0.00789 -0.00689
Sb22 0.00286 0.00494 -0.00040
Sb23 0.00170 -0.00080 0.00086
Sb24 0.00230 -0.00242 0.00317

Sb5 moved by -0.00380 -0.00517 -0.01356
O1 -0.00942 -0.00054 -0.00008
O2 0.00663 0.00008 0.00107
O3 -0.07899 0.03076 -0.17335
O4 0.00306 0.00776 -0.00061
O5 -0.00558 0.00055 0.00226
O6 0.00084 -0.00018 0.00229
O7 0.00016 -0.00056 0.00046
O8 -0.00492 -0.00099 0.00324
O9 -0.00130 0.00329 -0.00283
O10 0.00061 -0.00124 0.00256
O11 0.00073 -0.00351 0.00323
O12 0.00010 -0.00127 0.00070
O13 0.00008 -0.00274 -0.00031
O14 0.00098 0.00263 -0.00570
O15 0.00455 -0.00390 -0.03577
O16 -0.00057 0.00147 0.00823
O17 0.00198 0.00440 -0.00609
O18 -0.00197 -0.01254 -0.00100
O19 -0.00002 -0.00145 0.00285
O20 -0.00534 0.00218 0.00396
O21 -0.00192 0.00240 0.00156
O22 0.00537 -0.00143 0.00739
O23 -0.00080 -0.00734 0.00740
O24 -0.00300 -0.00076 -0.00032
O25 -0.00014 0.00493 -0.00055
O26 -0.00259 0.00063 -0.00156
O27 0.00048 0.00162 -0.00038
O28 -0.00010 0.00081 0.00090
O29 -0.00275 0.00033 -0.00257
O30 0.00110 0.00241 -0.00319
O31 0.00374 0.00143 0.00503
O32 -0.00005 0.00260 0.00111
O33 0.00036 0.00018 0.00061
O34 0.00182 -0.00132 0.00512
O35 0.02622 -0.13433 -0.06644
O36 -0.00247 -0.00081 0.00587
O37 -0.00034 0.00232 0.00225
O38 0.00504 0.00146 -0.00461
Zn1 -0.02003 -0.01248 -0.01739
Zn2 -0.00514 -0.02180 0.01194
Sb1 -0.00054 0.00073 -0.00253
Sb2 -0.00110 -0.00049 -0.00484
Sb3 -0.00153 0.00396 0.00003
Sb4 0.00142 0.00378 -0.00574
Sb5 0.01515 0.12780 0.33341
Sb6 0.00287 0.00302 -0.00570
Sb7 0.00283 -0.00358 0.00166
Sb8 0.00348 0.00530 -0.00569
Sb9 0.05073 0.02226 -0.04761
Sb10 -0.00347 0.00350 0.00317
Sb11 0.00090 0.00281 0.00938
Sb12 -0.00053 0.00283 -0.00543
Sb13 0.00548 0.00220 0.00831
Sb14 0.00515 -0.00711 -0.00049
Sb15 0.00251 -0.00198 -0.00448
Sb16 0.00986 -0.00362 0.00067
Sb17 -0.00431 -0.00285 -0.00537
Sb18 0.00214 -0.00194 -0.02366
Sb19 0.00146 -0.00564 0.00323
Sb20 0.00276 -0.00026 -0.00769
Sb21 -0.00146 -0.00923 0.00499
Sb22 -0.00827 -0.00496 -0.00109
Sb23 -0.00282 -0.00075 0.00169
Sb24 0.00086 -0.00083 -0.00349

Sb6 moved by 0.01500 0.00000 0.00002
O1 0.00577 -0.00057 0.00088
O2 0.00304 0.00681 -0.00498
O3 0.00097 0.00224 0.00232
O4 0.00053 -0.00101 -0.00141
O5 0.00225 0.00032 -0.00017
O6 0.00898 0.01468 -0.00111
O7 -0.00154 -0.00996 -0.00752
O8 0.08858 -0.00310 -0.09240
O9 0.00110 -0.00026 -0.00208
O10 0.02508 0.00451 0.01220
O11 0.03979 0.01638 0.01056
O12 0.00898 0.01113 -0.01555
O13 -0.01542 -0.00250 -0.00111
O14 -0.00193 -0.00179 0.00318
O15 -0.00126 -0.00071 0.00173
O16 -0.00223 -0.00025 0.00038
O17 0.00508 0.00248 0.00171
O18 -0.00320 -0.00146 0.00035
O19 -0.01057 -0.00634 0.00259
O20 0.00128 0.00041 0.00037
O21 0.00162 0.00073 0.00165
O22 -0.00263 -0.00288 0.00020
O23 -0.00327 -0.01282 0.00811
O24 0.00987 0.00102 -0.01068
O25 0.00324 0.00329 0.00076
O26 0.00066 0.00123 0.00366
O27 -0.00027 -0.00069 -0.00229
O28 -0.01795 -0.00260 -0.01100
O29 -0.00085 -0.00176 -0.00083
O30 0.00361 -0.00004 -0.00077
O31 0.00426 0.00021 -0.00071
O32 -0.00303 -0.00202 0.00307
O33 -0.00495 0.00748 0.01027
O34 -0.00036 -0.00117 0.00113
O35 0.00206 0.00494 -0.00388
O36 0.00191 -0.00573 0.00177
O37 -0.00487 -0.00093 -0.00254
O38 -0.00001 -0.00065 -0.00080
Zn1 0.00110 -0.00143 0.00185
Zn2 -0.00003 -0.00225 0.00113
Sb1 -0.00328 0.01529 0.00363
Sb2 0.01581 -0.03100 0.02488
Sb3 0.02451 0.00431 0.02385
Sb4 -0.02589 -0.02677 -0.00851
Sb5 0.00227 0.00074 -0.00506
Sb6 -0.21836 -0.02267 0.07551
Sb7 -0.00590 -0.00009 0.00032
Sb8 0.04676 0.00354 -0.02662
Sb9 -0.00172 0.00538 -0.00143
Sb10 0.01332 0.00129 -0.00273
Sb11 -0.00445 0.00242 -0.00138
Sb12 0.00860 0.00326 0.00073
Sb13 -0.01549 -0.00088 -0.00825
Sb14 -0.00052 -0.00294 -0.00021
Sb15 -0.00122 -0.00516 -0.00835
Sb16 -0.00473 0.00168 0.00326
Sb17 0.00137 -0.00005 0.00082
Sb18 0.00241 0.00829 -0.00376
Sb19 -0.00199 -0.00228 0.00236
Sb20 -0.00963 -0.00472 -0.00405
Sb21 0.00243 -0.00078 -0.00117
Sb22 -0.00267 -0.00032 0.00252
Sb23 0.01066 0.00009 0.00264
Sb24 0.02231 0.03642 0.02098

Sb6 moved by -0.01500 0.00000 -0.00002
O1 -0.00360 0.00067 0.00174
O2 -0.00072 -0.00644 -0.00066
O3 0.00345 0.00193 0.00147
O4 0.00355 -0.00178 -0.00383
O5 -0.00733 -0.00122 -0.00067
O6 -0.00809 -0.01492 0.00255
O7 0.00144 0.01094 0.00442
O8 -0.08781 0.00330 0.08654
O9 -0.00221 0.00114 -0.00187
O10 -0.03012 -0.00464 -0.01397
O11 -0.03890 -0.01732 -0.00966
O12 -0.00813 -0.01020 0.01381
O13 0.01150 0.00389 -0.00336
O14 0.00416 -0.00040 -0.00237
O15 -0.00138 -0.00003 -0.00010
O16 0.00054 -0.00019 -0.00241
O17 -0.00020 0.00020 0.00102
O18 0.00105 -0.00087 -0.00374
O19 0.01034 0.00491 -0.00361
O20 -0.00619 0.00187 0.00181
O21 -0.00168 -0.00071 0.00015
O22 0.00547 0.00091 0.00100
O23 0.00282 0.00803 -0.00338
O24 -0.01039 -0.00094 0.01215
O25 0.00060 0.00182 0.00191
O26 -0.00409 0.00115 -0.00185
O27 -0.00004 0.00301 0.00299
O28 0.01446 0.00606 0.01064
O29 -0.00239 -0.00191 -0.00021
O30 0.00056 -0.00022 0.00297
O31 0.00097 0.00006 0.00404
O32 0.00170 -0.00222 -0.00101
O33 0.00458 -0.00601 -0.00960
O34 0.00386 -0.00166 0.00005
O35 0.00245 0.00558 -0.00482
O36 -0.00343 0.00526 -0.00223
O37 0.00442 0.00138 0.00225
O38 -0.00072 -0.00124 0.00327
Zn1 -0.00317 0.00075 0.00260
Zn2 -0.00156 -0.00250 0.00168
Sb1 0.00092 -0.01273 0.00128
Sb2 -0.01435 0.02732 -0.03020
Sb3 -0.02132 -0.00485 -0.02176
Sb4 0.02836 0.02944 0.01342
Sb5 -0.00020 0.00013 -0.00283
Sb6 0.22099 0.02409 -0.06817
Sb7 0.00046 0.00030 -0.00734
Sb8 -0.04311 -0.00547 0.02766
Sb9 -0.00253 -0.00119 0.00533
Sb10 -0.01481 -0.00529 0.01039
Sb11 0.00308 0.00136 0.00220
Sb12 -0.00819 0.00035 0.00209
Sb13 0.01313 -0.00486 0.00754
Sb14 0.00362 0.00057 0.00060
Sb15 0.00444 0.00659 0.00303
Sb16 0.00173 0.00092 -0.00312
Sb17 -0.00783 0.00018 0.00358
Sb18 -0.00031 -0.00363 -0.00288
Sb19 0.00271 -0.00320 -0.00386
Sb20 0.01223 0.00428 -0.00036
Sb21 -0.00114 -0.00046 -0.00079
Sb22 -0.00274 0.00026 -0.00396
Sb23 -0.01175 -0.00162 -0.00005
Sb24 -0.01918 -0.03991 -0.02154

Sb6 moved by 0.00132 0.01494 -0.00001
O1 -0.00200 -0.00507 0.01686
O2 0.00419 -0.00133 0.00757
O3 0.00117 0.00167 0.00471
O4 0.00267 -0.00259 -0.00395
O5 -0.00280 -0.00526 -0.00510
O6 0.01062 -0.01718 0.01081
O7 -0.00883 0.00385 -0.01068
O8 -0.00124 0.02196 -0.00215
O9 0.00121 0.00075 -0.00549
O10 0.01085 0.03069 0.01362
O11 0.03310 0.15098 0.02747
O12 0.00606 0.02722 0.01239
O13 0.00245 0.00425 -0.00284
O14 0.00234 0.00011 0.00001
O15 -0.00289 -0.00066 0.00418
O16 0.00070 -0.00319 -0.00136
O17 0.00434 0.00003 0.00482
O18 -0.00187 0.00307 -0.00030
O19 -0.00543 -0.00212 -0.00198
O20 -0.00416 -0.00039 0.00470
O21 -0.00103 -0.00164 -0.00015
O22 -0.00050 -0.00214 0.00072
O23 -0.00033 -0.00267 0.00308
O24 -0.00068 0.00175 0.00369
O25 0.00104 -0.00115 0.00099
O26 -0.00104 0.00365 0.00139
O27 -0.00006 0.00156 -0.00013
O28 -0.00544 0.00926 0.00010
O29 -0.00260 -0.00171 -0.00210
O30 0.00199 -0.00026 0.00060
O31 0.00341 -0.00297 0.00535
O32 0.00106 -0.00136 -0.00082
O33 -0.00324 0.00452 0.00501
O34 0.00280 -0.00458 0.00071
O35 0.00200 0.00593 -0.00332
O36 -0.00486 -0.00706 0.00075
O37 -0.00153 -0.00073 -0.00219
O38 0.00084 -0.00078 0.00002
Zn1 -0.00319 0.00205 0.00195
Zn2 -0.00134 -0.00251 0.00135
Sb1 0.00848 0.01428 0.00808
Sb2 -0.01549 -0.01378 -0.01340
Sb3 -0.00461 -0.02025 -0.00341
Sb4 -0.03234 0.05617 -0.03582
Sb5 0.00169 0.00059 -0.00704
Sb6 -0.03881 -0.26037 -0.04556
Sb7 -0.00458 0.00491 -0.01257
Sb8 0.01497 -0.00445 -0.00271
Sb9 0.00764 0.00358 -0.00554
Sb10 -0.00462 -0.00942 0.00521
Sb11 -0.00087 -0.00207 0.00473
Sb12 0.00037 0.00522 0.00265
Sb13 -0.00186 -0.00495 -0.00800
Sb14 0.00009 0.00375 0.00747
Sb15 -0.00075 -0.00161 0.00266
Sb16 -0.00056 0.00276 -0.00332
Sb17 -0.00444 0.00440 0.00287
Sb18 0.00509 0.00505 -0.00576
Sb19 0.00087 -0.00175 -0.00022
Sb20 0.00614 0.02099 -0.00475
Sb21 0.00026 -0.00078 -0.00051
Sb22 -0.00461 0.00131 -0.00085
Sb23 0.00084 -0.00203 0.00134
Sb24 0.02933 -0.00748 0.02415

Sb6 moved by -0.00132 -0.01494 0.00001
O1 0.00417 0.00526 -0.01441
O2 -0.00193 0.00160 -0.01329
O3 0.00327 0.00249 -0.00093
O4 0.00140 -0.00018 -0.00133
O5 -0.00230 0.00430 0.00412
O6 -0.00928 0.01669 -0.00903
O7 0.00845 -0.00258 0.00757
O8 -0.00231 -0.02216 0.00334
O9 -0.00221 0.00018 0.00148
O10 -0.01225 -0.03039 -0.01217
O11 -0.03623 -0.16887 -0.02862
O12 -0.00587 -0.02655 -0.01426
O13 -0.00636 -0.00287 -0.00161
O14 -0.00011 -0.00227 0.00089
O15 0.00028 -0.00009 -0.00257
O16 -0.00240 0.00274 -0.00065
O17 0.00052 0.00267 -0.00211
O18 -0.00029 -0.00548 -0.00304
O19 0.00517 0.00062 0.00097
O20 -0.00083 0.00267 -0.00244
O21 0.00096 0.00163 0.00196
O22 0.00331 0.00022 0.00050
O23 -0.00015 -0.00193 0.00159
O24 0.00020 -0.00159 -0.00226
O25 0.00278 0.00626 0.00164
O26 -0.00240 -0.00129 0.00040
O27 -0.00027 0.00079 0.00084
O28 0.00201 -0.00583 -0.00051
O29 -0.00065 -0.00191 0.00103
O30 0.00221 -0.00001 0.00165
O31 0.00185 0.00318 -0.00190
O32 -0.00240 -0.00290 0.00290
O33 0.00289 -0.00316 -0.00449
O34 0.00073 0.00172 0.00047
O35 0.00251 0.00459 -0.00537
O36 0.00319 0.00654 -0.00118
O37 0.00110 0.00116 0.00188
O38 -0.00157 -0.00110 0.00247
Zn1 0.00114 -0.00272 0.00250
Zn2 -0.00026 -0.00223 0.00143
Sb1 -0.01051 -0.01181 -0.00307
Sb2 0.01689 0.00933 0.00827
Sb3 0.00751 0.01969 0.00511
Sb4 0.03583 -0.05454 0.04151
Sb5 0.00038 0.00027 -0.00084
Sb6 0.04672 0.28028 0.04364
Sb7 -0.00080 -0.00470 0.00562
Sb8 -0.01214 0.00229 0.00444
Sb9 -0.01202 0.00069 0.00950
Sb10 0.00314 0.00539 0.00226
Sb11 -0.00052 0.00576 -0.00399
Sb12 0.00005 -0.00154 0.00017
Sb13 -0.00050 -0.00086 0.00734
Sb14 0.00291 -0.00612 -0.00690
Sb15 0.00403 0.00314 -0.00801
Sb16 -0.00243 -0.00015 0.00339
Sb17 -0.00206 -0.00428 0.00155
Sb18 -0.00287 -0.00050 -0.00096
Sb19 -0.00012 -0.00375 -0.00126
Sb20 -0.00339 -0.02100 0.00021
Sb21 0.00104 -0.00052 -0.00144
Sb22 -0.00086 -0.00133 -0.00062
Sb23 -0.00198 0.00054 0.00131
Sb24 -0.02639 0.00452 -0.02468

Sb6 moved by 0.00380 0.00517 0.01356
O1 0.00372 0.00042 0.00403
O2 0.00290 0.00525 -0.00397
O3 0.00181 0.00301 0.00018
O4 0.00105 -0.00191 -0.00268
O5 -0.00132 -0.00689 -0.00319
O6 0.00777 0.00696 0.01137
O7 -0.01322 -0.00876 -0.00578
O8 -0.05933 0.01257 0.11643
O9 0.00141 -0.00129 -0.00497
O10 0.03133 0.01945 0.04748
O11 0.02945 0.08216 0.04727
O12 -0.01055 0.02965 0.00011
O13 -0.01006 0.00055 0.00006
O14 0.00070 -0.00300 -0.00207
O15 -0.00055 0.00042 -0.00097
O16 -0.00094 -0.00164 0.00196
O17 -0.00008 0.00032 -0.00423
O18 0.00129 0.00192 -0.00201
O19 -0.00857 -0.00568 0.00332
O20 -0.00222 0.00079 0.00104
O21 -0.00150 -0.00194 -0.00217
O22 -0.00065 -0.00165 0.00507
O23 0.00154 0.00373 0.00050
O24 0.00525 0.00129 -0.00725
O25 0.00019 0.00185 -0.00180
O26 -0.00094 0.00037 -0.00261
O27 -0.00008 -0.00099 -0.00301
O28 -0.00954 -0.00120 -0.00874
O29 -0.00366 -0.00547 -0.00542
O30 0.00020 0.00104 -0.00640
O31 0.00263 -0.00018 -0.00015
O32 0.00023 -0.00358 -0.00254
O33 -0.00040 0.00000 -0.00119
O34 0.00141 -0.00317 0.00235
O35 0.00256 0.00562 -0.00548
O36 -0.00087 -0.00226 0.00712
O37 -0.00279 -0.00297 -0.00267
O38 0.00228 -0.00106 -0.00700
Zn1 0.00048 -0.00107 0.00212
Zn2 -0.00191 -0.00202 0.00460
Sb1 0.00610 0.01871 -0.00127
Sb2 0.00997 -0.02789 0.01418
Sb3 0.02451 -0.00223 0.02127
Sb4 -0.02361 -0.01150 -0.01944
Sb5 0.00040 -0.00056 -0.00018
Sb6 0.00445 -0.14288 -0.25276
Sb7 -0.00264 -0.00136 0.00175
Sb8 -0.00616 -0.00381 -0.00556
Sb9 -0.00257 -0.00134 0.00057
Sb10 -0.00378 -0.00122 0.00222
Sb11 -0.00315 0.00433 0.01841
Sb12 0.00464 0.00578 -0.00128
Sb13 -0.00533 -0.00500 0.01192
Sb14 -0.00053 0.00470 0.00738
Sb15 -0.00076 0.00560 0.00473
Sb16 0.00086 0.00170 0.00363
Sb17 -0.00237 0.00215 -0.00161
Sb18 0.00276 -0.00072 -0.00861
Sb19 0.00393 0.00035 0.00721
Sb20 -0.00320 -0.00007 -0.00701
Sb21 0.00056 0.00171 0.00295
Sb22 -0.00312 -0.00029 0.00608
Sb23 0.00282 0.00327 0.00673
Sb24 0.02725 0.02993 0.02001

Sb6 moved by -0.00380 -0.00517 -0.01356
O1 -0.00158 -0.00030 -0.00139
O2 -0.00058 -0.00495 -0.00158
O3 0.00262 0.00116 0.00362
O4 0.00301 -0.00088 -0.00254
O5 -0.00377 0.00587 0.00230
O6 -0.00688 -0.00702 -0.01005
O7 0.01265 0.00977 0.00261
O8 0.06029 -0.01207 -0.11936
O9 -0.00242 0.00216 0.00100
O10 -0.03689 -0.01969 -0.04936
O11 -0.02950 -0.08687 -0.04608
O12 0.01057 -0.02808 -0.00161
O13 0.00613 0.00083 -0.00448
O14 0.00154 0.00083 0.00296
O15 -0.00208 -0.00116 0.00261
O16 -0.00075 0.00121 -0.00397
O17 0.00496 0.00235 0.00697
O18 -0.00339 -0.00424 -0.00132
O19 0.00834 0.00422 -0.00439
O20 -0.00272 0.00151 0.00110
O21 0.00143 0.00196 0.00396
O22 0.00347 -0.00031 -0.00384
O23 -0.00200 -0.00841 0.00417
O24 -0.00574 -0.00123 0.00869
O25 0.00363 0.00323 0.00446
O26 -0.00252 0.00202 0.00445
O27 -0.00025 0.00332 0.00372
O28 0.00609 0.00460 0.00834
O29 0.00041 0.00173 0.00433
O30 0.00393 -0.00128 0.00849
O31 0.00257 0.00048 0.00343
O32 -0.00156 -0.00068 0.00460
O33 0.00006 0.00138 0.00173
O34 0.00209 0.00033 -0.00119
O35 0.00197 0.00492 -0.00323
O36 -0.00066 0.00183 -0.00753
O37 0.00237 0.00340 0.00235
O38 -0.00297 -0.00083 0.00939
Zn1 -0.00254 0.00041 0.00232
Zn2 0.00028 -0.00274 -0.00181
Sb1 -0.00828 -0.01603 0.00608
Sb2 -0.00846 0.02421 -0.01928
Sb3 -0.02129 0.00139 -0.01938
Sb4 0.02632 0.01443 0.02433
Sb5 0.00166 0.00143 -0.00770
Sb6 0.00145 0.14728 0.25665
Sb7 -0.00276 0.00159 -0.00881
Sb8 0.00901 0.00175 0.00722
Sb9 -0.00168 0.00558 0.00330
Sb10 0.00228 -0.00281 0.00523
Sb11 0.00168 -0.00051 -0.01739
Sb12 -0.00425 -0.00215 0.00412
Sb13 0.00303 -0.00067 -0.01270
Sb14 0.00356 -0.00699 -0.00689
Sb15 0.00407 -0.00421 -0.01009
Sb16 -0.00381 0.00087 -0.00345
Sb17 -0.00407 -0.00203 0.00601
Sb18 -0.00066 0.00530 0.00196
Sb19 -0.00317 -0.00582 -0.00870
Sb20 0.00579 -0.00044 0.00259
Sb21 0.00075 -0.00297 -0.00493
Sb22 -0.00229 0.00022 -0.00743
Sb23 -0.00395 -0.00476 -0.00409
Sb24 -0.02455 -0.03346 -0.02052

Sb7 moved by 0.01500 0.00000 0.00002
O1 0.03118 -0.00098 -0.00389
O2 0.09870 -0.01017 -0.06549
O3 -0.01729 -0.00095 -0.00009
O4 -0.00125 0.00179 -0.00051
O5 0.00190 -0.00261 -0.00431
O6 0.00101 -0.00022 -0.00018
O7 0.00056 -0.00157 0.00102
O8 -0.00125 0.00086 -0.00272
O9 -0.00200 -0.00168 -0.00288
O10 -0.00043 0.00088 0.00047
O11 0.00400 -0.00186 -0.00497
O12 0.00508 -0.00123 0.00461
O13 -0.00608 0.00001 -0.00146
O14 -0.00068 0.00287 0.00268
O15 -0.02323 0.00140 0.00956
O16 -0.00507 -0.00010 0.00181
O17 0.02029 0.00391 -0.01905
O18 -0.00408 0.00873 -0.00386
O19 -0.00060 -0.00063 -0.00203
O20 -0.00290 0.00027 -0.00012
O21 0.00012 -0.00045 0.00065
O22 0.00095 -0.00107 0.00034
O23 -0.00143 -0.00298 0.00271
O24 0.00872 -0.00112 -0.00375
O25 0.04672 0.04554 0.01925
O26 -0.00242 0.01234 -0.00441
O27 0.00513 0.00313 0.00002
O28 -0.00115 0.00259 0.00032
O29 0.00034 -0.00335 0.00464
O30 0.00548 -0.00103 0.00334
O31 0.00521 -0.00080 0.00192
O32 -0.00279 -0.00117 0.00187
O33 -0.00150 0.00096 0.00142
O34 0.00158 -0.00151 0.00178
O35 -0.00160 0.01013 -0.00121
O36 -0.00060 -0.00030 -0.00012
O37 -0.00037 0.00117 0.00079
O38 0.00014 0.00013 0.00297
Zn1 0.02960 -0.00618 -0.00791
Zn2 0.00110 -0.00593 0.00116
Sb1 -0.00742 0.00229 0.00315
Sb2 -0.00142 -0.00223 -0.00154
Sb3 0.00401 0.00910 -0.00440
Sb4 -0.04531 0.01026 -0.00502
Sb5 0.02224 0.00158 -0.01646
Sb6 -0.00088 -0.00115 0.00021
Sb7 -0.19212 -0.04482 0.05672
Sb8 0.00291 -0.00116 0.00041
Sb9 0.03533 -0.00524 0.01858
Sb10 0.00644 -0.00466 0.00530
Sb11 -0.00317 -0.00397 -0.00253
Sb12 0.00156 0.00261 0.00012
Sb13 0.00660 -0.00353 0.03341
Sb14 0.00983 0.01268 0.00675
Sb15 0.00430 -0.00221 -0.00243
Sb16 -0.00249 0.00534 0.00304
Sb17 -0.00134 -0.00039 0.00072
Sb18 0.00233 0.00274 -0.00376
Sb19 -0.03532 -0.01007 -0.01667
Sb20 0.00084 0.00038 -0.00110
Sb21 0.00556 -0.01125 -0.00424
Sb22 -0.00575 -0.00181 -0.00474
Sb23 0.00128 -0.00051 -0.00048
Sb24 0.00086 -0.00280 0.00057

Sb7 moved by -0.01500 0.00000 -0.00002
O1 -0.03019 0.00147 0.00506
O2 -0.09222 0.01060 0.05377
O3 0.02179 0.00514 0.00406
O4 0.00533 -0.00453 -0.00473
O5 -0.00705 0.00169 0.00341
O6 0.00000 -0.00001 0.00166
O7 -0.00081 0.00269 -0.00407
O8 -0.00190 -0.00090 0.00317
O9 0.00094 0.00253 -0.00111
O10 -0.00095 -0.00077 0.00101
O11 -0.00354 0.00083 0.00579
O12 -0.00539 0.00276 -0.00666
O13 0.00222 0.00136 -0.00299
O14 0.00293 -0.00508 -0.00182
O15 0.02099 -0.00219 -0.00811
O16 0.00342 -0.00035 -0.00384
O17 -0.01360 -0.00255 0.02251
O18 0.00196 -0.01122 0.00053
O19 0.00035 -0.00084 0.00101
O20 -0.00203 0.00201 0.00232
O21 -0.00014 0.00050 0.00117
O22 0.00191 -0.00087 0.00083
O23 0.00093 -0.00180 0.00197
O24 -0.00916 0.00120 0.00524
O25 -0.04283 -0.04180 -0.01676
O26 -0.00099 -0.00994 0.00628
O27 -0.00538 -0.00079 0.00068
O28 -0.00225 0.00089 -0.00064
O29 -0.00364 -0.00047 -0.00567
O30 -0.00132 0.00074 -0.00113
O31 -0.00001 0.00105 0.00142
O32 0.00148 -0.00307 0.00019
O33 0.00109 0.00050 -0.00080
O34 0.00192 -0.00133 -0.00062
O35 0.00620 0.00026 -0.00757
O36 -0.00096 -0.00014 -0.00039
O37 -0.00008 -0.00072 -0.00111
O38 -0.00091 -0.00205 -0.00048
Zn1 -0.03150 0.00542 0.01200
Zn2 -0.00271 0.00128 0.00162
Sb1 0.00513 0.00013 0.00185
Sb2 0.00309 -0.00168 -0.00356
Sb3 -0.00110 -0.00958 0.00613
Sb4 0.04819 -0.00768 0.01037
Sb5 -0.02066 -0.00075 0.00895
Sb6 0.00547 0.00210 -0.00295
Sb7 0.18174 0.04751 -0.05631
Sb8 0.00026 -0.00086 0.00127
Sb9 -0.03985 0.00961 -0.01555
Sb10 -0.00803 0.00069 0.00225
Sb11 0.00190 0.00782 0.00338
Sb12 -0.00115 0.00102 0.00272
Sb13 -0.00901 -0.00229 -0.03405
Sb14 -0.00655 -0.01503 -0.00629
Sb15 -0.00109 0.00362 -0.00292
Sb16 -0.00053 -0.00272 -0.00292
Sb17 -0.00514 0.00050 0.00368
Sb18 -0.00024 0.00190 -0.00282
Sb19 0.03583 0.00476 0.01503
Sb20 0.00181 -0.00078 -0.00330
Sb21 -0.00430 0.00998 0.00230
Sb22 0.00040 0.00179 0.00333
Sb23 -0.00239 -0.00105 0.00310
Sb24 0.00234 -0.00045 -0.00089

Sb7 moved by 0.00132 0.01494 -0.00001
O1 0.01011 0.01861 0.01702
O2 0.00217 0.02579 0.00094
O3 0.00529 0.00408 -0.00056
O4 0.00201 0.00120 -0.00532
O5 -0.00007 -0.00281 -0.00648
O6 0.00098 0.00137 0.00194
O7 0.00014 -0.00659 0.00101
O8 -0.00243 -0.00108 0.00377
O9 0.00000 -0.01286 -0.00219
O10 0.00075 -0.00072 0.00253
O11 0.00226 -0.00580 0.00445
O12 -0.00121 -0.00256 0.00031
O13 -0.00499 -0.00065 -0.00060
O14 0.00201 -0.00524 -0.00189
O15 0.00946 0.00634 -0.00149
O16 -0.00219 0.00197 0.00121
O17 -0.00392 0.03709 0.00981
O18 -0.00016 -0.00468 -0.00117
O19 -0.00136 -0.00125 0.00100
O20 -0.00394 0.00161 -0.00273
O21 -0.00044 -0.00627 0.00027
O22 0.00265 -0.00082 -0.00201
O23 0.00045 -0.00201 0.00247
O24 -0.00496 0.00547 0.00203
O25 0.04765 0.15784 0.03495
O26 0.00286 -0.00328 0.00585
O27 0.01074 -0.00458 -0.00472
O28 -0.00151 0.00081 0.00175
O29 -0.00793 -0.01887 -0.00519
O30 0.00252 -0.00233 0.00057
O31 0.00204 -0.00051 -0.00093
O32 -0.00062 -0.00378 0.00145
O33 -0.00019 0.00080 0.00188
O34 0.00146 0.00007 -0.00043
O35 0.00177 0.00481 -0.00530
O36 -0.00185 0.00067 -0.00408
O37 0.00020 -0.00334 0.00017
O38 0.00083 -0.00337 0.00139
Zn1 0.00119 -0.00761 0.00606
Zn2 -0.00169 -0.00021 0.00138
Sb1 -0.00569 0.00843 0.01356
Sb2 0.00142 -0.00271 -0.00509
Sb3 0.00723 0.00902 -0.00419
Sb4 0.00364 0.00134 -0.01408
Sb5 -0.00077 -0.00209 0.00102
Sb6 0.00181 0.00512 -0.00466
Sb7 -0.06238 -0.30262 -0.03840
Sb8 0.00169 -0.00079 -0.00085
Sb9 -0.01300 0.00031 0.00366
Sb10 0.00103 0.00262 0.00523
Sb11 -0.00588 0.02245 0.00089
Sb12 0.00097 0.00216 -0.00013
Sb13 -0.00391 -0.00727 -0.01544
Sb14 0.02433 0.02533 0.01561
Sb15 0.00062 0.00453 -0.00427
Sb16 0.00427 0.00944 0.00860
Sb17 -0.00341 -0.00384 0.00396
Sb18 0.00169 0.00046 -0.00141
Sb19 -0.01525 0.05404 -0.02259
Sb20 0.00222 -0.00308 0.00021
Sb21 -0.00789 0.00342 0.00110
Sb22 -0.00440 0.00521 0.00379
Sb23 0.00051 0.00163 -0.00138
Sb24 0.00107 -0.00044 -0.00426

Sb7 moved by -0.00132 -0.01494 0.00001
O1 -0.00808 -0.01831 -0.01456
O2 -0.00036 -0.02559 -0.00622
O3 -0.00088 0.00008 0.00442
O4 0.00207 -0.00404 0.00010
O5 -0.00506 0.00190 0.00563
O6 0.00006 -0.00159 -0.00045
O7 -0.00040 0.00772 -0.00402
O8 -0.00073 0.00104 -0.00331
O9 -0.00097 0.01370 -0.00177
O10 -0.00212 0.00083 -0.00104
O11 -0.00183 0.00487 -0.00370
O12 0.00092 0.00415 -0.00231
O13 0.00105 0.00204 -0.00382
O14 0.00022 0.00305 0.00276
O15 -0.01217 -0.00699 0.00319
O16 0.00054 -0.00245 -0.00332
O17 0.00983 -0.03537 -0.00661
O18 -0.00196 0.00246 -0.00222
O19 0.00112 -0.00021 -0.00207
O20 -0.00103 0.00068 0.00484
O21 0.00034 0.00626 0.00148
O22 0.00015 -0.00113 0.00321
O23 -0.00096 -0.00277 0.00225
O24 0.00449 -0.00542 -0.00046
O25 -0.05012 -0.16829 -0.03465
O26 -0.00633 0.00562 -0.00402
O27 -0.01120 0.00695 0.00548
O28 -0.00189 0.00267 -0.00208
O29 0.00471 0.01495 0.00416
O30 0.00167 0.00213 0.00161
O31 0.00319 0.00077 0.00422
O32 -0.00070 -0.00046 0.00061
O33 -0.00023 0.00065 -0.00126
O34 0.00205 -0.00293 0.00156
O35 0.00271 0.00577 -0.00336
O36 0.00028 -0.00112 0.00362
O37 -0.00063 0.00377 -0.00051
O38 -0.00150 0.00148 0.00105
Zn1 -0.00342 0.00708 -0.00159
Zn2 0.00007 -0.00456 0.00141
Sb1 0.00346 -0.00606 -0.00872
Sb2 0.00023 -0.00120 -0.00003
Sb3 -0.00421 -0.00956 0.00581
Sb4 -0.00075 0.00111 0.01967
Sb5 0.00290 0.00296 -0.00903
Sb6 0.00275 -0.00424 0.00189
Sb7 0.06287 0.32049 0.03205
Sb8 0.00148 -0.00122 0.00251
Sb9 0.00902 0.00382 0.00026
Sb10 -0.00259 -0.00669 0.00232
Sb11 0.00431 -0.01854 -0.00002
Sb12 -0.00057 0.00146 0.00303
Sb13 0.00146 0.00157 0.01462
Sb14 -0.02137 -0.02778 -0.01528
Sb15 0.00266 -0.00310 -0.00104
Sb16 -0.00716 -0.00682 -0.00832
Sb17 -0.00305 0.00400 0.00047
Sb18 0.00046 0.00416 -0.00520
Sb19 0.01609 -0.06063 0.02157
Sb20 0.00041 0.00268 -0.00458
Sb21 0.00930 -0.00461 -0.00307
Sb22 -0.00109 -0.00525 -0.00512
Sb23 -0.00164 -0.00315 0.00400
Sb24 0.00211 -0.00280 0.00400

Sb7 moved by 0.00380 0.00517 0.01356
O1 0.01089 0.00752 0.04794
O2 -0.04906 0.01496 0.09205
O3 0.00062 0.00140 0.01282
O4 0.00336 -0.00379 0.00063
O5 -0.00324 -0.00233 -0.00104
O6 -0.00127 -0.00224 -0.00334
O7 -0.00013 -0.00156 -0.00197
O8 -0.00065 0.00126 -0.00453
O9 0.00101 -0.00405 -0.00054
O10 -0.00356 0.00348 -0.00445
O11 -0.00281 0.00688 -0.00879
O12 0.00197 0.01111 -0.00241
O13 -0.00113 0.00216 -0.00190
O14 0.00105 0.00264 0.00477
O15 0.00434 0.00147 0.01465
O16 0.00012 -0.00182 -0.00461
O17 -0.01075 0.03195 0.00149
O18 -0.00357 0.00605 -0.00044
O19 0.00068 -0.00017 -0.00271
O20 -0.00507 0.00067 -0.00580
O21 -0.00219 -0.00545 -0.00189
O22 0.00234 -0.00115 -0.00315
O23 -0.00113 -0.00260 0.00073
O24 0.00335 0.00202 -0.01173
O25 0.04231 0.09571 0.05053
O26 -0.00200 0.01141 -0.00271
O27 0.00351 0.00370 0.00333
O28 -0.00186 0.00352 -0.00122
O29 0.00100 -0.00540 0.00357
O30 0.00599 -0.00350 0.00209
O31 0.00278 -0.00141 -0.00320
O32 -0.00189 -0.00213 0.00086
O33 -0.00102 0.00009 -0.00114
O34 0.00248 -0.00196 -0.00223
O35 0.00005 0.00721 -0.00291
O36 -0.00228 0.00004 -0.00556
O37 0.00046 -0.00288 -0.00230
O38 0.00057 -0.00202 0.00490
Zn1 -0.00952 0.00484 -0.00174
Zn2 -0.00062 -0.00278 -0.00033
Sb1 -0.00318 0.00800 0.00930
Sb2 -0.00392 -0.00216 0.00905
Sb3 -0.00161 -0.00711 -0.00434
Sb4 -0.01148 -0.01035 0.06066
Sb5 0.00223 0.00008 -0.00950
Sb6 0.00488 -0.00680 0.00542
Sb7 -0.01439 -0.15318 -0.25501
Sb8 0.00127 -0.00132 0.00468
Sb9 0.03766 -0.00303 -0.00943
Sb10 0.00087 -0.00566 0.00336
Sb11 -0.00617 0.00573 -0.00910
Sb12 -0.00114 0.00140 0.00580
Sb13 0.01612 -0.01125 0.02845
Sb14 0.00855 0.01310 0.00223
Sb15 0.00538 -0.00049 0.00116
Sb16 0.00295 0.01100 0.01029
Sb17 -0.00398 0.00160 0.00408
Sb18 0.00313 0.00214 0.00159
Sb19 -0.02496 -0.01002 -0.01978
Sb20 0.00323 0.00082 0.00485
Sb21 0.00296 -0.00757 -0.01041
Sb22 -0.00675 0.00594 0.00341
Sb23 -0.00046 0.00002 0.00082
Sb24 0.00372 -0.00376 0.00471

Sb7 moved by -0.00380 -0.00517 -0.01356
O1 -0.01124 -0.00651 -0.04996
O2 0.05449 -0.01422 -0.10032
O3 0.00380 0.00276 -0.00906
O4 0.00072 0.00100 -0.00592
O5 -0.00183 0.00144 0.00012
O6 0.00229 0.00200 0.00480
O7 -0.00013 0.00276 -0.00111
O8 -0.00252 -0.00132 0.00502
O9 -0.00208 0.00490 -0.00346
O10 0.00219 -0.00335 0.00590
O11 0.00331 -0.00797 0.00963
O12 -0.00234 -0.00968 0.00032
O13 -0.00277 -0.00078 -0.00257
O14 0.00119 -0.00486 -0.00392
O15 -0.00716 -0.00217 -0.01296
O16 -0.00178 0.00137 0.00253
O17 0.01613 -0.02930 0.00197
O18 0.00147 -0.00841 -0.00296
O19 -0.00092 -0.00130 0.00165
O20 0.00009 0.00162 0.00789
O21 0.00208 0.00535 0.00364
O22 0.00047 -0.00079 0.00433
O23 0.00064 -0.00217 0.00399
O24 -0.00394 -0.00186 0.01303
O25 -0.03994 -0.09488 -0.04759
O26 -0.00140 -0.00909 0.00465
O27 -0.00379 -0.00139 -0.00263
O28 -0.00150 -0.00003 0.00093
O29 -0.00429 0.00157 -0.00461
O30 -0.00173 0.00320 0.00014
O31 0.00247 0.00164 0.00650
O32 0.00055 -0.00212 0.00124
O33 0.00060 0.00137 0.00178
O34 0.00103 -0.00088 0.00336
O35 0.00441 0.00337 -0.00575
O36 0.00070 -0.00047 0.00505
O37 -0.00089 0.00330 0.00200
O38 -0.00127 0.00012 -0.00236
Zn1 0.00736 -0.00546 0.00624
Zn2 -0.00098 -0.00196 0.00309
Sb1 0.00093 -0.00573 -0.00437
Sb2 0.00544 -0.00173 -0.01401
Sb3 0.00458 0.00659 0.00619
Sb4 0.01457 0.01337 -0.05636
Sb5 -0.00010 0.00074 0.00151
Sb6 -0.00027 0.00779 -0.00817
Sb7 0.00950 0.15618 0.25512
Sb8 0.00191 -0.00069 -0.00302
Sb9 -0.04231 0.00729 0.01344
Sb10 -0.00242 0.00167 0.00422
Sb11 0.00480 -0.00200 0.00987
Sb12 0.00156 0.00223 -0.00293
Sb13 -0.01816 0.00525 -0.02930
Sb14 -0.00543 -0.01545 -0.00165
Sb15 -0.00208 0.00196 -0.00649
Sb16 -0.00590 -0.00824 -0.01003
Sb17 -0.00249 -0.00150 0.00039
Sb18 -0.00097 0.00245 -0.00820
Sb19 0.02560 0.00484 0.01810
Sb20 -0.00058 -0.00124 -0.00922
Sb21 -0.00168 0.00639 0.00846
Sb22 0.00124 -0.00593 -0.00485
Sb23 -0.00067 -0.00155 0.00174
Sb24 -0.00057 0.00050 -0.00503

Sb8 moved by 0.01500 0.00000 0.00002
O1 -0.00051 -0.00061 0.00331
O2 0.00208 -0.00076 -0.00097
O3 0.00198 0.00178 0.00299
O4 0.00277 -0.00117 -0.00472
O5 -0.00191 0.00068 0.00040
O6 -0.00690 0.00256 -0.00141
O7 0.00816 -0.00221 -0.00522
O8 0.18137 0.00898 0.03418
O9 -0.00304 0.00086 -0.00127
O10 -0.01164 -0.00086 -0.00618
O11 -0.00421 -0.01375 0.00060
O12 0.00615 -0.00141 0.00529
O13 -0.00105 0.00000 -0.00648
O14 0.00142 -0.00161 -0.00040
O15 -0.00213 -0.00036 0.00100
O16 -0.00121 -0.00048 -0.00359
O17 -0.00022 -0.00075 -0.00171
O18 -0.00315 -0.00017 -0.00180
O19 -0.00262 0.00068 -0.00072
O20 0.00117 0.00015 0.00091
O21 -0.00024 -0.00020 0.00056
O22 0.00146 -0.00708 -0.00343
O23 0.01998 -0.01759 0.00889
O24 -0.00551 0.00075 0.00205
O25 0.00102 0.00174 0.00131
O26 -0.00089 -0.00139 -0.00242
O27 0.00029 0.00121 0.00069
O28 -0.01382 0.00805 0.00388
O29 -0.00212 -0.00156 -0.00048
O30 0.00103 -0.00019 0.00267
O31 0.00197 0.00043 0.00146
O32 0.00264 0.00203 0.00101
O33 0.02265 0.01228 0.01488
O34 -0.00037 0.00029 0.00033
O35 0.00237 0.00496 -0.00335
O36 0.00278 0.00533 -0.00147
O37 -0.00135 0.00228 0.00082
O38 -0.00142 -0.00077 0.00313
Zn1 -0.00281 0.00009 0.00356
Zn2 -0.00063 -0.00239 0.00081
Sb1 -0.00672 -0.00032 0.00101
Sb2 0.01770 -0.00013 0.00011
Sb3 -0.00696 -0.00145 0.00002
Sb4 -0.00076 0.00837 -0.00306
Sb5 0.00145 0.00070 -0.00622
Sb6 0.04681 0.01002 -0.02585
Sb7 -0.00139 0.00010 -0.00423
Sb8 -0.26747 -0.00943 -0.03878
Sb9 0.00112 0.00252 0.00137
Sb10 0.00565 -0.00131 0.00833
Sb11 0.00042 0.00089 -0.00271
Sb12 0.00220 -0.00397 0.00338
Sb13 0.00884 -0.00539 0.01728
Sb14 0.00292 -0.00167 -0.00042
Sb15 -0.00539 0.00699 0.00517
Sb16 -0.00144 0.00128 -0.00142
Sb17 0.00080 0.00126 0.00593
Sb18 -0.00942 0.01214 0.00152
Sb19 0.00213 -0.00137 -0.00077
Sb20 0.00287 -0.00332 -0.00033
Sb21 -0.00073 -0.00038 0.00003
Sb22 -0.00081 -0.00049 -0.00318
Sb23 -0.00050 -0.01226 -0.01263
Sb24 0.01511 -0.00259 0.00638

Sb8 moved by -0.01500 0.00000 -0.00002
O1 0.00267 0.00075 -0.00077
O2 0.00021 0.00108 -0.00471
O3 0.00245 0.00240 0.00076
O4 0.00131 -0.00161 -0.00052
O5 -0.00323 -0.00160 -0.00126
O6 0.00790 -0.00289 0.00289
O7 -0.00845 0.00337 0.00237
O8 -0.20331 -0.01068 -0.03534
O9 0.00198 0.00000 -0.00275
O10 0.01022 0.00098 0.00771
O11 0.00465 0.01278 0.00025
O12 -0.00664 0.00283 -0.00733
O13 -0.00283 0.00138 0.00195
O14 0.00082 -0.00057 0.00122
O15 -0.00047 -0.00037 0.00060
O16 -0.00047 0.00004 0.00159
O17 0.00513 0.00347 0.00451
O18 0.00104 -0.00216 -0.00161
O19 0.00246 -0.00207 -0.00035
O20 -0.00622 0.00216 0.00125
O21 0.00016 0.00021 0.00121
O22 0.00148 0.00509 0.00471
O23 -0.02053 0.01217 -0.00349
O24 0.00492 -0.00065 -0.00056
O25 0.00283 0.00338 0.00137
O26 -0.00259 0.00383 0.00426
O27 -0.00062 0.00115 0.00006
O28 0.01033 -0.00438 -0.00400
O29 -0.00111 -0.00213 -0.00056
O30 0.00314 -0.00007 -0.00049
O31 0.00324 -0.00017 0.00190
O32 -0.00400 -0.00637 0.00096
O33 -0.02287 -0.01029 -0.01337
O34 0.00391 -0.00314 0.00083
O35 0.00215 0.00558 -0.00539
O36 -0.00450 -0.00580 0.00104
O37 0.00096 -0.00185 -0.00109
O38 0.00072 -0.00113 -0.00068
Zn1 0.00077 -0.00077 0.00089
Zn2 -0.00098 -0.00236 0.00201
Sb1 0.00451 0.00264 0.00387
Sb2 -0.01596 -0.00367 -0.00521
Sb3 0.00992 0.00108 0.00168
Sb4 0.00370 -0.00575 0.00828
Sb5 0.00059 0.00016 -0.00158
Sb6 -0.04306 -0.00920 0.02344
Sb7 -0.00404 0.00012 -0.00280
Sb8 0.29063 0.00950 0.04007
Sb9 -0.00544 0.00168 0.00258
Sb10 -0.00719 -0.00270 -0.00069
Sb11 -0.00181 0.00291 0.00362
Sb12 -0.00193 0.00757 -0.00058
Sb13 -0.01124 -0.00033 -0.01826
Sb14 0.00017 -0.00068 0.00084
Sb15 0.00888 -0.00557 -0.01052
Sb16 -0.00151 0.00131 0.00158
Sb17 -0.00733 -0.00114 -0.00152
Sb18 0.01163 -0.00786 -0.00828
Sb19 -0.00143 -0.00416 -0.00078
Sb20 -0.00013 0.00299 -0.00410
Sb21 0.00204 -0.00090 -0.00200
Sb22 -0.00463 0.00047 0.00174
Sb23 -0.00110 0.01073 0.01519
Sb24 -0.01189 -0.00080 -0.00664

Sb8 moved by 0.00132 0.01494 -0.00001
O1 -0.00007 -0.00048 0.00251
O2 0.00165 -0.00074 -0.00190
O3 0.00235 0.00128 0.00510
O4 0.00154 -0.00137 -0.00633
O5 0.00246 -0.00037 -0.00347
O6 0.00066 0.00321 0.00081
O7 -0.00075 0.00815 -0.00441
O8 0.02120 0.02241 0.00378
O9 -0.00089 0.00143 -0.00233
O10 -0.00211 0.00298 0.00062
O11 0.00016 -0.00216 0.00090
O12 -0.00089 0.00005 0.00415
O13 -0.00175 0.00186 -0.00219
O14 0.00112 -0.00087 -0.00004
O15 -0.00284 -0.00102 0.00206
O16 0.00050 -0.00667 0.00294
O17 0.00299 0.00276 0.00193
O18 -0.00148 -0.00138 -0.00169
O19 -0.00033 -0.00203 0.00084
O20 0.00704 -0.00456 0.00662
O21 -0.00415 -0.00553 -0.00394
O22 -0.00747 -0.00710 -0.00951
O23 -0.00591 0.12095 -0.10020
O24 -0.00011 0.00192 0.00121
O25 0.00191 0.00286 -0.00010
O26 -0.00571 0.00479 -0.00200
O27 -0.00007 0.00150 -0.00218
O28 0.00705 0.00595 0.00098
O29 -0.00134 -0.00137 -0.00275
O30 0.00339 -0.00160 0.00176
O31 0.00583 -0.00112 0.00491
O32 -0.00259 -0.00826 -0.00473
O33 0.01220 0.06162 0.07433
O34 0.00269 -0.00847 0.00252
O35 0.00206 0.00327 -0.00105
O36 0.00936 -0.00988 -0.00952
O37 0.00314 -0.00753 0.00084
O38 0.00026 -0.00372 0.00070
Zn1 -0.00145 0.00003 0.00172
Zn2 -0.00015 0.00139 0.00281
Sb1 -0.00622 0.00409 0.01833
Sb2 0.00452 -0.00954 -0.00325
Sb3 0.00043 -0.00753 -0.00234
Sb4 0.00300 0.00862 -0.00017
Sb5 0.00279 0.00130 -0.01197
Sb6 0.01090 -0.00236 -0.00656
Sb7 -0.00274 0.00033 -0.00397
Sb8 -0.03285 -0.28292 0.02144
Sb9 -0.00044 0.00303 0.00023
Sb10 -0.00088 -0.00330 0.00408
Sb11 -0.00102 0.00184 0.00104
Sb12 -0.00544 0.01615 -0.00586
Sb13 -0.00334 -0.01220 0.00001
Sb14 0.00079 -0.00254 0.00415
Sb15 0.02038 0.01906 0.01043
Sb16 -0.00381 0.00691 -0.00546
Sb17 0.00569 0.00677 0.00540
Sb18 -0.00652 0.06492 -0.00582
Sb19 -0.00044 -0.00392 0.00242
Sb20 -0.00941 0.00270 -0.00566
Sb21 0.00153 -0.00212 0.00281
Sb22 -0.00436 0.00619 -0.00095
Sb23 -0.02062 0.01256 0.01855
Sb24 -0.00146 -0.00025 -0.00254

Sb8 moved by -0.00132 -0.01494 0.00001
O1 0.00223 0.00060 0.00004
O2 0.00066 0.00105 -0.00377
O3 0.00207 0.00288 -0.00131
O4 0.00254 -0.00139 0.00102
O5 -0.00753 -0.00053 0.00258
O6 0.00036 -0.00338 0.00068
O7 0.00048 -0.00691 0.00148
O8 -0.02403 -0.02210 -0.00327
O9 -0.00016 -0.00054 -0.00165
O10 0.00063 -0.00288 0.00083
O11 0.00032 0.00095 -0.00002
O12 0.00057 0.00130 -0.00614
O13 -0.00213 -0.00049 -0.00227
O14 0.00111 -0.00129 0.00091
O15 0.00021 0.00028 -0.00044
O16 -0.00221 0.00625 -0.00501
O17 0.00189 -0.00007 0.00080
O18 -0.00064 -0.00097 -0.00170
O19 0.00000 0.00052 -0.00189
O20 -0.01191 0.00683 -0.00440
O21 0.00410 0.00555 0.00578
O22 0.01024 0.00514 0.01061
O23 0.00565 -0.11680 0.09664
O24 -0.00041 -0.00181 0.00025
O25 0.00192 0.00225 0.00276
O26 0.00228 -0.00243 0.00380
O27 -0.00025 0.00086 0.00289
O28 -0.01042 -0.00250 -0.00128
O29 -0.00191 -0.00229 0.00170
O30 0.00078 0.00133 0.00046
O31 -0.00058 0.00138 -0.00153
O32 0.00122 0.00392 0.00676
O33 -0.01240 -0.06268 -0.07900
O34 0.00080 0.00561 -0.00134
O35 0.00246 0.00727 -0.00764
O36 -0.01082 0.00926 0.00894
O37 -0.00359 0.00794 -0.00109
O38 -0.00098 0.00183 0.00179
Zn1 -0.00062 -0.00069 0.00276
Zn2 -0.00145 -0.00613 -0.00002
Sb1 0.00388 -0.00182 -0.01317
Sb2 -0.00289 0.00556 -0.00183
Sb3 0.00255 0.00715 0.00402
Sb4 -0.00016 -0.00589 0.00531
Sb5 -0.00072 -0.00045 0.00409
Sb6 -0.00605 0.00349 0.00355
Sb7 -0.00268 -0.00013 -0.00305
Sb8 0.03517 0.27330 -0.00552
Sb9 -0.00385 0.00121 0.00369
Sb10 -0.00068 -0.00073 0.00347
Sb11 -0.00038 0.00195 -0.00021
Sb12 0.00595 -0.01257 0.00870
Sb13 0.00101 0.00641 -0.00065
Sb14 0.00229 0.00015 -0.00371
Sb15 -0.01719 -0.01766 -0.01594
Sb16 0.00079 -0.00431 0.00555
Sb17 -0.01204 -0.00663 -0.00091
Sb18 0.00860 -0.05910 -0.00127
Sb19 0.00116 -0.00157 -0.00393
Sb20 0.01194 -0.00310 0.00120
Sb21 -0.00024 0.00082 -0.00476
Sb22 -0.00107 -0.00622 -0.00052
Sb23 0.01943 -0.01406 -0.01606
Sb24 0.00466 -0.00293 0.00220

Sb8 moved by 0.00380 0.00517 0.01356
O1 0.00206 0.00041 -0.00033
O2 0.00211 0.00181 -0.00474
O3 0.00162 0.00305 -0.00104
O4 0.00155 -0.00167 -0.00658
O5 0.00350 -0.00184 -0.00204
O6 0.00082 0.00100 0.00223
O7 0.00492 -0.00440 -0.01732
O8 0.07808 0.01096 0.03719
O9 -0.00376 -0.00047 -0.00469
O10 0.00173 0.00135 0.00438
O11 0.00235 -0.00260 0.00411
O12 0.00944 0.00682 -0.00110
O13 -0.00734 0.00042 -0.00660
O14 0.00054 -0.00340 -0.00560
O15 -0.00066 0.00023 -0.00200
O16 -0.00039 -0.00494 0.00159
O17 0.00024 0.00134 -0.00262
O18 -0.00343 0.00174 -0.00352
O19 -0.00181 0.00035 0.00246
O20 -0.00171 -0.00043 0.00393
O21 -0.00463 -0.00474 -0.00517
O22 -0.00329 -0.01239 0.00133
O23 0.00695 -0.04503 0.06947
O24 -0.00468 0.00103 0.00228
O25 0.00126 0.00299 -0.00122
O26 -0.00711 0.00425 -0.00220
O27 -0.00018 -0.00054 -0.00434
O28 0.00912 0.00499 0.00764
O29 -0.00211 -0.00247 -0.00476
O30 0.00184 -0.00041 -0.00081
O31 0.00348 -0.00044 0.00388
O32 -0.00366 -0.00947 -0.00796
O33 0.01900 0.08251 0.14446
O34 0.00123 -0.00379 0.00338
O35 0.00229 0.00507 -0.00442
O36 0.00254 -0.00612 0.00644
O37 0.00395 -0.00913 0.00376
O38 0.00106 -0.00334 -0.00244
Zn1 -0.00012 -0.00056 0.00353
Zn2 -0.00048 -0.00017 0.00617
Sb1 -0.01024 0.02045 0.00736
Sb2 0.00159 -0.00561 -0.00718
Sb3 -0.00070 -0.01186 0.01858
Sb4 -0.00373 -0.00220 -0.00026
Sb5 0.00035 -0.00187 0.00078
Sb6 -0.00922 0.00056 -0.00796
Sb7 -0.00282 -0.00130 0.00071
Sb8 -0.10698 -0.07955 -0.27555
Sb9 -0.00182 0.00005 0.00372
Sb10 0.01076 0.00091 0.01300
Sb11 -0.00103 0.00211 0.00552
Sb12 -0.00165 0.00476 -0.00743
Sb13 0.01145 -0.00787 0.00721
Sb14 0.00118 -0.00069 0.00519
Sb15 0.02479 0.02132 0.01072
Sb16 0.00054 0.00458 -0.00018
Sb17 0.00414 0.00545 0.00439
Sb18 -0.00059 0.01606 -0.01912
Sb19 0.00087 -0.00223 0.00532
Sb20 -0.00163 0.00107 -0.00811
Sb21 0.00161 0.00048 0.00600
Sb22 -0.00414 0.00440 0.00067
Sb23 -0.02875 0.02010 0.02725
Sb24 -0.00030 -0.00113 -0.00732

Sb8 moved by -0.00380 -0.00517 -0.01356
O1 0.00010 -0.00027 0.00290
O2 0.00021 -0.00147 -0.00092
O3 0.00280 0.00113 0.00480
O4 0.00251 -0.00112 0.00134
O5 -0.00854 0.00091 0.00119
O6 0.00020 -0.00119 -0.00073
O7 -0.00501 0.00539 0.01388
O8 -0.08287 -0.01088 -0.03602
O9 0.00268 0.00133 0.00067
O10 -0.00317 -0.00125 -0.00288
O11 -0.00187 0.00141 -0.00317
O12 -0.00961 -0.00528 -0.00079
O13 0.00334 0.00095 0.00212
O14 0.00168 0.00121 0.00640
O15 -0.00196 -0.00096 0.00362
O16 -0.00131 0.00445 -0.00355
O17 0.00465 0.00135 0.00534
O18 0.00128 -0.00404 0.00012
O19 0.00158 -0.00184 -0.00348
O20 -0.00331 0.00277 -0.00178
O21 0.00459 0.00478 0.00698
O22 0.00604 0.01019 -0.00003
O23 -0.00719 0.04144 -0.06466
O24 0.00424 -0.00094 -0.00087
O25 0.00258 0.00211 0.00388
O26 0.00371 -0.00186 0.00401
O27 -0.00014 0.00286 0.00501
O28 -0.01247 -0.00160 -0.00809
O29 -0.00113 -0.00121 0.00369
O30 0.00233 0.00016 0.00298
O31 0.00174 0.00071 -0.00056
O32 0.00230 0.00511 0.00992
O33 -0.01919 -0.09085 -0.15663
O34 0.00231 0.00085 -0.00215
O35 0.00223 0.00546 -0.00433
O36 -0.00411 0.00568 -0.00670
O37 -0.00440 0.00958 -0.00409
O38 -0.00177 0.00146 0.00487
Zn1 -0.00193 -0.00012 0.00092
Zn2 -0.00112 -0.00459 -0.00333
Sb1 0.00778 -0.01762 -0.00251
Sb2 -0.00006 0.00168 0.00214
Sb3 0.00360 0.01105 -0.01655
Sb4 0.00656 0.00491 0.00531
Sb5 0.00170 0.00275 -0.00858
Sb6 0.01399 0.00044 0.00473
Sb7 -0.00260 0.00152 -0.00771
Sb8 0.11129 0.08713 0.29036
Sb9 -0.00246 0.00414 0.00020
Sb10 -0.01212 -0.00488 -0.00535
Sb11 -0.00038 0.00166 -0.00462
Sb12 0.00195 -0.00095 0.01016
Sb13 -0.01397 0.00221 -0.00796
Sb14 0.00189 -0.00166 -0.00475
Sb15 -0.02167 -0.02016 -0.01613
Sb16 -0.00351 -0.00201 0.00039
Sb17 -0.01046 -0.00526 0.00000
Sb18 0.00267 -0.01185 0.01209
Sb19 -0.00016 -0.00325 -0.00679
Sb20 0.00428 -0.00150 0.00365
Sb21 -0.00030 -0.00173 -0.00794
Sb22 -0.00128 -0.00447 -0.00206
Sb23 0.02782 -0.02188 -0.02493
Sb24 0.00343 -0.00208 0.00702

Sb9 moved by 0.01500 0.00000 0.00002
O1 0.04717 0.01487 0.01051
O2 -0.02504 0.00333 -0.00817
O3 0.01319 -0.01486 0.02370
O4 0.00002 -0.00868 -0.00329
O5 -0.00189 0.00091 -0.00100
O6 0.00158 -0.00020 0.00135
O7 -0.00233 0.00260 -0.00244
O8 -0.00526 -0.00107 0.00247
O9 0.00326 0.00142 -0.00097
O10 0.00211 -0.00060 0.00280
O11 0.00112 -0.00834 0.01040
O12 -0.00804 -0.01042 -0.00393
O13 -0.00974 0.01010 -0.00256
O14 0.00197 -0.00087 0.00001
O15 0.04920 0.00472 0.03242
O16 -0.00208 -0.00395 -0.00905
O17 -0.00572 0.00505 0.00015
O18 0.02443 0.00742 0.00038
O19 0.00269 0.00038 -0.00456
O20 -0.00353 0.00134 0.00162
O21 -0.00082 0.00039 0.00147
O22 -0.00174 -0.00200 0.00018
O23 -0.00130 -0.00268 0.00503
O24 -0.00037 0.00046 -0.00048
O25 0.00162 0.01336 -0.00433
O26 -0.00293 0.00173 0.00109
O27 -0.00402 0.00168 0.00097
O28 -0.00005 0.00170 0.00032
O29 0.00021 -0.00280 -0.00083
O30 0.00198 -0.00003 -0.00050
O31 0.00285 0.00045 0.00288
O32 -0.00126 -0.00154 0.00296
O33 -0.00095 0.00074 0.00078
O34 0.00251 -0.00203 -0.00255
O35 0.00356 0.01185 0.00132
O36 -0.00211 0.00060 0.00099
O37 0.00102 -0.00058 -0.00074
O38 0.00167 -0.00110 0.00013
Zn1 0.03273 0.01309 0.01335
Zn2 -0.00354 -0.00702 0.00026
Sb1 0.00309 -0.00219 0.00085
Sb2 -0.00157 -0.00110 -0.00252
Sb3 0.01652 0.00009 0.00438
Sb4 0.03695 0.00726 -0.02882
Sb5 -0.02499 0.00067 -0.05457
Sb6 0.00267 0.01036 -0.00575
Sb7 0.03513 -0.01433 0.03596
Sb8 0.00487 0.00042 -0.00029
Sb9 -0.17387 -0.01568 -0.02949
Sb10 -0.00652 -0.01456 0.00415
Sb11 -0.00435 0.00882 0.00343
Sb12 0.00292 -0.00039 0.01127
Sb13 0.00092 -0.00245 -0.00062
Sb14 -0.00764 -0.00823 0.00088
Sb15 0.00332 0.00011 -0.00496
Sb16 0.00146 0.00033 -0.00016
Sb17 -0.00352 0.00797 0.00773
Sb18 0.00368 0.00110 -0.00535
Sb19 0.00432 -0.00677 0.00145
Sb20 0.00073 -0.00088 -0.00429
Sb21 0.00475 0.00219 -0.00505
Sb22 -0.00440 0.00078 0.00114
Sb23 -0.00138 -0.00007 0.00018
Sb24 -0.00526 -0.00289 -0.00165

Sb9 moved by -0.01500 0.00000 -0.00002
O1 -0.03761 -0.01442 -0.00817
O2 0.02743 -0.00302 0.00247
O3 -0.01184 0.01883 -0.01825
O4 0.00405 0.00599 -0.00198
O5 -0.00314 -0.00183 0.00011
O6 -0.00056 -0.00004 0.00014
O7 0.00208 -0.00150 -0.00058
O8 0.00209 0.00101 -0.00197
O9 -0.00422 -0.00049 -0.00302
O10 -0.00345 0.00071 -0.00130
O11 -0.00058 0.00716 -0.00941
O12 0.00771 0.01176 0.00189
O13 0.00580 -0.00898 -0.00187
O14 0.00019 -0.00124 0.00091
O15 -0.05215 -0.00549 -0.03045
O16 0.00027 0.00358 0.00712
O17 0.01054 -0.00230 0.00257
O18 -0.02670 -0.01065 -0.00382
O19 -0.00300 -0.00187 0.00344
O20 -0.00140 0.00095 0.00055
O21 0.00076 -0.00037 0.00035
O22 0.00457 0.00007 0.00102
O23 0.00081 -0.00210 -0.00032
O24 -0.00014 -0.00037 0.00193
O25 0.00223 -0.00812 0.00692
O26 -0.00051 0.00066 0.00074
O27 0.00368 0.00068 -0.00024
O28 -0.00332 0.00178 -0.00063
O29 -0.00339 -0.00088 -0.00018
O30 0.00221 -0.00024 0.00271
O31 0.00239 -0.00019 0.00048
O32 -0.00007 -0.00269 -0.00086
O33 0.00053 0.00072 -0.00013
O34 0.00097 -0.00079 0.00375
O35 0.00091 -0.00129 -0.00999
O36 0.00056 -0.00104 -0.00147
O37 -0.00147 0.00105 0.00045
O38 -0.00234 -0.00077 0.00239
Zn1 -0.03521 -0.01403 -0.00884
Zn2 0.00198 0.00224 0.00247
Sb1 -0.00539 0.00454 0.00407
Sb2 0.00318 -0.00280 -0.00257
Sb3 -0.01358 -0.00045 -0.00257
Sb4 -0.03353 -0.00453 0.03356
Sb5 0.02744 0.00016 0.04685
Sb6 0.00186 -0.00927 0.00295
Sb7 -0.04001 0.01437 -0.04239
Sb8 -0.00169 -0.00242 0.00193
Sb9 0.16464 0.02126 0.03119
Sb10 0.00545 0.01038 0.00352
Sb11 0.00270 -0.00505 -0.00264
Sb12 -0.00242 0.00409 -0.00858
Sb13 -0.00330 -0.00328 -0.00017
Sb14 0.01053 0.00593 -0.00046
Sb15 -0.00006 0.00130 -0.00043
Sb16 -0.00445 0.00226 0.00030
Sb17 -0.00288 -0.00801 -0.00334
Sb18 -0.00157 0.00353 -0.00129
Sb19 -0.00360 0.00121 -0.00296
Sb20 0.00190 0.00048 -0.00014
Sb21 -0.00342 -0.00353 0.00309
Sb22 -0.00107 -0.00083 -0.00262
Sb23 0.00026 -0.00148 0.00239
Sb24 0.00835 -0.00037 0.00135

Sb9 moved by 0.00132 0.01494 -0.00001
O1 0.01786 0.01455 0.00301
O2 -0.00049 0.00062 -0.00513
O3 -0.00776 0.01369 0.02060
O4 0.00049 -0.00741 -0.00115
O5 0.00209 -0.00385 -0.00228
O6 0.00041 -0.00148 0.00097
O7 0.00122 -0.00407 -0.00026
O8 -0.00347 -0.00009 0.00268
O9 -0.00611 -0.01676 -0.00511
O10 0.00014 0.00009 0.00312
O11 -0.00203 0.00265 0.00290
O12 0.00182 0.00361 -0.00010
O13 0.01200 0.00143 -0.00067
O14 0.00633 -0.01160 -0.01080
O15 0.00405 0.02405 0.01052
O16 -0.00317 -0.00443 -0.00656
O17 0.00275 -0.00044 0.00278
O18 0.01306 0.21413 0.03010
O19 0.00096 0.00348 -0.00454
O20 -0.00253 0.00111 0.00051
O21 0.00011 0.00039 0.00068
O22 0.00028 -0.00306 0.00032
O23 -0.00048 -0.00370 0.00415
O24 -0.00117 -0.00012 0.00157
O25 0.00478 0.00134 0.00288
O26 -0.00151 0.00064 0.00124
O27 0.00130 -0.00059 -0.00055
O28 -0.00122 0.00208 0.00023
O29 -0.00135 -0.01196 -0.00217
O30 -0.00037 0.00140 -0.00348
O31 0.00185 0.00048 0.00012
O32 -0.00078 -0.00299 0.00026
O33 -0.00060 0.00104 0.00129
O34 0.00213 -0.00195 -0.00045
O35 0.00130 0.01356 -0.00310
O36 -0.00053 -0.00055 -0.00031
O37 0.00026 -0.00021 -0.00109
O38 -0.00260 -0.00147 -0.00518
Zn1 0.01222 0.00417 0.00469
Zn2 -0.00346 -0.00273 0.01136
Sb1 -0.00395 0.00518 0.00251
Sb2 0.00064 -0.00075 -0.00450
Sb3 -0.00618 0.00035 0.00144
Sb4 0.00200 -0.00328 0.00697
Sb5 0.00391 -0.00769 -0.02898
Sb6 0.00562 0.00247 -0.00697
Sb7 -0.00693 -0.00217 -0.00332
Sb8 0.00230 0.00000 -0.00198
Sb9 -0.03552 -0.32050 -0.03542
Sb10 -0.02062 0.04216 -0.00328
Sb11 0.01633 0.02199 0.01694
Sb12 0.00083 -0.00159 0.00658
Sb13 -0.00061 -0.00189 -0.00206
Sb14 -0.00463 0.02220 -0.00048
Sb15 0.00129 0.00063 -0.00292
Sb16 0.00080 -0.00057 0.00106
Sb17 -0.00239 0.00934 0.00449
Sb18 0.00118 0.00242 -0.00354
Sb19 -0.00015 0.00055 -0.00101
Sb20 0.00150 0.00091 -0.00065
Sb21 -0.00043 0.00971 -0.00083
Sb22 -0.00209 -0.00218 0.00337
Sb23 0.00006 0.00093 0.00107
Sb24 -0.00075 -0.00328 -0.00154

Sb9 moved by -0.00132 -0.01494 0.00001
O1 -0.01596 -0.01454 -0.00056
O2 0.00290 -0.00032 -0.00057
O3 0.01213 -0.00980 -0.01692
O4 0.00364 0.00459 -0.00412
O5 -0.00739 0.00298 0.00150
O6 0.00062 0.00125 0.00053
O7 -0.00149 0.00523 -0.00278
O8 0.00030 0.00005 -0.00218
O9 0.00507 0.01792 0.00111
O10 -0.00151 0.00004 -0.00162
O11 0.00252 -0.00361 -0.00208
O12 -0.00208 -0.00208 -0.00191
O13 -0.01576 0.00001 -0.00375
O14 -0.00406 0.00937 0.01159
O15 -0.00694 -0.02474 -0.00954
O16 0.00156 0.00395 0.00457
O17 0.00215 0.00304 0.00001
O18 -0.01458 -0.19596 -0.03170
O19 -0.00124 -0.00497 0.00337
O20 -0.00241 0.00119 0.00170
O21 -0.00017 -0.00036 0.00112
O22 0.00260 0.00111 0.00092
O23 -0.00002 -0.00108 0.00060
O24 0.00063 0.00020 -0.00009
O25 -0.00105 0.00361 -0.00024
O26 -0.00192 0.00173 0.00058
O27 -0.00161 0.00292 0.00126
O28 -0.00217 0.00141 -0.00055
O29 -0.00198 0.00826 0.00106
O30 0.00450 -0.00163 0.00559
O31 0.00337 -0.00021 0.00323
O32 -0.00054 -0.00124 0.00180
O33 0.00019 0.00041 -0.00065
O34 0.00139 -0.00094 0.00165
O35 0.00317 -0.00289 -0.00555
O36 -0.00104 0.00009 -0.00013
O37 -0.00071 0.00066 0.00076
O38 0.00187 -0.00039 0.00756
Zn1 -0.01430 -0.00468 -0.00012
Zn2 0.00182 -0.00206 -0.00847
Sb1 0.00177 -0.00281 0.00240
Sb2 0.00098 -0.00317 -0.00063
Sb3 0.00909 -0.00085 0.00030
Sb4 0.00072 0.00590 -0.00161
Sb5 -0.00157 0.00864 0.02067
Sb6 -0.00102 -0.00158 0.00414
Sb7 0.00126 0.00256 -0.00387
Sb8 0.00088 -0.00200 0.00362
Sb9 0.03108 0.30330 0.03868
Sb10 0.01880 -0.04546 0.01069
Sb11 -0.01753 -0.01811 -0.01584
Sb12 -0.00036 0.00531 -0.00374
Sb13 -0.00178 -0.00382 0.00122
Sb14 0.00804 -0.02479 0.00093
Sb15 0.00194 0.00078 -0.00243
Sb16 -0.00374 0.00313 -0.00093
Sb17 -0.00416 -0.00925 -0.00016
Sb18 0.00092 0.00221 -0.00315
Sb19 0.00096 -0.00596 -0.00044
Sb20 0.00115 -0.00131 -0.00382
Sb21 0.00168 -0.01092 -0.00109
Sb22 -0.00334 0.00209 -0.00476
Sb23 -0.00118 -0.00245 0.00156
Sb24 0.00389 -0.00001 0.00126

Sb9 moved by 0.00380 0.00517 0.01356
O1 0.04130 0.00961 0.02654
O2 0.00243 0.00010 0.00343
O3 -0.00862 0.01197 0.05478
O4 0.00073 -0.00328 0.00176
O5 -0.00149 -0.00144 -0.00016
O6 0.00024 -0.00122 -0.00067
O7 0.00006 -0.00022 -0.00094
O8 -0.00097 0.00074 -0.00121
O9 -0.00002 -0.00572 -0.00251
O10 -0.00066 0.00273 0.00044
O11 0.00567 0.00230 -0.00052
O12 0.00102 0.00122 0.00012
O13 -0.00188 0.00507 0.00107
O14 0.00187 -0.00310 0.00060
O15 0.05053 0.02144 0.15658
O16 -0.00473 -0.00602 -0.00434
O17 0.00270 0.00315 0.00097
O18 0.01099 0.09906 0.03226
O19 -0.00105 0.00035 -0.01133
O20 -0.00224 0.00049 -0.00211
O21 0.00019 -0.00109 -0.00041
O22 -0.00197 -0.00245 -0.00129
O23 -0.00050 -0.00258 -0.00006
O24 0.00338 0.00028 -0.00114
O25 0.00145 0.00773 0.00284
O26 -0.00171 0.00315 0.00037
O27 -0.00010 0.00130 0.00108
O28 -0.00347 0.00378 -0.00315
O29 0.00143 -0.00701 0.00087
O30 0.00169 -0.00050 0.00004
O31 0.00140 -0.00046 -0.00178
O32 -0.00099 -0.00398 -0.00062
O33 -0.00081 0.00109 -0.00110
O34 0.00210 -0.00439 -0.00235
O35 0.00775 -0.00218 -0.00947
O36 -0.00006 -0.00032 -0.00112
O37 -0.00039 -0.00206 -0.00464
O38 -0.00315 -0.00414 0.00046
Zn1 0.00617 -0.00018 -0.00715
Zn2 -0.00211 0.00544 0.00337
Sb1 -0.00175 0.00208 0.00151
Sb2 0.00073 -0.00280 0.00094
Sb3 0.00193 -0.00031 -0.00164
Sb4 -0.00669 0.00377 0.00032
Sb5 -0.04176 -0.00773 0.03836
Sb6 0.00048 -0.00318 -0.00225
Sb7 0.01974 -0.00376 -0.01061
Sb8 0.00200 -0.00186 0.00212
Sb9 -0.08021 -0.14202 -0.29562
Sb10 -0.00477 -0.00153 0.00086
Sb11 0.00447 0.01476 0.00004
Sb12 0.00828 0.00367 0.01339
Sb13 -0.00432 -0.00553 0.00055
Sb14 -0.00548 0.00347 -0.00240
Sb15 0.00150 0.00100 -0.00007
Sb16 -0.00361 0.00280 0.00255
Sb17 0.00012 0.01226 0.00382
Sb18 0.00258 0.00242 0.00143
Sb19 -0.00004 -0.00543 -0.00046
Sb20 -0.00007 0.00187 0.00199
Sb21 0.00086 0.00185 -0.00321
Sb22 0.00034 0.00300 0.00574
Sb23 0.00166 -0.00087 0.00421
Sb24 -0.00219 -0.00661 0.00896

Sb9 moved by -0.00380 -0.00517 -0.01356
O1 -0.03884 -0.00959 -0.02442
O2 0.00001 0.00019 -0.00907
O3 0.01259 -0.00794 -0.05079
O4 0.00335 0.00050 -0.00708
O5 -0.00359 0.00052 -0.00074
O6 0.00078 0.00099 0.00216
O7 -0.00032 0.00138 -0.00212
O8 -0.00218 -0.00079 0.00167
O9 -0.00098 0.00665 -0.00148
O10 -0.00073 -0.00266 0.00101
O11 -0.00528 -0.00339 0.00131
O12 -0.00131 0.00027 -0.00218
O13 -0.00207 -0.00372 -0.00557
O14 0.00034 0.00098 0.00034
O15 -0.04918 -0.02273 -0.14048
O16 0.00313 0.00573 0.00236
O17 0.00217 -0.00046 0.00183
O18 -0.01327 -0.09874 -0.03637
O19 0.00082 -0.00184 0.01056
O20 -0.00270 0.00181 0.00431
O21 -0.00025 0.00111 0.00223
O22 0.00486 0.00054 0.00248
O23 0.00000 -0.00219 0.00476
O24 -0.00390 -0.00018 0.00262
O25 0.00236 -0.00266 -0.00013
O26 -0.00172 -0.00077 0.00148
O27 -0.00022 0.00106 -0.00035
O28 0.00011 -0.00033 0.00290
O29 -0.00463 0.00330 -0.00187
O30 0.00246 0.00023 0.00219
O31 0.00382 0.00072 0.00516
O32 -0.00033 -0.00026 0.00270
O33 0.00040 0.00036 0.00174
O34 0.00140 0.00162 0.00354
O35 -0.00320 0.01273 0.00076
O36 -0.00151 -0.00012 0.00061
O37 -0.00006 0.00253 0.00439
O38 0.00240 0.00222 0.00206
Zn1 -0.00823 -0.00045 0.01179
Zn2 0.00048 -0.01012 -0.00061
Sb1 -0.00057 0.00027 0.00347
Sb2 0.00091 -0.00109 -0.00604
Sb3 0.00106 -0.00017 0.00338
Sb4 0.00947 -0.00109 0.00510
Sb5 0.04329 0.00820 -0.04560
Sb6 0.00412 0.00415 -0.00044
Sb7 -0.02502 0.00393 0.00340
Sb8 0.00115 -0.00014 -0.00043
Sb9 0.07258 0.14461 0.28509
Sb10 0.00337 -0.00267 0.00681
Sb11 -0.00585 -0.01088 0.00070
Sb12 -0.00807 -0.00008 -0.01077
Sb13 0.00194 -0.00021 -0.00140
Sb14 0.00851 -0.00556 0.00279
Sb15 0.00174 0.00042 -0.00532
Sb16 0.00062 -0.00021 -0.00245
Sb17 -0.00662 -0.01241 0.00063
Sb18 -0.00050 0.00220 -0.00805
Sb19 0.00074 -0.00006 -0.00109
Sb20 0.00274 -0.00231 -0.00641
Sb21 0.00045 -0.00314 0.00121
Sb22 -0.00574 -0.00307 -0.00721
Sb23 -0.00282 -0.00066 -0.00165
Sb24 0.00550 0.00347 -0.00942

Sb10 moved by 0.01500 0.00000 0.00002
O1 -0.00574 0.00169 0.00304
O2 -0.00307 -0.00250 -0.00048
O3 0.00958 0.00125 0.00145
O4 0.00478 0.00163 -0.00710
O5 -0.01696 -0.00171 0.00651
O6 0.00055 -0.00082 0.00181
O7 -0.01200 0.01720 -0.00836
O8 -0.00920 0.00060 0.00295
O9 -0.00790 -0.01222 -0.00287
O10 0.00018 -0.00017 -0.00031
O11 -0.00416 0.00117 0.00070
O12 -0.01597 -0.00483 -0.01071
O13 0.05694 0.06176 0.00836
O14 0.04003 0.00110 -0.03570
O15 -0.00101 0.00244 -0.00665
O16 0.00182 -0.00319 -0.00179
O17 -0.00201 0.00266 0.00164
O18 0.07613 -0.07949 0.05228
O19 0.00316 -0.00154 -0.00147
O20 -0.00393 0.00143 0.00119
O21 -0.00141 -0.00069 0.00153
O22 0.00391 0.00030 0.00105
O23 -0.00091 0.00093 0.00005
O24 -0.00043 -0.00003 0.00068
O25 -0.00524 -0.00018 -0.00212
O26 -0.00359 0.00201 0.00086
O27 -0.00633 0.00433 0.00406
O28 -0.00121 0.00175 -0.00090
O29 -0.01658 -0.00819 -0.01149
O30 -0.00176 0.00120 -0.00488
O31 0.00053 0.00061 0.00061
O32 0.00075 -0.00165 0.00297
O33 -0.00022 -0.00095 -0.00364
O34 0.00374 -0.00434 0.00107
O35 0.00368 0.00309 -0.00444
O36 -0.00282 0.00079 -0.00097
O37 0.00080 -0.00107 -0.00204
O38 0.00082 0.00106 -0.00657
Zn1 -0.00212 0.00132 0.00060
Zn2 -0.01127 0.00303 -0.00393
Sb1 0.01099 -0.01140 0.00245
Sb2 -0.00062 -0.00250 -0.00307
Sb3 0.07579 0.00006 -0.01022
Sb4 0.01020 0.00621 0.00094
Sb5 -0.00335 0.00064 0.00018
Sb6 0.01634 -0.00469 -0.00678
Sb7 0.00453 0.00129 -0.00417
Sb8 0.00802 -0.00166 0.01192
Sb9 -0.00815 -0.01706 0.00649
Sb10 -0.25484 0.03938 -0.01161
Sb11 0.03752 -0.01338 0.03429
Sb12 -0.00245 0.00701 0.00609
Sb13 -0.00035 -0.00365 -0.00055
Sb14 0.02450 0.02835 0.00123
Sb15 0.00300 0.00056 -0.00277
Sb16 0.00221 0.00124 -0.00089
Sb17 -0.01086 0.00210 0.00271
Sb18 0.00193 0.00096 -0.00315
Sb19 0.01157 -0.00163 0.00163
Sb20 0.00332 0.00018 -0.00318
Sb21 0.00363 -0.01888 -0.00653
Sb22 -0.00139 -0.00016 0.00425
Sb23 -0.00375 -0.00014 0.00406
Sb24 0.00064 -0.00264 -0.00031

Sb10 moved by -0.01500 0.00000 -0.00002
O1 0.00797 -0.00158 -0.00051
O2 0.00536 0.00284 -0.00520
O3 -0.00516 0.00292 0.00235
O4 -0.00072 -0.00431 0.00179
O5 0.01179 0.00075 -0.00736
O6 0.00049 0.00057 -0.00030
O7 0.01183 -0.01613 0.00529
O8 0.00599 -0.00063 -0.00241
O9 0.00806 0.01371 -0.00044
O10 -0.00147 0.00028 0.00175
O11 0.00463 -0.00221 0.00018
O12 0.01557 0.00632 0.00866
O13 -0.06730 -0.06634 -0.01341
O14 -0.03796 -0.00291 0.03822
O15 -0.00160 -0.00324 0.00835
O16 -0.00351 0.00274 -0.00026
O17 0.00687 0.00007 0.00113
O18 -0.07648 0.07266 -0.05312
O19 -0.00341 0.00005 0.00038
O20 -0.00102 0.00086 0.00100
O21 0.00133 0.00069 0.00029
O22 -0.00111 -0.00223 0.00012
O23 0.00042 -0.00573 0.00469
O24 -0.00008 0.00013 0.00079
O25 0.00901 0.00526 0.00475
O26 0.00015 0.00039 0.00099
O27 0.00590 -0.00197 -0.00334
O28 -0.00218 0.00173 0.00059
O29 0.01328 0.00447 0.01041
O30 0.00588 -0.00144 0.00699
O31 0.00469 -0.00035 0.00273
O32 -0.00205 -0.00255 -0.00083
O33 -0.00020 0.00244 0.00432
O34 -0.00023 0.00149 0.00009
O35 0.00084 0.00741 -0.00423
O36 0.00124 -0.00125 0.00052
O37 -0.00124 0.00151 0.00172
O38 -0.00148 -0.00291 0.00899
Zn1 0.00008 -0.00202 0.00386
Zn2 0.00957 -0.00774 0.00654
Sb1 -0.01319 0.01388 0.00247
Sb2 0.00223 -0.00142 -0.00201
Sb3 -0.07381 -0.00101 0.01227
Sb4 -0.00732 -0.00355 0.00424
Sb5 0.00543 0.00024 -0.00809
Sb6 -0.01179 0.00559 0.00390
Sb7 -0.00995 -0.00107 -0.00285
Sb8 -0.00481 -0.00035 -0.01032
Sb9 0.00383 0.02148 -0.00256
Sb10 0.25728 -0.03356 0.01433
Sb11 -0.03842 0.01695 -0.03296
Sb12 0.00289 -0.00336 -0.00323
Sb13 -0.00206 -0.00211 -0.00029
Sb14 -0.02119 -0.03036 -0.00071
Sb15 0.00025 0.00084 -0.00263
Sb16 -0.00514 0.00136 0.00103
Sb17 0.00436 -0.00205 0.00180
Sb18 0.00020 0.00368 -0.00349
Sb19 -0.01077 -0.00386 -0.00313
Sb20 -0.00068 -0.00056 -0.00126
Sb21 -0.00216 0.01740 0.00453
Sb22 -0.00405 0.00012 -0.00565
Sb23 0.00261 -0.00142 -0.00147
Sb24 0.00249 -0.00061 0.00002

Sb10 moved by 0.00132 0.01494 -0.00001
O1 0.00812 -0.00199 0.00303
O2 0.00163 -0.00273 -0.00150
O3 -0.00082 -0.00414 0.00656
O4 0.00497 -0.01137 -0.00353
O5 -0.01006 -0.00178 0.00375
O6 -0.00050 -0.00041 0.00137
O7 -0.00318 0.01510 -0.00601
O8 -0.00285 0.00036 0.00004
O9 -0.02573 -0.00124 -0.01514
O10 -0.00325 0.00271 0.00246
O11 0.00059 0.00103 -0.00253
O12 -0.00932 -0.00173 -0.00576
O13 0.05423 0.08502 0.00222
O14 -0.00103 0.02706 0.00855
O15 0.00001 -0.00276 0.00797
O16 -0.00066 -0.00591 -0.00058
O17 0.00244 -0.00175 0.00148
O18 -0.06401 0.12486 -0.06692
O19 0.00022 -0.00344 -0.00690
O20 -0.00233 0.00130 0.00180
O21 0.00062 0.00072 -0.00032
O22 0.00472 -0.00228 0.00338
O23 -0.00050 0.00007 0.00169
O24 -0.00139 -0.00012 0.00122
O25 -0.00119 -0.00134 -0.00008
O26 -0.00176 0.00088 -0.00052
O27 0.00396 0.00108 0.00018
O28 -0.00234 0.00303 -0.00166
O29 -0.01277 -0.00129 -0.00770
O30 0.00067 -0.00009 0.00025
O31 0.00223 0.00025 0.00190
O32 -0.00149 -0.00252 -0.00212
O33 -0.00039 -0.00071 -0.00171
O34 0.00359 -0.00714 0.00291
O35 0.00131 0.00827 -0.00309
O36 -0.00072 -0.00014 0.00067
O37 -0.00033 -0.00010 -0.00145
O38 -0.00082 0.00392 -0.00038
Zn1 0.00026 0.00896 0.00280
Zn2 0.00374 -0.01200 0.00318
Sb1 -0.00068 -0.00358 0.00038
Sb2 0.00149 -0.00320 -0.00532
Sb3 0.03561 -0.01501 -0.00796
Sb4 0.00111 0.00572 0.00478
Sb5 0.00235 0.00130 -0.01042
Sb6 0.00677 -0.00766 0.00107
Sb7 -0.00473 0.00510 -0.00872
Sb8 0.00284 -0.00241 0.00533
Sb9 -0.01486 0.04513 -0.01054
Sb10 0.01256 -0.28088 0.07645
Sb11 0.00485 -0.03252 0.00568
Sb12 0.00194 0.00917 0.00571
Sb13 -0.00006 -0.00177 0.00021
Sb14 0.02007 0.02698 0.00441
Sb15 0.00123 0.00092 -0.00049
Sb16 -0.00122 -0.00035 -0.00126
Sb17 -0.00497 0.01939 -0.00912
Sb18 -0.00040 0.00203 -0.00607
Sb19 0.00202 0.00040 0.00194
Sb20 0.00190 0.00152 -0.00304
Sb21 -0.01170 0.01672 0.01942
Sb22 -0.00233 0.00019 -0.00026
Sb23 0.00033 0.00000 0.00377
Sb24 -0.00002 -0.00487 0.00457

Sb10 moved by -0.00132 -0.01494 0.00001
O1 -0.00596 0.00208 -0.00048
O2 0.00069 0.00302 -0.00416
O3 0.00523 0.00833 -0.00281
O4 -0.00081 0.00853 -0.00189
O5 0.00493 0.00087 -0.00461
O6 0.00151 0.00019 0.00013
O7 0.00293 -0.01395 0.00295
O8 -0.00030 -0.00040 0.00042
O9 0.02484 0.00274 0.01105
O10 0.00191 -0.00259 -0.00104
O11 -0.00014 -0.00214 0.00339
O12 0.00892 0.00313 0.00368
O13 -0.06390 -0.08746 -0.00707
O14 0.00330 -0.02924 -0.00769
O15 -0.00265 0.00196 -0.00630
O16 -0.00103 0.00546 -0.00140
O17 0.00244 0.00448 0.00127
O18 0.06784 -0.13388 0.06838
O19 -0.00052 0.00193 0.00590
O20 -0.00260 0.00099 0.00039
O21 -0.00070 -0.00071 0.00214
O22 -0.00179 0.00033 -0.00215
O23 0.00001 -0.00482 0.00302
O24 0.00087 0.00023 0.00024
O25 0.00499 0.00645 0.00273
O26 -0.00167 0.00151 0.00235
O27 -0.00434 0.00133 0.00056
O28 -0.00104 0.00045 0.00135
O29 0.00951 -0.00236 0.00667
O30 0.00348 -0.00018 0.00193
O31 0.00299 0.00001 0.00146
O32 0.00017 -0.00169 0.00423
O33 -0.00002 0.00216 0.00234
O34 -0.00006 0.00424 -0.00171
O35 0.00321 0.00221 -0.00559
O36 -0.00083 -0.00030 -0.00115
O37 -0.00011 0.00055 0.00117
O38 0.00014 -0.00580 0.00289
Zn1 -0.00235 -0.00958 0.00166
Zn2 -0.00539 0.00734 -0.00056
Sb1 -0.00161 0.00589 0.00456
Sb2 0.00015 -0.00077 0.00023
Sb3 -0.03262 0.01464 0.00979
Sb4 0.00177 -0.00298 0.00035
Sb5 -0.00027 -0.00043 0.00258
Sb6 -0.00226 0.00864 -0.00378
Sb7 -0.00069 -0.00488 0.00170
Sb8 0.00034 0.00038 -0.00362
Sb9 0.01100 -0.04128 0.01469
Sb10 -0.01482 0.28698 -0.07365
Sb11 -0.00621 0.03612 -0.00479
Sb12 -0.00154 -0.00549 -0.00291
Sb13 -0.00233 -0.00399 -0.00102
Sb14 -0.01680 -0.02917 -0.00393
Sb15 0.00203 0.00049 -0.00490
Sb16 -0.00174 0.00296 0.00138
Sb17 -0.00156 -0.01894 0.01335
Sb18 0.00247 0.00259 -0.00060
Sb19 -0.00126 -0.00591 -0.00346
Sb20 0.00076 -0.00192 -0.00140
Sb21 0.01290 -0.01828 -0.02101
Sb22 -0.00310 -0.00023 -0.00120
Sb23 -0.00148 -0.00154 -0.00117
Sb24 0.00320 0.00169 -0.00488

Sb10 moved by 0.00380 0.00517 0.01356
O1 -0.00172 0.00107 0.00450
O2 -0.00080 -0.00227 0.00065
O3 0.00437 0.00049 0.00415
O4 0.00216 -0.00773 0.00810
O5 -0.01316 -0.00144 0.00607
O6 0.00143 0.00142 0.00044
O7 -0.00629 0.01410 -0.00442
O8 -0.00516 -0.00003 -0.00141
O9 0.00278 -0.00182 0.01995
O10 0.00043 0.00117 -0.00273
O11 0.00042 -0.00206 0.00018
O12 -0.00823 -0.00303 -0.00328
O13 0.00907 0.03415 0.02909
O14 -0.02677 0.00851 0.11575
O15 -0.00141 -0.00143 0.00220
O16 -0.00190 -0.00166 0.00176
O17 0.00352 -0.00262 -0.00075
O18 0.03741 -0.03670 0.04466
O19 0.00048 -0.00647 -0.00681
O20 -0.00391 0.00159 -0.00083
O21 0.00082 0.00035 -0.00195
O22 0.00044 0.00286 0.00042
O23 -0.00094 0.00134 -0.00083
O24 0.00298 -0.00074 -0.00244
O25 -0.00162 -0.00096 0.00005
O26 -0.00130 0.00085 -0.00241
O27 0.01041 -0.00131 -0.00004
O28 -0.00372 0.00120 -0.00495
O29 -0.00850 -0.00419 -0.00626
O30 -0.00112 0.00113 -0.00275
O31 0.00114 0.00040 -0.00104
O32 -0.00151 -0.00468 -0.00461
O33 -0.00046 -0.00290 -0.00644
O34 0.00245 -0.00397 -0.00117
O35 0.00248 0.00895 -0.00726
O36 -0.00208 0.00084 0.00050
O37 -0.00088 -0.00096 -0.00444
O38 -0.00670 0.00298 -0.00581
Zn1 -0.00169 0.00583 -0.00142
Zn2 0.00127 -0.01020 0.02659
Sb1 0.00587 -0.00748 -0.00297
Sb2 -0.00070 -0.00544 0.00354
Sb3 0.03181 -0.01692 -0.01739
Sb4 0.00490 0.00664 -0.00068
Sb5 0.00109 -0.00103 -0.00417
Sb6 0.00107 -0.00162 -0.00222
Sb7 -0.00043 0.00331 -0.00677
Sb8 0.00747 -0.00170 0.01291
Sb9 -0.00769 0.00659 -0.00202
Sb10 -0.06211 -0.02368 -0.23782
Sb11 0.02765 -0.01541 0.01649
Sb12 0.00287 0.00838 0.00634
Sb13 -0.00219 -0.00149 0.00424
Sb14 0.01859 0.02231 0.00005
Sb15 0.00158 0.00208 0.00230
Sb16 -0.00150 -0.00064 0.00185
Sb17 -0.00204 -0.00401 -0.00389
Sb18 0.00389 0.00041 -0.00075
Sb19 0.00115 0.00042 0.00438
Sb20 0.00102 -0.00096 -0.00135
Sb21 -0.01775 0.03680 0.01333
Sb22 -0.00013 -0.00087 0.00701
Sb23 0.00176 0.00216 0.00840
Sb24 -0.00040 0.00008 0.00822

Sb10 moved by -0.00380 -0.00517 -0.01356
O1 0.00395 -0.00097 -0.00194
O2 0.00308 0.00257 -0.00631
O3 0.00005 0.00363 -0.00030
O4 0.00190 0.00503 -0.01328
O5 0.00798 0.00051 -0.00690
O6 -0.00042 -0.00167 0.00102
O7 0.00600 -0.01289 0.00130
O8 0.00206 -0.00002 0.00187
O9 -0.00248 0.00331 -0.02302
O10 -0.00183 -0.00109 0.00420
O11 0.00001 0.00098 0.00063
O12 0.00778 0.00445 0.00117
O13 -0.01524 -0.03435 -0.03333
O14 0.02517 -0.00890 -0.10670
O15 -0.00120 0.00063 -0.00047
O16 0.00018 0.00125 -0.00382
O17 0.00138 0.00531 0.00354
O18 -0.03954 0.03389 -0.04854
O19 -0.00071 0.00513 0.00585
O20 -0.00103 0.00070 0.00300
O21 -0.00088 -0.00033 0.00377
O22 0.00239 -0.00483 0.00074
O23 0.00045 -0.00615 0.00556
O24 -0.00350 0.00083 0.00392
O25 0.00543 0.00604 0.00262
O26 -0.00212 0.00153 0.00424
O27 -0.01071 0.00367 0.00078
O28 0.00034 0.00228 0.00467
O29 0.00526 0.00053 0.00524
O30 0.00524 -0.00139 0.00495
O31 0.00406 -0.00014 0.00438
O32 0.00021 0.00045 0.00669
O33 0.00005 0.00436 0.00708
O34 0.00105 0.00119 0.00228
O35 0.00204 0.00162 -0.00142
O36 0.00051 -0.00127 -0.00100
O37 0.00044 0.00143 0.00414
O38 0.00589 -0.00480 0.00823
Zn1 -0.00036 -0.00647 0.00588
Zn2 -0.00298 0.00535 -0.02350
Sb1 -0.00807 0.00979 0.00792
Sb2 0.00235 0.00160 -0.00866
Sb3 -0.02862 0.01639 0.01915
Sb4 -0.00200 -0.00392 0.00588
Sb5 0.00100 0.00189 -0.00381
Sb6 0.00354 0.00258 -0.00041
Sb7 -0.00500 -0.00306 -0.00032
Sb8 -0.00438 -0.00028 -0.01128
Sb9 0.00336 -0.00200 0.00594
Sb10 0.06514 0.01880 0.23572
Sb11 -0.02862 0.01891 -0.01559
Sb12 -0.00255 -0.00484 -0.00347
Sb13 -0.00021 -0.00424 -0.00506
Sb14 -0.01531 -0.02435 0.00040
Sb15 0.00165 -0.00067 -0.00766
Sb16 -0.00147 0.00322 -0.00172
Sb17 -0.00439 0.00394 0.00848
Sb18 -0.00179 0.00423 -0.00585
Sb19 -0.00042 -0.00591 -0.00591
Sb20 0.00164 0.00056 -0.00305
Sb21 0.01879 -0.03777 -0.01511
Sb22 -0.00525 0.00079 -0.00839
Sb23 -0.00289 -0.00371 -0.00580
Sb24 0.00362 -0.00334 -0.00860

Sb11 moved by 0.01500 0.00000 0.00002
O1 0.00701 0.00212 0.00352
O2 0.00039 0.00157 -0.00086
O3 -0.00063 0.00094 0.00273
O4 0.00075 -0.00003 -0.00225
O5 0.00418 -0.00080 -0.00025
O6 0.00158 0.00133 0.00010
O7 -0.00245 -0.00136 0.00164
O8 -0.00193 -0.00001 -0.00051
O9 0.05436 -0.01958 0.01206
O10 0.00102 0.00026 0.00109
O11 0.00157 -0.00097 0.00024
O12 0.00081 0.00124 0.00240
O13 -0.01649 -0.00312 0.00081
O14 -0.00820 0.00386 0.00303
O15 0.00017 -0.00450 0.00398
O16 -0.00226 0.00070 -0.00188
O17 -0.00139 0.00097 0.00146
O18 0.00179 -0.01500 -0.01163
O19 0.00035 -0.00097 -0.00202
O20 -0.00471 0.00086 -0.00362
O21 -0.00607 -0.00351 -0.00176
O22 -0.00109 -0.00048 -0.00050
O23 -0.00068 -0.00207 0.00263
O24 0.00082 -0.00073 -0.00113
O25 0.00562 -0.00113 0.00571
O26 -0.00438 0.00253 -0.00026
O27 -0.00917 -0.00045 0.00151
O28 0.00003 0.00179 0.00081
O29 0.03434 0.01051 0.01053
O30 0.01314 0.01429 -0.02618
O31 0.00669 0.00598 -0.01129
O32 -0.00331 0.00025 0.00473
O33 -0.00153 0.00100 0.00198
O34 0.00149 -0.00078 -0.00068
O35 -0.00222 0.00317 -0.00099
O36 -0.00193 0.00037 -0.00065
O37 0.00353 -0.00207 0.00230
O38 0.12343 -0.01562 -0.09191
Zn1 0.00224 -0.00074 0.00219
Zn2 0.02027 -0.00203 -0.01114
Sb1 0.00009 0.00500 -0.00031
Sb2 -0.00189 -0.00207 -0.00112
Sb3 0.02370 -0.00423 -0.01186
Sb4 -0.00033 0.00018 0.00133
Sb5 0.00387 0.00214 -0.00718
Sb6 -0.00151 0.00069 -0.00302
Sb7 -0.00528 -0.00480 -0.00700
Sb8 0.00270 -0.00142 0.00030
Sb9 -0.00564 0.01930 0.00206
Sb10 0.03707 0.00034 0.02324
Sb11 -0.24163 0.03160 0.11363
Sb12 0.00104 0.00160 0.00241
Sb13 -0.00008 -0.00395 0.00137
Sb14 -0.03837 -0.01965 -0.01546
Sb15 0.00675 0.00170 -0.00166
Sb16 0.02371 -0.00572 0.01512
Sb17 -0.00120 -0.00160 0.00481
Sb18 0.00418 0.00147 -0.00295
Sb19 0.01646 0.01317 0.00659
Sb20 0.00243 -0.00202 0.00157
Sb21 0.01110 -0.00734 -0.00428
Sb22 -0.05148 0.00433 -0.00992
Sb23 -0.00219 -0.00550 -0.00573
Sb24 -0.00061 -0.00100 0.00213

Sb11 moved by -0.01500 0.00000 -0.00002
O1 -0.00485 -0.00198 -0.00100
O2 0.00194 -0.00120 -0.00484
O3 0.00507 0.00324 0.00105
O4 0.00331 -0.00275 -0.00297
O5 -0.00923 -0.00010 -0.00069
O6 -0.00055 -0.00156 0.00139
O7 0.00219 0.00238 -0.00459
O8 -0.00121 -0.00005 0.00099
O9 -0.05803 0.02325 -0.01812
O10 -0.00238 -0.00016 0.00041
O11 -0.00108 -0.00013 0.00065
O12 -0.00107 0.00026 -0.00429
O13 0.01257 0.00446 -0.00525
O14 0.01049 -0.00615 -0.00218
O15 -0.00284 0.00377 -0.00237
O16 0.00057 -0.00113 -0.00013
O17 0.00634 0.00177 0.00128
O18 -0.00445 0.01277 0.00821
O19 -0.00060 -0.00049 0.00099
O20 -0.00022 0.00143 0.00579
O21 0.00603 0.00353 0.00354
O22 0.00392 -0.00147 0.00169
O23 0.00018 -0.00271 0.00208
O24 -0.00132 0.00084 0.00259
O25 -0.00171 0.00645 -0.00303
O26 0.00099 -0.00015 0.00211
O27 0.00890 0.00272 -0.00083
O28 -0.00340 0.00170 -0.00110
O29 -0.03739 -0.01318 -0.01128
O30 -0.00806 -0.01466 0.02876
O31 -0.00144 -0.00572 0.01468
O32 0.00193 -0.00448 -0.00265
O33 0.00110 0.00047 -0.00131
O34 0.00201 -0.00205 0.00185
O35 0.00673 0.00736 -0.00774
O36 0.00038 -0.00082 0.00018
O37 -0.00397 0.00256 -0.00254
O38 -0.12858 0.01394 0.10188
Zn1 -0.00431 0.00005 0.00226
Zn2 -0.02205 -0.00274 0.01425
Sb1 -0.00243 -0.00256 0.00525
Sb2 0.00351 -0.00181 -0.00398
Sb3 -0.02041 0.00377 0.01333
Sb4 0.00316 0.00246 0.00381
Sb5 -0.00179 -0.00130 -0.00069
Sb6 0.00602 0.00036 0.00029
Sb7 -0.00021 0.00499 0.00002
Sb8 0.00047 -0.00059 0.00131
Sb9 0.00140 -0.01534 0.00189
Sb10 -0.03891 -0.00409 -0.01609
Sb11 0.24702 -0.03169 -0.11865
Sb12 -0.00061 0.00203 0.00039
Sb13 -0.00233 -0.00180 -0.00218
Sb14 0.04161 0.01702 0.01603
Sb15 -0.00351 -0.00026 -0.00371
Sb16 -0.02671 0.00830 -0.01490
Sb17 -0.00525 0.00169 -0.00041
Sb18 -0.00207 0.00315 -0.00366
Sb19 -0.01605 -0.01865 -0.00818
Sb20 0.00020 0.00162 -0.00599
Sb21 -0.00982 0.00618 0.00232
Sb22 0.04592 -0.00439 0.00831
Sb23 0.00112 0.00393 0.00827
Sb24 0.00376 -0.00225 -0.00249

Sb11 moved by 0.00132 0.01494 -0.00001
O1 0.00449 -0.00318 0.00123
O2 0.00257 -0.00233 -0.00337
O3 -0.00044 0.00002 0.00182
O4 0.00232 -0.00298 -0.00155
O5 -0.01225 -0.00586 0.01191
O6 0.00033 -0.00024 0.00111
O7 -0.00181 0.00720 -0.00241
O8 0.00012 0.00001 -0.00121
O9 -0.02391 0.06052 -0.01118
O10 -0.00194 0.00003 -0.00041
O11 0.00039 0.00016 -0.00117
O12 0.00018 0.00093 -0.00264
O13 0.00350 0.00541 -0.00780
O14 0.00323 0.00500 0.00090
O15 -0.00526 -0.00791 0.00333
O16 -0.00091 -0.00197 -0.00084
O17 -0.00014 -0.00837 0.00254
O18 -0.01464 -0.00044 -0.01509
O19 0.00015 -0.00068 -0.00138
O20 -0.00112 0.00105 0.00405
O21 0.00195 0.00315 0.00158
O22 0.00163 -0.00131 0.00346
O23 -0.00034 -0.00221 0.00294
O24 -0.00003 -0.00257 -0.00045
O25 -0.00449 -0.01858 -0.00037
O26 -0.00621 0.00138 -0.00263
O27 -0.01111 0.00091 0.00181
O28 -0.00260 0.00235 -0.00211
O29 0.02559 0.11091 0.02184
O30 0.01211 0.00898 0.01625
O31 0.00537 -0.00177 0.00822
O32 -0.00188 0.00169 0.00268
O33 0.00091 0.00066 -0.00184
O34 0.00200 -0.00326 0.00303
O35 0.00156 0.00515 -0.00304
O36 -0.00074 -0.00119 0.00369
O37 -0.00095 0.00560 0.00268
O38 0.00457 0.02223 0.00152
Zn1 -0.00056 0.00285 0.00273
Zn2 0.00590 -0.00613 -0.00001
Sb1 0.00974 0.00011 -0.00568
Sb2 0.00070 -0.00149 -0.00205
Sb3 -0.00457 -0.00658 0.00714
Sb4 -0.00101 0.00499 0.00681
Sb5 0.00480 0.00314 -0.00716
Sb6 0.00248 -0.00342 0.00253
Sb7 -0.00872 0.02062 -0.00591
Sb8 0.00068 -0.00101 0.00129
Sb9 0.00433 0.02295 0.00669
Sb10 -0.01259 -0.03476 0.00340
Sb11 0.00772 -0.28006 -0.00261
Sb12 0.00041 0.00271 0.00080
Sb13 0.00028 0.00033 0.00118
Sb14 -0.01483 0.07339 -0.02915
Sb15 0.00210 -0.00219 -0.00252
Sb16 -0.01102 0.00366 -0.00530
Sb17 -0.00363 0.00383 0.00008
Sb18 0.00068 0.00339 -0.00659
Sb19 0.03625 0.02377 0.02126
Sb20 -0.00093 0.00184 -0.00808
Sb21 0.00245 -0.00171 -0.00013
Sb22 -0.00147 -0.00024 -0.02473
Sb23 -0.00287 -0.00551 0.00712
Sb24 0.00149 -0.00300 0.00180

Sb11 moved by -0.00132 -0.01494 0.00001
O1 -0.00239 0.00332 0.00133
O2 -0.00032 0.00265 -0.00225
O3 0.00492 0.00414 0.00195
O4 0.00175 0.00021 -0.00369
O5 0.00705 0.00490 -0.01265
O6 0.00069 -0.00001 0.00037
O7 0.00160 -0.00600 -0.00066
O8 -0.00326 -0.00006 0.00167
O9 0.02078 -0.05780 0.00573
O10 0.00056 0.00007 0.00188
O11 0.00009 -0.00130 0.00208
O12 -0.00052 0.00047 0.00060
O13 -0.00729 -0.00403 0.00329
O14 -0.00102 -0.00714 -0.00008
O15 0.00276 0.00728 -0.00178
O16 -0.00078 0.00153 -0.00114
O17 0.00496 0.01110 0.00017
O18 0.01264 -0.00217 0.01179
O19 -0.00039 -0.00079 0.00035
O20 -0.00377 0.00123 -0.00180
O21 -0.00196 -0.00309 0.00024
O22 0.00122 -0.00064 -0.00224
O23 -0.00016 -0.00257 0.00177
O24 -0.00045 0.00264 0.00187
O25 0.00833 0.02385 0.00299
O26 0.00275 0.00104 0.00444
O27 0.01071 0.00143 -0.00109
O28 -0.00078 0.00114 0.00179
O29 -0.02472 -0.10305 -0.02035
O30 -0.00775 -0.00954 -0.01391
O31 -0.00003 0.00199 -0.00466
O32 0.00051 -0.00584 -0.00055
O33 -0.00132 0.00081 0.00248
O34 0.00150 0.00041 -0.00181
O35 0.00296 0.00527 -0.00567
O36 -0.00081 0.00073 -0.00411
O37 0.00050 -0.00505 -0.00288
O38 -0.00438 -0.02401 0.00001
Zn1 -0.00150 -0.00353 0.00171
Zn2 -0.00729 0.00143 0.00280
Sb1 -0.01188 0.00220 0.01053
Sb2 0.00091 -0.00239 -0.00302
Sb3 0.00729 0.00622 -0.00523
Sb4 0.00394 -0.00227 -0.00179
Sb5 -0.00283 -0.00221 -0.00061
Sb6 0.00209 0.00448 -0.00521
Sb7 0.00346 -0.02055 -0.00109
Sb8 0.00249 -0.00100 0.00036
Sb9 -0.00885 -0.01895 -0.00291
Sb10 0.01099 0.03082 0.00415
Sb11 -0.01184 0.26885 0.00373
Sb12 0.00003 0.00092 0.00197
Sb13 -0.00266 -0.00606 -0.00192
Sb14 0.01752 -0.07428 0.02898
Sb15 0.00116 0.00356 -0.00286
Sb16 0.00775 -0.00100 0.00532
Sb17 -0.00284 -0.00371 0.00430
Sb18 0.00142 0.00125 -0.00007
Sb19 -0.03529 -0.02905 -0.02256
Sb20 0.00352 -0.00220 0.00354
Sb21 -0.00111 0.00039 -0.00184
Sb22 -0.00399 0.00040 0.02289
Sb23 0.00175 0.00382 -0.00452
Sb24 0.00165 -0.00027 -0.00215

Sb11 moved by 0.00380 0.00517 0.01356
O1 0.00687 -0.00481 0.00288
O2 0.00154 -0.00127 -0.00036
O3 -0.00092 -0.00007 0.00770
O4 0.00123 -0.00060 -0.00118
O5 0.00125 0.00121 0.00136
O6 -0.00001 0.00336 -0.00219
O7 0.00063 0.00449 -0.00256
O8 0.00438 -0.00065 -0.00643
O9 0.01172 0.01860 0.02116
O10 -0.00518 -0.00110 -0.00605
O11 -0.00036 -0.00348 -0.00412
O12 0.00026 -0.00031 -0.00110
O13 -0.00971 -0.00085 -0.00340
O14 -0.00290 0.00178 0.01242
O15 -0.00254 -0.00205 0.01095
O16 -0.00195 0.00072 -0.00466
O17 0.00174 -0.00194 0.00402
O18 -0.01933 -0.01568 -0.01114
O19 -0.00029 -0.00169 -0.00409
O20 -0.00671 0.00172 -0.00712
O21 -0.00590 -0.00449 -0.00197
O22 -0.00005 0.00064 -0.00271
O23 -0.00035 -0.00059 0.00134
O24 0.00047 -0.00047 -0.00055
O25 0.00553 -0.00664 0.00690
O26 -0.00291 0.00077 0.00055
O27 -0.00835 0.00091 0.00297
O28 -0.00483 0.00029 -0.00386
O29 0.02924 0.06007 0.03924
O30 -0.00627 0.02505 0.01686
O31 -0.00528 0.00370 -0.01445
O32 0.00151 -0.00423 -0.00050
O33 0.00178 -0.00238 -0.00590
O34 0.00224 -0.00076 -0.00596
O35 0.00270 0.01180 -0.00281
O36 -0.00240 0.00186 -0.00408
O37 0.00233 -0.00809 -0.00739
O38 -0.07372 0.01419 0.12173
Zn1 -0.00015 0.00073 0.00231
Zn2 -0.01304 -0.00244 -0.00646
Sb1 -0.00146 -0.00142 0.00242
Sb2 0.00219 -0.00482 0.00169
Sb3 -0.00054 -0.00324 0.00016
Sb4 -0.00240 0.00589 0.00761
Sb5 0.00434 -0.00332 -0.01320
Sb6 -0.00008 0.00326 0.01631
Sb7 -0.00804 0.00680 -0.01405
Sb8 -0.00131 -0.00026 0.00645
Sb9 0.00206 0.02760 -0.00301
Sb10 0.03385 -0.01051 0.01471
Sb11 0.05509 -0.10043 -0.24572
Sb12 -0.00032 0.00256 0.00856
Sb13 -0.00107 -0.00472 0.00036
Sb14 -0.03306 -0.00729 -0.02655
Sb15 0.00317 0.00433 0.00137
Sb16 0.02869 -0.00605 0.01608
Sb17 -0.00177 -0.00281 0.00758
Sb18 0.00366 -0.00046 0.00114
Sb19 0.01820 0.01843 0.00536
Sb20 0.00401 -0.00489 0.00731
Sb21 0.00696 -0.00389 -0.00726
Sb22 -0.01429 -0.01197 0.05376
Sb23 -0.00533 0.00801 0.00974
Sb24 0.00512 0.00191 0.00785

Sb11 moved by -0.00380 -0.00517 -0.01356
O1 -0.00480 0.00503 -0.00035
O2 0.00074 0.00160 -0.00536
O3 0.00539 0.00426 -0.00393
O4 0.00283 -0.00216 -0.00407
O5 -0.00627 -0.00211 -0.00233
O6 0.00104 -0.00363 0.00369
O7 -0.00091 -0.00337 -0.00054
O8 -0.00762 0.00061 0.00696
O9 -0.01375 -0.01679 -0.02586
O10 0.00386 0.00121 0.00759
O11 0.00081 0.00245 0.00502
O12 -0.00062 0.00174 -0.00101
O13 0.00595 0.00218 -0.00111
O14 0.00512 -0.00401 -0.01159
O15 -0.00012 0.00132 -0.00939
O16 0.00026 -0.00113 0.00262
O17 0.00321 0.00467 -0.00123
O18 0.01757 0.01347 0.00783
O19 0.00006 0.00024 0.00304
O20 0.00174 0.00057 0.00923
O21 0.00582 0.00448 0.00377
O22 0.00288 -0.00258 0.00386
O23 -0.00015 -0.00420 0.00337
O24 -0.00098 0.00057 0.00203
O25 -0.00160 0.01193 -0.00420
O26 -0.00050 0.00162 0.00132
O27 0.00806 0.00143 -0.00224
O28 0.00146 0.00318 0.00357
O29 -0.03118 -0.05972 -0.03976
O30 0.01161 -0.02526 -0.01231
O31 0.01050 -0.00344 0.01782
O32 -0.00285 0.00003 0.00262
O33 -0.00221 0.00384 0.00654
O34 0.00126 -0.00205 0.00709
O35 0.00178 -0.00131 -0.00587
O36 0.00083 -0.00229 0.00355
O37 -0.00272 0.00850 0.00707
O38 0.06858 -0.01655 -0.11548
Zn1 -0.00193 -0.00143 0.00214
Zn2 0.01156 -0.00228 0.00923
Sb1 -0.00088 0.00376 0.00259
Sb2 -0.00059 0.00096 -0.00680
Sb3 0.00337 0.00287 0.00183
Sb4 0.00537 -0.00325 -0.00247
Sb5 -0.00226 0.00418 0.00532
Sb6 0.00473 -0.00231 -0.01921
Sb7 0.00263 -0.00656 0.00714
Sb8 0.00454 -0.00172 -0.00477
Sb9 -0.00644 -0.02386 0.00699
Sb10 -0.03568 0.00706 -0.00729
Sb11 -0.05343 0.10008 0.23990
Sb12 0.00072 0.00106 -0.00570
Sb13 -0.00135 -0.00105 -0.00122
Sb14 0.03605 0.00444 0.02705
Sb15 0.00009 -0.00290 -0.00675
Sb16 -0.03141 0.00857 -0.01576
Sb17 -0.00469 0.00285 -0.00312
Sb18 -0.00153 0.00507 -0.00772
Sb19 -0.01763 -0.02382 -0.00708
Sb20 -0.00136 0.00449 -0.01168
Sb21 -0.00563 0.00261 0.00525
Sb22 0.00845 0.01153 -0.05449
Sb23 0.00413 -0.00952 -0.00715
Sb24 -0.00197 -0.00517 -0.00818

Sb12 moved by 0.01500 0.00000 0.00002
O1 -0.00264 0.00088 0.00399
O2 0.00027 0.00018 -0.00045
O3 0.00484 0.00233 0.00206
O4 0.00257 -0.00487 -0.00110
O5 -0.00455 -0.00040 -0.00008
O6 -0.00117 -0.00173 0.00004
O7 -0.00081 0.00027 -0.00079
O8 -0.00549 0.00033 0.00118
O9 -0.00069 0.00042 -0.00176
O10 -0.00591 -0.00953 -0.00241
O11 -0.00581 0.00228 -0.00305
O12 -0.00426 0.00298 0.00039
O13 0.00234 0.00259 -0.00169
O14 0.00186 -0.00127 -0.00049
O15 -0.00137 -0.00066 -0.00119
O16 0.02708 -0.01902 0.00864
O17 0.00167 0.00093 0.00185
O18 -0.00086 -0.00190 -0.00237
O19 0.20607 0.08333 0.04630
O20 -0.00855 0.00165 0.00108
O21 -0.00228 -0.00116 -0.00086
O22 0.00606 -0.00133 0.00112
O23 -0.00149 -0.00522 0.00171
O24 -0.00289 -0.00049 0.00256
O25 0.00147 0.00160 0.00208
O26 -0.00431 0.00303 0.00027
O27 -0.00111 0.00137 0.00165
O28 0.00458 -0.00510 0.00879
O29 -0.00177 -0.00191 -0.00025
O30 0.00071 -0.00031 0.00214
O31 0.00011 0.00182 0.00254
O32 0.00098 -0.00123 -0.00168
O33 0.00022 0.00383 -0.00576
O34 0.07544 -0.08218 -0.01571
O35 0.00242 0.00471 -0.00588
O36 -0.00468 0.00008 0.00083
O37 0.01774 -0.00409 -0.00310
O38 0.00017 -0.00099 0.00335
Zn1 0.00033 0.00010 -0.00365
Zn2 -0.00176 -0.00228 0.00225
Sb1 0.00097 0.00245 0.00128
Sb2 0.00234 0.00361 -0.00384
Sb3 0.00079 -0.00202 -0.00206
Sb4 0.01139 -0.00261 -0.00044
Sb5 -0.00035 0.00110 -0.00301
Sb6 0.01068 -0.00006 0.00141
Sb7 -0.00134 0.00075 -0.00562
Sb8 0.00370 -0.00696 0.00055
Sb9 0.00048 0.00249 0.01014
Sb10 -0.00346 -0.00001 0.00675
Sb11 0.00012 0.00202 -0.00041
Sb12 -0.36419 0.01256 -0.03121
Sb13 0.00168 -0.00318 -0.00057
Sb14 0.00243 -0.00109 -0.00063
Sb15 0.01129 -0.00082 0.00465
Sb16 0.00202 0.00095 -0.00011
Sb17 -0.01801 -0.00501 0.02144
Sb18 0.00834 0.00939 -0.00459
Sb19 0.00179 -0.00247 -0.00279
Sb20 0.00802 -0.00395 -0.00259
Sb21 0.00099 0.00038 -0.00213
Sb22 -0.00188 -0.00290 -0.00895
Sb23 -0.01503 -0.00079 0.00456
Sb24 0.04267 0.02711 -0.02439

Sb12 moved by -0.01500 0.00000 -0.00002
O1 0.00484 -0.00076 -0.00148
O2 0.00196 0.00016 -0.00525
O3 -0.00035 0.00185 0.00179
O4 0.00145 0.00197 -0.00397
O5 -0.00056 -0.00051 -0.00081
O6 0.00224 0.00152 0.00145
O7 0.00053 0.00087 -0.00226
O8 0.00230 -0.00040 -0.00070
O9 -0.00033 0.00045 -0.00222
O10 0.00460 0.00961 0.00386
O11 0.00631 -0.00344 0.00392
O12 0.00393 -0.00158 -0.00246
O13 -0.00628 -0.00116 -0.00271
O14 0.00038 -0.00091 0.00137
O15 -0.00125 -0.00009 0.00282
O16 -0.02889 0.01884 -0.01124
O17 0.00323 0.00178 0.00093
O18 -0.00123 -0.00048 -0.00101
O19 -0.19213 -0.07624 -0.04399
O20 0.00368 0.00066 0.00112
O21 0.00224 0.00119 0.00270
O22 -0.00338 -0.00067 -0.00005
O23 0.00101 0.00055 0.00295
O24 0.00241 0.00058 -0.00111
O25 0.00237 0.00352 0.00060
O26 0.00088 -0.00066 0.00160
O27 0.00076 0.00097 -0.00091
O28 -0.00787 0.00855 -0.00903
O29 -0.00146 -0.00176 -0.00078
O30 0.00352 0.00003 0.00004
O31 0.00517 -0.00156 0.00085
O32 -0.00234 -0.00301 0.00379
O33 -0.00070 -0.00238 0.00643
O34 -0.07130 0.07629 0.01637
O35 0.00209 0.00583 -0.00278
O36 0.00310 -0.00049 -0.00136
O37 -0.01792 0.00450 0.00233
O38 -0.00090 -0.00089 -0.00090
Zn1 -0.00229 -0.00081 0.00790
Zn2 0.00017 -0.00246 0.00051
Sb1 -0.00317 -0.00010 0.00367
Sb2 -0.00077 -0.00745 -0.00125
Sb3 0.00227 0.00158 0.00382
Sb4 -0.00850 0.00534 0.00571
Sb5 0.00242 -0.00024 -0.00493
Sb6 -0.00610 0.00110 -0.00416
Sb7 -0.00406 -0.00055 -0.00139
Sb8 -0.00043 0.00486 0.00120
Sb9 -0.00487 0.00175 -0.00619
Sb10 0.00188 -0.00399 0.00078
Sb11 -0.00154 0.00178 0.00128
Sb12 0.34900 -0.01550 0.03249
Sb13 -0.00410 -0.00256 -0.00025
Sb14 0.00061 -0.00128 0.00103
Sb15 -0.00808 0.00228 -0.01015
Sb16 -0.00507 0.00165 0.00019
Sb17 0.01141 0.00559 -0.01722
Sb18 -0.00617 -0.00479 -0.00185
Sb19 -0.00108 -0.00305 0.00124
Sb20 -0.00542 0.00348 -0.00183
Sb21 0.00033 -0.00162 0.00006
Sb22 -0.00364 0.00291 0.00758
Sb23 0.01398 -0.00089 -0.00184
Sb24 -0.03889 -0.02974 0.02371

Sb12 moved by 0.00132 0.01494 -0.00001
O1 0.00162 0.00053 0.00026
O2 -0.00284 0.00206 -0.00173
O3 0.00521 0.00332 0.00492
O4 -0.00185 -0.00555 0.00964
O5 -0.00465 -0.00125 0.00047
O6 -0.00075 -0.00443 -0.00058
O7 0.00000 -0.00448 -0.00159
O8 0.00058 -0.00122 0.00059
O9 -0.00061 -0.00129 -0.00197
O10 -0.00242 -0.00882 -0.00114
O11 -0.00507 0.00054 -0.00286
O12 -0.00002 0.00171 -0.00263
O13 -0.00177 -0.00465 -0.00776
O14 0.00112 -0.00345 -0.00134
O15 -0.00094 -0.00064 -0.00011
O16 -0.00801 0.04533 -0.04526
O17 0.00236 0.00073 0.00323
O18 -0.00112 -0.00103 -0.00187
O19 0.09371 0.06380 0.02872
O20 -0.00731 0.00082 -0.00285
O21 0.00141 0.00333 0.00352
O22 -0.01190 -0.01000 0.00113
O23 -0.00024 -0.01139 0.00434
O24 -0.00020 -0.00172 0.00123
O25 0.00262 0.00205 0.00297
O26 -0.00233 -0.00083 0.00347
O27 -0.00237 0.00052 0.00244
O28 -0.00099 -0.00746 0.00819
O29 -0.00088 -0.00262 0.00077
O30 0.00281 0.00258 0.00002
O31 0.00396 0.00147 -0.00255
O32 0.00118 -0.00054 0.00382
O33 0.00180 0.00073 -0.00256
O34 -0.06866 0.15250 0.02800
O35 0.00220 0.00530 -0.00529
O36 -0.00359 -0.00184 0.00097
O37 -0.00500 0.01584 0.01223
O38 -0.00100 0.00201 0.00059
Zn1 0.00311 -0.00216 -0.01012
Zn2 -0.00068 -0.00392 0.00091
Sb1 0.00568 0.00522 -0.00228
Sb2 0.00158 0.01197 -0.00125
Sb3 -0.00182 0.00176 0.00299
Sb4 0.00442 -0.00478 0.00709
Sb5 0.00055 0.00173 -0.00536
Sb6 0.00445 0.00367 0.00160
Sb7 -0.00180 0.00045 -0.00450
Sb8 -0.00403 0.01344 -0.00013
Sb9 -0.00418 -0.00113 0.00656
Sb10 0.00418 0.00506 0.00728
Sb11 -0.00084 0.00282 0.00090
Sb12 -0.02371 -0.35148 0.04582
Sb13 -0.00124 -0.00018 -0.00224
Sb14 -0.00069 0.00021 -0.00325
Sb15 -0.00027 -0.00224 -0.00740
Sb16 -0.00188 -0.00187 0.00342
Sb17 -0.00839 0.06972 -0.05350
Sb18 0.01817 0.01438 0.00718
Sb19 0.00077 -0.00251 -0.00499
Sb20 -0.00310 0.00206 -0.00094
Sb21 0.00147 0.00420 -0.00686
Sb22 -0.00469 -0.01380 0.01444
Sb23 -0.00542 0.00088 -0.01418
Sb24 0.03229 0.01450 -0.02057

Sb12 moved by -0.00132 -0.01494 0.00001
O1 0.00055 -0.00039 0.00231
O2 0.00513 -0.00173 -0.00392
O3 -0.00078 0.00086 -0.00109
O4 0.00595 0.00267 -0.01488
O5 -0.00045 0.00033 -0.00134
O6 0.00178 0.00418 0.00207
O7 -0.00024 0.00559 -0.00147
O8 -0.00367 0.00116 -0.00011
O9 -0.00045 0.00215 -0.00203
O10 0.00107 0.00898 0.00263
O11 0.00559 -0.00159 0.00374
O12 -0.00026 -0.00024 0.00061
O13 -0.00210 0.00596 0.00322
O14 0.00111 0.00125 0.00218
O15 -0.00169 -0.00010 0.00177
O16 0.00644 -0.04624 0.04538
O17 0.00254 0.00197 -0.00046
O18 -0.00100 -0.00128 -0.00152
O19 -0.08875 -0.06378 -0.02890
O20 0.00240 0.00149 0.00504
O21 -0.00145 -0.00331 -0.00170
O22 0.01479 0.00811 0.00002
O23 -0.00025 0.00647 0.00040
O24 -0.00030 0.00181 0.00022
O25 0.00121 0.00305 -0.00030
O26 -0.00109 0.00322 -0.00163
O27 0.00205 0.00182 -0.00171
O28 -0.00250 0.01096 -0.00841
O29 -0.00237 -0.00106 -0.00181
O30 0.00137 -0.00285 0.00216
O31 0.00127 -0.00122 0.00590
O32 -0.00252 -0.00368 -0.00176
O33 -0.00223 0.00073 0.00320
O34 0.07938 -0.16825 -0.02974
O35 0.00232 0.00524 -0.00341
O36 0.00206 0.00140 -0.00145
O37 0.00453 -0.01518 -0.01263
O38 0.00027 -0.00391 0.00187
Zn1 -0.00514 0.00148 0.01449
Zn2 -0.00091 -0.00083 0.00188
Sb1 -0.00800 -0.00283 0.00726
Sb2 0.00006 -0.01582 -0.00381
Sb3 0.00474 -0.00221 -0.00122
Sb4 -0.00153 0.00742 -0.00196
Sb5 0.00153 -0.00086 -0.00256
Sb6 0.00008 -0.00272 -0.00435
Sb7 -0.00362 -0.00023 -0.00254
Sb8 0.00710 -0.01526 0.00174
Sb9 -0.00016 0.00531 -0.00272
Sb10 -0.00566 -0.00903 0.00033
Sb11 -0.00056 0.00097 -0.00002
Sb12 0.01103 0.36825 -0.04376
Sb13 -0.00117 -0.00556 0.00142
Sb14 0.00378 -0.00256 0.00367
Sb15 0.00350 0.00361 0.00201
Sb16 -0.00113 0.00448 -0.00329
Sb17 0.00234 -0.07080 0.05907
Sb18 -0.01621 -0.00984 -0.01396
Sb19 -0.00006 -0.00300 0.00347
Sb20 0.00569 -0.00244 -0.00347
Sb21 -0.00017 -0.00546 0.00488
Sb22 -0.00074 0.01386 -0.01589
Sb23 0.00435 -0.00257 0.01663
Sb24 -0.02885 -0.01795 0.02029

Sb12 moved by 0.00380 0.00517 0.01356
O1 -0.00250 -0.00049 0.00034
O2 0.00576 -0.00045 -0.00564
O3 0.00108 0.00179 -0.00500
O4 -0.00021 0.00723 -0.00632
O5 -0.00202 -0.00049 0.00001
O6 0.00014 -0.00176 0.00195
O7 0.00060 -0.00151 0.00030
O8 -0.00379 -0.00006 0.00225
O9 -0.00279 0.00058 -0.00382
O10 -0.00163 -0.00427 0.00221
O11 -0.00032 -0.00184 0.00175
O12 0.00078 0.00073 0.00078
O13 0.00073 -0.00767 -0.00749
O14 0.00062 -0.00180 -0.00396
O15 -0.00175 -0.00096 -0.00507
O16 0.00507 -0.02319 0.10803
O17 0.00202 0.00187 -0.00046
O18 -0.00237 -0.00316 -0.00346
O19 0.11437 0.05537 0.05201
O20 -0.00546 0.00047 0.00078
O21 -0.00079 0.00046 0.00027
O22 0.00488 0.00049 0.00966
O23 -0.00048 -0.00517 0.00313
O24 -0.00045 -0.00051 0.00090
O25 0.00190 0.00348 0.00052
O26 -0.00350 0.00259 0.00003
O27 0.00053 0.00092 -0.00047
O28 0.00634 0.00197 0.00792
O29 -0.00192 -0.00089 -0.00176
O30 0.00600 -0.00029 -0.00441
O31 0.00693 -0.00058 0.00233
O32 -0.00529 -0.00094 -0.00250
O33 -0.00253 0.00348 0.00380
O34 -0.02537 0.06293 0.04809
O35 0.00223 0.00309 -0.00695
O36 -0.00136 -0.00179 0.00396
O37 0.00623 0.00816 -0.01622
O38 -0.00120 -0.00135 -0.00597
Zn1 -0.00588 -0.00267 0.01946
Zn2 0.00112 -0.00146 0.00522
Sb1 -0.00304 0.00089 -0.00053
Sb2 -0.00123 0.00222 -0.00460
Sb3 -0.00519 0.00345 0.00285
Sb4 -0.00098 0.00154 -0.00105
Sb5 0.00033 0.00166 0.00245
Sb6 0.00429 0.00263 -0.00271
Sb7 -0.00326 -0.00097 0.00087
Sb8 0.00195 -0.00414 -0.00621
Sb9 0.00675 0.00498 0.01349
Sb10 0.00458 0.00446 0.00802
Sb11 0.00034 0.00165 0.00748
Sb12 -0.11672 -0.07489 -0.18957
Sb13 0.00009 -0.00245 0.00085
Sb14 0.00202 -0.00209 0.00105
Sb15 0.01068 -0.00157 -0.00122
Sb16 -0.00427 0.00154 0.00212
Sb17 0.00903 -0.03370 -0.02771
Sb18 0.00898 0.01253 -0.00772
Sb19 -0.00038 -0.00402 0.00057
Sb20 -0.00067 0.00148 -0.00685
Sb21 -0.00003 -0.00142 0.00392
Sb22 -0.01241 0.01742 0.01999
Sb23 0.00386 -0.02262 0.01255
Sb24 -0.00048 -0.00093 -0.02424

Sb12 moved by -0.00380 -0.00517 -0.01356
O1 0.00460 0.00062 0.00224
O2 -0.00349 0.00079 0.00000
O3 0.00339 0.00239 0.00883
O4 0.00425 -0.01015 0.00127
O5 -0.00312 -0.00043 -0.00086
O6 0.00090 0.00152 -0.00048
O7 -0.00085 0.00260 -0.00331
O8 0.00062 0.00001 -0.00179
O9 0.00175 0.00027 -0.00015
O10 0.00029 0.00442 -0.00075
O11 0.00082 0.00077 -0.00088
O12 -0.00112 0.00076 -0.00274
O13 -0.00458 0.00892 0.00300
O14 0.00162 -0.00042 0.00484
O15 -0.00087 0.00022 0.00670
O16 -0.00706 0.01904 -0.10420
O17 0.00288 0.00084 0.00323
O18 0.00026 0.00079 0.00009
O19 -0.10937 -0.05450 -0.05348
O20 0.00056 0.00183 0.00136
O21 0.00074 -0.00045 0.00153
O22 -0.00217 -0.00246 -0.00853
O23 -0.00002 0.00045 0.00153
O24 -0.00002 0.00061 0.00053
O25 0.00193 0.00163 0.00216
O26 0.00008 -0.00021 0.00181
O27 -0.00086 0.00143 0.00121
O28 -0.00980 0.00148 -0.00832
O29 -0.00133 -0.00281 0.00073
O30 -0.00189 0.00003 0.00665
O31 -0.00175 0.00084 0.00095
O32 0.00405 -0.00333 0.00462
O33 0.00215 -0.00210 -0.00322
O34 0.02992 -0.06730 -0.04649
O35 0.00230 0.00745 -0.00173
O36 -0.00019 0.00136 -0.00448
O37 -0.00671 -0.00785 0.01586
O38 0.00048 -0.00054 0.00850
Zn1 0.00384 0.00189 -0.01509
Zn2 -0.00275 -0.00330 -0.00247
Sb1 0.00084 0.00150 0.00546
Sb2 0.00286 -0.00610 -0.00043
Sb3 0.00807 -0.00388 -0.00113
Sb4 0.00393 0.00114 0.00613
Sb5 0.00173 -0.00080 -0.01036
Sb6 0.00027 -0.00167 -0.00007
Sb7 -0.00214 0.00117 -0.00791
Sb8 0.00129 0.00210 0.00801
Sb9 -0.01097 -0.00075 -0.00952
Sb10 -0.00607 -0.00838 -0.00046
Sb11 -0.00174 0.00217 -0.00668
Sb12 0.11116 0.08160 0.18685
Sb13 -0.00251 -0.00329 -0.00165
Sb14 0.00105 -0.00027 -0.00069
Sb15 -0.00757 0.00303 -0.00413
Sb16 0.00131 0.00105 -0.00196
Sb17 -0.01550 0.03417 0.03183
Sb18 -0.00690 -0.00806 0.00122
Sb19 0.00112 -0.00147 -0.00210
Sb20 0.00323 -0.00187 0.00251
Sb21 0.00132 0.00020 -0.00599
Sb22 0.00722 -0.01779 -0.02169
Sb23 -0.00504 0.02147 -0.01010
Sb24 0.00354 -0.00240 0.02426

Sb13 moved by 0.01500 0.00000 0.00002
O1 -0.00209 -0.00001 -0.00145
O2 0.00227 0.00090 -0.00729
O3 0.00286 0.00138 0.00697
O4 0.00238 -0.00215 -0.00066
O5 -0.00220 -0.00031 -0.00055
O6 0.00956 0.00927 0.00938
O7 0.00028 0.00013 -0.00256
O8 0.00464 0.00385 -0.01428
O9 -0.00122 0.00012 -0.00233
O10 0.00318 -0.00919 0.01191
O11 0.00240 -0.00026 0.00147
O12 0.00096 0.00170 -0.00223
O13 -0.00227 0.00039 -0.00223
O14 0.00118 -0.00114 0.00248
O15 -0.00543 -0.00247 0.00654
O16 -0.00136 0.00046 -0.00108
O17 0.04128 0.01098 0.04310
O18 -0.00124 -0.00226 -0.00102
O19 -0.00280 -0.00200 0.00111
O20 0.00060 -0.00383 -0.00234
O21 0.00190 0.00150 0.00189
O22 -0.00104 -0.00100 -0.00145
O23 -0.00366 -0.00638 -0.00105
O24 0.18443 0.00701 -0.00925
O25 0.00274 0.00189 0.00073
O26 0.01860 0.01774 0.00250
O27 0.00506 -0.00042 -0.00232
O28 -0.00989 -0.00499 -0.00217
O29 -0.00470 -0.00336 -0.00331
O30 0.00533 -0.00154 0.00100
O31 0.00505 0.00253 -0.00027
O32 -0.00181 -0.00248 0.00250
O33 -0.00709 0.00652 -0.00061
O34 0.00046 -0.00007 0.00077
O35 0.00182 0.00075 -0.00289
O36 0.00127 -0.00123 -0.00295
O37 -0.00226 0.00183 -0.00152
O38 -0.00141 -0.00039 0.00058
Zn1 -0.00437 -0.00130 0.00259
Zn2 0.00078 -0.00062 0.00001
Sb1 -0.00144 0.00195 0.00471
Sb2 0.02933 -0.00480 -0.03960
Sb3 0.00082 -0.00056 0.00120
Sb4 0.00144 0.00010 0.00386
Sb5 0.00908 0.00826 -0.01667
Sb6 -0.01199 0.00107 -0.00221
Sb7 0.00525 -0.00334 0.01457
Sb8 0.01162 -0.00412 0.01338
Sb9 -0.00003 0.00251 -0.00230
Sb10 0.00007 -0.00094 0.00206
Sb11 0.00045 0.00327 -0.00024
Sb12 0.00310 0.00152 0.00217
Sb13 -0.30133 -0.03837 -0.02924
Sb14 0.00351 -0.00181 0.00073
Sb15 0.00368 -0.01108 -0.00081
Sb16 -0.01165 0.00208 0.00215
Sb17 -0.00040 -0.00128 0.00049
Sb18 0.00432 0.00927 0.00383
Sb19 0.00608 0.01848 0.01881
Sb20 -0.00743 -0.00541 -0.00004
Sb21 -0.00395 -0.00010 -0.00723
Sb22 -0.00133 -0.00370 0.00160
Sb23 0.01162 -0.00264 0.00177
Sb24 0.00502 0.00806 -0.00269

Sb13 moved by -0.01500 0.00000 -0.00002
O1 0.00420 0.00015 0.00399
O2 0.00000 -0.00053 0.00158
O3 0.00163 0.00276 -0.00305
O4 0.00170 -0.00062 -0.00464
O5 -0.00292 -0.00060 -0.00032
O6 -0.00869 -0.00958 -0.00794
O7 -0.00053 0.00100 -0.00049
O8 -0.00758 -0.00386 0.01477
O9 0.00018 0.00075 -0.00167
O10 -0.00455 0.00935 -0.01054
O11 -0.00194 -0.00081 -0.00060
O12 -0.00128 -0.00025 0.00019
O13 -0.00162 0.00096 -0.00224
O14 0.00107 -0.00109 -0.00164
O15 0.00278 0.00168 -0.00480
O16 -0.00034 -0.00087 -0.00094
O17 -0.03636 -0.00835 -0.04104
O18 -0.00087 -0.00012 -0.00235
O19 0.00256 0.00055 -0.00215
O20 -0.00546 0.00610 0.00455
O21 -0.00197 -0.00153 -0.00008
O22 0.00387 -0.00096 0.00261
O23 0.00315 0.00152 0.00566
O24 -0.20375 -0.00584 0.01360
O25 0.00097 0.00321 0.00190
O26 -0.02189 -0.01439 -0.00061
O27 -0.00542 0.00271 0.00304
O28 0.00651 0.00850 0.00186
O29 0.00145 -0.00033 0.00227
O30 -0.00124 0.00129 0.00120
O31 0.00014 -0.00228 0.00364
O32 0.00062 -0.00174 -0.00049
O33 0.00667 -0.00493 0.00122
O34 0.00304 -0.00276 0.00039
O35 0.00273 0.00962 -0.00578
O36 -0.00281 0.00078 0.00245
O37 0.00181 -0.00134 0.00121
O38 0.00067 -0.00151 0.00190
Zn1 0.00225 0.00058 0.00190
Zn2 -0.00239 -0.00405 0.00277
Sb1 -0.00083 0.00041 0.00026
Sb2 -0.02838 0.00110 0.03501
Sb3 0.00214 0.00013 0.00057
Sb4 0.00147 0.00258 0.00130
Sb5 -0.00701 -0.00720 0.00851
Sb6 0.01663 -0.00008 -0.00057
Sb7 -0.01039 0.00344 -0.02162
Sb8 -0.00847 0.00200 -0.01147
Sb9 -0.00426 0.00172 0.00612
Sb10 -0.00164 -0.00305 0.00552
Sb11 -0.00181 0.00052 0.00111
Sb12 -0.00268 0.00211 0.00068
Sb13 0.31802 0.03066 0.02616
Sb14 -0.00040 -0.00055 -0.00031
Sb15 -0.00076 0.01269 -0.00465
Sb16 0.00874 0.00034 -0.00208
Sb17 -0.00606 0.00137 0.00395
Sb18 -0.00226 -0.00446 -0.01038
Sb19 -0.00507 -0.02407 -0.02048
Sb20 0.01010 0.00499 -0.00445
Sb21 0.00515 -0.00106 0.00541
Sb22 -0.00405 0.00367 -0.00306
Sb23 -0.01275 0.00098 0.00076
Sb24 -0.00183 -0.01141 0.00239

Sb13 moved by 0.00132 0.01494 -0.00001
O1 -0.00012 0.00029 0.00306
O2 0.00047 0.00167 -0.00301
O3 0.00250 0.00241 0.00535
O4 0.00202 0.00100 -0.00975
O5 -0.00218 -0.00030 -0.00202
O6 0.00463 -0.00094 -0.00461
O7 -0.00020 0.00043 -0.00087
O8 0.00123 0.00771 0.00001
O9 -0.00052 -0.00048 -0.00236
O10 -0.00220 0.00363 0.00047
O11 0.00075 -0.00044 0.00206
O12 0.00005 0.00102 -0.00055
O13 -0.00266 0.00023 -0.00203
O14 0.00131 -0.00542 -0.00167
O15 -0.00365 -0.00184 0.00603
O16 -0.00029 -0.00070 -0.00060
O17 0.01787 0.03813 0.03371
O18 -0.00073 -0.00281 -0.00106
O19 -0.00245 -0.00129 0.00155
O20 -0.00497 -0.00375 -0.00245
O21 -0.00905 -0.01873 -0.00838
O22 0.00024 -0.00103 -0.00153
O23 -0.00480 -0.00216 -0.00297
O24 0.02386 0.01899 -0.00323
O25 0.00296 0.00795 -0.00133
O26 0.01069 0.20458 0.00218
O27 -0.00061 0.00271 -0.00248
O28 0.00099 0.00591 0.00049
O29 -0.00534 -0.00541 -0.00532
O30 0.00988 -0.00477 0.00251
O31 0.00577 -0.00344 -0.00006
O32 0.00876 -0.00658 -0.00452
O33 0.00679 0.00268 0.00497
O34 0.00243 -0.00267 -0.00030
O35 -0.00108 0.00262 -0.00338
O36 -0.00223 -0.00017 -0.00407
O37 0.00073 -0.00283 -0.00092
O38 0.00201 -0.00287 0.00215
Zn1 -0.00178 -0.00285 0.00142
Zn2 -0.00071 0.00376 0.00242
Sb1 -0.00027 0.00074 0.00605
Sb2 -0.00758 -0.00676 0.00562
Sb3 0.00212 0.00064 -0.00007
Sb4 0.00148 0.00197 0.00070
Sb5 0.00590 0.00205 -0.01222
Sb6 0.00302 -0.00165 -0.00361
Sb7 -0.00253 -0.00466 -0.00907
Sb8 -0.00013 -0.01035 0.00052
Sb9 -0.00153 0.00307 -0.00182
Sb10 -0.00146 -0.00073 0.00489
Sb11 -0.00170 0.00531 -0.00268
Sb12 0.00015 0.00451 0.00101
Sb13 -0.06327 -0.31862 -0.04188
Sb14 0.00175 -0.00270 0.00194
Sb15 -0.00941 0.04477 -0.00805
Sb16 -0.00600 0.02621 0.00375
Sb17 -0.00426 0.00038 0.00531
Sb18 0.00776 0.00733 0.00253
Sb19 0.02420 0.00381 0.03091
Sb20 0.00079 0.00632 0.00488
Sb21 -0.00068 0.00391 0.01606
Sb22 -0.00759 0.00368 -0.00003
Sb23 -0.00851 -0.00193 0.00045
Sb24 0.00737 -0.00154 -0.00406

Sb13 moved by -0.00132 -0.01494 0.00001
O1 0.00225 -0.00017 -0.00056
O2 0.00183 -0.00131 -0.00276
O3 0.00195 0.00177 -0.00152
O4 0.00206 -0.00380 0.00454
O5 -0.00294 -0.00061 0.00115
O6 -0.00345 0.00089 0.00615
O7 -0.00005 0.00069 -0.00215
O8 -0.00434 -0.00788 0.00072
O9 -0.00050 0.00132 -0.00161
O10 0.00087 -0.00365 0.00109
O11 -0.00028 -0.00068 -0.00120
O12 -0.00034 0.00042 -0.00143
O13 -0.00126 0.00114 -0.00241
O14 0.00092 0.00322 0.00256
O15 0.00101 0.00112 -0.00440
O16 -0.00140 0.00028 -0.00144
O17 -0.01299 -0.03512 -0.03084
O18 -0.00138 0.00047 -0.00231
O19 0.00221 -0.00018 -0.00261
O20 0.00001 0.00606 0.00446
O21 0.00887 0.01847 0.01004
O22 0.00257 -0.00089 0.00269
O23 0.00424 -0.00252 0.00763
O24 -0.02372 -0.01879 0.00472
O25 0.00076 -0.00295 0.00401
O26 -0.01384 -0.22392 -0.00008
O27 0.00029 -0.00045 0.00319
O28 -0.00443 -0.00253 -0.00082
O29 0.00211 0.00172 0.00433
O30 -0.00546 0.00441 -0.00028
O31 -0.00045 0.00368 0.00329
O32 -0.01013 0.00230 0.00662
O33 -0.00726 -0.00135 -0.00437
O34 0.00108 -0.00016 0.00144
O35 0.00547 0.00800 -0.00529
O36 0.00065 -0.00025 0.00352
O37 -0.00116 0.00324 0.00058
O38 -0.00268 0.00098 0.00036
Zn1 -0.00034 0.00216 0.00309
Zn2 -0.00087 -0.00849 0.00033
Sb1 -0.00198 0.00163 -0.00109
Sb2 0.00932 0.00278 -0.01109
Sb3 0.00085 -0.00111 0.00176
Sb4 0.00142 0.00072 0.00450
Sb5 -0.00386 -0.00137 0.00430
Sb6 0.00157 0.00268 0.00076
Sb7 -0.00263 0.00465 0.00229
Sb8 0.00317 0.00835 0.00110
Sb9 -0.00275 0.00115 0.00573
Sb10 -0.00008 -0.00327 0.00265
Sb11 0.00024 -0.00151 0.00340
Sb12 0.00027 -0.00088 0.00185
Sb13 0.06007 0.33521 0.04087
Sb14 0.00134 0.00039 -0.00153
Sb15 0.01286 -0.04383 0.00281
Sb16 0.00277 -0.02335 -0.00339
Sb17 -0.00219 -0.00030 -0.00089
Sb18 -0.00549 -0.00275 -0.00901
Sb19 -0.02373 -0.00910 -0.03283
Sb20 0.00176 -0.00680 -0.00910
Sb21 0.00196 -0.00507 -0.01814
Sb22 0.00205 -0.00376 -0.00133
Sb23 0.00744 0.00047 0.00219
Sb24 -0.00424 -0.00159 0.00380

Sb13 moved by 0.00380 0.00517 0.01356
O1 -0.00260 0.00020 -0.00805
O2 -0.00039 0.00465 -0.01458
O3 0.00621 0.00292 0.00438
O4 0.00394 -0.00172 -0.01016
O5 -0.00123 -0.00130 -0.00414
O6 0.00806 -0.00511 -0.00446
O7 -0.00095 -0.00004 -0.00488
O8 -0.00598 0.00655 -0.01828
O9 -0.00172 -0.00183 -0.00407
O10 0.00273 0.00246 0.00093
O11 -0.00006 0.00635 -0.00143
O12 -0.00183 0.00476 -0.00644
O13 -0.00306 0.00047 -0.00381
O14 0.00219 -0.00779 -0.00379
O15 -0.00727 -0.00205 0.00609
O16 -0.00023 -0.00019 -0.00411
O17 0.04453 0.03941 0.14854
O18 -0.00083 -0.00100 -0.00213
O19 -0.00015 -0.00012 -0.00079
O20 -0.00261 -0.00344 0.00271
O21 -0.00104 -0.00506 0.00080
O22 -0.00080 -0.00194 -0.00377
O23 -0.00373 -0.00766 0.00138
O24 0.03057 0.00748 0.01917
O25 -0.00750 -0.00046 -0.00435
O26 0.00934 0.07867 0.01893
O27 0.00134 -0.00458 -0.00415
O28 -0.00169 0.00447 0.00240
O29 -0.00786 -0.00621 -0.00673
O30 0.00523 -0.00230 0.00381
O31 0.00496 -0.00172 0.00406
O32 0.00228 -0.00285 0.00288
O33 -0.00239 0.00740 0.00633
O34 0.00154 -0.00088 -0.00104
O35 0.00152 0.00427 -0.00177
O36 -0.00213 -0.00221 -0.00637
O37 0.00014 0.00098 0.00029
O38 0.00015 -0.00178 0.00340
Zn1 -0.00661 -0.00262 0.01044
Zn2 -0.00098 0.00034 -0.00035
Sb1 -0.00060 0.00295 0.01108
Sb2 -0.01612 -0.00264 -0.00089
Sb3 0.00294 -0.00057 0.00488
Sb4 0.00353 -0.00385 0.01192
Sb5 0.00058 0.00200 -0.01694
Sb6 -0.00796 -0.00649 0.01451
Sb7 0.02937 -0.01851 0.02500
Sb8 0.01952 -0.00611 0.00702
Sb9 -0.00169 0.00105 0.00134
Sb10 -0.00094 -0.00076 0.00825
Sb11 0.00081 0.00463 -0.00089
Sb12 0.00070 0.00104 0.00335
Sb13 -0.11411 -0.15710 -0.21051
Sb14 0.00512 0.00116 0.00529
Sb15 -0.00201 0.00324 -0.00613
Sb16 -0.00662 0.01058 -0.00585
Sb17 -0.00352 0.00015 0.00813
Sb18 0.00709 0.01142 0.00352
Sb19 0.03413 0.03481 0.01780
Sb20 0.00059 0.00961 0.00327
Sb21 -0.00886 0.01590 0.01071
Sb22 -0.00442 0.00066 -0.00422
Sb23 0.00055 -0.00441 -0.00473
Sb24 0.00079 -0.00523 -0.00280

Sb13 moved by -0.00380 -0.00517 -0.01356
O1 0.00482 -0.00006 0.01063
O2 0.00271 -0.00430 0.00885
O3 -0.00180 0.00124 -0.00063
O4 0.00013 -0.00106 0.00489
O5 -0.00387 0.00038 0.00326
O6 -0.00677 0.00483 0.00593
O7 0.00069 0.00118 0.00182
O8 0.00273 -0.00643 0.01842
O9 0.00069 0.00270 0.00006
O10 -0.00400 -0.00239 0.00069
O11 0.00057 -0.00737 0.00232
O12 0.00150 -0.00329 0.00434
O13 -0.00086 0.00090 -0.00066
O14 0.00004 0.00565 0.00466
O15 0.00475 0.00136 -0.00462
O16 -0.00147 -0.00025 0.00210
O17 -0.04465 -0.03909 -0.16167
O18 -0.00129 -0.00132 -0.00128
O19 -0.00012 -0.00134 -0.00023
O20 -0.00231 0.00565 -0.00046
O21 0.00096 0.00502 0.00100
O22 0.00360 -0.00002 0.00494
O23 0.00315 0.00280 0.00334
O24 -0.03030 -0.00722 -0.01752
O25 0.01129 0.00555 0.00699
O26 -0.01248 -0.07758 -0.01621
O27 -0.00167 0.00692 0.00485
O28 -0.00174 -0.00103 -0.00267
O29 0.00465 0.00255 0.00573
O30 -0.00111 0.00206 -0.00164
O31 0.00029 0.00199 -0.00063
O32 -0.00352 -0.00139 -0.00086
O33 0.00198 -0.00586 -0.00555
O34 0.00196 -0.00196 0.00221
O35 0.00300 0.00632 -0.00691
O36 0.00056 0.00172 0.00584
O37 -0.00059 -0.00053 -0.00059
O38 -0.00086 -0.00010 -0.00097
Zn1 0.00458 0.00195 -0.00601
Zn2 -0.00063 -0.00510 0.00318
Sb1 -0.00166 -0.00058 -0.00609
Sb2 0.01766 -0.00140 -0.00469
Sb3 0.00006 0.00013 -0.00309
Sb4 -0.00064 0.00650 -0.00676
Sb5 0.00134 -0.00128 0.00925
Sb6 0.01222 0.00737 -0.01706
Sb7 -0.03507 0.01885 -0.03227
Sb8 -0.01594 0.00397 -0.00534
Sb9 -0.00264 0.00315 0.00265
Sb10 -0.00061 -0.00326 -0.00069
Sb11 -0.00222 -0.00087 0.00181
Sb12 -0.00026 0.00261 -0.00053
Sb13 0.11625 0.15536 0.22553
Sb14 -0.00206 -0.00350 -0.00486
Sb15 0.00507 -0.00160 0.00057
Sb16 0.00364 -0.00808 0.00582
Sb17 -0.00292 -0.00004 -0.00373
Sb18 -0.00486 -0.00661 -0.01009
Sb19 -0.03392 -0.04085 -0.01948
Sb20 0.00200 -0.00985 -0.00767
Sb21 0.01026 -0.01731 -0.01272
Sb22 -0.00101 -0.00072 0.00278
Sb23 -0.00169 0.00286 0.00730
Sb24 0.00238 0.00203 0.00239

Sb14 moved by 0.01500 0.00000 0.00002
O1 0.00711 -0.00382 0.00453
O2 -0.00314 -0.00082 0.00154
O3 0.00079 0.00249 0.00416
O4 -0.00482 0.00019 -0.00049
O5 0.12275 -0.02920 -0.12962
O6 0.00321 0.00110 0.00140
O7 -0.00382 0.00867 -0.00139
O8 -0.00186 0.00004 -0.00068
O9 0.03750 0.00701 0.00638
O10 0.00082 0.00023 0.00091
O11 0.00162 -0.00134 0.00121
O12 -0.00105 -0.00098 -0.00157
O13 -0.01055 -0.00261 -0.00044
O14 -0.00422 -0.00027 0.00398
O15 0.00211 0.00032 0.00356
O16 -0.00370 0.00247 -0.00181
O17 -0.00691 -0.00136 -0.00191
O18 0.00134 -0.00613 0.00075
O19 0.00131 -0.00025 -0.00257
O20 -0.00400 0.00119 0.00230
O21 -0.00179 0.00007 0.00021
O22 -0.01134 0.00020 0.00086
O23 -0.00100 -0.00176 0.00262
O24 0.00111 -0.00115 -0.00188
O25 0.02099 -0.01036 -0.00353
O26 -0.00603 0.00269 -0.00060
O27 -0.01532 0.00264 0.00194
O28 0.00009 0.00217 0.00067
O29 0.07438 -0.04537 0.03855
O30 0.00499 0.00261 0.00354
O31 0.00515 0.00000 0.00440
O32 -0.00148 -0.00208 0.00303
O33 -0.00101 0.00110 0.00094
O34 -0.00008 0.00327 -0.00412
O35 0.00153 0.00630 -0.00335
O36 -0.00305 -0.00036 0.00572
O37 0.00075 -0.00057 -0.00027
O38 0.00463 -0.00263 0.00599
Zn1 0.00499 -0.00278 0.00137
Zn2 -0.00020 -0.00109 -0.00194
Sb1 0.03866 -0.00625 -0.02326
Sb2 -0.00251 -0.00181 0.00002
Sb3 0.00847 -0.00467 0.00273
Sb4 0.00168 0.00634 0.00007
Sb5 0.00187 -0.00178 -0.00733
Sb6 0.00020 -0.00071 -0.00256
Sb7 0.00553 0.02244 -0.00655
Sb8 0.00296 -0.00188 0.00039
Sb9 -0.01119 -0.00354 -0.00113
Sb10 0.02221 0.01450 0.00988
Sb11 -0.04074 -0.01069 -0.02184
Sb12 0.00112 -0.00048 0.00259
Sb13 0.00075 -0.00283 0.00302
Sb14 -0.30337 0.07568 0.08390
Sb15 0.00462 -0.00003 -0.00269
Sb16 -0.00133 0.00197 0.00054
Sb17 0.00832 -0.00693 0.01087
Sb18 0.00591 0.00186 -0.00307
Sb19 0.03743 -0.00936 0.02911
Sb20 -0.00246 0.00070 -0.01143
Sb21 0.02017 -0.00076 -0.00807
Sb22 -0.00686 0.00100 -0.00040
Sb23 -0.00186 -0.00096 -0.00085
Sb24 -0.00137 -0.00161 0.00164

Sb14 moved by -0.01500 0.00000 -0.00002
O1 -0.00490 0.00396 -0.00198
O2 0.00546 0.00113 -0.00719
O3 0.00359 0.00165 -0.00036
O4 0.00891 -0.00299 -0.00481
O5 -0.12398 0.02724 0.12118
O6 -0.00221 -0.00135 0.00008
O7 0.00358 -0.00752 -0.00165
O8 -0.00128 -0.00009 0.00114
O9 -0.03931 -0.00796 -0.01064
O10 -0.00219 -0.00012 0.00056
O11 -0.00114 0.00022 -0.00035
O12 0.00076 0.00241 -0.00046
O13 0.00661 0.00394 -0.00401
O14 0.00638 -0.00183 -0.00306
O15 -0.00475 -0.00103 -0.00189
O16 0.00202 -0.00297 -0.00020
O17 0.01188 0.00407 0.00467
O18 -0.00351 0.00366 -0.00417
O19 -0.00159 -0.00123 0.00152
O20 -0.00091 0.00110 -0.00012
O21 0.00174 -0.00004 0.00158
O22 0.01428 -0.00215 0.00040
O23 0.00051 -0.00301 0.00210
O24 -0.00162 0.00125 0.00334
O25 -0.01563 0.01607 0.00677
O26 0.00262 -0.00031 0.00242
O27 0.01502 -0.00028 -0.00123
O28 -0.00346 0.00132 -0.00097
O29 -0.07525 0.03850 -0.03681
O30 -0.00079 -0.00293 -0.00128
O31 0.00008 0.00025 -0.00104
O32 0.00013 -0.00214 -0.00096
O33 0.00058 0.00036 -0.00028
O34 0.00363 -0.00623 0.00538
O35 0.00298 0.00423 -0.00534
O36 0.00161 -0.00007 -0.00623
O37 -0.00120 0.00102 0.00000
O38 -0.00538 0.00071 -0.00341
Zn1 -0.00705 0.00219 0.00310
Zn2 -0.00136 -0.00367 0.00471
Sb1 -0.04073 0.00853 0.02773
Sb2 0.00415 -0.00210 -0.00511
Sb3 -0.00549 0.00420 -0.00096
Sb4 0.00115 -0.00362 0.00508
Sb5 0.00024 0.00265 -0.00059
Sb6 0.00435 0.00174 -0.00015
Sb7 -0.01088 -0.02200 -0.00047
Sb8 0.00020 -0.00013 0.00127
Sb9 0.00698 0.00759 0.00503
Sb10 -0.02346 -0.01848 -0.00225
Sb11 0.03923 0.01482 0.02257
Sb12 -0.00069 0.00419 0.00024
Sb13 -0.00314 -0.00290 -0.00381
Sb14 0.29866 -0.07248 -0.07934
Sb15 -0.00137 0.00145 -0.00267
Sb16 -0.00170 0.00063 -0.00042
Sb17 -0.01482 0.00715 -0.00647
Sb18 -0.00387 0.00277 -0.00363
Sb19 -0.03656 0.00360 -0.03010
Sb20 0.00511 -0.00109 0.00710
Sb21 -0.01896 -0.00063 0.00621
Sb22 0.00143 -0.00103 -0.00113
Sb23 0.00076 -0.00058 0.00336
Sb24 0.00454 -0.00163 -0.00196

Sb14 moved by 0.00132 0.01494 -0.00001
O1 -0.00096 -0.00670 0.00413
O2 -0.00314 -0.00197 0.00206
O3 0.00507 0.00085 -0.00055
O4 0.00343 0.00242 -0.00364
O5 -0.02459 0.02880 0.01982
O6 0.00112 0.00099 0.00054
O7 -0.00135 0.00626 -0.00371
O8 0.00020 -0.00012 -0.00263
O9 0.02479 0.10454 0.00919
O10 -0.00097 -0.00059 -0.00099
O11 0.00071 -0.00459 0.00145
O12 -0.00105 -0.00346 -0.00231
O13 -0.00912 -0.00511 -0.00064
O14 -0.00787 0.00059 0.00592
O15 0.00204 -0.00515 -0.00024
O16 -0.00111 0.00087 0.00075
O17 -0.00513 0.00420 -0.00732
O18 -0.00294 -0.01956 -0.00333
O19 -0.00024 -0.00187 0.00038
O20 -0.00166 0.00084 0.00235
O21 -0.00033 0.00041 0.00091
O22 0.00140 0.00007 0.00193
O23 -0.00032 -0.00115 0.00138
O24 0.00087 0.00097 -0.00039
O25 -0.02016 0.00122 -0.01970
O26 -0.00107 0.00210 0.00104
O27 -0.00061 0.00521 0.00192
O28 -0.00117 0.00171 -0.00022
O29 -0.03252 0.07364 -0.02570
O30 0.00775 -0.00447 0.00986
O31 0.00564 -0.00048 0.00525
O32 -0.00157 -0.00104 0.00232
O33 -0.00058 0.00089 0.00089
O34 0.00149 -0.00181 0.00142
O35 0.00232 0.00088 -0.00446
O36 -0.00077 -0.00105 0.00241
O37 -0.00058 0.00193 0.00115
O38 -0.00281 -0.00802 0.01545
Zn1 -0.00061 -0.00119 0.00091
Zn2 0.00361 0.00101 -0.00287
Sb1 0.00789 -0.00557 0.00036
Sb2 0.00016 -0.00242 -0.00036
Sb3 0.00391 0.00064 0.00424
Sb4 0.00400 0.00752 -0.00455
Sb5 -0.00296 0.00476 0.00176
Sb6 0.00036 0.00549 0.00347
Sb7 0.01194 0.02744 -0.00149
Sb8 0.00122 -0.00237 0.00196
Sb9 -0.01006 0.02586 -0.00057
Sb10 0.03036 0.02488 0.01207
Sb11 -0.02215 0.07555 -0.03124
Sb12 0.00038 0.00297 -0.00005
Sb13 -0.00166 -0.00436 0.00321
Sb14 0.04998 -0.28101 0.02077
Sb15 0.00281 0.00095 -0.00302
Sb16 -0.00622 0.00357 -0.00159
Sb17 -0.00321 -0.00188 0.00199
Sb18 0.00146 0.00220 -0.00475
Sb19 -0.00652 -0.04409 0.00238
Sb20 -0.00056 -0.00021 -0.00584
Sb21 0.00669 -0.01034 -0.00251
Sb22 -0.00571 0.00249 -0.00893
Sb23 -0.00068 -0.00353 -0.00161
Sb24 0.00137 -0.00061 -0.00044

Sb14 moved by -0.00132 -0.01494 0.00001
O1 0.00301 0.00680 -0.00156
O2 0.00541 0.00232 -0.00772
O3 -0.00054 0.00333 0.00427
O4 0.00063 -0.00517 -0.00157
O5 0.01872 -0.02938 -0.01944
O6 -0.00012 -0.00126 0.00092
O7 0.00112 -0.00529 0.00070
O8 -0.00340 0.00007 0.00313
O9 -0.03099 -0.11490 -0.01473
O10 -0.00038 0.00070 0.00250
O11 -0.00024 0.00350 -0.00055
O12 0.00073 0.00490 0.00029
O13 0.00529 0.00648 -0.00382
O14 0.01017 -0.00279 -0.00508
O15 -0.00461 0.00440 0.00182
O16 -0.00056 -0.00124 -0.00274
O17 0.01004 -0.00144 0.01006
O18 0.00085 0.01704 -0.00005
O19 0.00001 0.00041 -0.00139
O20 -0.00329 0.00145 -0.00023
O21 0.00026 -0.00040 0.00088
O22 0.00147 -0.00202 -0.00082
O23 -0.00017 -0.00366 0.00331
O24 -0.00136 -0.00088 0.00183
O25 0.02419 0.00464 0.02240
O26 -0.00238 0.00030 0.00080
O27 0.00027 -0.00287 -0.00119
O28 -0.00218 0.00177 -0.00005
O29 0.03198 -0.07975 0.02713
O30 -0.00365 0.00417 -0.00775
O31 -0.00046 0.00074 -0.00196
O32 0.00024 -0.00323 -0.00025
O33 0.00013 0.00057 -0.00023
O34 0.00201 -0.00097 -0.00029
O35 0.00221 0.00962 -0.00427
O36 -0.00075 0.00065 -0.00304
O37 0.00015 -0.00151 -0.00145
O38 0.00208 0.00618 -0.01311
Zn1 -0.00149 0.00044 0.00351
Zn2 -0.00525 -0.00573 0.00569
Sb1 -0.01058 0.00804 0.00471
Sb2 0.00147 -0.00145 -0.00471
Sb3 -0.00095 -0.00100 -0.00253
Sb4 -0.00104 -0.00485 0.00959
Sb5 0.00496 -0.00389 -0.00955
Sb6 0.00423 -0.00447 -0.00629
Sb7 -0.01710 -0.02712 -0.00538
Sb8 0.00197 0.00039 -0.00030
Sb9 0.00564 -0.02138 0.00445
Sb10 -0.03215 -0.02900 -0.00460
Sb11 0.02132 -0.07310 0.03289
Sb12 0.00003 0.00062 0.00286
Sb13 -0.00075 -0.00139 -0.00401
Sb14 -0.04409 0.29266 -0.02318
Sb15 0.00044 0.00047 -0.00235
Sb16 0.00325 -0.00099 0.00177
Sb17 -0.00322 0.00188 0.00247
Sb18 0.00065 0.00241 -0.00179
Sb19 0.00714 0.03840 -0.00395
Sb20 0.00325 -0.00024 0.00157
Sb21 -0.00531 0.00918 0.00051
Sb22 0.00033 -0.00254 0.00761
Sb23 -0.00042 0.00203 0.00415
Sb24 0.00177 -0.00263 0.00009

Sb14 moved by 0.00380 0.00517 0.01356
O1 0.00158 -0.00165 0.00798
O2 -0.00390 -0.00094 0.00603
O3 0.00343 0.00222 0.00305
O4 0.00285 0.00011 0.00580
O5 -0.08827 0.03378 0.14512
O6 -0.00122 -0.00188 -0.00368
O7 0.00252 -0.00701 -0.00012
O8 0.00041 -0.00053 -0.00350
O9 0.02611 0.04653 0.02604
O10 -0.00250 -0.00105 -0.00239
O11 -0.00031 -0.00422 -0.00008
O12 0.00005 -0.00174 0.00026
O13 -0.00536 -0.00286 -0.00047
O14 -0.00460 0.00040 0.00559
O15 0.00270 -0.00234 0.00239
O16 -0.00278 0.00437 -0.00065
O17 -0.00864 -0.00192 -0.00511
O18 0.00153 -0.01234 0.00008
O19 0.00140 -0.00007 -0.00129
O20 -0.00270 0.00089 -0.00422
O21 -0.00081 0.00138 -0.00027
O22 0.00246 -0.00071 -0.00601
O23 -0.00043 -0.00409 0.00065
O24 0.00245 -0.00186 -0.00380
O25 -0.00215 -0.01129 0.00066
O26 -0.00547 0.00252 -0.00187
O27 -0.01311 0.00322 0.00629
O28 -0.00415 0.00081 -0.00420
O29 0.04097 -0.01869 0.04787
O30 0.00374 0.00294 0.00159
O31 0.00144 0.00021 -0.00289
O32 0.00149 -0.00041 0.00050
O33 0.00139 -0.00088 -0.00548
O34 0.00045 0.00286 -0.00339
O35 0.00265 0.00344 -0.00516
O36 0.00035 0.00075 -0.00441
O37 -0.00068 0.00216 -0.00308
O38 0.00231 -0.00116 0.00554
Zn1 0.00065 -0.00288 -0.00113
Zn2 -0.00069 -0.00121 -0.00157
Sb1 -0.02760 0.00741 0.00457
Sb2 0.00182 0.00144 0.00389
Sb3 0.00325 0.00282 -0.00321
Sb4 0.00197 0.00135 -0.00513
Sb5 -0.00205 0.00275 -0.00200
Sb6 0.00080 0.00848 0.00478
Sb7 0.01014 0.02818 -0.00837
Sb8 0.00120 0.00196 0.00489
Sb9 -0.00630 0.00836 -0.00214
Sb10 0.01611 0.01474 0.00624
Sb11 -0.03137 -0.00014 -0.02893
Sb12 -0.00028 -0.00137 0.00343
Sb13 -0.00046 -0.00184 0.00598
Sb14 0.02083 -0.06836 -0.24268
Sb15 0.00243 -0.00060 -0.00023
Sb16 -0.00139 0.00034 0.00425
Sb17 0.00347 -0.00722 0.00349
Sb18 0.00219 0.00179 0.00287
Sb19 0.04282 -0.01486 0.02830
Sb20 0.00185 -0.00194 0.01052
Sb21 0.00911 -0.00325 -0.00792
Sb22 -0.00314 -0.00114 0.00234
Sb23 -0.00324 -0.00386 0.01033
Sb24 0.00269 -0.00188 0.00408

Sb14 moved by -0.00380 -0.00517 -0.01356
O1 0.00062 0.00176 -0.00538
O2 0.00617 0.00125 -0.01165
O3 0.00100 0.00194 0.00078
O4 0.00122 -0.00286 -0.01109
O5 0.08987 -0.03501 -0.15183
O6 0.00225 0.00163 0.00519
O7 -0.00276 0.00810 -0.00294
O8 -0.00358 0.00048 0.00398
O9 -0.02845 -0.04895 -0.02997
O10 0.00113 0.00116 0.00387
O11 0.00078 0.00315 0.00095
O12 -0.00038 0.00318 -0.00230
O13 0.00142 0.00419 -0.00399
O14 0.00678 -0.00255 -0.00468
O15 -0.00526 0.00157 -0.00072
O16 0.00112 -0.00482 -0.00137
O17 0.01349 0.00464 0.00783
O18 -0.00367 0.00980 -0.00349
O19 -0.00164 -0.00140 0.00023
O20 -0.00225 0.00141 0.00639
O21 0.00075 -0.00134 0.00208
O22 0.00034 -0.00124 0.00717
O23 -0.00006 -0.00070 0.00406
O24 -0.00295 0.00196 0.00525
O25 0.00670 0.01685 0.00239
O26 0.00202 -0.00012 0.00370
O27 0.01274 -0.00083 -0.00551
O28 0.00076 0.00268 0.00388
O29 -0.04280 0.01342 -0.04804
O30 0.00046 -0.00326 0.00072
O31 0.00381 0.00004 0.00627
O32 -0.00278 -0.00379 0.00157
O33 -0.00180 0.00233 0.00608
O34 0.00308 -0.00569 0.00457
O35 0.00187 0.00706 -0.00354
O36 -0.00188 -0.00118 0.00384
O37 0.00024 -0.00167 0.00277
O38 -0.00306 -0.00077 -0.00295
Zn1 -0.00268 0.00218 0.00558
Zn2 -0.00088 -0.00353 0.00431
Sb1 0.02521 -0.00503 0.00040
Sb2 -0.00022 -0.00533 -0.00897
Sb3 -0.00026 -0.00322 0.00498
Sb4 0.00090 0.00133 0.01026
Sb5 0.00408 -0.00186 -0.00589
Sb6 0.00380 -0.00753 -0.00755
Sb7 -0.01537 -0.02757 0.00135
Sb8 0.00199 -0.00393 -0.00320
Sb9 0.00196 -0.00412 0.00598
Sb10 -0.01745 -0.01866 0.00144
Sb11 0.02991 0.00436 0.02962
Sb12 0.00070 0.00501 -0.00059
Sb13 -0.00194 -0.00390 -0.00677
Sb14 -0.02593 0.07072 0.24720
Sb15 0.00082 0.00201 -0.00514
Sb16 -0.00165 0.00226 -0.00413
Sb17 -0.01002 0.00728 0.00095
Sb18 -0.00007 0.00283 -0.00946
Sb19 -0.04158 0.00884 -0.02952
Sb20 0.00084 0.00157 -0.01497
Sb21 -0.00770 0.00194 0.00588
Sb22 -0.00229 0.00110 -0.00385
Sb23 0.00210 0.00225 -0.00768
Sb24 0.00046 -0.00138 -0.00438

Sb15 moved by 0.01500 0.00000 0.00002
O1 -0.00004 0.00023 -0.00034
O2 0.00193 0.00044 -0.00441
O3 0.00240 0.00175 0.00295
O4 0.00210 -0.00146 -0.00013
O5 -0.00263 -0.00074 0.00013
O6 -0.00138 -0.00210 0.00161
O7 0.00115 -0.00017 -0.00467
O8 0.00895 -0.00014 0.00086
O9 -0.00200 0.00013 -0.00220
O10 -0.00271 0.00173 0.00178
O11 0.00185 -0.00018 0.00092
O12 0.00106 0.00145 -0.00185
O13 -0.00157 0.00096 -0.00319
O14 0.00275 -0.00252 0.00387
O15 -0.00264 -0.00022 0.00111
O16 -0.00224 0.00156 -0.00377
O17 0.00060 0.00259 -0.00427
O18 -0.00175 -0.00053 -0.00165
O19 -0.00824 -0.00168 0.00257
O20 0.00214 -0.00356 0.00947
O21 0.04959 0.01849 0.04642
O22 0.00164 -0.00178 -0.00023
O23 0.00128 -0.01105 0.00404
O24 -0.00656 0.00118 0.00316
O25 -0.00043 0.00340 -0.00224
O26 0.03901 -0.04810 0.03472
O27 0.00359 0.00312 -0.00314
O28 -0.01858 0.00199 -0.00845
O29 -0.00536 -0.00398 -0.00266
O30 -0.00847 -0.00007 -0.00096
O31 -0.00610 -0.00095 0.00562
O32 0.12425 -0.02585 -0.09549
O33 -0.00683 -0.01535 -0.01557
O34 -0.00034 0.00040 0.00057
O35 0.00568 0.00808 -0.00371
O36 0.00269 -0.00129 0.00079
O37 -0.01300 0.00750 -0.00422
O38 -0.00909 0.00350 0.00434
Zn1 -0.00278 0.00042 0.00362
Zn2 -0.00514 -0.01702 -0.01477
Sb1 -0.00262 0.00264 0.00373
Sb2 0.00770 0.00011 -0.00453
Sb3 0.00023 -0.00090 0.00357
Sb4 -0.00012 0.00091 0.00194
Sb5 0.00100 0.00149 -0.00533
Sb6 -0.00052 -0.00165 -0.00244
Sb7 0.00001 -0.00116 0.00038
Sb8 -0.00562 0.01864 0.02123
Sb9 -0.00046 0.00163 0.00155
Sb10 0.00061 -0.00252 0.00358
Sb11 0.00444 0.00190 0.00069
Sb12 0.00992 -0.00098 0.00991
Sb13 0.00106 -0.01435 -0.00062
Sb14 0.00454 -0.00026 -0.00009
Sb15 -0.26955 0.04841 0.03006
Sb16 0.01769 0.02606 0.00037
Sb17 -0.00191 -0.00069 0.00178
Sb18 -0.00772 0.00407 -0.00418
Sb19 0.01272 -0.00655 0.01421
Sb20 0.00207 0.00362 -0.00940
Sb21 -0.01083 0.00127 -0.00479
Sb22 0.01118 -0.00749 -0.00122
Sb23 0.06108 0.01391 -0.00678
Sb24 0.02035 -0.00832 -0.00425

Sb15 moved by -0.01500 0.00000 -0.00002
O1 0.00220 -0.00010 0.00286
O2 0.00037 -0.00011 -0.00130
O3 0.00204 0.00241 0.00084
O4 0.00198 -0.00130 -0.00516
O5 -0.00248 -0.00017 -0.00100
O6 0.00238 0.00185 -0.00012
O7 -0.00140 0.00130 0.00160
O8 -0.01204 0.00012 -0.00033
O9 0.00095 0.00074 -0.00180
O10 0.00134 -0.00173 -0.00034
O11 -0.00144 -0.00090 -0.00006
O12 -0.00138 -0.00001 -0.00020
O13 -0.00233 0.00040 -0.00129
O14 -0.00050 0.00032 -0.00305
O15 0.00001 -0.00051 0.00050
O16 0.00053 -0.00196 0.00170
O17 0.00420 0.00017 0.00690
O18 -0.00036 -0.00182 -0.00174
O19 0.00810 0.00023 -0.00367
O20 -0.00708 0.00584 -0.00722
O21 -0.05150 -0.02088 -0.04788
O22 0.00122 -0.00017 0.00143
O23 -0.00176 0.00616 0.00069
O24 0.00593 -0.00106 -0.00164
O25 0.00424 0.00168 0.00491
O26 -0.04233 0.05243 -0.03399
O27 -0.00393 -0.00076 0.00384
O28 0.01518 0.00144 0.00813
O29 0.00210 0.00030 0.00162
O30 0.01253 -0.00019 0.00317
O31 0.01126 0.00128 -0.00221
O32 -0.11784 0.01971 0.08966
O33 0.00691 0.01695 0.01595
O34 0.00383 -0.00319 0.00058
O35 -0.00114 0.00245 -0.00498
O36 -0.00425 0.00084 -0.00126
O37 0.01251 -0.00696 0.00396
O38 0.00838 -0.00539 -0.00187
Zn1 0.00071 -0.00110 0.00087
Zn2 0.00349 0.01223 0.01748
Sb1 0.00035 -0.00028 0.00121
Sb2 -0.00602 -0.00394 -0.00061
Sb3 0.00275 0.00046 -0.00178
Sb4 0.00300 0.00178 0.00323
Sb5 0.00105 -0.00062 -0.00257
Sb6 0.00515 0.00264 -0.00033
Sb7 -0.00537 0.00136 -0.00734
Sb8 0.00867 -0.02039 -0.01930
Sb9 -0.00384 0.00259 0.00239
Sb10 -0.00215 -0.00148 0.00401
Sb11 -0.00582 0.00187 0.00017
Sb12 -0.00945 0.00452 -0.00696
Sb13 -0.00339 0.00842 -0.00022
Sb14 -0.00145 -0.00211 0.00050
Sb15 0.26555 -0.04502 -0.02251
Sb16 -0.02057 -0.02354 -0.00050
Sb17 -0.00457 0.00076 0.00267
Sb18 0.00976 0.00063 -0.00249
Sb19 -0.01189 0.00110 -0.01574
Sb20 0.00062 -0.00403 0.00495
Sb21 0.01209 -0.00256 0.00300
Sb22 -0.01654 0.00734 -0.00031
Sb23 -0.06134 -0.01521 0.00887
Sb24 -0.01729 0.00519 0.00406

Sb15 moved by 0.00132 0.01494 -0.00001
O1 0.00128 0.00032 0.00179
O2 0.00141 -0.00022 -0.00167
O3 0.00201 0.00119 0.00085
O4 0.00240 -0.00203 -0.00005
O5 -0.00298 -0.00107 0.00099
O6 -0.00231 -0.00635 -0.00051
O7 0.00018 -0.00070 -0.00435
O8 0.00187 -0.00229 -0.00998
O9 -0.00042 0.00167 -0.00250
O10 0.00065 0.00163 0.00041
O11 -0.00089 0.00343 0.00192
O12 -0.00051 0.00192 -0.00299
O13 -0.00192 0.00097 -0.00321
O14 0.00166 0.00284 -0.00188
O15 -0.00098 -0.00133 0.00060
O16 -0.00120 -0.00007 -0.00087
O17 0.00746 -0.00072 0.00960
O18 -0.00105 -0.00110 -0.00220
O19 0.00186 0.00026 -0.00129
O20 -0.00310 -0.00797 0.01001
O21 0.02186 0.02448 0.03362
O22 0.00291 -0.00384 0.00423
O23 -0.00081 -0.01567 0.00474
O24 0.00944 -0.00510 -0.00186
O25 0.00291 0.00073 0.00278
O26 -0.05219 0.12548 -0.07267
O27 -0.00083 0.00471 0.00075
O28 -0.00741 0.00360 0.00179
O29 0.00146 0.00142 0.00378
O30 -0.00582 -0.00100 -0.00273
O31 -0.00514 -0.00130 0.00621
O32 0.00493 0.03049 0.00776
O33 -0.01601 0.00595 -0.00659
O34 0.00128 -0.00038 0.00196
O35 0.00520 -0.00339 -0.00656
O36 0.00040 -0.00335 0.00441
O37 -0.00034 0.00582 0.00018
O38 -0.00062 0.00072 -0.00037
Zn1 -0.00044 0.00041 0.00170
Zn2 -0.01018 0.00098 0.01270
Sb1 -0.00134 0.00311 -0.00012
Sb2 0.00056 0.00271 0.00250
Sb3 0.00181 -0.00053 0.00408
Sb4 0.00139 -0.00090 0.00048
Sb5 0.00061 0.00655 -0.00333
Sb6 -0.00386 -0.00159 0.00630
Sb7 -0.00536 0.00406 -0.00525
Sb8 0.00727 0.01862 0.01705
Sb9 -0.00259 0.00205 0.00241
Sb10 -0.00079 -0.00182 0.00524
Sb11 0.00072 -0.00107 0.00531
Sb12 -0.00049 -0.00119 0.00110
Sb13 -0.01298 0.04170 -0.01191
Sb14 0.00107 -0.00080 -0.00116
Sb15 0.02853 -0.24753 0.04524
Sb16 0.02679 0.04098 0.00908
Sb17 -0.00338 0.00026 0.00050
Sb18 -0.00692 0.01869 -0.01194
Sb19 -0.00955 -0.01234 -0.01427
Sb20 0.00683 0.00679 -0.01218
Sb21 0.00072 -0.00809 -0.00929
Sb22 0.00184 -0.00238 -0.00088
Sb23 0.01329 -0.02013 -0.02118
Sb24 -0.00016 -0.00828 0.00174

Sb15 moved by -0.00132 -0.01494 0.00001
O1 0.00089 -0.00018 0.00074
O2 0.00089 0.00054 -0.00403
O3 0.00243 0.00297 0.00297
O4 0.00168 -0.00073 -0.00525
O5 -0.00211 0.00016 -0.00188
O6 0.00338 0.00613 0.00200
O7 -0.00043 0.00184 0.00127
O8 -0.00496 0.00235 0.01032
O9 -0.00062 -0.00078 -0.00151
O10 -0.00198 -0.00148 0.00110
O11 0.00136 -0.00450 -0.00101
O12 0.00019 -0.00046 0.00095
O13 -0.00199 0.00040 -0.00126
O14 0.00057 -0.00501 0.00269
O15 -0.00166 0.00059 0.00104
O16 -0.00049 -0.00038 -0.00115
O17 -0.00257 0.00351 -0.00689
O18 -0.00106 -0.00125 -0.00120
O19 -0.00213 -0.00173 0.00026
O20 -0.00172 0.01029 -0.00784
O21 -0.02425 -0.02608 -0.03459
O22 -0.00010 0.00191 -0.00311
O23 0.00031 0.01090 -0.00003
O24 -0.00997 0.00521 0.00334
O25 0.00092 0.00439 -0.00013
O26 0.04381 -0.11476 0.06864
O27 0.00051 -0.00235 -0.00007
O28 0.00399 -0.00009 -0.00203
O29 -0.00470 -0.00509 -0.00482
O30 0.00994 0.00069 0.00492
O31 0.01040 0.00156 -0.00277
O32 -0.00703 -0.03423 -0.00504
O33 0.01586 -0.00382 0.00717
O34 0.00221 -0.00248 -0.00079
O35 -0.00070 0.01393 -0.00208
O36 -0.00196 0.00292 -0.00497
O37 -0.00005 -0.00536 -0.00046
O38 -0.00005 -0.00264 0.00281
Zn1 -0.00162 -0.00109 0.00275
Zn2 0.00861 -0.00557 -0.00990
Sb1 -0.00093 -0.00075 0.00512
Sb2 0.00104 -0.00662 -0.00760
Sb3 0.00118 0.00008 -0.00229
Sb4 0.00149 0.00361 0.00467
Sb5 0.00146 -0.00570 -0.00461
Sb6 0.00835 0.00250 -0.00899
Sb7 -0.00004 -0.00385 -0.00174
Sb8 -0.00394 -0.02044 -0.01513
Sb9 -0.00170 0.00218 0.00150
Sb10 -0.00076 -0.00218 0.00235
Sb11 -0.00212 0.00485 -0.00441
Sb12 0.00090 0.00486 0.00170
Sb13 0.01027 -0.04697 0.01075
Sb14 0.00201 -0.00157 0.00160
Sb15 -0.01721 0.24075 -0.04183
Sb16 -0.03011 -0.03849 -0.00949
Sb17 -0.00307 -0.00013 0.00396
Sb18 0.00914 -0.01419 0.00545
Sb19 0.01030 0.00678 0.01279
Sb20 -0.00434 -0.00719 0.00783
Sb21 0.00059 0.00673 0.00744
Sb22 -0.00728 0.00237 -0.00060
Sb23 -0.01442 0.01823 0.02348
Sb24 0.00339 0.00495 -0.00211

Sb15 moved by 0.00380 0.00517 0.01356
O1 0.00264 0.00016 -0.00389
O2 0.00085 0.00028 -0.00723
O3 0.00258 0.00178 -0.00032
O4 0.00250 0.00097 -0.01028
O5 -0.00115 -0.00104 -0.00160
O6 0.00047 -0.00259 0.00228
O7 -0.00010 0.00000 -0.00561
O8 0.00291 -0.00954 -0.00627
O9 -0.00116 0.00083 -0.00387
O10 0.00160 -0.00117 0.00248
O11 0.00151 0.00083 -0.00310
O12 -0.00163 -0.00006 -0.00633
O13 -0.00302 0.00000 -0.00442
O14 0.00200 -0.00171 -0.00478
O15 -0.00076 -0.00066 -0.00158
O16 -0.00226 0.00331 -0.00546
O17 0.00341 0.00083 0.00345
O18 -0.00094 -0.00156 -0.00303
O19 -0.00292 -0.00104 -0.00057
O20 0.00313 -0.00085 0.01308
O21 0.06427 0.04682 0.11411
O22 0.00076 -0.00196 -0.00148
O23 0.00044 -0.01050 0.00519
O24 -0.00477 0.00112 0.00390
O25 0.00101 0.00376 -0.00153
O26 0.02413 -0.04356 0.05122
O27 -0.00131 0.00336 -0.00270
O28 -0.00553 0.00127 0.00418
O29 -0.00316 -0.00155 -0.00158
O30 -0.00812 -0.00144 -0.00228
O31 -0.00421 -0.00151 0.01082
O32 -0.05204 0.02652 0.09373
O33 -0.02737 -0.00931 0.01131
O34 -0.00123 0.00247 0.00081
O35 0.00540 -0.00262 -0.00446
O36 0.00122 -0.00208 0.00038
O37 0.00188 0.00587 0.00470
O38 -0.00032 0.00054 -0.00022
Zn1 -0.00055 -0.00141 0.00461
Zn2 -0.01319 0.00445 0.01398
Sb1 -0.00178 0.00218 0.00559
Sb2 0.00330 0.00173 -0.00613
Sb3 0.00349 0.00087 0.00739
Sb4 0.00260 -0.00200 0.01407
Sb5 -0.00044 0.00391 -0.00232
Sb6 -0.00569 0.00463 0.00792
Sb7 -0.00279 -0.00030 0.00111
Sb8 0.00918 0.02159 0.01807
Sb9 -0.00399 0.00194 0.00524
Sb10 -0.00054 -0.00005 0.00847
Sb11 0.00186 0.00095 0.00597
Sb12 0.00886 -0.00472 0.00461
Sb13 -0.00297 0.00471 -0.00629
Sb14 0.00205 -0.00115 0.00225
Sb15 -0.02366 -0.03307 -0.29789
Sb16 0.02219 0.03546 -0.00141
Sb17 -0.00269 -0.00209 0.00625
Sb18 -0.00544 0.00503 -0.00579
Sb19 0.00762 -0.01212 0.00553
Sb20 -0.00023 0.00088 -0.01039
Sb21 -0.00150 -0.00822 0.01614
Sb22 0.00246 -0.00216 -0.00464
Sb23 0.00280 -0.02410 -0.02699
Sb24 -0.00168 -0.00291 -0.00441

Sb15 moved by -0.00380 -0.00517 -0.01356
O1 -0.00047 -0.00002 0.00639
O2 0.00146 0.00006 0.00150
O3 0.00185 0.00238 0.00410
O4 0.00158 -0.00375 0.00504
O5 -0.00395 0.00012 0.00073
O6 0.00056 0.00233 -0.00077
O7 -0.00016 0.00111 0.00255
O8 -0.00606 0.00927 0.00662
O9 0.00011 0.00004 -0.00014
O10 -0.00292 0.00128 -0.00093
O11 -0.00101 -0.00188 0.00395
O12 0.00131 0.00149 0.00424
O13 -0.00090 0.00136 -0.00005
O14 0.00022 -0.00048 0.00562
O15 -0.00187 -0.00007 0.00319
O16 0.00054 -0.00371 0.00342
O17 0.00142 0.00192 -0.00084
O18 -0.00117 -0.00079 -0.00037
O19 0.00259 -0.00043 -0.00042
O20 -0.00812 0.00309 -0.01095
O21 -0.07204 -0.05336 -0.12133
O22 0.00210 0.00000 0.00271
O23 -0.00094 0.00560 -0.00044
O24 0.00414 -0.00099 -0.00240
O25 0.00282 0.00136 0.00418
O26 -0.02753 0.04660 -0.04886
O27 0.00102 -0.00106 0.00341
O28 0.00215 0.00224 -0.00442
O29 -0.00011 -0.00215 0.00050
O30 0.01227 0.00117 0.00448
O31 0.00946 0.00180 -0.00748
O32 0.05368 -0.03085 -0.09304
O33 0.02692 0.01093 -0.01025
O34 0.00472 -0.00528 0.00035
O35 -0.00090 0.01317 -0.00424
O36 -0.00279 0.00161 -0.00084
O37 -0.00230 -0.00542 -0.00497
O38 -0.00036 -0.00246 0.00264
Zn1 -0.00151 0.00074 -0.00014
Zn2 0.01181 -0.00924 -0.01123
Sb1 -0.00050 0.00019 -0.00067
Sb2 -0.00166 -0.00563 0.00097
Sb3 -0.00050 -0.00130 -0.00561
Sb4 0.00029 0.00462 -0.00880
Sb5 0.00250 -0.00306 -0.00557
Sb6 0.01009 -0.00359 -0.01057
Sb7 -0.00258 0.00049 -0.00806
Sb8 -0.00569 -0.02329 -0.01632
Sb9 -0.00033 0.00228 -0.00131
Sb10 -0.00100 -0.00396 -0.00090
Sb11 -0.00326 0.00284 -0.00507
Sb12 -0.00835 0.00831 -0.00181
Sb13 0.00061 -0.01074 0.00543
Sb14 0.00105 -0.00122 -0.00181
Sb15 0.03173 0.04105 0.30271
Sb16 -0.02549 -0.03333 0.00134
Sb17 -0.00378 0.00217 -0.00184
Sb18 0.00751 -0.00024 -0.00091
Sb19 -0.00691 0.00674 -0.00694
Sb20 0.00292 -0.00124 0.00593
Sb21 0.00285 0.00707 -0.01821
Sb22 -0.00794 0.00213 0.00318
Sb23 -0.00409 0.02235 0.02936
Sb24 0.00491 -0.00039 0.00395

Sb16 moved by 0.01500 0.00000 0.00002
O1 -0.00031 -0.00103 0.00082
O2 0.00248 -0.00063 -0.00410
O3 0.00142 0.00292 0.00789
O4 0.00139 -0.00172 -0.00038
O5 0.00000 -0.00024 -0.00208
O6 0.00503 -0.00123 0.00444
O7 0.00040 0.00224 -0.00280
O8 0.00086 -0.00058 -0.00315
O9 -0.00671 0.00762 -0.00515
O10 -0.00017 0.00082 0.00169
O11 0.00135 -0.00121 0.00038
O12 0.00061 0.00047 -0.00202
O13 -0.00107 0.00030 -0.00286
O14 -0.00092 -0.00172 0.00462
O15 -0.00631 -0.00058 0.00576
O16 -0.00127 -0.00057 0.00128
O17 0.00788 0.00069 0.00431
O18 -0.00473 -0.00366 -0.00276
O19 -0.00092 -0.00081 0.00023
O20 0.02593 -0.00117 -0.00401
O21 0.05348 0.08080 0.00458
O22 -0.00177 0.00018 -0.00419
O23 -0.00182 0.00254 -0.00008
O24 0.00542 -0.00265 0.00007
O25 0.00317 0.00223 0.00197
O26 0.00091 -0.00481 0.00331
O27 0.00242 -0.00006 0.00151
O28 -0.00321 0.00327 -0.00128
O29 -0.00180 0.00698 -0.00218
O30 0.02175 -0.02323 -0.00690
O31 0.07452 -0.01566 -0.03495
O32 -0.01030 -0.00554 0.00314
O33 -0.00576 -0.00116 0.00180
O34 -0.00171 -0.00179 0.00642
O35 -0.01249 0.01862 0.00216
O36 0.00239 -0.00014 -0.01309
O37 -0.00735 0.01522 0.00492
O38 -0.01953 0.00251 -0.00532
Zn1 -0.00260 -0.00057 0.00048
Zn2 0.01871 0.00513 -0.00665
Sb1 -0.00321 0.00025 0.00573
Sb2 0.00158 0.00289 -0.00356
Sb3 -0.00204 -0.00071 0.00211
Sb4 0.00120 0.00197 0.00366
Sb5 0.00927 -0.01256 -0.01397
Sb6 -0.00094 0.00172 0.00163
Sb7 -0.00367 0.00593 -0.00054
Sb8 0.00161 -0.00331 0.00394
Sb9 0.00084 0.00413 -0.00202
Sb10 0.00289 -0.00207 0.00275
Sb11 0.02444 -0.00971 0.03097
Sb12 0.00375 0.00112 -0.00238
Sb13 -0.01141 -0.00633 -0.00189
Sb14 0.00174 -0.00594 0.00210
Sb15 0.02062 0.02761 0.00809
Sb16 -0.24000 -0.06505 0.03381
Sb17 -0.00012 0.00203 -0.00031
Sb18 0.02357 -0.00588 0.01570
Sb19 -0.01050 -0.00580 -0.00527
Sb20 -0.04502 0.01042 -0.01600
Sb21 0.00188 0.00186 -0.00535
Sb22 0.07372 -0.01115 -0.01606
Sb23 0.01028 -0.00686 0.00333
Sb24 0.00018 -0.00637 -0.00429

Sb16 moved by -0.01500 0.00000 -0.00002
O1 0.00242 0.00117 0.00173
O2 -0.00016 0.00096 -0.00155
O3 0.00302 0.00127 -0.00397
O4 0.00270 -0.00105 -0.00485
O5 -0.00515 -0.00068 0.00125
O6 -0.00406 0.00091 -0.00295
O7 -0.00066 -0.00112 -0.00024
O8 -0.00402 0.00054 0.00364
O9 0.00568 -0.00679 0.00118
O10 -0.00121 -0.00071 -0.00020
O11 -0.00088 0.00013 0.00049
O12 -0.00093 0.00096 -0.00001
O13 -0.00280 0.00107 -0.00159
O14 0.00317 -0.00050 -0.00372
O15 0.00359 -0.00013 -0.00403
O16 -0.00042 0.00015 -0.00329
O17 -0.00300 0.00206 -0.00158
O18 0.00263 0.00130 -0.00059
O19 0.00067 -0.00065 -0.00127
O20 -0.02992 0.00319 0.00747
O21 -0.05329 -0.07779 -0.00254
O22 0.00463 -0.00213 0.00541
O23 0.00134 -0.00736 0.00476
O24 -0.00594 0.00272 0.00139
O25 0.00064 0.00286 0.00068
O26 -0.00434 0.00733 -0.00148
O27 -0.00272 0.00243 -0.00080
O28 -0.00020 0.00019 0.00095
O29 -0.00145 -0.01071 0.00114
O30 -0.02147 0.02515 0.00733
O31 -0.07322 0.01654 0.04299
O32 0.00905 0.00124 -0.00112
O33 0.00540 0.00263 -0.00120
O34 0.00519 -0.00104 -0.00526
O35 0.01680 -0.00770 -0.01066
O36 -0.00389 -0.00034 0.01276
O37 0.00693 -0.01488 -0.00529
O38 0.01866 -0.00444 0.00785
Zn1 0.00050 -0.00013 0.00394
Zn2 -0.02015 -0.00961 0.00930
Sb1 0.00095 0.00211 -0.00084
Sb2 0.00010 -0.00677 -0.00151
Sb3 0.00499 0.00028 -0.00035
Sb4 0.00168 0.00072 0.00144
Sb5 -0.00706 0.01301 0.00586
Sb6 0.00552 -0.00072 -0.00442
Sb7 -0.00170 -0.00573 -0.00646
Sb8 0.00155 0.00132 -0.00228
Sb9 -0.00508 0.00010 0.00584
Sb10 -0.00446 -0.00194 0.00478
Sb11 -0.02596 0.01357 -0.03031
Sb12 -0.00335 0.00250 0.00524
Sb13 0.00898 0.00068 0.00110
Sb14 0.00137 0.00360 -0.00172
Sb15 -0.01762 -0.02615 -0.01343
Sb16 0.24548 0.06159 -0.03854
Sb17 -0.00636 -0.00193 0.00471
Sb18 -0.02164 0.01056 -0.02222
Sb19 0.01130 0.00026 0.00381
Sb20 0.04779 -0.01074 0.01141
Sb21 -0.00064 -0.00313 0.00340
Sb22 -0.08058 0.01131 0.01513
Sb23 -0.01144 0.00539 -0.00071
Sb24 0.00304 0.00310 0.00399

Sb16 moved by 0.00132 0.01494 -0.00001
O1 0.00097 -0.00002 -0.00169
O2 0.00131 -0.00043 -0.00517
O3 0.00329 0.00107 -0.00055
O4 0.00176 -0.00301 0.00123
O5 -0.00345 -0.00089 0.00162
O6 -0.00256 -0.00277 0.00165
O7 0.00004 0.00080 -0.00209
O8 -0.00152 -0.00290 0.00033
O9 0.00035 -0.00113 -0.00122
O10 -0.00086 -0.00344 0.00044
O11 -0.00030 -0.00034 -0.00196
O12 -0.00041 0.00092 -0.00141
O13 -0.00137 0.00103 -0.00225
O14 -0.00015 -0.00071 0.00434
O15 -0.00100 -0.00045 -0.00161
O16 -0.00109 0.00055 -0.00188
O17 0.00062 -0.00451 0.00030
O18 -0.00064 0.00082 -0.00179
O19 0.00189 0.00016 -0.00247
O20 0.00385 0.01957 0.01332
O21 0.09099 0.24382 0.01666
O22 0.00299 -0.00180 0.00363
O23 0.00053 -0.00589 0.00399
O24 -0.00166 -0.00438 0.00148
O25 0.00197 -0.00365 0.00422
O26 -0.00026 -0.01321 0.00352
O27 -0.00014 -0.00311 0.00423
O28 -0.00288 -0.00060 -0.00196
O29 -0.00090 -0.00206 0.00051
O30 -0.02028 0.03638 -0.00295
O31 -0.00702 0.03040 0.01126
O32 -0.01517 -0.00740 0.00257
O33 -0.00528 -0.00591 -0.00128
O34 0.00111 -0.00032 0.00099
O35 0.01281 0.00846 -0.00553
O36 0.00169 -0.00254 0.00612
O37 -0.00217 0.00318 -0.00127
O38 0.00069 -0.00001 0.00064
Zn1 -0.00125 0.00167 0.00344
Zn2 0.00691 -0.01131 -0.00291
Sb1 -0.00188 0.00140 -0.00230
Sb2 0.00543 0.00270 -0.00499
Sb3 0.00056 -0.00166 0.00030
Sb4 0.00187 -0.00051 0.00549
Sb5 -0.00276 0.00652 -0.00091
Sb6 0.00238 0.00203 -0.00129
Sb7 0.00118 0.00839 0.00318
Sb8 0.00159 0.00444 0.00262
Sb9 -0.00286 0.00054 0.00420
Sb10 -0.00051 -0.00367 0.00220
Sb11 -0.00541 0.00377 -0.00403
Sb12 0.00017 -0.00142 0.00264
Sb13 -0.00124 0.02136 0.00014
Sb14 0.00222 0.00059 -0.00175
Sb15 0.02824 0.04084 0.01507
Sb16 -0.09110 -0.36686 -0.04390
Sb17 -0.00320 -0.00019 -0.00005
Sb18 -0.00984 0.00629 -0.00954
Sb19 -0.00432 0.01253 -0.00841
Sb20 0.00657 -0.00221 -0.01373
Sb21 0.00400 0.00585 -0.00750
Sb22 0.00066 -0.00993 0.00837
Sb23 0.00538 0.00191 0.00356
Sb24 -0.00057 0.00124 0.00414

Sb16 moved by -0.00132 -0.01494 0.00001
O1 0.00121 0.00015 0.00431
O2 0.00097 0.00075 -0.00044
O3 0.00113 0.00309 0.00436
O4 0.00231 0.00023 -0.00641
O5 -0.00168 -0.00003 -0.00244
O6 0.00354 0.00241 -0.00020
O7 -0.00029 0.00036 -0.00098
O8 -0.00165 0.00285 0.00009
O9 -0.00141 0.00206 -0.00277
O10 -0.00051 0.00353 0.00101
O11 0.00076 -0.00075 0.00281
O12 0.00007 0.00049 -0.00066
O13 -0.00250 0.00034 -0.00222
O14 0.00237 -0.00143 -0.00345
O15 -0.00161 -0.00031 0.00326
O16 -0.00062 -0.00097 -0.00011
O17 0.00432 0.00723 0.00252
O18 -0.00149 -0.00319 -0.00161
O19 -0.00209 -0.00160 0.00139
O20 -0.00870 -0.01735 -0.01139
O21 -0.08129 -0.22410 -0.01380
O22 -0.00012 -0.00017 -0.00240
O23 -0.00104 0.00102 0.00070
O24 0.00124 0.00447 -0.00009
O25 0.00191 0.00877 -0.00148
O26 -0.00319 0.01572 -0.00168
O27 -0.00020 0.00543 -0.00344
O28 -0.00048 0.00408 0.00164
O29 -0.00230 -0.00154 -0.00152
O30 0.02371 -0.03647 0.00477
O31 0.01253 -0.03026 -0.00818
O32 0.01380 0.00315 -0.00048
O33 0.00481 0.00734 0.00190
O34 0.00236 -0.00250 0.00023
O35 -0.00839 0.00193 -0.00317
O36 -0.00318 0.00204 -0.00645
O37 0.00169 -0.00261 0.00099
O38 -0.00157 -0.00184 0.00177
Zn1 -0.00079 -0.00235 0.00097
Zn2 -0.00847 0.00652 0.00566
Sb1 -0.00040 0.00094 0.00714
Sb2 -0.00385 -0.00652 0.00002
Sb3 0.00239 0.00121 0.00153
Sb4 0.00103 0.00320 -0.00039
Sb5 0.00487 -0.00563 -0.00701
Sb6 0.00220 -0.00103 -0.00143
Sb7 -0.00666 -0.00819 -0.01035
Sb8 0.00161 -0.00640 -0.00092
Sb9 -0.00146 0.00371 -0.00031
Sb10 -0.00105 -0.00035 0.00535
Sb11 0.00412 -0.00006 0.00505
Sb12 0.00024 0.00500 0.00017
Sb13 -0.00118 -0.02743 -0.00087
Sb14 0.00084 -0.00300 0.00210
Sb15 -0.02453 -0.03901 -0.02017
Sb16 0.07828 0.34966 0.04374
Sb17 -0.00327 0.00031 0.00441
Sb18 0.01176 -0.00155 0.00284
Sb19 0.00494 -0.01797 0.00674
Sb20 -0.00396 0.00202 0.00898
Sb21 -0.00263 -0.00713 0.00546
Sb22 -0.00566 0.00975 -0.00975
Sb23 -0.00646 -0.00351 -0.00095
Sb24 0.00368 -0.00452 -0.00441

Sb16 moved by 0.00380 0.00517 0.01356
O1 0.00044 -0.00076 -0.00379
O2 0.00177 -0.00185 -0.00830
O3 0.00361 0.00076 0.00127
O4 0.00224 -0.00175 -0.00442
O5 -0.00017 0.00034 -0.00533
O6 0.00750 0.01104 -0.00053
O7 -0.00067 0.00755 -0.00673
O8 -0.00004 -0.00029 0.00017
O9 -0.00367 0.00469 -0.00383
O10 -0.00092 -0.00055 -0.00067
O11 -0.00125 -0.00008 -0.00203
O12 -0.00253 -0.00125 -0.00645
O13 0.00127 0.00099 -0.00523
O14 0.00089 0.00049 0.00148
O15 -0.00341 -0.00078 0.00047
O16 -0.00064 -0.00112 -0.00301
O17 0.00502 -0.00236 0.00434
O18 -0.00286 -0.00143 -0.00327
O19 0.00054 -0.00118 -0.00182
O20 0.01553 0.00800 0.05913
O21 0.05276 0.11645 0.03626
O22 -0.00196 0.00144 -0.00657
O23 -0.00225 0.00647 0.00206
O24 -0.00369 -0.00053 0.00565
O25 0.00137 -0.00268 0.00070
O26 -0.00009 -0.00869 0.00433
O27 0.00144 0.00121 0.00107
O28 -0.00027 0.00207 0.00098
O29 -0.00276 0.00400 -0.00252
O30 -0.01919 0.00212 0.02054
O31 -0.02392 0.02251 0.08581
O32 -0.00763 -0.00365 0.00398
O33 -0.00217 -0.00046 0.00179
O34 0.00240 -0.00256 0.00057
O35 0.00704 0.00689 0.00159
O36 -0.00569 0.00329 -0.01660
O37 -0.00166 0.00445 0.00499
O38 -0.01411 -0.00233 0.00444
Zn1 -0.00209 0.00191 0.00448
Zn2 0.00362 -0.00556 -0.00351
Sb1 -0.00141 -0.00273 0.01074
Sb2 -0.00254 -0.00735 -0.00857
Sb3 -0.00062 -0.00262 0.01253
Sb4 0.00300 0.00316 0.00913
Sb5 -0.00060 0.00260 -0.00619
Sb6 0.00447 -0.00199 0.00329
Sb7 0.00109 0.01162 0.00602
Sb8 0.00023 -0.00453 0.00407
Sb9 -0.00195 0.00294 0.00409
Sb10 -0.00071 -0.00370 0.00549
Sb11 0.01684 -0.00605 0.02020
Sb12 0.00085 0.00361 0.00189
Sb13 -0.00154 0.00799 -0.00809
Sb14 0.00223 -0.00320 0.00464
Sb15 0.01546 0.02900 0.00101
Sb16 -0.05226 -0.18103 -0.23887
Sb17 -0.00220 0.00069 0.00600
Sb18 0.03183 -0.00960 0.01488
Sb19 -0.00491 -0.00185 -0.00587
Sb20 -0.01783 -0.01056 0.05042
Sb21 0.00094 -0.00013 -0.00357
Sb22 0.00437 0.00744 -0.04518
Sb23 0.00301 -0.00256 -0.00079
Sb24 -0.00159 0.00207 0.00124

Sb16 moved by -0.00380 -0.00517 -0.01356
O1 0.00176 0.00089 0.00637
O2 0.00052 0.00221 0.00266
O3 0.00081 0.00341 0.00249
O4 0.00183 -0.00101 -0.00085
O5 -0.00493 -0.00125 0.00443
O6 -0.00639 -0.01120 0.00206
O7 0.00042 -0.00649 0.00375
O8 -0.00313 0.00024 0.00034
O9 0.00260 -0.00378 -0.00018
O10 -0.00042 0.00065 0.00218
O11 0.00174 -0.00103 0.00292
O12 0.00224 0.00270 0.00447
O13 -0.00526 0.00037 0.00081
O14 0.00133 -0.00266 -0.00068
O15 0.00085 0.00003 0.00110
O16 -0.00106 0.00069 0.00100
O17 -0.00017 0.00511 -0.00163
O18 0.00073 -0.00093 -0.00014
O19 -0.00078 -0.00029 0.00077
O20 -0.01782 -0.00676 -0.05181
O21 -0.05135 -0.11281 -0.03532
O22 0.00477 -0.00338 0.00773
O23 0.00173 -0.01122 0.00265
O24 0.00315 0.00061 -0.00418
O25 0.00247 0.00788 0.00194
O26 -0.00335 0.01110 -0.00246
O27 -0.00177 0.00115 -0.00038
O28 -0.00309 0.00142 -0.00126
O29 -0.00049 -0.00762 0.00145
O30 0.02247 -0.00212 -0.01914
O31 0.02662 -0.02211 -0.08014
O32 0.00639 -0.00054 -0.00186
O33 0.00175 0.00194 -0.00111
O34 0.00109 -0.00029 0.00064
O35 -0.00242 0.00352 -0.01032
O36 0.00411 -0.00377 0.01618
O37 0.00120 -0.00393 -0.00525
O38 0.01324 0.00047 -0.00200
Zn1 0.00006 -0.00260 -0.00003
Zn2 -0.00530 0.00078 0.00634
Sb1 -0.00086 0.00512 -0.00578
Sb2 0.00413 0.00346 0.00341
Sb3 0.00363 0.00220 -0.01085
Sb4 -0.00014 -0.00047 -0.00400
Sb5 0.00264 -0.00166 -0.00160
Sb6 0.00008 0.00300 -0.00608
Sb7 -0.00657 -0.01159 -0.01312
Sb8 0.00294 0.00250 -0.00244
Sb9 -0.00237 0.00129 -0.00015
Sb10 -0.00079 -0.00028 0.00212
Sb11 -0.01818 0.00982 -0.01913
Sb12 -0.00043 0.00002 0.00091
Sb13 -0.00082 -0.01346 0.00732
Sb14 0.00082 0.00080 -0.00421
Sb15 -0.01211 -0.02736 -0.00660
Sb16 0.04849 0.18060 0.23209
Sb17 -0.00426 -0.00057 -0.00157
Sb18 -0.02943 0.01416 -0.02134
Sb19 0.00566 -0.00377 0.00443
Sb20 0.02006 0.00988 -0.05405
Sb21 0.00035 -0.00119 0.00164
Sb22 -0.00957 -0.00755 0.04367
Sb23 -0.00415 0.00097 0.00336
Sb24 0.00470 -0.00531 -0.00159

Sb17 moved by 0.01500 0.00000 0.00002
O1 -0.00128 0.00054 0.00169
O2 -0.00027 0.00147 -0.00212
O3 0.00533 0.00347 0.00141
O4 0.02830 -0.00853 -0.01735
O5 -0.01644 -0.00069 0.00022
O6 -0.00330 0.00059 0.00418
O7 -0.00300 -0.00659 0.00145
O8 -0.00535 0.00019 0.00089
O9 -0.00224 0.00164 -0.00310
O10 -0.00192 0.00130 0.00000
O11 -0.00144 0.00057 0.00000
O12 -0.00103 0.00044 -0.00104
O13 0.00430 0.00327 -0.00374
O14 0.00305 -0.00441 -0.00231
O15 -0.00079 -0.00037 -0.00083
O16 0.04712 -0.04493 -0.01361
O17 0.00140 0.00176 0.00200
O18 -0.00204 -0.00069 -0.00379
O19 0.00133 -0.00210 -0.00099
O20 -0.01334 0.00251 0.00139
O21 -0.00089 -0.00068 0.00073
O22 0.18882 0.05428 0.05857
O23 -0.00272 -0.00868 -0.00181
O24 -0.00376 0.00119 0.00310
O25 -0.00115 0.00231 0.00160
O26 -0.00296 0.00258 0.00148
O27 -0.00189 0.00127 0.00233
O28 -0.00031 0.00324 0.00077
O29 -0.00376 -0.00165 -0.00126
O30 0.00061 -0.00034 0.00155
O31 0.00088 0.00031 0.00330
O32 0.00058 -0.00252 0.00114
O33 0.00059 -0.00134 -0.00319
O34 0.03316 -0.01877 0.00749
O35 0.00239 0.00461 -0.00633
O36 -0.00955 0.00200 -0.00230
O37 0.00102 -0.00271 0.00169
O38 0.00025 -0.00143 0.00148
Zn1 0.00018 -0.01121 -0.00950
Zn2 -0.00195 -0.00231 0.00197
Sb1 0.03837 0.00706 -0.00745
Sb2 0.00009 -0.01026 -0.00984
Sb3 -0.00067 0.00441 -0.00063
Sb4 0.00438 -0.00116 0.00287
Sb5 -0.00050 0.00107 -0.00256
Sb6 0.00688 -0.00114 -0.00113
Sb7 -0.00080 -0.00023 -0.00473
Sb8 0.00567 0.00751 0.00451
Sb9 -0.00251 0.00304 0.00542
Sb10 -0.00839 -0.00297 0.00755
Sb11 0.00132 0.00130 0.00172
Sb12 -0.01443 -0.00252 0.02080
Sb13 0.00162 -0.00418 -0.00104
Sb14 0.01312 -0.00222 0.00491
Sb15 0.00297 0.00044 -0.00235
Sb16 0.00160 0.00107 0.00041
Sb17 -0.34066 0.02839 -0.04867
Sb18 0.03302 -0.00070 0.02568
Sb19 0.00346 -0.00319 -0.00182
Sb20 0.01836 -0.00008 -0.00847
Sb21 0.00336 0.00445 -0.00724
Sb22 -0.00223 0.00130 -0.00538
Sb23 -0.00479 -0.00002 0.00129
Sb24 0.00284 -0.00097 -0.00099

Sb17 moved by -0.01500 0.00000 -0.00002
O1 0.00345 -0.00041 0.00085
O2 0.00252 -0.00115 -0.00356
O3 -0.00084 0.00072 0.00242
O4 -0.02448 0.00573 0.01294
O5 0.01145 -0.00021 -0.00113
O6 0.00434 -0.00078 -0.00259
O7 0.00275 0.00783 -0.00451
O8 0.00217 -0.00022 -0.00040
O9 0.00123 -0.00070 -0.00089
O10 0.00059 -0.00116 0.00150
O11 0.00194 -0.00166 0.00088
O12 0.00070 0.00100 -0.00100
O13 -0.00826 -0.00188 -0.00072
O14 -0.00080 0.00219 0.00313
O15 -0.00182 -0.00039 0.00246
O16 -0.04892 0.04578 0.01173
O17 0.00347 0.00096 0.00078
O18 -0.00002 -0.00176 0.00044
O19 -0.00147 0.00072 -0.00007
O20 0.00844 -0.00021 0.00087
O21 0.00082 0.00067 0.00107
O22 -0.20139 -0.06270 -0.06376
O23 0.00223 0.00394 0.00648
O24 0.00330 -0.00110 -0.00165
O25 0.00496 0.00279 0.00102
O26 -0.00048 -0.00017 0.00036
O27 0.00147 0.00107 -0.00162
O28 -0.00306 0.00026 -0.00108
O29 0.00051 -0.00201 0.00020
O30 0.00360 0.00008 0.00063
O31 0.00443 -0.00007 0.00011
O32 -0.00190 -0.00173 0.00097
O33 -0.00103 0.00283 0.00383
O34 -0.02955 0.01569 -0.00616
O35 0.00213 0.00593 -0.00235
O36 0.00787 -0.00242 0.00186
O37 -0.00144 0.00322 -0.00211
O38 -0.00096 -0.00045 0.00096
Zn1 -0.00208 0.01053 0.01389
Zn2 0.00035 -0.00242 0.00080
Sb1 -0.04111 -0.00488 0.01252
Sb2 0.00134 0.00635 0.00474
Sb3 0.00369 -0.00491 0.00242
Sb4 -0.00149 0.00389 0.00230
Sb5 0.00256 -0.00021 -0.00536
Sb6 -0.00232 0.00207 -0.00165
Sb7 -0.00460 0.00047 -0.00228
Sb8 -0.00247 -0.00958 -0.00285
Sb9 -0.00187 0.00120 -0.00151
Sb10 0.00684 -0.00087 -0.00011
Sb11 -0.00273 0.00245 -0.00082
Sb12 0.01499 0.00576 -0.01767
Sb13 -0.00403 -0.00160 0.00021
Sb14 -0.01003 -0.00019 -0.00431
Sb15 0.00031 0.00099 -0.00303
Sb16 -0.00462 0.00156 -0.00033
Sb17 0.35021 -0.02271 0.05822
Sb18 -0.03115 0.00526 -0.03268
Sb19 -0.00270 -0.00233 0.00033
Sb20 -0.01565 -0.00028 0.00389
Sb21 -0.00202 -0.00562 0.00526
Sb22 -0.00327 -0.00135 0.00407
Sb23 0.00367 -0.00156 0.00131
Sb24 0.00024 -0.00232 0.00070

Sb17 moved by 0.00132 0.01494 -0.00001
O1 -0.00151 -0.00091 -0.00073
O2 0.00589 0.00008 -0.00703
O3 0.00076 0.00203 -0.00450
O4 -0.00777 0.01601 0.01361
O5 -0.00529 -0.00050 -0.00041
O6 0.00102 0.00095 0.00007
O7 -0.00151 -0.00313 -0.00046
O8 -0.00250 -0.00061 0.00005
O9 0.00385 -0.00084 0.00168
O10 -0.00056 -0.00443 -0.00052
O11 -0.00075 -0.00374 0.00023
O12 -0.00033 -0.00207 -0.00190
O13 -0.00609 -0.00589 -0.00206
O14 0.00054 -0.00305 0.00216
O15 -0.00180 -0.00063 -0.00233
O16 -0.04455 0.13088 0.02245
O17 0.00235 0.00303 0.00110
O18 0.00062 -0.00973 0.00036
O19 -0.01320 -0.01121 0.00573
O20 -0.00733 0.00230 -0.00021
O21 -0.00023 0.00003 0.00190
O22 0.06812 0.05170 0.01833
O23 -0.00148 -0.00503 0.00039
O24 0.00251 -0.00079 -0.00072
O25 0.00393 0.00549 0.00312
O26 -0.00186 0.00023 0.00228
O27 -0.00256 0.00052 0.00264
O28 -0.00105 -0.00289 0.00140
O29 -0.00007 -0.00343 0.00125
O30 0.00024 -0.00098 0.00402
O31 -0.00124 0.00120 0.00262
O32 0.00053 -0.00259 0.00312
O33 0.00132 -0.00261 -0.00041
O34 -0.00080 0.04540 -0.03183
O35 0.00255 0.00380 -0.00593
O36 -0.00982 0.00266 -0.00388
O37 -0.00333 -0.00185 0.01014
O38 0.00033 -0.00239 0.00518
Zn1 -0.01330 -0.00348 0.03425
Zn2 -0.00175 -0.00118 -0.00040
Sb1 0.01560 0.00129 -0.00304
Sb2 -0.00279 0.00300 0.00118
Sb3 0.00233 0.00455 0.00108
Sb4 -0.00101 0.00363 0.00190
Sb5 0.00071 0.00021 -0.00046
Sb6 0.00260 0.00469 -0.00068
Sb7 -0.00299 -0.00382 -0.00030
Sb8 0.00313 0.00637 0.00419
Sb9 0.00578 0.01077 0.01036
Sb10 0.00061 0.01672 -0.00789
Sb11 -0.00212 0.00575 -0.00358
Sb12 -0.00654 0.07281 -0.06028
Sb13 -0.00226 -0.00254 -0.00017
Sb14 -0.00446 -0.00246 -0.00495
Sb15 0.00103 0.00093 -0.00491
Sb16 0.00076 0.00085 0.00041
Sb17 -0.00418 -0.31202 0.01005
Sb18 0.01330 -0.00493 0.01551
Sb19 0.00091 -0.00365 -0.00371
Sb20 0.00914 -0.00739 0.00048
Sb21 0.00262 0.00426 -0.00911
Sb22 -0.00068 -0.00010 -0.01209
Sb23 -0.00322 0.00258 -0.00228
Sb24 0.00787 0.00612 -0.00645

Sb17 moved by -0.00132 -0.01494 0.00001
O1 0.00365 0.00105 0.00328
O2 -0.00358 0.00025 0.00136
O3 0.00366 0.00214 0.00827
O4 0.01196 -0.01915 -0.01888
O5 0.00011 -0.00044 -0.00043
O6 -0.00004 -0.00124 0.00142
O7 0.00128 0.00418 -0.00256
O8 -0.00066 0.00056 0.00045
O9 -0.00503 0.00167 -0.00581
O10 -0.00083 0.00454 0.00203
O11 0.00121 0.00267 0.00064
O12 0.00002 0.00353 -0.00012
O13 0.00229 0.00732 -0.00245
O14 0.00174 0.00083 -0.00142
O15 -0.00083 -0.00010 0.00393
O16 0.03800 -0.11939 -0.02209
O17 0.00255 -0.00031 0.00167
O18 -0.00274 0.00746 -0.00378
O19 0.01293 0.00973 -0.00670
O20 0.00239 -0.00002 0.00233
O21 0.00018 -0.00001 -0.00009
O22 -0.06787 -0.05350 -0.01807
O23 0.00098 0.00017 0.00429
O24 -0.00306 0.00090 0.00220
O25 -0.00008 -0.00036 -0.00044
O26 -0.00158 0.00219 -0.00043
O27 0.00217 0.00180 -0.00187
O28 -0.00231 0.00639 -0.00167
O29 -0.00320 -0.00030 -0.00230
O30 0.00392 0.00074 -0.00186
O31 0.00645 -0.00094 0.00069
O32 -0.00184 -0.00166 -0.00102
O33 -0.00173 0.00407 0.00106
O34 0.00442 -0.04739 0.03074
O35 0.00197 0.00672 -0.00279
O36 0.00811 -0.00308 0.00337
O37 0.00287 0.00236 -0.01043
O38 -0.00105 0.00052 -0.00274
Zn1 0.01115 0.00274 -0.02962
Zn2 0.00015 -0.00357 0.00321
Sb1 -0.01771 0.00117 0.00787
Sb2 0.00447 -0.00687 -0.00629
Sb3 0.00058 -0.00495 0.00068
Sb4 0.00392 -0.00098 0.00323
Sb5 0.00135 0.00065 -0.00741
Sb6 0.00202 -0.00372 -0.00209
Sb7 -0.00243 0.00400 -0.00671
Sb8 0.00003 -0.00832 -0.00256
Sb9 -0.01006 -0.00659 -0.00642
Sb10 -0.00222 -0.02105 0.01583
Sb11 0.00078 -0.00197 0.00451
Sb12 0.00649 -0.06791 0.06209
Sb13 -0.00011 -0.00322 -0.00065
Sb14 0.00753 0.00025 0.00533
Sb15 0.00222 0.00046 -0.00047
Sb16 -0.00374 0.00174 -0.00025
Sb17 0.00553 0.29841 -0.00419
Sb18 -0.01105 0.00955 -0.02190
Sb19 -0.00016 -0.00187 0.00216
Sb20 -0.00650 0.00703 -0.00481
Sb21 -0.00133 -0.00536 0.00705
Sb22 -0.00474 0.00000 0.01074
Sb23 0.00208 -0.00413 0.00484
Sb24 -0.00467 -0.00939 0.00607

Sb17 moved by 0.00380 0.00517 0.01356
O1 -0.00235 -0.00019 0.00197
O2 0.00613 -0.00209 -0.00228
O3 -0.00148 -0.00168 -0.00429
O4 -0.00261 0.01194 -0.00977
O5 -0.00984 -0.00007 0.00286
O6 0.00019 -0.00115 0.00310
O7 -0.00125 -0.00438 0.00327
O8 -0.00468 -0.00049 0.00054
O9 -0.00302 0.00172 -0.00168
O10 0.00138 -0.00216 0.00275
O11 0.00126 -0.00231 0.00212
O12 0.00048 -0.00017 0.00154
O13 0.00278 0.00144 -0.00164
O14 -0.00063 0.00670 0.00134
O15 -0.00223 -0.00053 -0.00263
O16 -0.01579 0.04944 0.04825
O17 0.00384 -0.00053 -0.00401
O18 -0.00268 -0.00265 -0.00284
O19 0.00231 0.00360 0.00313
O20 -0.00914 0.00122 -0.00311
O21 0.00101 0.00192 -0.00073
O22 0.11766 0.04434 0.06865
O23 -0.00240 -0.00804 -0.00013
O24 0.00577 -0.00200 -0.00346
O25 0.00057 0.00252 0.00159
O26 -0.00062 0.00056 -0.00317
O27 0.01251 0.00230 -0.00189
O28 -0.00267 -0.00135 -0.00244
O29 -0.00104 -0.00148 -0.00059
O30 0.00274 0.00174 -0.00272
O31 0.00369 0.00050 -0.00230
O32 -0.00269 -0.00063 -0.00428
O33 -0.00019 -0.00188 -0.00339
O34 -0.00028 -0.00518 0.05988
O35 0.00257 0.00335 -0.00859
O36 -0.00702 -0.00005 0.00427
O37 -0.00326 0.00476 -0.00183
O38 -0.00194 0.00083 -0.00324
Zn1 -0.01596 0.02561 0.01898
Zn2 0.00107 -0.00442 0.00521
Sb1 0.01467 0.00126 -0.01824
Sb2 -0.00735 0.00803 0.00100
Sb3 -0.00293 0.00254 -0.00229
Sb4 0.00001 0.00221 -0.00356
Sb5 0.00154 0.00232 0.00421
Sb6 0.00217 0.00230 -0.00481
Sb7 -0.00372 0.00038 -0.00111
Sb8 0.00639 0.00600 0.00310
Sb9 0.00556 0.00703 0.00520
Sb10 -0.00158 -0.00593 -0.00194
Sb11 0.00161 0.00098 0.00483
Sb12 0.01218 -0.02757 -0.02993
Sb13 -0.00251 -0.00008 0.00480
Sb14 0.00992 -0.00279 -0.00110
Sb15 0.00131 -0.00081 0.00138
Sb16 -0.00231 -0.00073 0.00539
Sb17 -0.12521 -0.09012 -0.19286
Sb18 0.03246 0.00337 0.01914
Sb19 -0.00345 -0.00105 0.00340
Sb20 -0.00188 0.00034 -0.00283
Sb21 -0.00786 -0.02134 0.02940
Sb22 -0.00331 -0.00459 0.01218
Sb23 0.00252 0.00016 0.00557
Sb24 -0.00039 -0.00297 0.00063

Sb17 moved by -0.00380 -0.00517 -0.01356
O1 0.00448 0.00033 0.00060
O2 -0.00383 0.00239 -0.00335
O3 0.00587 0.00580 0.00805
O4 0.00595 -0.01480 0.00596
O5 0.00469 -0.00083 -0.00371
O6 0.00086 0.00088 -0.00168
O7 0.00098 0.00549 -0.00629
O8 0.00152 0.00044 -0.00007
O9 0.00198 -0.00081 -0.00230
O10 -0.00277 0.00232 -0.00127
O11 -0.00078 0.00123 -0.00125
O12 -0.00080 0.00161 -0.00356
O13 -0.00669 -0.00005 -0.00279
O14 0.00284 -0.00881 -0.00045
O15 -0.00041 -0.00022 0.00426
O16 0.01319 -0.04807 -0.05028
O17 0.00108 0.00322 0.00674
O18 0.00057 0.00023 -0.00053
O19 -0.00246 -0.00499 -0.00420
O20 0.00425 0.00107 0.00527
O21 -0.00106 -0.00189 0.00253
O22 -0.12251 -0.04857 -0.06877
O23 0.00192 0.00327 0.00481
O24 -0.00623 0.00209 0.00488
O25 0.00328 0.00260 0.00108
O26 -0.00280 0.00184 0.00498
O27 -0.01273 0.00006 0.00258
O28 -0.00071 0.00487 0.00213
O29 -0.00217 -0.00222 -0.00044
O30 0.00145 -0.00199 0.00489
O31 0.00156 -0.00025 0.00562
O32 0.00135 -0.00360 0.00633
O33 -0.00024 0.00334 0.00402
O34 0.00419 0.00461 -0.06201
O35 0.00195 0.00716 -0.00012
O36 0.00535 -0.00037 -0.00478
O37 0.00282 -0.00423 0.00141
O38 0.00121 -0.00271 0.00569
Zn1 0.01360 -0.02581 -0.01444
Zn2 -0.00266 -0.00032 -0.00241
Sb1 -0.01683 0.00110 0.02307
Sb2 0.00902 -0.01193 -0.00601
Sb3 0.00591 -0.00300 0.00401
Sb4 0.00290 0.00047 0.00866
Sb5 0.00055 -0.00144 -0.01205
Sb6 0.00240 -0.00131 0.00205
Sb7 -0.00170 -0.00016 -0.00592
Sb8 -0.00322 -0.00802 -0.00141
Sb9 -0.00979 -0.00272 -0.00127
Sb10 0.00001 0.00193 0.00936
Sb11 -0.00299 0.00280 -0.00393
Sb12 -0.01172 0.03084 0.03305
Sb13 0.00011 -0.00565 -0.00557
Sb14 -0.00677 0.00041 0.00156
Sb15 0.00195 0.00221 -0.00672
Sb16 -0.00070 0.00333 -0.00524
Sb17 0.12806 0.08841 0.19982
Sb18 -0.03070 0.00126 -0.02585
Sb19 0.00413 -0.00445 -0.00489
Sb20 0.00445 -0.00074 -0.00154
Sb21 0.00909 0.01986 -0.03092
Sb22 -0.00213 0.00455 -0.01349
Sb23 -0.00361 -0.00174 -0.00295
Sb24 0.00351 -0.00033 -0.00091

Sb18 moved by 0.01500 0.00000 0.00002
O1 -0.00055 0.00012 0.00080
O2 0.00267 -0.00015 -0.00249
O3 0.00180 0.00132 0.00128
O4 0.00442 -0.00090 -0.01290
O5 -0.00294 -0.00011 0.00706
O6 -0.01314 -0.01247 -0.00136
O7 0.00397 -0.00365 -0.00109
O8 0.00414 -0.00172 -0.00086
O9 -0.00305 0.00047 -0.00341
O10 -0.00336 -0.00073 0.00003
O11 -0.00087 -0.00015 -0.00015
O12 0.00099 0.00154 -0.00120
O13 0.00056 0.00031 -0.00396
O14 0.00143 -0.00061 -0.00074
O15 -0.00190 -0.00037 -0.00031
O16 -0.00077 -0.00650 -0.00531
O17 0.00150 0.00055 -0.00006
O18 -0.00228 0.00016 -0.00295
O19 -0.00737 -0.00386 0.00094
O20 0.04279 0.01393 0.00755
O21 0.00307 0.00931 -0.00114
O22 0.00908 -0.00184 -0.02196
O23 0.02368 0.00043 -0.00176
O24 -0.00396 0.00001 0.00153
O25 0.00047 0.00190 0.00073
O26 -0.00176 -0.00100 0.00082
O27 0.00214 0.00106 0.00190
O28 -0.00276 0.00200 0.00044
O29 -0.00283 -0.00172 -0.00067
O30 -0.00759 0.00203 -0.00058
O31 -0.01809 0.00190 -0.00640
O32 0.00191 -0.00183 0.00075
O33 0.00100 0.00396 0.00340
O34 -0.00575 -0.00936 0.00186
O35 0.00723 0.00431 -0.00382
O36 0.09139 0.03092 -0.04528
O37 -0.00258 0.00029 0.00361
O38 -0.00177 -0.00094 0.00126
Zn1 -0.00360 0.00127 0.00620
Zn2 -0.00173 -0.00254 0.00162
Sb1 -0.03447 0.00658 -0.02071
Sb2 0.01445 -0.00081 -0.00091
Sb3 -0.00113 0.00104 0.00237
Sb4 0.00050 -0.00015 0.00045
Sb5 -0.00017 0.00104 -0.00500
Sb6 0.00369 0.00435 -0.00135
Sb7 -0.00143 0.00061 -0.00181
Sb8 -0.00888 -0.00747 0.00443
Sb9 0.00046 0.00201 0.00299
Sb10 0.00007 -0.00353 0.00726
Sb11 0.00242 0.00126 0.00266
Sb12 0.00742 0.01858 0.00187
Sb13 0.00213 0.00346 0.00286
Sb14 0.00642 -0.00120 0.00010
Sb15 -0.00706 -0.00660 -0.00456
Sb16 0.02099 -0.01147 0.03234
Sb17 0.02891 0.00936 0.02489
Sb18 -0.23327 -0.03336 0.05114
Sb19 0.00165 -0.00334 0.00002
Sb20 0.06754 -0.00309 -0.01756
Sb21 -0.00259 -0.00336 0.00287
Sb22 0.01070 0.00104 -0.00425
Sb23 -0.00037 -0.00075 -0.00078
Sb24 0.00644 -0.00157 -0.00273

Sb18 moved by -0.01500 0.00000 -0.00002
O1 0.00271 0.00002 0.00177
O2 -0.00036 0.00047 -0.00317
O3 0.00262 0.00284 0.00246
O4 -0.00032 -0.00186 0.00769
O5 -0.00225 -0.00078 -0.00790
O6 0.01425 0.01234 0.00285
O7 -0.00426 0.00477 -0.00192
O8 -0.00745 0.00168 0.00136
O9 0.00202 0.00039 -0.00057
O10 0.00196 0.00088 0.00143
O11 0.00131 -0.00093 0.00101
O12 -0.00133 -0.00011 -0.00082
O13 -0.00445 0.00105 -0.00049
O14 0.00081 -0.00156 0.00160
O15 -0.00069 -0.00037 0.00192
O16 -0.00091 0.00610 0.00321
O17 0.00340 0.00217 0.00284
O18 0.00017 -0.00250 -0.00043
O19 0.00709 0.00235 -0.00198
O20 -0.05309 -0.01093 -0.00790
O21 -0.00317 -0.00939 0.00295
O22 -0.00524 -0.00028 0.02410
O23 -0.02442 -0.00412 0.00701
O24 0.00340 0.00010 -0.00004
O25 0.00338 0.00322 0.00195
O26 -0.00170 0.00347 0.00098
O27 -0.00247 0.00129 -0.00117
O28 -0.00057 0.00151 -0.00072
O29 -0.00040 -0.00197 -0.00036
O30 0.01180 -0.00233 0.00282
O31 0.02326 -0.00164 0.00981
O32 -0.00322 -0.00241 0.00130
O33 -0.00140 -0.00266 -0.00286
O34 0.00925 0.00637 -0.00084
O35 -0.00273 0.00622 -0.00500
O36 -0.09777 -0.03324 0.05005
O37 0.00216 0.00010 -0.00389
O38 0.00109 -0.00098 0.00127
Zn1 0.00154 -0.00195 -0.00174
Zn2 0.00010 -0.00225 0.00118
Sb1 0.03232 -0.00422 0.02559
Sb2 -0.01286 -0.00321 -0.00423
Sb3 0.00412 -0.00148 -0.00065
Sb4 0.00239 0.00281 0.00469
Sb5 0.00219 -0.00013 -0.00280
Sb6 0.00097 -0.00340 -0.00140
Sb7 -0.00400 -0.00040 -0.00525
Sb8 0.01218 0.00586 -0.00290
Sb9 -0.00477 0.00221 0.00095
Sb10 -0.00165 -0.00048 0.00029
Sb11 -0.00384 0.00255 -0.00185
Sb12 -0.00709 -0.01468 0.00106
Sb13 -0.00447 -0.00927 -0.00368
Sb14 -0.00337 -0.00115 0.00031
Sb15 0.01042 0.00801 -0.00070
Sb16 -0.02419 0.01418 -0.03260
Sb17 -0.03527 -0.00948 -0.01988
Sb18 0.24618 0.03780 -0.06241
Sb19 -0.00093 -0.00216 -0.00156
Sb20 -0.06612 0.00286 0.01363
Sb21 0.00391 0.00208 -0.00486
Sb22 -0.01614 -0.00100 0.00270
Sb23 -0.00086 -0.00074 0.00338
Sb24 -0.00326 -0.00165 0.00240

Sb18 moved by 0.00132 0.01494 -0.00001
O1 0.00211 -0.00071 0.00019
O2 0.00066 -0.00006 -0.00437
O3 0.00202 0.00408 0.00028
O4 0.00283 -0.00125 -0.00167
O5 -0.00445 -0.00022 0.00008
O6 0.00403 0.00524 0.00154
O7 -0.00048 0.00080 0.00062
O8 -0.01547 -0.00520 0.00368
O9 -0.00017 -0.00009 -0.00107
O10 -0.00110 -0.00174 0.00066
O11 0.00042 -0.00503 0.00097
O12 -0.00147 -0.00256 0.00062
O13 -0.00102 0.00041 -0.00038
O14 0.00133 -0.00166 0.00155
O15 -0.00046 0.00110 0.00042
O16 -0.00132 0.00229 -0.00373
O17 0.00066 0.00009 -0.00144
O18 -0.00079 -0.00150 -0.00133
O19 -0.00363 -0.00310 0.00010
O20 0.02282 0.01475 0.00414
O21 0.00020 -0.00149 0.00180
O22 -0.00079 0.03074 -0.02255
O23 0.00412 0.21892 0.05943
O24 -0.00122 -0.00026 0.00022
O25 0.00158 0.00314 0.00160
O26 -0.00100 -0.00468 0.00277
O27 0.00009 0.00072 0.00122
O28 0.00065 -0.00135 -0.00082
O29 -0.00157 -0.00254 -0.00032
O30 0.00311 -0.00178 0.00350
O31 0.00703 -0.00211 0.00081
O32 -0.00229 -0.00679 0.00208
O33 -0.00142 -0.00972 -0.00895
O34 -0.00290 -0.00345 -0.00454
O35 0.00248 0.01398 0.00360
O36 0.03106 0.04232 -0.03204
O37 -0.00062 -0.00329 0.00121
O38 -0.00012 -0.00233 0.00340
Zn1 -0.00099 -0.00068 0.00332
Zn2 -0.00053 -0.00053 -0.00186
Sb1 0.00029 -0.00080 -0.00452
Sb2 -0.00458 -0.00307 -0.00340
Sb3 0.00184 0.00110 -0.00197
Sb4 0.00114 0.00691 0.00459
Sb5 0.00037 -0.00901 0.00451
Sb6 0.00831 0.00310 -0.00717
Sb7 -0.00218 -0.00175 -0.00293
Sb8 0.01068 0.05893 -0.00947
Sb9 -0.00314 0.00231 0.00242
Sb10 -0.00204 -0.00228 0.00242
Sb11 -0.00126 0.00299 -0.00262
Sb12 0.00801 0.01479 0.00652
Sb13 0.00588 0.00215 0.00619
Sb14 0.00152 -0.00124 -0.00026
Sb15 0.00252 0.01639 -0.00672
Sb16 -0.00764 0.00474 -0.00954
Sb17 -0.00346 -0.00620 0.00882
Sb18 -0.05622 -0.36530 -0.01005
Sb19 0.00071 -0.00137 -0.00127
Sb20 -0.00299 -0.01000 0.01294
Sb21 0.00033 0.00029 -0.00147
Sb22 -0.00116 0.00316 -0.00449
Sb23 -0.00226 0.00698 0.00431
Sb24 0.00192 0.00275 -0.00155

Sb18 moved by -0.00132 -0.01494 0.00001
O1 0.00008 0.00084 0.00232
O2 0.00163 0.00039 -0.00134
O3 0.00241 0.00008 0.00352
O4 0.00126 -0.00151 -0.00349
O5 -0.00077 -0.00069 -0.00085
O6 -0.00308 -0.00558 -0.00009
O7 0.00024 0.00022 -0.00365
O8 0.01239 0.00518 -0.00327
O9 -0.00088 0.00095 -0.00292
O10 -0.00025 0.00182 0.00083
O11 0.00007 0.00393 -0.00011
O12 0.00115 0.00398 -0.00268
O13 -0.00289 0.00094 -0.00410
O14 0.00090 -0.00052 -0.00069
O15 -0.00217 -0.00185 0.00121
O16 -0.00041 -0.00264 0.00166
O17 0.00427 0.00262 0.00424
O18 -0.00132 -0.00086 -0.00206
O19 0.00334 0.00164 -0.00115
O20 -0.02755 -0.01222 -0.00206
O21 -0.00019 0.00161 0.00004
O22 0.00386 -0.03258 0.02402
O23 -0.00342 -0.24332 -0.06169
O24 0.00075 0.00034 0.00122
O25 0.00226 0.00199 0.00110
O26 -0.00241 0.00702 -0.00089
O27 -0.00040 0.00163 -0.00045
O28 -0.00406 0.00481 0.00051
O29 -0.00167 -0.00115 -0.00069
O30 0.00102 0.00155 -0.00132
O31 -0.00199 0.00239 0.00246
O32 0.00096 0.00253 0.00007
O33 0.00096 0.01111 0.00967
O34 0.00629 0.00071 0.00561
O35 0.00204 -0.00337 -0.01238
O36 -0.03320 -0.04265 0.03215
O37 0.00013 0.00379 -0.00148
O38 -0.00061 0.00046 -0.00093
Zn1 -0.00107 -0.00002 0.00113
Zn2 -0.00107 -0.00426 0.00460
Sb1 -0.00253 0.00332 0.00914
Sb2 0.00621 -0.00074 -0.00165
Sb3 0.00114 -0.00150 0.00374
Sb4 0.00175 -0.00423 0.00060
Sb5 0.00172 0.00996 -0.01240
Sb6 -0.00381 -0.00207 0.00449
Sb7 -0.00325 0.00195 -0.00409
Sb8 -0.00743 -0.06214 0.01130
Sb9 -0.00118 0.00191 0.00149
Sb10 0.00051 -0.00170 0.00515
Sb11 -0.00014 0.00082 0.00349
Sb12 -0.00739 -0.01110 -0.00355
Sb13 -0.00835 -0.00785 -0.00704
Sb14 0.00157 -0.00111 0.00061
Sb15 0.00062 -0.01491 0.00120
Sb16 0.00475 -0.00228 0.00990
Sb17 -0.00312 0.00612 -0.00442
Sb18 0.05707 0.39015 0.00961
Sb19 -0.00001 -0.00415 -0.00030
Sb20 0.00602 0.00958 -0.01734
Sb21 0.00096 -0.00155 -0.00057
Sb22 -0.00421 -0.00329 0.00307
Sb23 0.00121 -0.00853 -0.00175
Sb24 0.00124 -0.00600 0.00121

Sb18 moved by 0.00380 0.00517 0.01356
O1 0.00284 -0.00094 -0.00200
O2 0.00195 -0.00113 -0.00655
O3 0.00097 0.00097 -0.00726
O4 0.00165 -0.00125 -0.01514
O5 0.00828 -0.00067 -0.00253
O6 0.00011 -0.00121 0.00470
O7 0.00073 0.01214 -0.00428
O8 -0.01043 -0.00160 0.00508
O9 -0.00193 0.00299 -0.00404
O10 -0.00047 -0.00122 0.00238
O11 0.00166 -0.00414 0.00249
O12 -0.00053 -0.00148 -0.00011
O13 -0.00126 0.00132 -0.00163
O14 0.00076 0.00123 -0.00271
O15 0.00220 -0.00045 -0.00555
O16 -0.00115 -0.01054 -0.00268
O17 -0.00079 -0.00059 -0.00375
O18 -0.00170 0.00099 -0.00402
O19 -0.00323 -0.00362 0.00123
O20 0.00818 0.01104 0.02580
O21 0.00028 0.00557 -0.00102
O22 -0.00066 -0.01194 0.01673
O23 0.00687 0.12741 0.06686
O24 -0.00513 -0.00012 0.00190
O25 0.00045 0.00073 -0.00235
O26 -0.00271 -0.00080 -0.00076
O27 0.00011 0.00182 -0.00406
O28 0.00059 0.00111 0.00087
O29 -0.00296 0.00011 -0.00328
O30 -0.00288 0.00166 -0.00073
O31 -0.00988 0.00288 0.00493
O32 0.00058 -0.00083 0.00004
O33 0.00150 -0.00287 -0.00163
O34 -0.00156 -0.01069 0.00675
O35 0.00639 0.00563 -0.01560
O36 -0.01456 -0.01091 0.05057
O37 -0.00105 0.00000 0.00364
O38 0.00111 0.00018 -0.00139
Zn1 -0.00022 0.00344 0.00834
Zn2 -0.00311 -0.00962 0.00551
Sb1 -0.02959 -0.01030 0.04196
Sb2 0.00204 -0.00330 -0.00554
Sb3 0.00269 -0.00439 0.00340
Sb4 -0.00138 0.00756 0.00409
Sb5 -0.00465 0.01015 0.01557
Sb6 0.00430 0.00013 -0.00777
Sb7 -0.00266 0.00134 0.00142
Sb8 0.00684 0.01607 -0.01789
Sb9 -0.00373 0.00215 0.00757
Sb10 -0.00088 -0.00493 0.00753
Sb11 0.00013 -0.00085 0.00536
Sb12 0.00325 0.01980 -0.00461
Sb13 0.00837 0.00491 0.00584
Sb14 0.00287 -0.00257 0.00664
Sb15 -0.00076 -0.00335 -0.00369
Sb16 0.01846 -0.00746 0.02003
Sb17 0.03048 0.01465 0.01918
Sb18 -0.02016 -0.14531 -0.17903
Sb19 0.00204 -0.00194 0.00447
Sb20 0.00255 0.00703 -0.04095
Sb21 0.00031 -0.00440 0.00634
Sb22 0.00014 -0.00156 -0.00302
Sb23 -0.00405 0.00187 0.00227
Sb24 0.00237 0.00008 -0.00393

Sb18 moved by -0.00380 -0.00517 -0.01356
O1 -0.00070 0.00107 0.00456
O2 0.00036 0.00145 0.00088
O3 0.00346 0.00320 0.01112
O4 0.00243 -0.00151 0.00990
O5 -0.01339 -0.00023 0.00178
O6 0.00085 0.00090 -0.00323
O7 -0.00096 -0.01101 0.00127
O8 0.00721 0.00153 -0.00460
O9 0.00087 -0.00211 0.00005
O10 -0.00090 0.00131 -0.00089
O11 -0.00117 0.00301 -0.00160
O12 0.00022 0.00290 -0.00191
O13 -0.00263 0.00005 -0.00281
O14 0.00148 -0.00342 0.00359
O15 -0.00488 -0.00029 0.00723
O16 -0.00059 0.01004 0.00066
O17 0.00571 0.00331 0.00651
O18 -0.00042 -0.00336 0.00064
O19 0.00301 0.00215 -0.00227
O20 -0.01502 -0.00845 -0.02457
O21 -0.00031 -0.00553 0.00279
O22 0.00521 0.00893 -0.01278
O23 -0.00658 -0.13948 -0.06294
O24 0.00469 0.00021 -0.00047
O25 0.00339 0.00439 0.00502
O26 -0.00072 0.00324 0.00257
O27 -0.00042 0.00054 0.00478
O28 -0.00397 0.00236 -0.00119
O29 -0.00028 -0.00379 0.00224
O30 0.00702 -0.00190 0.00290
O31 0.01494 -0.00260 -0.00168
O32 -0.00190 -0.00343 0.00200
O33 -0.00191 0.00423 0.00221
O34 0.00499 0.00776 -0.00555
O35 -0.00199 0.00481 0.00699
O36 0.01203 0.00996 -0.05044
O37 0.00060 0.00046 -0.00394
O38 -0.00187 -0.00207 0.00383
Zn1 -0.00186 -0.00412 -0.00388
Zn2 0.00155 0.00501 -0.00275
Sb1 0.02676 0.01247 -0.03679
Sb2 -0.00043 -0.00055 0.00050
Sb3 0.00027 0.00395 -0.00165
Sb4 0.00425 -0.00484 0.00103
Sb5 0.00683 -0.00950 -0.02373
Sb6 0.00029 0.00091 0.00497
Sb7 -0.00274 -0.00113 -0.00843
Sb8 -0.00362 -0.01792 0.01948
Sb9 -0.00053 0.00208 -0.00372
Sb10 -0.00068 0.00093 0.00001
Sb11 -0.00150 0.00465 -0.00449
Sb12 -0.00285 -0.01595 0.00737
Sb13 -0.01086 -0.01073 -0.00664
Sb14 0.00022 0.00020 -0.00624
Sb15 0.00401 0.00472 -0.00160
Sb16 -0.02155 0.01006 -0.01975
Sb17 -0.03644 -0.01457 -0.01442
Sb18 0.02277 0.15888 0.17015
Sb19 -0.00132 -0.00358 -0.00598
Sb20 0.00042 -0.00745 0.03658
Sb21 0.00098 0.00313 -0.00830
Sb22 -0.00550 0.00147 0.00163
Sb23 0.00291 -0.00340 0.00038
Sb24 0.00079 -0.00334 0.00361

Sb19 moved by 0.01500 0.00000 0.00002
O1 0.00234 0.00301 -0.00006
O2 0.00761 -0.00058 -0.00367
O3 -0.00146 0.00077 0.00332
O4 -0.00235 -0.00565 0.01117
O5 0.00632 0.00085 -0.01213
O6 0.00098 -0.00053 -0.00045
O7 0.00193 0.00020 0.00046
O8 -0.00182 -0.00016 -0.00521
O9 -0.01635 -0.00788 -0.01055
O10 -0.00044 0.00085 0.00007
O11 0.00097 -0.00049 -0.00035
O12 0.00145 0.00155 -0.00023
O13 -0.00425 -0.00017 -0.00111
O14 -0.00531 0.00888 0.00786
O15 -0.00367 0.00063 0.00295
O16 -0.00154 -0.00151 0.00055
O17 0.01519 -0.02316 -0.00271
O18 -0.00606 -0.00035 -0.00361
O19 -0.00061 -0.00104 -0.00088
O20 -0.00144 0.00153 -0.00042
O21 0.00250 0.00812 -0.00299
O22 0.00088 -0.00061 -0.00025
O23 -0.00128 -0.00249 0.00156
O24 0.01124 -0.00083 -0.00153
O25 0.04024 -0.00360 0.02442
O26 0.00308 0.00498 -0.00706
O27 0.10774 -0.04842 -0.09662
O28 -0.00015 0.00159 0.00125
O29 0.01321 0.00137 0.01097
O30 0.00723 -0.00795 0.00686
O31 0.00621 -0.00076 0.00260
O32 -0.00977 -0.00273 0.00263
O33 -0.00645 0.00104 0.00405
O34 0.00156 -0.00177 0.00168
O35 0.00097 0.00574 -0.00372
O36 0.00108 0.00024 0.00049
O37 -0.00124 0.00037 0.00278
O38 -0.00642 -0.00411 0.00816
Zn1 0.00041 0.00457 -0.00188
Zn2 0.00523 -0.00496 0.00175
Sb1 -0.01711 0.00239 -0.00358
Sb2 -0.00123 -0.00308 -0.00159
Sb3 -0.00139 -0.00531 -0.00330
Sb4 -0.00139 0.00082 0.00633
Sb5 0.00553 0.00108 -0.00670
Sb6 -0.00007 0.00120 0.00296
Sb7 -0.03837 -0.01268 -0.01671
Sb8 0.00337 -0.00194 0.00130
Sb9 0.00184 0.00119 0.00077
Sb10 0.01043 -0.00133 0.00126
Sb11 0.01555 0.03636 0.00249
Sb12 0.00165 0.00210 0.00009
Sb13 0.00433 0.02100 0.02678
Sb14 0.03842 -0.01122 0.04020
Sb15 0.01398 -0.01045 0.00621
Sb16 -0.01243 -0.00241 -0.00134
Sb17 -0.00015 0.00031 -0.00295
Sb18 0.00234 0.00255 -0.00188
Sb19 -0.25930 0.05908 0.05438
Sb20 -0.00047 0.00060 0.00095
Sb21 0.05817 -0.00976 -0.02653
Sb22 -0.00302 0.00298 -0.00813
Sb23 0.01292 0.00169 -0.00818
Sb24 -0.00134 -0.00174 -0.00296

Sb19 moved by -0.01500 0.00000 -0.00002
O1 -0.00020 -0.00280 0.00254
O2 -0.00527 0.00090 -0.00207
O3 0.00589 0.00338 0.00050
O4 0.00647 0.00286 -0.01631
O5 -0.01147 -0.00177 0.01124
O6 0.00005 0.00030 0.00195
O7 -0.00219 0.00091 -0.00354
O8 -0.00134 0.00010 0.00564
O9 0.01514 0.00870 0.00646
O10 -0.00093 -0.00075 0.00141
O11 -0.00050 -0.00058 0.00120
O12 -0.00177 -0.00010 -0.00181
O13 0.00035 0.00153 -0.00334
O14 0.00759 -0.01102 -0.00692
O15 0.00101 -0.00136 -0.00129
O16 -0.00016 0.00107 -0.00258
O17 -0.00933 0.02641 0.00536
O18 0.00395 -0.00199 0.00022
O19 0.00036 -0.00043 -0.00018
O20 -0.00349 0.00077 0.00259
O21 -0.00242 -0.00804 0.00480
O22 0.00197 -0.00133 0.00143
O23 0.00078 -0.00230 0.00315
O24 -0.01169 0.00096 0.00305
O25 -0.03665 0.00985 -0.02284
O26 -0.00618 -0.00261 0.00893
O27 -0.10308 0.04728 0.09087
O28 -0.00332 0.00188 -0.00156
O29 -0.01871 -0.00696 -0.01417
O30 -0.00310 0.00768 -0.00464
O31 -0.00098 0.00102 0.00075
O32 0.00844 -0.00147 -0.00057
O33 0.00602 0.00040 -0.00348
O34 0.00194 -0.00106 -0.00052
O35 0.00354 0.00479 -0.00497
O36 -0.00264 -0.00068 -0.00101
O37 0.00077 0.00014 -0.00312
O38 0.00567 0.00224 -0.00564
Zn1 -0.00249 -0.00520 0.00633
Zn2 -0.00682 0.00017 0.00101
Sb1 0.01482 -0.00002 0.00866
Sb2 0.00291 -0.00080 -0.00354
Sb3 0.00435 0.00489 0.00509
Sb4 0.00426 0.00185 -0.00111
Sb5 -0.00345 -0.00020 -0.00125
Sb6 0.00463 -0.00022 -0.00569
Sb7 0.03279 0.01257 0.00972
Sb8 -0.00019 -0.00002 0.00042
Sb9 -0.00608 0.00302 0.00314
Sb10 -0.01192 -0.00265 0.00628
Sb11 -0.01698 -0.03262 -0.00174
Sb12 -0.00122 0.00152 0.00277
Sb13 -0.00681 -0.02623 -0.02738
Sb14 -0.03554 0.00895 -0.04022
Sb15 -0.01064 0.01167 -0.01143
Sb16 0.00938 0.00498 0.00145
Sb17 -0.00631 -0.00021 0.00735
Sb18 -0.00024 0.00207 -0.00471
Sb19 0.25577 -0.06083 -0.04535
Sb20 0.00311 -0.00102 -0.00534
Sb21 -0.05600 0.00822 0.02385
Sb22 -0.00237 -0.00307 0.00667
Sb23 -0.01401 -0.00327 0.01090
Sb24 0.00452 -0.00150 0.00264

Sb19 moved by 0.00132 0.01494 -0.00001
O1 0.00530 -0.00319 0.01007
O2 -0.00161 -0.00352 0.00844
O3 0.00075 0.00142 0.00269
O4 0.00460 0.00438 -0.00813
O5 -0.00010 0.00365 -0.00311
O6 -0.00057 -0.00346 -0.00232
O7 0.00019 0.00112 -0.00367
O8 -0.00266 0.00134 -0.00341
O9 -0.01107 0.00178 -0.00975
O10 -0.00098 0.00277 -0.00108
O11 0.00082 -0.00219 0.00165
O12 -0.00154 -0.00238 -0.00302
O13 -0.00210 -0.00050 -0.00279
O14 0.00223 -0.00109 0.00047
O15 0.00290 -0.00282 0.00203
O16 -0.00144 0.00066 0.00032
O17 -0.01236 -0.00723 -0.01115
O18 -0.00249 -0.00483 -0.00246
O19 -0.00011 -0.00071 -0.00031
O20 -0.00200 -0.00123 0.00269
O21 0.00532 -0.00572 0.00801
O22 0.00116 -0.00102 0.00016
O23 -0.00129 -0.00315 0.00090
O24 0.00733 0.00098 -0.00766
O25 -0.01433 0.07825 -0.05362
O26 -0.00314 0.01735 -0.00137
O27 -0.02430 0.04428 0.04128
O28 0.00004 0.00436 0.00170
O29 0.00440 0.02888 0.01008
O30 -0.00069 -0.01325 0.00558
O31 0.00371 -0.00201 0.00537
O32 -0.00136 -0.00112 0.00261
O33 -0.00149 0.00272 0.00253
O34 0.00143 -0.00116 0.00131
O35 0.00252 0.00165 -0.00472
O36 -0.00065 -0.00048 -0.00176
O37 -0.00085 0.00177 0.00182
O38 -0.00475 -0.00355 0.00525
Zn1 0.00477 -0.00261 -0.00370
Zn2 0.00003 -0.00033 0.00063
Sb1 -0.00098 -0.00472 0.00669
Sb2 -0.00432 -0.00121 0.00696
Sb3 0.00160 0.00648 0.00636
Sb4 0.00080 0.00512 -0.00471
Sb5 0.00035 0.00315 -0.00172
Sb6 0.00254 0.00152 0.00191
Sb7 -0.01335 0.05747 -0.03327
Sb8 0.00313 -0.00239 0.00154
Sb9 -0.00578 0.00564 -0.00138
Sb10 0.00133 0.00114 0.00558
Sb11 0.01647 0.02999 0.00978
Sb12 0.00063 0.00207 -0.00027
Sb13 0.02067 0.00378 0.03625
Sb14 -0.00166 -0.04277 0.00804
Sb15 -0.00108 -0.00938 -0.00771
Sb16 -0.00542 0.01641 -0.00402
Sb17 -0.00341 -0.00079 0.00411
Sb18 0.00060 0.00377 -0.00265
Sb19 0.03848 -0.18532 0.00026
Sb20 0.00168 0.00266 -0.00332
Sb21 -0.01039 -0.01744 -0.00459
Sb22 0.00054 0.00389 -0.00814
Sb23 0.00164 -0.00390 -0.00416
Sb24 0.00031 -0.00496 -0.00312

Sb19 moved by -0.00132 -0.01494 0.00001
O1 -0.00309 0.00337 -0.00747
O2 0.00389 0.00384 -0.01402
O3 0.00369 0.00275 0.00112
O4 -0.00049 -0.00707 0.00278
O5 -0.00500 -0.00456 0.00219
O6 0.00159 0.00321 0.00378
O7 -0.00046 -0.00003 0.00061
O8 -0.00051 -0.00138 0.00388
O9 0.00992 -0.00099 0.00568
O10 -0.00039 -0.00263 0.00254
O11 -0.00034 0.00110 -0.00078
O12 0.00122 0.00381 0.00099
O13 -0.00184 0.00185 -0.00166
O14 0.00006 -0.00117 0.00039
O15 -0.00550 0.00209 -0.00037
O16 -0.00026 -0.00107 -0.00236
O17 0.01804 0.01123 0.01354
O18 0.00038 0.00246 -0.00093
O19 -0.00015 -0.00076 -0.00074
O20 -0.00297 0.00352 -0.00058
O21 -0.00547 0.00568 -0.00633
O22 0.00169 -0.00092 0.00099
O23 0.00079 -0.00163 0.00380
O24 -0.00777 -0.00070 0.00909
O25 0.01611 -0.07002 0.05263
O26 -0.00022 -0.01482 0.00331
O27 0.02467 -0.04132 -0.04113
O28 -0.00340 -0.00088 -0.00199
O29 -0.00930 -0.03378 -0.01256
O30 0.00502 0.01316 -0.00345
O31 0.00152 0.00228 -0.00209
O32 0.00001 -0.00315 -0.00052
O33 0.00107 -0.00127 -0.00187
O34 0.00207 -0.00167 -0.00017
O35 0.00198 0.00888 -0.00397
O36 -0.00094 0.00005 0.00120
O37 0.00042 -0.00138 -0.00213
O38 0.00406 0.00163 -0.00270
Zn1 -0.00678 0.00189 0.00812
Zn2 -0.00163 -0.00439 0.00212
Sb1 -0.00127 0.00708 -0.00155
Sb2 0.00587 -0.00270 -0.01194
Sb3 0.00141 -0.00686 -0.00464
Sb4 0.00206 -0.00242 0.00982
Sb5 0.00172 -0.00231 -0.00620
Sb6 0.00205 -0.00053 -0.00465
Sb7 0.00758 -0.05627 0.02551
Sb8 0.00005 0.00038 0.00013
Sb9 0.00147 -0.00141 0.00527
Sb10 -0.00285 -0.00509 0.00202
Sb11 -0.01808 -0.02609 -0.00921
Sb12 -0.00021 0.00157 0.00312
Sb13 -0.02260 -0.00955 -0.03652
Sb14 0.00481 0.04035 -0.00754
Sb15 0.00438 0.01100 0.00235
Sb16 0.00252 -0.01398 0.00427
Sb17 -0.00308 0.00087 0.00038
Sb18 0.00154 0.00084 -0.00392
Sb19 -0.03539 0.17463 0.00450
Sb20 0.00100 -0.00307 -0.00103
Sb21 0.01135 0.01610 0.00265
Sb22 -0.00611 -0.00391 0.00681
Sb23 -0.00274 0.00241 0.00668
Sb24 0.00284 0.00172 0.00277

Sb19 moved by 0.00380 0.00517 0.01356
O1 0.00296 0.00112 0.00208
O2 0.00402 -0.00098 -0.00088
O3 -0.00010 0.00122 0.00500
O4 0.00402 0.00181 -0.00564
O5 0.00218 0.00126 -0.00994
O6 -0.00241 -0.00455 -0.00497
O7 0.00079 -0.00231 -0.00457
O8 -0.00187 -0.00065 -0.00632
O9 -0.01199 -0.00689 -0.01074
O10 -0.00273 0.00058 -0.00499
O11 -0.00255 0.00035 -0.00381
O12 -0.00242 -0.00029 -0.00494
O13 -0.00215 -0.00077 -0.00357
O14 0.00352 -0.00258 0.00105
O15 -0.00326 0.00028 0.00447
O16 -0.00114 0.00181 -0.00331
O17 -0.00674 -0.02355 0.02528
O18 -0.00366 -0.00336 -0.00302
O19 0.00461 0.00083 -0.00499
O20 -0.00285 0.00176 -0.00146
O21 -0.00176 0.01010 0.00392
O22 0.00256 -0.00095 -0.00498
O23 -0.00103 -0.00396 0.00098
O24 0.00753 -0.00995 -0.01071
O25 0.03275 -0.01433 0.06794
O26 -0.01864 0.00820 -0.01169
O27 -0.06401 0.05365 0.11199
O28 0.00222 0.00396 -0.00085
O29 0.02260 0.01952 0.04742
O30 0.00691 -0.00437 0.01002
O31 0.00491 -0.00050 0.00248
O32 -0.00645 -0.00066 0.00644
O33 -0.00522 0.00020 -0.00093
O34 0.00138 0.00100 -0.00146
O35 0.00081 0.00520 -0.00288
O36 -0.00229 0.00023 -0.00844
O37 0.00114 0.00312 0.00123
O38 -0.00565 -0.00454 0.01155
Zn1 0.00027 -0.00198 -0.00181
Zn2 0.00240 -0.00261 -0.00377
Sb1 -0.00918 0.00156 0.02407
Sb2 -0.00575 0.00262 0.01284
Sb3 0.00031 0.00570 0.00669
Sb4 0.00236 0.00019 0.00654
Sb5 0.00442 0.00180 -0.00866
Sb6 0.00467 0.00123 0.00783
Sb7 -0.02862 -0.00202 -0.02438
Sb8 0.00252 0.00119 0.00615
Sb9 -0.00052 0.00268 0.00048
Sb10 0.00459 0.00150 0.00755
Sb11 0.01551 0.03847 0.00113
Sb12 -0.00116 -0.00172 0.00378
Sb13 0.02563 0.03251 0.02144
Sb14 0.03514 -0.01714 0.03295
Sb15 0.01704 -0.01899 0.00517
Sb16 -0.00943 -0.00075 -0.00323
Sb17 -0.00358 -0.00275 0.00715
Sb18 0.00189 0.00238 0.00244
Sb19 0.00149 -0.05675 -0.27831
Sb20 0.00399 0.00122 0.00376
Sb21 -0.00926 -0.01065 -0.01387
Sb22 -0.00483 0.00058 -0.00920
Sb23 -0.00264 -0.00431 -0.00579
Sb24 -0.00323 -0.00498 0.01227

Sb19 moved by -0.00380 -0.00517 -0.01356
O1 -0.00081 -0.00091 0.00036
O2 -0.00168 0.00133 -0.00488
O3 0.00455 0.00296 -0.00119
O4 0.00013 -0.00454 0.00029
O5 -0.00727 -0.00221 0.00906
O6 0.00339 0.00425 0.00639
O7 -0.00107 0.00345 0.00150
O8 -0.00132 0.00059 0.00676
O9 0.01082 0.00770 0.00667
O10 0.00135 -0.00044 0.00642
O11 0.00299 -0.00141 0.00463
O12 0.00209 0.00175 0.00288
O13 -0.00179 0.00212 -0.00090
O14 -0.00119 0.00031 -0.00021
O15 0.00059 -0.00100 -0.00282
O16 -0.00055 -0.00223 0.00126
O17 0.01208 0.02673 -0.02199
O18 0.00155 0.00101 -0.00038
O19 -0.00480 -0.00227 0.00390
O20 -0.00208 0.00052 0.00367
O21 0.00179 -0.01002 -0.00198
O22 0.00025 -0.00100 0.00615
O23 0.00054 -0.00082 0.00374
O24 -0.00800 0.00984 0.01197
O25 -0.02979 0.02151 -0.06666
O26 0.01484 -0.00572 0.01332
O27 0.06858 -0.05306 -0.11445
O28 -0.00556 -0.00043 0.00059
O29 -0.03019 -0.02638 -0.05219
O30 -0.00278 0.00400 -0.00782
O31 0.00033 0.00075 0.00091
O32 0.00504 -0.00357 -0.00428
O33 0.00471 0.00128 0.00159
O34 0.00212 -0.00383 0.00260
O35 0.00370 0.00534 -0.00580
O36 0.00071 -0.00068 0.00794
O37 -0.00158 -0.00264 -0.00148
O38 0.00493 0.00266 -0.00905
Zn1 -0.00235 0.00129 0.00630
Zn2 -0.00402 -0.00214 0.00650
Sb1 0.00702 0.00083 -0.01923
Sb2 0.00721 -0.00646 -0.01766
Sb3 0.00271 -0.00616 -0.00489
Sb4 0.00053 0.00246 -0.00128
Sb5 -0.00235 -0.00093 0.00069
Sb6 -0.00006 -0.00026 -0.01052
Sb7 0.02311 0.00180 0.01739
Sb8 0.00067 -0.00319 -0.00446
Sb9 -0.00375 0.00152 0.00346
Sb10 -0.00612 -0.00547 0.00008
Sb11 -0.01705 -0.03488 -0.00037
Sb12 0.00156 0.00532 -0.00094
Sb13 -0.02735 -0.03733 -0.02227
Sb14 -0.03258 0.01506 -0.03278
Sb15 -0.01360 0.01994 -0.01045
Sb16 0.00638 0.00341 0.00330
Sb17 -0.00288 0.00285 -0.00265
Sb18 0.00022 0.00225 -0.00905
Sb19 -0.00008 0.05355 0.28531
Sb20 -0.00133 -0.00157 -0.00818
Sb21 0.01009 0.00935 0.01184
Sb22 -0.00056 -0.00060 0.00768
Sb23 0.00163 0.00275 0.00820
Sb24 0.00630 0.00165 -0.01251

Sb20 moved by 0.01500 0.00000 0.00002
O1 0.00247 -0.00090 0.00027
O2 0.00102 -0.00043 -0.00350
O3 0.00194 0.00225 0.00304
O4 -0.00222 -0.00181 0.00014
O5 0.00856 -0.00055 -0.00582
O6 0.04335 0.06565 0.01053
O7 -0.00098 0.01119 -0.00556
O8 0.00398 0.00108 -0.00079
O9 -0.00051 0.00294 -0.00249
O10 0.00052 -0.00470 0.00406
O11 0.00386 -0.00298 0.00209
O12 0.00232 0.00018 -0.00037
O13 -0.00424 0.00089 -0.00178
O14 0.00044 -0.00092 0.00100
O15 -0.00170 -0.00070 0.00119
O16 -0.00297 0.00004 0.00262
O17 0.00339 0.00108 0.00082
O18 -0.00157 -0.00152 -0.00165
O19 -0.00167 0.00004 0.00031
O20 0.08219 -0.01644 -0.05396
O21 0.00408 -0.00102 0.00466
O22 -0.01864 -0.00093 -0.00744
O23 -0.00473 0.01050 0.00361
O24 0.00434 -0.00419 -0.00648
O25 0.00271 0.00220 -0.00051
O26 -0.00010 -0.00065 0.00207
O27 -0.00111 0.00166 -0.00386
O28 -0.00547 -0.00058 -0.00270
O29 -0.00149 0.00002 -0.00197
O30 0.00474 0.00055 -0.01211
O31 0.02993 -0.00199 -0.00258
O32 -0.00287 -0.00248 0.00260
O33 -0.00272 0.00256 0.00298
O34 -0.01214 0.00186 0.00554
O35 0.00127 0.00579 -0.00070
O36 0.01866 -0.02275 -0.01232
O37 -0.00337 0.00471 -0.00113
O38 -0.00150 0.00128 -0.00340
Zn1 0.00020 0.00006 0.00148
Zn2 0.00117 -0.00171 0.00088
Sb1 0.00773 -0.00738 0.04099
Sb2 0.02102 0.02398 0.00890
Sb3 0.00254 -0.00470 0.00210
Sb4 -0.00094 0.00556 0.00295
Sb5 0.00259 -0.00045 -0.00565
Sb6 -0.00868 0.00629 -0.00551
Sb7 -0.00319 0.00106 -0.00161
Sb8 0.00308 -0.01190 0.00128
Sb9 -0.00272 0.00235 0.00049
Sb10 0.00124 -0.00162 0.00274
Sb11 0.00044 -0.00045 0.00401
Sb12 0.00692 -0.00307 -0.00072
Sb13 -0.01000 -0.00254 0.00119
Sb14 -0.00223 -0.00277 0.00243
Sb15 0.00232 0.00623 -0.00676
Sb16 -0.04799 0.01066 -0.01136
Sb17 0.01373 0.00634 -0.00834
Sb18 0.06847 -0.00822 -0.01714
Sb19 -0.00144 -0.00225 0.00251
Sb20 -0.23243 -0.05049 0.04974
Sb21 0.00240 -0.00021 -0.00105
Sb22 0.01845 -0.00740 0.01769
Sb23 0.00566 -0.00250 0.00318
Sb24 0.00193 -0.00579 -0.00083

Sb20 moved by -0.01500 0.00000 -0.00002
O1 -0.00032 0.00102 0.00227
O2 0.00130 0.00074 -0.00215
O3 0.00248 0.00191 0.00074
O4 0.00630 -0.00097 -0.00546
O5 -0.01355 -0.00036 0.00499
O6 -0.04217 -0.06790 -0.00926
O7 0.00073 -0.00997 0.00248
O8 -0.00707 -0.00111 0.00126
O9 -0.00056 -0.00205 -0.00151
O10 -0.00193 0.00467 -0.00257
O11 -0.00338 0.00185 -0.00122
O12 -0.00259 0.00130 -0.00164
O13 0.00034 0.00047 -0.00269
O14 0.00179 -0.00124 -0.00014
O15 -0.00093 -0.00005 0.00043
O16 0.00131 -0.00052 -0.00472
O17 0.00152 0.00162 0.00192
O18 -0.00056 -0.00083 -0.00175
O19 0.00134 -0.00156 -0.00133
O20 -0.08305 0.01819 0.05104
O21 -0.00409 0.00110 -0.00284
O22 0.02152 -0.00099 0.00858
O23 0.00422 -0.01514 0.00111
O24 -0.00485 0.00424 0.00785
O25 0.00113 0.00291 0.00317
O26 -0.00332 0.00301 -0.00023
O27 0.00081 0.00069 0.00453
O28 0.00206 0.00404 0.00239
O29 -0.00176 -0.00368 0.00094
O30 -0.00060 -0.00078 0.01415
O31 -0.02559 0.00254 0.00456
O32 0.00155 -0.00174 -0.00052
O33 0.00231 -0.00108 -0.00231
O34 0.01584 -0.00488 -0.00451
O35 0.00327 0.00472 -0.00800
O36 -0.01709 0.02045 0.01284
O37 0.00290 -0.00422 0.00088
O38 0.00077 -0.00315 0.00583
Zn1 -0.00228 -0.00071 0.00301
Zn2 -0.00276 -0.00305 0.00191
Sb1 -0.00996 0.00964 -0.03557
Sb2 -0.01919 -0.02800 -0.01395
Sb3 0.00042 0.00422 -0.00033
Sb4 0.00382 -0.00288 0.00215
Sb5 -0.00051 0.00133 -0.00225
Sb6 0.01316 -0.00519 0.00271
Sb7 -0.00222 -0.00084 -0.00539
Sb8 0.00008 0.00980 0.00040
Sb9 -0.00155 0.00189 0.00344
Sb10 -0.00277 -0.00239 0.00484
Sb11 -0.00180 0.00422 -0.00311
Sb12 -0.00653 0.00695 0.00356
Sb13 0.00754 -0.00314 -0.00194
Sb14 0.00536 0.00039 -0.00205
Sb15 0.00088 -0.00483 0.00137
Sb16 0.04481 -0.00809 0.01160
Sb17 -0.02030 -0.00635 0.01303
Sb18 -0.06519 0.01264 0.01006
Sb19 0.00214 -0.00325 -0.00400
Sb20 0.22701 0.05467 -0.04836
Sb21 -0.00111 -0.00109 -0.00089
Sb22 -0.02368 0.00730 -0.01919
Sb23 -0.00676 0.00095 -0.00059
Sb24 0.00131 0.00257 0.00048

Sb20 moved by 0.00132 0.01494 -0.00001
O1 0.00131 -0.00057 -0.00038
O2 0.00066 0.00019 -0.00548
O3 0.00268 0.00255 0.00118
O4 0.00163 -0.00104 -0.00123
O5 -0.00457 0.00620 -0.00011
O6 0.06448 0.22541 0.02663
O7 0.00077 -0.00112 -0.00044
O8 0.00187 -0.00420 0.00046
O9 0.00011 -0.00108 -0.00034
O10 0.00009 -0.01337 0.00012
O11 0.00033 -0.00929 -0.00087
O12 0.00171 -0.00431 -0.00057
O13 -0.00219 0.00004 -0.00187
O14 0.00115 -0.00188 0.00143
O15 -0.00108 0.00021 -0.00011
O16 -0.00171 0.00231 -0.00282
O17 0.00116 0.00083 -0.00198
O18 -0.00078 -0.00243 -0.00115
O19 0.00036 -0.00374 0.00047
O20 -0.01439 0.03074 0.01183
O21 -0.00271 -0.00254 0.00131
O22 0.00493 0.00033 -0.00046
O23 -0.00125 0.00048 0.00157
O24 0.00563 -0.00557 -0.00974
O25 0.00171 0.00350 0.00208
O26 -0.00114 -0.00441 0.00244
O27 0.00029 0.00038 0.00120
O28 -0.00191 -0.01090 -0.00236
O29 -0.00174 -0.00325 -0.00021
O30 0.00557 -0.00298 0.00889
O31 0.01073 0.01958 0.01836
O32 -0.00236 -0.00359 0.00257
O33 -0.00094 -0.00166 -0.00098
O34 0.00825 0.00159 -0.00153
O35 0.00106 0.00674 -0.00370
O36 -0.01791 0.03046 -0.00318
O37 0.00058 -0.00427 -0.00039
O38 0.00040 -0.00272 0.00521
Zn1 -0.00103 -0.00138 0.00254
Zn2 -0.00116 -0.00189 0.00036
Sb1 -0.00457 0.00133 -0.00432
Sb2 0.02601 0.03596 0.01713
Sb3 0.00140 0.00103 -0.00079
Sb4 0.00462 0.00929 0.00891
Sb5 0.00149 -0.00231 -0.00308
Sb6 -0.00312 0.02230 -0.00839
Sb7 -0.00218 -0.00274 -0.00124
Sb8 -0.00138 0.00126 0.00195
Sb9 -0.00290 0.00330 0.00389
Sb10 -0.00023 -0.00028 0.00211
Sb11 -0.00239 0.00386 -0.00473
Sb12 -0.00294 0.00390 0.00313
Sb13 -0.00712 0.00416 0.00916
Sb14 0.00211 -0.00139 -0.00179
Sb15 0.00551 0.00782 -0.00551
Sb16 0.00500 -0.00102 -0.01388
Sb17 -0.00160 -0.00662 0.00456
Sb18 0.00379 -0.00805 0.00795
Sb19 0.00100 0.00006 -0.00026
Sb20 -0.06705 -0.33962 -0.05531
Sb21 0.00017 0.00071 -0.00190
Sb22 -0.01566 0.00462 -0.00800
Sb23 0.00138 0.00322 0.00230
Sb24 -0.00193 0.01582 -0.00058

Sb20 moved by -0.00132 -0.01494 0.00001
O1 0.00088 0.00070 0.00289
O2 0.00163 0.00013 -0.00026
O3 0.00176 0.00161 0.00259
O4 0.00244 -0.00174 -0.00397
O5 -0.00054 -0.00719 -0.00063
O6 -0.07204 -0.24580 -0.02706
O7 -0.00103 0.00219 -0.00259
O8 -0.00513 0.00419 0.00003
O9 -0.00116 0.00195 -0.00367
O10 -0.00147 0.01335 0.00134
O11 0.00013 0.00824 0.00174
O12 -0.00207 0.00573 -0.00151
O13 -0.00172 0.00132 -0.00260
O14 0.00108 -0.00029 -0.00058
O15 -0.00154 -0.00096 0.00172
O16 0.00000 -0.00271 0.00081
O17 0.00375 0.00189 0.00478
O18 -0.00133 0.00006 -0.00225
O19 -0.00051 0.00229 -0.00154
O20 0.00911 -0.02839 -0.00931
O21 0.00270 0.00267 0.00052
O22 -0.00201 -0.00230 0.00171
O23 0.00077 -0.00539 0.00314
O24 -0.00616 0.00570 0.01127
O25 0.00214 0.00162 0.00061
O26 -0.00229 0.00682 -0.00058
O27 -0.00061 0.00197 -0.00045
O28 -0.00138 0.01443 0.00211
O29 -0.00149 -0.00042 -0.00080
O30 -0.00148 0.00278 -0.00687
O31 -0.00563 -0.01922 -0.01491
O32 0.00103 -0.00062 -0.00046
O33 0.00052 0.00312 0.00162
O34 -0.00476 -0.00432 0.00271
O35 0.00349 0.00375 -0.00505
O36 0.01696 -0.03111 0.00301
O37 -0.00103 0.00483 0.00011
O38 -0.00114 0.00087 -0.00278
Zn1 -0.00101 0.00069 0.00191
Zn2 -0.00044 -0.00288 0.00243
Sb1 0.00227 0.00109 0.00906
Sb2 -0.02488 -0.04030 -0.02238
Sb3 0.00160 -0.00143 0.00258
Sb4 -0.00167 -0.00658 -0.00361
Sb5 0.00056 0.00324 -0.00480
Sb6 0.00775 -0.02149 0.00573
Sb7 -0.00325 0.00295 -0.00575
Sb8 0.00464 -0.00319 -0.00030
Sb9 -0.00144 0.00092 0.00006
Sb10 -0.00132 -0.00372 0.00547
Sb11 0.00103 -0.00008 0.00566
Sb12 0.00329 -0.00037 -0.00031
Sb13 0.00480 -0.00993 -0.01010
Sb14 0.00098 -0.00098 0.00216
Sb15 -0.00226 -0.00647 0.00006
Sb16 -0.00795 0.00342 0.01435
Sb17 -0.00480 0.00670 -0.00020
Sb18 -0.00206 0.01285 -0.01460
Sb19 -0.00029 -0.00561 -0.00132
Sb20 0.07860 0.35998 0.05197
Sb21 0.00113 -0.00199 -0.00011
Sb22 0.01045 -0.00476 0.00668
Sb23 -0.00256 -0.00483 0.00026
Sb24 0.00496 -0.01901 0.00026

Sb20 moved by 0.00380 0.00517 0.01356
O1 0.00229 -0.00154 -0.00325
O2 0.00066 -0.00060 -0.00892
O3 0.00282 0.00187 -0.00166
O4 0.00062 -0.00109 -0.00560
O5 -0.00033 0.00369 -0.02042
O6 0.04736 0.12001 0.04090
O7 -0.00213 0.01067 -0.00460
O8 -0.00022 -0.00015 0.00279
O9 -0.00025 0.00631 -0.00405
O10 0.00227 -0.00422 0.00365
O11 0.00278 -0.00725 0.00260
O12 0.00024 -0.00445 -0.00281
O13 -0.00281 0.00098 -0.00248
O14 0.00087 -0.00070 -0.00153
O15 -0.00078 -0.00109 -0.00332
O16 -0.00119 -0.00133 0.00125
O17 0.00005 0.00035 -0.00320
O18 -0.00173 -0.00232 -0.00299
O19 -0.00007 -0.00278 0.00215
O20 -0.03081 0.02093 0.08514
O21 0.00591 0.00934 0.00027
O22 -0.00782 -0.00350 0.00599
O23 -0.00155 0.00047 0.00682
O24 0.00161 -0.00371 -0.00083
O25 -0.00019 0.00080 -0.00352
O26 -0.00217 -0.00085 0.00030
O27 -0.00051 0.00173 -0.00373
O28 -0.00172 -0.00162 -0.00024
O29 -0.00327 0.00265 -0.00683
O30 -0.00238 0.00284 -0.01478
O31 0.01744 0.00648 0.05186
O32 -0.00019 -0.00104 0.00096
O33 0.00023 0.00283 0.00267
O34 0.00291 -0.00102 0.00708
O35 0.00426 0.00291 -0.00515
O36 -0.02516 0.00551 0.01473
O37 -0.00427 0.00776 0.00209
O38 -0.00209 0.00294 -0.00703
Zn1 0.00034 0.00037 0.00352
Zn2 -0.00019 -0.00318 0.00374
Sb1 0.02249 -0.00939 0.02787
Sb2 0.01247 0.02193 0.00149
Sb3 0.00315 -0.00315 0.00514
Sb4 0.00330 0.01309 0.01095
Sb5 0.00049 0.00270 0.00046
Sb6 -0.00372 0.00732 -0.00832
Sb7 -0.00164 0.00142 0.00366
Sb8 0.00260 -0.00589 -0.00380
Sb9 -0.00443 0.00419 0.00640
Sb10 -0.00102 -0.00198 0.00430
Sb11 0.00237 -0.00354 0.01010
Sb12 0.00030 0.00258 -0.00350
Sb13 -0.00321 0.00576 0.00585
Sb14 -0.00761 -0.00422 0.01623
Sb15 -0.00335 -0.00412 -0.00761
Sb16 -0.02183 -0.00642 0.05148
Sb17 -0.00442 0.00206 0.00040
Sb18 0.00277 0.01138 -0.04296
Sb19 0.00305 -0.00294 0.00583
Sb20 -0.03008 -0.18394 -0.23353
Sb21 0.00065 -0.00215 0.00328
Sb22 0.02630 -0.01036 0.01976
Sb23 0.00145 -0.00391 0.00288
Sb24 -0.00089 0.00060 -0.00792

Sb20 moved by -0.00380 -0.00517 -0.01356
O1 -0.00010 0.00165 0.00578
O2 0.00162 0.00092 0.00320
O3 0.00162 0.00230 0.00543
O4 0.00343 -0.00169 0.00039
O5 -0.00484 -0.00447 0.01915
O6 -0.04786 -0.12465 -0.03868
O7 0.00185 -0.00953 0.00161
O8 -0.00295 0.00007 -0.00231
O9 -0.00076 -0.00538 0.00006
O10 -0.00365 0.00421 -0.00214
O11 -0.00225 0.00608 -0.00169
O12 -0.00054 0.00583 0.00078
O13 -0.00110 0.00039 -0.00196
O14 0.00137 -0.00148 0.00239
O15 -0.00183 0.00035 0.00493
O16 -0.00053 0.00092 -0.00323
O17 0.00483 0.00237 0.00594
O18 -0.00038 -0.00005 -0.00040
O19 -0.00017 0.00133 -0.00318
O20 0.02862 -0.01872 -0.08532
O21 -0.00602 -0.00936 0.00147
O22 0.01073 0.00154 -0.00471
O23 0.00107 -0.00531 -0.00212
O24 -0.00205 0.00382 0.00221
O25 0.00401 0.00431 0.00616
O26 -0.00127 0.00328 0.00151
O27 0.00018 0.00062 0.00446
O28 -0.00170 0.00506 -0.00010
O29 0.00002 -0.00629 0.00572
O30 0.00656 -0.00304 0.01686
O31 -0.01488 -0.00512 -0.05359
O32 -0.00113 -0.00320 0.00110
O33 -0.00064 -0.00137 -0.00206
O34 0.00047 -0.00178 -0.00591
O35 0.00025 0.00760 -0.00360
O36 0.02413 -0.00606 -0.01455
O37 0.00384 -0.00734 -0.00241
O38 0.00138 -0.00483 0.00950
Zn1 -0.00238 -0.00106 0.00091
Zn2 -0.00142 -0.00157 -0.00094
Sb1 -0.02425 0.01160 -0.02310
Sb2 -0.01096 -0.02591 -0.00634
Sb3 -0.00015 0.00271 -0.00338
Sb4 -0.00043 -0.01026 -0.00576
Sb5 0.00157 -0.00182 -0.00833
Sb6 0.00823 -0.00619 0.00546
Sb7 -0.00377 -0.00121 -0.01066
Sb8 0.00059 0.00394 0.00545
Sb9 0.00009 0.00005 -0.00248
Sb10 -0.00055 -0.00202 0.00323
Sb11 -0.00376 0.00728 -0.00922
Sb12 0.00013 0.00099 0.00632
Sb13 0.00084 -0.01159 -0.00665
Sb14 0.01047 0.00184 -0.01558
Sb15 0.00661 0.00549 0.00233
Sb16 0.01926 0.00927 -0.05208
Sb17 -0.00193 -0.00194 0.00389
Sb18 -0.00089 -0.00666 0.03636
Sb19 -0.00228 -0.00256 -0.00731
Sb20 0.03344 0.18690 0.23643
Sb21 0.00065 0.00088 -0.00527
Sb22 -0.03194 0.01036 -0.02133
Sb23 -0.00256 0.00240 -0.00025
Sb24 0.00407 -0.00391 0.00761

Sb21 moved by 0.01500 0.00000 0.00002
O1 -0.00194 0.00093 -0.00093
O2 0.00260 0.00040 -0.00533
O3 0.00177 0.00052 0.00162
O4 0.01950 -0.00269 -0.00258
O5 -0.00801 -0.00015 0.00129
O6 -0.00009 0.00002 0.00169
O7 -0.00079 -0.00212 -0.00449
O8 -0.00104 -0.00027 0.00158
O9 -0.01062 0.00206 -0.00101
O10 -0.00146 -0.00015 0.00143
O11 -0.00049 0.00030 0.00021
O12 -0.00057 0.00100 -0.00226
O13 0.00493 0.00419 -0.00027
O14 0.01856 -0.00699 0.00254
O15 -0.00386 0.00006 0.00073
O16 -0.00108 -0.00288 0.00186
O17 0.00754 0.01240 0.00857
O18 -0.00369 0.00194 -0.00239
O19 -0.00158 -0.00105 0.00074
O20 -0.00188 0.00107 0.00184
O21 0.00276 -0.00358 0.00665
O22 0.00635 -0.00106 0.00205
O23 0.00051 -0.00264 0.00219
O24 -0.00239 0.00282 0.00509
O25 -0.00818 0.01016 -0.00576
O26 0.00672 -0.00234 -0.00070
O27 0.19724 0.04942 0.04673
O28 -0.00458 0.00100 -0.00058
O29 -0.01361 -0.00554 -0.00693
O30 -0.00173 -0.00113 0.00067
O31 0.00081 0.00011 0.00177
O32 -0.00154 -0.00216 -0.00745
O33 0.00063 -0.00072 -0.00222
O34 0.00201 -0.00195 0.00202
O35 0.00294 0.00607 -0.00583
O36 -0.00176 -0.00067 -0.00494
O37 -0.00232 0.00120 -0.00083
O38 -0.00502 0.00121 -0.00039
Zn1 -0.00855 0.00384 0.00461
Zn2 0.00072 -0.01552 0.00999
Sb1 0.00588 0.00073 0.02209
Sb2 0.00306 -0.00213 -0.00562
Sb3 -0.00512 0.00793 0.00559
Sb4 0.00241 0.00021 0.00332
Sb5 0.00246 0.00228 -0.00276
Sb6 0.00407 -0.00006 -0.00178
Sb7 0.00221 -0.00887 0.00110
Sb8 0.00021 0.00002 0.00191
Sb9 0.00190 0.00072 0.00158
Sb10 0.00197 -0.01458 -0.01231
Sb11 0.00976 0.00270 0.00415
Sb12 0.00053 0.00258 0.00033
Sb13 -0.00572 -0.00379 -0.00930
Sb14 0.02113 0.00312 0.00235
Sb15 -0.00984 0.00180 -0.00231
Sb16 -0.00023 0.00449 -0.00118
Sb17 -0.00061 0.00177 -0.00834
Sb18 -0.00216 0.00228 -0.00274
Sb19 0.05682 -0.01868 -0.02116
Sb20 0.00307 -0.00084 -0.00245
Sb21 -0.29597 -0.02890 -0.02987
Sb22 0.00156 -0.00148 0.00010
Sb23 0.01017 0.00285 0.00881
Sb24 0.00362 -0.00127 -0.00247

Sb21 moved by -0.01500 0.00000 -0.00002
O1 0.00412 -0.00081 0.00350
O2 -0.00035 -0.00006 -0.00030
O3 0.00272 0.00368 0.00222
O4 -0.01568 -0.00055 -0.00174
O5 0.00283 -0.00075 -0.00212
O6 0.00113 -0.00027 -0.00022
O7 0.00051 0.00329 0.00145
O8 -0.00214 0.00023 -0.00112
O9 0.00958 -0.00106 -0.00290
O10 0.00010 0.00026 0.00004
O11 0.00096 -0.00139 0.00065
O12 0.00024 0.00044 0.00022
O13 -0.00893 -0.00287 -0.00424
O14 -0.01653 0.00502 -0.00164
O15 0.00126 -0.00082 0.00092
O16 -0.00060 0.00258 -0.00402
O17 -0.00291 -0.00971 -0.00592
O18 0.00167 -0.00440 -0.00099
O19 0.00138 -0.00039 -0.00182
O20 -0.00308 0.00122 0.00033
O21 -0.00288 0.00361 -0.00488
O22 -0.00361 -0.00089 -0.00093
O23 -0.00102 -0.00215 0.00251
O24 0.00191 -0.00276 -0.00368
O25 0.01204 -0.00516 0.00847
O26 -0.01023 0.00479 0.00269
O27 -0.21667 -0.05172 -0.04914
O28 0.00119 0.00249 0.00024
O29 0.01033 0.00192 0.00594
O30 0.00591 0.00089 0.00150
O31 0.00441 0.00015 0.00157
O32 0.00025 -0.00198 0.00949
O33 -0.00104 0.00218 0.00281
O34 0.00148 -0.00085 -0.00093
O35 0.00158 0.00440 -0.00283
O36 0.00018 0.00022 0.00450
O37 0.00189 -0.00073 0.00048
O38 0.00433 -0.00306 0.00285
Zn1 0.00658 -0.00480 -0.00013
Zn2 -0.00251 0.01083 -0.00740
Sb1 -0.00806 0.00163 -0.01733
Sb2 -0.00145 -0.00174 0.00059
Sb3 0.00826 -0.00842 -0.00384
Sb4 0.00048 0.00249 0.00183
Sb5 -0.00042 -0.00137 -0.00519
Sb6 0.00050 0.00104 -0.00099
Sb7 -0.00763 0.00924 -0.00816
Sb8 0.00299 -0.00201 -0.00022
Sb9 -0.00626 0.00357 0.00234
Sb10 -0.00383 0.01063 0.02010
Sb11 -0.01117 0.00098 -0.00326
Sb12 -0.00013 0.00101 0.00259
Sb13 0.00337 -0.00197 0.00858
Sb14 -0.01799 -0.00547 -0.00202
Sb15 0.01310 -0.00035 -0.00314
Sb16 -0.00274 -0.00192 0.00133
Sb17 -0.00599 -0.00169 0.01316
Sb18 0.00433 0.00234 -0.00386
Sb19 -0.05733 0.01329 0.02004
Sb20 -0.00045 0.00044 -0.00197
Sb21 0.31873 0.03232 0.02935
Sb22 -0.00700 0.00143 -0.00150
Sb23 -0.01125 -0.00444 -0.00608
Sb24 -0.00047 -0.00200 0.00221

Sb21 moved by 0.00132 0.01494 -0.00001
O1 0.00295 -0.00076 0.00401
O2 0.00517 -0.00457 -0.00048
O3 -0.00343 -0.00451 -0.00050
O4 0.00130 0.05268 -0.06825
O5 -0.00052 0.00149 -0.00044
O6 -0.00035 -0.00017 0.00100
O7 -0.00223 0.00544 -0.00445
O8 -0.00149 0.00061 -0.00191
O9 0.00905 0.00729 -0.00332
O10 -0.00063 0.00049 -0.00147
O11 0.00012 -0.00212 0.00042
O12 -0.00292 -0.00312 -0.00511
O13 -0.00684 -0.00458 -0.00589
O14 -0.00432 0.12399 0.03469
O15 -0.00150 -0.00206 0.00182
O16 -0.00229 -0.00499 0.00544
O17 0.01529 -0.00480 -0.00746
O18 0.00470 -0.01404 -0.00199
O19 -0.00199 -0.00272 -0.00043
O20 -0.00126 -0.00011 0.00355
O21 -0.00342 -0.00312 0.00757
O22 0.00708 0.00035 0.00588
O23 -0.00030 -0.00131 0.00186
O24 0.00377 0.00014 -0.00231
O25 0.00169 0.00754 0.00024
O26 -0.00028 0.00591 -0.00414
O27 0.06307 0.03894 0.01792
O28 -0.00173 0.00244 -0.00002
O29 -0.00073 0.00173 0.00098
O30 0.00341 -0.00153 0.00265
O31 0.00269 -0.00039 0.00421
O32 -0.00064 0.00810 0.00022
O33 0.00004 0.00265 0.00106
O34 0.00326 -0.00657 0.00638
O35 0.00295 -0.00352 -0.00154
O36 -0.00004 -0.00023 0.00065
O37 -0.00016 0.00058 0.00187
O38 0.00640 -0.00253 0.00602
Zn1 -0.00318 0.02838 -0.01014
Zn2 -0.01583 0.02036 -0.02415
Sb1 -0.00603 -0.00648 0.00383
Sb2 0.00045 -0.00395 -0.00082
Sb3 0.01551 0.00838 0.01157
Sb4 0.00046 0.00563 -0.00083
Sb5 0.00350 0.00840 0.00201
Sb6 0.00228 0.00034 0.00124
Sb7 -0.01291 0.00425 -0.00976
Sb8 0.00173 -0.00240 0.00264
Sb9 0.00109 0.01206 0.00001
Sb10 -0.01856 0.01591 0.04107
Sb11 -0.00649 0.00155 -0.00077
Sb12 0.00123 0.00662 -0.00166
Sb13 -0.00112 0.00145 0.01541
Sb14 0.00318 -0.01057 0.00128
Sb15 0.00255 -0.00672 -0.00876
Sb16 0.00108 0.00785 -0.00252
Sb17 0.00202 0.00450 -0.02441
Sb18 -0.00192 0.00346 -0.00706
Sb19 -0.00338 -0.02030 -0.00510
Sb20 0.00192 0.00104 -0.00452
Sb21 -0.05808 -0.26743 0.02866
Sb22 -0.00440 0.00161 -0.00638
Sb23 -0.00312 -0.00518 0.00083
Sb24 0.00215 -0.00136 -0.00037

Sb21 moved by -0.00132 -0.01494 0.00001
O1 -0.00077 0.00090 -0.00141
O2 -0.00283 0.00489 -0.00515
O3 0.00780 0.00865 0.00430
O4 0.00312 -0.05499 0.05943
O5 -0.00464 -0.00240 -0.00042
O6 0.00138 -0.00008 0.00046
O7 0.00196 -0.00437 0.00140
O8 -0.00168 -0.00065 0.00238
O9 -0.01013 -0.00649 -0.00067
O10 -0.00073 -0.00037 0.00296
O11 0.00036 0.00103 0.00046
O12 0.00261 0.00457 0.00312
O13 0.00291 0.00591 0.00140
O14 0.00883 -0.13803 -0.03844
O15 -0.00114 0.00133 -0.00017
O16 0.00058 0.00468 -0.00748
O17 -0.01020 0.00749 0.01003
O18 -0.00678 0.01163 -0.00142
O19 0.00175 0.00127 -0.00062
O20 -0.00370 0.00240 -0.00141
O21 0.00337 0.00308 -0.00585
O22 -0.00428 -0.00230 -0.00477
O23 -0.00020 -0.00348 0.00283
O24 -0.00420 -0.00003 0.00371
O25 0.00215 -0.00230 0.00242
O26 -0.00315 -0.00338 0.00602
O27 -0.06424 -0.03603 -0.01733
O28 -0.00165 0.00104 -0.00027
O29 -0.00262 -0.00545 -0.00203
O30 0.00076 0.00126 -0.00045
O31 0.00254 0.00064 -0.00089
O32 -0.00059 -0.01248 0.00208
O33 -0.00047 -0.00119 -0.00042
O34 0.00023 0.00378 -0.00525
O35 0.00156 0.01407 -0.00719
O36 -0.00155 -0.00021 -0.00120
O37 -0.00027 -0.00013 -0.00220
O38 -0.00718 0.00063 -0.00356
Zn1 0.00108 -0.02881 0.01424
Zn2 0.01452 -0.02543 0.02724
Sb1 0.00390 0.00886 0.00129
Sb2 0.00115 0.00007 -0.00423
Sb3 -0.01260 -0.00880 -0.00990
Sb4 0.00241 -0.00295 0.00592
Sb5 -0.00136 -0.00749 -0.00984
Sb6 0.00229 0.00066 -0.00401
Sb7 0.00734 -0.00404 0.00264
Sb8 0.00146 0.00040 -0.00097
Sb9 -0.00533 -0.00782 0.00384
Sb10 0.01713 -0.02010 -0.03377
Sb11 0.00512 0.00231 0.00161
Sb12 -0.00082 -0.00300 0.00450
Sb13 -0.00126 -0.00728 -0.01593
Sb14 -0.00014 0.00817 -0.00086
Sb15 0.00074 0.00824 0.00334
Sb16 -0.00411 -0.00527 0.00270
Sb17 -0.00854 -0.00450 0.02908
Sb18 0.00406 0.00116 0.00052
Sb19 0.00442 0.01447 0.00336
Sb20 0.00073 -0.00146 0.00013
Sb21 0.05692 0.27764 -0.02204
Sb22 -0.00101 -0.00164 0.00499
Sb23 0.00196 0.00362 0.00174
Sb24 0.00099 -0.00189 0.00004

Sb21 moved by 0.00380 0.00517 0.01356
O1 0.00198 0.00026 0.00448
O2 -0.00210 0.00194 -0.00041
O3 0.00432 0.00348 0.00733
O4 0.00449 -0.04510 0.15685
O5 -0.00797 -0.00018 0.00028
O6 0.00017 -0.00110 -0.00126
O7 -0.00291 -0.00063 -0.00392
O8 -0.00118 -0.00087 -0.00415
O9 0.00630 0.00190 0.00034
O10 -0.00152 -0.00036 -0.00244
O11 -0.00085 -0.00020 -0.00161
O12 -0.00248 -0.00060 -0.00426
O13 -0.00416 -0.00059 -0.00183
O14 -0.00080 0.08056 0.06227
O15 -0.00110 -0.00162 0.00509
O16 -0.00059 0.00581 -0.00957
O17 0.01872 -0.00668 0.00524
O18 0.00281 -0.00863 -0.00031
O19 0.00176 -0.00001 -0.00286
O20 -0.00323 0.00185 -0.00150
O21 0.00517 0.00621 0.00322
O22 -0.00095 -0.00034 -0.00412
O23 -0.00062 -0.00392 0.00084
O24 0.00643 -0.00087 -0.00158
O25 0.00300 0.00610 0.00310
O26 0.00453 -0.00453 -0.00782
O27 0.10286 0.03419 0.05008
O28 -0.00555 0.00076 -0.00420
O29 0.00002 -0.00123 0.00266
O30 0.00371 -0.00088 0.00325
O31 0.00302 0.00040 0.00027
O32 -0.00701 0.00249 -0.00736
O33 -0.00194 -0.00229 -0.00625
O34 0.00120 0.00190 -0.00426
O35 0.00261 0.00211 -0.00128
O36 -0.00234 0.00003 -0.00565
O37 -0.00277 0.00360 -0.00375
O38 0.00037 0.00020 0.00639
Zn1 0.00039 -0.01635 -0.00282
Zn2 -0.00371 -0.01011 -0.01794
Sb1 0.01357 0.00064 0.01476
Sb2 0.00047 0.00017 0.00192
Sb3 0.00930 0.00788 0.00604
Sb4 0.00398 0.00100 0.00415
Sb5 0.00230 0.00694 -0.00893
Sb6 0.00250 0.00076 0.00328
Sb7 -0.00809 0.00166 -0.01410
Sb8 0.00224 0.00213 0.00716
Sb9 -0.00383 0.00567 -0.00016
Sb10 -0.01123 0.02011 0.02163
Sb11 -0.00338 0.00303 -0.00502
Sb12 -0.00037 -0.00161 0.00739
Sb13 -0.00798 0.01467 0.01026
Sb14 -0.00007 -0.00429 -0.00371
Sb15 -0.00424 -0.00904 0.01641
Sb16 -0.00429 -0.00125 -0.00051
Sb17 -0.00648 -0.00481 0.02505
Sb18 0.00280 0.00199 0.00215
Sb19 -0.01094 -0.01371 -0.01301
Sb20 0.00183 -0.00071 0.00156
Sb21 -0.11340 -0.07631 -0.30051
Sb22 -0.00218 -0.00165 -0.00190
Sb23 0.01569 0.00219 0.01179
Sb24 0.00171 -0.00215 0.00376

Sb21 moved by -0.00380 -0.00517 -0.01356
O1 0.00021 -0.00012 -0.00191
O2 0.00437 -0.00160 -0.00526
O3 0.00015 0.00072 -0.00348
O4 0.00071 0.04729 -0.16995
O5 0.00294 -0.00074 -0.00120
O6 0.00086 0.00084 0.00272
O7 0.00270 0.00177 0.00086
O8 -0.00198 0.00080 0.00457
O9 -0.00724 -0.00111 -0.00439
O10 0.00015 0.00046 0.00389
O11 0.00131 -0.00087 0.00246
O12 0.00215 0.00205 0.00220
O13 0.00020 0.00192 -0.00270
O14 0.00398 -0.08750 -0.06256
O15 -0.00152 0.00088 -0.00341
O16 -0.00110 -0.00607 0.00741
O17 -0.01364 0.00937 -0.00228
O18 -0.00487 0.00622 -0.00311
O19 -0.00196 -0.00143 0.00177
O20 -0.00170 0.00043 0.00366
O21 -0.00517 -0.00614 -0.00130
O22 0.00370 -0.00163 0.00523
O23 0.00012 -0.00088 0.00386
O24 -0.00685 0.00093 0.00302
O25 0.00085 -0.00091 -0.00040
O26 -0.00780 0.00675 0.00944
O27 -0.10667 -0.03221 -0.04877
O28 0.00212 0.00271 0.00385
O29 -0.00332 -0.00246 -0.00366
O30 0.00047 0.00060 -0.00102
O31 0.00220 -0.00015 0.00307
O32 0.00555 -0.00657 0.00926
O33 0.00148 0.00371 0.00678
O34 0.00228 -0.00466 0.00533
O35 0.00190 0.00841 -0.00738
O36 0.00077 -0.00047 0.00513
O37 0.00229 -0.00309 0.00339
O38 -0.00110 -0.00209 -0.00384
Zn1 -0.00241 0.01546 0.00735
Zn2 0.00202 0.00545 0.02046
Sb1 -0.01599 0.00180 -0.00987
Sb2 0.00114 -0.00402 -0.00694
Sb3 -0.00631 -0.00841 -0.00422
Sb4 -0.00108 0.00167 0.00104
Sb5 -0.00023 -0.00605 0.00091
Sb6 0.00206 0.00023 -0.00600
Sb7 0.00262 -0.00146 0.00698
Sb8 0.00095 -0.00408 -0.00543
Sb9 -0.00052 -0.00145 0.00404
Sb10 0.00984 -0.02433 -0.01397
Sb11 0.00194 0.00083 0.00581
Sb12 0.00077 0.00518 -0.00445
Sb13 0.00543 -0.02001 -0.01101
Sb14 0.00298 0.00189 0.00416
Sb15 0.00733 0.01018 -0.02146
Sb16 0.00127 0.00385 0.00063
Sb17 0.00004 0.00492 -0.02035
Sb18 -0.00066 0.00263 -0.00871
Sb19 0.01187 0.00799 0.01107
Sb20 0.00080 0.00031 -0.00593
Sb21 0.11591 0.07544 0.30728
Sb22 -0.00323 0.00158 0.00043
Sb23 -0.01653 -0.00368 -0.00911
Sb24 0.00144 -0.00112 -0.00402

Sb22 moved by 0.01500 0.00000 0.00002
O1 0.00323 -0.00016 0.00202
O2 0.00034 0.00014 -0.00260
O3 0.00099 0.00201 -0.00046
O4 0.00136 -0.00126 -0.00291
O5 -0.00166 0.00065 -0.00347
O6 0.00530 0.01061 -0.00240
O7 -0.00082 0.00092 -0.00107
O8 -0.00321 0.00039 0.00010
O9 0.00360 0.00093 -0.00726
O10 0.00182 -0.00002 0.00118
O11 0.00073 -0.00081 0.00078
O12 -0.00057 0.00055 -0.00069
O13 -0.00362 0.00046 -0.00214
O14 -0.00164 0.00131 -0.00206
O15 -0.00106 -0.00372 -0.00328
O16 -0.00120 -0.00114 0.00090
O17 0.00138 0.00230 0.00208
O18 0.00057 -0.00138 -0.00433
O19 0.00284 0.00004 0.00022
O20 -0.02187 0.00331 -0.00708
O21 -0.01228 -0.01172 -0.00276
O22 -0.00065 -0.00109 0.00021
O23 -0.00167 -0.00149 0.00310
O24 0.00158 0.00184 0.00043
O25 0.00373 0.00398 0.00303
O26 -0.00318 0.00333 0.00059
O27 -0.00263 0.00087 0.00113
O28 0.00383 0.00708 0.00322
O29 0.00373 -0.00006 0.00196
O30 0.11192 0.04062 -0.05323
O31 0.06472 0.01461 0.02049
O32 -0.01046 0.00405 0.00424
O33 -0.00320 0.00204 0.00465
O34 0.00566 -0.00348 0.00631
O35 -0.00777 0.00095 -0.00387
O36 -0.00909 0.00280 -0.00260
O37 0.02358 -0.00347 0.00060
O38 0.03039 -0.00148 -0.01469
Zn1 0.00089 -0.00045 0.00182
Zn2 0.02381 -0.00529 0.00917
Sb1 0.00087 0.00041 0.00455
Sb2 -0.01170 -0.00760 -0.00378
Sb3 0.00410 -0.00039 0.00012
Sb4 0.00166 0.00266 0.00388
Sb5 0.00519 0.00607 -0.00119
Sb6 0.00232 -0.00140 -0.00112
Sb7 -0.00579 -0.00127 -0.00653
Sb8 0.00351 -0.00285 -0.00059
Sb9 -0.00381 0.00290 0.00547
Sb10 0.00057 -0.00173 0.00615
Sb11 -0.04953 0.00741 -0.00048
Sb12 0.00114 -0.00023 -0.00897
Sb13 0.00014 -0.00784 -0.00079
Sb14 -0.00263 -0.00387 0.00193
Sb15 0.01550 0.00412 -0.00203
Sb16 0.07647 -0.00245 -0.01270
Sb17 -0.00269 0.00206 0.00064
Sb18 0.01449 0.00261 -0.00403
Sb19 0.00001 0.00061 -0.00434
Sb20 0.02248 -0.01521 0.03002
Sb21 0.00494 -0.00272 -0.00083
Sb22 -0.28009 -0.03076 0.04659
Sb23 0.00189 -0.02071 -0.00300
Sb24 -0.00846 0.00141 -0.00030

Sb22 moved by -0.01500 0.00000 -0.00002
O1 -0.00108 0.00029 0.00053
O2 0.00197 0.00018 -0.00310
O3 0.00344 0.00217 0.00432
O4 0.00271 -0.00152 -0.00230
O5 -0.00343 -0.00155 0.00257
O6 -0.00423 -0.01076 0.00385
O7 0.00056 0.00023 -0.00197
O8 0.00005 -0.00044 0.00037
O9 -0.00464 -0.00001 0.00320
O10 -0.00315 0.00012 0.00033
O11 -0.00025 -0.00028 0.00009
O12 0.00026 0.00089 -0.00134
O13 -0.00029 0.00091 -0.00231
O14 0.00383 -0.00348 0.00294
O15 -0.00159 0.00298 0.00497
O16 -0.00050 0.00069 -0.00284
O17 0.00355 0.00040 0.00069
O18 -0.00269 -0.00100 0.00092
O19 -0.00305 -0.00148 -0.00123
O20 0.01696 -0.00101 0.00918
O21 0.01213 0.01161 0.00453
O22 0.00342 -0.00084 0.00093
O23 0.00117 -0.00323 0.00159
O24 -0.00200 -0.00177 0.00102
O25 0.00012 0.00113 -0.00035
O26 -0.00023 -0.00098 0.00125
O27 0.00231 0.00148 -0.00040
O28 -0.00713 -0.00348 -0.00350
O29 -0.00694 -0.00358 -0.00299
O30 -0.10225 -0.03839 0.04985
O31 -0.05385 -0.01467 -0.01375
O32 0.00911 -0.00844 -0.00216
O33 0.00270 -0.00057 -0.00397
O34 -0.00220 0.00058 -0.00503
O35 0.01227 0.00971 -0.00478
O36 0.00749 -0.00320 0.00206
O37 -0.02392 0.00363 -0.00109
O38 -0.03186 0.00008 0.01601
Zn1 -0.00296 -0.00023 0.00260
Zn2 -0.02551 0.00068 -0.00668
Sb1 -0.00313 0.00194 0.00043
Sb2 0.01318 0.00374 -0.00138
Sb3 -0.00112 -0.00006 0.00163
Sb4 0.00123 0.00004 0.00128
Sb5 -0.00310 -0.00537 -0.00683
Sb6 0.00224 0.00238 -0.00163
Sb7 0.00035 0.00151 -0.00047
Sb8 -0.00031 0.00079 0.00225
Sb9 -0.00047 0.00134 -0.00161
Sb10 -0.00209 -0.00228 0.00142
Sb11 0.04789 -0.00370 0.00151
Sb12 -0.00063 0.00387 0.01163
Sb13 -0.00259 0.00207 -0.00002
Sb14 0.00567 0.00147 -0.00150
Sb15 -0.01222 -0.00258 -0.00322
Sb16 -0.07783 0.00486 0.01239
Sb17 -0.00373 -0.00189 0.00371
Sb18 -0.01234 0.00194 -0.00249
Sb19 0.00066 -0.00610 0.00278
Sb20 -0.01962 0.01470 -0.03407
Sb21 -0.00363 0.00145 -0.00119
Sb22 0.26257 0.02871 -0.04422
Sb23 -0.00269 0.01903 0.00569
Sb24 0.01142 -0.00470 -0.00006

Sb22 moved by 0.00132 0.01494 -0.00001
O1 0.00083 0.00018 -0.00154
O2 0.00229 -0.00035 -0.00548
O3 0.00140 0.00171 0.00004
O4 0.00181 -0.00153 -0.00075
O5 -0.00346 -0.00100 0.00147
O6 0.00088 -0.00199 0.00166
O7 -0.00006 -0.00048 -0.00151
O8 -0.00074 -0.00078 0.00008
O9 0.00052 -0.00093 -0.00162
O10 0.00100 -0.00840 -0.00008
O11 -0.00145 -0.00038 -0.00204
O12 -0.00018 0.00129 -0.00125
O13 -0.00217 0.00053 -0.00237
O14 0.00183 -0.00146 0.00137
O15 -0.00325 -0.00227 -0.00407
O16 -0.00444 0.00612 -0.00354
O17 0.00319 -0.00173 0.00187
O18 -0.00019 0.00102 -0.00041
O19 0.00015 -0.00041 -0.00504
O20 0.00138 -0.00108 -0.00041
O21 0.00328 0.00475 0.00220
O22 0.00226 -0.00172 0.00264
O23 -0.00072 -0.00606 0.00383
O24 0.00256 -0.00402 0.00104
O25 0.00131 -0.00101 0.00192
O26 -0.00114 -0.00162 0.00151
O27 -0.00018 0.00111 0.00120
O28 -0.00603 -0.00574 -0.00366
O29 -0.00255 -0.00339 0.00036
O30 0.04534 0.05124 -0.03815
O31 0.03428 0.01689 0.00910
O32 0.00841 -0.00182 0.00288
O33 0.00529 -0.00372 -0.00682
O34 -0.00008 0.00822 0.01139
O35 -0.00181 0.00473 -0.00711
O36 0.00028 -0.00196 0.00223
O37 -0.00656 0.14551 0.04319
O38 -0.00621 0.03751 -0.02849
Zn1 -0.00152 0.00054 0.00311
Zn2 -0.00432 -0.00913 0.00238
Sb1 -0.00113 0.00238 -0.00026
Sb2 -0.00091 0.01506 -0.00866
Sb3 0.00145 -0.00058 0.00071
Sb4 0.00182 -0.00085 0.00463
Sb5 0.00609 0.00640 -0.00166
Sb6 0.00202 0.00168 -0.00206
Sb7 -0.00477 0.00537 0.00119
Sb8 0.00127 0.00510 0.00336
Sb9 -0.00151 0.00000 0.00620
Sb10 -0.00080 -0.00176 0.00304
Sb11 -0.00059 0.00157 -0.01352
Sb12 -0.00266 -0.01197 0.02591
Sb13 -0.00472 0.00074 -0.00018
Sb14 0.00219 0.00099 -0.00211
Sb15 -0.00455 -0.00075 -0.00228
Sb16 -0.00612 -0.00786 0.01376
Sb17 -0.00185 0.00006 -0.00330
Sb18 0.00323 0.00552 -0.00654
Sb19 0.00336 0.00116 -0.00268
Sb20 -0.00419 0.00389 -0.01090
Sb21 -0.00042 0.00092 -0.00302
Sb22 -0.05530 -0.30019 0.00404
Sb23 -0.01722 0.04043 -0.00080
Sb24 0.01412 0.01431 0.01400

Sb22 moved by -0.00132 -0.01494 0.00001
O1 0.00134 -0.00005 0.00413
O2 -0.00001 0.00068 -0.00015
O3 0.00304 0.00244 0.00378
O4 0.00227 -0.00124 -0.00448
O5 -0.00165 0.00008 -0.00231
O6 0.00007 0.00165 -0.00018
O7 -0.00020 0.00162 -0.00154
O8 -0.00242 0.00073 0.00039
O9 -0.00159 0.00189 -0.00242
O10 -0.00240 0.00848 0.00153
O11 0.00189 -0.00071 0.00288
O12 -0.00014 0.00014 -0.00080
O13 -0.00171 0.00083 -0.00210
O14 0.00038 -0.00069 -0.00052
O15 0.00065 0.00153 0.00576
O16 0.00274 -0.00651 0.00152
O17 0.00169 0.00445 0.00089
O18 -0.00194 -0.00341 -0.00300
O19 -0.00035 -0.00104 0.00398
O20 -0.00613 0.00333 0.00264
O21 -0.00326 -0.00464 -0.00036
O22 0.00060 -0.00024 -0.00144
O23 0.00024 0.00125 0.00087
O24 -0.00311 0.00413 0.00040
O25 0.00253 0.00614 0.00077
O26 -0.00231 0.00403 0.00032
O27 -0.00015 0.00125 -0.00045
O28 0.00269 0.00935 0.00335
O29 -0.00069 -0.00022 -0.00137
O30 -0.04009 -0.05155 0.03934
O31 -0.02936 -0.01698 -0.00574
O32 -0.00967 -0.00235 -0.00079
O33 -0.00568 0.00520 0.00739
O34 0.00358 -0.01118 -0.01020
O35 0.00638 0.00573 -0.00158
O36 -0.00180 0.00148 -0.00268
O37 0.00417 -0.13382 -0.03795
O38 0.00507 -0.03929 0.03023
Zn1 -0.00053 -0.00122 0.00134
Zn2 0.00284 0.00436 0.00045
Sb1 -0.00115 -0.00003 0.00516
Sb2 0.00263 -0.01902 0.00369
Sb3 0.00151 0.00015 0.00108
Sb4 0.00107 0.00354 0.00050
Sb5 -0.00408 -0.00553 -0.00626
Sb6 0.00260 -0.00067 -0.00066
Sb7 -0.00063 -0.00517 -0.00824
Sb8 0.00189 -0.00708 -0.00167
Sb9 -0.00280 0.00427 -0.00233
Sb10 -0.00074 -0.00225 0.00455
Sb11 -0.00073 0.00198 0.01455
Sb12 0.00301 0.01553 -0.02302
Sb13 0.00238 -0.00647 -0.00062
Sb14 0.00088 -0.00340 0.00249
Sb15 0.00777 0.00210 -0.00311
Sb16 0.00266 0.01047 -0.01363
Sb17 -0.00461 0.00003 0.00770
Sb18 -0.00116 -0.00082 -0.00011
Sb19 -0.00262 -0.00671 0.00111
Sb20 0.00674 -0.00414 0.00628
Sb21 0.00173 -0.00223 0.00103
Sb22 0.05186 0.28857 -0.00972
Sb23 0.01570 -0.04133 0.00351
Sb24 -0.01087 -0.01746 -0.01415

Sb22 moved by 0.00380 0.00517 0.01356
O1 0.00221 -0.00104 -0.00305
O2 0.00306 -0.00107 -0.00796
O3 0.00017 0.00080 -0.00054
O4 0.00393 0.00016 -0.00883
O5 0.00052 0.00083 -0.00531
O6 0.00105 0.00627 -0.00192
O7 -0.00016 0.00282 -0.00413
O8 0.00010 -0.00006 -0.00064
O9 -0.00466 0.00937 -0.01145
O10 -0.00172 -0.00532 -0.00317
O11 -0.00252 -0.00047 -0.00328
O12 -0.00110 -0.00034 -0.00452
O13 -0.00153 -0.00058 -0.00520
O14 -0.00313 0.00307 -0.00284
O15 -0.00409 -0.00558 -0.00312
O16 -0.00071 0.00149 -0.01185
O17 0.00564 0.00008 0.00405
O18 -0.00363 -0.00277 -0.00749
O19 -0.00245 -0.00371 -0.00370
O20 -0.01463 0.00435 0.00497
O21 0.00059 -0.00084 0.00559
O22 0.00470 0.00132 -0.00196
O23 -0.00027 -0.00123 0.00370
O24 -0.00292 0.00100 0.00470
O25 0.00271 0.00148 0.00105
O26 -0.00118 -0.00085 0.00315
O27 0.00088 0.00206 0.00022
O28 -0.00111 -0.00364 0.00132
O29 0.00133 0.01032 -0.00064
O30 -0.00071 -0.00862 0.05202
O31 0.02955 0.01163 0.03898
O32 0.00113 0.00387 0.01017
O33 0.00341 -0.00150 -0.00005
O34 0.00941 0.00666 -0.01361
O35 -0.00443 -0.00066 -0.00160
O36 -0.00466 0.00170 -0.00315
O37 0.00304 0.08855 0.05954
O38 0.01152 -0.00391 0.01319
Zn1 -0.00181 0.00105 0.00632
Zn2 0.02708 -0.00698 0.00042
Sb1 -0.00411 -0.00072 0.00804
Sb2 -0.00123 -0.00523 -0.00608
Sb3 0.00075 -0.00026 0.00663
Sb4 0.00167 0.00213 0.00897
Sb5 0.00615 0.00798 -0.00447
Sb6 0.00512 0.00013 0.00450
Sb7 -0.00773 0.00597 0.00093
Sb8 -0.00033 0.00071 0.00336
Sb9 -0.00061 0.00510 0.00884
Sb10 0.00398 -0.00182 0.01048
Sb11 -0.01968 -0.01758 0.05945
Sb12 -0.00816 0.01120 0.02511
Sb13 -0.00002 -0.00231 -0.00466
Sb14 0.00117 -0.00856 0.00567
Sb15 0.00216 0.00085 -0.00618
Sb16 -0.00009 0.00675 -0.04215
Sb17 -0.00696 -0.00955 0.01792
Sb18 0.00163 0.00034 -0.00487
Sb19 -0.00537 -0.00687 -0.00639
Sb20 0.02082 -0.01025 0.02088
Sb21 0.00195 -0.00579 -0.00102
Sb22 -0.04095 -0.11020 -0.19512
Sb23 -0.01572 0.01229 -0.01950
Sb24 0.01095 0.01598 0.01030

Sb22 moved by -0.00380 -0.00517 -0.01356
O1 -0.00006 0.00117 0.00561
O2 -0.00075 0.00140 0.00230
O3 0.00428 0.00336 0.00434
O4 0.00017 -0.00292 0.00354
O5 -0.00563 -0.00174 0.00446
O6 -0.00003 -0.00652 0.00342
O7 -0.00010 -0.00168 0.00109
O8 -0.00327 0.00001 0.00113
O9 0.00362 -0.00847 0.00742
O10 0.00037 0.00537 0.00467
O11 0.00298 -0.00063 0.00415
O12 0.00078 0.00177 0.00249
O13 -0.00236 0.00194 0.00073
O14 0.00536 -0.00524 0.00370
O15 0.00150 0.00491 0.00476
O16 -0.00097 -0.00194 0.00977
O17 -0.00076 0.00265 -0.00131
O18 0.00151 0.00039 0.00410
O19 0.00218 0.00220 0.00268
O20 0.00985 -0.00209 -0.00271
O21 -0.00057 0.00093 -0.00376
O22 -0.00177 -0.00324 0.00317
O23 -0.00022 -0.00356 0.00102
O24 0.00243 -0.00093 -0.00324
O25 0.00112 0.00366 0.00161
O26 -0.00226 0.00324 -0.00132
O27 -0.00118 0.00030 0.00050
O28 -0.00219 0.00720 -0.00159
O29 -0.00461 -0.01401 -0.00045
O30 0.00565 0.00883 -0.05013
O31 -0.02140 -0.01168 -0.03396
O32 -0.00243 -0.00811 -0.00813
O33 -0.00385 0.00298 0.00070
O34 -0.00568 -0.00933 0.01469
O35 0.00901 0.01120 -0.00712
O36 0.00313 -0.00216 0.00270
O37 -0.00470 -0.08214 -0.05782
O38 -0.01376 0.00336 -0.01328
Zn1 -0.00026 -0.00173 -0.00185
Zn2 -0.02887 0.00231 0.00237
Sb1 0.00181 0.00307 -0.00312
Sb2 0.00282 0.00140 0.00093
Sb3 0.00220 -0.00016 -0.00486
Sb4 0.00121 0.00056 -0.00384
Sb5 -0.00415 -0.00717 -0.00339
Sb6 -0.00054 0.00087 -0.00727
Sb7 0.00236 -0.00580 -0.00795
Sb8 0.00350 -0.00270 -0.00172
Sb9 -0.00370 -0.00086 -0.00499
Sb10 -0.00553 -0.00218 -0.00292
Sb11 0.01858 0.02176 -0.05917
Sb12 0.00838 -0.00725 -0.02211
Sb13 -0.00240 -0.00340 0.00387
Sb14 0.00193 0.00618 -0.00526
Sb15 0.00107 0.00053 0.00078
Sb16 -0.00329 -0.00414 0.04213
Sb17 0.00044 0.00950 -0.01327
Sb18 0.00041 0.00431 -0.00182
Sb19 0.00609 0.00130 0.00491
Sb20 -0.01807 0.00987 -0.02539
Sb21 -0.00067 0.00450 -0.00093
Sb22 0.03445 0.10171 0.19347
Sb23 0.01464 -0.01393 0.02213
Sb24 -0.00777 -0.01904 -0.01063

Sb23 moved by 0.01500 0.00000 0.00002
O1 0.00107 0.00014 0.00123
O2 0.00047 0.00020 -0.00247
O3 0.00277 0.00224 0.00013
O4 0.00284 0.00050 -0.01113
O5 -0.00414 -0.00043 0.00011
O6 -0.00760 -0.00389 -0.00219
O7 -0.00200 0.00167 0.00165
O8 -0.01148 0.00204 0.00622
O9 0.00121 0.00100 -0.00137
O10 -0.01237 -0.00507 -0.00962
O11 -0.00537 -0.00038 -0.00354
O12 -0.00267 0.00030 -0.00152
O13 -0.00143 -0.00008 -0.00220
O14 0.00099 -0.00169 -0.00678
O15 0.00049 0.00018 -0.00080
O16 -0.00006 0.00169 -0.00347
O17 -0.00260 0.00100 0.00062
O18 -0.00006 -0.00191 -0.00173
O19 0.00640 0.00460 -0.00892
O20 -0.00589 0.00018 0.00233
O21 -0.01514 -0.00864 -0.00464
O22 0.00404 0.00051 0.00215
O23 0.00053 0.00735 0.00080
O24 -0.01170 -0.00112 0.00471
O25 0.00143 0.00085 0.00312
O26 -0.01496 0.01285 -0.00394
O27 -0.00781 0.00172 0.00360
O28 0.01413 0.00566 0.00897
O29 0.00006 -0.00293 -0.00037
O30 -0.00318 0.00167 0.00469
O31 -0.00269 0.00167 0.00262
O32 0.01342 0.00491 -0.00539
O33 0.09476 -0.02444 -0.06645
O34 0.00405 0.00146 -0.00448
O35 0.00277 -0.00160 -0.00531
O36 -0.00374 0.00058 0.00100
O37 0.03750 -0.02863 0.02174
O38 0.00825 -0.00175 0.00381
Zn1 -0.00050 -0.00147 0.00320
Zn2 -0.00481 0.01297 0.01678
Sb1 0.00088 -0.00036 0.00142
Sb2 0.02019 0.01847 0.00378
Sb3 0.00295 0.00129 0.00066
Sb4 0.00333 0.00057 0.00268
Sb5 -0.00152 -0.00006 -0.00054
Sb6 0.01348 0.00094 -0.00094
Sb7 -0.00089 0.00104 -0.00426
Sb8 0.00189 -0.02115 -0.02281
Sb9 -0.00298 0.00281 0.00441
Sb10 -0.00394 -0.00081 0.00678
Sb11 -0.00239 -0.00029 -0.00347
Sb12 -0.01429 -0.00179 0.01169
Sb13 0.01097 -0.01189 0.00090
Sb14 0.00022 -0.00122 -0.00237
Sb15 0.06241 0.00899 -0.01909
Sb16 0.00934 0.00626 -0.00090
Sb17 -0.00746 -0.00222 0.00762
Sb18 0.00132 0.00054 -0.00655
Sb19 0.01383 -0.00175 -0.00735
Sb20 0.00752 0.00123 -0.00228
Sb21 0.01133 -0.00412 0.01511
Sb22 -0.00048 -0.01673 -0.01174
Sb23 -0.24162 0.05118 0.04903
Sb24 0.03892 -0.01484 0.03513

Sb23 moved by -0.01500 0.00000 -0.00002
O1 0.00111 -0.00002 0.00134
O2 0.00183 0.00012 -0.00319
O3 0.00166 0.00193 0.00364
O4 0.00123 -0.00330 0.00598
O5 -0.00099 -0.00048 -0.00096
O6 0.00866 0.00366 0.00368
O7 0.00175 -0.00053 -0.00468
O8 0.00822 -0.00208 -0.00571
O9 -0.00225 -0.00010 -0.00262
O10 0.01114 0.00516 0.01121
O11 0.00583 -0.00074 0.00438
O12 0.00236 0.00113 -0.00050
O13 -0.00248 0.00145 -0.00225
O14 0.00124 -0.00046 0.00769
O15 -0.00311 -0.00093 0.00242
O16 -0.00164 -0.00213 0.00149
O17 0.00749 0.00166 0.00217
O18 -0.00206 -0.00044 -0.00166
O19 -0.00659 -0.00604 0.00787
O20 0.00096 0.00212 -0.00016
O21 0.01507 0.00871 0.00648
O22 -0.00121 -0.00245 -0.00095
O23 -0.00103 -0.01212 0.00389
O24 0.01126 0.00118 -0.00331
O25 0.00243 0.00421 -0.00039
O26 0.01158 -0.01053 0.00574
O27 0.00743 0.00062 -0.00283
O28 -0.01531 -0.00075 -0.00709
O29 -0.00323 -0.00072 -0.00069
O30 0.00741 -0.00189 -0.00251
O31 0.00800 -0.00143 0.00073
O32 -0.01755 -0.01124 0.00730
O33 -0.10008 0.02859 0.07317
O34 -0.00055 -0.00435 0.00572
O35 0.00173 0.01219 -0.00338
O36 0.00217 -0.00102 -0.00147
O37 -0.03769 0.02755 -0.02113
O38 -0.00899 -0.00021 -0.00142
Zn1 -0.00155 0.00081 0.00123
Zn2 0.00325 -0.01786 -0.01411
Sb1 -0.00314 0.00271 0.00348
Sb2 -0.01866 -0.02239 -0.00882
Sb3 0.00002 -0.00174 0.00107
Sb4 -0.00044 0.00212 0.00247
Sb5 0.00360 0.00090 -0.00733
Sb6 -0.00894 0.00009 -0.00184
Sb7 -0.00455 -0.00078 -0.00278
Sb8 0.00128 0.01912 0.02454
Sb9 -0.00133 0.00142 -0.00049
Sb10 0.00241 -0.00321 0.00075
Sb11 0.00092 0.00405 0.00439
Sb12 0.01472 0.00547 -0.00908
Sb13 -0.01340 0.00628 -0.00167
Sb14 0.00285 -0.00118 0.00277
Sb15 -0.06001 -0.00793 0.01406
Sb16 -0.01239 -0.00370 0.00106
Sb17 0.00101 0.00235 -0.00328
Sb18 0.00082 0.00407 -0.00006
Sb19 -0.01310 -0.00374 0.00569
Sb20 -0.00491 -0.00163 -0.00215
Sb21 -0.01008 0.00285 -0.01722
Sb22 -0.00508 0.01676 0.01041
Sb23 0.24637 -0.05274 -0.05606
Sb24 -0.03549 0.01160 -0.03499

Sb23 moved by 0.00132 0.01494 -0.00001
O1 0.00066 -0.00006 0.00103
O2 0.00099 0.00014 -0.00291
O3 0.00237 0.00057 0.00501
O4 0.00172 -0.00102 -0.00476
O5 -0.00284 -0.00039 -0.00037
O6 -0.00431 -0.00418 -0.00118
O7 0.00000 0.00038 -0.00388
O8 0.00428 0.00013 -0.00096
O9 -0.00117 0.00337 -0.00400
O10 -0.00996 0.00185 -0.00523
O11 -0.00173 0.00087 -0.00111
O12 -0.00146 0.00163 -0.00271
O13 -0.00224 0.00057 -0.00333
O14 -0.00021 0.00090 -0.00401
O15 -0.00272 -0.00314 0.00215
O16 0.00066 -0.00333 0.00291
O17 0.00195 0.00159 0.00277
O18 -0.00156 -0.00283 -0.00318
O19 0.00669 0.00621 -0.00323
O20 -0.00042 -0.00013 0.00378
O21 -0.00563 -0.00195 0.00316
O22 0.00012 -0.00306 0.00024
O23 0.00132 -0.01049 0.00145
O24 -0.00500 -0.00142 0.00304
O25 0.00167 0.00223 0.00189
O26 -0.00404 0.00994 -0.00010
O27 -0.00267 0.00180 0.00255
O28 -0.01048 0.03172 -0.00107
O29 -0.00201 0.00290 0.00238
O30 0.00979 -0.00236 -0.00366
O31 0.01011 -0.00252 0.00646
O32 0.00373 0.03023 -0.00160
O33 -0.01139 0.03364 0.01848
O34 0.00123 -0.00453 0.00536
O35 0.00157 -0.00455 -0.00406
O36 -0.00042 -0.00182 -0.00010
O37 -0.02694 0.09330 -0.04727
O38 0.00535 -0.00548 -0.01033
Zn1 -0.00101 -0.00128 0.00077
Zn2 0.00642 0.01087 0.01333
Sb1 -0.00060 0.00195 0.00253
Sb2 0.01514 0.01605 0.00406
Sb3 0.00186 -0.00060 0.00370
Sb4 0.00245 0.00003 0.00306
Sb5 0.00071 0.01214 -0.00814
Sb6 0.00411 -0.00081 0.00332
Sb7 -0.00226 0.00254 -0.00369
Sb8 -0.00987 0.01141 0.01960
Sb9 -0.00150 0.00380 0.00121
Sb10 -0.00043 -0.00118 0.00680
Sb11 -0.00550 -0.00250 0.01261
Sb12 -0.00099 0.00324 -0.02262
Sb13 -0.00193 -0.00474 -0.00338
Sb14 0.00125 -0.00396 -0.00229
Sb15 0.02153 -0.01890 -0.02587
Sb16 -0.00662 0.00499 -0.00148
Sb17 -0.00284 0.00314 0.00225
Sb18 0.00108 0.00990 -0.00363
Sb19 0.00401 -0.00605 -0.00459
Sb20 0.00015 0.00409 -0.00680
Sb21 0.00522 -0.00566 0.00446
Sb22 -0.02206 0.04083 0.00219
Sb23 0.02828 -0.21318 0.04406
Sb24 0.00638 -0.03683 0.00494

Sb23 moved by -0.00132 -0.01494 0.00001
O1 0.00148 0.00019 0.00154
O2 0.00131 0.00019 -0.00275
O3 0.00206 0.00357 -0.00115
O4 0.00235 -0.00175 -0.00047
O5 -0.00230 -0.00051 -0.00048
O6 0.00537 0.00397 0.00268
O7 -0.00026 0.00076 0.00088
O8 -0.00757 -0.00015 0.00150
O9 0.00013 -0.00252 0.00002
O10 0.00871 -0.00171 0.00683
O11 0.00220 -0.00199 0.00199
O12 0.00116 -0.00021 0.00071
O13 -0.00166 0.00079 -0.00111
O14 0.00246 -0.00310 0.00489
O15 0.00006 0.00238 -0.00046
O16 -0.00236 0.00291 -0.00492
O17 0.00295 0.00113 -0.00003
O18 -0.00054 0.00047 -0.00018
O19 -0.00697 -0.00770 0.00222
O20 -0.00453 0.00241 -0.00162
O21 0.00552 0.00193 -0.00140
O22 0.00272 0.00114 0.00095
O23 -0.00179 0.00576 0.00316
O24 0.00455 0.00153 -0.00163
O25 0.00215 0.00290 0.00077
O26 0.00058 -0.00756 0.00191
O27 0.00238 0.00054 -0.00183
O28 0.00823 -0.02737 0.00176
O29 -0.00123 -0.00659 -0.00345
O30 -0.00571 0.00211 0.00587
O31 -0.00492 0.00275 -0.00316
O32 -0.00707 -0.03612 0.00341
O33 0.01086 -0.03258 -0.01768
O34 0.00228 0.00164 -0.00417
O35 0.00297 0.01505 -0.00464
O36 -0.00114 0.00139 -0.00039
O37 0.03017 -0.09917 0.05124
O38 -0.00621 0.00350 0.01294
Zn1 -0.00108 0.00058 0.00366
Zn2 -0.00821 -0.01570 -0.01067
Sb1 -0.00165 0.00039 0.00240
Sb2 -0.01360 -0.02008 -0.00913
Sb3 0.00110 0.00018 -0.00199
Sb4 0.00044 0.00267 0.00206
Sb5 0.00135 -0.01115 0.00018
Sb6 0.00045 0.00183 -0.00615
Sb7 -0.00313 -0.00235 -0.00333
Sb8 0.01300 -0.01369 -0.01794
Sb9 -0.00277 0.00043 0.00264
Sb10 -0.00113 -0.00282 0.00071
Sb11 0.00420 0.00637 -0.01187
Sb12 0.00143 0.00044 0.02550
Sb13 -0.00048 -0.00105 0.00260
Sb14 0.00185 0.00157 0.00270
Sb15 -0.01832 0.02054 0.02071
Sb16 0.00366 -0.00238 0.00165
Sb17 -0.00362 -0.00304 0.00214
Sb18 0.00103 -0.00529 -0.00296
Sb19 -0.00332 0.00052 0.00314
Sb20 0.00249 -0.00451 0.00239
Sb21 -0.00391 0.00440 -0.00640
Sb22 0.01711 -0.04148 -0.00335
Sb23 -0.03202 0.21993 -0.04710
Sb24 -0.00329 0.03369 -0.00535

Sb23 moved by 0.00380 0.00517 0.01356
O1 0.00234 0.00005 -0.00109
O2 0.00105 0.00044 -0.00501
O3 0.00227 0.00208 -0.00045
O4 0.00286 0.00131 -0.01275
O5 0.00111 -0.00093 -0.00397
O6 -0.00666 -0.00431 -0.00200
O7 -0.00001 -0.00032 -0.00503
O8 0.00534 0.00051 -0.00060
O9 -0.00137 -0.00003 -0.00640
O10 -0.00958 -0.00317 -0.00848
O11 -0.00455 0.00128 -0.00418
O12 -0.00198 0.00123 -0.00448
O13 -0.00312 -0.00052 -0.00477
O14 0.00011 -0.00203 -0.00681
O15 -0.00077 -0.00107 -0.00097
O16 -0.00161 0.00352 -0.00669
O17 0.00171 0.00460 0.00394
O18 -0.00145 -0.00192 -0.00412
O19 0.00433 0.00481 -0.00667
O20 -0.00184 0.00038 0.00414
O21 -0.00899 -0.00360 0.00415
O22 0.00135 -0.00203 -0.00149
O23 0.00082 -0.01151 0.00316
O24 -0.01065 -0.00124 0.00669
O25 0.00376 0.00454 0.00127
O26 -0.00281 0.00964 0.00357
O27 -0.00499 0.00100 -0.00037
O28 0.01894 0.02341 0.05729
O29 0.00075 0.00096 -0.00210
O30 0.00452 -0.00290 0.00515
O31 0.00285 0.00102 0.00592
O32 -0.02144 0.00101 0.02704
O33 -0.05431 0.03990 0.09206
O34 -0.00012 0.00177 0.00047
O35 0.00125 0.00094 -0.00345
O36 -0.00123 -0.00096 -0.00237
O37 0.02196 -0.02072 0.05247
O38 0.00889 -0.01630 -0.00309
Zn1 -0.00045 -0.00169 0.00488
Zn2 0.00575 0.01212 0.01278
Sb1 -0.00313 0.00184 0.00673
Sb2 0.02089 0.02078 0.00391
Sb3 0.00285 0.00069 0.00567
Sb4 0.00255 -0.00098 0.00681
Sb5 -0.00032 0.00075 -0.00347
Sb6 0.00663 0.00005 0.00544
Sb7 -0.00377 -0.00115 -0.00286
Sb8 -0.01507 0.01572 0.02529
Sb9 -0.00312 0.00270 0.00553
Sb10 0.00112 0.00056 0.01112
Sb11 -0.00898 0.00570 0.01169
Sb12 -0.00058 -0.01280 0.01130
Sb13 0.00176 -0.00638 -0.00697
Sb14 -0.00075 -0.00454 0.00920
Sb15 0.01520 -0.02388 -0.03314
Sb16 0.00099 0.00559 -0.00399
Sb17 -0.00406 -0.00261 0.00891
Sb18 -0.00076 0.00747 -0.00381
Sb19 -0.00400 -0.00780 -0.00646
Sb20 0.00401 0.00239 -0.00305
Sb21 0.01127 -0.00415 0.01342
Sb22 -0.01284 0.00896 -0.02113
Sb23 0.00340 -0.02867 -0.25442
Sb24 0.03268 -0.02153 0.02666

Sb23 moved by -0.00380 -0.00517 -0.01356
O1 -0.00018 0.00009 0.00364
O2 0.00125 -0.00012 -0.00067
O3 0.00216 0.00210 0.00418
O4 0.00122 -0.00411 0.00755
O5 -0.00625 0.00001 0.00313
O6 0.00767 0.00406 0.00349
O7 -0.00025 0.00145 0.00201
O8 -0.00857 -0.00052 0.00118
O9 0.00033 0.00090 0.00247
O10 0.00828 0.00330 0.01006
O11 0.00500 -0.00238 0.00504
O12 0.00167 0.00021 0.00246
O13 -0.00078 0.00190 0.00032
O14 0.00216 -0.00013 0.00767
O15 -0.00184 0.00035 0.00257
O16 -0.00008 -0.00396 0.00468
O17 0.00319 -0.00190 -0.00120
O18 -0.00066 -0.00040 0.00074
O19 -0.00453 -0.00620 0.00561
O20 -0.00310 0.00190 -0.00194
O21 0.00879 0.00355 -0.00240
O22 0.00150 0.00009 0.00271
O23 -0.00130 0.00675 0.00155
O24 0.01009 0.00132 -0.00522
O25 0.00005 0.00056 0.00137
O26 -0.00066 -0.00719 -0.00178
O27 0.00475 0.00134 0.00107
O28 -0.01787 -0.01709 -0.05305
O29 -0.00404 -0.00470 0.00106
O30 -0.00042 0.00266 -0.00304
O31 0.00238 -0.00080 -0.00257
O32 0.01899 -0.00618 -0.02544
O33 0.05015 -0.03732 -0.08876
O34 0.00361 -0.00463 0.00076
O35 0.00329 0.00961 -0.00527
O36 -0.00034 0.00052 0.00191
O37 -0.02231 0.02065 -0.05293
O38 -0.00977 0.01479 0.00563
Zn1 -0.00161 0.00103 -0.00042
Zn2 -0.00762 -0.01698 -0.00991
Sb1 0.00088 0.00052 -0.00182
Sb2 -0.01916 -0.02455 -0.00895
Sb3 0.00012 -0.00114 -0.00394
Sb4 0.00034 0.00366 -0.00167
Sb5 0.00236 0.00002 -0.00435
Sb6 -0.00205 0.00096 -0.00823
Sb7 -0.00164 0.00135 -0.00414
Sb8 0.01790 -0.01768 -0.02356
Sb9 -0.00119 0.00150 -0.00159
Sb10 -0.00269 -0.00459 -0.00359
Sb11 0.00778 -0.00196 -0.01101
Sb12 0.00097 0.01629 -0.00856
Sb13 -0.00409 0.00061 0.00619
Sb14 0.00387 0.00226 -0.00887
Sb15 -0.01173 0.02532 0.02776
Sb16 -0.00395 -0.00295 0.00414
Sb17 -0.00241 0.00272 -0.00454
Sb18 0.00287 -0.00283 -0.00285
Sb19 0.00470 0.00234 0.00510
Sb20 -0.00136 -0.00278 -0.00142
Sb21 -0.01009 0.00288 -0.01544
Sb22 0.00750 -0.00882 0.02009
Sb23 -0.00432 0.02434 0.24976
Sb24 -0.02898 0.01801 -0.02673

Sb24 moved by 0.01500 0.00000 0.00002
O1 0.00438 0.00257 -0.00568
O2 -0.00078 0.00027 -0.00740
O3 0.00184 0.00259 0.00131
O4 0.00083 -0.00254 -0.00035
O5 -0.00159 -0.00131 -0.00220
O6 0.00483 -0.00268 0.00396
O7 -0.00248 0.00026 -0.00128
O8 -0.01562 -0.00299 0.00380
O9 0.00037 0.00043 -0.00286
O10 0.02941 0.00159 0.01076
O11 -0.02154 0.00401 -0.02457
O12 -0.01121 -0.00278 -0.00770
O13 -0.00508 0.00174 -0.00056
O14 0.00069 -0.00109 -0.00014
O15 -0.00004 -0.00024 0.00102
O16 -0.00168 -0.00549 0.00668
O17 0.00236 0.00189 0.00241
O18 0.00002 -0.00125 -0.00212
O19 0.10323 0.02132 -0.10358
O20 -0.00425 0.00170 0.00156
O21 -0.00186 0.00100 0.00221
O22 -0.00170 -0.00180 0.00128
O23 -0.00141 -0.00197 0.00239
O24 0.00268 -0.00142 0.00335
O25 0.00290 0.00298 0.00187
O26 -0.00552 0.00150 0.00387
O27 -0.00161 0.00089 0.00001
O28 0.08831 -0.04763 0.02307
O29 0.00001 -0.00076 -0.00018
O30 0.00642 0.00005 -0.00100
O31 0.00710 0.00298 0.00496
O32 -0.01241 -0.00558 0.00479
O33 -0.00951 0.00247 0.00510
O34 0.00133 -0.01200 0.00294
O35 0.00147 0.00576 -0.00450
O36 -0.00305 0.00023 0.00070
O37 0.00521 -0.01467 -0.00987
O38 0.00011 -0.00295 -0.00359
Zn1 0.00192 -0.00097 -0.00012
Zn2 0.00075 -0.00208 0.00240
Sb1 0.00103 0.00084 0.00191
Sb2 -0.02802 -0.00565 -0.02000
Sb3 0.00617 0.00176 0.00406
Sb4 0.01811 -0.01309 0.02053
Sb5 0.00156 -0.00017 -0.00307
Sb6 0.02294 0.02696 0.01155
Sb7 -0.00345 -0.00037 -0.00073
Sb8 0.01513 -0.00524 -0.00340
Sb9 -0.00898 0.00038 0.00026
Sb10 -0.00169 -0.00353 0.00239
Sb11 -0.00289 0.00202 0.00492
Sb12 0.04078 0.02864 -0.02227
Sb13 0.00218 0.00269 -0.00435
Sb14 -0.00141 -0.00112 0.00225
Sb15 0.02053 -0.00278 -0.01035
Sb16 -0.00295 -0.00072 -0.00223
Sb17 -0.00192 0.00621 -0.00267
Sb18 0.00591 0.00222 -0.00375
Sb19 -0.00260 -0.00377 -0.00478
Sb20 0.00159 -0.00368 -0.00373
Sb21 0.00269 -0.00024 -0.00157
Sb22 -0.01261 0.01336 0.00731
Sb23 0.03653 0.00094 0.02420
Sb24 -0.27345 0.01028 0.09081

Sb24 moved by -0.01500 0.00000 -0.00002
O1 -0.00219 -0.00240 0.00815
O2 0.00307 0.00005 0.00167
O3 0.00259 0.00158 0.00249
O4 0.00324 -0.00023 -0.00487
O5 -0.00352 0.00039 0.00133
O6 -0.00369 0.00259 -0.00244
O7 0.00223 0.00087 -0.00176
O8 0.01241 0.00287 -0.00334
O9 -0.00141 0.00044 -0.00113
O10 -0.03078 -0.00118 -0.00914
O11 0.02188 -0.00515 0.02505
O12 0.01086 0.00413 0.00562
O13 0.00115 -0.00038 -0.00389
O14 0.00154 -0.00108 0.00103
O15 -0.00258 -0.00050 0.00063
O16 -0.00009 0.00504 -0.00871
O17 0.00256 0.00083 0.00034
O18 -0.00213 -0.00111 -0.00127
O19 -0.10696 -0.02463 0.10880
O20 -0.00066 0.00060 0.00059
O21 0.00184 -0.00095 -0.00037
O22 0.00453 -0.00015 -0.00010
O23 0.00090 -0.00283 0.00235
O24 -0.00307 0.00152 -0.00198
O25 0.00093 0.00216 0.00078
O26 0.00210 0.00086 -0.00199
O27 0.00132 0.00145 0.00070
O28 -0.09645 0.05588 -0.02639
O29 -0.00326 -0.00293 -0.00087
O30 -0.00227 -0.00032 0.00319
O31 -0.00184 -0.00275 -0.00165
O32 0.01103 0.00133 -0.00266
O33 0.00904 -0.00106 -0.00446
O34 0.00215 0.00917 -0.00180
O35 0.00305 0.00477 -0.00420
O36 0.00151 -0.00067 -0.00118
O37 -0.00635 0.01513 0.00946
O38 -0.00083 0.00107 0.00608
Zn1 -0.00397 0.00028 0.00456
Zn2 -0.00235 -0.00268 0.00037
Sb1 -0.00329 0.00151 0.00302
Sb2 0.02973 0.00142 0.01507
Sb3 -0.00317 -0.00218 -0.00229
Sb4 -0.01498 0.01559 -0.01516
Sb5 0.00052 0.00103 -0.00483
Sb6 -0.01856 -0.02538 -0.01422
Sb7 -0.00197 0.00055 -0.00625
Sb8 -0.01190 0.00330 0.00506
Sb9 0.00462 0.00384 0.00362
Sb10 0.00016 -0.00047 0.00513
Sb11 0.00149 0.00178 -0.00407
Sb12 -0.04078 -0.02544 0.02569
Sb13 -0.00466 -0.00834 0.00353
Sb14 0.00449 -0.00125 -0.00184
Sb15 -0.01712 0.00412 0.00485
Sb16 -0.00009 0.00329 0.00240
Sb17 -0.00454 -0.00611 0.00708
Sb18 -0.00379 0.00240 -0.00286
Sb19 0.00327 -0.00174 0.00333
Sb20 0.00097 0.00330 -0.00072
Sb21 -0.00140 -0.00104 -0.00044
Sb22 0.00728 -0.01351 -0.00875
Sb23 -0.03790 -0.00224 -0.02203
Sb24 0.28609 -0.01647 -0.09432

Sb24 moved by 0.00132 0.01494 -0.00001
O1 0.00235 0.00061 0.00184
O2 0.00073 0.00060 -0.00265
O3 0.00165 0.00204 0.00337
O4 0.00138 -0.00288 -0.00019
O5 -0.00261 -0.00191 0.00010
O6 -0.00986 -0.01862 -0.00306
O7 -0.00218 -0.00081 -0.00303
O8 -0.00915 -0.00008 0.00163
O9 -0.00134 0.00043 -0.00331
O10 0.00956 0.11433 0.04661
O11 0.00403 0.01628 0.00493
O12 -0.00387 0.00717 -0.00248
O13 -0.00301 0.00322 -0.00110
O14 0.00137 -0.00068 -0.00159
O15 -0.00117 -0.00056 0.00285
O16 -0.00048 -0.00521 0.00487
O17 0.00301 0.00220 0.00421
O18 -0.00095 0.00025 -0.00186
O19 0.02469 0.02881 -0.03961
O20 -0.00122 -0.00072 0.00139
O21 0.00219 0.00041 0.00015
O22 -0.00025 -0.00325 0.00102
O23 0.00019 -0.00669 0.00261
O24 -0.01007 -0.00553 0.01119
O25 0.00233 0.00291 0.00126
O26 -0.00139 0.00772 -0.00012
O27 -0.00092 0.00143 0.00122
O28 -0.04842 0.08121 -0.01453
O29 -0.00122 -0.00133 0.00014
O30 0.00312 -0.00107 -0.00388
O31 0.00628 -0.00504 0.00065
O32 0.00101 0.00285 -0.00308
O33 0.00467 0.00427 0.00178
O34 0.00039 -0.01213 0.00463
O35 0.00236 0.00434 -0.00460
O36 0.00087 -0.00283 0.00076
O37 -0.01587 0.00298 -0.01531
O38 -0.00094 -0.00029 -0.00304
Zn1 0.00037 -0.00018 -0.00008
Zn2 -0.00011 -0.00271 0.00238
Sb1 -0.00049 0.00324 0.00095
Sb2 -0.00461 0.06780 -0.01606
Sb3 0.00352 -0.00058 0.00297
Sb4 -0.00046 -0.00055 0.00193
Sb5 0.00111 0.00251 -0.00559
Sb6 0.04223 -0.00663 0.02775
Sb7 -0.00395 0.00134 -0.00581
Sb8 0.00190 0.00003 0.00070
Sb9 -0.00400 0.00044 -0.00287
Sb10 -0.00188 -0.00536 0.00702
Sb11 -0.00029 0.00049 0.00506
Sb12 0.03207 0.01810 -0.01289
Sb13 0.00886 -0.00327 -0.00718
Sb14 0.00129 -0.00016 -0.00027
Sb15 -0.00347 -0.00557 -0.00052
Sb16 -0.00628 0.00442 0.00394
Sb17 -0.00246 0.00831 -0.00276
Sb18 0.00155 0.00668 -0.00314
Sb19 -0.00002 -0.00618 -0.00344
Sb20 -0.00274 0.01721 -0.00543
Sb21 0.00119 -0.00037 -0.00180
Sb22 -0.00062 0.01670 0.01237
Sb23 -0.01045 -0.03464 -0.00176
Sb24 -0.00954 -0.29549 0.01078

Sb24 moved by -0.00132 -0.01494 0.00001
O1 -0.00019 -0.00049 0.00077
O2 0.00158 -0.00028 -0.00299
O3 0.00278 0.00213 0.00045
O4 0.00270 0.00009 -0.00506
O5 -0.00251 0.00100 -0.00099
O6 0.01089 0.01847 0.00450
O7 0.00191 0.00195 -0.00002
O8 0.00596 0.00005 -0.00118
O9 0.00031 0.00043 -0.00068
O10 -0.00844 -0.10411 -0.04011
O11 -0.00337 -0.01742 -0.00388
O12 0.00362 -0.00567 0.00050
O13 -0.00091 -0.00182 -0.00333
O14 0.00087 -0.00150 0.00247
O15 -0.00146 -0.00017 -0.00117
O16 -0.00123 0.00469 -0.00687
O17 0.00190 0.00053 -0.00142
O18 -0.00116 -0.00258 -0.00151
O19 -0.02548 -0.02986 0.03917
O20 -0.00379 0.00304 0.00080
O21 -0.00230 -0.00043 0.00164
O22 0.00309 0.00131 0.00015
O23 -0.00068 0.00192 0.00210
O24 0.00949 0.00558 -0.00964
O25 0.00150 0.00222 0.00140
O26 -0.00195 -0.00526 0.00187
O27 0.00062 0.00092 -0.00051
O28 0.04196 -0.07571 0.01255
O29 -0.00203 -0.00236 -0.00119
O30 0.00105 0.00080 0.00615
O31 -0.00114 0.00533 0.00273
O32 -0.00231 -0.00711 0.00515
O33 -0.00512 -0.00283 -0.00115
O34 0.00324 0.00924 -0.00355
O35 0.00215 0.00620 -0.00409
O36 -0.00249 0.00241 -0.00126
O37 0.01558 -0.00278 0.01508
O38 0.00024 -0.00162 0.00556
Zn1 -0.00243 -0.00049 0.00451
Zn2 -0.00150 -0.00203 0.00039
Sb1 -0.00176 -0.00088 0.00402
Sb2 0.00606 -0.07041 0.01095
Sb3 -0.00054 0.00012 -0.00124
Sb4 0.00324 0.00334 0.00312
Sb5 0.00097 -0.00165 -0.00234
Sb6 -0.03737 0.00747 -0.03021
Sb7 -0.00149 -0.00114 -0.00127
Sb8 0.00131 -0.00206 0.00097
Sb9 -0.00030 0.00379 0.00669
Sb10 0.00032 0.00130 0.00051
Sb11 -0.00113 0.00331 -0.00426
Sb12 -0.03181 -0.01412 0.01600
Sb13 -0.01114 -0.00257 0.00632
Sb14 0.00179 -0.00219 0.00070
Sb15 0.00665 0.00707 -0.00476
Sb16 0.00340 -0.00182 -0.00390
Sb17 -0.00404 -0.00817 0.00724
Sb18 0.00061 -0.00206 -0.00347
Sb19 0.00073 0.00066 0.00199
Sb20 0.00552 -0.01773 0.00108
Sb21 0.00009 -0.00091 -0.00018
Sb22 -0.00494 -0.01690 -0.01401
Sb23 0.00938 0.03328 0.00439
Sb24 0.01350 0.27849 -0.01567

Sb24 moved by 0.00380 0.00517 0.01356
O1 0.00208 0.00163 -0.00619
O2 0.00027 0.00048 -0.00949
O3 0.00310 0.00258 -0.00166
O4 0.00206 -0.00065 -0.00531
O5 -0.00092 -0.00169 -0.00214
O6 0.00097 -0.01063 0.00385
O7 -0.00210 -0.00062 -0.00192
O8 -0.01483 -0.00194 0.00622
O9 -0.00307 -0.00011 -0.00531
O10 0.02067 0.08227 0.06261
O11 -0.01956 0.01088 -0.00366
O12 -0.01025 -0.00082 -0.00824
O13 -0.00220 0.00064 -0.00316
O14 0.00166 -0.00262 -0.00483
O15 -0.00090 -0.00046 -0.00341
O16 0.00029 0.00050 -0.00108
O17 0.00345 0.00514 0.00036
O18 -0.00098 -0.00169 -0.00443
O19 -0.05777 -0.00993 0.10934
O20 -0.00055 0.00019 0.00467
O21 0.00163 -0.00113 0.00105
O22 0.00180 -0.00129 0.00178
O23 -0.00055 -0.00192 0.00365
O24 -0.00224 0.00192 0.00815
O25 0.00103 0.00645 -0.00304
O26 0.00014 0.00428 0.00128
O27 0.00308 0.00033 -0.00423
O28 0.02307 0.00235 0.03200
O29 -0.00420 -0.00256 -0.00482
O30 0.00410 -0.00239 -0.00500
O31 0.00778 -0.00576 0.00430
O32 -0.00787 -0.00325 -0.00009
O33 -0.00857 0.00374 0.00831
O34 0.00062 0.00223 0.00610
O35 0.00233 0.00423 -0.00490
O36 -0.00046 -0.00074 0.00115
O37 -0.01853 -0.01438 -0.00686
O38 -0.00050 -0.00263 -0.00553
Zn1 -0.00012 -0.00140 0.00373
Zn2 0.00055 -0.00095 0.00478
Sb1 -0.00132 0.00130 0.00331
Sb2 -0.02258 0.01467 -0.03258
Sb3 0.00360 0.00291 0.00606
Sb4 0.01457 -0.01039 0.01982
Sb5 0.00053 0.00035 -0.00054
Sb6 0.04007 0.02465 0.01867
Sb7 -0.00264 -0.00337 0.00247
Sb8 0.01066 -0.00427 -0.00797
Sb9 -0.00570 -0.00002 0.00994
Sb10 -0.00153 0.00082 0.01141
Sb11 0.00103 0.00306 0.00984
Sb12 -0.00123 -0.00309 -0.02066
Sb13 0.00070 -0.00515 -0.00425
Sb14 0.00241 -0.00119 0.00440
Sb15 0.00026 -0.00014 -0.00750
Sb16 -0.00718 0.00613 0.00178
Sb17 -0.00344 -0.00131 0.00249
Sb18 -0.00001 0.00274 -0.00607
Sb19 -0.00293 -0.00657 0.01141
Sb20 -0.00064 0.00474 -0.01111
Sb21 -0.00081 -0.00044 0.00309
Sb22 -0.00429 0.02137 0.01118
Sb23 0.03579 -0.00996 0.02244
Sb24 0.02016 -0.09714 -0.21565

Sb24 moved by -0.00380 -0.00517 -0.01356
O1 0.00009 -0.00149 0.00872
O2 0.00201 -0.00015 0.00377
O3 0.00134 0.00159 0.00545
O4 0.00201 -0.00214 0.00011
O5 -0.00420 0.00077 0.00129
O6 0.00017 0.01050 -0.00235
O7 0.00184 0.00175 -0.00110
O8 0.01157 0.00187 -0.00570
O9 0.00204 0.00097 0.00133
O10 -0.02047 -0.07530 -0.05860
O11 0.02001 -0.01175 0.00501
O12 0.00990 0.00222 0.00618
O13 -0.00172 0.00075 -0.00127
O14 0.00057 0.00044 0.00569
O15 -0.00171 -0.00027 0.00504
O16 -0.00203 -0.00099 -0.00088
O17 0.00141 -0.00246 0.00236
O18 -0.00112 -0.00066 0.00103
O19 0.05446 0.00702 -0.10823
O20 -0.00441 0.00210 -0.00255
O21 -0.00172 0.00112 0.00071
O22 0.00103 -0.00066 -0.00057
O23 0.00003 -0.00285 0.00106
O24 0.00183 -0.00181 -0.00676
O25 0.00281 -0.00136 0.00574
O26 -0.00357 -0.00189 0.00048
O27 -0.00344 0.00201 0.00498
O28 -0.02729 0.00196 -0.03265
O29 0.00098 -0.00113 0.00380
O30 0.00003 0.00217 0.00725
O31 -0.00264 0.00608 -0.00100
O32 0.00660 -0.00103 0.00216
O33 0.00808 -0.00232 -0.00774
O34 0.00290 -0.00513 -0.00498
O35 0.00220 0.00630 -0.00381
O36 -0.00109 0.00030 -0.00161
O37 0.01835 0.01487 0.00656
O38 -0.00021 0.00074 0.00803
Zn1 -0.00192 0.00072 0.00070
Zn2 -0.00217 -0.00380 -0.00199
Sb1 -0.00093 0.00106 0.00158
Sb2 0.02403 -0.01882 0.02745
Sb3 -0.00060 -0.00333 -0.00432
Sb4 -0.01150 0.01294 -0.01446
Sb5 0.00154 0.00050 -0.00734
Sb6 -0.03515 -0.02304 -0.02129
Sb7 -0.00276 0.00358 -0.00946
Sb8 -0.00735 0.00226 0.00960
Sb9 0.00134 0.00420 -0.00601
Sb10 -0.00005 -0.00481 -0.00386
Sb11 -0.00245 0.00075 -0.00903
Sb12 0.00197 0.00698 0.02367
Sb13 -0.00315 -0.00063 0.00351
Sb14 0.00065 -0.00116 -0.00401
Sb15 0.00290 0.00162 0.00226
Sb16 0.00429 -0.00357 -0.00161
Sb17 -0.00303 0.00146 0.00187
Sb18 0.00214 0.00186 -0.00054
Sb19 0.00371 0.00112 -0.01296
Sb20 0.00326 -0.00512 0.00676
Sb21 0.00214 -0.00081 -0.00507
Sb22 -0.00113 -0.02182 -0.01276
Sb23 -0.03726 0.00909 -0.01994
Sb24 -0.01517 0.08666 0.21030
```

### The stretched cell

Its vectors, as rows in Å, are:

```
 9.6241   0.0036  -0.0030
 0.8784   9.8874   0.0097
 3.1589   4.3532  11.4173
```

It returned this stress in GPa, positive in tension:

```
 0.3083   0.0005  -0.0025
 0.0005   0.3105   0.0010
-0.0025   0.0010   0.3128
```

So its pressure is -0.3100 GPa from the relaxed cell's -0.0005, at a volume +1.20% from it. The largest force left on an atom is 6.7 meV/Å. Its displaced cells returned these forces in eV/Å, with the shifts in Å:

```
at rest
O1 0.00097 0.00007 0.00136
O2 0.00114 0.00035 -0.00292
O3 0.00190 0.00216 0.00176
O4 0.00205 -0.00127 -0.00271
O5 -0.00241 -0.00051 -0.00061
O6 0.00029 -0.00026 0.00068
O7 -0.00007 0.00032 -0.00148
O8 -0.00157 -0.00002 0.00008
O9 -0.00059 0.00043 -0.00206
O10 -0.00063 0.00008 0.00084
O11 0.00016 -0.00065 0.00018
O12 -0.00005 0.00080 -0.00079
O13 -0.00190 0.00053 -0.00229
O14 0.00099 -0.00111 0.00036
O15 -0.00108 -0.00036 0.00093
O16 -0.00087 -0.00026 -0.00090
O17 0.00236 0.00129 0.00139
O18 -0.00100 -0.00107 -0.00165
O19 -0.00030 -0.00076 -0.00028
O20 -0.00234 0.00110 0.00096
O21 0.00014 0.00008 0.00106
O22 0.00152 -0.00102 0.00050
O23 -0.00026 -0.00224 0.00183
O24 -0.00024 -0.00001 0.00062
O25 0.00183 0.00258 0.00135
O26 -0.00173 0.00100 0.00084
O27 -0.00019 0.00099 0.00025
O28 -0.00164 0.00176 -0.00024
O29 -0.00159 -0.00176 -0.00037
O30 0.00213 -0.00006 0.00097
O31 0.00250 0.00014 0.00182
O32 -0.00058 -0.00206 0.00096
O33 -0.00027 0.00063 0.00042
O34 0.00187 -0.00134 0.00034
O35 0.00220 0.00521 -0.00364
O36 -0.00088 -0.00029 -0.00044
O37 -0.00018 0.00024 -0.00007
O38 -0.00042 -0.00086 0.00134
Zn1 -0.00099 -0.00039 0.00241
Zn2 -0.00101 -0.00267 0.00134
Sb1 -0.00107 0.00142 0.00284
Sb2 0.00064 -0.00178 -0.00243
Sb3 0.00148 -0.00023 0.00073
Sb4 0.00140 0.00125 0.00223
Sb5 0.00133 0.00023 -0.00392
Sb6 0.00218 0.00059 -0.00106
Sb7 -0.00265 0.00017 -0.00326
Sb8 0.00175 -0.00068 0.00078
Sb9 -0.00237 0.00191 0.00158
Sb10 -0.00074 -0.00202 0.00362
Sb11 -0.00071 0.00180 0.00009
Sb12 0.00008 0.00205 0.00128
Sb13 -0.00098 -0.00257 -0.00035
Sb14 0.00146 -0.00099 0.00040
Sb15 0.00145 0.00061 -0.00271
Sb16 -0.00151 0.00126 -0.00021
Sb17 -0.00298 -0.00018 0.00212
Sb18 0.00108 0.00238 -0.00307
Sb19 0.00024 -0.00273 -0.00068
Sb20 0.00146 0.00003 -0.00191
Sb21 0.00072 -0.00064 -0.00053
Sb22 -0.00276 -0.00026 -0.00067
Sb23 -0.00047 -0.00073 0.00123
Sb24 0.00169 -0.00164 -0.00026

O1 moved by 0.01500 0.00001 0.00000
O1 -0.25861 0.02522 0.06017
O2 0.07292 -0.01482 0.00781
O3 0.02863 0.00733 -0.02418
O4 0.00464 -0.00180 -0.00286
O5 -0.00581 0.00015 0.00058
O6 -0.00041 -0.00047 0.00036
O7 0.00036 0.00101 -0.00192
O8 -0.00106 0.00044 -0.00098
O9 -0.00220 0.00055 -0.00193
O10 -0.00221 -0.00015 -0.00029
O11 -0.00958 0.00172 0.00435
O12 0.00707 0.01483 -0.00154
O13 0.00566 -0.00013 -0.00243
O14 0.00286 -0.00389 -0.00131
O15 0.01456 0.00252 -0.02176
O16 0.00764 0.00147 0.00206
O17 0.00874 -0.00578 0.00616
O18 0.00259 -0.02291 -0.00128
O19 -0.00007 -0.00162 0.00422
O20 -0.00214 0.00122 0.00101
O21 0.00054 -0.00012 0.00057
O22 0.00382 -0.00079 0.00085
O23 0.00001 -0.00206 0.00039
O24 0.00025 -0.00045 0.00244
O25 -0.00381 -0.00434 0.00153
O26 -0.00126 0.00055 0.00112
O27 0.00146 0.00056 0.00035
O28 -0.00238 0.00140 -0.00054
O29 -0.00449 -0.00337 -0.00212
O30 0.00117 0.00082 0.00050
O31 0.00160 0.00023 0.00075
O32 0.00030 -0.00279 -0.00059
O33 0.00035 0.00052 -0.00071
O34 0.00233 -0.00182 0.00122
O35 0.00392 -0.00051 -0.00721
O36 -0.00083 -0.00125 -0.00163
O37 -0.00038 0.00043 -0.00063
O38 -0.00215 -0.00127 0.00049
Zn1 -0.02116 0.00137 0.00106
Zn2 -0.00092 0.00066 0.00253
Sb1 0.00016 0.00395 0.00357
Sb2 0.00222 -0.00196 -0.00287
Sb3 -0.00809 -0.00657 -0.00351
Sb4 0.09159 -0.01717 -0.06309
Sb5 -0.00025 0.00185 0.00740
Sb6 0.00678 -0.00275 0.00198
Sb7 0.02873 0.00611 -0.00039
Sb8 0.00018 -0.00163 0.00269
Sb9 0.03217 0.01478 0.03034
Sb10 -0.00759 0.00584 -0.00047
Sb11 0.00504 0.00467 0.00368
Sb12 -0.00358 0.00272 -0.00169
Sb13 -0.00400 -0.00344 -0.00330
Sb14 0.00721 -0.00317 0.00022
Sb15 0.00038 0.00100 -0.00085
Sb16 -0.00287 0.00126 -0.00043
Sb17 -0.00525 -0.00235 0.00012
Sb18 -0.00047 0.00344 -0.00133
Sb19 0.00156 0.00151 -0.00051
Sb20 0.00281 0.00004 -0.00096
Sb21 -0.00234 0.00155 0.00034
Sb22 -0.00067 -0.00068 0.00022
Sb23 -0.00049 -0.00104 0.00272
Sb24 0.00482 -0.00058 -0.00051

O1 moved by -0.01500 -0.00001 0.00000
O1 0.26115 -0.02428 -0.05487
O2 -0.06801 0.01495 -0.01324
O3 -0.02508 -0.00307 0.02796
O4 -0.00055 -0.00081 -0.00255
O5 0.00102 -0.00115 -0.00181
O6 0.00100 -0.00006 0.00100
O7 -0.00053 -0.00033 -0.00106
O8 -0.00211 -0.00049 0.00114
O9 0.00109 0.00032 -0.00218
O10 0.00098 0.00030 0.00198
O11 0.01002 -0.00311 -0.00383
O12 -0.00717 -0.01335 -0.00021
O13 -0.00956 0.00124 -0.00216
O14 -0.00092 0.00173 0.00208
O15 -0.01716 -0.00329 0.02441
O16 -0.00943 -0.00201 -0.00396
O17 -0.00424 0.00854 -0.00343
O18 -0.00479 0.02124 -0.00205
O19 -0.00050 0.00013 -0.00482
O20 -0.00254 0.00098 0.00090
O21 -0.00028 0.00027 0.00154
O22 -0.00082 -0.00125 0.00014
O23 -0.00054 -0.00242 0.00327
O24 -0.00074 0.00044 -0.00125
O25 0.00743 0.00973 0.00099
O26 -0.00222 0.00148 0.00055
O27 -0.00190 0.00144 0.00018
O28 -0.00088 0.00212 0.00006
O29 0.00136 -0.00016 0.00141
O30 0.00311 -0.00096 0.00142
O31 0.00341 0.00005 0.00289
O32 -0.00148 -0.00132 0.00255
O33 -0.00090 0.00073 0.00155
O34 0.00141 -0.00085 -0.00058
O35 0.00044 0.01103 0.00000
O36 -0.00095 0.00069 0.00076
O37 0.00005 0.00005 0.00051
O38 0.00137 -0.00044 0.00221
Zn1 0.01922 -0.00207 0.00381
Zn2 -0.00112 -0.00605 0.00012
Sb1 -0.00225 -0.00116 0.00209
Sb2 -0.00097 -0.00159 -0.00198
Sb3 0.01119 0.00608 0.00504
Sb4 -0.08572 0.01961 0.06216
Sb5 0.00301 -0.00146 -0.01528
Sb6 -0.00242 0.00405 -0.00413
Sb7 -0.03293 -0.00645 -0.00446
Sb8 0.00335 0.00028 -0.00113
Sb9 -0.04339 -0.01099 -0.02729
Sb10 0.00619 -0.01001 0.00777
Sb11 -0.00659 -0.00111 -0.00354
Sb12 0.00378 0.00134 0.00433
Sb13 0.00211 -0.00169 0.00266
Sb14 -0.00445 0.00117 0.00059
Sb15 0.00256 0.00021 -0.00459
Sb16 -0.00013 0.00126 0.00002
Sb17 -0.00067 0.00204 0.00419
Sb18 0.00267 0.00131 -0.00482
Sb19 -0.00106 -0.00708 -0.00084
Sb20 0.00010 0.00002 -0.00286
Sb21 0.00384 -0.00286 -0.00147
Sb22 -0.00491 0.00016 -0.00156
Sb23 -0.00045 -0.00042 -0.00028
Sb24 -0.00152 -0.00272 -0.00003

O1 moved by 0.00133 0.01494 0.00001
O1 0.00292 -0.05202 0.02044
O2 -0.00234 -0.00630 -0.00192
O3 0.00439 0.00332 -0.00300
O4 0.00210 -0.00078 -0.00302
O5 -0.00241 0.00188 -0.00064
O6 0.00042 0.00042 0.00066
O7 0.00001 0.00184 -0.00162
O8 -0.00031 0.00043 -0.00104
O9 -0.00247 0.00392 -0.00271
O10 -0.00165 0.00048 -0.00012
O11 0.00285 0.00084 -0.01314
O12 0.00698 -0.00120 -0.00850
O13 -0.00135 0.00004 -0.00260
O14 0.00043 -0.00013 0.00115
O15 -0.00023 -0.00235 0.00020
O16 -0.00056 0.00065 0.00009
O17 0.00365 -0.00091 0.00177
O18 -0.01254 -0.00020 -0.00413
O19 -0.00123 -0.00142 0.00105
O20 -0.00200 0.00115 0.00133
O21 0.00010 0.00049 0.00105
O22 0.00147 -0.00058 0.00090
O23 -0.00020 -0.00132 0.00148
O24 -0.00005 -0.00022 0.00066
O25 -0.00473 0.01436 -0.01495
O26 -0.00214 0.00045 0.00063
O27 -0.00117 0.00137 0.00083
O28 -0.00217 0.00195 -0.00053
O29 -0.00080 0.00433 0.00085
O30 0.00321 -0.00076 0.00340
O31 0.00297 -0.00004 0.00250
O32 -0.00079 -0.00195 0.00112
O33 -0.00030 0.00034 0.00017
O34 0.00166 -0.00110 0.00071
O35 0.00251 0.00428 -0.00391
O36 -0.00065 0.00015 0.00015
O37 -0.00066 0.00043 0.00036
O38 -0.00170 -0.00078 0.00325
Zn1 -0.00187 -0.00149 0.00270
Zn2 -0.00039 -0.00230 0.00083
Sb1 0.00050 -0.00146 0.00204
Sb2 0.00075 -0.00235 -0.00212
Sb3 -0.00138 -0.00211 -0.00052
Sb4 -0.01274 0.02883 0.01525
Sb5 0.00156 -0.00004 -0.00233
Sb6 0.00199 -0.00469 0.00180
Sb7 -0.00153 0.01939 -0.00269
Sb8 0.00094 -0.00120 0.00170
Sb9 0.01594 0.01612 0.00541
Sb10 0.00017 -0.00353 0.00463
Sb11 0.00178 -0.00150 -0.00401
Sb12 0.00059 0.00247 0.00006
Sb13 -0.00127 -0.00241 -0.00041
Sb14 -0.00164 -0.00732 0.00180
Sb15 0.00155 0.00083 -0.00257
Sb16 -0.00271 0.00132 -0.00078
Sb17 -0.00271 -0.00133 0.00192
Sb18 0.00099 0.00172 -0.00370
Sb19 0.00316 -0.00593 0.00106
Sb20 0.00069 -0.00046 -0.00296
Sb21 0.00135 -0.00139 -0.00017
Sb22 -0.00281 -0.00015 -0.00178
Sb23 -0.00039 -0.00088 0.00137
Sb24 0.00423 -0.00121 0.00053

O1 moved by -0.00133 -0.01494 -0.00001
O1 -0.00055 0.05170 -0.01866
O2 0.00448 0.00708 -0.00393
O3 -0.00051 0.00101 0.00636
O4 0.00199 -0.00174 -0.00240
O5 -0.00239 -0.00295 -0.00058
O6 0.00017 -0.00094 0.00070
O7 -0.00015 -0.00120 -0.00135
O8 -0.00283 -0.00047 0.00119
O9 0.00125 -0.00306 -0.00143
O10 0.00039 -0.00033 0.00179
O11 -0.00254 -0.00218 0.01334
O12 -0.00693 0.00283 0.00679
O13 -0.00246 0.00101 -0.00199
O14 0.00153 -0.00208 -0.00042
O15 -0.00190 0.00166 0.00167
O16 -0.00117 -0.00115 -0.00185
O17 0.00103 0.00359 0.00096
O18 0.01035 -0.00177 0.00087
O19 0.00062 -0.00010 -0.00160
O20 -0.00267 0.00105 0.00058
O21 0.00019 -0.00035 0.00107
O22 0.00159 -0.00145 0.00010
O23 -0.00032 -0.00316 0.00216
O24 -0.00043 0.00020 0.00056
O25 0.00850 -0.00954 0.01802
O26 -0.00131 0.00158 0.00106
O27 0.00082 0.00061 -0.00033
O28 -0.00112 0.00158 0.00005
O29 -0.00237 -0.00777 -0.00155
O30 0.00108 0.00062 -0.00143
O31 0.00203 0.00031 0.00114
O32 -0.00038 -0.00217 0.00082
O33 -0.00024 0.00091 0.00066
O34 0.00208 -0.00157 -0.00003
O35 0.00189 0.00611 -0.00338
O36 -0.00111 -0.00070 -0.00104
O37 0.00031 0.00005 -0.00048
O38 0.00084 -0.00095 -0.00051
Zn1 -0.00010 0.00068 0.00211
Zn2 -0.00163 -0.00303 0.00183
Sb1 -0.00270 0.00432 0.00367
Sb2 0.00053 -0.00122 -0.00273
Sb3 0.00429 0.00166 0.00198
Sb4 0.01472 -0.02610 -0.00979
Sb5 0.00113 0.00050 -0.00544
Sb6 0.00237 0.00588 -0.00387
Sb7 -0.00384 -0.01902 -0.00398
Sb8 0.00256 -0.00016 -0.00012
Sb9 -0.02020 -0.01215 -0.00216
Sb10 -0.00160 -0.00052 0.00263
Sb11 -0.00316 0.00511 0.00412
Sb12 -0.00041 0.00163 0.00247
Sb13 -0.00069 -0.00274 -0.00027
Sb14 0.00461 0.00536 -0.00101
Sb15 0.00135 0.00039 -0.00285
Sb16 -0.00034 0.00121 0.00035
Sb17 -0.00325 0.00094 0.00232
Sb18 0.00117 0.00304 -0.00243
Sb19 -0.00279 0.00043 -0.00246
Sb20 0.00223 0.00051 -0.00085
Sb21 0.00008 0.00007 -0.00090
Sb22 -0.00272 -0.00037 0.00041
Sb23 -0.00054 -0.00059 0.00108
Sb24 -0.00084 -0.00207 -0.00107

O1 moved by 0.00375 0.00517 0.01357
O1 -0.00644 0.00133 -0.17622
O2 0.02149 -0.00450 -0.01454
O3 0.01268 0.00364 -0.01419
O4 0.00269 -0.00068 -0.00521
O5 -0.00106 0.00036 -0.00282
O6 0.00111 0.00024 0.00259
O7 -0.00053 -0.00011 -0.00238
O8 -0.00424 -0.00164 0.00352
O9 -0.00349 0.00164 -0.00382
O10 0.00222 -0.00286 0.00409
O11 0.00094 -0.01497 0.01748
O12 -0.00271 -0.01288 -0.01148
O13 -0.00265 -0.00064 -0.00298
O14 0.00109 -0.00328 -0.00179
O15 -0.02171 -0.00414 0.01500
O16 0.00007 0.00170 -0.00060
O17 0.02027 -0.01916 0.01056
O18 -0.00536 -0.00410 -0.00496
O19 -0.00104 -0.00108 0.00102
O20 -0.00108 0.00149 0.00473
O21 0.00186 0.00239 0.00339
O22 0.00179 -0.00071 0.00080
O23 0.00014 -0.00225 0.00287
O24 -0.00269 -0.00115 0.00681
O25 -0.00039 -0.00850 0.00070
O26 -0.00001 -0.00364 0.00436
O27 0.00135 -0.00094 -0.00218
O28 -0.00021 0.00053 0.00153
O29 -0.00416 -0.00075 -0.00172
O30 0.00153 0.00111 0.00303
O31 0.00274 0.00046 0.00466
O32 -0.00051 -0.00189 0.00235
O33 -0.00018 0.00101 0.00215
O34 0.00113 0.00021 0.00095
O35 0.00198 0.00567 -0.00363
O36 -0.00079 0.00060 0.00035
O37 -0.00031 0.00221 0.00240
O38 -0.00156 -0.00066 0.00200
Zn1 -0.00717 -0.00054 0.00465
Zn2 -0.00070 -0.00305 0.00163
Sb1 -0.00103 -0.00056 0.00522
Sb2 0.00193 -0.00081 -0.00780
Sb3 0.00332 0.00081 0.00710
Sb4 -0.04108 0.02326 0.09672
Sb5 0.00689 0.00025 -0.00087
Sb6 0.00276 0.01235 -0.00247
Sb7 0.00227 0.02252 0.04520
Sb8 0.00304 -0.00011 -0.00110
Sb9 0.02111 0.01044 0.03241
Sb10 -0.00021 0.00075 0.00534
Sb11 0.00347 0.00106 0.00061
Sb12 0.00182 0.00125 -0.00112
Sb13 -0.00413 -0.00098 -0.01065
Sb14 0.00453 -0.00134 0.00581
Sb15 -0.00032 0.00139 -0.00697
Sb16 -0.00260 -0.00131 -0.00436
Sb17 -0.00301 -0.00296 0.00293
Sb18 0.00020 0.00159 -0.00555
Sb19 0.00074 0.00545 -0.00169
Sb20 0.00069 -0.00132 -0.00572
Sb21 -0.00182 0.00212 0.00267
Sb22 -0.00162 -0.00283 -0.00426
Sb23 -0.00054 -0.00117 -0.00065
Sb24 -0.00252 -0.00032 -0.00591

O1 moved by -0.00375 -0.00517 -0.01357
O1 0.00263 -0.00036 0.17749
O2 -0.01916 0.00512 0.00877
O3 -0.00877 0.00072 0.01742
O4 0.00141 -0.00186 -0.00022
O5 -0.00376 -0.00140 0.00161
O6 -0.00053 -0.00076 -0.00123
O7 0.00039 0.00075 -0.00059
O8 0.00112 0.00161 -0.00337
O9 0.00226 -0.00079 -0.00032
O10 -0.00350 0.00303 -0.00242
O11 -0.00053 0.01398 -0.01750
O12 0.00260 0.01460 0.00997
O13 -0.00112 0.00169 -0.00161
O14 0.00090 0.00102 0.00247
O15 0.01925 0.00337 -0.01279
O16 -0.00173 -0.00218 -0.00114
O17 -0.01534 0.02152 -0.00773
O18 0.00344 0.00177 0.00162
O19 0.00044 -0.00045 -0.00151
O20 -0.00358 0.00071 -0.00280
O21 -0.00158 -0.00222 -0.00127
O22 0.00128 -0.00133 0.00022
O23 -0.00066 -0.00223 0.00078
O24 0.00220 0.00111 -0.00554
O25 0.00396 0.01358 0.00189
O26 -0.00345 0.00563 -0.00267
O27 -0.00171 0.00290 0.00268
O28 -0.00309 0.00299 -0.00201
O29 0.00095 -0.00278 0.00098
O30 0.00273 -0.00122 -0.00113
O31 0.00225 -0.00018 -0.00103
O32 -0.00065 -0.00224 -0.00042
O33 -0.00035 0.00025 -0.00131
O34 0.00261 -0.00288 -0.00025
O35 0.00242 0.00474 -0.00366
O36 -0.00097 -0.00117 -0.00122
O37 -0.00004 -0.00172 -0.00253
O38 0.00072 -0.00107 0.00068
Zn1 0.00512 -0.00027 0.00016
Zn2 -0.00133 -0.00228 0.00107
Sb1 -0.00113 0.00342 0.00046
Sb2 -0.00063 -0.00275 0.00291
Sb3 -0.00041 -0.00125 -0.00562
Sb4 0.04726 -0.02059 -0.09522
Sb5 -0.00422 0.00018 -0.00685
Sb6 0.00159 -0.01120 0.00028
Sb7 -0.00508 -0.02323 -0.04775
Sb8 0.00044 -0.00125 0.00265
Sb9 -0.02606 -0.00648 -0.02858
Sb10 -0.00130 -0.00469 0.00187
Sb11 -0.00483 0.00259 -0.00040
Sb12 -0.00168 0.00285 0.00362
Sb13 0.00215 -0.00413 0.00991
Sb14 -0.00157 -0.00066 -0.00500
Sb15 0.00321 -0.00017 0.00157
Sb16 -0.00045 0.00378 0.00392
Sb17 -0.00296 0.00256 0.00130
Sb18 0.00194 0.00319 -0.00059
Sb19 -0.00026 -0.01089 0.00034
Sb20 0.00224 0.00138 0.00190
Sb21 0.00323 -0.00337 -0.00370
Sb22 -0.00389 0.00227 0.00292
Sb23 -0.00039 -0.00030 0.00312
Sb24 0.00595 -0.00295 0.00537

O2 moved by 0.01500 0.00001 0.00000
O1 0.07003 -0.00938 0.00785
O2 -0.32335 0.07544 0.06277
O3 0.03022 0.00513 0.00716
O4 0.00888 -0.01118 -0.00207
O5 -0.00403 -0.00009 0.00019
O6 0.00064 -0.00028 0.00050
O7 -0.00109 0.00297 -0.00414
O8 -0.00272 -0.00032 0.00065
O9 0.00109 0.00126 -0.00123
O10 -0.00009 -0.00035 0.00076
O11 0.00398 -0.00776 0.00250
O12 -0.00705 -0.00101 -0.00288
O13 -0.00038 0.00298 -0.00244
O14 0.00175 -0.00227 0.00070
O15 0.01053 0.00013 -0.00003
O16 0.01094 -0.00460 -0.01573
O17 -0.00525 -0.00048 0.00953
O18 0.00120 -0.00465 -0.00140
O19 0.00164 0.00027 -0.00090
O20 -0.00301 0.00124 0.00050
O21 -0.00037 -0.00025 0.00111
O22 -0.00063 -0.00145 -0.00056
O23 -0.00047 -0.00234 0.00193
O24 -0.00145 0.00104 -0.00115
O25 0.00628 0.01552 -0.00119
O26 -0.00237 0.00071 0.00129
O27 -0.00323 0.00166 0.00166
O28 -0.00122 0.00167 -0.00028
O29 -0.00110 -0.00039 -0.00048
O30 0.00204 -0.00082 0.00012
O31 0.00236 0.00028 0.00186
O32 -0.00056 -0.00219 0.00175
O33 -0.00051 0.00061 0.00002
O34 0.00256 -0.00174 -0.00374
O35 0.00234 0.00587 -0.00292
O36 -0.00173 0.00064 -0.00079
O37 0.00053 -0.00028 -0.00106
O38 0.00001 -0.00092 0.00138
Zn1 0.10834 -0.05144 0.00157
Zn2 -0.00187 -0.00272 0.00073
Sb1 0.00286 0.00004 0.00323
Sb2 -0.00059 -0.00115 -0.00098
Sb3 0.00514 -0.00892 0.00548
Sb4 0.02486 0.00686 0.00832
Sb5 -0.00288 0.00001 -0.00915
Sb6 0.00404 0.00360 -0.00089
Sb7 0.09353 -0.00829 -0.08370
Sb8 0.00273 -0.00028 0.00131
Sb9 -0.02867 0.00228 0.01009
Sb10 -0.00480 -0.00109 0.00242
Sb11 -0.00158 0.00320 0.00019
Sb12 -0.00075 -0.00192 0.00808
Sb13 0.00020 -0.00327 -0.00175
Sb14 -0.00291 -0.00492 -0.00248
Sb15 0.00225 0.00075 -0.00332
Sb16 -0.00020 0.00128 0.00015
Sb17 -0.00427 0.00465 0.00639
Sb18 0.00267 0.00181 -0.00233
Sb19 0.00670 -0.00636 0.00203
Sb20 0.00128 -0.00040 -0.00219
Sb21 0.00244 0.00352 -0.00634
Sb22 -0.00360 0.00089 0.00112
Sb23 -0.00114 -0.00085 0.00132
Sb24 -0.00021 -0.00195 -0.00053

O2 moved by -0.01500 -0.00001 0.00000
O1 -0.07090 0.01002 -0.00552
O2 0.32195 -0.06954 -0.07297
O3 -0.02606 -0.00076 -0.00342
O4 -0.00468 0.00856 -0.00336
O5 -0.00074 -0.00093 -0.00142
O6 -0.00004 -0.00023 0.00086
O7 0.00093 -0.00230 0.00116
O8 -0.00043 0.00027 -0.00047
O9 -0.00225 -0.00040 -0.00289
O10 -0.00114 0.00050 0.00094
O11 -0.00356 0.00630 -0.00213
O12 0.00697 0.00246 0.00146
O13 -0.00344 -0.00184 -0.00214
O14 0.00022 0.00005 0.00003
O15 -0.01256 -0.00086 0.00200
O16 -0.01250 0.00398 0.01372
O17 0.00992 0.00303 -0.00686
O18 -0.00321 0.00261 -0.00191
O19 -0.00221 -0.00177 0.00033
O20 -0.00167 0.00096 0.00144
O21 0.00065 0.00041 0.00101
O22 0.00364 -0.00061 0.00157
O23 -0.00006 -0.00214 0.00173
O24 0.00096 -0.00106 0.00238
O25 -0.00265 -0.01036 0.00398
O26 -0.00109 0.00131 0.00039
O27 0.00283 0.00032 -0.00117
O28 -0.00205 0.00185 -0.00020
O29 -0.00207 -0.00314 -0.00025
O30 0.00224 0.00069 0.00181
O31 0.00265 0.00000 0.00180
O32 -0.00061 -0.00192 0.00019
O33 -0.00004 0.00065 0.00083
O34 0.00120 -0.00095 0.00439
O35 0.00206 0.00458 -0.00433
O36 -0.00004 -0.00120 -0.00006
O37 -0.00087 0.00076 0.00092
O38 -0.00084 -0.00080 0.00131
Zn1 -0.10012 0.04523 0.00298
Zn2 -0.00016 -0.00264 0.00194
Sb1 -0.00498 0.00280 0.00245
Sb2 0.00185 -0.00241 -0.00388
Sb3 -0.00205 0.00834 -0.00398
Sb4 -0.02285 -0.00397 -0.00502
Sb5 0.00552 0.00042 0.00127
Sb6 0.00028 -0.00236 -0.00126
Sb7 -0.10283 0.00833 0.08326
Sb8 0.00080 -0.00108 0.00024
Sb9 0.02412 0.00152 -0.00707
Sb10 0.00332 -0.00300 0.00483
Sb11 0.00012 0.00038 -0.00003
Sb12 0.00092 0.00599 -0.00547
Sb13 -0.00214 -0.00185 0.00106
Sb14 0.00579 0.00294 0.00330
Sb15 0.00066 0.00047 -0.00211
Sb16 -0.00281 0.00122 -0.00058
Sb17 -0.00168 -0.00497 -0.00213
Sb18 -0.00048 0.00295 -0.00382
Sb19 -0.00625 0.00087 -0.00338
Sb20 0.00163 0.00045 -0.00166
Sb21 -0.00098 -0.00479 0.00527
Sb22 -0.00195 -0.00141 -0.00246
Sb23 0.00021 -0.00062 0.00114
Sb24 0.00355 -0.00135 0.00000

O2 moved by 0.00133 0.01494 0.00001
O1 -0.00747 -0.00624 0.00281
O2 0.04412 -0.06292 0.01970
O3 0.00146 0.00108 0.00394
O4 -0.00330 0.00675 -0.00280
O5 -0.00045 -0.00014 -0.00081
O6 0.00031 0.00022 0.00056
O7 -0.00089 0.01316 -0.00700
O8 -0.00158 0.00067 -0.00187
O9 -0.00017 0.00241 -0.00178
O10 -0.00162 -0.00048 -0.00042
O11 0.00123 -0.00455 0.00027
O12 -0.00734 0.01612 -0.01905
O13 0.00226 0.00136 -0.00361
O14 0.00168 0.00139 0.00127
O15 -0.00268 -0.00060 0.00097
O16 -0.00306 -0.00168 0.00172
O17 0.00365 0.00188 -0.01224
O18 -0.00056 -0.00108 -0.00161
O19 -0.00060 -0.00113 -0.00041
O20 -0.00194 0.00095 0.00168
O21 0.00027 0.00066 0.00132
O22 0.00085 -0.00051 0.00213
O23 -0.00046 -0.00124 0.00155
O24 0.00105 -0.00077 0.00036
O25 0.00912 0.00207 -0.00762
O26 -0.00230 0.00201 -0.00032
O27 0.00011 0.00315 0.00083
O28 -0.00171 0.00172 -0.00059
O29 -0.00103 0.00028 0.00047
O30 0.00221 0.00010 0.00159
O31 0.00273 0.00023 0.00253
O32 -0.00089 -0.00176 0.00092
O33 -0.00034 0.00020 -0.00021
O34 0.00197 -0.00205 0.00133
O35 0.00219 0.00535 -0.00326
O36 -0.00005 0.00033 0.00187
O37 -0.00032 0.00055 0.00019
O38 -0.00074 -0.00058 0.00209
Zn1 -0.03672 0.01810 -0.00073
Zn2 -0.00097 -0.00308 0.00101
Sb1 -0.00275 -0.00433 -0.00040
Sb2 0.00076 -0.00234 -0.00224
Sb3 -0.00380 -0.01365 0.00701
Sb4 0.00676 0.01889 0.01065
Sb5 0.00170 0.00066 -0.00472
Sb6 0.00857 -0.00110 0.00340
Sb7 -0.00504 0.02642 -0.00148
Sb8 0.00096 -0.00139 0.00302
Sb9 -0.00122 0.00203 0.00121
Sb10 -0.00355 -0.00461 0.00253
Sb11 0.00043 -0.00064 -0.00078
Sb12 0.00006 0.00349 0.00048
Sb13 -0.00020 -0.00128 0.00337
Sb14 0.00019 -0.00336 -0.00006
Sb15 0.00177 0.00020 -0.00253
Sb16 -0.00213 0.00071 -0.00182
Sb17 -0.00187 0.00015 -0.00040
Sb18 0.00086 0.00214 -0.00421
Sb19 0.00008 -0.00647 0.00001
Sb20 0.00090 0.00010 -0.00258
Sb21 0.00113 -0.00492 0.00287
Sb22 -0.00284 -0.00066 -0.00157
Sb23 -0.00047 -0.00075 0.00157
Sb24 0.00170 -0.00124 -0.00009

O2 moved by -0.00133 -0.01494 -0.00001
O1 0.00968 0.00624 -0.00005
O2 -0.04325 0.06272 -0.02482
O3 0.00231 0.00322 -0.00050
O4 0.00744 -0.00936 -0.00264
O5 -0.00442 -0.00086 -0.00039
O6 0.00028 -0.00073 0.00080
O7 0.00072 -0.01244 0.00390
O8 -0.00157 -0.00071 0.00200
O9 -0.00100 -0.00155 -0.00233
O10 0.00036 0.00062 0.00208
O11 -0.00086 0.00308 0.00011
O12 0.00709 -0.01411 0.01702
O13 -0.00597 -0.00030 -0.00100
O14 0.00032 -0.00361 -0.00053
O15 0.00058 -0.00012 0.00089
O16 0.00131 0.00119 -0.00347
O17 0.00110 0.00068 0.01519
O18 -0.00142 -0.00111 -0.00169
O19 0.00001 -0.00038 -0.00014
O20 -0.00274 0.00126 0.00022
O21 0.00001 -0.00052 0.00080
O22 0.00224 -0.00152 -0.00115
O23 -0.00006 -0.00322 0.00209
O24 -0.00154 0.00076 0.00086
O25 -0.00561 0.00310 0.01045
O26 -0.00116 0.00000 0.00201
O27 -0.00049 -0.00114 -0.00029
O28 -0.00157 0.00180 0.00011
O29 -0.00215 -0.00380 -0.00120
O30 0.00205 -0.00024 0.00035
O31 0.00226 0.00004 0.00111
O32 -0.00028 -0.00236 0.00101
O33 -0.00020 0.00104 0.00103
O34 0.00178 -0.00062 -0.00065
O35 0.00222 0.00504 -0.00403
O36 -0.00174 -0.00086 -0.00281
O37 -0.00003 -0.00008 -0.00033
O38 -0.00009 -0.00114 0.00062
Zn1 0.03528 -0.01817 0.00561
Zn2 -0.00106 -0.00225 0.00166
Sb1 0.00067 0.00707 0.00614
Sb2 0.00051 -0.00123 -0.00260
Sb3 0.00666 0.01302 -0.00536
Sb4 -0.00389 -0.01615 -0.00610
Sb5 0.00095 -0.00021 -0.00305
Sb6 -0.00410 0.00231 -0.00546
Sb7 0.00047 -0.02601 -0.00583
Sb8 0.00253 0.00003 -0.00141
Sb9 -0.00361 0.00182 0.00195
Sb10 0.00201 0.00056 0.00469
Sb11 -0.00182 0.00424 0.00094
Sb12 0.00011 0.00061 0.00207
Sb13 -0.00174 -0.00387 -0.00406
Sb14 0.00272 0.00134 0.00085
Sb15 0.00114 0.00102 -0.00289
Sb16 -0.00089 0.00181 0.00139
Sb17 -0.00411 -0.00056 0.00466
Sb18 0.00131 0.00261 -0.00191
Sb19 0.00041 0.00098 -0.00140
Sb20 0.00205 -0.00006 -0.00124
Sb21 0.00028 0.00362 -0.00396
Sb22 -0.00269 0.00015 0.00023
Sb23 -0.00047 -0.00071 0.00090
Sb24 0.00167 -0.00204 -0.00045

O2 moved by 0.00375 0.00517 0.01357
O1 0.02302 -0.00412 -0.01100
O2 0.00966 0.00923 -0.14750
O3 0.01218 0.00388 0.00098
O4 0.00160 -0.00018 -0.00656
O5 0.00137 -0.00075 -0.00385
O6 0.00206 0.00193 0.00317
O7 -0.00131 0.00665 -0.00567
O8 -0.00380 -0.00101 0.00373
O9 -0.00153 0.00002 -0.00339
O10 0.00286 -0.00324 0.00502
O11 0.01499 -0.02732 0.00599
O12 -0.00074 -0.01063 -0.00069
O13 -0.00268 -0.00006 -0.00363
O14 0.00134 -0.00173 -0.00099
O15 -0.00871 -0.00004 -0.00218
O16 -0.00651 0.00174 0.00364
O17 0.00325 -0.00833 0.02010
O18 -0.00072 -0.00056 -0.00312
O19 -0.00060 -0.00099 -0.00001
O20 -0.00172 0.00132 0.00450
O21 0.00145 0.00161 0.00333
O22 0.00053 -0.00061 0.00120
O23 -0.00007 -0.00163 0.00330
O24 -0.00272 -0.00054 0.00718
O25 -0.00058 -0.01360 -0.00644
O26 0.00016 -0.00380 0.00415
O27 0.00141 0.00003 -0.00193
O28 -0.00019 0.00111 0.00156
O29 -0.00380 -0.00372 -0.00202
O30 0.00169 0.00128 0.00255
O31 0.00355 0.00045 0.00613
O32 -0.00086 -0.00180 0.00256
O33 -0.00053 0.00088 0.00221
O34 0.00138 -0.00005 0.00150
O35 0.00202 0.00695 -0.00218
O36 -0.00105 0.00190 0.00155
O37 -0.00020 0.00182 0.00223
O38 -0.00057 -0.00058 0.00180
Zn1 0.00455 -0.00607 0.01065
Zn2 -0.00109 -0.00391 0.00111
Sb1 -0.00194 -0.00287 0.00511
Sb2 0.00074 -0.00148 -0.00798
Sb3 0.00458 -0.00167 0.01314
Sb4 -0.00438 0.03427 0.03437
Sb5 0.00269 0.00008 -0.00942
Sb6 0.00322 0.01020 -0.00397
Sb7 -0.03935 0.01598 0.08991
Sb8 0.00341 -0.00018 -0.00097
Sb9 -0.01236 0.00035 0.01130
Sb10 -0.00039 -0.00171 0.00548
Sb11 0.00126 0.00071 0.00185
Sb12 0.00197 0.00253 -0.00129
Sb13 -0.00427 -0.00199 -0.00982
Sb14 0.00402 0.00154 0.00582
Sb15 0.00027 0.00164 -0.00702
Sb16 -0.00250 -0.00084 -0.00496
Sb17 -0.00219 -0.00291 0.00399
Sb18 0.00155 0.00090 -0.00638
Sb19 0.00071 0.00557 -0.00157
Sb20 0.00056 -0.00208 -0.00703
Sb21 -0.00112 0.00092 0.00169
Sb22 -0.00271 -0.00245 -0.00467
Sb23 -0.00035 -0.00092 -0.00085
Sb24 -0.00255 -0.00110 -0.00571

O2 moved by -0.00375 -0.00517 -0.01357
O1 -0.02102 0.00430 0.01371
O2 -0.00147 -0.00897 0.14285
O3 -0.00849 0.00042 0.00243
O4 0.00240 -0.00224 0.00116
O5 -0.00622 -0.00025 0.00266
O6 -0.00149 -0.00248 -0.00182
O7 0.00117 -0.00606 0.00272
O8 0.00068 0.00097 -0.00359
O9 0.00034 0.00084 -0.00073
O10 -0.00413 0.00341 -0.00336
O11 -0.01488 0.02629 -0.00571
O12 0.00068 0.01232 -0.00079
O13 -0.00111 0.00111 -0.00095
O14 0.00063 -0.00047 0.00170
O15 0.00653 -0.00067 0.00405
O16 0.00482 -0.00227 -0.00536
O17 0.00140 0.01063 -0.01715
O18 -0.00129 -0.00158 -0.00017
O19 0.00000 -0.00053 -0.00053
O20 -0.00294 0.00088 -0.00258
O21 -0.00118 -0.00146 -0.00123
O22 0.00254 -0.00143 -0.00018
O23 -0.00045 -0.00286 0.00035
O24 0.00224 0.00052 -0.00597
O25 0.00434 0.01875 0.00905
O26 -0.00362 0.00581 -0.00246
O27 -0.00178 0.00195 0.00244
O28 -0.00311 0.00242 -0.00206
O29 0.00061 0.00020 0.00127
O30 0.00258 -0.00139 -0.00064
O31 0.00144 -0.00017 -0.00252
O32 -0.00029 -0.00232 -0.00066
O33 0.00000 0.00037 -0.00138
O34 0.00236 -0.00264 -0.00080
O35 0.00239 0.00344 -0.00511
O36 -0.00071 -0.00249 -0.00243
O37 -0.00015 -0.00135 -0.00238
O38 -0.00026 -0.00114 0.00087
Zn1 -0.00734 0.00561 -0.00615
Zn2 -0.00094 -0.00143 0.00158
Sb1 -0.00021 0.00567 0.00053
Sb2 0.00054 -0.00208 0.00314
Sb3 -0.00165 0.00132 -0.01170
Sb4 0.00536 -0.03145 -0.03314
Sb5 -0.00004 0.00038 0.00167
Sb6 0.00112 -0.00901 0.00185
Sb7 0.03101 -0.01600 -0.09420
Sb8 0.00008 -0.00118 0.00253
Sb9 0.00763 0.00349 -0.00816
Sb10 -0.00108 -0.00234 0.00175
Sb11 -0.00267 0.00288 -0.00166
Sb12 -0.00183 0.00159 0.00381
Sb13 0.00233 -0.00315 0.00913
Sb14 -0.00111 -0.00356 -0.00505
Sb15 0.00263 -0.00043 0.00165
Sb16 -0.00052 0.00334 0.00455
Sb17 -0.00376 0.00256 0.00018
Sb18 0.00060 0.00391 0.00025
Sb19 -0.00019 -0.01106 0.00027
Sb20 0.00240 0.00218 0.00325
Sb21 0.00254 -0.00226 -0.00268
Sb22 -0.00281 0.00192 0.00335
Sb23 -0.00058 -0.00055 0.00334
Sb24 0.00596 -0.00220 0.00521

O3 moved by 0.01500 0.00001 0.00000
O1 0.02782 0.00013 0.00574
O2 0.02912 -0.00257 0.00175
O3 -0.20951 -0.04603 -0.13450
O4 0.00213 0.01138 0.00135
O5 -0.00024 -0.00096 -0.00122
O6 0.00019 -0.00019 0.00069
O7 0.00053 -0.00061 -0.00038
O8 -0.00091 0.00007 -0.00028
O9 -0.00089 0.00029 -0.00254
O10 -0.00067 0.00034 0.00083
O11 0.00212 -0.00042 -0.00089
O12 0.00165 0.00131 0.00068
O13 -0.00397 -0.00328 -0.00038
O14 -0.00047 0.00137 0.00137
O15 0.04905 -0.00094 0.02445
O16 -0.00281 0.00164 0.00983
O17 0.00829 0.00207 -0.00158
O18 -0.00214 0.01172 -0.00213
O19 -0.00226 -0.00061 -0.00309
O20 -0.00225 0.00096 0.00052
O21 0.00001 0.00003 0.00078
O22 0.00227 -0.00063 0.00160
O23 -0.00023 -0.00219 0.00239
O24 -0.00013 -0.00028 0.00014
O25 0.00476 0.00201 0.00220
O26 -0.00136 0.00116 0.00018
O27 0.00162 0.00113 -0.00034
O28 -0.00183 0.00212 -0.00056
O29 -0.00013 -0.00121 0.00084
O30 0.00317 -0.00042 0.00168
O31 0.00332 -0.00014 0.00159
O32 -0.00105 -0.00156 0.00059
O33 -0.00037 0.00053 0.00078
O34 0.00110 -0.00153 0.00260
O35 -0.00246 0.00901 -0.00312
O36 -0.00030 -0.00042 0.00016
O37 -0.00063 0.00062 0.00052
O38 0.00003 -0.00012 0.00212
Zn1 0.05253 0.03758 0.03269
Zn2 0.00039 -0.00411 0.00125
Sb1 -0.00428 0.00150 0.00204
Sb2 0.00065 -0.00217 -0.00266
Sb3 -0.00131 0.00297 -0.00180
Sb4 -0.00827 0.00340 0.00102
Sb5 0.06485 -0.00561 0.06624
Sb6 0.00095 -0.00046 -0.00079
Sb7 -0.02176 0.00500 -0.00117
Sb8 0.00145 -0.00062 0.00024
Sb9 0.01117 -0.00852 -0.01073
Sb10 0.00676 -0.00597 0.00542
Sb11 -0.00349 -0.00069 -0.00169
Sb12 0.00268 0.00487 -0.00181
Sb13 -0.00052 -0.00229 0.00335
Sb14 0.00014 0.00166 0.00102
Sb15 0.00154 0.00042 -0.00231
Sb16 -0.00231 0.00224 0.00096
Sb17 -0.00004 -0.00199 -0.00217
Sb18 0.00058 0.00227 -0.00416
Sb19 -0.00322 -0.00364 -0.00166
Sb20 0.00116 0.00048 -0.00147
Sb21 0.00010 -0.00631 0.00409
Sb22 -0.00387 -0.00098 -0.00233
Sb23 0.00012 -0.00066 0.00113
Sb24 0.00140 -0.00216 0.00096

O3 moved by -0.01500 -0.00001 0.00000
O1 -0.02591 -0.00001 -0.00306
O2 -0.02717 0.00330 -0.00777
O3 0.21226 0.05343 0.14072
O4 0.00198 -0.01394 -0.00682
O5 -0.00457 -0.00005 0.00000
O6 0.00039 -0.00033 0.00067
O7 -0.00067 0.00127 -0.00261
O8 -0.00221 -0.00011 0.00043
O9 -0.00029 0.00058 -0.00158
O10 -0.00060 -0.00018 0.00084
O11 -0.00181 -0.00085 0.00124
O12 -0.00175 0.00031 -0.00227
O13 0.00021 0.00434 -0.00420
O14 0.00245 -0.00361 -0.00063
O15 -0.04914 0.00033 -0.02160
O16 0.00105 -0.00220 -0.01164
O17 -0.00362 0.00041 0.00443
O18 0.00014 -0.01377 -0.00118
O19 0.00166 -0.00090 0.00253
O20 -0.00240 0.00124 0.00141
O21 0.00030 0.00013 0.00134
O22 0.00078 -0.00141 -0.00062
O23 -0.00028 -0.00229 0.00119
O24 -0.00036 0.00026 0.00111
O25 -0.00111 0.00309 0.00049
O26 -0.00209 0.00083 0.00152
O27 -0.00198 0.00085 0.00084
O28 -0.00148 0.00140 0.00007
O29 -0.00307 -0.00232 -0.00159
O30 0.00109 0.00031 0.00027
O31 0.00168 0.00042 0.00205
O32 -0.00011 -0.00258 0.00132
O33 -0.00017 0.00074 0.00005
O34 0.00264 -0.00115 -0.00193
O35 0.00686 0.00121 -0.00429
O36 -0.00146 -0.00015 -0.00105
O37 0.00027 -0.00012 -0.00067
O38 -0.00089 -0.00159 0.00059
Zn1 -0.05780 -0.04185 -0.03147
Zn2 -0.00237 -0.00114 0.00140
Sb1 0.00214 0.00135 0.00365
Sb2 0.00065 -0.00139 -0.00221
Sb3 0.00425 -0.00349 0.00330
Sb4 0.01110 -0.00091 0.00348
Sb5 -0.06230 0.00610 -0.07207
Sb6 0.00340 0.00162 -0.00132
Sb7 0.01642 -0.00460 -0.00525
Sb8 0.00203 -0.00077 0.00136
Sb9 -0.01316 0.01275 0.01217
Sb10 -0.00821 0.00192 0.00180
Sb11 0.00207 0.00426 0.00186
Sb12 -0.00250 -0.00077 0.00436
Sb13 -0.00149 -0.00284 -0.00413
Sb14 0.00280 -0.00364 -0.00021
Sb15 0.00133 0.00081 -0.00310
Sb16 -0.00076 0.00026 -0.00141
Sb17 -0.00590 0.00163 0.00641
Sb18 0.00157 0.00251 -0.00192
Sb19 0.00370 -0.00177 0.00030
Sb20 0.00176 -0.00042 -0.00235
Sb21 0.00129 0.00504 -0.00512
Sb22 -0.00164 0.00043 0.00097
Sb23 -0.00103 -0.00084 0.00136
Sb24 0.00200 -0.00113 -0.00148

O3 moved by 0.00133 0.01494 0.00001
O1 0.00842 0.00077 0.00163
O2 0.00658 -0.00125 -0.00092
O3 -0.06473 -0.07564 -0.03662
O4 0.00396 0.01385 0.00160
O5 -0.00253 -0.00011 -0.00036
O6 -0.00008 -0.00047 0.00058
O7 -0.00047 0.00260 -0.00247
O8 -0.00110 0.00010 -0.00050
O9 -0.00005 0.00214 -0.00171
O10 -0.00098 0.00017 0.00037
O11 0.00019 -0.00062 -0.00047
O12 -0.00051 0.00030 -0.00156
O13 -0.00386 0.00535 -0.00610
O14 0.00022 0.00310 0.00192
O15 0.01472 -0.00953 0.00979
O16 -0.00127 -0.00073 0.00481
O17 0.00490 0.00123 0.00023
O18 0.00506 0.00227 -0.00789
O19 -0.00075 -0.00101 -0.00052
O20 -0.00213 0.00102 0.00185
O21 0.00040 0.00074 0.00126
O22 0.00259 -0.00097 0.00172
O23 0.00016 -0.00241 -0.00005
O24 0.00031 -0.00019 0.00034
O25 0.00228 0.00171 0.00152
O26 -0.00147 0.00120 0.00025
O27 0.00179 0.00166 0.00015
O28 -0.00194 0.00194 -0.00057
O29 -0.00100 -0.00053 0.00025
O30 0.00210 0.00007 0.00153
O31 0.00243 0.00026 0.00251
O32 -0.00060 -0.00090 0.00062
O33 -0.00015 0.00088 0.00011
O34 0.00175 -0.00176 0.00162
O35 0.00823 0.00095 0.01511
O36 -0.00067 -0.00053 0.00008
O37 -0.00061 0.00099 0.00016
O38 0.00007 -0.00032 0.00214
Zn1 0.05005 0.03530 0.03203
Zn2 -0.00147 -0.00719 -0.00005
Sb1 -0.00253 -0.00006 0.00200
Sb2 0.00112 -0.00189 -0.00202
Sb3 0.00573 -0.00277 0.00217
Sb4 -0.00066 0.00244 0.00266
Sb5 -0.00740 0.03315 -0.03276
Sb6 0.00223 0.00008 0.00005
Sb7 -0.00748 0.00285 -0.00374
Sb8 0.00144 -0.00134 0.00202
Sb9 -0.01765 0.01378 0.01078
Sb10 -0.00085 -0.00860 0.00447
Sb11 -0.00207 -0.00036 -0.00135
Sb12 0.00065 0.00354 0.00002
Sb13 -0.00161 -0.00224 0.00084
Sb14 0.00182 -0.00197 0.00095
Sb15 0.00118 -0.00025 -0.00260
Sb16 -0.00072 0.00038 -0.00132
Sb17 -0.00139 -0.00060 -0.00272
Sb18 0.00026 0.00409 -0.00467
Sb19 -0.00137 -0.00321 -0.00107
Sb20 0.00159 0.00049 -0.00232
Sb21 -0.00101 -0.00753 0.00436
Sb22 -0.00297 -0.00067 -0.00203
Sb23 -0.00029 -0.00203 0.00166
Sb24 0.00213 -0.00175 0.00023

O3 moved by -0.00133 -0.01494 -0.00001
O1 -0.00663 -0.00063 0.00105
O2 -0.00428 0.00193 -0.00495
O3 0.07184 0.08005 0.04337
O4 0.00010 -0.01663 -0.00714
O5 -0.00227 -0.00091 -0.00087
O6 0.00066 -0.00005 0.00078
O7 0.00031 -0.00194 -0.00051
O8 -0.00204 -0.00014 0.00065
O9 -0.00112 -0.00129 -0.00241
O10 -0.00028 -0.00001 0.00130
O11 0.00012 -0.00070 0.00084
O12 0.00040 0.00128 -0.00002
O13 0.00002 -0.00423 0.00144
O14 0.00176 -0.00533 -0.00120
O15 -0.01699 0.00863 -0.00794
O16 -0.00047 0.00022 -0.00663
O17 -0.00022 0.00136 0.00256
O18 -0.00685 -0.00431 0.00445
O19 0.00017 -0.00051 0.00000
O20 -0.00254 0.00118 0.00007
O21 -0.00012 -0.00060 0.00086
O22 0.00045 -0.00107 -0.00073
O23 -0.00068 -0.00207 0.00368
O24 -0.00078 0.00017 0.00090
O25 0.00139 0.00348 0.00118
O26 -0.00200 0.00081 0.00145
O27 -0.00222 0.00032 0.00036
O28 -0.00134 0.00158 0.00008
O29 -0.00218 -0.00301 -0.00098
O30 0.00218 -0.00020 0.00041
O31 0.00257 0.00001 0.00112
O32 -0.00056 -0.00323 0.00133
O33 -0.00039 0.00037 0.00072
O34 0.00199 -0.00091 -0.00096
O35 -0.00384 0.00949 -0.02212
O36 -0.00110 -0.00004 -0.00097
O37 0.00026 -0.00051 -0.00030
O38 -0.00090 -0.00141 0.00056
Zn1 -0.05460 -0.03648 -0.02904
Zn2 -0.00057 0.00185 0.00267
Sb1 0.00041 0.00289 0.00369
Sb2 0.00016 -0.00167 -0.00283
Sb3 -0.00273 0.00230 -0.00068
Sb4 0.00348 0.00009 0.00175
Sb5 0.00948 -0.03228 0.02361
Sb6 0.00213 0.00111 -0.00216
Sb7 0.00224 -0.00258 -0.00272
Sb8 0.00206 -0.00003 -0.00044
Sb9 0.01283 -0.00977 -0.00749
Sb10 -0.00064 0.00452 0.00281
Sb11 0.00063 0.00397 0.00150
Sb12 -0.00049 0.00055 0.00253
Sb13 -0.00037 -0.00292 -0.00156
Sb14 0.00107 -0.00004 -0.00015
Sb15 0.00172 0.00147 -0.00282
Sb16 -0.00230 0.00214 0.00089
Sb17 -0.00458 0.00021 0.00703
Sb18 0.00191 0.00069 -0.00146
Sb19 0.00186 -0.00227 -0.00030
Sb20 0.00134 -0.00044 -0.00150
Sb21 0.00250 0.00630 -0.00547
Sb22 -0.00255 0.00015 0.00069
Sb23 -0.00065 0.00056 0.00080
Sb24 0.00126 -0.00153 -0.00077

O3 moved by 0.00375 0.00517 0.01357
O1 -0.01416 -0.00182 -0.00609
O2 0.01399 0.00071 -0.00383
O3 -0.19307 -0.05765 -0.29510
O4 0.00441 0.01572 -0.00150
O5 -0.00206 -0.00005 -0.00037
O6 0.00058 0.00010 0.00194
O7 0.00032 0.00021 -0.00076
O8 -0.00317 -0.00053 0.00187
O9 -0.00152 0.00171 -0.00294
O10 0.00034 -0.00085 0.00223
O11 0.00034 -0.00333 0.00214
O12 -0.00013 -0.00130 -0.00021
O13 -0.00098 -0.00443 -0.00158
O14 0.00055 0.00186 -0.00352
O15 0.03814 -0.00250 -0.00859
O16 -0.00118 0.00438 0.02103
O17 0.00188 0.00074 -0.00192
O18 0.00096 -0.00400 -0.00792
O19 -0.00135 -0.00202 0.00240
O20 -0.00291 0.00146 0.00364
O21 -0.00080 0.00160 0.00181
O22 0.00520 -0.00048 0.00503
O23 -0.00117 -0.00248 0.00819
O24 -0.00247 -0.00031 0.00090
O25 0.00232 0.00296 -0.00055
O26 -0.00211 0.00039 0.00005
O27 0.00126 0.00111 -0.00116
O28 0.00005 0.00119 0.00161
O29 -0.00241 -0.00036 -0.00177
O30 0.00140 0.00101 -0.00057
O31 0.00280 0.00081 0.00448
O32 -0.00119 0.00049 0.00170
O33 -0.00012 -0.00010 0.00232
O34 0.00076 -0.00054 0.00545
O35 0.00174 0.02709 0.01427
O36 -0.00141 -0.00044 0.00297
O37 -0.00017 0.00017 0.00358
O38 0.00236 0.00049 -0.00088
Zn1 0.06533 0.04243 0.05148
Zn2 -0.00410 -0.01433 0.00588
Sb1 -0.00298 0.00039 0.00048
Sb2 -0.00052 -0.00176 -0.00512
Sb3 -0.00020 0.00252 0.00248
Sb4 0.00123 0.00373 -0.00508
Sb5 0.07821 -0.02187 0.17440
Sb6 0.00227 0.00280 -0.00344
Sb7 -0.01036 -0.00005 0.00933
Sb8 0.00256 0.00168 -0.00295
Sb9 0.01389 0.01837 0.04458
Sb10 0.00043 -0.00079 0.00513
Sb11 -0.00112 0.00030 0.00487
Sb12 0.00118 0.00593 -0.00780
Sb13 0.00341 0.00033 0.00120
Sb14 0.00310 -0.00290 0.00217
Sb15 0.00227 -0.00090 -0.00475
Sb16 0.00408 -0.00146 -0.00168
Sb17 -0.00212 -0.00649 -0.00424
Sb18 -0.00002 0.00157 -0.01171
Sb19 0.00016 -0.00258 0.00148
Sb20 0.00235 -0.00034 -0.00546
Sb21 -0.00023 -0.00654 0.00852
Sb22 -0.00525 -0.00214 -0.00274
Sb23 -0.00186 0.00151 -0.00162
Sb24 0.00128 -0.00041 -0.00373

O3 moved by -0.00375 -0.00517 -0.01357
O1 0.01599 0.00196 0.00870
O2 -0.01170 -0.00008 -0.00201
O3 0.19612 0.06808 0.28786
O4 -0.00035 -0.01838 -0.00392
O5 -0.00276 -0.00096 -0.00083
O6 0.00001 -0.00062 -0.00057
O7 -0.00048 0.00043 -0.00219
O8 0.00002 0.00049 -0.00171
O9 0.00032 -0.00086 -0.00120
O10 -0.00159 0.00100 -0.00055
O11 -0.00003 0.00202 -0.00177
O12 0.00003 0.00289 -0.00135
O13 -0.00280 0.00552 -0.00298
O14 0.00144 -0.00409 0.00422
O15 -0.03969 0.00168 0.01026
O16 -0.00057 -0.00501 -0.02326
O17 0.00285 0.00183 0.00467
O18 -0.00301 0.00176 0.00463
O19 0.00079 0.00051 -0.00290
O20 -0.00178 0.00074 -0.00170
O21 0.00107 -0.00143 0.00030
O22 -0.00214 -0.00158 -0.00399
O23 0.00064 -0.00202 -0.00452
O24 0.00198 0.00029 0.00033
O25 0.00134 0.00221 0.00323
O26 -0.00136 0.00162 0.00162
O27 -0.00163 0.00087 0.00167
O28 -0.00332 0.00232 -0.00209
O29 -0.00078 -0.00317 0.00102
O30 0.00286 -0.00112 0.00248
O31 0.00220 -0.00053 -0.00083
O32 0.00003 -0.00458 0.00023
O33 -0.00042 0.00136 -0.00147
O34 0.00301 -0.00216 -0.00479
O35 0.00276 -0.01628 -0.02090
O36 -0.00037 -0.00013 -0.00381
O37 -0.00018 0.00030 -0.00371
O38 -0.00317 -0.00220 0.00354
Zn1 -0.07372 -0.04710 -0.05003
Zn2 0.00205 0.00891 -0.00312
Sb1 0.00085 0.00245 0.00517
Sb2 0.00178 -0.00180 0.00024
Sb3 0.00314 -0.00296 -0.00103
Sb4 0.00158 -0.00120 0.00946
Sb5 -0.06928 0.02012 -0.16801
Sb6 0.00209 -0.00160 0.00129
Sb7 0.00500 0.00038 -0.01572
Sb8 0.00095 -0.00304 0.00449
Sb9 -0.01817 -0.01445 -0.04147
Sb10 -0.00195 -0.00318 0.00209
Sb11 -0.00029 0.00330 -0.00463
Sb12 -0.00106 -0.00187 0.01036
Sb13 -0.00534 -0.00546 -0.00189
Sb14 -0.00017 0.00090 -0.00136
Sb15 0.00065 0.00209 -0.00068
Sb16 -0.00705 0.00395 0.00125
Sb17 -0.00386 0.00617 0.00844
Sb18 0.00220 0.00322 0.00551
Sb19 0.00032 -0.00290 -0.00282
Sb20 0.00058 0.00039 0.00161
Sb21 0.00166 0.00522 -0.00956
Sb22 -0.00030 0.00159 0.00141
Sb23 0.00092 -0.00295 0.00408
Sb24 0.00209 -0.00287 0.00317

O4 moved by 0.01500 0.00001 0.00000
O1 0.00356 -0.00010 0.00142
O2 0.00790 -0.00563 -0.00295
O3 0.00193 0.00407 0.00362
O4 -0.05149 0.00245 0.02778
O5 0.01074 -0.00025 -0.00365
O6 0.00213 -0.00027 -0.00046
O7 -0.00043 0.00359 -0.00141
O8 -0.00166 -0.00002 0.00014
O9 0.00111 -0.00046 -0.00135
O10 0.00008 -0.00022 0.00130
O11 0.00137 -0.00182 0.00077
O12 0.00016 -0.00008 -0.00016
O13 -0.00425 0.00015 -0.00152
O14 -0.00091 0.00089 0.00362
O15 -0.00044 -0.00030 0.00127
O16 -0.00521 0.00190 -0.00107
O17 0.00181 0.00116 -0.00170
O18 -0.00061 -0.00132 -0.00110
O19 0.00104 0.00028 -0.00049
O20 -0.00177 0.00057 0.00131
O21 0.00001 0.00034 0.00053
O22 -0.00553 -0.00075 0.00604
O23 -0.00062 -0.00203 0.00205
O24 0.00145 -0.00086 -0.00114
O25 0.00528 0.00324 0.00252
O26 -0.00227 0.00138 0.00104
O27 0.00770 0.00564 -0.01795
O28 -0.00176 0.00142 -0.00086
O29 0.00105 -0.00270 0.00060
O30 0.00288 0.00007 0.00070
O31 0.00316 0.00012 0.00154
O32 -0.00082 -0.00175 0.00025
O33 -0.00051 0.00084 0.00033
O34 -0.00229 0.01047 -0.00865
O35 0.00212 0.00545 -0.00347
O36 0.00040 0.00015 0.00708
O37 -0.00004 0.00127 -0.00186
O38 -0.00052 -0.00068 0.00098
Zn1 0.00713 -0.00602 -0.00214
Zn2 -0.00080 -0.00324 0.00150
Sb1 -0.00626 -0.00510 -0.00412
Sb2 -0.00053 0.00041 -0.00045
Sb3 0.00262 -0.00181 0.00073
Sb4 -0.00113 0.00334 0.00002
Sb5 0.00125 0.00010 -0.00496
Sb6 0.00075 0.00134 -0.00201
Sb7 -0.00591 0.00032 -0.00086
Sb8 0.00246 -0.00120 0.00032
Sb9 -0.00441 0.00064 0.00128
Sb10 0.00202 0.00060 0.00195
Sb11 -0.00192 0.00219 -0.00054
Sb12 0.00058 -0.00188 0.00019
Sb13 -0.00068 -0.00256 0.00150
Sb14 -0.00526 0.00098 0.00239
Sb15 0.00154 0.00089 -0.00232
Sb16 -0.00214 0.00104 0.00028
Sb17 0.02280 -0.01247 -0.00449
Sb18 0.00344 0.00290 -0.00424
Sb19 -0.00409 0.00021 0.00145
Sb20 -0.00255 0.00003 -0.00218
Sb21 0.01887 -0.00318 -0.00229
Sb22 -0.00339 -0.00040 0.00148
Sb23 0.00030 -0.00111 0.00205
Sb24 0.00054 -0.00224 0.00036

O4 moved by -0.01500 -0.00001 0.00000
O1 -0.00163 0.00025 0.00131
O2 -0.00565 0.00636 -0.00289
O3 0.00178 0.00021 -0.00014
O4 0.05559 -0.00531 -0.03171
O5 -0.01573 -0.00081 0.00242
O6 -0.00154 -0.00026 0.00180
O7 0.00032 -0.00300 -0.00154
O8 -0.00147 -0.00002 0.00000
O9 -0.00229 0.00125 -0.00276
O10 -0.00135 0.00037 0.00036
O11 -0.00106 0.00054 -0.00041
O12 -0.00026 0.00170 -0.00140
O13 0.00046 0.00091 -0.00305
O14 0.00281 -0.00301 -0.00285
O15 -0.00175 -0.00041 0.00061
O16 0.00340 -0.00246 -0.00059
O17 0.00295 0.00140 0.00452
O18 -0.00140 -0.00080 -0.00220
O19 -0.00163 -0.00179 -0.00006
O20 -0.00289 0.00164 0.00058
O21 0.00029 -0.00017 0.00158
O22 0.00855 -0.00130 -0.00497
O23 0.00010 -0.00246 0.00160
O24 -0.00191 0.00083 0.00236
O25 -0.00154 0.00195 0.00024
O26 -0.00114 0.00060 0.00059
O27 -0.00819 -0.00390 0.01876
O28 -0.00154 0.00210 0.00036
O29 -0.00419 -0.00089 -0.00130
O30 0.00139 -0.00019 0.00125
O31 0.00184 0.00015 0.00208
O32 -0.00038 -0.00233 0.00160
O33 -0.00003 0.00040 0.00049
O34 0.00605 -0.01310 0.00930
O35 0.00229 0.00497 -0.00381
O36 -0.00218 -0.00073 -0.00812
O37 -0.00032 -0.00078 0.00172
O38 -0.00034 -0.00104 0.00172
Zn1 -0.00882 0.00516 0.00696
Zn2 -0.00120 -0.00214 0.00119
Sb1 0.00407 0.00807 0.00984
Sb2 0.00181 -0.00395 -0.00438
Sb3 0.00030 0.00135 0.00071
Sb4 0.00393 -0.00087 0.00444
Sb5 0.00144 0.00034 -0.00287
Sb6 0.00361 -0.00016 -0.00010
Sb7 0.00060 -0.00003 -0.00568
Sb8 0.00103 -0.00015 0.00126
Sb9 -0.00029 0.00314 0.00186
Sb10 -0.00342 -0.00464 0.00524
Sb11 0.00051 0.00145 0.00070
Sb12 -0.00042 0.00600 0.00232
Sb13 -0.00131 -0.00253 -0.00220
Sb14 0.00816 -0.00290 -0.00160
Sb15 0.00133 0.00031 -0.00305
Sb16 -0.00090 0.00146 -0.00069
Sb17 -0.02866 0.01204 0.00822
Sb18 -0.00133 0.00187 -0.00187
Sb19 0.00448 -0.00566 -0.00283
Sb20 0.00550 0.00000 -0.00159
Sb21 -0.01739 0.00247 -0.00007
Sb22 -0.00212 -0.00014 -0.00282
Sb23 -0.00118 -0.00034 0.00044
Sb24 0.00285 -0.00105 -0.00088

O4 moved by 0.00133 0.01494 0.00001
O1 0.00071 0.00058 0.00195
O2 -0.00811 0.00881 -0.00247
O3 0.01460 0.01657 0.01190
O4 0.00228 -0.17229 0.09321
O5 -0.00148 -0.00078 -0.00080
O6 0.00043 -0.00047 0.00052
O7 0.00085 -0.00014 -0.00091
O8 -0.00173 -0.00004 -0.00002
O9 -0.00355 0.00014 -0.00263
O10 -0.00083 0.00066 0.00131
O11 0.00001 0.00080 -0.00025
O12 0.00034 0.00292 -0.00048
O13 0.00028 0.00332 -0.00205
O14 -0.00239 0.01299 -0.01008
O15 0.00131 -0.00012 0.00188
O16 0.00732 0.02387 -0.04142
O17 0.00275 -0.00277 0.00457
O18 -0.00235 0.00506 -0.00284
O19 0.00301 0.00138 -0.00196
O20 -0.00226 0.00115 0.00088
O21 0.00068 0.00114 0.00005
O22 -0.00079 -0.00373 0.00301
O23 -0.00052 -0.00250 0.00210
O24 -0.00015 -0.00068 0.00060
O25 0.00209 -0.00049 0.00250
O26 -0.00032 -0.00041 -0.00184
O27 0.01522 0.00141 -0.00868
O28 -0.00210 0.00208 -0.00136
O29 -0.00036 -0.00245 -0.00011
O30 0.00208 0.00049 0.00007
O31 0.00275 0.00019 0.00131
O32 -0.00204 -0.00114 -0.00216
O33 -0.00078 0.00070 -0.00063
O34 0.00387 -0.00504 -0.00107
O35 0.00191 0.00903 -0.00260
O36 -0.00086 -0.00030 0.00139
O37 0.00083 0.00039 -0.00324
O38 -0.00169 -0.00012 -0.00015
Zn1 -0.01524 0.05175 0.01142
Zn2 0.00119 -0.00637 0.00637
Sb1 -0.00435 0.00305 -0.00108
Sb2 0.00042 -0.00125 -0.00243
Sb3 -0.00102 -0.00498 -0.00102
Sb4 0.00419 -0.00087 0.00699
Sb5 -0.00114 -0.00009 -0.01340
Sb6 0.00240 -0.00066 -0.00131
Sb7 0.00030 0.00287 -0.00785
Sb8 0.00202 -0.00079 0.00042
Sb9 -0.00983 -0.00354 0.00353
Sb10 0.00251 -0.01200 -0.00043
Sb11 0.00047 0.00008 0.00112
Sb12 -0.00335 -0.00183 0.01309
Sb13 -0.00159 -0.00026 -0.00094
Sb14 0.00239 0.00266 0.00046
Sb15 0.00134 0.00001 0.00001
Sb16 -0.00185 -0.00025 0.00008
Sb17 -0.00795 0.01745 0.01136
Sb18 0.00179 0.00252 -0.00322
Sb19 -0.00445 0.00352 0.00180
Sb20 0.00067 0.00045 -0.00170
Sb21 0.00085 0.05242 -0.06906
Sb22 -0.00270 -0.00040 0.00118
Sb23 0.00141 -0.00061 0.00365
Sb24 0.00047 -0.00310 0.00147

O4 moved by -0.00133 -0.01494 -0.00001
O1 0.00124 -0.00044 0.00078
O2 0.01036 -0.00800 -0.00336
O3 -0.01064 -0.01200 -0.00825
O4 0.00372 0.16244 -0.10248
O5 -0.00329 -0.00023 -0.00043
O6 0.00015 -0.00004 0.00085
O7 -0.00105 0.00082 -0.00208
O8 -0.00141 0.00000 0.00016
O9 0.00242 0.00074 -0.00148
O10 -0.00043 -0.00050 0.00034
O11 0.00031 -0.00210 0.00061
O12 -0.00046 -0.00133 -0.00111
O13 -0.00413 -0.00227 -0.00252
O14 0.00441 -0.01566 0.01122
O15 -0.00344 -0.00062 0.00000
O16 -0.00899 -0.02378 0.03884
O17 0.00198 0.00533 -0.00179
O18 0.00040 -0.00727 -0.00042
O19 -0.00359 -0.00289 0.00139
O20 -0.00241 0.00105 0.00107
O21 -0.00040 -0.00098 0.00208
O22 0.00391 0.00172 -0.00193
O23 0.00001 -0.00196 0.00156
O24 -0.00034 0.00067 0.00064
O25 0.00157 0.00564 0.00018
O26 -0.00312 0.00241 0.00351
O27 -0.01568 0.00059 0.00936
O28 -0.00119 0.00145 0.00087
O29 -0.00283 -0.00105 -0.00062
O30 0.00220 -0.00061 0.00187
O31 0.00225 0.00008 0.00234
O32 0.00086 -0.00294 0.00406
O33 0.00024 0.00055 0.00146
O34 -0.00005 0.00217 0.00183
O35 0.00250 0.00138 -0.00463
O36 -0.00090 -0.00027 -0.00222
O37 -0.00117 0.00008 0.00310
O38 0.00088 -0.00160 0.00286
Zn1 0.01144 -0.04576 -0.00591
Zn2 -0.00325 0.00102 -0.00380
Sb1 0.00228 -0.00029 0.00679
Sb2 0.00086 -0.00235 -0.00244
Sb3 0.00403 0.00454 0.00250
Sb4 -0.00140 0.00340 -0.00251
Sb5 0.00380 0.00056 0.00552
Sb6 0.00195 0.00182 -0.00080
Sb7 -0.00561 -0.00251 0.00133
Sb8 0.00148 -0.00059 0.00116
Sb9 0.00504 0.00740 -0.00035
Sb10 -0.00403 0.00808 0.00767
Sb11 -0.00193 0.00349 -0.00096
Sb12 0.00348 0.00599 -0.01049
Sb13 -0.00036 -0.00486 0.00023
Sb14 0.00050 -0.00469 0.00039
Sb15 0.00155 0.00120 -0.00541
Sb16 -0.00118 0.00276 -0.00053
Sb17 0.00181 -0.01749 -0.00698
Sb18 0.00035 0.00226 -0.00298
Sb19 0.00489 -0.00899 -0.00315
Sb20 0.00226 -0.00038 -0.00215
Sb21 0.00040 -0.05404 0.07089
Sb22 -0.00283 -0.00012 -0.00256
Sb23 -0.00233 -0.00086 -0.00117
Sb24 0.00291 -0.00018 -0.00198

O4 moved by 0.00375 0.00517 0.01357
O1 0.00131 -0.00006 -0.00076
O2 0.00007 0.00177 -0.00675
O3 0.00998 0.01118 0.00443
O4 0.01718 0.03029 -0.20244
O5 0.00760 -0.00005 -0.00446
O6 -0.00069 0.00120 0.00345
O7 -0.00012 0.00450 -0.00346
O8 -0.00091 0.00056 0.00151
O9 -0.00108 0.00100 -0.00479
O10 -0.00069 0.00050 0.00137
O11 0.00010 -0.00056 0.00033
O12 -0.00038 0.00066 -0.00243
O13 -0.00169 0.00012 -0.00514
O14 0.00482 -0.01166 -0.01983
O15 0.00060 -0.00019 -0.00058
O16 -0.00325 -0.01633 0.00790
O17 -0.00112 0.00487 0.00480
O18 -0.00084 0.00053 -0.00381
O19 -0.00462 -0.00362 0.00140
O20 0.00036 0.00060 0.00515
O21 -0.00190 -0.00293 0.00261
O22 0.01465 -0.00029 0.01996
O23 0.00064 0.00093 0.00401
O24 -0.00493 0.00187 0.00419
O25 0.00048 0.00341 -0.00128
O26 -0.00609 0.00385 0.00850
O27 -0.02100 -0.00035 -0.00575
O28 0.00030 0.00264 0.00296
O29 -0.00472 -0.00215 -0.00262
O30 0.00142 -0.00088 0.00222
O31 0.00280 -0.00014 0.00513
O32 0.00437 -0.00743 0.01229
O33 0.00048 0.00227 0.00440
O34 0.00776 -0.01812 0.01607
O35 0.00205 0.00599 -0.00169
O36 0.00128 -0.00032 0.00242
O37 0.00059 -0.00237 0.00480
O38 0.00136 -0.00193 0.00210
Zn1 -0.00791 0.02233 0.01878
Zn2 -0.00332 0.00206 0.00104
Sb1 -0.01173 -0.00401 0.00663
Sb2 0.00184 -0.00619 -0.00726
Sb3 0.00313 -0.00109 0.00499
Sb4 0.00117 0.00258 0.00553
Sb5 -0.00094 -0.00135 -0.00824
Sb6 0.00298 -0.00089 -0.00119
Sb7 -0.00062 -0.00158 -0.00061
Sb8 0.00020 -0.00384 -0.00151
Sb9 -0.00607 0.00109 0.00610
Sb10 -0.00312 -0.00507 0.01390
Sb11 -0.00032 0.00225 0.00120
Sb12 0.00042 0.01091 -0.00329
Sb13 0.00075 -0.00819 -0.00561
Sb14 0.00216 -0.00036 0.00900
Sb15 0.00368 0.00265 -0.01033
Sb16 0.00016 0.00386 -0.00365
Sb17 -0.01136 0.01922 -0.00946
Sb18 -0.00752 0.00388 -0.01360
Sb19 0.01013 -0.00609 -0.00362
Sb20 0.00269 0.00106 -0.00589
Sb21 0.00464 -0.04181 0.16572
Sb22 -0.00324 0.00126 -0.00602
Sb23 -0.00704 -0.00192 -0.00524
Sb24 0.00304 -0.00011 -0.00359

O4 moved by -0.00375 -0.00517 -0.01357
O1 0.00064 0.00020 0.00350
O2 0.00232 -0.00117 0.00090
O3 -0.00618 -0.00683 -0.00097
O4 -0.01243 -0.02906 0.19301
O5 -0.01249 -0.00097 0.00327
O6 0.00130 -0.00173 -0.00211
O7 -0.00004 -0.00387 0.00050
O8 -0.00224 -0.00061 -0.00136
O9 -0.00010 -0.00013 0.00068
O10 -0.00056 -0.00035 0.00030
O11 0.00023 -0.00074 0.00004
O12 0.00028 0.00093 0.00087
O13 -0.00214 0.00093 0.00057
O14 -0.00282 0.00941 0.02032
O15 -0.00277 -0.00054 0.00245
O16 0.00154 0.01604 -0.00955
O17 0.00584 -0.00230 -0.00203
O18 -0.00114 -0.00271 0.00053
O19 0.00404 0.00211 -0.00195
O20 -0.00507 0.00160 -0.00326
O21 0.00217 0.00308 -0.00049
O22 -0.01180 -0.00181 -0.01965
O23 -0.00117 -0.00544 -0.00039
O24 0.00447 -0.00190 -0.00299
O25 0.00318 0.00176 0.00399
O26 0.00263 -0.00183 -0.00684
O27 0.02066 0.00240 0.00600
O28 -0.00359 0.00088 -0.00345
O29 0.00155 -0.00138 0.00189
O30 0.00285 0.00077 -0.00030
O31 0.00218 0.00041 -0.00151
O32 -0.00552 0.00331 -0.01034
O33 -0.00101 -0.00102 -0.00359
O34 -0.00403 0.01551 -0.01547
O35 0.00236 0.00442 -0.00560
O36 -0.00307 -0.00024 -0.00328
O37 -0.00094 0.00284 -0.00495
O38 -0.00220 0.00022 0.00058
Zn1 0.00564 -0.02230 -0.01431
Zn2 0.00128 -0.00737 0.00165
Sb1 0.00966 0.00686 -0.00100
Sb2 -0.00059 0.00266 0.00244
Sb3 -0.00017 0.00065 -0.00355
Sb4 0.00160 -0.00006 -0.00112
Sb5 0.00362 0.00179 0.00043
Sb6 0.00137 0.00208 -0.00094
Sb7 -0.00471 0.00191 -0.00587
Sb8 0.00332 0.00251 0.00309
Sb9 0.00136 0.00276 -0.00295
Sb10 0.00164 0.00102 -0.00676
Sb11 -0.00111 0.00133 -0.00101
Sb12 -0.00028 -0.00676 0.00583
Sb13 -0.00272 0.00308 0.00494
Sb14 0.00077 -0.00164 -0.00826
Sb15 -0.00078 -0.00145 0.00492
Sb16 -0.00318 -0.00135 0.00325
Sb17 0.00621 -0.01966 0.01218
Sb18 0.00980 0.00086 0.00756
Sb19 -0.00971 0.00065 0.00227
Sb20 0.00023 -0.00101 0.00209
Sb21 -0.00434 0.03579 -0.15970
Sb22 -0.00228 -0.00180 0.00471
Sb23 0.00610 0.00046 0.00771
Sb24 0.00034 -0.00318 0.00308

O5 moved by 0.01500 0.00001 0.00000
O1 -0.00245 0.00035 0.00369
O2 -0.00052 0.00248 0.00093
O3 0.00407 0.00184 0.00166
O4 0.01532 -0.00155 0.00488
O5 -0.28117 0.00353 0.14061
O6 -0.00088 -0.00114 0.00206
O7 0.00560 -0.02835 0.00327
O8 -0.00364 -0.00050 0.00023
O9 0.01078 0.02502 -0.00573
O10 -0.00169 0.00009 -0.00028
O11 -0.00203 0.00154 -0.00041
O12 -0.00200 0.00025 -0.00065
O13 0.00550 0.00106 -0.00267
O14 0.00445 -0.00177 0.00009
O15 -0.00073 -0.00250 -0.00014
O16 0.00109 0.00152 -0.00109
O17 0.00052 0.00029 0.00090
O18 0.00032 -0.00082 -0.00091
O19 0.00115 -0.00009 -0.00022
O20 -0.00782 0.00347 -0.00327
O21 -0.00001 0.00027 0.00048
O22 0.02834 -0.00287 -0.01876
O23 -0.00021 -0.00599 -0.00026
O24 0.00044 -0.00027 0.00006
O25 -0.00812 -0.00015 0.00346
O26 -0.00254 0.00140 -0.00031
O27 -0.00169 0.00040 0.00678
O28 -0.00288 0.00119 -0.00229
O29 -0.01680 0.00678 -0.00358
O30 0.00022 0.00160 -0.00213
O31 0.00088 0.00059 0.00059
O32 0.00088 -0.00190 -0.00042
O33 0.00070 -0.00128 -0.00403
O34 0.00376 -0.00065 0.00003
O35 0.00277 0.00407 -0.00504
O36 0.01047 0.00469 -0.02671
O37 -0.00029 0.00075 -0.00234
O38 -0.00032 0.00099 -0.00310
Zn1 -0.00485 -0.00345 -0.00053
Zn2 -0.00265 -0.00298 0.00238
Sb1 0.12188 0.02951 0.01756
Sb2 -0.00029 -0.00158 -0.00207
Sb3 -0.00201 0.01106 -0.00753
Sb4 0.00629 -0.00260 -0.00076
Sb5 -0.00098 0.00258 -0.00109
Sb6 0.00688 -0.00004 -0.00074
Sb7 0.00177 0.00248 -0.00607
Sb8 0.00241 0.00420 0.00518
Sb9 -0.00173 0.00626 0.00085
Sb10 -0.01549 -0.00843 -0.00172
Sb11 0.00591 -0.00882 0.00674
Sb12 -0.00185 0.00009 0.00313
Sb13 -0.00061 -0.00218 0.00101
Sb14 0.12182 -0.03405 -0.11547
Sb15 0.00139 0.00018 -0.00095
Sb16 0.00111 0.00004 0.00232
Sb17 -0.01696 -0.00180 -0.00180
Sb18 0.00078 0.00090 0.00954
Sb19 0.00938 -0.00089 0.00159
Sb20 0.01226 -0.00284 -0.00108
Sb21 -0.00470 0.00182 -0.00597
Sb22 -0.00179 -0.00127 0.00303
Sb23 -0.00199 -0.00077 0.00575
Sb24 0.00257 -0.00179 0.00132

O5 moved by -0.01500 -0.00001 0.00000
O1 0.00437 -0.00023 -0.00096
O2 0.00277 -0.00179 -0.00674
O3 -0.00026 0.00248 0.00185
O4 -0.01116 -0.00100 -0.01023
O5 0.26560 -0.00515 -0.14697
O6 0.00149 0.00063 -0.00068
O7 -0.00556 0.02852 -0.00616
O8 0.00046 0.00044 -0.00007
O9 -0.01207 -0.02426 0.00188
O10 0.00045 0.00007 0.00196
O11 0.00233 -0.00280 0.00078
O12 0.00185 0.00132 -0.00093
O13 -0.00924 -0.00001 -0.00191
O14 -0.00246 -0.00045 0.00064
O15 -0.00142 0.00178 0.00200
O16 -0.00281 -0.00201 -0.00071
O17 0.00417 0.00227 0.00187
O18 -0.00230 -0.00135 -0.00239
O19 -0.00172 -0.00141 -0.00033
O20 0.00306 -0.00122 0.00514
O21 0.00028 -0.00012 0.00163
O22 -0.02518 0.00081 0.01964
O23 -0.00029 0.00146 0.00388
O24 -0.00091 0.00024 0.00117
O25 0.01177 0.00529 -0.00086
O26 -0.00094 0.00061 0.00198
O27 0.00127 0.00159 -0.00626
O28 -0.00040 0.00233 0.00180
O29 0.01373 -0.01032 0.00258
O30 0.00403 -0.00169 0.00405
O31 0.00413 -0.00031 0.00309
O32 -0.00204 -0.00222 0.00234
O33 -0.00124 0.00252 0.00483
O34 0.00001 -0.00201 0.00063
O35 0.00163 0.00634 -0.00224
O36 -0.01193 -0.00517 0.02506
O37 -0.00006 -0.00028 0.00220
O38 -0.00049 -0.00271 0.00579
Zn1 0.00285 0.00266 0.00532
Zn2 0.00061 -0.00236 0.00030
Sb1 -0.11044 -0.02629 -0.01283
Sb2 0.00154 -0.00198 -0.00279
Sb3 0.00496 -0.01143 0.00892
Sb4 -0.00342 0.00512 0.00520
Sb5 0.00363 -0.00213 -0.00673
Sb6 -0.00246 0.00120 -0.00141
Sb7 -0.00702 -0.00210 -0.00045
Sb8 0.00111 -0.00552 -0.00357
Sb9 -0.00305 -0.00242 0.00233
Sb10 0.01396 0.00437 0.00893
Sb11 -0.00738 0.01231 -0.00653
Sb12 0.00200 0.00398 -0.00056
Sb13 -0.00134 -0.00295 -0.00170
Sb14 -0.12240 0.03282 0.12338
Sb15 0.00152 0.00103 -0.00445
Sb16 -0.00410 0.00246 -0.00273
Sb17 0.01098 0.00141 0.00600
Sb18 0.00132 0.00386 -0.01562
Sb19 -0.00881 -0.00458 -0.00290
Sb20 -0.00923 0.00285 -0.00287
Sb21 0.00616 -0.00311 0.00489
Sb22 -0.00376 0.00074 -0.00435
Sb23 0.00104 -0.00069 -0.00328
Sb24 0.00080 -0.00149 -0.00184

O5 moved by 0.00133 0.01494 0.00001
O1 0.00132 0.00249 0.00147
O2 0.00142 0.00085 -0.00309
O3 0.00163 0.00257 0.00221
O4 0.00349 -0.00160 -0.00152
O5 -0.02217 -0.04218 -0.00899
O6 0.00064 -0.00195 0.00262
O7 -0.01315 -0.00003 -0.00149
O8 -0.00385 0.00001 0.00213
O9 0.01042 0.00056 -0.01234
O10 0.00139 0.00066 0.00338
O11 -0.00037 0.00529 0.00079
O12 -0.00119 0.00307 -0.00099
O13 -0.00274 0.00158 -0.00249
O14 0.00231 -0.00177 -0.00073
O15 -0.00119 0.00023 0.00125
O16 -0.00057 0.00005 -0.00130
O17 0.00268 0.00071 0.00228
O18 -0.00072 0.00091 -0.00152
O19 0.00017 -0.00020 -0.00053
O20 -0.00149 0.00033 -0.00053
O21 0.00029 0.00027 0.00114
O22 0.00482 -0.00138 -0.00317
O23 -0.00024 -0.00344 0.00195
O24 -0.00053 -0.00009 0.00116
O25 0.00321 0.00319 0.00861
O26 -0.00195 0.00122 0.00099
O27 -0.00086 0.00023 0.00149
O28 -0.00128 0.00207 0.00027
O29 0.00089 -0.00313 -0.01307
O30 0.00122 0.00077 -0.00067
O31 0.00109 -0.00009 -0.00114
O32 -0.00036 -0.00212 0.00096
O33 -0.00038 0.00109 0.00105
O34 0.00178 -0.00089 0.00010
O35 0.00230 0.00570 -0.00373
O36 -0.00108 -0.00252 -0.00051
O37 0.00005 0.00028 -0.00020
O38 0.00001 -0.00006 -0.00080
Zn1 -0.00107 -0.00117 0.00225
Zn2 -0.00158 -0.00307 0.00195
Sb1 0.02996 0.02247 0.00270
Sb2 -0.00004 -0.00125 -0.00344
Sb3 0.00170 -0.00351 0.00243
Sb4 0.00103 -0.00397 0.00406
Sb5 0.00150 -0.00024 -0.00458
Sb6 0.00319 -0.00426 -0.00600
Sb7 -0.00433 -0.00179 -0.00411
Sb8 0.00292 -0.00029 -0.00057
Sb9 -0.00106 -0.00105 0.00134
Sb10 -0.00316 -0.00375 0.00296
Sb11 -0.00044 -0.00422 0.00453
Sb12 -0.00004 0.00112 0.00173
Sb13 -0.00080 -0.00243 -0.00122
Sb14 -0.01575 0.02785 0.02370
Sb15 0.00117 0.00005 -0.00288
Sb16 -0.00107 0.00074 0.00088
Sb17 -0.00442 -0.00035 0.00228
Sb18 0.00150 0.00241 -0.00227
Sb19 0.00221 0.00136 -0.00058
Sb20 0.00231 0.00581 -0.00006
Sb21 0.00055 0.00146 -0.00152
Sb22 -0.00169 -0.00095 0.00092
Sb23 -0.00056 -0.00069 0.00108
Sb24 0.00100 -0.00295 -0.00063

O5 moved by -0.00133 -0.01494 -0.00001
O1 0.00062 -0.00229 0.00129
O2 0.00087 -0.00018 -0.00273
O3 0.00216 0.00175 0.00131
O4 0.00059 -0.00095 -0.00392
O5 0.01722 0.04204 0.00923
O6 -0.00005 0.00143 -0.00126
O7 0.01317 0.00060 -0.00153
O8 0.00076 -0.00004 -0.00201
O9 -0.01180 0.00027 0.00832
O10 -0.00268 -0.00050 -0.00175
O11 0.00068 -0.00666 -0.00045
O12 0.00112 -0.00144 -0.00055
O13 -0.00105 -0.00051 -0.00210
O14 -0.00034 -0.00045 0.00145
O15 -0.00097 -0.00096 0.00062
O16 -0.00116 -0.00059 -0.00048
O17 0.00206 0.00186 0.00050
O18 -0.00128 -0.00302 -0.00178
O19 -0.00077 -0.00132 -0.00002
O20 -0.00316 0.00186 0.00245
O21 -0.00001 -0.00012 0.00098
O22 -0.00186 -0.00065 0.00427
O23 -0.00027 -0.00103 0.00170
O24 0.00005 0.00007 0.00007
O25 0.00046 0.00192 -0.00580
O26 -0.00150 0.00079 0.00069
O27 0.00048 0.00176 -0.00099
O28 -0.00201 0.00145 -0.00077
O29 -0.00406 -0.00030 0.01238
O30 0.00304 -0.00088 0.00259
O31 0.00390 0.00036 0.00476
O32 -0.00080 -0.00199 0.00096
O33 -0.00015 0.00016 -0.00022
O34 0.00196 -0.00181 0.00059
O35 0.00211 0.00472 -0.00354
O36 -0.00071 0.00192 -0.00033
O37 -0.00040 0.00019 0.00006
O38 -0.00084 -0.00165 0.00348
Zn1 -0.00091 0.00041 0.00258
Zn2 -0.00045 -0.00227 0.00073
Sb1 -0.03279 -0.02000 0.00286
Sb2 0.00133 -0.00234 -0.00141
Sb3 0.00123 0.00303 -0.00097
Sb4 0.00173 0.00646 0.00038
Sb5 0.00117 0.00069 -0.00326
Sb6 0.00115 0.00542 0.00392
Sb7 -0.00099 0.00214 -0.00245
Sb8 0.00057 -0.00109 0.00214
Sb9 -0.00363 0.00487 0.00180
Sb10 0.00168 -0.00032 0.00427
Sb11 -0.00097 0.00779 -0.00440
Sb12 0.00021 0.00299 0.00082
Sb13 -0.00116 -0.00271 0.00052
Sb14 0.01962 -0.03027 -0.02443
Sb15 0.00173 0.00118 -0.00253
Sb16 -0.00196 0.00178 -0.00131
Sb17 -0.00150 0.00003 0.00197
Sb18 0.00066 0.00236 -0.00393
Sb19 -0.00173 -0.00680 -0.00075
Sb20 0.00058 -0.00572 -0.00378
Sb21 0.00089 -0.00276 0.00048
Sb22 -0.00384 0.00042 -0.00226
Sb23 -0.00037 -0.00077 0.00140
Sb24 0.00241 -0.00033 0.00011

O5 moved by 0.00375 0.00517 0.01357
O1 0.00141 0.00084 -0.00058
O2 0.00161 0.00073 -0.00552
O3 0.00173 0.00252 0.00216
O4 0.00267 -0.00137 -0.00380
O5 0.06407 -0.03366 -0.19810
O6 0.00453 0.00250 0.00653
O7 -0.00651 0.00275 -0.00414
O8 -0.00321 0.00025 0.00160
O9 0.00005 -0.00819 -0.00913
O10 0.00112 0.00095 0.00252
O11 -0.00039 0.00423 0.00038
O12 -0.00190 0.00188 -0.00236
O13 -0.00344 0.00054 -0.00257
O14 0.00086 -0.00184 -0.00007
O15 -0.00174 0.00038 0.00138
O16 -0.00048 -0.00025 -0.00200
O17 0.00488 0.00273 0.00335
O18 -0.00150 -0.00088 -0.00216
O19 0.00016 -0.00079 -0.00055
O20 -0.00466 0.00187 0.00722
O21 0.00002 -0.00094 0.00179
O22 0.00500 -0.00145 -0.00612
O23 -0.00099 -0.00035 0.00239
O24 -0.00136 0.00122 0.00314
O25 0.00624 0.01104 0.01346
O26 -0.00064 0.00085 0.00244
O27 0.00102 0.00072 -0.00156
O28 -0.00019 0.00250 0.00145
O29 -0.00221 -0.01127 0.01314
O30 0.00351 -0.00212 0.00424
O31 0.00556 -0.00005 0.00895
O32 -0.00112 -0.00234 0.00196
O33 -0.00086 0.00135 0.00221
O34 0.00236 -0.00117 -0.00036
O35 0.00179 0.00587 -0.00266
O36 -0.02378 -0.00622 0.01596
O37 0.00035 -0.00009 0.00083
O38 -0.00104 -0.00204 0.00349
Zn1 -0.00112 -0.00123 0.00289
Zn2 -0.00058 -0.00243 0.00068
Sb1 0.04953 0.01117 0.02275
Sb2 -0.00272 -0.00464 -0.00580
Sb3 0.00200 -0.00140 0.00326
Sb4 0.00276 -0.00008 0.00682
Sb5 0.00223 -0.00092 -0.00583
Sb6 0.00364 -0.00535 -0.00394
Sb7 -0.00567 -0.00508 -0.00166
Sb8 0.00301 -0.00229 0.00043
Sb9 -0.00230 0.00029 0.00243
Sb10 0.00174 -0.00071 0.00576
Sb11 0.00103 0.00861 0.00033
Sb12 -0.00006 0.00210 0.00181
Sb13 -0.00094 -0.00379 -0.00348
Sb14 -0.09462 0.03083 0.15589
Sb15 0.00178 0.00149 -0.00414
Sb16 -0.00231 0.00278 -0.00437
Sb17 -0.00575 -0.00053 0.00445
Sb18 0.00767 0.00178 -0.00401
Sb19 -0.00764 -0.00260 -0.00595
Sb20 -0.00068 0.00219 -0.01861
Sb21 0.00103 0.00038 -0.00149
Sb22 -0.00477 0.00119 -0.00416
Sb23 -0.00036 -0.00079 -0.00144
Sb24 0.00017 -0.00163 -0.00152

O5 moved by -0.00375 -0.00517 -0.01357
O1 0.00052 -0.00070 0.00328
O2 0.00069 -0.00006 -0.00036
O3 0.00207 0.00180 0.00134
O4 0.00134 -0.00118 -0.00167
O5 -0.06221 0.03276 0.19150
O6 -0.00402 -0.00306 -0.00531
O7 0.00632 -0.00193 0.00120
O8 0.00008 -0.00028 -0.00144
O9 -0.00123 0.00894 0.00497
O10 -0.00238 -0.00078 -0.00083
O11 0.00073 -0.00559 -0.00002
O12 0.00183 -0.00028 0.00080
O13 -0.00039 0.00053 -0.00201
O14 0.00112 -0.00038 0.00078
O15 -0.00043 -0.00109 0.00048
O16 -0.00126 -0.00028 0.00022
O17 -0.00012 -0.00015 -0.00057
O18 -0.00051 -0.00125 -0.00115
O19 -0.00077 -0.00073 0.00001
O20 0.00004 0.00031 -0.00533
O21 0.00026 0.00110 0.00033
O22 -0.00204 -0.00059 0.00728
O23 0.00048 -0.00413 0.00127
O24 0.00088 -0.00125 -0.00192
O25 -0.00246 -0.00560 -0.01031
O26 -0.00282 0.00115 -0.00075
O27 -0.00137 0.00126 0.00200
O28 -0.00310 0.00103 -0.00193
O29 -0.00103 0.00754 -0.01365
O30 0.00075 0.00200 -0.00231
O31 -0.00059 0.00032 -0.00537
O32 -0.00004 -0.00178 -0.00003
O33 0.00032 -0.00008 -0.00135
O34 0.00138 -0.00153 0.00106
O35 0.00262 0.00455 -0.00462
O36 0.02230 0.00573 -0.01713
O37 -0.00071 0.00057 -0.00096
O38 0.00020 0.00032 -0.00082
Zn1 -0.00085 0.00049 0.00196
Zn2 -0.00144 -0.00292 0.00200
Sb1 -0.05187 -0.00868 -0.01780
Sb2 0.00404 0.00111 0.00094
Sb3 0.00097 0.00084 -0.00173
Sb4 0.00000 0.00262 -0.00236
Sb5 0.00044 0.00136 -0.00201
Sb6 0.00068 0.00655 0.00181
Sb7 0.00033 0.00534 -0.00477
Sb8 0.00048 0.00091 0.00109
Sb9 -0.00243 0.00352 0.00076
Sb10 -0.00318 -0.00334 0.00148
Sb11 -0.00243 -0.00499 -0.00009
Sb12 0.00024 0.00201 0.00073
Sb13 -0.00104 -0.00134 0.00277
Sb14 0.09094 -0.03269 -0.14936
Sb15 0.00111 -0.00028 -0.00128
Sb16 -0.00072 -0.00028 0.00396
Sb17 -0.00014 0.00021 -0.00020
Sb18 -0.00552 0.00302 -0.00222
Sb19 0.00803 -0.00281 0.00457
Sb20 0.00357 -0.00214 0.01494
Sb21 0.00042 -0.00168 0.00048
Sb22 -0.00074 -0.00172 0.00282
Sb23 -0.00055 -0.00067 0.00389
Sb24 0.00322 -0.00166 0.00097

O6 moved by 0.01500 0.00001 0.00000
O1 0.00027 0.00026 0.00238
O2 0.00148 0.00033 -0.00106
O3 0.00181 0.00180 0.00223
O4 0.00388 -0.00130 -0.00430
O5 -0.00361 -0.00006 0.00427
O6 -0.18223 -0.14541 -0.07010
O7 0.00045 -0.00197 -0.00117
O8 0.00374 -0.00563 0.00107
O9 -0.00147 0.00015 -0.00196
O10 -0.00406 0.01995 -0.00207
O11 -0.00250 -0.00103 -0.00299
O12 0.00079 0.00150 0.00008
O13 -0.00059 0.00068 -0.00268
O14 0.00115 -0.00067 0.00011
O15 -0.00113 -0.00044 0.00145
O16 0.00024 -0.00119 -0.00124
O17 0.00056 0.00075 0.00231
O18 -0.00138 -0.00068 -0.00171
O19 0.00140 0.00169 -0.00257
O20 0.00947 0.01006 -0.00970
O21 0.00059 0.00265 0.00044
O22 0.00774 -0.00221 0.00249
O23 0.00352 -0.00593 0.00063
O24 -0.01928 0.00353 0.01175
O25 0.00170 0.00250 0.00242
O26 -0.00281 0.00237 0.00043
O27 -0.00003 0.00120 0.00174
O28 0.00326 0.02404 0.00559
O29 -0.00127 -0.00181 0.00094
O30 -0.00045 0.00058 0.00042
O31 -0.00682 -0.00227 -0.00449
O32 0.00176 -0.00057 0.00004
O33 0.00254 0.00008 -0.00134
O34 0.00207 -0.00250 0.00025
O35 0.00303 0.00437 -0.00442
O36 0.01585 0.00812 0.00656
O37 0.00052 0.00461 0.00107
O38 -0.00095 -0.00064 0.00236
Zn1 -0.00173 0.00001 0.00255
Zn2 -0.00141 -0.00326 0.00136
Sb1 -0.00462 0.00364 -0.00446
Sb2 0.12877 0.02688 0.04332
Sb3 -0.00009 0.00034 -0.00004
Sb4 0.00121 -0.00067 -0.00031
Sb5 0.00052 0.00168 -0.00457
Sb6 0.01078 0.00929 0.00136
Sb7 -0.00226 0.00061 -0.00541
Sb8 -0.00522 0.00034 0.00275
Sb9 -0.00139 0.00173 0.00103
Sb10 -0.00071 -0.00296 0.00489
Sb11 0.00030 0.00155 -0.00054
Sb12 -0.00155 0.00080 0.00177
Sb13 0.00822 0.00033 0.00347
Sb14 0.00389 -0.00061 -0.00235
Sb15 -0.00042 -0.00223 -0.00127
Sb16 0.00302 -0.00234 0.00774
Sb17 -0.00665 0.00063 0.00262
Sb18 -0.01258 0.00719 -0.00187
Sb19 0.00058 -0.00389 -0.00355
Sb20 0.04287 0.06324 0.01391
Sb21 0.00019 -0.00142 -0.00056
Sb22 0.00205 -0.00045 -0.00127
Sb23 -0.00852 -0.00486 -0.00277
Sb24 0.00556 -0.01244 0.00294

O6 moved by -0.01500 -0.00001 0.00000
O1 0.00168 -0.00011 0.00033
O2 0.00079 0.00036 -0.00481
O3 0.00200 0.00253 0.00127
O4 0.00020 -0.00125 -0.00110
O5 -0.00124 -0.00095 -0.00551
O6 0.18923 0.14820 0.07587
O7 -0.00061 0.00262 -0.00179
O8 -0.00687 0.00550 -0.00090
O9 0.00030 0.00069 -0.00217
O10 0.00297 -0.02019 0.00382
O11 0.00285 -0.00028 0.00339
O12 -0.00091 0.00009 -0.00166
O13 -0.00322 0.00039 -0.00190
O14 0.00083 -0.00156 0.00061
O15 -0.00102 -0.00028 0.00040
O16 -0.00199 0.00069 -0.00055
O17 0.00416 0.00182 0.00041
O18 -0.00061 -0.00145 -0.00159
O19 -0.00200 -0.00322 0.00204
O20 -0.01413 -0.00756 0.01166
O21 -0.00033 -0.00253 0.00167
O22 -0.00467 0.00017 -0.00148
O23 -0.00407 0.00148 0.00303
O24 0.01918 -0.00349 -0.01058
O25 0.00195 0.00266 0.00027
O26 -0.00064 -0.00040 0.00126
O27 -0.00035 0.00077 -0.00124
O28 -0.00662 -0.02073 -0.00612
O29 -0.00192 -0.00172 -0.00169
O30 0.00476 -0.00070 0.00155
O31 0.01191 0.00240 0.00831
O32 -0.00294 -0.00356 0.00189
O33 -0.00309 0.00117 0.00217
O34 0.00165 -0.00015 0.00043
O35 0.00137 0.00606 -0.00285
O36 -0.01721 -0.00839 -0.00726
O37 -0.00087 -0.00418 -0.00122
O38 0.00013 -0.00109 0.00032
Zn1 -0.00023 -0.00079 0.00228
Zn2 -0.00062 -0.00208 0.00132
Sb1 0.00252 -0.00079 0.01012
Sb2 -0.13502 -0.03524 -0.05293
Sb3 0.00307 -0.00080 0.00151
Sb4 0.00158 0.00321 0.00482
Sb5 0.00215 -0.00125 -0.00325
Sb6 -0.00641 -0.00822 -0.00351
Sb7 -0.00303 -0.00029 -0.00108
Sb8 0.00875 -0.00169 -0.00120
Sb9 -0.00337 0.00209 0.00215
Sb10 -0.00077 -0.00108 0.00234
Sb11 -0.00174 0.00206 0.00072
Sb12 0.00172 0.00329 0.00079
Sb13 -0.01017 -0.00546 -0.00419
Sb14 -0.00099 -0.00137 0.00319
Sb15 0.00334 0.00349 -0.00414
Sb16 -0.00599 0.00487 -0.00827
Sb17 0.00071 -0.00098 0.00163
Sb18 0.01483 -0.00248 -0.00423
Sb19 -0.00009 -0.00156 0.00221
Sb20 -0.03990 -0.06147 -0.01773
Sb21 0.00125 0.00015 -0.00051
Sb22 -0.00769 -0.00007 -0.00010
Sb23 0.00762 0.00343 0.00525
Sb24 -0.00216 0.00924 -0.00346

O6 moved by 0.00133 0.01494 0.00001
O1 0.00069 0.00079 0.00181
O2 0.00115 0.00081 -0.00048
O3 0.00197 0.00191 0.00227
O4 0.00222 -0.00150 -0.00117
O5 -0.00341 -0.00209 0.00376
O6 -0.16483 -0.32631 -0.04783
O7 -0.00085 -0.00310 -0.00160
O8 -0.01024 0.00324 0.00028
O9 -0.00133 -0.00003 -0.00308
O10 0.01602 0.04919 0.00262
O11 -0.00225 0.01153 0.00012
O12 -0.00426 0.00698 -0.00248
O13 -0.00149 0.00072 -0.00276
O14 0.00112 -0.00084 -0.00063
O15 -0.00111 -0.00070 0.00165
O16 -0.00082 0.00047 -0.00061
O17 0.00266 0.00203 0.00519
O18 -0.00088 -0.00044 -0.00210
O19 0.00378 0.00379 -0.00284
O20 0.01431 -0.00190 -0.01741
O21 0.00238 0.00474 0.00072
O22 0.00520 -0.00271 0.00249
O23 0.00219 -0.00888 0.00156
O24 -0.00673 0.00664 0.02228
O25 0.00246 0.00273 0.00259
O26 -0.00284 0.00540 0.00047
O27 -0.00082 0.00133 0.00186
O28 0.00176 0.01449 0.00414
O29 -0.00089 -0.00171 0.00102
O30 -0.00198 0.00158 -0.00492
O31 -0.00504 0.01007 -0.01944
O32 0.00124 -0.00045 0.00054
O33 0.00068 0.00182 0.00075
O34 -0.00054 0.00050 0.00117
O35 0.00343 0.00367 -0.00488
O36 0.01339 -0.00458 0.00590
O37 0.00059 0.00538 0.00102
O38 -0.00123 0.00019 -0.00021
Zn1 -0.00110 -0.00050 0.00177
Zn2 -0.00117 -0.00345 0.00186
Sb1 -0.00351 0.00514 -0.00498
Sb2 0.05068 0.02683 0.01608
Sb3 0.00183 0.00107 0.00220
Sb4 0.00250 -0.00668 0.00039
Sb5 0.00049 0.00284 -0.00458
Sb6 0.01709 -0.01637 0.00936
Sb7 -0.00281 0.00166 -0.00614
Sb8 0.00390 0.00244 0.00011
Sb9 -0.00243 0.00065 0.00093
Sb10 -0.00132 -0.00232 0.00562
Sb11 0.00088 0.00137 0.00356
Sb12 -0.00159 -0.00231 0.00153
Sb13 0.00962 -0.00434 -0.00741
Sb14 0.00281 -0.00002 -0.00243
Sb15 -0.00074 -0.00586 -0.00239
Sb16 -0.00214 -0.00180 0.01426
Sb17 -0.00269 0.00090 0.00034
Sb18 -0.01273 0.00961 -0.00348
Sb19 -0.00027 -0.00616 -0.00446
Sb20 0.07356 0.24249 0.02846
Sb21 0.00087 -0.00081 -0.00163
Sb22 0.00839 -0.00323 0.00435
Sb23 -0.00509 -0.00497 -0.00136
Sb24 -0.00072 -0.02092 -0.00375

O6 moved by -0.00133 -0.01494 -0.00001
O1 0.00123 -0.00064 0.00095
O2 0.00114 -0.00013 -0.00532
O3 0.00184 0.00241 0.00126
O4 0.00190 -0.00105 -0.00428
O5 -0.00144 0.00106 -0.00496
O6 0.16059 0.30941 0.05011
O7 0.00071 0.00373 -0.00137
O8 0.00721 -0.00330 -0.00013
O9 0.00013 0.00089 -0.00105
O10 -0.01805 -0.05059 -0.00095
O11 0.00259 -0.01282 0.00025
O12 0.00419 -0.00533 0.00093
O13 -0.00229 0.00035 -0.00182
O14 0.00086 -0.00136 0.00135
O15 -0.00105 -0.00003 0.00024
O16 -0.00090 -0.00102 -0.00117
O17 0.00210 0.00055 -0.00237
O18 -0.00112 -0.00169 -0.00120
O19 -0.00441 -0.00530 0.00228
O20 -0.01869 0.00405 0.01901
O21 -0.00207 -0.00455 0.00139
O22 -0.00206 0.00065 -0.00144
O23 -0.00267 0.00435 0.00207
O24 0.00604 -0.00653 -0.02109
O25 0.00121 0.00243 0.00012
O26 -0.00062 -0.00331 0.00120
O27 0.00044 0.00065 -0.00134
O28 -0.00502 -0.01052 -0.00457
O29 -0.00229 -0.00181 -0.00175
O30 0.00620 -0.00167 0.00677
O31 0.00990 -0.00955 0.02266
O32 -0.00237 -0.00364 0.00137
O33 -0.00119 -0.00055 0.00007
O34 0.00427 -0.00318 -0.00047
O35 0.00099 0.00673 -0.00241
O36 -0.01487 0.00391 -0.00665
O37 -0.00097 -0.00481 -0.00115
O38 0.00039 -0.00190 0.00288
Zn1 -0.00088 -0.00027 0.00305
Zn2 -0.00086 -0.00189 0.00082
Sb1 0.00136 -0.00226 0.01055
Sb2 -0.05256 -0.03203 -0.02283
Sb3 0.00111 -0.00154 -0.00075
Sb4 0.00024 0.00911 0.00397
Sb5 0.00216 -0.00235 -0.00328
Sb6 -0.01279 0.01751 -0.01149
Sb7 -0.00249 -0.00130 -0.00041
Sb8 -0.00043 -0.00382 0.00149
Sb9 -0.00229 0.00317 0.00222
Sb10 -0.00016 -0.00175 0.00163
Sb11 -0.00228 0.00220 -0.00336
Sb12 0.00176 0.00640 0.00102
Sb13 -0.01149 -0.00089 0.00663
Sb14 0.00012 -0.00196 0.00323
Sb15 0.00360 0.00700 -0.00298
Sb16 -0.00088 0.00431 -0.01457
Sb17 -0.00334 -0.00120 0.00389
Sb18 0.01473 -0.00474 -0.00265
Sb19 0.00073 0.00065 0.00307
Sb20 -0.06233 -0.22333 -0.03068
Sb21 0.00056 -0.00050 0.00056
Sb22 -0.01380 0.00270 -0.00566
Sb23 0.00405 0.00343 0.00377
Sb24 0.00430 0.01750 0.00338

O6 moved by 0.00375 0.00517 0.01357
O1 0.00043 0.00037 0.00372
O2 0.00105 0.00041 0.00089
O3 0.00191 0.00190 0.00332
O4 0.00148 -0.00142 0.00056
O5 -0.00173 0.00072 0.00700
O6 -0.15989 -0.18045 -0.10456
O7 0.00063 -0.00225 -0.00117
O8 -0.00241 0.00027 -0.00234
O9 -0.00088 -0.00041 -0.00133
O10 0.00041 0.02332 -0.00511
O11 -0.00256 0.00012 -0.00351
O12 0.00140 0.00202 0.00026
O13 -0.00113 0.00056 -0.00248
O14 0.00098 -0.00066 0.00078
O15 -0.00135 -0.00074 0.00295
O16 -0.00132 0.00146 -0.00162
O17 0.00319 0.00230 0.00666
O18 -0.00112 -0.00108 -0.00123
O19 0.00208 0.00247 -0.00282
O20 0.00517 -0.00576 -0.01436
O21 0.00039 0.00186 0.00070
O22 0.00449 -0.00229 -0.00049
O23 0.00222 -0.00660 0.00053
O24 -0.00232 0.01502 0.02715
O25 0.00320 0.00307 0.00382
O26 -0.00277 0.00633 0.00033
O27 -0.00145 0.00151 0.00283
O28 0.00220 0.01917 0.00425
O29 0.00000 -0.00184 0.00248
O30 0.00081 0.00056 0.00114
O31 -0.00531 -0.01088 -0.00466
O32 0.00095 -0.00074 0.00061
O33 0.00114 0.00072 -0.00082
O34 0.00090 -0.00066 -0.00085
O35 0.00271 0.00427 -0.00422
O36 0.01401 0.00243 0.00293
O37 0.00068 0.00351 0.00011
O38 -0.00093 -0.00074 0.00271
Zn1 -0.00126 -0.00070 0.00137
Zn2 -0.00114 -0.00296 0.00082
Sb1 -0.00565 0.00393 -0.00329
Sb2 0.08800 0.02686 0.05084
Sb3 -0.00003 0.00010 -0.00067
Sb4 0.00117 -0.00199 -0.00183
Sb5 0.00083 0.00217 -0.00605
Sb6 0.00792 0.00544 0.01068
Sb7 -0.00342 0.00188 -0.00875
Sb8 -0.00092 0.00088 0.00283
Sb9 -0.00164 0.00161 -0.00030
Sb10 -0.00006 -0.00188 0.00381
Sb11 -0.00052 0.00202 -0.00162
Sb12 -0.00145 -0.00093 0.00323
Sb13 0.01255 -0.00792 -0.00711
Sb14 0.00302 -0.00078 -0.00550
Sb15 0.00107 -0.00347 -0.00058
Sb16 0.00249 -0.00009 0.00426
Sb17 -0.00068 -0.00060 0.00317
Sb18 -0.00858 0.00687 0.00113
Sb19 -0.00095 -0.00670 -0.00684
Sb20 0.04301 0.11842 0.03977
Sb21 0.00149 -0.00072 -0.00310
Sb22 -0.00044 -0.00032 -0.00125
Sb23 -0.00646 -0.00459 -0.00195
Sb24 0.00439 -0.01442 0.00277

O6 moved by -0.00375 -0.00517 -0.01357
O1 0.00151 -0.00022 -0.00101
O2 0.00122 0.00029 -0.00676
O3 0.00189 0.00242 0.00019
O4 0.00261 -0.00113 -0.00598
O5 -0.00301 -0.00168 -0.00806
O6 0.16632 0.18103 0.10981
O7 -0.00078 0.00288 -0.00180
O8 -0.00076 -0.00027 0.00249
O9 -0.00030 0.00124 -0.00279
O10 -0.00168 -0.02351 0.00697
O11 0.00290 -0.00139 0.00391
O12 -0.00152 -0.00039 -0.00185
O13 -0.00268 0.00050 -0.00211
O14 0.00099 -0.00157 -0.00006
O15 -0.00081 0.00002 -0.00109
O16 -0.00041 -0.00197 -0.00018
O17 0.00155 0.00027 -0.00393
O18 -0.00088 -0.00105 -0.00207
O19 -0.00270 -0.00400 0.00227
O20 -0.00991 0.00784 0.01629
O21 -0.00012 -0.00174 0.00143
O22 -0.00143 0.00025 0.00148
O23 -0.00274 0.00213 0.00313
O24 0.00158 -0.01555 -0.02674
O25 0.00046 0.00209 -0.00112
O26 -0.00067 -0.00437 0.00136
O27 0.00109 0.00046 -0.00234
O28 -0.00551 -0.01562 -0.00473
O29 -0.00320 -0.00171 -0.00322
O30 0.00348 -0.00068 0.00082
O31 0.01030 0.01111 0.00838
O32 -0.00212 -0.00338 0.00132
O33 -0.00168 0.00053 0.00166
O34 0.00287 -0.00203 0.00152
O35 0.00169 0.00616 -0.00305
O36 -0.01556 -0.00287 -0.00382
O37 -0.00103 -0.00304 -0.00024
O38 0.00010 -0.00099 -0.00001
Zn1 -0.00072 -0.00008 0.00347
Zn2 -0.00089 -0.00238 0.00185
Sb1 0.00349 -0.00108 0.00899
Sb2 -0.09380 -0.03408 -0.05835
Sb3 0.00300 -0.00056 0.00214
Sb4 0.00160 0.00448 0.00630
Sb5 0.00184 -0.00173 -0.00178
Sb6 -0.00355 -0.00444 -0.01278
Sb7 -0.00188 -0.00157 0.00228
Sb8 0.00447 -0.00224 -0.00127
Sb9 -0.00310 0.00220 0.00348
Sb10 -0.00142 -0.00216 0.00344
Sb11 -0.00091 0.00159 0.00179
Sb12 0.00163 0.00504 -0.00067
Sb13 -0.01467 0.00279 0.00640
Sb14 -0.00008 -0.00120 0.00628
Sb15 0.00183 0.00471 -0.00484
Sb16 -0.00550 0.00261 -0.00477
Sb17 -0.00529 0.00022 0.00109
Sb18 0.01081 -0.00213 -0.00721
Sb19 0.00142 0.00128 0.00554
Sb20 -0.03872 -0.11481 -0.04448
Sb21 -0.00007 -0.00056 0.00203
Sb22 -0.00514 -0.00020 -0.00013
Sb23 0.00552 0.00313 0.00439
Sb24 -0.00095 0.01114 -0.00326

O7 moved by 0.01500 0.00001 0.00000
O1 0.00142 0.00011 0.00071
O2 0.00013 -0.00036 -0.00374
O3 0.00250 0.00172 0.00220
O4 0.00167 -0.00027 -0.00302
O5 0.00310 -0.01405 -0.00402
O6 0.00083 -0.00108 0.00163
O7 -0.04665 0.04074 -0.01724
O8 -0.00530 0.00097 0.00281
O9 0.00187 0.00223 -0.00126
O10 0.00446 0.00154 0.00683
O11 -0.00123 0.00661 0.00079
O12 -0.00288 0.00635 -0.00468
O13 0.00527 -0.01024 0.00416
O14 0.00208 -0.00055 0.00220
O15 -0.00077 -0.00065 0.00114
O16 -0.00078 -0.00004 -0.00108
O17 0.00204 0.00165 0.00177
O18 0.00167 -0.00265 -0.00088
O19 0.00097 -0.00059 -0.00101
O20 -0.00329 0.00103 0.00223
O21 -0.00013 -0.00011 0.00120
O22 0.00267 0.00631 -0.00243
O23 -0.00098 -0.00042 0.00135
O24 -0.00063 0.00000 0.00130
O25 0.00128 0.00230 0.00101
O26 -0.00212 0.00132 0.00111
O27 -0.00246 0.00258 0.00257
O28 0.00014 0.00195 0.00040
O29 -0.00110 -0.00123 -0.00223
O30 0.00216 -0.00010 0.00045
O31 0.00265 0.00021 0.00282
O32 -0.00059 -0.00236 0.00103
O33 -0.00075 -0.00137 -0.00352
O34 0.00268 -0.00106 -0.00040
O35 0.00219 0.00511 -0.00341
O36 -0.00227 -0.00550 0.00285
O37 0.00046 0.00015 -0.00013
O38 0.00015 -0.00082 0.00149
Zn1 -0.00051 -0.00004 0.00221
Zn2 -0.00160 -0.00240 0.00038
Sb1 0.02104 -0.00518 0.00317
Sb2 -0.00097 -0.00052 -0.00384
Sb3 0.02433 -0.01382 0.01415
Sb4 0.00331 0.00067 0.00495
Sb5 0.00110 0.00035 -0.00427
Sb6 0.00104 -0.00791 -0.01105
Sb7 -0.00203 0.00043 -0.00352
Sb8 0.00944 -0.00193 0.00436
Sb9 -0.00453 0.00351 0.00182
Sb10 -0.01255 -0.00438 0.00087
Sb11 -0.00292 0.00018 0.00193
Sb12 -0.00056 0.00214 0.00214
Sb13 -0.00055 -0.00269 -0.00127
Sb14 -0.00221 -0.00202 0.00478
Sb15 0.00261 0.00078 -0.00306
Sb16 -0.00102 0.00138 -0.00099
Sb17 -0.00575 -0.00132 0.00216
Sb18 0.00512 0.00167 -0.00298
Sb19 0.00223 -0.00260 -0.00033
Sb20 0.00060 0.00101 -0.00416
Sb21 0.00012 -0.00263 -0.00255
Sb22 -0.00344 -0.00012 -0.00063
Sb23 -0.00226 -0.00049 0.00169
Sb24 -0.00052 -0.00348 -0.00098

O7 moved by -0.01500 -0.00001 0.00000
O1 0.00053 0.00002 0.00201
O2 0.00215 0.00106 -0.00212
O3 0.00130 0.00261 0.00131
O4 0.00242 -0.00224 -0.00239
O5 -0.00805 0.01334 0.00280
O6 -0.00023 0.00059 -0.00027
O7 0.04704 -0.03944 0.01505
O8 0.00219 -0.00101 -0.00267
O9 -0.00303 -0.00136 -0.00285
O10 -0.00582 -0.00140 -0.00529
O11 0.00160 -0.00805 -0.00043
O12 0.00282 -0.00477 0.00309
O13 -0.00905 0.01096 -0.00865
O14 -0.00009 -0.00167 -0.00144
O15 -0.00139 -0.00008 0.00073
O16 -0.00096 -0.00047 -0.00071
O17 0.00269 0.00093 0.00099
O18 -0.00367 0.00048 -0.00241
O19 -0.00157 -0.00093 0.00047
O20 -0.00138 0.00116 -0.00030
O21 0.00041 0.00026 0.00091
O22 0.00035 -0.00826 0.00335
O23 0.00046 -0.00405 0.00231
O24 0.00016 -0.00002 -0.00008
O25 0.00240 0.00287 0.00166
O26 -0.00133 0.00069 0.00058
O27 0.00205 -0.00061 -0.00208
O28 -0.00344 0.00157 -0.00090
O29 -0.00209 -0.00228 0.00151
O30 0.00213 -0.00002 0.00150
O31 0.00236 0.00005 0.00083
O32 -0.00058 -0.00175 0.00091
O33 0.00021 0.00263 0.00437
O34 0.00106 -0.00162 0.00109
O35 0.00221 0.00531 -0.00386
O36 0.00054 0.00499 -0.00369
O37 -0.00082 0.00032 0.00000
O38 -0.00098 -0.00090 0.00122
Zn1 -0.00144 -0.00075 0.00262
Zn2 -0.00043 -0.00293 0.00228
Sb1 -0.02307 0.00677 0.00232
Sb2 0.00225 -0.00308 -0.00100
Sb3 -0.02174 0.01384 -0.01323
Sb4 -0.00058 0.00186 -0.00049
Sb5 0.00157 0.00009 -0.00357
Sb6 0.00319 0.00920 0.00904
Sb7 -0.00329 -0.00009 -0.00296
Sb8 -0.00594 0.00055 -0.00283
Sb9 -0.00022 0.00034 0.00135
Sb10 0.01104 0.00041 0.00634
Sb11 0.00149 0.00341 -0.00179
Sb12 0.00074 0.00196 0.00042
Sb13 -0.00142 -0.00245 0.00056
Sb14 0.00510 0.00002 -0.00396
Sb15 0.00030 0.00044 -0.00236
Sb16 -0.00202 0.00114 0.00057
Sb17 -0.00019 0.00095 0.00211
Sb18 -0.00293 0.00311 -0.00319
Sb19 -0.00178 -0.00288 -0.00102
Sb20 0.00229 -0.00095 0.00032
Sb21 0.00133 0.00131 0.00144
Sb22 -0.00210 -0.00040 -0.00072
Sb23 0.00134 -0.00099 0.00077
Sb24 0.00391 0.00023 0.00046

O7 moved by 0.00133 0.01494 0.00001
O1 0.00165 0.00154 0.00011
O2 0.00369 0.01287 -0.00146
O3 0.00102 0.00448 0.00104
O4 0.00528 -0.00197 0.00127
O5 -0.03042 0.00047 0.00873
O6 -0.00196 -0.00357 -0.00021
O7 0.03602 -0.38418 0.07347
O8 -0.00191 -0.00137 0.00299
O9 -0.00421 -0.00742 -0.00331
O10 0.00207 0.00072 0.00477
O11 0.00065 0.00590 0.00191
O12 0.02153 0.04856 0.01051
O13 -0.03298 0.00327 0.00269
O14 -0.00035 -0.00684 -0.00338
O15 -0.00116 0.00051 0.00026
O16 -0.00018 0.00328 -0.00089
O17 0.00280 0.00273 0.00167
O18 -0.00363 0.00064 -0.00250
O19 0.00057 0.00084 0.00031
O20 -0.00584 0.00256 -0.00723
O21 0.00013 -0.00007 0.00034
O22 0.01437 0.00351 -0.00712
O23 0.00126 -0.01078 0.00229
O24 -0.00004 -0.00010 0.00052
O25 0.00147 0.00566 0.00626
O26 -0.00141 0.00148 0.00146
O27 0.00129 0.00003 0.00481
O28 -0.00179 0.00167 0.00075
O29 -0.00179 -0.00639 0.00153
O30 0.00238 0.00038 -0.00180
O31 0.00122 -0.00004 -0.00320
O32 -0.00031 -0.00206 0.00097
O33 0.00026 0.00290 0.00420
O34 0.00233 0.00183 -0.00100
O35 0.00199 0.00542 -0.00521
O36 -0.00689 0.00828 -0.02586
O37 0.00001 0.00046 -0.00045
O38 0.00010 -0.00124 -0.00109
Zn1 -0.00241 -0.00635 0.00012
Zn2 -0.00042 -0.00259 0.00311
Sb1 0.00004 0.21873 0.02114
Sb2 0.00126 0.00152 -0.00251
Sb3 -0.00831 0.09929 -0.08373
Sb4 -0.00267 -0.01779 -0.00052
Sb5 0.00174 -0.00031 -0.00261
Sb6 -0.00837 0.00345 -0.01103
Sb7 -0.00449 -0.00674 -0.00245
Sb8 -0.00001 0.00671 -0.00695
Sb9 -0.00059 -0.00275 0.00198
Sb10 0.01535 0.01103 0.00898
Sb11 -0.00272 0.00852 0.00252
Sb12 -0.00030 -0.00282 0.00130
Sb13 -0.00135 -0.00256 -0.00095
Sb14 0.00926 0.00416 -0.01220
Sb15 0.00077 -0.00055 -0.00272
Sb16 0.00009 0.00104 0.00679
Sb17 -0.01035 -0.00333 -0.00021
Sb18 -0.00304 0.00320 0.01058
Sb19 -0.00009 -0.00210 -0.00392
Sb20 0.01202 -0.00239 0.00711
Sb21 -0.00195 0.00434 -0.00322
Sb22 -0.00232 -0.00136 0.00210
Sb23 0.00053 -0.00104 0.00015
Sb24 0.00113 -0.00326 -0.00103

O7 moved by -0.00133 -0.01494 -0.00001
O1 0.00024 -0.00138 0.00266
O2 -0.00136 -0.01211 -0.00429
O3 0.00278 -0.00015 0.00248
O4 -0.00121 -0.00060 -0.00666
O5 0.02522 -0.00148 -0.00982
O6 0.00252 0.00300 0.00156
O7 -0.03600 0.37498 -0.08298
O8 -0.00120 0.00135 -0.00280
O9 0.00299 0.00820 -0.00084
O10 -0.00328 -0.00054 -0.00303
O11 -0.00045 -0.00706 -0.00160
O12 -0.02200 -0.04840 -0.01209
O13 0.02936 -0.00228 -0.00720
O14 0.00230 0.00460 0.00406
O15 -0.00101 -0.00122 0.00162
O16 -0.00154 -0.00377 -0.00090
O17 0.00194 -0.00017 0.00111
O18 0.00165 -0.00273 -0.00080
O19 -0.00115 -0.00233 -0.00087
O20 0.00113 -0.00033 0.00903
O21 0.00016 0.00024 0.00178
O22 -0.01108 -0.00543 0.00799
O23 -0.00177 0.00621 0.00135
O24 -0.00044 0.00008 0.00071
O25 0.00220 -0.00051 -0.00352
O26 -0.00205 0.00053 0.00023
O27 -0.00166 0.00192 -0.00430
O28 -0.00151 0.00186 -0.00123
O29 -0.00137 0.00282 -0.00228
O30 0.00188 -0.00049 0.00371
O31 0.00376 0.00032 0.00679
O32 -0.00085 -0.00204 0.00096
O33 -0.00079 -0.00158 -0.00324
O34 0.00143 -0.00448 0.00166
O35 0.00241 0.00500 -0.00207
O36 0.00496 -0.00861 0.02449
O37 -0.00036 0.00003 0.00031
O38 -0.00093 -0.00047 0.00375
Zn1 0.00040 0.00556 0.00468
Zn2 -0.00161 -0.00277 -0.00042
Sb1 -0.00403 -0.19649 -0.01525
Sb2 0.00003 -0.00503 -0.00236
Sb3 0.01337 -0.10786 0.09206
Sb4 0.00555 0.02003 0.00494
Sb5 0.00093 0.00076 -0.00523
Sb6 0.01264 -0.00244 0.00881
Sb7 -0.00083 0.00705 -0.00411
Sb8 0.00350 -0.00808 0.00829
Sb9 -0.00412 0.00652 0.00118
Sb10 -0.01669 -0.01510 -0.00168
Sb11 0.00127 -0.00492 -0.00229
Sb12 0.00046 0.00686 0.00128
Sb13 -0.00062 -0.00256 0.00023
Sb14 -0.00635 -0.00606 0.01290
Sb15 0.00210 0.00173 -0.00269
Sb16 -0.00309 0.00146 -0.00718
Sb17 0.00436 0.00296 0.00440
Sb18 0.00513 0.00160 -0.01659
Sb19 0.00055 -0.00333 0.00256
Sb20 -0.00894 0.00244 -0.01083
Sb21 0.00340 -0.00558 0.00216
Sb22 -0.00319 0.00081 -0.00341
Sb23 -0.00142 -0.00045 0.00229
Sb24 0.00226 -0.00007 0.00051

O7 moved by 0.00375 0.00517 0.01357
O1 0.00092 0.00050 0.00003
O2 -0.00060 -0.00022 -0.00433
O3 0.00273 0.00189 0.00241
O4 0.00314 -0.00076 -0.00362
O5 -0.00649 -0.00356 -0.00187
O6 -0.00008 -0.00170 0.00088
O7 -0.01230 -0.04969 -0.07631
O8 0.00075 0.00190 0.00334
O9 -0.00046 -0.00004 -0.00226
O10 0.00319 0.00107 0.00539
O11 -0.00176 0.00767 0.00006
O12 0.00265 0.02172 -0.00862
O13 0.00128 0.00316 -0.00889
O14 0.00227 -0.00174 0.00091
O15 -0.00136 -0.00042 0.00126
O16 -0.00066 0.00036 -0.00277
O17 0.00322 0.00255 0.00348
O18 -0.00065 -0.00159 -0.00203
O19 0.00032 -0.00004 -0.00101
O20 -0.00154 0.00109 0.00211
O21 0.00094 0.00067 0.00260
O22 0.00078 -0.00468 -0.00259
O23 0.00093 -0.00765 0.00299
O24 -0.00109 0.00015 0.00211
O25 0.00136 0.00295 0.00230
O26 -0.00088 0.00086 0.00275
O27 0.00092 0.00628 0.00900
O28 -0.00254 0.00257 0.00148
O29 -0.00280 -0.00181 0.00086
O30 0.00182 -0.00044 0.00221
O31 0.00239 0.00025 0.00312
O32 -0.00014 -0.00046 0.00307
O33 0.00065 0.00690 0.01124
O34 0.00127 -0.00035 -0.00046
O35 0.00228 0.00520 -0.00296
O36 -0.00152 -0.01277 -0.00498
O37 -0.00018 0.00154 0.00036
O38 -0.00083 -0.00070 0.00304
Zn1 -0.00249 -0.00069 0.00259
Zn2 -0.00138 -0.00274 -0.00033
Sb1 0.00290 0.09012 0.03103
Sb2 0.00110 0.00037 -0.00394
Sb3 0.01308 -0.04382 0.06516
Sb4 0.00366 -0.00406 0.00582
Sb5 0.00135 0.00050 -0.00553
Sb6 -0.00676 -0.00821 -0.00639
Sb7 -0.00109 -0.00008 -0.00474
Sb8 0.00005 -0.00100 -0.01418
Sb9 -0.00310 0.00190 0.00213
Sb10 -0.00417 -0.00167 0.00470
Sb11 0.00085 0.00265 -0.00023
Sb12 0.00043 0.00031 0.00300
Sb13 -0.00186 -0.00205 -0.00391
Sb14 0.00337 -0.00154 -0.00076
Sb15 -0.00112 -0.00185 -0.00511
Sb16 -0.00193 0.00094 -0.00258
Sb17 -0.00342 -0.00079 0.00502
Sb18 0.00102 0.00435 -0.00198
Sb19 0.00216 -0.00452 -0.00430
Sb20 0.00130 0.00065 -0.00200
Sb21 -0.00277 -0.00178 -0.00247
Sb22 -0.00246 -0.00062 -0.00241
Sb23 0.00218 -0.00311 -0.00224
Sb24 0.00118 -0.00393 -0.00064

O7 moved by -0.00375 -0.00517 -0.01357
O1 0.00102 -0.00036 0.00270
O2 0.00289 0.00091 -0.00150
O3 0.00107 0.00244 0.00109
O4 0.00094 -0.00177 -0.00183
O5 0.00180 0.00249 0.00063
O6 0.00068 0.00120 0.00049
O7 0.01270 0.05059 0.07492
O8 -0.00397 -0.00202 -0.00334
O9 -0.00073 0.00090 -0.00187
O10 -0.00449 -0.00091 -0.00377
O11 0.00211 -0.00906 0.00031
O12 -0.00284 -0.02040 0.00703
O13 -0.00518 -0.00206 0.00437
O14 -0.00028 -0.00053 -0.00021
O15 -0.00079 -0.00030 0.00060
O16 -0.00107 -0.00089 0.00100
O17 0.00149 0.00005 -0.00072
O18 -0.00136 -0.00053 -0.00127
O19 -0.00092 -0.00148 0.00047
O20 -0.00313 0.00111 -0.00020
O21 -0.00068 -0.00054 -0.00049
O22 0.00226 0.00262 0.00366
O23 -0.00148 0.00324 0.00066
O24 0.00062 -0.00017 -0.00088
O25 0.00230 0.00222 0.00036
O26 -0.00259 0.00115 -0.00108
O27 -0.00124 -0.00413 -0.00816
O28 -0.00072 0.00095 -0.00198
O29 -0.00042 -0.00172 -0.00163
O30 0.00245 0.00032 -0.00030
O31 0.00262 0.00002 0.00051
O32 -0.00103 -0.00369 -0.00116
O33 -0.00123 -0.00576 -0.01058
O34 0.00248 -0.00235 0.00116
O35 0.00212 0.00521 -0.00432
O36 -0.00031 0.01232 0.00397
O37 -0.00017 -0.00109 -0.00049
O38 0.00001 -0.00102 -0.00038
Zn1 0.00053 -0.00010 0.00224
Zn2 -0.00065 -0.00259 0.00302
Sb1 -0.00547 -0.08634 -0.02657
Sb2 0.00017 -0.00397 -0.00092
Sb3 -0.01014 0.04228 -0.06423
Sb4 -0.00090 0.00657 -0.00138
Sb5 0.00131 -0.00006 -0.00228
Sb6 0.01122 0.00950 0.00428
Sb7 -0.00422 0.00040 -0.00174
Sb8 0.00349 -0.00036 0.01593
Sb9 -0.00163 0.00191 0.00104
Sb10 0.00279 -0.00233 0.00258
Sb11 -0.00228 0.00096 0.00044
Sb12 -0.00027 0.00381 -0.00048
Sb13 -0.00009 -0.00311 0.00324
Sb14 -0.00049 -0.00046 0.00165
Sb15 0.00405 0.00312 -0.00028
Sb16 -0.00108 0.00159 0.00217
Sb17 -0.00251 0.00045 -0.00078
Sb18 0.00114 0.00040 -0.00420
Sb19 -0.00161 -0.00098 0.00297
Sb20 0.00162 -0.00060 -0.00184
Sb21 0.00414 0.00048 0.00144
Sb22 -0.00308 0.00010 0.00109
Sb23 -0.00315 0.00168 0.00474
Sb24 0.00220 0.00067 0.00010

O8 moved by 0.01500 0.00001 0.00000
O1 0.00150 0.00130 -0.00222
O2 -0.00001 0.00045 -0.00512
O3 0.00255 0.00258 -0.00035
O4 0.00195 -0.00143 -0.00188
O5 -0.00446 -0.00265 -0.00105
O6 0.00560 -0.00943 0.00184
O7 -0.00383 0.00029 0.00217
O8 -0.32928 -0.01845 0.08912
O9 0.00161 -0.00104 -0.00469
O10 0.02089 0.00095 0.00615
O11 0.00182 0.02469 -0.00386
O12 -0.00978 0.00074 -0.00005
O13 -0.00147 0.00082 0.00177
O14 0.00148 -0.00107 -0.00063
O15 0.00004 -0.00008 -0.00059
O16 -0.00039 -0.00020 0.00098
O17 0.00241 0.00228 0.00176
O18 0.00138 -0.00136 -0.00240
O19 0.00493 -0.00036 -0.00087
O20 -0.00711 0.00224 0.00046
O21 -0.00117 -0.00066 -0.00010
O22 0.00351 0.00268 0.00509
O23 0.00244 0.02914 -0.01067
O24 -0.00151 -0.00090 0.00344
O25 0.00180 0.00337 0.00094
O26 -0.00515 0.00402 0.00380
O27 -0.00062 0.00105 0.00044
O28 0.01027 0.00013 0.00017
O29 -0.00157 -0.00275 -0.00140
O30 0.00180 0.00021 -0.00129
O31 0.00200 -0.00001 0.00235
O32 -0.00270 -0.00531 -0.00118
O33 0.01588 -0.01867 -0.02736
O34 0.00389 -0.00265 0.00081
O35 0.00228 0.00536 -0.00492
O36 -0.00572 0.00130 0.00338
O37 0.00295 -0.00274 0.00087
O38 0.00098 -0.00184 -0.00133
Zn1 0.00024 -0.00082 0.00180
Zn2 -0.00162 -0.00244 0.00289
Sb1 0.00304 0.00023 -0.00079
Sb2 -0.01105 0.00263 -0.00937
Sb3 0.00632 0.00232 0.00058
Sb4 0.01142 -0.00530 0.01099
Sb5 0.00001 -0.00032 0.00001
Sb6 0.08804 -0.00906 -0.08585
Sb7 -0.00226 -0.00080 -0.00178
Sb8 0.20543 0.00698 0.03435
Sb9 -0.00611 0.00038 0.00399
Sb10 -0.00807 -0.00263 0.00223
Sb11 -0.00092 0.00329 0.00599
Sb12 -0.00387 0.00452 -0.00112
Sb13 0.00522 -0.00049 -0.00733
Sb14 0.00118 0.00077 0.00200
Sb15 0.01171 0.00315 -0.00150
Sb16 0.00086 0.00113 0.00089
Sb17 -0.00666 -0.00077 -0.00013
Sb18 0.00700 -0.01236 -0.00949
Sb19 0.00008 -0.00381 -0.00044
Sb20 0.00692 0.00306 -0.00319
Sb21 0.00126 -0.00052 -0.00019
Sb22 -0.00435 0.00081 0.00120
Sb23 -0.01060 0.00618 0.00907
Sb24 -0.01239 -0.00814 -0.00840

O8 moved by -0.01500 -0.00001 0.00000
O1 0.00045 -0.00114 0.00493
O2 0.00228 0.00025 -0.00073
O3 0.00126 0.00175 0.00385
O4 0.00214 -0.00112 -0.00351
O5 -0.00037 0.00161 -0.00017
O6 -0.00501 0.00904 -0.00044
O7 0.00366 0.00034 -0.00513
O8 0.31198 0.01706 -0.09555
O9 -0.00277 0.00189 0.00053
O10 -0.02273 -0.00079 -0.00427
O11 -0.00154 -0.02600 0.00439
O12 0.00965 0.00089 -0.00166
O13 -0.00235 0.00025 -0.00633
O14 0.00050 -0.00116 0.00134
O15 -0.00219 -0.00064 0.00245
O16 -0.00134 -0.00032 -0.00274
O17 0.00238 0.00033 0.00108
O18 -0.00336 -0.00078 -0.00089
O19 -0.00551 -0.00118 0.00034
O20 0.00241 -0.00003 0.00144
O21 0.00146 0.00082 0.00224
O22 -0.00046 -0.00470 -0.00404
O23 -0.00282 -0.03312 0.01410
O24 0.00107 0.00088 -0.00227
O25 0.00188 0.00180 0.00176
O26 0.00172 -0.00198 -0.00206
O27 0.00023 0.00093 0.00007
O28 -0.01348 0.00336 -0.00069
O29 -0.00161 -0.00078 0.00065
O30 0.00249 -0.00033 0.00319
O31 0.00301 0.00028 0.00127
O32 0.00146 0.00112 0.00310
O33 -0.01586 0.01952 0.02764
O34 -0.00013 -0.00005 -0.00012
O35 0.00213 0.00506 -0.00237
O36 0.00390 -0.00194 -0.00422
O37 -0.00329 0.00317 -0.00100
O38 -0.00180 0.00011 0.00398
Zn1 -0.00220 0.00004 0.00302
Zn2 -0.00041 -0.00290 -0.00020
Sb1 -0.00513 0.00264 0.00644
Sb2 0.01225 -0.00627 0.00455
Sb3 -0.00332 -0.00276 0.00091
Sb4 -0.00861 0.00770 -0.00648
Sb5 0.00265 0.00076 -0.00781
Sb6 -0.08769 0.00988 0.08975
Sb7 -0.00305 0.00114 -0.00473
Sb8 -0.18372 -0.00668 -0.03167
Sb9 0.00134 0.00343 -0.00081
Sb10 0.00657 -0.00142 0.00497
Sb11 -0.00050 0.00031 -0.00578
Sb12 0.00403 -0.00038 0.00364
Sb13 -0.00734 -0.00466 0.00654
Sb14 0.00172 -0.00274 -0.00117
Sb15 -0.00871 -0.00196 -0.00400
Sb16 -0.00390 0.00137 -0.00128
Sb17 0.00068 0.00041 0.00434
Sb18 -0.00473 0.01706 0.00326
Sb19 0.00035 -0.00168 -0.00091
Sb20 -0.00402 -0.00300 -0.00064
Sb21 0.00020 -0.00077 -0.00088
Sb22 -0.00120 -0.00133 -0.00250
Sb23 0.00961 -0.00757 -0.00655
Sb24 0.01571 0.00495 0.00785

O8 moved by 0.00133 0.01494 0.00001
O1 0.00147 0.00059 -0.00102
O2 0.00074 0.00107 -0.00439
O3 0.00205 0.00231 0.00094
O4 0.00204 -0.00131 -0.00198
O5 -0.00307 -0.00064 -0.00025
O6 -0.00483 0.00270 0.00117
O7 0.00059 -0.00114 0.00130
O8 -0.04743 -0.05073 0.01248
O9 -0.00062 0.00036 -0.00177
O10 0.00340 -0.00177 0.00070
O11 0.00845 0.00301 -0.01187
O12 -0.00137 0.00141 -0.01054
O13 -0.00241 0.00029 -0.00150
O14 0.00083 -0.00126 0.00063
O15 -0.00061 -0.00014 0.00002
O16 -0.00104 0.00030 -0.00087
O17 -0.00009 -0.00042 -0.00165
O18 -0.00089 -0.00137 -0.00170
O19 0.00079 -0.00053 -0.00047
O20 -0.00307 0.00271 -0.00073
O21 0.00296 0.00321 0.00470
O22 0.00236 -0.00085 0.00124
O23 0.01182 0.00365 0.00033
O24 -0.00041 -0.00060 0.00076
O25 0.00137 0.00262 0.00134
O26 -0.00120 0.00009 0.00609
O27 -0.00007 0.00050 0.00072
O28 -0.00067 0.00029 -0.00064
O29 -0.00154 -0.00183 -0.00018
O30 0.00206 0.00035 0.00083
O31 0.00229 0.00061 0.00087
O32 -0.00367 -0.00323 0.00390
O33 -0.00851 -0.00120 0.00032
O34 0.00190 -0.00087 0.00035
O35 0.00215 0.00579 -0.00396
O36 -0.00043 0.00534 0.00204
O37 -0.00003 0.00055 -0.00008
O38 -0.00079 -0.00049 0.00145
Zn1 -0.00069 -0.00062 0.00257
Zn2 -0.00091 -0.00355 0.00085
Sb1 -0.00144 0.00067 -0.00046
Sb2 0.00126 0.00151 -0.00243
Sb3 0.00367 0.00319 0.00125
Sb4 0.00374 -0.00443 0.00704
Sb5 0.00100 -0.00038 -0.00237
Sb6 0.00536 0.02274 -0.00101
Sb7 -0.00180 -0.00103 -0.00158
Sb8 0.02925 0.02147 0.00485
Sb9 -0.00371 0.00185 0.00286
Sb10 -0.00072 -0.00173 0.00319
Sb11 -0.00075 0.00201 -0.00014
Sb12 0.00010 0.00106 0.00138
Sb13 0.00306 0.00469 0.00224
Sb14 0.00149 -0.00099 -0.00001
Sb15 0.00216 -0.00110 -0.01164
Sb16 -0.00189 -0.00150 0.00090
Sb17 -0.00317 -0.00085 0.00158
Sb18 0.00008 -0.00392 -0.00313
Sb19 0.00013 -0.00152 -0.00172
Sb20 0.00293 -0.00383 -0.00082
Sb21 0.00054 -0.00006 -0.00148
Sb22 -0.00250 -0.00094 -0.00035
Sb23 0.00057 -0.00017 0.00200
Sb24 -0.00228 -0.00196 -0.00217

O8 moved by -0.00133 -0.01494 -0.00001
O1 0.00046 -0.00044 0.00375
O2 0.00153 -0.00038 -0.00145
O3 0.00176 0.00202 0.00257
O4 0.00206 -0.00124 -0.00343
O5 -0.00177 -0.00039 -0.00096
O6 0.00531 -0.00320 0.00018
O7 -0.00072 0.00175 -0.00423
O8 0.04434 0.05104 -0.01123
O9 -0.00056 0.00047 -0.00238
O10 -0.00468 0.00196 0.00103
O11 -0.00839 -0.00440 0.01245
O12 0.00127 0.00022 0.00909
O13 -0.00138 0.00078 -0.00311
O14 0.00115 -0.00097 0.00007
O15 -0.00155 -0.00058 0.00184
O16 -0.00069 -0.00082 -0.00091
O17 0.00481 0.00300 0.00441
O18 -0.00111 -0.00075 -0.00161
O19 -0.00136 -0.00097 -0.00008
O20 -0.00160 -0.00052 0.00265
O21 -0.00274 -0.00310 -0.00266
O22 0.00070 -0.00121 -0.00023
O23 -0.01206 -0.00812 0.00322
O24 -0.00008 0.00058 0.00048
O25 0.00229 0.00254 0.00136
O26 -0.00227 0.00193 -0.00444
O27 -0.00031 0.00148 -0.00021
O28 -0.00263 0.00325 0.00018
O29 -0.00166 -0.00170 -0.00057
O30 0.00219 -0.00046 0.00109
O31 0.00270 -0.00034 0.00276
O32 0.00256 -0.00086 -0.00202
O33 0.00802 0.00248 0.00048
O34 0.00184 -0.00180 0.00033
O35 0.00226 0.00461 -0.00332
O36 -0.00131 -0.00577 -0.00287
O37 -0.00031 -0.00007 -0.00005
O38 -0.00004 -0.00123 0.00122
Zn1 -0.00128 -0.00016 0.00226
Zn2 -0.00113 -0.00179 0.00184
Sb1 -0.00071 0.00218 0.00608
Sb2 0.00003 -0.00503 -0.00244
Sb3 -0.00073 -0.00365 0.00023
Sb4 -0.00092 0.00693 -0.00260
Sb5 0.00166 0.00083 -0.00546
Sb6 -0.00029 -0.02157 -0.00223
Sb7 -0.00349 0.00136 -0.00493
Sb8 -0.02651 -0.02324 -0.00353
Sb9 -0.00103 0.00196 0.00031
Sb10 -0.00077 -0.00232 0.00408
Sb11 -0.00067 0.00158 0.00036
Sb12 0.00005 0.00303 0.00116
Sb13 -0.00499 -0.00980 -0.00295
Sb14 0.00143 -0.00098 0.00082
Sb15 0.00073 0.00222 0.00636
Sb16 -0.00110 0.00403 -0.00132
Sb17 -0.00279 0.00050 0.00267
Sb18 0.00204 0.00870 -0.00299
Sb19 0.00035 -0.00395 0.00037
Sb20 0.00004 0.00387 -0.00300
Sb21 0.00089 -0.00123 0.00042
Sb22 -0.00302 0.00040 -0.00098
Sb23 -0.00151 -0.00133 0.00043
Sb24 0.00567 -0.00136 0.00164

O8 moved by 0.00375 0.00517 0.01357
O1 0.00029 -0.00041 0.00380
O2 0.00126 -0.00119 0.00029
O3 0.00178 0.00181 0.00308
O4 0.00209 -0.00141 -0.00084
O5 -0.00295 0.00084 0.00018
O6 0.00061 -0.00116 -0.00160
O7 0.00184 0.00226 0.00210
O8 -0.00304 -0.01738 -0.14417
O9 -0.00054 0.00194 0.00072
O10 0.00190 -0.00084 -0.01008
O11 0.00350 -0.00892 -0.00867
O12 0.00117 -0.00519 0.00742
O13 -0.00083 0.00023 -0.00134
O14 0.00073 0.00031 0.00301
O15 -0.00158 -0.00092 0.00305
O16 -0.00085 0.00002 -0.00101
O17 0.00881 0.00388 0.00962
O18 -0.00146 -0.00220 -0.00063
O19 -0.00006 -0.00123 -0.00110
O20 -0.00287 0.00194 -0.00095
O21 0.00236 0.00233 0.00350
O22 0.00189 0.00017 0.00002
O23 -0.00641 -0.00104 -0.00176
O24 0.00381 -0.00060 -0.00147
O25 0.00377 0.00245 0.00337
O26 -0.00001 0.00568 0.01328
O27 -0.00037 0.00219 0.00230
O28 -0.00210 0.00055 -0.00305
O29 -0.00005 -0.00036 0.00191
O30 0.00402 -0.00039 0.00252
O31 0.00301 0.00002 0.00074
O32 -0.00385 -0.00253 0.00414
O33 -0.02101 0.00368 0.00334
O34 0.00214 -0.00147 -0.00012
O35 0.00199 0.00508 -0.00330
O36 -0.00082 0.00280 -0.00171
O37 -0.00083 0.00094 -0.00096
O38 -0.00121 -0.00046 0.00341
Zn1 -0.00129 0.00009 0.00147
Zn2 -0.00044 -0.00319 -0.00038
Sb1 -0.00120 -0.00177 0.00205
Sb2 -0.00210 -0.00162 0.00068
Sb3 -0.00108 -0.00052 -0.00293
Sb4 0.00213 0.00587 0.00075
Sb5 0.00198 0.00113 -0.00619
Sb6 -0.06017 0.01295 0.11902
Sb7 -0.00474 0.00293 -0.00770
Sb8 0.08578 0.00931 0.03599
Sb9 -0.00160 0.00348 -0.00017
Sb10 -0.00008 -0.00249 0.00099
Sb11 -0.00146 0.00110 -0.00441
Sb12 0.00012 0.00241 0.00249
Sb13 -0.01067 0.00141 -0.01572
Sb14 0.00066 -0.00297 -0.00188
Sb15 0.00439 -0.00835 -0.00891
Sb16 -0.00402 0.00046 0.00091
Sb17 -0.00323 -0.00074 0.00176
Sb18 0.00092 0.00034 -0.00057
Sb19 -0.00451 -0.00535 -0.00502
Sb20 0.00220 -0.00038 0.00080
Sb21 0.00191 -0.00231 -0.00446
Sb22 -0.00312 -0.00043 -0.00095
Sb23 0.00309 -0.00066 0.00144
Sb24 0.00038 -0.00209 0.00189

O8 moved by -0.00375 -0.00517 -0.01357
O1 0.00163 0.00056 -0.00111
O2 0.00102 0.00188 -0.00614
O3 0.00203 0.00251 0.00043
O4 0.00201 -0.00113 -0.00460
O5 -0.00187 -0.00187 -0.00141
O6 0.00001 0.00063 0.00296
O7 -0.00192 -0.00155 -0.00489
O8 0.00260 0.01858 0.14302
O9 -0.00065 -0.00109 -0.00486
O10 -0.00332 0.00099 0.01167
O11 -0.00311 0.00764 0.00898
O12 -0.00129 0.00662 -0.00885
O13 -0.00296 0.00083 -0.00328
O14 0.00125 -0.00254 -0.00231
O15 -0.00058 0.00021 -0.00120
O16 -0.00089 -0.00054 -0.00080
O17 -0.00417 -0.00135 -0.00696
O18 -0.00055 0.00007 -0.00267
O19 -0.00054 -0.00028 0.00055
O20 -0.00178 0.00025 0.00290
O21 -0.00210 -0.00219 -0.00139
O22 0.00115 -0.00224 0.00096
O23 0.00586 -0.00358 0.00552
O24 -0.00434 0.00059 0.00272
O25 -0.00013 0.00271 -0.00070
O26 -0.00352 -0.00385 -0.01201
O27 -0.00001 -0.00021 -0.00181
O28 -0.00120 0.00299 0.00259
O29 -0.00315 -0.00319 -0.00267
O30 0.00023 0.00027 -0.00059
O31 0.00199 0.00025 0.00292
O32 0.00273 -0.00157 -0.00224
O33 0.02063 -0.00254 -0.00257
O34 0.00160 -0.00120 0.00080
O35 0.00241 0.00533 -0.00396
O36 -0.00094 -0.00335 0.00080
O37 0.00048 -0.00046 0.00083
O38 0.00039 -0.00126 -0.00072
Zn1 -0.00069 -0.00086 0.00337
Zn2 -0.00160 -0.00215 0.00306
Sb1 -0.00092 0.00458 0.00366
Sb2 0.00341 -0.00198 -0.00557
Sb3 0.00401 0.00009 0.00440
Sb4 0.00073 -0.00340 0.00379
Sb5 0.00067 -0.00069 -0.00165
Sb6 0.06079 -0.01238 -0.11868
Sb7 -0.00052 -0.00262 0.00122
Sb8 -0.08138 -0.01081 -0.03551
Sb9 -0.00314 0.00033 0.00336
Sb10 -0.00138 -0.00156 0.00628
Sb11 0.00005 0.00250 0.00460
Sb12 0.00006 0.00167 0.00007
Sb13 0.00882 -0.00656 0.01520
Sb14 0.00226 0.00099 0.00271
Sb15 -0.00155 0.00962 0.00353
Sb16 0.00101 0.00205 -0.00137
Sb17 -0.00272 0.00039 0.00251
Sb18 0.00121 0.00456 -0.00553
Sb19 0.00505 -0.00009 0.00370
Sb20 0.00073 0.00046 -0.00464
Sb21 -0.00050 0.00103 0.00344
Sb22 -0.00240 -0.00009 -0.00041
Sb23 -0.00401 -0.00084 0.00098
Sb24 0.00301 -0.00117 -0.00244

O9 moved by 0.01500 0.00001 0.00000
O1 -0.00068 -0.00165 -0.00070
O2 0.00279 0.00062 -0.00451
O3 0.00161 0.00272 0.00060
O4 0.00373 -0.00438 -0.00254
O5 0.00895 0.00977 -0.00692
O6 -0.00059 -0.00091 0.00086
O7 0.00237 -0.00350 -0.00057
O8 0.00061 -0.00025 -0.00038
O9 -0.16875 -0.04153 -0.06574
O10 -0.00257 0.00013 0.00213
O11 -0.00005 -0.00116 0.00024
O12 0.00364 0.00167 0.00053
O13 0.02563 0.01465 -0.01174
O14 0.02598 0.00133 -0.01068
O15 -0.00286 -0.00009 -0.00076
O16 0.00029 -0.00187 0.00021
O17 0.00679 0.00285 0.00084
O18 -0.00429 0.01861 -0.00375
O19 -0.00098 0.00006 0.00127
O20 -0.00092 0.00100 0.00198
O21 0.00214 0.00096 0.00126
O22 0.00522 -0.00301 0.00163
O23 0.00016 -0.00289 0.00227
O24 -0.00150 0.00095 0.00243
O25 0.00244 0.00489 0.00140
O26 0.00102 0.00025 0.00180
O27 0.00868 -0.00032 -0.00171
O28 -0.00160 0.00204 0.00071
O29 0.04573 0.02033 0.03674
O30 0.00741 -0.00182 0.01711
O31 0.00365 -0.00119 0.00528
O32 -0.00132 -0.00209 -0.00002
O33 -0.00023 0.00110 0.00194
O34 0.00212 -0.00216 0.00284
O35 0.00222 0.00551 -0.00455
O36 0.00099 -0.00054 -0.00128
O37 -0.00113 0.00190 0.00187
O38 -0.00968 0.00216 0.00250
Zn1 -0.00237 0.00042 0.00323
Zn2 0.00230 -0.00554 0.00843
Sb1 -0.01125 0.00462 0.00534
Sb2 0.00245 -0.00111 -0.00525
Sb3 -0.01336 0.00336 0.00303
Sb4 0.00010 -0.00003 0.00318
Sb5 0.00178 0.00011 -0.00304
Sb6 0.00365 0.00212 -0.00023
Sb7 -0.00399 0.00064 -0.00123
Sb8 -0.00053 -0.00082 -0.00191
Sb9 0.00139 -0.00398 0.00335
Sb10 -0.01023 -0.02705 0.01735
Sb11 0.05640 -0.02688 0.01024
Sb12 -0.00004 0.00209 -0.00111
Sb13 -0.00171 -0.00256 -0.00156
Sb14 0.04060 0.02491 0.01042
Sb15 -0.00005 0.00082 -0.00312
Sb16 -0.00769 0.00273 -0.00255
Sb17 -0.00476 0.00438 -0.00193
Sb18 -0.00145 0.00295 -0.00415
Sb19 -0.01567 -0.01223 -0.00509
Sb20 0.00145 0.00070 -0.00208
Sb21 -0.00913 0.00989 0.00543
Sb22 0.00141 0.00038 -0.00659
Sb23 0.00121 -0.00155 0.00019
Sb24 0.00246 -0.00249 -0.00295

O9 moved by -0.01500 -0.00001 0.00000
O1 0.00261 0.00179 0.00344
O2 -0.00054 0.00007 -0.00132
O3 0.00222 0.00160 0.00290
O4 0.00032 0.00192 -0.00291
O5 -0.01390 -0.01052 0.00572
O6 0.00119 0.00040 0.00051
O7 -0.00254 0.00417 -0.00242
O8 -0.00377 0.00021 0.00054
O9 0.16594 0.04351 0.05882
O10 0.00133 0.00002 -0.00049
O11 0.00038 -0.00014 0.00013
O12 -0.00378 -0.00007 -0.00213
O13 -0.02965 -0.01373 0.00722
O14 -0.02485 -0.00375 0.01179
O15 0.00071 -0.00067 0.00262
O16 -0.00204 0.00138 -0.00201
O17 -0.00210 -0.00022 0.00189
O18 0.00236 -0.02100 0.00044
O19 0.00039 -0.00159 -0.00182
O20 -0.00376 0.00121 -0.00007
O21 -0.00188 -0.00082 0.00087
O22 -0.00222 0.00098 -0.00062
O23 -0.00068 -0.00158 0.00137
O24 0.00103 -0.00096 -0.00119
O25 0.00096 0.00026 0.00112
O26 -0.00446 0.00176 -0.00009
O27 -0.00910 0.00232 0.00221
O28 -0.00169 0.00148 -0.00120
O29 -0.04758 -0.02326 -0.03615
O30 -0.00317 0.00172 -0.01527
O31 0.00132 0.00148 -0.00168
O32 0.00016 -0.00202 0.00197
O33 -0.00030 0.00015 -0.00112
O34 0.00163 -0.00051 -0.00219
O35 0.00219 0.00488 -0.00272
O36 -0.00278 -0.00003 0.00041
O37 0.00078 -0.00143 -0.00202
O38 0.00878 -0.00372 0.00009
Zn1 0.00039 -0.00123 0.00159
Zn2 -0.00441 0.00023 -0.00582
Sb1 0.00926 -0.00181 0.00032
Sb2 -0.00119 -0.00247 0.00041
Sb3 0.01633 -0.00382 -0.00152
Sb4 0.00271 0.00255 0.00127
Sb5 0.00086 0.00036 -0.00476
Sb6 0.00069 -0.00095 -0.00194
Sb7 -0.00125 -0.00025 -0.00528
Sb8 0.00406 -0.00054 0.00350
Sb9 -0.00613 0.00791 -0.00016
Sb10 0.00771 0.02244 -0.01106
Sb11 -0.05571 0.02785 -0.00788
Sb12 0.00021 0.00200 0.00368
Sb13 -0.00027 -0.00260 0.00085
Sb14 -0.03693 -0.02518 -0.00943
Sb15 0.00295 0.00041 -0.00230
Sb16 0.00473 -0.00022 0.00214
Sb17 -0.00119 -0.00478 0.00622
Sb18 0.00363 0.00181 -0.00198
Sb19 0.01609 0.00659 0.00377
Sb20 0.00148 -0.00065 -0.00174
Sb21 0.01066 -0.01134 -0.00659
Sb22 -0.00694 -0.00091 0.00533
Sb23 -0.00215 0.00008 0.00230
Sb24 0.00092 -0.00078 0.00243

O9 moved by 0.00133 0.01494 0.00001
O1 0.00098 0.00343 0.00115
O2 0.00212 0.00229 -0.00448
O3 0.00170 0.00394 0.00247
O4 0.00133 -0.00178 -0.00173
O5 0.02333 -0.00167 -0.01674
O6 -0.00006 -0.00076 0.00002
O7 0.00195 -0.00803 0.00064
O8 -0.00284 0.00003 0.00209
O9 -0.06121 -0.21499 0.00242
O10 -0.00039 0.00036 0.00212
O11 0.00024 0.00071 0.00025
O12 0.00117 0.00310 0.00154
O13 0.00738 0.00853 -0.00421
O14 0.01007 -0.00837 -0.00617
O15 -0.00197 0.00438 0.00030
O16 -0.00067 0.00050 -0.00177
O17 0.00644 0.00448 0.00393
O18 0.00673 0.04594 0.00412
O19 -0.00028 0.00013 -0.00036
O20 -0.00362 0.00139 -0.00175
O21 -0.00088 -0.00147 0.00048
O22 0.00187 -0.00190 -0.00255
O23 -0.00013 -0.00356 0.00205
O24 -0.00105 0.00083 0.00167
O25 0.02488 0.01352 0.01471
O26 -0.00010 0.00049 0.00256
O27 0.00403 -0.00124 -0.00099
O28 -0.00142 0.00157 0.00081
O29 0.02416 -0.00577 0.01930
O30 -0.00613 0.00122 -0.01815
O31 -0.00129 0.00150 -0.00458
O32 -0.00025 -0.00391 0.00011
O33 -0.00063 0.00076 0.00142
O34 0.00167 0.00057 -0.00158
O35 0.00228 0.00775 -0.00418
O36 -0.00016 0.00057 -0.00476
O37 0.00067 -0.00261 -0.00152
O38 -0.00120 0.00291 -0.01505
Zn1 -0.00120 -0.00241 0.00264
Zn2 -0.00450 -0.00327 0.00507
Sb1 -0.01667 0.00820 0.00782
Sb2 0.00147 -0.00136 -0.00366
Sb3 -0.00262 0.00394 -0.00426
Sb4 0.00100 -0.00306 0.00291
Sb5 0.00256 -0.00319 -0.00584
Sb6 0.00183 0.00097 -0.00275
Sb7 -0.00478 -0.01291 -0.00243
Sb8 0.00192 0.00025 -0.00080
Sb9 -0.00076 -0.01550 0.00127
Sb10 -0.01542 -0.00517 0.00571
Sb11 -0.01581 0.05995 0.00383
Sb12 -0.00002 0.00042 0.00200
Sb13 -0.00135 -0.00343 -0.00257
Sb14 0.01501 0.11745 0.01055
Sb15 0.00100 0.00198 -0.00265
Sb16 0.00530 -0.00089 0.00318
Sb17 -0.00207 -0.00124 0.00339
Sb18 0.00096 0.00194 -0.00010
Sb19 -0.00958 -0.00160 -0.00762
Sb20 0.00401 -0.00166 0.00437
Sb21 0.00121 0.00695 -0.00125
Sb22 -0.00214 -0.00168 0.00908
Sb23 0.00014 0.00211 -0.00049
Sb24 0.00182 -0.00164 -0.00100

O9 moved by -0.00133 -0.01494 -0.00001
O1 0.00104 -0.00323 0.00157
O2 0.00017 -0.00158 -0.00137
O3 0.00205 0.00038 0.00108
O4 0.00273 -0.00077 -0.00365
O5 -0.02776 0.00060 0.01528
O6 0.00064 0.00022 0.00133
O7 -0.00207 0.00859 -0.00358
O8 -0.00030 -0.00007 -0.00192
O9 0.05320 0.20919 -0.00917
O10 -0.00088 -0.00019 -0.00042
O11 0.00009 -0.00197 0.00011
O12 -0.00123 -0.00145 -0.00308
O13 -0.01086 -0.00727 -0.00050
O14 -0.00794 0.00625 0.00685
O15 -0.00019 -0.00505 0.00168
O16 -0.00108 -0.00099 -0.00004
O17 -0.00170 -0.00192 -0.00114
O18 -0.00920 -0.04953 -0.00760
O19 -0.00029 -0.00162 -0.00020
O20 -0.00106 0.00081 0.00364
O21 0.00115 0.00162 0.00163
O22 0.00115 -0.00017 0.00352
O23 -0.00039 -0.00095 0.00160
O24 0.00057 -0.00086 -0.00043
O25 -0.02103 -0.00833 -0.01188
O26 -0.00335 0.00152 -0.00087
O27 -0.00440 0.00320 0.00149
O28 -0.00187 0.00196 -0.00129
O29 -0.02732 0.00180 -0.01997
O30 0.01037 -0.00134 0.02001
O31 0.00625 -0.00121 0.00816
O32 -0.00091 -0.00022 0.00180
O33 0.00009 0.00050 -0.00058
O34 0.00206 -0.00320 0.00220
O35 0.00212 0.00272 -0.00309
O36 -0.00159 -0.00114 0.00383
O37 -0.00100 0.00307 0.00138
O38 0.00040 -0.00456 0.01772
Zn1 -0.00075 0.00162 0.00220
Zn2 0.00245 -0.00212 -0.00235
Sb1 0.01441 -0.00527 -0.00214
Sb2 -0.00018 -0.00218 -0.00122
Sb3 0.00542 -0.00434 0.00571
Sb4 0.00176 0.00550 0.00160
Sb5 0.00015 0.00360 -0.00209
Sb6 0.00254 0.00019 0.00060
Sb7 -0.00057 0.01325 -0.00412
Sb8 0.00158 -0.00159 0.00234
Sb9 -0.00401 0.01902 0.00186
Sb10 0.01311 0.00031 0.00146
Sb11 0.01684 -0.05819 -0.00174
Sb12 0.00019 0.00363 0.00057
Sb13 -0.00061 -0.00171 0.00185
Sb14 -0.00728 -0.10853 -0.00866
Sb15 0.00190 -0.00076 -0.00276
Sb16 -0.00826 0.00337 -0.00357
Sb17 -0.00384 0.00090 0.00087
Sb18 0.00120 0.00283 -0.00600
Sb19 0.01008 -0.00384 0.00630
Sb20 -0.00106 0.00171 -0.00812
Sb21 0.00021 -0.00812 0.00016
Sb22 -0.00340 0.00114 -0.01032
Sb23 -0.00107 -0.00356 0.00296
Sb24 0.00155 -0.00166 0.00047

O9 moved by 0.00375 0.00517 0.01357
O1 0.00071 0.00027 -0.00071
O2 0.00258 0.00126 -0.00540
O3 0.00135 0.00325 0.00087
O4 0.00281 -0.00270 -0.00502
O5 0.00543 -0.00781 -0.01014
O6 0.00008 -0.00149 0.00155
O7 0.00187 -0.00456 -0.00049
O8 -0.00387 0.00043 0.00390
O9 -0.11461 -0.07240 -0.09851
O10 0.00014 0.00065 0.00393
O11 0.00055 0.00227 0.00073
O12 0.00164 0.00339 -0.00051
O13 0.02410 0.01620 -0.01173
O14 0.00221 -0.00536 -0.00997
O15 -0.00232 0.00128 -0.00075
O16 0.00022 -0.00162 -0.00056
O17 0.00629 0.00433 0.00209
O18 -0.00007 0.02389 -0.00398
O19 -0.00073 0.00028 0.00090
O20 -0.00123 0.00085 0.00184
O21 0.00097 0.00009 0.00152
O22 0.00370 -0.00325 0.00156
O23 -0.00007 -0.00350 0.00277
O24 -0.00184 0.00111 0.00284
O25 0.00932 0.00853 0.00538
O26 0.00046 0.00068 0.00277
O27 0.00559 -0.00002 -0.00194
O28 -0.00049 0.00229 0.00210
O29 0.04986 0.01663 0.02915
O30 0.00382 -0.00144 0.00282
O31 0.00473 -0.00009 0.00358
O32 -0.00142 -0.00211 0.00134
O33 -0.00112 0.00202 0.00387
O34 0.00200 -0.00172 0.00266
O35 0.00177 0.00522 -0.00389
O36 0.00046 -0.00056 -0.00152
O37 -0.00025 0.00096 0.00204
O38 0.00118 -0.01256 0.01505
Zn1 -0.00149 -0.00097 0.00365
Zn2 0.00340 -0.00222 0.00357
Sb1 -0.00882 0.00411 0.00576
Sb2 0.00134 -0.00090 -0.00637
Sb3 -0.00905 0.00498 0.00357
Sb4 0.00043 -0.00171 0.00426
Sb5 0.00200 -0.00040 -0.00365
Sb6 0.00243 -0.00205 -0.00335
Sb7 -0.00436 -0.00427 -0.00077
Sb8 0.00199 -0.00078 -0.00296
Sb9 -0.00005 -0.00816 0.00224
Sb10 -0.01003 -0.02030 0.03300
Sb11 0.02051 0.00620 0.02678
Sb12 0.00023 0.00159 -0.00087
Sb13 -0.00154 -0.00318 -0.00314
Sb14 0.02238 0.05492 0.02805
Sb15 0.00079 0.00069 -0.00436
Sb16 -0.00348 0.00183 -0.00100
Sb17 -0.00407 0.00397 0.00080
Sb18 -0.00082 0.00326 -0.00430
Sb19 -0.01433 -0.01097 -0.00793
Sb20 0.00183 0.00115 -0.00237
Sb21 -0.00063 0.00303 0.00313
Sb22 -0.00630 0.00021 -0.00694
Sb23 0.00067 -0.00179 -0.00325
Sb24 0.00114 -0.00295 -0.00369

O9 moved by -0.00375 -0.00517 -0.01357
O1 0.00123 -0.00010 0.00347
O2 -0.00033 -0.00057 -0.00041
O3 0.00247 0.00106 0.00266
O4 0.00127 0.00018 -0.00038
O5 -0.01040 0.00665 0.00900
O6 0.00052 0.00100 -0.00019
O7 -0.00204 0.00524 -0.00247
O8 0.00076 -0.00048 -0.00380
O9 0.11117 0.07234 0.09394
O10 -0.00140 -0.00049 -0.00226
O11 -0.00024 -0.00360 -0.00037
O12 -0.00177 -0.00181 -0.00104
O13 -0.02822 -0.01538 0.00724
O14 -0.00014 0.00320 0.01085
O15 0.00019 -0.00203 0.00264
O16 -0.00198 0.00114 -0.00123
O17 -0.00160 -0.00172 0.00064
O18 -0.00200 -0.02642 0.00075
O19 0.00014 -0.00180 -0.00146
O20 -0.00346 0.00135 0.00007
O21 -0.00071 0.00004 0.00059
O22 -0.00072 0.00124 -0.00056
O23 -0.00045 -0.00096 0.00087
O24 0.00138 -0.00112 -0.00161
O25 -0.00587 -0.00337 -0.00281
O26 -0.00391 0.00134 -0.00108
O27 -0.00592 0.00202 0.00244
O28 -0.00279 0.00122 -0.00259
O29 -0.05133 -0.01974 -0.02918
O30 0.00034 0.00132 -0.00114
O31 0.00025 0.00038 0.00000
O32 0.00026 -0.00202 0.00058
O33 0.00058 -0.00078 -0.00306
O34 0.00174 -0.00094 -0.00203
O35 0.00264 0.00519 -0.00338
O36 -0.00225 -0.00001 0.00066
O37 -0.00009 -0.00052 -0.00221
O38 -0.00198 0.01063 -0.01226
Zn1 -0.00047 0.00019 0.00117
Zn2 -0.00548 -0.00312 -0.00089
Sb1 0.00684 -0.00132 -0.00012
Sb2 -0.00008 -0.00267 0.00155
Sb3 0.01208 -0.00548 -0.00216
Sb4 0.00238 0.00424 0.00017
Sb5 0.00065 0.00086 -0.00418
Sb6 0.00193 0.00327 0.00122
Sb7 -0.00088 0.00463 -0.00575
Sb8 0.00151 -0.00059 0.00455
Sb9 -0.00472 0.01202 0.00093
Sb10 0.00754 0.01595 -0.02652
Sb11 -0.02108 -0.00347 -0.02591
Sb12 -0.00006 0.00250 0.00344
Sb13 -0.00043 -0.00198 0.00246
Sb14 -0.01814 -0.05418 -0.02758
Sb15 0.00213 0.00055 -0.00104
Sb16 0.00054 0.00067 0.00061
Sb17 -0.00185 -0.00439 0.00346
Sb18 0.00301 0.00149 -0.00183
Sb19 0.01475 0.00533 0.00657
Sb20 0.00110 -0.00111 -0.00144
Sb21 0.00205 -0.00433 -0.00420
Sb22 0.00072 -0.00075 0.00570
Sb23 -0.00160 0.00035 0.00572
Sb24 0.00224 -0.00032 0.00318

O10 moved by 0.01500 0.00001 0.00000
O1 -0.00063 -0.00082 0.00533
O2 0.00167 -0.00070 0.00121
O3 0.00187 0.00181 0.00297
O4 0.00276 -0.00154 -0.00288
O5 -0.00348 0.00163 0.00081
O6 -0.00325 0.01724 -0.00382
O7 0.00508 0.00256 0.00050
O8 0.02056 0.00214 -0.00384
O9 -0.00254 0.00085 -0.00082
O10 -0.15869 0.00680 -0.10934
O11 0.01028 -0.02204 0.01269
O12 0.01071 -0.00877 0.00461
O13 0.00188 0.00151 -0.00266
O14 0.00161 -0.00068 -0.00034
O15 -0.00173 -0.00047 0.00218
O16 0.00019 -0.00002 -0.00265
O17 0.00230 0.00051 0.00309
O18 -0.00195 -0.00068 -0.00130
O19 0.00543 0.00910 0.00048
O20 -0.00220 0.00118 0.00013
O21 0.00041 0.00027 0.00090
O22 0.00348 -0.00071 -0.00047
O23 0.00141 -0.00009 -0.00002
O24 -0.01473 0.00678 0.00302
O25 0.00184 0.00179 0.00236
O26 -0.00186 0.00150 -0.00026
O27 0.00014 0.00151 0.00147
O28 0.02852 0.01915 0.03130
O29 -0.00158 -0.00134 0.00084
O30 0.00112 -0.00055 0.00336
O31 0.00071 -0.00006 0.00091
O32 0.00328 0.00007 -0.00068
O33 0.00378 -0.00148 -0.00356
O34 0.00283 -0.00173 -0.00078
O35 0.00237 0.00533 -0.00340
O36 -0.00061 0.00041 -0.00195
O37 -0.00129 0.00162 -0.00020
O38 -0.00141 -0.00072 0.00486
Zn1 -0.00248 0.00040 0.00261
Zn2 -0.00116 -0.00316 0.00056
Sb1 -0.00258 -0.00126 0.00332
Sb2 0.05733 -0.04734 0.02930
Sb3 -0.00429 -0.00139 -0.00411
Sb4 -0.00115 0.00856 -0.00430
Sb5 0.00119 0.00064 -0.00552
Sb6 0.02994 0.01028 0.02591
Sb7 -0.00242 0.00159 -0.00705
Sb8 -0.00920 -0.00117 0.00681
Sb9 0.00039 0.00249 0.00056
Sb10 -0.00011 -0.00446 0.00541
Sb11 0.00077 0.00059 -0.00471
Sb12 -0.00515 0.00063 0.00225
Sb13 0.00301 -0.00441 0.00268
Sb14 0.00285 -0.00143 -0.00181
Sb15 -0.00040 0.00208 -0.00026
Sb16 -0.00090 0.00102 -0.00059
Sb17 -0.00426 -0.00008 0.00467
Sb18 -0.00146 0.00205 -0.00205
Sb19 0.00040 -0.00301 -0.00291
Sb20 0.00289 0.00076 0.00076
Sb21 -0.00001 -0.00062 -0.00133
Sb22 -0.00045 0.00112 -0.00311
Sb23 -0.01227 -0.00870 -0.00217
Sb24 0.03124 0.00342 0.01102

O10 moved by -0.01500 -0.00001 0.00000
O1 0.00256 0.00095 -0.00255
O2 0.00061 0.00139 -0.00701
O3 0.00194 0.00251 0.00055
O4 0.00133 -0.00101 -0.00254
O5 -0.00134 -0.00264 -0.00202
O6 0.00378 -0.01761 0.00518
O7 -0.00520 -0.00189 -0.00344
O8 -0.02305 -0.00210 0.00407
O9 0.00136 0.00001 -0.00328
O10 0.15354 -0.00714 0.10899
O11 -0.00985 0.02029 -0.01202
O12 -0.01071 0.01030 -0.00614
O13 -0.00566 -0.00045 -0.00192
O14 0.00037 -0.00154 0.00108
O15 -0.00044 -0.00025 -0.00030
O16 -0.00191 -0.00050 0.00084
O17 0.00241 0.00206 -0.00030
O18 -0.00005 -0.00146 -0.00200
O19 -0.00591 -0.01074 -0.00109
O20 -0.00249 0.00103 0.00178
O21 -0.00016 -0.00012 0.00122
O22 -0.00041 -0.00132 0.00147
O23 -0.00191 -0.00432 0.00364
O24 0.01414 -0.00693 -0.00165
O25 0.00183 0.00337 0.00035
O26 -0.00161 0.00052 0.00192
O27 -0.00054 0.00047 -0.00095
O28 -0.03242 -0.01594 -0.03264
O29 -0.00159 -0.00219 -0.00157
O30 0.00315 0.00043 -0.00139
O31 0.00428 0.00039 0.00273
O32 -0.00446 -0.00421 0.00262
O33 -0.00431 0.00269 0.00435
O34 0.00093 -0.00094 0.00145
O35 0.00204 0.00509 -0.00387
O36 -0.00117 -0.00097 0.00107
O37 0.00106 -0.00117 0.00013
O38 0.00058 -0.00101 -0.00214
Zn1 0.00050 -0.00118 0.00221
Zn2 -0.00087 -0.00218 0.00211
Sb1 0.00044 0.00409 0.00236
Sb2 -0.05575 0.04505 -0.03487
Sb3 0.00721 0.00093 0.00554
Sb4 0.00392 -0.00604 0.00871
Sb5 0.00148 -0.00020 -0.00232
Sb6 -0.02244 -0.00887 -0.02497
Sb7 -0.00288 -0.00124 0.00049
Sb8 0.01262 -0.00023 -0.00521
Sb9 -0.00511 0.00133 0.00260
Sb10 -0.00136 0.00041 0.00181
Sb11 -0.00219 0.00300 0.00483
Sb12 0.00524 0.00344 0.00032
Sb13 -0.00485 -0.00077 -0.00336
Sb14 0.00006 -0.00057 0.00261
Sb15 0.00334 -0.00082 -0.00512
Sb16 -0.00211 0.00148 0.00014
Sb17 -0.00172 -0.00029 -0.00039
Sb18 0.00362 0.00270 -0.00408
Sb19 0.00007 -0.00246 0.00152
Sb20 0.00008 -0.00070 -0.00455
Sb21 0.00145 -0.00068 0.00026
Sb22 -0.00508 -0.00167 0.00174
Sb23 0.01131 0.00732 0.00459
Sb24 -0.02770 -0.00688 -0.01153

O10 moved by 0.00133 0.01494 0.00001
O1 0.00060 0.00043 -0.00163
O2 0.00077 -0.00024 -0.00590
O3 0.00216 0.00220 0.00074
O4 0.00181 -0.00070 -0.00239
O5 -0.00249 0.00023 0.00025
O6 0.02024 0.05019 0.00211
O7 0.00179 0.00099 -0.00084
O8 0.00110 -0.00178 -0.00072
O9 -0.00071 0.00072 -0.00146
O10 -0.00451 -0.30076 0.02276
O11 -0.02580 0.02224 -0.02399
O12 0.00355 -0.00642 0.00007
O13 -0.00139 -0.00041 -0.00273
O14 0.00086 -0.00119 0.00108
O15 -0.00089 -0.00026 -0.00059
O16 -0.00116 0.00321 -0.00328
O17 0.00196 -0.00019 -0.00170
O18 -0.00095 -0.00201 -0.00183
O19 0.01918 0.00875 -0.00846
O20 -0.00017 0.00231 -0.00181
O21 -0.00040 0.00215 0.00275
O22 0.00197 -0.00016 0.00123
O23 -0.00134 -0.00256 0.00265
O24 0.01346 -0.00378 -0.01465
O25 0.00164 0.00212 0.00172
O26 -0.00126 -0.00403 0.00197
O27 -0.00021 0.00091 0.00067
O28 0.00995 -0.00412 0.01062
O29 -0.00167 -0.00155 0.00002
O30 0.00192 0.00111 0.00194
O31 0.00119 0.00691 0.00034
O32 0.00156 -0.00151 0.00218
O33 0.00164 -0.00112 -0.00131
O34 0.00097 0.00569 0.00031
O35 0.00222 0.00562 -0.00388
O36 0.00009 0.00043 0.00035
O37 0.01284 0.00748 0.00821
O38 -0.00097 0.00067 0.00180
Zn1 -0.00120 -0.00061 0.00358
Zn2 -0.00084 -0.00354 0.00049
Sb1 -0.00186 0.00013 0.00165
Sb2 -0.04237 0.10850 -0.05081
Sb3 -0.00020 -0.00030 -0.00047
Sb4 0.00829 -0.00016 0.01032
Sb5 0.00145 -0.00023 -0.00253
Sb6 0.00926 0.03187 0.01009
Sb7 -0.00180 -0.00064 0.00013
Sb8 -0.00026 0.00230 0.00190
Sb9 -0.00275 0.00211 0.00447
Sb10 -0.00078 0.00020 0.00393
Sb11 -0.00041 0.00174 -0.00169
Sb12 -0.00992 -0.00640 0.00248
Sb13 -0.01010 0.00191 0.00361
Sb14 0.00178 -0.00164 -0.00079
Sb15 0.00279 0.00221 -0.00480
Sb16 -0.00064 -0.00240 0.00037
Sb17 -0.00198 -0.00473 0.00147
Sb18 -0.00002 0.00078 -0.00352
Sb19 0.00113 -0.00010 -0.00137
Sb20 -0.00312 -0.01310 0.00005
Sb21 0.00039 -0.00020 -0.00108
Sb22 -0.00238 -0.00865 -0.00357
Sb23 -0.00698 0.00079 -0.00212
Sb24 0.00297 0.09864 0.04160

O10 moved by -0.00133 -0.01494 -0.00001
O1 0.00134 -0.00028 0.00437
O2 0.00151 0.00096 0.00006
O3 0.00165 0.00213 0.00277
O4 0.00227 -0.00186 -0.00300
O5 -0.00231 -0.00130 -0.00147
O6 -0.01909 -0.04912 -0.00091
O7 -0.00206 -0.00041 -0.00218
O8 -0.00450 0.00173 0.00101
O9 -0.00047 0.00011 -0.00270
O10 0.00920 0.30371 -0.01162
O11 0.02673 -0.02407 0.02487
O12 -0.00379 0.00829 -0.00170
O13 -0.00244 0.00148 -0.00185
O14 0.00112 -0.00104 -0.00039
O15 -0.00127 -0.00046 0.00246
O16 -0.00059 -0.00376 0.00154
O17 0.00278 0.00277 0.00445
O18 -0.00104 -0.00010 -0.00147
O19 -0.02011 -0.01061 0.00798
O20 -0.00444 -0.00010 0.00368
O21 0.00070 -0.00199 -0.00065
O22 0.00106 -0.00191 -0.00021
O23 0.00082 -0.00197 0.00102
O24 -0.01383 0.00367 0.01580
O25 0.00202 0.00304 0.00097
O26 -0.00220 0.00606 -0.00027
O27 -0.00016 0.00106 -0.00018
O28 -0.01336 0.00764 -0.01120
O29 -0.00153 -0.00200 -0.00077
O30 0.00234 -0.00122 -0.00007
O31 0.00380 -0.00663 0.00321
O32 -0.00273 -0.00261 -0.00026
O33 -0.00222 0.00241 0.00220
O34 0.00276 -0.00841 0.00038
O35 0.00219 0.00479 -0.00340
O36 -0.00182 -0.00103 -0.00118
O37 -0.01330 -0.00707 -0.00841
O38 0.00015 -0.00239 0.00084
Zn1 -0.00077 -0.00017 0.00124
Zn2 -0.00119 -0.00180 0.00221
Sb1 -0.00026 0.00282 0.00399
Sb2 0.03989 -0.10608 0.04113
Sb3 0.00322 -0.00017 0.00201
Sb4 -0.00554 0.00252 -0.00588
Sb5 0.00122 0.00069 -0.00530
Sb6 -0.00473 -0.03116 -0.01238
Sb7 -0.00350 0.00097 -0.00663
Sb8 0.00390 -0.00366 -0.00042
Sb9 -0.00200 0.00168 -0.00132
Sb10 -0.00069 -0.00427 0.00333
Sb11 -0.00102 0.00187 0.00196
Sb12 0.01017 0.01054 0.00009
Sb13 0.00813 -0.00701 -0.00437
Sb14 0.00113 -0.00032 0.00162
Sb15 0.00007 -0.00104 -0.00061
Sb16 -0.00240 0.00491 -0.00073
Sb17 -0.00395 0.00442 0.00274
Sb18 0.00216 0.00403 -0.00262
Sb19 -0.00066 -0.00536 0.00005
Sb20 0.00601 0.01323 -0.00389
Sb21 0.00104 -0.00106 0.00002
Sb22 -0.00310 0.00811 0.00232
Sb23 0.00610 -0.00224 0.00459
Sb24 -0.00244 -0.11097 -0.04684

O10 moved by 0.00375 0.00517 0.01357
O1 -0.00054 -0.00078 0.00505
O2 0.00105 -0.00123 0.00162
O3 0.00198 0.00167 0.00323
O4 0.00255 -0.00073 -0.00237
O5 -0.00369 0.00265 0.00103
O6 0.00366 0.02266 -0.00591
O7 0.00724 0.00413 0.00109
O8 0.00891 -0.00072 -0.01315
O9 0.00012 0.00167 0.00079
O10 -0.13666 -0.07570 -0.16882
O11 0.00521 -0.01571 0.00190
O12 0.01496 -0.01528 0.00598
O13 0.00025 -0.00070 -0.00254
O14 0.00058 0.00023 0.00483
O15 -0.00162 -0.00070 0.00255
O16 -0.00036 0.00140 -0.00358
O17 0.00223 0.00069 0.00400
O18 -0.00122 -0.00245 -0.00081
O19 0.01052 -0.00088 -0.01160
O20 -0.00227 0.00200 -0.00083
O21 -0.00044 0.00131 0.00215
O22 0.00303 -0.00020 -0.00112
O23 0.00052 -0.00106 0.00048
O24 -0.00496 -0.00980 0.01320
O25 0.00241 0.00168 0.00340
O26 -0.00267 0.00120 0.00133
O27 -0.00089 0.00203 0.00262
O28 0.03242 0.01575 0.02894
O29 -0.00043 -0.00054 0.00227
O30 0.00192 -0.00009 0.00508
O31 0.00048 0.00389 0.00144
O32 0.00350 0.00023 0.00107
O33 0.00457 -0.00205 -0.00428
O34 0.00234 0.00062 -0.00163
O35 0.00214 0.00537 -0.00308
O36 -0.00110 0.00109 -0.00272
O37 0.00856 0.00615 0.00518
O38 -0.00150 -0.00009 0.00629
Zn1 -0.00239 0.00029 0.00260
Zn2 -0.00135 -0.00321 -0.00126
Sb1 -0.00258 -0.00320 0.00359
Sb2 0.02820 -0.02103 0.04138
Sb3 -0.00444 -0.00187 -0.00599
Sb4 0.00293 0.00970 -0.00190
Sb5 0.00143 0.00067 -0.00590
Sb6 0.02250 0.02441 0.04999
Sb7 -0.00259 0.00190 -0.00860
Sb8 -0.00781 0.00061 0.00767
Sb9 0.00003 0.00406 0.00070
Sb10 -0.00140 -0.00050 0.00032
Sb11 -0.00010 0.00061 -0.00789
Sb12 -0.00740 -0.00274 0.00461
Sb13 0.00706 -0.00290 -0.00079
Sb14 0.00201 -0.00284 -0.00301
Sb15 0.00248 0.00112 -0.00130
Sb16 -0.00018 -0.00038 -0.00158
Sb17 -0.00359 -0.00280 0.00505
Sb18 -0.00049 0.00168 -0.00116
Sb19 -0.00011 -0.00346 -0.00623
Sb20 0.00329 -0.00503 0.00169
Sb21 0.00108 -0.00247 -0.00333
Sb22 -0.00172 -0.00353 -0.00594
Sb23 -0.01464 -0.00630 -0.00534
Sb24 0.01698 0.06954 0.05955

O10 moved by -0.00375 -0.00517 -0.01357
O1 0.00246 0.00092 -0.00228
O2 0.00123 0.00191 -0.00742
O3 0.00183 0.00265 0.00029
O4 0.00155 -0.00182 -0.00305
O5 -0.00113 -0.00365 -0.00225
O6 -0.00308 -0.02310 0.00703
O7 -0.00731 -0.00343 -0.00403
O8 -0.01202 0.00068 0.01311
O9 -0.00131 -0.00082 -0.00491
O10 0.13425 0.08144 0.17061
O11 -0.00483 0.01429 -0.00155
O12 -0.01486 0.01672 -0.00745
O13 -0.00404 0.00176 -0.00204
O14 0.00140 -0.00245 -0.00407
O15 -0.00054 -0.00002 -0.00066
O16 -0.00136 -0.00193 0.00178
O17 0.00250 0.00189 -0.00119
O18 -0.00078 0.00032 -0.00248
O19 -0.01115 -0.00056 0.01114
O20 -0.00241 0.00021 0.00275
O21 0.00071 -0.00116 -0.00004
O22 0.00004 -0.00185 0.00210
O23 -0.00101 -0.00339 0.00316
O24 0.00432 0.01004 -0.01197
O25 0.00126 0.00348 -0.00069
O26 -0.00081 0.00085 0.00034
O27 0.00049 -0.00004 -0.00210
O28 -0.03689 -0.01265 -0.03028
O29 -0.00274 -0.00298 -0.00300
O30 0.00234 -0.00004 -0.00311
O31 0.00450 -0.00363 0.00219
O32 -0.00468 -0.00437 0.00088
O33 -0.00518 0.00329 0.00512
O34 0.00142 -0.00333 0.00229
O35 0.00227 0.00505 -0.00418
O36 -0.00067 -0.00166 0.00183
O37 -0.00889 -0.00577 -0.00533
O38 0.00067 -0.00165 -0.00355
Zn1 0.00040 -0.00106 0.00223
Zn2 -0.00069 -0.00212 0.00392
Sb1 0.00044 0.00601 0.00210
Sb2 -0.02680 0.01800 -0.04599
Sb3 0.00734 0.00140 0.00741
Sb4 -0.00012 -0.00718 0.00633
Sb5 0.00123 -0.00022 -0.00196
Sb6 -0.01452 -0.02313 -0.04937
Sb7 -0.00272 -0.00155 0.00203
Sb8 0.01125 -0.00202 -0.00610
Sb9 -0.00475 -0.00023 0.00245
Sb10 -0.00008 -0.00353 0.00689
Sb11 -0.00131 0.00298 0.00798
Sb12 0.00753 0.00686 -0.00204
Sb13 -0.00889 -0.00226 0.00004
Sb14 0.00090 0.00084 0.00381
Sb15 0.00046 0.00010 -0.00408
Sb16 -0.00283 0.00290 0.00114
Sb17 -0.00238 0.00245 -0.00075
Sb18 0.00263 0.00310 -0.00496
Sb19 0.00056 -0.00204 0.00484
Sb20 -0.00030 0.00516 -0.00552
Sb21 0.00037 0.00116 0.00225
Sb22 -0.00379 0.00305 0.00456
Sb23 0.01374 0.00495 0.00782
Sb24 -0.01522 -0.07884 -0.06202

O11 moved by 0.01500 0.00001 0.00000
O1 -0.00888 0.00373 0.00348
O2 0.00491 0.00104 0.01225
O3 0.00386 0.00202 0.00147
O4 0.00326 -0.00153 -0.00301
O5 -0.00459 -0.00087 -0.00051
O6 -0.00236 -0.00247 -0.00073
O7 -0.00152 0.00104 -0.00352
O8 0.00001 0.00835 0.00013
O9 -0.00079 0.00052 -0.00161
O10 0.00943 -0.02696 0.01386
O11 -0.14650 0.00896 -0.07390
O12 0.03569 0.01919 0.02798
O13 0.00460 0.00183 -0.00305
O14 0.00220 -0.00078 0.00029
O15 -0.00254 -0.00057 0.00030
O16 0.00072 0.00028 -0.00325
O17 0.00249 0.00032 0.00362
O18 0.00074 -0.00179 -0.00366
O19 0.01462 0.00463 0.00157
O20 -0.00316 0.00133 0.00112
O21 -0.00086 0.00010 0.00106
O22 0.00319 -0.00086 -0.00065
O23 0.00051 -0.00166 0.00100
O24 -0.00310 -0.00041 0.00374
O25 0.00130 0.00058 0.00244
O26 -0.00261 0.00123 0.00143
O27 -0.00020 0.00173 0.00219
O28 0.00741 -0.00461 0.00327
O29 -0.00164 -0.00181 0.00042
O30 0.00150 0.00006 0.00235
O31 0.00153 0.00124 0.00218
O32 0.00135 -0.00146 0.00029
O33 0.00137 0.00029 -0.00090
O34 0.00207 0.00039 -0.00070
O35 0.00229 0.00525 -0.00352
O36 -0.00210 -0.00080 -0.00250
O37 0.00410 0.00256 0.00204
O38 -0.00066 -0.00087 0.00288
Zn1 -0.00500 0.00088 0.00245
Zn2 -0.00145 -0.00259 0.00091
Sb1 -0.00030 0.00353 0.00474
Sb2 0.00175 0.00493 -0.00539
Sb3 -0.00486 -0.00770 -0.00535
Sb4 0.07217 -0.04732 0.02881
Sb5 0.00109 0.00035 -0.00445
Sb6 0.04140 0.03436 0.00754
Sb7 0.00118 0.00181 -0.00829
Sb8 -0.00237 -0.00034 0.00409
Sb9 -0.00158 -0.00026 0.00834
Sb10 -0.00512 -0.00135 0.00461
Sb11 0.00059 0.00186 -0.00091
Sb12 -0.00571 -0.00264 0.00407
Sb13 0.00110 -0.00229 -0.00158
Sb14 0.00283 -0.00059 -0.00064
Sb15 0.00286 -0.00046 -0.00147
Sb16 -0.00049 0.00065 -0.00185
Sb17 -0.00463 -0.00099 0.00401
Sb18 0.00010 0.00262 -0.00136
Sb19 0.00085 -0.00219 -0.00391
Sb20 0.00493 -0.00020 -0.00021
Sb21 -0.00003 -0.00068 -0.00149
Sb22 -0.00230 -0.00183 -0.00310
Sb23 -0.00577 -0.00218 -0.00175
Sb24 -0.01885 0.00342 -0.01771

O11 moved by -0.01500 -0.00001 0.00000
O1 0.01073 -0.00344 -0.00082
O2 -0.00263 -0.00036 -0.01813
O3 -0.00007 0.00230 0.00205
O4 0.00083 -0.00102 -0.00240
O5 -0.00023 -0.00020 -0.00073
O6 0.00300 0.00190 0.00215
O7 0.00131 -0.00032 0.00048
O8 -0.00337 -0.00826 0.00010
O9 -0.00036 0.00033 -0.00254
O10 -0.01070 0.02755 -0.01243
O11 0.14410 -0.00767 0.07072
O12 -0.03468 -0.01710 -0.02860
O13 -0.00834 -0.00074 -0.00154
O14 -0.00021 -0.00143 0.00043
O15 0.00039 -0.00015 0.00159
O16 -0.00245 -0.00081 0.00148
O17 0.00224 0.00227 -0.00084
O18 -0.00274 -0.00033 0.00040
O19 -0.01558 -0.00626 -0.00221
O20 -0.00151 0.00087 0.00081
O21 0.00115 0.00005 0.00106
O22 -0.00016 -0.00119 0.00166
O23 -0.00105 -0.00285 0.00266
O24 0.00264 0.00040 -0.00252
O25 0.00236 0.00460 0.00024
O26 -0.00084 0.00079 0.00026
O27 -0.00018 0.00027 -0.00168
O28 -0.01079 0.00823 -0.00377
O29 -0.00154 -0.00172 -0.00117
O30 0.00277 -0.00018 -0.00043
O31 0.00347 -0.00097 0.00146
O32 -0.00253 -0.00266 0.00166
O33 -0.00195 0.00098 0.00176
O34 0.00168 -0.00310 0.00138
O35 0.00211 0.00516 -0.00375
O36 0.00033 0.00021 0.00163
O37 -0.00448 -0.00210 -0.00220
O38 -0.00016 -0.00085 -0.00021
Zn1 0.00304 -0.00165 0.00237
Zn2 -0.00059 -0.00275 0.00177
Sb1 -0.00179 -0.00064 0.00094
Sb2 -0.00052 -0.00849 0.00049
Sb3 0.00780 0.00716 0.00684
Sb4 -0.06668 0.04632 -0.02130
Sb5 0.00158 0.00010 -0.00340
Sb6 -0.03759 -0.03323 -0.00990
Sb7 -0.00647 -0.00149 0.00182
Sb8 0.00600 -0.00104 -0.00252
Sb9 -0.00318 0.00409 -0.00524
Sb10 0.00361 -0.00274 0.00262
Sb11 -0.00201 0.00172 0.00113
Sb12 0.00588 0.00677 -0.00153
Sb13 -0.00308 -0.00284 0.00084
Sb14 0.00006 -0.00139 0.00147
Sb15 0.00003 0.00165 -0.00398
Sb16 -0.00254 0.00187 0.00141
Sb17 -0.00132 0.00066 0.00023
Sb18 0.00208 0.00217 -0.00478
Sb19 -0.00038 -0.00329 0.00257
Sb20 -0.00200 0.00031 -0.00361
Sb21 0.00147 -0.00062 0.00041
Sb22 -0.00323 0.00131 0.00177
Sb23 0.00488 0.00071 0.00423
Sb24 0.02239 -0.00686 0.01735

O11 moved by 0.00133 0.01494 0.00001
O1 0.00251 0.00174 -0.01551
O2 -0.00554 -0.00278 -0.02795
O3 0.00228 0.00217 -0.00128
O4 0.00097 0.00026 -0.00290
O5 -0.00043 0.00526 0.00202
O6 -0.00033 0.01175 -0.00319
O7 0.00711 0.00621 0.00331
O8 0.02399 0.00222 -0.01672
O9 -0.00112 0.00182 0.00083
O10 -0.02116 0.02300 -0.01849
O11 -0.00724 -0.27906 0.02329
O12 0.01598 -0.00880 0.01075
O13 -0.00080 -0.00043 -0.00152
O14 0.00058 -0.00054 0.00171
O15 0.00089 -0.00043 -0.00197
O16 -0.00357 0.00149 0.00065
O17 0.00010 0.00352 -0.00368
O18 -0.00116 -0.00479 -0.00081
O19 0.00057 -0.00261 0.00233
O20 -0.00225 0.00176 0.00089
O21 0.00014 0.00019 0.00099
O22 0.00169 0.00033 0.00163
O23 0.00114 0.00328 0.00004
O24 0.00255 -0.00026 -0.00359
O25 0.00247 0.00660 0.00058
O26 -0.00199 -0.00055 -0.00042
O27 -0.00061 0.00179 -0.00038
O28 -0.00049 -0.00265 -0.00209
O29 -0.00091 -0.00068 0.00010
O30 0.00263 -0.00031 0.00167
O31 0.00299 0.00074 0.00224
O32 -0.00153 -0.00271 0.00136
O33 0.00139 -0.00252 -0.00307
O34 0.00144 -0.00005 0.00098
O35 0.00234 0.00431 -0.00424
O36 -0.00073 0.00386 0.00079
O37 -0.00059 -0.00018 0.00080
O38 -0.00094 -0.00099 0.00203
Zn1 0.00360 -0.00272 0.00294
Zn2 -0.00071 -0.00209 0.00110
Sb1 -0.00436 -0.00926 0.00078
Sb2 0.00302 -0.00692 0.00503
Sb3 0.00020 0.00149 -0.00267
Sb4 -0.02705 0.07020 0.00322
Sb5 0.00077 0.00013 -0.00039
Sb6 0.02575 0.18068 0.02715
Sb7 -0.00387 -0.00519 0.00700
Sb8 -0.01217 -0.00109 0.00276
Sb9 -0.01006 0.00567 0.00606
Sb10 0.00041 -0.00048 0.00096
Sb11 -0.00105 0.00262 -0.00304
Sb12 0.00234 0.00249 -0.00115
Sb13 -0.00060 -0.00237 0.00705
Sb14 0.00077 -0.00491 -0.00201
Sb15 0.00207 0.00427 -0.00263
Sb16 -0.00202 0.00146 0.00042
Sb17 -0.00204 -0.00359 0.00120
Sb18 0.00127 -0.00209 -0.00525
Sb19 0.00041 -0.00447 0.00072
Sb20 -0.00067 -0.00860 -0.00493
Sb21 0.00146 -0.00232 0.00022
Sb22 -0.00293 -0.00023 -0.00063
Sb23 -0.00086 0.00064 0.00251
Sb24 0.00395 0.01472 0.00237

O11 moved by -0.00133 -0.01494 -0.00001
O1 -0.00056 -0.00150 0.01827
O2 0.00781 0.00343 0.02208
O3 0.00152 0.00215 0.00479
O4 0.00311 -0.00280 -0.00251
O5 -0.00436 -0.00625 -0.00321
O6 0.00090 -0.01227 0.00451
O7 -0.00723 -0.00558 -0.00626
O8 -0.02679 -0.00219 0.01662
O9 -0.00007 -0.00097 -0.00494
O10 0.01924 -0.02222 0.01962
O11 0.00198 0.26127 -0.02538
O12 -0.01612 0.01024 -0.01235
O13 -0.00301 0.00149 -0.00306
O14 0.00139 -0.00169 -0.00099
O15 -0.00304 -0.00029 0.00382
O16 0.00184 -0.00199 -0.00244
O17 0.00461 -0.00096 0.00642
O18 -0.00082 0.00264 -0.00251
O19 -0.00106 0.00115 -0.00288
O20 -0.00240 0.00045 0.00099
O21 0.00014 -0.00001 0.00114
O22 0.00136 -0.00237 -0.00060
O23 -0.00165 -0.00773 0.00360
O24 -0.00300 0.00022 0.00477
O25 0.00119 -0.00142 0.00211
O26 -0.00148 0.00253 0.00209
O27 0.00023 0.00019 0.00088
O28 -0.00272 0.00602 0.00158
O29 -0.00227 -0.00285 -0.00083
O30 0.00164 0.00021 0.00026
O31 0.00200 -0.00044 0.00136
O32 0.00036 -0.00142 0.00058
O33 -0.00189 0.00374 0.00386
O34 0.00230 -0.00261 -0.00030
O35 0.00207 0.00611 -0.00304
O36 -0.00099 -0.00441 -0.00164
O37 0.00030 0.00069 -0.00091
O38 0.00010 -0.00072 0.00065
Zn1 -0.00555 0.00194 0.00188
Zn2 -0.00132 -0.00326 0.00158
Sb1 0.00218 0.01213 0.00483
Sb2 -0.00175 0.00336 -0.00984
Sb3 0.00278 -0.00192 0.00418
Sb4 0.03223 -0.06905 0.00306
Sb5 0.00189 0.00031 -0.00742
Sb6 -0.01767 -0.16247 -0.02774
Sb7 -0.00144 0.00552 -0.01341
Sb8 0.01558 -0.00026 -0.00121
Sb9 0.00527 -0.00190 -0.00286
Sb10 -0.00188 -0.00353 0.00627
Sb11 -0.00036 0.00099 0.00321
Sb12 -0.00221 0.00156 0.00372
Sb13 -0.00137 -0.00275 -0.00769
Sb14 0.00214 0.00291 0.00279
Sb15 0.00084 -0.00302 -0.00280
Sb16 -0.00100 0.00102 -0.00083
Sb17 -0.00390 0.00322 0.00303
Sb18 0.00088 0.00684 -0.00089
Sb19 0.00007 -0.00099 -0.00208
Sb20 0.00355 0.00863 0.00117
Sb21 -0.00002 0.00104 -0.00129
Sb22 -0.00259 -0.00034 -0.00071
Sb23 -0.00011 -0.00209 -0.00005
Sb24 -0.00089 -0.01775 -0.00306

O11 moved by 0.00375 0.00517 0.01357
O1 0.00306 -0.01108 0.01725
O2 0.00171 -0.00072 -0.00307
O3 0.00150 0.00162 0.00305
O4 0.00247 -0.00124 -0.00268
O5 -0.00273 0.00201 0.00044
O6 -0.00338 0.00362 -0.00394
O7 0.00263 0.00410 -0.00115
O8 0.00384 -0.00818 -0.00937
O9 -0.00077 0.00099 -0.00046
O10 0.00573 -0.02120 0.00460
O11 -0.09999 -0.06484 -0.09944
O12 0.03710 0.01362 0.01993
O13 0.00322 0.00147 -0.00260
O14 0.00132 0.00002 0.00206
O15 -0.00240 -0.00062 0.00275
O16 -0.00103 0.00074 -0.00318
O17 0.00325 -0.00031 0.00320
O18 -0.00206 -0.00060 -0.00052
O19 0.00814 0.00187 -0.00302
O20 -0.00269 0.00189 0.00079
O21 0.00095 0.00201 0.00353
O22 0.00238 -0.00045 -0.00085
O23 0.00000 -0.00148 0.00120
O24 -0.00208 -0.00068 0.00223
O25 0.00250 0.00032 0.00384
O26 -0.00192 -0.00126 0.00220
O27 -0.00054 0.00180 0.00184
O28 0.01020 -0.00865 0.00281
O29 -0.00083 -0.00104 0.00140
O30 0.00222 0.00006 0.00363
O31 0.00193 0.00202 0.00223
O32 -0.00139 -0.00184 0.00408
O33 0.00155 -0.00166 -0.00216
O34 0.00196 0.00039 -0.00090
O35 0.00200 0.00589 -0.00295
O36 -0.00159 0.00089 -0.00245
O37 0.00537 0.00346 0.00258
O38 -0.00112 -0.00053 0.00438
Zn1 -0.00180 0.00035 0.00288
Zn2 -0.00103 -0.00366 -0.00073
Sb1 -0.00257 -0.00179 0.00410
Sb2 0.00450 0.00427 -0.00230
Sb3 -0.00395 -0.00598 -0.00720
Sb4 0.03436 -0.00802 0.04256
Sb5 0.00183 0.00031 -0.00583
Sb6 0.02726 0.09289 0.04348
Sb7 -0.00704 0.00296 -0.01003
Sb8 -0.00327 -0.00039 0.00529
Sb9 0.00384 0.00399 0.00065
Sb10 -0.00120 -0.00403 0.00357
Sb11 -0.00069 0.00071 -0.00485
Sb12 -0.00341 -0.00157 0.00412
Sb13 0.00049 -0.00116 -0.00095
Sb14 0.00218 -0.00137 -0.00148
Sb15 0.00251 0.00262 -0.00649
Sb16 -0.00152 -0.00080 -0.00195
Sb17 -0.00341 -0.00168 0.00409
Sb18 0.00045 0.00153 -0.00149
Sb19 -0.00029 -0.00207 -0.00505
Sb20 0.00295 -0.00428 -0.00062
Sb21 0.00060 -0.00125 -0.00228
Sb22 -0.00245 -0.00262 -0.00407
Sb23 -0.00521 -0.00177 -0.00207
Sb24 -0.02365 0.01038 -0.00463

O11 moved by -0.00375 -0.00517 -0.01357
O1 -0.00111 0.01097 -0.01435
O2 0.00048 0.00136 -0.00305
O3 0.00230 0.00270 0.00044
O4 0.00161 -0.00130 -0.00274
O5 -0.00205 -0.00305 -0.00166
O6 0.00400 -0.00414 0.00533
O7 -0.00282 -0.00338 -0.00184
O8 -0.00702 0.00805 0.00958
O9 -0.00041 -0.00014 -0.00369
O10 -0.00708 0.02147 -0.00291
O11 0.09782 0.06242 0.09975
O12 -0.03616 -0.01182 -0.02125
O13 -0.00698 -0.00038 -0.00197
O14 0.00066 -0.00224 -0.00136
O15 0.00024 -0.00010 -0.00090
O16 -0.00072 -0.00127 0.00143
O17 0.00147 0.00291 -0.00046
O18 0.00006 -0.00154 -0.00278
O19 -0.00887 -0.00342 0.00253
O20 -0.00197 0.00031 0.00114
O21 -0.00068 -0.00188 -0.00143
O22 0.00065 -0.00160 0.00188
O23 -0.00054 -0.00300 0.00246
O24 0.00162 0.00067 -0.00102
O25 0.00117 0.00487 -0.00116
O26 -0.00154 0.00330 -0.00053
O27 0.00016 0.00018 -0.00137
O28 -0.01372 0.01241 -0.00335
O29 -0.00236 -0.00248 -0.00216
O30 0.00205 -0.00018 -0.00172
O31 0.00309 -0.00177 0.00142
O32 0.00024 -0.00229 -0.00220
O33 -0.00212 0.00294 0.00303
O34 0.00178 -0.00309 0.00160
O35 0.00241 0.00451 -0.00432
O36 -0.00016 -0.00145 0.00161
O37 -0.00584 -0.00305 -0.00276
O38 0.00029 -0.00120 -0.00173
Zn1 -0.00012 -0.00115 0.00194
Zn2 -0.00099 -0.00167 0.00343
Sb1 0.00045 0.00460 0.00156
Sb2 -0.00328 -0.00785 -0.00258
Sb3 0.00693 0.00546 0.00865
Sb4 -0.03018 0.00906 -0.03717
Sb5 0.00083 0.00015 -0.00199
Sb6 -0.02257 -0.08888 -0.04653
Sb7 0.00168 -0.00267 0.00358
Sb8 0.00689 -0.00100 -0.00376
Sb9 -0.00861 -0.00017 0.00255
Sb10 -0.00030 -0.00002 0.00368
Sb11 -0.00073 0.00287 0.00508
Sb12 0.00363 0.00571 -0.00162
Sb13 -0.00247 -0.00400 0.00024
Sb14 0.00072 -0.00062 0.00232
Sb15 0.00040 -0.00143 0.00110
Sb16 -0.00152 0.00334 0.00154
Sb17 -0.00253 0.00133 0.00013
Sb18 0.00172 0.00324 -0.00468
Sb19 0.00075 -0.00343 0.00376
Sb20 -0.00007 0.00436 -0.00324
Sb21 0.00084 -0.00005 0.00124
Sb22 -0.00308 0.00214 0.00276
Sb23 0.00435 0.00032 0.00458
Sb24 0.02728 -0.01394 0.00391

O12 moved by 0.01500 0.00001 0.00000
O1 0.00808 0.00633 -0.00600
O2 -0.00592 -0.00620 0.00070
O3 0.00360 0.00155 0.00142
O4 0.00225 -0.00089 -0.00327
O5 -0.00433 -0.00148 -0.00176
O6 0.00115 -0.00455 0.00370
O7 -0.00295 0.02254 -0.00607
O8 -0.01126 -0.00053 0.00434
O9 0.00314 0.00131 -0.00153
O10 0.01004 0.00281 0.01327
O11 0.03473 0.01207 0.02553
O12 -0.15457 -0.11447 -0.08979
O13 0.02765 0.01292 0.00428
O14 0.00409 0.00223 0.00268
O15 -0.00005 -0.00055 0.00001
O16 -0.00055 -0.00052 -0.00167
O17 0.00210 0.00252 0.00291
O18 0.00321 -0.00426 -0.00121
O19 0.00462 0.00071 -0.00138
O20 -0.00349 0.00138 0.00200
O21 0.00020 0.00043 0.00223
O22 0.00170 -0.00011 0.00000
O23 -0.00139 0.00083 -0.00014
O24 -0.00166 0.00004 0.00257
O25 0.00104 0.00327 0.00112
O26 -0.00210 0.00114 0.00171
O27 -0.00090 0.00440 0.00233
O28 0.00339 0.00110 0.00223
O29 -0.00147 -0.00193 0.00002
O30 0.00145 -0.00029 0.00123
O31 0.00226 0.00021 0.00352
O32 -0.00050 -0.00189 0.00187
O33 -0.00107 -0.00062 -0.00117
O34 0.00295 -0.00191 -0.00025
O35 0.00243 0.00474 -0.00329
O36 -0.00279 0.00049 -0.00198
O37 0.00181 0.00106 -0.00003
O38 -0.00012 -0.00094 0.00240
Zn1 -0.00166 0.00101 0.00149
Zn2 -0.00213 -0.00240 -0.00065
Sb1 0.00313 -0.00598 0.00496
Sb2 -0.00204 0.00164 -0.00597
Sb3 0.04121 0.01936 0.04924
Sb4 0.05301 0.05491 0.01771
Sb5 0.00062 0.00055 -0.00414
Sb6 0.00878 0.00700 -0.01801
Sb7 0.00251 -0.00158 -0.00145
Sb8 0.00837 -0.00168 0.00966
Sb9 -0.01044 0.00464 0.00418
Sb10 -0.01650 -0.00950 0.00175
Sb11 0.00017 0.00215 -0.00003
Sb12 -0.00380 0.00235 0.00328
Sb13 0.00014 -0.00254 -0.00249
Sb14 0.00054 -0.00198 0.00113
Sb15 0.00259 0.00016 -0.00444
Sb16 -0.00078 0.00104 -0.00283
Sb17 -0.00376 -0.00035 0.00319
Sb18 0.00221 0.00100 -0.00318
Sb19 0.00175 -0.00439 -0.00302
Sb20 0.00388 0.00162 -0.00279
Sb21 0.00032 -0.00337 -0.00187
Sb22 -0.00322 -0.00021 -0.00172
Sb23 -0.00300 -0.00181 0.00030
Sb24 -0.00865 -0.00458 -0.00684

O12 moved by -0.01500 -0.00001 0.00000
O1 -0.00617 -0.00638 0.00866
O2 0.00810 0.00702 -0.00664
O3 0.00020 0.00277 0.00209
O4 0.00183 -0.00165 -0.00213
O5 -0.00048 0.00048 0.00055
O6 -0.00055 0.00408 -0.00234
O7 0.00276 -0.02169 0.00312
O8 0.00817 0.00040 -0.00409
O9 -0.00429 -0.00044 -0.00258
O10 -0.01138 -0.00263 -0.01168
O11 -0.03564 -0.01385 -0.02610
O12 0.15528 0.11625 0.08696
O13 -0.03076 -0.01153 -0.00854
O14 -0.00213 -0.00443 -0.00193
O15 -0.00210 -0.00017 0.00187
O16 -0.00118 -0.00002 -0.00011
O17 0.00262 0.00007 -0.00017
O18 -0.00516 0.00209 -0.00207
O19 -0.00524 -0.00224 0.00083
O20 -0.00119 0.00083 -0.00009
O21 0.00008 -0.00028 -0.00012
O22 0.00134 -0.00193 0.00101
O23 0.00085 -0.00526 0.00377
O24 0.00120 -0.00006 -0.00136
O25 0.00264 0.00191 0.00157
O26 -0.00136 0.00087 -0.00003
O27 0.00051 -0.00243 -0.00184
O28 -0.00670 0.00245 -0.00274
O29 -0.00171 -0.00158 -0.00075
O30 0.00284 0.00017 0.00070
O31 0.00275 0.00006 0.00012
O32 -0.00067 -0.00223 0.00006
O33 0.00051 0.00186 0.00199
O34 0.00080 -0.00079 0.00093
O35 0.00198 0.00568 -0.00398
O36 0.00101 -0.00104 0.00111
O37 -0.00217 -0.00060 -0.00012
O38 -0.00071 -0.00078 0.00029
Zn1 -0.00027 -0.00177 0.00331
Zn2 0.00010 -0.00294 0.00332
Sb1 -0.00526 0.00881 0.00070
Sb2 0.00330 -0.00523 0.00113
Sb3 -0.03720 -0.01812 -0.04528
Sb4 -0.05056 -0.05469 -0.01343
Sb5 0.00205 -0.00010 -0.00369
Sb6 -0.00527 -0.00532 0.01550
Sb7 -0.00786 0.00190 -0.00499
Sb8 -0.00476 0.00031 -0.00805
Sb9 0.00565 -0.00080 -0.00102
Sb10 0.01498 0.00540 0.00543
Sb11 -0.00162 0.00143 0.00022
Sb12 0.00396 0.00178 -0.00070
Sb13 -0.00211 -0.00260 0.00179
Sb14 0.00235 -0.00002 -0.00032
Sb15 0.00032 0.00106 -0.00097
Sb16 -0.00225 0.00148 0.00240
Sb17 -0.00218 0.00000 0.00105
Sb18 -0.00002 0.00375 -0.00298
Sb19 -0.00129 -0.00109 0.00168
Sb20 -0.00097 -0.00159 -0.00106
Sb21 0.00114 0.00207 0.00080
Sb22 -0.00232 -0.00030 0.00039
Sb23 0.00208 0.00034 0.00218
Sb24 0.01213 0.00126 0.00637

O12 moved by 0.00133 0.01494 0.00001
O1 0.01549 -0.00259 -0.01692
O2 -0.00118 0.01483 -0.02031
O3 0.00255 0.00158 -0.00050
O4 0.00119 0.00095 -0.00349
O5 -0.00313 0.00168 -0.00024
O6 0.00107 0.00542 -0.00024
O7 0.00542 0.05092 0.00162
O8 -0.00252 0.00051 -0.00624
O9 0.00059 0.00267 -0.00024
O10 -0.00918 -0.00615 -0.01056
O11 0.02127 -0.01047 0.01566
O12 -0.12603 -0.26131 -0.06687
O13 0.01244 -0.00052 -0.00600
O14 0.00365 0.00197 0.00271
O15 0.00155 -0.00033 -0.00162
O16 -0.00207 0.00117 0.00019
O17 0.00038 0.00421 -0.00277
O18 0.00126 -0.00600 -0.00104
O19 -0.00038 -0.00170 0.00023
O20 -0.00271 0.00162 0.00212
O21 0.00027 0.00033 0.00189
O22 0.00203 0.00077 0.00071
O23 -0.00081 0.00204 -0.00013
O24 0.00069 0.00024 -0.00093
O25 0.00280 0.00716 0.00017
O26 -0.00211 0.00078 0.00047
O27 -0.00090 0.00450 0.00134
O28 -0.00125 -0.00050 -0.00138
O29 -0.00116 -0.00013 0.00025
O30 0.00185 -0.00057 0.00290
O31 0.00280 0.00052 0.00428
O32 -0.00119 -0.00231 0.00171
O33 -0.00049 -0.00152 -0.00216
O34 0.00169 -0.00024 0.00031
O35 0.00255 0.00391 -0.00371
O36 -0.00176 0.00272 -0.00136
O37 -0.00024 0.00017 0.00097
O38 -0.00068 -0.00103 0.00292
Zn1 0.00455 -0.00279 0.00213
Zn2 -0.00158 -0.00186 -0.00026
Sb1 0.00363 -0.01372 0.00496
Sb2 0.00054 -0.00446 -0.00018
Sb3 0.03027 0.04866 0.05833
Sb4 0.05299 0.14843 0.02080
Sb5 0.00042 0.00066 -0.00165
Sb6 0.01391 0.02705 0.01571
Sb7 -0.00392 -0.00341 0.01015
Sb8 0.00051 -0.00102 0.00868
Sb9 -0.01429 0.00607 0.00413
Sb10 -0.00842 -0.00489 0.00141
Sb11 0.00004 0.00192 -0.00113
Sb12 0.00198 0.00276 0.00036
Sb13 -0.00004 -0.00238 0.00330
Sb14 -0.00027 -0.00506 -0.00022
Sb15 0.00226 0.00158 -0.00427
Sb16 -0.00169 0.00152 -0.00250
Sb17 -0.00329 -0.00299 0.00235
Sb18 0.00189 -0.00092 -0.00432
Sb19 0.00126 -0.00619 -0.00105
Sb20 0.00107 -0.00450 -0.00534
Sb21 0.00088 -0.00478 -0.00066
Sb22 -0.00295 0.00030 -0.00201
Sb23 -0.00113 0.00008 0.00148
Sb24 -0.00238 0.00461 -0.00397

O12 moved by -0.00133 -0.01494 -0.00001
O1 -0.01382 0.00279 0.01993
O2 0.00354 -0.01454 0.01500
O3 0.00125 0.00275 0.00404
O4 0.00291 -0.00352 -0.00190
O5 -0.00174 -0.00274 -0.00095
O6 -0.00049 -0.00600 0.00160
O7 -0.00511 -0.04899 -0.00427
O8 -0.00065 -0.00060 0.00642
O9 -0.00180 -0.00188 -0.00391
O10 0.00791 0.00637 0.01224
O11 -0.02117 0.00950 -0.01543
O12 0.13140 0.27329 0.06338
O13 -0.01648 0.00149 0.00142
O14 -0.00173 -0.00425 -0.00202
O15 -0.00375 -0.00039 0.00353
O16 0.00035 -0.00170 -0.00199
O17 0.00437 -0.00169 0.00560
O18 -0.00329 0.00394 -0.00226
O19 -0.00021 0.00019 -0.00079
O20 -0.00197 0.00058 -0.00023
O21 0.00001 -0.00018 0.00021
O22 0.00105 -0.00281 0.00028
O23 0.00029 -0.00657 0.00379
O24 -0.00117 -0.00027 0.00217
O25 0.00085 -0.00206 0.00255
O26 -0.00134 0.00123 0.00122
O27 0.00053 -0.00261 -0.00085
O28 -0.00204 0.00404 0.00090
O29 -0.00203 -0.00344 -0.00099
O30 0.00242 0.00047 -0.00101
O31 0.00219 -0.00025 -0.00069
O32 0.00003 -0.00181 0.00021
O33 -0.00005 0.00278 0.00301
O34 0.00205 -0.00244 0.00037
O35 0.00185 0.00652 -0.00357
O36 -0.00001 -0.00335 0.00043
O37 -0.00011 0.00031 -0.00112
O38 -0.00014 -0.00069 -0.00028
Zn1 -0.00660 0.00204 0.00271
Zn2 -0.00044 -0.00350 0.00297
Sb1 -0.00576 0.01686 0.00067
Sb2 0.00074 0.00091 -0.00469
Sb3 -0.02526 -0.04795 -0.05408
Sb4 -0.05699 -0.15921 -0.01773
Sb5 0.00226 -0.00022 -0.00622
Sb6 -0.01022 -0.02549 -0.01825
Sb7 -0.00135 0.00377 -0.01678
Sb8 0.00303 -0.00029 -0.00717
Sb9 0.00969 -0.00232 -0.00098
Sb10 0.00710 0.00091 0.00584
Sb11 -0.00151 0.00169 0.00134
Sb12 -0.00181 0.00131 0.00221
Sb13 -0.00194 -0.00276 -0.00404
Sb14 0.00323 0.00314 0.00098
Sb15 0.00063 -0.00036 -0.00113
Sb16 -0.00133 0.00097 0.00212
Sb17 -0.00269 0.00265 0.00188
Sb18 0.00025 0.00572 -0.00176
Sb19 -0.00081 0.00079 -0.00030
Sb20 0.00191 0.00461 0.00160
Sb21 0.00056 0.00357 -0.00042
Sb22 -0.00258 -0.00084 0.00070
Sb23 0.00021 -0.00155 0.00099
Sb24 0.00579 -0.00793 0.00348

O12 moved by 0.00375 0.00517 0.01357
O1 0.00707 -0.00627 -0.01461
O2 -0.00319 -0.01224 -0.00151
O3 0.00385 0.00100 0.00140
O4 0.00235 -0.00016 -0.00501
O5 -0.00297 -0.00018 -0.00228
O6 0.00155 -0.00089 0.00251
O7 -0.00238 0.03340 -0.01244
O8 -0.00335 -0.00883 0.01013
O9 0.00186 0.00341 -0.00215
O10 0.00371 -0.00106 0.00496
O11 0.04023 0.00677 0.02148
O12 -0.16117 -0.17107 -0.18801
O13 0.02193 0.00199 -0.01191
O14 0.00741 0.00410 0.00308
O15 0.00001 -0.00067 -0.00022
O16 -0.00132 0.00049 -0.00282
O17 0.00260 0.00359 0.00377
O18 0.00208 -0.00524 -0.00176
O19 0.00259 -0.00016 -0.00129
O20 -0.00213 0.00134 0.00393
O21 0.00114 0.00129 0.00398
O22 0.00129 -0.00011 -0.00101
O23 -0.00048 -0.00390 0.00303
O24 -0.00135 0.00022 0.00243
O25 0.00140 0.00382 0.00109
O26 -0.00161 0.00059 0.00279
O27 -0.00074 0.00809 0.00319
O28 0.00154 0.00070 0.00206
O29 -0.00179 0.00076 0.00064
O30 0.00136 -0.00090 0.00514
O31 0.00272 0.00036 0.00611
O32 -0.00094 -0.00127 0.00356
O33 -0.00060 0.00115 0.00117
O34 0.00143 0.00045 -0.00074
O35 0.00254 0.00413 -0.00251
O36 -0.00227 0.00184 -0.00294
O37 0.00059 0.00189 0.00198
O38 -0.00121 -0.00064 0.00523
Zn1 -0.00167 0.00034 0.00345
Zn2 -0.00222 -0.00218 -0.00229
Sb1 0.00344 -0.01307 0.00698
Sb2 -0.00098 -0.00008 -0.00484
Sb3 0.06674 0.06669 0.14367
Sb4 0.04071 0.07749 0.04603
Sb5 0.00065 0.00122 -0.00497
Sb6 -0.00613 0.02428 -0.00079
Sb7 0.00290 -0.00083 -0.00105
Sb8 0.00840 0.00298 0.00197
Sb9 -0.01104 0.00508 0.00455
Sb10 -0.01599 -0.00830 0.00357
Sb11 0.00288 0.00009 -0.00091
Sb12 0.00111 0.00070 0.00320
Sb13 -0.00134 -0.00209 -0.00462
Sb14 0.00013 -0.00380 0.00220
Sb15 0.00124 -0.00086 -0.00779
Sb16 -0.00224 0.00118 -0.00652
Sb17 -0.00327 -0.00206 0.00531
Sb18 0.00144 0.00250 -0.00293
Sb19 0.00163 -0.00630 -0.00471
Sb20 0.00249 -0.00071 -0.00529
Sb21 -0.00052 -0.00626 -0.00228
Sb22 -0.00271 -0.00026 -0.00485
Sb23 -0.00173 -0.00227 -0.00166
Sb24 -0.00769 -0.00123 -0.00790

O12 moved by -0.00375 -0.00517 -0.01357
O1 -0.00501 0.00655 0.01724
O2 0.00543 0.01290 -0.00445
O3 -0.00002 0.00331 0.00210
O4 0.00174 -0.00236 -0.00042
O5 -0.00189 -0.00086 0.00105
O6 -0.00094 0.00030 -0.00109
O7 0.00227 -0.03207 0.00931
O8 0.00009 0.00897 -0.01005
O9 -0.00300 -0.00253 -0.00199
O10 -0.00480 0.00134 -0.00308
O11 -0.04108 -0.00841 -0.02138
O12 0.15601 0.16850 0.17739
O13 -0.02525 -0.00093 0.00719
O14 -0.00533 -0.00625 -0.00232
O15 -0.00214 -0.00005 0.00208
O16 -0.00042 -0.00099 0.00103
O17 0.00212 -0.00098 -0.00101
O18 -0.00403 0.00306 -0.00153
O19 -0.00318 -0.00135 0.00072
O20 -0.00255 0.00087 -0.00199
O21 -0.00085 -0.00114 -0.00183
O22 0.00176 -0.00191 0.00199
O23 -0.00003 -0.00060 0.00064
O24 0.00085 -0.00024 -0.00117
O25 0.00227 0.00138 0.00160
O26 -0.00186 0.00143 -0.00110
O27 0.00034 -0.00603 -0.00264
O28 -0.00480 0.00286 -0.00250
O29 -0.00140 -0.00427 -0.00137
O30 0.00290 0.00077 -0.00317
O31 0.00228 -0.00009 -0.00242
O32 -0.00022 -0.00284 -0.00162
O33 0.00006 0.00012 -0.00032
O34 0.00232 -0.00313 0.00141
O35 0.00187 0.00626 -0.00475
O36 0.00047 -0.00239 0.00202
O37 -0.00094 -0.00140 -0.00211
O38 0.00037 -0.00107 -0.00250
Zn1 -0.00028 -0.00112 0.00138
Zn2 0.00017 -0.00315 0.00492
Sb1 -0.00553 0.01584 -0.00132
Sb2 0.00222 -0.00345 -0.00007
Sb3 -0.05633 -0.06038 -0.13249
Sb4 -0.03939 -0.07825 -0.04110
Sb5 0.00200 -0.00075 -0.00287
Sb6 0.01013 -0.02306 -0.00191
Sb7 -0.00818 0.00114 -0.00537
Sb8 -0.00485 -0.00433 -0.00042
Sb9 0.00617 -0.00121 -0.00137
Sb10 0.01431 0.00417 0.00365
Sb11 -0.00430 0.00349 0.00112
Sb12 -0.00094 0.00340 -0.00065
Sb13 -0.00060 -0.00305 0.00390
Sb14 0.00277 0.00179 -0.00139
Sb15 0.00166 0.00206 0.00237
Sb16 -0.00077 0.00135 0.00600
Sb17 -0.00270 0.00169 -0.00105
Sb18 0.00073 0.00228 -0.00319
Sb19 -0.00114 0.00078 0.00333
Sb20 0.00049 0.00081 0.00146
Sb21 0.00195 0.00489 0.00119
Sb22 -0.00283 -0.00026 0.00347
Sb23 0.00078 0.00078 0.00410
Sb24 0.01108 -0.00216 0.00739

O13 moved by 0.01500 0.00001 0.00000
O1 0.00857 -0.00005 -0.00153
O2 0.00267 0.00434 -0.00572
O3 -0.00022 0.00043 0.00399
O4 -0.00031 0.00117 -0.00272
O5 0.00495 -0.00200 -0.00375
O6 0.00160 0.00002 0.00106
O7 0.00705 -0.03146 0.01223
O8 -0.00110 -0.00058 0.00133
O9 0.02702 0.00708 0.01661
O10 0.00313 0.00027 0.00209
O11 0.00658 -0.00012 0.00379
O12 0.02874 0.01264 0.01258
O13 -0.32977 -0.01704 0.06304
O14 -0.00619 0.00929 0.01688
O15 0.00019 -0.00161 0.00411
O16 -0.00423 0.00289 -0.00150
O17 0.00162 0.00246 0.00102
O18 0.03198 -0.00931 0.01019
O19 0.00138 -0.00252 -0.00472
O20 -0.00246 0.00072 0.00064
O21 -0.00059 -0.00054 0.00093
O22 -0.00351 -0.00128 -0.00045
O23 -0.00012 -0.00451 0.00335
O24 0.00024 0.00010 0.00030
O25 0.00408 0.00447 0.00155
O26 -0.00163 0.00105 0.00166
O27 -0.00403 -0.00251 -0.00201
O28 -0.00164 0.00193 -0.00001
O29 0.00474 -0.00001 0.00318
O30 0.00384 -0.00010 0.00057
O31 0.00362 -0.00017 0.00158
O32 -0.00037 -0.00143 0.00285
O33 -0.00028 0.00260 0.00337
O34 0.00025 0.00085 -0.00290
O35 0.00157 0.00537 -0.00224
O36 -0.00052 -0.00194 0.00238
O37 -0.00009 0.00009 -0.00054
O38 0.00381 -0.00243 0.00005
Zn1 0.00350 -0.00340 0.00282
Zn2 -0.00250 -0.00212 -0.00374
Sb1 -0.00229 0.01603 0.00201
Sb2 -0.00062 -0.00179 -0.00088
Sb3 0.18785 -0.03724 -0.09926
Sb4 -0.00701 -0.01074 0.00390
Sb5 0.00235 0.00009 -0.00633
Sb6 -0.01110 0.00596 -0.00843
Sb7 -0.00663 -0.00247 -0.00026
Sb8 0.00262 -0.00066 -0.00539
Sb9 -0.01005 0.01681 -0.00147
Sb10 0.06537 0.05408 -0.02077
Sb11 -0.01509 0.00879 -0.00712
Sb12 0.00391 0.00161 0.00299
Sb13 -0.00126 -0.00316 -0.00126
Sb14 -0.00724 -0.00759 0.00171
Sb15 0.00186 0.00059 -0.00400
Sb16 -0.00070 0.00168 0.00266
Sb17 0.00342 -0.00489 0.00752
Sb18 0.00363 0.00312 -0.00331
Sb19 -0.00196 -0.00272 -0.00029
Sb20 -0.00088 0.00004 -0.00233
Sb21 0.00784 -0.00637 -0.00269
Sb22 -0.00436 -0.00033 0.00019
Sb23 0.00005 -0.00114 -0.00009
Sb24 -0.00125 -0.00236 0.00059

O13 moved by -0.01500 -0.00001 0.00000
O1 -0.00664 0.00018 0.00428
O2 -0.00038 -0.00366 -0.00008
O3 0.00396 0.00395 -0.00052
O4 0.00441 -0.00368 -0.00268
O5 -0.00980 0.00099 0.00256
O6 -0.00102 -0.00054 0.00029
O7 -0.00729 0.03243 -0.01531
O8 -0.00198 0.00055 -0.00121
O9 -0.02828 -0.00629 -0.02083
O10 -0.00442 -0.00011 -0.00043
O11 -0.00635 -0.00118 -0.00350
O12 -0.02968 -0.01118 -0.01433
O13 0.33590 0.00717 -0.07683
O14 0.00801 -0.01164 -0.01614
O15 -0.00238 0.00087 -0.00220
O16 0.00248 -0.00335 -0.00028
O17 0.00312 0.00010 0.00176
O18 -0.03305 0.00718 -0.01311
O19 -0.00199 0.00097 0.00414
O20 -0.00221 0.00149 0.00128
O21 0.00087 0.00070 0.00119
O22 0.00656 -0.00076 0.00144
O23 -0.00040 -0.00001 0.00032
O24 -0.00072 -0.00012 0.00093
O25 -0.00042 0.00068 0.00115
O26 -0.00182 0.00096 0.00002
O27 0.00366 0.00449 0.00252
O28 -0.00166 0.00160 -0.00048
O29 -0.00798 -0.00351 -0.00392
O30 0.00040 -0.00002 0.00137
O31 0.00138 0.00044 0.00205
O32 -0.00078 -0.00269 -0.00092
O33 -0.00026 -0.00133 -0.00251
O34 0.00349 -0.00352 0.00358
O35 0.00284 0.00504 -0.00503
O36 -0.00125 0.00138 -0.00328
O37 -0.00027 0.00039 0.00040
O38 -0.00465 0.00073 0.00266
Zn1 -0.00552 0.00258 0.00201
Zn2 0.00048 -0.00323 0.00643
Sb1 0.00015 -0.01318 0.00365
Sb2 0.00191 -0.00177 -0.00397
Sb3 -0.20119 0.04169 0.10926
Sb4 0.00982 0.01335 0.00054
Sb5 0.00035 0.00037 -0.00151
Sb6 0.01554 -0.00487 0.00641
Sb7 0.00132 0.00282 -0.00629
Sb8 0.00083 -0.00070 0.00694
Sb9 0.00538 -0.01287 0.00457
Sb10 -0.06027 -0.05217 0.02874
Sb11 0.01381 -0.00534 0.00723
Sb12 -0.00370 0.00245 -0.00048
Sb13 -0.00071 -0.00197 0.00056
Sb14 0.01020 0.00569 -0.00092
Sb15 0.00103 0.00062 -0.00141
Sb16 -0.00233 0.00083 -0.00309
Sb17 -0.00936 0.00445 -0.00323
Sb18 -0.00149 0.00167 -0.00280
Sb19 0.00243 -0.00275 -0.00107
Sb20 0.00382 0.00002 -0.00147
Sb21 -0.00645 0.00511 0.00162
Sb22 -0.00116 -0.00020 -0.00153
Sb23 -0.00097 -0.00033 0.00255
Sb24 0.00466 -0.00094 -0.00109

O13 moved by 0.00133 0.01494 0.00001
O1 0.00097 -0.00035 0.00017
O2 0.00363 0.00132 -0.00470
O3 -0.00206 0.00710 -0.00437
O4 0.00145 0.00177 -0.00414
O5 -0.00121 0.00035 -0.00141
O6 0.00056 -0.00006 0.00064
O7 -0.01009 0.00113 0.00413
O8 -0.00123 -0.00034 -0.00012
O9 0.01602 0.00767 0.01057
O10 0.00069 -0.00094 -0.00029
O11 0.00202 -0.00167 0.00159
O12 0.01468 -0.00014 -0.00056
O13 -0.04642 -0.12179 -0.03707
O14 0.00386 0.00968 0.01497
O15 -0.00188 -0.00110 0.00069
O16 -0.00301 0.00719 0.00062
O17 0.00200 0.00264 0.00102
O18 -0.00457 -0.01404 0.00148
O19 -0.00286 -0.00085 0.00249
O20 -0.00219 0.00107 0.00071
O21 -0.00003 -0.00011 0.00131
O22 0.00112 -0.00011 -0.00040
O23 -0.00006 -0.00274 0.00189
O24 0.00014 0.00008 0.00036
O25 0.00296 0.00422 0.00172
O26 -0.00179 0.00095 0.00148
O27 -0.00187 -0.00011 -0.00009
O28 -0.00124 0.00118 0.00027
O29 0.00220 -0.00071 0.00222
O30 0.00300 -0.00032 0.00167
O31 0.00270 0.00009 0.00188
O32 -0.00045 -0.00176 0.00228
O33 -0.00010 0.00069 0.00057
O34 0.00008 0.00206 -0.00082
O35 0.00229 0.00356 -0.00387
O36 -0.00067 -0.00010 -0.00110
O37 -0.00059 0.00043 0.00121
O38 0.00071 -0.00194 0.00265
Zn1 -0.00229 -0.00818 0.00419
Zn2 -0.00135 0.00005 -0.00160
Sb1 -0.00266 -0.00109 0.00383
Sb2 0.00046 -0.00184 -0.00103
Sb3 -0.04228 0.03743 0.02056
Sb4 -0.00214 -0.00228 0.00091
Sb5 0.00218 0.00117 -0.00092
Sb6 -0.00214 0.00482 -0.00250
Sb7 -0.00364 -0.00141 -0.00074
Sb8 0.00108 0.00043 -0.00054
Sb9 0.00609 0.00326 0.00346
Sb10 0.07106 0.08292 -0.00885
Sb11 -0.00572 0.00745 -0.00314
Sb12 0.00191 -0.00285 -0.00513
Sb13 -0.00129 -0.00304 -0.00050
Sb14 -0.00260 -0.00695 -0.00025
Sb15 0.00177 0.00083 -0.00367
Sb16 -0.00186 0.00167 0.00037
Sb17 -0.00002 -0.00698 0.00521
Sb18 0.00105 0.00234 -0.00216
Sb19 -0.00080 -0.00384 -0.00154
Sb20 0.00142 -0.00058 -0.00148
Sb21 0.00485 -0.00658 -0.00095
Sb22 -0.00313 -0.00035 -0.00176
Sb23 -0.00112 -0.00088 0.00006
Sb24 0.00238 0.00049 -0.00143

O13 moved by -0.00133 -0.01494 -0.00001
O1 0.00099 0.00051 0.00255
O2 -0.00143 -0.00064 -0.00111
O3 0.00591 -0.00284 0.00800
O4 0.00264 -0.00433 -0.00128
O5 -0.00358 -0.00138 0.00019
O6 0.00004 -0.00046 0.00072
O7 0.00975 -0.00064 -0.00705
O8 -0.00189 0.00030 0.00027
O9 -0.01712 -0.00678 -0.01463
O10 -0.00193 0.00109 0.00195
O11 -0.00168 0.00038 -0.00121
O12 -0.01485 0.00193 -0.00099
O13 0.03648 0.12099 0.03192
O14 -0.00173 -0.01175 -0.01390
O15 -0.00027 0.00037 0.00121
O16 0.00128 -0.00781 -0.00245
O17 0.00272 -0.00006 0.00176
O18 0.00260 0.01174 -0.00464
O19 0.00229 -0.00065 -0.00306
O20 -0.00249 0.00113 0.00121
O21 0.00030 0.00026 0.00080
O22 0.00190 -0.00195 0.00140
O23 -0.00046 -0.00177 0.00178
O24 -0.00061 -0.00010 0.00087
O25 0.00070 0.00094 0.00098
O26 -0.00167 0.00106 0.00021
O27 0.00146 0.00207 0.00059
O28 -0.00205 0.00235 -0.00075
O29 -0.00539 -0.00284 -0.00296
O30 0.00127 0.00021 0.00024
O31 0.00230 0.00019 0.00175
O32 -0.00071 -0.00236 -0.00033
O33 -0.00044 0.00059 0.00030
O34 0.00369 -0.00477 0.00149
O35 0.00211 0.00687 -0.00340
O36 -0.00110 -0.00048 0.00025
O37 0.00024 0.00004 -0.00137
O38 -0.00151 0.00021 0.00000
Zn1 0.00034 0.00750 0.00059
Zn2 -0.00070 -0.00537 0.00426
Sb1 0.00052 0.00402 0.00183
Sb2 0.00082 -0.00172 -0.00382
Sb3 0.04592 -0.03900 -0.01965
Sb4 0.00494 0.00473 0.00358
Sb5 0.00049 -0.00075 -0.00694
Sb6 0.00643 -0.00362 0.00037
Sb7 -0.00165 0.00173 -0.00579
Sb8 0.00240 -0.00180 0.00205
Sb9 -0.01090 0.00056 -0.00030
Sb10 -0.06707 -0.08397 0.01646
Sb11 0.00428 -0.00383 0.00334
Sb12 -0.00178 0.00698 0.00778
Sb13 -0.00068 -0.00210 -0.00022
Sb14 0.00549 0.00500 0.00106
Sb15 0.00114 0.00039 -0.00175
Sb16 -0.00115 0.00085 -0.00077
Sb17 -0.00593 0.00664 -0.00094
Sb18 0.00113 0.00244 -0.00397
Sb19 0.00128 -0.00161 0.00019
Sb20 0.00149 0.00063 -0.00234
Sb21 -0.00338 0.00526 -0.00011
Sb22 -0.00240 -0.00018 0.00045
Sb23 0.00019 -0.00059 0.00240
Sb24 0.00099 -0.00377 0.00091

O13 moved by 0.00375 0.00517 0.01357
O1 0.00251 -0.00037 -0.00024
O2 0.00221 0.00040 -0.00501
O3 0.00179 -0.00008 0.00168
O4 0.00202 0.00047 -0.00633
O5 -0.00071 -0.00069 -0.00171
O6 0.00032 -0.00052 0.00082
O7 0.00390 -0.00249 -0.00621
O8 0.00228 0.00015 0.00010
O9 0.00261 0.00344 -0.00039
O10 0.00032 -0.00059 0.00072
O11 0.00154 -0.00012 0.00105
O12 0.01716 -0.00083 -0.00745
O13 -0.02748 -0.08181 -0.07986
O14 0.00782 0.02139 0.01558
O15 -0.00093 -0.00103 0.00087
O16 -0.00194 0.00392 -0.00150
O17 0.00178 0.00241 0.00218
O18 0.00777 -0.00537 -0.00173
O19 -0.00324 0.00033 0.00286
O20 -0.00146 0.00091 0.00190
O21 0.00031 0.00043 0.00225
O22 0.00128 -0.00091 -0.00044
O23 0.00048 -0.00726 0.00502
O24 -0.00084 0.00010 0.00130
O25 0.00229 0.00316 0.00132
O26 -0.00177 0.00072 0.00213
O27 -0.00216 0.00114 0.00028
O28 -0.00150 0.00160 0.00102
O29 -0.00079 -0.00018 0.00041
O30 0.00273 -0.00051 0.00281
O31 0.00284 0.00014 0.00305
O32 -0.00036 -0.00080 0.00327
O33 0.00002 0.00318 0.00464
O34 0.00028 0.00164 -0.00030
O35 0.00215 0.00449 -0.00246
O36 -0.00050 -0.00038 -0.00119
O37 -0.00059 0.00112 0.00186
O38 0.00004 -0.00089 0.00425
Zn1 -0.00066 -0.00310 0.00532
Zn2 -0.00205 -0.00160 -0.00335
Sb1 -0.00152 0.00175 0.00405
Sb2 0.00110 -0.00126 -0.00277
Sb3 -0.06050 0.02765 0.05766
Sb4 -0.00094 -0.00277 0.00321
Sb5 0.00121 0.00080 -0.00501
Sb6 -0.00129 0.00255 -0.00105
Sb7 -0.00325 0.00036 -0.00205
Sb8 -0.00205 0.00021 -0.00463
Sb9 -0.00137 0.00696 0.00432
Sb10 0.04838 0.04315 0.02052
Sb11 -0.00297 0.00012 -0.00243
Sb12 0.00183 -0.00414 -0.00363
Sb13 -0.00114 -0.00273 -0.00218
Sb14 -0.00031 -0.00323 0.00126
Sb15 0.00082 -0.00013 -0.00487
Sb16 -0.00197 0.00153 -0.00203
Sb17 -0.00185 -0.00321 0.00515
Sb18 0.00014 0.00425 -0.00244
Sb19 0.00036 -0.00369 -0.00219
Sb20 0.00131 0.00012 -0.00234
Sb21 0.00555 -0.00722 0.00016
Sb22 -0.00322 -0.00043 -0.00361
Sb23 -0.00048 -0.00194 -0.00154
Sb24 0.00267 -0.00035 -0.00210

O13 moved by -0.00375 -0.00517 -0.01357
O1 -0.00058 0.00051 0.00297
O2 0.00006 0.00030 -0.00082
O3 0.00201 0.00440 0.00181
O4 0.00207 -0.00301 0.00088
O5 -0.00409 -0.00034 0.00049
O6 0.00027 0.00000 0.00055
O7 -0.00397 0.00296 0.00336
O8 -0.00547 -0.00020 0.00007
O9 -0.00385 -0.00266 -0.00381
O10 -0.00158 0.00076 0.00098
O11 -0.00122 -0.00117 -0.00068
O12 -0.01749 0.00241 0.00583
O13 0.02105 0.08126 0.07659
O14 -0.00556 -0.02291 -0.01429
O15 -0.00122 0.00031 0.00100
O16 0.00022 -0.00449 -0.00029
O17 0.00292 0.00018 0.00059
O18 -0.00957 0.00322 -0.00157
O19 0.00270 -0.00185 -0.00345
O20 -0.00322 0.00130 0.00002
O21 -0.00004 -0.00029 -0.00014
O22 0.00176 -0.00114 0.00146
O23 -0.00101 0.00287 -0.00142
O24 0.00036 -0.00013 -0.00006
O25 0.00137 0.00199 0.00137
O26 -0.00170 0.00130 -0.00045
O27 0.00173 0.00081 0.00021
O28 -0.00178 0.00193 -0.00150
O29 -0.00242 -0.00337 -0.00117
O30 0.00153 0.00040 -0.00091
O31 0.00216 0.00013 0.00058
O32 -0.00080 -0.00332 -0.00133
O33 -0.00056 -0.00195 -0.00383
O34 0.00349 -0.00437 0.00099
O35 0.00226 0.00592 -0.00482
O36 -0.00127 -0.00020 0.00036
O37 0.00026 -0.00066 -0.00202
O38 -0.00084 -0.00083 -0.00160
Zn1 -0.00131 0.00231 -0.00051
Zn2 -0.00001 -0.00372 0.00599
Sb1 -0.00060 0.00121 0.00160
Sb2 0.00017 -0.00231 -0.00210
Sb3 0.06352 -0.02857 -0.05742
Sb4 0.00375 0.00526 0.00124
Sb5 0.00145 -0.00035 -0.00280
Sb6 0.00564 -0.00139 -0.00112
Sb7 -0.00204 -0.00004 -0.00446
Sb8 0.00561 -0.00157 0.00621
Sb9 -0.00335 -0.00315 -0.00116
Sb10 -0.04760 -0.04563 -0.01386
Sb11 0.00155 0.00346 0.00265
Sb12 -0.00171 0.00832 0.00624
Sb13 -0.00082 -0.00242 0.00148
Sb14 0.00323 0.00128 -0.00045
Sb15 0.00210 0.00136 -0.00054
Sb16 -0.00104 0.00098 0.00163
Sb17 -0.00412 0.00289 -0.00091
Sb18 0.00204 0.00050 -0.00373
Sb19 0.00014 -0.00177 0.00085
Sb20 0.00162 -0.00007 -0.00149
Sb21 -0.00402 0.00587 -0.00119
Sb22 -0.00232 -0.00009 0.00230
Sb23 -0.00047 0.00047 0.00402
Sb24 0.00069 -0.00295 0.00158

O14 moved by 0.01500 0.00001 0.00000
O1 0.00286 -0.00065 0.00123
O2 0.00191 0.00094 -0.00297
O3 0.00044 0.00151 0.00192
O4 0.00019 -0.00453 0.00331
O5 0.00106 0.00052 -0.00210
O6 0.00045 -0.00014 0.00058
O7 0.00100 -0.00110 0.00016
O8 -0.00108 -0.00023 -0.00028
O9 0.02520 0.00733 -0.01054
O10 -0.00002 -0.00011 0.00028
O11 0.00135 -0.00116 0.00040
O12 0.00303 0.00319 0.00441
O13 -0.00896 0.00394 0.00577
O14 -0.10584 0.05213 0.04321
O15 -0.00099 -0.00103 0.00197
O16 -0.00163 -0.00039 0.00018
O17 0.00315 -0.00057 0.00017
O18 0.00424 -0.01243 -0.00583
O19 -0.00061 -0.00113 -0.00057
O20 -0.00207 0.00109 0.00094
O21 0.00075 0.00074 -0.00101
O22 0.00109 -0.00075 0.00107
O23 -0.00030 -0.00229 0.00191
O24 0.00032 -0.00050 -0.00020
O25 0.00459 0.00129 0.00271
O26 -0.00189 0.00123 0.00064
O27 0.01878 -0.01821 -0.01202
O28 -0.00148 0.00178 -0.00057
O29 0.00283 0.00102 0.00256
O30 0.00556 -0.00061 0.00243
O31 0.00405 0.00007 0.00232
O32 -0.00205 -0.00089 0.00273
O33 -0.00047 0.00080 0.00082
O34 0.00172 -0.00143 0.00080
O35 0.00180 0.00547 -0.00250
O36 -0.00039 -0.00039 0.00050
O37 -0.00036 0.00105 0.00062
O38 0.01039 -0.00359 0.00778
Zn1 -0.00057 0.00123 0.00222
Zn2 0.01107 -0.01492 0.01239
Sb1 -0.00449 0.00316 0.00027
Sb2 0.00021 -0.00183 -0.00146
Sb3 -0.00406 -0.00596 -0.00860
Sb4 -0.00076 -0.00003 0.00254
Sb5 0.00207 0.00139 -0.00436
Sb6 -0.00060 0.00197 -0.00115
Sb7 -0.00437 0.00136 -0.00342
Sb8 0.00199 -0.00071 0.00020
Sb9 -0.00148 0.00697 0.00019
Sb10 0.03841 -0.00855 -0.03484
Sb11 -0.00984 0.00468 -0.00307
Sb12 0.00077 0.00206 0.00057
Sb13 -0.00093 -0.00228 0.00084
Sb14 -0.00387 -0.00967 -0.00104
Sb15 0.00297 0.00089 -0.00225
Sb16 -0.00358 0.00024 0.00041
Sb17 -0.00104 -0.00092 -0.00023
Sb18 0.00133 0.00257 -0.00357
Sb19 -0.00643 -0.00112 0.00304
Sb20 0.00080 0.00015 -0.00206
Sb21 0.01841 -0.00997 -0.00550
Sb22 -0.00542 0.00072 -0.00498
Sb23 -0.00049 -0.00200 0.00068
Sb24 0.00132 -0.00140 0.00032

O14 moved by -0.01500 -0.00001 0.00000
O1 -0.00093 0.00079 0.00152
O2 0.00038 -0.00028 -0.00286
O3 0.00336 0.00280 0.00161
O4 0.00390 0.00196 -0.00864
O5 -0.00585 -0.00152 0.00087
O6 0.00013 -0.00038 0.00077
O7 -0.00117 0.00176 -0.00315
O8 -0.00205 0.00019 0.00041
O9 -0.02562 -0.00625 0.00610
O10 -0.00126 0.00027 0.00139
O11 -0.00105 -0.00014 -0.00005
O12 -0.00319 -0.00165 -0.00611
O13 0.00524 -0.00291 -0.01034
O14 0.10752 -0.05360 -0.04138
O15 -0.00119 0.00030 -0.00008
O16 -0.00010 -0.00014 -0.00195
O17 0.00166 0.00311 0.00260
O18 -0.00613 0.01009 0.00236
O19 0.00002 -0.00038 0.00002
O20 -0.00260 0.00111 0.00098
O21 -0.00046 -0.00058 0.00316
O22 0.00198 -0.00129 -0.00007
O23 -0.00022 -0.00218 0.00173
O24 -0.00078 0.00048 0.00143
O25 -0.00092 0.00390 0.00000
O26 -0.00153 0.00078 0.00101
O27 -0.01967 0.02069 0.01271
O28 -0.00182 0.00175 0.00008
O29 -0.00599 -0.00453 -0.00325
O30 -0.00127 0.00049 -0.00047
O31 0.00095 0.00020 0.00132
O32 0.00087 -0.00325 -0.00086
O33 -0.00007 0.00044 0.00001
O34 0.00203 -0.00125 -0.00011
O35 0.00260 0.00498 -0.00479
O36 -0.00138 -0.00018 -0.00139
O37 0.00000 -0.00056 -0.00075
O38 -0.01114 0.00184 -0.00497
Zn1 -0.00142 -0.00196 0.00259
Zn2 -0.01330 0.00929 -0.00930
Sb1 0.00234 -0.00034 0.00542
Sb2 0.00108 -0.00173 -0.00340
Sb3 0.00699 0.00560 0.01026
Sb4 0.00357 0.00257 0.00192
Sb5 0.00061 -0.00094 -0.00351
Sb6 0.00499 -0.00081 -0.00094
Sb7 -0.00094 -0.00102 -0.00313
Sb8 0.00150 -0.00065 0.00138
Sb9 -0.00323 -0.00315 0.00295
Sb10 -0.04002 0.00400 0.04092
Sb11 0.00840 -0.00104 0.00319
Sb12 -0.00060 0.00204 0.00198
Sb13 -0.00104 -0.00283 -0.00152
Sb14 0.00676 0.00759 0.00183
Sb15 -0.00009 0.00031 -0.00314
Sb16 0.00054 0.00228 -0.00085
Sb17 -0.00491 0.00058 0.00443
Sb18 0.00083 0.00220 -0.00255
Sb19 0.00683 -0.00437 -0.00442
Sb20 0.00213 -0.00010 -0.00175
Sb21 -0.01683 0.00823 0.00428
Sb22 -0.00010 -0.00124 0.00361
Sb23 -0.00041 0.00054 0.00179
Sb24 0.00207 -0.00189 -0.00085

O14 moved by 0.00133 0.01494 0.00001
O1 -0.00167 0.00124 -0.00071
O2 0.00004 0.00302 -0.00430
O3 0.00427 0.00611 0.00283
O4 0.00380 0.01285 -0.01985
O5 -0.00278 -0.00103 -0.00113
O6 0.00075 -0.00003 0.00097
O7 0.00059 -0.00559 0.00005
O8 -0.00148 -0.00019 0.00167
O9 0.00409 -0.00662 -0.00534
O10 -0.00016 -0.00005 0.00221
O11 0.00058 -0.00014 0.00115
O12 0.00354 0.00384 0.00339
O13 0.00789 0.01057 0.01599
O14 0.04565 -0.21657 -0.04601
O15 -0.00216 0.00090 -0.00042
O16 0.00038 0.00306 -0.00484
O17 -0.00605 0.00923 0.00443
O18 -0.01321 0.01505 0.00837
O19 -0.00025 -0.00011 0.00074
O20 -0.00259 0.00122 0.00007
O21 0.00050 -0.00180 0.00026
O22 -0.00001 -0.00160 -0.00172
O23 -0.00005 -0.00280 0.00212
O24 -0.00202 0.00103 0.00253
O25 -0.00021 0.00459 -0.00012
O26 -0.00404 0.00040 0.00686
O27 -0.02085 0.00272 0.00361
O28 -0.00136 0.00156 0.00095
O29 -0.00501 -0.00511 -0.00208
O30 0.00027 0.00012 0.00016
O31 0.00185 0.00002 0.00078
O32 0.00019 -0.00585 -0.00054
O33 -0.00006 0.00082 0.00145
O34 0.00143 0.00019 -0.00129
O35 0.00113 0.01776 -0.01138
O36 -0.00126 -0.00037 -0.00194
O37 0.00016 -0.00097 -0.00051
O38 -0.00781 -0.00113 -0.00339
Zn1 -0.00106 -0.01012 0.00332
Zn2 -0.00411 0.01284 0.00033
Sb1 0.00171 0.00458 0.00711
Sb2 0.00101 -0.00156 -0.00400
Sb3 -0.01356 0.00338 -0.00387
Sb4 0.00129 -0.00200 0.00286
Sb5 0.00200 -0.00704 -0.00573
Sb6 0.00134 0.00180 -0.00344
Sb7 0.00120 -0.00430 0.00145
Sb8 0.00127 -0.00045 -0.00174
Sb9 -0.00218 -0.00814 0.00319
Sb10 0.00421 0.02526 0.00006
Sb11 0.00365 0.00748 -0.00047
Sb12 -0.00017 -0.00017 0.00162
Sb13 -0.00100 -0.00662 -0.00614
Sb14 0.00188 0.00021 0.00113
Sb15 0.00018 0.00456 -0.00435
Sb16 -0.00228 0.00158 0.00155
Sb17 -0.00610 -0.00178 0.01217
Sb18 0.00166 0.00186 -0.00069
Sb19 0.00985 -0.00345 -0.00443
Sb20 0.00158 -0.00074 -0.00122
Sb21 -0.00651 0.13742 0.04549
Sb22 -0.00059 -0.00076 0.00311
Sb23 -0.00099 0.00111 -0.00037
Sb24 0.00165 -0.00128 -0.00196

O14 moved by -0.00133 -0.01494 -0.00001
O1 0.00360 -0.00109 0.00343
O2 0.00221 -0.00230 -0.00155
O3 -0.00043 -0.00176 0.00068
O4 0.00027 -0.01489 0.01420
O5 -0.00208 -0.00001 -0.00008
O6 -0.00016 -0.00049 0.00039
O7 -0.00073 0.00621 -0.00302
O8 -0.00166 0.00015 -0.00150
O9 -0.00544 0.00726 0.00122
O10 -0.00112 0.00021 -0.00050
O11 -0.00028 -0.00114 -0.00079
O12 -0.00365 -0.00222 -0.00496
O13 -0.01174 -0.00961 -0.02100
O14 -0.04109 0.20335 0.04235
O15 0.00000 -0.00161 0.00227
O16 -0.00209 -0.00353 0.00298
O17 0.01069 -0.00657 -0.00162
O18 0.01147 -0.01727 -0.01192
O19 -0.00033 -0.00138 -0.00128
O20 -0.00209 0.00099 0.00185
O21 -0.00021 0.00194 0.00185
O22 0.00305 -0.00046 0.00271
O23 -0.00047 -0.00168 0.00154
O24 0.00151 -0.00105 -0.00128
O25 0.00383 0.00059 0.00280
O26 0.00057 0.00159 -0.00512
O27 0.02000 -0.00069 -0.00305
O28 -0.00192 0.00197 -0.00142
O29 0.00174 0.00153 0.00130
O30 0.00396 -0.00023 0.00175
O31 0.00314 0.00025 0.00284
O32 -0.00133 0.00166 0.00243
O33 -0.00048 0.00043 -0.00061
O34 0.00231 -0.00285 0.00195
O35 0.00324 -0.00738 0.00416
O36 -0.00052 -0.00020 0.00105
O37 -0.00050 0.00144 0.00037
O38 0.00689 -0.00055 0.00601
Zn1 -0.00090 0.00922 0.00152
Zn2 0.00259 -0.01824 0.00335
Sb1 -0.00378 -0.00169 -0.00138
Sb2 0.00028 -0.00198 -0.00090
Sb3 0.01645 -0.00386 0.00536
Sb4 0.00152 0.00448 0.00163
Sb5 0.00064 0.00744 -0.00214
Sb6 0.00305 -0.00064 0.00130
Sb7 -0.00646 0.00460 -0.00794
Sb8 0.00223 -0.00091 0.00328
Sb9 -0.00257 0.01189 0.00000
Sb10 -0.00570 -0.02934 0.00735
Sb11 -0.00498 -0.00390 0.00068
Sb12 0.00032 0.00424 0.00095
Sb13 -0.00094 0.00146 0.00536
Sb14 0.00108 -0.00208 -0.00030
Sb15 0.00270 -0.00332 -0.00107
Sb16 -0.00073 0.00092 -0.00197
Sb17 0.00009 0.00145 -0.00778
Sb18 0.00051 0.00291 -0.00543
Sb19 -0.00927 -0.00206 0.00300
Sb20 0.00136 0.00080 -0.00260
Sb21 0.00546 -0.12761 -0.04254
Sb22 -0.00490 0.00023 -0.00440
Sb23 0.00005 -0.00255 0.00282
Sb24 0.00173 -0.00203 0.00141

O14 moved by 0.00375 0.00517 0.01357
O1 -0.00106 0.00116 -0.00141
O2 0.00124 0.00219 -0.00513
O3 0.00330 0.00472 -0.00245
O4 0.00521 -0.00719 -0.02442
O5 -0.00203 -0.00143 -0.00109
O6 0.00026 -0.00103 0.00157
O7 0.00202 -0.00555 0.00085
O8 -0.00232 0.00020 0.00332
O9 -0.00364 -0.00552 -0.01068
O10 -0.00096 0.00071 0.00552
O11 0.00051 0.00064 0.00182
O12 0.00395 0.00434 0.00319
O13 0.01476 0.01623 0.01186
O14 0.02892 -0.10486 -0.19935
O15 -0.00049 0.00138 -0.00461
O16 0.00045 0.00027 -0.00123
O17 -0.00663 0.00859 0.00337
O18 -0.01123 0.01834 -0.00992
O19 -0.00029 0.00084 0.00225
O20 -0.00211 0.00063 0.00261
O21 -0.00307 -0.00189 0.00379
O22 0.00180 -0.00272 0.00074
O23 0.00002 -0.00351 0.00347
O24 -0.00357 0.00077 0.00323
O25 -0.00041 0.00391 -0.00063
O26 -0.00463 0.00212 0.00482
O27 -0.01326 -0.00057 -0.00369
O28 0.00051 0.00234 0.00312
O29 -0.00548 -0.00391 -0.00365
O30 0.00298 -0.00027 -0.00090
O31 0.00271 0.00005 0.00321
O32 0.00234 0.00460 0.01463
O33 0.00025 0.00419 0.00534
O34 0.00149 -0.00034 0.00139
O35 0.00425 0.00184 -0.00243
O36 -0.00088 -0.00100 0.00033
O37 0.00130 -0.00034 0.00219
O38 0.01138 -0.00434 0.00149
Zn1 -0.00085 -0.00497 0.00523
Zn2 0.00343 -0.01552 0.03167
Sb1 -0.00090 0.00607 0.00480
Sb2 0.00106 -0.00041 -0.00710
Sb3 -0.01832 0.00113 0.00029
Sb4 0.00052 -0.00235 0.00253
Sb5 -0.00082 -0.00015 0.00173
Sb6 0.00359 0.00065 -0.00499
Sb7 0.00029 -0.00348 0.00296
Sb8 0.00102 -0.00105 -0.00569
Sb9 -0.00252 -0.01069 0.00584
Sb10 -0.02232 0.01650 0.10816
Sb11 0.00105 0.00460 0.01049
Sb12 -0.00061 0.00005 -0.00213
Sb13 0.00086 -0.00595 -0.00601
Sb14 0.00361 0.00229 0.00275
Sb15 0.00472 -0.00020 -0.00810
Sb16 0.00133 0.00412 -0.00069
Sb17 -0.00603 0.00096 0.00594
Sb18 0.00027 0.00328 -0.00539
Sb19 0.00885 -0.00309 -0.00216
Sb20 0.00180 0.00067 -0.00410
Sb21 0.00336 0.07808 0.06319
Sb22 -0.00490 0.00085 -0.00322
Sb23 -0.00709 -0.00386 -0.00359
Sb24 0.00102 -0.00313 -0.00496

O14 moved by -0.00375 -0.00517 -0.01357
O1 0.00301 -0.00103 0.00415
O2 0.00104 -0.00151 -0.00069
O3 0.00051 -0.00040 0.00599
O4 -0.00105 0.00445 0.01894
O5 -0.00281 0.00041 -0.00010
O6 0.00033 0.00052 -0.00022
O7 -0.00220 0.00622 -0.00383
O8 -0.00082 -0.00025 -0.00319
O9 0.00221 0.00632 0.00663
O10 -0.00029 -0.00056 -0.00388
O11 -0.00019 -0.00194 -0.00146
O12 -0.00408 -0.00274 -0.00476
O13 -0.01878 -0.01582 -0.01710
O14 -0.03073 0.10377 0.20522
O15 -0.00168 -0.00211 0.00651
O16 -0.00219 -0.00080 -0.00054
O17 0.01133 -0.00601 -0.00060
O18 0.00937 -0.02064 0.00673
O19 -0.00030 -0.00237 -0.00282
O20 -0.00256 0.00158 -0.00070
O21 0.00331 0.00202 -0.00166
O22 0.00124 0.00069 0.00026
O23 -0.00054 -0.00095 0.00016
O24 0.00311 -0.00080 -0.00202
O25 0.00407 0.00122 0.00334
O26 0.00118 -0.00012 -0.00319
O27 0.01300 0.00236 0.00403
O28 -0.00380 0.00118 -0.00362
O29 0.00229 0.00038 0.00291
O30 0.00128 0.00016 0.00282
O31 0.00228 0.00022 0.00041
O32 -0.00345 -0.00861 -0.01241
O33 -0.00079 -0.00293 -0.00451
O34 0.00226 -0.00236 -0.00071
O35 0.00019 0.00874 -0.00491
O36 -0.00090 0.00043 -0.00120
O37 -0.00164 0.00080 -0.00234
O38 -0.01219 0.00259 0.00118
Zn1 -0.00113 0.00424 -0.00040
Zn2 -0.00463 0.00849 -0.02664
Sb1 -0.00122 -0.00326 0.00086
Sb2 0.00021 -0.00317 0.00229
Sb3 0.02141 -0.00160 0.00105
Sb4 0.00228 0.00488 0.00192
Sb5 0.00351 0.00052 -0.00962
Sb6 0.00074 0.00053 0.00289
Sb7 -0.00559 0.00383 -0.00950
Sb8 0.00249 -0.00033 0.00728
Sb9 -0.00222 0.01455 -0.00269
Sb10 0.02468 -0.02263 -0.10875
Sb11 -0.00242 -0.00106 -0.01031
Sb12 0.00078 0.00408 0.00470
Sb13 -0.00281 0.00082 0.00532
Sb14 -0.00068 -0.00420 -0.00194
Sb15 -0.00178 0.00139 0.00271
Sb16 -0.00436 -0.00159 0.00029
Sb17 0.00010 -0.00136 -0.00174
Sb18 0.00190 0.00148 -0.00073
Sb19 -0.00840 -0.00237 0.00083
Sb20 0.00112 -0.00062 0.00029
Sb21 -0.00289 -0.07562 -0.06339
Sb22 -0.00060 -0.00138 0.00193
Sb23 0.00612 0.00239 0.00607
Sb24 0.00236 -0.00014 0.00447

O15 moved by 0.01500 0.00001 0.00000
O1 0.01697 -0.00046 -0.02572
O2 0.01270 -0.00232 -0.01366
O3 0.05007 0.01356 0.02642
O4 0.00271 0.00103 -0.00193
O5 -0.00209 -0.00064 -0.00136
O6 0.00024 -0.00028 0.00041
O7 0.00024 0.00022 -0.00185
O8 -0.00046 0.00036 -0.00093
O9 -0.00239 -0.00030 -0.00268
O10 -0.00128 0.00033 0.00032
O11 -0.00134 0.00148 -0.00168
O12 0.00098 0.00339 -0.00087
O13 -0.00058 -0.00038 -0.00214
O14 0.00110 -0.00222 0.00138
O15 -0.24015 -0.02566 0.02598
O16 -0.00030 -0.00012 0.00104
O17 0.01081 -0.00588 0.00658
O18 -0.00440 -0.00316 0.00059
O19 -0.00049 -0.00100 0.00032
O20 -0.00102 0.00080 0.00099
O21 0.00160 0.00030 0.00121
O22 0.00166 -0.00085 -0.00051
O23 0.00013 -0.00204 -0.00135
O24 0.00212 -0.00003 0.00157
O25 0.00643 -0.00562 0.00203
O26 -0.00069 0.00081 0.00205
O27 0.00258 0.00016 -0.00019
O28 -0.00231 0.00194 -0.00055
O29 -0.00241 -0.00181 -0.00012
O30 0.00255 -0.00018 0.00232
O31 0.00349 -0.00016 0.00176
O32 -0.00077 -0.00326 0.00019
O33 -0.00033 0.00115 0.00012
O34 0.00165 -0.00128 0.00100
O35 0.00649 -0.00904 -0.01061
O36 -0.00022 -0.00043 -0.00180
O37 -0.00085 0.00202 -0.00022
O38 -0.00285 0.00017 0.00265
Zn1 -0.01125 -0.00563 -0.00473
Zn2 0.00180 0.00396 -0.00023
Sb1 -0.00230 0.00223 0.00453
Sb2 0.00111 -0.00183 -0.00246
Sb3 -0.00179 -0.00061 0.00052
Sb4 -0.00012 -0.00132 0.00827
Sb5 0.13516 0.03249 -0.05916
Sb6 0.00225 -0.00101 0.00039
Sb7 -0.02450 0.01288 0.00409
Sb8 0.00095 -0.00202 0.00220
Sb9 0.04859 0.00235 0.04229
Sb10 -0.00041 -0.00077 0.00287
Sb11 0.00073 -0.00234 -0.00033
Sb12 0.00005 0.00245 0.00069
Sb13 -0.00502 -0.00452 -0.00489
Sb14 0.00467 0.00199 0.00257
Sb15 0.00023 0.00116 -0.00182
Sb16 -0.00656 0.00213 -0.00112
Sb17 -0.00250 -0.00070 0.00117
Sb18 0.00051 0.00324 0.00022
Sb19 -0.00212 0.00162 -0.00369
Sb20 0.00114 0.00026 -0.00128
Sb21 -0.00183 -0.00070 0.00034
Sb22 -0.00254 -0.00218 -0.00298
Sb23 0.00130 -0.00210 0.00193
Sb24 0.00285 -0.00161 -0.00013

O15 moved by -0.01500 -0.00001 0.00000
O1 -0.01475 0.00064 0.02793
O2 -0.01039 0.00298 0.00755
O3 -0.04811 -0.00951 -0.02368
O4 0.00140 -0.00362 -0.00352
O5 -0.00278 -0.00036 0.00016
O6 0.00035 -0.00024 0.00096
O7 -0.00038 0.00043 -0.00113
O8 -0.00268 -0.00040 0.00109
O9 0.00117 0.00116 -0.00145
O10 0.00001 -0.00018 0.00135
O11 0.00160 -0.00274 0.00203
O12 -0.00107 -0.00175 -0.00071
O13 -0.00315 0.00147 -0.00246
O14 0.00091 -0.00004 -0.00072
O15 0.24853 0.02760 -0.02992
O16 -0.00136 -0.00040 -0.00287
O17 -0.00601 0.00828 -0.00370
O18 0.00250 0.00065 -0.00377
O19 -0.00009 -0.00053 -0.00078
O20 -0.00365 0.00141 0.00096
O21 -0.00131 -0.00012 0.00091
O22 0.00141 -0.00120 0.00153
O23 -0.00064 -0.00244 0.00500
O24 -0.00262 0.00001 -0.00031
O25 -0.00271 0.01061 0.00066
O26 -0.00276 0.00117 -0.00035
O27 -0.00294 0.00180 0.00068
O28 -0.00098 0.00158 0.00008
O29 -0.00083 -0.00172 -0.00065
O30 0.00170 0.00009 -0.00040
O31 0.00150 0.00044 0.00189
O32 -0.00038 -0.00086 0.00173
O33 -0.00020 0.00010 0.00072
O34 0.00210 -0.00139 -0.00030
O35 -0.00216 0.01957 0.00343
O36 -0.00155 -0.00015 0.00094
O37 0.00050 -0.00152 0.00009
O38 0.00198 -0.00190 0.00000
Zn1 0.00925 0.00494 0.00964
Zn2 -0.00387 -0.00929 0.00296
Sb1 0.00019 0.00063 0.00115
Sb2 0.00018 -0.00173 -0.00243
Sb3 0.00470 0.00012 0.00097
Sb4 0.00302 0.00377 -0.00381
Sb5 -0.14221 -0.03441 0.05864
Sb6 0.00213 0.00218 -0.00252
Sb7 0.01908 -0.01232 -0.01038
Sb8 0.00254 0.00066 -0.00065
Sb9 -0.05276 0.00167 -0.03954
Sb10 -0.00120 -0.00318 0.00437
Sb11 -0.00204 0.00592 0.00057
Sb12 0.00007 0.00162 0.00184
Sb13 0.00309 -0.00060 0.00409
Sb14 -0.00166 -0.00400 -0.00175
Sb15 0.00265 0.00005 -0.00360
Sb16 0.00355 0.00034 0.00066
Sb17 -0.00350 0.00034 0.00307
Sb18 0.00163 0.00154 -0.00638
Sb19 0.00262 -0.00702 0.00233
Sb20 0.00181 -0.00021 -0.00257
Sb21 0.00323 -0.00053 -0.00138
Sb22 -0.00297 0.00162 0.00164
Sb23 -0.00224 0.00063 0.00055
Sb24 0.00056 -0.00166 -0.00044

O15 moved by 0.00133 0.01494 0.00001
O1 0.00522 -0.00225 -0.00506
O2 0.00267 -0.00017 -0.00353
O3 0.00574 -0.00575 0.00531
O4 0.00216 -0.00081 -0.00255
O5 -0.00448 0.00026 0.00041
O6 0.00021 -0.00059 0.00039
O7 -0.00033 0.00120 -0.00185
O8 -0.00119 0.00021 -0.00079
O9 -0.00047 0.00503 -0.00216
O10 -0.00080 0.00021 0.00041
O11 -0.00019 -0.00052 -0.00019
O12 -0.00015 0.00107 -0.00110
O13 -0.00302 -0.00018 -0.00244
O14 0.00033 0.00010 0.00206
O15 -0.04940 -0.05866 0.02794
O16 -0.00061 0.00012 -0.00041
O17 0.00382 0.00010 0.00237
O18 -0.00866 0.01162 -0.02231
O19 -0.00002 -0.00097 0.00058
O20 -0.00214 0.00078 0.00159
O21 0.00033 0.00061 0.00119
O22 0.00144 -0.00095 0.00054
O23 -0.00020 -0.00250 -0.00020
O24 0.00201 -0.00013 0.00029
O25 -0.00342 0.00538 0.00148
O26 -0.00186 0.00199 0.00093
O27 -0.00069 0.00151 0.00061
O28 -0.00164 0.00213 -0.00037
O29 -0.00144 0.00161 -0.00013
O30 0.00318 -0.00032 0.00126
O31 0.00396 0.00013 0.00286
O32 -0.00088 -0.00166 0.00127
O33 -0.00038 0.00126 0.00019
O34 0.00176 -0.00125 0.00085
O35 -0.00850 -0.00580 0.00404
O36 -0.00082 -0.00060 -0.00017
O37 -0.00048 0.00236 0.00040
O38 0.00079 0.00420 0.00323
Zn1 -0.00234 -0.00140 0.00150
Zn2 0.00225 -0.00559 -0.00055
Sb1 0.00007 0.00077 0.00240
Sb2 0.00040 -0.00145 -0.00128
Sb3 0.00180 -0.00052 0.00103
Sb4 0.00121 0.00075 0.00329
Sb5 0.05365 0.04403 -0.03149
Sb6 0.00189 0.00028 0.00007
Sb7 -0.00252 0.00723 -0.00366
Sb8 0.00169 -0.00139 0.00174
Sb9 0.00679 0.02603 0.01835
Sb10 0.00217 -0.00442 0.00248
Sb11 -0.00451 -0.00560 0.00186
Sb12 -0.00019 0.00183 0.00075
Sb13 -0.00325 -0.00398 -0.00142
Sb14 0.00234 -0.00560 0.00004
Sb15 0.00149 -0.00029 -0.00263
Sb16 -0.00211 0.00127 -0.00070
Sb17 -0.00286 -0.00058 0.00201
Sb18 0.00104 0.00377 -0.00319
Sb19 0.00092 -0.00488 0.00032
Sb20 0.00111 0.00062 -0.00274
Sb21 0.00096 -0.00240 -0.00129
Sb22 -0.00585 -0.00199 -0.00492
Sb23 0.00016 -0.00342 0.00144
Sb24 0.00189 -0.00184 -0.00033

O15 moved by -0.00133 -0.01494 -0.00001
O1 -0.00333 0.00236 0.00779
O2 -0.00037 0.00087 -0.00228
O3 -0.00173 0.01024 -0.00172
O4 0.00193 -0.00171 -0.00286
O5 -0.00028 -0.00128 -0.00166
O6 0.00038 0.00007 0.00097
O7 0.00018 -0.00056 -0.00112
O8 -0.00195 -0.00025 0.00094
O9 -0.00073 -0.00422 -0.00197
O10 -0.00046 -0.00005 0.00126
O11 0.00050 -0.00079 0.00055
O12 0.00004 0.00052 -0.00047
O13 -0.00079 0.00123 -0.00214
O14 0.00164 -0.00232 -0.00133
O15 0.04668 0.05685 -0.02694
O16 -0.00111 -0.00062 -0.00135
O17 0.00090 0.00250 0.00039
O18 0.00657 -0.01353 0.01866
O19 -0.00057 -0.00055 -0.00110
O20 -0.00252 0.00142 0.00033
O21 -0.00005 -0.00046 0.00093
O22 0.00162 -0.00109 0.00046
O23 -0.00032 -0.00198 0.00385
O24 -0.00249 0.00011 0.00095
O25 0.00718 -0.00028 0.00119
O26 -0.00159 0.00002 0.00076
O27 0.00033 0.00046 -0.00011
O28 -0.00163 0.00139 -0.00010
O29 -0.00173 -0.00513 -0.00059
O30 0.00110 0.00019 0.00068
O31 0.00106 0.00014 0.00078
O32 -0.00029 -0.00245 0.00067
O33 -0.00016 -0.00001 0.00065
O34 0.00198 -0.00142 -0.00016
O35 0.01283 0.01628 -0.01126
O36 -0.00095 0.00003 -0.00071
O37 0.00013 -0.00187 -0.00051
O38 -0.00161 -0.00580 -0.00050
Zn1 0.00033 0.00058 0.00329
Zn2 -0.00423 0.00024 0.00321
Sb1 -0.00223 0.00207 0.00328
Sb2 0.00088 -0.00211 -0.00358
Sb3 0.00115 0.00007 0.00044
Sb4 0.00161 0.00177 0.00113
Sb5 -0.05092 -0.04295 0.02388
Sb6 0.00247 0.00091 -0.00219
Sb7 -0.00280 -0.00694 -0.00281
Sb8 0.00181 0.00003 -0.00018
Sb9 -0.01112 -0.02213 -0.01426
Sb10 -0.00364 0.00042 0.00474
Sb11 0.00304 0.00915 -0.00165
Sb12 0.00036 0.00226 0.00178
Sb13 0.00131 -0.00116 0.00071
Sb14 0.00055 0.00361 0.00077
Sb15 0.00141 0.00151 -0.00278
Sb16 -0.00093 0.00125 0.00028
Sb17 -0.00309 0.00019 0.00223
Sb18 0.00113 0.00100 -0.00294
Sb19 -0.00048 -0.00059 -0.00170
Sb20 0.00182 -0.00057 -0.00108
Sb21 0.00048 0.00109 0.00023
Sb22 0.00029 0.00146 0.00352
Sb23 -0.00109 0.00195 0.00100
Sb24 0.00149 -0.00144 -0.00021

O15 moved by 0.00375 0.00517 0.01357
O1 -0.01479 0.00033 0.01231
O2 0.00329 -0.00029 -0.00833
O3 0.03454 0.00821 -0.00902
O4 0.00252 0.00022 -0.00438
O5 -0.00402 0.00010 0.00016
O6 0.00073 0.00022 0.00218
O7 0.00009 -0.00003 -0.00117
O8 -0.00256 -0.00056 0.00232
O9 -0.00246 0.00139 -0.00332
O10 0.00029 -0.00130 0.00243
O11 -0.00085 -0.00271 0.00260
O12 -0.00069 -0.00079 -0.00097
O13 0.00084 -0.00039 -0.00297
O14 0.00171 -0.00222 -0.00413
O15 -0.04446 -0.00408 -0.20647
O16 0.00279 0.00215 0.00227
O17 0.00195 -0.00068 0.00011
O18 0.00115 -0.02215 -0.00396
O19 0.00011 -0.00195 0.00656
O20 -0.00218 0.00140 0.00350
O21 -0.00010 0.00141 0.00184
O22 0.00344 -0.00102 0.00287
O23 0.00012 -0.00249 0.00372
O24 -0.00383 -0.00033 0.00181
O25 -0.00038 0.00266 -0.00163
O26 -0.00188 -0.00098 0.00062
O27 -0.00035 0.00065 -0.00084
O28 -0.00028 0.00101 0.00173
O29 -0.00339 -0.00074 -0.00243
O30 0.00168 0.00104 -0.00134
O31 0.00473 0.00078 0.00466
O32 -0.00068 -0.00069 0.00168
O33 -0.00015 0.00069 0.00217
O34 0.00171 -0.00061 0.00321
O35 -0.00843 0.01387 0.00205
O36 -0.00099 -0.00056 0.00150
O37 -0.00024 0.00340 0.00273
O38 0.00189 0.00367 -0.00154
Zn1 -0.00450 -0.00286 0.00205
Zn2 -0.00033 -0.00985 0.00532
Sb1 -0.00046 0.00120 0.00208
Sb2 0.00039 -0.00097 -0.00635
Sb3 -0.00006 0.00097 0.00233
Sb4 0.00692 0.00162 -0.00212
Sb5 -0.01245 -0.00493 0.03908
Sb6 0.00285 0.00314 -0.00352
Sb7 0.00030 0.00244 0.01051
Sb8 0.00181 -0.00014 -0.00175
Sb9 0.03892 0.01666 0.15283
Sb10 -0.00640 0.00468 0.00369
Sb11 0.00098 0.00022 0.00916
Sb12 -0.00169 0.00141 -0.00397
Sb13 0.00234 0.00066 0.00050
Sb14 0.00477 -0.00300 0.00198
Sb15 0.00140 0.00013 -0.00485
Sb16 0.00163 -0.00112 -0.00139
Sb17 -0.00426 -0.00296 -0.00001
Sb18 -0.00008 0.00271 -0.00785
Sb19 0.00184 -0.00162 0.00179
Sb20 0.00152 -0.00047 -0.00581
Sb21 0.00015 -0.00037 0.00323
Sb22 -0.00741 -0.00538 -0.00392
Sb23 -0.00121 -0.00085 -0.00042
Sb24 0.00214 0.00007 -0.00508

O15 moved by -0.00375 -0.00517 -0.01357
O1 0.01703 -0.00017 -0.00990
O2 -0.00099 0.00099 0.00257
O3 -0.03122 -0.00376 0.01264
O4 0.00157 -0.00277 -0.00101
O5 -0.00079 -0.00112 -0.00137
O6 -0.00014 -0.00074 -0.00082
O7 -0.00024 0.00068 -0.00180
O8 -0.00057 0.00053 -0.00219
O9 0.00130 -0.00051 -0.00081
O10 -0.00155 0.00147 -0.00077
O11 0.00119 0.00144 -0.00227
O12 0.00061 0.00241 -0.00060
O13 -0.00466 0.00148 -0.00160
O14 0.00026 0.00001 0.00488
O15 0.04598 0.00173 0.22268
O16 -0.00456 -0.00269 -0.00407
O17 0.00275 0.00331 0.00266
O18 -0.00313 0.02023 0.00082
O19 -0.00071 0.00045 -0.00717
O20 -0.00248 0.00079 -0.00161
O21 0.00038 -0.00126 0.00027
O22 -0.00041 -0.00102 -0.00188
O23 -0.00064 -0.00199 -0.00015
O24 0.00343 0.00031 -0.00059
O25 0.00401 0.00253 0.00435
O26 -0.00158 0.00303 0.00106
O27 -0.00003 0.00134 0.00136
O28 -0.00301 0.00253 -0.00223
O29 0.00022 -0.00278 0.00171
O30 0.00262 -0.00117 0.00327
O31 0.00032 -0.00052 -0.00102
O32 -0.00050 -0.00344 0.00024
O33 -0.00040 0.00058 -0.00134
O34 0.00204 -0.00208 -0.00251
O35 0.01266 -0.00361 -0.00934
O36 -0.00077 -0.00002 -0.00239
O37 -0.00012 -0.00285 -0.00288
O38 -0.00274 -0.00535 0.00423
Zn1 0.00252 0.00208 0.00275
Zn2 -0.00167 0.00458 -0.00266
Sb1 -0.00168 0.00165 0.00359
Sb2 0.00087 -0.00259 0.00151
Sb3 0.00302 -0.00145 -0.00088
Sb4 -0.00416 0.00089 0.00659
Sb5 0.01541 0.00555 -0.04715
Sb6 0.00149 -0.00200 0.00142
Sb7 -0.00556 -0.00215 -0.01714
Sb8 0.00170 -0.00125 0.00334
Sb9 -0.04728 -0.01166 -0.16354
Sb10 0.00496 -0.00877 0.00357
Sb11 -0.00243 0.00338 -0.00900
Sb12 0.00189 0.00269 0.00655
Sb13 -0.00434 -0.00583 -0.00122
Sb14 -0.00188 0.00096 -0.00120
Sb15 0.00150 0.00108 -0.00054
Sb16 -0.00471 0.00366 0.00099
Sb17 -0.00167 0.00264 0.00425
Sb18 0.00226 0.00208 0.00175
Sb19 -0.00139 -0.00388 -0.00314
Sb20 0.00139 0.00054 0.00201
Sb21 0.00129 -0.00093 -0.00432
Sb22 0.00181 0.00477 0.00258
Sb23 0.00032 -0.00065 0.00291
Sb24 0.00123 -0.00338 0.00459

O16 moved by 0.01500 0.00001 0.00000
O1 0.00952 -0.00037 0.00020
O2 0.01282 -0.00287 -0.01115
O3 -0.00006 0.00192 0.00202
O4 -0.00224 0.00737 -0.00748
O5 -0.00047 -0.00039 -0.00076
O6 0.00140 -0.00032 -0.00011
O7 0.00002 0.00099 -0.00155
O8 -0.00108 -0.00024 0.00004
O9 0.00057 0.00052 -0.00120
O10 0.00042 -0.00030 0.00124
O11 0.00173 -0.00347 0.00065
O12 0.00027 -0.00043 -0.00090
O13 -0.00525 -0.00132 -0.00185
O14 0.00022 0.00020 0.00153
O15 -0.00056 -0.00016 0.00481
O16 -0.07239 0.04107 0.06689
O17 0.00272 0.00142 0.00047
O18 -0.00082 0.00065 -0.00033
O19 -0.00180 0.00453 -0.01180
O20 -0.00188 0.00104 0.00050
O21 0.00057 0.00059 0.00144
O22 -0.00915 0.01069 0.00106
O23 -0.00018 -0.00269 0.00222
O24 0.00095 -0.00035 -0.00039
O25 0.00283 0.00370 0.00153
O26 -0.00136 0.00052 0.00087
O27 -0.00007 0.00110 0.00013
O28 -0.00261 0.00113 -0.00107
O29 -0.00075 -0.00157 0.00016
O30 0.00257 0.00034 0.00101
O31 0.00290 0.00024 0.00133
O32 -0.00051 -0.00185 0.00151
O33 0.00035 -0.00086 0.00152
O34 -0.00020 -0.00798 -0.02346
O35 0.00198 0.00546 -0.00338
O36 -0.00166 -0.00026 0.00008
O37 -0.00373 0.00191 0.00521
O38 -0.00041 -0.00022 0.00146
Zn1 0.00966 -0.00290 -0.01923
Zn2 -0.00075 -0.00311 0.00089
Sb1 -0.00296 -0.00078 0.00180
Sb2 -0.00008 0.00026 -0.00095
Sb3 0.00266 0.00070 0.00136
Sb4 -0.00420 0.00600 0.00241
Sb5 0.00270 0.00053 -0.00463
Sb6 0.00086 0.00224 -0.00147
Sb7 -0.00665 -0.00080 -0.00065
Sb8 0.00142 0.00065 0.00089
Sb9 -0.00378 -0.00007 -0.00161
Sb10 0.00182 -0.00214 0.00169
Sb11 -0.00205 0.00186 -0.00074
Sb12 0.02798 -0.00767 0.00455
Sb13 -0.00147 -0.00200 0.00025
Sb14 -0.00122 -0.00115 -0.00089
Sb15 0.00016 0.00038 -0.00370
Sb16 -0.00190 0.00105 0.00025
Sb17 0.04434 -0.04467 -0.00956
Sb18 0.00121 0.00203 -0.00312
Sb19 -0.00041 -0.00328 -0.00058
Sb20 -0.00063 -0.00053 -0.00138
Sb21 0.00045 -0.00210 0.00043
Sb22 -0.00302 -0.00362 0.00074
Sb23 0.00028 0.00067 -0.00025
Sb24 0.00092 -0.00128 0.00104

O16 moved by -0.01500 -0.00001 0.00000
O1 -0.00755 0.00053 0.00258
O2 -0.01063 0.00359 0.00540
O3 0.00381 0.00238 0.00146
O4 0.00638 -0.00982 0.00200
O5 -0.00437 -0.00063 -0.00045
O6 -0.00082 -0.00020 0.00147
O7 -0.00016 -0.00036 -0.00143
O8 -0.00204 0.00020 0.00010
O9 -0.00176 0.00032 -0.00292
O10 -0.00169 0.00046 0.00042
O11 -0.00144 0.00224 -0.00032
O12 -0.00037 0.00206 -0.00067
O13 0.00146 0.00239 -0.00273
O14 0.00176 -0.00241 -0.00081
O15 -0.00162 -0.00056 -0.00287
O16 0.07077 -0.04065 -0.06984
O17 0.00203 0.00114 0.00231
O18 -0.00119 -0.00271 -0.00297
O19 0.00125 -0.00590 0.01113
O20 -0.00279 0.00117 0.00141
O21 -0.00029 -0.00043 0.00069
O22 0.01216 -0.01278 -0.00012
O23 -0.00034 -0.00180 0.00144
O24 -0.00142 0.00032 0.00162
O25 0.00084 0.00144 0.00118
O26 -0.00209 0.00147 0.00082
O27 -0.00030 0.00088 0.00038
O28 -0.00069 0.00239 0.00058
O29 -0.00244 -0.00196 -0.00089
O30 0.00169 -0.00045 0.00094
O31 0.00209 0.00004 0.00231
O32 -0.00065 -0.00227 0.00042
O33 -0.00087 0.00208 -0.00067
O34 0.00376 0.00518 0.02397
O35 0.00243 0.00497 -0.00389
O36 -0.00011 -0.00031 -0.00097
O37 0.00333 -0.00142 -0.00526
O38 -0.00043 -0.00150 0.00124
Zn1 -0.01122 0.00215 0.02458
Zn2 -0.00128 -0.00224 0.00179
Sb1 0.00082 0.00368 0.00388
Sb2 0.00137 -0.00383 -0.00390
Sb3 0.00028 -0.00118 0.00009
Sb4 0.00704 -0.00359 0.00206
Sb5 -0.00001 -0.00008 -0.00322
Sb6 0.00349 -0.00110 -0.00064
Sb7 0.00134 0.00117 -0.00590
Sb8 0.00206 -0.00199 0.00069
Sb9 -0.00088 0.00387 0.00476
Sb10 -0.00328 -0.00191 0.00555
Sb11 0.00062 0.00173 0.00090
Sb12 -0.02781 0.01140 -0.00108
Sb13 -0.00050 -0.00313 -0.00096
Sb14 0.00415 -0.00082 0.00168
Sb15 0.00273 0.00084 -0.00172
Sb16 -0.00112 0.00145 -0.00068
Sb17 -0.05064 0.04358 0.01372
Sb18 0.00094 0.00275 -0.00301
Sb19 0.00087 -0.00218 -0.00079
Sb20 0.00358 0.00059 -0.00242
Sb21 0.00097 0.00079 -0.00146
Sb22 -0.00249 0.00306 -0.00212
Sb23 -0.00121 -0.00211 0.00268
Sb24 0.00250 -0.00198 -0.00155

O16 moved by 0.00133 0.01494 0.00001
O1 0.00346 0.00078 0.00263
O2 -0.00204 -0.00102 0.00011
O3 0.00362 0.00147 0.00661
O4 0.00378 0.02283 -0.03015
O5 -0.00048 -0.00033 -0.00116
O6 -0.00054 0.00056 0.00244
O7 0.00014 0.00388 -0.00220
O8 -0.00146 0.00052 0.00015
O9 -0.00210 0.00132 -0.00339
O10 -0.00030 0.00351 0.00131
O11 0.00084 0.00078 0.00053
O12 -0.00029 0.00215 -0.00047
O13 0.00091 0.00765 -0.00122
O14 0.00080 0.00230 -0.00016
O15 -0.00090 0.00001 0.00377
O16 0.03140 -0.20736 0.02721
O17 0.00284 0.00023 0.00138
O18 -0.00230 0.00352 -0.00319
O19 0.01217 0.00682 -0.01047
O20 -0.00076 0.00071 0.00269
O21 -0.00036 -0.00082 -0.00033
O22 0.01925 0.00983 0.01252
O23 0.00028 0.00014 0.00300
O24 -0.00143 0.00060 0.00133
O25 0.00110 0.00091 0.00059
O26 -0.00143 0.00211 -0.00114
O27 0.00312 0.00129 -0.00150
O28 -0.00195 0.00519 -0.00156
O29 -0.00207 -0.00096 -0.00131
O30 0.00260 -0.00068 0.00013
O31 0.00324 -0.00059 0.00339
O32 -0.00198 -0.00153 -0.00147
O33 -0.00216 0.00438 -0.00009
O34 -0.00150 -0.01334 0.02276
O35 0.00193 0.00620 -0.00303
O36 0.00219 -0.00125 0.00124
O37 0.00703 -0.00235 -0.01276
O38 -0.00056 -0.00129 0.00014
Zn1 -0.00115 0.00974 -0.00119
Zn2 -0.00053 -0.00334 0.00276
Sb1 -0.00922 -0.00066 0.00521
Sb2 0.00099 -0.00666 -0.00425
Sb3 0.00272 -0.00399 -0.00021
Sb4 0.00310 0.00126 0.00273
Sb5 0.00201 0.00003 -0.00599
Sb6 0.00199 -0.00218 -0.00154
Sb7 -0.00284 0.00227 -0.00564
Sb8 0.00158 -0.00680 -0.00161
Sb9 -0.00613 -0.00217 -0.00254
Sb10 -0.00329 -0.00725 0.00496
Sb11 0.00004 -0.00005 0.00157
Sb12 -0.01606 0.04718 -0.03235
Sb13 -0.00043 -0.00308 -0.00020
Sb14 0.00390 -0.00024 0.00413
Sb15 0.00299 0.00058 0.00044
Sb16 -0.00191 0.00209 -0.00141
Sb17 -0.04104 0.11894 0.01624
Sb18 -0.00551 0.00519 -0.01398
Sb19 -0.00106 -0.00173 0.00153
Sb20 0.00145 0.00233 -0.00416
Sb21 -0.00201 -0.00518 0.00823
Sb22 -0.00380 0.00569 -0.00055
Sb23 0.00159 -0.00382 0.00578
Sb24 -0.00350 -0.00627 0.00372

O16 moved by -0.00133 -0.01494 -0.00001
O1 -0.00152 -0.00064 0.00009
O2 0.00446 0.00166 -0.00603
O3 0.00011 0.00280 -0.00325
O4 0.00024 -0.02592 0.02552
O5 -0.00434 -0.00068 -0.00005
O6 0.00114 -0.00108 -0.00109
O7 -0.00030 -0.00325 -0.00077
O8 -0.00167 -0.00056 0.00000
O9 0.00093 -0.00048 -0.00072
O10 -0.00096 -0.00335 0.00035
O11 -0.00052 -0.00210 -0.00017
O12 0.00016 -0.00055 -0.00110
O13 -0.00470 -0.00648 -0.00332
O14 0.00119 -0.00454 0.00090
O15 -0.00127 -0.00073 -0.00190
O16 -0.03777 0.21908 -0.02419
O17 0.00189 0.00236 0.00138
O18 0.00032 -0.00572 -0.00010
O19 -0.01270 -0.00823 0.00968
O20 -0.00393 0.00150 -0.00079
O21 0.00064 0.00097 0.00245
O22 -0.01643 -0.01222 -0.01175
O23 -0.00081 -0.00466 0.00063
O24 0.00097 -0.00063 -0.00011
O25 0.00257 0.00428 0.00211
O26 -0.00203 -0.00009 0.00284
O27 -0.00354 0.00069 0.00202
O28 -0.00135 -0.00167 0.00107
O29 -0.00111 -0.00257 0.00058
O30 0.00166 0.00057 0.00181
O31 0.00175 0.00087 0.00023
O32 0.00083 -0.00260 0.00342
O33 0.00164 -0.00316 0.00094
O34 0.00538 0.01069 -0.02207
O35 0.00247 0.00420 -0.00427
O36 -0.00400 0.00070 -0.00212
O37 -0.00742 0.00285 0.01267
O38 -0.00027 -0.00043 0.00257
Zn1 -0.00058 -0.01068 0.00546
Zn2 -0.00151 -0.00198 -0.00009
Sb1 0.00714 0.00349 0.00044
Sb2 0.00028 0.00312 -0.00057
Sb3 0.00027 0.00353 0.00165
Sb4 -0.00028 0.00130 0.00170
Sb5 0.00067 0.00041 -0.00178
Sb6 0.00237 0.00337 -0.00058
Sb7 -0.00248 -0.00197 -0.00084
Sb8 0.00192 0.00550 0.00321
Sb9 0.00137 0.00600 0.00567
Sb10 0.00177 0.00324 0.00225
Sb11 -0.00146 0.00366 -0.00141
Sb12 0.01628 -0.04287 0.03313
Sb13 -0.00154 -0.00206 -0.00049
Sb14 -0.00101 -0.00176 -0.00334
Sb15 -0.00010 0.00063 -0.00587
Sb16 -0.00111 0.00042 0.00100
Sb17 0.03943 -0.13072 -0.01464
Sb18 0.00772 -0.00047 0.00791
Sb19 0.00154 -0.00376 -0.00290
Sb20 0.00149 -0.00229 0.00036
Sb21 0.00345 0.00388 -0.00930
Sb22 -0.00172 -0.00624 -0.00080
Sb23 -0.00253 0.00237 -0.00335
Sb24 0.00693 0.00300 -0.00426

O16 moved by 0.00375 0.00517 0.01357
O1 0.00647 0.00086 0.00081
O2 -0.01075 0.00270 0.00320
O3 0.01188 0.00625 0.02152
O4 0.00147 -0.02746 0.00925
O5 -0.00147 -0.00078 -0.00176
O6 -0.00007 0.00029 0.00038
O7 -0.00015 0.00174 -0.00359
O8 0.00026 -0.00001 -0.00042
O9 0.00014 -0.00012 -0.00196
O10 -0.00187 -0.00086 -0.00037
O11 -0.00139 0.00082 -0.00191
O12 -0.00077 0.00206 -0.00283
O13 -0.00220 0.00405 -0.00283
O14 0.00172 -0.00328 0.00121
O15 0.00088 0.00008 0.00536
O16 0.05711 -0.04704 -0.27393
O17 0.00221 0.00027 0.00466
O18 -0.00110 0.00417 -0.00180
O19 -0.01079 -0.00311 -0.00591
O20 -0.00109 0.00146 0.00230
O21 0.00024 0.00040 0.00255
O22 0.00468 0.01005 0.00065
O23 0.00020 -0.00189 0.00353
O24 -0.00210 0.00023 0.00252
O25 0.00156 0.00044 0.00178
O26 -0.00133 -0.00056 0.00288
O27 -0.00277 0.00083 0.00115
O28 -0.00198 0.00076 0.00088
O29 -0.00174 -0.00223 0.00011
O30 0.00048 -0.00045 0.00401
O31 0.00047 0.00057 0.00388
O32 0.00069 -0.00187 0.00328
O33 0.00131 -0.00193 0.00291
O34 -0.01744 0.01773 0.04081
O35 0.00178 0.00858 -0.00052
O36 -0.00048 -0.00003 -0.00281
O37 -0.00456 0.00048 0.01066
O38 0.00054 -0.00131 0.00501
Zn1 -0.02069 0.00507 0.05546
Zn2 -0.00228 -0.00403 -0.00065
Sb1 -0.00295 0.00175 0.00810
Sb2 0.00233 -0.00291 -0.00352
Sb3 0.00393 -0.00311 0.00174
Sb4 0.00390 -0.00045 0.01058
Sb5 0.00052 -0.00022 -0.01351
Sb6 0.00309 -0.00054 0.00157
Sb7 -0.00105 0.00253 -0.00841
Sb8 -0.00076 0.00123 0.00174
Sb9 -0.01134 -0.00420 -0.00019
Sb10 -0.00176 -0.00353 0.00643
Sb11 -0.00153 0.00141 -0.00310
Sb12 0.00975 -0.02182 0.10510
Sb13 -0.00091 -0.00223 -0.00340
Sb14 0.00101 0.00084 0.00142
Sb15 -0.00068 0.00091 -0.00569
Sb16 0.00031 0.00053 -0.00276
Sb17 -0.01710 0.05300 0.04963
Sb18 -0.00490 0.00126 -0.00637
Sb19 0.00104 -0.00147 -0.00301
Sb20 0.00440 -0.00125 -0.00067
Sb21 0.00240 0.00305 -0.00852
Sb22 -0.00152 -0.00162 -0.01017
Sb23 -0.00191 0.00219 -0.00393
Sb24 0.00662 0.00172 -0.00251

O16 moved by -0.00375 -0.00517 -0.01357
O1 -0.00444 -0.00071 0.00191
O2 0.01298 -0.00201 -0.00897
O3 -0.00791 -0.00181 -0.01763
O4 0.00254 0.02476 -0.01473
O5 -0.00333 -0.00024 0.00053
O6 0.00065 -0.00082 0.00099
O7 0.00000 -0.00107 0.00062
O8 -0.00339 -0.00003 0.00058
O9 -0.00133 0.00097 -0.00219
O10 0.00061 0.00102 0.00204
O11 0.00171 -0.00211 0.00227
O12 0.00066 -0.00044 0.00126
O13 -0.00157 -0.00291 -0.00175
O14 0.00026 0.00105 -0.00049
O15 -0.00302 -0.00080 -0.00345
O16 -0.05891 0.04613 0.27323
O17 0.00253 0.00229 -0.00189
O18 -0.00092 -0.00623 -0.00151
O19 0.01026 0.00156 0.00546
O20 -0.00356 0.00074 -0.00038
O21 0.00005 -0.00024 -0.00042
O22 -0.00153 -0.01229 0.00045
O23 -0.00072 -0.00257 0.00013
O24 0.00161 -0.00026 -0.00128
O25 0.00210 0.00471 0.00092
O26 -0.00212 0.00256 -0.00119
O27 0.00239 0.00115 -0.00064
O28 -0.00131 0.00276 -0.00136
O29 -0.00145 -0.00129 -0.00085
O30 0.00380 0.00035 -0.00208
O31 0.00456 -0.00030 -0.00026
O32 -0.00186 -0.00224 -0.00135
O33 -0.00185 0.00318 -0.00207
O34 0.02210 -0.02098 -0.04158
O35 0.00262 0.00187 -0.00673
O36 -0.00125 -0.00055 0.00195
O37 0.00418 0.00003 -0.01078
O38 -0.00137 -0.00040 -0.00234
Zn1 0.01629 -0.00612 -0.04595
Zn2 0.00025 -0.00133 0.00333
Sb1 0.00077 0.00108 -0.00242
Sb2 -0.00105 -0.00064 -0.00136
Sb3 -0.00097 0.00262 -0.00028
Sb4 -0.00112 0.00298 -0.00609
Sb5 0.00216 0.00067 0.00564
Sb6 0.00127 0.00170 -0.00369
Sb7 -0.00428 -0.00218 0.00189
Sb8 0.00426 -0.00261 -0.00016
Sb9 0.00647 0.00793 0.00331
Sb10 0.00026 -0.00055 0.00085
Sb11 0.00011 0.00217 0.00329
Sb12 -0.00895 0.02919 -0.10768
Sb13 -0.00105 -0.00290 0.00270
Sb14 0.00191 -0.00280 -0.00058
Sb15 0.00357 0.00031 0.00026
Sb16 -0.00334 0.00197 0.00233
Sb17 0.01197 -0.05514 -0.04521
Sb18 0.00704 0.00353 0.00017
Sb19 -0.00058 -0.00400 0.00165
Sb20 -0.00151 0.00133 -0.00317
Sb21 -0.00098 -0.00438 0.00750
Sb22 -0.00401 0.00103 0.00889
Sb23 0.00098 -0.00365 0.00639
Sb24 -0.00322 -0.00502 0.00198

O17 moved by 0.01500 0.00001 0.00000
O1 0.00746 0.00079 0.01896
O2 -0.00642 0.00227 -0.00053
O3 0.00790 0.00422 -0.00123
O4 0.00146 -0.00083 -0.00657
O5 -0.00422 -0.00005 0.00246
O6 -0.00151 0.00018 0.00192
O7 -0.00040 0.00078 -0.00062
O8 -0.00154 -0.00248 0.00816
O9 0.00386 0.00410 -0.00034
O10 -0.00069 -0.00033 0.00086
O11 0.00029 -0.00292 0.00199
O12 -0.00031 -0.00117 0.00030
O13 -0.00266 0.00024 -0.00261
O14 0.00173 -0.00964 -0.00658
O15 0.00736 0.00037 -0.00212
O16 -0.00052 0.00019 -0.00134
O17 -0.09752 0.01219 -0.05134
O18 0.00074 -0.00245 -0.00141
O19 0.00037 -0.00065 -0.00015
O20 -0.00283 0.00341 0.00185
O21 -0.00269 -0.00005 -0.00034
O22 0.00146 -0.00101 0.00206
O23 0.00238 -0.00071 0.00395
O24 -0.00492 -0.00419 -0.02067
O25 0.03606 0.01394 0.01917
O26 -0.00119 -0.01760 0.01048
O27 -0.01077 0.00136 0.00187
O28 -0.00046 0.00120 -0.00063
O29 0.00695 0.00357 0.00906
O30 0.00058 0.00101 -0.00201
O31 0.00110 0.00086 0.00129
O32 0.00210 -0.00293 0.00172
O33 0.00177 -0.00015 -0.00028
O34 0.00199 -0.00135 -0.00002
O35 0.00282 0.00559 -0.00422
O36 -0.00099 0.00001 0.00186
O37 0.00072 -0.00117 -0.00046
O38 0.00147 -0.00078 -0.00060
Zn1 -0.00012 -0.00249 0.00900
Zn2 -0.00301 -0.00118 0.00117
Sb1 0.00219 0.00031 -0.00050
Sb2 0.00217 -0.00153 -0.00389
Sb3 0.00404 0.00051 0.00008
Sb4 0.00459 0.00289 -0.00339
Sb5 -0.00443 -0.00207 -0.00056
Sb6 0.00470 0.00231 -0.00524
Sb7 0.01382 -0.00739 -0.01969
Sb8 -0.00085 0.00018 -0.00128
Sb9 -0.01019 0.00292 0.00378
Sb10 -0.00520 -0.00159 0.00592
Sb11 -0.00455 -0.00077 0.00143
Sb12 -0.00065 0.00207 0.00097
Sb13 0.03892 0.00991 0.03512
Sb14 -0.00770 -0.00742 -0.00652
Sb15 -0.00047 0.00611 -0.00293
Sb16 0.00373 -0.00109 0.00196
Sb17 -0.00395 -0.00019 0.00365
Sb18 0.00022 0.00058 -0.00580
Sb19 0.01482 -0.01647 -0.00975
Sb20 0.00237 -0.00135 -0.00420
Sb21 0.00624 0.01123 0.01146
Sb22 -0.00380 0.00043 0.00277
Sb23 -0.00549 -0.00074 0.00195
Sb24 0.00163 -0.00103 0.00063

O17 moved by -0.01500 -0.00001 0.00000
O1 -0.00552 -0.00065 -0.01624
O2 0.00876 -0.00164 -0.00527
O3 -0.00401 0.00013 0.00470
O4 0.00260 -0.00171 0.00114
O5 -0.00057 -0.00099 -0.00372
O6 0.00209 -0.00069 -0.00055
O7 0.00025 -0.00014 -0.00235
O8 -0.00158 0.00246 -0.00806
O9 -0.00503 -0.00329 -0.00378
O10 -0.00058 0.00049 0.00081
O11 0.00003 0.00162 -0.00163
O12 0.00021 0.00277 -0.00188
O13 -0.00116 0.00082 -0.00198
O14 0.00024 0.00728 0.00722
O15 -0.00945 -0.00108 0.00398
O16 -0.00121 -0.00070 -0.00046
O17 0.10559 -0.00989 0.05493
O18 -0.00273 0.00031 -0.00190
O19 -0.00096 -0.00086 -0.00041
O20 -0.00184 -0.00122 0.00007
O21 0.00297 0.00021 0.00247
O22 0.00158 -0.00103 -0.00107
O23 -0.00294 -0.00380 -0.00033
O24 0.00435 0.00417 0.02202
O25 -0.03359 -0.00912 -0.01725
O26 -0.00245 0.01973 -0.00882
O27 0.01038 0.00077 -0.00132
O28 -0.00282 0.00233 0.00016
O29 -0.01011 -0.00714 -0.00975
O30 0.00369 -0.00113 0.00395
O31 0.00390 -0.00059 0.00235
O32 -0.00327 -0.00119 0.00025
O33 -0.00233 0.00142 0.00113
O34 0.00175 -0.00133 0.00069
O35 0.00158 0.00485 -0.00305
O36 -0.00077 -0.00058 -0.00275
O37 -0.00107 0.00165 0.00033
O38 -0.00230 -0.00094 0.00330
Zn1 -0.00181 0.00172 -0.00413
Zn2 0.00097 -0.00416 0.00148
Sb1 -0.00436 0.00255 0.00618
Sb2 -0.00089 -0.00203 -0.00092
Sb3 -0.00107 -0.00098 0.00139
Sb4 -0.00179 -0.00038 0.00783
Sb5 0.00705 0.00247 -0.00729
Sb6 -0.00036 -0.00113 0.00315
Sb7 -0.02051 0.00894 0.01226
Sb8 0.00437 -0.00155 0.00286
Sb9 0.00540 0.00089 -0.00059
Sb10 0.00372 -0.00245 0.00137
Sb11 0.00311 0.00436 -0.00126
Sb12 0.00082 0.00201 0.00159
Sb13 -0.04087 -0.01496 -0.03515
Sb14 0.01068 0.00558 0.00737
Sb15 0.00339 -0.00497 -0.00249
Sb16 -0.00676 0.00360 -0.00240
Sb17 -0.00201 -0.00017 0.00062
Sb18 0.00195 0.00422 -0.00031
Sb19 -0.01526 0.01011 0.00833
Sb20 0.00055 0.00140 0.00039
Sb21 -0.00461 -0.01242 -0.01243
Sb22 -0.00173 -0.00095 -0.00412
Sb23 0.00457 -0.00074 0.00049
Sb24 0.00174 -0.00226 -0.00116

O17 moved by 0.00133 0.01494 0.00001
O1 -0.00561 -0.00145 -0.01691
O2 -0.00130 0.00128 -0.01298
O3 0.00327 0.00220 0.00071
O4 0.00188 -0.00525 0.00246
O5 -0.00356 -0.00095 0.00171
O6 -0.00040 0.00055 0.00173
O7 0.00025 0.00178 -0.00069
O8 -0.00060 -0.00201 0.00404
O9 0.00132 0.00382 -0.00018
O10 -0.00141 -0.00135 0.00093
O11 -0.00080 0.00149 -0.00205
O12 0.00114 0.00346 0.00040
O13 -0.00079 0.00175 -0.00189
O14 -0.00077 0.00616 0.00520
O15 -0.00740 -0.00087 0.00064
O16 -0.00070 -0.00130 -0.00167
O17 0.00544 -0.08571 -0.01219
O18 -0.00147 0.00271 -0.00171
O19 0.00055 -0.00043 -0.00138
O20 -0.00156 0.00291 0.00270
O21 0.00000 0.00439 0.00072
O22 0.00180 -0.00097 0.00188
O23 0.00170 -0.00093 0.00372
O24 -0.00727 -0.00271 0.00435
O25 0.01545 -0.00689 0.00920
O26 -0.01160 0.01025 -0.02395
O27 -0.00321 0.01991 0.01041
O28 -0.00213 0.00066 -0.00275
O29 0.01165 0.00640 0.01600
O30 0.00114 0.00542 0.00090
O31 0.00186 0.00122 0.00200
O32 -0.00111 -0.00099 -0.00047
O33 0.00044 -0.00123 -0.00192
O34 0.00205 -0.00183 0.00081
O35 0.00218 0.00759 -0.00324
O36 -0.00042 -0.00039 0.00181
O37 -0.00048 0.00166 -0.00075
O38 -0.00051 0.00052 -0.00006
Zn1 -0.00387 0.00431 0.00690
Zn2 -0.00050 -0.00605 0.00253
Sb1 -0.00117 0.00194 -0.00241
Sb2 0.00292 -0.00146 -0.00465
Sb3 -0.00090 -0.00499 -0.00145
Sb4 0.00005 -0.00136 0.00941
Sb5 0.00096 -0.00054 -0.00662
Sb6 0.00343 -0.00082 -0.00231
Sb7 0.00173 0.03523 0.01513
Sb8 -0.00057 0.00100 0.00057
Sb9 0.00090 -0.00014 0.00323
Sb10 -0.00002 -0.00534 0.00041
Sb11 -0.00176 -0.00832 0.00042
Sb12 -0.00038 0.00152 0.00216
Sb13 0.01265 0.03434 0.02909
Sb14 -0.00213 0.00176 -0.00443
Sb15 0.00245 -0.00092 -0.00302
Sb16 -0.00159 -0.00478 -0.00165
Sb17 -0.00272 0.00140 -0.00046
Sb18 0.00025 0.00099 -0.00476
Sb19 -0.02086 -0.00786 -0.02205
Sb20 0.00128 -0.00068 -0.00288
Sb21 0.01194 -0.00555 -0.00848
Sb22 -0.00201 -0.00329 -0.00059
Sb23 -0.00140 -0.00047 0.00489
Sb24 0.00225 -0.00077 0.00349

O17 moved by -0.00133 -0.01494 -0.00001
O1 0.00751 0.00162 0.01957
O2 0.00353 -0.00057 0.00704
O3 0.00056 0.00211 0.00279
O4 0.00221 0.00275 -0.00791
O5 -0.00125 -0.00006 -0.00294
O6 0.00099 -0.00111 -0.00042
O7 -0.00041 -0.00114 -0.00231
O8 -0.00255 0.00203 -0.00400
O9 -0.00252 -0.00297 -0.00397
O10 0.00014 0.00155 0.00073
O11 0.00111 -0.00275 0.00240
O12 -0.00126 -0.00186 -0.00200
O13 -0.00301 -0.00069 -0.00270
O14 0.00277 -0.00846 -0.00453
O15 0.00522 0.00015 0.00124
O16 -0.00103 0.00078 -0.00012
O17 0.00148 0.09075 0.01590
O18 -0.00053 -0.00485 -0.00160
O19 -0.00114 -0.00108 0.00083
O20 -0.00310 -0.00078 -0.00076
O21 0.00030 -0.00423 0.00143
O22 0.00125 -0.00108 -0.00090
O23 -0.00227 -0.00358 -0.00011
O24 0.00701 0.00262 -0.00326
O25 -0.01174 0.01210 -0.00646
O26 0.00825 -0.00853 0.02614
O27 0.00278 -0.01857 -0.01025
O28 -0.00115 0.00290 0.00230
O29 -0.01493 -0.00998 -0.01688
O30 0.00310 -0.00555 0.00103
O31 0.00313 -0.00095 0.00168
O32 -0.00006 -0.00313 0.00241
O33 -0.00099 0.00251 0.00279
O34 0.00170 -0.00085 -0.00012
O35 0.00223 0.00281 -0.00402
O36 -0.00135 -0.00019 -0.00271
O37 0.00012 -0.00118 0.00063
O38 -0.00032 -0.00224 0.00276
Zn1 0.00191 -0.00506 -0.00210
Zn2 -0.00154 0.00072 0.00013
Sb1 -0.00095 0.00089 0.00814
Sb2 -0.00170 -0.00213 -0.00014
Sb3 0.00387 0.00457 0.00297
Sb4 0.00276 0.00384 -0.00495
Sb5 0.00170 0.00101 -0.00125
Sb6 0.00091 0.00197 0.00024
Sb7 -0.00791 -0.03421 -0.02219
Sb8 0.00411 -0.00239 0.00101
Sb9 -0.00564 0.00396 -0.00007
Sb10 -0.00147 0.00130 0.00686
Sb11 0.00037 0.01192 -0.00023
Sb12 0.00055 0.00257 0.00039
Sb13 -0.01493 -0.04001 -0.03025
Sb14 0.00502 -0.00378 0.00525
Sb15 0.00045 0.00207 -0.00237
Sb16 -0.00142 0.00738 0.00115
Sb17 -0.00325 -0.00174 0.00472
Sb18 0.00192 0.00383 -0.00135
Sb19 0.02032 0.00077 0.02104
Sb20 0.00165 0.00079 -0.00093
Sb21 -0.01058 0.00425 0.00748
Sb22 -0.00352 0.00278 -0.00078
Sb23 0.00049 -0.00101 -0.00247
Sb24 0.00112 -0.00255 -0.00405

O17 moved by 0.00375 0.00517 0.01357
O1 0.00451 -0.00031 0.00704
O2 0.00606 -0.01189 0.01562
O3 0.00096 0.00181 -0.00150
O4 -0.00093 0.00055 0.00124
O5 -0.00365 0.00028 0.00265
O6 0.00052 0.00351 0.00514
O7 0.00032 0.00114 0.00091
O8 -0.00090 -0.00408 0.01259
O9 0.00059 0.00474 -0.00105
O10 0.00064 -0.00347 0.00418
O11 0.00188 -0.00521 0.00291
O12 0.00170 -0.00265 0.00338
O13 -0.00201 0.00058 -0.00121
O14 -0.00056 0.00244 0.00176
O15 0.00330 0.00013 -0.00261
O16 -0.00157 -0.00045 0.00223
O17 -0.06879 -0.03553 -0.24456
O18 -0.00086 -0.00108 -0.00150
O19 -0.00118 -0.00139 0.00106
O20 -0.00213 0.00453 0.00259
O21 -0.00161 0.00005 -0.00126
O22 0.00221 -0.00056 0.00464
O23 0.00422 0.00084 0.00550
O24 -0.02815 0.00465 0.02082
O25 0.04254 0.01245 0.01521
O26 0.00305 -0.02929 0.00818
O27 -0.00246 0.02155 0.00472
O28 -0.00229 -0.00070 -0.00167
O29 0.00254 0.00246 0.00253
O30 -0.00025 0.00169 -0.00197
O31 0.00109 0.00135 0.00123
O32 0.00182 -0.00210 -0.00316
O33 0.00240 -0.00127 -0.00075
O34 0.00203 -0.00211 0.00233
O35 0.00314 0.00531 -0.00535
O36 0.00002 0.00016 0.00471
O37 -0.00033 -0.00070 -0.00042
O38 0.00006 -0.00031 -0.00176
Zn1 0.00622 0.00189 -0.00225
Zn2 -0.00126 -0.00332 0.00420
Sb1 -0.00074 -0.00048 -0.00552
Sb2 0.00507 -0.00177 -0.01140
Sb3 0.00156 -0.00005 -0.00211
Sb4 -0.00344 0.00540 -0.00845
Sb5 -0.00143 -0.00110 0.00366
Sb6 0.00340 0.00365 -0.00934
Sb7 -0.01582 0.01985 -0.00114
Sb8 -0.00232 0.00095 -0.00323
Sb9 -0.00445 0.00275 0.00217
Sb10 -0.00127 -0.00303 0.00067
Sb11 -0.00185 -0.00127 0.00284
Sb12 0.00017 0.00351 -0.00101
Sb13 0.05451 0.03947 0.16023
Sb14 -0.00487 -0.00930 -0.00560
Sb15 -0.00374 0.00947 -0.00226
Sb16 0.00230 -0.00252 0.00250
Sb17 -0.00267 0.00007 -0.00364
Sb18 -0.00064 -0.00102 -0.00819
Sb19 -0.00829 -0.01983 0.01916
Sb20 0.00108 -0.00357 -0.00587
Sb21 0.01249 -0.00816 0.00350
Sb22 -0.00210 -0.00081 0.00261
Sb23 -0.00273 0.00072 0.00499
Sb24 0.00288 0.00135 -0.00090

O17 moved by -0.00375 -0.00517 -0.01357
O1 -0.00248 0.00049 -0.00396
O2 -0.00379 0.01287 -0.02163
O3 0.00285 0.00251 0.00499
O4 0.00507 -0.00314 -0.00666
O5 -0.00118 -0.00130 -0.00383
O6 0.00007 -0.00396 -0.00371
O7 -0.00047 -0.00051 -0.00386
O8 -0.00221 0.00398 -0.01228
O9 -0.00173 -0.00391 -0.00304
O10 -0.00188 0.00358 -0.00247
O11 -0.00155 0.00385 -0.00251
O12 -0.00180 0.00423 -0.00493
O13 -0.00178 0.00049 -0.00336
O14 0.00254 -0.00459 -0.00099
O15 -0.00532 -0.00082 0.00443
O16 -0.00017 -0.00006 -0.00400
O17 0.07079 0.03727 0.23276
O18 -0.00113 -0.00108 -0.00179
O19 0.00058 -0.00013 -0.00160
O20 -0.00254 -0.00229 -0.00067
O21 0.00186 0.00009 0.00335
O22 0.00084 -0.00148 -0.00360
O23 -0.00470 -0.00529 -0.00183
O24 0.02707 -0.00459 -0.01914
O25 -0.03986 -0.00740 -0.01274
O26 -0.00645 0.03072 -0.00634
O27 0.00206 -0.02000 -0.00422
O28 -0.00101 0.00417 0.00117
O29 -0.00559 -0.00597 -0.00310
O30 0.00449 -0.00179 0.00385
O31 0.00389 -0.00106 0.00239
O32 -0.00295 -0.00202 0.00503
O33 -0.00290 0.00250 0.00157
O34 0.00171 -0.00056 -0.00164
O35 0.00128 0.00510 -0.00195
O36 -0.00178 -0.00072 -0.00555
O37 -0.00002 0.00116 0.00027
O38 -0.00088 -0.00140 0.00441
Zn1 -0.00820 -0.00271 0.00703
Zn2 -0.00078 -0.00203 -0.00149
Sb1 -0.00137 0.00334 0.01117
Sb2 -0.00380 -0.00179 0.00645
Sb3 0.00139 -0.00040 0.00355
Sb4 0.00631 -0.00286 0.01281
Sb5 0.00406 0.00153 -0.01139
Sb6 0.00097 -0.00242 0.00714
Sb7 0.01005 -0.01947 -0.00608
Sb8 0.00577 -0.00229 0.00475
Sb9 -0.00035 0.00107 0.00100
Sb10 -0.00022 -0.00102 0.00652
Sb11 0.00038 0.00485 -0.00264
Sb12 -0.00001 0.00059 0.00355
Sb13 -0.05174 -0.04265 -0.14586
Sb14 0.00775 0.00742 0.00636
Sb15 0.00656 -0.00817 -0.00318
Sb16 -0.00526 0.00501 -0.00289
Sb17 -0.00328 -0.00045 0.00785
Sb18 0.00278 0.00576 0.00203
Sb19 0.00843 0.01390 -0.02085
Sb20 0.00184 0.00355 0.00203
Sb21 -0.01108 0.00682 -0.00467
Sb22 -0.00343 0.00028 -0.00388
Sb23 0.00176 -0.00217 -0.00246
Sb24 0.00052 -0.00459 0.00038

O18 moved by 0.01500 0.00001 0.00000
O1 0.00472 -0.01191 -0.00002
O2 0.00334 0.00058 -0.00330
O3 0.00079 0.00819 0.00194
O4 0.00245 -0.00268 -0.00212
O5 -0.00111 -0.00033 -0.00157
O6 -0.00009 -0.00010 0.00059
O7 0.00259 -0.00253 -0.00074
O8 0.00081 -0.00012 -0.00106
O9 -0.00389 0.00879 -0.00320
O10 -0.00159 0.00021 0.00079
O11 0.00190 -0.00099 -0.00137
O12 0.00410 0.00269 0.00068
O13 0.03023 -0.00586 0.00061
O14 0.00613 -0.01382 -0.00754
O15 -0.00459 -0.00771 0.00699
O16 -0.00066 -0.00159 -0.00053
O17 0.00410 0.00067 0.00129
O18 -0.12756 0.07996 -0.06062
O19 -0.00107 -0.00068 0.00038
O20 -0.00144 0.00103 0.00164
O21 0.00109 0.00058 0.00100
O22 0.00266 -0.00179 0.00127
O23 0.00001 -0.00251 0.00209
O24 -0.00055 0.00006 0.00094
O25 0.00301 0.00318 0.00184
O26 -0.00092 0.00070 0.00076
O27 0.00342 0.00009 -0.00100
O28 -0.00184 0.00196 -0.00011
O29 -0.00196 0.01175 0.00229
O30 0.00460 -0.00224 0.00999
O31 0.00349 -0.00058 0.00392
O32 -0.00104 -0.00223 0.00021
O33 -0.00018 0.00087 0.00117
O34 0.00207 -0.00213 0.00198
O35 0.00253 0.00667 -0.00497
O36 -0.00010 -0.00055 -0.00018
O37 -0.00074 0.00114 0.00106
O38 -0.00239 -0.00039 0.00401
Zn1 -0.00244 -0.00005 0.00198
Zn2 0.00208 -0.00243 0.00693
Sb1 -0.00373 0.00271 0.00318
Sb2 0.00140 -0.00184 -0.00316
Sb3 -0.01419 0.00206 0.00770
Sb4 -0.00244 0.00035 0.00415
Sb5 0.00398 -0.00139 -0.00317
Sb6 0.00006 -0.00004 0.00211
Sb7 -0.00566 0.00130 -0.00551
Sb8 -0.00023 -0.00093 -0.00107
Sb9 0.02341 0.01259 0.00310
Sb10 0.07307 -0.07186 0.05064
Sb11 0.00185 -0.01203 -0.01540
Sb12 0.00031 0.00213 -0.00009
Sb13 -0.00118 -0.00224 -0.00021
Sb14 0.00360 -0.00303 0.00347
Sb15 0.00076 0.00067 -0.00244
Sb16 -0.00512 0.00201 -0.00143
Sb17 -0.00402 0.00157 -0.00003
Sb18 -0.00012 0.00272 -0.00363
Sb19 -0.00470 -0.00372 -0.00172
Sb20 0.00096 0.00036 -0.00265
Sb21 -0.00203 0.00524 0.00200
Sb22 -0.00115 0.00041 -0.00414
Sb23 0.00053 -0.00129 0.00078
Sb24 0.00264 -0.00165 -0.00051

O18 moved by -0.01500 -0.00001 0.00000
O1 -0.00264 0.01173 0.00273
O2 -0.00106 0.00011 -0.00253
O3 0.00307 -0.00398 0.00156
O4 0.00166 0.00015 -0.00332
O5 -0.00373 -0.00066 0.00036
O6 0.00067 -0.00041 0.00076
O7 -0.00275 0.00325 -0.00225
O8 -0.00393 0.00008 0.00118
O9 0.00275 -0.00782 -0.00086
O10 0.00031 -0.00005 0.00086
O11 -0.00159 -0.00034 0.00170
O12 -0.00427 -0.00113 -0.00229
O13 -0.03478 0.00713 -0.00553
O14 -0.00424 0.01185 0.00829
O15 0.00231 0.00696 -0.00523
O16 -0.00103 0.00107 -0.00123
O17 0.00063 0.00192 0.00148
O18 0.12702 -0.08792 0.05937
O19 0.00048 -0.00084 -0.00092
O20 -0.00323 0.00118 0.00029
O21 -0.00080 -0.00043 0.00112
O22 0.00041 -0.00025 -0.00025
O23 -0.00053 -0.00195 0.00155
O24 0.00007 -0.00007 0.00029
O25 0.00063 0.00200 0.00085
O26 -0.00253 0.00131 0.00093
O27 -0.00380 0.00190 0.00151
O28 -0.00145 0.00156 -0.00038
O29 -0.00125 -0.01500 -0.00299
O30 -0.00031 0.00208 -0.00790
O31 0.00152 0.00084 -0.00026
O32 -0.00013 -0.00189 0.00172
O33 -0.00035 0.00038 -0.00035
O34 0.00168 -0.00056 -0.00128
O35 0.00189 0.00371 -0.00232
O36 -0.00167 -0.00002 -0.00070
O37 0.00038 -0.00066 -0.00118
O38 0.00151 -0.00134 -0.00130
Zn1 0.00042 -0.00073 0.00284
Zn2 -0.00412 -0.00289 -0.00425
Sb1 0.00159 0.00009 0.00250
Sb2 -0.00012 -0.00173 -0.00169
Sb3 0.01712 -0.00254 -0.00619
Sb4 0.00526 0.00220 0.00029
Sb5 -0.00138 0.00183 -0.00457
Sb6 0.00431 0.00123 -0.00418
Sb7 0.00042 -0.00097 -0.00101
Sb8 0.00372 -0.00044 0.00266
Sb9 -0.02772 -0.00718 0.00043
Sb10 -0.07592 0.07192 -0.04557
Sb11 -0.00294 0.01550 0.01546
Sb12 -0.00015 0.00200 0.00262
Sb13 -0.00079 -0.00291 -0.00049
Sb14 -0.00061 0.00097 -0.00266
Sb15 0.00213 0.00056 -0.00297
Sb16 0.00205 0.00052 0.00098
Sb17 -0.00198 -0.00196 0.00426
Sb18 0.00227 0.00204 -0.00251
Sb19 0.00514 -0.00178 0.00034
Sb20 0.00197 -0.00031 -0.00119
Sb21 0.00345 -0.00656 -0.00305
Sb22 -0.00435 -0.00092 0.00277
Sb23 -0.00147 -0.00018 0.00169
Sb24 0.00076 -0.00163 -0.00002

O18 moved by 0.00133 0.01494 0.00001
O1 -0.02050 0.00169 0.00299
O2 -0.00225 0.00070 -0.00153
O3 0.01439 0.00479 -0.00569
O4 0.00182 0.00477 -0.00316
O5 -0.00200 0.00144 -0.00132
O6 0.00064 0.00034 0.00033
O7 -0.00139 0.00185 -0.00225
O8 -0.00166 -0.00031 -0.00107
O9 0.01902 0.04785 0.00257
O10 -0.00032 -0.00090 -0.00041
O11 -0.00043 -0.00430 0.00216
O12 -0.00281 -0.00368 -0.00255
O13 -0.00704 -0.01222 0.00018
O14 -0.00987 0.01496 0.01767
O15 -0.00325 0.01159 -0.02585
O16 0.00083 0.00409 0.00268
O17 0.00115 0.00512 0.00028
O18 0.07418 -0.38126 0.04925
O19 0.00021 -0.00193 0.00152
O20 -0.00252 0.00107 0.00079
O21 0.00016 -0.00041 0.00154
O22 0.00050 0.00139 -0.00113
O23 -0.00029 -0.00157 0.00015
O24 0.00140 0.00020 -0.00046
O25 0.00248 0.00752 0.00135
O26 -0.00205 0.00195 0.00112
O27 -0.00358 0.00302 0.00189
O28 -0.00143 0.00126 -0.00034
O29 -0.00067 0.00723 0.00209
O30 0.00490 -0.00170 0.00612
O31 0.00333 -0.00036 0.00303
O32 -0.00059 -0.00183 0.00230
O33 -0.00017 0.00048 -0.00051
O34 0.00098 0.00121 -0.00135
O35 0.00371 -0.00255 -0.00593
O36 -0.00131 0.00033 -0.00116
O37 -0.00027 0.00080 0.00066
O38 0.00192 -0.00264 0.00848
Zn1 -0.00536 -0.00529 -0.00132
Zn2 -0.00037 0.00334 -0.00701
Sb1 0.00077 -0.00170 0.00339
Sb2 -0.00013 -0.00169 0.00011
Sb3 0.00884 0.00179 0.00164
Sb4 0.00799 0.00544 -0.00654
Sb5 -0.00671 0.00289 0.01010
Sb6 0.00179 0.00490 0.00082
Sb7 0.00691 -0.00465 0.00350
Sb8 0.00257 -0.00095 0.00345
Sb9 0.00733 0.19603 0.03241
Sb10 -0.07154 0.13209 -0.06404
Sb11 -0.01420 0.00287 -0.01398
Sb12 -0.00063 0.00201 -0.00097
Sb13 -0.00205 -0.00409 0.00063
Sb14 -0.00361 -0.01879 -0.00290
Sb15 0.00208 0.00063 -0.00325
Sb16 -0.00432 0.00350 -0.00063
Sb17 -0.00222 -0.00870 0.00374
Sb18 0.00231 0.00202 -0.00097
Sb19 0.00056 -0.00667 -0.00208
Sb20 0.00113 -0.00110 -0.00254
Sb21 0.00387 -0.01336 -0.00421
Sb22 -0.00281 0.00203 -0.00346
Sb23 -0.00111 -0.00230 0.00107
Sb24 0.00171 -0.00025 -0.00139

O18 moved by -0.00133 -0.01494 -0.00001
O1 0.02282 -0.00169 -0.00038
O2 0.00459 -0.00001 -0.00434
O3 -0.01079 -0.00061 0.00931
O4 0.00228 -0.00735 -0.00227
O5 -0.00275 -0.00247 0.00008
O6 -0.00006 -0.00087 0.00104
O7 0.00125 -0.00128 -0.00069
O8 -0.00150 0.00027 0.00125
O9 -0.01981 -0.04558 -0.00665
O10 -0.00094 0.00106 0.00210
O11 0.00072 0.00306 -0.00180
O12 0.00277 0.00536 0.00101
O13 0.00359 0.01323 -0.00471
O14 0.01165 -0.01707 -0.01695
O15 0.00118 -0.01261 0.02840
O16 -0.00256 -0.00461 -0.00450
O17 0.00359 -0.00258 0.00251
O18 -0.07077 0.39063 -0.04770
O19 -0.00080 0.00043 -0.00206
O20 -0.00216 0.00114 0.00112
O21 0.00011 0.00056 0.00058
O22 0.00255 -0.00343 0.00213
O23 -0.00023 -0.00292 0.00351
O24 -0.00190 -0.00023 0.00172
O25 0.00120 -0.00241 0.00137
O26 -0.00140 0.00005 0.00058
O27 0.00319 -0.00105 -0.00139
O28 -0.00185 0.00227 -0.00013
O29 -0.00242 -0.01097 -0.00280
O30 -0.00068 0.00162 -0.00430
O31 0.00165 0.00064 0.00057
O32 -0.00057 -0.00230 -0.00038
O33 -0.00037 0.00078 0.00135
O34 0.00277 -0.00391 0.00204
O35 0.00068 0.01307 -0.00134
O36 -0.00045 -0.00091 0.00028
O37 -0.00007 -0.00033 -0.00079
O38 -0.00277 0.00089 -0.00585
Zn1 0.00343 0.00454 0.00621
Zn2 -0.00170 -0.00865 0.00979
Sb1 -0.00295 0.00461 0.00230
Sb2 0.00141 -0.00186 -0.00500
Sb3 -0.00603 -0.00222 -0.00015
Sb4 -0.00523 -0.00304 0.01114
Sb5 0.00948 -0.00255 -0.01808
Sb6 0.00259 -0.00372 -0.00301
Sb7 -0.01231 0.00501 -0.01008
Sb8 0.00094 -0.00040 -0.00192
Sb9 -0.01228 -0.21157 -0.03076
Sb10 0.06402 -0.12957 0.06692
Sb11 0.01289 0.00108 0.01440
Sb12 0.00079 0.00207 0.00354
Sb13 0.00010 -0.00104 -0.00137
Sb14 0.00642 0.01704 0.00365
Sb15 0.00081 0.00059 -0.00216
Sb16 0.00134 -0.00101 0.00022
Sb17 -0.00374 0.00833 0.00056
Sb18 -0.00016 0.00275 -0.00516
Sb19 -0.00008 0.00124 0.00071
Sb20 0.00181 0.00116 -0.00125
Sb21 -0.00244 0.01214 0.00317
Sb22 -0.00272 -0.00260 0.00217
Sb23 0.00018 0.00086 0.00139
Sb24 0.00167 -0.00304 0.00085

O18 moved by 0.00375 0.00517 0.01357
O1 -0.00538 -0.00424 -0.00088
O2 0.00068 0.00054 -0.00406
O3 0.00559 -0.00110 -0.00487
O4 0.00256 -0.00063 -0.00461
O5 -0.00131 0.00027 -0.00178
O6 0.00028 -0.00042 0.00113
O7 0.00076 -0.00060 -0.00185
O8 -0.00176 -0.00012 0.00063
O9 0.00356 0.02407 -0.00470
O10 -0.00041 -0.00041 0.00122
O11 -0.00148 -0.00106 0.00180
O12 0.00030 0.00017 -0.00150
O13 0.01392 -0.00340 -0.00446
O14 -0.00537 0.01120 -0.00634
O15 -0.00062 -0.01659 -0.00279
O16 0.00097 -0.00056 0.00054
O17 0.00255 0.00241 0.00109
O18 -0.05860 -0.06666 -0.06827
O19 -0.00003 -0.00046 0.00158
O20 -0.00164 0.00103 0.00232
O21 0.00065 0.00055 0.00163
O22 0.00294 -0.00140 0.00133
O23 -0.00015 -0.00243 0.00217
O24 -0.00075 0.00016 0.00112
O25 0.00264 0.00467 0.00089
O26 -0.00149 0.00107 0.00124
O27 -0.00026 0.00158 0.00015
O28 -0.00089 0.00175 0.00071
O29 -0.00210 0.01181 0.00168
O30 0.00581 -0.00240 0.00794
O31 0.00429 -0.00034 0.00469
O32 -0.00121 -0.00106 0.00185
O33 -0.00044 0.00117 0.00175
O34 0.00193 -0.00136 0.00204
O35 0.00153 0.00223 -0.00255
O36 -0.00053 -0.00042 -0.00013
O37 -0.00025 0.00173 0.00263
O38 0.00592 0.00200 0.01290
Zn1 -0.00261 -0.00107 0.00288
Zn2 0.00493 -0.00558 -0.00533
Sb1 -0.00238 0.00132 0.00367
Sb2 0.00069 -0.00143 -0.00349
Sb3 -0.00435 0.00151 0.00684
Sb4 0.00378 0.00093 0.00130
Sb5 0.00182 0.00276 -0.00073
Sb6 0.00331 0.00291 -0.00108
Sb7 -0.00183 -0.00069 0.00025
Sb8 0.00158 -0.00084 -0.00041
Sb9 0.00848 0.10399 0.03732
Sb10 0.03918 -0.03835 0.05047
Sb11 -0.01388 -0.01224 -0.01090
Sb12 -0.00058 0.00213 -0.00139
Sb13 -0.00082 -0.00254 -0.00071
Sb14 0.00229 -0.00932 0.00178
Sb15 0.00154 0.00016 -0.00396
Sb16 -0.00422 0.00221 -0.00194
Sb17 -0.00487 -0.00078 0.00077
Sb18 0.00010 0.00275 -0.00451
Sb19 -0.00247 -0.00489 -0.00196
Sb20 0.00125 0.00021 -0.00380
Sb21 0.00055 -0.00385 0.00040
Sb22 -0.00470 0.00203 -0.00787
Sb23 -0.00047 -0.00272 -0.00077
Sb24 0.00149 -0.00135 -0.00309

O18 moved by -0.00375 -0.00517 -0.01357
O1 0.00731 0.00438 0.00357
O2 0.00161 0.00015 -0.00178
O3 -0.00177 0.00547 0.00832
O4 0.00154 -0.00192 -0.00082
O5 -0.00349 -0.00128 0.00056
O6 0.00031 -0.00010 0.00023
O7 -0.00089 0.00124 -0.00112
O8 -0.00138 0.00008 -0.00048
O9 -0.00463 -0.02290 0.00050
O10 -0.00085 0.00059 0.00046
O11 0.00183 -0.00024 -0.00145
O12 -0.00038 0.00143 -0.00008
O13 -0.01774 0.00457 -0.00010
O14 0.00722 -0.01335 0.00703
O15 -0.00153 0.01581 0.00485
O16 -0.00267 0.00003 -0.00230
O17 0.00219 0.00017 0.00168
O18 0.05572 0.06575 0.06268
O19 -0.00059 -0.00110 -0.00218
O20 -0.00302 0.00117 -0.00039
O21 -0.00036 -0.00040 0.00049
O22 0.00013 -0.00065 -0.00031
O23 -0.00037 -0.00205 0.00148
O24 0.00027 -0.00018 0.00012
O25 0.00102 0.00050 0.00181
O26 -0.00196 0.00095 0.00044
O27 -0.00011 0.00040 0.00035
O28 -0.00239 0.00179 -0.00119
O29 -0.00108 -0.01518 -0.00239
O30 -0.00149 0.00225 -0.00596
O31 0.00074 0.00062 -0.00103
O32 0.00003 -0.00305 0.00008
O33 -0.00010 0.00009 -0.00090
O34 0.00182 -0.00134 -0.00132
O35 0.00286 0.00813 -0.00471
O36 -0.00123 -0.00015 -0.00074
O37 -0.00010 -0.00123 -0.00273
O38 -0.00656 -0.00357 -0.00981
Zn1 0.00061 0.00028 0.00194
Zn2 -0.00686 0.00020 0.00796
Sb1 0.00022 0.00153 0.00202
Sb2 0.00060 -0.00214 -0.00138
Sb3 0.00716 -0.00195 -0.00530
Sb4 -0.00098 0.00159 0.00314
Sb5 0.00088 -0.00229 -0.00705
Sb6 0.00103 -0.00175 -0.00105
Sb7 -0.00346 0.00102 -0.00674
Sb8 0.00192 -0.00053 0.00195
Sb9 -0.01281 -0.10227 -0.03317
Sb10 -0.04033 0.03456 -0.04234
Sb11 0.01242 0.01569 0.01105
Sb12 0.00077 0.00200 0.00390
Sb13 -0.00115 -0.00260 0.00000
Sb14 0.00063 0.00736 -0.00097
Sb15 0.00136 0.00106 -0.00146
Sb16 0.00116 0.00031 0.00150
Sb17 -0.00111 0.00043 0.00344
Sb18 0.00205 0.00203 -0.00164
Sb19 0.00291 -0.00060 0.00060
Sb20 0.00167 -0.00015 -0.00003
Sb21 0.00086 0.00258 -0.00144
Sb22 -0.00089 -0.00251 0.00644
Sb23 -0.00045 0.00122 0.00321
Sb24 0.00188 -0.00195 0.00257

O19 moved by 0.01500 0.00001 0.00000
O1 0.00116 -0.00087 0.00087
O2 0.00306 -0.00012 -0.00359
O3 -0.00004 0.00187 0.00123
O4 0.00338 0.00190 -0.00905
O5 -0.00098 -0.00016 -0.00061
O6 0.00198 0.00370 0.00134
O7 0.00120 0.00107 -0.00144
O8 0.00365 0.00060 -0.00134
O9 -0.00128 0.00049 -0.00238
O10 0.00507 0.01938 0.00385
O11 0.01544 -0.00114 0.00563
O12 0.00489 0.00029 0.00126
O13 -0.00021 -0.00218 -0.00499
O14 0.00067 -0.00104 0.00042
O15 -0.00128 -0.00007 0.00131
O16 -0.00245 0.01224 -0.01680
O17 0.00303 0.00207 -0.00007
O18 -0.00177 -0.00049 -0.00134
O19 -0.28230 -0.13215 0.06575
O20 0.00226 0.00064 0.00164
O21 0.00237 -0.00074 0.00106
O22 0.00546 0.00139 0.00020
O23 0.00061 0.00190 0.00207
O24 0.00135 0.00164 -0.00172
O25 0.00133 0.00364 -0.00033
O26 0.00213 0.00029 -0.00042
O27 0.00210 0.00088 -0.00168
O28 -0.02267 0.00766 -0.00203
O29 -0.00274 -0.00222 -0.00177
O30 0.00104 -0.00080 0.00113
O31 0.00171 -0.00157 0.00190
O32 -0.00030 -0.00306 0.00053
O33 -0.00151 -0.00072 0.00286
O34 -0.01252 0.01891 -0.00094
O35 0.00239 0.00522 -0.00295
O36 0.00256 -0.00035 -0.00126
O37 -0.00702 -0.00194 0.00678
O38 -0.00033 -0.00129 0.00197
Zn1 -0.00308 0.00030 0.00904
Zn2 -0.00109 -0.00222 0.00149
Sb1 -0.00460 0.00037 0.00449
Sb2 0.00358 -0.01337 0.00060
Sb3 -0.00095 -0.00009 0.00073
Sb4 -0.00614 0.00753 -0.00208
Sb5 0.00175 -0.00046 -0.00367
Sb6 -0.00830 -0.00346 -0.00574
Sb7 -0.00309 -0.00095 -0.00176
Sb8 -0.00084 -0.00064 -0.00051
Sb9 0.00036 0.00263 -0.00038
Sb10 0.00214 -0.00201 0.00348
Sb11 -0.00019 0.00200 -0.00018
Sb12 0.19243 0.07246 0.03885
Sb13 -0.00377 -0.00456 0.00129
Sb14 0.00286 -0.00127 0.00175
Sb15 -0.00640 0.00323 -0.00447
Sb16 -0.00232 0.00332 -0.00001
Sb17 -0.00199 -0.01357 0.00987
Sb18 -0.00620 -0.00046 -0.00351
Sb19 -0.00023 -0.00268 0.00451
Sb20 -0.00007 0.00054 -0.00175
Sb21 -0.00075 -0.00246 0.00266
Sb22 0.00015 -0.00030 -0.00376
Sb23 0.00646 0.00580 0.00217
Sb24 0.10884 0.01548 -0.10019

O19 moved by -0.01500 -0.00001 0.00000
O1 0.00072 0.00102 0.00190
O2 -0.00080 0.00082 -0.00222
O3 0.00388 0.00245 0.00229
O4 0.00071 -0.00450 0.00370
O5 -0.00385 -0.00085 -0.00059
O6 -0.00141 -0.00422 0.00001
O7 -0.00135 -0.00043 -0.00153
O8 -0.00679 -0.00064 0.00148
O9 0.00009 0.00036 -0.00174
O10 -0.00626 -0.01906 -0.00233
O11 -0.01476 -0.00008 -0.00523
O12 -0.00497 0.00134 -0.00280
O13 -0.00357 0.00328 0.00042
O14 0.00131 -0.00118 0.00029
O15 -0.00088 -0.00066 0.00053
O16 0.00062 -0.01304 0.01525
O17 0.00169 0.00049 0.00285
O18 -0.00022 -0.00165 -0.00195
O19 0.29097 0.13711 -0.05809
O20 -0.00695 0.00157 0.00026
O21 -0.00209 0.00089 0.00105
O22 -0.00242 -0.00345 0.00079
O23 -0.00113 -0.00645 0.00158
O24 -0.00185 -0.00166 0.00295
O25 0.00233 0.00151 0.00304
O26 -0.00559 0.00174 0.00210
O27 -0.00250 0.00110 0.00220
O28 0.01932 -0.00425 0.00181
O29 -0.00045 -0.00131 0.00104
O30 0.00322 0.00068 0.00080
O31 0.00329 0.00186 0.00172
O32 -0.00084 -0.00104 0.00138
O33 0.00099 0.00195 -0.00204
O34 0.01661 -0.02173 0.00159
O35 0.00202 0.00519 -0.00433
O36 -0.00434 -0.00022 0.00040
O37 0.00672 0.00245 -0.00690
O38 -0.00051 -0.00042 0.00073
Zn1 0.00111 -0.00108 -0.00429
Zn2 -0.00094 -0.00313 0.00118
Sb1 0.00249 0.00249 0.00116
Sb2 -0.00223 0.00990 -0.00543
Sb3 0.00390 -0.00038 0.00072
Sb4 0.00897 -0.00503 0.00647
Sb5 0.00090 0.00092 -0.00417
Sb6 0.01269 0.00461 0.00365
Sb7 -0.00219 0.00128 -0.00478
Sb8 0.00432 -0.00069 0.00209
Sb9 -0.00508 0.00121 0.00358
Sb10 -0.00363 -0.00201 0.00380
Sb11 -0.00123 0.00160 0.00035
Sb12 -0.20535 -0.07681 -0.03920
Sb13 0.00181 -0.00058 -0.00200
Sb14 0.00005 -0.00072 -0.00096
Sb15 0.00932 -0.00203 -0.00088
Sb16 -0.00070 -0.00082 -0.00041
Sb17 -0.00401 0.01330 -0.00560
Sb18 0.00842 0.00530 -0.00261
Sb19 0.00071 -0.00279 -0.00587
Sb20 0.00300 -0.00049 -0.00204
Sb21 0.00219 0.00119 -0.00375
Sb22 -0.00567 -0.00026 0.00242
Sb23 -0.00750 -0.00732 0.00025
Sb24 -0.10232 -0.01665 0.09390

O19 moved by 0.00133 0.01494 0.00001
O1 0.00012 -0.00059 0.00143
O2 0.00232 -0.00016 -0.00333
O3 0.00188 0.00187 0.00038
O4 0.00319 0.00105 -0.00747
O5 -0.00163 0.00003 -0.00101
O6 0.00289 0.00441 0.00197
O7 0.00020 0.00196 -0.00133
O8 -0.00071 0.00021 -0.00076
O9 0.00018 0.00123 -0.00147
O10 0.00991 0.01069 -0.00528
O11 0.00693 -0.00308 0.00296
O12 0.00185 -0.00032 0.00005
O13 -0.00350 0.00034 -0.00087
O14 0.00059 -0.00044 0.00200
O15 -0.00133 -0.00053 -0.00021
O16 0.00405 0.00786 -0.00897
O17 0.00253 0.00167 0.00042
O18 -0.00098 -0.00220 -0.00083
O19 -0.15704 -0.12690 0.03375
O20 -0.00089 0.00137 0.00243
O21 0.00043 -0.00062 0.00098
O22 0.00567 0.00148 0.00001
O23 -0.00010 0.00135 0.00126
O24 0.00146 0.00107 -0.00112
O25 0.00153 0.00307 0.00055
O26 -0.00062 0.00041 0.00043
O27 0.00089 0.00114 -0.00076
O28 -0.00569 0.01012 -0.01835
O29 -0.00192 -0.00157 -0.00095
O30 0.00161 -0.00059 0.00177
O31 0.00217 -0.00072 0.00260
O32 -0.00176 -0.00339 0.00119
O33 -0.00101 -0.00055 0.00139
O34 0.01061 0.02174 0.00101
O35 0.00229 0.00500 -0.00334
O36 -0.00041 0.00060 -0.00108
O37 -0.00164 -0.00358 0.00631
O38 -0.00013 -0.00151 0.00246
Zn1 -0.00238 0.00015 0.00660
Zn2 -0.00123 -0.00204 0.00114
Sb1 -0.00310 -0.00016 0.00444
Sb2 0.00010 -0.01261 -0.00075
Sb3 0.00216 -0.00031 0.00050
Sb4 -0.00127 0.00505 -0.00010
Sb5 0.00130 -0.00028 -0.00294
Sb6 -0.00437 -0.00060 -0.00507
Sb7 -0.00263 -0.00045 -0.00230
Sb8 0.00292 -0.00211 0.00202
Sb9 -0.00108 0.00560 0.00076
Sb10 -0.00128 -0.00440 -0.00094
Sb11 -0.00083 0.00190 -0.00082
Sb12 0.09575 0.06561 0.02072
Sb13 -0.00255 -0.00317 0.00102
Sb14 0.00207 -0.00208 0.00160
Sb15 -0.00019 0.00195 -0.00338
Sb16 -0.00167 0.00236 -0.00098
Sb17 -0.00451 -0.01170 0.01208
Sb18 -0.00277 -0.00004 -0.00468
Sb19 -0.00011 -0.00267 0.00161
Sb20 0.00214 -0.00305 -0.00329
Sb21 0.00022 -0.00273 0.00149
Sb22 -0.00179 -0.00006 -0.00425
Sb23 0.00587 0.00659 0.00363
Sb24 0.03528 0.02734 -0.03636

O19 moved by -0.00133 -0.01494 -0.00001
O1 0.00181 0.00074 0.00130
O2 -0.00005 0.00085 -0.00250
O3 0.00194 0.00245 0.00314
O4 0.00089 -0.00361 0.00209
O5 -0.00319 -0.00104 -0.00020
O6 -0.00230 -0.00493 -0.00062
O7 -0.00035 -0.00131 -0.00164
O8 -0.00244 -0.00026 0.00091
O9 -0.00135 -0.00038 -0.00264
O10 -0.01084 -0.01031 0.00673
O11 -0.00659 0.00174 -0.00261
O12 -0.00195 0.00192 -0.00162
O13 -0.00031 0.00071 -0.00372
O14 0.00138 -0.00178 -0.00126
O15 -0.00083 -0.00020 0.00208
O16 -0.00603 -0.00851 0.00728
O17 0.00220 0.00089 0.00236
O18 -0.00101 0.00007 -0.00245
O19 0.16146 0.12772 -0.03238
O20 -0.00378 0.00083 -0.00053
O21 -0.00015 0.00079 0.00115
O22 -0.00266 -0.00353 0.00099
O23 -0.00042 -0.00582 0.00238
O24 -0.00193 -0.00110 0.00234
O25 0.00214 0.00208 0.00216
O26 -0.00286 0.00158 0.00128
O27 -0.00129 0.00084 0.00128
O28 0.00246 -0.00661 0.01764
O29 -0.00126 -0.00195 0.00022
O30 0.00267 0.00048 0.00017
O31 0.00283 0.00100 0.00102
O32 0.00058 -0.00073 0.00076
O33 0.00047 0.00180 -0.00057
O34 -0.00725 -0.02497 -0.00048
O35 0.00212 0.00542 -0.00393
O36 -0.00136 -0.00117 0.00021
O37 0.00128 0.00412 -0.00645
O38 -0.00070 -0.00020 0.00023
Zn1 0.00041 -0.00094 -0.00181
Zn2 -0.00080 -0.00330 0.00152
Sb1 0.00098 0.00301 0.00122
Sb2 0.00118 0.00907 -0.00406
Sb3 0.00079 -0.00015 0.00096
Sb4 0.00408 -0.00254 0.00457
Sb5 0.00136 0.00073 -0.00490
Sb6 0.00870 0.00179 0.00294
Sb7 -0.00267 0.00079 -0.00422
Sb8 0.00060 0.00076 -0.00043
Sb9 -0.00367 -0.00176 0.00240
Sb10 -0.00019 0.00035 0.00812
Sb11 -0.00060 0.00169 0.00099
Sb12 -0.10076 -0.06303 -0.01905
Sb13 0.00058 -0.00194 -0.00172
Sb14 0.00083 0.00009 -0.00082
Sb15 0.00313 -0.00073 -0.00206
Sb16 -0.00137 0.00013 0.00056
Sb17 -0.00142 0.01138 -0.00790
Sb18 0.00495 0.00481 -0.00142
Sb19 0.00058 -0.00280 -0.00301
Sb20 0.00078 0.00311 -0.00051
Sb21 0.00123 0.00144 -0.00258
Sb22 -0.00373 -0.00050 0.00293
Sb23 -0.00682 -0.00805 -0.00120
Sb24 -0.03151 -0.03101 0.03538

O19 moved by 0.00375 0.00517 0.01357
O1 0.00483 0.00048 0.00107
O2 0.00141 -0.00001 -0.00277
O3 -0.00110 0.00199 0.00453
O4 0.00254 -0.00127 -0.00346
O5 -0.00176 -0.00048 -0.00096
O6 -0.00052 0.00009 0.00012
O7 -0.00037 0.00165 -0.00221
O8 -0.00066 0.00007 -0.00115
O9 0.00093 0.00052 -0.00107
O10 0.00492 0.00046 -0.00928
O11 0.00756 0.00062 -0.00176
O12 0.00069 0.00085 -0.00100
O13 -0.00611 0.00275 0.00079
O14 0.00051 0.00008 0.00320
O15 -0.00071 0.00036 0.00713
O16 -0.00983 -0.00294 -0.00687
O17 0.00268 0.00057 0.00243
O18 -0.00057 0.00024 -0.00016
O19 -0.06142 -0.04874 -0.15549
O20 -0.00167 0.00129 0.00085
O21 0.00019 0.00086 0.00203
O22 0.00260 -0.00025 -0.00121
O23 -0.00007 -0.00110 0.00149
O24 -0.00113 -0.00028 0.00070
O25 0.00243 0.00197 0.00218
O26 -0.00209 -0.00031 0.00197
O27 -0.00064 0.00131 0.00082
O28 -0.00177 -0.00469 0.00440
O29 -0.00051 -0.00170 0.00087
O30 0.00162 -0.00011 0.00275
O31 0.00173 0.00043 0.00173
O32 0.00039 -0.00161 0.00203
O33 0.00059 -0.00034 -0.00077
O34 0.00396 0.00824 -0.00329
O35 0.00191 0.00618 -0.00259
O36 -0.00051 -0.00007 -0.00146
O37 0.00293 0.00396 0.01131
O38 -0.00020 -0.00033 0.00449
Zn1 -0.00040 0.00055 0.00306
Zn2 -0.00148 -0.00341 -0.00035
Sb1 -0.00197 0.00072 0.00384
Sb2 0.00355 -0.00171 -0.00030
Sb3 0.00431 -0.00106 0.00078
Sb4 -0.00130 0.00307 0.00240
Sb5 0.00279 0.00002 -0.00721
Sb6 0.00041 -0.00241 0.00021
Sb7 -0.00404 0.00122 -0.00499
Sb8 0.00144 0.00008 0.00347
Sb9 -0.00469 0.00009 -0.00738
Sb10 -0.00113 -0.00803 -0.00157
Sb11 -0.00186 0.00130 -0.00313
Sb12 0.11577 0.06237 0.04938
Sb13 -0.00066 -0.00156 -0.00091
Sb14 0.00034 -0.00052 0.00044
Sb15 0.00176 0.00073 -0.00380
Sb16 -0.00104 0.00032 -0.00116
Sb17 -0.00359 -0.00128 0.00853
Sb18 -0.00043 0.00141 -0.00245
Sb19 -0.00025 -0.00245 -0.00296
Sb20 0.00209 -0.00007 -0.00024
Sb21 0.00133 -0.00171 -0.00166
Sb22 -0.00107 -0.00422 -0.00438
Sb23 -0.00453 0.00120 -0.00104
Sb24 -0.05811 -0.01537 0.11003

O19 moved by -0.00375 -0.00517 -0.01357
O1 -0.00287 -0.00032 0.00163
O2 0.00086 0.00070 -0.00307
O3 0.00487 0.00234 -0.00100
O4 0.00155 -0.00128 -0.00195
O5 -0.00304 -0.00054 -0.00027
O6 0.00111 -0.00061 0.00124
O7 0.00022 -0.00100 -0.00077
O8 -0.00247 -0.00011 0.00130
O9 -0.00210 0.00033 -0.00306
O10 -0.00617 -0.00022 0.01092
O11 -0.00717 -0.00192 0.00212
O12 -0.00080 0.00075 -0.00059
O13 0.00226 -0.00167 -0.00534
O14 0.00146 -0.00229 -0.00246
O15 -0.00145 -0.00107 -0.00516
O16 0.00808 0.00230 0.00515
O17 0.00205 0.00200 0.00036
O18 -0.00142 -0.00237 -0.00310
O19 0.06284 0.04801 0.15592
O20 -0.00299 0.00092 0.00109
O21 0.00009 -0.00069 0.00010
O22 0.00045 -0.00179 0.00220
O23 -0.00045 -0.00338 0.00217
O24 0.00063 0.00026 0.00054
O25 0.00125 0.00319 0.00053
O26 -0.00137 0.00231 -0.00027
O27 0.00025 0.00068 -0.00031
O28 -0.00139 0.00826 -0.00484
O29 -0.00266 -0.00182 -0.00160
O30 0.00267 -0.00001 -0.00082
O31 0.00329 -0.00015 0.00193
O32 -0.00157 -0.00249 -0.00010
O33 -0.00113 0.00158 0.00163
O34 -0.00030 -0.01096 0.00400
O35 0.00249 0.00424 -0.00467
O36 -0.00127 -0.00049 0.00058
O37 -0.00343 -0.00362 -0.01198
O38 -0.00063 -0.00139 -0.00183
Zn1 -0.00157 -0.00132 0.00177
Zn2 -0.00054 -0.00194 0.00302
Sb1 -0.00017 0.00213 0.00185
Sb2 -0.00227 -0.00182 -0.00456
Sb3 -0.00134 0.00060 0.00070
Sb4 0.00411 -0.00056 0.00209
Sb5 -0.00010 0.00043 -0.00066
Sb6 0.00395 0.00358 -0.00230
Sb7 -0.00127 -0.00088 -0.00154
Sb8 0.00204 -0.00143 -0.00190
Sb9 -0.00008 0.00370 0.01044
Sb10 -0.00032 0.00392 0.00876
Sb11 0.00041 0.00228 0.00330
Sb12 -0.12013 -0.06044 -0.04603
Sb13 -0.00130 -0.00357 0.00019
Sb14 0.00255 -0.00146 0.00037
Sb15 0.00116 0.00048 -0.00164
Sb16 -0.00200 0.00219 0.00071
Sb17 -0.00238 0.00091 -0.00423
Sb18 0.00259 0.00336 -0.00368
Sb19 0.00071 -0.00302 0.00157
Sb20 0.00085 0.00011 -0.00359
Sb21 0.00012 0.00041 0.00058
Sb22 -0.00450 0.00377 0.00302
Sb23 0.00359 -0.00279 0.00346
Sb24 0.06411 0.01369 -0.11194

O20 moved by 0.01500 0.00001 0.00000
O1 0.00117 0.00040 0.00259
O2 0.00046 0.00081 -0.00222
O3 0.00198 0.00236 0.00102
O4 0.00260 -0.00125 0.00015
O5 -0.00787 0.00082 -0.00222
O6 0.01207 0.01529 -0.00010
O7 -0.00103 -0.00311 0.00098
O8 -0.00636 -0.00034 0.00091
O9 0.00084 -0.00099 -0.00068
O10 -0.00048 0.00221 0.00006
O11 -0.00066 -0.00050 -0.00004
O12 -0.00120 0.00053 -0.00012
O13 -0.00203 0.00070 -0.00134
O14 0.00125 -0.00138 0.00064
O15 0.00025 -0.00029 0.00070
O16 -0.00041 0.00130 -0.00023
O17 0.00187 0.00212 0.00144
O18 -0.00010 -0.00133 -0.00103
O19 0.00434 0.00029 -0.00122
O20 -0.23143 0.03800 0.00653
O21 -0.00853 -0.00532 -0.00331
O22 0.01307 -0.01063 0.03030
O23 0.00018 -0.02217 0.00427
O24 -0.00164 0.00144 0.00233
O25 0.00199 0.00340 0.00224
O26 -0.00287 0.00379 -0.00079
O27 -0.00086 0.00062 0.00175
O28 -0.00002 0.00216 0.00007
O29 -0.00131 -0.00299 -0.00003
O30 0.00987 -0.00278 0.00635
O31 0.07705 -0.01721 0.02189
O32 -0.00048 -0.00241 -0.00016
O33 0.00051 -0.00194 -0.00284
O34 0.01285 0.00152 0.00060
O35 0.00462 0.00460 -0.01023
O36 -0.00652 -0.00475 0.02197
O37 0.00295 -0.00447 -0.00199
O38 0.00250 -0.00339 0.00612
Zn1 -0.00033 -0.00126 0.00111
Zn2 -0.00258 -0.00389 0.00201
Sb1 0.00593 0.00230 -0.00517
Sb2 -0.00840 -0.00856 -0.00648
Sb3 0.00232 0.00122 -0.00169
Sb4 0.00302 0.00108 0.00238
Sb5 0.00007 0.00189 -0.00153
Sb6 0.00599 -0.00137 -0.00105
Sb7 -0.00296 -0.00122 -0.00544
Sb8 0.00547 0.00871 -0.00266
Sb9 -0.00339 0.00193 0.00201
Sb10 -0.00220 -0.00175 0.00232
Sb11 -0.00287 0.00343 -0.00469
Sb12 -0.00592 -0.00225 0.00150
Sb13 0.00219 -0.00529 -0.00038
Sb14 0.00006 -0.00003 0.00005
Sb15 0.00601 -0.00035 0.00260
Sb16 0.02613 0.00563 0.00690
Sb17 -0.01403 -0.00447 -0.00067
Sb18 0.04513 0.02401 -0.01460
Sb19 0.00127 -0.00235 -0.00159
Sb20 0.08488 -0.01992 -0.05026
Sb21 0.00129 0.00054 -0.00203
Sb22 -0.02167 0.00553 -0.01083
Sb23 -0.00393 0.00167 0.00202
Sb24 -0.00010 -0.00029 0.00179

O20 moved by -0.01500 -0.00001 0.00000
O1 0.00078 -0.00025 0.00018
O2 0.00180 -0.00011 -0.00359
O3 0.00182 0.00196 0.00247
O4 0.00148 -0.00130 -0.00552
O5 0.00301 -0.00182 0.00099
O6 -0.01153 -0.01575 0.00160
O7 0.00088 0.00371 -0.00391
O8 0.00316 0.00029 -0.00077
O9 -0.00200 0.00184 -0.00344
O10 -0.00077 -0.00206 0.00161
O11 0.00099 -0.00080 0.00041
O12 0.00110 0.00108 -0.00143
O13 -0.00179 0.00037 -0.00323
O14 0.00072 -0.00083 0.00009
O15 -0.00238 -0.00044 0.00115
O16 -0.00132 -0.00181 -0.00153
O17 0.00286 0.00048 0.00134
O18 -0.00189 -0.00081 -0.00226
O19 -0.00486 -0.00179 0.00066
O20 0.22994 -0.03598 -0.01066
O21 0.00870 0.00518 0.00556
O22 -0.00994 0.00846 -0.02890
O23 -0.00063 0.01730 -0.00056
O24 0.00120 -0.00146 -0.00111
O25 0.00170 0.00179 0.00049
O26 -0.00059 -0.00174 0.00246
O27 0.00046 0.00135 -0.00122
O28 -0.00325 0.00137 -0.00056
O29 -0.00185 -0.00054 -0.00070
O30 -0.00517 0.00253 -0.00454
O31 -0.07481 0.01831 -0.01887
O32 -0.00075 -0.00171 0.00210
O33 -0.00108 0.00313 0.00364
O34 -0.00897 -0.00419 0.00013
O35 -0.00013 0.00579 0.00276
O36 0.00449 0.00410 -0.02281
O37 -0.00333 0.00501 0.00182
O38 -0.00326 0.00172 -0.00350
Zn1 -0.00163 0.00048 0.00369
Zn2 0.00057 -0.00149 0.00069
Sb1 -0.00802 0.00055 0.01082
Sb2 0.00958 0.00500 0.00162
Sb3 0.00065 -0.00167 0.00310
Sb4 -0.00021 0.00142 0.00207
Sb5 0.00260 -0.00139 -0.00626
Sb6 -0.00163 0.00255 -0.00108
Sb7 -0.00236 0.00152 -0.00114
Sb8 -0.00188 -0.00996 0.00417
Sb9 -0.00137 0.00189 0.00117
Sb10 0.00072 -0.00230 0.00490
Sb11 0.00138 0.00017 0.00483
Sb12 0.00598 0.00627 0.00101
Sb13 -0.00417 0.00010 -0.00030
Sb14 0.00281 -0.00195 0.00074
Sb15 -0.00293 0.00164 -0.00792
Sb16 -0.03010 -0.00249 -0.00863
Sb17 0.00802 0.00411 0.00487
Sb18 -0.03857 -0.01981 0.01019
Sb19 -0.00083 -0.00310 0.00021
Sb20 -0.08612 0.02023 0.05201
Sb21 0.00018 -0.00181 0.00092
Sb22 0.01612 -0.00619 0.00982
Sb23 0.00300 -0.00315 0.00048
Sb24 0.00344 -0.00301 -0.00231

O20 moved by 0.00133 0.01494 0.00001
O1 0.00110 0.00014 0.00186
O2 0.00122 0.00022 -0.00259
O3 0.00176 0.00211 0.00215
O4 0.00157 -0.00117 -0.00292
O5 -0.00055 -0.00136 -0.00018
O6 0.01002 -0.00266 -0.00783
O7 -0.00022 0.00147 -0.00181
O8 -0.00086 0.00147 0.00020
O9 -0.00057 0.00060 -0.00230
O10 -0.00054 0.00146 0.00128
O11 0.00031 -0.00001 0.00073
O12 0.00012 0.00127 -0.00072
O13 -0.00230 0.00055 -0.00231
O14 0.00101 -0.00102 -0.00019
O15 -0.00126 -0.00064 0.00144
O16 -0.00089 -0.00052 -0.00028
O17 0.00459 0.00301 0.00384
O18 -0.00099 -0.00112 -0.00164
O19 -0.00036 -0.00036 -0.00015
O20 0.01380 -0.05342 0.03529
O21 -0.00224 0.00879 -0.01355
O22 -0.00008 -0.00153 0.00217
O23 -0.00896 0.00084 -0.00178
O24 0.00001 -0.00001 0.00037
O25 0.00238 0.00310 0.00098
O26 -0.00269 0.01009 -0.00193
O27 -0.00057 0.00194 -0.00116
O28 -0.00147 0.00292 0.00011
O29 -0.00148 -0.00170 -0.00035
O30 0.00430 -0.00085 0.00039
O31 -0.01008 -0.00508 0.00001
O32 0.00163 -0.00181 -0.00070
O33 0.00184 0.00340 0.00099
O34 0.00123 -0.00123 0.00095
O35 0.00171 0.00354 -0.00356
O36 -0.00790 -0.00096 -0.02794
O37 0.00016 0.00061 0.00002
O38 0.00022 -0.00042 -0.00002
Zn1 -0.00073 -0.00043 0.00208
Zn2 -0.00157 -0.00168 0.00240
Sb1 -0.00057 0.00021 0.00730
Sb2 -0.00044 -0.00415 -0.00400
Sb3 0.00177 -0.00070 0.00102
Sb4 0.00074 0.00082 0.00104
Sb5 0.00189 0.00094 -0.00508
Sb6 0.00177 -0.00098 -0.00066
Sb7 -0.00346 0.00059 -0.00387
Sb8 0.00101 -0.00548 0.00106
Sb9 -0.00230 0.00186 0.00099
Sb10 -0.00057 -0.00187 0.00391
Sb11 -0.00115 0.00182 0.00054
Sb12 0.00014 0.00138 0.00058
Sb13 -0.00535 -0.00744 -0.00246
Sb14 0.00134 -0.00121 0.00029
Sb15 -0.00286 -0.00814 -0.00008
Sb16 -0.00080 0.02039 0.00259
Sb17 -0.00244 0.00056 0.00128
Sb18 0.01798 0.01597 -0.00064
Sb19 0.00061 -0.00500 0.00067
Sb20 -0.00893 0.03000 0.00897
Sb21 0.00073 -0.00169 0.00051
Sb22 -0.00214 -0.00223 0.00223
Sb23 -0.00168 -0.00176 0.00107
Sb24 0.00205 -0.00343 -0.00060

O20 moved by -0.00133 -0.01494 -0.00001
O1 0.00083 0.00000 0.00087
O2 0.00106 0.00048 -0.00325
O3 0.00204 0.00221 0.00135
O4 0.00253 -0.00137 -0.00254
O5 -0.00425 0.00035 -0.00107
O6 -0.00960 0.00211 0.00932
O7 0.00007 -0.00081 -0.00116
O8 -0.00229 -0.00150 -0.00002
O9 -0.00061 0.00025 -0.00183
O10 -0.00072 -0.00130 0.00040
O11 0.00000 -0.00130 -0.00036
O12 -0.00022 0.00033 -0.00084
O13 -0.00151 0.00051 -0.00227
O14 0.00098 -0.00121 0.00089
O15 -0.00089 -0.00007 0.00041
O16 -0.00084 -0.00002 -0.00152
O17 0.00006 -0.00042 -0.00115
O18 -0.00100 -0.00101 -0.00166
O19 -0.00026 -0.00117 -0.00039
O20 -0.01910 0.05585 -0.03257
O21 0.00247 -0.00839 0.01530
O22 0.00307 -0.00046 -0.00130
O23 0.00862 -0.00542 0.00548
O24 -0.00051 0.00001 0.00088
O25 0.00126 0.00206 0.00170
O26 -0.00082 -0.00808 0.00356
O27 0.00019 0.00004 0.00165
O28 -0.00180 0.00060 -0.00059
O29 -0.00172 -0.00184 -0.00040
O30 0.00007 0.00068 0.00157
O31 0.01521 0.00518 0.00371
O32 -0.00274 -0.00233 0.00258
O33 -0.00231 -0.00212 -0.00016
O34 0.00251 -0.00147 -0.00029
O35 0.00271 0.00688 -0.00372
O36 0.00615 0.00052 0.02713
O37 -0.00050 -0.00017 -0.00015
O38 -0.00101 -0.00131 0.00272
Zn1 -0.00126 -0.00035 0.00276
Zn2 -0.00048 -0.00365 0.00029
Sb1 -0.00156 0.00265 -0.00153
Sb2 0.00171 0.00056 -0.00088
Sb3 0.00119 0.00023 0.00044
Sb4 0.00206 0.00170 0.00342
Sb5 0.00077 -0.00051 -0.00273
Sb6 0.00260 0.00216 -0.00150
Sb7 -0.00181 -0.00029 -0.00264
Sb8 0.00249 0.00410 0.00046
Sb9 -0.00244 0.00196 0.00219
Sb10 -0.00091 -0.00218 0.00335
Sb11 -0.00029 0.00179 -0.00039
Sb12 0.00002 0.00277 0.00197
Sb13 0.00351 0.00228 0.00179
Sb14 0.00157 -0.00077 0.00054
Sb15 0.00569 0.00931 -0.00524
Sb16 -0.00211 -0.01789 -0.00278
Sb17 -0.00349 -0.00090 0.00301
Sb18 -0.01616 -0.01131 -0.00560
Sb19 -0.00009 -0.00045 -0.00198
Sb20 0.01254 -0.03010 -0.01355
Sb21 0.00069 0.00039 -0.00153
Sb22 -0.00347 0.00171 -0.00361
Sb23 0.00070 0.00032 0.00140
Sb24 0.00136 0.00016 0.00005

O20 moved by 0.00375 0.00517 0.01357
O1 0.00110 0.00051 0.00541
O2 0.00059 0.00110 0.00072
O3 0.00147 0.00302 0.00418
O4 0.00235 -0.00135 0.00197
O5 -0.00679 -0.00153 0.00691
O6 -0.00327 -0.01331 -0.00916
O7 0.00083 -0.00754 0.00264
O8 -0.00280 -0.00106 -0.00093
O9 0.00065 -0.00235 -0.00025
O10 -0.00131 -0.00139 0.00016
O11 0.00017 -0.00045 0.00012
O12 0.00069 0.00188 0.00168
O13 -0.00234 0.00037 -0.00100
O14 0.00104 -0.00195 0.00219
O15 -0.00084 0.00012 0.00339
O16 -0.00119 0.00160 0.00029
O17 0.00383 0.00356 0.00309
O18 -0.00019 -0.00134 -0.00025
O19 0.00131 0.00089 -0.00122
O20 -0.03807 0.02068 -0.20625
O21 -0.00678 -0.01478 -0.00302
O22 0.00777 -0.00390 0.01222
O23 -0.00463 -0.01262 -0.00120
O24 0.00315 -0.00061 -0.00305
O25 0.00311 0.00548 0.00418
O26 -0.00193 0.00561 -0.00083
O27 -0.00045 0.00005 0.00360
O28 -0.00256 0.00055 -0.00183
O29 -0.00036 -0.00435 0.00238
O30 0.02856 -0.01044 0.00331
O31 0.03223 -0.00774 -0.00279
O32 -0.00198 -0.00370 -0.00046
O33 -0.00067 -0.00162 -0.00251
O34 0.00228 0.00165 -0.00020
O35 -0.00266 0.00744 -0.00188
O36 0.01404 -0.01633 0.06042
O37 0.00167 -0.00355 -0.00336
O38 0.00406 -0.00199 0.00386
Zn1 -0.00091 -0.00205 -0.00003
Zn2 -0.00039 -0.00088 0.00060
Sb1 -0.00309 0.00445 -0.01321
Sb2 0.00294 0.00123 0.00325
Sb3 0.00145 0.00230 -0.00488
Sb4 0.00105 -0.00119 -0.00199
Sb5 0.00304 -0.00323 -0.00570
Sb6 0.00226 0.00285 -0.00197
Sb7 -0.00392 -0.00312 -0.00912
Sb8 0.00217 0.00471 0.00110
Sb9 -0.00210 0.00139 -0.00151
Sb10 -0.00101 -0.00132 0.00127
Sb11 -0.00565 0.00531 -0.00910
Sb12 -0.00115 -0.00272 0.00227
Sb13 -0.00501 -0.00769 0.00218
Sb14 0.00219 0.00026 -0.00566
Sb15 0.00861 0.00496 0.00626
Sb16 -0.00272 0.02192 0.04994
Sb17 -0.00503 -0.00203 -0.00264
Sb18 0.02133 0.01435 0.01581
Sb19 -0.00060 -0.00195 -0.00320
Sb20 -0.03423 0.02055 0.08687
Sb21 0.00145 0.00136 -0.00395
Sb22 -0.01417 -0.00026 0.00420
Sb23 -0.00047 0.00189 0.00325
Sb24 0.00187 -0.00168 0.00345

O20 moved by -0.00375 -0.00517 -0.01357
O1 0.00082 -0.00035 -0.00271
O2 0.00168 -0.00041 -0.00659
O3 0.00234 0.00129 -0.00070
O4 0.00176 -0.00120 -0.00745
O5 0.00193 0.00053 -0.00813
O6 0.00406 0.01286 0.01049
O7 -0.00095 0.00815 -0.00560
O8 -0.00032 0.00103 0.00109
O9 -0.00184 0.00320 -0.00388
O10 0.00005 0.00157 0.00151
O11 0.00014 -0.00084 0.00023
O12 -0.00081 -0.00029 -0.00329
O13 -0.00144 0.00069 -0.00360
O14 0.00094 -0.00027 -0.00150
O15 -0.00132 -0.00084 -0.00154
O16 -0.00054 -0.00214 -0.00210
O17 0.00088 -0.00099 -0.00033
O18 -0.00181 -0.00078 -0.00306
O19 -0.00193 -0.00242 0.00068
O20 0.03652 -0.01850 0.20828
O21 0.00716 0.01512 0.00529
O22 -0.00480 0.00200 -0.01152
O23 0.00401 0.00822 0.00484
O24 -0.00368 0.00061 0.00433
O25 0.00053 -0.00035 -0.00149
O26 -0.00153 -0.00367 0.00254
O27 0.00008 0.00193 -0.00309
O28 -0.00072 0.00300 0.00136
O29 -0.00284 0.00082 -0.00313
O30 -0.02454 0.01041 -0.00134
O31 -0.02727 0.00813 0.00670
O32 0.00085 -0.00040 0.00239
O33 0.00015 0.00289 0.00337
O34 0.00142 -0.00436 0.00087
O35 0.00717 0.00295 -0.00551
O36 -0.01546 0.01478 -0.05964
O37 -0.00203 0.00404 0.00325
O38 -0.00490 0.00027 -0.00116
Zn1 -0.00108 0.00129 0.00489
Zn2 -0.00167 -0.00449 0.00208
Sb1 0.00087 -0.00165 0.01886
Sb2 -0.00171 -0.00487 -0.00820
Sb3 0.00149 -0.00276 0.00642
Sb4 0.00176 0.00369 0.00649
Sb5 -0.00040 0.00373 -0.00212
Sb6 0.00212 -0.00169 -0.00011
Sb7 -0.00134 0.00350 0.00266
Sb8 0.00129 -0.00615 0.00050
Sb9 -0.00264 0.00242 0.00471
Sb10 -0.00047 -0.00274 0.00600
Sb11 0.00425 -0.00173 0.00929
Sb12 0.00135 0.00687 0.00028
Sb13 0.00312 0.00252 -0.00293
Sb14 0.00074 -0.00224 0.00649
Sb15 -0.00576 -0.00371 -0.01176
Sb16 -0.00229 -0.01822 -0.05498
Sb17 -0.00085 0.00172 0.00696
Sb18 -0.01737 -0.01018 -0.02111
Sb19 0.00108 -0.00352 0.00184
Sb20 0.03415 -0.02059 -0.08861
Sb21 -0.00003 -0.00267 0.00291
Sb22 0.00859 -0.00026 -0.00560
Sb23 -0.00048 -0.00337 -0.00081
Sb24 0.00152 -0.00160 -0.00401

O21 moved by 0.01500 0.00001 0.00000
O1 0.00138 -0.00001 0.00319
O2 0.00062 0.00052 -0.00139
O3 0.00176 0.00244 0.00066
O4 0.00191 -0.00072 -0.00514
O5 -0.00255 -0.00034 -0.00077
O6 0.00077 0.00194 0.00000
O7 -0.00035 0.00033 -0.00052
O8 -0.00289 0.00296 0.00177
O9 0.00142 -0.00077 -0.00123
O10 -0.00034 -0.00049 0.00035
O11 -0.00085 -0.00056 0.00133
O12 0.00001 0.00092 0.00025
O13 -0.00263 0.00043 -0.00186
O14 0.00159 -0.00080 -0.00346
O15 0.00038 -0.00030 0.00024
O16 -0.00044 -0.00080 -0.00070
O17 -0.00046 0.00140 0.00021
O18 -0.00006 -0.00113 -0.00133
O19 0.00192 -0.00067 -0.00086
O20 -0.01096 -0.00042 -0.00382
O21 -0.14462 -0.14394 -0.07041
O22 0.00133 -0.00083 0.00056
O23 -0.00071 -0.00033 0.00147
O24 -0.00132 0.00086 0.00015
O25 0.00275 0.00187 0.00419
O26 -0.00689 0.01948 -0.00300
O27 -0.00363 0.00019 0.00093
O28 0.00338 0.00161 0.00326
O29 -0.00090 -0.00206 -0.00016
O30 0.02003 0.00911 0.00693
O31 0.01185 0.00588 -0.00672
O32 0.03552 0.01441 0.00604
O33 0.00752 0.00902 0.00171
O34 0.00305 -0.00222 -0.00089
O35 0.00331 -0.00185 -0.00482
O36 -0.00278 0.00065 -0.00134
O37 0.00446 -0.00525 0.00015
O38 0.00595 -0.00337 0.00213
Zn1 -0.00023 -0.00095 0.00226
Zn2 -0.01004 0.00276 0.00886
Sb1 -0.00003 0.00116 0.00294
Sb2 -0.00149 -0.00442 -0.00235
Sb3 0.00272 -0.00014 -0.00095
Sb4 0.00138 0.00178 -0.00027
Sb5 0.00074 0.00039 -0.00184
Sb6 0.00387 -0.00049 -0.00273
Sb7 -0.00247 -0.00035 -0.00544
Sb8 0.00159 -0.00487 -0.00267
Sb9 -0.00316 0.00206 0.00199
Sb10 -0.00207 -0.00131 0.00455
Sb11 -0.00668 0.00440 -0.00568
Sb12 -0.00215 0.00373 0.00047
Sb13 0.00099 -0.01185 0.00137
Sb14 -0.00014 -0.00104 0.00012
Sb15 0.05520 0.02278 0.05546
Sb16 0.05185 0.08179 0.01163
Sb17 -0.00377 -0.00026 0.00348
Sb18 0.00439 0.00211 -0.00339
Sb19 0.00299 0.00206 -0.00471
Sb20 0.00548 -0.00317 0.00495
Sb21 0.00331 -0.00385 0.00522
Sb22 -0.01508 0.00430 0.00165
Sb23 -0.01547 -0.00462 -0.00304
Sb24 -0.00026 0.00085 0.00102

O21 moved by -0.01500 -0.00001 0.00000
O1 0.00056 0.00016 -0.00045
O2 0.00165 0.00017 -0.00445
O3 0.00205 0.00189 0.00285
O4 0.00218 -0.00183 -0.00030
O5 -0.00225 -0.00067 -0.00046
O6 -0.00016 -0.00245 0.00136
O7 0.00020 0.00031 -0.00245
O8 -0.00025 -0.00300 -0.00162
O9 -0.00261 0.00163 -0.00290
O10 -0.00091 0.00067 0.00133
O11 0.00117 -0.00074 -0.00096
O12 -0.00011 0.00068 -0.00182
O13 -0.00118 0.00063 -0.00272
O14 0.00038 -0.00142 0.00415
O15 -0.00253 -0.00043 0.00162
O16 -0.00130 0.00028 -0.00109
O17 0.00520 0.00119 0.00255
O18 -0.00194 -0.00101 -0.00197
O19 -0.00253 -0.00085 0.00033
O20 0.00628 0.00276 0.00562
O21 0.14318 0.14438 0.06959
O22 0.00171 -0.00121 0.00043
O23 0.00018 -0.00414 0.00217
O24 0.00084 -0.00087 0.00109
O25 0.00091 0.00332 -0.00151
O26 0.00335 -0.01741 0.00468
O27 0.00325 0.00175 -0.00039
O28 -0.00664 0.00193 -0.00370
O29 -0.00228 -0.00146 -0.00057
O30 -0.01620 -0.00954 -0.00520
O31 -0.00691 -0.00585 0.01039
O32 -0.03556 -0.01800 -0.00389
O33 -0.00815 -0.00777 -0.00080
O34 0.00069 -0.00046 0.00158
O35 0.00112 0.01218 -0.00246
O36 0.00100 -0.00121 0.00043
O37 -0.00477 0.00571 -0.00026
O38 -0.00680 0.00165 0.00054
Zn1 -0.00174 0.00017 0.00256
Zn2 0.00798 -0.00806 -0.00611
Sb1 -0.00211 0.00168 0.00274
Sb2 0.00275 0.00084 -0.00252
Sb3 0.00024 -0.00032 0.00240
Sb4 0.00142 0.00074 0.00473
Sb5 0.00193 0.00005 -0.00599
Sb6 0.00047 0.00167 0.00061
Sb7 -0.00283 0.00066 -0.00108
Sb8 0.00192 0.00350 0.00425
Sb9 -0.00159 0.00176 0.00118
Sb10 0.00060 -0.00273 0.00270
Sb11 0.00527 -0.00084 0.00591
Sb12 0.00233 0.00036 0.00206
Sb13 -0.00299 0.00671 -0.00210
Sb14 0.00304 -0.00095 0.00070
Sb15 -0.05055 -0.01910 -0.05783
Sb16 -0.05521 -0.08209 -0.01217
Sb17 -0.00218 -0.00009 0.00077
Sb18 -0.00216 0.00265 -0.00272
Sb19 -0.00260 -0.00752 0.00336
Sb20 -0.00263 0.00324 -0.00873
Sb21 -0.00183 0.00256 -0.00625
Sb22 0.00953 -0.00480 -0.00303
Sb23 0.01447 0.00305 0.00537
Sb24 0.00363 -0.00414 -0.00157

O21 moved by 0.00133 0.01494 0.00001
O1 0.00080 0.00050 0.00393
O2 0.00076 0.00098 -0.00125
O3 0.00185 0.00286 0.00308
O4 0.00229 -0.00019 -0.00669
O5 -0.00223 -0.00032 -0.00186
O6 0.00290 0.00434 0.00021
O7 -0.00028 0.00017 -0.00063
O8 -0.00242 0.00343 0.00170
O9 0.00047 -0.00130 -0.00159
O10 -0.00041 0.00206 0.00132
O11 0.00010 -0.00055 0.00236
O12 0.00031 0.00104 0.00046
O13 -0.00258 0.00039 -0.00164
O14 0.00169 -0.00302 -0.00155
O15 -0.00075 0.00016 0.00208
O16 -0.00032 -0.00124 -0.00031
O17 0.00196 0.00559 -0.00037
O18 -0.00041 -0.00159 -0.00104
O19 -0.00091 -0.00138 0.00099
O20 -0.00830 0.00992 -0.01774
O21 -0.15288 -0.30456 -0.05311
O22 0.00047 -0.00045 -0.00122
O23 -0.00125 0.00116 0.00085
O24 -0.00180 0.00327 0.00151
O25 0.00117 0.00887 -0.00190
O26 0.00099 0.05312 0.00541
O27 -0.00141 0.00378 -0.00547
O28 0.00058 0.00272 0.00202
O29 -0.00291 -0.00462 -0.00225
O30 0.01627 -0.00449 0.00604
O31 0.01611 -0.00431 -0.01288
O32 0.02337 0.00088 -0.00283
O33 0.00872 0.00947 0.00117
O34 0.00334 -0.00290 -0.00125
O35 -0.00196 0.00901 -0.00216
O36 -0.00414 0.00133 -0.00601
O37 0.00368 -0.00597 -0.00062
O38 0.00437 -0.00378 0.00262
Zn1 -0.00090 -0.00193 0.00183
Zn2 -0.00124 0.00482 0.00371
Sb1 0.00022 0.00124 0.00661
Sb2 -0.00180 -0.00655 -0.00326
Sb3 0.00223 0.00049 -0.00118
Sb4 0.00128 0.00211 -0.00085
Sb5 0.00219 -0.00375 -0.00512
Sb6 0.00311 -0.00110 -0.00295
Sb7 -0.00289 -0.00588 -0.00665
Sb8 0.00155 -0.00663 -0.00266
Sb9 -0.00204 0.00226 0.00022
Sb10 -0.00157 -0.00115 0.00398
Sb11 -0.00475 0.00550 -0.00573
Sb12 -0.00134 0.00566 0.00070
Sb13 0.00106 -0.02159 0.00076
Sb14 0.00138 -0.00058 0.00168
Sb15 0.02926 0.02866 0.04686
Sb16 0.07737 0.22607 0.01929
Sb17 -0.00362 -0.00002 0.00438
Sb18 0.01058 -0.00016 0.00125
Sb19 0.00804 -0.00836 0.00999
Sb20 0.00076 -0.00283 0.01023
Sb21 -0.00236 -0.00342 0.00812
Sb22 -0.01554 0.00605 -0.00038
Sb23 -0.01073 -0.00219 -0.00045
Sb24 0.00251 -0.00109 -0.00177

O21 moved by -0.00133 -0.01494 -0.00001
O1 0.00112 -0.00035 -0.00125
O2 0.00151 -0.00029 -0.00462
O3 0.00197 0.00146 0.00043
O4 0.00181 -0.00236 0.00128
O5 -0.00259 -0.00070 0.00066
O6 -0.00233 -0.00489 0.00117
O7 0.00013 0.00045 -0.00235
O8 -0.00070 -0.00354 -0.00154
O9 -0.00166 0.00215 -0.00254
O10 -0.00085 -0.00194 0.00036
O11 0.00022 -0.00075 -0.00204
O12 -0.00041 0.00058 -0.00204
O13 -0.00122 0.00067 -0.00295
O14 0.00027 0.00078 0.00233
O15 -0.00143 -0.00088 -0.00023
O16 -0.00141 0.00074 -0.00149
O17 0.00273 -0.00308 0.00310
O18 -0.00159 -0.00053 -0.00227
O19 0.00032 -0.00012 -0.00155
O20 0.00371 -0.00792 0.02004
O21 0.15996 0.32055 0.05234
O22 0.00259 -0.00160 0.00224
O23 0.00073 -0.00569 0.00281
O24 0.00124 -0.00333 -0.00024
O25 0.00247 -0.00375 0.00458
O26 -0.00420 -0.05000 -0.00333
O27 0.00102 -0.00185 0.00594
O28 -0.00392 0.00078 -0.00253
O29 -0.00029 0.00109 0.00151
O30 -0.01221 0.00447 -0.00419
O31 -0.01130 0.00469 0.01674
O32 -0.02456 -0.00519 0.00478
O33 -0.00945 -0.00839 -0.00033
O34 0.00039 0.00024 0.00194
O35 0.00641 0.00141 -0.00514
O36 0.00241 -0.00193 0.00521
O37 -0.00406 0.00650 0.00049
O38 -0.00527 0.00208 0.00004
Zn1 -0.00108 0.00116 0.00301
Zn2 -0.00063 -0.01025 -0.00111
Sb1 -0.00236 0.00163 -0.00095
Sb2 0.00314 0.00304 -0.00165
Sb3 0.00070 -0.00097 0.00264
Sb4 0.00153 0.00037 0.00536
Sb5 0.00047 0.00421 -0.00271
Sb6 0.00123 0.00231 0.00085
Sb7 -0.00234 0.00625 0.00024
Sb8 0.00195 0.00536 0.00429
Sb9 -0.00269 0.00155 0.00297
Sb10 0.00011 -0.00291 0.00325
Sb11 0.00336 -0.00193 0.00597
Sb12 0.00152 -0.00161 0.00187
Sb13 -0.00302 0.01684 -0.00154
Sb14 0.00154 -0.00139 -0.00088
Sb15 -0.02364 -0.02553 -0.04937
Sb16 -0.08986 -0.24229 -0.02060
Sb17 -0.00234 -0.00034 -0.00015
Sb18 -0.00850 0.00495 -0.00741
Sb19 -0.00757 0.00300 -0.01134
Sb20 0.00218 0.00289 -0.01413
Sb21 0.00380 0.00220 -0.00916
Sb22 0.01012 -0.00664 -0.00096
Sb23 0.00995 0.00071 0.00290
Sb24 0.00087 -0.00218 0.00126

O21 moved by 0.00375 0.00517 0.01357
O1 0.00056 0.00023 0.00511
O2 0.00094 0.00083 0.00019
O3 0.00160 0.00267 0.00273
O4 0.00163 -0.00166 -0.00261
O5 -0.00289 -0.00029 -0.00025
O6 0.00076 0.00159 0.00025
O7 -0.00007 -0.00038 0.00079
O8 -0.00322 0.00530 0.00245
O9 0.00040 -0.00097 -0.00109
O10 -0.00064 0.00221 0.00143
O11 -0.00009 -0.00066 0.00370
O12 0.00115 0.00157 0.00223
O13 -0.00241 0.00071 -0.00084
O14 -0.00051 -0.00225 0.00229
O15 -0.00051 -0.00006 0.00190
O16 -0.00024 -0.00202 0.00124
O17 0.00031 0.00259 -0.00138
O18 -0.00064 -0.00082 -0.00094
O19 0.00000 -0.00103 0.00103
O20 -0.01032 -0.00886 -0.00487
O21 -0.15215 -0.18395 -0.14340
O22 0.00143 -0.00086 0.00142
O23 -0.00065 0.00008 0.00092
O24 -0.00031 0.00164 -0.00064
O25 0.00264 0.00435 0.00252
O26 -0.00509 0.03513 -0.00595
O27 -0.00080 -0.00488 0.00362
O28 0.00128 0.00276 0.00101
O29 -0.00128 -0.00318 -0.00101
O30 0.02024 0.00375 0.00415
O31 0.00960 -0.00755 -0.01280
O32 0.01628 -0.00076 -0.01146
O33 0.01692 0.01493 -0.00164
O34 0.00349 -0.00351 -0.00043
O35 -0.00102 0.00825 -0.00432
O36 -0.00230 0.00072 -0.00006
O37 0.00295 -0.00597 -0.00142
O38 0.00445 -0.00349 0.00086
Zn1 -0.00070 -0.00097 0.00109
Zn2 0.00407 0.00183 0.00557
Sb1 -0.00049 0.00159 0.00112
Sb2 -0.00144 -0.00517 -0.00121
Sb3 0.00124 -0.00064 -0.00460
Sb4 0.00071 0.00211 -0.00381
Sb5 0.00208 -0.00269 -0.00431
Sb6 0.00361 -0.00112 -0.00493
Sb7 -0.00278 -0.00255 -0.00730
Sb8 0.00142 -0.00803 -0.00538
Sb9 -0.00191 0.00185 -0.00016
Sb10 -0.00086 -0.00260 0.00155
Sb11 -0.00589 0.00454 -0.00573
Sb12 -0.00252 0.00619 -0.00022
Sb13 0.00108 -0.01956 0.00311
Sb14 0.00049 -0.00081 -0.00025
Sb15 0.07104 0.04745 0.12715
Sb16 0.04136 0.11202 0.03962
Sb17 -0.00355 0.00075 0.00133
Sb18 0.00357 0.00222 -0.00345
Sb19 0.00046 0.00298 0.00323
Sb20 0.00544 -0.00167 0.00252
Sb21 0.00510 0.00283 0.00250
Sb22 -0.01335 0.00449 0.00487
Sb23 -0.01238 0.00046 0.00336
Sb24 0.00271 -0.00165 -0.00041

O21 moved by -0.00375 -0.00517 -0.01357
O1 0.00137 -0.00008 -0.00236
O2 0.00133 -0.00014 -0.00601
O3 0.00221 0.00165 0.00080
O4 0.00247 -0.00089 -0.00281
O5 -0.00192 -0.00073 -0.00097
O6 -0.00015 -0.00206 0.00111
O7 -0.00008 0.00104 -0.00375
O8 0.00006 -0.00529 -0.00227
O9 -0.00157 0.00182 -0.00303
O10 -0.00062 -0.00204 0.00024
O11 0.00039 -0.00064 -0.00333
O12 -0.00126 0.00002 -0.00380
O13 -0.00138 0.00036 -0.00374
O14 0.00250 0.00004 -0.00160
O15 -0.00165 -0.00066 -0.00002
O16 -0.00149 0.00148 -0.00302
O17 0.00436 -0.00003 0.00409
O18 -0.00135 -0.00131 -0.00235
O19 -0.00057 -0.00048 -0.00157
O20 0.00564 0.01114 0.00666
O21 0.14608 0.18003 0.13705
O22 0.00161 -0.00118 -0.00041
O23 0.00012 -0.00452 0.00272
O24 -0.00022 -0.00166 0.00189
O25 0.00103 0.00080 0.00022
O26 0.00160 -0.03253 0.00758
O27 0.00042 0.00689 -0.00313
O28 -0.00454 0.00077 -0.00149
O29 -0.00190 -0.00034 0.00028
O30 -0.01614 -0.00403 -0.00214
O31 -0.00448 0.00797 0.01637
O32 -0.01723 -0.00345 0.01311
O33 -0.01727 -0.01352 0.00246
O34 0.00027 0.00081 0.00111
O35 0.00539 0.00220 -0.00293
O36 0.00050 -0.00128 -0.00086
O37 -0.00328 0.00640 0.00127
O38 -0.00528 0.00176 0.00183
Zn1 -0.00128 0.00019 0.00373
Zn2 -0.00605 -0.00714 -0.00291
Sb1 -0.00164 0.00124 0.00457
Sb2 0.00270 0.00157 -0.00367
Sb3 0.00170 0.00017 0.00607
Sb4 0.00211 0.00041 0.00822
Sb5 0.00058 0.00311 -0.00354
Sb6 0.00077 0.00228 0.00278
Sb7 -0.00247 0.00288 0.00079
Sb8 0.00207 0.00659 0.00691
Sb9 -0.00282 0.00197 0.00332
Sb10 -0.00063 -0.00145 0.00568
Sb11 0.00444 -0.00094 0.00589
Sb12 0.00264 -0.00205 0.00276
Sb13 -0.00304 0.01446 -0.00384
Sb14 0.00241 -0.00119 0.00106
Sb15 -0.06052 -0.03978 -0.12439
Sb16 -0.04585 -0.11279 -0.03920
Sb17 -0.00241 -0.00110 0.00291
Sb18 -0.00131 0.00254 -0.00265
Sb19 0.00001 -0.00839 -0.00464
Sb20 -0.00251 0.00170 -0.00621
Sb21 -0.00362 -0.00409 -0.00358
Sb22 0.00769 -0.00497 -0.00625
Sb23 0.01137 -0.00192 -0.00092
Sb24 0.00066 -0.00162 -0.00010

O22 moved by 0.01500 0.00001 0.00000
O1 0.00330 -0.00019 0.00110
O2 -0.00100 -0.00016 -0.00325
O3 0.00265 0.00317 0.00524
O4 -0.00505 -0.00304 0.01460
O5 0.02438 0.00048 -0.00450
O6 0.00648 0.00282 0.00103
O7 0.00109 0.01297 -0.00743
O8 0.00045 0.00064 -0.00032
O9 0.00313 0.00043 -0.00065
O10 0.00132 0.00036 0.00184
O11 0.00183 -0.00062 0.00067
O12 0.00013 0.00128 -0.00128
O13 -0.00695 0.00059 -0.00119
O14 0.00054 -0.00262 0.00137
O15 -0.00096 -0.00046 0.00309
O16 -0.01168 0.01871 -0.00173
O17 0.00231 0.00157 0.00206
O18 0.00012 -0.00219 0.00003
O19 0.00365 0.00309 -0.00164
O20 0.00941 -0.00150 0.00570
O21 -0.00004 -0.00097 0.00141
O22 -0.26059 -0.07742 -0.08552
O23 0.00023 0.00831 0.00808
O24 0.00267 -0.00043 -0.00050
O25 0.00495 0.00204 -0.00102
O26 -0.00164 0.00057 0.00196
O27 -0.00536 0.00164 -0.00391
O28 -0.00244 0.00168 -0.00075
O29 0.00039 -0.00206 -0.00066
O30 0.00424 -0.00066 0.00158
O31 0.00731 -0.00067 0.00455
O32 -0.00105 -0.00292 0.00285
O33 -0.00151 0.00352 0.00343
O34 0.00667 0.01781 -0.01532
O35 0.00175 0.00657 -0.00016
O36 0.05571 -0.01388 0.01195
O37 0.00034 0.00119 -0.00388
O38 -0.00009 -0.00099 0.00151
Zn1 0.00340 -0.00312 -0.00290
Zn2 -0.00078 -0.00139 -0.00030
Sb1 -0.02204 -0.00876 0.01788
Sb2 -0.00302 -0.00032 -0.00207
Sb3 0.00619 -0.00599 0.00289
Sb4 0.00043 0.00371 0.00399
Sb5 0.00231 -0.00134 -0.00787
Sb6 -0.00181 -0.00099 -0.00153
Sb7 -0.00306 0.00141 -0.00276
Sb8 0.00178 -0.00974 -0.00043
Sb9 -0.00548 0.00114 -0.00086
Sb10 0.00173 0.00114 0.00071
Sb11 -0.00314 0.00222 -0.00105
Sb12 0.00463 -0.01198 0.00937
Sb13 -0.00335 -0.00357 -0.00177
Sb14 -0.01109 0.00009 0.00494
Sb15 0.00173 0.00214 -0.00406
Sb16 -0.00469 0.00323 -0.00393
Sb17 0.19875 0.05255 0.06375
Sb18 0.00802 -0.00136 -0.00550
Sb19 -0.00019 -0.00300 0.00068
Sb20 -0.01853 0.00510 -0.00845
Sb21 0.00566 0.00473 -0.00652
Sb22 -0.00488 0.00091 0.00274
Sb23 0.00211 -0.00227 0.00097
Sb24 -0.00140 -0.00321 0.00174

O22 moved by -0.01500 -0.00001 0.00000
O1 -0.00135 0.00034 0.00162
O2 0.00326 0.00085 -0.00259
O3 0.00115 0.00116 -0.00169
O4 0.00902 0.00047 -0.01985
O5 -0.02915 -0.00148 0.00327
O6 -0.00593 -0.00337 0.00028
O7 -0.00122 -0.01239 0.00452
O8 -0.00351 -0.00068 0.00046
O9 -0.00430 0.00038 -0.00346
O10 -0.00257 -0.00020 -0.00017
O11 -0.00151 -0.00066 -0.00031
O12 -0.00023 0.00033 -0.00030
O13 0.00312 0.00048 -0.00340
O14 0.00143 0.00038 -0.00064
O15 -0.00121 -0.00026 -0.00118
O16 0.00964 -0.01900 -0.00012
O17 0.00243 0.00101 0.00074
O18 -0.00212 0.00007 -0.00332
O19 -0.00423 -0.00457 0.00109
O20 -0.01357 0.00371 -0.00381
O21 0.00033 0.00111 0.00072
O22 0.25302 0.06822 0.08173
O23 -0.00064 -0.01266 -0.00448
O24 -0.00312 0.00041 0.00172
O25 -0.00124 0.00314 0.00375
O26 -0.00181 0.00141 -0.00024
O27 0.00496 0.00032 0.00443
O28 -0.00087 0.00185 0.00026
O29 -0.00354 -0.00152 -0.00005
O30 0.00006 0.00054 0.00036
O31 -0.00224 0.00091 -0.00095
O32 -0.00012 -0.00122 -0.00089
O33 0.00095 -0.00223 -0.00254
O34 -0.00282 -0.02014 0.01574
O35 0.00265 0.00387 -0.00704
O36 -0.05970 0.01362 -0.01334
O37 -0.00070 -0.00069 0.00371
O38 -0.00075 -0.00073 0.00120
Zn1 -0.00536 0.00233 0.00771
Zn2 -0.00124 -0.00394 0.00295
Sb1 0.01912 0.01165 -0.01180
Sb2 0.00430 -0.00323 -0.00279
Sb3 -0.00324 0.00550 -0.00140
Sb4 0.00236 -0.00122 0.00049
Sb5 0.00038 0.00175 -0.00004
Sb6 0.00613 0.00217 -0.00057
Sb7 -0.00225 -0.00109 -0.00377
Sb8 0.00164 0.00828 0.00200
Sb9 0.00072 0.00265 0.00398
Sb10 -0.00315 -0.00519 0.00656
Sb11 0.00171 0.00140 0.00120
Sb12 -0.00438 0.01603 -0.00678
Sb13 0.00135 -0.00157 0.00103
Sb14 0.01382 -0.00201 -0.00421
Sb15 0.00115 -0.00088 -0.00139
Sb16 0.00159 -0.00069 0.00342
Sb17 -0.19009 -0.04672 -0.05335
Sb18 -0.00716 0.00627 -0.00195
Sb19 0.00064 -0.00247 -0.00207
Sb20 0.02145 -0.00510 0.00495
Sb21 -0.00421 -0.00597 0.00542
Sb22 -0.00065 -0.00143 -0.00406
Sb23 -0.00299 0.00080 0.00147
Sb24 0.00477 -0.00009 -0.00225

O22 moved by 0.00133 0.01494 0.00001
O1 0.00140 0.00046 0.00146
O2 0.00053 0.00083 -0.00258
O3 0.00236 0.00226 0.00256
O4 0.00172 -0.00418 0.00063
O5 -0.00183 -0.00061 -0.00086
O6 -0.00033 -0.00155 0.00025
O7 0.00720 0.00521 -0.00943
O8 0.00225 -0.00010 0.00041
O9 -0.00223 -0.00024 -0.00359
O10 -0.00016 0.00096 0.00142
O11 0.00047 0.00069 0.00030
O12 0.00086 0.00254 -0.00074
O13 -0.00260 0.00149 -0.00236
O14 0.00122 -0.00183 -0.00127
O15 -0.00090 -0.00032 0.00106
O16 0.01004 0.01154 0.00440
O17 0.00237 0.00136 0.00193
O18 -0.00166 0.00130 -0.00264
O19 0.00246 0.00187 -0.00109
O20 -0.01073 0.00119 0.00067
O21 0.00031 0.00054 0.00100
O22 -0.09522 -0.09188 -0.01426
O23 0.00471 -0.00667 0.01404
O24 -0.00126 0.00025 0.00123
O25 0.00175 0.00237 0.00123
O26 -0.00182 0.00195 0.00079
O27 -0.00045 0.00061 0.00029
O28 -0.00228 0.00292 -0.00016
O29 -0.00182 -0.00206 -0.00072
O30 0.00212 0.00034 -0.00007
O31 0.00207 0.00041 0.00151
O32 -0.00032 -0.00099 0.00123
O33 -0.00052 0.00394 0.00574
O34 0.01263 0.00728 -0.00491
O35 0.00217 0.00455 -0.00554
O36 0.00876 -0.00762 0.00218
O37 0.00008 0.00160 -0.00196
O38 -0.00043 -0.00035 0.00014
Zn1 0.00038 -0.00064 -0.00182
Zn2 -0.00106 -0.00340 0.00218
Sb1 -0.01338 0.01248 0.01207
Sb2 0.00260 -0.00150 -0.00218
Sb3 0.00276 -0.00413 0.00258
Sb4 0.00142 -0.00092 0.00242
Sb5 0.00110 0.00183 -0.00436
Sb6 0.00003 -0.00058 -0.00097
Sb7 -0.00275 0.00047 -0.00346
Sb8 -0.00365 -0.00725 -0.00696
Sb9 -0.00358 -0.00004 0.00079
Sb10 0.00080 -0.00318 0.00761
Sb11 -0.00047 0.00142 0.00171
Sb12 0.00009 -0.00794 0.00716
Sb13 -0.00121 -0.00279 -0.00141
Sb14 0.00140 -0.00003 0.00055
Sb15 0.00081 -0.00175 -0.00264
Sb16 -0.00075 0.00056 0.00197
Sb17 0.07317 0.05144 0.02446
Sb18 -0.00041 0.03342 -0.02845
Sb19 0.00052 -0.00282 -0.00054
Sb20 -0.00051 0.00183 -0.00573
Sb21 0.00114 0.00117 -0.00086
Sb22 -0.00305 -0.00083 0.00225
Sb23 0.00110 -0.00294 0.00062
Sb24 0.00056 -0.00395 0.00068

O22 moved by -0.00133 -0.01494 -0.00001
O1 0.00053 -0.00032 0.00128
O2 0.00174 -0.00016 -0.00325
O3 0.00144 0.00206 0.00096
O4 0.00240 0.00163 -0.00606
O5 -0.00286 -0.00038 -0.00038
O6 0.00094 0.00105 0.00112
O7 -0.00751 -0.00469 0.00661
O8 -0.00546 0.00007 -0.00026
O9 0.00108 0.00113 -0.00052
O10 -0.00111 -0.00079 0.00025
O11 -0.00016 -0.00198 0.00006
O12 -0.00098 -0.00096 -0.00083
O13 -0.00120 -0.00041 -0.00222
O14 0.00075 -0.00037 0.00201
O15 -0.00126 -0.00041 0.00082
O16 -0.01145 -0.01178 -0.00596
O17 0.00235 0.00120 0.00084
O18 -0.00033 -0.00346 -0.00064
O19 -0.00305 -0.00338 0.00053
O20 0.00620 0.00103 0.00129
O21 -0.00004 -0.00039 0.00111
O22 0.09522 0.09038 0.01432
O23 -0.00527 0.00212 -0.01056
O24 0.00078 -0.00027 0.00000
O25 0.00191 0.00278 0.00145
O26 -0.00164 0.00005 0.00089
O27 0.00006 0.00138 0.00019
O28 -0.00099 0.00061 -0.00033
O29 -0.00137 -0.00145 -0.00002
O30 0.00217 -0.00046 0.00201
O31 0.00297 -0.00015 0.00214
O32 -0.00086 -0.00315 0.00069
O33 -0.00002 -0.00275 -0.00503
O34 -0.00858 -0.00988 0.00546
O35 0.00223 0.00588 -0.00171
O36 -0.01037 0.00708 -0.00302
O37 -0.00043 -0.00113 0.00181
O38 -0.00039 -0.00138 0.00254
Zn1 -0.00234 -0.00011 0.00661
Zn2 -0.00097 -0.00194 0.00049
Sb1 0.01124 -0.00981 -0.00645
Sb2 -0.00135 -0.00209 -0.00267
Sb3 0.00019 0.00367 -0.00113
Sb4 0.00137 0.00345 0.00203
Sb5 0.00157 -0.00139 -0.00349
Sb6 0.00435 0.00174 -0.00116
Sb7 -0.00254 -0.00012 -0.00306
Sb8 0.00726 0.00589 0.00868
Sb9 -0.00117 0.00387 0.00237
Sb10 -0.00231 -0.00089 -0.00043
Sb11 -0.00096 0.00215 -0.00154
Sb12 0.00006 0.01202 -0.00455
Sb13 -0.00075 -0.00235 0.00071
Sb14 0.00149 -0.00198 0.00031
Sb15 0.00212 0.00300 -0.00277
Sb16 -0.00230 0.00198 -0.00244
Sb17 -0.07666 -0.05201 -0.01927
Sb18 0.00236 -0.02906 0.02217
Sb19 -0.00005 -0.00265 -0.00080
Sb20 0.00336 -0.00175 0.00191
Sb21 0.00030 -0.00248 -0.00020
Sb22 -0.00249 0.00031 -0.00358
Sb23 -0.00206 0.00149 0.00187
Sb24 0.00281 0.00067 -0.00120

O22 moved by 0.00375 0.00517 0.01357
O1 0.00195 0.00049 0.00141
O2 -0.00051 0.00198 -0.00252
O3 0.00323 0.00345 0.00663
O4 0.00548 -0.00082 0.02031
O5 -0.01366 -0.00216 -0.00273
O6 0.00324 0.00160 -0.00149
O7 0.00014 -0.00175 -0.00547
O8 0.00430 0.00040 -0.00161
O9 0.00067 -0.00264 -0.00043
O10 -0.00091 0.00117 -0.00038
O11 -0.00040 0.00092 -0.00116
O12 -0.00015 0.00175 -0.00233
O13 -0.00411 0.00014 -0.00250
O14 0.00149 -0.00377 0.00088
O15 -0.00190 -0.00025 0.00402
O16 0.00113 0.01898 -0.00350
O17 0.00375 0.00251 0.00500
O18 -0.00029 -0.00202 -0.00042
O19 0.00126 0.00057 -0.00232
O20 0.02401 -0.00026 0.00666
O21 0.00021 -0.00157 0.00261
O22 -0.16578 -0.05662 -0.13959
O23 0.00700 0.01135 0.01338
O24 -0.00066 0.00076 0.00167
O25 0.00339 0.00433 0.00452
O26 -0.00106 0.00010 0.00392
O27 -0.00201 0.00049 0.00230
O28 -0.00252 0.00297 0.00001
O29 -0.00023 -0.00390 0.00176
O30 0.00437 -0.00159 0.00354
O31 0.00787 -0.00141 0.00400
O32 -0.00072 -0.00339 0.00438
O33 -0.00168 0.00419 0.00521
O34 -0.00443 0.00003 -0.01126
O35 0.00161 0.00729 0.00194
O36 0.02894 -0.00768 -0.00449
O37 0.00041 0.00029 -0.00190
O38 -0.00037 -0.00170 0.00416
Zn1 0.00047 -0.00523 -0.00282
Zn2 -0.00087 -0.00060 -0.00195
Sb1 0.00933 0.01238 0.02945
Sb2 0.00228 -0.00290 -0.00092
Sb3 0.00286 0.00050 0.00078
Sb4 0.00308 -0.00149 0.00521
Sb5 0.00295 -0.00217 -0.01085
Sb6 0.00014 -0.00014 0.00337
Sb7 -0.00305 -0.00167 -0.00594
Sb8 -0.00364 -0.01391 0.00282
Sb9 -0.00391 0.00088 -0.00084
Sb10 0.00075 0.00078 0.00314
Sb11 -0.00219 0.00450 -0.00375
Sb12 0.00138 -0.00410 0.01388
Sb13 -0.00339 -0.00463 -0.00425
Sb14 -0.00126 0.00084 -0.00563
Sb15 0.00072 0.00347 -0.00608
Sb16 -0.00633 0.00474 -0.00765
Sb17 0.12465 0.04087 0.07228
Sb18 -0.01799 -0.00729 0.01894
Sb19 -0.00057 -0.00323 -0.00549
Sb20 -0.01112 0.00142 0.00271
Sb21 0.00341 0.00581 -0.00858
Sb22 -0.00390 0.00176 -0.00209
Sb23 0.00203 -0.00231 -0.00133
Sb24 0.00114 -0.00249 0.00138

O22 moved by -0.00375 -0.00517 -0.01357
O1 -0.00002 -0.00034 0.00132
O2 0.00278 -0.00130 -0.00332
O3 0.00058 0.00089 -0.00314
O4 -0.00116 -0.00161 -0.02505
O5 0.00895 0.00116 0.00154
O6 -0.00264 -0.00212 0.00286
O7 -0.00023 0.00252 0.00245
O8 -0.00749 -0.00044 0.00179
O9 -0.00186 0.00352 -0.00371
O10 -0.00035 -0.00102 0.00206
O11 0.00073 -0.00222 0.00153
O12 0.00005 -0.00014 0.00078
O13 0.00030 0.00094 -0.00208
O14 0.00049 0.00151 -0.00020
O15 -0.00024 -0.00047 -0.00217
O16 -0.00268 -0.01932 0.00172
O17 0.00095 0.00006 -0.00226
O18 -0.00170 -0.00009 -0.00289
O19 -0.00184 -0.00209 0.00177
O20 -0.02872 0.00244 -0.00475
O21 0.00005 0.00171 -0.00050
O22 0.16422 0.05071 0.14217
O23 -0.00780 -0.01604 -0.01033
O24 0.00017 -0.00079 -0.00045
O25 0.00026 0.00082 -0.00186
O26 -0.00242 0.00192 -0.00224
O27 0.00158 0.00150 -0.00185
O28 -0.00075 0.00055 -0.00049
O29 -0.00297 0.00038 -0.00253
O30 -0.00011 0.00148 -0.00162
O31 -0.00286 0.00169 -0.00036
O32 -0.00044 -0.00074 -0.00245
O33 0.00116 -0.00297 -0.00442
O34 0.00810 -0.00278 0.01198
O35 0.00280 0.00313 -0.00922
O36 -0.03104 0.00721 0.00382
O37 -0.00075 0.00017 0.00177
O38 -0.00045 -0.00002 -0.00149
Zn1 -0.00243 0.00442 0.00766
Zn2 -0.00117 -0.00474 0.00464
Sb1 -0.01204 -0.00960 -0.02358
Sb2 -0.00103 -0.00066 -0.00396
Sb3 0.00011 -0.00102 0.00070
Sb4 -0.00029 0.00402 -0.00076
Sb5 -0.00029 0.00260 0.00305
Sb6 0.00422 0.00131 -0.00554
Sb7 -0.00223 0.00202 -0.00055
Sb8 0.00719 0.01268 -0.00130
Sb9 -0.00083 0.00293 0.00402
Sb10 -0.00224 -0.00485 0.00414
Sb11 0.00077 -0.00093 0.00396
Sb12 -0.00127 0.00830 -0.01133
Sb13 0.00146 -0.00050 0.00357
Sb14 0.00416 -0.00283 0.00649
Sb15 0.00221 -0.00226 0.00069
Sb16 0.00332 -0.00223 0.00721
Sb17 -0.12350 -0.03882 -0.06690
Sb18 0.01846 0.01315 -0.02826
Sb19 0.00107 -0.00224 0.00417
Sb20 0.01402 -0.00136 -0.00648
Sb21 -0.00191 -0.00702 0.00754
Sb22 -0.00164 -0.00229 0.00075
Sb23 -0.00300 0.00087 0.00382
Sb24 0.00224 -0.00078 -0.00192

O23 moved by 0.01500 0.00001 0.00000
O1 0.00124 0.00011 0.00171
O2 0.00094 0.00016 -0.00259
O3 0.00193 0.00259 0.00058
O4 0.00169 -0.00151 -0.00152
O5 -0.00237 -0.00050 -0.00144
O6 0.00411 0.00186 0.00158
O7 -0.00079 0.00189 -0.00056
O8 0.00101 0.01162 -0.01187
O9 -0.00018 0.00052 -0.00201
O10 0.00104 -0.00117 0.00170
O11 0.00094 0.00068 -0.00024
O12 -0.00116 0.00035 -0.00056
O13 -0.00176 0.00072 -0.00160
O14 0.00095 -0.00090 0.00059
O15 -0.00069 -0.00034 0.00124
O16 -0.00079 0.00028 -0.00062
O17 0.00500 0.00302 0.00488
O18 -0.00073 -0.00112 -0.00158
O19 0.00057 -0.00067 -0.00033
O20 -0.00195 -0.00767 -0.00056
O21 -0.00030 -0.00087 0.00112
O22 0.00191 0.00396 0.00669
O23 -0.04560 0.00437 0.00698
O24 0.00565 -0.00043 -0.00190
O25 0.00263 0.00277 0.00166
O26 -0.00191 0.00343 0.00042
O27 -0.00059 0.00136 0.00023
O28 -0.00107 0.00075 -0.00001
O29 -0.00123 -0.00159 -0.00015
O30 0.00308 -0.00022 0.00097
O31 0.00408 0.00030 0.00262
O32 -0.00115 -0.00209 0.00116
O33 -0.00194 0.00105 0.00020
O34 0.00224 -0.00159 0.00005
O35 0.00179 0.00560 -0.00361
O36 0.00100 -0.01163 -0.00984
O37 0.00000 0.00011 -0.00038
O38 -0.00021 -0.00082 0.00108
Zn1 -0.00034 -0.00028 0.00199
Zn2 -0.00095 -0.00282 0.00141
Sb1 0.00238 -0.00003 0.00568
Sb2 -0.00488 -0.00019 -0.00165
Sb3 0.00204 -0.00043 -0.00005
Sb4 0.00211 0.00136 0.00263
Sb5 0.00149 -0.00079 -0.00303
Sb6 -0.00086 0.00077 0.00160
Sb7 -0.00377 0.00098 -0.00421
Sb8 0.02218 -0.00844 0.00582
Sb9 -0.00332 0.00178 0.00165
Sb10 -0.00135 -0.00220 0.00313
Sb11 -0.00113 0.00174 0.00014
Sb12 -0.00114 0.00214 0.00131
Sb13 -0.00462 -0.00675 -0.00156
Sb14 0.00073 -0.00102 0.00041
Sb15 0.00296 -0.00007 -0.00210
Sb16 -0.00304 0.00216 -0.00230
Sb17 -0.00551 -0.00118 0.00078
Sb18 0.02516 0.00474 -0.00282
Sb19 -0.00080 -0.00373 -0.00090
Sb20 -0.00287 -0.00046 -0.00190
Sb21 0.00146 -0.00075 -0.00111
Sb22 -0.00413 -0.00054 -0.00020
Sb23 0.00031 0.00079 0.00163
Sb24 0.00054 -0.00117 -0.00047

O23 moved by -0.01500 -0.00001 0.00000
O1 0.00069 0.00004 0.00101
O2 0.00134 0.00053 -0.00326
O3 0.00188 0.00174 0.00292
O4 0.00241 -0.00104 -0.00390
O5 -0.00245 -0.00052 0.00022
O6 -0.00347 -0.00234 -0.00020
O7 0.00065 -0.00126 -0.00242
O8 -0.00427 -0.01191 0.01213
O9 -0.00101 0.00033 -0.00212
O10 -0.00228 0.00129 -0.00001
O11 -0.00062 -0.00199 0.00061
O12 0.00108 0.00126 -0.00102
O13 -0.00204 0.00035 -0.00302
O14 0.00103 -0.00133 0.00012
O15 -0.00147 -0.00038 0.00062
O16 -0.00095 -0.00079 -0.00118
O17 -0.00032 -0.00048 -0.00218
O18 -0.00127 -0.00100 -0.00172
O19 -0.00118 -0.00084 -0.00021
O20 -0.00275 0.01004 0.00247
O21 0.00059 0.00103 0.00100
O22 0.00104 -0.00596 -0.00564
O23 0.04506 -0.00849 -0.00196
O24 -0.00613 0.00040 0.00312
O25 0.00102 0.00238 0.00103
O26 -0.00153 -0.00146 0.00128
O27 0.00021 0.00061 0.00027
O28 -0.00222 0.00275 -0.00047
O29 -0.00196 -0.00194 -0.00059
O30 0.00118 0.00010 0.00096
O31 0.00093 -0.00002 0.00103
O32 -0.00001 -0.00202 0.00078
O33 0.00139 0.00021 0.00073
O34 0.00148 -0.00108 0.00063
O35 0.00261 0.00483 -0.00367
O36 -0.00275 0.01116 0.00910
O37 -0.00036 0.00038 0.00025
O38 -0.00062 -0.00089 0.00160
Zn1 -0.00164 -0.00049 0.00285
Zn2 -0.00108 -0.00253 0.00127
Sb1 -0.00452 0.00290 0.00002
Sb2 0.00610 -0.00333 -0.00322
Sb3 0.00090 -0.00003 0.00153
Sb4 0.00068 0.00114 0.00184
Sb5 0.00117 0.00123 -0.00476
Sb6 0.00518 0.00041 -0.00373
Sb7 -0.00151 -0.00066 -0.00228
Sb8 -0.01861 0.00819 -0.00530
Sb9 -0.00142 0.00203 0.00152
Sb10 -0.00010 -0.00184 0.00412
Sb11 -0.00030 0.00186 0.00006
Sb12 0.00133 0.00194 0.00125
Sb13 0.00263 0.00167 0.00082
Sb14 0.00219 -0.00096 0.00039
Sb15 -0.00009 0.00128 -0.00333
Sb16 0.00001 0.00034 0.00187
Sb17 -0.00043 0.00082 0.00346
Sb18 -0.02276 -0.00149 -0.00394
Sb19 0.00129 -0.00171 -0.00045
Sb20 0.00578 0.00048 -0.00194
Sb21 -0.00003 -0.00053 0.00005
Sb22 -0.00139 -0.00001 -0.00114
Sb23 -0.00118 -0.00226 0.00081
Sb24 0.00285 -0.00209 -0.00007

O23 moved by 0.00133 0.01494 0.00001
O1 0.00116 0.00098 0.00100
O2 0.00102 0.00133 -0.00255
O3 0.00196 0.00201 0.00149
O4 0.00223 -0.00159 0.00096
O5 -0.00612 -0.00139 0.00278
O6 -0.00308 -0.00638 -0.00064
O7 0.00168 -0.00820 -0.00460
O8 0.02954 0.00411 -0.00928
O9 -0.00121 -0.00081 -0.00281
O10 0.00161 -0.00049 0.00179
O11 0.00081 0.00492 -0.00126
O12 0.00288 0.00481 -0.00495
O13 -0.00413 0.00027 -0.00709
O14 0.00093 -0.00164 -0.00081
O15 -0.00086 -0.00065 0.00075
O16 -0.00129 0.00223 -0.00129
O17 0.00416 0.00264 0.00422
O18 -0.00126 -0.00037 -0.00204
O19 0.00396 0.00247 -0.00140
O20 -0.02205 0.00526 -0.00708
O21 0.00199 0.00325 0.00182
O22 0.01203 -0.00595 0.01529
O23 0.00338 -0.38616 0.01105
O24 0.00179 -0.00058 -0.00006
O25 0.00239 0.00279 0.00240
O26 -0.00122 0.00324 0.00101
O27 -0.00035 0.00074 0.00162
O28 -0.00670 0.00294 -0.00006
O29 -0.00149 -0.00228 0.00062
O30 0.00084 0.00129 -0.00095
O31 -0.00235 0.00129 -0.00159
O32 0.00169 0.00340 0.00409
O33 -0.00317 0.03294 0.01634
O34 0.00405 0.00278 0.00092
O35 0.00284 0.00494 -0.00824
O36 -0.01525 -0.00536 0.01836
O37 -0.00145 0.00504 -0.00105
O38 -0.00078 0.00080 0.00023
Zn1 -0.00064 -0.00127 0.00140
Zn2 -0.00141 -0.00552 0.00179
Sb1 -0.00027 0.00875 -0.01057
Sb2 0.00300 0.00418 -0.00092
Sb3 0.00032 0.00128 0.00549
Sb4 0.00164 -0.00611 0.00272
Sb5 0.00076 0.00499 -0.00108
Sb6 -0.00889 0.00128 0.00902
Sb7 -0.00332 0.00063 -0.00358
Sb8 -0.01229 0.11834 -0.08582
Sb9 -0.00286 0.00064 0.00199
Sb10 0.00246 0.00016 0.00579
Sb11 -0.00035 0.00198 0.00184
Sb12 -0.00277 -0.00699 0.00259
Sb13 -0.00530 -0.00246 -0.00528
Sb14 0.00201 0.00020 -0.00222
Sb15 -0.00697 -0.01181 -0.00448
Sb16 0.00319 -0.00285 0.00960
Sb17 -0.00996 -0.00276 -0.00182
Sb18 0.00665 0.24398 0.05680
Sb19 -0.00004 -0.00364 -0.00222
Sb20 0.01435 0.00176 -0.00264
Sb21 0.00054 0.00055 -0.00272
Sb22 -0.00172 -0.00418 0.00175
Sb23 0.00966 -0.00971 -0.00815
Sb24 0.00203 -0.00602 0.00174

O23 moved by -0.00133 -0.01494 -0.00001
O1 0.00076 -0.00083 0.00175
O2 0.00126 -0.00063 -0.00327
O3 0.00185 0.00229 0.00208
O4 0.00187 -0.00095 -0.00637
O5 0.00129 0.00037 -0.00397
O6 0.00362 0.00582 0.00198
O7 -0.00182 0.00883 0.00164
O8 -0.03290 -0.00425 0.00959
O9 0.00002 0.00166 -0.00132
O10 -0.00290 0.00069 -0.00013
O11 -0.00050 -0.00622 0.00162
O12 -0.00297 -0.00319 0.00339
O13 0.00033 0.00080 0.00248
O14 0.00105 -0.00058 0.00151
O15 -0.00132 -0.00010 0.00114
O16 -0.00043 -0.00275 -0.00048
O17 0.00060 -0.00004 -0.00141
O18 -0.00074 -0.00176 -0.00126
O19 -0.00451 -0.00397 0.00085
O20 0.01719 -0.00293 0.00898
O21 -0.00172 -0.00309 0.00028
O22 -0.00895 0.00383 -0.01424
O23 -0.00175 0.37381 -0.02255
O24 -0.00225 0.00057 0.00130
O25 0.00128 0.00238 0.00030
O26 -0.00227 -0.00114 0.00064
O27 -0.00003 0.00124 -0.00111
O28 0.00343 0.00060 -0.00041
O29 -0.00169 -0.00125 -0.00136
O30 0.00342 -0.00140 0.00287
O31 0.00729 -0.00102 0.00522
O32 -0.00286 -0.00755 -0.00223
O33 0.00262 -0.03258 -0.01547
O34 -0.00028 -0.00549 -0.00025
O35 0.00157 0.00548 0.00089
O36 0.01336 0.00454 -0.01912
O37 0.00111 -0.00457 0.00092
O38 -0.00004 -0.00252 0.00245
Zn1 -0.00135 0.00049 0.00341
Zn2 -0.00062 0.00018 0.00091
Sb1 -0.00189 -0.00588 0.01623
Sb2 -0.00168 -0.00778 -0.00392
Sb3 0.00261 -0.00175 -0.00403
Sb4 0.00116 0.00859 0.00171
Sb5 0.00192 -0.00441 -0.00680
Sb6 0.01322 -0.00011 -0.01114
Sb7 -0.00198 -0.00029 -0.00296
Sb8 0.01548 -0.12940 0.09541
Sb9 -0.00185 0.00318 0.00116
Sb10 -0.00391 -0.00419 0.00146
Sb11 -0.00108 0.00162 -0.00164
Sb12 0.00279 0.01106 -0.00007
Sb13 0.00333 -0.00274 0.00458
Sb14 0.00090 -0.00219 0.00302
Sb15 0.00997 0.01299 -0.00084
Sb16 -0.00619 0.00535 -0.00998
Sb17 0.00403 0.00242 0.00609
Sb18 -0.00577 -0.22045 -0.05614
Sb19 0.00050 -0.00185 0.00086
Sb20 -0.01137 -0.00164 -0.00122
Sb21 0.00090 -0.00184 0.00165
Sb22 -0.00380 0.00367 -0.00308
Sb23 -0.01065 0.00821 0.01065
Sb24 0.00135 0.00271 -0.00227

O23 moved by 0.00375 0.00517 0.01357
O1 -0.00020 0.00021 0.00279
O2 0.00114 0.00040 -0.00118
O3 0.00246 0.00047 0.00822
O4 0.00223 -0.00121 0.00091
O5 -0.00556 -0.00053 0.00135
O6 -0.00112 -0.00205 -0.00053
O7 -0.00005 -0.00184 -0.00127
O8 -0.00128 0.00372 -0.00626
O9 -0.00030 0.00018 -0.00154
O10 -0.00113 0.00050 0.00014
O11 -0.00018 0.00005 -0.00025
O12 -0.00104 0.00047 0.00011
O13 -0.00128 0.00041 -0.00094
O14 0.00104 -0.00100 0.00154
O15 -0.00377 -0.00203 0.00426
O16 -0.00064 0.00179 0.00023
O17 0.00549 0.00368 0.00565
O18 -0.00078 -0.00238 -0.00091
O19 0.00159 -0.00015 -0.00088
O20 -0.00687 -0.00292 -0.00445
O21 0.00037 0.00011 0.00086
O22 0.01107 0.00923 0.01345
O23 -0.00473 -0.12075 -0.13070
O24 0.00605 0.00004 -0.00167
O25 0.00259 0.00326 0.00247
O26 -0.00211 0.00422 0.00012
O27 -0.00007 0.00134 0.00165
O28 -0.00277 0.00267 -0.00162
O29 -0.00102 -0.00189 0.00063
O30 0.00235 -0.00005 0.00062
O31 0.00143 0.00024 -0.00063
O32 -0.00013 -0.00139 0.00133
O33 -0.00151 0.01694 -0.00854
O34 0.00298 -0.00088 -0.00010
O35 0.00204 0.00180 -0.00328
O36 -0.01023 0.00689 0.00821
O37 -0.00049 0.00129 -0.00134
O38 -0.00106 -0.00089 0.00147
Zn1 -0.00194 -0.00181 0.00001
Zn2 -0.00048 -0.00121 0.00093
Sb1 0.00129 0.00370 -0.00432
Sb2 0.00149 -0.00022 0.00091
Sb3 0.00129 0.00047 -0.00102
Sb4 0.00237 0.00097 0.00088
Sb5 0.00410 0.00641 -0.01012
Sb6 0.00270 0.00109 -0.00021
Sb7 -0.00297 0.00066 -0.00530
Sb8 0.00701 -0.05072 0.06818
Sb9 -0.00064 0.00274 -0.00144
Sb10 -0.00170 -0.00171 0.00207
Sb11 -0.00051 0.00230 -0.00049
Sb12 -0.00165 0.00072 0.00201
Sb13 -0.00658 -0.00798 -0.00103
Sb14 0.00165 -0.00135 -0.00183
Sb15 0.00032 -0.00198 -0.00176
Sb16 -0.00235 0.00167 0.00223
Sb17 -0.00947 -0.00259 -0.00031
Sb18 0.00455 0.14175 0.06161
Sb19 -0.00086 -0.00453 -0.00201
Sb20 0.00582 -0.00022 0.00221
Sb21 0.00077 -0.00066 -0.00265
Sb22 -0.00214 -0.00044 0.00078
Sb23 0.00188 -0.00416 -0.00080
Sb24 0.00151 -0.00285 0.00156

O23 moved by -0.00375 -0.00517 -0.01357
O1 0.00214 -0.00005 -0.00007
O2 0.00113 0.00031 -0.00467
O3 0.00133 0.00388 -0.00479
O4 0.00186 -0.00134 -0.00628
O5 0.00073 -0.00049 -0.00256
O6 0.00171 0.00152 0.00189
O7 -0.00008 0.00243 -0.00173
O8 -0.00165 -0.00370 0.00639
O9 -0.00088 0.00066 -0.00259
O10 -0.00011 -0.00034 0.00154
O11 0.00051 -0.00130 0.00060
O12 0.00096 0.00116 -0.00171
O13 -0.00254 0.00066 -0.00369
O14 0.00094 -0.00124 -0.00084
O15 0.00165 0.00133 -0.00241
O16 -0.00108 -0.00226 -0.00203
O17 -0.00078 -0.00114 -0.00292
O18 -0.00121 0.00026 -0.00240
O19 -0.00217 -0.00135 0.00033
O20 0.00216 0.00512 0.00637
O21 -0.00008 0.00006 0.00127
O22 -0.00775 -0.01089 -0.01192
O23 0.00542 0.10936 0.13427
O24 -0.00664 -0.00007 0.00295
O25 0.00108 0.00190 0.00023
O26 -0.00133 -0.00222 0.00159
O27 -0.00032 0.00063 -0.00115
O28 -0.00052 0.00085 0.00116
O29 -0.00217 -0.00165 -0.00137
O30 0.00190 -0.00007 0.00131
O31 0.00357 0.00004 0.00426
O32 -0.00104 -0.00272 0.00062
O33 0.00095 -0.01592 0.00938
O34 0.00076 -0.00177 0.00074
O35 0.00236 0.00864 -0.00400
O36 0.00827 -0.00734 -0.00900
O37 0.00014 -0.00080 0.00120
O38 0.00024 -0.00082 0.00122
Zn1 -0.00002 0.00103 0.00482
Zn2 -0.00156 -0.00415 0.00174
Sb1 -0.00338 -0.00080 0.00995
Sb2 -0.00019 -0.00334 -0.00581
Sb3 0.00165 -0.00093 0.00253
Sb4 0.00043 0.00148 0.00361
Sb5 -0.00143 -0.00602 0.00226
Sb6 0.00156 0.00009 -0.00182
Sb7 -0.00232 -0.00033 -0.00121
Sb8 -0.00385 0.04893 -0.06755
Sb9 -0.00412 0.00106 0.00463
Sb10 0.00025 -0.00233 0.00519
Sb11 -0.00092 0.00130 0.00068
Sb12 0.00181 0.00332 0.00057
Sb13 0.00459 0.00291 0.00028
Sb14 0.00125 -0.00062 0.00263
Sb15 0.00257 0.00316 -0.00367
Sb16 -0.00067 0.00081 -0.00266
Sb17 0.00342 0.00219 0.00458
Sb18 -0.00330 -0.12998 -0.06716
Sb19 0.00133 -0.00092 0.00064
Sb20 -0.00288 0.00029 -0.00601
Sb21 0.00067 -0.00060 0.00157
Sb22 -0.00338 -0.00010 -0.00212
Sb23 -0.00280 0.00269 0.00324
Sb24 0.00186 -0.00046 -0.00210

O24 moved by 0.01500 0.00001 0.00000
O1 0.00147 0.00023 -0.00154
O2 -0.00009 0.00177 -0.00587
O3 0.00202 0.00270 -0.00095
O4 0.00373 -0.00132 -0.00837
O5 -0.00173 -0.00086 -0.00191
O6 -0.01895 -0.00506 0.00550
O7 -0.00047 0.00056 -0.00241
O8 -0.00287 -0.00007 0.00498
O9 -0.00184 -0.00028 -0.00322
O10 -0.01503 0.01511 -0.00616
O11 -0.00272 0.00241 -0.00224
O12 -0.00149 0.00187 -0.00201
O13 -0.00142 0.00087 -0.00322
O14 0.00154 -0.00294 -0.00280
O15 0.00131 0.00171 -0.00456
O16 0.00032 -0.00157 -0.00278
O17 -0.00229 -0.00552 -0.02563
O18 -0.00131 0.00063 -0.00278
O19 0.00132 0.00081 -0.00229
O20 -0.00378 0.00148 0.00500
O21 -0.00096 -0.00138 0.00185
O22 0.00442 -0.00230 -0.00027
O23 0.00564 -0.00073 0.00664
O24 -0.30351 0.03363 0.14187
O25 -0.00232 0.00201 -0.00085
O26 0.00085 -0.02904 0.00506
O27 -0.00138 -0.00078 -0.00037
O28 0.01022 0.01681 0.00072
O29 -0.00384 -0.00318 -0.00287
O30 -0.00133 0.00016 0.00233
O31 0.00017 -0.00035 0.00482
O32 0.00434 -0.00200 -0.00003
O33 0.00507 -0.00016 0.00232
O34 0.00317 -0.00393 -0.00060
O35 0.00242 0.00812 -0.00378
O36 -0.00218 -0.00049 -0.00063
O37 0.00133 0.00130 0.00213
O38 0.00014 -0.00149 0.00318
Zn1 -0.00177 -0.00031 0.00617
Zn2 -0.00249 -0.00353 0.00216
Sb1 -0.00200 0.00149 0.00509
Sb2 0.10713 -0.03604 -0.09434
Sb3 0.00177 -0.00027 0.00264
Sb4 0.00243 -0.00019 0.00588
Sb5 0.00034 -0.00445 0.00129
Sb6 0.01268 -0.00092 0.00288
Sb7 0.00608 -0.00561 0.00093
Sb8 -0.00327 -0.00023 -0.00285
Sb9 -0.00249 0.00097 0.00579
Sb10 -0.00089 -0.00305 0.00762
Sb11 0.00034 0.00197 0.00047
Sb12 -0.00259 0.00228 0.00166
Sb13 0.20420 0.00391 -0.02774
Sb14 0.00282 0.00007 0.00269
Sb15 -0.00497 0.01134 -0.00982
Sb16 0.00415 -0.00047 -0.00497
Sb17 -0.00634 0.00271 0.00849
Sb18 -0.00249 0.00178 -0.00696
Sb19 0.01180 0.00435 0.00246
Sb20 0.00636 0.00611 -0.00341
Sb21 -0.00149 0.00343 0.00581
Sb22 -0.00115 0.00239 -0.00519
Sb23 -0.01214 -0.00455 -0.00543
Sb24 0.00405 -0.01193 0.00042

O24 moved by -0.01500 -0.00001 0.00000
O1 0.00048 -0.00008 0.00427
O2 0.00232 -0.00105 0.00002
O3 0.00180 0.00162 0.00445
O4 0.00037 -0.00123 0.00291
O5 -0.00308 -0.00016 0.00068
O6 0.01950 0.00436 -0.00440
O7 0.00032 0.00009 -0.00056
O8 -0.00029 0.00004 -0.00478
O9 0.00068 0.00113 -0.00090
O10 0.01385 -0.01487 0.00756
O11 0.00302 -0.00368 0.00259
O12 0.00137 -0.00026 0.00043
O13 -0.00238 0.00020 -0.00137
O14 0.00044 0.00070 0.00350
O15 -0.00343 -0.00240 0.00635
O16 -0.00205 0.00106 0.00098
O17 0.00699 0.00795 0.02772
O18 -0.00069 -0.00275 -0.00053
O19 -0.00187 -0.00231 0.00173
O20 -0.00093 0.00072 -0.00305
O21 0.00120 0.00147 0.00026
O22 -0.00138 0.00026 0.00128
O23 -0.00614 -0.00373 -0.00299
O24 0.28746 -0.03278 -0.14155
O25 0.00594 0.00313 0.00353
O26 -0.00418 0.03057 -0.00334
O27 0.00091 0.00272 0.00090
O28 -0.01364 -0.01347 -0.00104
O29 0.00069 -0.00034 0.00217
O30 0.00558 -0.00027 -0.00039
O31 0.00483 0.00058 -0.00114
O32 -0.00547 -0.00213 0.00195
O33 -0.00558 0.00140 -0.00145
O34 0.00059 0.00124 0.00127
O35 0.00199 0.00232 -0.00349
O36 0.00039 -0.00008 -0.00025
O37 -0.00165 -0.00085 -0.00225
O38 -0.00096 -0.00024 -0.00050
Zn1 -0.00021 -0.00048 -0.00131
Zn2 0.00045 -0.00181 0.00053
Sb1 -0.00012 0.00136 0.00060
Sb2 -0.10822 0.03382 0.09490
Sb3 0.00120 -0.00019 -0.00117
Sb4 0.00039 0.00269 -0.00139
Sb5 0.00222 0.00481 -0.00901
Sb6 -0.00820 0.00205 -0.00496
Sb7 -0.01128 0.00585 -0.00747
Sb8 0.00677 -0.00115 0.00438
Sb9 -0.00227 0.00283 -0.00258
Sb10 -0.00060 -0.00099 -0.00036
Sb11 -0.00178 0.00161 -0.00028
Sb12 0.00274 0.00182 0.00089
Sb13 -0.18832 -0.01033 0.02353
Sb14 0.00008 -0.00203 -0.00187
Sb15 0.00784 -0.01003 0.00435
Sb16 -0.00710 0.00301 0.00448
Sb17 0.00038 -0.00311 -0.00425
Sb18 0.00467 0.00299 0.00081
Sb19 -0.01119 -0.00975 -0.00391
Sb20 -0.00333 -0.00593 -0.00043
Sb21 0.00292 -0.00465 -0.00680
Sb22 -0.00443 -0.00289 0.00383
Sb23 0.01116 0.00311 0.00788
Sb24 -0.00076 0.00852 -0.00097

O24 moved by 0.00133 0.01494 0.00001
O1 0.00056 -0.00008 0.00005
O2 0.00208 -0.00039 -0.00372
O3 0.00164 0.00205 0.00132
O4 0.00136 -0.00188 -0.00067
O5 -0.00260 -0.00059 0.00073
O6 0.00208 0.00555 0.01470
O7 -0.00010 0.00025 -0.00136
O8 -0.00256 -0.00054 0.00029
O9 0.00024 0.00112 -0.00149
O10 0.00493 -0.00289 -0.01087
O11 -0.00050 -0.00058 -0.00058
O12 -0.00013 0.00114 -0.00075
O13 -0.00175 0.00064 -0.00231
O14 0.00055 -0.00019 0.00067
O15 -0.00089 -0.00030 0.00016
O16 -0.00109 0.00027 -0.00094
O17 -0.00221 -0.00158 0.00618
O18 -0.00096 -0.00071 -0.00166
O19 0.00148 0.00032 -0.00156
O20 -0.00101 0.00099 0.00031
O21 0.00092 0.00319 0.00149
O22 0.00136 -0.00084 0.00129
O23 -0.00016 -0.00265 0.00262
O24 0.00724 -0.04909 -0.03738
O25 0.00211 -0.00019 0.00270
O26 -0.01614 0.00464 0.00198
O27 -0.00528 0.00138 0.00451
O28 0.00567 0.00435 -0.00406
O29 0.00254 0.00029 0.00439
O30 0.00167 0.00136 -0.00005
O31 0.00276 0.00405 0.00114
O32 -0.00147 -0.00087 0.00117
O33 0.00069 0.00005 -0.00043
O34 0.00148 -0.00045 0.00079
O35 0.00277 0.00557 -0.00393
O36 0.00001 -0.00042 0.00062
O37 -0.00007 0.00284 0.00040
O38 -0.00063 0.00019 0.00000
Zn1 -0.00096 0.00023 0.00208
Zn2 -0.00085 -0.00376 0.00140
Sb1 -0.00119 0.00179 0.00083
Sb2 -0.02277 0.02895 0.03116
Sb3 0.00124 -0.00078 0.00057
Sb4 0.00142 0.00052 0.00261
Sb5 0.00142 0.00027 -0.00284
Sb6 0.00394 0.00203 -0.00024
Sb7 -0.00306 0.00482 -0.00256
Sb8 0.00202 0.00113 0.00065
Sb9 -0.00204 0.00166 0.00213
Sb10 -0.00081 -0.00228 0.00318
Sb11 -0.00134 -0.00054 0.00079
Sb12 -0.00067 0.00035 0.00147
Sb13 0.02177 0.01637 -0.00326
Sb14 0.00048 -0.00001 -0.00148
Sb15 0.00196 -0.00385 -0.00055
Sb16 -0.00365 -0.00302 0.00113
Sb17 -0.00219 -0.00087 0.00051
Sb18 0.00063 0.00210 -0.00348
Sb19 0.00014 -0.00141 -0.01079
Sb20 -0.00234 -0.00495 -0.00289
Sb21 0.00322 -0.00045 -0.00167
Sb22 -0.00079 -0.00415 0.00107
Sb23 -0.00249 -0.00236 0.00015
Sb24 0.00027 -0.00778 0.00430

O24 moved by -0.00133 -0.01494 -0.00001
O1 0.00137 0.00023 0.00267
O2 0.00020 0.00108 -0.00212
O3 0.00216 0.00227 0.00220
O4 0.00274 -0.00066 -0.00475
O5 -0.00221 -0.00042 -0.00195
O6 -0.00153 -0.00618 -0.01315
O7 -0.00005 0.00039 -0.00161
O8 -0.00057 0.00050 -0.00014
O9 -0.00144 -0.00027 -0.00264
O10 -0.00618 0.00313 0.01264
O11 0.00081 -0.00070 0.00095
O12 0.00002 0.00046 -0.00083
O13 -0.00205 0.00043 -0.00228
O14 0.00143 -0.00203 0.00005
O15 -0.00128 -0.00043 0.00173
O16 -0.00064 -0.00079 -0.00085
O17 0.00697 0.00421 -0.00338
O18 -0.00104 -0.00143 -0.00164
O19 -0.00209 -0.00184 0.00102
O20 -0.00364 0.00120 0.00163
O21 -0.00061 -0.00301 0.00065
O22 0.00169 -0.00121 -0.00029
O23 -0.00037 -0.00184 0.00101
O24 -0.00688 0.05010 0.03929
O25 0.00157 0.00538 0.00001
O26 0.01289 -0.00272 -0.00037
O27 0.00498 0.00060 -0.00407
O28 -0.00909 -0.00086 0.00362
O29 -0.00579 -0.00384 -0.00520
O30 0.00258 -0.00149 0.00197
O31 0.00226 -0.00369 0.00253
O32 0.00031 -0.00324 0.00076
O33 -0.00124 0.00122 0.00127
O34 0.00227 -0.00224 -0.00010
O35 0.00165 0.00482 -0.00334
O36 -0.00178 -0.00016 -0.00149
O37 -0.00030 -0.00234 -0.00053
O38 -0.00021 -0.00190 0.00267
Zn1 -0.00101 -0.00101 0.00274
Zn2 -0.00118 -0.00157 0.00128
Sb1 -0.00095 0.00106 0.00486
Sb2 0.02447 -0.03323 -0.03692
Sb3 0.00171 0.00032 0.00090
Sb4 0.00138 0.00199 0.00186
Sb5 0.00123 0.00021 -0.00501
Sb6 0.00043 -0.00086 -0.00186
Sb7 -0.00226 -0.00446 -0.00398
Sb8 0.00148 -0.00251 0.00093
Sb9 -0.00269 0.00216 0.00102
Sb10 -0.00066 -0.00177 0.00407
Sb11 -0.00007 0.00415 -0.00059
Sb12 0.00085 0.00375 0.00108
Sb13 -0.02509 -0.02164 0.00264
Sb14 0.00243 -0.00200 0.00229
Sb15 0.00093 0.00503 -0.00487
Sb16 0.00057 0.00552 -0.00156
Sb17 -0.00377 0.00052 0.00374
Sb18 0.00151 0.00270 -0.00265
Sb19 0.00029 -0.00419 0.00949
Sb20 0.00525 0.00503 -0.00100
Sb21 -0.00180 -0.00087 0.00059
Sb22 -0.00470 0.00359 -0.00239
Sb23 0.00157 0.00087 0.00231
Sb24 0.00315 0.00448 -0.00491

O24 moved by 0.00375 0.00517 0.01357
O1 0.00260 -0.00006 0.00603
O2 -0.00039 0.00031 0.00320
O3 0.00140 0.00203 0.00152
O4 0.00060 -0.00138 0.00075
O5 -0.00283 -0.00007 0.00204
O6 0.00688 0.01980 0.02398
O7 0.00046 0.00020 -0.00027
O8 0.00041 -0.00031 -0.00156
O9 0.00105 0.00131 -0.00065
O10 0.00023 -0.01180 0.01270
O11 0.00214 -0.00402 0.00177
O12 0.00139 -0.00042 0.00087
O13 -0.00203 0.00043 -0.00166
O14 0.00023 0.00060 0.00193
O15 0.00034 -0.00027 0.00061
O16 -0.00160 0.00038 0.00054
O17 -0.01930 0.00393 0.02032
O18 -0.00076 -0.00160 -0.00109
O19 -0.00143 -0.00143 0.00002
O20 -0.00062 0.00078 -0.00239
O21 -0.00025 0.00167 -0.00009
O22 0.00109 -0.00059 0.00169
O23 -0.00122 -0.00247 0.00161
O24 0.06918 -0.05655 -0.20148
O25 0.00287 0.00290 0.00335
O26 -0.00878 0.00609 -0.00204
O27 -0.00634 0.00239 0.00555
O28 -0.00184 -0.00016 -0.00585
O29 0.00371 0.00068 0.00521
O30 0.00243 0.00112 -0.00085
O31 0.00172 0.00183 -0.00195
O32 -0.00158 -0.00180 0.00045
O33 -0.00034 -0.00011 -0.00109
O34 0.00122 -0.00053 0.00082
O35 0.00213 0.00511 -0.00425
O36 0.00093 -0.00013 0.00121
O37 -0.00085 -0.00029 -0.00127
O38 -0.00029 -0.00039 0.00015
Zn1 0.00082 -0.00028 0.00036
Zn2 -0.00088 -0.00302 0.00166
Sb1 -0.00122 0.00127 -0.00100
Sb2 -0.07821 0.04018 0.13985
Sb3 0.00128 -0.00029 -0.00124
Sb4 0.00013 0.00295 -0.00264
Sb5 0.00115 0.00031 -0.00207
Sb6 -0.00535 0.00439 -0.00646
Sb7 -0.00505 0.00253 -0.01365
Sb8 0.00179 0.00035 0.00126
Sb9 -0.00324 0.00247 0.00075
Sb10 -0.00087 -0.00196 0.00106
Sb11 -0.00227 0.00003 0.00004
Sb12 0.00093 0.00183 0.00107
Sb13 0.03647 0.00255 0.01532
Sb14 -0.00077 -0.00121 -0.00327
Sb15 0.00256 -0.00160 0.00016
Sb16 -0.00178 0.00009 0.00404
Sb17 -0.00136 -0.00120 -0.00127
Sb18 0.00079 0.00176 -0.00294
Sb19 0.00014 -0.00822 -0.01156
Sb20 -0.00534 -0.00948 0.00141
Sb21 0.00511 -0.00269 -0.00202
Sb22 -0.00191 -0.00076 0.00280
Sb23 0.00008 -0.00039 0.00361
Sb24 0.00440 0.00324 0.00488

O24 moved by -0.00375 -0.00517 -0.01357
O1 -0.00069 0.00020 -0.00330
O2 0.00268 0.00038 -0.00906
O3 0.00241 0.00229 0.00203
O4 0.00350 -0.00117 -0.00614
O5 -0.00199 -0.00094 -0.00324
O6 -0.00612 -0.01976 -0.02181
O7 -0.00060 0.00043 -0.00270
O8 -0.00350 0.00026 0.00168
O9 -0.00225 -0.00047 -0.00347
O10 -0.00152 0.01175 -0.01084
O11 -0.00181 0.00270 -0.00141
O12 -0.00148 0.00202 -0.00244
O13 -0.00177 0.00063 -0.00292
O14 0.00175 -0.00283 -0.00119
O15 -0.00253 -0.00047 0.00133
O16 -0.00014 -0.00088 -0.00233
O17 0.02452 -0.00141 -0.01798
O18 -0.00124 -0.00055 -0.00220
O19 0.00085 -0.00009 -0.00058
O20 -0.00402 0.00141 0.00426
O21 0.00055 -0.00152 0.00221
O22 0.00194 -0.00145 -0.00070
O23 0.00066 -0.00203 0.00198
O24 -0.06221 0.05519 0.19572
O25 0.00082 0.00226 -0.00065
O26 0.00533 -0.00384 0.00375
O27 0.00606 -0.00041 -0.00512
O28 -0.00146 0.00365 0.00534
O29 -0.00695 -0.00422 -0.00599
O30 0.00185 -0.00125 0.00278
O31 0.00327 -0.00156 0.00554
O32 0.00039 -0.00231 0.00150
O33 -0.00022 0.00138 0.00190
O34 0.00251 -0.00213 -0.00015
O35 0.00228 0.00528 -0.00302
O36 -0.00267 -0.00043 -0.00209
O37 0.00048 0.00077 0.00112
O38 -0.00055 -0.00133 0.00254
Zn1 -0.00281 -0.00051 0.00446
Zn2 -0.00114 -0.00231 0.00100
Sb1 -0.00092 0.00159 0.00668
Sb2 0.07291 -0.04239 -0.13802
Sb3 0.00167 -0.00017 0.00270
Sb4 0.00266 -0.00045 0.00709
Sb5 0.00151 0.00019 -0.00585
Sb6 0.00964 -0.00317 0.00432
Sb7 -0.00030 -0.00218 0.00716
Sb8 0.00172 -0.00172 0.00036
Sb9 -0.00149 0.00135 0.00237
Sb10 -0.00060 -0.00208 0.00616
Sb11 0.00086 0.00358 0.00012
Sb12 -0.00076 0.00225 0.00150
Sb13 -0.03980 -0.00794 -0.01630
Sb14 0.00371 -0.00078 0.00406
Sb15 0.00040 0.00271 -0.00551
Sb16 -0.00129 0.00245 -0.00443
Sb17 -0.00457 0.00081 0.00549
Sb18 0.00136 0.00303 -0.00315
Sb19 0.00021 0.00270 0.01028
Sb20 0.00820 0.00943 -0.00511
Sb21 -0.00371 0.00140 0.00090
Sb22 -0.00361 0.00024 -0.00413
Sb23 -0.00097 -0.00108 -0.00115
Sb24 -0.00102 -0.00650 -0.00535

O25 moved by 0.01500 0.00001 0.00000
O1 -0.00458 -0.00604 0.00285
O2 0.00558 0.00744 -0.00948
O3 0.00483 0.00235 0.00141
O4 0.00543 -0.00131 -0.00512
O5 -0.01227 0.00173 0.00606
O6 0.00017 0.00038 0.00199
O7 -0.00063 -0.00001 -0.00172
O8 -0.00161 -0.00049 0.00243
O9 0.00014 0.02325 -0.00260
O10 -0.00062 -0.00012 0.00154
O11 -0.00037 0.00003 0.00080
O12 -0.00085 0.00185 -0.00144
O13 0.00034 0.00146 -0.00276
O14 0.00373 -0.00338 -0.00201
O15 0.00343 -0.00601 -0.00056
O16 0.00012 -0.00108 -0.00116
O17 0.03781 0.01201 0.03373
O18 0.00019 -0.00053 -0.00129
O19 -0.00079 -0.00101 0.00061
O20 -0.00220 0.00166 0.00212
O21 0.00103 -0.00066 0.00196
O22 0.00460 -0.00137 0.00151
O23 0.00054 -0.00176 0.00225
O24 -0.00440 0.00062 0.00264
O25 -0.13738 -0.03550 -0.07105
O26 -0.00025 -0.00261 0.00248
O27 0.01064 -0.00633 0.00202
O28 -0.00253 0.00152 -0.00026
O29 -0.00179 0.01671 -0.00335
O30 -0.00025 0.00106 -0.00110
O31 0.00152 0.00042 0.00201
O32 0.00086 -0.00217 0.00018
O33 0.00068 0.00047 -0.00006
O34 0.00230 -0.00259 0.00129
O35 0.00325 0.00431 -0.00440
O36 -0.00186 -0.00078 -0.00132
O37 -0.00044 0.00048 -0.00049
O38 -0.00022 -0.00003 -0.00149
Zn1 -0.00631 0.00077 0.00392
Zn2 -0.00229 -0.00210 0.00204
Sb1 0.00647 0.00261 0.00431
Sb2 0.00203 -0.00229 -0.00468
Sb3 0.00040 -0.00117 0.00164
Sb4 0.00624 -0.00037 0.00472
Sb5 -0.00285 0.00056 -0.00079
Sb6 0.00341 -0.00036 -0.00289
Sb7 0.04219 0.04494 0.01267
Sb8 0.00088 -0.00059 0.00025
Sb9 -0.00273 0.00463 0.00006
Sb10 -0.00782 -0.00445 0.00274
Sb11 0.00277 -0.00487 0.00573
Sb12 -0.00034 0.00277 0.00112
Sb13 0.00004 -0.00150 -0.01113
Sb14 0.01822 -0.02540 -0.00133
Sb15 -0.00080 0.00195 -0.00344
Sb16 -0.00018 0.00113 -0.00100
Sb17 -0.00588 0.00202 0.00069
Sb18 -0.00031 0.00213 -0.00428
Sb19 0.03929 -0.02090 0.03031
Sb20 0.00220 -0.00032 -0.00413
Sb21 -0.00931 0.00000 0.00324
Sb22 -0.00111 -0.00101 0.00018
Sb23 -0.00102 -0.00087 0.00335
Sb24 0.00263 -0.00125 -0.00150

O25 moved by -0.01500 -0.00001 0.00000
O1 0.00666 0.00622 -0.00011
O2 -0.00335 -0.00657 0.00378
O3 -0.00104 0.00198 0.00209
O4 -0.00139 -0.00124 -0.00028
O5 0.00762 -0.00277 -0.00735
O6 0.00042 -0.00089 -0.00063
O7 0.00049 0.00063 -0.00123
O8 -0.00153 0.00043 -0.00225
O9 -0.00132 -0.02271 -0.00147
O10 -0.00064 0.00027 0.00013
O11 0.00069 -0.00135 -0.00044
O12 0.00075 -0.00026 -0.00012
O13 -0.00416 -0.00041 -0.00182
O14 -0.00177 0.00115 0.00273
O15 -0.00570 0.00544 0.00245
O16 -0.00187 0.00058 -0.00063
O17 -0.03184 -0.00903 -0.03008
O18 -0.00219 -0.00161 -0.00201
O19 0.00021 -0.00049 -0.00117
O20 -0.00249 0.00056 -0.00024
O21 -0.00080 0.00081 0.00012
O22 -0.00159 -0.00066 -0.00052
O23 -0.00106 -0.00272 0.00140
O24 0.00387 -0.00064 -0.00144
O25 0.14085 0.04071 0.07253
O26 -0.00331 0.00453 -0.00084
O27 -0.01106 0.00813 -0.00136
O28 -0.00074 0.00200 -0.00023
O29 -0.00126 -0.02050 0.00261
O30 0.00456 -0.00119 0.00304
O31 0.00349 -0.00014 0.00160
O32 -0.00205 -0.00195 0.00176
O33 -0.00123 0.00078 0.00089
O34 0.00145 -0.00006 -0.00063
O35 0.00114 0.00613 -0.00287
O36 0.00009 0.00022 0.00043
O37 0.00011 -0.00002 0.00036
O38 -0.00060 -0.00169 0.00421
Zn1 0.00439 -0.00159 0.00092
Zn2 0.00026 -0.00325 0.00063
Sb1 -0.00865 0.00023 0.00133
Sb2 -0.00076 -0.00126 -0.00016
Sb3 0.00257 0.00073 -0.00020
Sb4 -0.00347 0.00292 -0.00032
Sb5 0.00554 -0.00014 -0.00707
Sb6 0.00094 0.00157 0.00077
Sb7 -0.04776 -0.04331 -0.01932
Sb8 0.00262 -0.00076 0.00131
Sb9 -0.00207 -0.00086 0.00315
Sb10 0.00639 0.00044 0.00450
Sb11 -0.00423 0.00849 -0.00561
Sb12 0.00051 0.00130 0.00144
Sb13 -0.00189 -0.00356 0.01041
Sb14 -0.01627 0.02324 0.00155
Sb15 0.00375 -0.00073 -0.00195
Sb16 -0.00284 0.00136 0.00062
Sb17 -0.00002 -0.00241 0.00359
Sb18 0.00249 0.00262 -0.00184
Sb19 -0.03880 0.01429 -0.03078
Sb20 0.00073 0.00036 0.00034
Sb21 0.01084 -0.00123 -0.00433
Sb22 -0.00446 0.00050 -0.00149
Sb23 0.00007 -0.00059 -0.00091
Sb24 0.00074 -0.00202 0.00100

O25 moved by 0.00133 0.01494 0.00001
O1 -0.00662 0.01232 -0.01375
O2 0.01456 -0.00067 -0.02442
O3 0.00162 0.00132 0.00262
O4 0.00300 -0.00442 -0.00099
O5 -0.00604 0.00060 0.00957
O6 0.00020 -0.00005 0.00130
O7 -0.00041 0.00346 -0.00222
O8 -0.00079 -0.00009 -0.00007
O9 0.00173 0.01336 -0.00032
O10 -0.00142 -0.00032 0.00026
O11 -0.00190 0.00364 -0.00334
O12 0.00056 0.00548 -0.00143
O13 0.00019 0.00210 -0.00278
O14 -0.00007 0.00081 0.00119
O15 -0.00884 0.00271 0.00179
O16 0.00036 -0.00213 -0.00291
O17 0.01696 -0.00845 0.01597
O18 -0.00032 0.00393 -0.00137
O19 0.00072 -0.00038 -0.00132
O20 -0.00151 0.00159 0.00390
O21 -0.00051 0.00642 0.00086
O22 0.00124 -0.00121 0.00276
O23 0.00000 -0.00201 0.00249
O24 -0.00117 -0.00270 0.00235
O25 -0.05218 -0.30822 0.02941
O26 -0.00896 -0.00343 -0.00356
O27 -0.01851 0.00483 0.00490
O28 -0.00195 0.00148 -0.00194
O29 0.01937 0.06018 -0.00256
O30 0.00061 0.00785 0.00019
O31 0.00162 0.00095 0.00242
O32 -0.00017 -0.00140 0.00035
O33 -0.00002 0.00011 -0.00120
O34 0.00223 -0.00259 0.00078
O35 0.00241 0.00704 -0.00287
O36 -0.00045 -0.00092 0.00267
O37 -0.00016 0.00165 -0.00087
O38 0.00118 0.00156 -0.00203
Zn1 -0.00824 0.00516 0.00377
Zn2 -0.00176 -0.00481 0.00205
Sb1 0.00472 0.00063 -0.00364
Sb2 0.00163 -0.00153 -0.00368
Sb3 -0.00102 -0.00727 0.00061
Sb4 0.00236 -0.00322 0.01715
Sb5 0.00406 0.00107 -0.00749
Sb6 0.00296 -0.00343 -0.00058
Sb7 0.04747 0.16903 0.03212
Sb8 0.00084 -0.00033 0.00136
Sb9 0.00834 -0.00017 0.00456
Sb10 -0.00420 -0.00614 0.00178
Sb11 -0.00412 -0.01945 -0.00016
Sb12 -0.00085 0.00177 0.00275
Sb13 -0.00147 0.00304 -0.00642
Sb14 -0.01082 -0.00539 -0.01170
Sb15 0.00209 -0.00126 -0.00098
Sb16 -0.00164 -0.00482 -0.00353
Sb17 -0.00352 0.00306 0.00084
Sb18 0.00031 0.00293 -0.00521
Sb19 -0.00146 0.06833 -0.04193
Sb20 0.00116 0.00091 -0.00417
Sb21 0.00762 0.00373 -0.00032
Sb22 -0.00126 -0.00389 -0.00057
Sb23 -0.00203 -0.00094 0.00405
Sb24 0.00222 -0.00139 0.00353

O25 moved by -0.00133 -0.01494 -0.00001
O1 0.00841 -0.01174 0.01601
O2 -0.01200 0.00139 0.01826
O3 0.00217 0.00297 0.00092
O4 0.00111 0.00184 -0.00441
O5 0.00113 -0.00155 -0.01079
O6 0.00038 -0.00047 0.00006
O7 0.00026 -0.00272 -0.00077
O8 -0.00234 0.00006 0.00020
O9 -0.00300 -0.01217 -0.00387
O10 0.00015 0.00048 0.00139
O11 0.00219 -0.00487 0.00364
O12 -0.00065 -0.00381 -0.00016
O13 -0.00397 -0.00101 -0.00182
O14 0.00205 -0.00301 -0.00046
O15 0.00652 -0.00337 0.00015
O16 -0.00207 0.00158 0.00110
O17 -0.01221 0.01073 -0.01322
O18 -0.00171 -0.00600 -0.00195
O19 -0.00130 -0.00113 0.00076
O20 -0.00314 0.00061 -0.00195
O21 0.00077 -0.00619 0.00125
O22 0.00179 -0.00083 -0.00171
O23 -0.00053 -0.00247 0.00117
O24 0.00068 0.00266 -0.00111
O25 0.04839 0.30457 -0.03185
O26 0.00543 0.00541 0.00521
O27 0.01812 -0.00290 -0.00428
O28 -0.00133 0.00205 0.00144
O29 -0.02319 -0.06616 0.00204
O30 0.00369 -0.00793 0.00183
O31 0.00339 -0.00067 0.00124
O32 -0.00100 -0.00270 0.00158
O33 -0.00052 0.00114 0.00202
O34 0.00152 -0.00012 -0.00008
O35 0.00198 0.00339 -0.00439
O36 -0.00130 0.00034 -0.00349
O37 -0.00019 -0.00114 0.00074
O38 -0.00207 -0.00328 0.00477
Zn1 0.00619 -0.00585 0.00106
Zn2 -0.00025 -0.00055 0.00062
Sb1 -0.00682 0.00215 0.00924
Sb2 -0.00034 -0.00203 -0.00117
Sb3 0.00392 0.00672 0.00090
Sb4 0.00041 0.00571 -0.01251
Sb5 -0.00137 -0.00058 -0.00040
Sb6 0.00140 0.00455 -0.00151
Sb7 -0.04676 -0.15412 -0.03657
Sb8 0.00265 -0.00103 0.00022
Sb9 -0.01293 0.00398 -0.00139
Sb10 0.00269 0.00201 0.00545
Sb11 0.00290 0.02296 0.00042
Sb12 0.00101 0.00233 -0.00018
Sb13 -0.00050 -0.00815 0.00572
Sb14 0.01336 0.00256 0.01226
Sb15 0.00083 0.00245 -0.00440
Sb16 -0.00147 0.00724 0.00302
Sb17 -0.00245 -0.00335 0.00338
Sb18 0.00184 0.00185 -0.00096
Sb19 0.00440 -0.07685 0.04419
Sb20 0.00175 -0.00084 0.00033
Sb21 -0.00612 -0.00502 -0.00073
Sb22 -0.00426 0.00333 -0.00084
Sb23 0.00108 -0.00056 -0.00158
Sb24 0.00117 -0.00190 -0.00401

O25 moved by 0.00375 0.00517 0.01357
O1 -0.00262 -0.01205 0.00156
O2 0.00437 -0.00652 -0.01578
O3 0.00322 0.00201 -0.00016
O4 0.00414 -0.00140 -0.00591
O5 -0.00395 0.00659 0.01308
O6 0.00121 0.00099 0.00298
O7 -0.00061 0.00576 -0.00243
O8 -0.00168 -0.00013 0.00267
O9 0.00050 0.02187 -0.00211
O10 0.00000 0.00015 0.00248
O11 0.00033 0.00018 0.00163
O12 -0.00022 0.00156 -0.00094
O13 -0.00051 0.00159 -0.00275
O14 0.00244 -0.00237 -0.00165
O15 -0.00209 -0.00050 -0.00230
O16 -0.00007 -0.00178 -0.00099
O17 0.03201 0.00598 0.02078
O18 -0.00005 0.00072 -0.00203
O19 -0.00157 -0.00128 0.00103
O20 -0.00123 0.00100 0.00498
O21 0.00269 -0.00107 0.00283
O22 -0.00003 -0.00108 0.00523
O23 0.00030 -0.00113 0.00283
O24 -0.00344 0.00059 0.00369
O25 -0.11197 -0.07854 -0.11749
O26 0.00322 -0.00100 0.00427
O27 0.00369 0.00248 -0.01093
O28 -0.00236 0.00176 0.00048
O29 0.00355 0.02814 -0.00933
O30 -0.00115 0.00157 -0.00100
O31 0.00191 0.00031 0.00382
O32 0.00065 -0.00221 0.00018
O33 0.00064 0.00112 0.00130
O34 0.00205 -0.00309 0.00190
O35 0.00305 0.00505 -0.00389
O36 0.00013 -0.00098 0.00515
O37 -0.00071 0.00052 0.00047
O38 0.00015 0.00045 -0.00225
Zn1 -0.00406 0.00140 0.00425
Zn2 -0.00219 -0.00279 0.00281
Sb1 0.00933 -0.00462 -0.00407
Sb2 0.00180 -0.00314 -0.00672
Sb3 0.00104 -0.00277 0.00299
Sb4 0.00532 0.00166 0.00209
Sb5 0.00089 0.00031 -0.00230
Sb6 0.00220 -0.00112 -0.00419
Sb7 0.04092 0.09832 0.04569
Sb8 0.00123 -0.00176 -0.00114
Sb9 -0.00374 0.00355 0.00442
Sb10 -0.00659 -0.00488 0.00284
Sb11 0.00271 -0.00888 0.00640
Sb12 0.00029 0.00351 0.00022
Sb13 -0.00132 -0.00281 -0.00962
Sb14 -0.00442 -0.02671 0.00294
Sb15 -0.00203 0.00203 -0.00473
Sb16 -0.00060 0.00158 -0.00321
Sb17 -0.00356 0.00293 0.00099
Sb18 -0.00004 0.00270 -0.00762
Sb19 0.03007 -0.03201 0.07266
Sb20 -0.00008 0.00094 -0.00757
Sb21 -0.00557 0.00061 0.00400
Sb22 -0.00043 -0.00133 -0.00114
Sb23 0.00030 -0.00045 0.00205
Sb24 0.00255 -0.00147 -0.00344

O25 moved by -0.00375 -0.00517 -0.01357
O1 0.00455 0.01230 0.00111
O2 -0.00211 0.00710 0.01001
O3 0.00058 0.00232 0.00368
O4 -0.00007 -0.00115 0.00054
O5 -0.00100 -0.00787 -0.01475
O6 -0.00063 -0.00151 -0.00163
O7 0.00046 -0.00517 -0.00052
O8 -0.00145 0.00008 -0.00253
O9 -0.00170 -0.02119 -0.00201
O10 -0.00127 -0.00001 -0.00082
O11 -0.00001 -0.00150 -0.00127
O12 0.00013 0.00002 -0.00062
O13 -0.00330 -0.00053 -0.00183
O14 -0.00049 0.00016 0.00238
O15 -0.00002 -0.00024 0.00418
O16 -0.00167 0.00128 -0.00080
O17 -0.02632 -0.00328 -0.01786
O18 -0.00195 -0.00286 -0.00126
O19 0.00099 -0.00023 -0.00159
O20 -0.00345 0.00121 -0.00310
O21 -0.00243 0.00123 -0.00073
O22 0.00311 -0.00096 -0.00427
O23 -0.00082 -0.00336 0.00081
O24 0.00297 -0.00062 -0.00244
O25 0.11385 0.08284 0.12065
O26 -0.00678 0.00297 -0.00265
O27 -0.00419 -0.00042 0.01144
O28 -0.00092 0.00176 -0.00098
O29 -0.00680 -0.03201 0.00875
O30 0.00545 -0.00169 0.00296
O31 0.00309 -0.00004 -0.00021
O32 -0.00182 -0.00190 0.00176
O33 -0.00119 0.00013 -0.00048
O34 0.00170 0.00043 -0.00123
O35 0.00135 0.00538 -0.00338
O36 -0.00190 0.00042 -0.00607
O37 0.00036 -0.00005 -0.00061
O38 -0.00099 -0.00218 0.00496
Zn1 0.00214 -0.00221 0.00057
Zn2 0.00017 -0.00255 -0.00014
Sb1 -0.01158 0.00753 0.00979
Sb2 -0.00050 -0.00041 0.00186
Sb3 0.00191 0.00234 -0.00155
Sb4 -0.00257 0.00086 0.00232
Sb5 0.00176 0.00013 -0.00553
Sb6 0.00215 0.00233 0.00208
Sb7 -0.04505 -0.09427 -0.05285
Sb8 0.00227 0.00042 0.00271
Sb9 -0.00101 0.00025 -0.00128
Sb10 0.00514 0.00085 0.00439
Sb11 -0.00413 0.01246 -0.00624
Sb12 -0.00012 0.00057 0.00234
Sb13 -0.00061 -0.00226 0.00891
Sb14 0.00656 0.02451 -0.00261
Sb15 0.00497 -0.00084 -0.00066
Sb16 -0.00245 0.00091 0.00281
Sb17 -0.00239 -0.00332 0.00326
Sb18 0.00222 0.00206 0.00153
Sb19 -0.02881 0.02453 -0.07318
Sb20 0.00302 -0.00091 0.00382
Sb21 0.00714 -0.00184 -0.00509
Sb22 -0.00511 0.00081 -0.00019
Sb23 -0.00124 -0.00102 0.00042
Sb24 0.00082 -0.00181 0.00294

O26 moved by 0.01500 0.00001 0.00000
O1 0.00145 -0.00039 0.00331
O2 0.00050 -0.00017 -0.00046
O3 0.00227 0.00239 0.00116
O4 0.00148 0.00020 -0.00793
O5 -0.00320 -0.00066 0.00087
O6 -0.00078 -0.00127 0.00021
O7 -0.00047 0.00068 -0.00056
O8 -0.00503 0.00081 0.00262
O9 0.00213 0.00180 -0.00094
O10 -0.00075 0.00057 -0.00034
O11 -0.00072 -0.00082 0.00028
O12 -0.00042 0.00045 -0.00041
O13 -0.00181 0.00046 -0.00232
O14 0.00081 -0.00341 -0.00193
O15 -0.00004 -0.00059 0.00057
O16 -0.00050 0.00001 -0.00066
O17 0.00308 -0.00870 0.01025
O18 -0.00020 -0.00147 -0.00146
O19 0.00353 0.00002 -0.00202
O20 -0.00347 0.00026 0.00136
O21 -0.00498 0.00314 -0.00240
O22 0.00160 -0.00112 0.00126
O23 -0.00046 -0.00168 0.00123
O24 0.00221 -0.01464 -0.00224
O25 0.00338 -0.00471 0.00921
O26 -0.08684 0.07331 -0.05400
O27 -0.00621 0.00161 0.00237
O28 0.00267 0.00194 0.00070
O29 0.00729 0.00539 0.01062
O30 0.00170 0.00128 0.00000
O31 0.00183 0.00025 0.00200
O32 0.01020 -0.00915 -0.00072
O33 0.01559 0.00011 0.00878
O34 0.00228 -0.00144 0.00025
O35 0.00247 0.00393 -0.00411
O36 -0.00140 -0.00026 0.00074
O37 0.00295 -0.00082 0.00081
O38 0.00185 -0.00135 -0.00062
Zn1 0.00021 -0.00153 0.00181
Zn2 -0.00155 -0.00007 0.00423
Sb1 0.00055 0.00105 0.00089
Sb2 -0.00180 -0.00158 0.00194
Sb3 0.00218 -0.00007 0.00027
Sb4 0.00171 0.00157 0.00005
Sb5 -0.00036 0.00038 -0.00251
Sb6 0.00445 0.00103 -0.00104
Sb7 -0.00342 0.00494 -0.00529
Sb8 0.00275 -0.00466 -0.00379
Sb9 -0.00359 0.00223 0.00180
Sb10 -0.00253 -0.00193 0.00445
Sb11 -0.00328 -0.00228 0.00131
Sb12 -0.00236 0.00172 0.00012
Sb13 0.01920 0.00714 0.00176
Sb14 -0.00264 -0.00018 -0.00281
Sb15 0.04238 -0.05240 0.03462
Sb16 0.00099 0.00263 0.00038
Sb17 -0.00411 -0.00017 0.00352
Sb18 0.00109 0.00303 -0.00447
Sb19 0.00443 -0.00485 -0.01929
Sb20 0.00302 0.00057 -0.00300
Sb21 0.00859 0.00008 0.00346
Sb22 -0.00423 0.00052 0.00007
Sb23 -0.01342 -0.00196 0.00377
Sb24 -0.00224 -0.00119 0.00231

O26 moved by -0.01500 -0.00001 0.00000
O1 0.00049 0.00054 -0.00057
O2 0.00178 0.00086 -0.00538
O3 0.00153 0.00193 0.00236
O4 0.00262 -0.00274 0.00251
O5 -0.00160 -0.00035 -0.00210
O6 0.00139 0.00075 0.00114
O7 0.00032 -0.00003 -0.00240
O8 0.00183 -0.00087 -0.00252
O9 -0.00335 -0.00097 -0.00320
O10 -0.00050 -0.00040 0.00202
O11 0.00105 -0.00047 0.00009
O12 0.00032 0.00115 -0.00116
O13 -0.00200 0.00060 -0.00226
O14 0.00116 0.00118 0.00265
O15 -0.00212 -0.00013 0.00131
O16 -0.00123 -0.00053 -0.00113
O17 0.00181 0.01133 -0.00750
O18 -0.00181 -0.00067 -0.00184
O19 -0.00419 -0.00154 0.00151
O20 -0.00120 0.00193 0.00053
O21 0.00525 -0.00302 0.00446
O22 0.00144 -0.00092 -0.00027
O23 -0.00008 -0.00277 0.00239
O24 -0.00280 0.01494 0.00347
O25 0.00031 0.01002 -0.00661
O26 0.08381 -0.06799 0.05504
O27 0.00586 0.00037 -0.00184
O28 -0.00591 0.00161 -0.00118
O29 -0.01061 -0.00907 -0.01155
O30 0.00261 -0.00143 0.00195
O31 0.00320 0.00001 0.00163
O32 -0.01130 0.00474 0.00272
O33 -0.01567 0.00115 -0.00762
O34 0.00147 -0.00125 0.00043
O35 0.00192 0.00648 -0.00315
O36 -0.00037 -0.00031 -0.00163
O37 -0.00331 0.00127 -0.00094
O38 -0.00267 -0.00038 0.00332
Zn1 -0.00218 0.00075 0.00301
Zn2 -0.00047 -0.00527 -0.00155
Sb1 -0.00270 0.00180 0.00479
Sb2 0.00304 -0.00199 -0.00678
Sb3 0.00077 -0.00039 0.00119
Sb4 0.00108 0.00094 0.00442
Sb5 0.00305 0.00007 -0.00535
Sb6 -0.00012 0.00015 -0.00107
Sb7 -0.00194 -0.00461 -0.00128
Sb8 0.00081 0.00322 0.00530
Sb9 -0.00115 0.00159 0.00135
Sb10 0.00107 -0.00212 0.00279
Sb11 0.00187 0.00594 -0.00115
Sb12 0.00256 0.00240 0.00243
Sb13 -0.02151 -0.01386 -0.00255
Sb14 0.00557 -0.00184 0.00365
Sb15 -0.03971 0.05187 -0.03928
Sb16 -0.00407 -0.00011 -0.00078
Sb17 -0.00184 -0.00018 0.00072
Sb18 0.00110 0.00172 -0.00164
Sb19 -0.00425 -0.00065 0.01801
Sb20 -0.00011 -0.00050 -0.00079
Sb21 -0.00712 -0.00140 -0.00457
Sb22 -0.00132 -0.00103 -0.00141
Sb23 0.01249 0.00055 -0.00128
Sb24 0.00564 -0.00212 -0.00288

O26 moved by 0.00133 0.01494 0.00001
O1 0.00054 -0.00049 -0.00326
O2 0.00077 0.00135 -0.00834
O3 0.00211 0.00236 0.00090
O4 0.00239 -0.00262 0.00047
O5 -0.00209 -0.00035 -0.00080
O6 0.00158 0.00389 0.00456
O7 0.00020 0.00081 -0.00182
O8 0.00113 -0.00115 0.00521
O9 -0.00109 0.00011 -0.00194
O10 -0.00013 -0.00500 0.00274
O11 0.00029 -0.00222 -0.00179
O12 0.00005 0.00054 -0.00116
O13 -0.00184 0.00047 -0.00260
O14 0.00120 -0.00188 0.00158
O15 -0.00116 0.00063 -0.00166
O16 -0.00131 0.00090 -0.00289
O17 -0.01636 0.01160 -0.03033
O18 -0.00123 -0.00011 -0.00186
O19 -0.00067 -0.00121 -0.00148
O20 0.00033 0.00987 0.00202
O21 0.01798 0.04960 0.01380
O22 0.00112 -0.00005 -0.00068
O23 0.00216 -0.00023 0.00389
O24 -0.02999 0.00505 0.01172
O25 -0.00162 -0.00228 0.00245
O26 0.05946 -0.40799 0.07507
O27 0.00224 -0.00174 0.00066
O28 -0.00429 -0.00245 -0.00214
O29 -0.00265 -0.00174 -0.00080
O30 -0.00077 0.00176 0.00216
O31 0.00348 0.00147 0.00088
O32 -0.02273 0.00000 0.01540
O33 -0.00109 -0.00651 -0.00111
O34 0.00097 0.00033 -0.00007
O35 0.00236 0.00989 -0.00310
O36 -0.00017 0.00040 -0.00087
O37 -0.00229 0.00159 0.00001
O38 -0.00358 0.00052 0.00326
Zn1 -0.00280 0.00067 0.00518
Zn2 -0.00001 -0.00864 -0.00460
Sb1 -0.00186 0.00126 0.00319
Sb2 0.00678 -0.00110 -0.01619
Sb3 0.00098 -0.00101 0.00102
Sb4 0.00181 0.00119 0.00749
Sb5 -0.00033 -0.00307 -0.00146
Sb6 0.00224 0.00295 -0.00287
Sb7 0.00839 -0.00507 0.00727
Sb8 -0.00074 0.00287 0.00297
Sb9 -0.00183 0.00130 0.00373
Sb10 -0.00008 -0.00245 0.00324
Sb11 0.00034 0.00158 -0.00089
Sb12 0.00175 -0.00022 0.00311
Sb13 0.01689 0.22391 0.00063
Sb14 0.00259 -0.00006 0.00089
Sb15 -0.04257 0.11742 -0.07993
Sb16 -0.00770 -0.01305 -0.00367
Sb17 -0.00182 -0.00129 0.00168
Sb18 -0.00103 -0.00313 -0.00248
Sb19 0.00472 0.01330 -0.00169
Sb20 -0.00025 -0.00551 -0.00155
Sb21 -0.00198 0.00434 -0.00673
Sb22 -0.00077 -0.00322 -0.00220
Sb23 0.01027 0.00704 0.00494
Sb24 0.00170 0.00487 0.00087

O26 moved by -0.00133 -0.01494 -0.00001
O1 0.00138 0.00063 0.00595
O2 0.00150 -0.00063 0.00242
O3 0.00171 0.00196 0.00259
O4 0.00171 0.00002 -0.00576
O5 -0.00273 -0.00067 -0.00038
O6 -0.00098 -0.00439 -0.00315
O7 -0.00035 -0.00016 -0.00115
O8 -0.00425 0.00107 -0.00501
O9 -0.00007 0.00076 -0.00217
O10 -0.00109 0.00510 -0.00105
O11 0.00002 0.00093 0.00214
O12 -0.00015 0.00107 -0.00041
O13 -0.00195 0.00061 -0.00198
O14 0.00078 -0.00025 -0.00083
O15 -0.00099 -0.00134 0.00349
O16 -0.00043 -0.00143 0.00110
O17 0.02073 -0.00872 0.03229
O18 -0.00076 -0.00200 -0.00144
O19 0.00009 -0.00030 0.00091
O20 -0.00497 -0.00764 -0.00002
O21 -0.01782 -0.05079 -0.01186
O22 0.00194 -0.00200 0.00171
O23 -0.00269 -0.00428 -0.00023
O24 0.02893 -0.00495 -0.01032
O25 0.00520 0.00725 0.00033
O26 -0.06658 0.39887 -0.07762
O27 -0.00264 0.00370 -0.00015
O28 0.00097 0.00593 0.00163
O29 -0.00040 -0.00168 0.00023
O30 0.00498 -0.00185 -0.00025
O31 0.00150 -0.00118 0.00277
O32 0.02173 -0.00415 -0.01351
O33 0.00044 0.00776 0.00184
O34 0.00277 -0.00301 0.00077
O35 0.00208 0.00055 -0.00419
O36 -0.00158 -0.00097 0.00002
O37 0.00193 -0.00108 -0.00014
O38 0.00275 -0.00223 -0.00060
Zn1 0.00079 -0.00141 -0.00032
Zn2 -0.00203 0.00325 0.00730
Sb1 -0.00028 0.00160 0.00245
Sb2 -0.00549 -0.00241 0.01119
Sb3 0.00196 0.00052 0.00045
Sb4 0.00101 0.00131 -0.00300
Sb5 0.00292 0.00352 -0.00631
Sb6 0.00210 -0.00176 0.00075
Sb7 -0.01351 0.00537 -0.01364
Sb8 0.00423 -0.00419 -0.00137
Sb9 -0.00291 0.00250 -0.00053
Sb10 -0.00140 -0.00162 0.00398
Sb11 -0.00177 0.00192 0.00110
Sb12 -0.00159 0.00430 -0.00056
Sb13 -0.01929 -0.20825 -0.00173
Sb14 0.00030 -0.00187 -0.00012
Sb15 0.05055 -0.12467 0.08016
Sb16 0.00471 0.01524 0.00321
Sb17 -0.00412 0.00094 0.00251
Sb18 0.00314 0.00793 -0.00370
Sb19 -0.00433 -0.01860 -0.00004
Sb20 0.00317 0.00553 -0.00233
Sb21 0.00335 -0.00565 0.00556
Sb22 -0.00472 0.00264 0.00087
Sb23 -0.01115 -0.00853 -0.00247
Sb24 0.00164 -0.00814 -0.00134

O26 moved by 0.00375 0.00517 0.01357
O1 0.00118 -0.00044 0.00372
O2 0.00128 -0.00052 -0.00064
O3 0.00145 0.00179 0.00091
O4 0.00224 -0.00385 0.00572
O5 -0.00351 -0.00026 0.00143
O6 0.00013 0.00065 0.00160
O7 0.00018 0.00110 0.00024
O8 0.00132 0.00439 0.01280
O9 0.00069 0.00208 -0.00065
O10 -0.00149 -0.00046 0.00156
O11 0.00054 -0.00243 0.00118
O12 0.00069 0.00022 0.00105
O13 -0.00112 0.00100 -0.00151
O14 0.00085 0.00353 0.00225
O15 0.00020 -0.00008 -0.00055
O16 -0.00091 -0.00160 0.00117
O17 0.00478 -0.02081 0.00618
O18 -0.00098 -0.00058 -0.00135
O19 -0.00072 -0.00103 0.00046
O20 -0.00313 0.00159 0.00102
O21 0.00170 0.02224 -0.00270
O22 0.00239 -0.00084 0.00310
O23 0.00014 -0.00120 0.00169
O24 -0.00606 -0.00079 -0.00042
O25 0.00249 -0.00475 0.00802
O26 -0.04760 -0.04957 -0.07022
O27 -0.00034 0.00082 0.00330
O28 -0.00082 0.00126 -0.00182
O29 0.00539 0.00435 0.00813
O30 0.00067 0.00162 -0.00027
O31 0.00211 0.00035 0.00090
O32 -0.00117 0.00275 -0.00676
O33 0.01034 -0.00202 0.00119
O34 0.00240 -0.00245 0.00132
O35 0.00232 0.00548 -0.00443
O36 -0.00074 -0.00005 0.00186
O37 -0.00040 -0.00053 -0.00102
O38 -0.00025 -0.00051 -0.00027
Zn1 -0.00075 0.00150 0.00169
Zn2 -0.00070 -0.00366 0.00293
Sb1 -0.00084 0.00076 -0.00125
Sb2 0.00218 -0.00301 -0.00437
Sb3 0.00058 -0.00109 -0.00112
Sb4 0.00091 0.00255 -0.00132
Sb5 0.00070 -0.00010 -0.00083
Sb6 0.00510 0.00176 -0.00582
Sb7 -0.00363 0.00441 -0.00452
Sb8 -0.00171 -0.00268 -0.00077
Sb9 -0.00239 0.00204 0.00172
Sb10 -0.00102 -0.00338 0.00105
Sb11 -0.00199 -0.00219 0.00125
Sb12 -0.00047 0.00356 0.00005
Sb13 0.01080 0.07662 0.01691
Sb14 -0.00047 -0.00044 -0.00262
Sb15 0.02537 -0.03635 0.04415
Sb16 -0.00092 -0.00103 0.00059
Sb17 -0.00238 0.00060 -0.00222
Sb18 0.00030 0.00217 -0.00553
Sb19 -0.00471 0.00069 -0.01521
Sb20 0.00219 -0.00051 -0.00332
Sb21 0.00068 -0.00298 -0.00822
Sb22 -0.00267 -0.00055 0.00103
Sb23 -0.00379 0.00126 0.00688
Sb24 0.00339 -0.00036 0.00069

O26 moved by -0.00375 -0.00517 -0.01357
O1 0.00075 0.00059 -0.00101
O2 0.00099 0.00122 -0.00522
O3 0.00236 0.00253 0.00262
O4 0.00184 0.00134 -0.01123
O5 -0.00130 -0.00076 -0.00267
O6 0.00047 -0.00117 -0.00026
O7 -0.00032 -0.00046 -0.00321
O8 -0.00434 -0.00428 -0.01221
O9 -0.00188 -0.00125 -0.00348
O10 0.00021 0.00062 0.00009
O11 -0.00023 0.00111 -0.00084
O12 -0.00080 0.00138 -0.00262
O13 -0.00268 0.00006 -0.00307
O14 0.00112 -0.00580 -0.00152
O15 -0.00237 -0.00064 0.00243
O16 -0.00082 0.00110 -0.00299
O17 -0.00015 0.02361 -0.00367
O18 -0.00102 -0.00156 -0.00195
O19 0.00013 -0.00049 -0.00102
O20 -0.00153 0.00062 0.00089
O21 -0.00150 -0.02242 0.00479
O22 0.00065 -0.00120 -0.00213
O23 -0.00067 -0.00325 0.00193
O24 0.00565 0.00078 0.00165
O25 0.00117 0.01002 -0.00542
O26 0.04501 0.05105 0.07410
O27 -0.00010 0.00113 -0.00297
O28 -0.00245 0.00227 0.00135
O29 -0.00866 -0.00798 -0.00898
O30 0.00362 -0.00176 0.00222
O31 0.00290 -0.00008 0.00273
O32 -0.00008 -0.00686 0.00880
O33 -0.01072 0.00321 -0.00037
O34 0.00134 -0.00022 -0.00065
O35 0.00209 0.00496 -0.00283
O36 -0.00103 -0.00051 -0.00277
O37 0.00004 0.00100 0.00089
O38 -0.00060 -0.00121 0.00300
Zn1 -0.00123 -0.00229 0.00315
Zn2 -0.00132 -0.00170 -0.00031
Sb1 -0.00129 0.00208 0.00699
Sb2 -0.00092 -0.00057 -0.00043
Sb3 0.00237 0.00065 0.00259
Sb4 0.00189 -0.00003 0.00582
Sb5 0.00197 0.00054 -0.00704
Sb6 -0.00067 -0.00055 0.00369
Sb7 -0.00168 -0.00411 -0.00201
Sb8 0.00514 0.00131 0.00239
Sb9 -0.00234 0.00178 0.00144
Sb10 -0.00045 -0.00066 0.00620
Sb11 0.00058 0.00582 -0.00111
Sb12 0.00065 0.00052 0.00252
Sb13 -0.01322 -0.08089 -0.01877
Sb14 0.00340 -0.00156 0.00344
Sb15 -0.02274 0.03731 -0.05056
Sb16 -0.00216 0.00348 -0.00102
Sb17 -0.00359 -0.00096 0.00651
Sb18 0.00187 0.00257 -0.00056
Sb19 0.00513 -0.00620 0.01393
Sb20 0.00073 0.00056 -0.00046
Sb21 0.00074 0.00172 0.00723
Sb22 -0.00286 0.00002 -0.00238
Sb23 0.00296 -0.00266 -0.00442
Sb24 -0.00002 -0.00289 -0.00121

O27 moved by 0.01500 0.00001 0.00000
O1 0.00267 -0.00107 0.00303
O2 -0.00190 0.00092 -0.00053
O3 0.00370 0.00403 0.00215
O4 0.01011 0.01371 -0.03381
O5 -0.00383 -0.00104 0.00129
O6 0.00046 -0.00091 -0.00053
O7 -0.00232 0.00202 -0.00029
O8 -0.00199 0.00014 -0.00008
O9 0.00831 0.00385 0.00050
O10 -0.00028 0.00002 -0.00001
O11 0.00016 -0.00107 -0.00004
O12 -0.00075 0.00016 -0.00091
O13 -0.00579 -0.00081 -0.00287
O14 0.02056 -0.02360 -0.01111
O15 0.00169 -0.00112 0.00028
O16 -0.00075 0.00310 -0.00508
O17 -0.00822 -0.00087 0.00253
O18 0.00264 -0.00482 -0.00132
O19 0.00201 0.00014 -0.00176
O20 -0.00300 0.00078 0.00097
O21 -0.00331 -0.00081 0.00164
O22 -0.00367 -0.00081 -0.00014
O23 -0.00067 -0.00236 0.00213
O24 -0.00138 -0.00508 -0.00402
O25 0.01263 -0.01668 0.01015
O26 -0.00777 0.00399 0.00123
O27 -0.36409 0.00863 0.06650
O28 0.00142 0.00225 -0.00105
O29 0.02918 0.00317 0.00354
O30 0.00352 0.00220 -0.00034
O31 0.00251 0.00025 0.00157
O32 0.00059 -0.00325 0.00677
O33 0.00003 0.00104 0.00016
O34 0.00108 0.00114 -0.00269
O35 0.00197 0.00541 -0.00269
O36 -0.00054 -0.00004 0.00304
O37 0.00147 -0.00045 -0.00049
O38 0.00387 -0.00054 0.00085
Zn1 0.00308 -0.00917 0.00257
Zn2 -0.00446 0.00142 -0.00498
Sb1 0.00524 0.00001 -0.00539
Sb2 -0.00138 -0.00061 0.00149
Sb3 0.00885 0.00008 0.00080
Sb4 0.00188 0.00201 0.00156
Sb5 -0.00022 -0.00122 -0.00370
Sb6 0.00203 0.00070 -0.00093
Sb7 0.00258 0.01101 -0.00502
Sb8 0.00227 -0.00064 0.00071
Sb9 -0.00640 0.00373 0.00203
Sb10 -0.00699 0.00299 0.01533
Sb11 -0.00976 -0.00826 -0.00237
Sb12 -0.00084 -0.00016 0.00322
Sb13 0.00438 -0.00342 0.00043
Sb14 -0.01369 -0.00033 -0.00995
Sb15 0.00528 -0.00041 -0.00451
Sb16 0.00091 0.00095 0.00088
Sb17 -0.00458 -0.00236 0.01756
Sb18 0.00352 0.00241 -0.00323
Sb19 0.10283 -0.03467 -0.08670
Sb20 0.00049 0.00060 -0.00218
Sb21 0.21741 0.04876 0.04021
Sb22 -0.00523 -0.00005 0.00103
Sb23 -0.00771 -0.00261 -0.00124
Sb24 0.00020 -0.00237 0.00382

O27 moved by -0.01500 -0.00001 0.00000
O1 -0.00070 0.00122 -0.00030
O2 0.00416 -0.00022 -0.00531
O3 0.00011 0.00032 0.00137
O4 -0.00577 -0.01597 0.02794
O5 -0.00087 0.00004 -0.00258
O6 0.00014 0.00039 0.00188
O7 0.00219 -0.00135 -0.00264
O8 -0.00115 -0.00018 0.00022
O9 -0.00947 -0.00303 -0.00468
O10 -0.00097 0.00013 0.00167
O11 0.00017 -0.00023 0.00040
O12 0.00067 0.00146 -0.00062
O13 0.00190 0.00184 -0.00171
O14 -0.01789 0.02081 0.01163
O15 -0.00384 0.00040 0.00159
O16 -0.00098 -0.00357 0.00323
O17 0.01292 0.00327 0.00009
O18 -0.00459 0.00262 -0.00199
O19 -0.00258 -0.00164 0.00119
O20 -0.00168 0.00143 0.00095
O21 0.00357 0.00102 0.00040
O22 0.00664 -0.00123 0.00113
O23 0.00014 -0.00211 0.00153
O24 0.00091 0.00502 0.00521
O25 -0.00908 0.02205 -0.00733
O26 0.00430 -0.00198 0.00044
O27 0.35027 -0.01446 -0.07417
O28 -0.00468 0.00128 0.00057
O29 -0.03330 -0.00673 -0.00414
O30 0.00078 -0.00232 0.00230
O31 0.00252 0.00003 0.00207
O32 -0.00178 -0.00085 -0.00481
O33 -0.00058 0.00021 0.00069
O34 0.00265 -0.00379 0.00333
O35 0.00242 0.00501 -0.00456
O36 -0.00120 -0.00052 -0.00381
O37 -0.00181 0.00092 0.00036
O38 -0.00468 -0.00120 0.00188
Zn1 -0.00499 0.00833 0.00225
Zn2 0.00243 -0.00673 0.00756
Sb1 -0.00746 0.00276 0.01103
Sb2 0.00263 -0.00295 -0.00631
Sb3 -0.00582 -0.00060 0.00059
Sb4 0.00089 0.00050 0.00293
Sb5 0.00288 0.00164 -0.00416
Sb6 0.00230 0.00049 -0.00119
Sb7 -0.00796 -0.01063 -0.00152
Sb8 0.00124 -0.00073 0.00085
Sb9 0.00163 0.00010 0.00114
Sb10 0.00552 -0.00697 -0.00794
Sb11 0.00828 0.01193 0.00253
Sb12 0.00100 0.00424 -0.00064
Sb13 -0.00630 -0.00172 -0.00109
Sb14 0.01650 -0.00173 0.01082
Sb15 -0.00231 0.00164 -0.00089
Sb16 -0.00397 0.00153 -0.00131
Sb17 -0.00136 0.00199 -0.01315
Sb18 -0.00130 0.00236 -0.00292
Sb19 -0.10729 0.03274 0.09144
Sb20 0.00239 -0.00053 -0.00164
Sb21 -0.19737 -0.04547 -0.03871
Sb22 -0.00033 -0.00047 -0.00239
Sb23 0.00674 0.00113 0.00363
Sb24 0.00316 -0.00093 -0.00433

O27 moved by 0.00133 0.01494 0.00001
O1 0.00067 0.00039 -0.00064
O2 0.00153 0.00247 -0.00475
O3 0.00220 0.00297 0.00163
O4 0.00754 0.00000 -0.00824
O5 -0.00312 -0.00126 -0.00031
O6 0.00052 0.00001 0.00098
O7 0.00131 -0.00062 0.00430
O8 -0.00154 -0.00050 0.00156
O9 -0.00112 -0.00137 -0.00179
O10 -0.00008 -0.00005 0.00180
O11 0.00088 0.00005 0.00057
O12 0.00326 0.00397 0.00473
O13 -0.00569 -0.00035 -0.00090
O14 -0.01657 0.00028 0.00175
O15 -0.00166 0.00017 0.00049
O16 -0.00074 0.00032 -0.00157
O17 0.00173 0.02065 0.01718
O18 -0.00158 0.00072 -0.00153
O19 -0.00020 -0.00052 -0.00009
O20 -0.00275 0.00205 -0.00034
O21 -0.00093 0.00288 -0.00620
O22 0.00172 -0.00145 -0.00011
O23 0.00008 -0.00253 0.00225
O24 -0.00211 0.00008 0.00203
O25 -0.00447 0.00536 0.00402
O26 -0.00164 -0.00152 0.00159
O27 -0.02006 -0.10159 -0.05989
O28 -0.00146 0.00154 0.00026
O29 0.00615 -0.00566 -0.00293
O30 0.00297 0.00066 -0.00002
O31 0.00283 0.00034 0.00089
O32 -0.00095 -0.00386 0.00290
O33 -0.00066 0.00052 0.00119
O34 0.00157 -0.00027 -0.00054
O35 0.00194 0.00643 -0.00389
O36 -0.00177 -0.00060 -0.00252
O37 0.00008 -0.00025 -0.00019
O38 -0.00025 -0.00086 0.00019
Zn1 -0.00152 -0.00303 0.00322
Zn2 0.00022 -0.00287 0.00336
Sb1 -0.00113 0.00998 -0.00163
Sb2 0.00079 -0.00164 -0.00341
Sb3 0.00234 -0.00495 -0.00875
Sb4 0.00041 -0.00169 0.00340
Sb5 0.00143 -0.00089 -0.00408
Sb6 0.00040 0.00111 -0.00309
Sb7 -0.00026 -0.00479 0.00111
Sb8 0.00182 -0.00039 -0.00109
Sb9 -0.00221 0.00032 0.00227
Sb10 0.00176 -0.00211 0.00136
Sb11 -0.00309 0.00075 0.00008
Sb12 0.00018 0.00123 0.00140
Sb13 -0.00209 -0.00082 -0.00678
Sb14 0.00149 0.00300 -0.00020
Sb15 0.00357 0.00375 -0.00223
Sb16 -0.00247 -0.00269 0.00176
Sb17 -0.00297 -0.00098 0.00495
Sb18 0.00124 0.00198 -0.00233
Sb19 -0.03781 0.04169 0.04506
Sb20 0.00176 -0.00070 -0.00121
Sb21 0.07113 0.03717 0.01272
Sb22 -0.00326 -0.00028 0.00051
Sb23 -0.00060 -0.00032 0.00048
Sb24 0.00130 -0.00142 -0.00077

O27 moved by -0.00133 -0.01494 -0.00001
O1 0.00125 -0.00025 0.00337
O2 0.00073 -0.00181 -0.00109
O3 0.00160 0.00134 0.00188
O4 -0.00333 -0.00259 0.00287
O5 -0.00169 0.00026 -0.00091
O6 0.00006 -0.00053 0.00038
O7 -0.00148 0.00126 -0.00734
O8 -0.00159 0.00046 -0.00140
O9 -0.00006 0.00224 -0.00233
O10 -0.00119 0.00020 -0.00014
O11 -0.00058 -0.00135 -0.00022
O12 -0.00343 -0.00241 -0.00642
O13 0.00196 0.00144 -0.00369
O14 0.01878 -0.00265 -0.00112
O15 -0.00051 -0.00089 0.00138
O16 -0.00099 -0.00085 -0.00021
O17 0.00301 -0.01740 -0.01399
O18 -0.00041 -0.00286 -0.00177
O19 -0.00039 -0.00100 -0.00047
O20 -0.00191 0.00015 0.00227
O21 0.00124 -0.00272 0.00841
O22 0.00133 -0.00059 0.00114
O23 -0.00060 -0.00194 0.00140
O24 0.00159 -0.00012 -0.00079
O25 0.00801 -0.00023 -0.00124
O26 -0.00182 0.00350 0.00009
O27 0.01984 0.10487 0.05966
O28 -0.00182 0.00199 -0.00076
O29 -0.00943 0.00219 0.00219
O30 0.00128 -0.00078 0.00197
O31 0.00217 -0.00007 0.00275
O32 -0.00020 -0.00024 -0.00099
O33 0.00013 0.00073 -0.00038
O34 0.00218 -0.00242 0.00123
O35 0.00247 0.00398 -0.00338
O36 0.00002 0.00004 0.00168
O37 -0.00044 0.00074 0.00005
O38 -0.00059 -0.00086 0.00250
Zn1 -0.00049 0.00229 0.00162
Zn2 -0.00226 -0.00247 -0.00069
Sb1 -0.00103 -0.00722 0.00726
Sb2 0.00050 -0.00192 -0.00144
Sb3 0.00058 0.00446 0.01036
Sb4 0.00241 0.00423 0.00107
Sb5 0.00124 0.00136 -0.00377
Sb6 0.00398 0.00005 0.00098
Sb7 -0.00495 0.00516 -0.00760
Sb8 0.00167 -0.00097 0.00268
Sb9 -0.00252 0.00350 0.00089
Sb10 -0.00325 -0.00195 0.00586
Sb11 0.00169 0.00282 0.00011
Sb12 -0.00002 0.00287 0.00115
Sb13 0.00013 -0.00424 0.00602
Sb14 0.00141 -0.00500 0.00099
Sb15 -0.00069 -0.00255 -0.00317
Sb16 -0.00056 0.00522 -0.00222
Sb17 -0.00297 0.00063 -0.00075
Sb18 0.00092 0.00279 -0.00382
Sb19 0.03755 -0.04793 -0.04602
Sb20 0.00117 0.00076 -0.00262
Sb21 -0.06920 -0.03940 -0.01388
Sb22 -0.00226 -0.00026 -0.00187
Sb23 -0.00034 -0.00116 0.00201
Sb24 0.00209 -0.00187 0.00027

O27 moved by 0.00375 0.00517 0.01357
O1 0.00130 0.00045 -0.00160
O2 0.00189 0.00160 -0.00570
O3 0.00186 0.00280 0.00055
O4 -0.01094 -0.00425 -0.01009
O5 0.00289 -0.00029 -0.00370
O6 0.00174 0.00101 0.00222
O7 0.00198 0.00425 0.00712
O8 -0.00149 0.00025 0.00241
O9 -0.00060 -0.00041 -0.00272
O10 0.00072 0.00031 0.00292
O11 0.00215 -0.00122 0.00166
O12 0.00282 0.00258 0.00317
O13 -0.00609 -0.00019 -0.00129
O14 -0.01211 -0.00147 -0.00386
O15 -0.00107 0.00002 -0.00049
O16 -0.00091 -0.00091 -0.00051
O17 0.00123 0.01685 0.00760
O18 -0.00154 0.00033 -0.00192
O19 -0.00151 -0.00124 0.00081
O20 -0.00129 -0.00003 0.00400
O21 -0.00040 -0.00441 0.00386
O22 -0.00328 -0.00075 0.00311
O23 -0.00025 -0.00113 0.00296
O24 -0.00171 0.00284 0.00406
O25 0.00362 0.00331 -0.00896
O26 -0.00111 0.00102 0.00381
O27 -0.02087 -0.09296 -0.14575
O28 -0.00153 0.00183 0.00254
O29 0.00900 -0.00535 -0.00819
O30 0.00192 -0.00028 0.00003
O31 0.00280 -0.00001 0.00308
O32 -0.00090 -0.00359 0.00217
O33 -0.00047 0.00190 0.00331
O34 0.00157 -0.00196 0.00091
O35 0.00217 0.00612 -0.00378
O36 0.00278 0.00011 0.01181
O37 -0.00006 -0.00105 0.00103
O38 0.00006 -0.00105 -0.00018
Zn1 -0.00003 -0.00075 0.00417
Zn2 -0.00110 -0.00192 0.00331
Sb1 -0.00869 0.00008 -0.01298
Sb2 0.00097 -0.00321 -0.00583
Sb3 0.00352 -0.00958 -0.00488
Sb4 -0.00121 0.00130 0.00399
Sb5 0.00124 -0.00140 -0.00285
Sb6 -0.00070 0.00059 -0.00430
Sb7 -0.00093 -0.00384 0.00273
Sb8 0.00212 -0.00274 -0.00340
Sb9 -0.00259 0.00085 0.00279
Sb10 0.00212 -0.00152 0.00417
Sb11 -0.00240 0.00045 0.00133
Sb12 0.00099 0.00307 -0.00004
Sb13 -0.00261 -0.00444 -0.00540
Sb14 -0.00040 0.00189 0.00289
Sb15 -0.00006 0.00236 -0.00524
Sb16 -0.00038 0.00298 -0.00021
Sb17 -0.00166 0.00097 0.00295
Sb18 0.00298 0.00274 -0.00768
Sb19 -0.07576 0.05096 0.11515
Sb20 -0.00227 0.00090 -0.00507
Sb21 0.11358 0.03508 0.04410
Sb22 -0.00281 0.00043 -0.00042
Sb23 0.00064 0.00064 -0.00165
Sb24 0.00104 -0.00091 -0.00405

O27 moved by -0.00375 -0.00517 -0.01357
O1 0.00062 -0.00031 0.00435
O2 0.00038 -0.00093 -0.00011
O3 0.00194 0.00151 0.00296
O4 0.01501 0.00178 0.00476
O5 -0.00775 -0.00073 0.00253
O6 -0.00118 -0.00155 -0.00087
O7 -0.00220 -0.00373 -0.01041
O8 -0.00165 -0.00029 -0.00226
O9 -0.00059 0.00126 -0.00140
O10 -0.00200 -0.00016 -0.00127
O11 -0.00186 -0.00007 -0.00131
O12 -0.00296 -0.00099 -0.00478
O13 0.00235 0.00128 -0.00330
O14 0.01406 -0.00077 0.00474
O15 -0.00110 -0.00075 0.00237
O16 -0.00082 0.00040 -0.00127
O17 0.00344 -0.01391 -0.00482
O18 -0.00046 -0.00245 -0.00138
O19 0.00093 -0.00027 -0.00137
O20 -0.00340 0.00225 -0.00211
O21 0.00067 0.00453 -0.00176
O22 0.00639 -0.00130 -0.00212
O23 -0.00027 -0.00335 0.00067
O24 0.00122 -0.00289 -0.00286
O25 0.00013 0.00179 0.01167
O26 -0.00233 0.00105 -0.00195
O27 0.02256 0.09300 0.14506
O28 -0.00176 0.00169 -0.00305
O29 -0.01235 0.00178 0.00743
O30 0.00235 0.00018 0.00190
O31 0.00219 0.00028 0.00054
O32 -0.00026 -0.00050 -0.00030
O33 -0.00006 -0.00067 -0.00252
O34 0.00218 -0.00074 -0.00022
O35 0.00224 0.00429 -0.00350
O36 -0.00461 -0.00070 -0.01290
O37 -0.00030 0.00153 -0.00118
O38 -0.00090 -0.00066 0.00287
Zn1 -0.00196 0.00002 0.00064
Zn2 -0.00092 -0.00345 -0.00062
Sb1 0.00666 0.00282 0.01892
Sb2 0.00031 -0.00034 0.00100
Sb3 -0.00062 0.00920 0.00641
Sb4 0.00403 0.00119 0.00045
Sb5 0.00142 0.00186 -0.00499
Sb6 0.00510 0.00059 0.00220
Sb7 -0.00430 0.00426 -0.00925
Sb8 0.00136 0.00140 0.00502
Sb9 -0.00214 0.00296 0.00037
Sb10 -0.00361 -0.00256 0.00300
Sb11 0.00099 0.00314 -0.00116
Sb12 -0.00084 0.00103 0.00260
Sb13 0.00068 -0.00071 0.00472
Sb14 0.00331 -0.00392 -0.00213
Sb15 0.00293 -0.00108 -0.00014
Sb16 -0.00264 -0.00051 -0.00019
Sb17 -0.00432 -0.00131 0.00122
Sb18 -0.00086 0.00202 0.00159
Sb19 0.07179 -0.05486 -0.11424
Sb20 0.00525 -0.00085 0.00129
Sb21 -0.10958 -0.03634 -0.04631
Sb22 -0.00271 -0.00096 -0.00091
Sb23 -0.00157 -0.00210 0.00414
Sb24 0.00236 -0.00238 0.00355

O28 moved by 0.01500 0.00001 0.00000
O1 0.00022 -0.00039 0.00334
O2 0.00155 0.00023 -0.00137
O3 0.00173 0.00187 0.00377
O4 0.00194 -0.00172 -0.00036
O5 -0.00365 -0.00003 0.00116
O6 0.00514 0.00268 0.00240
O7 0.00172 0.00003 -0.00286
O8 0.01027 -0.00009 -0.00367
O9 -0.00055 0.00065 -0.00089
O10 0.03022 0.00917 0.02775
O11 0.00925 -0.00037 0.01076
O12 0.00500 0.00073 0.00135
O13 -0.00188 0.00094 -0.00229
O14 0.00116 -0.00085 0.00260
O15 -0.00174 -0.00031 0.00261
O16 -0.00182 -0.00048 -0.00092
O17 0.00354 0.00069 0.00058
O18 -0.00120 -0.00084 -0.00085
O19 -0.02137 -0.00290 0.00615
O20 -0.00073 0.00113 -0.00051
O21 0.00515 0.00188 0.00218
O22 0.00075 -0.00159 -0.00004
O23 0.00031 -0.00734 0.00238
O24 0.01172 0.00645 -0.00535
O25 0.00094 0.00235 0.00088
O26 0.00254 -0.00202 0.00170
O27 0.00286 0.00090 -0.00043
O28 -0.17381 0.04059 -0.08825
O29 -0.00384 -0.00235 0.00058
O30 0.00024 0.00021 0.00109
O31 0.00087 -0.00182 -0.00182
O32 0.01665 0.00910 -0.00465
O33 0.03398 0.00412 -0.00181
O34 0.00103 -0.00152 -0.00020
O35 0.00270 0.00542 -0.00338
O36 0.00148 -0.00102 -0.00079
O37 -0.00686 0.02030 0.00023
O38 -0.00222 0.00386 0.00322
Zn1 -0.00183 -0.00003 0.00184
Zn2 -0.00183 -0.00500 -0.00141
Sb1 -0.00121 0.00221 0.00237
Sb2 0.00000 -0.02196 -0.00397
Sb3 0.00005 -0.00172 -0.00041
Sb4 -0.00236 0.00466 -0.00223
Sb5 0.00174 0.00159 -0.00631
Sb6 -0.01387 -0.00143 -0.00431
Sb7 -0.00211 0.00036 -0.00377
Sb8 -0.01007 0.00901 0.01232
Sb9 -0.00078 0.00217 -0.00100
Sb10 -0.00033 -0.00273 0.00154
Sb11 0.00098 0.00085 -0.00346
Sb12 0.00646 0.00264 0.00838
Sb13 -0.00911 0.00093 0.00088
Sb14 0.00312 -0.00065 -0.00281
Sb15 -0.01512 -0.00326 -0.00053
Sb16 -0.00293 0.00008 0.00225
Sb17 -0.00165 0.00046 0.00038
Sb18 0.00003 0.00486 -0.00119
Sb19 0.00167 -0.00111 0.00239
Sb20 -0.00230 0.00000 -0.00070
Sb21 -0.00200 -0.00040 -0.00396
Sb22 0.00278 -0.00505 0.00017
Sb23 0.01388 -0.01182 0.02145
Sb24 0.10352 -0.06233 0.02779

O28 moved by -0.01500 -0.00001 0.00000
O1 0.00171 0.00053 -0.00060
O2 0.00072 0.00045 -0.00446
O3 0.00208 0.00245 -0.00027
O4 0.00216 -0.00083 -0.00506
O5 -0.00117 -0.00098 -0.00238
O6 -0.00476 -0.00325 -0.00112
O7 -0.00186 0.00063 -0.00008
O8 -0.01348 0.00005 0.00383
O9 -0.00064 0.00021 -0.00324
O10 -0.03072 -0.00875 -0.02515
O11 -0.00894 -0.00097 -0.01041
O12 -0.00509 0.00084 -0.00291
O13 -0.00191 0.00013 -0.00229
O14 0.00082 -0.00137 -0.00188
O15 -0.00042 -0.00041 -0.00074
O16 0.00010 -0.00006 -0.00087
O17 0.00118 0.00188 0.00219
O18 -0.00080 -0.00130 -0.00245
O19 0.02060 0.00156 -0.00674
O20 -0.00396 0.00107 0.00244
O21 -0.00488 -0.00174 -0.00010
O22 0.00232 -0.00045 0.00105
O23 -0.00084 0.00293 0.00127
O24 -0.01214 -0.00626 0.00652
O25 0.00272 0.00281 0.00182
O26 -0.00605 0.00402 -0.00004
O27 -0.00324 0.00108 0.00094
O28 0.16818 -0.03141 0.08611
O29 0.00067 -0.00118 -0.00133
O30 0.00402 -0.00033 0.00086
O31 0.00412 0.00207 0.00545
O32 -0.01769 -0.01318 0.00651
O33 -0.03566 -0.00305 0.00257
O34 0.00274 -0.00118 0.00087
O35 0.00171 0.00500 -0.00389
O36 -0.00327 0.00045 -0.00009
O37 0.00664 -0.01975 -0.00031
O38 0.00139 -0.00560 -0.00052
Zn1 -0.00015 -0.00075 0.00299
Zn2 -0.00019 -0.00034 0.00407
Sb1 -0.00093 0.00062 0.00330
Sb2 0.00183 0.01840 -0.00079
Sb3 0.00288 0.00126 0.00186
Sb4 0.00517 -0.00215 0.00668
Sb5 0.00091 -0.00115 -0.00153
Sb6 0.01815 0.00268 0.00217
Sb7 -0.00318 -0.00003 -0.00275
Sb8 0.01366 -0.01047 -0.01090
Sb9 -0.00396 0.00165 0.00417
Sb10 -0.00115 -0.00132 0.00570
Sb11 -0.00240 0.00274 0.00363
Sb12 -0.00639 0.00146 -0.00582
Sb13 0.00718 -0.00607 -0.00156
Sb14 -0.00021 -0.00134 0.00363
Sb15 0.01805 0.00462 -0.00473
Sb16 -0.00009 0.00243 -0.00268
Sb17 -0.00434 -0.00081 0.00389
Sb18 0.00213 -0.00012 -0.00497
Sb19 -0.00118 -0.00435 -0.00377
Sb20 0.00526 0.00015 -0.00312
Sb21 0.00345 -0.00088 0.00289
Sb22 -0.00826 0.00452 -0.00153
Sb23 -0.01700 0.00887 -0.02129
Sb24 -0.09564 0.05429 -0.02504

O28 moved by 0.00133 0.01494 0.00001
O1 0.00054 0.00025 0.00019
O2 0.00108 0.00030 -0.00347
O3 0.00225 0.00228 0.00116
O4 0.00169 -0.00098 -0.00153
O5 -0.00310 -0.00010 0.00039
O6 0.02326 0.01059 0.00991
O7 0.00028 0.00018 -0.00073
O8 -0.00211 -0.00138 -0.00066
O9 -0.00030 0.00023 -0.00136
O10 0.01962 -0.00661 0.01691
O11 -0.00544 -0.00440 -0.00729
O12 -0.00028 -0.00142 -0.00076
O13 -0.00174 -0.00003 -0.00229
O14 0.00102 -0.00129 0.00129
O15 -0.00096 0.00000 0.00006
O16 -0.00159 0.00322 -0.00315
O17 0.00190 0.00014 -0.00082
O18 -0.00082 -0.00157 -0.00146
O19 0.00386 0.00690 -0.01142
O20 -0.00179 0.00224 -0.00107
O21 0.00045 0.00125 0.00194
O22 0.00136 0.00009 0.00138
O23 -0.00122 -0.00144 0.00269
O24 0.01605 0.00182 -0.00674
O25 0.00151 0.00228 0.00149
O26 -0.00117 -0.00351 0.00193
O27 0.00056 0.00072 0.00026
O28 0.01800 -0.14022 0.00710
O29 -0.00210 -0.00230 -0.00026
O30 -0.00008 -0.00010 0.00233
O31 0.00038 0.00335 -0.00062
O32 0.00403 0.00050 0.00090
O33 0.00403 -0.00636 -0.00412
O34 0.00042 0.00516 -0.00086
O35 0.00250 0.00578 -0.00377
O36 0.00044 0.00095 0.00048
O37 0.00553 0.04674 0.01543
O38 -0.00070 0.00003 0.00267
Zn1 -0.00143 -0.00055 0.00308
Zn2 -0.00155 -0.00371 0.00007
Sb1 -0.00089 0.00129 0.00158
Sb2 -0.03672 -0.01192 -0.01398
Sb3 0.00110 0.00023 0.00009
Sb4 0.00369 -0.00017 0.00396
Sb5 0.00163 -0.00106 -0.00276
Sb6 -0.00338 0.00794 -0.00620
Sb7 -0.00178 -0.00083 -0.00132
Sb8 0.00673 0.00380 0.00231
Sb9 -0.00225 0.00230 0.00333
Sb10 -0.00071 -0.00093 0.00240
Sb11 -0.00054 0.00238 -0.00208
Sb12 -0.00610 -0.00648 0.00710
Sb13 -0.00823 0.00248 0.00286
Sb14 0.00203 -0.00100 -0.00089
Sb15 0.00012 0.00211 -0.00378
Sb16 -0.00006 -0.00127 0.00097
Sb17 -0.00163 -0.00472 0.00026
Sb18 0.00115 -0.00037 -0.00262
Sb19 0.00035 -0.00011 0.00105
Sb20 -0.00105 -0.01219 -0.00003
Sb21 -0.00026 0.00006 -0.00181
Sb22 0.00319 -0.00822 -0.00513
Sb23 0.00464 0.02818 0.01361
Sb24 -0.04543 0.07948 -0.01819

O28 moved by -0.00133 -0.01494 -0.00001
O1 0.00139 -0.00011 0.00252
O2 0.00119 0.00038 -0.00238
O3 0.00156 0.00204 0.00235
O4 0.00239 -0.00158 -0.00382
O5 -0.00174 -0.00091 -0.00158
O6 -0.02223 -0.01098 -0.00835
O7 -0.00042 0.00045 -0.00224
O8 -0.00099 0.00132 0.00079
O9 -0.00088 0.00063 -0.00276
O10 -0.02080 0.00668 -0.01509
O11 0.00574 0.00306 0.00761
O12 0.00017 0.00301 -0.00082
O13 -0.00206 0.00110 -0.00229
O14 0.00095 -0.00093 -0.00055
O15 -0.00120 -0.00072 0.00179
O16 -0.00016 -0.00371 0.00136
O17 0.00282 0.00238 0.00356
O18 -0.00118 -0.00056 -0.00185
O19 -0.00427 -0.00836 0.01093
O20 -0.00286 -0.00002 0.00297
O21 -0.00012 -0.00104 0.00021
O22 0.00167 -0.00213 -0.00035
O23 0.00067 -0.00305 0.00100
O24 -0.01622 -0.00184 0.00783
O25 0.00215 0.00286 0.00123
O26 -0.00226 0.00545 -0.00022
O27 -0.00095 0.00126 0.00028
O28 -0.02337 0.14701 -0.00816
O29 -0.00109 -0.00121 -0.00045
O30 0.00439 0.00002 -0.00045
O31 0.00468 -0.00302 0.00424
O32 -0.00496 -0.00442 0.00094
O33 -0.00434 0.00759 0.00490
O34 0.00330 -0.00778 0.00158
O35 0.00190 0.00465 -0.00351
O36 -0.00219 -0.00151 -0.00132
O37 -0.00629 -0.04786 -0.01597
O38 -0.00017 -0.00167 -0.00004
Zn1 -0.00055 -0.00022 0.00174
Zn2 -0.00047 -0.00169 0.00257
Sb1 -0.00123 0.00158 0.00405
Sb2 0.03749 0.00891 0.00903
Sb3 0.00185 -0.00070 0.00138
Sb4 -0.00087 0.00265 0.00052
Sb5 0.00105 0.00151 -0.00506
Sb6 0.00770 -0.00671 0.00406
Sb7 -0.00351 0.00118 -0.00517
Sb8 -0.00320 -0.00502 -0.00071
Sb9 -0.00249 0.00152 -0.00014
Sb10 -0.00075 -0.00311 0.00482
Sb11 -0.00088 0.00118 0.00227
Sb12 0.00622 0.01045 -0.00460
Sb13 0.00619 -0.00752 -0.00354
Sb14 0.00089 -0.00099 0.00164
Sb15 0.00266 -0.00090 -0.00162
Sb16 -0.00303 0.00372 -0.00137
Sb17 -0.00428 0.00432 0.00389
Sb18 0.00103 0.00513 -0.00352
Sb19 0.00013 -0.00531 -0.00243
Sb20 0.00392 0.01213 -0.00380
Sb21 0.00168 -0.00134 0.00069
Sb22 -0.00880 0.00757 0.00392
Sb23 -0.00710 -0.03040 -0.01228
Sb24 0.05214 -0.08443 0.01974

O28 moved by 0.00375 0.00517 0.01357
O1 0.00038 -0.00020 0.00331
O2 0.00117 -0.00001 -0.00084
O3 0.00170 0.00187 0.00401
O4 0.00136 -0.00223 0.00191
O5 -0.00475 0.00037 0.00207
O6 0.01455 0.00762 0.00593
O7 0.00103 0.00106 -0.00028
O8 0.00124 -0.00090 -0.00377
O9 0.00038 0.00128 0.00020
O10 0.04266 0.00719 0.03144
O11 0.00334 -0.00388 0.00278
O12 0.00322 -0.00124 0.00181
O13 -0.00163 0.00087 -0.00126
O14 0.00075 -0.00002 0.00419
O15 -0.00147 -0.00032 0.00308
O16 -0.00207 -0.00023 0.00006
O17 0.00211 -0.00148 0.00000
O18 -0.00086 -0.00130 -0.00045
O19 -0.00512 -0.01484 0.00849
O20 -0.00152 0.00179 -0.00184
O21 0.00446 0.00266 0.00131
O22 0.00084 -0.00064 0.00101
O23 -0.00025 -0.00294 0.00074
O24 0.00870 -0.00159 -0.00765
O25 0.00152 0.00090 0.00261
O26 0.00024 -0.00299 0.00028
O27 -0.00001 0.00140 0.00288
O28 -0.10961 -0.02418 -0.12115
O29 -0.00199 -0.00158 0.00228
O30 0.00021 0.00065 0.00121
O31 0.00064 0.00049 -0.00247
O32 0.02383 0.01348 -0.00735
O33 0.01230 -0.00396 -0.01304
O34 0.00102 -0.00092 -0.00077
O35 0.00269 0.00567 -0.00358
O36 0.00104 0.00011 0.00031
O37 -0.00116 0.03087 -0.00061
O38 -0.00259 0.00480 0.00320
Zn1 -0.00155 0.00017 0.00110
Zn2 -0.00173 -0.00611 -0.00251
Sb1 -0.00034 0.00098 0.00031
Sb2 -0.02086 -0.02056 0.00263
Sb3 0.00032 -0.00128 -0.00220
Sb4 0.00018 0.00367 -0.00111
Sb5 0.00182 0.00154 -0.00587
Sb6 -0.01292 0.00390 -0.00965
Sb7 -0.00181 0.00150 -0.00455
Sb8 0.00430 0.00383 0.01042
Sb9 -0.00152 0.00236 -0.00155
Sb10 -0.00132 -0.00307 -0.00115
Sb11 0.00058 0.00010 -0.00463
Sb12 0.00759 0.00619 0.00820
Sb13 -0.00714 0.00074 0.00368
Sb14 0.00271 -0.00104 -0.00472
Sb15 -0.01020 0.00266 0.00282
Sb16 -0.00225 -0.00146 0.00276
Sb17 -0.00142 -0.00020 -0.00189
Sb18 0.00141 0.00138 -0.00147
Sb19 0.00195 0.00009 -0.00114
Sb20 -0.00247 -0.00600 0.00039
Sb21 -0.00062 -0.00018 -0.00558
Sb22 0.00367 -0.00746 -0.00027
Sb23 0.01049 0.00426 0.06312
Sb24 0.03279 -0.00362 0.03281

O28 moved by -0.00375 -0.00517 -0.01357
O1 0.00155 0.00035 -0.00061
O2 0.00110 0.00070 -0.00502
O3 0.00211 0.00245 -0.00053
O4 0.00274 -0.00031 -0.00737
O5 -0.00004 -0.00139 -0.00331
O6 -0.01396 -0.00811 -0.00455
O7 -0.00117 -0.00041 -0.00268
O8 -0.00437 0.00086 0.00393
O9 -0.00156 -0.00043 -0.00434
O10 -0.04256 -0.00678 -0.02888
O11 -0.00316 0.00248 -0.00260
O12 -0.00334 0.00279 -0.00340
O13 -0.00217 0.00019 -0.00333
O14 0.00123 -0.00221 -0.00349
O15 -0.00069 -0.00040 -0.00124
O16 0.00034 -0.00027 -0.00188
O17 0.00262 0.00408 0.00279
O18 -0.00114 -0.00084 -0.00286
O19 0.00475 0.01325 -0.00914
O20 -0.00316 0.00041 0.00378
O21 -0.00423 -0.00251 0.00081
O22 0.00221 -0.00140 -0.00001
O23 -0.00027 -0.00152 0.00291
O24 -0.00930 0.00146 0.00891
O25 0.00215 0.00427 0.00009
O26 -0.00372 0.00501 0.00143
O27 -0.00040 0.00057 -0.00240
O28 0.10895 0.03147 0.12301
O29 -0.00118 -0.00194 -0.00301
O30 0.00408 -0.00077 0.00073
O31 0.00439 -0.00017 0.00614
O32 -0.02528 -0.01783 0.00936
O33 -0.01297 0.00527 0.01419
O34 0.00272 -0.00173 0.00147
O35 0.00171 0.00477 -0.00369
O36 -0.00283 -0.00067 -0.00120
O37 0.00077 -0.03088 0.00065
O38 0.00178 -0.00657 -0.00053
Zn1 -0.00043 -0.00095 0.00374
Zn2 -0.00029 0.00078 0.00521
Sb1 -0.00180 0.00186 0.00539
Sb2 0.02224 0.01724 -0.00728
Sb3 0.00264 0.00083 0.00368
Sb4 0.00268 -0.00120 0.00563
Sb5 0.00084 -0.00113 -0.00195
Sb6 0.01719 -0.00259 0.00748
Sb7 -0.00349 -0.00118 -0.00196
Sb8 -0.00088 -0.00522 -0.00887
Sb9 -0.00323 0.00146 0.00476
Sb10 -0.00015 -0.00096 0.00841
Sb11 -0.00202 0.00351 0.00482
Sb12 -0.00753 -0.00224 -0.00567
Sb13 0.00525 -0.00590 -0.00441
Sb14 0.00016 -0.00095 0.00558
Sb15 0.01320 -0.00145 -0.00827
Sb16 -0.00077 0.00396 -0.00322
Sb17 -0.00455 -0.00019 0.00616
Sb18 0.00076 0.00338 -0.00468
Sb19 -0.00147 -0.00557 -0.00026
Sb20 0.00543 0.00602 -0.00422
Sb21 0.00209 -0.00110 0.00457
Sb22 -0.00923 0.00693 -0.00106
Sb23 -0.01573 -0.00812 -0.06492
Sb24 -0.02862 -0.00050 -0.03281

O29 moved by 0.01500 0.00001 0.00000
O1 -0.00197 0.00116 -0.00105
O2 0.00161 0.00087 -0.00569
O3 0.00338 0.00263 0.00027
O4 0.00468 -0.00024 -0.00732
O5 -0.01766 0.00326 0.00155
O6 0.00063 0.00041 0.00210
O7 0.00042 0.00006 -0.00285
O8 -0.00155 0.00004 0.00177
O9 0.04538 0.02181 0.03204
O10 -0.00062 0.00001 0.00214
O11 0.00011 0.00004 0.00078
O12 0.00006 0.00123 -0.00119
O13 0.00445 0.00376 -0.00438
O14 0.00541 -0.00492 -0.00372
O15 -0.00186 -0.00013 -0.00093
O16 -0.00002 -0.00081 -0.00108
O17 0.01091 0.01392 -0.00129
O18 -0.00127 -0.00017 -0.00242
O19 -0.00144 -0.00099 0.00132
O20 -0.00207 0.00120 0.00221
O21 0.00083 -0.00131 0.00174
O22 0.00349 -0.00142 0.00162
O23 0.00011 -0.00217 0.00233
O24 -0.00251 0.00438 0.00548
O25 0.00151 0.02408 -0.00102
O26 0.00722 -0.00093 0.00688
O27 0.03156 0.00615 0.00154
O28 -0.00390 0.00146 0.00006
O29 -0.19309 -0.04702 -0.11358
O30 -0.00206 -0.00671 0.00376
O31 0.00116 0.00015 0.00263
O32 0.00171 -0.00238 0.00007
O33 0.00167 0.00056 -0.00086
O34 0.00222 -0.00249 0.00142
O35 0.00320 0.00576 -0.00429
O36 -0.00133 -0.00073 -0.00017
O37 -0.00062 0.00041 -0.00026
O38 0.00394 0.00823 -0.00462
Zn1 -0.00295 -0.00092 0.00369
Zn2 -0.00431 -0.00225 0.00262
Sb1 0.00273 -0.00025 0.00882
Sb2 0.00267 -0.00253 -0.00663
Sb3 -0.00199 0.00291 0.00284
Sb4 0.00224 0.00064 0.00290
Sb5 0.00049 -0.00019 -0.00233
Sb6 0.00287 -0.00045 -0.00314
Sb7 -0.00055 -0.00643 0.00178
Sb8 0.00127 -0.00042 0.00019
Sb9 -0.00064 0.00191 0.00420
Sb10 -0.01592 -0.01174 0.00401
Sb11 0.03549 0.02319 0.01486
Sb12 -0.00005 0.00286 0.00075
Sb13 -0.00402 -0.00589 -0.00529
Sb14 0.07637 -0.03842 0.03947
Sb15 -0.00217 0.00403 -0.00454
Sb16 -0.00147 0.00198 -0.00162
Sb17 -0.00509 0.00163 0.00263
Sb18 -0.00011 0.00249 -0.00436
Sb19 0.01441 0.00152 0.02179
Sb20 0.00159 -0.00018 -0.00365
Sb21 -0.01115 0.00134 0.00409
Sb22 0.00243 -0.00167 0.00186
Sb23 0.00094 -0.00102 0.00356
Sb24 0.00323 -0.00131 -0.00348

O29 moved by -0.01500 -0.00001 0.00000
O1 0.00388 -0.00094 0.00377
O2 0.00065 -0.00018 -0.00015
O3 0.00045 0.00170 0.00324
O4 -0.00056 -0.00227 0.00183
O5 0.01287 -0.00443 -0.00265
O6 -0.00003 -0.00093 -0.00073
O7 -0.00057 0.00058 -0.00014
O8 -0.00160 -0.00008 -0.00161
O9 -0.04793 -0.02152 -0.03749
O10 -0.00063 0.00015 -0.00046
O11 0.00021 -0.00134 -0.00041
O12 -0.00018 0.00037 -0.00038
O13 -0.00827 -0.00273 -0.00019
O14 -0.00342 0.00263 0.00443
O15 -0.00028 -0.00057 0.00278
O16 -0.00171 0.00030 -0.00072
O17 -0.00615 -0.01125 0.00404
O18 -0.00057 -0.00200 -0.00080
O19 0.00084 -0.00053 -0.00186
O20 -0.00261 0.00101 -0.00030
O21 -0.00055 0.00145 0.00038
O22 -0.00044 -0.00062 -0.00062
O23 -0.00063 -0.00230 0.00132
O24 0.00203 -0.00437 -0.00422
O25 0.00204 -0.01873 0.00368
O26 -0.01068 0.00293 -0.00517
O27 -0.03092 -0.00394 -0.00094
O28 0.00061 0.00207 -0.00052
O29 0.19025 0.04025 0.11467
O30 0.00620 0.00657 -0.00184
O31 0.00383 0.00012 0.00100
O32 -0.00286 -0.00175 0.00186
O33 -0.00222 0.00069 0.00171
O34 0.00152 -0.00019 -0.00075
O35 0.00121 0.00466 -0.00299
O36 -0.00046 0.00016 -0.00071
O37 0.00028 0.00004 0.00011
O38 -0.00474 -0.01015 0.00724
Zn1 0.00097 0.00012 0.00114
Zn2 0.00223 -0.00307 0.00004
Sb1 -0.00477 0.00307 -0.00307
Sb2 -0.00139 -0.00104 0.00176
Sb3 0.00498 -0.00334 -0.00135
Sb4 0.00058 0.00186 0.00154
Sb5 0.00216 0.00063 -0.00549
Sb6 0.00148 0.00163 0.00098
Sb7 -0.00472 0.00671 -0.00828
Sb8 0.00225 -0.00094 0.00138
Sb9 -0.00412 0.00184 -0.00102
Sb10 0.01452 0.00788 0.00322
Sb11 -0.03696 -0.02039 -0.01470
Sb12 0.00022 0.00124 0.00182
Sb13 0.00203 0.00072 0.00456
Sb14 -0.07526 0.03931 -0.04134
Sb15 0.00506 -0.00281 -0.00087
Sb16 -0.00152 0.00054 0.00121
Sb17 -0.00087 -0.00200 0.00166
Sb18 0.00228 0.00227 -0.00177
Sb19 -0.01223 -0.00542 -0.02117
Sb20 0.00134 0.00022 -0.00019
Sb21 0.01252 -0.00265 -0.00517
Sb22 -0.00795 0.00112 -0.00313
Sb23 -0.00187 -0.00042 -0.00109
Sb24 0.00015 -0.00196 0.00293

O29 moved by 0.00133 0.01494 0.00001
O1 -0.00091 0.00636 0.00031
O2 0.00258 0.00231 -0.00646
O3 0.00258 0.00339 0.00256
O4 0.00138 -0.00181 -0.00304
O5 0.00472 -0.00239 -0.01223
O6 0.00027 -0.00015 0.00072
O7 0.00048 -0.00432 -0.00003
O8 -0.00254 0.00001 0.00204
O9 0.02521 -0.00319 0.01718
O10 -0.00021 0.00026 0.00210
O11 0.00011 0.00051 0.00061
O12 -0.00021 0.00251 0.00134
O13 0.00043 0.00173 -0.00156
O14 0.00414 -0.00499 -0.00177
O15 -0.00122 0.00301 0.00062
O16 -0.00060 0.00047 -0.00178
O17 0.00842 0.01000 0.00144
O18 0.01223 0.00690 0.00640
O19 -0.00085 -0.00054 -0.00003
O20 -0.00353 0.00129 -0.00148
O21 -0.00008 -0.00285 0.00073
O22 0.00143 -0.00133 -0.00156
O23 -0.00006 -0.00276 0.00190
O24 -0.00185 0.00253 0.00327
O25 0.02073 0.06718 0.00567
O26 0.00621 0.00017 0.00639
O27 0.00738 -0.00294 -0.00328
O28 -0.00243 0.00125 0.00032
O29 -0.05960 -0.27867 0.00120
O30 -0.00480 0.01343 -0.01179
O31 -0.00169 0.00096 -0.00336
O32 0.00125 -0.00457 -0.00076
O33 0.00044 0.00046 0.00063
O34 0.00180 -0.00003 -0.00189
O35 0.00327 0.00786 -0.00430
O36 -0.00104 0.00033 -0.00340
O37 0.00037 -0.00351 -0.00272
O38 0.01239 0.00175 -0.01583
Zn1 -0.00226 -0.00158 0.00297
Zn2 -0.00803 -0.00202 0.00265
Sb1 -0.00820 0.00570 0.00777
Sb2 0.00201 -0.00213 -0.00451
Sb3 0.00364 0.00091 -0.00276
Sb4 0.00256 -0.00247 0.00275
Sb5 0.00098 -0.00256 -0.00500
Sb6 0.00230 0.00057 -0.00492
Sb7 -0.00381 -0.01699 0.00020
Sb8 0.00192 -0.00017 -0.00014
Sb9 -0.00298 -0.00799 0.00024
Sb10 -0.00853 -0.00179 0.00253
Sb11 0.01259 0.10343 0.02196
Sb12 -0.00005 0.00132 0.00267
Sb13 -0.00276 -0.00615 -0.00402
Sb14 -0.03508 0.07681 -0.03407
Sb15 -0.00104 0.00440 -0.00319
Sb16 0.00714 0.00023 0.00396
Sb17 -0.00296 -0.00160 0.00321
Sb18 0.00117 0.00173 -0.00082
Sb19 0.00473 0.02724 0.01309
Sb20 0.00332 -0.00158 0.00280
Sb21 -0.00411 0.00345 0.00007
Sb22 -0.00045 -0.00213 0.01306
Sb23 -0.00125 0.00391 0.00300
Sb24 0.00293 -0.00112 -0.00163

O29 moved by -0.00133 -0.01494 -0.00001
O1 0.00281 -0.00622 0.00233
O2 -0.00024 -0.00162 0.00057
O3 0.00121 0.00092 0.00095
O4 0.00272 -0.00075 -0.00235
O5 -0.00959 0.00127 0.01113
O6 0.00031 -0.00038 0.00063
O7 -0.00065 0.00502 -0.00294
O8 -0.00058 -0.00005 -0.00191
O9 -0.02653 0.00440 -0.02140
O10 -0.00106 -0.00010 -0.00045
O11 0.00020 -0.00179 -0.00028
O12 0.00012 -0.00090 -0.00295
O13 -0.00419 -0.00065 -0.00305
O14 -0.00218 0.00281 0.00250
O15 -0.00099 -0.00377 0.00126
O16 -0.00113 -0.00100 -0.00001
O17 -0.00377 -0.00770 0.00147
O18 -0.01435 -0.00908 -0.00977
O19 0.00027 -0.00096 -0.00053
O20 -0.00113 0.00091 0.00345
O21 0.00039 0.00305 0.00141
O22 0.00162 -0.00071 0.00259
O23 -0.00047 -0.00172 0.00176
O24 0.00139 -0.00264 -0.00211
O25 -0.01625 -0.05964 -0.00298
O26 -0.00981 0.00187 -0.00479
O27 -0.00801 0.00489 0.00377
O28 -0.00086 0.00229 -0.00083
O29 0.06137 0.28104 0.00113
O30 0.00920 -0.01395 0.01406
O31 0.00675 -0.00070 0.00710
O32 -0.00243 0.00051 0.00272
O33 -0.00098 0.00080 0.00018
O34 0.00195 -0.00266 0.00260
O35 0.00112 0.00253 -0.00297
O36 -0.00073 -0.00091 0.00256
O37 -0.00074 0.00405 0.00263
O38 -0.01354 -0.00356 0.01882
Zn1 0.00026 0.00084 0.00185
Zn2 0.00609 -0.00335 0.00004
Sb1 0.00619 -0.00284 -0.00218
Sb2 -0.00075 -0.00141 -0.00030
Sb3 -0.00074 -0.00144 0.00429
Sb4 0.00023 0.00499 0.00179
Sb5 0.00172 0.00305 -0.00285
Sb6 0.00206 0.00058 0.00285
Sb7 -0.00163 0.01747 -0.00679
Sb8 0.00157 -0.00118 0.00171
Sb9 -0.00168 0.01182 0.00298
Sb10 0.00702 -0.00229 0.00469
Sb11 -0.01800 -0.11064 -0.02375
Sb12 0.00022 0.00277 -0.00013
Sb13 0.00085 0.00109 0.00336
Sb14 0.03517 -0.07695 0.03214
Sb15 0.00396 -0.00326 -0.00221
Sb16 -0.01030 0.00229 -0.00446
Sb17 -0.00298 0.00126 0.00104
Sb18 0.00099 0.00306 -0.00535
Sb19 -0.00235 -0.03154 -0.01317
Sb20 -0.00041 0.00167 -0.00668
Sb21 0.00561 -0.00478 -0.00117
Sb22 -0.00509 0.00158 -0.01458
Sb23 0.00031 -0.00547 -0.00052
Sb24 0.00045 -0.00219 0.00114

O29 moved by 0.00375 0.00517 0.01357
O1 -0.00195 0.00373 -0.00091
O2 0.00163 0.00192 -0.00667
O3 0.00357 0.00316 -0.00018
O4 0.00327 -0.00106 -0.00641
O5 -0.00613 -0.01150 0.01422
O6 0.00156 0.00108 0.00310
O7 -0.00147 0.00053 -0.00029
O8 -0.00283 0.00026 0.00359
O9 0.05071 0.01855 0.02627
O10 0.00061 0.00038 0.00380
O11 0.00085 0.00026 0.00191
O12 0.00026 0.00202 0.00058
O13 0.00350 0.00371 -0.00337
O14 0.00567 -0.00508 -0.00460
O15 -0.00106 0.00105 -0.00180
O16 -0.00011 -0.00103 -0.00055
O17 0.01495 0.02144 -0.00418
O18 0.00596 0.00387 0.00160
O19 -0.00202 -0.00116 0.00192
O20 -0.00239 0.00118 0.00306
O21 0.00040 -0.00298 0.00105
O22 0.00165 -0.00151 0.00237
O23 0.00009 -0.00152 0.00257
O24 -0.00360 0.00642 0.00713
O25 0.00551 0.02755 -0.00536
O26 0.01310 -0.00109 0.01046
O27 0.01289 -0.00191 -0.00856
O28 -0.00155 0.00152 0.00242
O29 -0.16792 -0.09964 -0.16004
O30 -0.00119 -0.00936 0.00068
O31 0.00149 0.00026 0.00280
O32 0.00007 -0.00476 -0.00051
O33 -0.00025 0.00172 0.00446
O34 0.00213 -0.00228 0.00131
O35 0.00309 0.00576 -0.00444
O36 -0.00185 -0.00090 0.00188
O37 -0.00001 -0.00167 -0.00031
O38 0.00310 -0.00530 -0.01244
Zn1 -0.00266 -0.00094 0.00414
Zn2 -0.00425 -0.00220 0.00425
Sb1 0.00931 0.00339 0.00225
Sb2 0.00230 -0.00346 -0.00855
Sb3 0.00160 -0.00034 0.00093
Sb4 0.00240 -0.00006 0.00214
Sb5 -0.00020 -0.00093 -0.00153
Sb6 0.00203 -0.00098 -0.00690
Sb7 0.00212 -0.01180 0.00375
Sb8 0.00177 -0.00236 -0.00295
Sb9 -0.00241 -0.00285 0.00359
Sb10 -0.01662 -0.00963 0.00265
Sb11 0.02191 0.05912 0.04115
Sb12 0.00026 0.00318 -0.00007
Sb13 -0.00480 -0.00848 -0.00688
Sb14 0.03982 -0.00932 0.04683
Sb15 -0.00217 0.00661 -0.00524
Sb16 0.00004 0.00215 -0.00104
Sb17 -0.00408 0.00145 0.00206
Sb18 0.00067 0.00230 -0.00540
Sb19 0.01563 0.01704 0.05227
Sb20 0.00082 -0.00023 -0.00636
Sb21 -0.00940 0.00301 0.00464
Sb22 0.00137 -0.00066 0.00372
Sb23 0.00002 0.00317 -0.00023
Sb24 0.00276 -0.00081 -0.00581

O29 moved by -0.00375 -0.00517 -0.01357
O1 0.00383 -0.00354 0.00360
O2 0.00065 -0.00121 0.00080
O3 0.00026 0.00117 0.00367
O4 0.00086 -0.00146 0.00095
O5 0.00116 0.01073 -0.01556
O6 -0.00096 -0.00159 -0.00172
O7 0.00131 0.00012 -0.00270
O8 -0.00032 -0.00030 -0.00341
O9 -0.05361 -0.01812 -0.03108
O10 -0.00186 -0.00023 -0.00212
O11 -0.00053 -0.00155 -0.00154
O12 -0.00037 -0.00041 -0.00215
O13 -0.00732 -0.00267 -0.00119
O14 -0.00371 0.00281 0.00533
O15 -0.00111 -0.00177 0.00364
O16 -0.00162 0.00051 -0.00124
O17 -0.01002 -0.01857 0.00689
O18 -0.00786 -0.00607 -0.00486
O19 0.00141 -0.00036 -0.00244
O20 -0.00229 0.00102 -0.00113
O21 -0.00012 0.00311 0.00107
O22 0.00141 -0.00053 -0.00135
O23 -0.00061 -0.00295 0.00108
O24 0.00308 -0.00639 -0.00585
O25 -0.00177 -0.02206 0.00784
O26 -0.01642 0.00307 -0.00866
O27 -0.01310 0.00383 0.00887
O28 -0.00174 0.00200 -0.00291
O29 0.16466 0.09457 0.15860
O30 0.00542 0.00915 0.00129
O31 0.00349 0.00002 0.00084
O32 -0.00122 0.00061 0.00243
O33 -0.00029 -0.00045 -0.00358
O34 0.00163 -0.00042 -0.00063
O35 0.00133 0.00467 -0.00284
O36 0.00008 0.00033 -0.00274
O37 -0.00034 0.00213 0.00017
O38 -0.00386 0.00375 0.01503
Zn1 0.00065 0.00016 0.00071
Zn2 0.00216 -0.00312 -0.00157
Sb1 -0.01134 -0.00054 0.00341
Sb2 -0.00101 -0.00011 0.00365
Sb3 0.00138 -0.00012 0.00054
Sb4 0.00041 0.00255 0.00232
Sb5 0.00285 0.00137 -0.00629
Sb6 0.00232 0.00215 0.00474
Sb7 -0.00738 0.01209 -0.01024
Sb8 0.00173 0.00098 0.00451
Sb9 -0.00231 0.00666 -0.00038
Sb10 0.01520 0.00574 0.00459
Sb11 -0.02454 -0.05886 -0.04090
Sb12 -0.00010 0.00093 0.00262
Sb13 0.00279 0.00328 0.00610
Sb14 -0.03817 0.00914 -0.04697
Sb15 0.00504 -0.00536 -0.00018
Sb16 -0.00304 0.00037 0.00060
Sb17 -0.00190 -0.00179 0.00220
Sb18 0.00149 0.00246 -0.00075
Sb19 -0.01149 -0.01993 -0.05084
Sb20 0.00211 0.00028 0.00252
Sb21 0.01072 -0.00433 -0.00570
Sb22 -0.00683 0.00012 -0.00500
Sb23 -0.00097 -0.00461 0.00270
Sb24 0.00065 -0.00246 0.00523

O30 moved by 0.01500 0.00001 0.00000
O1 -0.00001 0.00124 0.00054
O2 0.00102 0.00043 -0.00341
O3 0.00295 0.00203 0.00069
O4 0.00280 -0.00140 -0.00367
O5 -0.00433 -0.00126 0.00175
O6 -0.00231 -0.00414 0.00141
O7 -0.00007 0.00058 -0.00194
O8 -0.00193 -0.00006 0.00231
O9 0.00481 -0.00846 0.00176
O10 -0.00164 -0.00004 0.00095
O11 -0.00048 -0.00009 0.00025
O12 -0.00077 0.00057 -0.00136
O13 -0.00014 0.00125 -0.00239
O14 0.00440 -0.00326 0.00114
O15 -0.00064 0.00065 -0.00010
O16 -0.00043 0.00018 -0.00302
O17 0.00077 0.00044 -0.00050
O18 0.00153 0.00153 0.00073
O19 -0.00139 -0.00119 -0.00039
O20 0.00521 0.00254 0.02780
O21 0.01854 0.01287 0.01147
O22 0.00362 -0.00123 0.00249
O23 0.00069 -0.00362 0.00234
O24 -0.00372 -0.00017 0.00196
O25 -0.00059 0.00125 -0.00114
O26 -0.00221 -0.00184 0.00041
O27 0.00117 0.00173 -0.00065
O28 -0.00352 -0.00031 -0.00106
O29 -0.00570 -0.00851 -0.00030
O30 -0.21743 0.00313 0.02835
O31 -0.00791 -0.00593 0.02183
O32 0.00817 -0.00310 -0.00305
O33 0.00326 0.00033 -0.00196
O34 0.00184 -0.00090 -0.00582
O35 0.01378 0.00570 -0.00550
O36 0.00176 -0.00183 0.00423
O37 0.00298 -0.01461 -0.00790
O38 0.06487 -0.00434 0.01525
Zn1 -0.00176 -0.00001 0.00361
Zn2 -0.01585 -0.00446 0.00429
Sb1 -0.00048 0.00179 0.00092
Sb2 0.00600 -0.00147 -0.00329
Sb3 0.00148 -0.00038 0.00210
Sb4 0.00182 0.00038 0.00141
Sb5 -0.00198 0.00113 -0.00225
Sb6 0.00358 0.00044 -0.00334
Sb7 0.00061 0.00024 0.00005
Sb8 0.00072 0.00078 0.00028
Sb9 -0.00245 -0.00048 0.00207
Sb10 -0.00450 -0.00311 0.00161
Sb11 0.00986 0.01113 -0.01649
Sb12 -0.00122 0.00273 0.00574
Sb13 0.00222 0.00447 -0.00038
Sb14 0.00441 0.00449 -0.00074
Sb15 -0.00924 -0.00663 -0.00815
Sb16 0.01830 -0.02203 -0.02089
Sb17 -0.00445 -0.00182 0.00368
Sb18 -0.00851 0.00443 -0.00682
Sb19 0.00521 -0.00568 0.00445
Sb20 0.00441 0.00321 -0.00868
Sb21 -0.00298 0.00108 0.00155
Sb22 0.10569 0.03300 -0.04714
Sb23 -0.00591 0.00749 0.00228
Sb24 0.00605 -0.00087 0.00065

O30 moved by -0.01500 -0.00001 0.00000
O1 0.00193 -0.00106 0.00220
O2 0.00123 0.00026 -0.00241
O3 0.00087 0.00229 0.00278
O4 0.00131 -0.00114 -0.00177
O5 -0.00052 0.00023 -0.00292
O6 0.00290 0.00361 -0.00004
O7 -0.00010 0.00009 -0.00104
O8 -0.00124 0.00002 -0.00210
O9 -0.00576 0.00905 -0.00584
O10 0.00040 0.00020 0.00075
O11 0.00079 -0.00120 0.00013
O12 0.00063 0.00103 -0.00022
O13 -0.00359 -0.00017 -0.00222
O14 -0.00243 0.00106 -0.00050
O15 -0.00149 -0.00137 0.00193
O16 -0.00130 -0.00070 0.00122
O17 0.00388 0.00213 0.00323
O18 -0.00337 -0.00362 -0.00401
O19 0.00080 -0.00032 -0.00016
O20 -0.00985 -0.00033 -0.02562
O21 -0.01769 -0.01249 -0.00906
O22 -0.00056 -0.00081 -0.00146
O23 -0.00121 -0.00086 0.00132
O24 0.00319 0.00014 -0.00071
O25 0.00421 0.00390 0.00381
O26 -0.00129 0.00384 0.00125
O27 -0.00157 0.00028 0.00115
O28 0.00025 0.00384 0.00059
O29 0.00257 0.00479 -0.00035
O30 0.22678 0.00008 -0.03310
O31 0.01256 0.00633 -0.01838
O32 -0.00928 -0.00095 0.00502
O33 -0.00376 0.00096 0.00281
O34 0.00192 -0.00179 0.00649
O35 -0.00935 0.00467 -0.00177
O36 -0.00354 0.00126 -0.00507
O37 -0.00333 0.01507 0.00778
O38 -0.06831 0.00307 -0.01316
Zn1 -0.00021 -0.00076 0.00123
Zn2 0.01390 -0.00085 -0.00160
Sb1 -0.00161 0.00106 0.00473
Sb2 -0.00472 -0.00209 -0.00161
Sb3 0.00155 -0.00009 -0.00059
Sb4 0.00099 0.00212 0.00302
Sb5 0.00460 -0.00066 -0.00554
Sb6 0.00080 0.00071 0.00114
Sb7 -0.00584 0.00009 -0.00654
Sb8 0.00279 -0.00215 0.00126
Sb9 -0.00231 0.00425 0.00112
Sb10 0.00290 -0.00095 0.00564
Sb11 -0.01243 -0.00717 0.01596
Sb12 0.00138 0.00138 -0.00319
Sb13 -0.00412 -0.00947 -0.00032
Sb14 -0.00148 -0.00636 0.00152
Sb15 0.01207 0.00775 0.00266
Sb16 -0.01790 0.02266 0.02176
Sb17 -0.00152 0.00147 0.00057
Sb18 0.01065 0.00036 0.00063
Sb19 -0.00458 0.00020 -0.00574
Sb20 -0.00143 -0.00316 0.00492
Sb21 0.00440 -0.00240 -0.00257
Sb22 -0.11674 -0.03593 0.05199
Sb23 0.00489 -0.00897 0.00015
Sb24 -0.00267 -0.00240 -0.00117

O30 moved by 0.00133 0.01494 0.00001
O1 0.00176 -0.00058 0.00261
O2 0.00039 0.00059 -0.00140
O3 0.00164 0.00232 0.00287
O4 0.00225 -0.00075 -0.00394
O5 -0.00094 0.00011 -0.00340
O6 0.00070 0.00097 0.00065
O7 -0.00011 0.00078 -0.00210
O8 -0.00133 0.00036 -0.00031
O9 -0.00184 0.00099 -0.00328
O10 -0.00120 0.00128 0.00050
O11 0.00022 -0.00087 0.00039
O12 -0.00035 0.00029 -0.00151
O13 -0.00178 0.00034 -0.00268
O14 0.00075 -0.00109 0.00026
O15 -0.00118 -0.00051 0.00219
O16 -0.00043 -0.00088 -0.00138
O17 0.00333 0.00662 0.00079
O18 -0.00290 -0.00229 -0.00283
O19 -0.00113 -0.00127 0.00004
O20 -0.00435 0.00070 -0.00726
O21 0.01108 -0.00408 0.00573
O22 0.00111 -0.00059 -0.00102
O23 -0.00034 -0.00100 0.00141
O24 -0.00034 0.00140 0.00146
O25 0.00271 0.01026 -0.00040
O26 -0.00041 0.00243 0.00166
O27 0.00220 0.00157 -0.00091
O28 -0.00154 0.00149 0.00043
O29 -0.00865 0.01209 -0.01433
O30 -0.01597 -0.07697 0.05919
O31 -0.00240 -0.00157 -0.01140
O32 0.00009 -0.00196 0.00148
O33 -0.00036 0.00135 0.00141
O34 0.00217 -0.00201 -0.00358
O35 -0.00076 0.00578 -0.00212
O36 -0.00207 0.00108 -0.00348
O37 -0.00748 -0.00875 0.00629
O38 -0.01478 -0.00774 0.00165
Zn1 -0.00086 -0.00099 0.00246
Zn2 0.00094 -0.00077 -0.00004
Sb1 -0.00226 0.00086 0.00580
Sb2 0.00136 -0.00417 -0.00257
Sb3 0.00159 0.00042 0.00175
Sb4 0.00116 0.00213 0.00223
Sb5 0.00189 -0.00216 -0.00586
Sb6 0.00243 0.00042 -0.00001
Sb7 -0.00318 -0.00230 -0.00549
Sb8 0.00159 -0.00199 0.00100
Sb9 -0.00224 0.00318 0.00066
Sb10 0.00025 -0.00215 0.00448
Sb11 0.01460 0.01059 0.01955
Sb12 -0.00020 0.00469 0.00063
Sb13 -0.00208 -0.00621 -0.00091
Sb14 0.00437 -0.00490 0.00465
Sb15 0.00064 -0.00082 -0.00414
Sb16 -0.02154 0.03713 -0.00688
Sb17 -0.00327 -0.00108 0.00462
Sb18 0.00256 0.00068 -0.00127
Sb19 -0.00700 -0.01482 0.00202
Sb20 0.00232 -0.00260 0.00167
Sb21 -0.00058 -0.00173 -0.00037
Sb22 0.04675 0.05140 -0.04403
Sb23 0.00070 -0.00224 -0.00139
Sb24 0.00233 -0.00249 -0.00226

O30 moved by -0.00133 -0.01494 -0.00001
O1 0.00015 0.00075 0.00009
O2 0.00191 0.00011 -0.00449
O3 0.00217 0.00201 0.00064
O4 0.00185 -0.00180 -0.00148
O5 -0.00387 -0.00112 0.00215
O6 -0.00011 -0.00147 0.00070
O7 -0.00004 -0.00014 -0.00087
O8 -0.00181 -0.00040 0.00047
O9 0.00073 -0.00030 -0.00081
O10 -0.00005 -0.00111 0.00118
O11 0.00009 -0.00042 -0.00003
O12 0.00024 0.00132 -0.00007
O13 -0.00201 0.00073 -0.00190
O14 0.00124 -0.00115 0.00045
O15 -0.00099 -0.00020 -0.00032
O16 -0.00130 0.00036 -0.00042
O17 0.00148 -0.00401 0.00200
O18 0.00095 0.00018 -0.00045
O19 0.00053 -0.00025 -0.00059
O20 -0.00039 0.00149 0.00911
O21 -0.01072 0.00428 -0.00356
O22 0.00194 -0.00145 0.00201
O23 -0.00018 -0.00347 0.00224
O24 -0.00015 -0.00139 -0.00020
O25 0.00091 -0.00510 0.00302
O26 -0.00302 -0.00043 0.00004
O27 -0.00254 0.00040 0.00140
O28 -0.00175 0.00203 -0.00090
O29 0.00532 -0.01529 0.01327
O30 0.02013 0.07570 -0.05807
O31 0.00740 0.00208 0.01506
O32 -0.00125 -0.00217 0.00044
O33 -0.00017 -0.00010 -0.00057
O34 0.00159 -0.00068 0.00425
O35 0.00517 0.00465 -0.00515
O36 0.00029 -0.00164 0.00258
O37 0.00712 0.00926 -0.00637
O38 0.01414 0.00595 0.00108
Zn1 -0.00113 0.00021 0.00238
Zn2 -0.00302 -0.00457 0.00273
Sb1 0.00011 0.00200 -0.00010
Sb2 -0.00008 0.00059 -0.00232
Sb3 0.00137 -0.00088 -0.00028
Sb4 0.00165 0.00037 0.00226
Sb5 0.00078 0.00259 -0.00200
Sb6 0.00193 0.00074 -0.00212
Sb7 -0.00214 0.00254 -0.00101
Sb8 0.00191 0.00063 0.00056
Sb9 -0.00249 0.00060 0.00251
Sb10 -0.00175 -0.00190 0.00276
Sb11 -0.01601 -0.00676 -0.01932
Sb12 0.00037 -0.00059 0.00193
Sb13 0.00009 0.00106 0.00016
Sb14 -0.00137 0.00296 -0.00380
Sb15 0.00225 0.00206 -0.00125
Sb16 0.01910 -0.03456 0.00667
Sb17 -0.00269 0.00073 -0.00036
Sb18 -0.00036 0.00407 -0.00484
Sb19 0.00736 0.00923 -0.00330
Sb20 0.00063 0.00265 -0.00541
Sb21 0.00198 0.00046 -0.00069
Sb22 -0.05297 -0.05144 0.04341
Sb23 -0.00160 0.00079 0.00383
Sb24 0.00105 -0.00080 0.00170

O30 moved by 0.00375 0.00517 0.01357
O1 0.00061 0.00232 0.00298
O2 0.00009 0.00108 -0.00092
O3 0.00267 0.00264 0.00007
O4 0.00203 -0.00191 -0.00171
O5 -0.00509 -0.00169 0.00345
O6 -0.00065 -0.00598 0.00314
O7 -0.00055 -0.00190 0.00051
O8 -0.00356 0.00016 0.00249
O9 0.01463 -0.01973 0.00334
O10 0.00108 0.00119 0.00394
O11 0.00129 -0.00008 0.00238
O12 -0.00006 0.00231 0.00224
O13 -0.00182 0.00130 -0.00077
O14 0.00296 -0.00241 -0.00137
O15 0.00019 -0.00003 -0.00153
O16 -0.00058 -0.00114 0.00178
O17 -0.00032 0.00312 -0.00144
O18 0.00692 0.00305 0.00163
O19 -0.00069 -0.00032 0.00127
O20 0.00355 0.00030 0.00515
O21 0.01345 0.00552 0.00495
O22 0.00239 -0.00190 0.00320
O23 -0.00007 -0.00383 0.00210
O24 0.00021 -0.00058 -0.00057
O25 -0.00025 0.00436 -0.00102
O26 -0.00225 0.00207 -0.00041
O27 -0.00026 0.00056 -0.00065
O28 -0.00193 0.00245 -0.00047
O29 -0.00237 -0.01037 -0.00155
O30 -0.02465 0.02533 -0.14644
O31 0.01672 -0.02966 0.06497
O32 0.00241 -0.00210 -0.00205
O33 -0.00014 0.00194 0.00095
O34 0.00083 -0.00203 0.00336
O35 0.00510 0.00442 -0.00579
O36 0.00321 -0.00307 0.00374
O37 -0.00861 0.00534 0.00581
O38 0.02506 -0.00329 -0.00661
Zn1 -0.00051 -0.00071 0.00176
Zn2 -0.00646 -0.00361 0.00515
Sb1 0.00060 0.00349 -0.00146
Sb2 0.00206 0.00139 -0.00224
Sb3 0.00545 0.00002 -0.00247
Sb4 0.00133 -0.00092 -0.00169
Sb5 -0.00014 0.00153 -0.00047
Sb6 0.00084 0.00036 -0.00772
Sb7 -0.00006 -0.00147 -0.00261
Sb8 0.00282 -0.00039 -0.00168
Sb9 -0.00381 -0.00215 0.00219
Sb10 -0.00669 -0.00267 0.00133
Sb11 -0.01843 0.02395 0.01712
Sb12 0.00064 0.00227 -0.00329
Sb13 -0.00076 -0.00112 0.00183
Sb14 0.00552 0.00670 -0.00155
Sb15 -0.00303 -0.00479 -0.00593
Sb16 -0.01185 0.00629 0.01526
Sb17 -0.00304 0.00170 -0.00150
Sb18 -0.00218 0.00449 -0.00557
Sb19 0.00409 -0.00385 0.00725
Sb20 -0.00948 0.00800 -0.01751
Sb21 -0.00090 0.00088 0.00155
Sb22 -0.01072 -0.00668 0.05128
Sb23 0.00206 -0.00408 0.00542
Sb24 0.00107 -0.00604 -0.00458

O30 moved by -0.00375 -0.00517 -0.01357
O1 0.00132 -0.00218 -0.00022
O2 0.00219 -0.00039 -0.00491
O3 0.00112 0.00168 0.00349
O4 0.00206 -0.00063 -0.00371
O5 0.00032 0.00068 -0.00469
O6 0.00123 0.00541 -0.00177
O7 0.00041 0.00259 -0.00352
O8 0.00047 -0.00020 -0.00240
O9 -0.01611 0.02093 -0.00754
O10 -0.00238 -0.00103 -0.00231
O11 -0.00099 -0.00122 -0.00204
O12 -0.00003 -0.00074 -0.00386
O13 -0.00193 -0.00024 -0.00385
O14 -0.00099 0.00019 0.00214
O15 -0.00238 -0.00069 0.00346
O16 -0.00115 0.00063 -0.00360
O17 0.00511 -0.00054 0.00426
O18 -0.00901 -0.00525 -0.00494
O19 0.00008 -0.00120 -0.00184
O20 -0.00823 0.00189 -0.00359
O21 -0.01302 -0.00546 -0.00287
O22 0.00065 -0.00012 -0.00224
O23 -0.00045 -0.00062 0.00153
O24 -0.00067 0.00057 0.00180
O25 0.00394 0.00078 0.00374
O26 -0.00119 -0.00002 0.00211
O27 -0.00011 0.00142 0.00116
O28 -0.00138 0.00105 -0.00003
O29 -0.00080 0.00700 0.00088
O30 0.03004 -0.02441 0.14798
O31 -0.01147 0.02905 -0.05966
O32 -0.00358 -0.00203 0.00400
O33 -0.00041 -0.00070 -0.00013
O34 0.00290 -0.00065 -0.00278
O35 -0.00078 0.00604 -0.00145
O36 -0.00495 0.00250 -0.00470
O37 0.00814 -0.00503 -0.00592
O38 -0.02611 0.00173 0.00958
Zn1 -0.00148 -0.00007 0.00306
Zn2 0.00444 -0.00168 -0.00251
Sb1 -0.00278 -0.00067 0.00718
Sb2 -0.00074 -0.00497 -0.00258
Sb3 -0.00258 -0.00048 0.00397
Sb4 0.00147 0.00346 0.00617
Sb5 0.00285 -0.00116 -0.00745
Sb6 0.00352 0.00084 0.00572
Sb7 -0.00527 0.00178 -0.00392
Sb8 0.00066 -0.00098 0.00329
Sb9 -0.00090 0.00600 0.00094
Sb10 0.00527 -0.00137 0.00591
Sb11 0.01632 -0.02029 -0.01892
Sb12 -0.00047 0.00185 0.00589
Sb13 -0.00125 -0.00411 -0.00255
Sb14 -0.00265 -0.00876 0.00236
Sb15 0.00596 0.00606 0.00055
Sb16 0.00981 -0.00397 -0.01498
Sb17 -0.00291 -0.00209 0.00581
Sb18 0.00438 0.00023 -0.00048
Sb19 -0.00369 -0.00162 -0.00869
Sb20 0.01224 -0.00792 0.01374
Sb21 0.00235 -0.00218 -0.00265
Sb22 0.00425 0.00589 -0.05249
Sb23 -0.00302 0.00267 -0.00298
Sb24 0.00236 0.00276 0.00408

O31 moved by 0.01500 0.00001 0.00000
O1 0.00007 0.00062 0.00167
O2 0.00099 0.00059 -0.00183
O3 0.00272 0.00202 0.00191
O4 0.00270 -0.00108 -0.00262
O5 -0.00404 -0.00176 0.00367
O6 -0.00902 -0.00675 -0.00290
O7 0.00006 -0.00096 -0.00116
O8 -0.00209 -0.00018 0.00085
O9 0.00058 -0.00346 0.00157
O10 -0.00239 -0.00106 -0.00045
O11 -0.00081 -0.00007 -0.00041
O12 -0.00031 0.00112 -0.00061
O13 -0.00079 0.00064 -0.00226
O14 0.00253 -0.00189 0.00046
O15 -0.00009 0.00100 0.00255
O16 -0.00046 0.00046 -0.00351
O17 0.00097 0.00078 0.00042
O18 -0.00001 -0.00031 -0.00026
O19 -0.00106 -0.00101 -0.00082
O20 0.07498 -0.01878 0.02059
O21 0.00955 0.01298 0.00126
O22 0.00628 -0.00192 0.00549
O23 0.00132 -0.00725 0.00212
O24 -0.00257 0.00047 0.00024
O25 0.00085 0.00178 0.00127
O26 -0.00242 0.00208 0.00019
O27 -0.00020 0.00132 0.00046
O28 -0.00323 -0.00023 -0.00108
O29 -0.00293 -0.00586 0.00045
O30 -0.00792 -0.00406 0.02089
O31 -0.23129 0.03637 -0.00857
O32 0.00580 -0.00242 -0.00057
O33 0.00285 -0.00020 -0.00239
O34 0.00927 -0.00042 -0.00826
O35 0.01134 0.00488 -0.00373
O36 0.00619 -0.00320 0.00570
O37 0.00553 -0.01762 -0.00240
O38 0.00197 -0.01643 0.02886
Zn1 -0.00169 -0.00047 0.00296
Zn2 -0.01032 -0.00224 0.00113
Sb1 -0.00194 0.00269 -0.00159
Sb2 0.00602 -0.00365 0.00093
Sb3 0.00108 0.00039 0.00050
Sb4 0.00159 -0.00025 0.00070
Sb5 -0.00212 -0.00032 -0.00387
Sb6 0.00379 0.00123 -0.00172
Sb7 -0.00021 -0.00060 -0.00336
Sb8 0.00118 0.00268 0.00065
Sb9 -0.00213 0.00114 0.00052
Sb10 -0.00284 -0.00224 0.00262
Sb11 0.00351 0.00418 -0.01074
Sb12 -0.00241 0.00339 0.00612
Sb13 0.00148 0.00018 0.00046
Sb14 0.00391 0.00192 -0.00265
Sb15 -0.00739 -0.00648 -0.00515
Sb16 0.07384 -0.01571 -0.04420
Sb17 -0.00484 -0.00381 0.00492
Sb18 -0.01904 0.00886 -0.01401
Sb19 0.00378 -0.00187 0.00059
Sb20 0.03037 0.00513 0.00749
Sb21 -0.00101 -0.00029 0.00023
Sb22 0.05033 0.02701 -0.00240
Sb23 -0.00588 0.00727 0.00012
Sb24 0.00603 0.00170 0.00294

O31 moved by -0.01500 -0.00001 0.00000
O1 0.00188 -0.00048 0.00105
O2 0.00128 0.00010 -0.00405
O3 0.00108 0.00231 0.00158
O4 0.00138 -0.00147 -0.00279
O5 -0.00079 0.00078 -0.00498
O6 0.00971 0.00655 0.00410
O7 -0.00023 0.00162 -0.00181
O8 -0.00109 0.00014 -0.00068
O9 -0.00175 0.00432 -0.00571
O10 0.00118 0.00123 0.00213
O11 0.00113 -0.00123 0.00078
O12 0.00018 0.00046 -0.00098
O13 -0.00303 0.00043 -0.00232
O14 -0.00056 -0.00032 0.00024
O15 -0.00207 -0.00173 -0.00073
O16 -0.00127 -0.00097 0.00179
O17 0.00376 0.00180 0.00235
O18 -0.00198 -0.00182 -0.00306
O19 0.00052 -0.00048 0.00027
O20 -0.07689 0.02016 -0.01802
O21 -0.00922 -0.01288 0.00073
O22 -0.00327 -0.00017 -0.00440
O23 -0.00183 0.00270 0.00156
O24 0.00209 -0.00045 0.00102
O25 0.00281 0.00339 0.00142
O26 -0.00105 -0.00004 0.00149
O27 -0.00019 0.00066 0.00004
O28 0.00002 0.00380 0.00063
O29 -0.00025 0.00237 -0.00122
O30 0.01255 0.00399 -0.01893
O31 0.23442 -0.03562 0.01834
O32 -0.00702 -0.00168 0.00249
O33 -0.00342 0.00148 0.00325
O34 -0.00571 -0.00225 0.00919
O35 -0.00705 0.00555 -0.00357
O36 -0.00834 0.00277 -0.00647
O37 -0.00612 0.01847 0.00225
O38 -0.00283 0.01490 -0.02650
Zn1 -0.00026 -0.00031 0.00185
Zn2 0.00834 -0.00311 0.00159
Sb1 -0.00011 0.00013 0.00733
Sb2 -0.00497 0.00003 -0.00587
Sb3 0.00189 -0.00086 0.00098
Sb4 0.00122 0.00280 0.00382
Sb5 0.00483 0.00079 -0.00393
Sb6 0.00059 -0.00011 -0.00041
Sb7 -0.00511 0.00093 -0.00315
Sb8 0.00236 -0.00404 0.00087
Sb9 -0.00263 0.00268 0.00268
Sb10 0.00136 -0.00181 0.00463
Sb11 -0.00498 -0.00059 0.01094
Sb12 0.00256 0.00065 -0.00366
Sb13 -0.00340 -0.00536 -0.00118
Sb14 -0.00104 -0.00392 0.00352
Sb15 0.01037 0.00769 -0.00026
Sb16 -0.07314 0.01795 0.03887
Sb17 -0.00115 0.00351 -0.00075
Sb18 0.02120 -0.00395 0.00757
Sb19 -0.00332 -0.00362 -0.00195
Sb20 -0.02647 -0.00577 -0.00996
Sb21 0.00246 -0.00100 -0.00129
Sb22 -0.06088 -0.02723 -0.00162
Sb23 0.00498 -0.00884 0.00238
Sb24 -0.00277 -0.00502 -0.00350

O31 moved by 0.00133 0.01494 0.00001
O1 0.00097 -0.00006 0.00180
O2 0.00126 0.00045 -0.00255
O3 0.00170 0.00230 0.00254
O4 0.00209 -0.00120 -0.00302
O5 -0.00211 -0.00088 -0.00045
O6 -0.00283 0.00903 -0.01472
O7 0.00002 0.00002 -0.00128
O8 -0.00175 0.00045 -0.00013
O9 -0.00181 0.00154 -0.00218
O10 -0.00101 0.00680 0.00237
O11 0.00119 -0.00012 0.00174
O12 0.00001 0.00121 -0.00068
O13 -0.00211 0.00052 -0.00218
O14 0.00106 -0.00130 0.00033
O15 -0.00129 -0.00021 0.00188
O16 -0.00073 -0.00094 -0.00039
O17 0.00296 0.00226 0.00203
O18 -0.00162 -0.00144 -0.00168
O19 -0.00210 -0.00150 0.00075
O20 -0.01334 -0.00410 0.00013
O21 0.00687 -0.00380 -0.00724
O22 0.00115 -0.00074 -0.00069
O23 0.00004 -0.00153 0.00148
O24 -0.00089 0.00388 0.00107
O25 0.00202 0.00330 0.00116
O26 -0.00167 0.00241 0.00048
O27 -0.00008 0.00121 0.00000
O28 -0.00376 0.00494 -0.00072
O29 -0.00170 -0.00132 -0.00048
O30 -0.00487 -0.00175 -0.02738
O31 0.01787 -0.05306 0.03255
O32 -0.00018 -0.00204 0.00057
O33 -0.00089 0.00137 0.00117
O34 0.00147 -0.00321 0.00062
O35 0.00098 0.00569 -0.00321
O36 0.00117 -0.00116 -0.00074
O37 -0.00938 0.00281 -0.00359
O38 -0.00187 -0.00354 0.00717
Zn1 -0.00100 -0.00065 0.00204
Zn2 -0.00188 -0.00114 0.00129
Sb1 -0.00151 0.00162 0.00309
Sb2 -0.00536 -0.01152 -0.00099
Sb3 0.00133 -0.00007 0.00049
Sb4 0.00083 0.00139 0.00163
Sb5 0.00156 -0.00113 -0.00499
Sb6 0.00235 -0.00223 -0.00040
Sb7 -0.00330 -0.00043 -0.00439
Sb8 0.00200 -0.00172 0.00052
Sb9 -0.00205 0.00217 0.00070
Sb10 -0.00042 -0.00195 0.00369
Sb11 0.00536 -0.00054 0.00247
Sb12 0.00155 0.00341 -0.00003
Sb13 0.00146 -0.00597 -0.00155
Sb14 0.00148 -0.00139 0.00054
Sb15 -0.00039 -0.00143 -0.00401
Sb16 -0.01151 0.03198 0.01334
Sb17 -0.00289 0.00057 0.00235
Sb18 0.00135 0.00054 -0.00051
Sb19 -0.00036 -0.00465 -0.00025
Sb20 0.00158 0.02028 -0.00184
Sb21 0.00057 -0.00111 -0.00001
Sb22 0.01691 0.01747 0.00264
Sb23 0.00062 -0.00290 0.00264
Sb24 0.00489 -0.00691 -0.00498

O31 moved by -0.00133 -0.01494 -0.00001
O1 0.00096 0.00020 0.00094
O2 0.00101 0.00024 -0.00329
O3 0.00211 0.00202 0.00099
O4 0.00200 -0.00135 -0.00240
O5 -0.00271 -0.00012 -0.00078
O6 0.00351 -0.00982 0.01647
O7 -0.00017 0.00063 -0.00168
O8 -0.00137 -0.00049 0.00028
O9 0.00063 -0.00070 -0.00192
O10 -0.00024 -0.00656 -0.00063
O11 -0.00084 -0.00121 -0.00134
O12 -0.00009 0.00039 -0.00088
O13 -0.00170 0.00055 -0.00239
O14 0.00092 -0.00094 0.00039
O15 -0.00087 -0.00050 0.00000
O16 -0.00100 0.00041 -0.00139
O17 0.00176 0.00031 0.00073
O18 -0.00038 -0.00070 -0.00161
O19 0.00146 -0.00004 -0.00127
O20 0.00855 0.00645 0.00171
O21 -0.00645 0.00396 0.00923
O22 0.00187 -0.00129 0.00168
O23 -0.00056 -0.00292 0.00217
O24 0.00044 -0.00401 0.00014
O25 0.00164 0.00187 0.00153
O26 -0.00178 -0.00040 0.00120
O27 -0.00030 0.00076 0.00049
O28 0.00040 -0.00141 0.00020
O29 -0.00149 -0.00223 -0.00027
O30 0.00913 0.00149 0.02924
O31 -0.01262 0.05300 -0.02973
O32 -0.00099 -0.00210 0.00134
O33 0.00034 -0.00011 -0.00033
O34 0.00227 0.00052 0.00007
O35 0.00341 0.00475 -0.00405
O36 -0.00302 0.00064 -0.00017
O37 0.00884 -0.00222 0.00344
O38 0.00106 0.00174 -0.00436
Zn1 -0.00098 -0.00013 0.00278
Zn2 -0.00018 -0.00418 0.00139
Sb1 -0.00061 0.00123 0.00262
Sb2 0.00673 0.00803 -0.00391
Sb3 0.00162 -0.00040 0.00095
Sb4 0.00196 0.00115 0.00281
Sb5 0.00110 0.00154 -0.00286
Sb6 0.00195 0.00345 -0.00177
Sb7 -0.00199 0.00074 -0.00212
Sb8 0.00150 0.00033 0.00104
Sb9 -0.00269 0.00164 0.00246
Sb10 -0.00106 -0.00210 0.00354
Sb11 -0.00677 0.00414 -0.00236
Sb12 -0.00135 0.00071 0.00257
Sb13 -0.00351 0.00083 0.00089
Sb14 0.00143 -0.00059 0.00027
Sb15 0.00327 0.00267 -0.00139
Sb16 0.00795 -0.02927 -0.01309
Sb17 -0.00306 -0.00091 0.00189
Sb18 0.00089 0.00420 -0.00561
Sb19 0.00084 -0.00080 -0.00106
Sb20 0.00122 -0.02014 -0.00222
Sb21 0.00086 -0.00017 -0.00105
Sb22 -0.02192 -0.01783 -0.00372
Sb23 -0.00152 0.00145 -0.00013
Sb24 -0.00142 0.00360 0.00437

O31 moved by 0.00375 0.00517 0.01357
O1 -0.00020 0.00085 0.00444
O2 0.00118 0.00108 0.00154
O3 0.00180 0.00283 0.00454
O4 0.00196 -0.00166 0.00078
O5 -0.00378 -0.00352 0.00890
O6 -0.00871 -0.01716 -0.00339
O7 0.00090 -0.00470 0.00148
O8 -0.00125 -0.00080 -0.00072
O9 0.00238 -0.00611 0.00194
O10 -0.00199 0.00090 0.00140
O11 0.00062 0.00004 0.00075
O12 0.00146 0.00314 0.00233
O13 -0.00193 0.00063 -0.00099
O14 0.00181 -0.00233 0.00204
O15 -0.00099 0.00094 0.00413
O16 -0.00118 0.00115 0.00034
O17 0.00178 0.00170 0.00089
O18 0.00089 -0.00008 0.00062
O19 -0.00100 -0.00035 -0.00044
O20 0.02900 -0.00837 -0.00380
O21 -0.00331 -0.01121 -0.00930
O22 0.00493 -0.00163 0.00286
O23 0.00092 -0.00626 0.00032
O24 0.00172 0.00059 -0.00348
O25 0.00187 0.00318 0.00305
O26 -0.00169 0.00084 -0.00005
O27 -0.00038 0.00031 0.00187
O28 -0.00603 0.00051 -0.00327
O29 -0.00119 -0.00731 0.00239
O30 0.01554 -0.01475 0.05719
O31 -0.05665 0.01942 -0.21082
O32 -0.00022 -0.00436 -0.00072
O33 -0.00033 -0.00121 -0.00240
O34 -0.00397 -0.00026 0.00251
O35 -0.00030 0.00884 -0.00357
O36 0.02422 -0.01166 0.00430
O37 -0.00314 -0.00938 -0.00808
O38 0.00386 -0.00947 0.01727
Zn1 -0.00168 -0.00132 0.00056
Zn2 -0.00488 -0.00038 0.00005
Sb1 -0.00445 0.00520 -0.00727
Sb2 0.00739 0.00212 0.00637
Sb3 0.00092 0.00067 -0.00429
Sb4 0.00045 -0.00276 -0.00371
Sb5 0.00132 -0.00457 -0.00645
Sb6 0.00049 0.00320 -0.00337
Sb7 -0.00200 -0.00245 -0.00757
Sb8 0.00150 0.00273 0.00182
Sb9 -0.00114 0.00043 -0.00217
Sb10 -0.00214 -0.00179 0.00086
Sb11 -0.00896 0.00860 -0.01691
Sb12 0.00094 -0.00108 0.00392
Sb13 -0.00149 -0.00433 0.00269
Sb14 0.00444 0.00260 -0.00662
Sb15 0.00255 0.00234 0.00304
Sb16 -0.02173 0.02021 0.08152
Sb17 -0.00193 -0.00011 -0.00190
Sb18 -0.01072 0.00323 0.00066
Sb19 0.00173 -0.00004 -0.00097
Sb20 0.00556 0.02302 0.05146
Sb21 0.00032 0.00157 -0.00244
Sb22 0.02853 0.01775 0.02874
Sb23 -0.00038 0.00468 0.00395
Sb24 0.00675 -0.00388 0.00123

O31 moved by -0.00375 -0.00517 -0.01357
O1 0.00212 -0.00070 -0.00168
O2 0.00110 -0.00038 -0.00735
O3 0.00200 0.00150 -0.00099
O4 0.00213 -0.00089 -0.00616
O5 -0.00103 0.00247 -0.01003
O6 0.00916 0.01644 0.00460
O7 -0.00104 0.00532 -0.00444
O8 -0.00188 0.00075 0.00085
O9 -0.00359 0.00696 -0.00604
O10 0.00071 -0.00075 0.00027
O11 -0.00031 -0.00133 -0.00040
O12 -0.00155 -0.00151 -0.00389
O13 -0.00186 0.00044 -0.00359
O14 0.00017 0.00010 -0.00129
O15 -0.00117 -0.00165 -0.00222
O16 -0.00056 -0.00165 -0.00211
O17 0.00295 0.00087 0.00189
O18 -0.00290 -0.00205 -0.00391
O19 0.00042 -0.00115 -0.00012
O20 -0.03362 0.01045 0.00542
O21 0.00343 0.01130 0.01143
O22 -0.00189 -0.00041 -0.00187
O23 -0.00142 0.00176 0.00331
O24 -0.00218 -0.00062 0.00468
O25 0.00180 0.00200 -0.00033
O26 -0.00176 0.00115 0.00174
O27 0.00001 0.00166 -0.00134
O28 0.00270 0.00302 0.00276
O29 -0.00201 0.00381 -0.00313
O30 -0.01155 0.01554 -0.05692
O31 0.05960 -0.01891 0.21505
O32 -0.00096 0.00022 0.00265
O33 -0.00021 0.00244 0.00320
O34 0.00759 -0.00241 -0.00175
O35 0.00470 0.00161 -0.00370
O36 -0.02575 0.01098 -0.00518
O37 0.00293 0.00978 0.00795
O38 -0.00473 0.00759 -0.01435
Zn1 -0.00030 0.00054 0.00426
Zn2 0.00282 -0.00496 0.00261
Sb1 0.00228 -0.00233 0.01292
Sb2 -0.00607 -0.00570 -0.01116
Sb3 0.00201 -0.00113 0.00573
Sb4 0.00232 0.00520 0.00812
Sb5 0.00134 0.00497 -0.00142
Sb6 0.00385 -0.00200 0.00125
Sb7 -0.00329 0.00278 0.00102
Sb8 0.00199 -0.00407 -0.00023
Sb9 -0.00358 0.00338 0.00529
Sb10 0.00067 -0.00227 0.00636
Sb11 0.00776 -0.00501 0.01706
Sb12 -0.00076 0.00513 -0.00133
Sb13 -0.00049 -0.00082 -0.00339
Sb14 -0.00151 -0.00458 0.00738
Sb15 0.00040 -0.00105 -0.00835
Sb16 0.02147 -0.01765 -0.08399
Sb17 -0.00399 -0.00023 0.00611
Sb18 0.01294 0.00152 -0.00674
Sb19 -0.00129 -0.00543 -0.00041
Sb20 -0.00047 -0.02411 -0.05070
Sb21 0.00111 -0.00283 0.00134
Sb22 -0.03690 -0.01760 -0.03152
Sb23 -0.00054 -0.00606 -0.00148
Sb24 -0.00333 0.00060 -0.00172

O32 moved by 0.01500 0.00001 0.00000
O1 0.00185 -0.00021 0.00130
O2 0.00117 0.00003 -0.00313
O3 0.00143 0.00219 0.00122
O4 0.00183 -0.00273 0.00341
O5 -0.00095 -0.00042 -0.00164
O6 0.00264 0.00134 0.00112
O7 -0.00008 0.00059 -0.00109
O8 -0.00364 -0.00297 -0.00186
O9 -0.00135 0.00082 -0.00294
O10 0.00324 0.00190 0.00361
O11 0.00211 -0.00177 -0.00083
O12 0.00004 0.00018 -0.00097
O13 -0.00168 0.00065 -0.00214
O14 -0.00046 -0.00023 0.00372
O15 -0.00129 -0.00064 0.00100
O16 -0.00080 -0.00168 0.00105
O17 0.00506 0.00052 0.00355
O18 -0.00146 -0.00103 -0.00222
O19 -0.00003 -0.00196 0.00121
O20 -0.00218 0.00328 -0.00146
O21 0.03510 0.02076 0.00178
O22 0.00106 -0.00071 0.00035
O23 -0.00083 0.00010 0.00159
O24 0.00466 -0.00133 -0.00132
O25 0.00329 0.00287 0.00220
O26 0.00894 -0.02217 0.00617
O27 0.00103 0.00051 -0.00025
O28 0.01557 0.00476 0.02108
O29 0.00069 -0.00012 -0.00092
O30 0.01084 -0.00017 0.00188
O31 0.00891 -0.00004 0.00052
O32 -0.21951 -0.00085 0.09564
O33 -0.01072 0.00790 0.01084
O34 0.00183 -0.00275 0.00205
O35 -0.00034 0.01153 -0.00309
O36 -0.00106 -0.00003 -0.00117
O37 0.02172 -0.00508 0.00944
O38 0.01912 -0.01195 -0.01439
Zn1 -0.00056 0.00066 0.00179
Zn2 0.01125 -0.00188 -0.00007
Sb1 -0.00214 0.00078 0.00295
Sb2 -0.00516 -0.00611 -0.00224
Sb3 0.00106 -0.00013 0.00047
Sb4 0.00162 0.00165 0.00433
Sb5 0.00219 -0.00166 -0.00410
Sb6 -0.00020 0.00236 -0.00023
Sb7 -0.00473 0.00047 -0.00418
Sb8 0.00516 -0.00289 -0.00262
Sb9 -0.00289 0.00186 0.00141
Sb10 0.00062 -0.00296 0.00268
Sb11 -0.00334 0.00083 0.00361
Sb12 0.00181 0.00383 -0.00485
Sb13 -0.00234 0.00734 -0.00054
Sb14 0.00063 -0.00186 0.00314
Sb15 0.11856 -0.00170 -0.08921
Sb16 -0.01141 -0.01234 -0.00007
Sb17 -0.00181 0.00091 -0.00072
Sb18 0.00357 0.00048 -0.00165
Sb19 -0.00864 -0.00284 -0.00452
Sb20 -0.00079 -0.00143 -0.00020
Sb21 0.00000 -0.00047 -0.00697
Sb22 -0.01261 0.00967 0.00040
Sb23 0.01429 0.00321 -0.02790
Sb24 -0.00991 0.00114 -0.00600

O32 moved by -0.01500 -0.00001 0.00000
O1 0.00007 0.00036 0.00142
O2 0.00112 0.00066 -0.00272
O3 0.00237 0.00214 0.00232
O4 0.00226 0.00016 -0.00873
O5 -0.00386 -0.00060 0.00043
O6 -0.00205 -0.00186 0.00025
O7 -0.00006 0.00005 -0.00188
O8 0.00052 0.00292 0.00202
O9 0.00013 0.00003 -0.00120
O10 -0.00450 -0.00172 -0.00191
O11 -0.00178 0.00047 0.00120
O12 -0.00013 0.00143 -0.00060
O13 -0.00209 0.00043 -0.00244
O14 0.00246 -0.00202 -0.00280
O15 -0.00090 -0.00008 0.00088
O16 -0.00094 0.00115 -0.00281
O17 -0.00031 0.00205 -0.00082
O18 -0.00055 -0.00109 -0.00108
O19 -0.00057 0.00045 -0.00172
O20 -0.00245 -0.00108 0.00341
O21 -0.03598 -0.02106 0.00033
O22 0.00199 -0.00133 0.00065
O23 0.00031 -0.00457 0.00206
O24 -0.00515 0.00132 0.00255
O25 0.00038 0.00230 0.00048
O26 -0.01257 0.02440 -0.00444
O27 -0.00133 0.00148 0.00074
O28 -0.01878 -0.00118 -0.02146
O29 -0.00388 -0.00340 0.00017
O30 -0.00662 0.00004 0.00001
O31 -0.00391 0.00028 0.00314
O32 0.22364 -0.00713 -0.10218
O33 0.01014 -0.00675 -0.01016
O34 0.00190 0.00004 -0.00133
O35 0.00477 -0.00082 -0.00414
O36 -0.00068 -0.00054 0.00030
O37 -0.02144 0.00546 -0.00925
O38 -0.01978 0.00992 0.01671
Zn1 -0.00144 -0.00142 0.00303
Zn2 -0.01310 -0.00321 0.00289
Sb1 -0.00002 0.00208 0.00272
Sb2 0.00643 0.00254 -0.00264
Sb3 0.00184 -0.00034 0.00099
Sb4 0.00118 0.00086 0.00013
Sb5 0.00052 0.00205 -0.00378
Sb6 0.00455 -0.00119 -0.00190
Sb7 -0.00056 -0.00014 -0.00232
Sb8 -0.00167 0.00155 0.00421
Sb9 -0.00182 0.00194 0.00174
Sb10 -0.00205 -0.00112 0.00451
Sb11 0.00198 0.00272 -0.00343
Sb12 -0.00160 0.00028 0.00735
Sb13 0.00036 -0.01248 -0.00015
Sb14 0.00229 -0.00012 -0.00231
Sb15 -0.12325 0.00479 0.09163
Sb16 0.00833 0.01495 -0.00037
Sb17 -0.00413 -0.00124 0.00491
Sb18 -0.00144 0.00428 -0.00447
Sb19 0.00907 -0.00264 0.00323
Sb20 0.00369 0.00150 -0.00366
Sb21 0.00134 -0.00081 0.00591
Sb22 0.00712 -0.01011 -0.00167
Sb23 -0.01266 -0.00248 0.03059
Sb24 0.01329 -0.00452 0.00541

O32 moved by 0.00133 0.01494 0.00001
O1 0.00031 0.00023 0.00168
O2 0.00101 0.00062 -0.00274
O3 0.00237 0.00328 0.00392
O4 0.00231 -0.00052 -0.00848
O5 -0.00213 -0.00058 -0.00102
O6 0.00199 0.00134 0.00121
O7 -0.00038 0.00036 0.00042
O8 -0.00499 -0.00119 0.00061
O9 -0.00069 -0.00138 -0.00147
O10 0.00185 0.00059 0.00288
O11 0.00094 -0.00145 0.00043
O12 0.00012 0.00047 0.00012
O13 -0.00125 0.00079 -0.00115
O14 0.00204 -0.00491 0.00907
O15 -0.00229 0.00012 0.00259
O16 -0.00065 0.00013 -0.00078
O17 0.00174 0.00236 0.00135
O18 -0.00121 -0.00082 -0.00065
O19 -0.00127 -0.00210 0.00108
O20 -0.00268 0.00160 -0.00109
O21 0.01936 0.00364 -0.00247
O22 0.00065 0.00017 -0.00116
O23 -0.00035 0.00347 0.00045
O24 0.00027 0.00105 0.00025
O25 0.00185 0.00327 0.00103
O26 -0.00774 0.00156 0.00753
O27 -0.00128 -0.00076 -0.00051
O28 0.01100 0.00351 0.01528
O29 -0.00170 -0.00413 -0.00233
O30 0.00184 0.00014 0.00123
O31 0.00270 0.00019 -0.00074
O32 -0.01828 -0.14537 -0.08632
O33 0.00348 0.03275 0.03567
O34 0.00193 -0.00169 -0.00021
O35 0.00307 0.02753 -0.00057
O36 -0.00077 0.00069 -0.00174
O37 -0.00348 -0.00849 -0.00070
O38 -0.01676 0.00096 0.01043
Zn1 -0.00133 -0.00198 0.00199
Zn2 0.00674 0.03158 0.02653
Sb1 -0.00074 0.00098 0.00366
Sb2 -0.00261 -0.00579 -0.00358
Sb3 0.00061 0.00032 -0.00128
Sb4 0.00154 0.00160 0.00205
Sb5 0.00359 -0.00608 -0.00735
Sb6 0.00205 0.00149 -0.00291
Sb7 -0.00192 -0.00151 -0.00296
Sb8 0.00635 -0.00699 -0.00594
Sb9 -0.00175 0.00106 -0.00028
Sb10 -0.00023 -0.00260 0.00083
Sb11 0.00136 0.00515 -0.00388
Sb12 0.00114 0.00371 0.00115
Sb13 -0.00145 -0.00604 0.00069
Sb14 0.00147 0.00005 0.00193
Sb15 -0.00846 0.03403 0.01240
Sb16 -0.00574 -0.00494 0.00104
Sb17 -0.00325 -0.00046 0.00357
Sb18 0.00171 -0.00223 -0.00024
Sb19 -0.00106 -0.00177 0.00048
Sb20 0.00094 -0.00158 0.00011
Sb21 0.00064 0.00911 0.00023
Sb22 0.00240 0.00048 0.00435
Sb23 0.00792 0.03104 -0.01257
Sb24 -0.00283 0.00393 -0.00312

O32 moved by -0.00133 -0.01494 -0.00001
O1 0.00163 -0.00008 0.00104
O2 0.00127 0.00006 -0.00311
O3 0.00144 0.00104 -0.00044
O4 0.00178 -0.00203 0.00308
O5 -0.00269 -0.00044 -0.00019
O6 -0.00139 -0.00186 0.00015
O7 0.00022 0.00029 -0.00337
O8 0.00178 0.00112 -0.00046
O9 -0.00049 0.00223 -0.00265
O10 -0.00310 -0.00045 -0.00121
O11 -0.00061 0.00014 -0.00010
O12 -0.00023 0.00112 -0.00169
O13 -0.00255 0.00028 -0.00342
O14 -0.00006 0.00266 -0.00837
O15 0.00014 -0.00083 -0.00074
O16 -0.00108 -0.00064 -0.00102
O17 0.00300 0.00020 0.00144
O18 -0.00079 -0.00131 -0.00265
O19 0.00069 0.00059 -0.00164
O20 -0.00200 0.00063 0.00300
O21 -0.01921 -0.00327 0.00462
O22 0.00242 -0.00220 0.00219
O23 -0.00017 -0.00791 0.00318
O24 -0.00073 -0.00108 0.00098
O25 0.00182 0.00190 0.00167
O26 0.00419 0.00028 -0.00575
O27 0.00088 0.00273 0.00102
O28 -0.01422 0.00006 -0.01568
O29 -0.00147 0.00060 0.00159
O30 0.00245 -0.00025 0.00070
O31 0.00232 0.00009 0.00438
O32 0.01445 0.14236 0.09126
O33 -0.00378 -0.03064 -0.03379
O34 0.00182 -0.00098 0.00089
O35 0.00129 -0.01745 -0.00674
O36 -0.00103 -0.00126 0.00088
O37 0.00306 0.00892 0.00062
O38 0.01600 -0.00269 -0.00781
Zn1 -0.00064 0.00121 0.00284
Zn2 -0.00884 -0.03926 -0.02716
Sb1 -0.00139 0.00185 0.00200
Sb2 0.00387 0.00223 -0.00127
Sb3 0.00234 -0.00078 0.00273
Sb4 0.00127 0.00091 0.00245
Sb5 -0.00093 0.00649 -0.00046
Sb6 0.00233 -0.00028 0.00079
Sb7 -0.00339 0.00184 -0.00356
Sb8 -0.00278 0.00562 0.00751
Sb9 -0.00300 0.00274 0.00347
Sb10 -0.00125 -0.00145 0.00639
Sb11 -0.00278 -0.00155 0.00405
Sb12 -0.00098 0.00037 0.00140
Sb13 -0.00050 0.00098 -0.00140
Sb14 0.00144 -0.00204 -0.00111
Sb15 0.01224 -0.03334 -0.01874
Sb16 0.00271 0.00739 -0.00146
Sb17 -0.00272 0.00009 0.00066
Sb18 0.00048 0.00699 -0.00592
Sb19 0.00148 -0.00371 -0.00186
Sb20 0.00199 0.00161 -0.00391
Sb21 0.00075 -0.01038 -0.00142
Sb22 -0.00799 -0.00103 -0.00569
Sb23 -0.00693 -0.03127 0.01524
Sb24 0.00619 -0.00720 0.00260

O32 moved by 0.00375 0.00517 0.01357
O1 -0.00048 0.00033 0.00314
O2 0.00180 0.00027 -0.00145
O3 0.00164 0.00226 0.00333
O4 0.00149 -0.00410 0.00912
O5 -0.00324 -0.00040 0.00032
O6 0.00055 0.00034 0.00095
O7 -0.00013 0.00040 0.00137
O8 -0.00518 0.00178 0.00247
O9 -0.00168 -0.00080 -0.00115
O10 -0.00043 0.00189 0.00217
O11 0.00023 -0.00077 0.00319
O12 0.00084 0.00116 0.00161
O13 0.00007 0.00167 -0.00044
O14 0.00264 -0.00371 0.01752
O15 -0.00224 0.00008 0.00231
O16 -0.00028 -0.00270 0.00261
O17 0.00339 0.00013 -0.00189
O18 -0.00185 0.00029 -0.00083
O19 -0.00094 -0.00125 0.00159
O20 -0.00345 0.00035 -0.00090
O21 0.01906 0.00203 -0.01205
O22 0.00280 -0.00044 0.00280
O23 -0.00025 0.00315 0.00052
O24 0.00012 0.00032 -0.00031
O25 0.00145 0.00238 0.00103
O26 -0.00295 0.00930 -0.00808
O27 0.00491 0.00158 -0.00082
O28 0.00140 0.00343 0.00258
O29 -0.00194 -0.00372 -0.00182
O30 0.00031 0.00078 -0.00105
O31 0.00259 -0.00011 -0.00057
O32 0.03499 -0.13808 -0.18413
O33 0.00548 0.04400 0.03658
O34 0.00289 -0.00391 0.00181
O35 0.00281 0.02061 -0.00270
O36 -0.00096 0.00008 0.00079
O37 0.01157 -0.00516 0.00006
O38 -0.02302 0.00579 0.00854
Zn1 -0.00212 0.00150 0.00085
Zn2 0.00741 0.03746 0.03847
Sb1 -0.00150 0.00104 0.00056
Sb2 -0.00047 -0.00407 -0.00255
Sb3 -0.00127 -0.00062 -0.00276
Sb4 0.00052 0.00207 -0.00211
Sb5 0.00297 -0.00272 -0.00552
Sb6 0.00347 -0.00033 -0.00490
Sb7 -0.00202 -0.00011 -0.00370
Sb8 0.00432 -0.00838 -0.00900
Sb9 -0.00054 0.00073 -0.00089
Sb10 0.00141 -0.00554 -0.00246
Sb11 0.00284 0.00390 -0.00337
Sb12 -0.00156 0.00578 -0.00386
Sb13 -0.00006 -0.00683 0.00330
Sb14 0.00307 0.00023 0.00017
Sb15 -0.06138 0.02389 0.09649
Sb16 -0.00311 -0.00248 0.00215
Sb17 -0.00277 0.00178 -0.00389
Sb18 0.00153 0.00114 -0.00332
Sb19 -0.00075 -0.00106 0.00333
Sb20 0.00217 0.00036 -0.00175
Sb21 -0.00698 0.00310 -0.00763
Sb22 -0.00008 0.00343 0.00913
Sb23 0.00004 0.00947 0.01812
Sb24 0.00082 -0.00298 -0.00309

O32 moved by -0.00375 -0.00517 -0.01357
O1 0.00242 -0.00018 -0.00041
O2 0.00047 0.00042 -0.00439
O3 0.00218 0.00207 0.00019
O4 0.00262 0.00157 -0.01463
O5 -0.00158 -0.00061 -0.00153
O6 0.00002 -0.00087 0.00040
O7 -0.00003 0.00026 -0.00432
O8 0.00195 -0.00185 -0.00232
O9 0.00052 0.00166 -0.00297
O10 -0.00086 -0.00175 -0.00053
O11 0.00008 -0.00054 -0.00286
O12 -0.00096 0.00044 -0.00320
O13 -0.00388 -0.00062 -0.00415
O14 -0.00070 0.00153 -0.01723
O15 0.00008 -0.00080 -0.00043
O16 -0.00145 0.00219 -0.00440
O17 0.00132 0.00245 0.00470
O18 -0.00014 -0.00244 -0.00245
O19 0.00038 -0.00025 -0.00216
O20 -0.00123 0.00185 0.00281
O21 -0.01888 -0.00186 0.01420
O22 0.00024 -0.00158 -0.00181
O23 -0.00027 -0.00752 0.00312
O24 -0.00059 -0.00036 0.00154
O25 0.00222 0.00278 0.00168
O26 -0.00041 -0.00745 0.00981
O27 -0.00533 0.00040 0.00136
O28 -0.00478 0.00006 -0.00324
O29 -0.00124 0.00021 0.00112
O30 0.00398 -0.00090 0.00300
O31 0.00241 0.00038 0.00420
O32 -0.03510 0.13698 0.18868
O33 -0.00581 -0.04120 -0.03474
O34 0.00086 0.00123 -0.00115
O35 0.00160 -0.01033 -0.00460
O36 -0.00082 -0.00065 -0.00167
O37 -0.01180 0.00559 -0.00025
O38 0.02242 -0.00760 -0.00587
Zn1 0.00015 -0.00230 0.00397
Zn2 -0.00941 -0.04785 -0.03985
Sb1 -0.00062 0.00180 0.00512
Sb2 0.00176 0.00054 -0.00228
Sb3 0.00425 0.00018 0.00423
Sb4 0.00230 0.00044 0.00660
Sb5 -0.00030 0.00313 -0.00232
Sb6 0.00092 0.00153 0.00279
Sb7 -0.00327 0.00045 -0.00282
Sb8 -0.00074 0.00700 0.01052
Sb9 -0.00421 0.00310 0.00406
Sb10 -0.00295 0.00154 0.00971
Sb11 -0.00427 -0.00032 0.00351
Sb12 0.00169 -0.00167 0.00643
Sb13 -0.00188 0.00179 -0.00402
Sb14 -0.00018 -0.00224 0.00061
Sb15 0.06148 -0.02261 -0.10122
Sb16 0.00007 0.00495 -0.00259
Sb17 -0.00320 -0.00215 0.00817
Sb18 0.00064 0.00359 -0.00280
Sb19 0.00123 -0.00442 -0.00476
Sb20 0.00076 -0.00030 -0.00206
Sb21 0.00853 -0.00451 0.00675
Sb22 -0.00542 -0.00397 -0.01048
Sb23 0.00019 -0.01006 -0.01538
Sb24 0.00259 -0.00034 0.00261

O33 moved by 0.01500 0.00001 0.00000
O1 0.00159 -0.00001 0.00131
O2 0.00091 0.00030 -0.00313
O3 0.00180 0.00229 0.00190
O4 0.00181 -0.00176 -0.00165
O5 -0.00142 -0.00071 -0.00146
O6 0.00312 0.00044 0.00121
O7 -0.00052 0.00085 -0.00061
O8 0.01410 -0.00954 -0.02339
O9 -0.00057 0.00006 -0.00289
O10 0.00345 0.00167 0.00455
O11 0.00184 0.00085 0.00120
O12 -0.00081 0.00067 -0.00087
O13 -0.00193 0.00071 -0.00206
O14 0.00079 -0.00089 0.00089
O15 -0.00115 -0.00047 0.00113
O16 -0.00026 -0.00222 0.00143
O17 0.00441 0.00184 0.00353
O18 -0.00092 -0.00097 -0.00190
O19 -0.00159 -0.00140 0.00129
O20 -0.00152 0.00309 -0.00046
O21 0.00793 0.00844 0.01449
O22 0.00028 -0.00120 -0.00068
O23 -0.00192 -0.00519 0.00203
O24 0.00508 0.00050 -0.00112
O25 0.00278 0.00276 0.00201
O26 0.01367 -0.00115 0.00886
O27 0.00012 0.00056 0.00008
O28 0.03373 0.00291 0.00369
O29 0.00034 -0.00123 -0.00111
O30 0.00564 -0.00047 0.00029
O31 0.00564 -0.00077 0.00123
O32 -0.01105 0.00252 0.00841
O33 -0.16296 0.03536 0.08606
O34 0.00226 -0.00304 0.00108
O35 0.00145 0.00626 -0.00324
O36 -0.00066 -0.00028 -0.00147
O37 0.00347 -0.01173 0.00383
O38 -0.00063 -0.00445 -0.00025
Zn1 -0.00040 -0.00041 0.00163
Zn2 0.00096 -0.00300 0.00020
Sb1 -0.00136 0.00096 0.00369
Sb2 -0.00559 -0.00806 -0.00393
Sb3 0.00184 0.00008 0.00047
Sb4 0.00174 0.00116 0.00374
Sb5 0.00221 -0.00051 -0.00446
Sb6 -0.00275 -0.00208 0.00090
Sb7 -0.00389 0.00034 -0.00384
Sb8 0.02401 0.00834 0.01031
Sb9 -0.00306 0.00159 0.00130
Sb10 -0.00063 -0.00215 0.00355
Sb11 -0.00205 0.00291 0.00226
Sb12 0.00073 0.00421 -0.00226
Sb13 -0.00797 0.00476 -0.00375
Sb14 0.00065 -0.00127 0.00244
Sb15 -0.00575 -0.01503 -0.02476
Sb16 -0.00711 -0.00320 0.00093
Sb17 -0.00209 0.00136 0.00142
Sb18 0.00207 0.00146 -0.00100
Sb19 -0.00566 -0.00357 -0.00387
Sb20 -0.00111 -0.00041 -0.00069
Sb21 0.00154 -0.00049 -0.00242
Sb22 -0.00584 0.00562 0.00208
Sb23 0.09861 -0.02123 -0.07885
Sb24 -0.00741 0.00405 -0.00933

O33 moved by -0.01500 -0.00001 0.00000
O1 0.00034 0.00016 0.00141
O2 0.00138 0.00040 -0.00272
O3 0.00200 0.00203 0.00162
O4 0.00229 -0.00078 -0.00380
O5 -0.00335 -0.00031 0.00023
O6 -0.00251 -0.00094 0.00017
O7 0.00044 -0.00027 -0.00252
O8 -0.01763 0.00983 0.02402
O9 -0.00064 0.00078 -0.00126
O10 -0.00464 -0.00148 -0.00279
O11 -0.00149 -0.00214 -0.00080
O12 0.00077 0.00096 -0.00070
O13 -0.00191 0.00037 -0.00258
O14 0.00119 -0.00134 -0.00020
O15 -0.00102 -0.00026 0.00074
O16 -0.00148 0.00170 -0.00323
O17 0.00032 0.00076 -0.00079
O18 -0.00109 -0.00115 -0.00141
O19 0.00091 -0.00014 -0.00179
O20 -0.00311 -0.00093 0.00242
O21 -0.00775 -0.00839 -0.01256
O22 0.00273 -0.00092 0.00167
O23 0.00141 0.00031 0.00171
O24 -0.00556 -0.00050 0.00234
O25 0.00087 0.00242 0.00066
O26 -0.01758 0.00318 -0.00743
O27 -0.00049 0.00141 0.00038
O28 -0.03591 0.00070 -0.00416
O29 -0.00354 -0.00231 0.00033
O30 -0.00138 0.00034 0.00162
O31 -0.00063 0.00103 0.00242
O32 0.00981 -0.00662 -0.00637
O33 0.15876 -0.03026 -0.07856
O34 0.00146 0.00036 -0.00039
O35 0.00296 0.00414 -0.00403
O36 -0.00105 -0.00032 0.00059
O37 -0.00374 0.01206 -0.00399
O38 -0.00022 0.00272 0.00291
Zn1 -0.00158 -0.00037 0.00321
Zn2 -0.00299 -0.00234 0.00249
Sb1 -0.00082 0.00198 0.00202
Sb2 0.00684 0.00439 -0.00098
Sb3 0.00109 -0.00060 0.00106
Sb4 0.00103 0.00134 0.00070
Sb5 0.00046 0.00097 -0.00340
Sb6 0.00697 0.00327 -0.00300
Sb7 -0.00140 -0.00003 -0.00264
Sb8 -0.02104 -0.01047 -0.00979
Sb9 -0.00166 0.00222 0.00186
Sb10 -0.00078 -0.00188 0.00374
Sb11 0.00064 0.00069 -0.00204
Sb12 -0.00049 -0.00006 0.00475
Sb13 0.00598 -0.00997 0.00303
Sb14 0.00226 -0.00072 -0.00159
Sb15 0.00823 0.01592 0.01955
Sb16 0.00409 0.00577 -0.00138
Sb17 -0.00382 -0.00169 0.00284
Sb18 0.00002 0.00348 -0.00514
Sb19 0.00615 -0.00190 0.00262
Sb20 0.00400 0.00048 -0.00318
Sb21 -0.00013 -0.00079 0.00138
Sb22 0.00032 -0.00610 -0.00339
Sb23 -0.09506 0.01708 0.07543
Sb24 0.01078 -0.00727 0.00865

O33 moved by 0.00133 0.01494 0.00001
O1 0.00091 -0.00021 0.00192
O2 0.00109 -0.00008 -0.00248
O3 0.00179 0.00244 0.00089
O4 0.00225 -0.00127 -0.00087
O5 -0.00423 0.00011 0.00040
O6 -0.00002 0.00102 0.00050
O7 -0.00211 0.00278 0.00521
O8 -0.01932 -0.00103 0.00679
O9 -0.00011 0.00049 -0.00075
O10 -0.00237 -0.00137 -0.00063
O11 -0.00005 -0.00362 -0.00099
O12 -0.00136 -0.00126 0.00090
O13 0.00006 0.00042 0.00007
O14 0.00115 -0.00091 0.00420
O15 -0.00056 0.00022 0.00064
O16 -0.00227 0.00346 -0.00457
O17 0.00176 -0.00048 0.00040
O18 -0.00074 -0.00123 -0.00108
O19 -0.00171 -0.00186 -0.00044
O20 -0.00482 0.00427 -0.00210
O21 0.00915 0.00896 0.01242
O22 0.00429 0.00206 0.00240
O23 -0.00001 0.03066 0.00749
O24 -0.00056 -0.00049 0.00006
O25 0.00176 0.00208 0.00219
O26 -0.00079 -0.00627 0.00154
O27 0.00024 0.00081 0.00161
O28 0.00488 -0.00549 -0.00324
O29 -0.00149 -0.00188 0.00087
O30 0.00211 0.00067 0.00216
O31 0.00193 0.00087 -0.00033
O32 0.00569 0.02896 0.03418
O33 0.01874 -0.15238 -0.14519
O34 0.00096 0.00124 -0.00018
O35 0.00210 0.00954 -0.00365
O36 -0.00334 0.00154 0.00067
O37 -0.00451 0.00470 0.00303
O38 -0.00305 0.00018 0.00363
Zn1 -0.00143 0.00017 0.00316
Zn2 0.00007 -0.00860 -0.00508
Sb1 0.00000 -0.00196 0.00065
Sb2 -0.00005 -0.00218 -0.00170
Sb3 0.00107 0.00153 -0.00324
Sb4 0.00172 0.00343 0.00248
Sb5 0.00110 -0.00236 -0.00254
Sb6 0.00860 0.00346 -0.00481
Sb7 -0.00248 0.00026 -0.00413
Sb8 0.01401 0.06164 0.07332
Sb9 -0.00233 0.00220 0.00168
Sb10 -0.00245 -0.00339 0.00065
Sb11 -0.00055 0.00182 -0.00318
Sb12 0.00322 0.00183 0.00340
Sb13 0.00404 -0.00013 0.00441
Sb14 0.00181 -0.00089 -0.00138
Sb15 -0.01557 0.00455 -0.01392
Sb16 -0.00382 -0.00558 0.00172
Sb17 -0.00498 -0.00317 0.00100
Sb18 0.00431 -0.00844 -0.00398
Sb19 0.00012 -0.00084 -0.00241
Sb20 0.00315 -0.00256 0.00098
Sb21 -0.00055 0.00123 -0.00412
Sb22 -0.00167 -0.00432 -0.00157
Sb23 -0.01766 0.03257 0.03028
Sb24 0.00292 0.00208 0.00068

O33 moved by -0.00133 -0.01494 -0.00001
O1 0.00102 0.00036 0.00082
O2 0.00118 0.00077 -0.00334
O3 0.00202 0.00189 0.00261
O4 0.00184 -0.00129 -0.00453
O5 -0.00061 -0.00113 -0.00159
O6 0.00058 -0.00156 0.00085
O7 0.00197 -0.00214 -0.00819
O8 0.01596 0.00100 -0.00652
O9 -0.00107 0.00037 -0.00336
O10 0.00107 0.00151 0.00226
O11 0.00035 0.00232 0.00135
O12 0.00125 0.00286 -0.00246
O13 -0.00386 0.00065 -0.00466
O14 0.00083 -0.00131 -0.00351
O15 -0.00159 -0.00094 0.00122
O16 0.00055 -0.00400 0.00281
O17 0.00295 0.00303 0.00237
O18 -0.00125 -0.00090 -0.00222
O19 0.00116 0.00037 -0.00014
O20 0.00011 -0.00206 0.00401
O21 -0.00896 -0.00888 -0.01043
O22 -0.00122 -0.00411 -0.00135
O23 -0.00052 -0.03432 -0.00353
O24 0.00004 0.00045 0.00119
O25 0.00190 0.00306 0.00052
O26 -0.00254 0.00830 0.00017
O27 -0.00064 0.00117 -0.00109
O28 -0.00842 0.00890 0.00268
O29 -0.00171 -0.00164 -0.00157
O30 0.00213 -0.00077 -0.00024
O31 0.00305 -0.00060 0.00396
O32 -0.00709 -0.03394 -0.03329
O33 -0.01829 0.15165 0.14188
O34 0.00281 -0.00393 0.00084
O35 0.00231 0.00086 -0.00363
O36 0.00155 -0.00210 -0.00149
O37 0.00425 -0.00418 -0.00335
O38 0.00223 -0.00184 -0.00093
Zn1 -0.00054 -0.00094 0.00166
Zn2 -0.00214 0.00327 0.00779
Sb1 -0.00211 0.00483 0.00498
Sb2 0.00138 -0.00131 -0.00313
Sb3 0.00188 -0.00201 0.00469
Sb4 0.00109 -0.00092 0.00196
Sb5 0.00155 0.00282 -0.00527
Sb6 -0.00421 -0.00228 0.00266
Sb7 -0.00281 0.00008 -0.00239
Sb8 -0.01072 -0.06071 -0.06689
Sb9 -0.00241 0.00161 0.00149
Sb10 0.00097 -0.00065 0.00659
Sb11 -0.00086 0.00174 0.00334
Sb12 -0.00310 0.00223 -0.00078
Sb13 -0.00595 -0.00493 -0.00509
Sb14 0.00111 -0.00109 0.00214
Sb15 0.01808 -0.00382 0.00857
Sb16 0.00084 0.00810 -0.00214
Sb17 -0.00099 0.00283 0.00324
Sb18 -0.00215 0.01323 -0.00221
Sb19 0.00040 -0.00461 0.00102
Sb20 -0.00018 0.00262 -0.00481
Sb21 0.00199 -0.00254 0.00305
Sb22 -0.00382 0.00374 0.00024
Sb23 0.01681 -0.03375 -0.02774
Sb24 0.00056 -0.00545 -0.00111

O33 moved by 0.00375 0.00517 0.01357
O1 0.00006 -0.00018 0.00361
O2 0.00070 -0.00035 -0.00071
O3 0.00217 0.00197 0.00341
O4 0.00199 -0.00232 0.00254
O5 -0.00685 0.00060 0.00210
O6 -0.00079 0.00080 -0.00024
O7 -0.00447 0.00499 0.01160
O8 -0.02940 -0.00034 0.00628
O9 0.00097 0.00115 0.00100
O10 -0.00396 -0.00137 -0.00211
O11 -0.00076 -0.00442 -0.00113
O12 -0.00211 -0.00218 0.00178
O13 0.00144 0.00041 0.00213
O14 0.00136 -0.00009 0.00629
O15 -0.00118 -0.00037 0.00278
O16 -0.00024 0.00008 0.00075
O17 0.00197 -0.00129 0.00133
O18 -0.00020 -0.00202 -0.00002
O19 0.00115 -0.00058 -0.00208
O20 -0.00597 0.00345 -0.00286
O21 0.00616 0.00565 0.00548
O22 0.00494 0.00470 0.00321
O23 -0.00077 0.02313 -0.01077
O24 0.00253 -0.00100 -0.00158
O25 0.00159 0.00102 0.00335
O26 0.00937 -0.00400 0.00237
O27 -0.00021 0.00156 0.00340
O28 0.00620 -0.00443 -0.01205
O29 -0.00229 -0.00138 0.00413
O30 0.00075 0.00120 0.00197
O31 0.00043 0.00111 -0.00151
O32 0.00874 0.03973 0.03509
O33 0.04433 -0.18495 -0.27114
O34 0.00456 -0.00204 -0.00124
O35 0.00255 0.00868 -0.00400
O36 -0.00403 0.00241 0.00049
O37 -0.00472 0.01263 -0.01208
O38 -0.00431 0.00486 0.00571
Zn1 -0.00145 0.00017 0.00077
Zn2 -0.00140 -0.00970 -0.00702
Sb1 0.00255 -0.00488 -0.00120
Sb2 0.00021 -0.00120 0.00108
Sb3 0.00103 0.00306 -0.00663
Sb4 0.00264 0.00420 0.00033
Sb5 0.00130 0.00027 -0.00459
Sb6 0.01271 0.00453 -0.00737
Sb7 -0.00193 0.00159 -0.00600
Sb8 0.02256 0.09532 0.15671
Sb9 -0.00202 0.00279 -0.00031
Sb10 -0.00495 -0.00421 -0.00255
Sb11 0.00060 0.00013 -0.00647
Sb12 -0.00417 0.00041 0.00701
Sb13 -0.00167 0.00418 0.00503
Sb14 0.00201 -0.00062 -0.00570
Sb15 -0.02034 -0.00649 0.00413
Sb16 -0.00216 -0.00385 0.00250
Sb17 -0.00649 -0.00137 -0.00112
Sb18 0.00529 -0.01068 -0.00291
Sb19 0.00207 -0.00051 -0.00491
Sb20 0.00398 -0.00244 0.00176
Sb21 -0.00162 0.00089 -0.00816
Sb22 0.00095 -0.00735 0.00042
Sb23 -0.04601 0.02711 0.09314
Sb24 0.00458 0.00185 0.00477

O33 moved by -0.00375 -0.00517 -0.01357
O1 0.00186 0.00032 -0.00087
O2 0.00157 0.00104 -0.00512
O3 0.00163 0.00235 0.00010
O4 0.00210 -0.00022 -0.00795
O5 0.00199 -0.00160 -0.00329
O6 0.00135 -0.00130 0.00159
O7 0.00429 -0.00433 -0.01444
O8 0.02558 0.00037 -0.00596
O9 -0.00214 -0.00029 -0.00510
O10 0.00261 0.00149 0.00372
O11 0.00105 0.00306 0.00146
O12 0.00200 0.00375 -0.00332
O13 -0.00522 0.00064 -0.00670
O14 0.00061 -0.00212 -0.00558
O15 -0.00097 -0.00035 -0.00091
O16 -0.00151 -0.00053 -0.00259
O17 0.00275 0.00385 0.00144
O18 -0.00179 -0.00013 -0.00327
O19 -0.00174 -0.00093 0.00151
O20 0.00125 -0.00119 0.00474
O21 -0.00583 -0.00539 -0.00320
O22 -0.00182 -0.00667 -0.00215
O23 0.00028 -0.02711 0.01417
O24 -0.00301 0.00096 0.00280
O25 0.00207 0.00413 -0.00063
O26 -0.01293 0.00599 -0.00066
O27 -0.00018 0.00041 -0.00287
O28 -0.00973 0.00788 0.01142
O29 -0.00090 -0.00214 -0.00484
O30 0.00352 -0.00131 -0.00001
O31 0.00455 -0.00082 0.00512
O32 -0.01007 -0.04540 -0.03419
O33 -0.04667 0.17948 0.26405
O34 -0.00081 -0.00061 0.00191
O35 0.00185 0.00171 -0.00329
O36 0.00221 -0.00293 -0.00135
O37 0.00429 -0.01203 0.01194
O38 0.00350 -0.00654 -0.00300
Zn1 -0.00053 -0.00095 0.00406
Zn2 -0.00066 0.00437 0.00973
Sb1 -0.00465 0.00768 0.00681
Sb2 0.00111 -0.00228 -0.00588
Sb3 0.00191 -0.00349 0.00803
Sb4 0.00016 -0.00165 0.00412
Sb5 0.00136 0.00019 -0.00323
Sb6 -0.00821 -0.00329 0.00512
Sb7 -0.00336 -0.00125 -0.00053
Sb8 -0.01967 -0.08733 -0.14339
Sb9 -0.00271 0.00104 0.00348
Sb10 0.00345 0.00016 0.00975
Sb11 -0.00202 0.00345 0.00659
Sb12 0.00436 0.00360 -0.00440
Sb13 -0.00031 -0.00926 -0.00569
Sb14 0.00090 -0.00137 0.00646
Sb15 0.02290 0.00737 -0.00992
Sb16 -0.00087 0.00629 -0.00290
Sb17 0.00048 0.00096 0.00535
Sb18 -0.00310 0.01528 -0.00327
Sb19 -0.00160 -0.00493 0.00352
Sb20 -0.00101 0.00246 -0.00553
Sb21 0.00307 -0.00220 0.00709
Sb22 -0.00646 0.00672 -0.00179
Sb23 0.04896 -0.02989 -0.09309
Sb24 -0.00110 -0.00515 -0.00518

O34 moved by 0.01500 0.00001 0.00000
O1 0.00142 -0.00018 0.00052
O2 0.00183 0.00037 -0.00366
O3 0.00113 0.00211 0.00073
O4 -0.00207 0.00105 0.00398
O5 -0.00054 -0.00077 -0.00048
O6 0.00050 -0.00273 0.00046
O7 0.00074 0.00069 -0.00251
O8 0.00044 -0.00017 -0.00012
O9 -0.00035 0.00021 -0.00191
O10 0.00032 -0.00091 0.00146
O11 0.00035 -0.00110 0.00040
O12 0.00103 0.00053 -0.00146
O13 -0.00350 -0.00113 -0.00298
O14 0.00083 -0.00153 0.00014
O15 -0.00130 -0.00045 0.00084
O16 -0.00274 -0.00349 -0.02095
O17 0.00248 0.00145 0.00145
O18 -0.00081 -0.00197 -0.00130
O19 -0.01481 0.00952 0.00224
O20 0.00856 -0.00052 -0.00103
O21 0.00132 0.00146 0.00199
O22 0.00626 0.00912 -0.01156
O23 0.00012 -0.00015 0.00214
O24 0.00105 -0.00052 -0.00026
O25 0.00225 0.00290 0.00130
O26 -0.00133 0.00007 0.00167
O27 -0.00096 0.00075 0.00022
O28 -0.00250 0.00039 -0.00043
O29 -0.00125 -0.00187 -0.00015
O30 0.00207 0.00024 -0.00029
O31 0.01004 -0.00092 -0.00632
O32 -0.00061 -0.00200 0.00207
O33 0.00013 -0.00034 0.00363
O34 -0.08828 0.06461 0.05223
O35 0.00242 0.00500 -0.00309
O36 0.00669 -0.00190 -0.00184
O37 -0.00275 0.00395 -0.00087
O38 -0.00078 -0.00029 0.00046
Zn1 -0.00226 -0.00240 0.00650
Zn2 -0.00071 -0.00248 0.00094
Sb1 -0.00509 0.00199 0.00462
Sb2 0.00119 0.00265 -0.00086
Sb3 0.00152 -0.00005 0.00197
Sb4 -0.00047 0.00102 0.00250
Sb5 0.00169 0.00020 -0.00394
Sb6 0.00015 0.00179 -0.00128
Sb7 -0.00282 -0.00011 -0.00232
Sb8 -0.00041 0.00047 0.00032
Sb9 -0.00165 0.00226 0.00168
Sb10 0.00111 -0.00048 0.00326
Sb11 -0.00092 0.00202 0.00061
Sb12 0.07442 -0.07908 -0.01852
Sb13 -0.00222 -0.00178 -0.00049
Sb14 -0.00023 -0.00109 -0.00038
Sb15 -0.00057 0.00021 -0.00519
Sb16 -0.00473 0.00086 0.00170
Sb17 0.02862 -0.00517 -0.00761
Sb18 -0.00673 -0.00116 -0.00301
Sb19 0.00009 -0.00304 -0.00090
Sb20 -0.01245 0.00791 0.00072
Sb21 0.00097 0.00078 -0.00161
Sb22 0.00093 -0.00247 0.00678
Sb23 0.00177 -0.00149 -0.00123
Sb24 0.00137 -0.00283 -0.00095

O34 moved by -0.01500 -0.00001 0.00000
O1 0.00051 0.00033 0.00221
O2 0.00047 0.00031 -0.00218
O3 0.00267 0.00221 0.00276
O4 0.00625 -0.00360 -0.00955
O5 -0.00430 -0.00025 -0.00071
O6 0.00008 0.00214 0.00089
O7 -0.00088 -0.00006 -0.00044
O8 -0.00358 0.00012 0.00028
O9 -0.00084 0.00064 -0.00223
O10 -0.00158 0.00105 0.00022
O11 -0.00003 -0.00020 -0.00004
O12 -0.00112 0.00108 -0.00009
O13 -0.00027 0.00220 -0.00160
O14 0.00115 -0.00068 0.00057
O15 -0.00086 -0.00027 0.00102
O16 0.00123 0.00305 0.01916
O17 0.00224 0.00112 0.00130
O18 -0.00120 -0.00014 -0.00201
O19 0.01430 -0.01101 -0.00271
O20 -0.01326 0.00270 0.00283
O21 -0.00103 -0.00128 0.00012
O22 -0.00325 -0.01137 0.01272
O23 -0.00063 -0.00442 0.00152
O24 -0.00152 0.00050 0.00148
O25 0.00140 0.00226 0.00139
O26 -0.00213 0.00194 0.00001
O27 0.00060 0.00123 0.00028
O28 -0.00079 0.00312 -0.00006
O29 -0.00195 -0.00165 -0.00059
O30 0.00215 -0.00035 0.00221
O31 -0.00493 0.00119 0.00979
O32 -0.00055 -0.00211 -0.00015
O33 -0.00067 0.00158 -0.00281
O34 0.09144 -0.06960 -0.05170
O35 0.00200 0.00540 -0.00421
O36 -0.00840 0.00125 0.00106
O37 0.00239 -0.00349 0.00073
O38 -0.00005 -0.00143 0.00222
Zn1 0.00027 0.00165 -0.00161
Zn2 -0.00133 -0.00287 0.00175
Sb1 0.00292 0.00086 0.00098
Sb2 0.00011 -0.00616 -0.00398
Sb3 0.00141 -0.00041 -0.00052
Sb4 0.00326 0.00149 0.00193
Sb5 0.00097 0.00026 -0.00387
Sb6 0.00421 -0.00060 -0.00086
Sb7 -0.00248 0.00045 -0.00419
Sb8 0.00392 -0.00181 0.00124
Sb9 -0.00307 0.00155 0.00149
Sb10 -0.00259 -0.00358 0.00400
Sb11 -0.00049 0.00156 -0.00041
Sb12 -0.07418 0.08563 0.02149
Sb13 0.00026 -0.00334 -0.00020
Sb14 0.00318 -0.00090 0.00119
Sb15 0.00346 0.00098 -0.00021
Sb16 0.00173 0.00162 -0.00205
Sb17 -0.03443 0.00488 0.01165
Sb18 0.00879 0.00597 -0.00320
Sb19 0.00038 -0.00242 -0.00044
Sb20 0.01524 -0.00770 -0.00448
Sb21 0.00045 -0.00211 0.00060
Sb22 -0.00640 0.00194 -0.00812
Sb23 -0.00271 0.00003 0.00370
Sb24 0.00205 -0.00046 0.00040

O34 moved by 0.00133 0.01494 0.00001
O1 0.00052 0.00033 0.00303
O2 0.00081 -0.00033 -0.00119
O3 0.00164 0.00175 0.00277
O4 0.01341 -0.00571 -0.02210
O5 -0.00157 -0.00013 -0.00074
O6 -0.00082 0.00147 0.00100
O7 0.00027 0.00348 -0.00174
O8 -0.00269 0.00055 0.00005
O9 -0.00139 0.00235 -0.00299
O10 -0.00091 0.00708 0.00049
O11 0.00193 0.00043 0.00121
O12 -0.00052 0.00193 0.00085
O13 0.00014 0.00362 -0.00087
O14 0.00089 0.00037 0.00089
O15 -0.00105 -0.00028 0.00169
O16 -0.00761 -0.01210 0.02480
O17 0.00236 0.00082 0.00073
O18 -0.00177 0.00149 -0.00242
O19 0.01873 0.02201 -0.00325
O20 0.00149 0.00083 0.00337
O21 -0.00064 -0.00131 -0.00043
O22 0.02072 0.00675 -0.00676
O23 -0.00048 0.00215 0.00081
O24 -0.00267 0.00107 0.00168
O25 0.00061 0.00149 0.00019
O26 -0.00179 0.00260 -0.00093
O27 0.00219 0.00183 -0.00143
O28 -0.00191 0.00812 -0.00226
O29 -0.00271 -0.00037 -0.00160
O30 0.00255 -0.00076 0.00026
O31 0.00405 -0.00190 0.00281
O32 -0.00198 -0.00229 -0.00130
O33 -0.00194 0.00328 -0.00065
O34 0.06462 -0.24740 -0.00620
O35 0.00217 0.00552 -0.00317
O36 0.00192 -0.00056 -0.00011
O37 -0.00137 0.00921 -0.01484
O38 -0.00031 -0.00169 0.00020
Zn1 -0.00019 0.00416 -0.00268
Zn2 -0.00080 -0.00256 0.00242
Sb1 -0.00767 0.00033 0.00584
Sb2 0.00317 -0.01061 -0.00348
Sb3 0.00160 -0.00252 -0.00053
Sb4 0.00209 0.00215 -0.00028
Sb5 0.00130 0.00004 -0.00396
Sb6 0.00211 -0.00237 -0.00201
Sb7 -0.00275 0.00167 -0.00427
Sb8 0.00345 -0.00772 0.00064
Sb9 -0.00281 0.00128 -0.00123
Sb10 -0.00330 -0.00704 0.00386
Sb11 -0.00013 -0.00005 0.00153
Sb12 -0.07782 0.17340 0.03052
Sb13 0.00018 -0.00388 0.00040
Sb14 0.00583 -0.00183 0.00388
Sb15 0.00304 0.00145 0.00052
Sb16 -0.00224 0.00246 -0.00166
Sb17 -0.01723 0.04688 -0.01543
Sb18 -0.00760 0.00050 -0.01051
Sb19 -0.00016 -0.00239 0.00196
Sb20 0.00355 0.00329 -0.00336
Sb21 0.00014 -0.00567 0.00500
Sb22 -0.00443 0.00882 0.00523
Sb23 0.00263 -0.00381 0.00507
Sb24 -0.00887 -0.01163 0.01070

O34 moved by -0.00133 -0.01494 -0.00001
O1 0.00140 -0.00018 -0.00028
O2 0.00148 0.00102 -0.00465
O3 0.00215 0.00257 0.00073
O4 -0.00931 0.00313 0.01666
O5 -0.00325 -0.00089 -0.00048
O6 0.00148 -0.00199 0.00037
O7 -0.00042 -0.00284 -0.00122
O8 -0.00044 -0.00059 0.00010
O9 0.00020 -0.00152 -0.00113
O10 -0.00028 -0.00691 0.00122
O11 -0.00158 -0.00174 -0.00083
O12 0.00042 -0.00032 -0.00240
O13 -0.00392 -0.00253 -0.00371
O14 0.00110 -0.00260 -0.00019
O15 -0.00112 -0.00043 0.00018
O16 0.00587 0.01135 -0.02670
O17 0.00237 0.00176 0.00203
O18 -0.00023 -0.00360 -0.00089
O19 -0.01916 -0.02293 0.00282
O20 -0.00613 0.00138 -0.00143
O21 0.00091 0.00143 0.00254
O22 -0.01788 -0.00887 0.00803
O23 -0.00004 -0.00655 0.00282
O24 0.00226 -0.00109 -0.00050
O25 0.00305 0.00368 0.00251
O26 -0.00167 -0.00059 0.00261
O27 -0.00257 0.00015 0.00193
O28 -0.00141 -0.00462 0.00173
O29 -0.00048 -0.00318 0.00086
O30 0.00168 0.00061 0.00170
O31 0.00091 0.00217 0.00088
O32 0.00080 -0.00184 0.00322
O33 0.00138 -0.00202 0.00150
O34 -0.05363 0.23224 0.00160
O35 0.00223 0.00491 -0.00409
O36 -0.00372 0.00002 -0.00080
O37 0.00102 -0.00851 0.01432
O38 -0.00051 -0.00008 0.00252
Zn1 -0.00181 -0.00494 0.00756
Zn2 -0.00124 -0.00277 0.00026
Sb1 0.00556 0.00253 -0.00016
Sb2 -0.00197 0.00707 -0.00137
Sb3 0.00133 0.00205 0.00198
Sb4 0.00071 0.00037 0.00472
Sb5 0.00137 0.00039 -0.00387
Sb6 0.00221 0.00355 -0.00015
Sb7 -0.00254 -0.00135 -0.00224
Sb8 0.00006 0.00630 0.00095
Sb9 -0.00192 0.00254 0.00438
Sb10 0.00182 0.00300 0.00338
Sb11 -0.00129 0.00366 -0.00137
Sb12 0.07103 -0.15638 -0.02500
Sb13 -0.00217 -0.00126 -0.00109
Sb14 -0.00293 -0.00014 -0.00308
Sb15 -0.00014 -0.00022 -0.00592
Sb16 -0.00077 0.00007 0.00122
Sb17 0.01100 -0.04815 0.02203
Sb18 0.00977 0.00422 0.00439
Sb19 0.00063 -0.00307 -0.00330
Sb20 -0.00063 -0.00334 -0.00044
Sb21 0.00128 0.00437 -0.00602
Sb22 -0.00108 -0.00914 -0.00666
Sb23 -0.00347 0.00234 -0.00260
Sb24 0.01218 0.00834 -0.01115

O34 moved by 0.00375 0.00517 0.01357
O1 0.00173 0.00037 0.00202
O2 -0.00252 0.00135 -0.00078
O3 0.00370 0.00299 0.00606
O4 -0.00301 -0.00293 0.01025
O5 -0.00198 -0.00063 -0.00119
O6 -0.00013 0.00055 -0.00070
O7 -0.00044 0.00036 -0.00199
O8 -0.00109 0.00011 -0.00054
O9 0.00145 -0.00086 0.00008
O10 -0.00153 0.00232 -0.00085
O11 -0.00014 0.00029 -0.00066
O12 -0.00051 0.00116 -0.00132
O13 -0.00448 0.00044 -0.00149
O14 0.00133 -0.00219 0.00200
O15 -0.00053 0.00005 0.00371
O16 -0.02557 0.01748 0.04292
O17 0.00207 0.00160 0.00308
O18 0.00025 -0.00205 0.00006
O19 0.00183 0.01009 -0.00442
O20 0.00157 0.00120 0.00057
O21 -0.00098 -0.00143 0.00081
O22 -0.00478 0.00053 -0.01118
O23 -0.00051 0.00028 0.00099
O24 -0.00165 0.00073 0.00134
O25 0.00237 0.00258 0.00214
O26 -0.00174 0.00097 0.00157
O27 -0.00226 0.00067 0.00120
O28 -0.00240 0.00259 -0.00154
O29 -0.00092 -0.00341 0.00076
O30 -0.00322 -0.00325 0.00617
O31 -0.00316 0.00015 0.00432
O32 0.00045 -0.00276 0.00174
O33 -0.00009 0.00080 -0.00078
O34 0.05086 -0.07719 -0.15129
O35 0.00248 0.00654 -0.00220
O36 0.00008 0.00125 -0.00495
O37 0.00169 -0.01143 0.00535
O38 0.00125 -0.00514 0.00883
Zn1 0.00181 -0.00117 -0.00683
Zn2 -0.00304 -0.00202 -0.00041
Sb1 0.00106 0.00196 0.00502
Sb2 0.00318 -0.00569 -0.00096
Sb3 0.00342 -0.00111 0.00018
Sb4 0.00262 0.00030 0.00393
Sb5 0.00080 -0.00122 -0.00768
Sb6 0.00224 -0.00013 0.00030
Sb7 -0.00172 -0.00021 -0.00596
Sb8 0.00145 -0.00107 0.00256
Sb9 -0.00502 0.00124 -0.00098
Sb10 -0.00074 -0.00146 0.00107
Sb11 -0.00164 0.00341 -0.00604
Sb12 -0.02397 0.06930 0.04661
Sb13 -0.00067 -0.00357 -0.00156
Sb14 -0.00142 -0.00019 -0.00155
Sb15 0.00150 0.00200 -0.00251
Sb16 0.00251 0.00147 -0.00184
Sb17 0.00430 -0.01512 0.06589
Sb18 -0.00234 -0.00348 0.00218
Sb19 0.00102 -0.00223 -0.00235
Sb20 0.00404 0.00043 0.00396
Sb21 0.00192 0.00301 -0.00576
Sb22 0.00232 0.01061 -0.01507
Sb23 -0.00332 0.00249 0.00128
Sb24 0.00017 -0.00171 0.00645

O34 moved by -0.00375 -0.00517 -0.01357
O1 0.00020 -0.00022 0.00069
O2 0.00477 -0.00065 -0.00505
O3 0.00011 0.00133 -0.00254
O4 0.00719 0.00034 -0.01579
O5 -0.00284 -0.00039 -0.00003
O6 0.00073 -0.00108 0.00207
O7 0.00030 0.00029 -0.00099
O8 -0.00203 -0.00016 0.00070
O9 -0.00265 0.00173 -0.00423
O10 0.00029 -0.00221 0.00254
O11 0.00045 -0.00159 0.00101
O12 0.00042 0.00045 -0.00027
O13 0.00069 0.00063 -0.00311
O14 0.00064 -0.00002 -0.00129
O15 -0.00164 -0.00078 -0.00186
O16 0.02288 -0.01741 -0.04338
O17 0.00266 0.00096 -0.00031
O18 -0.00225 -0.00007 -0.00338
O19 -0.00259 -0.01154 0.00385
O20 -0.00628 0.00101 0.00136
O21 0.00128 0.00161 0.00133
O22 0.00787 -0.00246 0.01211
O23 0.00000 -0.00478 0.00267
O24 0.00119 -0.00076 -0.00011
O25 0.00129 0.00257 0.00056
O26 -0.00172 0.00103 0.00012
O27 0.00189 0.00131 -0.00070
O28 -0.00088 0.00091 0.00108
O29 -0.00227 -0.00009 -0.00151
O30 0.00762 0.00322 -0.00433
O31 0.00823 0.00013 -0.00070
O32 -0.00163 -0.00135 0.00021
O33 -0.00044 0.00043 0.00167
O34 -0.04446 0.07430 0.14873
O35 0.00192 0.00387 -0.00506
O36 -0.00189 -0.00185 0.00413
O37 -0.00201 0.01209 -0.00556
O38 -0.00212 0.00351 -0.00626
Zn1 -0.00379 0.00046 0.01159
Zn2 0.00104 -0.00333 0.00310
Sb1 -0.00324 0.00090 0.00066
Sb2 -0.00193 0.00219 -0.00390
Sb3 -0.00048 0.00064 0.00131
Sb4 0.00019 0.00219 0.00057
Sb5 0.00188 0.00169 -0.00015
Sb6 0.00211 0.00131 -0.00242
Sb7 -0.00358 0.00057 -0.00054
Sb8 0.00203 -0.00026 -0.00102
Sb9 0.00027 0.00256 0.00417
Sb10 -0.00072 -0.00259 0.00620
Sb11 0.00022 0.00015 0.00630
Sb12 0.02312 -0.06369 -0.04463
Sb13 -0.00131 -0.00155 0.00084
Sb14 0.00436 -0.00181 0.00238
Sb15 0.00139 -0.00080 -0.00295
Sb16 -0.00560 0.00104 0.00140
Sb17 -0.01099 0.01256 -0.05875
Sb18 0.00452 0.00831 -0.00836
Sb19 -0.00056 -0.00324 0.00099
Sb20 -0.00108 -0.00041 -0.00783
Sb21 -0.00049 -0.00434 0.00475
Sb22 -0.00795 -0.01139 0.01387
Sb23 0.00242 -0.00399 0.00114
Sb24 0.00325 -0.00151 -0.00708

O35 moved by 0.01500 0.00001 0.00000
O1 0.00269 0.00023 0.00057
O2 0.00129 0.00031 -0.00315
O3 -0.00273 0.00864 0.00009
O4 0.00196 -0.00156 -0.00274
O5 -0.00184 -0.00046 -0.00124
O6 0.00111 0.00088 0.00058
O7 -0.00008 0.00011 -0.00131
O8 -0.00149 -0.00009 -0.00015
O9 -0.00058 0.00051 -0.00258
O10 -0.00047 0.00007 0.00072
O11 0.00025 -0.00052 -0.00012
O12 0.00018 0.00114 -0.00060
O13 -0.00253 0.00068 -0.00223
O14 0.00059 -0.00215 0.00313
O15 0.00325 -0.01156 -0.00776
O16 -0.00109 -0.00051 -0.00119
O17 0.00298 0.00120 0.00226
O18 -0.00069 0.00042 -0.00303
O19 -0.00012 -0.00069 -0.00067
O20 0.00002 0.00040 -0.00481
O21 0.00123 -0.00418 -0.00113
O22 0.00107 -0.00101 -0.00003
O23 -0.00067 -0.00157 0.00150
O24 -0.00002 0.00052 0.00027
O25 0.00289 0.00270 0.00194
O26 -0.00146 0.00111 0.00085
O27 -0.00041 0.00075 0.00037
O28 -0.00116 0.00202 0.00006
O29 -0.00060 -0.00076 -0.00006
O30 0.01364 -0.00401 0.00250
O31 0.01167 -0.00187 -0.00263
O32 -0.00313 -0.00096 0.00190
O33 -0.00102 0.00059 0.00102
O34 0.00207 -0.00139 0.00062
O35 -0.05407 0.02074 0.03952
O36 -0.00178 -0.00018 -0.00136
O37 0.00007 0.00161 0.00050
O38 0.01326 0.00476 -0.00113
Zn1 -0.00027 -0.00009 0.00262
Zn2 0.01195 0.03121 -0.01826
Sb1 -0.00127 0.00150 0.00339
Sb2 -0.00069 -0.00193 -0.00251
Sb3 0.00142 -0.00022 -0.00040
Sb4 0.00097 0.00123 0.00316
Sb5 0.03171 -0.05081 -0.02109
Sb6 0.00199 0.00033 -0.00059
Sb7 -0.00643 0.00013 -0.00451
Sb8 0.00185 -0.00094 0.00089
Sb9 -0.00127 0.00078 0.00776
Sb10 0.00077 -0.00313 0.00395
Sb11 -0.00533 0.00150 0.00194
Sb12 0.00026 0.00198 0.00127
Sb13 -0.00143 -0.00555 0.00023
Sb14 0.00075 -0.00090 0.00100
Sb15 0.00496 0.00339 -0.00124
Sb16 -0.01596 0.01298 0.00529
Sb17 -0.00282 0.00011 0.00240
Sb18 0.00536 0.00205 -0.00015
Sb19 -0.00102 -0.00236 -0.00204
Sb20 0.00066 -0.00105 0.00095
Sb21 0.00138 -0.00008 -0.00059
Sb22 -0.01279 -0.00306 -0.00419
Sb23 0.00003 -0.00151 0.00024
Sb24 0.00093 -0.00145 -0.00002

O35 moved by -0.01500 -0.00001 0.00000
O1 -0.00079 -0.00009 0.00214
O2 0.00100 0.00038 -0.00269
O3 0.00660 -0.00428 0.00357
O4 0.00213 -0.00098 -0.00266
O5 -0.00298 -0.00056 0.00003
O6 -0.00054 -0.00142 0.00078
O7 -0.00006 0.00053 -0.00166
O8 -0.00164 0.00004 0.00031
O9 -0.00062 0.00035 -0.00155
O10 -0.00079 0.00008 0.00096
O11 0.00007 -0.00078 0.00049
O12 -0.00028 0.00047 -0.00097
O13 -0.00126 0.00038 -0.00235
O14 0.00139 -0.00012 -0.00235
O15 -0.00540 0.01062 0.00948
O16 -0.00064 -0.00001 -0.00057
O17 0.00175 0.00136 0.00049
O18 -0.00132 -0.00257 -0.00026
O19 -0.00048 -0.00082 0.00012
O20 -0.00473 0.00181 0.00683
O21 -0.00095 0.00442 0.00327
O22 0.00198 -0.00103 0.00104
O23 0.00016 -0.00292 0.00214
O24 -0.00045 -0.00056 0.00097
O25 0.00077 0.00245 0.00075
O26 -0.00200 0.00088 0.00084
O27 0.00005 0.00123 0.00013
O28 -0.00214 0.00150 -0.00055
O29 -0.00259 -0.00275 -0.00070
O30 -0.00949 0.00400 -0.00065
O31 -0.00671 0.00220 0.00643
O32 0.00197 -0.00321 -0.00001
O33 0.00049 0.00067 -0.00020
O34 0.00166 -0.00129 0.00009
O35 0.06019 -0.01061 -0.04695
O36 0.00004 -0.00040 0.00049
O37 -0.00045 -0.00107 -0.00063
O38 -0.01407 -0.00639 0.00377
Zn1 -0.00177 -0.00071 0.00217
Zn2 -0.01471 -0.03647 0.02096
Sb1 -0.00088 0.00135 0.00227
Sb2 0.00199 -0.00161 -0.00235
Sb3 0.00151 -0.00024 0.00188
Sb4 0.00183 0.00128 0.00128
Sb5 -0.03003 0.05170 0.01335
Sb6 0.00237 0.00085 -0.00154
Sb7 0.00116 0.00022 -0.00196
Sb8 0.00165 -0.00042 0.00068
Sb9 -0.00336 0.00304 -0.00465
Sb10 -0.00223 -0.00091 0.00326
Sb11 0.00395 0.00208 -0.00169
Sb12 -0.00008 0.00211 0.00127
Sb13 -0.00055 0.00048 -0.00095
Sb14 0.00218 -0.00110 -0.00020
Sb15 -0.00213 -0.00219 -0.00418
Sb16 0.01305 -0.01070 -0.00581
Sb17 -0.00313 -0.00046 0.00182
Sb18 -0.00323 0.00272 -0.00597
Sb19 0.00149 -0.00312 0.00070
Sb20 0.00224 0.00114 -0.00483
Sb21 0.00002 -0.00119 -0.00046
Sb22 0.00729 0.00245 0.00284
Sb23 -0.00093 0.00002 0.00226
Sb24 0.00246 -0.00184 -0.00051

O35 moved by 0.00133 0.01494 0.00001
O1 -0.00462 -0.00032 0.00354
O2 0.00179 0.00044 -0.00122
O3 0.00535 -0.00182 0.02606
O4 0.00228 0.00252 -0.00337
O5 -0.00348 0.00008 0.00014
O6 -0.00047 -0.00160 0.00042
O7 -0.00018 0.00052 -0.00153
O8 -0.00141 0.00055 -0.00034
O9 -0.00028 0.00291 -0.00312
O10 -0.00050 0.00048 0.00082
O11 0.00021 -0.00154 0.00125
O12 -0.00050 -0.00043 -0.00133
O13 -0.00179 -0.00112 -0.00249
O14 0.00122 0.01137 -0.00807
O15 -0.01486 -0.01099 0.01742
O16 -0.00064 0.00069 0.00233
O17 0.00277 0.00364 0.00058
O18 0.00051 -0.00887 -0.00240
O19 -0.00027 -0.00097 0.00084
O20 -0.00270 -0.00059 0.00368
O21 -0.00682 0.00416 0.00446
O22 0.00282 -0.00180 0.00265
O23 0.00009 -0.00248 -0.00196
O24 0.00265 0.00016 -0.00035
O25 0.00102 0.00450 0.00074
O26 -0.00298 0.00580 -0.00034
O27 -0.00002 0.00218 0.00075
O28 -0.00139 0.00233 0.00003
O29 -0.00096 0.00093 -0.00089
O30 0.00369 0.00009 -0.00012
O31 0.00298 0.00044 0.00527
O32 0.00538 0.02014 0.00806
O33 0.00072 0.00487 0.00242
O34 0.00169 -0.00103 0.00176
O35 0.00828 -0.40611 -0.02318
O36 -0.00110 -0.00132 0.00130
O37 -0.00024 0.00327 0.00000
O38 0.01840 0.00639 -0.00431
Zn1 -0.00642 -0.00474 -0.00224
Zn2 0.02773 0.10701 -0.05413
Sb1 -0.00057 0.00080 0.00166
Sb2 0.00103 -0.00093 -0.00060
Sb3 0.00210 0.00135 0.00277
Sb4 0.00208 0.00248 -0.00144
Sb5 -0.04569 0.27700 0.04982
Sb6 0.00193 0.00134 -0.00094
Sb7 0.00183 -0.00101 -0.00217
Sb8 0.00159 -0.00255 0.00122
Sb9 0.00470 0.00997 -0.01111
Sb10 -0.00294 0.00135 0.00731
Sb11 -0.00339 0.00195 0.00802
Sb12 -0.00033 0.00228 -0.00112
Sb13 -0.00533 -0.00543 0.00083
Sb14 0.00232 -0.00550 -0.00002
Sb15 0.00467 -0.00804 -0.00870
Sb16 0.01031 0.00479 -0.00290
Sb17 -0.00348 -0.00159 0.00084
Sb18 0.00045 0.00947 -0.00502
Sb19 0.00056 -0.00640 0.00039
Sb20 0.00174 0.00138 -0.00487
Sb21 0.00177 -0.00982 -0.00096
Sb22 -0.00797 -0.00036 -0.00620
Sb23 -0.00740 -0.00972 0.00133
Sb24 0.00204 -0.00256 -0.00126

O35 moved by -0.00133 -0.01494 -0.00001
O1 0.00658 0.00046 -0.00083
O2 0.00048 0.00025 -0.00462
O3 -0.00162 0.00628 -0.02278
O4 0.00181 -0.00505 -0.00207
O5 -0.00131 -0.00110 -0.00138
O6 0.00107 0.00111 0.00094
O7 0.00003 0.00013 -0.00144
O8 -0.00172 -0.00059 0.00050
O9 -0.00090 -0.00208 -0.00100
O10 -0.00076 -0.00032 0.00086
O11 0.00011 0.00025 -0.00089
O12 0.00040 0.00204 -0.00024
O13 -0.00201 0.00219 -0.00210
O14 0.00082 -0.01356 0.00874
O15 0.01287 0.01054 -0.01565
O16 -0.00109 -0.00122 -0.00414
O17 0.00194 -0.00106 0.00219
O18 -0.00251 0.00675 -0.00090
O19 -0.00033 -0.00055 -0.00138
O20 -0.00192 0.00277 -0.00181
O21 0.00696 -0.00393 -0.00230
O22 0.00020 -0.00022 -0.00170
O23 -0.00061 -0.00198 0.00561
O24 -0.00316 -0.00017 0.00159
O25 0.00265 0.00067 0.00195
O26 -0.00049 -0.00379 0.00204
O27 -0.00039 -0.00020 -0.00025
O28 -0.00189 0.00119 -0.00049
O29 -0.00222 -0.00448 0.00015
O30 0.00062 -0.00026 0.00208
O31 0.00202 -0.00019 -0.00169
O32 -0.00646 -0.02395 -0.00603
O33 -0.00126 -0.00361 -0.00154
O34 0.00205 -0.00166 -0.00109
O35 -0.01331 0.42544 0.02931
O36 -0.00064 0.00077 -0.00221
O37 -0.00008 -0.00289 -0.00012
O38 -0.01912 -0.00806 0.00694
Zn1 0.00446 0.00397 0.00708
Zn2 -0.02656 -0.10224 0.05126
Sb1 -0.00158 0.00205 0.00405
Sb2 0.00024 -0.00266 -0.00427
Sb3 0.00085 -0.00182 -0.00131
Sb4 0.00072 0.00003 0.00592
Sb5 0.05423 -0.29663 -0.06522
Sb6 0.00243 -0.00017 -0.00119
Sb7 -0.00714 0.00133 -0.00435
Sb8 0.00190 0.00115 0.00033
Sb9 -0.00945 -0.00620 0.01429
Sb10 0.00146 -0.00539 -0.00009
Sb11 0.00199 0.00167 -0.00791
Sb12 0.00051 0.00183 0.00368
Sb13 0.00342 0.00024 -0.00155
Sb14 0.00057 0.00356 0.00085
Sb15 -0.00177 0.00924 0.00326
Sb16 -0.01332 -0.00208 0.00248
Sb17 -0.00246 0.00124 0.00343
Sb18 0.00171 -0.00478 -0.00097
Sb19 -0.00008 0.00094 -0.00174
Sb20 0.00118 -0.00135 0.00109
Sb21 -0.00032 0.00860 -0.00007
Sb22 0.00243 -0.00011 0.00491
Sb23 0.00643 0.00836 0.00105
Sb24 0.00133 -0.00072 0.00073

O35 moved by 0.00375 0.00517 0.01357
O1 -0.00384 0.00002 0.00285
O2 0.00202 0.00066 -0.00120
O3 0.00261 0.01877 0.02061
O4 0.00226 0.00086 -0.00137
O5 -0.00393 -0.00027 0.00084
O6 -0.00051 -0.00154 0.00057
O7 0.00010 -0.00111 -0.00028
O8 -0.00265 -0.00003 0.00060
O9 -0.00131 0.00088 -0.00240
O10 -0.00034 -0.00002 0.00138
O11 0.00030 -0.00148 0.00135
O12 0.00015 0.00036 0.00014
O13 -0.00074 -0.00033 -0.00139
O14 0.00201 -0.00421 0.00177
O15 -0.01123 0.00096 0.00938
O16 -0.00060 0.00056 0.00298
O17 0.00212 0.00248 -0.00040
O18 -0.00161 -0.00542 -0.00004
O19 0.00039 -0.00060 0.00081
O20 -0.00785 0.00095 0.00386
O21 -0.00308 0.00199 0.00078
O22 0.00501 -0.00333 0.00666
O23 -0.00020 -0.00635 0.00238
O24 0.00069 -0.00009 -0.00028
O25 0.00109 0.00402 0.00093
O26 -0.00254 0.00323 -0.00045
O27 0.00067 0.00104 0.00020
O28 -0.00122 0.00188 -0.00004
O29 -0.00174 -0.00117 -0.00090
O30 0.00353 0.00065 -0.00136
O31 0.00463 0.00018 0.00195
O32 0.00138 0.00861 0.00337
O33 0.00027 0.00204 0.00079
O34 0.00237 -0.00087 0.00204
O35 0.03152 -0.15847 -0.08803
O36 -0.00367 -0.00215 0.00410
O37 -0.00016 0.00200 -0.00004
O38 0.00324 0.00023 -0.00345
Zn1 -0.00615 -0.00400 -0.00191
Zn2 -0.00275 -0.00116 0.00624
Sb1 -0.00050 0.00193 -0.00098
Sb2 0.00045 -0.00060 -0.00178
Sb3 -0.00046 0.00140 -0.00056
Sb4 0.00183 0.00159 -0.00148
Sb5 -0.02458 0.13726 0.05613
Sb6 0.00235 0.00166 -0.00246
Sb7 0.00068 -0.00137 -0.00197
Sb8 0.00248 0.00104 -0.00043
Sb9 0.00524 0.00492 -0.00782
Sb10 -0.00116 0.00019 0.00181
Sb11 0.00031 0.00262 0.00400
Sb12 -0.00109 0.00152 -0.00145
Sb13 -0.00128 -0.00338 0.00185
Sb14 0.00247 -0.00266 -0.00045
Sb15 0.00392 -0.00406 -0.00436
Sb16 0.00570 0.00314 0.00443
Sb17 -0.00465 -0.00172 -0.00129
Sb18 0.00211 0.01090 -0.01521
Sb19 0.00060 -0.00429 0.00087
Sb20 0.00420 0.00062 -0.00421
Sb21 -0.00011 -0.00106 0.00177
Sb22 -0.00655 -0.00344 -0.00012
Sb23 -0.00371 -0.00386 0.00181
Sb24 0.00150 -0.00212 -0.00112

O35 moved by -0.00375 -0.00517 -0.01357
O1 0.00579 0.00013 -0.00011
O2 0.00024 0.00003 -0.00463
O3 0.00119 -0.01496 -0.01756
O4 0.00183 -0.00345 -0.00403
O5 -0.00090 -0.00075 -0.00204
O6 0.00108 0.00101 0.00078
O7 -0.00024 0.00174 -0.00268
O8 -0.00049 -0.00001 -0.00045
O9 0.00013 -0.00004 -0.00172
O10 -0.00093 0.00018 0.00029
O11 0.00002 0.00019 -0.00099
O12 -0.00026 0.00125 -0.00170
O13 -0.00305 0.00140 -0.00319
O14 -0.00003 0.00191 -0.00097
O15 0.00917 -0.00172 -0.00746
O16 -0.00113 -0.00107 -0.00479
O17 0.00261 0.00009 0.00318
O18 -0.00039 0.00330 -0.00325
O19 -0.00097 -0.00091 -0.00136
O20 0.00311 0.00125 -0.00190
O21 0.00334 -0.00182 0.00131
O22 -0.00191 0.00125 -0.00558
O23 -0.00032 0.00183 0.00128
O24 -0.00115 0.00007 0.00150
O25 0.00258 0.00114 0.00178
O26 -0.00092 -0.00121 0.00213
O27 -0.00104 0.00094 0.00032
O28 -0.00207 0.00165 -0.00045
O29 -0.00144 -0.00238 0.00017
O30 0.00076 -0.00076 0.00327
O31 0.00040 0.00008 0.00166
O32 -0.00253 -0.01267 -0.00147
O33 -0.00080 -0.00079 0.00003
O34 0.00139 -0.00181 -0.00137
O35 -0.02903 0.17676 0.08094
O36 0.00183 0.00154 -0.00492
O37 -0.00019 -0.00153 -0.00012
O38 -0.00418 -0.00200 0.00614
Zn1 0.00421 0.00324 0.00675
Zn2 0.00037 -0.00514 -0.00296
Sb1 -0.00162 0.00093 0.00661
Sb2 0.00082 -0.00295 -0.00306
Sb3 0.00340 -0.00187 0.00201
Sb4 0.00097 0.00091 0.00594
Sb5 0.02956 -0.14312 -0.06441
Sb6 0.00201 -0.00048 0.00034
Sb7 -0.00597 0.00170 -0.00457
Sb8 0.00103 -0.00238 0.00200
Sb9 -0.01005 -0.00114 0.01096
Sb10 -0.00031 -0.00426 0.00540
Sb11 -0.00170 0.00098 -0.00387
Sb12 0.00123 0.00255 0.00402
Sb13 -0.00070 -0.00179 -0.00255
Sb14 0.00045 0.00069 0.00124
Sb15 -0.00100 0.00526 -0.00103
Sb16 -0.00877 -0.00056 -0.00479
Sb17 -0.00134 0.00137 0.00552
Sb18 0.00010 -0.00598 0.00897
Sb19 -0.00013 -0.00117 -0.00223
Sb20 -0.00124 -0.00057 0.00042
Sb21 0.00154 -0.00017 -0.00284
Sb22 0.00099 0.00287 -0.00116
Sb23 0.00278 0.00241 0.00068
Sb24 0.00188 -0.00117 0.00060

O36 moved by 0.01500 0.00001 0.00000
O1 0.00104 0.00029 0.00136
O2 0.00030 0.00125 -0.00323
O3 0.00248 0.00232 0.00095
O4 0.00326 -0.00138 -0.00059
O5 0.00871 -0.00168 -0.02849
O6 0.01657 0.01235 0.00751
O7 -0.00150 -0.00530 0.00040
O8 -0.00637 0.00086 0.00115
O9 0.00129 0.00098 -0.00129
O10 -0.00034 0.00100 0.00018
O11 -0.00103 -0.00042 -0.00035
O12 -0.00193 0.00010 -0.00149
O13 -0.00157 0.00072 -0.00202
O14 0.00147 -0.00152 0.00039
O15 -0.00041 -0.00035 0.00062
O16 -0.00166 0.00294 -0.00145
O17 0.00225 0.00175 0.00221
O18 -0.00021 -0.00157 -0.00129
O19 0.00315 -0.00057 -0.00088
O20 -0.00779 -0.00547 0.02123
O21 -0.00174 -0.00302 0.00121
O22 0.06028 0.00335 0.01625
O23 0.00161 -0.01681 -0.00342
O24 -0.00151 0.00099 0.00255
O25 0.00089 0.00308 0.00252
O26 -0.00224 0.00176 0.00085
O27 0.00011 0.00008 0.00449
O28 0.00072 0.00286 0.00081
O29 -0.00201 -0.00188 -0.00127
O30 0.00478 -0.00147 0.00526
O31 0.00974 0.00157 0.02674
O32 -0.00077 -0.00191 0.00088
O33 -0.00007 -0.00184 -0.00213
O34 0.00939 0.00085 -0.00150
O35 0.00129 0.00506 -0.00637
O36 -0.23274 0.00135 0.02087
O37 0.00129 -0.00092 -0.00081
O38 0.00070 -0.00148 0.00284
Zn1 -0.00078 -0.00154 0.00121
Zn2 -0.00175 -0.00330 0.00147
Sb1 0.04045 0.00342 0.03854
Sb2 -0.00622 -0.00822 -0.00681
Sb3 0.00166 0.00224 0.00001
Sb4 0.00405 0.00141 0.00507
Sb5 0.00047 0.00083 -0.00238
Sb6 0.00486 -0.00355 -0.00043
Sb7 -0.00246 -0.00088 -0.00453
Sb8 0.00542 0.00906 -0.00056
Sb9 -0.00360 0.00223 0.00246
Sb10 -0.00271 -0.00177 0.00262
Sb11 -0.00187 0.00202 -0.00157
Sb12 -0.00377 -0.00046 0.00279
Sb13 0.00111 -0.00411 -0.00167
Sb14 -0.00078 -0.00076 0.00210
Sb15 0.00485 0.00158 -0.00169
Sb16 0.00196 0.00347 -0.00726
Sb17 -0.01156 -0.00863 0.00076
Sb18 0.10112 0.02654 -0.05929
Sb19 0.00201 -0.00272 -0.00277
Sb20 0.01536 -0.01688 -0.02850
Sb21 -0.00017 0.00021 -0.00228
Sb22 -0.01108 0.00175 -0.00347
Sb23 -0.00340 -0.00003 0.00140
Sb24 -0.00055 0.00018 0.00009

O36 moved by -0.01500 -0.00001 0.00000
O1 0.00092 -0.00015 0.00136
O2 0.00198 -0.00059 -0.00263
O3 0.00132 0.00200 0.00255
O4 0.00069 -0.00119 -0.00476
O5 -0.01369 0.00062 0.02778
O6 -0.01649 -0.01307 -0.00634
O7 0.00130 0.00632 -0.00346
O8 0.00325 -0.00087 -0.00098
O9 -0.00247 -0.00014 -0.00283
O10 -0.00090 -0.00087 0.00152
O11 0.00140 -0.00090 0.00074
O12 0.00186 0.00151 -0.00006
O13 -0.00230 0.00035 -0.00254
O14 0.00048 -0.00069 0.00033
O15 -0.00174 -0.00037 0.00125
O16 -0.00011 -0.00341 -0.00031
O17 0.00246 0.00080 0.00052
O18 -0.00178 -0.00056 -0.00201
O19 -0.00375 -0.00091 0.00033
O20 0.00322 0.00768 -0.01939
O21 0.00204 0.00321 0.00089
O22 -0.05512 -0.00556 -0.01474
O23 -0.00214 0.01225 0.00699
O24 0.00106 -0.00104 -0.00137
O25 0.00284 0.00206 0.00013
O26 -0.00122 0.00025 0.00082
O27 -0.00055 0.00194 -0.00419
O28 -0.00403 0.00064 -0.00131
O29 -0.00114 -0.00165 0.00054
O30 -0.00052 0.00138 -0.00337
O31 -0.00479 -0.00130 -0.02337
O32 -0.00039 -0.00220 0.00104
O33 -0.00047 0.00310 0.00298
O34 -0.00570 -0.00348 0.00214
O35 0.00312 0.00536 -0.00091
O36 0.22849 -0.00473 -0.01574
O37 -0.00165 0.00141 0.00066
O38 -0.00153 -0.00023 -0.00019
Zn1 -0.00114 0.00079 0.00361
Zn2 -0.00027 -0.00205 0.00122
Sb1 -0.04319 -0.00076 -0.03255
Sb2 0.00753 0.00476 0.00201
Sb3 0.00134 -0.00285 0.00149
Sb4 -0.00132 0.00112 -0.00065
Sb5 0.00220 -0.00038 -0.00544
Sb6 -0.00060 0.00475 -0.00174
Sb7 -0.00285 0.00124 -0.00193
Sb8 -0.00184 -0.01047 0.00205
Sb9 -0.00115 0.00157 0.00069
Sb10 0.00129 -0.00226 0.00461
Sb11 0.00043 0.00157 0.00178
Sb12 0.00397 0.00450 -0.00023
Sb13 -0.00309 -0.00100 0.00100
Sb14 0.00356 -0.00122 -0.00125
Sb15 -0.00195 -0.00038 -0.00372
Sb16 -0.00500 -0.00098 0.00684
Sb17 0.00578 0.00819 0.00341
Sb18 -0.09450 -0.02016 0.04750
Sb19 -0.00159 -0.00272 0.00150
Sb20 -0.01523 0.01852 0.02381
Sb21 0.00170 -0.00150 0.00125
Sb22 0.00557 -0.00230 0.00219
Sb23 0.00250 -0.00144 0.00109
Sb24 0.00393 -0.00351 -0.00061

O36 moved by 0.00133 0.01494 0.00001
O1 -0.00001 0.00060 0.00244
O2 0.00199 0.00092 -0.00096
O3 0.00182 0.00195 0.00164
O4 0.00259 -0.00134 -0.00268
O5 0.00349 -0.00323 -0.01003
O6 0.00996 -0.00413 0.00381
O7 -0.00538 0.00864 -0.01695
O8 -0.00039 0.00540 0.00102
O9 -0.00068 0.00135 -0.00256
O10 0.00007 0.00083 0.00183
O11 -0.00047 0.00355 -0.00004
O12 0.00055 0.00373 0.00015
O13 -0.00351 0.00088 -0.00204
O14 0.00093 -0.00122 -0.00036
O15 -0.00116 -0.00066 0.00076
O16 -0.00091 -0.00096 -0.00030
O17 0.00265 0.00120 0.00191
O18 -0.00119 -0.00047 -0.00194
O19 -0.00006 0.00015 -0.00042
O20 -0.00724 0.00007 -0.01298
O21 0.00089 0.00134 0.00133
O22 -0.00716 -0.00676 -0.00023
O23 -0.01141 -0.00749 0.01379
O24 -0.00056 -0.00003 0.00105
O25 0.00125 0.00204 0.00104
O26 -0.00175 0.00175 0.00083
O27 0.00007 0.00057 0.00114
O28 -0.00217 0.00316 -0.00001
O29 -0.00207 -0.00111 -0.00125
O30 0.00084 0.00131 -0.00185
O31 0.00019 -0.00035 -0.00734
O32 -0.00035 -0.00110 0.00093
O33 -0.00023 0.00221 0.00242
O34 0.00097 -0.00131 0.00238
O35 0.00223 0.00415 -0.00553
O36 -0.01779 -0.06806 0.04494
O37 -0.00048 0.00161 -0.00006
O38 -0.00060 -0.00018 -0.00023
Zn1 -0.00119 -0.00034 0.00236
Zn2 -0.00101 -0.00343 0.00211
Sb1 0.00807 0.01840 0.02716
Sb2 0.00087 -0.00243 -0.00337
Sb3 0.00194 -0.00452 0.00077
Sb4 0.00189 -0.00017 0.00126
Sb5 0.00113 0.00219 -0.00375
Sb6 -0.00272 -0.00581 0.00037
Sb7 -0.00268 0.00091 -0.00339
Sb8 0.00695 -0.00927 -0.00310
Sb9 -0.00172 0.00155 0.00152
Sb10 0.00011 -0.00196 0.00440
Sb11 -0.00022 0.00081 0.00243
Sb12 0.00004 0.00025 0.00029
Sb13 -0.00170 -0.00263 -0.00217
Sb14 0.00107 -0.00180 0.00198
Sb15 0.00072 -0.00212 -0.00312
Sb16 -0.00137 -0.00081 0.00364
Sb17 -0.00161 0.00165 0.00055
Sb18 0.04120 0.04299 -0.04295
Sb19 0.00082 -0.00300 -0.00036
Sb20 -0.01716 0.02945 -0.00397
Sb21 0.00023 -0.00051 -0.00032
Sb22 -0.00051 -0.00207 0.00112
Sb23 0.00006 -0.00230 0.00087
Sb24 0.00188 -0.00403 0.00002

O36 moved by -0.00133 -0.01494 -0.00001
O1 0.00191 -0.00046 0.00033
O2 0.00030 -0.00026 -0.00484
O3 0.00199 0.00237 0.00187
O4 0.00147 -0.00122 -0.00276
O5 -0.00826 0.00226 0.00876
O6 -0.00943 0.00356 -0.00248
O7 0.00533 -0.00814 0.01424
O8 -0.00277 -0.00559 -0.00092
O9 -0.00050 -0.00049 -0.00156
O10 -0.00135 -0.00068 -0.00018
O11 0.00075 -0.00486 0.00038
O12 -0.00063 -0.00208 -0.00169
O13 -0.00027 0.00018 -0.00254
O14 0.00105 -0.00099 0.00109
O15 -0.00100 -0.00006 0.00111
O16 -0.00082 0.00043 -0.00149
O17 0.00207 0.00136 0.00085
O18 -0.00080 -0.00166 -0.00136
O19 -0.00054 -0.00167 -0.00013
O20 0.00252 0.00196 0.01481
O21 -0.00062 -0.00120 0.00078
O22 0.01000 0.00471 0.00119
O23 0.01096 0.00296 -0.01027
O24 0.00007 0.00001 0.00018
O25 0.00242 0.00311 0.00165
O26 -0.00171 0.00025 0.00085
O27 -0.00047 0.00142 -0.00068
O28 -0.00112 0.00037 -0.00048
O29 -0.00111 -0.00241 0.00051
O30 0.00344 -0.00143 0.00380
O31 0.00484 0.00064 0.01102
O32 -0.00082 -0.00302 0.00100
O33 -0.00030 -0.00099 -0.00162
O34 0.00277 -0.00138 -0.00169
O35 0.00218 0.00627 -0.00174
O36 0.01684 0.06856 -0.04435
O37 0.00013 -0.00114 -0.00007
O38 -0.00023 -0.00154 0.00292
Zn1 -0.00079 -0.00041 0.00247
Zn2 -0.00102 -0.00192 0.00057
Sb1 -0.01052 -0.01576 -0.02243
Sb2 0.00041 -0.00115 -0.00149
Sb3 0.00099 0.00403 0.00069
Sb4 0.00094 0.00275 0.00318
Sb5 0.00154 -0.00174 -0.00408
Sb6 0.00715 0.00703 -0.00252
Sb7 -0.00261 -0.00056 -0.00314
Sb8 -0.00356 0.00800 0.00475
Sb9 -0.00300 0.00227 0.00165
Sb10 -0.00159 -0.00211 0.00283
Sb11 -0.00120 0.00278 -0.00226
Sb12 0.00012 0.00386 0.00226
Sb13 -0.00025 -0.00251 0.00148
Sb14 0.00181 -0.00020 -0.00114
Sb15 0.00219 0.00336 -0.00227
Sb16 -0.00165 0.00332 -0.00412
Sb17 -0.00431 -0.00197 0.00370
Sb18 -0.03886 -0.03876 0.03653
Sb19 -0.00036 -0.00246 -0.00097
Sb20 0.01960 -0.02943 -0.00006
Sb21 0.00122 -0.00079 -0.00073
Sb22 -0.00504 0.00155 -0.00247
Sb23 -0.00101 0.00084 0.00160
Sb24 0.00152 0.00075 -0.00054

O36 moved by 0.00375 0.00517 0.01357
O1 -0.00044 0.00094 0.00257
O2 0.00091 0.00291 -0.00106
O3 0.00255 0.00255 0.00463
O4 0.00943 -0.00028 -0.00169
O5 -0.02155 0.00025 0.01242
O6 0.01346 0.00639 0.00298
O7 0.00075 -0.02140 -0.00294
O8 0.00124 0.00398 -0.00231
O9 -0.00098 -0.00299 -0.00148
O10 -0.00170 0.00136 -0.00119
O11 -0.00220 0.00214 -0.00203
O12 -0.00168 0.00095 -0.00247
O13 0.00020 -0.00015 -0.00332
O14 0.00194 -0.00268 0.00119
O15 -0.00221 -0.00011 0.00297
O16 -0.00058 0.00169 -0.00391
O17 0.00453 0.00324 0.00561
O18 -0.00066 -0.00165 -0.00117
O19 -0.00021 -0.00093 -0.00107
O20 0.01489 -0.02709 0.06444
O21 -0.00081 -0.00518 0.00372
O22 0.02280 -0.00073 -0.00428
O23 -0.01218 0.01059 0.00898
O24 -0.00081 0.00118 0.00254
O25 0.00062 0.00539 0.00628
O26 -0.00077 0.00092 0.00306
O27 0.00311 -0.00157 0.01394
O28 -0.00161 0.00333 0.00060
O29 -0.00161 -0.00431 0.00243
O30 0.00646 -0.00303 0.00523
O31 0.00879 -0.00046 0.00780
O32 -0.00120 -0.00283 0.00279
O33 -0.00115 0.00171 0.00133
O34 0.00191 -0.00041 -0.00373
O35 0.00118 0.00648 -0.00076
O36 -0.04289 0.01623 -0.29235
O37 0.00041 -0.00060 -0.00030
O38 0.00000 -0.00201 0.00506
Zn1 -0.00363 -0.00347 0.00163
Zn2 -0.00092 -0.00132 -0.00123
Sb1 0.04115 0.02035 0.15049
Sb2 -0.00138 -0.00698 -0.00489
Sb3 -0.00053 0.00766 -0.00219
Sb4 0.00494 -0.00124 0.00483
Sb5 0.00263 -0.00137 -0.00891
Sb6 0.00291 -0.00190 0.00630
Sb7 -0.00255 -0.00323 -0.00755
Sb8 0.00297 -0.01020 0.00902
Sb9 -0.00135 0.00175 0.00070
Sb10 -0.00165 -0.00112 0.00422
Sb11 -0.00121 0.00520 -0.00482
Sb12 0.00013 0.00185 0.00484
Sb13 -0.00311 -0.00606 -0.00549
Sb14 0.00641 0.00081 -0.00543
Sb15 0.00289 0.00396 -0.00392
Sb16 -0.01194 0.00807 -0.01599
Sb17 -0.00624 -0.00454 0.00765
Sb18 -0.00890 -0.00309 0.04672
Sb19 0.00141 -0.00433 -0.00892
Sb20 -0.01414 0.00493 0.00844
Sb21 -0.00390 0.00069 -0.00534
Sb22 -0.00614 0.00204 -0.00406
Sb23 0.00016 -0.00113 -0.00138
Sb24 0.00208 -0.00117 0.00073

O36 moved by -0.00375 -0.00517 -0.01357
O1 0.00236 -0.00079 0.00015
O2 0.00136 -0.00221 -0.00479
O3 0.00126 0.00177 -0.00109
O4 -0.00526 -0.00225 -0.00375
O5 0.01627 -0.00129 -0.01323
O6 -0.01300 -0.00682 -0.00160
O7 -0.00086 0.02159 -0.00003
O8 -0.00435 -0.00405 0.00244
O9 -0.00022 0.00379 -0.00263
O10 0.00042 -0.00121 0.00283
O11 0.00249 -0.00343 0.00236
O12 0.00154 0.00062 0.00087
O13 -0.00396 0.00120 -0.00128
O14 0.00005 0.00045 -0.00047
O15 0.00003 -0.00061 -0.00108
O16 -0.00115 -0.00219 0.00207
O17 0.00021 -0.00064 -0.00280
O18 -0.00134 -0.00049 -0.00213
O19 -0.00039 -0.00060 0.00052
O20 -0.01988 0.03019 -0.06415
O21 0.00110 0.00537 -0.00162
O22 -0.01946 -0.00143 0.00507
O23 0.01188 -0.01495 -0.00545
O24 0.00031 -0.00119 -0.00128
O25 0.00303 -0.00018 -0.00351
O26 -0.00268 0.00108 -0.00135
O27 -0.00343 0.00351 -0.01325
O28 -0.00166 0.00019 -0.00107
O29 -0.00158 0.00075 -0.00312
O30 -0.00221 0.00290 -0.00321
O31 -0.00380 0.00075 -0.00386
O32 0.00004 -0.00130 -0.00084
O33 0.00060 -0.00044 -0.00048
O34 0.00185 -0.00226 0.00435
O35 0.00323 0.00395 -0.00646
O36 0.03763 -0.01665 0.28153
O37 -0.00076 0.00106 0.00017
O38 -0.00084 0.00027 -0.00231
Zn1 0.00162 0.00266 0.00321
Zn2 -0.00112 -0.00400 0.00388
Sb1 -0.04021 -0.01860 -0.13269
Sb2 0.00263 0.00336 0.00001
Sb3 0.00345 -0.00800 0.00360
Sb4 -0.00210 0.00378 -0.00033
Sb5 0.00005 0.00179 0.00102
Sb6 0.00149 0.00306 -0.00835
Sb7 -0.00274 0.00351 0.00102
Sb8 0.00052 0.00874 -0.00737
Sb9 -0.00338 0.00207 0.00247
Sb10 0.00016 -0.00292 0.00304
Sb11 -0.00020 -0.00156 0.00494
Sb12 0.00004 0.00228 -0.00225
Sb13 0.00114 0.00091 0.00475
Sb14 -0.00346 -0.00279 0.00618
Sb15 -0.00002 -0.00273 -0.00153
Sb16 0.00904 -0.00557 0.01551
Sb17 0.00028 0.00413 -0.00333
Sb18 0.01234 0.00822 -0.05332
Sb19 -0.00093 -0.00116 0.00746
Sb20 0.01646 -0.00475 -0.01281
Sb21 0.00527 -0.00199 0.00424
Sb22 0.00057 -0.00252 0.00264
Sb23 -0.00109 -0.00033 0.00381
Sb24 0.00131 -0.00208 -0.00127

O37 moved by 0.01500 0.00001 0.00000
O1 0.00074 -0.00039 0.00147
O2 0.00183 0.00014 -0.00305
O3 0.00146 0.00177 0.00205
O4 0.00219 -0.00028 -0.00230
O5 -0.00253 -0.00027 -0.00007
O6 0.00098 0.00047 0.00115
O7 0.00057 0.00045 -0.00171
O8 0.00155 -0.00015 -0.00146
O9 -0.00154 0.00135 -0.00223
O10 -0.00182 0.01344 0.00581
O11 0.00448 -0.00149 0.00556
O12 0.00195 0.00056 -0.00039
O13 -0.00181 0.00011 -0.00262
O14 0.00081 -0.00077 0.00190
O15 -0.00175 -0.00060 0.00116
O16 -0.00440 0.00730 -0.00762
O17 0.00325 0.00092 0.00110
O18 -0.00155 -0.00112 -0.00155
O19 -0.00718 -0.00163 0.00546
O20 0.00081 0.00115 0.00211
O21 0.00473 0.00352 0.00189
O22 0.00205 -0.00081 0.00092
O23 -0.00008 -0.00353 0.00192
O24 0.00124 -0.00001 -0.00053
O25 0.00155 0.00263 0.00081
O26 0.00141 -0.00137 0.00063
O27 0.00145 0.00110 -0.00011
O28 -0.00841 0.00828 -0.00192
O29 -0.00204 -0.00118 -0.00029
O30 0.00526 -0.00776 -0.00631
O31 0.00839 -0.00967 0.00052
O32 0.02070 -0.00721 0.00970
O33 0.00331 -0.00401 -0.00380
O34 -0.00070 -0.00229 0.00341
O35 0.00247 0.00510 -0.00365
O36 0.00058 -0.00072 -0.00003
O37 -0.08695 0.06097 -0.02918
O38 -0.00447 0.00294 0.00423
Zn1 -0.00210 0.00008 0.00406
Zn2 -0.00043 -0.00598 -0.00201
Sb1 -0.00197 0.00124 0.00254
Sb2 0.00212 -0.00440 0.00067
Sb3 0.00035 -0.00028 0.00089
Sb4 -0.00132 0.00345 0.00072
Sb5 0.00209 0.00123 -0.00439
Sb6 -0.00245 -0.00017 -0.00228
Sb7 -0.00280 0.00061 -0.00266
Sb8 0.00053 0.00282 0.00451
Sb9 -0.00118 0.00226 0.00094
Sb10 0.00022 -0.00225 0.00274
Sb11 0.00296 0.00066 0.00236
Sb12 0.01746 -0.00407 0.00598
Sb13 -0.00305 -0.00134 0.00019
Sb14 0.00237 -0.00147 -0.00018
Sb15 -0.01105 0.00138 0.00255
Sb16 -0.00870 -0.00006 0.00069
Sb17 -0.00183 -0.00336 -0.00026
Sb18 -0.00126 0.00233 -0.00328
Sb19 -0.00077 -0.00325 0.00111
Sb20 -0.00169 0.00113 -0.00592
Sb21 -0.00125 -0.00047 -0.00270
Sb22 0.02112 -0.00761 0.00006
Sb23 0.03661 -0.03103 0.02634
Sb24 0.00744 -0.01839 -0.01562

O37 moved by -0.01500 -0.00001 0.00000
O1 0.00118 0.00054 0.00129
O2 0.00044 0.00055 -0.00276
O3 0.00235 0.00255 0.00149
O4 0.00191 -0.00227 -0.00314
O5 -0.00230 -0.00074 -0.00113
O6 -0.00041 -0.00098 0.00021
O7 -0.00071 0.00019 -0.00125
O8 -0.00467 0.00012 0.00161
O9 0.00037 -0.00050 -0.00188
O10 0.00054 -0.01300 -0.00405
O11 -0.00410 0.00019 -0.00510
O12 -0.00203 0.00105 -0.00116
O13 -0.00199 0.00096 -0.00196
O14 0.00117 -0.00146 -0.00119
O15 -0.00041 -0.00011 0.00074
O16 0.00268 -0.00785 0.00586
O17 0.00147 0.00167 0.00166
O18 -0.00044 -0.00102 -0.00173
O19 0.00656 0.00011 -0.00603
O20 -0.00548 0.00105 -0.00020
O21 -0.00450 -0.00342 0.00021
O22 0.00101 -0.00123 0.00009
O23 -0.00044 -0.00094 0.00172
O24 -0.00173 0.00002 0.00175
O25 0.00210 0.00254 0.00188
O26 -0.00486 0.00342 0.00103
O27 -0.00183 0.00088 0.00062
O28 0.00509 -0.00482 0.00145
O29 -0.00115 -0.00238 -0.00045
O30 -0.00105 0.00746 0.00815
O31 -0.00324 0.00965 0.00308
O32 -0.02246 0.00321 -0.00817
O33 -0.00388 0.00542 0.00454
O34 0.00444 -0.00035 -0.00282
O35 0.00195 0.00530 -0.00362
O36 -0.00235 0.00015 -0.00084
O37 0.08673 -0.06269 0.02948
O38 0.00370 -0.00466 -0.00146
Zn1 0.00011 -0.00086 0.00076
Zn2 -0.00165 0.00070 0.00474
Sb1 -0.00016 0.00161 0.00313
Sb2 -0.00077 0.00078 -0.00546
Sb3 0.00260 -0.00019 0.00055
Sb4 0.00410 -0.00092 0.00370
Sb5 0.00056 -0.00079 -0.00346
Sb6 0.00676 0.00132 0.00013
Sb7 -0.00248 -0.00030 -0.00388
Sb8 0.00295 -0.00420 -0.00295
Sb9 -0.00355 0.00156 0.00220
Sb10 -0.00171 -0.00180 0.00449
Sb11 -0.00435 0.00296 -0.00226
Sb12 -0.01739 0.00827 -0.00331
Sb13 0.00109 -0.00384 -0.00089
Sb14 0.00055 -0.00051 0.00097
Sb15 0.01398 -0.00019 -0.00797
Sb16 0.00573 0.00259 -0.00106
Sb17 -0.00415 0.00300 0.00454
Sb18 0.00341 0.00245 -0.00285
Sb19 0.00127 -0.00222 -0.00243
Sb20 0.00462 -0.00107 0.00209
Sb21 0.00269 -0.00083 0.00167
Sb22 -0.02657 0.00790 -0.00102
Sb23 -0.03768 0.03100 -0.02436
Sb24 -0.00364 0.01498 0.01505

O37 moved by 0.00133 0.01494 0.00001
O1 0.00114 0.00020 0.00340
O2 0.00069 0.00068 -0.00120
O3 0.00223 0.00284 0.00132
O4 0.00308 -0.00110 -0.00585
O5 -0.00191 -0.00049 -0.00106
O6 0.00476 0.00451 0.00134
O7 -0.00010 0.00055 -0.00012
O8 -0.00425 0.00053 0.00131
O9 0.00098 -0.00247 -0.00059
O10 0.00071 0.00831 0.00474
O11 0.00284 -0.00138 0.00381
O12 0.00095 0.00063 0.00088
O13 -0.00204 0.00069 -0.00138
O14 0.00177 -0.00236 0.00013
O15 0.00061 0.00157 0.00313
O16 0.00043 -0.00224 -0.00073
O17 0.00104 0.00279 0.00013
O18 -0.00016 -0.00059 -0.00045
O19 -0.00310 -0.00453 0.00638
O20 -0.00674 0.00191 -0.00211
O21 -0.00488 -0.00534 -0.00197
O22 0.00251 0.00028 -0.00013
O23 -0.00038 0.00246 0.00119
O24 0.00100 0.00247 -0.00132
O25 0.00206 0.00395 0.00102
O26 -0.00250 0.00219 -0.00026
O27 -0.00073 0.00056 -0.00084
O28 0.01793 0.04876 0.01090
O29 -0.00145 -0.00551 -0.00106
O30 -0.01228 -0.00832 0.01300
O31 -0.01481 0.00332 -0.00542
O32 -0.00382 -0.01079 0.00048
O33 -0.01185 0.00575 0.01482
O34 0.00533 0.00703 -0.01641
O35 0.00356 0.00817 -0.00320
O36 -0.00191 0.00115 -0.00155
O37 0.05436 -0.27760 -0.00787
O38 0.00315 -0.00713 0.01102
Zn1 -0.00065 -0.00058 0.00242
Zn2 -0.00544 0.00027 0.00220
Sb1 -0.00119 0.00091 0.00379
Sb2 -0.00779 -0.01857 -0.00355
Sb3 0.00205 -0.00001 -0.00158
Sb4 0.00015 0.00307 -0.00037
Sb5 -0.00182 -0.00505 -0.00332
Sb6 0.00060 -0.00016 -0.00414
Sb7 -0.00171 -0.00329 -0.00532
Sb8 0.00391 -0.00840 -0.00693
Sb9 -0.00296 0.00157 -0.00057
Sb10 -0.00200 -0.00219 0.00267
Sb11 -0.00276 0.00739 -0.01053
Sb12 -0.00235 0.01693 0.00596
Sb13 0.00032 -0.00558 0.00131
Sb14 0.00080 0.00081 0.00185
Sb15 0.00774 0.00572 0.00013
Sb16 0.01305 0.00264 -0.00005
Sb17 -0.00565 -0.00214 0.00792
Sb18 0.00122 -0.00131 -0.00206
Sb19 0.00041 -0.00125 0.00201
Sb20 0.00560 -0.00496 0.00673
Sb21 0.00145 -0.00028 0.00253
Sb22 -0.00279 0.13383 0.03877
Sb23 -0.02553 0.09782 -0.05004
Sb24 -0.01290 0.00130 -0.01534

O37 moved by -0.00133 -0.01494 -0.00001
O1 0.00080 -0.00006 -0.00071
O2 0.00161 0.00000 -0.00468
O3 0.00157 0.00147 0.00216
O4 0.00101 -0.00141 0.00042
O5 -0.00290 -0.00053 -0.00015
O6 -0.00412 -0.00503 0.00006
O7 -0.00005 0.00008 -0.00285
O8 0.00108 -0.00058 -0.00114
O9 -0.00217 0.00334 -0.00355
O10 -0.00186 -0.00834 -0.00304
O11 -0.00256 0.00006 -0.00350
O12 -0.00105 0.00096 -0.00247
O13 -0.00176 0.00036 -0.00322
O14 0.00020 0.00014 0.00058
O15 -0.00280 -0.00231 -0.00132
O16 -0.00227 0.00194 -0.00123
O17 0.00369 -0.00023 0.00264
O18 -0.00185 -0.00155 -0.00286
O19 0.00247 0.00294 -0.00699
O20 0.00215 0.00028 0.00405
O21 0.00521 0.00555 0.00410
O22 0.00055 -0.00232 0.00116
O23 -0.00014 -0.00694 0.00247
O24 -0.00141 -0.00252 0.00254
O25 0.00161 0.00120 0.00167
O26 -0.00096 -0.00024 0.00197
O27 0.00035 0.00142 0.00134
O28 -0.02075 -0.04346 -0.01105
O29 -0.00174 0.00198 0.00032
O30 0.01673 0.00843 -0.01120
O31 0.02011 -0.00320 0.00910
O32 0.00284 0.00662 0.00156
O33 0.01121 -0.00438 -0.01395
O34 -0.00161 -0.00987 0.01748
O35 0.00084 0.00226 -0.00407
O36 0.00016 -0.00173 0.00069
O37 -0.05373 0.28013 0.01625
O38 -0.00401 0.00545 -0.00840
Zn1 -0.00134 -0.00020 0.00245
Zn2 0.00343 -0.00565 0.00046
Sb1 -0.00096 0.00194 0.00187
Sb2 0.00885 0.01503 -0.00147
Sb3 0.00089 -0.00045 0.00307
Sb4 0.00265 -0.00057 0.00487
Sb5 0.00454 0.00550 -0.00448
Sb6 0.00377 0.00139 0.00200
Sb7 -0.00360 0.00365 -0.00113
Sb8 -0.00040 0.00706 0.00845
Sb9 -0.00177 0.00224 0.00379
Sb10 0.00054 -0.00185 0.00459
Sb11 0.00135 -0.00382 0.01076
Sb12 0.00258 -0.01318 -0.00306
Sb13 -0.00231 0.00049 -0.00201
Sb14 0.00210 -0.00280 -0.00103
Sb15 -0.00488 -0.00448 -0.00553
Sb16 -0.01619 -0.00018 -0.00034
Sb17 -0.00027 0.00169 -0.00374
Sb18 0.00092 0.00607 -0.00410
Sb19 0.00006 -0.00421 -0.00337
Sb20 -0.00272 0.00502 -0.01064
Sb21 -0.00003 -0.00100 -0.00361
Sb22 -0.00081 -0.14435 -0.04539
Sb23 0.02077 -0.09311 0.04846
Sb24 0.01636 -0.00414 0.01494

O37 moved by 0.00375 0.00517 0.01357
O1 0.00046 0.00044 0.00455
O2 0.00024 0.00073 0.00009
O3 0.00245 0.00247 0.00513
O4 0.00081 -0.00375 0.00269
O5 -0.00432 -0.00039 0.00080
O6 0.00302 0.00245 0.00055
O7 0.00000 0.00010 -0.00049
O8 -0.00094 0.00005 -0.00095
O9 0.00151 -0.00183 0.00060
O10 -0.00060 0.01349 0.00571
O11 0.00397 -0.00048 0.00454
O12 0.00078 0.00164 0.00156
O13 -0.00236 0.00171 -0.00044
O14 0.00184 -0.00192 0.00290
O15 -0.00078 0.00067 0.00446
O16 0.00359 -0.01134 0.01176
O17 0.00175 0.00113 0.00088
O18 0.00018 -0.00035 0.00096
O19 0.00350 0.00308 0.01150
O20 -0.00491 0.00163 -0.00277
O21 -0.00040 -0.00156 -0.00101
O22 -0.00147 -0.00194 0.00002
O23 -0.00055 -0.00178 0.00076
O24 0.00250 0.00110 -0.00215
O25 0.00147 0.00237 0.00204
O26 -0.00051 0.00090 -0.00076
O27 -0.00039 0.00079 0.00104
O28 0.00385 0.03363 -0.00301
O29 -0.00181 -0.00533 0.00015
O30 -0.00924 0.00170 0.00895
O31 -0.00434 -0.00386 -0.00727
O32 0.01144 -0.00751 0.00109
O33 0.00008 0.00392 -0.00959
O34 0.00178 -0.01187 0.00587
O35 0.00325 0.00621 -0.00358
O36 -0.00158 0.00018 -0.00081
O37 -0.02789 -0.08873 -0.12790
O38 0.00128 0.00623 0.02197
Zn1 -0.00007 -0.00082 -0.00186
Zn2 -0.00629 -0.00283 -0.00029
Sb1 0.00127 0.00195 0.00162
Sb2 -0.00282 -0.01171 0.00059
Sb3 0.00212 -0.00118 -0.00267
Sb4 0.00087 0.00223 -0.00179
Sb5 0.00074 -0.00125 -0.00650
Sb6 -0.00164 -0.00138 -0.00368
Sb7 -0.00150 -0.00068 -0.00629
Sb8 0.00302 -0.00172 0.00230
Sb9 -0.00279 0.00105 -0.00322
Sb10 -0.00261 -0.00308 -0.00019
Sb11 0.00153 0.00587 -0.01174
Sb12 0.00088 0.01762 -0.01622
Sb13 -0.00223 -0.00381 0.00139
Sb14 0.00136 0.00077 -0.00248
Sb15 -0.00273 0.00320 0.00495
Sb16 0.00664 -0.00002 0.00443
Sb17 -0.00194 0.00757 -0.00183
Sb18 0.00400 0.00199 -0.00041
Sb19 0.00269 -0.00074 0.00061
Sb20 0.00132 -0.00168 0.00288
Sb21 0.00000 0.00143 -0.00396
Sb22 0.00348 0.08108 0.05834
Sb23 0.01820 -0.01988 0.05433
Sb24 -0.01115 -0.01792 -0.00809

O37 moved by -0.00375 -0.00517 -0.01357
O1 0.00147 -0.00029 -0.00180
O2 0.00203 -0.00004 -0.00591
O3 0.00135 0.00185 -0.00157
O4 0.00327 0.00119 -0.00805
O5 -0.00051 -0.00063 -0.00200
O6 -0.00243 -0.00297 0.00080
O7 -0.00015 0.00055 -0.00248
O8 -0.00216 -0.00010 0.00107
O9 -0.00268 0.00272 -0.00474
O10 -0.00067 -0.01319 -0.00398
O11 -0.00363 -0.00082 -0.00415
O12 -0.00088 -0.00003 -0.00312
O13 -0.00145 -0.00063 -0.00413
O14 0.00013 -0.00029 -0.00215
O15 -0.00139 -0.00141 -0.00254
O16 -0.00528 0.01073 -0.01340
O17 0.00298 0.00143 0.00190
O18 -0.00219 -0.00180 -0.00428
O19 -0.00394 -0.00443 -0.01152
O20 0.00024 0.00057 0.00468
O21 0.00069 0.00172 0.00312
O22 0.00449 -0.00011 0.00098
O23 0.00003 -0.00273 0.00288
O24 -0.00295 -0.00112 0.00336
O25 0.00220 0.00279 0.00068
O26 -0.00293 0.00111 0.00243
O27 0.00002 0.00119 -0.00052
O28 -0.00705 -0.02963 0.00238
O29 -0.00137 0.00183 -0.00086
O30 0.01359 -0.00190 -0.00705
O31 0.00941 0.00413 0.01090
O32 -0.01264 0.00350 0.00088
O33 -0.00058 -0.00270 0.01024
O34 0.00194 0.00906 -0.00512
O35 0.00116 0.00419 -0.00367
O36 -0.00018 -0.00075 -0.00006
O37 0.02595 0.09409 0.12895
O38 -0.00223 -0.00832 -0.02008
Zn1 -0.00190 0.00005 0.00665
Zn2 0.00433 -0.00253 0.00292
Sb1 -0.00339 0.00090 0.00405
Sb2 0.00409 0.00814 -0.00544
Sb3 0.00082 0.00070 0.00413
Sb4 0.00194 0.00028 0.00623
Sb5 0.00195 0.00172 -0.00138
Sb6 0.00596 0.00254 0.00157
Sb7 -0.00379 0.00102 -0.00025
Sb8 0.00047 0.00041 -0.00063
Sb9 -0.00194 0.00279 0.00633
Sb10 0.00115 -0.00099 0.00740
Sb11 -0.00306 -0.00232 0.01194
Sb12 -0.00077 -0.01333 0.01886
Sb13 0.00024 -0.00132 -0.00209
Sb14 0.00155 -0.00279 0.00325
Sb15 0.00550 -0.00199 -0.01030
Sb16 -0.00967 0.00252 -0.00486
Sb17 -0.00400 -0.00788 0.00605
Sb18 -0.00183 0.00279 -0.00570
Sb19 -0.00221 -0.00472 -0.00198
Sb20 0.00160 0.00175 -0.00668
Sb21 0.00142 -0.00272 0.00283
Sb22 -0.00759 -0.08701 -0.06150
Sb23 -0.01918 0.01872 -0.05116
Sb24 0.01461 0.01450 0.00771

O38 moved by 0.01500 0.00001 0.00000
O1 -0.00079 -0.00104 0.00102
O2 0.00156 -0.00002 -0.00307
O3 0.00236 0.00260 0.00451
O4 0.00196 -0.00255 -0.00024
O5 -0.00232 -0.00008 -0.00148
O6 -0.00025 -0.00103 0.00055
O7 0.00049 0.00079 -0.00229
O8 -0.00017 -0.00052 -0.00100
O9 -0.00982 0.00044 0.00227
O10 -0.00164 -0.00039 0.00008
O11 -0.00010 -0.00115 -0.00034
O12 0.00024 0.00051 -0.00164
O13 0.00233 0.00127 -0.00326
O14 0.01164 -0.00939 0.01346
O15 -0.00348 0.00107 0.00363
O16 -0.00085 -0.00040 0.00019
O17 0.00424 0.00103 0.00148
O18 -0.00294 0.00143 0.00481
O19 -0.00021 -0.00048 -0.00017
O20 0.00053 0.00147 0.00502
O21 0.00655 0.00436 0.00306
O22 0.00186 -0.00107 0.00047
O23 -0.00005 -0.00263 0.00120
O24 0.00029 -0.00026 0.00071
O25 0.00202 0.00421 0.00131
O26 0.00052 -0.00237 0.00170
O27 0.00408 0.00078 -0.00032
O28 -0.00346 0.00166 -0.00212
O29 0.00279 0.01093 -0.00260
O30 0.07003 -0.02080 0.01898
O31 0.00474 -0.00159 0.00657
O32 0.01872 -0.02002 -0.02239
O33 -0.00045 -0.00199 -0.00285
O34 0.00151 -0.00121 0.00221
O35 0.01576 0.02272 -0.00998
O36 0.00023 -0.00058 -0.00016
O37 -0.00426 0.00415 0.00144
O38 -0.33508 0.01074 0.09272
Zn1 -0.00236 -0.00008 0.00166
Zn2 0.08155 0.01171 0.00596
Sb1 -0.00288 0.00079 0.00310
Sb2 0.00173 -0.00076 -0.00204
Sb3 -0.00303 -0.00082 0.00287
Sb4 0.00156 0.00197 0.00282
Sb5 0.00359 -0.00614 -0.00825
Sb6 0.00257 0.00163 0.00122
Sb7 -0.00221 0.00119 -0.00282
Sb8 0.00075 0.00010 0.00234
Sb9 -0.00024 -0.00027 -0.00111
Sb10 0.00050 -0.00270 -0.00335
Sb11 0.12612 -0.00661 -0.11259
Sb12 0.00054 0.00143 0.00050
Sb13 -0.00201 -0.00015 -0.00044
Sb14 0.00637 -0.00394 0.00315
Sb15 -0.00738 0.00092 -0.00048
Sb16 -0.02059 0.00407 -0.01117
Sb17 -0.00244 0.00035 0.00008
Sb18 -0.00044 0.00283 -0.00161
Sb19 -0.00591 -0.00663 -0.00333
Sb20 0.00047 0.00093 -0.00383
Sb21 -0.00391 0.00645 -0.00116
Sb22 0.02881 -0.00876 0.00789
Sb23 0.00802 0.00418 0.00739
Sb24 0.00221 -0.00229 -0.00027

O38 moved by -0.01500 -0.00001 0.00000
O1 0.00273 0.00120 0.00171
O2 0.00071 0.00071 -0.00277
O3 0.00145 0.00171 -0.00101
O4 0.00214 0.00002 -0.00521
O5 -0.00250 -0.00093 0.00026
O6 0.00083 0.00050 0.00081
O7 -0.00064 -0.00014 -0.00069
O8 -0.00296 0.00048 0.00116
O9 0.00863 0.00040 -0.00630
O10 0.00036 0.00056 0.00157
O11 0.00040 -0.00014 0.00070
O12 -0.00034 0.00109 0.00006
O13 -0.00613 -0.00021 -0.00134
O14 -0.00990 0.00731 -0.01300
O15 0.00134 -0.00176 -0.00176
O16 -0.00087 -0.00011 -0.00201
O17 0.00047 0.00155 0.00129
O18 0.00096 -0.00360 -0.00814
O19 -0.00039 -0.00103 -0.00039
O20 -0.00523 0.00076 -0.00302
O21 -0.00620 -0.00418 -0.00091
O22 0.00120 -0.00097 0.00053
O23 -0.00046 -0.00185 0.00246
O24 -0.00081 0.00025 0.00054
O25 0.00164 0.00097 0.00138
O26 -0.00400 0.00439 -0.00002
O27 -0.00448 0.00120 0.00083
O28 0.00015 0.00187 0.00163
O29 -0.00589 -0.01435 0.00175
O30 -0.06316 0.02011 -0.01636
O31 -0.00004 0.00179 -0.00287
O32 -0.02018 0.01629 0.02477
O33 -0.00004 0.00327 0.00366
O34 0.00224 -0.00147 -0.00161
O35 -0.01155 -0.01254 0.00281
O36 -0.00200 0.00000 -0.00070
O37 0.00391 -0.00375 -0.00168
O38 0.33854 -0.01046 -0.08483
Zn1 0.00038 -0.00070 0.00318
Zn2 -0.09377 -0.01840 -0.00320
Sb1 0.00074 0.00205 0.00259
Sb2 -0.00041 -0.00284 -0.00282
Sb3 0.00594 0.00038 -0.00139
Sb4 0.00125 0.00054 0.00165
Sb5 -0.00097 0.00660 0.00043
Sb6 0.00180 -0.00045 -0.00333
Sb7 -0.00306 -0.00087 -0.00369
Sb8 0.00274 -0.00146 -0.00077
Sb9 -0.00450 0.00409 0.00428
Sb10 -0.00202 -0.00135 0.01065
Sb11 -0.12376 0.01013 0.10555
Sb12 -0.00039 0.00268 0.00210
Sb13 0.00008 -0.00497 -0.00028
Sb14 -0.00342 0.00198 -0.00233
Sb15 0.01025 0.00029 -0.00492
Sb16 0.01744 -0.00152 0.01048
Sb17 -0.00353 -0.00072 0.00422
Sb18 0.00257 0.00194 -0.00453
Sb19 0.00639 0.00114 0.00197
Sb20 0.00249 -0.00088 0.00003
Sb21 0.00536 -0.00780 0.00009
Sb22 -0.03370 0.00781 -0.00811
Sb23 -0.00905 -0.00564 -0.00490
Sb24 0.00122 -0.00098 -0.00025

O38 moved by 0.00133 0.01494 0.00001
O1 0.00040 0.00010 0.00163
O2 0.00111 0.00060 -0.00272
O3 0.00267 0.00268 0.00308
O4 0.00222 -0.00067 -0.00400
O5 -0.00056 0.00016 -0.00273
O6 0.00048 0.00070 0.00036
O7 0.00002 -0.00003 -0.00123
O8 -0.00244 0.00040 0.00053
O9 0.00151 0.00389 -0.01667
O10 -0.00056 0.00156 0.00103
O11 0.00013 -0.00083 0.00057
O12 -0.00010 0.00062 -0.00053
O13 -0.00311 -0.00034 -0.00160
O14 -0.00074 -0.00193 -0.00150
O15 -0.00028 0.00461 0.00395
O16 -0.00023 -0.00076 -0.00128
O17 0.00261 0.00264 0.00144
O18 -0.00070 -0.00262 0.00255
O19 -0.00072 -0.00135 0.00068
O20 -0.00464 0.00180 0.00050
O21 -0.00181 -0.00226 0.00006
O22 0.00142 -0.00050 -0.00058
O23 -0.00021 -0.00060 0.00109
O24 -0.00081 0.00107 0.00090
O25 0.00267 0.00507 0.00167
O26 -0.00201 0.00212 0.00089
O27 0.00052 0.00094 -0.00010
O28 0.00296 0.00219 0.00443
O29 0.00806 0.00122 -0.00888
O30 0.00422 -0.00833 0.00322
O31 -0.01286 -0.00126 -0.00238
O32 -0.00978 -0.00090 0.00820
O33 -0.00391 0.00172 0.00696
O34 0.00241 -0.00218 -0.00407
O35 0.00891 0.01350 -0.00707
O36 -0.00141 0.00042 -0.00177
O37 0.00325 -0.00600 0.00963
O38 -0.01927 -0.05736 0.03125
Zn1 -0.00139 -0.00118 0.00224
Zn2 0.02049 0.00301 0.00266
Sb1 -0.00235 0.00133 0.00469
Sb2 0.00091 -0.00574 -0.00220
Sb3 0.00206 0.00035 -0.00004
Sb4 0.00141 0.00145 0.00184
Sb5 -0.00010 -0.00475 -0.00489
Sb6 0.00249 0.00084 -0.00118
Sb7 -0.00164 -0.00220 -0.00364
Sb8 0.00190 -0.00337 -0.00072
Sb9 -0.00227 0.00126 -0.00169
Sb10 0.00138 0.00258 0.00495
Sb11 -0.00664 0.02637 0.00445
Sb12 0.00008 0.00485 -0.00024
Sb13 -0.00053 -0.00431 -0.00071
Sb14 0.00014 -0.00802 0.00357
Sb15 0.00508 0.00201 -0.00250
Sb16 0.00048 0.00210 -0.00379
Sb17 -0.00339 -0.00144 0.00445
Sb18 0.00113 0.00100 -0.00131
Sb19 -0.00333 -0.00537 -0.00300
Sb20 0.00363 -0.00197 0.00241
Sb21 0.00239 -0.00177 0.00071
Sb22 -0.00064 0.03783 -0.01834
Sb23 -0.00050 -0.00409 -0.01338
Sb24 -0.00023 -0.00081 -0.00184

O38 moved by -0.00133 -0.01494 -0.00001
O1 0.00154 0.00006 0.00110
O2 0.00116 0.00009 -0.00313
O3 0.00112 0.00165 0.00041
O4 0.00187 -0.00189 -0.00142
O5 -0.00425 -0.00118 0.00151
O6 0.00012 -0.00121 0.00101
O7 -0.00016 0.00066 -0.00172
O8 -0.00073 -0.00043 -0.00036
O9 -0.00270 -0.00306 0.01234
O10 -0.00068 -0.00139 0.00067
O11 0.00019 -0.00047 -0.00019
O12 0.00001 0.00099 -0.00102
O13 -0.00072 0.00140 -0.00296
O14 0.00275 -0.00035 0.00226
O15 -0.00191 -0.00545 -0.00215
O16 -0.00150 0.00024 -0.00050
O17 0.00211 -0.00006 0.00133
O18 -0.00131 0.00054 -0.00587
O19 0.00013 -0.00016 -0.00122
O20 -0.00006 0.00040 0.00139
O21 0.00207 0.00239 0.00204
O22 0.00162 -0.00154 0.00159
O23 -0.00031 -0.00386 0.00256
O24 0.00033 -0.00108 0.00033
O25 0.00099 0.00010 0.00103
O26 -0.00145 -0.00012 0.00079
O27 -0.00089 0.00103 0.00060
O28 -0.00615 0.00135 -0.00483
O29 -0.01101 -0.00468 0.00796
O30 -0.00023 0.00833 -0.00136
O31 0.01786 0.00152 0.00597
O32 0.00858 -0.00328 -0.00629
O33 0.00327 -0.00046 -0.00599
O34 0.00134 -0.00051 0.00476
O35 -0.00459 -0.00308 -0.00018
O36 -0.00037 -0.00099 0.00090
O37 -0.00361 0.00656 -0.00967
O38 0.01893 0.05489 -0.03010
Zn1 -0.00059 0.00040 0.00259
Zn2 -0.02216 -0.00792 0.00012
Sb1 0.00022 0.00153 0.00099
Sb2 0.00034 0.00216 -0.00268
Sb3 0.00088 -0.00081 0.00145
Sb4 0.00139 0.00104 0.00261
Sb5 0.00280 0.00518 -0.00296
Sb6 0.00185 0.00034 -0.00098
Sb7 -0.00367 0.00253 -0.00286
Sb8 0.00161 0.00198 0.00225
Sb9 -0.00247 0.00252 0.00492
Sb10 -0.00284 -0.00662 0.00227
Sb11 0.00422 -0.02262 -0.00310
Sb12 0.00010 -0.00074 0.00277
Sb13 -0.00143 -0.00084 0.00001
Sb14 0.00278 0.00605 -0.00273
Sb15 -0.00217 -0.00076 -0.00287
Sb16 -0.00341 0.00039 0.00342
Sb17 -0.00257 0.00110 -0.00021
Sb18 0.00105 0.00376 -0.00482
Sb19 0.00379 -0.00009 0.00165
Sb20 -0.00069 0.00201 -0.00621
Sb21 -0.00094 0.00053 -0.00175
Sb22 -0.00469 -0.03830 0.01765
Sb23 -0.00038 0.00269 0.01562
Sb24 0.00358 -0.00246 0.00128

O38 moved by 0.00375 0.00517 0.01357
O1 -0.00039 0.00162 0.00158
O2 0.00126 0.00102 -0.00268
O3 0.00296 0.00310 0.00018
O4 0.00175 -0.00269 -0.00124
O5 -0.00576 -0.00177 0.00234
O6 0.00117 -0.00158 0.00221
O7 0.00021 -0.00191 0.00094
O8 -0.00397 0.00033 0.00260
O9 -0.00076 -0.01323 0.01278
O10 0.00235 0.00064 0.00473
O11 0.00150 -0.00032 0.00268
O12 0.00095 0.00204 0.00220
O13 -0.00259 0.00170 0.00050
O14 0.00851 -0.00800 0.00303
O15 -0.00013 0.00327 -0.00122
O16 -0.00054 -0.00159 0.00330
O17 0.00110 0.00057 -0.00074
O18 0.00102 0.00514 0.00932
O19 0.00015 0.00006 0.00273
O20 0.00184 -0.00021 0.00361
O21 0.00159 0.00131 0.00003
O22 0.00169 -0.00196 0.00332
O23 -0.00043 -0.00274 0.00200
O24 0.00135 -0.00105 -0.00041
O25 -0.00041 0.00094 -0.00035
O26 -0.00312 0.00257 -0.00083
O27 0.00053 -0.00008 -0.00101
O28 0.00124 0.00298 0.00194
O29 -0.00273 -0.01322 -0.01016
O30 0.03044 -0.00835 -0.00576
O31 0.02271 0.00231 0.00913
O32 -0.01364 0.00390 0.00572
O33 -0.00300 0.00262 0.00588
O34 0.00119 -0.00261 0.00736
O35 0.00537 0.00712 -0.00856
O36 0.00055 -0.00166 0.00306
O37 0.00278 0.00759 0.02108
O38 -0.00355 0.00328 -0.18394
Zn1 -0.00101 -0.00064 0.00129
Zn2 0.02258 0.00261 0.01287
Sb1 0.00095 0.00344 -0.00081
Sb2 -0.00213 0.00085 -0.00404
Sb3 0.00096 -0.00005 -0.00450
Sb4 0.00125 -0.00048 -0.00097
Sb5 -0.00019 -0.00131 0.00030
Sb6 0.00046 0.00014 -0.00771
Sb7 -0.00060 -0.00044 -0.00025
Sb8 0.00326 -0.00218 -0.00326
Sb9 -0.00288 -0.00426 0.00146
Sb10 -0.00665 -0.00161 -0.00197
Sb11 -0.05862 0.01858 0.11323
Sb12 0.00210 0.00243 -0.00696
Sb13 -0.00157 -0.00184 0.00170
Sb14 0.00636 0.00857 0.00009
Sb15 0.00358 -0.00050 -0.00363
Sb16 -0.01108 0.00217 0.00099
Sb17 -0.00278 0.00304 -0.00335
Sb18 0.00057 0.00393 -0.00556
Sb19 0.00404 -0.00125 0.00533
Sb20 -0.00227 0.00360 -0.00944
Sb21 -0.00118 0.00505 0.00338
Sb22 -0.00903 -0.01446 0.02313
Sb23 0.00390 -0.01148 -0.00368
Sb24 -0.00320 -0.00506 -0.00499

O38 moved by -0.00375 -0.00517 -0.01357
O1 0.00233 -0.00146 0.00116
O2 0.00102 -0.00033 -0.00316
O3 0.00084 0.00122 0.00335
O4 0.00234 0.00013 -0.00416
O5 0.00096 0.00076 -0.00355
O6 -0.00057 0.00107 -0.00085
O7 -0.00035 0.00255 -0.00390
O8 0.00082 -0.00037 -0.00244
O9 -0.00036 0.01435 -0.01719
O10 -0.00359 -0.00047 -0.00304
O11 -0.00117 -0.00097 -0.00231
O12 -0.00105 -0.00043 -0.00376
O13 -0.00125 -0.00063 -0.00506
O14 -0.00654 0.00578 -0.00225
O15 -0.00204 -0.00402 0.00313
O16 -0.00119 0.00105 -0.00506
O17 0.00362 0.00200 0.00351
O18 -0.00314 -0.00745 -0.01301
O19 -0.00073 -0.00157 -0.00325
O20 -0.00655 0.00242 -0.00171
O21 -0.00131 -0.00117 0.00207
O22 0.00134 -0.00008 -0.00232
O23 -0.00009 -0.00173 0.00165
O24 -0.00182 0.00103 0.00163
O25 0.00408 0.00422 0.00305
O26 -0.00035 -0.00055 0.00251
O27 -0.00091 0.00205 0.00151
O28 -0.00450 0.00058 -0.00242
O29 -0.00052 0.00968 0.00949
O30 -0.02603 0.00813 0.00752
O31 -0.01777 -0.00199 -0.00552
O32 0.01230 -0.00799 -0.00387
O33 0.00242 -0.00137 -0.00500
O34 0.00256 -0.00010 -0.00669
O35 -0.00087 0.00345 0.00126
O36 -0.00232 0.00109 -0.00393
O37 -0.00295 -0.00695 -0.02037
O38 -0.00280 -0.00447 0.18673
Zn1 -0.00097 -0.00014 0.00353
Zn2 -0.02475 -0.00778 -0.00962
Sb1 -0.00308 -0.00059 0.00648
Sb2 0.00337 -0.00441 -0.00083
Sb3 0.00195 -0.00041 0.00595
Sb4 0.00155 0.00298 0.00543
Sb5 0.00289 0.00169 -0.00819
Sb6 0.00388 0.00103 0.00558
Sb7 -0.00469 0.00076 -0.00626
Sb8 0.00025 0.00080 0.00482
Sb9 -0.00187 0.00814 0.00166
Sb10 0.00525 -0.00251 0.00920
Sb11 0.06131 -0.01448 -0.11619
Sb12 -0.00190 0.00172 0.00942
Sb13 -0.00040 -0.00330 -0.00240
Sb14 -0.00351 -0.01052 0.00067
Sb15 -0.00069 0.00175 -0.00177
Sb16 0.00811 0.00032 -0.00144
Sb17 -0.00317 -0.00339 0.00759
Sb18 0.00162 0.00082 -0.00055
Sb19 -0.00356 -0.00418 -0.00665
Sb20 0.00521 -0.00356 0.00567
Sb21 0.00260 -0.00630 -0.00446
Sb22 0.00494 0.01243 -0.02191
Sb23 -0.00474 0.00993 0.00613
Sb24 0.00651 0.00172 0.00443

Zn1 moved by 0.01500 0.00001 0.00000
O1 -0.01933 0.00098 -0.00021
O2 0.10026 -0.04253 -0.00763
O3 0.05862 0.05142 0.04694
O4 0.00985 -0.01507 -0.00706
O5 -0.00625 -0.00024 0.00021
O6 -0.00045 -0.00030 0.00061
O7 0.00039 -0.00111 -0.00273
O8 -0.00036 0.00017 -0.00066
O9 -0.00197 0.00033 -0.00220
O10 -0.00212 -0.00001 -0.00026
O11 -0.00386 0.00428 -0.00151
O12 -0.00075 0.00646 -0.00352
O13 0.00261 -0.00118 -0.00252
O14 0.00142 -0.00125 0.00044
O15 -0.01128 -0.00080 0.00005
O16 0.00938 -0.00150 -0.02392
O17 0.00319 -0.00171 0.01025
O18 -0.00241 -0.00537 -0.00141
O19 -0.00238 -0.00197 0.00142
O20 -0.00169 0.00131 0.00080
O21 0.00090 0.00010 0.00116
O22 0.00589 -0.00006 0.00052
O23 0.00038 -0.00194 0.00047
O24 -0.00102 0.00008 0.00281
O25 -0.00351 -0.00419 0.00197
O26 -0.00054 -0.00090 0.00150
O27 0.00383 0.00012 0.00054
O28 -0.00248 0.00139 -0.00049
O29 -0.00356 -0.00285 -0.00124
O30 0.00136 0.00014 0.00164
O31 0.00179 0.00019 0.00124
O32 -0.00014 -0.00244 -0.00026
O33 0.00032 0.00013 -0.00006
O34 0.00061 -0.00043 0.00341
O35 0.00295 -0.00032 -0.00746
O36 -0.00070 -0.00050 -0.00329
O37 -0.00128 0.00068 0.00108
O38 -0.00178 -0.00114 0.00180
Zn1 -0.22564 0.02370 -0.01186
Zn2 -0.00011 0.00001 0.00150
Sb1 0.00020 0.00589 0.00747
Sb2 0.00231 -0.00221 -0.00313
Sb3 -0.00482 -0.00588 0.00110
Sb4 0.02171 -0.00966 0.02149
Sb5 0.00879 0.00311 0.01352
Sb6 0.00421 -0.00183 0.00103
Sb7 0.02663 0.00051 -0.02098
Sb8 0.00001 -0.00090 0.00233
Sb9 0.03146 0.01224 -0.00362
Sb10 -0.00190 -0.00055 0.00262
Sb11 0.00246 0.00201 0.00005
Sb12 0.00150 0.00589 -0.00586
Sb13 -0.00410 -0.00296 -0.00495
Sb14 0.00732 -0.00090 0.00058
Sb15 -0.00020 0.00135 -0.00198
Sb16 -0.00307 0.00118 -0.00083
Sb17 -0.00230 -0.01235 -0.00933
Sb18 -0.00140 0.00266 -0.00175
Sb19 0.00136 0.00281 -0.00186
Sb20 0.00270 -0.00011 -0.00071
Sb21 -0.00665 -0.00195 0.00329
Sb22 -0.00090 -0.00091 -0.00170
Sb23 0.00002 -0.00068 0.00172
Sb24 0.00454 -0.00046 -0.00051

Zn1 moved by -0.01500 -0.00001 0.00000
O1 0.02105 -0.00084 0.00290
O2 -0.10821 0.04839 0.00223
O3 -0.05170 -0.04380 -0.03988
O4 -0.00611 0.01303 0.00162
O5 0.00144 -0.00077 -0.00142
O6 0.00105 -0.00022 0.00075
O7 -0.00054 0.00179 -0.00024
O8 -0.00279 -0.00021 0.00082
O9 0.00080 0.00054 -0.00192
O10 0.00087 0.00016 0.00194
O11 0.00419 -0.00562 0.00189
O12 0.00065 -0.00487 0.00195
O13 -0.00641 0.00227 -0.00206
O14 0.00057 -0.00099 0.00027
O15 0.00922 0.00006 0.00181
O16 -0.01149 0.00087 0.02178
O17 0.00149 0.00427 -0.00751
O18 0.00044 0.00321 -0.00191
O19 0.00182 0.00047 -0.00197
O20 -0.00299 0.00089 0.00113
O21 -0.00062 0.00005 0.00095
O22 -0.00288 -0.00201 0.00049
O23 -0.00091 -0.00254 0.00318
O24 0.00054 -0.00010 -0.00157
O25 0.00718 0.00936 0.00070
O26 -0.00293 0.00292 0.00018
O27 -0.00424 0.00187 -0.00004
O28 -0.00080 0.00213 0.00000
O29 0.00037 -0.00067 0.00050
O30 0.00291 -0.00025 0.00028
O31 0.00322 0.00009 0.00240
O32 -0.00102 -0.00167 0.00220
O33 -0.00086 0.00113 0.00090
O34 0.00315 -0.00228 -0.00279
O35 0.00145 0.01074 0.00020
O36 -0.00107 -0.00007 0.00245
O37 0.00093 -0.00021 -0.00122
O38 0.00095 -0.00058 0.00087
Zn1 0.23188 -0.03390 0.01311
Zn2 -0.00193 -0.00536 0.00118
Sb1 -0.00231 -0.00308 -0.00184
Sb2 -0.00104 -0.00135 -0.00173
Sb3 0.00782 0.00539 0.00038
Sb4 -0.01909 0.01230 -0.01714
Sb5 -0.00610 -0.00260 -0.02131
Sb6 0.00014 0.00302 -0.00316
Sb7 -0.03227 0.00001 0.01462
Sb8 0.00350 -0.00047 -0.00077
Sb9 -0.03587 -0.00822 0.00684
Sb10 0.00039 -0.00349 0.00462
Sb11 -0.00388 0.00157 0.00014
Sb12 -0.00135 -0.00184 0.00848
Sb13 0.00215 -0.00218 0.00425
Sb14 -0.00442 -0.00112 0.00023
Sb15 0.00311 -0.00014 -0.00344
Sb16 0.00005 0.00133 0.00040
Sb17 -0.00376 0.01204 0.01356
Sb18 0.00359 0.00211 -0.00439
Sb19 -0.00087 -0.00830 0.00053
Sb20 0.00022 0.00017 -0.00312
Sb21 0.00809 0.00078 -0.00441
Sb22 -0.00464 0.00038 0.00038
Sb23 -0.00095 -0.00079 0.00075
Sb24 -0.00118 -0.00283 -0.00002

Zn1 moved by 0.00133 0.01494 0.00001
O1 0.00088 -0.00108 0.00108
O2 -0.03773 0.01839 -0.00513
O3 0.04753 0.03901 0.03242
O4 -0.00209 0.04338 0.00401
O5 -0.00577 -0.00101 -0.00044
O6 0.00063 -0.00041 0.00028
O7 0.00033 -0.00581 0.00028
O8 -0.00189 -0.00020 0.00073
O9 0.00011 -0.00168 -0.00215
O10 0.00003 -0.00021 0.00137
O11 0.00106 -0.00264 0.00144
O12 0.00129 -0.00122 0.00037
O13 -0.00449 -0.00725 -0.00157
O14 0.00261 -0.01096 -0.00139
O15 -0.00724 -0.00093 -0.00020
O16 -0.00262 0.01015 0.00030
O17 0.00032 0.00588 0.00345
O18 -0.00079 -0.00637 -0.00058
O19 0.00023 -0.00037 0.00053
O20 -0.00315 0.00116 -0.00066
O21 -0.00035 -0.00142 0.00115
O22 -0.00081 -0.00096 -0.00404
O23 -0.00010 -0.00310 0.00045
O24 -0.00022 0.00060 0.00068
O25 0.00253 0.00737 0.00100
O26 -0.00275 0.00197 0.00286
O27 -0.00852 -0.00097 0.00297
O28 -0.00136 0.00154 0.00032
O29 -0.00228 -0.00303 -0.00047
O30 0.00244 -0.00067 0.00081
O31 0.00236 -0.00011 0.00086
O32 0.00049 -0.00377 0.00329
O33 -0.00024 0.00114 0.00079
O34 -0.00024 0.00343 -0.00155
O35 0.00257 0.00035 -0.00637
O36 -0.00203 -0.00017 -0.00378
O37 0.00020 0.00004 -0.00051
O38 -0.00023 -0.00170 0.00132
Zn1 0.00554 -0.13219 -0.04384
Zn2 -0.00139 0.00175 -0.00010
Sb1 0.00771 0.00740 0.00868
Sb2 0.00045 -0.00102 -0.00179
Sb3 -0.00216 0.01148 -0.00042
Sb4 -0.00405 0.00260 -0.00577
Sb5 0.00521 0.00129 0.00990
Sb6 0.00128 0.00285 -0.00240
Sb7 -0.00556 -0.00635 0.00475
Sb8 0.00206 -0.00038 0.00037
Sb9 0.01413 0.00634 -0.00355
Sb10 0.00078 0.00732 0.00639
Sb11 -0.00079 0.00502 0.00015
Sb12 0.00054 0.00039 -0.00099
Sb13 -0.00207 -0.00494 -0.00187
Sb14 -0.00052 -0.00155 -0.00141
Sb15 0.00207 0.00135 -0.00416
Sb16 -0.00193 0.00314 0.00148
Sb17 -0.01349 -0.00295 0.03325
Sb18 0.00257 0.00205 0.00084
Sb19 0.00514 -0.00517 -0.00290
Sb20 0.00195 -0.00095 -0.00072
Sb21 0.00471 0.02649 -0.02937
Sb22 -0.00268 0.00056 0.00043
Sb23 -0.00151 -0.00153 0.00043
Sb24 0.00130 -0.00138 -0.00128

Zn1 moved by -0.00133 -0.01494 -0.00001
O1 0.00103 0.00123 0.00165
O2 0.03999 -0.01840 -0.00092
O3 -0.04137 -0.03416 -0.02730
O4 0.00773 -0.05264 -0.01003
O5 0.00100 -0.00001 -0.00078
O6 -0.00004 -0.00011 0.00108
O7 -0.00047 0.00643 -0.00322
O8 -0.00125 0.00016 -0.00057
O9 -0.00130 0.00252 -0.00199
O10 -0.00128 0.00038 0.00030
O11 -0.00075 0.00137 -0.00108
O12 -0.00136 0.00285 -0.00192
O13 0.00066 0.00820 -0.00300
O14 -0.00065 0.00868 0.00213
O15 0.00512 0.00019 0.00208
O16 0.00061 -0.01050 -0.00155
O17 0.00435 -0.00335 -0.00061
O18 -0.00122 0.00428 -0.00272
O19 -0.00079 -0.00112 -0.00109
O20 -0.00152 0.00104 0.00259
O21 0.00063 0.00157 0.00096
O22 0.00385 -0.00109 0.00508
O23 -0.00042 -0.00137 0.00320
O24 -0.00026 -0.00063 0.00056
O25 0.00113 -0.00223 0.00169
O26 -0.00070 0.00003 -0.00119
O27 0.00819 0.00296 -0.00250
O28 -0.00193 0.00200 -0.00081
O29 -0.00091 -0.00050 -0.00028
O30 0.00183 0.00056 0.00112
O31 0.00264 0.00038 0.00277
O32 -0.00166 -0.00033 -0.00138
O33 -0.00030 0.00012 0.00005
O34 0.00401 -0.00618 0.00220
O35 0.00182 0.01009 -0.00088
O36 0.00027 -0.00041 0.00294
O37 -0.00054 0.00043 0.00034
O38 -0.00060 -0.00002 0.00135
Zn1 -0.01136 0.13868 0.04722
Zn2 -0.00064 -0.00710 0.00279
Sb1 -0.00992 -0.00457 -0.00307
Sb2 0.00082 -0.00255 -0.00308
Sb3 0.00501 -0.01184 0.00186
Sb4 0.00688 -0.00018 0.01028
Sb5 -0.00255 -0.00084 -0.01780
Sb6 0.00305 -0.00169 0.00026
Sb7 0.00034 0.00667 -0.01127
Sb8 0.00144 -0.00099 0.00117
Sb9 -0.01885 -0.00260 0.00673
Sb10 -0.00217 -0.01131 0.00087
Sb11 -0.00064 -0.00144 0.00004
Sb12 -0.00040 0.00363 0.00365
Sb13 0.00010 -0.00019 0.00113
Sb14 0.00343 -0.00042 0.00222
Sb15 0.00083 -0.00013 -0.00124
Sb16 -0.00109 -0.00063 -0.00190
Sb17 0.00767 0.00267 -0.02926
Sb18 -0.00040 0.00273 -0.00700
Sb19 -0.00469 -0.00024 0.00159
Sb20 0.00097 0.00101 -0.00310
Sb21 -0.00321 -0.02816 0.02855
Sb22 -0.00285 -0.00109 -0.00176
Sb23 0.00059 0.00006 0.00205
Sb24 0.00207 -0.00192 0.00077

Zn1 moved by 0.00375 0.00517 0.01357
O1 -0.00477 0.00025 0.00336
O2 0.01059 -0.00640 0.00500
O3 0.06144 0.05230 0.05649
O4 -0.00189 0.02008 0.01342
O5 -0.00705 -0.00054 0.00079
O6 0.00037 -0.00091 -0.00034
O7 -0.00002 -0.00415 -0.00014
O8 -0.00196 0.00015 -0.00073
O9 0.00009 -0.00019 -0.00113
O10 -0.00055 0.00100 0.00052
O11 -0.00037 0.00021 0.00052
O12 -0.00057 0.00116 0.00034
O13 -0.00144 -0.00091 0.00011
O14 0.00149 -0.00374 0.00232
O15 -0.01193 -0.00089 0.00190
O16 -0.01786 0.00185 0.04877
O17 0.00782 0.00582 -0.00361
O18 -0.00162 -0.00724 0.00065
O19 0.00545 0.00239 -0.00190
O20 -0.00364 0.00096 -0.00170
O21 0.00000 -0.00096 0.00003
O22 -0.00312 -0.00417 -0.00367
O23 -0.00045 -0.00334 -0.00092
O24 0.00299 -0.00038 -0.00164
O25 0.00225 0.00385 0.00242
O26 -0.00237 0.00347 0.00014
O27 -0.00207 0.00083 0.00272
O28 -0.00225 0.00226 -0.00152
O29 -0.00110 -0.00204 0.00065
O30 0.00315 -0.00029 0.00014
O31 0.00280 -0.00032 -0.00048
O32 -0.00067 -0.00307 0.00023
O33 -0.00085 0.00144 -0.00129
O34 0.00453 -0.00445 -0.00798
O35 0.00270 -0.00194 -0.00818
O36 -0.00232 -0.00024 -0.00274
O37 0.00121 0.00013 -0.00458
O38 -0.00134 -0.00131 0.00055
Zn1 -0.06485 -0.08243 -0.14494
Zn2 0.00000 0.00170 0.00105
Sb1 0.00680 0.00727 0.00422
Sb2 0.00002 -0.00098 0.00006
Sb3 -0.00092 0.00283 -0.00301
Sb4 0.00835 -0.00266 -0.00126
Sb5 0.01338 0.00521 0.02028
Sb6 0.00197 0.00072 -0.00114
Sb7 -0.00567 0.00150 -0.00643
Sb8 0.00266 -0.00119 0.00201
Sb9 0.02158 0.00742 -0.01382
Sb10 -0.00185 0.00233 0.00087
Sb11 0.00000 0.00347 0.00015
Sb12 -0.00479 -0.00824 0.02178
Sb13 -0.00195 -0.00428 0.00552
Sb14 0.00139 -0.00227 -0.00279
Sb15 0.00247 0.00053 -0.00085
Sb16 -0.00355 0.00306 0.00249
Sb17 -0.01639 0.02629 0.01799
Sb18 0.00472 0.00301 0.00320
Sb19 -0.00108 -0.00687 -0.00261
Sb20 0.00118 -0.00001 0.00007
Sb21 0.00225 -0.00231 -0.01070
Sb22 -0.00262 0.00079 0.00326
Sb23 0.00022 -0.00231 0.00399
Sb24 0.00002 -0.00328 0.00211

Zn1 moved by -0.00375 -0.00517 -0.01357
O1 0.00664 -0.00010 -0.00065
O2 -0.00699 0.00646 -0.01069
O3 -0.05166 -0.04424 -0.04953
O4 0.00622 -0.02334 -0.01863
O5 0.00227 -0.00048 -0.00201
O6 0.00022 0.00039 0.00169
O7 -0.00013 0.00483 -0.00283
O8 -0.00117 -0.00019 0.00088
O9 -0.00126 0.00104 -0.00299
O10 -0.00071 -0.00085 0.00115
O11 0.00069 -0.00152 -0.00016
O12 0.00046 0.00046 -0.00193
O13 -0.00236 0.00200 -0.00469
O14 0.00050 0.00147 -0.00159
O15 0.00985 0.00015 0.00001
O16 0.01832 -0.00214 -0.05516
O17 -0.00302 -0.00320 0.00637
O18 -0.00037 0.00511 -0.00395
O19 -0.00604 -0.00391 0.00135
O20 -0.00103 0.00124 0.00362
O21 0.00028 0.00111 0.00209
O22 0.00617 0.00216 0.00471
O23 -0.00007 -0.00113 0.00456
O24 -0.00345 0.00036 0.00287
O25 0.00141 0.00129 0.00029
O26 -0.00109 -0.00145 0.00155
O27 0.00165 0.00115 -0.00221
O28 -0.00104 0.00127 0.00104
O29 -0.00208 -0.00149 -0.00138
O30 0.00113 0.00017 0.00180
O31 0.00221 0.00059 0.00412
O32 -0.00049 -0.00104 0.00171
O33 0.00031 -0.00018 0.00213
O34 -0.00077 0.00174 0.00860
O35 0.00170 0.01235 0.00094
O36 0.00056 -0.00033 0.00187
O37 -0.00156 0.00035 0.00444
O38 0.00051 -0.00041 0.00214
Zn1 0.05239 0.07911 0.15097
Zn2 -0.00203 -0.00703 0.00161
Sb1 -0.00899 -0.00448 0.00146
Sb2 0.00126 -0.00258 -0.00491
Sb3 0.00389 -0.00336 0.00447
Sb4 -0.00554 0.00523 0.00580
Sb5 -0.01047 -0.00463 -0.02801
Sb6 0.00239 0.00046 -0.00098
Sb7 0.00041 -0.00119 -0.00018
Sb8 0.00084 -0.00019 -0.00044
Sb9 -0.02625 -0.00361 0.01694
Sb10 0.00035 -0.00636 0.00638
Sb11 -0.00143 0.00012 0.00003
Sb12 0.00499 0.01233 -0.01932
Sb13 -0.00002 -0.00087 -0.00618
Sb14 0.00151 0.00028 0.00361
Sb15 0.00044 0.00069 -0.00457
Sb16 0.00052 -0.00053 -0.00291
Sb17 0.01075 -0.02697 -0.01396
Sb18 -0.00257 0.00176 -0.00936
Sb19 0.00154 0.00137 0.00123
Sb20 0.00174 0.00006 -0.00390
Sb21 -0.00080 0.00116 0.00944
Sb22 -0.00292 -0.00133 -0.00460
Sb23 -0.00115 0.00084 -0.00152
Sb24 0.00335 -0.00001 -0.00264

Zn2 moved by 0.01500 0.00001 0.00000
O1 0.00107 0.00069 0.00145
O2 0.00028 0.00047 -0.00281
O3 0.00327 0.00158 -0.00183
O4 0.00225 0.00095 -0.00617
O5 -0.00405 -0.00093 0.00048
O6 -0.00010 -0.00038 0.00070
O7 -0.00066 0.00097 -0.00197
O8 -0.00218 0.00014 0.00083
O9 0.00277 -0.00339 0.00338
O10 -0.00077 0.00027 0.00044
O11 -0.00027 -0.00031 0.00015
O12 -0.00116 0.00034 -0.00161
O13 -0.00340 0.00034 -0.00294
O14 0.01316 -0.00544 0.00302
O15 0.00178 0.00265 -0.00026
O16 -0.00060 0.00021 -0.00255
O17 0.00037 0.00199 0.00141
O18 0.00213 -0.00068 0.00385
O19 -0.00037 -0.00097 -0.00069
O20 -0.00393 0.00070 0.00224
O21 -0.00882 0.00054 0.00885
O22 0.00176 -0.00109 0.00063
O23 -0.00019 -0.00264 0.00256
O24 -0.00172 0.00029 0.00105
O25 0.00056 0.00193 0.00065
O26 -0.00229 0.00207 0.00093
O27 -0.00366 0.00253 0.00052
O28 -0.00246 0.00129 -0.00063
O29 -0.00486 -0.00857 -0.00042
O30 -0.01267 0.00324 -0.00218
O31 -0.00685 0.00011 0.00013
O32 0.01149 0.00452 0.00421
O33 0.00171 0.00159 -0.00087
O34 0.00219 -0.00114 -0.00209
O35 0.01580 0.03146 -0.01902
O36 -0.00163 -0.00022 -0.00015
O37 0.00044 -0.00429 -0.00439
O38 0.09228 0.01341 -0.00206
Zn1 -0.00007 -0.00085 0.00346
Zn2 -0.15099 -0.03847 0.00040
Sb1 0.00096 0.00126 0.00306
Sb2 0.00169 -0.00268 -0.00232
Sb3 0.00650 0.00029 0.00299
Sb4 0.00213 0.00114 0.00205
Sb5 -0.00454 0.00223 0.00203
Sb6 0.00290 0.00001 -0.00214
Sb7 -0.00092 -0.00084 -0.00320
Sb8 0.00191 -0.00008 0.00081
Sb9 -0.00514 -0.00041 0.00213
Sb10 -0.01103 0.00337 0.00672
Sb11 0.02059 0.00643 -0.02134
Sb12 -0.00086 0.00218 0.00363
Sb13 0.00064 -0.00271 -0.00097
Sb14 0.00206 0.00353 -0.00140
Sb15 -0.00217 -0.00827 -0.01184
Sb16 0.01721 0.00692 -0.00279
Sb17 -0.00409 -0.00101 0.00484
Sb18 0.00033 0.00268 -0.00519
Sb19 0.00627 -0.00224 0.00095
Sb20 0.00343 -0.00059 -0.00141
Sb21 0.00257 -0.01551 0.00183
Sb22 0.02169 -0.00623 0.02555
Sb23 -0.00494 0.00663 0.00669
Sb24 0.00321 -0.00102 0.00063

Zn2 moved by -0.01500 -0.00001 0.00000
O1 0.00087 -0.00054 0.00128
O2 0.00199 0.00022 -0.00302
O3 0.00052 0.00272 0.00531
O4 0.00185 -0.00347 0.00071
O5 -0.00078 -0.00008 -0.00170
O6 0.00069 -0.00013 0.00066
O7 0.00051 -0.00033 -0.00099
O8 -0.00097 -0.00018 -0.00067
O9 -0.00394 0.00420 -0.00746
O10 -0.00049 -0.00011 0.00123
O11 0.00059 -0.00099 0.00021
O12 0.00106 0.00127 0.00005
O13 -0.00043 0.00072 -0.00165
O14 -0.01120 0.00345 -0.00248
O15 -0.00390 -0.00336 0.00212
O16 -0.00113 -0.00073 0.00075
O17 0.00434 0.00059 0.00137
O18 -0.00407 -0.00147 -0.00717
O19 -0.00022 -0.00054 0.00014
O20 -0.00078 0.00152 -0.00036
O21 0.00921 -0.00044 -0.00696
O22 0.00129 -0.00096 0.00038
O23 -0.00033 -0.00184 0.00110
O24 0.00123 -0.00031 0.00018
O25 0.00311 0.00322 0.00206
O26 -0.00120 -0.00005 0.00075
O27 0.00323 -0.00057 0.00000
O28 -0.00082 0.00223 0.00016
O29 0.00167 0.00503 -0.00033
O30 0.01708 -0.00338 0.00416
O31 0.01181 0.00015 0.00345
O32 -0.01286 -0.00896 -0.00252
O33 -0.00224 -0.00029 0.00176
O34 0.00156 -0.00154 0.00275
O35 -0.01087 -0.02073 0.01172
O36 -0.00016 -0.00035 -0.00073
O37 -0.00078 0.00472 0.00424
O38 -0.08304 -0.01391 0.00446
Zn1 -0.00189 0.00007 0.00138
Zn2 0.13773 0.03172 0.00290
Sb1 -0.00309 0.00159 0.00262
Sb2 -0.00042 -0.00089 -0.00254
Sb3 -0.00353 -0.00075 -0.00156
Sb4 0.00066 0.00137 0.00241
Sb5 0.00717 -0.00167 -0.00984
Sb6 0.00146 0.00116 0.00001
Sb7 -0.00437 0.00116 -0.00332
Sb8 0.00160 -0.00128 0.00074
Sb9 0.00038 0.00425 0.00106
Sb10 0.00951 -0.00743 0.00065
Sb11 -0.02169 -0.00279 0.02139
Sb12 0.00102 0.00191 -0.00106
Sb13 -0.00259 -0.00245 0.00025
Sb14 0.00085 -0.00549 0.00220
Sb15 0.00535 0.00961 0.00653
Sb16 -0.02042 -0.00459 0.00241
Sb17 -0.00188 0.00065 -0.00057
Sb18 0.00186 0.00209 -0.00097
Sb19 -0.00580 -0.00320 -0.00232
Sb20 -0.00049 0.00063 -0.00237
Sb21 -0.00099 0.01417 -0.00290
Sb22 -0.02693 0.00567 -0.02666
Sb23 0.00388 -0.00807 -0.00422
Sb24 0.00017 -0.00225 -0.00115

Zn2 moved by 0.00133 0.01494 0.00001
O1 0.00431 0.00019 0.00000
O2 0.00102 -0.00005 -0.00410
O3 0.00054 -0.00223 -0.00925
O4 0.00152 -0.00471 0.00376
O5 -0.00286 -0.00092 -0.00001
O6 -0.00033 -0.00100 0.00080
O7 0.00014 0.00045 -0.00171
O8 -0.00139 -0.00090 -0.00015
O9 -0.00316 -0.00022 -0.00017
O10 -0.00113 -0.00073 0.00064
O11 0.00020 -0.00004 -0.00116
O12 0.00011 0.00155 -0.00071
O13 -0.00148 0.00317 -0.00235
O14 -0.01015 0.01509 -0.01600
O15 0.00576 -0.00355 -0.00759
O16 -0.00128 -0.00086 -0.00216
O17 0.00368 -0.00217 0.00160
O18 -0.00049 0.00491 -0.00669
O19 0.00015 -0.00018 -0.00147
O20 -0.00367 0.00216 0.00298
O21 0.00471 0.00719 0.00254
O22 0.00282 -0.00187 0.00276
O23 -0.00039 -0.00511 0.00463
O24 -0.00122 -0.00101 0.00089
O25 0.00229 0.00035 0.00183
O26 0.00081 -0.00508 0.00141
O27 0.00357 0.00058 0.00022
O28 -0.00405 0.00092 -0.00314
O29 -0.00147 -0.00173 -0.00022
O30 -0.00096 0.00228 -0.00066
O31 0.00211 0.00161 0.00351
O32 0.00120 0.03506 0.03621
O33 -0.00041 -0.00517 -0.00509
O34 0.00210 -0.00124 0.00076
O35 0.03544 0.10421 -0.04835
O36 -0.00157 -0.00098 0.00151
O37 -0.00345 0.00309 -0.00093
O38 0.02201 0.00430 0.00104
Zn1 0.00176 0.00376 0.00497
Zn2 -0.04644 -0.21083 0.03638
Sb1 -0.00157 0.00199 0.00078
Sb2 0.00125 -0.00008 -0.00315
Sb3 0.00054 -0.00270 0.00052
Sb4 0.00096 0.00023 0.00472
Sb5 -0.00422 0.03509 0.00682
Sb6 0.00232 0.00030 -0.00065
Sb7 -0.00596 0.00267 -0.00373
Sb8 0.00166 0.00295 0.00186
Sb9 -0.00728 0.00154 0.01132
Sb10 0.00376 -0.01216 -0.00211
Sb11 0.00140 -0.00169 -0.00033
Sb12 0.00015 0.00056 0.00305
Sb13 0.00083 0.00334 -0.00019
Sb14 0.00281 0.00257 -0.00005
Sb15 -0.01365 0.00383 0.00586
Sb16 0.00755 -0.00750 -0.00274
Sb17 -0.00301 0.00095 -0.00035
Sb18 0.00075 0.00413 -0.01048
Sb19 -0.00184 -0.00047 -0.00090
Sb20 0.00219 0.00042 -0.00315
Sb21 -0.01197 0.02137 -0.01400
Sb22 -0.00358 -0.00719 -0.00033
Sb23 0.01439 0.01153 0.00929
Sb24 0.00218 -0.00198 0.00142

Zn2 moved by -0.00133 -0.01494 -0.00001
O1 -0.00239 -0.00005 0.00273
O2 0.00126 0.00074 -0.00173
O3 0.00326 0.00663 0.01281
O4 0.00257 0.00219 -0.00910
O5 -0.00195 -0.00009 -0.00120
O6 0.00091 0.00048 0.00056
O7 -0.00029 0.00020 -0.00126
O8 -0.00175 0.00086 0.00030
O9 0.00197 0.00109 -0.00395
O10 -0.00013 0.00089 0.00102
O11 0.00012 -0.00126 0.00152
O12 -0.00022 0.00004 -0.00087
O13 -0.00232 -0.00211 -0.00223
O14 0.01181 -0.01737 0.01585
O15 -0.00793 0.00291 0.00948
O16 -0.00045 0.00034 0.00038
O17 0.00106 0.00473 0.00116
O18 -0.00151 -0.00710 0.00339
O19 -0.00074 -0.00133 0.00092
O20 -0.00100 0.00004 -0.00105
O21 -0.00448 -0.00700 -0.00037
O22 0.00024 -0.00017 -0.00175
O23 -0.00013 0.00064 -0.00098
O24 0.00074 0.00098 0.00034
O25 0.00137 0.00482 0.00087
O26 -0.00428 0.00710 0.00026
O27 -0.00392 0.00142 0.00030
O28 0.00075 0.00260 0.00263
O29 -0.00171 -0.00178 -0.00052
O30 0.00527 -0.00242 0.00260
O31 0.00290 -0.00134 0.00013
O32 -0.00228 -0.03684 -0.03101
O33 -0.00010 0.00648 0.00597
O34 0.00165 -0.00145 -0.00007
O35 -0.03428 -0.10366 0.04616
O36 -0.00020 0.00041 -0.00237
O37 0.00310 -0.00262 0.00081
O38 -0.02343 -0.00638 0.00159
Zn1 -0.00375 -0.00453 -0.00016
Zn2 0.04887 0.21364 -0.04145
Sb1 -0.00057 0.00085 0.00489
Sb2 0.00003 -0.00348 -0.00171
Sb3 0.00242 0.00225 0.00096
Sb4 0.00184 0.00229 -0.00027
Sb5 0.00680 -0.03542 -0.01443
Sb6 0.00204 0.00088 -0.00147
Sb7 0.00067 -0.00233 -0.00279
Sb8 0.00185 -0.00432 -0.00029
Sb9 0.00257 0.00229 -0.00822
Sb10 -0.00526 0.00811 0.00942
Sb11 -0.00287 0.00524 0.00056
Sb12 0.00001 0.00354 -0.00051
Sb13 -0.00277 -0.00847 -0.00050
Sb14 0.00011 -0.00456 0.00085
Sb15 0.01653 -0.00264 -0.01122
Sb16 -0.01059 0.01008 0.00231
Sb17 -0.00294 -0.00130 0.00456
Sb18 0.00141 0.00064 0.00435
Sb19 0.00229 -0.00502 -0.00045
Sb20 0.00074 -0.00036 -0.00068
Sb21 0.01317 -0.02247 0.01268
Sb22 -0.00203 0.00671 -0.00109
Sb23 -0.01528 -0.01293 -0.00670
Sb24 0.00121 -0.00132 -0.00195

Zn2 moved by 0.00375 0.00517 0.01357
O1 0.00323 -0.00030 0.00110
O2 0.00037 -0.00001 -0.00330
O3 0.00167 -0.00071 0.00212
O4 0.00204 0.00263 -0.00334
O5 -0.00198 -0.00028 -0.00126
O6 0.00001 -0.00007 0.00002
O7 -0.00099 0.00218 -0.00374
O8 -0.00025 -0.00086 -0.00172
O9 0.00568 0.00216 -0.00085
O10 -0.00154 -0.00088 -0.00144
O11 -0.00031 -0.00054 -0.00219
O12 -0.00203 -0.00034 -0.00355
O13 -0.00666 -0.00086 -0.00498
O14 0.00931 0.00191 0.02166
O15 0.00048 -0.00240 0.00268
O16 -0.00136 0.00097 -0.00408
O17 0.00224 0.00135 0.00393
O18 0.00488 -0.00696 -0.00709
O19 -0.00002 -0.00079 -0.00243
O20 -0.00254 0.00228 0.00070
O21 0.00652 0.00426 0.00509
O22 0.00055 -0.00042 -0.00192
O23 -0.00023 -0.00292 0.00239
O24 -0.00017 -0.00030 0.00094
O25 0.00235 0.00226 0.00243
O26 0.00165 -0.00652 0.00411
O27 -0.00531 0.00352 0.00294
O28 -0.00514 0.00046 -0.00416
O29 -0.00110 -0.00215 0.00184
O30 0.00050 -0.00003 0.00338
O31 0.00011 0.00062 0.00084
O32 0.00130 0.03875 0.04557
O33 -0.00092 -0.00691 -0.00766
O34 0.00165 -0.00024 -0.00208
O35 -0.00026 0.00137 0.00338
O36 -0.00117 0.00018 -0.00255
O37 -0.00425 0.00130 -0.00248
O38 0.03092 0.00465 0.01010
Zn1 0.00030 -0.00038 0.00371
Zn2 -0.05028 -0.05227 -0.09707
Sb1 -0.00027 0.00018 0.00513
Sb2 0.00169 -0.00118 -0.00116
Sb3 0.01016 0.00038 0.00513
Sb4 0.00199 0.00165 0.00506
Sb5 0.00143 0.01034 -0.00860
Sb6 0.00218 0.00035 0.00213
Sb7 -0.00368 0.00081 -0.00503
Sb8 0.00115 0.00213 0.00546
Sb9 -0.00555 0.01006 0.00379
Sb10 -0.00625 -0.00169 0.02747
Sb11 -0.00659 0.00155 -0.00942
Sb12 0.00061 0.00085 0.00619
Sb13 -0.00123 0.00075 -0.00233
Sb14 -0.00097 -0.00235 -0.00082
Sb15 -0.01972 0.01114 0.01061
Sb16 -0.00096 -0.00391 -0.00316
Sb17 -0.00273 -0.00170 0.00625
Sb18 0.00107 0.00045 -0.00143
Sb19 0.00122 -0.00263 -0.00539
Sb20 0.00178 -0.00088 0.00053
Sb21 0.00487 -0.02035 -0.01627
Sb22 0.00946 -0.00385 0.00200
Sb23 0.01794 0.01503 0.00948
Sb24 0.00314 -0.00082 0.00334

Zn2 moved by -0.00375 -0.00517 -0.01357
O1 -0.00131 0.00045 0.00162
O2 0.00191 0.00070 -0.00254
O3 0.00213 0.00508 0.00136
O4 0.00205 -0.00516 -0.00208
O5 -0.00283 -0.00074 0.00004
O6 0.00057 -0.00045 0.00134
O7 0.00084 -0.00155 0.00078
O8 -0.00289 0.00082 0.00188
O9 -0.00690 -0.00131 -0.00331
O10 0.00028 0.00103 0.00311
O11 0.00063 -0.00076 0.00255
O12 0.00194 0.00195 0.00198
O13 0.00290 0.00190 0.00042
O14 -0.00810 -0.00280 -0.02313
O15 -0.00263 0.00168 -0.00087
O16 -0.00037 -0.00149 0.00230
O17 0.00249 0.00123 -0.00116
O18 -0.00695 0.00485 0.00391
O19 -0.00057 -0.00072 0.00188
O20 -0.00211 -0.00008 0.00124
O21 -0.00625 -0.00405 -0.00290
O22 0.00249 -0.00161 0.00292
O23 -0.00029 -0.00154 0.00127
O24 -0.00031 0.00028 0.00029
O25 0.00132 0.00291 0.00026
O26 -0.00510 0.00850 -0.00242
O27 0.00494 -0.00155 -0.00244
O28 0.00184 0.00306 0.00366
O29 -0.00208 -0.00134 -0.00259
O30 0.00386 -0.00011 -0.00142
O31 0.00490 -0.00035 0.00283
O32 -0.00256 -0.03808 -0.03957
O33 0.00039 0.00821 0.00854
O34 0.00209 -0.00243 0.00277
O35 0.00519 0.01047 -0.01145
O36 -0.00059 -0.00075 0.00168
O37 0.00385 -0.00082 0.00235
O38 -0.03155 -0.00659 -0.00786
Zn1 -0.00229 -0.00040 0.00111
Zn2 0.04840 0.03908 0.09885
Sb1 -0.00187 0.00267 0.00055
Sb2 -0.00041 -0.00237 -0.00371
Sb3 -0.00728 -0.00082 -0.00368
Sb4 0.00081 0.00085 -0.00060
Sb5 0.00126 -0.00988 0.00087
Sb6 0.00218 0.00084 -0.00426
Sb7 -0.00162 -0.00047 -0.00147
Sb8 0.00236 -0.00349 -0.00391
Sb9 0.00085 -0.00636 -0.00062
Sb10 0.00475 -0.00212 -0.02058
Sb11 0.00511 0.00205 0.00977
Sb12 -0.00044 0.00324 -0.00363
Sb13 -0.00073 -0.00587 0.00163
Sb14 0.00389 0.00034 0.00163
Sb15 0.02243 -0.00978 -0.01585
Sb16 -0.00202 0.00645 0.00269
Sb17 -0.00322 0.00134 -0.00200
Sb18 0.00108 0.00431 -0.00472
Sb19 -0.00077 -0.00285 0.00404
Sb20 0.00115 0.00095 -0.00437
Sb21 -0.00340 0.01901 0.01528
Sb22 -0.01492 0.00327 -0.00347
Sb23 -0.01878 -0.01632 -0.00695
Sb24 0.00025 -0.00246 -0.00387

Sb1 moved by 0.01500 0.00001 0.00000
O1 0.00214 0.00158 0.00053
O2 0.00508 -0.00173 -0.00416
O3 -0.00132 0.00095 0.00097
O4 -0.00313 -0.00417 -0.01213
O5 0.10663 0.02042 0.01572
O6 -0.00329 -0.00239 -0.00257
O7 0.02193 0.00092 -0.00294
O8 0.00251 -0.00076 -0.00094
O9 -0.01084 -0.01425 -0.00229
O10 -0.00215 -0.00058 -0.00017
O11 0.00087 -0.00397 -0.00043
O12 0.00410 0.00511 0.00133
O13 -0.00301 -0.00096 -0.00192
O14 -0.00242 0.00198 0.00032
O15 -0.00233 0.00090 0.00147
O16 -0.00276 -0.00838 0.00066
O17 0.00565 0.00089 0.00099
O18 -0.00366 0.00105 -0.00316
O19 -0.00386 -0.00251 0.00038
O20 0.00465 0.00102 -0.00316
O21 0.00118 0.00128 0.00095
O22 -0.01880 -0.01168 0.02205
O23 0.00321 -0.00172 0.00325
O24 -0.00119 -0.00004 0.00073
O25 0.00935 0.00769 0.00889
O26 -0.00010 0.00006 0.00100
O27 0.00626 0.00041 -0.00972
O28 -0.00179 0.00195 0.00053
O29 0.00217 -0.00932 0.01283
O30 0.00268 -0.00130 0.00315
O31 0.00158 -0.00023 -0.00151
O32 -0.00165 -0.00164 0.00060
O33 -0.00054 0.00169 0.00404
O34 -0.00213 -0.00768 0.00627
O35 0.00201 0.00573 -0.00316
O36 0.04111 0.00535 0.03058
O37 -0.00108 0.00019 0.00279
O38 -0.00223 -0.00199 0.00451
Zn1 0.00023 0.00844 0.00750
Zn2 0.00101 -0.00336 0.00193
Sb1 -0.20981 -0.00610 -0.03679
Sb2 0.00526 -0.00140 -0.00152
Sb3 0.00228 -0.00931 0.00386
Sb4 -0.00508 -0.00131 0.00197
Sb5 0.00313 -0.00078 -0.00457
Sb6 0.00003 0.00970 0.00342
Sb7 -0.00875 -0.00382 -0.00200
Sb8 -0.00345 -0.00491 -0.00529
Sb9 0.00159 -0.00119 0.00096
Sb10 0.01150 -0.00237 0.00820
Sb11 0.00043 0.01262 -0.00494
Sb12 0.00215 0.00873 -0.00396
Sb13 -0.00134 -0.00177 -0.00020
Sb14 0.04008 0.00503 -0.04231
Sb15 0.00004 0.00054 -0.00307
Sb16 -0.00364 0.00079 0.00006
Sb17 0.03609 0.01301 0.00402
Sb18 -0.03223 0.00667 -0.02701
Sb19 -0.01553 -0.00148 -0.00559
Sb20 0.00944 -0.00368 0.02115
Sb21 0.00747 -0.00596 0.01528
Sb22 -0.00091 -0.00044 -0.00441
Sb23 0.00144 -0.00043 -0.00162
Sb24 0.00374 -0.00107 -0.00137

Sb1 moved by -0.01500 -0.00001 0.00000
O1 -0.00027 -0.00143 0.00224
O2 -0.00276 0.00239 -0.00166
O3 0.00510 0.00333 0.00251
O4 0.00720 0.00155 0.00648
O5 -0.12571 -0.02197 -0.01600
O6 0.00384 0.00185 0.00394
O7 -0.02217 0.00053 0.00010
O8 -0.00566 0.00070 0.00108
O9 0.00966 0.01513 -0.00185
O10 0.00086 0.00075 0.00182
O11 -0.00062 0.00273 0.00077
O12 -0.00428 -0.00356 -0.00294
O13 -0.00059 0.00202 -0.00270
O14 0.00441 -0.00414 0.00041
O15 0.00015 -0.00162 0.00039
O16 0.00101 0.00772 -0.00241
O17 -0.00090 0.00168 0.00179
O18 0.00166 -0.00316 -0.00015
O19 0.00323 0.00097 -0.00092
O20 -0.00930 0.00126 0.00496
O21 -0.00089 -0.00112 0.00117
O22 0.02235 0.00942 -0.02098
O23 -0.00368 -0.00275 0.00038
O24 0.00070 0.00003 0.00051
O25 -0.00578 -0.00254 -0.00615
O26 -0.00335 0.00194 0.00068
O27 -0.00644 0.00160 0.01029
O28 -0.00150 0.00158 -0.00102
O29 -0.00535 0.00582 -0.01370
O30 0.00156 0.00119 -0.00122
O31 0.00341 0.00050 0.00514
O32 0.00048 -0.00248 0.00130
O33 0.00000 -0.00047 -0.00324
O34 0.00587 0.00491 -0.00550
O35 0.00240 0.00469 -0.00411
O36 -0.04254 -0.00582 -0.03178
O37 0.00072 0.00028 -0.00290
O38 0.00139 0.00028 -0.00182
Zn1 -0.00227 -0.00902 -0.00261
Zn2 -0.00304 -0.00199 0.00076
Sb1 0.22160 0.00854 0.04182
Sb2 -0.00397 -0.00219 -0.00335
Sb3 0.00049 0.00914 -0.00251
Sb4 0.00799 0.00369 0.00246
Sb5 -0.00046 0.00123 -0.00325
Sb6 0.00447 -0.00858 -0.00552
Sb7 0.00348 0.00413 -0.00457
Sb8 0.00688 0.00358 0.00697
Sb9 -0.00628 0.00501 0.00221
Sb10 -0.01306 -0.00180 -0.00096
Sb11 -0.00181 -0.00911 0.00514
Sb12 -0.00198 -0.00452 0.00643
Sb13 -0.00061 -0.00336 -0.00049
Sb14 -0.03798 -0.00691 0.04351
Sb15 0.00285 0.00068 -0.00233
Sb16 0.00064 0.00171 -0.00050
Sb17 -0.04127 -0.01312 0.00005
Sb18 0.03380 -0.00188 0.02075
Sb19 0.01606 -0.00396 0.00414
Sb20 -0.00631 0.00375 -0.02506
Sb21 -0.00611 0.00450 -0.01599
Sb22 -0.00460 -0.00009 0.00305
Sb23 -0.00237 -0.00102 0.00409
Sb24 -0.00032 -0.00220 0.00084

Sb1 moved by 0.00133 0.01494 0.00001
O1 0.00368 -0.00292 -0.00048
O2 0.00012 -0.00540 -0.00529
O3 0.00168 0.00058 0.00108
O4 -0.00502 0.00079 -0.00857
O5 0.03581 0.02031 -0.00306
O6 0.00215 0.00301 0.00119
O7 -0.00331 0.19827 0.01769
O8 -0.00244 -0.00074 -0.00290
O9 0.00168 0.00551 -0.00244
O10 -0.00339 -0.00110 -0.00312
O11 0.00235 -0.01190 0.00021
O12 -0.00706 -0.01353 -0.00892
O13 0.01250 -0.00346 -0.00451
O14 0.00242 0.00213 0.00385
O15 -0.00038 -0.00096 0.00078
O16 -0.00329 -0.00282 0.00096
O17 0.00153 0.00189 -0.00070
O18 0.00008 -0.00416 -0.00102
O19 -0.00166 -0.00239 -0.00013
O20 -0.00089 -0.00017 0.00409
O21 -0.00002 0.00002 0.00138
O22 -0.01040 0.01018 0.01279
O23 -0.00140 0.00517 0.00198
O24 -0.00026 0.00034 0.00029
O25 0.00373 0.00223 -0.00470
O26 -0.00196 0.00079 0.00029
O27 -0.00097 0.00966 -0.00500
O28 -0.00086 0.00156 -0.00078
O29 -0.00289 0.00193 0.00176
O30 0.00254 -0.00077 0.00356
O31 0.00367 0.00018 0.00524
O32 -0.00133 -0.00239 0.00084
O33 -0.00080 -0.00262 -0.00473
O34 0.00209 -0.00300 0.00172
O35 0.00226 0.00462 -0.00285
O36 0.00503 0.01717 0.01721
O37 -0.00044 -0.00025 0.00100
O38 -0.00121 -0.00101 0.00402
Zn1 0.00367 0.00597 0.00599
Zn2 -0.00100 -0.00215 -0.00014
Sb1 -0.02856 -0.30642 -0.02346
Sb2 0.00035 -0.00466 -0.00191
Sb3 -0.00516 0.04538 -0.00820
Sb4 -0.00233 0.02581 0.00358
Sb5 0.00109 0.00047 -0.00353
Sb6 0.01535 0.01303 0.00972
Sb7 -0.00226 0.00667 0.00126
Sb8 -0.00012 0.00170 0.01904
Sb9 -0.00531 0.00581 0.00185
Sb10 -0.01225 -0.00596 -0.00077
Sb11 0.00300 0.00126 -0.00367
Sb12 0.00151 0.00636 -0.00139
Sb13 -0.00031 -0.00296 0.00149
Sb14 -0.00239 -0.00643 0.00780
Sb15 0.00272 0.00225 -0.00270
Sb16 -0.00260 0.00161 -0.00424
Sb17 0.00631 0.00060 0.00098
Sb18 0.00342 -0.00018 -0.01780
Sb19 -0.00010 -0.00839 0.00130
Sb20 -0.00598 0.00044 -0.00893
Sb21 0.00116 -0.00857 0.00339
Sb22 -0.00340 0.00095 -0.00330
Sb23 -0.00180 0.00018 0.00173
Sb24 0.00164 0.00047 -0.00086

Sb1 moved by -0.00133 -0.01494 -0.00001
O1 -0.00163 0.00304 0.00309
O2 0.00217 0.00611 -0.00067
O3 0.00211 0.00375 0.00240
O4 0.00902 -0.00321 0.00313
O5 -0.04031 -0.02098 0.00192
O6 -0.00162 -0.00361 0.00015
O7 0.00490 -0.21804 -0.02124
O8 -0.00075 0.00068 0.00311
O9 -0.00291 -0.00480 -0.00169
O10 0.00220 0.00124 0.00488
O11 -0.00195 0.01047 0.00020
O12 0.00692 0.01496 0.00730
O13 -0.01637 0.00449 -0.00006
O14 -0.00046 -0.00438 -0.00317
O15 -0.00175 0.00026 0.00106
O16 0.00148 0.00236 -0.00272
O17 0.00319 0.00072 0.00344
O18 -0.00207 0.00202 -0.00229
O19 0.00108 0.00090 -0.00042
O20 -0.00385 0.00244 -0.00238
O21 0.00031 0.00015 0.00075
O22 0.01354 -0.01204 -0.01170
O23 0.00091 -0.00979 0.00165
O24 -0.00022 -0.00037 0.00094
O25 0.00003 0.00306 0.00736
O26 -0.00150 0.00123 0.00141
O27 0.00066 -0.00768 0.00571
O28 -0.00241 0.00196 0.00032
O29 -0.00026 -0.00558 -0.00244
O30 0.00171 0.00066 -0.00166
O31 0.00129 0.00009 -0.00168
O32 0.00016 -0.00172 0.00110
O33 0.00026 0.00389 0.00562
O34 0.00166 0.00041 -0.00106
O35 0.00215 0.00579 -0.00445
O36 -0.00660 -0.01761 -0.01751
O37 0.00009 0.00075 -0.00112
O38 0.00037 -0.00071 -0.00135
Zn1 -0.00549 -0.00675 -0.00111
Zn2 -0.00103 -0.00319 0.00283
Sb1 0.02393 0.32989 0.02888
Sb2 0.00093 0.00117 -0.00295
Sb3 0.00827 -0.04647 0.00982
Sb4 0.00494 -0.02301 0.00100
Sb5 0.00157 -0.00002 -0.00427
Sb6 -0.01111 -0.01183 -0.01201
Sb7 -0.00311 -0.00637 -0.00758
Sb8 0.00369 -0.00301 -0.01766
Sb9 0.00049 -0.00203 0.00134
Sb10 0.01089 0.00199 0.00806
Sb11 -0.00444 0.00244 0.00390
Sb12 -0.00131 -0.00233 0.00390
Sb13 -0.00165 -0.00217 -0.00219
Sb14 0.00541 0.00452 -0.00726
Sb15 0.00017 -0.00107 -0.00275
Sb16 -0.00039 0.00087 0.00390
Sb17 -0.01230 -0.00110 0.00320
Sb18 -0.00146 0.00489 0.01196
Sb19 0.00058 0.00284 -0.00275
Sb20 0.00922 -0.00051 0.00534
Sb21 0.00019 0.00727 -0.00447
Sb22 -0.00211 -0.00150 0.00199
Sb23 0.00088 -0.00166 0.00070
Sb24 0.00168 -0.00379 0.00027

Sb1 moved by 0.00375 0.00517 0.01357
O1 0.00283 -0.00143 0.00310
O2 0.00201 -0.00514 -0.00061
O3 0.00038 0.00064 -0.00051
O4 -0.00793 -0.00426 -0.00001
O5 0.04991 0.01012 0.01927
O6 -0.00642 -0.00605 -0.00171
O7 0.00395 0.08795 0.02775
O8 -0.00423 -0.00309 -0.00009
O9 0.00019 0.00325 -0.00155
O10 -0.00150 -0.00157 0.00026
O11 0.00275 -0.00723 0.00159
O12 0.00035 -0.00144 -0.00019
O13 0.00216 -0.00021 -0.00191
O14 -0.00162 0.00481 0.00267
O15 0.00041 -0.00083 0.00005
O16 -0.00305 -0.00067 0.00477
O17 -0.00023 -0.00315 -0.00524
O18 -0.00090 -0.00121 -0.00119
O19 -0.00003 -0.00038 -0.00002
O20 -0.00756 0.00532 -0.01471
O21 0.00040 0.00377 -0.00194
O22 0.00653 0.00768 0.02930
O23 0.00265 -0.01192 -0.00092
O24 0.00159 -0.00191 -0.00313
O25 0.00557 -0.00244 -0.00413
O26 -0.00322 0.00122 -0.00316
O27 -0.00660 0.00051 -0.01663
O28 -0.00183 0.00065 -0.00229
O29 0.00422 0.00192 -0.00027
O30 0.00068 0.00226 -0.00256
O31 -0.00133 0.00065 -0.00690
O32 -0.00098 -0.00133 -0.00176
O33 0.00024 -0.00230 -0.00402
O34 0.00272 -0.00072 0.00285
O35 0.00269 0.00399 -0.00676
O36 0.04074 0.02678 0.13108
O37 -0.00074 0.00096 -0.00056
O38 -0.00086 0.00050 -0.00135
Zn1 0.00512 0.00877 0.00306
Zn2 -0.00035 -0.00453 0.00390
Sb1 -0.09173 -0.13023 -0.24358
Sb2 0.00230 0.00197 0.00145
Sb3 0.00037 0.00154 -0.00010
Sb4 -0.00367 0.01068 -0.00474
Sb5 0.00048 0.00203 0.00038
Sb6 0.00717 0.01171 -0.00214
Sb7 -0.00315 0.01133 0.00133
Sb8 -0.00095 0.01292 0.00510
Sb9 -0.00393 0.00279 0.00095
Sb10 -0.00218 -0.00538 -0.00149
Sb11 -0.00156 -0.00321 0.00137
Sb12 0.00001 0.00086 -0.00182
Sb13 0.00106 0.00045 0.00706
Sb14 -0.01451 -0.00168 0.00292
Sb15 0.00257 -0.00134 0.00085
Sb16 0.00053 -0.00326 0.00763
Sb17 -0.00024 -0.00123 -0.01420
Sb18 -0.02651 -0.00092 0.03255
Sb19 -0.00823 -0.00024 0.01976
Sb20 0.03430 -0.00920 0.02054
Sb21 0.01943 -0.00477 0.01114
Sb22 -0.00052 -0.00252 0.00365
Sb23 -0.00136 -0.00015 0.00519
Sb24 0.00163 -0.00212 0.00070

Sb1 moved by -0.00375 -0.00517 -0.01357
O1 -0.00088 0.00158 -0.00030
O2 0.00029 0.00576 -0.00514
O3 0.00340 0.00366 0.00404
O4 0.01182 0.00166 -0.00530
O5 -0.05490 -0.01085 -0.01990
O6 0.00703 0.00552 0.00306
O7 -0.00368 -0.08899 -0.02987
O8 0.00110 0.00308 0.00019
O9 -0.00143 -0.00250 -0.00252
O10 0.00023 0.00173 0.00138
O11 -0.00249 0.00597 -0.00126
O12 -0.00051 0.00297 -0.00140
O13 -0.00582 0.00124 -0.00267
O14 0.00354 -0.00691 -0.00187
O15 -0.00257 0.00010 0.00185
O16 0.00131 0.00017 -0.00651
O17 0.00495 0.00565 0.00793
O18 -0.00109 -0.00093 -0.00209
O19 -0.00054 -0.00113 -0.00054
O20 0.00283 -0.00306 0.01644
O21 -0.00012 -0.00357 0.00400
O22 -0.00300 -0.00976 -0.02873
O23 -0.00320 0.00746 0.00457
O24 -0.00204 0.00187 0.00431
O25 -0.00174 0.00753 0.00680
O26 -0.00025 0.00079 0.00480
O27 0.00604 0.00150 0.01668
O28 -0.00146 0.00287 0.00178
O29 -0.00727 -0.00544 -0.00034
O30 0.00360 -0.00237 0.00451
O31 0.00633 -0.00038 0.01055
O32 -0.00020 -0.00277 0.00367
O33 -0.00079 0.00354 0.00484
O34 0.00105 -0.00193 -0.00219
O35 0.00172 0.00642 -0.00051
O36 -0.04610 -0.02672 -0.14504
O37 0.00038 -0.00048 0.00042
O38 0.00002 -0.00222 0.00407
Zn1 -0.00701 -0.00939 0.00173
Zn2 -0.00166 -0.00082 -0.00122
Sb1 0.09248 0.13374 0.26269
Sb2 -0.00106 -0.00553 -0.00628
Sb3 0.00247 -0.00177 0.00134
Sb4 0.00651 -0.00834 0.00907
Sb5 0.00220 -0.00158 -0.00823
Sb6 -0.00282 -0.01061 0.00012
Sb7 -0.00219 -0.01078 -0.00784
Sb8 0.00453 -0.01440 -0.00348
Sb9 -0.00080 0.00103 0.00218
Sb10 0.00068 0.00130 0.00865
Sb11 0.00013 0.00683 -0.00127
Sb12 0.00014 0.00321 0.00440
Sb13 -0.00301 -0.00556 -0.00770
Sb14 0.01739 -0.00036 -0.00255
Sb15 0.00035 0.00253 -0.00622
Sb16 -0.00355 0.00572 -0.00804
Sb17 -0.00580 0.00080 0.01823
Sb18 0.02895 0.00587 -0.03910
Sb19 0.00837 -0.00520 -0.02077
Sb20 -0.03153 0.00939 -0.02450
Sb21 -0.01751 0.00339 -0.01205
Sb22 -0.00502 0.00200 -0.00499
Sb23 0.00044 -0.00133 -0.00271
Sb24 0.00175 -0.00117 -0.00118

Sb2 moved by 0.01500 0.00001 0.00000
O1 0.00256 0.00004 0.00235
O2 -0.00008 0.00057 -0.00256
O3 0.00191 0.00265 0.00031
O4 0.00088 -0.00140 -0.00099
O5 -0.00331 -0.00111 -0.00387
O6 0.13635 0.04238 0.05184
O7 -0.00168 0.00108 -0.00082
O8 -0.01319 0.00165 -0.00041
O9 0.00123 0.00109 -0.00203
O10 0.05600 -0.04698 0.03369
O11 0.00133 0.00162 0.00332
O12 -0.00270 0.00094 -0.00187
O13 -0.00317 0.00046 -0.00140
O14 0.00055 -0.00071 0.00080
O15 -0.00062 -0.00064 0.00065
O16 -0.00160 0.00017 0.00101
O17 0.00394 0.00346 0.00500
O18 -0.00024 -0.00191 -0.00149
O19 0.00259 -0.00156 0.00245
O20 -0.01130 0.00081 0.00613
O21 -0.00197 -0.00222 0.00024
O22 -0.00214 0.00127 0.00244
O23 -0.00573 0.00058 0.00317
O24 0.10874 -0.03398 -0.10291
O25 0.00322 0.00344 0.00190
O26 -0.00413 0.00736 0.00081
O27 -0.00218 0.00131 0.00104
O28 -0.00278 -0.03524 -0.00966
O29 0.00043 -0.00057 0.00043
O30 0.00750 0.00018 0.00094
O31 0.00803 -0.00643 0.01023
O32 -0.00636 -0.00479 0.00239
O33 -0.00649 0.00048 0.00173
O34 0.00240 0.00119 0.00205
O35 0.00086 0.00572 -0.00366
O36 -0.00773 0.00056 -0.00109
O37 0.00126 -0.00823 -0.00106
O38 0.00065 -0.00066 -0.00207
Zn1 0.00069 -0.00072 0.00139
Zn2 0.00004 -0.00215 0.00201
Sb1 0.00354 0.00072 0.00370
Sb2 -0.33954 0.07160 0.03493
Sb3 0.00368 0.00017 0.00087
Sb4 0.00195 0.00243 0.00386
Sb5 0.00225 -0.00084 -0.00196
Sb6 0.01592 -0.01681 0.01129
Sb7 -0.00480 0.00100 -0.00765
Sb8 0.01759 0.00132 -0.00352
Sb9 -0.00459 0.00195 0.00215
Sb10 -0.00201 -0.00124 0.00204
Sb11 -0.00324 0.00184 0.00214
Sb12 0.00161 0.00272 -0.00148
Sb13 0.02701 -0.01378 -0.02293
Sb14 -0.00162 -0.00137 0.00246
Sb15 0.00817 -0.00025 -0.00160
Sb16 -0.00092 0.00585 -0.00588
Sb17 -0.00341 -0.00344 -0.00492
Sb18 0.01444 -0.00391 -0.00286
Sb19 -0.00181 -0.00737 -0.00518
Sb20 0.02134 0.02352 -0.00383
Sb21 0.00291 -0.00114 -0.00133
Sb22 -0.01470 -0.00090 0.00081
Sb23 0.01866 0.01158 0.01276
Sb24 -0.02618 -0.00332 -0.01628

Sb2 moved by -0.01500 -0.00001 0.00000
O1 -0.00063 0.00011 0.00037
O2 0.00236 0.00011 -0.00329
O3 0.00190 0.00167 0.00322
O4 0.00321 -0.00115 -0.00441
O5 -0.00148 0.00010 0.00265
O6 -0.12743 -0.03785 -0.04559
O7 0.00154 -0.00044 -0.00217
O8 0.01010 -0.00166 0.00050
O9 -0.00242 -0.00024 -0.00209
O10 -0.05708 0.04552 -0.03105
O11 -0.00095 -0.00296 -0.00291
O12 0.00263 0.00066 0.00029
O13 -0.00064 0.00060 -0.00319
O14 0.00142 -0.00152 -0.00007
O15 -0.00155 -0.00008 0.00122
O16 -0.00015 -0.00067 -0.00281
O17 0.00087 -0.00090 -0.00230
O18 -0.00176 -0.00023 -0.00181
O19 -0.00321 0.00005 -0.00299
O20 0.00667 0.00137 -0.00420
O21 0.00227 0.00237 0.00189
O22 0.00518 -0.00335 -0.00148
O23 0.00525 -0.00510 0.00045
O24 -0.10661 0.03240 0.09840
O25 0.00044 0.00171 0.00079
O26 0.00071 -0.00540 0.00090
O27 0.00182 0.00067 -0.00055
O28 -0.00096 0.03907 0.00917
O29 -0.00363 -0.00297 -0.00118
O30 -0.00323 -0.00031 0.00099
O31 -0.00297 0.00670 -0.00661
O32 0.00522 0.00069 -0.00045
O33 0.00594 0.00082 -0.00085
O34 0.00131 -0.00386 -0.00137
O35 0.00354 0.00469 -0.00360
O36 0.00603 -0.00113 0.00019
O37 -0.00164 0.00874 0.00092
O38 -0.00149 -0.00105 0.00475
Zn1 -0.00267 -0.00005 0.00343
Zn2 -0.00207 -0.00319 0.00066
Sb1 -0.00569 0.00213 0.00201
Sb2 0.32957 -0.07728 -0.03983
Sb3 -0.00074 -0.00065 0.00060
Sb4 0.00084 0.00007 0.00060
Sb5 0.00042 0.00130 -0.00590
Sb6 -0.01175 0.01780 -0.01321
Sb7 -0.00050 -0.00066 0.00119
Sb8 -0.01419 -0.00276 0.00513
Sb9 -0.00013 0.00187 0.00101
Sb10 0.00055 -0.00279 0.00517
Sb11 0.00183 0.00175 -0.00197
Sb12 -0.00143 0.00137 0.00406
Sb13 -0.02880 0.00856 0.02174
Sb14 0.00453 -0.00062 -0.00165
Sb15 -0.00530 0.00146 -0.00384
Sb16 -0.00215 -0.00333 0.00544
Sb17 -0.00242 0.00305 0.00912
Sb18 -0.01234 0.00880 -0.00324
Sb19 0.00227 0.00195 0.00389
Sb20 -0.01829 -0.02322 0.00016
Sb21 -0.00149 -0.00014 0.00026
Sb22 0.00922 0.00022 -0.00206
Sb23 -0.01967 -0.01316 -0.01038
Sb24 0.02981 0.00030 0.01589

Sb2 moved by 0.00133 0.01494 0.00001
O1 0.00091 -0.00048 0.00277
O2 0.00167 -0.00025 -0.00251
O3 0.00151 0.00213 0.00178
O4 0.00412 -0.00092 -0.00818
O5 -0.00229 -0.00003 -0.00431
O6 0.04448 0.03063 0.02071
O7 0.00106 0.00354 -0.00059
O8 0.00185 0.00299 -0.00209
O9 0.00025 0.00083 -0.00140
O10 -0.03974 0.10409 -0.04506
O11 0.00695 -0.00623 0.00745
O12 0.00314 -0.00217 0.00116
O13 -0.00202 0.00046 -0.00162
O14 0.00090 -0.00087 0.00185
O15 -0.00109 -0.00004 0.00167
O16 0.00111 -0.00528 -0.00064
O17 0.00274 0.00176 0.00145
O18 -0.00098 -0.00105 -0.00126
O19 -0.01158 -0.01061 0.00693
O20 -0.00988 -0.00067 0.00729
O21 -0.00267 -0.00469 -0.00025
O22 0.00267 -0.00064 -0.00101
O23 0.00081 0.00386 0.00102
O24 -0.02568 0.03151 0.03429
O25 0.00143 0.00294 -0.00008
O26 -0.00172 0.00211 -0.00079
O27 0.00081 0.00104 -0.00159
O28 -0.02180 -0.01050 -0.01306
O29 -0.00217 -0.00197 -0.00183
O30 0.00289 -0.00245 0.00533
O31 0.00108 -0.01009 0.01105
O32 -0.00536 -0.00592 0.00112
O33 -0.00696 0.00071 0.00278
O34 0.00634 -0.01035 -0.00157
O35 0.00193 0.00616 -0.00263
O36 -0.00792 -0.00025 -0.00436
O37 -0.00260 -0.01706 -0.00403
O38 0.00071 -0.00490 0.00523
Zn1 -0.00128 0.00039 0.00304
Zn2 -0.00183 -0.00086 0.00161
Sb1 -0.00027 -0.00158 0.00805
Sb2 0.04173 -0.23754 -0.00593
Sb3 0.00127 -0.00100 -0.00091
Sb4 -0.00076 0.00664 0.00000
Sb5 0.00122 -0.00197 -0.00438
Sb6 -0.02569 -0.00936 -0.01737
Sb7 -0.00303 -0.00047 -0.00347
Sb8 0.00450 -0.00793 -0.00088
Sb9 -0.00169 0.00292 0.00011
Sb10 -0.00145 -0.00313 0.00062
Sb11 -0.00115 0.00228 -0.00291
Sb12 0.00563 0.01533 -0.00097
Sb13 -0.00190 -0.00736 -0.00014
Sb14 0.00129 -0.00146 0.00425
Sb15 0.00406 0.00504 -0.00086
Sb16 0.00336 0.00594 -0.00981
Sb17 -0.01070 0.00486 0.01188
Sb18 0.00387 0.00026 -0.00421
Sb19 -0.00085 -0.00224 0.00364
Sb20 0.02962 0.03856 0.00323
Sb21 0.00067 -0.00252 0.00235
Sb22 -0.00971 0.01629 -0.00871
Sb23 0.02073 0.01569 0.01471
Sb24 -0.00251 0.06587 -0.00792

Sb2 moved by -0.00133 -0.01494 -0.00001
O1 0.00100 0.00063 -0.00006
O2 0.00062 0.00094 -0.00335
O3 0.00229 0.00219 0.00172
O4 -0.00001 -0.00162 0.00274
O5 -0.00253 -0.00098 0.00312
O6 -0.04072 -0.02983 -0.01760
O7 -0.00120 -0.00291 -0.00238
O8 -0.00494 -0.00306 0.00224
O9 -0.00142 0.00001 -0.00270
O10 0.04241 -0.11048 0.05163
O11 -0.00662 0.00482 -0.00711
O12 -0.00324 0.00378 -0.00273
O13 -0.00179 0.00059 -0.00297
O14 0.00108 -0.00136 -0.00111
O15 -0.00107 -0.00067 0.00017
O16 -0.00283 0.00479 -0.00122
O17 0.00198 0.00075 0.00117
O18 -0.00101 -0.00109 -0.00203
O19 0.01106 0.00916 -0.00757
O20 0.00523 0.00291 -0.00544
O21 0.00294 0.00484 0.00238
O22 0.00042 -0.00138 0.00203
O23 -0.00134 -0.00833 0.00265
O24 0.02501 -0.03098 -0.03233
O25 0.00222 0.00220 0.00278
O26 -0.00171 -0.00027 0.00250
O27 -0.00118 0.00092 0.00210
O28 0.01857 0.01333 0.01252
O29 -0.00103 -0.00158 0.00109
O30 0.00133 0.00233 -0.00334
O31 0.00376 0.01031 -0.00741
O32 0.00428 0.00183 0.00079
O33 0.00654 0.00051 -0.00199
O34 -0.00255 0.00767 0.00219
O35 0.00249 0.00429 -0.00464
O36 0.00624 -0.00027 0.00351
O37 0.00229 0.01757 0.00394
O38 -0.00155 0.00317 -0.00246
Zn1 -0.00071 -0.00116 0.00182
Zn2 -0.00023 -0.00450 0.00105
Sb1 -0.00189 0.00445 -0.00240
Sb2 -0.04777 0.24085 -0.00666
Sb3 0.00167 0.00053 0.00237
Sb4 0.00356 -0.00416 0.00446
Sb5 0.00145 0.00237 -0.00344
Sb6 0.03006 0.01068 0.01526
Sb7 -0.00223 0.00077 -0.00295
Sb8 -0.00104 0.00667 0.00250
Sb9 -0.00303 0.00090 0.00309
Sb10 -0.00001 -0.00089 0.00659
Sb11 -0.00026 0.00132 0.00301
Sb12 -0.00556 -0.01125 0.00358
Sb13 -0.00038 0.00240 -0.00042
Sb14 0.00165 -0.00052 -0.00347
Sb15 -0.00122 -0.00377 -0.00457
Sb16 -0.00625 -0.00349 0.00933
Sb17 0.00470 -0.00533 -0.00754
Sb18 -0.00177 0.00447 -0.00191
Sb19 0.00138 -0.00311 -0.00497
Sb20 -0.02631 -0.03861 -0.00666
Sb21 0.00074 0.00125 -0.00341
Sb22 0.00419 -0.01676 0.00722
Sb23 -0.02205 -0.01736 -0.01251
Sb24 0.00629 -0.07048 0.00779

Sb2 moved by 0.00375 0.00517 0.01357
O1 0.00089 0.00019 -0.00328
O2 0.00236 0.00024 -0.00862
O3 0.00157 0.00265 -0.00132
O4 0.00429 -0.00133 -0.00951
O5 -0.00226 -0.00143 -0.00570
O6 0.09116 0.03467 0.05666
O7 -0.00132 0.00165 -0.00219
O8 -0.00922 0.00195 0.00388
O9 -0.00246 -0.00016 -0.00475
O10 0.02673 -0.01756 0.04366
O11 0.00013 0.00489 0.00164
O12 -0.00274 0.00214 -0.00273
O13 -0.00082 0.00164 -0.00302
O14 0.00174 -0.00242 -0.00341
O15 -0.00099 0.00073 -0.00319
O16 0.00100 -0.00370 -0.00114
O17 0.00150 0.00000 -0.00564
O18 -0.00149 0.00114 -0.00326
O19 -0.00088 -0.00311 0.00372
O20 -0.01058 -0.00068 0.01145
O21 -0.00122 -0.00281 0.00191
O22 0.00144 -0.00019 0.00179
O23 -0.00039 0.00179 0.00451
O24 -0.06767 0.04112 0.13449
O25 -0.00005 0.00194 -0.00237
O26 0.00169 -0.00999 0.00207
O27 0.00323 -0.00013 -0.00413
O28 -0.01030 -0.02089 0.00239
O29 -0.00513 -0.00313 -0.00514
O30 0.00283 -0.00087 0.00285
O31 0.00633 -0.00380 0.01439
O32 -0.00333 -0.00506 0.00155
O33 -0.00528 0.00139 0.00507
O34 0.00494 -0.00499 0.00156
O35 0.00174 0.00731 -0.00328
O36 -0.00881 -0.00058 -0.00308
O37 0.00205 -0.00878 0.00103
O38 0.00056 -0.00202 0.00014
Zn1 -0.00135 0.00045 0.00482
Zn2 -0.00096 -0.00260 0.00309
Sb1 0.00107 0.00062 0.00830
Sb2 -0.03082 -0.07149 -0.25661
Sb3 0.00213 -0.00001 0.00327
Sb4 0.00224 0.00098 0.00765
Sb5 0.00219 -0.00354 -0.00043
Sb6 0.02032 -0.01894 0.01018
Sb7 -0.00214 -0.00229 0.00731
Sb8 0.00864 -0.00356 -0.00565
Sb9 -0.00266 0.00052 0.00522
Sb10 -0.00162 -0.00446 0.00895
Sb11 -0.00019 0.00231 0.00306
Sb12 0.00111 0.00803 -0.00225
Sb13 -0.02887 0.00446 0.00336
Sb14 0.00288 0.00047 0.00717
Sb15 0.00191 0.00693 -0.00666
Sb16 -0.00059 0.00183 -0.00982
Sb17 -0.01193 0.00444 0.00758
Sb18 0.00658 -0.00078 -0.00631
Sb19 0.00063 0.00461 0.01132
Sb20 0.02606 0.03582 -0.00632
Sb21 -0.00165 0.00033 0.00475
Sb22 -0.00902 0.00026 -0.00429
Sb23 0.01641 0.01285 0.01093
Sb24 -0.02160 0.01092 -0.02762

Sb2 moved by -0.00375 -0.00517 -0.01357
O1 0.00103 -0.00005 0.00603
O2 -0.00008 0.00045 0.00281
O3 0.00224 0.00167 0.00484
O4 -0.00018 -0.00122 0.00408
O5 -0.00259 0.00041 0.00449
O6 -0.08335 -0.03144 -0.05258
O7 0.00117 -0.00101 -0.00077
O8 0.00613 -0.00199 -0.00372
O9 0.00128 0.00102 0.00062
O10 -0.02780 0.01714 -0.04219
O11 0.00026 -0.00626 -0.00120
O12 0.00265 -0.00053 0.00117
O13 -0.00297 -0.00057 -0.00157
O14 0.00023 0.00020 0.00412
O15 -0.00116 -0.00146 0.00506
O16 -0.00272 0.00318 -0.00064
O17 0.00325 0.00253 0.00830
O18 -0.00051 -0.00326 -0.00004
O19 0.00024 0.00158 -0.00428
O20 0.00592 0.00289 -0.00954
O21 0.00150 0.00297 0.00020
O22 0.00162 -0.00184 -0.00074
O23 -0.00014 -0.00627 -0.00085
O24 0.07374 -0.04267 -0.14022
O25 0.00370 0.00321 0.00508
O26 -0.00515 0.01196 -0.00040
O27 -0.00363 0.00210 0.00466
O28 0.00693 0.02434 -0.00319
O29 0.00196 -0.00038 0.00441
O30 0.00145 0.00077 -0.00093
O31 -0.00132 0.00406 -0.01073
O32 0.00219 0.00096 0.00037
O33 0.00479 -0.00014 -0.00425
O34 -0.00120 0.00231 -0.00087
O35 0.00267 0.00310 -0.00400
O36 0.00708 0.00004 0.00223
O37 -0.00244 0.00931 -0.00117
O38 -0.00140 0.00031 0.00252
Zn1 -0.00063 -0.00122 0.00001
Zn2 -0.00107 -0.00275 -0.00041
Sb1 -0.00318 0.00223 -0.00265
Sb2 0.01767 0.06636 0.25635
Sb3 0.00081 -0.00045 -0.00181
Sb4 0.00053 0.00153 -0.00324
Sb5 0.00046 0.00399 -0.00739
Sb6 -0.01604 0.01991 -0.01244
Sb7 -0.00312 0.00263 -0.01384
Sb8 -0.00515 0.00222 0.00725
Sb9 -0.00207 0.00330 -0.00207
Sb10 0.00014 0.00039 -0.00171
Sb11 -0.00124 0.00127 -0.00287
Sb12 -0.00094 -0.00393 0.00482
Sb13 0.02694 -0.00955 -0.00406
Sb14 0.00003 -0.00245 -0.00637
Sb15 0.00097 -0.00571 0.00126
Sb16 -0.00244 0.00066 0.00940
Sb17 0.00591 -0.00480 -0.00337
Sb18 -0.00441 0.00555 0.00018
Sb19 -0.00010 -0.01008 -0.01272
Sb20 -0.02285 -0.03555 0.00258
Sb21 0.00309 -0.00161 -0.00580
Sb22 0.00349 -0.00084 0.00298
Sb23 -0.01749 -0.01446 -0.00856
Sb24 0.02525 -0.01405 0.02737

Sb3 moved by 0.01500 0.00001 0.00000
O1 -0.00871 -0.00189 0.00689
O2 0.00470 -0.00525 0.00168
O3 -0.00087 0.00668 -0.00105
O4 0.00322 -0.00393 -0.00018
O5 -0.00596 0.00004 0.00075
O6 -0.00130 0.00024 -0.00076
O7 0.02314 -0.01263 0.00993
O8 0.00323 0.00178 -0.00476
O9 -0.01546 -0.00233 -0.00862
O10 -0.00639 -0.00111 -0.00362
O11 -0.00625 -0.00136 -0.00383
O12 0.03856 0.02416 0.04559
O13 0.20084 -0.06355 -0.10579
O14 -0.00452 -0.01576 -0.01460
O15 -0.00433 0.00026 -0.00010
O16 0.00033 0.00087 0.00106
O17 0.00492 -0.00133 0.00178
O18 -0.01664 0.00783 -0.00704
O19 -0.00272 0.00014 0.00318
O20 -0.00151 0.00132 0.00060
O21 0.00138 0.00073 0.00021
O22 0.00627 -0.00014 0.00038
O23 0.00031 -0.00344 0.00192
O24 0.00005 -0.00027 0.00042
O25 0.00073 0.00019 0.00208
O26 -0.00103 0.00045 -0.00014
O27 0.00716 0.00126 0.00047
O28 -0.00306 0.00151 -0.00104
O29 -0.00509 0.00068 -0.00026
O30 0.00208 0.00006 0.00528
O31 0.00208 0.00004 0.00134
O32 -0.00097 -0.00290 -0.00168
O33 0.00011 0.00017 -0.00004
O34 0.00193 -0.00122 0.00243
O35 0.00216 0.00585 -0.00601
O36 -0.00074 0.00021 -0.00292
O37 -0.00130 0.00090 0.00069
O38 -0.00492 0.00014 0.00166
Zn1 -0.00735 -0.00342 0.00265
Zn2 0.00400 -0.00408 0.01017
Sb1 -0.00011 -0.00552 0.00404
Sb2 0.00285 -0.00218 -0.00216
Sb3 -0.34943 0.02883 0.04741
Sb4 0.01610 0.02372 0.00258
Sb5 0.00266 -0.00023 -0.00080
Sb6 0.02444 -0.00683 0.02064
Sb7 -0.00037 0.00532 -0.00924
Sb8 -0.00656 -0.00090 0.00101
Sb9 0.01258 -0.00725 0.00113
Sb10 0.07388 0.02573 0.00709
Sb11 0.02005 -0.00549 -0.00469
Sb12 -0.00074 -0.00063 -0.00397
Sb13 -0.00166 -0.00195 0.00114
Sb14 0.00848 0.00097 -0.00057
Sb15 0.00020 0.00102 -0.00042
Sb16 -0.00477 0.00074 -0.00113
Sb17 -0.00524 0.00095 -0.00257
Sb18 -0.00156 0.00288 -0.00127
Sb19 -0.00253 -0.00232 -0.00127
Sb20 0.00263 -0.00025 -0.00023
Sb21 -0.00594 0.01343 0.00398
Sb22 -0.00018 -0.00053 -0.00182
Sb23 0.00097 -0.00043 0.00229
Sb24 0.00618 0.00002 0.00010

Sb3 moved by -0.01500 -0.00001 0.00000
O1 0.01057 0.00211 -0.00409
O2 -0.00249 0.00592 -0.00746
O3 0.00468 -0.00231 0.00453
O4 0.00090 0.00136 -0.00520
O5 0.00099 -0.00105 -0.00190
O6 0.00187 -0.00077 0.00211
O7 -0.02293 0.01305 -0.01271
O8 -0.00641 -0.00180 0.00489
O9 0.01423 0.00308 0.00445
O10 0.00512 0.00129 0.00530
O11 0.00641 0.00009 0.00413
O12 -0.03983 -0.02453 -0.04997
O13 -0.18821 0.05947 0.09228
O14 0.00654 0.01335 0.01517
O15 0.00216 -0.00097 0.00197
O16 -0.00205 -0.00137 -0.00284
O17 -0.00019 0.00391 0.00100
O18 0.01467 -0.00988 0.00378
O19 0.00213 -0.00165 -0.00373
O20 -0.00319 0.00089 0.00127
O21 -0.00110 -0.00059 0.00190
O22 -0.00315 -0.00188 0.00061
O23 -0.00083 -0.00104 0.00171
O24 -0.00052 0.00025 0.00081
O25 0.00290 0.00497 0.00063
O26 -0.00243 0.00156 0.00181
O27 -0.00751 0.00079 0.00014
O28 -0.00023 0.00201 0.00055
O29 0.00188 -0.00434 -0.00052
O30 0.00215 -0.00016 -0.00354
O31 0.00289 0.00025 0.00223
O32 -0.00019 -0.00124 0.00357
O33 -0.00065 0.00105 0.00081
O34 0.00183 -0.00147 -0.00175
O35 0.00225 0.00458 -0.00129
O36 -0.00106 -0.00072 0.00192
O37 0.00096 -0.00045 -0.00085
O38 0.00405 -0.00185 0.00102
Zn1 0.00530 0.00265 0.00216
Zn2 -0.00603 -0.00129 -0.00739
Sb1 -0.00190 0.00808 0.00167
Sb2 -0.00157 -0.00138 -0.00270
Sb3 0.33608 -0.02207 -0.03376
Sb4 -0.01316 -0.02123 0.00167
Sb5 0.00000 0.00067 -0.00701
Sb6 -0.02004 0.00793 -0.02292
Sb7 -0.00485 -0.00504 0.00267
Sb8 0.01005 -0.00044 0.00073
Sb9 -0.01728 0.01097 0.00200
Sb10 -0.07421 -0.02949 -0.00023
Sb11 -0.02179 0.00926 0.00506
Sb12 0.00088 0.00472 0.00653
Sb13 -0.00030 -0.00319 -0.00183
Sb14 -0.00550 -0.00285 0.00130
Sb15 0.00269 0.00021 -0.00495
Sb16 0.00183 0.00175 0.00074
Sb17 -0.00075 -0.00131 0.00678
Sb18 0.00370 0.00188 -0.00480
Sb19 0.00309 -0.00315 -0.00011
Sb20 0.00037 0.00030 -0.00352
Sb21 0.00722 -0.01455 -0.00503
Sb22 -0.00537 -0.00001 0.00058
Sb23 -0.00191 -0.00100 0.00021
Sb24 -0.00277 -0.00332 -0.00061

Sb3 moved by 0.00133 0.01494 0.00001
O1 -0.00615 -0.00145 0.00528
O2 -0.00702 -0.01268 0.00297
O3 0.00485 -0.00028 0.00470
O4 0.00055 -0.00613 -0.00122
O5 0.00848 -0.00472 -0.00319
O6 0.00072 0.00105 0.00028
O7 -0.01293 0.10793 -0.08759
O8 0.00138 0.00334 -0.00264
O9 0.00171 0.00402 0.00070
O10 -0.00231 0.00001 -0.00107
O11 -0.00787 0.00161 -0.00536
O12 0.02112 0.04906 0.04901
O13 -0.02435 0.03726 0.01507
O14 -0.00527 0.00182 0.00061
O15 -0.00173 -0.00057 0.00238
O16 0.00016 -0.00399 -0.00265
O17 0.00332 -0.00380 0.00322
O18 -0.00003 0.00150 -0.00152
O19 -0.00037 -0.00078 -0.00090
O20 -0.00083 0.00053 0.00353
O21 0.00034 0.00086 0.00023
O22 -0.00378 -0.00434 0.00422
O23 -0.00041 -0.00078 0.00206
O24 -0.00025 -0.00058 0.00074
O25 0.00081 -0.00453 0.00150
O26 -0.00151 0.00018 0.00003
O27 0.00082 -0.00371 -0.00843
O28 -0.00326 0.00234 -0.00131
O29 0.00123 -0.00061 -0.00168
O30 0.00199 0.00062 0.00142
O31 0.00309 0.00024 0.00255
O32 -0.00052 -0.00159 0.00005
O33 0.00011 0.00231 0.00321
O34 0.00206 -0.00364 0.00040
O35 0.00221 0.00684 -0.00265
O36 0.00167 -0.00472 0.00899
O37 -0.00032 0.00052 -0.00112
O38 -0.00142 -0.00014 0.00149
Zn1 -0.00709 0.01144 0.00275
Zn2 -0.00005 -0.00532 0.00360
Sb1 -0.01029 0.04777 -0.01073
Sb2 0.00124 -0.00263 -0.00196
Sb3 -0.00089 -0.22746 0.02270
Sb4 0.02300 0.02884 0.01739
Sb5 0.00100 0.00018 -0.00790
Sb6 0.00944 -0.02012 0.00640
Sb7 0.00561 0.00873 -0.01610
Sb8 -0.00029 -0.00781 -0.00742
Sb9 -0.00061 0.00170 0.00106
Sb10 0.00573 -0.01389 -0.00842
Sb11 -0.00257 -0.00487 -0.00034
Sb12 -0.00159 0.00390 0.00415
Sb13 -0.00133 -0.00170 -0.00064
Sb14 -0.00246 0.00019 0.00462
Sb15 0.00075 0.00045 -0.00113
Sb16 -0.00224 0.00007 -0.00213
Sb17 0.00146 0.00420 0.00181
Sb18 0.00215 0.00347 -0.00839
Sb19 -0.00482 0.00412 0.00432
Sb20 -0.00288 0.00154 -0.00441
Sb21 0.00807 0.00780 0.00327
Sb22 -0.00277 -0.00055 -0.00069
Sb23 0.00110 -0.00118 0.00210
Sb24 0.00403 -0.00190 0.00277

Sb3 moved by -0.00133 -0.01494 -0.00001
O1 0.00817 0.00157 -0.00249
O2 0.00952 0.01345 -0.00891
O3 -0.00109 0.00457 -0.00121
O4 0.00350 0.00359 -0.00416
O5 -0.01328 0.00371 0.00199
O6 -0.00013 -0.00156 0.00108
O7 0.01070 -0.09938 0.07744
O8 -0.00453 -0.00337 0.00273
O9 -0.00282 -0.00313 -0.00478
O10 0.00103 0.00015 0.00272
O11 0.00806 -0.00299 0.00566
O12 -0.02324 -0.04856 -0.05356
O13 0.01993 -0.03528 -0.01943
O14 0.00724 -0.00387 0.00020
O15 -0.00042 -0.00016 -0.00050
O16 -0.00193 0.00349 0.00091
O17 0.00139 0.00636 -0.00052
O18 -0.00185 -0.00368 -0.00174
O19 -0.00022 -0.00075 0.00033
O20 -0.00385 0.00167 -0.00162
O21 -0.00006 -0.00070 0.00188
O22 0.00682 0.00230 -0.00317
O23 -0.00011 -0.00365 0.00156
O24 -0.00022 0.00056 0.00047
O25 0.00290 0.00972 0.00120
O26 -0.00195 0.00184 0.00163
O27 -0.00117 0.00573 0.00882
O28 -0.00004 0.00118 0.00080
O29 -0.00438 -0.00285 0.00095
O30 0.00228 -0.00073 0.00052
O31 0.00192 0.00003 0.00108
O32 -0.00065 -0.00253 0.00187
O33 -0.00064 -0.00108 -0.00240
O34 0.00169 0.00095 0.00029
O35 0.00220 0.00356 -0.00462
O36 -0.00344 0.00421 -0.00986
O37 -0.00003 -0.00005 0.00097
O38 0.00058 -0.00158 0.00120
Zn1 0.00527 -0.01234 0.00207
Zn2 -0.00199 -0.00003 -0.00093
Sb1 0.00797 -0.04451 0.01597
Sb2 0.00003 -0.00095 -0.00287
Sb3 0.00886 0.21900 -0.01059
Sb4 -0.02050 -0.02627 -0.01343
Sb5 0.00166 0.00028 0.00010
Sb6 -0.00493 0.02122 -0.00842
Sb7 -0.01114 -0.00843 0.00979
Sb8 0.00378 0.00642 0.00911
Sb9 -0.00416 0.00220 0.00207
Sb10 -0.00755 0.00948 0.01550
Sb11 0.00124 0.00840 0.00044
Sb12 0.00177 0.00024 -0.00161
Sb13 -0.00062 -0.00343 0.00000
Sb14 0.00531 -0.00220 -0.00383
Sb15 0.00216 0.00077 -0.00426
Sb16 -0.00079 0.00243 0.00171
Sb17 -0.00738 -0.00457 0.00240
Sb18 0.00000 0.00128 0.00224
Sb19 0.00519 -0.00956 -0.00559
Sb20 0.00581 -0.00148 0.00060
Sb21 -0.00646 -0.00906 -0.00427
Sb22 -0.00275 0.00003 -0.00064
Sb23 -0.00204 -0.00029 0.00039
Sb24 -0.00063 -0.00140 -0.00325

Sb3 moved by 0.00375 0.00517 0.01357
O1 -0.00748 -0.00167 0.01164
O2 0.00330 -0.00026 0.00934
O3 0.00003 0.00379 0.00401
O4 0.00180 -0.00516 0.00328
O5 -0.00689 0.00037 0.00251
O6 -0.00061 0.00170 -0.00152
O7 0.01332 -0.04692 0.06457
O8 0.00036 0.00201 -0.00572
O9 -0.00098 -0.00363 0.00158
O10 -0.00682 -0.00093 -0.00600
O11 -0.00955 -0.00262 -0.00803
O12 0.05528 0.06662 0.13030
O13 -0.06079 0.02630 0.05574
O14 -0.01105 -0.00680 0.00052
O15 -0.00222 -0.00002 0.00277
O16 0.00033 -0.00220 0.00010
O17 0.00268 -0.00304 0.00020
O18 0.00221 0.00202 0.00146
O19 -0.00084 -0.00077 0.00037
O20 -0.00381 0.00141 -0.00347
O21 -0.00103 -0.00110 -0.00375
O22 0.00268 -0.00045 0.00066
O23 -0.00090 0.00235 -0.00131
O24 0.00154 -0.00057 -0.00171
O25 0.00207 -0.00065 0.00370
O26 -0.00191 0.00089 -0.00151
O27 0.00188 -0.00939 -0.00510
O28 -0.00355 0.00142 -0.00325
O29 0.00053 -0.00418 0.00019
O30 0.00331 0.00102 -0.00175
O31 0.00240 -0.00004 -0.00291
O32 -0.00089 -0.00388 -0.00268
O33 -0.00033 -0.00246 -0.00460
O34 0.00307 -0.00333 0.00040
O35 0.00115 0.00788 -0.00556
O36 -0.00065 -0.00160 -0.00051
O37 -0.00032 -0.00164 -0.00289
O38 0.00015 -0.00122 -0.00393
Zn1 -0.00421 0.00205 -0.00084
Zn2 0.00252 -0.00430 0.00807
Sb1 -0.00113 0.00732 0.00015
Sb2 0.00145 -0.00366 0.00087
Sb3 -0.03498 -0.05661 -0.28208
Sb4 0.02125 0.03454 0.00193
Sb5 0.00270 -0.00182 -0.00369
Sb6 0.02898 -0.01290 0.02255
Sb7 -0.00352 0.00060 -0.01174
Sb8 -0.00137 -0.00554 0.01592
Sb9 0.00482 -0.00004 -0.00207
Sb10 0.00871 -0.00669 -0.01151
Sb11 -0.00785 0.00456 -0.00094
Sb12 -0.00307 0.00400 0.00285
Sb13 -0.00102 -0.00285 0.00391
Sb14 0.00343 0.00284 -0.00418
Sb15 0.00327 0.00327 0.00291
Sb16 -0.00142 0.00005 0.00975
Sb17 -0.00341 0.00187 -0.00191
Sb18 0.00217 0.00022 -0.00147
Sb19 -0.00580 0.00507 0.00558
Sb20 0.00138 -0.00117 0.00208
Sb21 0.00608 0.01435 0.00183
Sb22 -0.00278 -0.00053 0.00490
Sb23 0.00015 0.00180 0.00558
Sb24 0.00615 0.00030 0.00440

Sb3 moved by -0.00375 -0.00517 -0.01357
O1 0.00944 0.00185 -0.00893
O2 -0.00112 0.00080 -0.01526
O3 0.00381 0.00050 -0.00044
O4 0.00229 0.00257 -0.00860
O5 0.00197 -0.00135 -0.00370
O6 0.00119 -0.00224 0.00288
O7 -0.01352 0.04883 -0.06750
O8 -0.00350 -0.00206 0.00587
O9 -0.00015 0.00451 -0.00563
O10 0.00559 0.00111 0.00769
O11 0.00976 0.00133 0.00834
O12 -0.06299 -0.07228 -0.14270
O13 0.05750 -0.02492 -0.05966
O14 0.01276 0.00450 0.00034
O15 0.00006 -0.00071 -0.00087
O16 -0.00207 0.00169 -0.00191
O17 0.00207 0.00554 0.00257
O18 -0.00412 -0.00417 -0.00470
O19 0.00026 -0.00074 -0.00096
O20 -0.00088 0.00080 0.00534
O21 0.00132 0.00126 0.00581
O22 0.00040 -0.00156 0.00029
O23 0.00039 -0.00689 0.00498
O24 -0.00201 0.00054 0.00294
O25 0.00161 0.00575 -0.00096
O26 -0.00154 0.00111 0.00318
O27 -0.00222 0.01114 0.00551
O28 0.00025 0.00211 0.00276
O29 -0.00367 0.00068 -0.00087
O30 0.00100 -0.00113 0.00373
O31 0.00261 0.00031 0.00653
O32 -0.00029 -0.00024 0.00460
O33 -0.00022 0.00371 0.00544
O34 0.00067 0.00067 0.00026
O35 0.00324 0.00258 -0.00172
O36 -0.00115 0.00109 -0.00047
O37 -0.00003 0.00212 0.00275
O38 -0.00104 -0.00048 0.00670
Zn1 0.00220 -0.00273 0.00566
Zn2 -0.00447 -0.00109 -0.00532
Sb1 -0.00097 -0.00477 0.00548
Sb2 -0.00018 0.00010 -0.00572
Sb3 0.04611 0.06273 0.29445
Sb4 -0.01867 -0.03243 0.00239
Sb5 -0.00002 0.00226 -0.00422
Sb6 -0.02495 0.01419 -0.02483
Sb7 -0.00172 -0.00016 0.00514
Sb8 0.00490 0.00427 -0.01448
Sb9 -0.00964 0.00391 0.00522
Sb10 -0.01063 0.00230 0.01831
Sb11 0.00657 -0.00106 0.00095
Sb12 0.00327 0.00008 -0.00025
Sb13 -0.00095 -0.00228 -0.00462
Sb14 -0.00051 -0.00483 0.00492
Sb15 -0.00036 -0.00204 -0.00829
Sb16 -0.00163 0.00242 -0.01011
Sb17 -0.00256 -0.00225 0.00615
Sb18 0.00000 0.00456 -0.00459
Sb19 0.00608 -0.01043 -0.00687
Sb20 0.00158 0.00122 -0.00584
Sb21 -0.00451 -0.01540 -0.00292
Sb22 -0.00277 0.00000 -0.00625
Sb23 -0.00106 -0.00327 -0.00311
Sb24 -0.00277 -0.00361 -0.00489

Sb4 moved by 0.01500 0.00001 0.00000
O1 0.08795 -0.02122 -0.06108
O2 0.02539 0.00348 -0.01578
O3 -0.00776 0.00094 0.00467
O4 -0.00048 0.00177 -0.00341
O5 0.00245 -0.00131 -0.00012
O6 0.00010 0.00087 0.00005
O7 0.00188 -0.00391 0.00214
O8 0.00845 0.00144 -0.00249
O9 -0.00191 0.00016 -0.00268
O10 -0.00320 0.00727 0.00046
O11 0.06809 -0.03492 0.02884
O12 0.05191 0.05250 0.01008
O13 -0.01030 -0.00230 -0.00150
O14 -0.00117 -0.00103 -0.00004
O15 -0.00269 -0.00044 0.00754
O16 -0.00650 0.00196 0.00262
O17 0.00555 -0.00037 -0.00425
O18 -0.00485 0.00591 -0.00063
O19 -0.00786 -0.00278 -0.00039
O20 -0.00071 0.00030 0.00044
O21 0.00012 -0.00004 0.00034
O22 0.00058 -0.00091 0.00259
O23 0.00045 -0.00206 0.00264
O24 0.00078 -0.00008 -0.00104
O25 0.00668 0.00311 0.00417
O26 -0.00141 0.00137 0.00008
O27 0.00031 -0.00005 -0.00239
O28 -0.00542 0.00439 -0.00158
O29 -0.00077 -0.00067 0.00009
O30 0.00255 -0.00034 0.00088
O31 0.00268 -0.00045 0.00094
O32 -0.00036 -0.00194 -0.00013
O33 0.00009 0.00091 0.00158
O34 0.00000 -0.00047 0.00188
O35 0.00177 0.00593 -0.00332
O36 0.00181 -0.00003 0.00262
O37 -0.00289 -0.00078 0.00049
O38 -0.00026 -0.00086 0.00114
Zn1 0.01947 -0.00774 0.00733
Zn2 -0.00028 -0.00318 0.00198
Sb1 -0.00763 -0.00162 0.00020
Sb2 0.00120 -0.00400 -0.00079
Sb3 0.01603 0.02035 0.01093
Sb4 -0.22828 0.01056 0.03547
Sb5 0.00318 -0.00011 -0.00412
Sb6 -0.02467 -0.03174 -0.00820
Sb7 -0.04958 0.00739 -0.00655
Sb8 -0.00077 0.00091 -0.00482
Sb9 0.03237 -0.00072 -0.01617
Sb10 0.00802 -0.00316 0.00547
Sb11 -0.00245 -0.00044 -0.00255
Sb12 0.00934 0.00433 -0.00482
Sb13 -0.00101 -0.00254 0.00192
Sb14 0.00153 0.00128 0.00006
Sb15 0.00008 0.00070 -0.00103
Sb16 -0.00178 0.00169 0.00129
Sb17 -0.00017 -0.00289 0.00063
Sb18 0.00017 0.00217 -0.00576
Sb19 -0.00237 -0.00311 0.00129
Sb20 -0.00104 0.00282 -0.00083
Sb21 0.00166 -0.00181 0.00245
Sb22 -0.00256 0.00005 -0.00056
Sb23 0.00140 0.00012 0.00168
Sb24 0.01710 -0.00465 0.01002

Sb4 moved by -0.01500 -0.00001 0.00000
O1 -0.08937 0.02197 0.06925
O2 -0.02231 -0.00300 0.01069
O3 0.01160 0.00338 -0.00123
O4 0.00458 -0.00429 -0.00203
O5 -0.00726 0.00026 -0.00107
O6 0.00047 -0.00143 0.00130
O7 -0.00201 0.00471 -0.00511
O8 -0.01157 -0.00146 0.00260
O9 0.00071 0.00069 -0.00145
O10 0.00187 -0.00706 0.00115
O11 -0.07076 0.03698 -0.03149
O12 -0.05166 -0.04861 -0.01129
O13 0.00654 0.00332 -0.00311
O14 0.00316 -0.00118 0.00076
O15 0.00045 -0.00030 -0.00563
O16 0.00474 -0.00242 -0.00436
O17 -0.00082 0.00292 0.00703
O18 0.00286 -0.00806 -0.00269
O19 0.00724 0.00124 -0.00012
O20 -0.00394 0.00191 0.00149
O21 0.00016 0.00020 0.00178
O22 0.00251 -0.00113 -0.00158
O23 -0.00097 -0.00239 0.00101
O24 -0.00126 0.00006 0.00226
O25 -0.00303 0.00203 -0.00146
O26 -0.00204 0.00063 0.00161
O27 -0.00068 0.00204 0.00288
O28 0.00211 -0.00086 0.00110
O29 -0.00243 -0.00286 -0.00083
O30 0.00172 0.00022 0.00105
O31 0.00231 0.00072 0.00267
O32 -0.00080 -0.00217 0.00205
O33 -0.00062 0.00034 -0.00075
O34 0.00372 -0.00218 -0.00118
O35 0.00263 0.00449 -0.00396
O36 -0.00357 -0.00049 -0.00348
O37 0.00252 0.00125 -0.00060
O38 -0.00057 -0.00085 0.00155
Zn1 -0.02132 0.00686 -0.00231
Zn2 -0.00175 -0.00216 0.00070
Sb1 0.00544 0.00449 0.00549
Sb2 0.00009 0.00043 -0.00406
Sb3 -0.01324 -0.02070 -0.00947
Sb4 0.23632 -0.01433 -0.03485
Sb5 -0.00051 0.00056 -0.00369
Sb6 0.02920 0.03292 0.00614
Sb7 0.04422 -0.00701 -0.00008
Sb8 0.00424 -0.00228 0.00641
Sb9 -0.03724 0.00456 0.01965
Sb10 -0.00950 -0.00087 0.00177
Sb11 0.00106 0.00401 0.00272
Sb12 -0.00907 -0.00022 0.00726
Sb13 -0.00096 -0.00260 -0.00262
Sb14 0.00142 -0.00327 0.00074
Sb15 0.00281 0.00052 -0.00436
Sb16 -0.00126 0.00083 -0.00172
Sb17 -0.00578 0.00245 0.00361
Sb18 0.00198 0.00257 -0.00041
Sb19 0.00284 -0.00235 -0.00264
Sb20 0.00393 -0.00276 -0.00297
Sb21 -0.00024 0.00051 -0.00350
Sb22 -0.00295 -0.00059 -0.00079
Sb23 -0.00233 -0.00158 0.00078
Sb24 -0.01363 0.00140 -0.01058

Sb4 moved by 0.00133 0.01494 0.00001
O1 -0.00937 0.02718 0.01359
O2 0.00864 0.01751 0.02411
O3 0.00319 0.00304 0.00379
O4 0.00390 -0.00335 -0.00103
O5 -0.00577 -0.00544 0.00084
O6 -0.00163 -0.00787 0.00057
O7 -0.00048 -0.01879 0.00033
O8 -0.00716 -0.00501 0.00872
O9 -0.00199 -0.00376 -0.00346
O10 0.00643 -0.00121 0.00887
O11 -0.04153 0.07068 -0.02264
O12 0.06272 0.16138 0.01495
O13 -0.01467 -0.00216 -0.00239
O14 -0.00050 -0.00422 -0.00212
O15 -0.00379 -0.00066 0.00278
O16 0.00342 -0.00055 -0.00364
O17 0.00430 -0.00166 0.00607
O18 -0.00226 0.00392 -0.00331
O19 0.00530 0.00231 -0.00125
O20 -0.00236 0.00061 -0.00153
O21 0.00065 0.00088 0.00145
O22 0.00384 -0.00341 -0.00207
O23 -0.00009 -0.00958 0.00440
O24 -0.00159 -0.00062 0.00298
O25 0.00062 -0.00174 0.00412
O26 -0.00139 0.00096 0.00214
O27 0.00060 -0.00213 0.00099
O28 0.00141 0.00030 0.00204
O29 -0.00213 -0.00535 -0.00022
O30 0.00130 0.00088 -0.00159
O31 0.00100 0.00035 -0.00228
O32 -0.00015 -0.00174 0.00152
O33 -0.00033 0.00285 0.00295
O34 0.00149 -0.00039 -0.00084
O35 0.00213 0.00652 -0.00368
O36 -0.00050 -0.00176 -0.00238
O37 0.00177 0.00177 -0.00019
O38 0.00032 -0.00072 -0.00085
Zn1 -0.01015 0.00138 0.00063
Zn2 -0.00107 -0.00374 0.00227
Sb1 -0.00412 0.02565 0.00436
Sb2 0.00184 0.00330 -0.00495
Sb3 0.02529 0.02727 0.02267
Sb4 -0.00919 -0.34915 -0.01533
Sb5 0.00190 -0.00025 -0.00673
Sb6 -0.02811 0.05451 -0.03127
Sb7 0.00306 0.00019 -0.01966
Sb8 0.00848 0.00566 -0.00815
Sb9 0.00657 -0.00343 0.00298
Sb10 0.00521 0.00173 0.00696
Sb11 -0.00198 0.00520 0.00352
Sb12 -0.00319 -0.00322 0.00443
Sb13 -0.00215 -0.00192 -0.00588
Sb14 0.00626 0.00502 -0.00284
Sb15 0.00081 -0.00144 -0.00487
Sb16 -0.00091 -0.00056 0.00211
Sb17 -0.00517 0.00227 0.00281
Sb18 -0.00022 0.00787 0.00147
Sb19 -0.00064 0.00131 -0.00293
Sb20 0.00513 0.00698 0.00596
Sb21 -0.00025 0.00368 -0.00200
Sb22 -0.00158 -0.00238 0.00054
Sb23 -0.00102 -0.00201 -0.00060
Sb24 -0.01014 -0.00295 -0.00721

Sb4 moved by -0.00133 -0.01494 -0.00001
O1 0.01170 -0.02717 -0.01138
O2 -0.00638 -0.01709 -0.03004
O3 0.00061 0.00128 -0.00021
O4 0.00016 0.00075 -0.00442
O5 0.00107 0.00444 -0.00213
O6 0.00227 0.00738 0.00085
O7 0.00033 0.01970 -0.00332
O8 0.00399 0.00496 -0.00851
O9 0.00082 0.00461 -0.00069
O10 -0.00765 0.00149 -0.00714
O11 0.03944 -0.07053 0.02121
O12 -0.05572 -0.14552 -0.01487
O13 0.01081 0.00322 -0.00220
O14 0.00247 0.00200 0.00282
O15 0.00154 -0.00008 -0.00080
O16 -0.00514 -0.00006 0.00182
O17 0.00048 0.00412 -0.00319
O18 0.00025 -0.00594 0.00001
O19 -0.00586 -0.00381 0.00070
O20 -0.00231 0.00159 0.00353
O21 -0.00038 -0.00075 0.00064
O22 -0.00091 0.00137 0.00314
O23 -0.00044 0.00511 -0.00073
O24 0.00109 0.00060 -0.00171
O25 0.00302 0.00678 -0.00145
O26 -0.00207 0.00106 -0.00045
O27 -0.00100 0.00410 -0.00056
O28 -0.00471 0.00326 -0.00251
O29 -0.00107 0.00181 -0.00056
O30 0.00297 -0.00099 0.00351
O31 0.00402 -0.00007 0.00600
O32 -0.00098 -0.00237 0.00038
O33 -0.00021 -0.00156 -0.00208
O34 0.00229 -0.00236 0.00153
O35 0.00226 0.00394 -0.00357
O36 -0.00127 0.00114 0.00156
O37 -0.00211 -0.00130 0.00001
O38 -0.00113 -0.00100 0.00351
Zn1 0.00808 -0.00204 0.00423
Zn2 -0.00097 -0.00161 0.00042
Sb1 0.00204 -0.02307 0.00129
Sb2 -0.00061 -0.00689 0.00003
Sb3 -0.02207 -0.02749 -0.02099
Sb4 0.00705 0.33501 0.02103
Sb5 0.00079 0.00068 -0.00118
Sb6 0.03186 -0.05243 0.02854
Sb7 -0.00840 0.00039 0.01282
Sb8 -0.00491 -0.00705 0.00965
Sb9 -0.01097 0.00718 0.00011
Sb10 -0.00665 -0.00581 0.00031
Sb11 0.00054 -0.00164 -0.00330
Sb12 0.00325 0.00737 -0.00185
Sb13 0.00017 -0.00323 0.00510
Sb14 -0.00340 -0.00697 0.00378
Sb15 0.00208 0.00264 -0.00048
Sb16 -0.00209 0.00308 -0.00259
Sb17 -0.00073 -0.00254 0.00146
Sb18 0.00242 -0.00309 -0.00769
Sb19 0.00112 -0.00671 0.00162
Sb20 -0.00223 -0.00693 -0.00991
Sb21 0.00171 -0.00494 0.00096
Sb22 -0.00398 0.00186 -0.00189
Sb23 0.00009 0.00052 0.00307
Sb24 0.01357 -0.00041 0.00672

Sb4 moved by 0.00375 0.00517 0.01357
O1 -0.04161 0.02101 0.09853
O2 0.01601 0.01393 0.03466
O3 -0.00091 0.00271 -0.00407
O4 0.00013 0.00319 -0.00010
O5 -0.00523 -0.00049 0.00461
O6 -0.00271 -0.00400 -0.00238
O7 0.00268 -0.00998 0.00391
O8 0.00663 0.00227 -0.00265
O9 -0.00049 -0.00057 -0.00106
O10 -0.00470 0.00915 -0.00203
O11 0.02333 0.01463 0.03303
O12 0.04662 0.08292 0.04010
O13 -0.00662 -0.00236 -0.00106
O14 0.00028 -0.00163 -0.00055
O15 0.00309 0.00003 -0.00300
O16 -0.00044 0.00057 0.00706
O17 -0.00137 0.00692 -0.01015
O18 -0.00053 -0.00599 -0.00027
O19 -0.00391 -0.00193 0.00126
O20 -0.00187 -0.00032 -0.00388
O21 -0.00194 -0.00228 -0.00334
O22 0.00371 -0.00179 0.00258
O23 0.00031 -0.00429 0.00126
O24 0.00282 -0.00018 -0.00475
O25 0.00478 0.01453 -0.00287
O26 -0.00352 0.00600 -0.00378
O27 -0.00042 0.00080 0.00147
O28 -0.00547 0.00376 -0.00276
O29 -0.00097 -0.00238 -0.00061
O30 0.00121 0.00025 -0.00368
O31 0.00062 -0.00032 -0.00514
O32 0.00149 -0.00228 -0.00381
O33 0.00115 0.00155 -0.00079
O34 0.00160 -0.00312 0.00275
O35 0.00293 0.00241 -0.00622
O36 0.00240 -0.00184 0.00182
O37 -0.00145 -0.00172 -0.00278
O38 0.00040 -0.00121 -0.00265
Zn1 0.01792 -0.01028 -0.00217
Zn2 -0.00103 -0.00087 0.00379
Sb1 -0.00379 0.01046 -0.00447
Sb2 0.00262 -0.00271 0.00294
Sb3 0.01334 0.02786 0.00476
Sb4 -0.01992 -0.13570 -0.25319
Sb5 0.00066 0.00105 0.00318
Sb6 -0.02389 -0.02343 -0.01781
Sb7 -0.01789 -0.01373 0.05702
Sb8 -0.00196 -0.00025 -0.00367
Sb9 -0.01955 0.00597 0.00120
Sb10 0.00155 0.00118 0.00145
Sb11 -0.00257 0.00628 0.00441
Sb12 -0.00159 0.00503 -0.00319
Sb13 -0.00032 -0.00403 0.00798
Sb14 0.00096 -0.00455 -0.00568
Sb15 0.00067 -0.00160 0.00812
Sb16 -0.00048 0.00313 0.00609
Sb17 -0.00295 -0.00045 -0.00395
Sb18 -0.00131 0.00585 -0.00103
Sb19 0.00266 -0.00841 0.00444
Sb20 0.00243 0.00778 0.00690
Sb21 0.00129 -0.00253 0.00202
Sb22 -0.00122 0.00076 0.00509
Sb23 0.00000 -0.00035 0.00475
Sb24 0.01632 -0.00441 0.01233

Sb4 moved by -0.00375 -0.00517 -0.01357
O1 0.03993 -0.02089 -0.09227
O2 -0.01178 -0.01353 -0.03705
O3 0.00468 0.00161 0.00756
O4 0.00395 -0.00570 -0.00530
O5 0.00039 -0.00053 -0.00584
O6 0.00336 0.00360 0.00377
O7 -0.00281 0.01065 -0.00684
O8 -0.00970 -0.00227 0.00271
O9 -0.00067 0.00141 -0.00305
O10 0.00331 -0.00883 0.00355
O11 -0.02444 -0.01454 -0.03372
O12 -0.04524 -0.07782 -0.04188
O13 0.00286 0.00343 -0.00350
O14 0.00170 -0.00057 0.00130
O15 -0.00529 -0.00075 0.00498
O16 -0.00126 -0.00111 -0.00881
O17 0.00607 -0.00433 0.01289
O18 -0.00147 0.00389 -0.00300
O19 0.00328 0.00039 -0.00180
O20 -0.00284 0.00255 0.00583
O21 0.00223 0.00244 0.00548
O22 -0.00067 -0.00025 -0.00160
O23 -0.00084 -0.00013 0.00237
O24 -0.00327 0.00016 0.00595
O25 -0.00107 -0.00929 0.00558
O26 0.00007 -0.00402 0.00547
O27 0.00004 0.00119 -0.00094
O28 0.00213 -0.00021 0.00223
O29 -0.00220 -0.00115 -0.00012
O30 0.00307 -0.00038 0.00562
O31 0.00441 0.00060 0.00885
O32 -0.00269 -0.00186 0.00577
O33 -0.00172 -0.00033 0.00160
O34 0.00217 0.00041 -0.00207
O35 0.00146 0.00803 -0.00104
O36 -0.00423 0.00128 -0.00273
O37 0.00109 0.00217 0.00261
O38 -0.00122 -0.00052 0.00534
Zn1 -0.01967 0.00941 0.00694
Zn2 -0.00100 -0.00447 -0.00113
Sb1 0.00166 -0.00745 0.01021
Sb2 -0.00141 -0.00093 -0.00778
Sb3 -0.01030 -0.02804 -0.00350
Sb4 0.02426 0.13369 0.25090
Sb5 0.00203 -0.00061 -0.01100
Sb6 0.02828 0.02423 0.01581
Sb7 0.01223 0.01375 -0.06257
Sb8 0.00542 -0.00115 0.00532
Sb9 0.01495 -0.00216 0.00189
Sb10 -0.00303 -0.00526 0.00576
Sb11 0.00110 -0.00267 -0.00425
Sb12 0.00169 -0.00090 0.00579
Sb13 -0.00163 -0.00111 -0.00863
Sb14 0.00194 0.00257 0.00645
Sb15 0.00225 0.00287 -0.01357
Sb16 -0.00255 -0.00062 -0.00654
Sb17 -0.00301 0.00012 0.00818
Sb18 0.00353 -0.00113 -0.00510
Sb19 -0.00219 0.00290 -0.00578
Sb20 0.00053 -0.00785 -0.01079
Sb21 0.00015 0.00122 -0.00309
Sb22 -0.00436 -0.00127 -0.00643
Sb23 -0.00089 -0.00110 -0.00225
Sb24 -0.01278 0.00116 -0.01270

Sb5 moved by 0.01500 0.00001 0.00000
O1 -0.00062 0.00043 0.00779
O2 -0.00306 0.00109 -0.00051
O3 0.06564 -0.01195 0.06991
O4 0.00195 -0.00375 -0.00426
O5 -0.00472 -0.00014 0.00088
O6 -0.00052 -0.00102 0.00064
O7 -0.00031 0.00075 -0.00156
O8 -0.00289 -0.00024 0.00125
O9 -0.00013 0.00159 -0.00188
O10 -0.00077 0.00020 0.00093
O11 -0.00008 -0.00120 0.00101
O12 -0.00076 -0.00006 -0.00100
O13 -0.00090 0.00130 -0.00299
O14 0.00171 -0.00046 -0.00249
O15 0.14252 0.04119 -0.07205
O16 0.00049 0.00029 -0.00240
O17 -0.00338 0.00144 -0.00013
O18 0.00171 -0.00945 0.00132
O19 0.00013 -0.00083 0.00124
O20 -0.00362 0.00177 0.00294
O21 -0.00048 0.00099 0.00170
O22 0.00250 -0.00134 0.00216
O23 -0.00012 -0.00286 0.00506
O24 -0.00123 0.00017 0.00060
O25 -0.00237 0.00569 0.00086
O26 -0.00343 -0.00047 0.00116
O27 -0.00175 0.00123 0.00050
O28 -0.00123 0.00201 0.00009
O29 -0.00243 -0.00206 -0.00171
O30 -0.00114 0.00079 -0.00011
O31 -0.00098 0.00068 0.00255
O32 0.00026 0.00017 0.00172
O33 0.00060 0.00033 0.00025
O34 0.00224 -0.00140 -0.00034
O35 0.03357 -0.04761 -0.02203
O36 -0.00176 -0.00041 0.00129
O37 0.00060 -0.00304 0.00029
O38 0.00189 -0.00252 -0.00037
Zn1 0.00649 0.00284 0.01225
Zn2 -0.00691 -0.00779 0.00499
Sb1 0.00073 0.00103 0.00153
Sb2 0.00155 -0.00198 -0.00166
Sb3 0.00281 -0.00068 0.00203
Sb4 0.00324 0.00165 0.00080
Sb5 -0.23887 0.02651 0.04908
Sb6 0.00332 0.00116 -0.00225
Sb7 0.01801 -0.00365 -0.00640
Sb8 0.00224 0.00094 -0.00064
Sb9 -0.02775 0.00728 -0.04122
Sb10 -0.00528 -0.00018 0.00437
Sb11 0.00202 0.00539 0.00178
Sb12 -0.00123 0.00163 0.00106
Sb13 0.00639 0.00114 -0.00442
Sb14 0.00227 -0.00484 -0.00155
Sb15 0.00148 -0.00002 -0.00419
Sb16 0.00681 -0.00322 -0.00279
Sb17 -0.00443 -0.00033 0.00313
Sb18 0.00003 0.00189 -0.00831
Sb19 0.00464 -0.00384 0.00213
Sb20 0.00296 0.00037 -0.00308
Sb21 0.00218 0.00150 -0.00038
Sb22 0.00114 0.00421 0.00188
Sb23 -0.00311 -0.00071 0.00049
Sb24 0.00216 -0.00159 -0.00098

Sb5 moved by -0.01500 -0.00001 0.00000
O1 0.00264 -0.00028 -0.00512
O2 0.00534 -0.00040 -0.00529
O3 -0.06151 0.01639 -0.06844
O4 0.00213 0.00118 -0.00115
O5 -0.00011 -0.00088 -0.00209
O6 0.00111 0.00051 0.00073
O7 0.00016 -0.00011 -0.00140
O8 -0.00025 0.00019 -0.00109
O9 -0.00105 -0.00074 -0.00223
O10 -0.00049 -0.00005 0.00074
O11 0.00040 -0.00010 -0.00065
O12 0.00066 0.00166 -0.00056
O13 -0.00290 -0.00022 -0.00160
O14 0.00026 -0.00171 0.00318
O15 -0.13485 -0.03942 0.06639
O16 -0.00222 -0.00082 0.00057
O17 0.00810 0.00116 0.00288
O18 -0.00366 0.00728 -0.00461
O19 -0.00072 -0.00068 -0.00178
O20 -0.00109 0.00043 -0.00104
O21 0.00072 -0.00085 0.00041
O22 0.00056 -0.00071 -0.00113
O23 -0.00043 -0.00167 -0.00142
O24 0.00065 -0.00019 0.00062
O25 0.00602 -0.00051 0.00186
O26 -0.00001 0.00250 0.00049
O27 0.00136 0.00076 0.00001
O28 -0.00206 0.00150 -0.00058
O29 -0.00075 -0.00147 0.00098
O30 0.00543 -0.00091 0.00203
O31 0.00597 -0.00041 0.00107
O32 -0.00141 -0.00422 0.00023
O33 -0.00114 0.00094 0.00056
O34 0.00152 -0.00128 0.00101
O35 -0.02817 0.05777 0.01459
O36 -0.00003 -0.00016 -0.00214
O37 -0.00094 0.00348 -0.00043
O38 -0.00267 0.00080 0.00305
Zn1 -0.00840 -0.00360 -0.00752
Zn2 0.00480 0.00223 -0.00226
Sb1 -0.00286 0.00182 0.00412
Sb2 -0.00028 -0.00159 -0.00321
Sb3 0.00015 0.00022 -0.00058
Sb4 -0.00044 0.00086 0.00365
Sb5 0.23067 -0.02828 -0.04682
Sb6 0.00104 0.00002 0.00012
Sb7 -0.02329 0.00399 -0.00017
Sb8 0.00127 -0.00226 0.00220
Sb9 0.02277 -0.00342 0.04418
Sb10 0.00377 -0.00386 0.00288
Sb11 -0.00345 -0.00178 -0.00161
Sb12 0.00138 0.00245 0.00151
Sb13 -0.00845 -0.00628 0.00389
Sb14 0.00063 0.00283 0.00233
Sb15 0.00146 0.00120 -0.00122
Sb16 -0.00980 0.00577 0.00241
Sb17 -0.00154 -0.00003 0.00112
Sb18 0.00217 0.00288 0.00207
Sb19 -0.00416 -0.00166 -0.00349
Sb20 -0.00001 -0.00033 -0.00073
Sb21 -0.00074 -0.00282 -0.00072
Sb22 -0.00667 -0.00471 -0.00321
Sb23 0.00216 -0.00076 0.00198
Sb24 0.00123 -0.00168 0.00046

Sb5 moved by 0.00133 0.01494 0.00001
O1 0.00256 -0.00031 0.00163
O2 0.00055 0.00086 -0.00302
O3 0.00192 0.03397 -0.02561
O4 0.00192 -0.00185 -0.00439
O5 -0.00027 -0.00114 -0.00212
O6 0.00168 0.00214 0.00148
O7 0.00003 -0.00018 -0.00101
O8 -0.00222 -0.00060 0.00153
O9 -0.00068 -0.00286 -0.00141
O10 -0.00023 -0.00041 0.00140
O11 0.00026 -0.00078 0.00033
O12 0.00022 0.00116 0.00003
O13 -0.00195 0.00160 -0.00205
O14 0.00222 -0.00841 0.00228
O15 0.04468 0.04357 -0.03582
O16 -0.00045 -0.00045 -0.00157
O17 -0.00040 0.00068 0.00068
O18 -0.00238 0.00115 0.00077
O19 -0.00094 -0.00120 -0.00003
O20 -0.00082 0.00174 -0.00338
O21 0.00026 -0.00382 -0.00060
O22 0.00006 0.00070 -0.00223
O23 -0.00126 0.00246 0.00740
O24 -0.00492 0.00044 0.00179
O25 0.00181 0.00361 0.00101
O26 -0.00171 -0.00245 0.00174
O27 -0.00172 0.00001 -0.00074
O28 -0.00026 0.00037 0.00139
O29 -0.00208 -0.00457 -0.00058
O30 0.00272 -0.00244 0.00305
O31 0.00163 -0.00109 -0.00273
O32 -0.00234 -0.00800 0.00062
O33 -0.00092 -0.00194 0.00158
O34 0.00188 -0.00152 -0.00126
O35 -0.04944 0.30226 0.05621
O36 -0.00036 0.00162 -0.00293
O37 0.00089 -0.00541 0.00007
O38 -0.00663 -0.00542 0.00299
Zn1 0.00257 0.00080 0.00766
Zn2 0.00038 0.03232 -0.00112
Sb1 -0.00190 0.00173 0.00487
Sb2 -0.00036 -0.00386 -0.00542
Sb3 0.00114 -0.00030 -0.00128
Sb4 0.00122 0.00083 0.00333
Sb5 0.01090 -0.40379 -0.00767
Sb6 0.00255 0.00064 -0.00229
Sb7 -0.00004 -0.00246 -0.00341
Sb8 0.00205 0.00026 -0.00186
Sb9 -0.00524 -0.00685 -0.00709
Sb10 -0.00089 -0.00095 0.00154
Sb11 0.00132 0.00461 -0.00544
Sb12 0.00051 0.00308 0.00216
Sb13 0.00705 -0.00091 -0.00167
Sb14 -0.00051 0.00317 0.00147
Sb15 0.00233 0.00663 -0.00141
Sb16 -0.01382 0.00799 0.00339
Sb17 -0.00254 -0.00024 0.00420
Sb18 0.00185 -0.00636 0.00794
Sb19 0.00134 -0.00007 -0.00016
Sb20 0.00082 -0.00255 0.00177
Sb21 0.00250 0.00737 0.00291
Sb22 0.00294 0.00524 0.00416
Sb23 -0.00071 0.00983 -0.00221
Sb24 0.00122 0.00038 -0.00084

Sb5 moved by -0.00133 -0.01494 -0.00001
O1 -0.00047 0.00046 0.00102
O2 0.00170 -0.00018 -0.00287
O3 0.00224 -0.02998 0.03003
O4 0.00218 -0.00077 -0.00097
O5 -0.00456 0.00013 0.00092
O6 -0.00109 -0.00265 -0.00012
O7 -0.00018 0.00083 -0.00196
O8 -0.00092 0.00055 -0.00139
O9 -0.00051 0.00371 -0.00270
O10 -0.00104 0.00056 0.00026
O11 0.00005 -0.00049 0.00001
O12 -0.00031 0.00048 -0.00160
O13 -0.00184 -0.00049 -0.00252
O14 -0.00023 0.00617 -0.00146
O15 -0.04625 -0.04463 0.03715
O16 -0.00129 -0.00011 -0.00031
O17 0.00513 0.00182 0.00214
O18 0.00036 -0.00313 -0.00402
O19 0.00035 -0.00030 -0.00055
O20 -0.00386 0.00046 0.00528
O21 0.00003 0.00401 0.00272
O22 0.00298 -0.00274 0.00323
O23 0.00073 -0.00702 -0.00374
O24 0.00446 -0.00047 -0.00056
O25 0.00185 0.00148 0.00169
O26 -0.00172 0.00442 -0.00006
O27 0.00139 0.00196 0.00125
O28 -0.00306 0.00314 -0.00192
O29 -0.00112 0.00102 -0.00015
O30 0.00152 0.00233 -0.00111
O31 0.00335 0.00137 0.00635
O32 0.00120 0.00387 0.00124
O33 0.00039 0.00317 -0.00081
O34 0.00187 -0.00117 0.00192
O35 0.04762 -0.27112 -0.05583
O36 -0.00142 -0.00219 0.00206
O37 -0.00126 0.00590 -0.00025
O38 0.00567 0.00368 -0.00029
Zn1 -0.00447 -0.00141 -0.00277
Zn2 -0.00244 -0.03698 0.00381
Sb1 -0.00022 0.00114 0.00080
Sb2 0.00161 0.00032 0.00055
Sb3 0.00180 -0.00020 0.00272
Sb4 0.00157 0.00164 0.00121
Sb5 -0.00279 0.38375 -0.00849
Sb6 0.00181 0.00050 0.00017
Sb7 -0.00541 0.00289 -0.00312
Sb8 0.00146 -0.00158 0.00347
Sb9 0.00028 0.01033 0.01064
Sb10 -0.00057 -0.00314 0.00563
Sb11 -0.00268 -0.00104 0.00552
Sb12 -0.00035 0.00100 0.00045
Sb13 -0.00894 -0.00415 0.00088
Sb14 0.00344 -0.00511 -0.00067
Sb15 0.00051 -0.00540 -0.00396
Sb16 0.01078 -0.00552 -0.00381
Sb17 -0.00341 -0.00006 0.00004
Sb18 0.00034 0.01109 -0.01408
Sb19 -0.00088 -0.00533 -0.00120
Sb20 0.00210 0.00261 -0.00556
Sb21 -0.00113 -0.00862 -0.00407
Sb22 -0.00839 -0.00580 -0.00541
Sb23 -0.00014 -0.01133 0.00480
Sb24 0.00217 -0.00367 0.00036

Sb5 moved by 0.00375 0.00517 0.01357
O1 0.01139 0.00051 0.00278
O2 -0.00467 0.00035 -0.00654
O3 0.07523 -0.02001 0.16578
O4 0.00104 -0.01047 -0.00448
O5 0.00039 -0.00147 -0.00312
O6 -0.00001 -0.00013 -0.00082
O7 -0.00041 0.00146 -0.00335
O8 0.00146 0.00083 -0.00283
O9 0.00026 -0.00222 -0.00107
O10 -0.00197 0.00133 -0.00105
O11 -0.00034 0.00243 -0.00261
O12 -0.00032 0.00283 -0.00235
O13 -0.00388 0.00398 -0.00398
O14 0.00119 -0.00510 0.00675
O15 -0.00820 0.00327 0.03878
O16 -0.00107 -0.00205 -0.01014
O17 0.00320 -0.00160 0.00853
O18 -0.00026 0.01059 -0.00207
O19 -0.00020 -0.00005 -0.00352
O20 0.00006 0.00021 -0.00199
O21 0.00191 -0.00233 0.00022
O22 -0.00232 -0.00057 -0.00604
O23 0.00020 0.00183 -0.00288
O24 0.00261 0.00076 0.00141
O25 0.00376 0.00013 0.00326
O26 -0.00082 0.00159 0.00319
O27 -0.00088 0.00054 0.00103
O28 -0.00323 0.00258 -0.00142
O29 -0.00052 -0.00389 0.00166
O30 0.00310 -0.00259 0.00526
O31 0.00145 -0.00114 -0.00173
O32 -0.00115 -0.00673 0.00067
O33 -0.00079 0.00097 -0.00023
O34 0.00191 -0.00145 -0.00410
O35 -0.02465 0.14950 0.05611
O36 0.00050 0.00038 -0.00630
O37 -0.00006 -0.00187 -0.00259
O38 -0.00596 -0.00332 0.00709
Zn1 0.01752 0.01186 0.02177
Zn2 0.00350 0.01736 -0.00845
Sb1 -0.00157 0.00182 0.00759
Sb2 0.00228 -0.00315 -0.00008
Sb3 0.00446 -0.00423 0.00131
Sb4 0.00155 -0.00132 0.01039
Sb5 -0.00036 -0.13765 -0.32612
Sb6 0.00175 -0.00201 0.00317
Sb7 -0.00776 0.00407 -0.00869
Sb8 0.00009 -0.00602 0.00656
Sb9 -0.05544 -0.01802 0.04959
Sb10 0.00184 -0.00773 0.00391
Sb11 -0.00214 0.00098 -0.00901
Sb12 0.00055 0.00096 0.00810
Sb13 -0.00756 -0.00750 -0.00838
Sb14 -0.00187 0.00456 0.00094
Sb15 0.00069 0.00337 -0.00069
Sb16 -0.01285 0.00629 -0.00012
Sb17 -0.00200 0.00275 0.00943
Sb18 0.00055 0.00534 0.01486
Sb19 -0.00090 -0.00002 -0.00461
Sb20 0.00024 -0.00005 0.00348
Sb21 0.00271 0.00781 -0.00640
Sb22 0.00259 0.00451 -0.00027
Sb23 0.00172 -0.00068 0.00133
Sb24 0.00240 -0.00240 0.00311

Sb5 moved by -0.00375 -0.00517 -0.01357
O1 -0.00945 -0.00038 -0.00019
O2 0.00700 0.00033 0.00067
O3 -0.07796 0.02680 -0.17690
O4 0.00307 0.00801 -0.00095
O5 -0.00518 0.00045 0.00188
O6 0.00059 -0.00039 0.00217
O7 0.00026 -0.00081 0.00036
O8 -0.00457 -0.00086 0.00296
O9 -0.00144 0.00308 -0.00305
O10 0.00071 -0.00117 0.00272
O11 0.00065 -0.00371 0.00296
O12 0.00022 -0.00121 0.00076
O13 0.00008 -0.00293 -0.00061
O14 0.00079 0.00288 -0.00608
O15 0.00574 -0.00399 -0.03683
O16 -0.00068 0.00152 0.00833
O17 0.00154 0.00416 -0.00573
O18 -0.00175 -0.01268 -0.00129
O19 -0.00040 -0.00146 0.00297
O20 -0.00470 0.00198 0.00394
O21 -0.00166 0.00251 0.00193
O22 0.00535 -0.00147 0.00701
O23 -0.00074 -0.00626 0.00656
O24 -0.00304 -0.00078 -0.00017
O25 -0.00008 0.00499 -0.00058
O26 -0.00264 0.00044 -0.00149
O27 0.00046 0.00144 -0.00054
O28 -0.00005 0.00095 0.00095
O29 -0.00268 0.00038 -0.00240
O30 0.00114 0.00247 -0.00331
O31 0.00351 0.00141 0.00540
O32 0.00000 0.00264 0.00130
O33 0.00025 0.00031 0.00109
O34 0.00183 -0.00123 0.00477
O35 0.02654 -0.13270 -0.06292
O36 -0.00225 -0.00095 0.00539
O37 -0.00029 0.00234 0.00246
O38 0.00514 0.00162 -0.00436
Zn1 -0.01968 -0.01264 -0.01724
Zn2 -0.00563 -0.02278 0.01111
Sb1 -0.00058 0.00102 -0.00188
Sb2 -0.00100 -0.00043 -0.00478
Sb3 -0.00151 0.00376 0.00018
Sb4 0.00124 0.00381 -0.00591
Sb5 0.01184 0.12881 0.33322
Sb6 0.00259 0.00317 -0.00526
Sb7 0.00227 -0.00369 0.00225
Sb8 0.00339 0.00456 -0.00492
Sb9 0.05159 0.02218 -0.04688
Sb10 -0.00331 0.00368 0.00335
Sb11 0.00070 0.00257 0.00919
Sb12 -0.00038 0.00315 -0.00554
Sb13 0.00562 0.00234 0.00754
Sb14 0.00479 -0.00652 -0.00011
Sb15 0.00220 -0.00219 -0.00476
Sb16 0.00993 -0.00380 -0.00040
Sb17 -0.00394 -0.00310 -0.00519
Sb18 0.00156 -0.00046 -0.02083
Sb19 0.00136 -0.00544 0.00323
Sb20 0.00267 0.00012 -0.00729
Sb21 -0.00128 -0.00917 0.00542
Sb22 -0.00810 -0.00501 -0.00112
Sb23 -0.00265 -0.00079 0.00109
Sb24 0.00099 -0.00088 -0.00364

Sb6 moved by 0.01500 0.00001 0.00000
O1 0.00557 -0.00054 0.00101
O2 0.00303 0.00656 -0.00461
O3 0.00067 0.00232 0.00213
O4 0.00061 -0.00093 -0.00156
O5 0.00228 0.00011 -0.00049
O6 0.00883 0.01397 -0.00081
O7 -0.00107 -0.01020 -0.00717
O8 0.08829 -0.00482 -0.09248
O9 0.00086 -0.00006 -0.00200
O10 0.02378 0.00465 0.01068
O11 0.03988 0.01771 0.00986
O12 0.00751 0.01209 -0.01597
O13 -0.01523 -0.00257 -0.00125
O14 -0.00181 -0.00173 0.00291
O15 -0.00102 -0.00066 0.00178
O16 -0.00217 -0.00034 0.00050
O17 0.00489 0.00232 0.00163
O18 -0.00314 -0.00127 0.00028
O19 -0.01078 -0.00637 0.00283
O20 0.00149 0.00034 0.00027
O21 0.00184 0.00087 0.00185
O22 -0.00245 -0.00284 0.00004
O23 -0.00325 -0.01309 0.00743
O24 0.01018 0.00083 -0.01087
O25 0.00307 0.00325 0.00078
O26 0.00056 0.00086 0.00344
O27 -0.00032 -0.00080 -0.00225
O28 -0.01771 -0.00237 -0.01091
O29 -0.00090 -0.00170 -0.00074
O30 0.00353 0.00007 -0.00095
O31 0.00410 0.00020 -0.00051
O32 -0.00296 -0.00199 0.00300
O33 -0.00511 0.00749 0.01073
O34 -0.00016 -0.00121 0.00093
O35 0.00201 0.00498 -0.00330
O36 0.00187 -0.00550 0.00159
O37 -0.00478 -0.00094 -0.00254
O38 -0.00004 -0.00057 -0.00076
Zn1 0.00105 -0.00145 0.00202
Zn2 -0.00029 -0.00259 0.00112
Sb1 -0.00333 0.01500 0.00383
Sb2 0.01440 -0.03091 0.02486
Sb3 0.02381 0.00494 0.02255
Sb4 -0.02574 -0.02643 -0.00873
Sb5 0.00248 0.00049 -0.00480
Sb6 -0.21436 -0.02266 0.07695
Sb7 -0.00558 -0.00001 0.00035
Sb8 0.04656 0.00360 -0.02655
Sb9 -0.00193 0.00499 -0.00172
Sb10 0.01246 0.00115 -0.00217
Sb11 -0.00418 0.00232 -0.00113
Sb12 0.00834 0.00370 0.00065
Sb13 -0.01496 -0.00052 -0.00762
Sb14 -0.00052 -0.00257 0.00019
Sb15 -0.00140 -0.00495 -0.00829
Sb16 -0.00466 0.00150 0.00281
Sb17 0.00146 -0.00010 0.00075
Sb18 0.00231 0.00853 -0.00332
Sb19 -0.00193 -0.00227 0.00235
Sb20 -0.00921 -0.00437 -0.00362
Sb21 0.00241 -0.00073 -0.00066
Sb22 -0.00270 -0.00057 0.00260
Sb23 0.01097 0.00005 0.00255
Sb24 0.02262 0.03577 0.02049

Sb6 moved by -0.01500 -0.00001 0.00000
O1 -0.00363 0.00066 0.00179
O2 -0.00073 -0.00583 -0.00119
O3 0.00312 0.00200 0.00138
O4 0.00348 -0.00163 -0.00386
O5 -0.00706 -0.00111 -0.00071
O6 -0.00836 -0.01449 0.00212
O7 0.00108 0.01069 0.00415
O8 -0.08745 0.00492 0.08626
O9 -0.00210 0.00092 -0.00210
O10 -0.02861 -0.00475 -0.01217
O11 -0.03912 -0.01882 -0.00947
O12 -0.00655 -0.01091 0.01464
O13 0.01141 0.00366 -0.00334
O14 0.00378 -0.00051 -0.00224
O15 -0.00115 -0.00006 0.00008
O16 0.00045 -0.00018 -0.00229
O17 -0.00017 0.00023 0.00112
O18 0.00111 -0.00085 -0.00358
O19 0.01020 0.00489 -0.00335
O20 -0.00614 0.00186 0.00165
O21 -0.00156 -0.00072 0.00026
O22 0.00549 0.00078 0.00098
O23 0.00278 0.00860 -0.00376
O24 -0.01069 -0.00087 0.01211
O25 0.00060 0.00190 0.00192
O26 -0.00402 0.00113 -0.00178
O27 -0.00005 0.00276 0.00273
O28 0.01432 0.00588 0.01036
O29 -0.00229 -0.00182 0.00000
O30 0.00074 -0.00019 0.00288
O31 0.00090 0.00008 0.00413
O32 0.00179 -0.00213 -0.00108
O33 0.00462 -0.00622 -0.00986
O34 0.00390 -0.00146 -0.00024
O35 0.00239 0.00544 -0.00397
O36 -0.00359 0.00490 -0.00244
O37 0.00443 0.00141 0.00242
O38 -0.00081 -0.00115 0.00345
Zn1 -0.00303 0.00068 0.00281
Zn2 -0.00173 -0.00275 0.00158
Sb1 0.00111 -0.01196 0.00182
Sb2 -0.01328 0.02757 -0.02995
Sb3 -0.02066 -0.00548 -0.02076
Sb4 0.02813 0.02891 0.01295
Sb5 0.00019 -0.00005 -0.00302
Sb6 0.21670 0.02423 -0.06898
Sb7 0.00027 0.00035 -0.00686
Sb8 -0.04258 -0.00490 0.02750
Sb9 -0.00276 -0.00121 0.00488
Sb10 -0.01387 -0.00519 0.00950
Sb11 0.00278 0.00127 0.00128
Sb12 -0.00819 0.00038 0.00189
Sb13 0.01305 -0.00461 0.00700
Sb14 0.00345 0.00058 0.00061
Sb15 0.00427 0.00618 0.00292
Sb16 0.00162 0.00101 -0.00322
Sb17 -0.00741 -0.00024 0.00348
Sb18 -0.00015 -0.00372 -0.00284
Sb19 0.00239 -0.00318 -0.00369
Sb20 0.01210 0.00439 -0.00018
Sb21 -0.00098 -0.00053 -0.00038
Sb22 -0.00281 0.00003 -0.00394
Sb23 -0.01186 -0.00150 -0.00010
Sb24 -0.01926 -0.03929 -0.02126

Sb6 moved by 0.00133 0.01494 0.00001
O1 -0.00200 -0.00495 0.01708
O2 0.00425 -0.00111 0.00740
O3 0.00076 0.00175 0.00464
O4 0.00267 -0.00255 -0.00397
O5 -0.00260 -0.00527 -0.00521
O6 0.00994 -0.01683 0.01049
O7 -0.00877 0.00316 -0.01083
O8 -0.00353 0.02249 0.00050
O9 0.00109 0.00067 -0.00552
O10 0.01121 0.03126 0.01370
O11 0.03546 0.16078 0.02681
O12 0.00691 0.02718 0.01250
O13 0.00231 0.00400 -0.00294
O14 0.00212 -0.00006 -0.00014
O15 -0.00265 -0.00057 0.00433
O16 0.00068 -0.00320 -0.00134
O17 0.00428 -0.00018 0.00484
O18 -0.00184 0.00325 -0.00038
O19 -0.00525 -0.00211 -0.00184
O20 -0.00397 -0.00037 0.00451
O21 -0.00080 -0.00148 0.00016
O22 -0.00042 -0.00219 0.00051
O23 -0.00034 -0.00241 0.00253
O24 -0.00078 0.00167 0.00355
O25 0.00097 -0.00127 0.00113
O26 -0.00109 0.00330 0.00131
O27 -0.00010 0.00135 -0.00020
O28 -0.00513 0.00887 0.00004
O29 -0.00257 -0.00165 -0.00189
O30 0.00213 -0.00020 0.00064
O31 0.00332 -0.00279 0.00545
O32 0.00097 -0.00133 -0.00066
O33 -0.00333 0.00429 0.00512
O34 0.00289 -0.00441 0.00045
O35 0.00193 0.00596 -0.00265
O36 -0.00483 -0.00684 0.00050
O37 -0.00132 -0.00059 -0.00197
O38 0.00065 -0.00068 0.00032
Zn1 -0.00322 0.00200 0.00225
Zn2 -0.00153 -0.00290 0.00131
Sb1 0.00795 0.01430 0.00830
Sb2 -0.01547 -0.01314 -0.01339
Sb3 -0.00391 -0.01984 -0.00260
Sb4 -0.03292 0.05463 -0.03726
Sb5 0.00200 0.00027 -0.00700
Sb6 -0.03835 -0.26973 -0.04508
Sb7 -0.00461 0.00521 -0.01225
Sb8 0.01498 -0.00385 -0.00274
Sb9 0.00743 0.00301 -0.00598
Sb10 -0.00449 -0.00914 0.00518
Sb11 -0.00073 -0.00195 0.00413
Sb12 0.00026 0.00530 0.00254
Sb13 -0.00156 -0.00457 -0.00754
Sb14 0.00020 0.00375 0.00730
Sb15 -0.00066 -0.00161 0.00199
Sb16 -0.00065 0.00269 -0.00359
Sb17 -0.00402 0.00410 0.00282
Sb18 0.00511 0.00501 -0.00534
Sb19 0.00070 -0.00160 -0.00032
Sb20 0.00608 0.02027 -0.00441
Sb21 0.00033 -0.00066 -0.00014
Sb22 -0.00462 0.00099 -0.00091
Sb23 0.00096 -0.00195 0.00117
Sb24 0.02752 -0.00753 0.02260

Sb6 moved by -0.00133 -0.01494 -0.00001
O1 0.00394 0.00515 -0.01446
O2 -0.00202 0.00175 -0.01329
O3 0.00304 0.00257 -0.00115
O4 0.00142 0.00000 -0.00148
O5 -0.00219 0.00420 0.00389
O6 -0.00905 0.01608 -0.00884
O7 0.00849 -0.00239 0.00778
O8 -0.00001 -0.02263 0.00039
O9 -0.00223 0.00023 0.00138
O10 -0.01252 -0.03091 -0.01209
O11 -0.03889 -0.17963 -0.02819
O12 -0.00657 -0.02631 -0.01391
O13 -0.00611 -0.00293 -0.00163
O14 -0.00015 -0.00215 0.00089
O15 0.00051 -0.00016 -0.00248
O16 -0.00241 0.00266 -0.00044
O17 0.00041 0.00274 -0.00212
O18 -0.00020 -0.00544 -0.00287
O19 0.00465 0.00056 0.00133
O20 -0.00075 0.00256 -0.00251
O21 0.00106 0.00161 0.00195
O22 0.00343 0.00017 0.00053
O23 -0.00017 -0.00188 0.00107
O24 0.00032 -0.00163 -0.00234
O25 0.00267 0.00643 0.00153
O26 -0.00237 -0.00132 0.00033
O27 -0.00029 0.00063 0.00069
O28 0.00180 -0.00540 -0.00062
O29 -0.00062 -0.00183 0.00112
O30 0.00216 0.00007 0.00134
O31 0.00171 0.00301 -0.00171
O32 -0.00215 -0.00281 0.00258
O33 0.00285 -0.00313 -0.00440
O34 0.00087 0.00170 0.00024
O35 0.00248 0.00445 -0.00462
O36 0.00295 0.00619 -0.00131
O37 0.00098 0.00104 0.00184
O38 -0.00149 -0.00104 0.00238
Zn1 0.00125 -0.00277 0.00258
Zn2 -0.00050 -0.00244 0.00137
Sb1 -0.00987 -0.01133 -0.00255
Sb2 0.01653 0.00903 0.00849
Sb3 0.00680 0.01925 0.00403
Sb4 0.03634 -0.05315 0.04229
Sb5 0.00066 0.00018 -0.00081
Sb6 0.04628 0.29049 0.04350
Sb7 -0.00064 -0.00488 0.00581
Sb8 -0.01182 0.00233 0.00438
Sb9 -0.01225 0.00085 0.00919
Sb10 0.00308 0.00507 0.00197
Sb11 -0.00068 0.00546 -0.00404
Sb12 -0.00010 -0.00115 0.00000
Sb13 -0.00036 -0.00063 0.00697
Sb14 0.00263 -0.00575 -0.00635
Sb15 0.00360 0.00293 -0.00739
Sb16 -0.00237 -0.00016 0.00309
Sb17 -0.00196 -0.00445 0.00143
Sb18 -0.00283 -0.00031 -0.00090
Sb19 -0.00020 -0.00386 -0.00099
Sb20 -0.00305 -0.01984 0.00048
Sb21 0.00111 -0.00065 -0.00090
Sb22 -0.00096 -0.00150 -0.00046
Sb23 -0.00191 0.00054 0.00134
Sb24 -0.02434 0.00454 -0.02332

Sb6 moved by 0.00375 0.00517 0.01357
O1 0.00370 0.00052 0.00375
O2 0.00281 0.00522 -0.00414
O3 0.00148 0.00304 0.00004
O4 0.00108 -0.00180 -0.00271
O5 -0.00114 -0.00659 -0.00340
O6 0.00761 0.00653 0.01121
O7 -0.01253 -0.00928 -0.00570
O8 -0.06013 0.01440 0.11666
O9 0.00110 -0.00120 -0.00513
O10 0.03019 0.01980 0.04636
O11 0.02935 0.08468 0.04564
O12 -0.01119 0.02944 -0.00096
O13 -0.01010 0.00035 -0.00011
O14 0.00067 -0.00302 -0.00233
O15 -0.00030 0.00042 -0.00088
O16 -0.00099 -0.00170 0.00214
O17 -0.00022 0.00018 -0.00424
O18 0.00110 0.00189 -0.00213
O19 -0.00855 -0.00572 0.00351
O20 -0.00204 0.00081 0.00093
O21 -0.00132 -0.00187 -0.00191
O22 -0.00046 -0.00171 0.00495
O23 0.00148 0.00428 0.00002
O24 0.00541 0.00116 -0.00742
O25 0.00014 0.00195 -0.00175
O26 -0.00101 0.00013 -0.00254
O27 -0.00008 -0.00114 -0.00303
O28 -0.00933 -0.00110 -0.00859
O29 -0.00364 -0.00510 -0.00502
O30 0.00039 0.00108 -0.00622
O31 0.00253 -0.00015 0.00011
O32 0.00019 -0.00354 -0.00254
O33 -0.00061 -0.00017 -0.00110
O34 0.00159 -0.00321 0.00223
O35 0.00250 0.00550 -0.00477
O36 -0.00102 -0.00242 0.00704
O37 -0.00267 -0.00300 -0.00257
O38 0.00211 -0.00100 -0.00662
Zn1 0.00058 -0.00117 0.00219
Zn2 -0.00202 -0.00228 0.00457
Sb1 0.00561 0.01849 -0.00099
Sb2 0.00917 -0.02775 0.01406
Sb3 0.02433 -0.00108 0.02076
Sb4 -0.02307 -0.01263 -0.01894
Sb5 0.00074 -0.00073 -0.00028
Sb6 0.00667 -0.14563 -0.24716
Sb7 -0.00256 -0.00129 0.00210
Sb8 -0.00586 -0.00351 -0.00471
Sb9 -0.00294 -0.00161 0.00037
Sb10 -0.00334 -0.00109 0.00277
Sb11 -0.00268 0.00410 0.01654
Sb12 0.00442 0.00620 -0.00143
Sb13 -0.00517 -0.00436 0.01163
Sb14 -0.00039 0.00449 0.00728
Sb15 -0.00063 0.00520 0.00423
Sb16 0.00065 0.00167 0.00324
Sb17 -0.00216 0.00197 -0.00175
Sb18 0.00285 -0.00078 -0.00859
Sb19 0.00371 0.00033 0.00708
Sb20 -0.00303 0.00004 -0.00648
Sb21 0.00062 0.00171 0.00322
Sb22 -0.00315 -0.00047 0.00595
Sb23 0.00298 0.00328 0.00661
Sb24 0.02657 0.02925 0.01894

Sb6 moved by -0.00375 -0.00517 -0.01357
O1 -0.00178 -0.00038 -0.00094
O2 -0.00052 -0.00454 -0.00159
O3 0.00233 0.00128 0.00348
O4 0.00300 -0.00076 -0.00270
O5 -0.00365 0.00548 0.00216
O6 -0.00714 -0.00686 -0.01000
O7 0.01208 0.00979 0.00261
O8 0.06118 -0.01398 -0.11996
O9 -0.00224 0.00204 0.00102
O10 -0.03557 -0.02002 -0.04800
O11 -0.02948 -0.08938 -0.04482
O12 0.01138 -0.02766 -0.00011
O13 0.00626 0.00074 -0.00444
O14 0.00130 0.00081 0.00308
O15 -0.00186 -0.00114 0.00275
O16 -0.00074 0.00117 -0.00393
O17 0.00492 0.00236 0.00700
O18 -0.00308 -0.00400 -0.00112
O19 0.00797 0.00420 -0.00409
O20 -0.00263 0.00140 0.00096
O21 0.00159 0.00203 0.00402
O22 0.00348 -0.00034 -0.00390
O23 -0.00196 -0.00866 0.00360
O24 -0.00588 -0.00121 0.00864
O25 0.00350 0.00317 0.00443
O26 -0.00248 0.00187 0.00423
O27 -0.00032 0.00310 0.00352
O28 0.00597 0.00455 0.00801
O29 0.00045 0.00152 0.00423
O30 0.00384 -0.00118 0.00805
O31 0.00245 0.00047 0.00346
O32 -0.00136 -0.00060 0.00446
O33 0.00014 0.00134 0.00184
O34 0.00216 0.00052 -0.00155
O35 0.00191 0.00492 -0.00251
O36 -0.00072 0.00186 -0.00783
O37 0.00234 0.00345 0.00243
O38 -0.00291 -0.00072 0.00924
Zn1 -0.00256 0.00041 0.00263
Zn2 -0.00004 -0.00307 -0.00189
Sb1 -0.00767 -0.01533 0.00656
Sb2 -0.00801 0.02439 -0.01894
Sb3 -0.02113 0.00025 -0.01914
Sb4 0.02568 0.01535 0.02312
Sb5 0.00192 0.00117 -0.00755
Sb6 -0.00120 0.15004 0.25156
Sb7 -0.00272 0.00164 -0.00865
Sb8 0.00906 0.00210 0.00627
Sb9 -0.00175 0.00543 0.00275
Sb10 0.00192 -0.00297 0.00438
Sb11 0.00119 -0.00048 -0.01623
Sb12 -0.00429 -0.00210 0.00399
Sb13 0.00330 -0.00071 -0.01233
Sb14 0.00325 -0.00640 -0.00640
Sb15 0.00360 -0.00400 -0.00964
Sb16 -0.00364 0.00081 -0.00362
Sb17 -0.00378 -0.00231 0.00598
Sb18 -0.00069 0.00551 0.00242
Sb19 -0.00321 -0.00576 -0.00841
Sb20 0.00590 -0.00009 0.00267
Sb21 0.00083 -0.00299 -0.00428
Sb22 -0.00237 -0.00008 -0.00721
Sb23 -0.00391 -0.00469 -0.00411
Sb24 -0.02363 -0.03279 -0.01966

Sb7 moved by 0.01500 0.00001 0.00000
O1 0.03122 -0.00131 -0.00322
O2 0.10149 -0.01105 -0.06779
O3 -0.01716 -0.00100 -0.00016
O4 -0.00121 0.00200 -0.00079
O5 0.00197 -0.00257 -0.00437
O6 0.00068 -0.00045 -0.00020
O7 0.00056 -0.00159 0.00079
O8 -0.00117 0.00080 -0.00268
O9 -0.00197 -0.00159 -0.00285
O10 -0.00041 0.00091 0.00053
O11 0.00397 -0.00218 -0.00512
O12 0.00514 -0.00092 0.00456
O13 -0.00585 -0.00011 -0.00161
O14 -0.00072 0.00286 0.00256
O15 -0.02267 0.00168 0.00933
O16 -0.00484 -0.00009 0.00193
O17 0.02034 0.00400 -0.01858
O18 -0.00404 0.00878 -0.00366
O19 -0.00075 -0.00070 -0.00169
O20 -0.00263 0.00030 -0.00007
O21 0.00034 -0.00021 0.00095
O22 0.00113 -0.00109 0.00018
O23 -0.00139 -0.00281 0.00198
O24 0.00846 -0.00118 -0.00395
O25 0.04683 0.04513 0.01985
O26 -0.00246 0.01206 -0.00422
O27 0.00512 0.00286 -0.00008
O28 -0.00112 0.00258 0.00023
O29 0.00046 -0.00313 0.00479
O30 0.00535 -0.00089 0.00327
O31 0.00493 -0.00075 0.00218
O32 -0.00266 -0.00114 0.00187
O33 -0.00151 0.00090 0.00145
O34 0.00170 -0.00143 0.00145
O35 -0.00156 0.00998 -0.00079
O36 -0.00069 -0.00034 -0.00038
O37 -0.00034 0.00120 0.00087
O38 -0.00001 0.00011 0.00311
Zn1 0.02853 -0.00600 -0.00714
Zn2 0.00071 -0.00611 0.00105
Sb1 -0.00720 0.00242 0.00367
Sb2 -0.00149 -0.00200 -0.00123
Sb3 0.00368 0.00797 -0.00402
Sb4 -0.04550 0.01114 -0.00515
Sb5 0.02175 0.00108 -0.01532
Sb6 -0.00074 -0.00115 0.00050
Sb7 -0.19262 -0.04291 0.05882
Sb8 0.00296 -0.00089 0.00052
Sb9 0.03458 -0.00553 0.01702
Sb10 0.00629 -0.00478 0.00512
Sb11 -0.00292 -0.00372 -0.00292
Sb12 0.00136 0.00285 0.00002
Sb13 0.00645 -0.00317 0.03198
Sb14 0.00940 0.01244 0.00669
Sb15 0.00403 -0.00236 -0.00257
Sb16 -0.00257 0.00483 0.00221
Sb17 -0.00117 -0.00070 0.00067
Sb18 0.00220 0.00281 -0.00330
Sb19 -0.03537 -0.01037 -0.01722
Sb20 0.00098 0.00064 -0.00099
Sb21 0.00536 -0.01089 -0.00356
Sb22 -0.00552 -0.00186 -0.00448
Sb23 0.00130 -0.00055 -0.00047
Sb24 0.00097 -0.00280 0.00042

Sb7 moved by -0.01500 -0.00001 0.00000
O1 -0.03045 0.00184 0.00457
O2 -0.09490 0.01177 0.05574
O3 0.02102 0.00535 0.00384
O4 0.00531 -0.00452 -0.00462
O5 -0.00681 0.00155 0.00313
O6 -0.00010 -0.00007 0.00156
O7 -0.00070 0.00221 -0.00376
O8 -0.00195 -0.00083 0.00281
O9 0.00077 0.00241 -0.00128
O10 -0.00087 -0.00075 0.00114
O11 -0.00368 0.00094 0.00543
O12 -0.00524 0.00261 -0.00615
O13 0.00210 0.00118 -0.00297
O14 0.00271 -0.00512 -0.00185
O15 0.02091 -0.00247 -0.00762
O16 0.00316 -0.00044 -0.00373
O17 -0.01399 -0.00267 0.02203
O18 0.00204 -0.01105 0.00042
O19 0.00015 -0.00082 0.00116
O20 -0.00203 0.00190 0.00200
O21 -0.00003 0.00039 0.00118
O22 0.00194 -0.00095 0.00081
O23 0.00087 -0.00167 0.00163
O24 -0.00889 0.00115 0.00521
O25 -0.04312 -0.04136 -0.01735
O26 -0.00098 -0.01005 0.00595
O27 -0.00543 -0.00090 0.00055
O28 -0.00219 0.00094 -0.00072
O29 -0.00371 -0.00054 -0.00552
O30 -0.00109 0.00074 -0.00132
O31 0.00004 0.00101 0.00144
O32 0.00151 -0.00299 0.00004
O33 0.00098 0.00035 -0.00062
O34 0.00205 -0.00125 -0.00077
O35 0.00604 0.00031 -0.00655
O36 -0.00108 -0.00023 -0.00052
O37 -0.00002 -0.00073 -0.00102
O38 -0.00086 -0.00186 -0.00041
Zn1 -0.03038 0.00515 0.01162
Zn2 -0.00274 0.00086 0.00163
Sb1 0.00503 0.00048 0.00208
Sb2 0.00281 -0.00157 -0.00364
Sb3 -0.00080 -0.00846 0.00547
Sb4 0.04830 -0.00874 0.00981
Sb5 -0.01954 -0.00067 0.00785
Sb6 0.00511 0.00230 -0.00260
Sb7 0.18240 0.04563 -0.05770
Sb8 0.00052 -0.00048 0.00107
Sb9 -0.03952 0.00950 -0.01470
Sb10 -0.00781 0.00078 0.00210
Sb11 0.00162 0.00737 0.00310
Sb12 -0.00121 0.00124 0.00254
Sb13 -0.00841 -0.00204 -0.03254
Sb14 -0.00629 -0.01440 -0.00584
Sb15 -0.00116 0.00357 -0.00283
Sb16 -0.00049 -0.00230 -0.00265
Sb17 -0.00479 0.00035 0.00355
Sb18 -0.00005 0.00197 -0.00279
Sb19 0.03564 0.00510 0.01574
Sb20 0.00196 -0.00058 -0.00280
Sb21 -0.00396 0.00960 0.00254
Sb22 0.00006 0.00135 0.00316
Sb23 -0.00222 -0.00092 0.00295
Sb24 0.00244 -0.00048 -0.00095

Sb7 moved by 0.00133 0.01494 0.00001
O1 0.00989 0.01865 0.01740
O2 0.00118 0.02622 0.00160
O3 0.00499 0.00417 -0.00081
O4 0.00193 0.00165 -0.00551
O5 0.00025 -0.00285 -0.00647
O6 0.00078 0.00117 0.00182
O7 0.00024 -0.00676 0.00103
O8 -0.00249 -0.00105 0.00356
O9 -0.00022 -0.01289 -0.00214
O10 0.00079 -0.00077 0.00266
O11 0.00212 -0.00620 0.00439
O12 -0.00131 -0.00270 0.00040
O13 -0.00490 -0.00084 -0.00076
O14 0.00202 -0.00531 -0.00206
O15 0.00951 0.00583 -0.00149
O16 -0.00218 0.00194 0.00134
O17 -0.00379 0.03655 0.01020
O18 -0.00014 -0.00505 -0.00120
O19 -0.00144 -0.00127 0.00124
O20 -0.00374 0.00159 -0.00265
O21 -0.00037 -0.00598 0.00047
O22 0.00272 -0.00084 -0.00197
O23 0.00045 -0.00190 0.00201
O24 -0.00516 0.00501 0.00246
O25 0.04670 0.15638 0.03567
O26 0.00294 -0.00369 0.00591
O27 0.01098 -0.00475 -0.00493
O28 -0.00141 0.00081 0.00159
O29 -0.00794 -0.01863 -0.00489
O30 0.00251 -0.00253 0.00027
O31 0.00195 -0.00046 -0.00065
O32 -0.00046 -0.00368 0.00130
O33 -0.00020 0.00072 0.00198
O34 0.00158 0.00018 -0.00052
O35 0.00180 0.00451 -0.00459
O36 -0.00192 0.00054 -0.00416
O37 0.00027 -0.00320 0.00027
O38 0.00068 -0.00323 0.00148
Zn1 0.00177 -0.00734 0.00549
Zn2 -0.00187 -0.00041 0.00131
Sb1 -0.00555 0.00838 0.01351
Sb2 0.00128 -0.00250 -0.00500
Sb3 0.00684 0.00856 -0.00386
Sb4 0.00442 0.00127 -0.01498
Sb5 -0.00062 -0.00205 0.00122
Sb6 0.00173 0.00544 -0.00441
Sb7 -0.06031 -0.29847 -0.03883
Sb8 0.00186 -0.00045 -0.00097
Sb9 -0.01396 0.00045 0.00351
Sb10 0.00106 0.00282 0.00517
Sb11 -0.00526 0.02171 0.00060
Sb12 0.00079 0.00234 -0.00031
Sb13 -0.00352 -0.00680 -0.01536
Sb14 0.02339 0.02522 0.01532
Sb15 0.00034 0.00453 -0.00428
Sb16 0.00372 0.00883 0.00764
Sb17 -0.00313 -0.00400 0.00381
Sb18 0.00168 0.00066 -0.00132
Sb19 -0.01499 0.05428 -0.02249
Sb20 0.00234 -0.00267 0.00031
Sb21 -0.00804 0.00318 0.00188
Sb22 -0.00424 0.00458 0.00334
Sb23 0.00042 0.00153 -0.00132
Sb24 0.00120 -0.00042 -0.00423

Sb7 moved by -0.00133 -0.01494 -0.00001
O1 -0.00809 -0.01832 -0.01475
O2 0.00056 -0.02565 -0.00700
O3 -0.00120 0.00015 0.00438
O4 0.00216 -0.00427 0.00012
O5 -0.00508 0.00184 0.00527
O6 -0.00018 -0.00168 -0.00046
O7 -0.00039 0.00741 -0.00398
O8 -0.00063 0.00102 -0.00343
O9 -0.00089 0.01371 -0.00196
O10 -0.00206 0.00094 -0.00099
O11 -0.00185 0.00507 -0.00414
O12 0.00124 0.00446 -0.00195
O13 0.00106 0.00194 -0.00379
O14 -0.00005 0.00309 0.00278
O15 -0.01174 -0.00648 0.00342
O16 0.00049 -0.00250 -0.00320
O17 0.00948 -0.03494 -0.00699
O18 -0.00186 0.00304 -0.00210
O19 0.00086 -0.00023 -0.00182
O20 -0.00095 0.00061 0.00451
O21 0.00061 0.00611 0.00160
O22 0.00029 -0.00120 0.00299
O23 -0.00098 -0.00257 0.00164
O24 0.00471 -0.00508 -0.00112
O25 -0.04928 -0.16662 -0.03541
O26 -0.00644 0.00564 -0.00423
O27 -0.01150 0.00676 0.00547
O28 -0.00189 0.00271 -0.00210
O29 0.00477 0.01487 0.00417
O30 0.00179 0.00247 0.00164
O31 0.00305 0.00073 0.00423
O32 -0.00070 -0.00044 0.00062
O33 -0.00034 0.00053 -0.00116
O34 0.00217 -0.00288 0.00117
O35 0.00257 0.00598 -0.00265
O36 0.00016 -0.00112 0.00331
O37 -0.00061 0.00365 -0.00044
O38 -0.00146 0.00151 0.00118
Zn1 -0.00392 0.00670 -0.00065
Zn2 -0.00018 -0.00496 0.00137
Sb1 0.00345 -0.00552 -0.00793
Sb2 0.00002 -0.00108 0.00011
Sb3 -0.00385 -0.00912 0.00520
Sb4 -0.00161 0.00098 0.01987
Sb5 0.00334 0.00248 -0.00916
Sb6 0.00261 -0.00437 0.00229
Sb7 0.06094 0.31629 0.03301
Sb8 0.00163 -0.00092 0.00253
Sb9 0.00953 0.00327 -0.00036
Sb10 -0.00255 -0.00692 0.00207
Sb11 0.00369 -0.01801 -0.00041
Sb12 -0.00064 0.00174 0.00292
Sb13 0.00152 0.00171 0.01465
Sb14 -0.02060 -0.02729 -0.01458
Sb15 0.00259 -0.00330 -0.00107
Sb16 -0.00666 -0.00629 -0.00794
Sb17 -0.00282 0.00371 0.00045
Sb18 0.00052 0.00411 -0.00481
Sb19 0.01557 -0.06086 0.02166
Sb20 0.00057 0.00273 -0.00408
Sb21 0.00959 -0.00439 -0.00294
Sb22 -0.00135 -0.00510 -0.00458
Sb23 -0.00135 -0.00298 0.00381
Sb24 0.00221 -0.00286 0.00376

Sb7 moved by 0.00375 0.00517 0.01357
O1 0.01148 0.00696 0.04965
O2 -0.05101 0.01557 0.09331
O3 0.00062 0.00152 0.01265
O4 0.00348 -0.00391 0.00041
O5 -0.00303 -0.00229 -0.00103
O6 -0.00141 -0.00223 -0.00317
O7 -0.00008 -0.00174 -0.00186
O8 -0.00048 0.00121 -0.00468
O9 0.00104 -0.00403 -0.00052
O10 -0.00350 0.00335 -0.00427
O11 -0.00288 0.00674 -0.00874
O12 0.00222 0.01126 -0.00212
O13 -0.00108 0.00197 -0.00196
O14 0.00084 0.00256 0.00463
O15 0.00427 0.00127 0.01436
O16 0.00018 -0.00185 -0.00441
O17 -0.01040 0.03261 -0.00022
O18 -0.00340 0.00605 -0.00031
O19 0.00058 -0.00017 -0.00245
O20 -0.00485 0.00072 -0.00576
O21 -0.00199 -0.00509 -0.00157
O22 0.00229 -0.00119 -0.00316
O23 -0.00114 -0.00244 0.00021
O24 0.00371 0.00182 -0.01141
O25 0.04203 0.09562 0.05171
O26 -0.00207 0.01144 -0.00290
O27 0.00329 0.00348 0.00323
O28 -0.00190 0.00341 -0.00134
O29 0.00118 -0.00516 0.00387
O30 0.00599 -0.00342 0.00196
O31 0.00277 -0.00130 -0.00285
O32 -0.00185 -0.00207 0.00095
O33 -0.00106 -0.00002 -0.00111
O34 0.00258 -0.00182 -0.00229
O35 0.00005 0.00714 -0.00212
O36 -0.00239 -0.00001 -0.00568
O37 0.00050 -0.00270 -0.00217
O38 0.00045 -0.00187 0.00486
Zn1 -0.00968 0.00469 -0.00055
Zn2 -0.00087 -0.00308 -0.00038
Sb1 -0.00280 0.00791 0.00950
Sb2 -0.00366 -0.00196 0.00864
Sb3 -0.00157 -0.00667 -0.00448
Sb4 -0.01066 -0.01090 0.06026
Sb5 0.00239 -0.00027 -0.00945
Sb6 0.00467 -0.00658 0.00583
Sb7 -0.01200 -0.15154 -0.25704
Sb8 0.00139 -0.00101 0.00458
Sb9 0.03644 -0.00321 -0.00991
Sb10 0.00082 -0.00573 0.00312
Sb11 -0.00595 0.00554 -0.00896
Sb12 -0.00122 0.00154 0.00558
Sb13 0.01519 -0.01048 0.02848
Sb14 0.00792 0.01287 0.00221
Sb15 0.00526 -0.00069 0.00089
Sb16 0.00242 0.01020 0.00938
Sb17 -0.00366 0.00134 0.00396
Sb18 0.00318 0.00225 0.00176
Sb19 -0.02558 -0.01098 -0.02034
Sb20 0.00326 0.00096 0.00482
Sb21 0.00298 -0.00714 -0.00998
Sb22 -0.00656 0.00523 0.00299
Sb23 -0.00035 0.00002 0.00089
Sb24 0.00357 -0.00365 0.00446

Sb7 moved by -0.00375 -0.00517 -0.01357
O1 -0.01204 -0.00585 -0.05139
O2 0.05651 -0.01448 -0.10181
O3 0.00317 0.00280 -0.00918
O4 0.00062 0.00134 -0.00587
O5 -0.00173 0.00129 -0.00024
O6 0.00200 0.00172 0.00452
O7 -0.00007 0.00244 -0.00114
O8 -0.00267 -0.00125 0.00483
O9 -0.00225 0.00485 -0.00362
O10 0.00224 -0.00318 0.00591
O11 0.00323 -0.00804 0.00908
O12 -0.00238 -0.00967 0.00049
O13 -0.00272 -0.00090 -0.00264
O14 0.00114 -0.00482 -0.00393
O15 -0.00660 -0.00195 -0.01243
O16 -0.00188 0.00132 0.00257
O17 0.01557 -0.03006 0.00370
O18 0.00142 -0.00820 -0.00300
O19 -0.00116 -0.00135 0.00189
O20 0.00014 0.00149 0.00759
O21 0.00222 0.00513 0.00363
O22 0.00073 -0.00085 0.00416
O23 0.00062 -0.00202 0.00345
O24 -0.00427 -0.00179 0.01251
O25 -0.03984 -0.09478 -0.04880
O26 -0.00135 -0.00951 0.00469
O27 -0.00364 -0.00154 -0.00276
O28 -0.00137 0.00013 0.00087
O29 -0.00442 0.00148 -0.00462
O30 -0.00163 0.00327 0.00001
O31 0.00226 0.00154 0.00644
O32 0.00067 -0.00205 0.00100
O33 0.00052 0.00127 0.00195
O34 0.00117 -0.00085 0.00294
O35 0.00430 0.00334 -0.00512
O36 0.00060 -0.00055 0.00479
O37 -0.00084 0.00315 0.00203
O38 -0.00127 0.00013 -0.00211
Zn1 0.00762 -0.00541 0.00542
Zn2 -0.00115 -0.00226 0.00304
Sb1 0.00068 -0.00514 -0.00382
Sb2 0.00485 -0.00160 -0.01340
Sb3 0.00451 0.00614 0.00604
Sb4 0.01366 0.01375 -0.05665
Sb5 0.00033 0.00067 0.00153
Sb6 -0.00028 0.00777 -0.00794
Sb7 0.00714 0.15459 0.25764
Sb8 0.00211 -0.00035 -0.00301
Sb9 -0.04152 0.00706 0.01317
Sb10 -0.00230 0.00170 0.00414
Sb11 0.00456 -0.00199 0.00905
Sb12 0.00138 0.00255 -0.00300
Sb13 -0.01681 0.00510 -0.02922
Sb14 -0.00498 -0.01483 -0.00125
Sb15 -0.00232 0.00196 -0.00626
Sb16 -0.00542 -0.00755 -0.00970
Sb17 -0.00229 -0.00169 0.00034
Sb18 -0.00097 0.00250 -0.00789
Sb19 0.02597 0.00582 0.01884
Sb20 -0.00033 -0.00092 -0.00859
Sb21 -0.00156 0.00593 0.00895
Sb22 0.00095 -0.00571 -0.00434
Sb23 -0.00059 -0.00147 0.00154
Sb24 -0.00020 0.00036 -0.00500

Sb8 moved by 0.01500 0.00001 0.00000
O1 -0.00062 -0.00060 0.00349
O2 0.00210 -0.00053 -0.00102
O3 0.00162 0.00188 0.00282
O4 0.00276 -0.00107 -0.00471
O5 -0.00177 0.00061 0.00018
O6 -0.00670 0.00249 -0.00144
O7 0.00759 -0.00210 -0.00449
O8 0.18357 0.00985 0.03387
O9 -0.00289 0.00079 -0.00132
O10 -0.01157 -0.00102 -0.00624
O11 -0.00404 -0.01415 0.00087
O12 0.00642 -0.00106 0.00543
O13 -0.00100 -0.00020 -0.00652
O14 0.00124 -0.00162 -0.00035
O15 -0.00187 -0.00035 0.00120
O16 -0.00118 -0.00040 -0.00352
O17 -0.00024 -0.00082 -0.00154
O18 -0.00297 -0.00006 -0.00168
O19 -0.00283 0.00067 -0.00044
O20 0.00129 0.00004 0.00083
O21 -0.00004 -0.00012 0.00080
O22 0.00164 -0.00651 -0.00337
O23 0.02011 -0.01827 0.00848
O24 -0.00530 0.00071 0.00179
O25 0.00096 0.00175 0.00134
O26 -0.00078 -0.00154 -0.00223
O27 0.00032 0.00102 0.00053
O28 -0.01356 0.00789 0.00369
O29 -0.00208 -0.00155 -0.00030
O30 0.00110 -0.00013 0.00246
O31 0.00190 0.00044 0.00160
O32 0.00281 0.00217 0.00114
O33 0.02234 0.01129 0.01401
O34 -0.00027 0.00055 -0.00010
O35 0.00230 0.00504 -0.00282
O36 0.00267 0.00466 -0.00196
O37 -0.00136 0.00249 0.00083
O38 -0.00140 -0.00064 0.00319
Zn1 -0.00273 0.00008 0.00373
Zn2 -0.00086 -0.00278 0.00069
Sb1 -0.00620 -0.00005 0.00177
Sb2 0.01658 -0.00037 0.00027
Sb3 -0.00683 -0.00150 0.00003
Sb4 -0.00108 0.00817 -0.00377
Sb5 0.00180 0.00048 -0.00593
Sb6 0.04633 0.01003 -0.02509
Sb7 -0.00143 0.00018 -0.00400
Sb8 -0.26881 -0.00816 -0.03774
Sb9 0.00088 0.00232 0.00089
Sb10 0.00532 -0.00133 0.00762
Sb11 0.00028 0.00092 -0.00297
Sb12 0.00217 -0.00376 0.00339
Sb13 0.00832 -0.00480 0.01633
Sb14 0.00275 -0.00143 -0.00027
Sb15 -0.00574 0.00624 0.00468
Sb16 -0.00148 0.00126 -0.00167
Sb17 0.00068 0.00083 0.00577
Sb18 -0.00865 0.01233 0.00202
Sb19 0.00194 -0.00126 -0.00068
Sb20 0.00266 -0.00307 -0.00008
Sb21 -0.00064 -0.00042 0.00036
Sb22 -0.00091 -0.00086 -0.00304
Sb23 0.00031 -0.01230 -0.01286
Sb24 0.01505 -0.00234 0.00607

Sb8 moved by -0.01500 -0.00001 0.00000
O1 0.00255 0.00075 -0.00078
O2 0.00016 0.00123 -0.00483
O3 0.00219 0.00245 0.00065
O4 0.00134 -0.00149 -0.00070
O5 -0.00307 -0.00163 -0.00139
O6 0.00727 -0.00310 0.00279
O7 -0.00778 0.00277 0.00169
O8 -0.20558 -0.01163 -0.03524
O9 0.00170 0.00004 -0.00283
O10 0.01026 0.00119 0.00796
O11 0.00433 0.01297 -0.00054
O12 -0.00670 0.00265 -0.00701
O13 -0.00279 0.00128 0.00187
O14 0.00075 -0.00061 0.00102
O15 -0.00027 -0.00036 0.00064
O16 -0.00054 -0.00012 0.00174
O17 0.00498 0.00341 0.00434
O18 0.00098 -0.00205 -0.00164
O19 0.00233 -0.00212 -0.00014
O20 -0.00607 0.00218 0.00107
O21 0.00029 0.00026 0.00129
O22 0.00151 0.00444 0.00447
O23 -0.02068 0.01311 -0.00413
O24 0.00474 -0.00072 -0.00052
O25 0.00271 0.00341 0.00137
O26 -0.00273 0.00361 0.00392
O27 -0.00071 0.00096 -0.00001
O28 0.01018 -0.00418 -0.00399
O29 -0.00110 -0.00199 -0.00045
O30 0.00316 0.00001 -0.00055
O31 0.00309 -0.00017 0.00204
O32 -0.00402 -0.00639 0.00070
O33 -0.02271 -0.00952 -0.01229
O34 0.00405 -0.00323 0.00078
O35 0.00210 0.00538 -0.00449
O36 -0.00459 -0.00525 0.00114
O37 0.00107 -0.00204 -0.00092
O38 0.00059 -0.00110 -0.00052
Zn1 0.00077 -0.00085 0.00110
Zn2 -0.00118 -0.00256 0.00203
Sb1 0.00412 0.00287 0.00385
Sb2 -0.01521 -0.00310 -0.00515
Sb3 0.00978 0.00110 0.00139
Sb4 0.00394 -0.00574 0.00830
Sb5 0.00083 -0.00004 -0.00182
Sb6 -0.04281 -0.00901 0.02333
Sb7 -0.00387 0.00016 -0.00252
Sb8 0.29241 0.00898 0.03881
Sb9 -0.00564 0.00147 0.00231
Sb10 -0.00678 -0.00271 -0.00032
Sb11 -0.00170 0.00268 0.00319
Sb12 -0.00214 0.00782 -0.00088
Sb13 -0.01028 -0.00031 -0.01721
Sb14 0.00016 -0.00054 0.00108
Sb15 0.00888 -0.00502 -0.01007
Sb16 -0.00150 0.00125 0.00127
Sb17 -0.00670 -0.00117 -0.00153
Sb18 0.01092 -0.00789 -0.00831
Sb19 -0.00148 -0.00424 -0.00070
Sb20 0.00036 0.00320 -0.00375
Sb21 0.00208 -0.00086 -0.00141
Sb22 -0.00463 0.00035 0.00171
Sb23 -0.00171 0.01085 0.01529
Sb24 -0.01161 -0.00109 -0.00654

Sb8 moved by 0.00133 0.01494 0.00001
O1 -0.00013 -0.00043 0.00261
O2 0.00163 -0.00049 -0.00203
O3 0.00195 0.00147 0.00468
O4 0.00158 -0.00130 -0.00625
O5 0.00252 -0.00043 -0.00364
O6 0.00069 0.00306 0.00078
O7 -0.00063 0.00766 -0.00459
O8 0.02259 0.02286 0.00409
O9 -0.00094 0.00140 -0.00241
O10 -0.00211 0.00300 0.00062
O11 0.00014 -0.00235 0.00066
O12 -0.00046 0.00033 0.00418
O13 -0.00180 0.00158 -0.00211
O14 0.00098 -0.00092 -0.00018
O15 -0.00248 -0.00095 0.00216
O16 0.00042 -0.00653 0.00299
O17 0.00299 0.00271 0.00203
O18 -0.00142 -0.00124 -0.00166
O19 -0.00054 -0.00209 0.00109
O20 0.00732 -0.00462 0.00653
O21 -0.00405 -0.00556 -0.00370
O22 -0.00749 -0.00729 -0.00985
O23 -0.00672 0.12572 -0.10188
O24 -0.00024 0.00183 0.00106
O25 0.00184 0.00285 -0.00001
O26 -0.00558 0.00465 -0.00204
O27 -0.00010 0.00128 -0.00213
O28 0.00702 0.00583 0.00106
O29 -0.00138 -0.00126 -0.00247
O30 0.00351 -0.00151 0.00157
O31 0.00581 -0.00116 0.00514
O32 -0.00252 -0.00784 -0.00458
O33 0.01124 0.06069 0.07400
O34 0.00282 -0.00830 0.00225
O35 0.00195 0.00336 -0.00091
O36 0.00921 -0.00942 -0.01011
O37 0.00322 -0.00763 0.00096
O38 0.00028 -0.00359 0.00070
Zn1 -0.00136 -0.00001 0.00193
Zn2 -0.00041 0.00091 0.00285
Sb1 -0.00579 0.00399 0.01803
Sb2 0.00408 -0.00919 -0.00308
Sb3 0.00051 -0.00743 -0.00198
Sb4 0.00274 0.00810 -0.00062
Sb5 0.00297 0.00102 -0.01065
Sb6 0.01046 -0.00197 -0.00625
Sb7 -0.00274 0.00042 -0.00372
Sb8 -0.03191 -0.28538 0.02131
Sb9 -0.00073 0.00275 -0.00003
Sb10 -0.00075 -0.00317 0.00397
Sb11 -0.00111 0.00170 0.00079
Sb12 -0.00528 0.01593 -0.00586
Sb13 -0.00316 -0.01181 -0.00010
Sb14 0.00067 -0.00226 0.00423
Sb15 0.01944 0.01809 0.01026
Sb16 -0.00383 0.00696 -0.00585
Sb17 0.00571 0.00647 0.00520
Sb18 -0.00646 0.06447 -0.00361
Sb19 -0.00053 -0.00390 0.00240
Sb20 -0.00915 0.00287 -0.00527
Sb21 0.00155 -0.00204 0.00304
Sb22 -0.00458 0.00589 -0.00079
Sb23 -0.02013 0.01244 0.01781
Sb24 -0.00132 -0.00028 -0.00262

Sb8 moved by -0.00133 -0.01494 -0.00001
O1 0.00206 0.00056 0.00012
O2 0.00065 0.00117 -0.00381
O3 0.00185 0.00285 -0.00117
O4 0.00251 -0.00124 0.00077
O5 -0.00729 -0.00057 0.00240
O6 -0.00010 -0.00351 0.00059
O7 0.00048 -0.00691 0.00173
O8 -0.02539 -0.02252 -0.00391
O9 -0.00025 -0.00053 -0.00170
O10 0.00075 -0.00285 0.00101
O11 0.00018 0.00094 -0.00029
O12 0.00034 0.00120 -0.00571
O13 -0.00198 -0.00051 -0.00247
O14 0.00100 -0.00130 0.00091
O15 0.00032 0.00023 -0.00029
O16 -0.00217 0.00603 -0.00482
O17 0.00172 -0.00015 0.00071
O18 -0.00058 -0.00090 -0.00164
O19 -0.00014 0.00053 -0.00163
O20 -0.01192 0.00680 -0.00456
O21 0.00433 0.00572 0.00585
O22 0.01046 0.00522 0.01076
O23 0.00637 -0.12073 0.09713
O24 -0.00026 -0.00184 0.00017
O25 0.00182 0.00231 0.00270
O26 0.00211 -0.00267 0.00370
O27 -0.00027 0.00071 0.00263
O28 -0.01030 -0.00233 -0.00153
O29 -0.00181 -0.00227 0.00172
O30 0.00077 0.00138 0.00038
O31 -0.00078 0.00143 -0.00147
O32 0.00131 0.00362 0.00646
O33 -0.01150 -0.06182 -0.07836
O34 0.00092 0.00559 -0.00157
O35 0.00245 0.00706 -0.00636
O36 -0.01089 0.00869 0.00914
O37 -0.00358 0.00807 -0.00105
O38 -0.00110 0.00186 0.00200
Zn1 -0.00063 -0.00075 0.00293
Zn2 -0.00162 -0.00624 -0.00017
Sb1 0.00358 -0.00121 -0.01214
Sb2 -0.00279 0.00554 -0.00177
Sb3 0.00244 0.00700 0.00337
Sb4 0.00002 -0.00554 0.00507
Sb5 -0.00030 -0.00059 0.00283
Sb6 -0.00584 0.00328 0.00390
Sb7 -0.00255 -0.00009 -0.00279
Sb8 0.03456 0.27572 -0.00550
Sb9 -0.00400 0.00108 0.00320
Sb10 -0.00073 -0.00090 0.00326
Sb11 -0.00032 0.00189 -0.00064
Sb12 0.00553 -0.01189 0.00842
Sb13 0.00127 0.00663 -0.00046
Sb14 0.00224 0.00025 -0.00339
Sb15 -0.01659 -0.01688 -0.01581
Sb16 0.00077 -0.00445 0.00537
Sb17 -0.01156 -0.00680 -0.00090
Sb18 0.00861 -0.05850 -0.00296
Sb19 0.00100 -0.00156 -0.00374
Sb20 0.01197 -0.00282 0.00141
Sb21 -0.00012 0.00073 -0.00407
Sb22 -0.00096 -0.00640 -0.00059
Sb23 0.01914 -0.01386 -0.01546
Sb24 0.00475 -0.00294 0.00208

Sb8 moved by 0.00375 0.00517 0.01357
O1 0.00197 0.00043 -0.00034
O2 0.00201 0.00185 -0.00482
O3 0.00134 0.00303 -0.00104
O4 0.00161 -0.00154 -0.00643
O5 0.00343 -0.00183 -0.00229
O6 0.00068 0.00073 0.00211
O7 0.00475 -0.00496 -0.01665
O8 0.07850 0.01137 0.03646
O9 -0.00368 -0.00037 -0.00465
O10 0.00188 0.00141 0.00437
O11 0.00223 -0.00272 0.00365
O12 0.00933 0.00679 -0.00113
O13 -0.00730 0.00006 -0.00678
O14 0.00050 -0.00339 -0.00549
O15 -0.00045 0.00020 -0.00178
O16 -0.00040 -0.00469 0.00167
O17 0.00013 0.00128 -0.00251
O18 -0.00328 0.00171 -0.00337
O19 -0.00210 0.00030 0.00272
O20 -0.00132 -0.00054 0.00378
O21 -0.00447 -0.00478 -0.00483
O22 -0.00270 -0.01151 0.00116
O23 0.00716 -0.04527 0.06689
O24 -0.00458 0.00094 0.00229
O25 0.00116 0.00305 -0.00114
O26 -0.00694 0.00404 -0.00217
O27 -0.00012 -0.00062 -0.00408
O28 0.00925 0.00489 0.00756
O29 -0.00217 -0.00233 -0.00437
O30 0.00194 -0.00033 -0.00097
O31 0.00340 -0.00047 0.00404
O32 -0.00360 -0.00898 -0.00763
O33 0.01791 0.08208 0.14678
O34 0.00133 -0.00348 0.00288
O35 0.00223 0.00493 -0.00392
O36 0.00221 -0.00580 0.00585
O37 0.00411 -0.00927 0.00376
O38 0.00101 -0.00322 -0.00236
Zn1 -0.00010 -0.00064 0.00355
Zn2 -0.00074 -0.00049 0.00604
Sb1 -0.00946 0.01938 0.00707
Sb2 0.00137 -0.00523 -0.00695
Sb3 -0.00058 -0.01072 0.01782
Sb4 -0.00379 -0.00248 -0.00031
Sb5 0.00072 -0.00175 0.00031
Sb6 -0.00956 0.00072 -0.00668
Sb7 -0.00267 -0.00131 0.00089
Sb8 -0.10558 -0.07950 -0.27517
Sb9 -0.00211 -0.00008 0.00327
Sb10 0.01025 0.00105 0.01235
Sb11 -0.00107 0.00201 0.00518
Sb12 -0.00156 0.00485 -0.00714
Sb13 0.01123 -0.00740 0.00681
Sb14 0.00106 -0.00052 0.00518
Sb15 0.02360 0.02032 0.01053
Sb16 0.00037 0.00459 -0.00068
Sb17 0.00368 0.00494 0.00419
Sb18 -0.00047 0.01698 -0.01722
Sb19 0.00085 -0.00221 0.00520
Sb20 -0.00143 0.00131 -0.00752
Sb21 0.00153 0.00046 0.00596
Sb22 -0.00424 0.00416 0.00088
Sb23 -0.02814 0.01978 0.02671
Sb24 -0.00016 -0.00120 -0.00749

Sb8 moved by -0.00375 -0.00517 -0.01357
O1 -0.00004 -0.00028 0.00308
O2 0.00028 -0.00114 -0.00101
O3 0.00245 0.00130 0.00451
O4 0.00247 -0.00103 0.00102
O5 -0.00817 0.00079 0.00109
O6 -0.00010 -0.00120 -0.00074
O7 -0.00474 0.00546 0.01331
O8 -0.08316 -0.01129 -0.03559
O9 0.00246 0.00121 0.00050
O10 -0.00321 -0.00126 -0.00269
O11 -0.00190 0.00132 -0.00322
O12 -0.00929 -0.00508 -0.00031
O13 0.00340 0.00101 0.00217
O14 0.00146 0.00115 0.00616
O15 -0.00170 -0.00092 0.00363
O16 -0.00133 0.00412 -0.00340
O17 0.00459 0.00128 0.00525
O18 0.00125 -0.00379 0.00005
O19 0.00153 -0.00183 -0.00325
O20 -0.00343 0.00279 -0.00189
O21 0.00476 0.00495 0.00695
O22 0.00568 0.00924 -0.00004
O23 -0.00744 0.04180 -0.06301
O24 0.00416 -0.00097 -0.00111
O25 0.00250 0.00210 0.00382
O26 0.00352 -0.00203 0.00384
O27 -0.00027 0.00257 0.00453
O28 -0.01253 -0.00145 -0.00818
O29 -0.00102 -0.00120 0.00361
O30 0.00233 0.00022 0.00287
O31 0.00159 0.00075 -0.00043
O32 0.00240 0.00475 0.00945
O33 -0.01803 -0.09054 -0.15889
O34 0.00246 0.00071 -0.00214
O35 0.00217 0.00549 -0.00340
O36 -0.00400 0.00523 -0.00649
O37 -0.00446 0.00974 -0.00393
O38 -0.00184 0.00151 0.00500
Zn1 -0.00187 -0.00013 0.00127
Zn2 -0.00129 -0.00486 -0.00332
Sb1 0.00715 -0.01609 -0.00148
Sb2 -0.00017 0.00164 0.00214
Sb3 0.00346 0.00991 -0.01608
Sb4 0.00653 0.00500 0.00467
Sb5 0.00194 0.00221 -0.00807
Sb6 0.01410 0.00048 0.00410
Sb7 -0.00264 0.00165 -0.00738
Sb8 0.10993 0.08777 0.28987
Sb9 -0.00262 0.00387 -0.00011
Sb10 -0.01155 -0.00505 -0.00502
Sb11 -0.00036 0.00157 -0.00496
Sb12 0.00162 -0.00059 0.00960
Sb13 -0.01331 0.00236 -0.00748
Sb14 0.00183 -0.00145 -0.00435
Sb15 -0.02083 -0.01936 -0.01598
Sb16 -0.00337 -0.00210 0.00033
Sb17 -0.00951 -0.00522 0.00002
Sb18 0.00261 -0.01259 0.01068
Sb19 -0.00039 -0.00324 -0.00651
Sb20 0.00437 -0.00129 0.00367
Sb21 -0.00008 -0.00172 -0.00700
Sb22 -0.00129 -0.00471 -0.00218
Sb23 0.02741 -0.02149 -0.02455
Sb24 0.00352 -0.00204 0.00698

Sb9 moved by 0.01500 0.00001 0.00000
O1 0.04224 0.01501 0.01129
O2 -0.02523 0.00389 -0.00804
O3 0.01251 -0.01436 0.02315
O4 -0.00001 -0.00851 -0.00348
O5 -0.00171 0.00072 -0.00120
O6 0.00129 -0.00042 0.00127
O7 -0.00222 0.00227 -0.00244
O8 -0.00530 -0.00104 0.00235
O9 0.00321 0.00174 -0.00101
O10 0.00213 -0.00055 0.00296
O11 0.00100 -0.00847 0.00986
O12 -0.00811 -0.01057 -0.00377
O13 -0.00964 0.00963 -0.00256
O14 0.00183 -0.00096 -0.00006
O15 0.04941 0.00409 0.03286
O16 -0.00237 -0.00385 -0.00891
O17 -0.00548 0.00529 -0.00026
O18 0.02450 0.00614 0.00013
O19 0.00240 0.00030 -0.00401
O20 -0.00334 0.00126 0.00148
O21 -0.00065 0.00048 0.00163
O22 -0.00158 -0.00195 0.00002
O23 -0.00121 -0.00267 0.00417
O24 -0.00036 0.00033 -0.00045
O25 0.00151 0.01335 -0.00419
O26 -0.00295 0.00166 0.00090
O27 -0.00422 0.00151 0.00092
O28 -0.00005 0.00175 0.00028
O29 0.00017 -0.00257 -0.00059
O30 0.00207 0.00007 -0.00067
O31 0.00276 0.00043 0.00299
O32 -0.00112 -0.00138 0.00289
O33 -0.00097 0.00073 0.00097
O34 0.00257 -0.00184 -0.00257
O35 0.00322 0.01224 0.00187
O36 -0.00210 0.00046 0.00075
O37 0.00100 -0.00046 -0.00058
O38 0.00174 -0.00094 0.00025
Zn1 0.03248 0.01304 0.01439
Zn2 -0.00375 -0.00739 0.00033
Sb1 0.00285 -0.00184 0.00125
Sb2 -0.00160 -0.00091 -0.00247
Sb3 0.01639 0.00026 0.00445
Sb4 0.03646 0.00701 -0.02886
Sb5 -0.02374 -0.00027 -0.05581
Sb6 0.00257 0.01049 -0.00561
Sb7 0.03468 -0.01505 0.03564
Sb8 0.00502 0.00067 -0.00036
Sb9 -0.16858 -0.01347 -0.02870
Sb10 -0.00596 -0.01449 0.00400
Sb11 -0.00457 0.00822 0.00296
Sb12 0.00247 -0.00008 0.01034
Sb13 0.00120 -0.00213 -0.00033
Sb14 -0.00724 -0.00752 0.00090
Sb15 0.00308 -0.00010 -0.00493
Sb16 0.00149 0.00033 -0.00049
Sb17 -0.00319 0.00704 0.00742
Sb18 0.00359 0.00130 -0.00485
Sb19 0.00408 -0.00692 0.00148
Sb20 0.00089 -0.00048 -0.00386
Sb21 0.00493 0.00222 -0.00450
Sb22 -0.00451 0.00042 0.00097
Sb23 -0.00130 -0.00018 0.00008
Sb24 -0.00469 -0.00296 -0.00166

Sb9 moved by -0.01500 -0.00001 0.00000
O1 -0.03333 -0.01457 -0.00871
O2 0.02757 -0.00321 0.00217
O3 -0.01186 0.01842 -0.01799
O4 0.00410 0.00605 -0.00196
O5 -0.00303 -0.00174 -0.00004
O6 -0.00069 -0.00010 0.00009
O7 0.00209 -0.00166 -0.00051
O8 0.00215 0.00099 -0.00219
O9 -0.00431 -0.00083 -0.00311
O10 -0.00336 0.00070 -0.00127
O11 -0.00061 0.00709 -0.00939
O12 0.00798 0.01207 0.00218
O13 0.00579 -0.00880 -0.00199
O14 0.00007 -0.00119 0.00085
O15 -0.05193 -0.00484 -0.03078
O16 0.00053 0.00340 0.00721
O17 0.01013 -0.00266 0.00299
O18 -0.02664 -0.00913 -0.00350
O19 -0.00304 -0.00182 0.00340
O20 -0.00132 0.00094 0.00044
O21 0.00092 -0.00032 0.00049
O22 0.00462 -0.00008 0.00099
O23 0.00069 -0.00181 -0.00052
O24 -0.00013 -0.00035 0.00167
O25 0.00217 -0.00807 0.00681
O26 -0.00051 0.00035 0.00078
O27 0.00381 0.00048 -0.00041
O28 -0.00323 0.00178 -0.00076
O29 -0.00330 -0.00095 -0.00012
O30 0.00222 -0.00019 0.00261
O31 0.00226 -0.00016 0.00066
O32 -0.00005 -0.00272 -0.00094
O33 0.00043 0.00053 -0.00011
O34 0.00115 -0.00082 0.00328
O35 0.00114 -0.00178 -0.00911
O36 0.00035 -0.00103 -0.00161
O37 -0.00136 0.00095 0.00047
O38 -0.00252 -0.00076 0.00248
Zn1 -0.03485 -0.01407 -0.00953
Zn2 0.00177 0.00202 0.00228
Sb1 -0.00502 0.00468 0.00441
Sb2 0.00286 -0.00265 -0.00239
Sb3 -0.01346 -0.00065 -0.00293
Sb4 -0.03313 -0.00447 0.03290
Sb5 0.02677 0.00069 0.04820
Sb6 0.00174 -0.00921 0.00345
Sb7 -0.03944 0.01520 -0.04157
Sb8 -0.00150 -0.00204 0.00191
Sb9 0.15940 0.01872 0.02971
Sb10 0.00495 0.01027 0.00334
Sb11 0.00291 -0.00465 -0.00284
Sb12 -0.00223 0.00422 -0.00791
Sb13 -0.00313 -0.00299 -0.00035
Sb14 0.00997 0.00558 -0.00008
Sb15 -0.00017 0.00132 -0.00051
Sb16 -0.00451 0.00218 0.00007
Sb17 -0.00271 -0.00753 -0.00319
Sb18 -0.00143 0.00347 -0.00131
Sb19 -0.00361 0.00139 -0.00282
Sb20 0.00202 0.00054 0.00003
Sb21 -0.00346 -0.00357 0.00345
Sb22 -0.00106 -0.00095 -0.00235
Sb23 0.00038 -0.00129 0.00236
Sb24 0.00802 -0.00034 0.00115

Sb9 moved by 0.00133 0.01494 0.00001
O1 0.01704 0.01433 0.00303
O2 -0.00076 0.00071 -0.00523
O3 -0.00767 0.01329 0.01972
O4 0.00064 -0.00730 -0.00131
O5 0.00189 -0.00372 -0.00232
O6 0.00020 -0.00152 0.00094
O7 0.00131 -0.00427 -0.00019
O8 -0.00342 -0.00003 0.00241
O9 -0.00617 -0.01607 -0.00508
O10 0.00019 0.00020 0.00317
O11 -0.00192 0.00270 0.00238
O12 0.00198 0.00381 0.00017
O13 0.01227 0.00142 -0.00083
O14 0.00612 -0.01157 -0.01102
O15 0.00364 0.02412 0.00993
O16 -0.00291 -0.00451 -0.00624
O17 0.00269 -0.00055 0.00271
O18 0.01124 0.21266 0.03318
O19 0.00063 0.00294 -0.00422
O20 -0.00240 0.00107 0.00046
O21 0.00022 0.00046 0.00087
O22 0.00051 -0.00300 0.00028
O23 -0.00046 -0.00354 0.00348
O24 -0.00119 -0.00016 0.00147
O25 0.00448 0.00113 0.00280
O26 -0.00152 0.00042 0.00114
O27 0.00127 -0.00072 -0.00069
O28 -0.00125 0.00214 0.00007
O29 -0.00144 -0.01176 -0.00189
O30 -0.00025 0.00147 -0.00363
O31 0.00175 0.00050 0.00038
O32 -0.00066 -0.00284 0.00014
O33 -0.00064 0.00095 0.00139
O34 0.00230 -0.00207 -0.00047
O35 0.00115 0.01407 -0.00261
O36 -0.00066 -0.00061 -0.00044
O37 0.00027 -0.00020 -0.00104
O38 -0.00240 -0.00129 -0.00486
Zn1 0.01216 0.00445 0.00541
Zn2 -0.00360 -0.00328 0.01106
Sb1 -0.00376 0.00534 0.00291
Sb2 0.00048 -0.00071 -0.00437
Sb3 -0.00631 0.00034 0.00118
Sb4 0.00175 -0.00334 0.00674
Sb5 0.00452 -0.00884 -0.02880
Sb6 0.00530 0.00222 -0.00652
Sb7 -0.00696 -0.00182 -0.00325
Sb8 0.00246 0.00024 -0.00192
Sb9 -0.03277 -0.31544 -0.03777
Sb10 -0.02033 0.04156 -0.00275
Sb11 0.01540 0.02077 0.01611
Sb12 0.00079 -0.00080 0.00627
Sb13 -0.00033 -0.00160 -0.00191
Sb14 -0.00382 0.02070 0.00001
Sb15 0.00107 0.00054 -0.00293
Sb16 0.00084 -0.00056 0.00066
Sb17 -0.00249 0.00867 0.00390
Sb18 0.00121 0.00250 -0.00334
Sb19 -0.00019 0.00061 -0.00083
Sb20 0.00163 0.00107 -0.00058
Sb21 -0.00048 0.00959 -0.00032
Sb22 -0.00225 -0.00235 0.00327
Sb23 0.00015 0.00084 0.00107
Sb24 -0.00052 -0.00339 -0.00133

Sb9 moved by -0.00133 -0.01494 -0.00001
O1 -0.01535 -0.01429 -0.00041
O2 0.00314 -0.00005 -0.00063
O3 0.01141 -0.00923 -0.01634
O4 0.00350 0.00471 -0.00413
O5 -0.00688 0.00275 0.00118
O6 0.00039 0.00100 0.00043
O7 -0.00147 0.00494 -0.00278
O8 0.00028 0.00000 -0.00224
O9 0.00499 0.01717 0.00094
O10 -0.00145 -0.00002 -0.00148
O11 0.00226 -0.00388 -0.00207
O12 -0.00203 -0.00211 -0.00171
O13 -0.01592 -0.00029 -0.00371
O14 -0.00411 0.00930 0.01167
O15 -0.00608 -0.02477 -0.00876
O16 0.00127 0.00395 0.00448
O17 0.00204 0.00302 0.00008
O18 -0.01286 -0.19454 -0.03442
O19 -0.00125 -0.00449 0.00358
O20 -0.00227 0.00114 0.00148
O21 0.00006 -0.00030 0.00124
O22 0.00257 0.00095 0.00077
O23 -0.00006 -0.00094 0.00020
O24 0.00068 0.00013 -0.00021
O25 -0.00093 0.00387 -0.00013
O26 -0.00194 0.00156 0.00053
O27 -0.00164 0.00269 0.00118
O28 -0.00205 0.00140 -0.00057
O29 -0.00182 0.00821 0.00109
O30 0.00448 -0.00156 0.00547
O31 0.00325 -0.00022 0.00326
O32 -0.00049 -0.00128 0.00177
O33 0.00011 0.00030 -0.00055
O34 0.00147 -0.00066 0.00119
O35 0.00321 -0.00351 -0.00462
O36 -0.00111 0.00003 -0.00040
O37 -0.00063 0.00067 0.00089
O38 0.00157 -0.00041 0.00746
Zn1 -0.01416 -0.00507 -0.00047
Zn2 0.00153 -0.00210 -0.00827
Sb1 0.00171 -0.00247 0.00274
Sb2 0.00080 -0.00287 -0.00053
Sb3 0.00920 -0.00085 0.00028
Sb4 0.00089 0.00578 -0.00207
Sb5 -0.00158 0.00934 0.02057
Sb6 -0.00093 -0.00113 0.00434
Sb7 0.00142 0.00234 -0.00344
Sb8 0.00104 -0.00160 0.00347
Sb9 0.02813 0.29805 0.04007
Sb10 0.01857 -0.04489 0.00985
Sb11 -0.01662 -0.01709 -0.01569
Sb12 -0.00058 0.00497 -0.00371
Sb13 -0.00161 -0.00351 0.00117
Sb14 0.00703 -0.02286 0.00083
Sb15 0.00182 0.00068 -0.00247
Sb16 -0.00381 0.00303 -0.00109
Sb17 -0.00354 -0.00904 0.00027
Sb18 0.00094 0.00227 -0.00285
Sb19 0.00074 -0.00599 -0.00045
Sb20 0.00130 -0.00100 -0.00328
Sb21 0.00187 -0.01081 -0.00068
Sb22 -0.00329 0.00178 -0.00456
Sb23 -0.00108 -0.00229 0.00142
Sb24 0.00390 0.00008 0.00084

Sb9 moved by 0.00375 0.00517 0.01357
O1 0.04107 0.00931 0.02679
O2 0.00249 0.00021 0.00315
O3 -0.00927 0.01155 0.05496
O4 0.00085 -0.00317 0.00150
O5 -0.00140 -0.00151 -0.00028
O6 -0.00003 -0.00126 -0.00065
O7 0.00014 -0.00048 -0.00090
O8 -0.00085 0.00072 -0.00136
O9 -0.00009 -0.00542 -0.00250
O10 -0.00068 0.00267 0.00043
O11 0.00571 0.00228 -0.00096
O12 0.00124 0.00147 0.00038
O13 -0.00147 0.00480 0.00088
O14 0.00169 -0.00312 0.00038
O15 0.05077 0.02008 0.16207
O16 -0.00474 -0.00593 -0.00414
O17 0.00272 0.00285 0.00103
O18 0.00989 0.10095 0.03413
O19 -0.00116 0.00018 -0.01051
O20 -0.00220 0.00055 -0.00209
O21 0.00036 -0.00099 -0.00023
O22 -0.00168 -0.00242 -0.00131
O23 -0.00048 -0.00240 -0.00028
O24 0.00319 0.00018 -0.00124
O25 0.00128 0.00726 0.00283
O26 -0.00172 0.00286 0.00032
O27 -0.00017 0.00110 0.00095
O28 -0.00349 0.00365 -0.00318
O29 0.00123 -0.00687 0.00097
O30 0.00173 -0.00039 -0.00011
O31 0.00132 -0.00038 -0.00160
O32 -0.00087 -0.00387 -0.00068
O33 -0.00080 0.00086 -0.00099
O34 0.00225 -0.00422 -0.00220
O35 0.00771 -0.00222 -0.00844
O36 -0.00028 -0.00036 -0.00126
O37 -0.00033 -0.00198 -0.00437
O38 -0.00308 -0.00384 0.00062
Zn1 0.00623 0.00003 -0.00630
Zn2 -0.00205 0.00495 0.00317
Sb1 -0.00173 0.00234 0.00197
Sb2 0.00062 -0.00261 0.00093
Sb3 0.00168 -0.00036 -0.00168
Sb4 -0.00705 0.00367 0.00020
Sb5 -0.04204 -0.00791 0.03712
Sb6 0.00037 -0.00330 -0.00174
Sb7 0.01844 -0.00340 -0.01053
Sb8 0.00206 -0.00148 0.00202
Sb9 -0.07707 -0.14119 -0.30266
Sb10 -0.00461 -0.00146 0.00112
Sb11 0.00416 0.01414 -0.00015
Sb12 0.00742 0.00396 0.01246
Sb13 -0.00394 -0.00508 0.00049
Sb14 -0.00485 0.00362 -0.00212
Sb15 0.00135 0.00095 -0.00015
Sb16 -0.00361 0.00267 0.00231
Sb17 0.00005 0.01116 0.00331
Sb18 0.00259 0.00250 0.00117
Sb19 -0.00007 -0.00519 -0.00042
Sb20 0.00023 0.00188 0.00208
Sb21 0.00083 0.00191 -0.00266
Sb22 0.00011 0.00261 0.00540
Sb23 0.00163 -0.00070 0.00411
Sb24 -0.00162 -0.00642 0.00842

Sb9 moved by -0.00375 -0.00517 -0.01357
O1 -0.03883 -0.00928 -0.02450
O2 -0.00009 0.00045 -0.00896
O3 0.01264 -0.00737 -0.05131
O4 0.00326 0.00062 -0.00698
O5 -0.00339 0.00049 -0.00096
O6 0.00061 0.00076 0.00201
O7 -0.00030 0.00115 -0.00209
O8 -0.00228 -0.00076 0.00150
O9 -0.00105 0.00633 -0.00162
O10 -0.00060 -0.00255 0.00120
O11 -0.00547 -0.00359 0.00124
O12 -0.00132 0.00018 -0.00198
O13 -0.00238 -0.00373 -0.00550
O14 0.00026 0.00095 0.00040
O15 -0.04905 -0.02149 -0.14550
O16 0.00310 0.00554 0.00238
O17 0.00198 -0.00030 0.00177
O18 -0.01208 -0.10026 -0.03810
O19 0.00058 -0.00172 0.01021
O20 -0.00247 0.00166 0.00403
O21 -0.00008 0.00114 0.00235
O22 0.00477 0.00041 0.00231
O23 -0.00004 -0.00206 0.00393
O24 -0.00369 -0.00020 0.00249
O25 0.00235 -0.00214 -0.00009
O26 -0.00173 -0.00087 0.00138
O27 -0.00022 0.00088 -0.00044
O28 0.00022 -0.00017 0.00274
O29 -0.00438 0.00331 -0.00167
O30 0.00253 0.00027 0.00208
O31 0.00368 0.00066 0.00526
O32 -0.00028 -0.00025 0.00262
O33 0.00027 0.00038 0.00182
O34 0.00149 0.00160 0.00290
O35 -0.00327 0.01267 0.00116
O36 -0.00149 -0.00021 0.00036
O37 -0.00002 0.00247 0.00429
O38 0.00223 0.00209 0.00210
Zn1 -0.00821 -0.00076 0.01132
Zn2 -0.00002 -0.01023 -0.00051
Sb1 -0.00044 0.00050 0.00375
Sb2 0.00067 -0.00094 -0.00580
Sb3 0.00128 -0.00014 0.00314
Sb4 0.00976 -0.00117 0.00453
Sb5 0.04414 0.00796 -0.04430
Sb6 0.00400 0.00446 -0.00031
Sb7 -0.02361 0.00369 0.00382
Sb8 0.00142 0.00012 -0.00043
Sb9 0.06911 0.14338 0.29116
Sb10 0.00328 -0.00277 0.00622
Sb11 -0.00557 -0.01046 0.00022
Sb12 -0.00744 0.00009 -0.01011
Sb13 0.00199 -0.00005 -0.00124
Sb14 0.00771 -0.00535 0.00291
Sb15 0.00154 0.00028 -0.00528
Sb16 0.00058 -0.00017 -0.00276
Sb17 -0.00603 -0.01176 0.00098
Sb18 -0.00045 0.00226 -0.00731
Sb19 0.00053 -0.00026 -0.00097
Sb20 0.00273 -0.00186 -0.00591
Sb21 0.00061 -0.00321 0.00157
Sb22 -0.00562 -0.00316 -0.00676
Sb23 -0.00259 -0.00075 -0.00169
Sb24 0.00513 0.00325 -0.00909

Sb10 moved by 0.01500 0.00001 0.00000
O1 -0.00589 0.00156 0.00329
O2 -0.00293 -0.00208 -0.00049
O3 0.00938 0.00139 0.00129
O4 0.00476 0.00182 -0.00729
O5 -0.01716 -0.00165 0.00663
O6 0.00033 -0.00085 0.00166
O7 -0.01184 0.01744 -0.00861
O8 -0.00891 0.00066 0.00259
O9 -0.00898 -0.01281 -0.00382
O10 0.00003 -0.00002 -0.00005
O11 -0.00421 0.00092 0.00031
O12 -0.01583 -0.00556 -0.01076
O13 0.05760 0.06137 0.00877
O14 0.04012 0.00062 -0.03621
O15 -0.00068 0.00250 -0.00652
O16 0.00169 -0.00303 -0.00168
O17 -0.00212 0.00242 0.00161
O18 0.07432 -0.07784 0.05133
O19 0.00259 -0.00157 -0.00123
O20 -0.00380 0.00140 0.00096
O21 -0.00121 -0.00066 0.00158
O22 0.00395 0.00033 0.00096
O23 -0.00089 0.00101 -0.00031
O24 -0.00039 -0.00007 0.00054
O25 -0.00531 -0.00026 -0.00212
O26 -0.00354 0.00183 0.00072
O27 -0.00650 0.00406 0.00397
O28 -0.00123 0.00175 -0.00100
O29 -0.01685 -0.00823 -0.01131
O30 -0.00159 0.00129 -0.00517
O31 0.00040 0.00065 0.00065
O32 0.00077 -0.00165 0.00289
O33 -0.00020 -0.00108 -0.00357
O34 0.00372 -0.00408 0.00086
O35 0.00370 0.00286 -0.00361
O36 -0.00289 0.00074 -0.00126
O37 0.00079 -0.00113 -0.00190
O38 0.00087 0.00117 -0.00638
Zn1 -0.00212 0.00118 0.00092
Zn2 -0.01134 0.00280 -0.00407
Sb1 0.01126 -0.01122 0.00270
Sb2 -0.00065 -0.00240 -0.00282
Sb3 0.07504 -0.00038 -0.00896
Sb4 0.01015 0.00642 0.00038
Sb5 -0.00319 0.00046 0.00008
Sb6 0.01533 -0.00442 -0.00576
Sb7 0.00440 0.00136 -0.00393
Sb8 0.00782 -0.00124 0.01134
Sb9 -0.00783 -0.01702 0.00600
Sb10 -0.25113 0.03933 -0.01028
Sb11 0.03668 -0.01388 0.03397
Sb12 -0.00228 0.00667 0.00534
Sb13 -0.00015 -0.00333 -0.00043
Sb14 0.02463 0.02879 0.00108
Sb15 0.00283 0.00050 -0.00273
Sb16 0.00220 0.00117 -0.00099
Sb17 -0.01045 0.00179 0.00266
Sb18 0.00191 0.00105 -0.00288
Sb19 0.01161 -0.00145 0.00165
Sb20 0.00346 0.00029 -0.00267
Sb21 0.00399 -0.01871 -0.00589
Sb22 -0.00151 -0.00042 0.00431
Sb23 -0.00358 -0.00006 0.00384
Sb24 0.00084 -0.00248 -0.00018

Sb10 moved by -0.01500 -0.00001 0.00000
O1 0.00788 -0.00143 -0.00058
O2 0.00519 0.00279 -0.00535
O3 -0.00559 0.00294 0.00221
O4 -0.00068 -0.00427 0.00181
O5 0.01229 0.00060 -0.00782
O6 0.00027 0.00032 -0.00028
O7 0.01177 -0.01684 0.00562
O8 0.00573 -0.00069 -0.00238
O9 0.00897 0.01423 0.00034
O10 -0.00122 0.00018 0.00168
O11 0.00452 -0.00216 0.00007
O12 0.01565 0.00721 0.00917
O13 -0.06806 -0.06625 -0.01401
O14 -0.03830 -0.00245 0.03856
O15 -0.00146 -0.00328 0.00846
O16 -0.00342 0.00250 -0.00013
O17 0.00681 0.00018 0.00116
O18 -0.07468 0.07138 -0.05220
O19 -0.00319 0.00004 0.00065
O20 -0.00088 0.00080 0.00097
O21 0.00146 0.00080 0.00055
O22 -0.00094 -0.00235 0.00003
O23 0.00037 -0.00551 0.00398
O24 -0.00009 0.00005 0.00070
O25 0.00891 0.00539 0.00477
O26 0.00007 0.00019 0.00098
O27 0.00601 -0.00207 -0.00347
O28 -0.00206 0.00178 0.00051
O29 0.01360 0.00465 0.01053
O30 0.00582 -0.00139 0.00702
O31 0.00460 -0.00037 0.00298
O32 -0.00191 -0.00244 -0.00090
O33 -0.00034 0.00236 0.00444
O34 0.00002 0.00139 -0.00019
O35 0.00070 0.00754 -0.00363
O36 0.00112 -0.00132 0.00041
O37 -0.00113 0.00159 0.00175
O38 -0.00164 -0.00286 0.00901
Zn1 0.00017 -0.00199 0.00392
Zn2 0.00921 -0.00810 0.00657
Sb1 -0.01332 0.01419 0.00296
Sb2 0.00192 -0.00119 -0.00204
Sb3 -0.07306 -0.00058 0.01069
Sb4 -0.00736 -0.00394 0.00411
Sb5 0.00586 -0.00001 -0.00793
Sb6 -0.01101 0.00551 0.00355
Sb7 -0.00970 -0.00102 -0.00258
Sb8 -0.00429 -0.00013 -0.00983
Sb9 0.00307 0.02103 -0.00281
Sb10 0.25400 -0.03369 0.01294
Sb11 -0.03761 0.01725 -0.03331
Sb12 0.00247 -0.00256 -0.00277
Sb13 -0.00181 -0.00182 -0.00031
Sb14 -0.02148 -0.03040 -0.00017
Sb15 0.00008 0.00070 -0.00272
Sb16 -0.00517 0.00134 0.00056
Sb17 0.00447 -0.00220 0.00168
Sb18 0.00027 0.00373 -0.00327
Sb19 -0.01106 -0.00401 -0.00299
Sb20 -0.00054 -0.00023 -0.00117
Sb21 -0.00238 0.01722 0.00482
Sb22 -0.00404 -0.00011 -0.00561
Sb23 0.00263 -0.00142 -0.00139
Sb24 0.00252 -0.00080 -0.00032

Sb10 moved by 0.00133 0.01494 0.00001
O1 0.00824 -0.00203 0.00318
O2 0.00174 -0.00255 -0.00160
O3 -0.00137 -0.00411 0.00646
O4 0.00494 -0.01130 -0.00335
O5 -0.01010 -0.00176 0.00368
O6 -0.00065 -0.00051 0.00127
O7 -0.00351 0.01514 -0.00617
O8 -0.00282 0.00039 -0.00019
O9 -0.02596 -0.00100 -0.01521
O10 -0.00299 0.00253 0.00213
O11 0.00046 0.00094 -0.00277
O12 -0.00891 -0.00202 -0.00565
O13 0.05368 0.08311 0.00278
O14 -0.00183 0.02687 0.00985
O15 0.00015 -0.00267 0.00833
O16 -0.00075 -0.00574 -0.00055
O17 0.00239 -0.00196 0.00146
O18 -0.06309 0.12611 -0.06724
O19 -0.00006 -0.00323 -0.00601
O20 -0.00219 0.00125 0.00162
O21 0.00072 0.00083 -0.00003
O22 0.00494 -0.00233 0.00334
O23 -0.00049 0.00026 0.00119
O24 -0.00128 -0.00017 0.00102
O25 -0.00125 -0.00153 0.00003
O26 -0.00179 0.00066 -0.00054
O27 0.00420 0.00076 -0.00001
O28 -0.00231 0.00291 -0.00172
O29 -0.01272 -0.00120 -0.00752
O30 0.00072 0.00003 0.00001
O31 0.00209 0.00027 0.00201
O32 -0.00138 -0.00251 -0.00231
O33 -0.00039 -0.00089 -0.00179
O34 0.00359 -0.00677 0.00256
O35 0.00123 0.00845 -0.00219
O36 -0.00081 -0.00014 0.00040
O37 -0.00031 -0.00004 -0.00125
O38 -0.00097 0.00399 -0.00043
Zn1 0.00036 0.00897 0.00316
Zn2 0.00344 -0.01276 0.00361
Sb1 -0.00027 -0.00367 0.00073
Sb2 0.00130 -0.00306 -0.00489
Sb3 0.03553 -0.01432 -0.00728
Sb4 0.00104 0.00561 0.00444
Sb5 0.00277 0.00118 -0.01068
Sb6 0.00647 -0.00724 0.00153
Sb7 -0.00479 0.00539 -0.00859
Sb8 0.00298 -0.00194 0.00538
Sb9 -0.01499 0.04436 -0.01068
Sb10 0.01308 -0.28072 0.07332
Sb11 0.00500 -0.03199 0.00596
Sb12 0.00161 0.00867 0.00508
Sb13 0.00010 -0.00145 0.00034
Sb14 0.02005 0.02680 0.00419
Sb15 0.00101 0.00082 -0.00058
Sb16 -0.00110 -0.00038 -0.00147
Sb17 -0.00477 0.01841 -0.00895
Sb18 -0.00045 0.00204 -0.00576
Sb19 0.00184 0.00061 0.00201
Sb20 0.00204 0.00160 -0.00263
Sb21 -0.01182 0.01759 0.01938
Sb22 -0.00237 -0.00018 -0.00012
Sb23 0.00042 0.00013 0.00367
Sb24 0.00038 -0.00452 0.00409

Sb10 moved by -0.00133 -0.01494 -0.00001
O1 -0.00633 0.00213 -0.00046
O2 0.00056 0.00322 -0.00424
O3 0.00515 0.00846 -0.00300
O4 -0.00077 0.00870 -0.00225
O5 0.00526 0.00075 -0.00490
O6 0.00122 0.00000 0.00011
O7 0.00337 -0.01447 0.00317
O8 -0.00031 -0.00043 0.00032
O9 0.02491 0.00246 0.01097
O10 0.00175 -0.00235 -0.00052
O11 -0.00016 -0.00226 0.00312
O12 0.00872 0.00359 0.00403
O13 -0.06312 -0.08564 -0.00778
O14 0.00381 -0.02910 -0.00906
O15 -0.00232 0.00189 -0.00643
O16 -0.00098 0.00521 -0.00120
O17 0.00231 0.00456 0.00131
O18 0.06705 -0.13509 0.06885
O19 -0.00057 0.00167 0.00551
O20 -0.00248 0.00095 0.00031
O21 -0.00046 -0.00069 0.00217
O22 -0.00180 0.00028 -0.00229
O23 -0.00002 -0.00470 0.00246
O24 0.00079 0.00016 0.00022
O25 0.00488 0.00669 0.00265
O26 -0.00167 0.00135 0.00222
O27 -0.00464 0.00127 0.00053
O28 -0.00098 0.00061 0.00124
O29 0.00952 -0.00230 0.00679
O30 0.00353 -0.00015 0.00190
O31 0.00290 0.00000 0.00164
O32 0.00022 -0.00159 0.00428
O33 -0.00014 0.00214 0.00263
O34 0.00017 0.00403 -0.00185
O35 0.00318 0.00193 -0.00507
O36 -0.00094 -0.00043 -0.00127
O37 -0.00004 0.00050 0.00114
O38 0.00017 -0.00570 0.00314
Zn1 -0.00237 -0.00969 0.00168
Zn2 -0.00552 0.00751 -0.00110
Sb1 -0.00189 0.00648 0.00496
Sb2 -0.00001 -0.00057 0.00003
Sb3 -0.03258 0.01393 0.00883
Sb4 0.00177 -0.00306 0.00000
Sb5 -0.00009 -0.00074 0.00290
Sb6 -0.00217 0.00841 -0.00360
Sb7 -0.00050 -0.00506 0.00208
Sb8 0.00052 0.00056 -0.00376
Sb9 0.01069 -0.04092 0.01407
Sb10 -0.01532 0.28677 -0.07090
Sb11 -0.00638 0.03540 -0.00573
Sb12 -0.00146 -0.00453 -0.00257
Sb13 -0.00205 -0.00370 -0.00105
Sb14 -0.01694 -0.02860 -0.00331
Sb15 0.00190 0.00039 -0.00484
Sb16 -0.00191 0.00291 0.00103
Sb17 -0.00125 -0.01843 0.01300
Sb18 0.00257 0.00273 -0.00042
Sb19 -0.00134 -0.00609 -0.00336
Sb20 0.00090 -0.00154 -0.00120
Sb21 0.01315 -0.01915 -0.02006
Sb22 -0.00317 -0.00034 -0.00124
Sb23 -0.00138 -0.00160 -0.00121
Sb24 0.00303 0.00129 -0.00461

Sb10 moved by 0.00375 0.00517 0.01357
O1 -0.00172 0.00091 0.00472
O2 -0.00064 -0.00209 0.00058
O3 0.00405 0.00040 0.00415
O4 0.00214 -0.00759 0.00823
O5 -0.01315 -0.00137 0.00602
O6 0.00112 0.00123 0.00030
O7 -0.00635 0.01431 -0.00489
O8 -0.00482 -0.00002 -0.00167
O9 0.00212 -0.00210 0.01929
O10 0.00030 0.00102 -0.00269
O11 0.00019 -0.00224 -0.00019
O12 -0.00830 -0.00344 -0.00356
O13 0.00856 0.03344 0.02914
O14 -0.02759 0.00952 0.11761
O15 -0.00124 -0.00151 0.00252
O16 -0.00202 -0.00137 0.00177
O17 0.00346 -0.00272 -0.00083
O18 0.03636 -0.03579 0.04442
O19 0.00029 -0.00583 -0.00600
O20 -0.00377 0.00158 -0.00100
O21 0.00089 0.00045 -0.00160
O22 0.00057 0.00270 0.00031
O23 -0.00093 0.00133 -0.00106
O24 0.00297 -0.00081 -0.00253
O25 -0.00160 -0.00108 0.00019
O26 -0.00140 0.00066 -0.00230
O27 0.01050 -0.00140 -0.00021
O28 -0.00366 0.00123 -0.00482
O29 -0.00843 -0.00399 -0.00592
O30 -0.00101 0.00122 -0.00285
O31 0.00098 0.00045 -0.00093
O32 -0.00139 -0.00458 -0.00468
O33 -0.00038 -0.00296 -0.00633
O34 0.00253 -0.00354 -0.00138
O35 0.00251 0.00918 -0.00629
O36 -0.00221 0.00078 0.00020
O37 -0.00080 -0.00095 -0.00415
O38 -0.00672 0.00307 -0.00551
Zn1 -0.00167 0.00580 -0.00114
Zn2 0.00099 -0.01054 0.02650
Sb1 0.00608 -0.00752 -0.00246
Sb2 -0.00081 -0.00492 0.00332
Sb3 0.03294 -0.01629 -0.01577
Sb4 0.00488 0.00678 -0.00110
Sb5 0.00152 -0.00132 -0.00461
Sb6 0.00131 -0.00130 -0.00121
Sb7 -0.00049 0.00355 -0.00666
Sb8 0.00706 -0.00123 0.01236
Sb9 -0.00773 0.00693 -0.00217
Sb10 -0.05943 -0.02614 -0.23900
Sb11 0.02690 -0.01542 0.01592
Sb12 0.00232 0.00776 0.00573
Sb13 -0.00194 -0.00118 0.00428
Sb14 0.01842 0.02207 -0.00013
Sb15 0.00134 0.00192 0.00212
Sb16 -0.00143 -0.00063 0.00161
Sb17 -0.00166 -0.00446 -0.00371
Sb18 0.00385 0.00054 -0.00068
Sb19 0.00090 0.00050 0.00427
Sb20 0.00126 -0.00083 -0.00086
Sb21 -0.01776 0.03678 0.01284
Sb22 -0.00017 -0.00116 0.00683
Sb23 0.00176 0.00219 0.00812
Sb24 0.00014 -0.00003 0.00754

Sb10 moved by -0.00375 -0.00517 -0.01357
O1 0.00372 -0.00079 -0.00198
O2 0.00290 0.00276 -0.00641
O3 -0.00026 0.00388 -0.00059
O4 0.00193 0.00511 -0.01358
O5 0.00826 0.00033 -0.00720
O6 -0.00055 -0.00176 0.00105
O7 0.00617 -0.01359 0.00184
O8 0.00174 -0.00002 0.00180
O9 -0.00204 0.00352 -0.02254
O10 -0.00159 -0.00089 0.00434
O11 0.00009 0.00096 0.00050
O12 0.00805 0.00503 0.00190
O13 -0.01466 -0.03392 -0.03354
O14 0.02568 -0.00980 -0.10858
O15 -0.00091 0.00073 -0.00054
O16 0.00027 0.00087 -0.00360
O17 0.00128 0.00527 0.00363
O18 -0.03841 0.03325 -0.04823
O19 -0.00086 0.00442 0.00553
O20 -0.00090 0.00062 0.00291
O21 -0.00061 -0.00029 0.00373
O22 0.00246 -0.00476 0.00067
O23 0.00041 -0.00583 0.00473
O24 -0.00347 0.00078 0.00378
O25 0.00524 0.00620 0.00251
O26 -0.00206 0.00134 0.00398
O27 -0.01086 0.00338 0.00072
O28 0.00037 0.00230 0.00435
O29 0.00524 0.00048 0.00520
O30 0.00524 -0.00133 0.00478
O31 0.00400 -0.00017 0.00456
O32 0.00024 0.00046 0.00661
O33 -0.00015 0.00422 0.00717
O34 0.00121 0.00090 0.00201
O35 0.00190 0.00128 -0.00097
O36 0.00043 -0.00135 -0.00109
O37 0.00046 0.00143 0.00402
O38 0.00580 -0.00473 0.00813
Zn1 -0.00030 -0.00654 0.00598
Zn2 -0.00311 0.00510 -0.02351
Sb1 -0.00816 0.01032 0.00815
Sb2 0.00212 0.00140 -0.00821
Sb3 -0.02980 0.01573 0.01726
Sb4 -0.00206 -0.00424 0.00561
Sb5 0.00117 0.00175 -0.00331
Sb6 0.00308 0.00245 -0.00078
Sb7 -0.00483 -0.00317 0.00008
Sb8 -0.00363 -0.00012 -0.01083
Sb9 0.00296 -0.00275 0.00534
Sb10 0.06274 0.02104 0.23655
Sb11 -0.02789 0.01872 -0.01569
Sb12 -0.00223 -0.00375 -0.00314
Sb13 -0.00001 -0.00395 -0.00500
Sb14 -0.01531 -0.02374 0.00097
Sb15 0.00154 -0.00071 -0.00753
Sb16 -0.00157 0.00313 -0.00205
Sb17 -0.00425 0.00394 0.00812
Sb18 -0.00170 0.00425 -0.00544
Sb19 -0.00043 -0.00595 -0.00563
Sb20 0.00167 0.00088 -0.00295
Sb21 0.01894 -0.03775 -0.01370
Sb22 -0.00531 0.00060 -0.00811
Sb23 -0.00269 -0.00365 -0.00565
Sb24 0.00330 -0.00326 -0.00812

Sb11 moved by 0.01500 0.00001 0.00000
O1 0.00678 0.00204 0.00358
O2 0.00030 0.00157 -0.00098
O3 -0.00087 0.00106 0.00248
O4 0.00083 0.00003 -0.00243
O5 0.00427 -0.00083 -0.00044
O6 0.00131 0.00123 0.00004
O7 -0.00227 -0.00155 0.00159
O8 -0.00177 -0.00004 -0.00069
O9 0.05419 -0.01958 0.01252
O10 0.00085 0.00025 0.00104
O11 0.00147 -0.00112 0.00002
O12 0.00087 0.00153 0.00274
O13 -0.01635 -0.00322 0.00064
O14 -0.00810 0.00397 0.00283
O15 0.00028 -0.00428 0.00391
O16 -0.00220 0.00061 -0.00176
O17 -0.00145 0.00057 0.00149
O18 0.00115 -0.01480 -0.01160
O19 0.00022 -0.00092 -0.00160
O20 -0.00446 0.00086 -0.00383
O21 -0.00583 -0.00346 -0.00165
O22 -0.00091 -0.00056 -0.00063
O23 -0.00067 -0.00184 0.00202
O24 0.00082 -0.00073 -0.00113
O25 0.00537 -0.00117 0.00562
O26 -0.00429 0.00229 -0.00034
O27 -0.00919 -0.00065 0.00146
O28 0.00006 0.00178 0.00073
O29 0.03474 0.01086 0.01081
O30 0.01372 0.01429 -0.02664
O31 0.00675 0.00586 -0.01075
O32 -0.00327 0.00026 0.00475
O33 -0.00162 0.00090 0.00215
O34 0.00165 -0.00074 -0.00085
O35 -0.00244 0.00292 -0.00039
O36 -0.00203 0.00031 -0.00090
O37 0.00348 -0.00213 0.00240
O38 0.12231 -0.01717 -0.08958
Zn1 0.00218 -0.00075 0.00247
Zn2 0.02004 -0.00240 -0.01092
Sb1 0.00002 0.00511 0.00020
Sb2 -0.00190 -0.00200 -0.00107
Sb3 0.02253 -0.00400 -0.01172
Sb4 -0.00038 0.00012 0.00111
Sb5 0.00407 0.00198 -0.00690
Sb6 -0.00133 0.00090 -0.00234
Sb7 -0.00495 -0.00413 -0.00678
Sb8 0.00274 -0.00117 0.00027
Sb9 -0.00609 0.01819 0.00176
Sb10 0.03626 0.00048 0.02251
Sb11 -0.23835 0.03200 0.11089
Sb12 0.00084 0.00181 0.00221
Sb13 0.00011 -0.00356 0.00138
Sb14 -0.03815 -0.01950 -0.01509
Sb15 0.00663 0.00168 -0.00171
Sb16 0.02311 -0.00569 0.01468
Sb17 -0.00103 -0.00175 0.00465
Sb18 0.00418 0.00153 -0.00255
Sb19 0.01636 0.01316 0.00634
Sb20 0.00249 -0.00176 0.00177
Sb21 0.01095 -0.00726 -0.00363
Sb22 -0.05160 0.00478 -0.01031
Sb23 -0.00205 -0.00517 -0.00575
Sb24 -0.00039 -0.00102 0.00187

Sb11 moved by -0.01500 -0.00001 0.00000
O1 -0.00485 -0.00188 -0.00088
O2 0.00200 -0.00084 -0.00488
O3 0.00469 0.00328 0.00101
O4 0.00325 -0.00259 -0.00297
O5 -0.00901 -0.00018 -0.00085
O6 -0.00072 -0.00175 0.00132
O7 0.00213 0.00208 -0.00447
O8 -0.00135 -0.00001 0.00085
O9 -0.05793 0.02316 -0.01874
O10 -0.00211 -0.00010 0.00064
O11 -0.00113 -0.00019 0.00035
O12 -0.00092 0.00014 -0.00417
O13 0.01254 0.00425 -0.00521
O14 0.01013 -0.00630 -0.00213
O15 -0.00249 0.00356 -0.00207
O16 0.00047 -0.00113 -0.00001
O17 0.00622 0.00204 0.00127
O18 -0.00364 0.01280 0.00828
O19 -0.00082 -0.00059 0.00107
O20 -0.00021 0.00134 0.00574
O21 0.00612 0.00362 0.00375
O22 0.00395 -0.00148 0.00164
O23 0.00016 -0.00264 0.00163
O24 -0.00130 0.00072 0.00237
O25 -0.00163 0.00653 -0.00292
O26 0.00087 -0.00029 0.00205
O27 0.00885 0.00255 -0.00100
O28 -0.00333 0.00174 -0.00120
O29 -0.03772 -0.01333 -0.01127
O30 -0.00857 -0.01451 0.02892
O31 -0.00173 -0.00559 0.01443
O32 0.00206 -0.00437 -0.00282
O33 0.00107 0.00036 -0.00128
O34 0.00208 -0.00193 0.00154
O35 0.00684 0.00751 -0.00691
O36 0.00028 -0.00088 0.00003
O37 -0.00383 0.00264 -0.00247
O38 -0.12760 0.01573 0.09971
Zn1 -0.00416 -0.00004 0.00236
Zn2 -0.02225 -0.00295 0.01392
Sb1 -0.00223 -0.00218 0.00547
Sb2 0.00317 -0.00155 -0.00380
Sb3 -0.01930 0.00352 0.01292
Sb4 0.00313 0.00233 0.00335
Sb5 -0.00140 -0.00156 -0.00091
Sb6 0.00563 0.00034 0.00023
Sb7 -0.00041 0.00443 0.00030
Sb8 0.00076 -0.00020 0.00125
Sb9 0.00140 -0.01462 0.00143
Sb10 -0.03801 -0.00428 -0.01567
Sb11 0.24363 -0.03238 -0.11650
Sb12 -0.00066 0.00228 0.00031
Sb13 -0.00208 -0.00159 -0.00209
Sb14 0.04121 0.01725 0.01606
Sb15 -0.00374 -0.00043 -0.00370
Sb16 -0.02615 0.00818 -0.01504
Sb17 -0.00491 0.00137 -0.00043
Sb18 -0.00202 0.00324 -0.00358
Sb19 -0.01620 -0.01861 -0.00776
Sb20 0.00042 0.00182 -0.00558
Sb21 -0.00953 0.00608 0.00259
Sb22 0.04594 -0.00532 0.00879
Sb23 0.00116 0.00368 0.00816
Sb24 0.00377 -0.00226 -0.00243

Sb11 moved by 0.00133 0.01494 0.00001
O1 0.00433 -0.00331 0.00129
O2 0.00244 -0.00211 -0.00333
O3 -0.00079 0.00011 0.00159
O4 0.00231 -0.00289 -0.00161
O5 -0.01237 -0.00563 0.01180
O6 0.00013 -0.00053 0.00108
O7 -0.00185 0.00706 -0.00247
O8 -0.00009 0.00006 -0.00122
O9 -0.02391 0.06093 -0.01198
O10 -0.00171 0.00013 -0.00015
O11 0.00034 0.00010 -0.00134
O12 0.00037 0.00093 -0.00249
O13 0.00391 0.00523 -0.00776
O14 0.00301 0.00479 0.00083
O15 -0.00501 -0.00767 0.00324
O16 -0.00092 -0.00204 -0.00068
O17 -0.00056 -0.00866 0.00249
O18 -0.01445 -0.00029 -0.01488
O19 -0.00005 -0.00068 -0.00102
O20 -0.00089 0.00095 0.00403
O21 0.00223 0.00326 0.00179
O22 0.00172 -0.00138 0.00345
O23 -0.00036 -0.00202 0.00234
O24 0.00005 -0.00245 -0.00066
O25 -0.00450 -0.01830 -0.00034
O26 -0.00607 0.00133 -0.00263
O27 -0.01109 0.00070 0.00171
O28 -0.00244 0.00245 -0.00204
O29 0.02543 0.11016 0.02076
O30 0.01232 0.00893 0.01744
O31 0.00530 -0.00193 0.00860
O32 -0.00178 0.00161 0.00259
O33 0.00072 0.00060 -0.00154
O34 0.00208 -0.00317 0.00270
O35 0.00151 0.00512 -0.00243
O36 -0.00075 -0.00125 0.00359
O37 -0.00100 0.00576 0.00284
O38 0.00263 0.02295 0.00357
Zn1 -0.00049 0.00279 0.00297
Zn2 0.00554 -0.00650 0.00017
Sb1 0.00991 0.00018 -0.00536
Sb2 0.00046 -0.00132 -0.00192
Sb3 -0.00414 -0.00651 0.00713
Sb4 -0.00095 0.00478 0.00624
Sb5 0.00509 0.00292 -0.00695
Sb6 0.00239 -0.00310 0.00268
Sb7 -0.00831 0.02007 -0.00565
Sb8 0.00096 -0.00074 0.00124
Sb9 0.00361 0.02162 0.00631
Sb10 -0.01294 -0.03409 0.00312
Sb11 0.00876 -0.27879 -0.00275
Sb12 0.00029 0.00295 0.00053
Sb13 0.00051 0.00051 0.00140
Sb14 -0.01460 0.07250 -0.02997
Sb15 0.00191 -0.00234 -0.00262
Sb16 -0.01139 0.00377 -0.00577
Sb17 -0.00336 0.00357 -0.00005
Sb18 0.00060 0.00342 -0.00632
Sb19 0.03598 0.02416 0.02069
Sb20 -0.00084 0.00212 -0.00770
Sb21 0.00265 -0.00167 0.00017
Sb22 -0.00088 -0.00056 -0.02472
Sb23 -0.00254 -0.00551 0.00654
Sb24 0.00153 -0.00309 0.00144

Sb11 moved by -0.00133 -0.01494 -0.00001
O1 -0.00246 0.00347 0.00145
O2 -0.00021 0.00281 -0.00246
O3 0.00464 0.00421 0.00190
O4 0.00178 0.00036 -0.00380
O5 0.00747 0.00458 -0.01290
O6 0.00045 -0.00001 0.00029
O7 0.00175 -0.00636 -0.00052
O8 -0.00303 -0.00010 0.00136
O9 0.02070 -0.05830 0.00638
O10 0.00044 0.00002 0.00181
O11 -0.00002 -0.00144 0.00173
O12 -0.00050 0.00063 0.00090
O13 -0.00759 -0.00415 0.00313
O14 -0.00106 -0.00699 -0.00015
O15 0.00297 0.00705 -0.00144
O16 -0.00081 0.00152 -0.00107
O17 0.00522 0.01126 0.00024
O18 0.01259 -0.00208 0.01167
O19 -0.00054 -0.00083 0.00049
O20 -0.00374 0.00125 -0.00205
O21 -0.00191 -0.00306 0.00034
O22 0.00133 -0.00066 -0.00240
O23 -0.00017 -0.00246 0.00131
O24 -0.00051 0.00241 0.00185
O25 0.00817 0.02361 0.00299
O26 0.00257 0.00071 0.00428
O27 0.01062 0.00127 -0.00122
O28 -0.00085 0.00108 0.00155
O29 -0.02449 -0.10220 -0.01917
O30 -0.00786 -0.00936 -0.01537
O31 -0.00019 0.00216 -0.00475
O32 0.00057 -0.00565 -0.00062
O33 -0.00126 0.00067 0.00238
O34 0.00166 0.00048 -0.00197
O35 0.00289 0.00519 -0.00485
O36 -0.00100 0.00066 -0.00441
O37 0.00064 -0.00519 -0.00287
O38 -0.00258 -0.02461 -0.00180
Zn1 -0.00148 -0.00357 0.00184
Zn2 -0.00735 0.00119 0.00252
Sb1 -0.01192 0.00262 0.01096
Sb2 0.00081 -0.00222 -0.00292
Sb3 0.00684 0.00613 -0.00550
Sb4 0.00380 -0.00225 -0.00190
Sb5 -0.00253 -0.00241 -0.00076
Sb6 0.00196 0.00435 -0.00473
Sb7 0.00316 -0.01987 -0.00084
Sb8 0.00254 -0.00062 0.00032
Sb9 -0.00854 -0.01802 -0.00326
Sb10 0.01140 0.03012 0.00410
Sb11 -0.01300 0.26754 0.00341
Sb12 -0.00012 0.00115 0.00196
Sb13 -0.00246 -0.00563 -0.00204
Sb14 0.01715 -0.07303 0.03017
Sb15 0.00100 0.00351 -0.00281
Sb16 0.00809 -0.00119 0.00523
Sb17 -0.00260 -0.00391 0.00426
Sb18 0.00155 0.00137 0.00014
Sb19 -0.03527 -0.02940 -0.02183
Sb20 0.00371 -0.00202 0.00377
Sb21 -0.00118 0.00033 -0.00122
Sb22 -0.00470 0.00023 0.02298
Sb23 0.00161 0.00390 -0.00408
Sb24 0.00183 -0.00022 -0.00200

Sb11 moved by 0.00375 0.00517 0.01357
O1 0.00664 -0.00462 0.00294
O2 0.00151 -0.00103 -0.00064
O3 -0.00123 0.00007 0.00748
O4 0.00131 -0.00054 -0.00139
O5 0.00166 0.00118 0.00087
O6 -0.00011 0.00316 -0.00208
O7 0.00049 0.00428 -0.00276
O8 0.00418 -0.00068 -0.00623
O9 0.01168 0.01864 0.02120
O10 -0.00498 -0.00113 -0.00569
O11 -0.00043 -0.00321 -0.00404
O12 0.00016 -0.00011 -0.00122
O13 -0.00950 -0.00105 -0.00340
O14 -0.00314 0.00175 0.01234
O15 -0.00258 -0.00215 0.01094
O16 -0.00192 0.00075 -0.00455
O17 0.00177 -0.00213 0.00415
O18 -0.01891 -0.01535 -0.01105
O19 -0.00033 -0.00156 -0.00367
O20 -0.00663 0.00181 -0.00739
O21 -0.00570 -0.00446 -0.00180
O22 0.00003 0.00053 -0.00292
O23 -0.00035 -0.00050 0.00085
O24 0.00042 -0.00041 -0.00056
O25 0.00558 -0.00615 0.00690
O26 -0.00267 0.00039 0.00065
O27 -0.00813 0.00072 0.00282
O28 -0.00475 0.00031 -0.00384
O29 0.02899 0.05905 0.03905
O30 -0.00602 0.02523 0.01655
O31 -0.00543 0.00376 -0.01406
O32 0.00160 -0.00415 -0.00046
O33 0.00172 -0.00245 -0.00576
O34 0.00236 -0.00055 -0.00592
O35 0.00257 0.01176 -0.00172
O36 -0.00262 0.00179 -0.00450
O37 0.00246 -0.00826 -0.00721
O38 -0.07285 0.01559 0.12073
Zn1 -0.00017 0.00068 0.00267
Zn2 -0.01341 -0.00262 -0.00655
Sb1 -0.00163 -0.00124 0.00320
Sb2 0.00187 -0.00452 0.00158
Sb3 -0.00030 -0.00318 0.00059
Sb4 -0.00214 0.00551 0.00712
Sb5 0.00479 -0.00357 -0.01321
Sb6 0.00043 0.00313 0.01512
Sb7 -0.00785 0.00686 -0.01334
Sb8 -0.00106 0.00009 0.00635
Sb9 0.00150 0.02635 -0.00302
Sb10 0.03350 -0.00975 0.01396
Sb11 0.05443 -0.09931 -0.24311
Sb12 -0.00048 0.00252 0.00833
Sb13 -0.00090 -0.00425 0.00011
Sb14 -0.03295 -0.00868 -0.02579
Sb15 0.00302 0.00432 0.00115
Sb16 0.02826 -0.00603 0.01574
Sb17 -0.00154 -0.00306 0.00744
Sb18 0.00382 -0.00035 0.00142
Sb19 0.01722 0.01782 0.00457
Sb20 0.00424 -0.00468 0.00762
Sb21 0.00687 -0.00393 -0.00659
Sb22 -0.01436 -0.01192 0.05338
Sb23 -0.00509 0.00773 0.00923
Sb24 0.00508 0.00183 0.00742

Sb11 moved by -0.00375 -0.00517 -0.01357
O1 -0.00480 0.00484 -0.00023
O2 0.00075 0.00172 -0.00525
O3 0.00507 0.00428 -0.00400
O4 0.00278 -0.00198 -0.00403
O5 -0.00638 -0.00218 -0.00218
O6 0.00070 -0.00370 0.00346
O7 -0.00066 -0.00364 -0.00026
O8 -0.00738 0.00065 0.00643
O9 -0.01388 -0.01682 -0.02608
O10 0.00375 0.00129 0.00741
O11 0.00072 0.00196 0.00442
O12 -0.00031 0.00170 -0.00044
O13 0.00584 0.00207 -0.00123
O14 0.00511 -0.00402 -0.01166
O15 0.00039 0.00144 -0.00914
O16 0.00020 -0.00124 0.00275
O17 0.00301 0.00473 -0.00135
O18 0.01730 0.01338 0.00785
O19 -0.00024 0.00005 0.00312
O20 0.00193 0.00040 0.00924
O21 0.00596 0.00459 0.00391
O22 0.00301 -0.00256 0.00389
O23 -0.00017 -0.00399 0.00280
O24 -0.00091 0.00039 0.00181
O25 -0.00183 0.01149 -0.00417
O26 -0.00077 0.00161 0.00107
O27 0.00778 0.00125 -0.00232
O28 0.00147 0.00321 0.00337
O29 -0.03091 -0.05874 -0.03936
O30 0.01143 -0.02529 -0.01232
O31 0.01043 -0.00349 0.01772
O32 -0.00278 0.00007 0.00244
O33 -0.00226 0.00371 0.00660
O34 0.00138 -0.00211 0.00656
O35 0.00181 -0.00138 -0.00555
O36 0.00084 -0.00235 0.00358
O37 -0.00276 0.00868 0.00706
O38 0.06761 -0.01772 -0.11428
Zn1 -0.00183 -0.00147 0.00215
Zn2 0.01149 -0.00270 0.00922
Sb1 -0.00057 0.00407 0.00254
Sb2 -0.00061 0.00098 -0.00646
Sb3 0.00312 0.00278 0.00111
Sb4 0.00504 -0.00305 -0.00266
Sb5 -0.00212 0.00401 0.00540
Sb6 0.00399 -0.00199 -0.01735
Sb7 0.00257 -0.00651 0.00692
Sb8 0.00462 -0.00144 -0.00476
Sb9 -0.00630 -0.02300 0.00625
Sb10 -0.03524 0.00624 -0.00687
Sb11 -0.05272 0.09887 0.23678
Sb12 0.00064 0.00156 -0.00575
Sb13 -0.00108 -0.00090 -0.00087
Sb14 0.03576 0.00622 0.02671
Sb15 -0.00010 -0.00308 -0.00657
Sb16 -0.03102 0.00847 -0.01598
Sb17 -0.00441 0.00264 -0.00315
Sb18 -0.00164 0.00511 -0.00752
Sb19 -0.01690 -0.02320 -0.00613
Sb20 -0.00130 0.00474 -0.01138
Sb21 -0.00540 0.00264 0.00550
Sb22 0.00841 0.01100 -0.05401
Sb23 0.00408 -0.00915 -0.00678
Sb24 -0.00170 -0.00511 -0.00796

Sb12 moved by 0.01500 0.00001 0.00000
O1 -0.00270 0.00089 0.00398
O2 0.00027 0.00040 -0.00062
O3 0.00452 0.00251 0.00218
O4 0.00252 -0.00482 -0.00104
O5 -0.00433 -0.00046 -0.00026
O6 -0.00132 -0.00179 0.00002
O7 -0.00073 0.00000 -0.00080
O8 -0.00552 0.00034 0.00106
O9 -0.00071 0.00033 -0.00183
O10 -0.00580 -0.00956 -0.00232
O11 -0.00563 0.00213 -0.00319
O12 -0.00394 0.00303 0.00054
O13 0.00189 0.00207 -0.00194
O14 0.00167 -0.00142 -0.00048
O15 -0.00109 -0.00064 -0.00094
O16 0.02697 -0.01883 0.00855
O17 0.00163 0.00089 0.00185
O18 -0.00076 -0.00181 -0.00217
O19 0.20561 0.08459 0.04592
O20 -0.00826 0.00170 0.00101
O21 -0.00209 -0.00115 -0.00069
O22 0.00594 -0.00144 0.00081
O23 -0.00149 -0.00488 0.00125
O24 -0.00289 -0.00054 0.00249
O25 0.00141 0.00169 0.00204
O26 -0.00419 0.00289 0.00020
O27 -0.00113 0.00117 0.00146
O28 0.00483 -0.00503 0.00895
O29 -0.00172 -0.00188 -0.00008
O30 0.00086 -0.00024 0.00200
O31 0.00004 0.00182 0.00283
O32 0.00111 -0.00115 -0.00163
O33 0.00030 0.00374 -0.00564
O34 0.07647 -0.08402 -0.01553
O35 0.00237 0.00478 -0.00478
O36 -0.00477 0.00003 0.00055
O37 0.01737 -0.00379 -0.00265
O38 0.00004 -0.00091 0.00343
Zn1 0.00049 -0.00005 -0.00363
Zn2 -0.00195 -0.00252 0.00211
Sb1 0.00103 0.00266 0.00174
Sb2 0.00214 0.00374 -0.00381
Sb3 0.00070 -0.00184 -0.00192
Sb4 0.01062 -0.00278 -0.00053
Sb5 0.00003 0.00077 -0.00327
Sb6 0.01045 0.00006 0.00169
Sb7 -0.00136 0.00077 -0.00528
Sb8 0.00395 -0.00634 0.00061
Sb9 -0.00006 0.00238 0.00898
Sb10 -0.00313 -0.00026 0.00611
Sb11 0.00003 0.00194 -0.00079
Sb12 -0.36214 0.01238 -0.03069
Sb13 0.00188 -0.00293 -0.00063
Sb14 0.00224 -0.00087 -0.00039
Sb15 0.01047 -0.00081 0.00437
Sb16 0.00193 0.00097 -0.00048
Sb17 -0.01776 -0.00429 0.02102
Sb18 0.00819 0.00894 -0.00448
Sb19 0.00159 -0.00244 -0.00261
Sb20 0.00810 -0.00373 -0.00231
Sb21 0.00106 0.00042 -0.00180
Sb22 -0.00200 -0.00298 -0.00853
Sb23 -0.01485 -0.00100 0.00437
Sb24 0.04161 0.02716 -0.02434

Sb12 moved by -0.01500 -0.00001 0.00000
O1 0.00466 -0.00076 -0.00129
O2 0.00194 0.00030 -0.00525
O3 -0.00066 0.00183 0.00138
O4 0.00153 0.00214 -0.00420
O5 -0.00048 -0.00055 -0.00097
O6 0.00195 0.00129 0.00135
O7 0.00057 0.00065 -0.00217
O8 0.00237 -0.00040 -0.00091
O9 -0.00046 0.00052 -0.00228
O10 0.00459 0.00969 0.00397
O11 0.00597 -0.00349 0.00354
O12 0.00382 -0.00146 -0.00215
O13 -0.00572 -0.00096 -0.00260
O14 0.00031 -0.00081 0.00121
O15 -0.00106 -0.00009 0.00280
O16 -0.02882 0.01855 -0.01088
O17 0.00310 0.00170 0.00094
O18 -0.00122 -0.00035 -0.00111
O19 -0.19216 -0.07749 -0.04321
O20 0.00365 0.00052 0.00093
O21 0.00239 0.00132 0.00284
O22 -0.00306 -0.00066 0.00008
O23 0.00098 0.00049 0.00234
O24 0.00244 0.00051 -0.00126
O25 0.00226 0.00348 0.00067
O26 0.00073 -0.00091 0.00152
O27 0.00071 0.00081 -0.00094
O28 -0.00802 0.00852 -0.00937
O29 -0.00145 -0.00164 -0.00065
O30 0.00347 0.00011 -0.00008
O31 0.00502 -0.00154 0.00085
O32 -0.00230 -0.00298 0.00359
O33 -0.00091 -0.00250 0.00651
O34 -0.07213 0.07830 0.01574
O35 0.00203 0.00565 -0.00246
O36 0.00298 -0.00057 -0.00146
O37 -0.01747 0.00423 0.00208
O38 -0.00089 -0.00081 -0.00077
Zn1 -0.00236 -0.00076 0.00827
Zn2 -0.00007 -0.00282 0.00055
Sb1 -0.00311 0.00018 0.00396
Sb2 -0.00091 -0.00724 -0.00105
Sb3 0.00233 0.00138 0.00341
Sb4 -0.00780 0.00533 0.00511
Sb5 0.00264 -0.00033 -0.00460
Sb6 -0.00609 0.00117 -0.00380
Sb7 -0.00392 -0.00045 -0.00123
Sb8 -0.00036 0.00488 0.00104
Sb9 -0.00476 0.00144 -0.00577
Sb10 0.00162 -0.00377 0.00110
Sb11 -0.00147 0.00166 0.00098
Sb12 0.34693 -0.01492 0.03173
Sb13 -0.00386 -0.00220 -0.00010
Sb14 0.00063 -0.00112 0.00118
Sb15 -0.00760 0.00207 -0.00991
Sb16 -0.00500 0.00154 0.00000
Sb17 0.01169 0.00441 -0.01697
Sb18 -0.00597 -0.00419 -0.00149
Sb19 -0.00112 -0.00304 0.00122
Sb20 -0.00521 0.00371 -0.00151
Sb21 0.00041 -0.00167 0.00065
Sb22 -0.00363 0.00250 0.00724
Sb23 0.01399 -0.00060 -0.00180
Sb24 -0.03762 -0.02983 0.02346

Sb12 moved by 0.00133 0.01494 0.00001
O1 0.00132 0.00052 0.00039
O2 -0.00288 0.00214 -0.00178
O3 0.00494 0.00344 0.00484
O4 -0.00182 -0.00519 0.00960
O5 -0.00450 -0.00127 0.00030
O6 -0.00109 -0.00464 -0.00071
O7 -0.00003 -0.00456 -0.00154
O8 0.00056 -0.00119 0.00036
O9 -0.00057 -0.00119 -0.00195
O10 -0.00248 -0.00909 -0.00116
O11 -0.00502 0.00050 -0.00316
O12 -0.00009 0.00172 -0.00249
O13 -0.00197 -0.00423 -0.00719
O14 0.00106 -0.00335 -0.00111
O15 -0.00067 -0.00064 0.00005
O16 -0.00787 0.04376 -0.04185
O17 0.00233 0.00072 0.00323
O18 -0.00092 -0.00115 -0.00164
O19 0.09426 0.06492 0.02920
O20 -0.00709 0.00085 -0.00302
O21 0.00162 0.00345 0.00365
O22 -0.01199 -0.00977 0.00089
O23 -0.00026 -0.01158 0.00378
O24 -0.00024 -0.00178 0.00114
O25 0.00253 0.00215 0.00295
O26 -0.00228 -0.00107 0.00340
O27 -0.00246 0.00038 0.00232
O28 -0.00053 -0.00735 0.00834
O29 -0.00080 -0.00257 0.00097
O30 0.00270 0.00251 0.00011
O31 0.00365 0.00151 -0.00235
O32 0.00132 -0.00046 0.00376
O33 0.00190 0.00052 -0.00231
O34 -0.07008 0.15702 0.02796
O35 0.00215 0.00540 -0.00438
O36 -0.00368 -0.00185 0.00071
O37 -0.00479 0.01558 0.01245
O38 -0.00100 0.00198 0.00098
Zn1 0.00300 -0.00230 -0.00978
Zn2 -0.00096 -0.00416 0.00064
Sb1 0.00568 0.00531 -0.00179
Sb2 0.00145 0.01195 -0.00119
Sb3 -0.00129 0.00169 0.00261
Sb4 0.00448 -0.00463 0.00671
Sb5 0.00081 0.00135 -0.00537
Sb6 0.00454 0.00360 0.00212
Sb7 -0.00173 0.00045 -0.00431
Sb8 -0.00388 0.01332 -0.00017
Sb9 -0.00431 -0.00077 0.00597
Sb10 0.00369 0.00434 0.00657
Sb11 -0.00088 0.00273 0.00027
Sb12 -0.02407 -0.35428 0.04350
Sb13 -0.00095 0.00007 -0.00223
Sb14 -0.00074 0.00033 -0.00297
Sb15 -0.00038 -0.00222 -0.00735
Sb16 -0.00183 -0.00198 0.00307
Sb17 -0.00708 0.06876 -0.05451
Sb18 0.01781 0.01391 0.00709
Sb19 0.00063 -0.00254 -0.00490
Sb20 -0.00297 0.00236 -0.00034
Sb21 0.00159 0.00409 -0.00637
Sb22 -0.00436 -0.01382 0.01282
Sb23 -0.00568 0.00078 -0.01404
Sb24 0.03217 0.01554 -0.02081

Sb12 moved by -0.00133 -0.01494 -0.00001
O1 0.00061 -0.00036 0.00236
O2 0.00514 -0.00144 -0.00403
O3 -0.00113 0.00090 -0.00130
O4 0.00593 0.00255 -0.01502
O5 -0.00030 0.00025 -0.00151
O6 0.00168 0.00411 0.00206
O7 -0.00010 0.00519 -0.00145
O8 -0.00363 0.00114 -0.00021
O9 -0.00063 0.00203 -0.00219
O10 0.00124 0.00930 0.00283
O11 0.00538 -0.00176 0.00353
O12 0.00002 -0.00008 0.00092
O13 -0.00181 0.00526 0.00253
O14 0.00092 0.00111 0.00181
O15 -0.00149 -0.00008 0.00184
O16 0.00625 -0.04469 0.04200
O17 0.00240 0.00185 -0.00045
O18 -0.00109 -0.00094 -0.00167
O19 -0.08949 -0.06484 -0.02889
O20 0.00245 0.00137 0.00495
O21 -0.00133 -0.00329 -0.00153
O22 0.01509 0.00778 0.00008
O23 -0.00026 0.00697 -0.00011
O24 -0.00024 0.00175 0.00009
O25 0.00113 0.00300 -0.00026
O26 -0.00116 0.00307 -0.00171
O27 0.00208 0.00160 -0.00182
O28 -0.00286 0.01089 -0.00874
O29 -0.00239 -0.00096 -0.00171
O30 0.00158 -0.00263 0.00181
O31 0.00135 -0.00125 0.00599
O32 -0.00250 -0.00364 -0.00184
O33 -0.00245 0.00074 0.00315
O34 0.08117 -0.17297 -0.03012
O35 0.00225 0.00502 -0.00289
O36 0.00194 0.00128 -0.00158
O37 0.00441 -0.01490 -0.01267
O38 0.00017 -0.00371 0.00168
Zn1 -0.00494 0.00153 0.01452
Zn2 -0.00107 -0.00118 0.00205
Sb1 -0.00786 -0.00243 0.00751
Sb2 -0.00015 -0.01548 -0.00365
Sb3 0.00419 -0.00216 -0.00113
Sb4 -0.00167 0.00708 -0.00226
Sb5 0.00186 -0.00090 -0.00249
Sb6 -0.00023 -0.00246 -0.00423
Sb7 -0.00357 -0.00011 -0.00222
Sb8 0.00727 -0.01452 0.00169
Sb9 -0.00046 0.00454 -0.00286
Sb10 -0.00510 -0.00836 0.00071
Sb11 -0.00055 0.00086 -0.00007
Sb12 0.01087 0.37165 -0.04166
Sb13 -0.00103 -0.00520 0.00150
Sb14 0.00365 -0.00230 0.00379
Sb15 0.00326 0.00340 0.00192
Sb16 -0.00120 0.00450 -0.00351
Sb17 0.00152 -0.07029 0.05992
Sb18 -0.01579 -0.00922 -0.01338
Sb19 -0.00016 -0.00292 0.00355
Sb20 0.00584 -0.00228 -0.00347
Sb21 -0.00015 -0.00537 0.00531
Sb22 -0.00118 0.01339 -0.01417
Sb23 0.00481 -0.00238 0.01636
Sb24 -0.02849 -0.01900 0.02032

Sb12 moved by 0.00375 0.00517 0.01357
O1 -0.00247 -0.00044 0.00033
O2 0.00568 -0.00028 -0.00577
O3 0.00075 0.00180 -0.00504
O4 -0.00018 0.00735 -0.00641
O5 -0.00190 -0.00050 -0.00023
O6 -0.00009 -0.00193 0.00180
O7 0.00058 -0.00151 0.00021
O8 -0.00387 -0.00006 0.00207
O9 -0.00277 0.00068 -0.00384
O10 -0.00153 -0.00419 0.00214
O11 -0.00037 -0.00207 0.00138
O12 0.00087 0.00062 0.00075
O13 0.00051 -0.00683 -0.00699
O14 0.00053 -0.00161 -0.00370
O15 -0.00146 -0.00093 -0.00474
O16 0.00525 -0.02097 0.10679
O17 0.00190 0.00183 -0.00039
O18 -0.00214 -0.00321 -0.00332
O19 0.11301 0.05553 0.05159
O20 -0.00506 0.00049 0.00075
O21 -0.00055 0.00050 0.00045
O22 0.00507 0.00050 0.00950
O23 -0.00051 -0.00480 0.00260
O24 -0.00046 -0.00059 0.00083
O25 0.00183 0.00358 0.00053
O26 -0.00350 0.00246 -0.00003
O27 0.00056 0.00077 -0.00054
O28 0.00655 0.00184 0.00803
O29 -0.00183 -0.00077 -0.00155
O30 0.00605 -0.00015 -0.00442
O31 0.00675 -0.00059 0.00255
O32 -0.00503 -0.00095 -0.00238
O33 -0.00254 0.00341 0.00386
O34 -0.02554 0.06392 0.04760
O35 0.00223 0.00301 -0.00605
O36 -0.00134 -0.00178 0.00372
O37 0.00623 0.00830 -0.01636
O38 -0.00124 -0.00118 -0.00578
Zn1 -0.00577 -0.00258 0.01979
Zn2 0.00091 -0.00173 0.00503
Sb1 -0.00294 0.00107 -0.00007
Sb2 -0.00125 0.00234 -0.00442
Sb3 -0.00445 0.00312 0.00249
Sb4 -0.00095 0.00167 -0.00112
Sb5 0.00066 0.00151 0.00230
Sb6 0.00425 0.00271 -0.00238
Sb7 -0.00318 -0.00098 0.00105
Sb8 0.00226 -0.00376 -0.00588
Sb9 0.00577 0.00489 0.01231
Sb10 0.00395 0.00374 0.00740
Sb11 0.00026 0.00143 0.00701
Sb12 -0.11499 -0.07766 -0.18625
Sb13 0.00032 -0.00221 0.00085
Sb14 0.00187 -0.00195 0.00126
Sb15 0.01005 -0.00159 -0.00130
Sb16 -0.00436 0.00152 0.00164
Sb17 0.00920 -0.03467 -0.02744
Sb18 0.00828 0.01179 -0.00789
Sb19 -0.00048 -0.00399 0.00062
Sb20 -0.00061 0.00178 -0.00638
Sb21 0.00001 -0.00154 0.00418
Sb22 -0.01229 0.01640 0.01943
Sb23 0.00374 -0.02213 0.01152
Sb24 -0.00023 -0.00047 -0.02371

Sb12 moved by -0.00375 -0.00517 -0.01357
O1 0.00434 0.00059 0.00243
O2 -0.00343 0.00099 -0.00004
O3 0.00309 0.00254 0.00859
O4 0.00423 -0.01004 0.00119
O5 -0.00293 -0.00052 -0.00097
O6 0.00069 0.00140 -0.00045
O7 -0.00072 0.00212 -0.00315
O8 0.00072 0.00001 -0.00194
O9 0.00160 0.00015 -0.00027
O10 0.00029 0.00440 -0.00049
O11 0.00071 0.00079 -0.00102
O12 -0.00100 0.00102 -0.00227
O13 -0.00426 0.00779 0.00238
O14 0.00146 -0.00066 0.00443
O15 -0.00070 0.00022 0.00661
O16 -0.00729 0.01683 -0.10267
O17 0.00282 0.00074 0.00317
O18 0.00015 0.00106 0.00003
O19 -0.10848 -0.05473 -0.05259
O20 0.00042 0.00172 0.00113
O21 0.00084 -0.00036 0.00166
O22 -0.00215 -0.00257 -0.00855
O23 -0.00001 0.00039 0.00100
O24 0.00001 0.00057 0.00038
O25 0.00183 0.00158 0.00217
O26 0.00006 -0.00046 0.00172
O27 -0.00096 0.00120 0.00107
O28 -0.00992 0.00165 -0.00861
O29 -0.00136 -0.00279 0.00082
O30 -0.00184 0.00004 0.00640
O31 -0.00180 0.00087 0.00101
O32 0.00394 -0.00321 0.00435
O33 0.00203 -0.00223 -0.00309
O34 0.03029 -0.06805 -0.04644
O35 0.00219 0.00743 -0.00121
O36 -0.00042 0.00122 -0.00463
O37 -0.00662 -0.00798 0.01622
O38 0.00041 -0.00054 0.00853
Zn1 0.00381 0.00170 -0.01504
Zn2 -0.00296 -0.00362 -0.00239
Sb1 0.00086 0.00181 0.00574
Sb2 0.00254 -0.00588 -0.00039
Sb3 0.00731 -0.00358 -0.00106
Sb4 0.00381 0.00082 0.00551
Sb5 0.00199 -0.00108 -0.01015
Sb6 0.00010 -0.00156 0.00025
Sb7 -0.00210 0.00130 -0.00759
Sb8 0.00131 0.00236 0.00758
Sb9 -0.01044 -0.00106 -0.00909
Sb10 -0.00538 -0.00771 -0.00017
Sb11 -0.00168 0.00219 -0.00689
Sb12 0.10941 0.08468 0.18313
Sb13 -0.00230 -0.00293 -0.00155
Sb14 0.00103 -0.00002 -0.00049
Sb15 -0.00727 0.00286 -0.00409
Sb16 0.00137 0.00098 -0.00205
Sb17 -0.01515 0.03466 0.03140
Sb18 -0.00614 -0.00716 0.00186
Sb19 0.00097 -0.00146 -0.00199
Sb20 0.00345 -0.00171 0.00264
Sb21 0.00142 0.00030 -0.00533
Sb22 0.00699 -0.01725 -0.02104
Sb23 -0.00474 0.02107 -0.00920
Sb24 0.00353 -0.00290 0.02351

Sb13 moved by 0.01500 0.00001 0.00000
O1 -0.00212 0.00006 -0.00125
O2 0.00229 0.00105 -0.00717
O3 0.00241 0.00148 0.00677
O4 0.00237 -0.00191 -0.00066
O5 -0.00204 -0.00036 -0.00071
O6 0.00941 0.00947 0.00943
O7 0.00036 -0.00008 -0.00243
O8 0.00482 0.00349 -0.01375
O9 -0.00131 0.00011 -0.00236
O10 0.00331 -0.00941 0.01213
O11 0.00224 -0.00044 0.00116
O12 0.00107 0.00166 -0.00184
O13 -0.00217 0.00025 -0.00229
O14 0.00105 -0.00117 0.00237
O15 -0.00515 -0.00232 0.00654
O16 -0.00135 0.00035 -0.00091
O17 0.04227 0.01151 0.04465
O18 -0.00119 -0.00215 -0.00100
O19 -0.00308 -0.00208 0.00136
O20 0.00088 -0.00364 -0.00259
O21 0.00212 0.00191 0.00207
O22 -0.00084 -0.00105 -0.00153
O23 -0.00390 -0.00628 -0.00187
O24 0.18663 0.00666 -0.01222
O25 0.00274 0.00200 0.00089
O26 0.01869 0.01793 0.00228
O27 0.00513 -0.00062 -0.00244
O28 -0.00978 -0.00473 -0.00236
O29 -0.00462 -0.00332 -0.00315
O30 0.00526 -0.00142 0.00089
O31 0.00492 0.00241 -0.00027
O32 -0.00186 -0.00242 0.00245
O33 -0.00725 0.00633 -0.00056
O34 0.00063 -0.00004 0.00054
O35 0.00178 0.00077 -0.00216
O36 0.00123 -0.00120 -0.00303
O37 -0.00224 0.00175 -0.00144
O38 -0.00147 -0.00032 0.00078
Zn1 -0.00414 -0.00122 0.00253
Zn2 0.00060 -0.00097 -0.00002
Sb1 -0.00143 0.00213 0.00494
Sb2 0.02820 -0.00489 -0.03952
Sb3 0.00079 -0.00053 0.00100
Sb4 0.00139 0.00008 0.00340
Sb5 0.00874 0.00769 -0.01618
Sb6 -0.01179 0.00124 -0.00213
Sb7 0.00492 -0.00309 0.01358
Sb8 0.01103 -0.00380 0.01305
Sb9 -0.00020 0.00237 -0.00251
Sb10 0.00009 -0.00101 0.00195
Sb11 0.00040 0.00319 -0.00064
Sb12 0.00295 0.00183 0.00201
Sb13 -0.30311 -0.03799 -0.02767
Sb14 0.00333 -0.00163 0.00093
Sb15 0.00388 -0.01149 -0.00066
Sb16 -0.01131 0.00200 0.00193
Sb17 -0.00025 -0.00139 0.00039
Sb18 0.00404 0.00917 0.00384
Sb19 0.00594 0.01789 0.01906
Sb20 -0.00717 -0.00540 0.00033
Sb21 -0.00391 -0.00012 -0.00654
Sb22 -0.00149 -0.00378 0.00161
Sb23 0.01186 -0.00254 0.00170
Sb24 0.00541 0.00803 -0.00268

Sb13 moved by -0.01500 -0.00001 0.00000
O1 0.00400 0.00009 0.00396
O2 -0.00005 -0.00030 0.00128
O3 0.00144 0.00282 -0.00314
O4 0.00173 -0.00062 -0.00481
O5 -0.00277 -0.00065 -0.00051
O6 -0.00897 -0.01007 -0.00812
O7 -0.00051 0.00073 -0.00055
O8 -0.00775 -0.00350 0.01392
O9 0.00013 0.00073 -0.00177
O10 -0.00456 0.00962 -0.01058
O11 -0.00194 -0.00084 -0.00080
O12 -0.00118 -0.00005 0.00026
O13 -0.00162 0.00082 -0.00230
O14 0.00094 -0.00110 -0.00168
O15 0.00295 0.00156 -0.00457
O16 -0.00038 -0.00085 -0.00089
O17 -0.03754 -0.00902 -0.04267
O18 -0.00080 -0.00002 -0.00229
O19 0.00250 0.00057 -0.00191
O20 -0.00548 0.00582 0.00455
O21 -0.00186 -0.00181 0.00005
O22 0.00387 -0.00101 0.00251
O23 0.00335 0.00173 0.00542
O24 -0.20591 -0.00555 0.01672
O25 0.00081 0.00314 0.00176
O26 -0.02200 -0.01496 -0.00053
O27 -0.00555 0.00254 0.00294
O28 0.00650 0.00829 0.00187
O29 0.00142 -0.00023 0.00240
O30 -0.00108 0.00132 0.00105
O31 0.00004 -0.00215 0.00393
O32 0.00083 -0.00169 -0.00058
O33 0.00670 -0.00494 0.00137
O34 0.00311 -0.00263 0.00013
O35 0.00266 0.00949 -0.00508
O36 -0.00297 0.00062 0.00214
O37 0.00189 -0.00125 0.00130
O38 0.00062 -0.00141 0.00191
Zn1 0.00210 0.00041 0.00233
Zn2 -0.00263 -0.00430 0.00269
Sb1 -0.00070 0.00073 0.00077
Sb2 -0.02760 0.00153 0.03517
Sb3 0.00215 0.00006 0.00048
Sb4 0.00144 0.00241 0.00107
Sb5 -0.00609 -0.00706 0.00811
Sb6 0.01621 -0.00005 -0.00001
Sb7 -0.00994 0.00331 -0.02010
Sb8 -0.00756 0.00233 -0.01125
Sb9 -0.00453 0.00146 0.00559
Sb10 -0.00158 -0.00302 0.00531
Sb11 -0.00179 0.00040 0.00083
Sb12 -0.00279 0.00226 0.00055
Sb13 0.32027 0.03084 0.02438
Sb14 -0.00040 -0.00035 -0.00012
Sb15 -0.00130 0.01291 -0.00484
Sb16 0.00836 0.00035 -0.00242
Sb17 -0.00569 0.00102 0.00388
Sb18 -0.00193 -0.00422 -0.00991
Sb19 -0.00519 -0.02343 -0.02055
Sb20 0.01013 0.00544 -0.00421
Sb21 0.00526 -0.00105 0.00562
Sb22 -0.00400 0.00326 -0.00297
Sb23 -0.01280 0.00096 0.00070
Sb24 -0.00200 -0.01141 0.00216

Sb13 moved by 0.00133 0.01494 0.00001
O1 -0.00020 0.00031 0.00298
O2 0.00053 0.00179 -0.00304
O3 0.00223 0.00242 0.00520
O4 0.00206 0.00097 -0.00959
O5 -0.00199 -0.00038 -0.00212
O6 0.00407 -0.00128 -0.00447
O7 -0.00016 0.00029 -0.00095
O8 0.00108 0.00729 0.00007
O9 -0.00063 -0.00048 -0.00241
O10 -0.00208 0.00379 0.00026
O11 0.00062 -0.00048 0.00169
O12 0.00009 0.00108 -0.00042
O13 -0.00252 0.00009 -0.00213
O14 0.00127 -0.00520 -0.00171
O15 -0.00340 -0.00177 0.00602
O16 -0.00035 -0.00076 -0.00048
O17 0.01831 0.03842 0.03348
O18 -0.00068 -0.00271 -0.00106
O19 -0.00252 -0.00131 0.00169
O20 -0.00475 -0.00393 -0.00255
O21 -0.00898 -0.01828 -0.00808
O22 0.00030 -0.00114 -0.00164
O23 -0.00481 -0.00204 -0.00356
O24 0.02452 0.01895 -0.00381
O25 0.00287 0.00798 -0.00138
O26 0.01060 0.20673 0.00301
O27 -0.00057 0.00259 -0.00250
O28 0.00109 0.00583 0.00047
O29 -0.00515 -0.00523 -0.00490
O30 0.00948 -0.00448 0.00232
O31 0.00553 -0.00331 0.00027
O32 0.00914 -0.00649 -0.00469
O33 0.00642 0.00281 0.00503
O34 0.00254 -0.00260 -0.00046
O35 -0.00089 0.00230 -0.00255
O36 -0.00226 -0.00028 -0.00414
O37 0.00089 -0.00279 -0.00072
O38 0.00191 -0.00277 0.00219
Zn1 -0.00169 -0.00280 0.00158
Zn2 -0.00099 0.00340 0.00262
Sb1 -0.00030 0.00102 0.00632
Sb2 -0.00799 -0.00602 0.00636
Sb3 0.00203 0.00054 -0.00005
Sb4 0.00144 0.00180 0.00050
Sb5 0.00566 0.00210 -0.01194
Sb6 0.00297 -0.00150 -0.00293
Sb7 -0.00240 -0.00444 -0.00843
Sb8 0.00029 -0.00998 0.00052
Sb9 -0.00174 0.00286 -0.00202
Sb10 -0.00142 -0.00074 0.00475
Sb11 -0.00163 0.00509 -0.00281
Sb12 -0.00003 0.00470 0.00084
Sb13 -0.06319 -0.31841 -0.04291
Sb14 0.00168 -0.00237 0.00210
Sb15 -0.00934 0.04431 -0.00762
Sb16 -0.00540 0.02488 0.00325
Sb17 -0.00387 0.00020 0.00515
Sb18 0.00741 0.00731 0.00248
Sb19 0.02322 0.00294 0.03089
Sb20 0.00094 0.00639 0.00467
Sb21 -0.00053 0.00330 0.01539
Sb22 -0.00745 0.00343 -0.00011
Sb23 -0.00846 -0.00202 0.00008
Sb24 0.00719 -0.00192 -0.00398

Sb13 moved by -0.00133 -0.01494 -0.00001
O1 0.00209 -0.00017 -0.00030
O2 0.00175 -0.00106 -0.00289
O3 0.00159 0.00191 -0.00166
O4 0.00204 -0.00354 0.00421
O5 -0.00282 -0.00063 0.00090
O6 -0.00333 0.00095 0.00588
O7 0.00001 0.00035 -0.00200
O8 -0.00416 -0.00745 0.00030
O9 -0.00054 0.00130 -0.00169
O10 0.00085 -0.00377 0.00148
O11 -0.00030 -0.00085 -0.00133
O12 -0.00017 0.00053 -0.00111
O13 -0.00129 0.00098 -0.00244
O14 0.00071 0.00295 0.00245
O15 0.00122 0.00106 -0.00415
O16 -0.00138 0.00025 -0.00133
O17 -0.01358 -0.03555 -0.03058
O18 -0.00131 0.00059 -0.00223
O19 0.00194 -0.00021 -0.00225
O20 0.00006 0.00615 0.00431
O21 0.00915 0.01817 0.01006
O22 0.00272 -0.00088 0.00262
O23 0.00423 -0.00235 0.00715
O24 -0.02433 -0.01887 0.00508
O25 0.00067 -0.00293 0.00408
O26 -0.01373 -0.22650 -0.00112
O27 0.00018 -0.00069 0.00299
O28 -0.00443 -0.00240 -0.00097
O29 0.00198 0.00169 0.00420
O30 -0.00497 0.00427 -0.00036
O31 -0.00043 0.00357 0.00325
O32 -0.01036 0.00234 0.00664
O33 -0.00701 -0.00168 -0.00423
O34 0.00121 -0.00007 0.00112
O35 0.00519 0.00820 -0.00469
O36 0.00047 -0.00027 0.00320
O37 -0.00123 0.00322 0.00056
O38 -0.00270 0.00104 0.00052
Zn1 -0.00034 0.00202 0.00330
Zn2 -0.00102 -0.00873 0.00002
Sb1 -0.00182 0.00183 -0.00061
Sb2 0.00937 0.00236 -0.01160
Sb3 0.00092 -0.00102 0.00147
Sb4 0.00137 0.00070 0.00400
Sb5 -0.00302 -0.00181 0.00408
Sb6 0.00139 0.00271 0.00072
Sb7 -0.00265 0.00456 0.00217
Sb8 0.00308 0.00861 0.00100
Sb9 -0.00298 0.00095 0.00518
Sb10 -0.00005 -0.00331 0.00247
Sb11 0.00015 -0.00148 0.00287
Sb12 0.00020 -0.00060 0.00174
Sb13 0.06034 0.33568 0.04207
Sb14 0.00124 0.00044 -0.00129
Sb15 0.01244 -0.04359 0.00234
Sb16 0.00215 -0.02214 -0.00346
Sb17 -0.00207 -0.00058 -0.00091
Sb18 -0.00509 -0.00259 -0.00849
Sb19 -0.02299 -0.00820 -0.03265
Sb20 0.00189 -0.00641 -0.00830
Sb21 0.00195 -0.00448 -0.01653
Sb22 0.00181 -0.00399 -0.00116
Sb23 0.00758 0.00064 0.00243
Sb24 -0.00382 -0.00124 0.00351

Sb13 moved by 0.00375 0.00517 0.01357
O1 -0.00277 0.00034 -0.00823
O2 -0.00008 0.00449 -0.01434
O3 0.00549 0.00289 0.00432
O4 0.00379 -0.00131 -0.01013
O5 -0.00095 -0.00134 -0.00428
O6 0.00718 -0.00519 -0.00436
O7 -0.00084 -0.00023 -0.00469
O8 -0.00560 0.00631 -0.01800
O9 -0.00185 -0.00186 -0.00403
O10 0.00251 0.00266 0.00073
O11 -0.00030 0.00629 -0.00195
O12 -0.00170 0.00461 -0.00599
O13 -0.00301 0.00027 -0.00382
O14 0.00216 -0.00782 -0.00385
O15 -0.00678 -0.00186 0.00606
O16 -0.00025 -0.00022 -0.00398
O17 0.04594 0.03919 0.14919
O18 -0.00081 -0.00096 -0.00205
O19 -0.00021 -0.00013 -0.00061
O20 -0.00249 -0.00366 0.00232
O21 -0.00100 -0.00495 0.00083
O22 -0.00070 -0.00192 -0.00392
O23 -0.00373 -0.00749 0.00049
O24 0.02858 0.00732 0.01843
O25 -0.00734 -0.00031 -0.00450
O26 0.00906 0.07972 0.01926
O27 0.00153 -0.00466 -0.00431
O28 -0.00139 0.00454 0.00223
O29 -0.00792 -0.00624 -0.00667
O30 0.00529 -0.00235 0.00378
O31 0.00482 -0.00173 0.00416
O32 0.00236 -0.00271 0.00266
O33 -0.00254 0.00727 0.00634
O34 0.00170 -0.00080 -0.00131
O35 0.00159 0.00429 -0.00128
O36 -0.00211 -0.00205 -0.00649
O37 0.00022 0.00099 0.00046
O38 0.00009 -0.00172 0.00368
Zn1 -0.00605 -0.00239 0.00951
Zn2 -0.00121 -0.00002 -0.00038
Sb1 -0.00075 0.00310 0.01122
Sb2 -0.01647 -0.00209 0.00080
Sb3 0.00288 -0.00044 0.00459
Sb4 0.00347 -0.00401 0.01159
Sb5 0.00064 0.00164 -0.01586
Sb6 -0.00738 -0.00606 0.01427
Sb7 0.02809 -0.01827 0.02545
Sb8 0.01867 -0.00583 0.00677
Sb9 -0.00168 0.00093 0.00088
Sb10 -0.00084 -0.00073 0.00806
Sb11 0.00078 0.00465 -0.00152
Sb12 0.00045 0.00125 0.00318
Sb13 -0.11217 -0.15757 -0.21233
Sb14 0.00499 0.00133 0.00547
Sb15 -0.00189 0.00320 -0.00567
Sb16 -0.00631 0.01051 -0.00583
Sb17 -0.00319 -0.00006 0.00806
Sb18 0.00675 0.01121 0.00384
Sb19 0.03420 0.03499 0.01912
Sb20 0.00079 0.00935 0.00322
Sb21 -0.00858 0.01496 0.01123
Sb22 -0.00452 0.00055 -0.00425
Sb23 0.00055 -0.00442 -0.00495
Sb24 0.00086 -0.00540 -0.00264

Sb13 moved by -0.00375 -0.00517 -0.01357
O1 0.00476 -0.00019 0.01098
O2 0.00238 -0.00378 0.00846
O3 -0.00171 0.00143 -0.00085
O4 0.00030 -0.00124 0.00469
O5 -0.00385 0.00031 0.00305
O6 -0.00634 0.00464 0.00571
O7 0.00068 0.00088 0.00169
O8 0.00238 -0.00619 0.01782
O9 0.00068 0.00271 -0.00010
O10 -0.00366 -0.00255 0.00108
O11 0.00066 -0.00752 0.00233
O12 0.00159 -0.00297 0.00435
O13 -0.00081 0.00081 -0.00077
O14 -0.00019 0.00563 0.00457
O15 0.00472 0.00118 -0.00434
O16 -0.00149 -0.00031 0.00220
O17 -0.04638 -0.03893 -0.16229
O18 -0.00119 -0.00115 -0.00127
O19 -0.00041 -0.00139 0.00008
O20 -0.00216 0.00577 -0.00034
O21 0.00125 0.00504 0.00128
O22 0.00371 -0.00013 0.00491
O23 0.00313 0.00293 0.00317
O24 -0.02820 -0.00718 -0.01706
O25 0.01096 0.00545 0.00718
O26 -0.01222 -0.07904 -0.01669
O27 -0.00194 0.00663 0.00480
O28 -0.00194 -0.00106 -0.00268
O29 0.00478 0.00273 0.00597
O30 -0.00105 0.00225 -0.00187
O31 0.00020 0.00201 -0.00046
O32 -0.00344 -0.00142 -0.00078
O33 0.00201 -0.00593 -0.00536
O34 0.00204 -0.00188 0.00200
O35 0.00282 0.00619 -0.00599
O36 0.00033 0.00144 0.00557
O37 -0.00058 -0.00052 -0.00058
O38 -0.00091 0.00000 -0.00103
Zn1 0.00410 0.00163 -0.00470
Zn2 -0.00083 -0.00534 0.00311
Sb1 -0.00138 -0.00024 -0.00551
Sb2 0.01766 -0.00161 -0.00615
Sb3 0.00010 -0.00003 -0.00309
Sb4 -0.00066 0.00647 -0.00712
Sb5 0.00189 -0.00132 0.00824
Sb6 0.01143 0.00714 -0.01619
Sb7 -0.03364 0.01873 -0.03221
Sb8 -0.01478 0.00433 -0.00520
Sb9 -0.00308 0.00287 0.00236
Sb10 -0.00063 -0.00332 -0.00082
Sb11 -0.00222 -0.00109 0.00175
Sb12 -0.00026 0.00286 -0.00064
Sb13 0.11483 0.15641 0.22750
Sb14 -0.00211 -0.00328 -0.00466
Sb15 0.00460 -0.00175 0.00008
Sb16 0.00330 -0.00809 0.00526
Sb17 -0.00274 -0.00029 -0.00383
Sb18 -0.00448 -0.00627 -0.00992
Sb19 -0.03426 -0.04101 -0.02067
Sb20 0.00207 -0.00915 -0.00703
Sb21 0.01012 -0.01637 -0.01233
Sb22 -0.00103 -0.00110 0.00291
Sb23 -0.00149 0.00295 0.00739
Sb24 0.00254 0.00217 0.00203

Sb14 moved by 0.01500 0.00001 0.00000
O1 0.00682 -0.00358 0.00452
O2 -0.00321 -0.00055 0.00147
O3 0.00055 0.00264 0.00375
O4 -0.00465 0.00026 -0.00070
O5 0.12157 -0.02953 -0.12985
O6 0.00272 0.00087 0.00128
O7 -0.00372 0.00850 -0.00145
O8 -0.00183 0.00004 -0.00076
O9 0.03780 0.00722 0.00656
O10 0.00076 0.00028 0.00098
O11 0.00155 -0.00147 0.00091
O12 -0.00095 -0.00088 -0.00135
O13 -0.01064 -0.00278 -0.00058
O14 -0.00436 -0.00021 0.00390
O15 0.00208 0.00026 0.00352
O16 -0.00355 0.00241 -0.00167
O17 -0.00679 -0.00148 -0.00199
O18 0.00108 -0.00636 0.00066
O19 0.00110 -0.00027 -0.00208
O20 -0.00369 0.00111 0.00214
O21 -0.00145 0.00015 0.00041
O22 -0.01090 0.00004 0.00059
O23 -0.00099 -0.00161 0.00201
O24 0.00112 -0.00111 -0.00182
O25 0.01978 -0.01080 -0.00404
O26 -0.00583 0.00251 -0.00074
O27 -0.01528 0.00238 0.00184
O28 0.00003 0.00219 0.00055
O29 0.07541 -0.04536 0.03917
O30 0.00509 0.00253 0.00371
O31 0.00499 -0.00006 0.00450
O32 -0.00143 -0.00197 0.00296
O33 -0.00108 0.00105 0.00111
O34 0.00019 0.00315 -0.00407
O35 0.00148 0.00615 -0.00268
O36 -0.00299 -0.00047 0.00567
O37 0.00073 -0.00050 -0.00013
O38 0.00446 -0.00264 0.00618
Zn1 0.00488 -0.00285 0.00169
Zn2 -0.00039 -0.00137 -0.00202
Sb1 0.03807 -0.00598 -0.02302
Sb2 -0.00243 -0.00170 -0.00004
Sb3 0.00847 -0.00477 0.00271
Sb4 0.00143 0.00612 -0.00017
Sb5 0.00217 -0.00182 -0.00705
Sb6 0.00018 -0.00043 -0.00210
Sb7 0.00523 0.02167 -0.00645
Sb8 0.00304 -0.00159 0.00034
Sb9 -0.01094 -0.00284 -0.00120
Sb10 0.02247 0.01451 0.00962
Sb11 -0.04045 -0.01039 -0.02226
Sb12 0.00089 -0.00019 0.00238
Sb13 0.00089 -0.00251 0.00305
Sb14 -0.30099 0.07583 0.08452
Sb15 0.00435 -0.00020 -0.00273
Sb16 -0.00151 0.00194 0.00013
Sb17 0.00803 -0.00684 0.01040
Sb18 0.00585 0.00198 -0.00283
Sb19 0.03646 -0.00871 0.02833
Sb20 -0.00220 0.00091 -0.01028
Sb21 0.01987 -0.00092 -0.00727
Sb22 -0.00673 0.00078 -0.00071
Sb23 -0.00165 -0.00100 -0.00089
Sb24 -0.00101 -0.00173 0.00138

Sb14 moved by -0.01500 -0.00001 0.00000
O1 -0.00483 0.00373 -0.00179
O2 0.00549 0.00123 -0.00729
O3 0.00321 0.00166 -0.00023
O4 0.00876 -0.00283 -0.00477
O5 -0.12265 0.02745 0.12118
O6 -0.00216 -0.00140 0.00007
O7 0.00359 -0.00784 -0.00151
O8 -0.00129 -0.00008 0.00090
O9 -0.03974 -0.00819 -0.01092
O10 -0.00203 -0.00013 0.00068
O11 -0.00123 0.00015 -0.00055
O12 0.00086 0.00248 -0.00022
O13 0.00680 0.00381 -0.00400
O14 0.00627 -0.00194 -0.00312
O15 -0.00425 -0.00096 -0.00161
O16 0.00183 -0.00299 -0.00010
O17 0.01159 0.00406 0.00477
O18 -0.00314 0.00411 -0.00399
O19 -0.00172 -0.00126 0.00153
O20 -0.00094 0.00109 -0.00022
O21 0.00174 0.00002 0.00170
O22 0.01403 -0.00209 0.00049
O23 0.00047 -0.00286 0.00164
O24 -0.00161 0.00109 0.00305
O25 -0.01470 0.01651 0.00724
O26 0.00239 -0.00052 0.00241
O27 0.01491 -0.00038 -0.00136
O28 -0.00331 0.00134 -0.00103
O29 -0.07622 0.03865 -0.03710
O30 -0.00079 -0.00270 -0.00171
O31 0.00002 0.00033 -0.00086
O32 0.00023 -0.00214 -0.00104
O33 0.00053 0.00020 -0.00025
O34 0.00360 -0.00595 0.00484
O35 0.00292 0.00427 -0.00459
O36 0.00135 -0.00009 -0.00658
O37 -0.00109 0.00097 0.00003
O38 -0.00532 0.00089 -0.00338
Zn1 -0.00686 0.00215 0.00316
Zn2 -0.00160 -0.00399 0.00469
Sb1 -0.04001 0.00875 0.02823
Sb2 0.00372 -0.00188 -0.00482
Sb3 -0.00552 0.00428 -0.00123
Sb4 0.00132 -0.00358 0.00463
Sb5 0.00054 0.00227 -0.00080
Sb6 0.00416 0.00166 0.00002
Sb7 -0.01045 -0.02112 -0.00007
Sb8 0.00044 0.00022 0.00122
Sb9 0.00628 0.00651 0.00435
Sb10 -0.02365 -0.01853 -0.00232
Sb11 0.03891 0.01431 0.02230
Sb12 -0.00072 0.00436 0.00016
Sb13 -0.00284 -0.00261 -0.00374
Sb14 0.29637 -0.07222 -0.07964
Sb15 -0.00145 0.00141 -0.00268
Sb16 -0.00156 0.00057 -0.00058
Sb17 -0.01401 0.00660 -0.00617
Sb18 -0.00376 0.00279 -0.00338
Sb19 -0.03584 0.00300 -0.02915
Sb20 0.00512 -0.00085 0.00654
Sb21 -0.01850 -0.00048 0.00631
Sb22 0.00119 -0.00129 -0.00071
Sb23 0.00074 -0.00047 0.00328
Sb24 0.00441 -0.00155 -0.00191

Sb14 moved by 0.00133 0.01494 0.00001
O1 -0.00073 -0.00642 0.00423
O2 -0.00318 -0.00173 0.00214
O3 0.00447 0.00101 -0.00047
O4 0.00337 0.00239 -0.00367
O5 -0.02538 0.02916 0.02109
O6 0.00087 0.00076 0.00049
O7 -0.00140 0.00615 -0.00375
O8 0.00013 -0.00017 -0.00259
O9 0.02523 0.10621 0.00901
O10 -0.00093 -0.00053 -0.00081
O11 0.00068 -0.00467 0.00124
O12 -0.00111 -0.00336 -0.00210
O13 -0.00925 -0.00514 -0.00074
O14 -0.00805 0.00086 0.00589
O15 0.00221 -0.00519 -0.00001
O16 -0.00126 0.00078 0.00080
O17 -0.00493 0.00442 -0.00762
O18 -0.00278 -0.01935 -0.00331
O19 -0.00043 -0.00177 0.00057
O20 -0.00151 0.00080 0.00225
O21 -0.00005 0.00049 0.00107
O22 0.00149 -0.00005 0.00185
O23 -0.00036 -0.00100 0.00098
O24 0.00094 0.00080 -0.00048
O25 -0.02081 -0.00009 -0.01995
O26 -0.00128 0.00197 0.00077
O27 -0.00086 0.00505 0.00191
O28 -0.00114 0.00176 -0.00029
O29 -0.03229 0.07368 -0.02582
O30 0.00777 -0.00426 0.00985
O31 0.00561 -0.00054 0.00541
O32 -0.00153 -0.00095 0.00231
O33 -0.00063 0.00079 0.00093
O34 0.00162 -0.00174 0.00116
O35 0.00225 0.00074 -0.00371
O36 -0.00082 -0.00111 0.00226
O37 -0.00057 0.00201 0.00131
O38 -0.00292 -0.00778 0.01561
Zn1 -0.00037 -0.00122 0.00111
Zn2 0.00350 0.00062 -0.00287
Sb1 0.00808 -0.00516 0.00057
Sb2 0.00000 -0.00219 -0.00033
Sb3 0.00399 0.00043 0.00419
Sb4 0.00371 0.00747 -0.00480
Sb5 -0.00245 0.00452 0.00130
Sb6 0.00044 0.00541 0.00340
Sb7 0.01153 0.02720 -0.00147
Sb8 0.00143 -0.00196 0.00184
Sb9 -0.00972 0.02396 -0.00045
Sb10 0.03065 0.02446 0.01161
Sb11 -0.02230 0.07443 -0.03299
Sb12 0.00027 0.00313 -0.00022
Sb13 -0.00146 -0.00392 0.00319
Sb14 0.05036 -0.27948 0.02060
Sb15 0.00267 0.00067 -0.00302
Sb16 -0.00628 0.00349 -0.00188
Sb17 -0.00293 -0.00197 0.00186
Sb18 0.00145 0.00225 -0.00453
Sb19 -0.00622 -0.04390 0.00331
Sb20 -0.00043 0.00008 -0.00544
Sb21 0.00653 -0.01032 -0.00194
Sb22 -0.00579 0.00221 -0.00892
Sb23 -0.00059 -0.00343 -0.00134
Sb24 0.00144 -0.00074 -0.00057

Sb14 moved by -0.00133 -0.01494 -0.00001
O1 0.00255 0.00653 -0.00148
O2 0.00542 0.00244 -0.00796
O3 -0.00058 0.00332 0.00391
O4 0.00070 -0.00490 -0.00171
O5 0.01984 -0.02983 -0.02108
O6 -0.00031 -0.00131 0.00084
O7 0.00128 -0.00567 0.00082
O8 -0.00331 0.00013 0.00277
O9 -0.03161 -0.11670 -0.01458
O10 -0.00032 0.00068 0.00250
O11 -0.00037 0.00337 -0.00085
O12 0.00100 0.00496 0.00054
O13 0.00552 0.00622 -0.00385
O14 0.01009 -0.00310 -0.00519
O15 -0.00432 0.00445 0.00184
O16 -0.00046 -0.00124 -0.00257
O17 0.00966 -0.00180 0.01037
O18 0.00081 0.01706 0.00002
O19 -0.00014 0.00026 -0.00109
O20 -0.00318 0.00141 -0.00039
O21 0.00032 -0.00034 0.00104
O22 0.00159 -0.00200 -0.00093
O23 -0.00016 -0.00351 0.00266
O24 -0.00140 -0.00082 0.00170
O25 0.02460 0.00595 0.02265
O26 -0.00220 0.00004 0.00091
O27 0.00045 -0.00307 -0.00139
O28 -0.00212 0.00176 -0.00016
O29 0.03171 -0.07953 0.02750
O30 -0.00356 0.00411 -0.00802
O31 -0.00065 0.00081 -0.00184
O32 0.00036 -0.00320 -0.00039
O33 0.00006 0.00047 -0.00007
O34 0.00212 -0.00088 -0.00051
O35 0.00218 0.00965 -0.00360
O36 -0.00090 0.00057 -0.00328
O37 0.00023 -0.00157 -0.00145
O38 0.00208 0.00610 -0.01305
Zn1 -0.00163 0.00037 0.00368
Zn2 -0.00557 -0.00595 0.00558
Sb1 -0.01064 0.00812 0.00525
Sb2 0.00128 -0.00134 -0.00452
Sb3 -0.00106 -0.00082 -0.00276
Sb4 -0.00083 -0.00498 0.00916
Sb5 0.00505 -0.00407 -0.00905
Sb6 0.00393 -0.00420 -0.00556
Sb7 -0.01659 -0.02673 -0.00489
Sb8 0.00209 0.00062 -0.00028
Sb9 0.00487 -0.01993 0.00360
Sb10 -0.03237 -0.02863 -0.00446
Sb11 0.02144 -0.07217 0.03398
Sb12 -0.00012 0.00093 0.00276
Sb13 -0.00051 -0.00122 -0.00388
Sb14 -0.04447 0.29156 -0.02263
Sb15 0.00024 0.00055 -0.00239
Sb16 0.00328 -0.00100 0.00150
Sb17 -0.00298 0.00152 0.00243
Sb18 0.00071 0.00251 -0.00153
Sb19 0.00660 0.03822 -0.00470
Sb20 0.00340 -0.00006 0.00177
Sb21 -0.00501 0.00915 0.00086
Sb22 0.00030 -0.00275 0.00769
Sb23 -0.00033 0.00200 0.00375
Sb24 0.00193 -0.00254 0.00002

Sb14 moved by 0.00375 0.00517 0.01357
O1 0.00153 -0.00169 0.00803
O2 -0.00394 -0.00077 0.00605
O3 0.00304 0.00231 0.00289
O4 0.00284 0.00020 0.00556
O5 -0.08800 0.03452 0.14661
O6 -0.00148 -0.00200 -0.00354
O7 0.00262 -0.00760 -0.00010
O8 0.00039 -0.00056 -0.00353
O9 0.02610 0.04695 0.02630
O10 -0.00243 -0.00100 -0.00221
O11 -0.00031 -0.00430 -0.00014
O12 0.00003 -0.00161 0.00047
O13 -0.00520 -0.00287 -0.00059
O14 -0.00465 0.00054 0.00548
O15 0.00273 -0.00241 0.00244
O16 -0.00274 0.00417 -0.00049
O17 -0.00848 -0.00208 -0.00527
O18 0.00160 -0.01183 0.00011
O19 0.00119 -0.00001 -0.00107
O20 -0.00267 0.00092 -0.00428
O21 -0.00054 0.00143 -0.00011
O22 0.00289 -0.00070 -0.00613
O23 -0.00044 -0.00405 0.00024
O24 0.00252 -0.00186 -0.00381
O25 -0.00323 -0.01204 0.00013
O26 -0.00541 0.00239 -0.00203
O27 -0.01315 0.00301 0.00620
O28 -0.00403 0.00097 -0.00411
O29 0.04128 -0.01863 0.04873
O30 0.00374 0.00297 0.00154
O31 0.00134 0.00023 -0.00269
O32 0.00138 -0.00047 0.00053
O33 0.00126 -0.00098 -0.00519
O34 0.00071 0.00274 -0.00334
O35 0.00260 0.00342 -0.00427
O36 0.00018 0.00068 -0.00488
O37 -0.00064 0.00207 -0.00284
O38 0.00225 -0.00103 0.00543
Zn1 0.00069 -0.00288 -0.00081
Zn2 -0.00092 -0.00150 -0.00155
Sb1 -0.02811 0.00779 0.00597
Sb2 0.00159 0.00143 0.00381
Sb3 0.00304 0.00292 -0.00343
Sb4 0.00189 0.00150 -0.00556
Sb5 -0.00156 0.00240 -0.00223
Sb6 0.00096 0.00821 0.00478
Sb7 0.00969 0.02748 -0.00818
Sb8 0.00132 0.00219 0.00466
Sb9 -0.00636 0.00808 -0.00224
Sb10 0.01591 0.01419 0.00578
Sb11 -0.03111 -0.00137 -0.02890
Sb12 -0.00038 -0.00108 0.00322
Sb13 -0.00025 -0.00153 0.00599
Sb14 0.02232 -0.06784 -0.24334
Sb15 0.00233 -0.00075 -0.00032
Sb16 -0.00144 0.00025 0.00394
Sb17 0.00300 -0.00715 0.00298
Sb18 0.00220 0.00198 0.00304
Sb19 0.04234 -0.01376 0.02789
Sb20 0.00222 -0.00156 0.01007
Sb21 0.00899 -0.00319 -0.00720
Sb22 -0.00309 -0.00135 0.00224
Sb23 -0.00290 -0.00353 0.00950
Sb24 0.00271 -0.00191 0.00377

Sb14 moved by -0.00375 -0.00517 -0.01357
O1 0.00045 0.00182 -0.00525
O2 0.00618 0.00144 -0.01183
O3 0.00076 0.00200 0.00064
O4 0.00125 -0.00273 -0.01102
O5 0.08998 -0.03591 -0.15389
O6 0.00206 0.00147 0.00492
O7 -0.00276 0.00821 -0.00289
O8 -0.00355 0.00052 0.00368
O9 -0.02853 -0.04931 -0.03032
O10 0.00117 0.00116 0.00388
O11 0.00062 0.00302 0.00050
O12 -0.00016 0.00321 -0.00206
O13 0.00137 0.00391 -0.00399
O14 0.00657 -0.00274 -0.00473
O15 -0.00483 0.00166 -0.00054
O16 0.00104 -0.00470 -0.00129
O17 0.01316 0.00466 0.00800
O18 -0.00363 0.00951 -0.00343
O19 -0.00178 -0.00150 0.00051
O20 -0.00201 0.00129 0.00620
O21 0.00082 -0.00126 0.00223
O22 0.00012 -0.00134 0.00711
O23 -0.00008 -0.00044 0.00340
O24 -0.00300 0.00184 0.00504
O25 0.00750 0.01758 0.00288
O26 0.00193 -0.00038 0.00370
O27 0.01271 -0.00099 -0.00564
O28 0.00073 0.00256 0.00361
O29 -0.04300 0.01347 -0.04855
O30 0.00057 -0.00315 0.00050
O31 0.00368 0.00003 0.00636
O32 -0.00252 -0.00362 0.00141
O33 -0.00180 0.00223 0.00599
O34 0.00305 -0.00541 0.00403
O35 0.00181 0.00698 -0.00300
O36 -0.00192 -0.00124 0.00393
O37 0.00028 -0.00156 0.00271
O38 -0.00312 -0.00073 -0.00263
Zn1 -0.00264 0.00209 0.00563
Zn2 -0.00108 -0.00383 0.00419
Sb1 0.02588 -0.00492 -0.00026
Sb2 -0.00034 -0.00499 -0.00866
Sb3 -0.00008 -0.00336 0.00492
Sb4 0.00090 0.00100 0.01001
Sb5 0.00418 -0.00193 -0.00560
Sb6 0.00342 -0.00707 -0.00691
Sb7 -0.01481 -0.02674 0.00168
Sb8 0.00219 -0.00353 -0.00307
Sb9 0.00159 -0.00424 0.00534
Sb10 -0.01718 -0.01816 0.00157
Sb11 0.02962 0.00538 0.02891
Sb12 0.00055 0.00518 -0.00066
Sb13 -0.00170 -0.00360 -0.00667
Sb14 -0.02766 0.07063 0.24846
Sb15 0.00057 0.00196 -0.00509
Sb16 -0.00163 0.00227 -0.00439
Sb17 -0.00902 0.00674 0.00129
Sb18 -0.00004 0.00279 -0.00915
Sb19 -0.04137 0.00778 -0.02894
Sb20 0.00075 0.00165 -0.01392
Sb21 -0.00744 0.00188 0.00609
Sb22 -0.00245 0.00083 -0.00366
Sb23 0.00196 0.00200 -0.00699
Sb24 0.00067 -0.00139 -0.00429

Sb15 moved by 0.01500 0.00001 0.00000
O1 -0.00013 0.00027 -0.00038
O2 0.00193 0.00059 -0.00455
O3 0.00201 0.00188 0.00273
O4 0.00216 -0.00138 -0.00025
O5 -0.00247 -0.00079 -0.00011
O6 -0.00160 -0.00228 0.00155
O7 0.00108 -0.00045 -0.00438
O8 0.00868 -0.00020 0.00063
O9 -0.00210 0.00011 -0.00227
O10 -0.00250 0.00156 0.00187
O11 0.00155 -0.00016 0.00076
O12 0.00108 0.00152 -0.00161
O13 -0.00148 0.00081 -0.00323
O14 0.00252 -0.00252 0.00404
O15 -0.00229 -0.00021 0.00115
O16 -0.00216 0.00143 -0.00355
O17 0.00039 0.00250 -0.00428
O18 -0.00169 -0.00037 -0.00163
O19 -0.00810 -0.00172 0.00258
O20 0.00214 -0.00360 0.00949
O21 0.05203 0.02060 0.04903
O22 0.00182 -0.00171 -0.00014
O23 0.00128 -0.01094 0.00347
O24 -0.00671 0.00108 0.00320
O25 -0.00046 0.00341 -0.00221
O26 0.03938 -0.04833 0.03469
O27 0.00360 0.00280 -0.00314
O28 -0.01825 0.00195 -0.00867
O29 -0.00521 -0.00395 -0.00252
O30 -0.00857 0.00009 -0.00110
O31 -0.00641 -0.00088 0.00589
O32 0.12423 -0.02399 -0.09644
O33 -0.00705 -0.01559 -0.01548
O34 -0.00015 0.00046 0.00027
O35 0.00576 0.00813 -0.00301
O36 0.00252 -0.00133 0.00064
O37 -0.01273 0.00773 -0.00397
O38 -0.00923 0.00356 0.00446
Zn1 -0.00265 0.00038 0.00371
Zn2 -0.00480 -0.01749 -0.01531
Sb1 -0.00247 0.00283 0.00392
Sb2 0.00740 0.00030 -0.00458
Sb3 0.00023 -0.00083 0.00333
Sb4 0.00004 0.00074 0.00194
Sb5 0.00134 0.00114 -0.00511
Sb6 -0.00063 -0.00130 -0.00190
Sb7 -0.00003 -0.00120 0.00076
Sb8 -0.00563 0.01816 0.02036
Sb9 -0.00074 0.00139 0.00124
Sb10 0.00064 -0.00259 0.00336
Sb11 0.00449 0.00178 0.00038
Sb12 0.00915 -0.00063 0.00941
Sb13 0.00165 -0.01381 -0.00042
Sb14 0.00436 -0.00003 0.00020
Sb15 -0.27129 0.04409 0.02763
Sb16 0.01807 0.02626 -0.00010
Sb17 -0.00179 -0.00092 0.00167
Sb18 -0.00741 0.00455 -0.00413
Sb19 0.01188 -0.00622 0.01392
Sb20 0.00224 0.00369 -0.00907
Sb21 -0.01012 0.00129 -0.00426
Sb22 0.01127 -0.00786 -0.00122
Sb23 0.06036 0.01421 -0.00532
Sb24 0.01958 -0.00799 -0.00390

Sb15 moved by -0.01500 -0.00001 0.00000
O1 0.00205 -0.00012 0.00307
O2 0.00034 0.00010 -0.00132
O3 0.00180 0.00244 0.00078
O4 0.00194 -0.00115 -0.00522
O5 -0.00235 -0.00023 -0.00110
O6 0.00216 0.00175 -0.00018
O7 -0.00122 0.00109 0.00138
O8 -0.01174 0.00018 -0.00042
O9 0.00091 0.00075 -0.00186
O10 0.00124 -0.00150 -0.00023
O11 -0.00129 -0.00114 -0.00042
O12 -0.00119 0.00009 0.00003
O13 -0.00232 0.00025 -0.00137
O14 -0.00054 0.00028 -0.00336
O15 0.00013 -0.00051 0.00070
O16 0.00041 -0.00191 0.00171
O17 0.00424 0.00013 0.00693
O18 -0.00031 -0.00177 -0.00167
O19 0.00761 0.00022 -0.00317
O20 -0.00681 0.00580 -0.00750
O21 -0.05371 -0.02302 -0.05029
O22 0.00124 -0.00034 0.00115
O23 -0.00178 0.00635 0.00020
O24 0.00609 -0.00108 -0.00191
O25 0.00410 0.00173 0.00490
O26 -0.04271 0.05226 -0.03408
O27 -0.00399 -0.00081 0.00363
O28 0.01493 0.00153 0.00817
O29 0.00201 0.00042 0.00178
O30 0.01274 -0.00020 0.00305
O31 0.01135 0.00122 -0.00219
O32 -0.11760 0.01810 0.09042
O33 0.00693 0.01691 0.01607
O34 0.00388 -0.00309 0.00039
O35 -0.00133 0.00230 -0.00426
O36 -0.00428 0.00076 -0.00150
O37 0.01232 -0.00717 0.00388
O38 0.00841 -0.00528 -0.00177
Zn1 0.00066 -0.00116 0.00115
Zn2 0.00272 0.01211 0.01791
Sb1 0.00033 0.00002 0.00177
Sb2 -0.00606 -0.00381 -0.00034
Sb3 0.00272 0.00036 -0.00183
Sb4 0.00277 0.00177 0.00254
Sb5 0.00132 -0.00069 -0.00273
Sb6 0.00504 0.00248 -0.00022
Sb7 -0.00521 0.00152 -0.00721
Sb8 0.00900 -0.01927 -0.01853
Sb9 -0.00399 0.00243 0.00195
Sb10 -0.00211 -0.00145 0.00391
Sb11 -0.00588 0.00179 -0.00020
Sb12 -0.00893 0.00464 -0.00674
Sb13 -0.00353 0.00848 -0.00032
Sb14 -0.00144 -0.00195 0.00060
Sb15 0.26708 -0.04077 -0.01997
Sb16 -0.02100 -0.02383 -0.00060
Sb17 -0.00417 0.00053 0.00261
Sb18 0.00951 0.00030 -0.00206
Sb19 -0.01130 0.00081 -0.01528
Sb20 0.00073 -0.00365 0.00522
Sb21 0.01153 -0.00260 0.00337
Sb22 -0.01673 0.00723 -0.00021
Sb23 -0.06043 -0.01544 0.00729
Sb24 -0.01627 0.00482 0.00349

Sb15 moved by 0.00133 0.01494 0.00001
O1 0.00126 0.00028 0.00188
O2 0.00135 -0.00005 -0.00182
O3 0.00172 0.00129 0.00058
O4 0.00235 -0.00190 -0.00012
O5 -0.00282 -0.00106 0.00072
O6 -0.00270 -0.00661 -0.00060
O7 0.00020 -0.00090 -0.00411
O8 0.00191 -0.00187 -0.00983
O9 -0.00052 0.00175 -0.00258
O10 0.00067 0.00173 0.00053
O11 -0.00077 0.00314 0.00134
O12 -0.00040 0.00188 -0.00274
O13 -0.00188 0.00078 -0.00328
O14 0.00141 0.00268 -0.00180
O15 -0.00064 -0.00130 0.00064
O16 -0.00121 -0.00012 -0.00074
O17 0.00771 -0.00056 0.00981
O18 -0.00100 -0.00099 -0.00217
O19 0.00161 0.00026 -0.00102
O20 -0.00287 -0.00795 0.01006
O21 0.02447 0.02640 0.03666
O22 0.00304 -0.00359 0.00410
O23 -0.00079 -0.01535 0.00403
O24 0.00982 -0.00529 -0.00240
O25 0.00296 0.00068 0.00299
O26 -0.05260 0.12642 -0.07312
O27 -0.00088 0.00440 0.00087
O28 -0.00705 0.00364 0.00169
O29 0.00149 0.00157 0.00374
O30 -0.00600 -0.00087 -0.00291
O31 -0.00533 -0.00139 0.00659
O32 0.00641 0.03029 0.00672
O33 -0.01624 0.00505 -0.00647
O34 0.00130 -0.00032 0.00165
O35 0.00529 -0.00342 -0.00606
O36 0.00040 -0.00321 0.00411
O37 -0.00047 0.00594 0.00033
O38 -0.00085 0.00088 -0.00024
Zn1 -0.00039 0.00035 0.00198
Zn2 -0.01025 0.00012 0.01234
Sb1 -0.00127 0.00322 0.00022
Sb2 0.00038 0.00287 0.00285
Sb3 0.00177 -0.00049 0.00388
Sb4 0.00137 -0.00084 0.00051
Sb5 0.00072 0.00637 -0.00312
Sb6 -0.00366 -0.00139 0.00618
Sb7 -0.00536 0.00423 -0.00512
Sb8 0.00679 0.01805 0.01646
Sb9 -0.00293 0.00186 0.00212
Sb10 -0.00071 -0.00184 0.00501
Sb11 0.00081 -0.00124 0.00508
Sb12 -0.00055 -0.00085 0.00095
Sb13 -0.01308 0.04172 -0.01161
Sb14 0.00091 -0.00078 -0.00092
Sb15 0.02427 -0.25019 0.04340
Sb16 0.02710 0.04147 0.00811
Sb17 -0.00314 -0.00001 0.00044
Sb18 -0.00650 0.01781 -0.01127
Sb19 -0.00979 -0.01203 -0.01414
Sb20 0.00673 0.00697 -0.01175
Sb21 0.00097 -0.00746 -0.00841
Sb22 0.00202 -0.00276 -0.00089
Sb23 0.01340 -0.01934 -0.02084
Sb24 0.00003 -0.00815 0.00149

Sb15 moved by -0.00133 -0.01494 -0.00001
O1 0.00067 -0.00013 0.00083
O2 0.00093 0.00075 -0.00405
O3 0.00209 0.00303 0.00295
O4 0.00175 -0.00064 -0.00536
O5 -0.00197 0.00005 -0.00195
O6 0.00332 0.00611 0.00196
O7 -0.00034 0.00155 0.00110
O8 -0.00498 0.00193 0.00985
O9 -0.00067 -0.00089 -0.00156
O10 -0.00189 -0.00154 0.00116
O11 0.00108 -0.00442 -0.00095
O12 0.00030 -0.00026 0.00115
O13 -0.00193 0.00029 -0.00131
O14 0.00056 -0.00490 0.00245
O15 -0.00154 0.00058 0.00124
O16 -0.00052 -0.00041 -0.00105
O17 -0.00299 0.00322 -0.00708
O18 -0.00099 -0.00115 -0.00113
O19 -0.00223 -0.00178 0.00049
O20 -0.00169 0.01017 -0.00814
O21 -0.02670 -0.02797 -0.03748
O22 -0.00003 0.00155 -0.00316
O23 0.00026 0.01086 -0.00038
O24 -0.01033 0.00529 0.00367
O25 0.00069 0.00448 -0.00030
O26 0.04417 -0.11598 0.06895
O27 0.00049 -0.00241 -0.00040
O28 0.00373 -0.00009 -0.00212
O29 -0.00468 -0.00509 -0.00449
O30 0.01022 0.00071 0.00484
O31 0.01036 0.00166 -0.00287
O32 -0.00837 -0.03395 -0.00411
O33 0.01589 -0.00319 0.00725
O34 0.00243 -0.00238 -0.00097
O35 -0.00090 0.01385 -0.00116
O36 -0.00216 0.00265 -0.00505
O37 0.00017 -0.00545 -0.00044
O38 0.00008 -0.00263 0.00289
Zn1 -0.00159 -0.00113 0.00285
Zn2 0.00825 -0.00530 -0.00965
Sb1 -0.00087 -0.00037 0.00552
Sb2 0.00088 -0.00644 -0.00773
Sb3 0.00119 0.00001 -0.00237
Sb4 0.00142 0.00336 0.00395
Sb5 0.00195 -0.00594 -0.00475
Sb6 0.00793 0.00250 -0.00824
Sb7 0.00009 -0.00389 -0.00136
Sb8 -0.00314 -0.01923 -0.01464
Sb9 -0.00180 0.00196 0.00104
Sb10 -0.00076 -0.00219 0.00226
Sb11 -0.00222 0.00481 -0.00485
Sb12 0.00071 0.00498 0.00158
Sb13 0.01082 -0.04638 0.01056
Sb14 0.00200 -0.00121 0.00175
Sb15 -0.01296 0.24329 -0.03992
Sb16 -0.03046 -0.03907 -0.00907
Sb17 -0.00280 -0.00032 0.00384
Sb18 0.00875 -0.01315 0.00525
Sb19 0.01028 0.00651 0.01282
Sb20 -0.00394 -0.00692 0.00800
Sb21 0.00047 0.00609 0.00746
Sb22 -0.00757 0.00227 -0.00050
Sb23 -0.01434 0.01751 0.02300
Sb24 0.00342 0.00478 -0.00206

Sb15 moved by 0.00375 0.00517 0.01357
O1 0.00252 0.00017 -0.00359
O2 0.00084 0.00048 -0.00718
O3 0.00222 0.00187 -0.00061
O4 0.00250 0.00092 -0.00990
O5 -0.00098 -0.00106 -0.00179
O6 0.00014 -0.00276 0.00215
O7 -0.00005 -0.00026 -0.00536
O8 0.00301 -0.00910 -0.00666
O9 -0.00128 0.00089 -0.00388
O10 0.00163 -0.00112 0.00257
O11 0.00130 0.00076 -0.00340
O12 -0.00150 0.00005 -0.00582
O13 -0.00298 -0.00009 -0.00439
O14 0.00186 -0.00164 -0.00451
O15 -0.00038 -0.00065 -0.00151
O16 -0.00217 0.00312 -0.00528
O17 0.00356 0.00064 0.00363
O18 -0.00092 -0.00140 -0.00295
O19 -0.00302 -0.00108 -0.00033
O20 0.00318 -0.00118 0.01291
O21 0.06797 0.05000 0.11699
O22 0.00092 -0.00190 -0.00147
O23 0.00045 -0.01044 0.00442
O24 -0.00463 0.00094 0.00380
O25 0.00104 0.00373 -0.00134
O26 0.02405 -0.04346 0.05103
O27 -0.00122 0.00312 -0.00259
O28 -0.00525 0.00131 0.00405
O29 -0.00299 -0.00140 -0.00139
O30 -0.00791 -0.00118 -0.00239
O31 -0.00436 -0.00161 0.01102
O32 -0.05167 0.02570 0.09495
O33 -0.02744 -0.00991 0.01057
O34 -0.00103 0.00255 0.00044
O35 0.00538 -0.00268 -0.00427
O36 0.00122 -0.00201 0.00012
O37 0.00174 0.00599 0.00471
O38 -0.00048 0.00069 -0.00003
Zn1 -0.00049 -0.00135 0.00476
Zn2 -0.01324 0.00348 0.01377
Sb1 -0.00178 0.00241 0.00576
Sb2 0.00305 0.00188 -0.00595
Sb3 0.00336 0.00079 0.00696
Sb4 0.00261 -0.00176 0.01287
Sb5 -0.00023 0.00382 -0.00198
Sb6 -0.00560 0.00422 0.00785
Sb7 -0.00288 -0.00022 0.00111
Sb8 0.00868 0.02127 0.01761
Sb9 -0.00421 0.00174 0.00483
Sb10 -0.00042 -0.00015 0.00813
Sb11 0.00186 0.00075 0.00550
Sb12 0.00835 -0.00434 0.00436
Sb13 -0.00263 0.00541 -0.00584
Sb14 0.00188 -0.00100 0.00241
Sb15 -0.02743 -0.03595 -0.29840
Sb16 0.02211 0.03513 -0.00174
Sb17 -0.00245 -0.00227 0.00606
Sb18 -0.00531 0.00522 -0.00499
Sb19 0.00673 -0.01170 0.00508
Sb20 -0.00010 0.00122 -0.01011
Sb21 -0.00134 -0.00760 0.01475
Sb22 0.00247 -0.00256 -0.00446
Sb23 0.00303 -0.02360 -0.02704
Sb24 -0.00124 -0.00286 -0.00404

Sb15 moved by -0.00375 -0.00517 -0.01357
O1 -0.00059 -0.00002 0.00627
O2 0.00144 0.00022 0.00129
O3 0.00159 0.00246 0.00410
O4 0.00160 -0.00347 0.00448
O5 -0.00382 0.00004 0.00057
O6 0.00046 0.00222 -0.00077
O7 -0.00010 0.00089 0.00237
O8 -0.00613 0.00885 0.00668
O9 0.00008 -0.00005 -0.00027
O10 -0.00284 0.00128 -0.00084
O11 -0.00095 -0.00202 0.00374
O12 0.00139 0.00155 0.00420
O13 -0.00083 0.00115 -0.00020
O14 0.00010 -0.00060 0.00520
O15 -0.00178 -0.00006 0.00336
O16 0.00042 -0.00361 0.00347
O17 0.00109 0.00198 -0.00100
O18 -0.00108 -0.00073 -0.00036
O19 0.00234 -0.00045 -0.00016
O20 -0.00789 0.00334 -0.01104
O21 -0.07563 -0.05661 -0.12385
O22 0.00215 -0.00016 0.00252
O23 -0.00097 0.00583 -0.00073
O24 0.00402 -0.00092 -0.00251
O25 0.00261 0.00144 0.00401
O26 -0.02745 0.04606 -0.04879
O27 0.00086 -0.00119 0.00308
O28 0.00196 0.00224 -0.00447
O29 -0.00022 -0.00215 0.00061
O30 0.01216 0.00106 0.00432
O31 0.00939 0.00192 -0.00740
O32 0.05348 -0.02987 -0.09442
O33 0.02681 0.01127 -0.00933
O34 0.00475 -0.00519 0.00025
O35 -0.00099 0.01312 -0.00301
O36 -0.00299 0.00141 -0.00098
O37 -0.00206 -0.00552 -0.00481
O38 -0.00030 -0.00244 0.00266
Zn1 -0.00149 0.00057 0.00009
Zn2 0.01143 -0.00886 -0.01112
Sb1 -0.00036 0.00045 -0.00010
Sb2 -0.00176 -0.00545 0.00101
Sb3 -0.00040 -0.00125 -0.00546
Sb4 0.00020 0.00420 -0.00829
Sb5 0.00288 -0.00339 -0.00585
Sb6 0.00979 -0.00300 -0.00986
Sb7 -0.00237 0.00052 -0.00755
Sb8 -0.00489 -0.02232 -0.01594
Sb9 -0.00054 0.00207 -0.00165
Sb10 -0.00104 -0.00389 -0.00088
Sb11 -0.00327 0.00284 -0.00528
Sb12 -0.00810 0.00840 -0.00183
Sb13 0.00072 -0.01082 0.00508
Sb14 0.00103 -0.00099 -0.00158
Sb15 0.03542 0.04399 0.30310
Sb16 -0.02544 -0.03309 0.00111
Sb17 -0.00351 0.00190 -0.00182
Sb18 0.00744 -0.00029 -0.00122
Sb19 -0.00627 0.00635 -0.00632
Sb20 0.00307 -0.00112 0.00625
Sb21 0.00283 0.00642 -0.01588
Sb22 -0.00804 0.00204 0.00310
Sb23 -0.00411 0.02192 0.02926
Sb24 0.00470 -0.00047 0.00339

Sb16 moved by 0.01500 0.00001 0.00000
O1 -0.00043 -0.00099 0.00096
O2 0.00245 -0.00038 -0.00409
O3 0.00113 0.00303 0.00786
O4 0.00143 -0.00155 -0.00057
O5 0.00018 -0.00029 -0.00227
O6 0.00477 -0.00135 0.00424
O7 0.00043 0.00187 -0.00268
O8 0.00081 -0.00062 -0.00312
O9 -0.00679 0.00776 -0.00536
O10 -0.00003 0.00090 0.00182
O11 0.00118 -0.00125 0.00013
O12 0.00068 0.00056 -0.00171
O13 -0.00106 0.00010 -0.00287
O14 -0.00106 -0.00173 0.00431
O15 -0.00618 -0.00049 0.00595
O16 -0.00126 -0.00062 0.00138
O17 0.00760 0.00075 0.00431
O18 -0.00458 -0.00360 -0.00265
O19 -0.00111 -0.00083 0.00051
O20 0.02624 -0.00087 -0.00578
O21 0.05380 0.08072 0.00443
O22 -0.00160 0.00003 -0.00434
O23 -0.00178 0.00258 -0.00055
O24 0.00538 -0.00264 -0.00021
O25 0.00315 0.00236 0.00207
O26 0.00080 -0.00540 0.00329
O27 0.00226 -0.00018 0.00127
O28 -0.00308 0.00337 -0.00129
O29 -0.00157 0.00696 -0.00201
O30 0.01843 -0.02104 -0.00842
O31 0.07400 -0.01580 -0.03390
O32 -0.01042 -0.00546 0.00319
O33 -0.00584 -0.00121 0.00193
O34 -0.00137 -0.00179 0.00589
O35 -0.01240 0.01855 0.00347
O36 0.00263 -0.00046 -0.01285
O37 -0.00738 0.01549 0.00506
O38 -0.01950 0.00277 -0.00537
Zn1 -0.00257 -0.00068 0.00069
Zn2 0.01787 0.00491 -0.00618
Sb1 -0.00321 0.00051 0.00601
Sb2 0.00128 0.00300 -0.00339
Sb3 -0.00183 -0.00066 0.00193
Sb4 0.00114 0.00186 0.00319
Sb5 0.00970 -0.01306 -0.01392
Sb6 -0.00096 0.00174 0.00173
Sb7 -0.00367 0.00546 -0.00064
Sb8 0.00176 -0.00299 0.00372
Sb9 0.00065 0.00398 -0.00240
Sb10 0.00294 -0.00194 0.00263
Sb11 0.02386 -0.01016 0.03051
Sb12 0.00354 0.00142 -0.00260
Sb13 -0.01082 -0.00543 -0.00181
Sb14 0.00150 -0.00578 0.00232
Sb15 0.02086 0.02779 0.00784
Sb16 -0.23445 -0.06701 0.03529
Sb17 0.00009 0.00176 -0.00029
Sb18 0.02260 -0.00561 0.01547
Sb19 -0.01026 -0.00566 -0.00515
Sb20 -0.04522 0.01127 -0.01646
Sb21 0.00183 0.00152 -0.00454
Sb22 0.07270 -0.01234 -0.01500
Sb23 0.01047 -0.00683 0.00328
Sb24 0.00027 -0.00632 -0.00427

Sb16 moved by -0.01500 -0.00001 0.00000
O1 0.00231 0.00115 0.00176
O2 -0.00016 0.00108 -0.00173
O3 0.00268 0.00132 -0.00422
O4 0.00267 -0.00098 -0.00484
O5 -0.00503 -0.00073 0.00109
O6 -0.00424 0.00074 -0.00288
O7 -0.00057 -0.00124 -0.00028
O8 -0.00395 0.00059 0.00329
O9 0.00563 -0.00696 0.00126
O10 -0.00124 -0.00075 -0.00015
O11 -0.00087 -0.00005 0.00024
O12 -0.00079 0.00104 0.00014
O13 -0.00270 0.00096 -0.00171
O14 0.00305 -0.00054 -0.00357
O15 0.00392 -0.00019 -0.00397
O16 -0.00047 0.00011 -0.00315
O17 -0.00289 0.00186 -0.00156
O18 0.00259 0.00145 -0.00061
O19 0.00051 -0.00068 -0.00105
O20 -0.02999 0.00280 0.00893
O21 -0.05326 -0.07755 -0.00208
O22 0.00467 -0.00208 0.00539
O23 0.00127 -0.00710 0.00417
O24 -0.00588 0.00259 0.00145
O25 0.00049 0.00277 0.00061
O26 -0.00427 0.00753 -0.00161
O27 -0.00262 0.00218 -0.00078
O28 -0.00023 0.00013 0.00079
O29 -0.00162 -0.01054 0.00128
O30 -0.01777 0.02298 0.00872
O31 -0.07298 0.01671 0.04221
O32 0.00933 0.00128 -0.00133
O33 0.00536 0.00248 -0.00114
O34 0.00509 -0.00088 -0.00521
O35 0.01661 -0.00774 -0.01053
O36 -0.00434 -0.00015 0.01213
O37 0.00706 -0.01514 -0.00527
O38 0.01853 -0.00453 0.00811
Zn1 0.00055 -0.00012 0.00411
Zn2 -0.01975 -0.00998 0.00874
Sb1 0.00107 0.00235 -0.00038
Sb2 0.00005 -0.00654 -0.00146
Sb3 0.00476 0.00021 -0.00045
Sb4 0.00166 0.00064 0.00123
Sb5 -0.00690 0.01309 0.00588
Sb6 0.00532 -0.00055 -0.00387
Sb7 -0.00159 -0.00515 -0.00584
Sb8 0.00173 0.00163 -0.00216
Sb9 -0.00533 -0.00016 0.00547
Sb10 -0.00444 -0.00210 0.00457
Sb11 -0.02541 0.01383 -0.03053
Sb12 -0.00339 0.00266 0.00517
Sb13 0.00884 0.00038 0.00113
Sb14 0.00144 0.00382 -0.00154
Sb15 -0.01821 -0.02652 -0.01322
Sb16 0.23965 0.06357 -0.04062
Sb17 -0.00606 -0.00213 0.00451
Sb18 -0.02062 0.01044 -0.02154
Sb19 0.01081 0.00016 0.00385
Sb20 0.04828 -0.01113 0.01247
Sb21 -0.00045 -0.00279 0.00351
Sb22 -0.07964 0.01202 0.01414
Sb23 -0.01144 0.00543 -0.00080
Sb24 0.00317 0.00302 0.00375

Sb16 moved by 0.00133 0.01494 0.00001
O1 0.00085 0.00004 -0.00147
O2 0.00127 -0.00027 -0.00510
O3 0.00282 0.00127 -0.00058
O4 0.00178 -0.00279 0.00100
O5 -0.00339 -0.00090 0.00144
O6 -0.00292 -0.00314 0.00153
O7 0.00009 0.00026 -0.00191
O8 -0.00147 -0.00283 -0.00003
O9 0.00032 -0.00116 -0.00127
O10 -0.00081 -0.00349 0.00055
O11 -0.00036 -0.00042 -0.00205
O12 -0.00022 0.00106 -0.00104
O13 -0.00138 0.00087 -0.00231
O14 -0.00021 -0.00072 0.00398
O15 -0.00063 -0.00045 -0.00147
O16 -0.00110 0.00056 -0.00175
O17 0.00052 -0.00463 0.00041
O18 -0.00058 0.00089 -0.00174
O19 0.00172 0.00018 -0.00218
O20 0.00426 0.01966 0.01411
O21 0.09144 0.24384 0.01668
O22 0.00321 -0.00182 0.00372
O23 0.00051 -0.00602 0.00342
O24 -0.00144 -0.00436 0.00126
O25 0.00186 -0.00346 0.00414
O26 -0.00015 -0.01379 0.00364
O27 -0.00027 -0.00306 0.00387
O28 -0.00293 -0.00048 -0.00209
O29 -0.00085 -0.00204 0.00070
O30 -0.01889 0.03591 -0.00258
O31 -0.00767 0.03076 0.01167
O32 -0.01507 -0.00732 0.00273
O33 -0.00526 -0.00599 -0.00134
O34 0.00119 -0.00015 0.00073
O35 0.01267 0.00870 -0.00515
O36 0.00167 -0.00259 0.00628
O37 -0.00215 0.00318 -0.00121
O38 0.00060 0.00009 0.00074
Zn1 -0.00120 0.00148 0.00352
Zn2 0.00641 -0.01133 -0.00309
Sb1 -0.00172 0.00175 -0.00189
Sb2 0.00524 0.00298 -0.00473
Sb3 0.00067 -0.00141 0.00016
Sb4 0.00182 -0.00055 0.00496
Sb5 -0.00239 0.00623 -0.00074
Sb6 0.00215 0.00210 -0.00091
Sb7 0.00078 0.00788 0.00294
Sb8 0.00176 0.00483 0.00257
Sb9 -0.00303 0.00039 0.00370
Sb10 -0.00050 -0.00366 0.00211
Sb11 -0.00538 0.00378 -0.00436
Sb12 0.00010 -0.00125 0.00252
Sb13 -0.00104 0.02047 0.00062
Sb14 0.00212 0.00075 -0.00158
Sb15 0.02835 0.04128 0.01451
Sb16 -0.09246 -0.36497 -0.04567
Sb17 -0.00304 -0.00052 -0.00012
Sb18 -0.01019 0.00667 -0.00961
Sb19 -0.00395 0.01167 -0.00815
Sb20 0.00723 -0.00217 -0.01365
Sb21 0.00379 0.00524 -0.00652
Sb22 0.00030 -0.01006 0.00845
Sb23 0.00556 0.00189 0.00369
Sb24 -0.00042 0.00115 0.00394

Sb16 moved by -0.00133 -0.01494 -0.00001
O1 0.00110 0.00011 0.00427
O2 0.00099 0.00096 -0.00068
O3 0.00098 0.00304 0.00411
O4 0.00230 0.00024 -0.00636
O5 -0.00144 -0.00012 -0.00261
O6 0.00345 0.00249 -0.00020
O7 -0.00024 0.00040 -0.00108
O8 -0.00167 0.00278 0.00013
O9 -0.00152 0.00206 -0.00287
O10 -0.00046 0.00363 0.00110
O11 0.00067 -0.00087 0.00240
O12 0.00009 0.00052 -0.00057
O13 -0.00239 0.00020 -0.00229
O14 0.00217 -0.00146 -0.00324
O15 -0.00151 -0.00029 0.00336
O16 -0.00064 -0.00107 -0.00002
O17 0.00425 0.00722 0.00242
O18 -0.00142 -0.00304 -0.00157
O19 -0.00226 -0.00167 0.00160
O20 -0.00882 -0.01756 -0.01239
O21 -0.08140 -0.22403 -0.01353
O22 -0.00014 -0.00024 -0.00267
O23 -0.00104 0.00146 0.00021
O24 0.00104 0.00433 -0.00010
O25 0.00185 0.00863 -0.00138
O26 -0.00333 0.01590 -0.00195
O27 -0.00014 0.00501 -0.00331
O28 -0.00034 0.00401 0.00159
O29 -0.00229 -0.00141 -0.00141
O30 0.02245 -0.03583 0.00412
O31 0.01294 -0.03060 -0.00829
O32 0.01386 0.00318 -0.00079
O33 0.00467 0.00721 0.00216
O34 0.00252 -0.00252 0.00001
O35 -0.00835 0.00160 -0.00212
O36 -0.00336 0.00197 -0.00700
O37 0.00176 -0.00260 0.00110
O38 -0.00158 -0.00177 0.00189
Zn1 -0.00077 -0.00226 0.00127
Zn2 -0.00839 0.00595 0.00573
Sb1 -0.00043 0.00109 0.00748
Sb2 -0.00400 -0.00647 -0.00002
Sb3 0.00226 0.00094 0.00138
Sb4 0.00100 0.00306 -0.00054
Sb5 0.00510 -0.00576 -0.00712
Sb6 0.00221 -0.00090 -0.00117
Sb7 -0.00614 -0.00756 -0.00959
Sb8 0.00176 -0.00616 -0.00097
Sb9 -0.00172 0.00345 -0.00055
Sb10 -0.00098 -0.00040 0.00512
Sb11 0.00406 -0.00028 0.00470
Sb12 0.00005 0.00529 0.00001
Sb13 -0.00094 -0.02589 -0.00126
Sb14 0.00076 -0.00278 0.00234
Sb15 -0.02498 -0.03963 -0.01965
Sb16 0.07957 0.34769 0.04490
Sb17 -0.00291 0.00017 0.00430
Sb18 0.01217 -0.00178 0.00340
Sb19 0.00431 -0.01709 0.00665
Sb20 -0.00435 0.00244 0.00951
Sb21 -0.00228 -0.00653 0.00539
Sb22 -0.00541 0.00938 -0.00973
Sb23 -0.00645 -0.00341 -0.00122
Sb24 0.00375 -0.00446 -0.00442

Sb16 moved by 0.00375 0.00517 0.01357
O1 0.00044 -0.00066 -0.00360
O2 0.00180 -0.00150 -0.00821
O3 0.00311 0.00095 0.00091
O4 0.00226 -0.00161 -0.00464
O5 0.00011 0.00020 -0.00539
O6 0.00746 0.01102 -0.00045
O7 -0.00061 0.00702 -0.00649
O8 -0.00003 -0.00021 -0.00012
O9 -0.00377 0.00476 -0.00399
O10 -0.00088 -0.00044 -0.00051
O11 -0.00126 -0.00001 -0.00220
O12 -0.00230 -0.00104 -0.00593
O13 0.00102 0.00084 -0.00507
O14 0.00069 0.00044 0.00121
O15 -0.00281 -0.00080 0.00033
O16 -0.00062 -0.00119 -0.00292
O17 0.00482 -0.00231 0.00436
O18 -0.00273 -0.00123 -0.00323
O19 0.00040 -0.00117 -0.00147
O20 0.01441 0.00836 0.05622
O21 0.05327 0.11730 0.03646
O22 -0.00193 0.00124 -0.00686
O23 -0.00223 0.00661 0.00138
O24 -0.00372 -0.00051 0.00549
O25 0.00139 -0.00243 0.00075
O26 -0.00010 -0.00872 0.00423
O27 0.00131 0.00105 0.00077
O28 -0.00016 0.00220 0.00095
O29 -0.00262 0.00401 -0.00235
O30 -0.02076 0.00318 0.01968
O31 -0.02368 0.02250 0.08535
O32 -0.00758 -0.00347 0.00400
O33 -0.00217 -0.00039 0.00195
O34 0.00262 -0.00249 0.00017
O35 0.00772 0.00638 0.00167
O36 -0.00564 0.00298 -0.01640
O37 -0.00166 0.00469 0.00509
O38 -0.01407 -0.00213 0.00449
Zn1 -0.00194 0.00177 0.00468
Zn2 0.00329 -0.00612 -0.00329
Sb1 -0.00150 -0.00238 0.01112
Sb2 -0.00276 -0.00732 -0.00855
Sb3 -0.00035 -0.00241 0.01156
Sb4 0.00284 0.00277 0.00856
Sb5 -0.00050 0.00294 -0.00547
Sb6 0.00420 -0.00191 0.00351
Sb7 0.00050 0.01079 0.00576
Sb8 0.00043 -0.00428 0.00379
Sb9 -0.00221 0.00265 0.00376
Sb10 -0.00052 -0.00363 0.00534
Sb11 0.01654 -0.00635 0.01982
Sb12 0.00063 0.00378 0.00160
Sb13 -0.00118 0.00782 -0.00752
Sb14 0.00201 -0.00302 0.00484
Sb15 0.01524 0.02847 0.00096
Sb16 -0.04941 -0.18177 -0.23514
Sb17 -0.00188 0.00050 0.00601
Sb18 0.03085 -0.00927 0.01546
Sb19 -0.00482 -0.00193 -0.00557
Sb20 -0.01788 -0.01039 0.05045
Sb21 0.00096 -0.00043 -0.00269
Sb22 0.00439 0.00708 -0.04474
Sb23 0.00305 -0.00260 -0.00082
Sb24 -0.00148 0.00181 0.00093

Sb16 moved by -0.00375 -0.00517 -0.01357
O1 0.00153 0.00081 0.00636
O2 0.00046 0.00222 0.00240
O3 0.00068 0.00338 0.00256
O4 0.00183 -0.00092 -0.00080
O5 -0.00491 -0.00121 0.00414
O6 -0.00679 -0.01146 0.00186
O7 0.00047 -0.00643 0.00357
O8 -0.00310 0.00017 0.00030
O9 0.00256 -0.00387 -0.00016
O10 -0.00036 0.00060 0.00219
O11 0.00159 -0.00130 0.00257
O12 0.00222 0.00266 0.00440
O13 -0.00489 0.00022 0.00051
O14 0.00128 -0.00266 -0.00055
O15 0.00071 0.00007 0.00148
O16 -0.00112 0.00067 0.00114
O17 -0.00014 0.00493 -0.00164
O18 0.00073 -0.00091 -0.00009
O19 -0.00099 -0.00034 0.00092
O20 -0.01659 -0.00720 -0.04938
O21 -0.05152 -0.11352 -0.03521
O22 0.00495 -0.00328 0.00783
O23 0.00169 -0.01105 0.00227
O24 0.00320 0.00046 -0.00424
O25 0.00227 0.00767 0.00192
O26 -0.00337 0.01075 -0.00251
O27 -0.00170 0.00093 -0.00030
O28 -0.00310 0.00133 -0.00141
O29 -0.00057 -0.00749 0.00158
O30 0.02421 -0.00307 -0.01854
O31 0.02620 -0.02209 -0.07945
O32 0.00650 -0.00060 -0.00202
O33 0.00163 0.00167 -0.00107
O34 0.00111 -0.00020 0.00055
O35 -0.00323 0.00393 -0.00899
O36 0.00385 -0.00358 0.01559
O37 0.00128 -0.00415 -0.00518
O38 0.01309 0.00044 -0.00184
Zn1 0.00000 -0.00257 0.00015
Zn2 -0.00539 0.00075 0.00601
Sb1 -0.00063 0.00525 -0.00541
Sb2 0.00401 0.00376 0.00362
Sb3 0.00334 0.00196 -0.01014
Sb4 -0.00005 -0.00027 -0.00411
Sb5 0.00314 -0.00243 -0.00226
Sb6 0.00014 0.00311 -0.00565
Sb7 -0.00584 -0.01062 -0.01234
Sb8 0.00307 0.00288 -0.00225
Sb9 -0.00256 0.00117 -0.00056
Sb10 -0.00091 -0.00038 0.00194
Sb11 -0.01791 0.00992 -0.01944
Sb12 -0.00046 0.00031 0.00092
Sb13 -0.00075 -0.01271 0.00684
Sb14 0.00088 0.00100 -0.00400
Sb15 -0.01224 -0.02703 -0.00659
Sb16 0.04568 0.18130 0.22811
Sb17 -0.00407 -0.00085 -0.00176
Sb18 -0.02841 0.01397 -0.02144
Sb19 0.00532 -0.00365 0.00429
Sb20 0.02039 0.01016 -0.05347
Sb21 0.00047 -0.00090 0.00168
Sb22 -0.00971 -0.00767 0.04333
Sb23 -0.00400 0.00108 0.00325
Sb24 0.00482 -0.00508 -0.00148

Sb17 moved by 0.01500 0.00001 0.00000
O1 -0.00132 0.00055 0.00178
O2 -0.00019 0.00158 -0.00217
O3 0.00486 0.00352 0.00141
O4 0.02764 -0.00844 -0.01639
O5 -0.01631 -0.00072 0.00021
O6 -0.00338 0.00042 0.00405
O7 -0.00285 -0.00677 0.00150
O8 -0.00525 0.00012 0.00076
O9 -0.00236 0.00150 -0.00320
O10 -0.00188 0.00119 0.00011
O11 -0.00149 0.00043 -0.00026
O12 -0.00085 0.00057 -0.00080
O13 0.00446 0.00295 -0.00372
O14 0.00293 -0.00442 -0.00234
O15 -0.00058 -0.00030 -0.00066
O16 0.04659 -0.04415 -0.01306
O17 0.00138 0.00164 0.00187
O18 -0.00199 -0.00026 -0.00375
O19 0.00076 -0.00236 -0.00061
O20 -0.01335 0.00261 0.00117
O21 -0.00066 -0.00051 0.00087
O22 0.18829 0.05376 0.05866
O23 -0.00280 -0.00901 -0.00203
O24 -0.00358 0.00108 0.00290
O25 -0.00111 0.00229 0.00159
O26 -0.00287 0.00227 0.00135
O27 -0.00186 0.00113 0.00211
O28 -0.00029 0.00298 0.00066
O29 -0.00371 -0.00156 -0.00108
O30 0.00069 -0.00022 0.00136
O31 0.00069 0.00038 0.00341
O32 0.00058 -0.00243 0.00104
O33 0.00059 -0.00143 -0.00287
O34 0.03346 -0.01841 0.00659
O35 0.00236 0.00469 -0.00530
O36 -0.00961 0.00186 -0.00243
O37 0.00100 -0.00254 0.00177
O38 0.00013 -0.00132 0.00157
Zn1 -0.00018 -0.01108 -0.00874
Zn2 -0.00212 -0.00260 0.00189
Sb1 0.03738 0.00726 -0.00697
Sb2 0.00006 -0.00948 -0.00924
Sb3 -0.00075 0.00438 -0.00086
Sb4 0.00422 -0.00121 0.00245
Sb5 -0.00012 0.00078 -0.00267
Sb6 0.00660 -0.00086 -0.00086
Sb7 -0.00083 -0.00013 -0.00439
Sb8 0.00545 0.00762 0.00387
Sb9 -0.00264 0.00247 0.00480
Sb10 -0.00819 -0.00304 0.00748
Sb11 0.00122 0.00122 0.00136
Sb12 -0.01457 -0.00113 0.02009
Sb13 0.00174 -0.00373 -0.00093
Sb14 0.01247 -0.00197 0.00445
Sb15 0.00266 0.00034 -0.00235
Sb16 0.00155 0.00093 0.00024
Sb17 -0.33625 0.02667 -0.05012
Sb18 0.03347 -0.00022 0.02564
Sb19 0.00321 -0.00312 -0.00170
Sb20 0.01789 -0.00012 -0.00794
Sb21 0.00334 0.00420 -0.00646
Sb22 -0.00225 0.00094 -0.00508
Sb23 -0.00447 0.00008 0.00121
Sb24 0.00298 -0.00084 -0.00128

Sb17 moved by -0.01500 -0.00001 0.00000
O1 0.00326 -0.00041 0.00094
O2 0.00240 -0.00089 -0.00367
O3 -0.00100 0.00083 0.00214
O4 -0.02380 0.00588 0.01176
O5 0.01162 -0.00027 -0.00148
O6 0.00398 -0.00088 -0.00259
O7 0.00270 0.00752 -0.00448
O8 0.00210 -0.00015 -0.00060
O9 0.00121 -0.00058 -0.00093
O10 0.00066 -0.00101 0.00158
O11 0.00183 -0.00173 0.00063
O12 0.00073 0.00104 -0.00078
O13 -0.00831 -0.00185 -0.00087
O14 -0.00094 0.00215 0.00301
O15 -0.00157 -0.00044 0.00253
O16 -0.04839 0.04483 0.01139
O17 0.00332 0.00094 0.00092
O18 0.00004 -0.00196 0.00049
O19 -0.00125 0.00093 0.00004
O20 0.00871 -0.00040 0.00083
O21 0.00093 0.00064 0.00125
O22 -0.20054 -0.06222 -0.06403
O23 0.00227 0.00458 0.00564
O24 0.00314 -0.00110 -0.00167
O25 0.00474 0.00285 0.00106
O26 -0.00060 -0.00024 0.00034
O27 0.00137 0.00084 -0.00162
O28 -0.00298 0.00057 -0.00114
O29 0.00051 -0.00195 0.00031
O30 0.00362 0.00011 0.00056
O31 0.00439 -0.00012 0.00029
O32 -0.00175 -0.00170 0.00092
O33 -0.00115 0.00272 0.00372
O34 -0.02961 0.01550 -0.00575
O35 0.00204 0.00573 -0.00195
O36 0.00774 -0.00240 0.00161
O37 -0.00132 0.00307 -0.00202
O38 -0.00096 -0.00039 0.00108
Zn1 -0.00164 0.01030 0.01350
Zn2 0.00009 -0.00272 0.00078
Sb1 -0.03998 -0.00458 0.01278
Sb2 0.00104 0.00588 0.00436
Sb3 0.00374 -0.00490 0.00237
Sb4 -0.00140 0.00375 0.00204
Sb5 0.00278 -0.00034 -0.00519
Sb6 -0.00226 0.00199 -0.00128
Sb7 -0.00445 0.00049 -0.00211
Sb8 -0.00192 -0.00905 -0.00231
Sb9 -0.00217 0.00137 -0.00164
Sb10 0.00672 -0.00084 -0.00035
Sb11 -0.00266 0.00233 -0.00115
Sb12 0.01488 0.00483 -0.01724
Sb13 -0.00370 -0.00144 0.00020
Sb14 -0.00956 -0.00006 -0.00346
Sb15 0.00028 0.00089 -0.00307
Sb16 -0.00461 0.00162 -0.00073
Sb17 0.34616 -0.02141 0.05959
Sb18 -0.03156 0.00491 -0.03215
Sb19 -0.00270 -0.00237 0.00037
Sb20 -0.01491 0.00021 0.00396
Sb21 -0.00187 -0.00538 0.00541
Sb22 -0.00335 -0.00146 0.00386
Sb23 0.00355 -0.00158 0.00126
Sb24 0.00033 -0.00248 0.00077

Sb17 moved by 0.00133 0.01494 0.00001
O1 -0.00144 -0.00082 -0.00068
O2 0.00583 0.00039 -0.00717
O3 0.00034 0.00204 -0.00468
O4 -0.00784 0.01646 0.01374
O5 -0.00528 -0.00059 -0.00047
O6 0.00075 0.00075 -0.00007
O7 -0.00143 -0.00340 -0.00042
O8 -0.00249 -0.00063 -0.00008
O9 0.00374 -0.00099 0.00167
O10 -0.00064 -0.00441 -0.00039
O11 -0.00081 -0.00387 -0.00002
O12 -0.00029 -0.00201 -0.00173
O13 -0.00593 -0.00562 -0.00208
O14 0.00043 -0.00297 0.00213
O15 -0.00156 -0.00069 -0.00203
O16 -0.04310 0.13052 0.02195
O17 0.00226 0.00290 0.00112
O18 0.00067 -0.00963 0.00030
O19 -0.01359 -0.01126 0.00618
O20 -0.00759 0.00235 -0.00036
O21 -0.00001 0.00019 0.00202
O22 0.06682 0.05151 0.01768
O23 -0.00148 -0.00538 0.00006
O24 0.00234 -0.00086 -0.00072
O25 0.00378 0.00557 0.00306
O26 -0.00183 0.00001 0.00217
O27 -0.00252 0.00038 0.00252
O28 -0.00088 -0.00270 0.00142
O29 0.00002 -0.00336 0.00145
O30 0.00037 -0.00082 0.00381
O31 -0.00131 0.00122 0.00260
O32 0.00060 -0.00247 0.00298
O33 0.00133 -0.00269 -0.00037
O34 -0.00031 0.04554 -0.03226
O35 0.00250 0.00372 -0.00503
O36 -0.01010 0.00247 -0.00405
O37 -0.00324 -0.00162 0.01011
O38 0.00016 -0.00221 0.00524
Zn1 -0.01312 -0.00309 0.03489
Zn2 -0.00193 -0.00146 -0.00050
Sb1 0.01544 0.00170 -0.00270
Sb2 -0.00262 0.00294 0.00090
Sb3 0.00236 0.00448 0.00091
Sb4 -0.00100 0.00365 0.00165
Sb5 0.00106 0.00019 -0.00050
Sb6 0.00266 0.00473 -0.00034
Sb7 -0.00301 -0.00369 -0.00009
Sb8 0.00307 0.00663 0.00386
Sb9 0.00488 0.01014 0.00936
Sb10 0.00055 0.01597 -0.00798
Sb11 -0.00206 0.00563 -0.00394
Sb12 -0.00581 0.07233 -0.06125
Sb13 -0.00193 -0.00217 -0.00014
Sb14 -0.00426 -0.00215 -0.00462
Sb15 0.00084 0.00080 -0.00486
Sb16 0.00070 0.00070 0.00025
Sb17 -0.00516 -0.31140 0.01051
Sb18 0.01432 -0.00423 0.01613
Sb19 0.00074 -0.00375 -0.00361
Sb20 0.00945 -0.00700 0.00063
Sb21 0.00260 0.00401 -0.00814
Sb22 -0.00074 -0.00064 -0.01113
Sb23 -0.00325 0.00252 -0.00233
Sb24 0.00796 0.00617 -0.00659

Sb17 moved by -0.00133 -0.01494 -0.00001
O1 0.00335 0.00097 0.00340
O2 -0.00353 0.00031 0.00132
O3 0.00345 0.00229 0.00815
O4 0.01204 -0.01936 -0.01917
O5 0.00040 -0.00046 -0.00073
O6 -0.00021 -0.00132 0.00143
O7 0.00131 0.00396 -0.00253
O8 -0.00065 0.00059 0.00025
O9 -0.00507 0.00179 -0.00593
O10 -0.00064 0.00457 0.00208
O11 0.00112 0.00260 0.00038
O12 0.00019 0.00364 0.00016
O13 0.00224 0.00674 -0.00256
O14 0.00159 0.00070 -0.00154
O15 -0.00061 -0.00002 0.00387
O16 0.03664 -0.11907 -0.02142
O17 0.00246 -0.00031 0.00166
O18 -0.00267 0.00757 -0.00363
O19 0.01297 0.00973 -0.00665
O20 0.00291 -0.00015 0.00223
O21 0.00029 -0.00004 0.00010
O22 -0.06636 -0.05343 -0.01760
O23 0.00096 0.00082 0.00355
O24 -0.00287 0.00085 0.00197
O25 -0.00011 -0.00039 -0.00035
O26 -0.00164 0.00202 -0.00047
O27 0.00206 0.00158 -0.00198
O28 -0.00239 0.00624 -0.00187
O29 -0.00323 -0.00022 -0.00220
O30 0.00390 0.00072 -0.00191
O31 0.00630 -0.00095 0.00099
O32 -0.00175 -0.00166 -0.00103
O33 -0.00186 0.00395 0.00123
O34 0.00419 -0.04740 0.03075
O35 0.00191 0.00669 -0.00226
O36 0.00819 -0.00302 0.00315
O37 0.00288 0.00215 -0.01023
O38 -0.00100 0.00051 -0.00259
Zn1 0.01105 0.00226 -0.02987
Zn2 -0.00010 -0.00387 0.00321
Sb1 -0.01743 0.00126 0.00828
Sb2 0.00395 -0.00647 -0.00578
Sb3 0.00052 -0.00491 0.00056
Sb4 0.00382 -0.00119 0.00280
Sb5 0.00161 0.00025 -0.00731
Sb6 0.00174 -0.00356 -0.00179
Sb7 -0.00229 0.00399 -0.00641
Sb8 0.00042 -0.00795 -0.00233
Sb9 -0.00960 -0.00637 -0.00617
Sb10 -0.00208 -0.02032 0.01559
Sb11 0.00070 -0.00204 0.00419
Sb12 0.00552 -0.06698 0.06276
Sb13 -0.00001 -0.00297 -0.00058
Sb14 0.00716 0.00032 0.00540
Sb15 0.00207 0.00040 -0.00057
Sb16 -0.00371 0.00180 -0.00065
Sb17 0.00688 0.29734 -0.00482
Sb18 -0.01203 0.00900 -0.02205
Sb19 -0.00024 -0.00173 0.00222
Sb20 -0.00653 0.00710 -0.00435
Sb21 -0.00116 -0.00513 0.00701
Sb22 -0.00478 0.00006 0.00986
Sb23 0.00229 -0.00400 0.00476
Sb24 -0.00453 -0.00947 0.00600

Sb17 moved by 0.00375 0.00517 0.01357
O1 -0.00223 -0.00015 0.00209
O2 0.00633 -0.00202 -0.00236
O3 -0.00189 -0.00170 -0.00428
O4 -0.00185 0.01218 -0.01204
O5 -0.01000 -0.00012 0.00276
O6 0.00011 -0.00143 0.00267
O7 -0.00114 -0.00463 0.00324
O8 -0.00472 -0.00052 0.00047
O9 -0.00314 0.00167 -0.00186
O10 0.00137 -0.00200 0.00281
O11 0.00117 -0.00251 0.00189
O12 0.00066 -0.00010 0.00176
O13 0.00295 0.00129 -0.00173
O14 -0.00091 0.00682 0.00132
O15 -0.00201 -0.00048 -0.00232
O16 -0.01517 0.04890 0.04856
O17 0.00349 -0.00055 -0.00380
O18 -0.00259 -0.00227 -0.00284
O19 0.00236 0.00373 0.00309
O20 -0.00905 0.00131 -0.00336
O21 0.00114 0.00194 -0.00053
O22 0.11638 0.04385 0.06860
O23 -0.00244 -0.00829 -0.00042
O24 0.00570 -0.00205 -0.00358
O25 0.00055 0.00251 0.00163
O26 -0.00075 0.00045 -0.00313
O27 0.01259 0.00218 -0.00207
O28 -0.00268 -0.00101 -0.00249
O29 -0.00104 -0.00133 -0.00043
O30 0.00261 0.00178 -0.00283
O31 0.00335 0.00055 -0.00228
O32 -0.00248 -0.00072 -0.00426
O33 -0.00018 -0.00193 -0.00327
O34 -0.00045 -0.00416 0.06005
O35 0.00260 0.00338 -0.00751
O36 -0.00720 -0.00019 0.00419
O37 -0.00315 0.00450 -0.00162
O38 -0.00198 0.00086 -0.00309
Zn1 -0.01552 0.02587 0.01889
Zn2 0.00088 -0.00469 0.00521
Sb1 0.01497 0.00165 -0.01755
Sb2 -0.00694 0.00754 0.00093
Sb3 -0.00293 0.00252 -0.00247
Sb4 -0.00016 0.00228 -0.00392
Sb5 0.00184 0.00214 0.00393
Sb6 0.00207 0.00245 -0.00457
Sb7 -0.00368 0.00041 -0.00087
Sb8 0.00632 0.00613 0.00278
Sb9 0.00492 0.00614 0.00436
Sb10 -0.00149 -0.00598 -0.00189
Sb11 0.00155 0.00084 0.00445
Sb12 0.01209 -0.02813 -0.02974
Sb13 -0.00229 0.00021 0.00490
Sb14 0.00942 -0.00256 -0.00131
Sb15 0.00108 -0.00090 0.00128
Sb16 -0.00225 -0.00083 0.00523
Sb17 -0.12506 -0.08957 -0.19014
Sb18 0.03278 0.00381 0.01909
Sb19 -0.00361 -0.00093 0.00351
Sb20 -0.00167 0.00059 -0.00216
Sb21 -0.00778 -0.02127 0.02931
Sb22 -0.00313 -0.00469 0.01146
Sb23 0.00248 0.00024 0.00551
Sb24 -0.00021 -0.00305 0.00076

Sb17 moved by -0.00375 -0.00517 -0.01357
O1 0.00412 0.00030 0.00065
O2 -0.00405 0.00269 -0.00344
O3 0.00566 0.00596 0.00775
O4 0.00526 -0.01477 0.00795
O5 0.00516 -0.00088 -0.00396
O6 0.00051 0.00088 -0.00137
O7 0.00098 0.00525 -0.00619
O8 0.00158 0.00047 -0.00033
O9 0.00196 -0.00078 -0.00226
O10 -0.00265 0.00220 -0.00115
O11 -0.00085 0.00122 -0.00153
O12 -0.00076 0.00171 -0.00332
O13 -0.00675 -0.00021 -0.00283
O14 0.00286 -0.00896 -0.00058
O15 -0.00017 -0.00024 0.00419
O16 0.01257 -0.04762 -0.05035
O17 0.00125 0.00311 0.00654
O18 0.00059 0.00008 -0.00044
O19 -0.00286 -0.00517 -0.00366
O20 0.00444 0.00090 0.00526
O21 -0.00085 -0.00178 0.00263
O22 -0.12095 -0.04815 -0.06889
O23 0.00194 0.00381 0.00404
O24 -0.00615 0.00202 0.00478
O25 0.00312 0.00265 0.00108
O26 -0.00271 0.00156 0.00479
O27 -0.01288 -0.00018 0.00254
O28 -0.00061 0.00457 0.00200
O29 -0.00212 -0.00222 -0.00029
O30 0.00167 -0.00189 0.00473
O31 0.00167 -0.00029 0.00589
O32 0.00130 -0.00339 0.00616
O33 -0.00037 0.00319 0.00410
O34 0.00463 0.00375 -0.06270
O35 0.00181 0.00703 0.00023
O36 0.00534 -0.00036 -0.00509
O37 0.00281 -0.00395 0.00137
O38 0.00113 -0.00257 0.00574
Zn1 0.01325 -0.02616 -0.01397
Zn2 -0.00289 -0.00065 -0.00251
Sb1 -0.01699 0.00120 0.02312
Sb2 0.00825 -0.01110 -0.00571
Sb3 0.00587 -0.00299 0.00391
Sb4 0.00298 0.00021 0.00833
Sb5 0.00085 -0.00168 -0.01171
Sb6 0.00228 -0.00127 0.00244
Sb7 -0.00162 -0.00007 -0.00565
Sb8 -0.00282 -0.00752 -0.00118
Sb9 -0.00958 -0.00225 -0.00118
Sb10 -0.00001 0.00194 0.00900
Sb11 -0.00295 0.00275 -0.00424
Sb12 -0.01190 0.03186 0.03257
Sb13 0.00033 -0.00534 -0.00557
Sb14 -0.00645 0.00056 0.00216
Sb15 0.00183 0.00211 -0.00667
Sb16 -0.00080 0.00334 -0.00564
Sb17 0.12824 0.08733 0.19707
Sb18 -0.03097 0.00096 -0.02531
Sb19 0.00403 -0.00453 -0.00483
Sb20 0.00453 -0.00054 -0.00161
Sb21 0.00914 0.01977 -0.02990
Sb22 -0.00241 0.00416 -0.01268
Sb23 -0.00337 -0.00173 -0.00303
Sb24 0.00356 -0.00029 -0.00126

Sb18 moved by 0.01500 0.00001 0.00000
O1 -0.00061 0.00012 0.00083
O2 0.00272 -0.00002 -0.00269
O3 0.00141 0.00138 0.00095
O4 0.00444 -0.00074 -0.01312
O5 -0.00272 -0.00006 0.00661
O6 -0.01336 -0.01277 -0.00146
O7 0.00394 -0.00415 -0.00095
O8 0.00422 -0.00152 -0.00112
O9 -0.00313 0.00052 -0.00351
O10 -0.00319 -0.00077 0.00013
O11 -0.00085 -0.00036 -0.00036
O12 0.00105 0.00152 -0.00097
O13 0.00066 0.00026 -0.00393
O14 0.00124 -0.00055 -0.00082
O15 -0.00163 -0.00035 -0.00021
O16 -0.00072 -0.00688 -0.00504
O17 0.00150 0.00053 0.00003
O18 -0.00219 0.00028 -0.00291
O19 -0.00762 -0.00401 0.00130
O20 0.03714 0.01481 0.00455
O21 0.00339 0.00932 -0.00068
O22 0.00962 -0.00314 -0.02047
O23 0.02359 0.00252 -0.00175
O24 -0.00386 -0.00012 0.00136
O25 0.00043 0.00194 0.00074
O26 -0.00175 -0.00106 0.00076
O27 0.00221 0.00094 0.00173
O28 -0.00267 0.00193 0.00036
O29 -0.00278 -0.00158 -0.00056
O30 -0.00742 0.00224 -0.00087
O31 -0.01763 0.00216 -0.00643
O32 0.00193 -0.00167 0.00060
O33 0.00076 0.00369 0.00352
O34 -0.00589 -0.00944 0.00168
O35 0.00649 0.00421 -0.00337
O36 0.09441 0.03041 -0.04860
O37 -0.00250 0.00056 0.00368
O38 -0.00191 -0.00070 0.00114
Zn1 -0.00348 0.00132 0.00649
Zn2 -0.00179 -0.00295 0.00165
Sb1 -0.03402 0.00684 -0.02078
Sb2 0.01401 -0.00020 -0.00071
Sb3 -0.00115 0.00108 0.00214
Sb4 0.00050 0.00000 0.00027
Sb5 0.00024 0.00109 -0.00446
Sb6 0.00345 0.00445 -0.00092
Sb7 -0.00153 0.00065 -0.00147
Sb8 -0.00796 -0.00716 0.00428
Sb9 0.00014 0.00181 0.00262
Sb10 0.00007 -0.00362 0.00706
Sb11 0.00237 0.00105 0.00251
Sb12 0.00712 0.01842 0.00115
Sb13 0.00203 0.00341 0.00273
Sb14 0.00624 -0.00104 0.00033
Sb15 -0.00695 -0.00628 -0.00473
Sb16 0.02000 -0.01186 0.03137
Sb17 0.02958 0.01002 0.02471
Sb18 -0.22991 -0.03425 0.05520
Sb19 0.00136 -0.00326 0.00013
Sb20 0.06718 -0.00336 -0.01577
Sb21 -0.00246 -0.00344 0.00332
Sb22 0.01010 0.00017 -0.00353
Sb23 -0.00028 -0.00085 -0.00081
Sb24 0.00640 -0.00146 -0.00295

Sb18 moved by -0.01500 -0.00001 0.00000
O1 0.00254 0.00003 0.00192
O2 -0.00044 0.00071 -0.00314
O3 0.00240 0.00295 0.00252
O4 -0.00032 -0.00179 0.00773
O5 -0.00217 -0.00094 -0.00779
O6 0.01404 0.01236 0.00281
O7 -0.00411 0.00478 -0.00200
O8 -0.00751 0.00149 0.00130
O9 0.00196 0.00031 -0.00060
O10 0.00190 0.00097 0.00151
O11 0.00114 -0.00092 0.00071
O12 -0.00117 0.00008 -0.00059
O13 -0.00445 0.00080 -0.00063
O14 0.00074 -0.00166 0.00153
O15 -0.00051 -0.00036 0.00207
O16 -0.00099 0.00640 0.00317
O17 0.00323 0.00205 0.00275
O18 0.00020 -0.00241 -0.00039
O19 0.00700 0.00245 -0.00185
O20 -0.04658 -0.01201 -0.00491
O21 -0.00315 -0.00925 0.00281
O22 -0.00554 0.00092 0.02254
O23 -0.02433 -0.00589 0.00594
O24 0.00331 0.00012 -0.00009
O25 0.00324 0.00322 0.00197
O26 -0.00174 0.00314 0.00089
O27 -0.00261 0.00104 -0.00123
O28 -0.00056 0.00162 -0.00082
O29 -0.00039 -0.00197 -0.00016
O30 0.01174 -0.00240 0.00285
O31 0.02260 -0.00189 0.01014
O32 -0.00308 -0.00246 0.00131
O33 -0.00128 -0.00259 -0.00279
O34 0.00963 0.00662 -0.00114
O35 -0.00210 0.00622 -0.00399
O36 -0.10121 -0.03279 0.05322
O37 0.00217 -0.00014 -0.00379
O38 0.00111 -0.00105 0.00160
Zn1 0.00151 -0.00210 -0.00165
Zn2 -0.00026 -0.00243 0.00104
Sb1 0.03201 -0.00398 0.02641
Sb2 -0.01277 -0.00348 -0.00420
Sb3 0.00411 -0.00154 -0.00071
Sb4 0.00231 0.00248 0.00418
Sb5 0.00239 -0.00061 -0.00329
Sb6 0.00099 -0.00330 -0.00120
Sb7 -0.00378 -0.00032 -0.00507
Sb8 0.01159 0.00619 -0.00284
Sb9 -0.00488 0.00200 0.00057
Sb10 -0.00157 -0.00043 0.00017
Sb11 -0.00382 0.00256 -0.00239
Sb12 -0.00703 -0.01407 0.00149
Sb13 -0.00394 -0.00861 -0.00345
Sb14 -0.00337 -0.00093 0.00047
Sb15 0.00996 0.00750 -0.00058
Sb16 -0.02324 0.01449 -0.03219
Sb17 -0.03543 -0.01060 -0.01989
Sb18 0.24241 0.03885 -0.06657
Sb19 -0.00090 -0.00220 -0.00151
Sb20 -0.06549 0.00360 0.01242
Sb21 0.00392 0.00215 -0.00440
Sb22 -0.01565 -0.00063 0.00210
Sb23 -0.00075 -0.00056 0.00329
Sb24 -0.00300 -0.00180 0.00240

Sb18 moved by 0.00133 0.01494 0.00001
O1 0.00190 -0.00068 0.00042
O2 0.00070 0.00013 -0.00435
O3 0.00174 0.00380 0.00015
O4 0.00277 -0.00114 -0.00211
O5 -0.00395 -0.00031 -0.00026
O6 0.00386 0.00532 0.00153
O7 -0.00043 0.00075 0.00061
O8 -0.01566 -0.00515 0.00358
O9 -0.00025 -0.00007 -0.00119
O10 -0.00117 -0.00161 0.00069
O11 0.00030 -0.00512 0.00083
O12 -0.00132 -0.00234 0.00090
O13 -0.00095 0.00039 -0.00054
O14 0.00119 -0.00160 0.00140
O15 -0.00028 0.00095 0.00044
O16 -0.00123 0.00205 -0.00353
O17 0.00049 -0.00003 -0.00147
O18 -0.00076 -0.00134 -0.00131
O19 -0.00383 -0.00321 0.00042
O20 0.02330 0.01411 0.00435
O21 0.00019 -0.00158 0.00179
O22 -0.00151 0.03044 -0.02348
O23 0.00539 0.22022 0.05852
O24 -0.00115 -0.00027 0.00024
O25 0.00147 0.00309 0.00151
O26 -0.00107 -0.00480 0.00259
O27 0.00005 0.00058 0.00094
O28 0.00073 -0.00120 -0.00085
O29 -0.00158 -0.00242 -0.00024
O30 0.00329 -0.00171 0.00329
O31 0.00700 -0.00207 0.00114
O32 -0.00225 -0.00647 0.00183
O33 -0.00121 -0.00987 -0.00918
O34 -0.00242 -0.00355 -0.00449
O35 0.00225 0.01230 0.00301
O36 0.03070 0.04139 -0.03207
O37 -0.00046 -0.00339 0.00126
O38 -0.00011 -0.00226 0.00345
Zn1 -0.00094 -0.00062 0.00353
Zn2 -0.00079 -0.00100 -0.00151
Sb1 0.00026 -0.00093 -0.00316
Sb2 -0.00450 -0.00314 -0.00341
Sb3 0.00174 0.00095 -0.00205
Sb4 0.00112 0.00664 0.00388
Sb5 0.00075 -0.00834 0.00270
Sb6 0.00835 0.00307 -0.00697
Sb7 -0.00214 -0.00156 -0.00268
Sb8 0.01097 0.05873 -0.00845
Sb9 -0.00324 0.00211 0.00203
Sb10 -0.00199 -0.00238 0.00235
Sb11 -0.00128 0.00284 -0.00288
Sb12 0.00734 0.01449 0.00575
Sb13 0.00593 0.00234 0.00602
Sb14 0.00148 -0.00109 0.00007
Sb15 0.00276 0.01531 -0.00635
Sb16 -0.00753 0.00496 -0.00974
Sb17 -0.00268 -0.00573 0.00881
Sb18 -0.05658 -0.36192 -0.00703
Sb19 0.00066 -0.00135 -0.00104
Sb20 -0.00372 -0.00945 0.01255
Sb21 0.00042 0.00013 -0.00077
Sb22 -0.00167 0.00294 -0.00415
Sb23 -0.00248 0.00695 0.00434
Sb24 0.00205 0.00274 -0.00168

Sb18 moved by -0.00133 -0.01494 -0.00001
O1 0.00005 0.00082 0.00228
O2 0.00156 0.00057 -0.00152
O3 0.00207 0.00052 0.00336
O4 0.00133 -0.00140 -0.00322
O5 -0.00097 -0.00071 -0.00086
O6 -0.00334 -0.00594 -0.00020
O7 0.00029 -0.00021 -0.00357
O8 0.01262 0.00514 -0.00350
O9 -0.00094 0.00089 -0.00294
O10 -0.00008 0.00174 0.00098
O11 0.00003 0.00381 -0.00049
O12 0.00122 0.00394 -0.00251
O13 -0.00285 0.00067 -0.00407
O14 0.00078 -0.00062 -0.00068
O15 -0.00188 -0.00168 0.00143
O16 -0.00053 -0.00248 0.00169
O17 0.00427 0.00261 0.00428
O18 -0.00123 -0.00080 -0.00199
O19 0.00320 0.00171 -0.00097
O20 -0.02775 -0.01166 -0.00255
O21 0.00015 0.00184 0.00037
O22 0.00478 -0.03234 0.02470
O23 -0.00488 -0.24440 -0.06185
O24 0.00070 0.00024 0.00098
O25 0.00221 0.00209 0.00122
O26 -0.00237 0.00676 -0.00085
O27 -0.00042 0.00139 -0.00040
O28 -0.00404 0.00471 0.00036
O29 -0.00159 -0.00111 -0.00048
O30 0.00094 0.00162 -0.00137
O31 -0.00217 0.00236 0.00242
O32 0.00108 0.00234 0.00016
O33 0.00063 0.01106 0.01010
O34 0.00606 0.00096 0.00508
O35 0.00216 -0.00181 -0.01034
O36 -0.03293 -0.04180 0.03168
O37 0.00007 0.00391 -0.00136
O38 -0.00074 0.00056 -0.00077
Zn1 -0.00104 -0.00019 0.00129
Zn2 -0.00124 -0.00438 0.00415
Sb1 -0.00236 0.00394 0.00852
Sb2 0.00579 -0.00034 -0.00142
Sb3 0.00121 -0.00138 0.00354
Sb4 0.00169 -0.00414 0.00062
Sb5 0.00193 0.00886 -0.01052
Sb6 -0.00406 -0.00186 0.00493
Sb7 -0.00317 0.00188 -0.00383
Sb8 -0.00740 -0.06129 0.01017
Sb9 -0.00152 0.00170 0.00114
Sb10 0.00053 -0.00164 0.00490
Sb11 -0.00013 0.00077 0.00307
Sb12 -0.00699 -0.01035 -0.00307
Sb13 -0.00795 -0.00744 -0.00677
Sb14 0.00144 -0.00089 0.00067
Sb15 0.00004 -0.01404 0.00079
Sb16 0.00460 -0.00259 0.00952
Sb17 -0.00338 0.00519 -0.00458
Sb18 0.05756 0.38694 0.00725
Sb19 -0.00021 -0.00413 -0.00037
Sb20 0.00702 0.00949 -0.01632
Sb21 0.00101 -0.00141 -0.00035
Sb22 -0.00380 -0.00354 0.00283
Sb23 0.00162 -0.00843 -0.00191
Sb24 0.00135 -0.00602 0.00113

Sb18 moved by 0.00375 0.00517 0.01357
O1 0.00251 -0.00089 -0.00172
O2 0.00201 -0.00091 -0.00644
O3 0.00072 0.00120 -0.00675
O4 0.00175 -0.00111 -0.01508
O5 0.00840 -0.00059 -0.00282
O6 -0.00043 -0.00158 0.00456
O7 0.00079 0.01184 -0.00425
O8 -0.01096 -0.00170 0.00494
O9 -0.00202 0.00305 -0.00410
O10 -0.00046 -0.00119 0.00246
O11 0.00154 -0.00427 0.00227
O12 -0.00033 -0.00129 0.00036
O13 -0.00123 0.00126 -0.00165
O14 0.00065 0.00103 -0.00257
O15 0.00203 -0.00028 -0.00495
O16 -0.00103 -0.01091 -0.00217
O17 -0.00096 -0.00065 -0.00382
O18 -0.00169 0.00108 -0.00385
O19 -0.00351 -0.00377 0.00160
O20 0.00359 0.01187 0.02305
O21 0.00057 0.00550 -0.00092
O22 0.00148 -0.01406 0.02171
O23 0.00763 0.12651 0.06613
O24 -0.00483 -0.00020 0.00174
O25 0.00029 0.00079 -0.00231
O26 -0.00279 -0.00076 -0.00097
O27 0.00028 0.00153 -0.00405
O28 0.00066 0.00103 0.00071
O29 -0.00303 0.00022 -0.00319
O30 -0.00295 0.00180 -0.00099
O31 -0.01016 0.00300 0.00492
O32 0.00066 -0.00104 -0.00039
O33 0.00151 -0.00332 -0.00222
O34 -0.00124 -0.01071 0.00684
O35 0.00574 0.00534 -0.01325
O36 -0.01712 -0.01109 0.05318
O37 -0.00098 -0.00001 0.00354
O38 0.00066 0.00017 -0.00143
Zn1 -0.00034 0.00336 0.00833
Zn2 -0.00299 -0.00866 0.00510
Sb1 -0.02973 -0.00996 0.04198
Sb2 0.00197 -0.00294 -0.00526
Sb3 0.00258 -0.00451 0.00309
Sb4 -0.00132 0.00723 0.00339
Sb5 -0.00376 0.00776 0.01331
Sb6 0.00439 0.00032 -0.00779
Sb7 -0.00244 0.00128 0.00162
Sb8 0.00747 0.01800 -0.01666
Sb9 -0.00370 0.00188 0.00665
Sb10 -0.00081 -0.00494 0.00719
Sb11 0.00025 -0.00099 0.00509
Sb12 0.00275 0.01944 -0.00536
Sb13 0.00825 0.00484 0.00601
Sb14 0.00277 -0.00243 0.00684
Sb15 -0.00087 -0.00326 -0.00316
Sb16 0.01783 -0.00774 0.02013
Sb17 0.03068 0.01519 0.01876
Sb18 -0.01543 -0.14177 -0.18411
Sb19 0.00196 -0.00178 0.00466
Sb20 0.00358 0.00677 -0.04098
Sb21 0.00026 -0.00431 0.00672
Sb22 0.00038 -0.00182 -0.00219
Sb23 -0.00405 0.00201 0.00252
Sb24 0.00254 0.00014 -0.00400

Sb18 moved by -0.00375 -0.00517 -0.01357
O1 -0.00060 0.00104 0.00446
O2 0.00027 0.00160 0.00060
O3 0.00308 0.00313 0.01032
O4 0.00235 -0.00142 0.00966
O5 -0.01320 -0.00041 0.00170
O6 0.00096 0.00099 -0.00321
O7 -0.00091 -0.01120 0.00131
O8 0.00777 0.00164 -0.00479
O9 0.00082 -0.00220 -0.00003
O10 -0.00080 0.00134 -0.00079
O11 -0.00121 0.00293 -0.00190
O12 0.00023 0.00288 -0.00193
O13 -0.00255 -0.00020 -0.00292
O14 0.00133 -0.00327 0.00330
O15 -0.00424 -0.00044 0.00686
O16 -0.00075 0.01031 0.00038
O17 0.00570 0.00324 0.00659
O18 -0.00031 -0.00323 0.00055
O19 0.00295 0.00225 -0.00214
O20 -0.01001 -0.00940 -0.02207
O21 -0.00027 -0.00532 0.00301
O22 0.00346 0.01088 -0.01767
O23 -0.00743 -0.13831 -0.06327
O24 0.00440 0.00017 -0.00053
O25 0.00337 0.00438 0.00500
O26 -0.00068 0.00282 0.00263
O27 -0.00066 0.00045 0.00455
O28 -0.00395 0.00249 -0.00120
O29 -0.00016 -0.00374 0.00246
O30 0.00719 -0.00190 0.00290
O31 0.01501 -0.00271 -0.00137
O32 -0.00183 -0.00310 0.00228
O33 -0.00205 0.00448 0.00301
O34 0.00492 0.00794 -0.00612
O35 -0.00143 0.00502 0.00604
O36 0.01431 0.01000 -0.05341
O37 0.00062 0.00049 -0.00368
O38 -0.00153 -0.00189 0.00408
Zn1 -0.00166 -0.00414 -0.00349
Zn2 0.00100 0.00342 -0.00243
Sb1 0.02702 0.01263 -0.03605
Sb2 -0.00070 -0.00058 0.00044
Sb3 0.00036 0.00405 -0.00163
Sb4 0.00411 -0.00470 0.00104
Sb5 0.00651 -0.00746 -0.02135
Sb6 -0.00002 0.00090 0.00564
Sb7 -0.00284 -0.00095 -0.00812
Sb8 -0.00393 -0.01923 0.01817
Sb9 -0.00101 0.00195 -0.00353
Sb10 -0.00067 0.00090 0.00004
Sb11 -0.00165 0.00459 -0.00488
Sb12 -0.00261 -0.01514 0.00784
Sb13 -0.01029 -0.01004 -0.00671
Sb14 0.00014 0.00044 -0.00604
Sb15 0.00377 0.00443 -0.00218
Sb16 -0.02095 0.01025 -0.02043
Sb17 -0.03611 -0.01556 -0.01417
Sb18 0.01787 0.15559 0.17534
Sb19 -0.00150 -0.00370 -0.00601
Sb20 -0.00034 -0.00673 0.03723
Sb21 0.00117 0.00302 -0.00776
Sb22 -0.00585 0.00126 0.00089
Sb23 0.00311 -0.00346 -0.00001
Sb24 0.00085 -0.00343 0.00347

Sb19 moved by 0.01500 0.00001 0.00000
O1 0.00227 0.00298 0.00043
O2 0.00763 -0.00039 -0.00396
O3 -0.00156 0.00084 0.00314
O4 -0.00221 -0.00560 0.01113
O5 0.00667 0.00067 -0.01225
O6 0.00063 -0.00079 -0.00051
O7 0.00193 -0.00019 0.00022
O8 -0.00170 -0.00012 -0.00516
O9 -0.01655 -0.00805 -0.01057
O10 -0.00047 0.00096 0.00008
O11 0.00077 -0.00053 -0.00062
O12 0.00146 0.00171 -0.00002
O13 -0.00410 -0.00032 -0.00123
O14 -0.00562 0.00908 0.00788
O15 -0.00347 0.00055 0.00304
O16 -0.00150 -0.00151 0.00065
O17 0.01793 -0.02036 -0.00369
O18 -0.00592 -0.00030 -0.00355
O19 -0.00077 -0.00106 -0.00057
O20 -0.00128 0.00137 -0.00036
O21 0.00300 0.00769 -0.00235
O22 0.00111 -0.00069 -0.00041
O23 -0.00131 -0.00242 0.00097
O24 0.01128 -0.00108 -0.00216
O25 0.04075 -0.00324 0.02494
O26 0.00277 0.00517 -0.00737
O27 0.10737 -0.04786 -0.09568
O28 -0.00026 0.00174 0.00125
O29 0.01067 -0.00029 0.00902
O30 0.00701 -0.00771 0.00683
O31 0.00605 -0.00078 0.00286
O32 -0.00943 -0.00253 0.00250
O33 -0.00617 0.00100 0.00390
O34 0.00173 -0.00173 0.00140
O35 0.00095 0.00564 -0.00305
O36 0.00091 0.00015 0.00018
O37 -0.00121 0.00053 0.00281
O38 -0.00657 -0.00388 0.00842
Zn1 0.00011 0.00447 -0.00118
Zn2 0.00502 -0.00529 0.00175
Sb1 -0.01687 0.00250 -0.00231
Sb2 -0.00137 -0.00272 -0.00113
Sb3 -0.00134 -0.00499 -0.00322
Sb4 -0.00120 0.00059 0.00591
Sb5 0.00574 0.00096 -0.00668
Sb6 0.00002 0.00123 0.00313
Sb7 -0.03822 -0.01214 -0.01727
Sb8 0.00346 -0.00158 0.00137
Sb9 0.00150 0.00109 0.00049
Sb10 0.01062 -0.00142 0.00098
Sb11 0.01554 0.03608 0.00131
Sb12 0.00144 0.00233 0.00000
Sb13 0.00455 0.02035 0.02741
Sb14 0.03751 -0.01065 0.04013
Sb15 0.01308 -0.01060 0.00557
Sb16 -0.01207 -0.00195 -0.00169
Sb17 -0.00002 0.00006 -0.00302
Sb18 0.00221 0.00272 -0.00159
Sb19 -0.25765 0.05663 0.05555
Sb20 -0.00022 0.00093 0.00094
Sb21 0.05741 -0.00946 -0.02631
Sb22 -0.00305 0.00262 -0.00810
Sb23 0.01200 0.00151 -0.00738
Sb24 -0.00099 -0.00188 -0.00281

Sb19 moved by -0.01500 -0.00001 0.00000
O1 -0.00036 -0.00276 0.00223
O2 -0.00531 0.00109 -0.00195
O3 0.00536 0.00348 0.00039
O4 0.00635 0.00304 -0.01646
O5 -0.01152 -0.00170 0.01101
O6 -0.00004 0.00028 0.00189
O7 -0.00208 0.00081 -0.00322
O8 -0.00143 0.00007 0.00527
O9 0.01521 0.00884 0.00635
O10 -0.00080 -0.00082 0.00159
O11 -0.00047 -0.00075 0.00096
O12 -0.00157 -0.00009 -0.00157
O13 0.00030 0.00138 -0.00335
O14 0.00765 -0.01127 -0.00709
O15 0.00127 -0.00127 -0.00115
O16 -0.00023 0.00099 -0.00245
O17 -0.01216 0.02364 0.00636
O18 0.00392 -0.00182 0.00025
O19 0.00018 -0.00045 0.00001
O20 -0.00338 0.00085 0.00227
O21 -0.00259 -0.00748 0.00448
O22 0.00195 -0.00135 0.00141
O23 0.00079 -0.00207 0.00268
O24 -0.01171 0.00109 0.00345
O25 -0.03734 0.00951 -0.02333
O26 -0.00592 -0.00318 0.00908
O27 -0.10276 0.04635 0.08974
O28 -0.00311 0.00178 -0.00175
O29 -0.01597 -0.00505 -0.01172
O30 -0.00279 0.00760 -0.00488
O31 -0.00105 0.00106 0.00077
O32 0.00827 -0.00155 -0.00058
O33 0.00562 0.00024 -0.00313
O34 0.00202 -0.00095 -0.00072
O35 0.00346 0.00478 -0.00421
O36 -0.00269 -0.00072 -0.00109
O37 0.00083 0.00000 -0.00298
O38 0.00572 0.00219 -0.00570
Zn1 -0.00212 -0.00521 0.00602
Zn2 -0.00704 -0.00008 0.00090
Sb1 0.01472 0.00037 0.00812
Sb2 0.00270 -0.00084 -0.00377
Sb3 0.00427 0.00455 0.00472
Sb4 0.00400 0.00189 -0.00138
Sb5 -0.00306 -0.00050 -0.00120
Sb6 0.00433 -0.00005 -0.00522
Sb7 0.03278 0.01215 0.01080
Sb8 0.00004 0.00026 0.00024
Sb9 -0.00618 0.00270 0.00267
Sb10 -0.01204 -0.00261 0.00623
Sb11 -0.01701 -0.03256 -0.00124
Sb12 -0.00127 0.00176 0.00258
Sb13 -0.00658 -0.02498 -0.02791
Sb14 -0.03480 0.00876 -0.03976
Sb15 -0.01010 0.01163 -0.01085
Sb16 0.00899 0.00445 0.00124
Sb17 -0.00592 -0.00041 0.00724
Sb18 -0.00005 0.00205 -0.00452
Sb19 0.25365 -0.05856 -0.04660
Sb20 0.00315 -0.00089 -0.00474
Sb21 -0.05513 0.00792 0.02457
Sb22 -0.00245 -0.00319 0.00675
Sb23 -0.01289 -0.00301 0.00995
Sb24 0.00440 -0.00140 0.00229

Sb19 moved by 0.00133 0.01494 0.00001
O1 0.00538 -0.00322 0.01049
O2 -0.00189 -0.00314 0.00849
O3 0.00067 0.00166 0.00247
O4 0.00461 0.00439 -0.00835
O5 0.00024 0.00351 -0.00355
O6 -0.00084 -0.00362 -0.00226
O7 0.00023 0.00086 -0.00356
O8 -0.00265 0.00128 -0.00349
O9 -0.01143 0.00159 -0.00998
O10 -0.00089 0.00282 -0.00096
O11 0.00076 -0.00243 0.00139
O12 -0.00156 -0.00246 -0.00289
O13 -0.00210 -0.00066 -0.00283
O14 0.00205 -0.00110 0.00049
O15 0.00303 -0.00281 0.00215
O16 -0.00147 0.00070 0.00037
O17 -0.00904 -0.00303 -0.01292
O18 -0.00240 -0.00488 -0.00244
O19 -0.00028 -0.00073 -0.00003
O20 -0.00188 -0.00118 0.00245
O21 0.00512 -0.00538 0.00796
O22 0.00122 -0.00105 -0.00005
O23 -0.00136 -0.00306 0.00034
O24 0.00783 0.00074 -0.00790
O25 -0.01327 0.07769 -0.05279
O26 -0.00343 0.01758 -0.00163
O27 -0.02417 0.04491 0.04121
O28 0.00011 0.00422 0.00164
O29 0.00225 0.02691 0.00820
O30 -0.00027 -0.01242 0.00553
O31 0.00369 -0.00194 0.00537
O32 -0.00148 -0.00114 0.00262
O33 -0.00163 0.00261 0.00266
O34 0.00155 -0.00100 0.00092
O35 0.00246 0.00155 -0.00399
O36 -0.00074 -0.00051 -0.00207
O37 -0.00077 0.00175 0.00194
O38 -0.00482 -0.00344 0.00557
Zn1 0.00466 -0.00294 -0.00286
Zn2 0.00000 -0.00065 0.00049
Sb1 -0.00122 -0.00420 0.00707
Sb2 -0.00422 -0.00103 0.00680
Sb3 0.00166 0.00617 0.00621
Sb4 0.00078 0.00525 -0.00512
Sb5 0.00064 0.00300 -0.00193
Sb6 0.00244 0.00174 0.00214
Sb7 -0.01372 0.05786 -0.03421
Sb8 0.00339 -0.00207 0.00150
Sb9 -0.00617 0.00551 -0.00149
Sb10 0.00156 0.00130 0.00537
Sb11 0.01645 0.03027 0.00859
Sb12 0.00050 0.00223 -0.00036
Sb13 0.02034 0.00316 0.03709
Sb14 -0.00110 -0.04242 0.00922
Sb15 -0.00099 -0.00925 -0.00753
Sb16 -0.00532 0.01553 -0.00412
Sb17 -0.00310 -0.00115 0.00416
Sb18 0.00067 0.00384 -0.00225
Sb19 0.03608 -0.18831 0.00290
Sb20 0.00181 0.00286 -0.00293
Sb21 -0.01016 -0.01731 -0.00417
Sb22 0.00014 0.00345 -0.00794
Sb23 0.00170 -0.00362 -0.00409
Sb24 0.00033 -0.00483 -0.00307

Sb19 moved by -0.00133 -0.01494 -0.00001
O1 -0.00341 0.00341 -0.00770
O2 0.00415 0.00383 -0.01424
O3 0.00314 0.00267 0.00106
O4 -0.00047 -0.00686 0.00283
O5 -0.00504 -0.00453 0.00229
O6 0.00143 0.00309 0.00359
O7 -0.00039 -0.00026 0.00058
O8 -0.00050 -0.00131 0.00364
O9 0.01015 -0.00082 0.00578
O10 -0.00037 -0.00264 0.00261
O11 -0.00044 0.00112 -0.00102
O12 0.00146 0.00406 0.00132
O13 -0.00174 0.00171 -0.00174
O14 -0.00002 -0.00121 0.00022
O15 -0.00516 0.00209 -0.00026
O16 -0.00026 -0.00120 -0.00217
O17 0.01478 0.00716 0.01531
O18 0.00040 0.00273 -0.00086
O19 -0.00031 -0.00079 -0.00052
O20 -0.00282 0.00339 -0.00060
O21 -0.00493 0.00548 -0.00596
O22 0.00183 -0.00099 0.00102
O23 0.00083 -0.00142 0.00330
O24 -0.00825 -0.00060 0.00910
O25 0.01494 -0.06951 0.05190
O26 0.00004 -0.01544 0.00341
O27 0.02449 -0.04235 -0.04130
O28 -0.00338 -0.00070 -0.00210
O29 -0.00703 -0.03169 -0.01030
O30 0.00470 0.01246 -0.00366
O31 0.00131 0.00223 -0.00180
O32 0.00029 -0.00301 -0.00067
O33 0.00108 -0.00136 -0.00179
O34 0.00220 -0.00167 -0.00027
O35 0.00193 0.00888 -0.00328
O36 -0.00105 -0.00005 0.00112
O37 0.00043 -0.00134 -0.00208
O38 0.00402 0.00170 -0.00282
Zn1 -0.00659 0.00212 0.00766
Zn2 -0.00203 -0.00466 0.00216
Sb1 -0.00090 0.00706 -0.00120
Sb2 0.00543 -0.00255 -0.01157
Sb3 0.00133 -0.00658 -0.00477
Sb4 0.00200 -0.00273 0.00955
Sb5 0.00202 -0.00258 -0.00592
Sb6 0.00192 -0.00055 -0.00424
Sb7 0.00807 -0.05652 0.02696
Sb8 0.00012 0.00069 0.00008
Sb9 0.00142 -0.00169 0.00464
Sb10 -0.00301 -0.00529 0.00191
Sb11 -0.01808 -0.02658 -0.00869
Sb12 -0.00033 0.00186 0.00293
Sb13 -0.02185 -0.00832 -0.03726
Sb14 0.00407 0.04040 -0.00832
Sb15 0.00393 0.01066 0.00212
Sb16 0.00237 -0.01317 0.00380
Sb17 -0.00287 0.00077 0.00015
Sb18 0.00152 0.00091 -0.00384
Sb19 -0.03362 0.17754 0.00191
Sb20 0.00115 -0.00281 -0.00083
Sb21 0.01127 0.01596 0.00315
Sb22 -0.00581 -0.00395 0.00669
Sb23 -0.00261 0.00220 0.00649
Sb24 0.00305 0.00155 0.00251

Sb19 moved by 0.00375 0.00517 0.01357
O1 0.00291 0.00119 0.00260
O2 0.00398 -0.00058 -0.00101
O3 -0.00017 0.00143 0.00480
O4 0.00396 0.00183 -0.00593
O5 0.00254 0.00103 -0.00996
O6 -0.00265 -0.00475 -0.00488
O7 0.00078 -0.00255 -0.00443
O8 -0.00177 -0.00056 -0.00637
O9 -0.01188 -0.00700 -0.01055
O10 -0.00270 0.00077 -0.00478
O11 -0.00244 0.00031 -0.00378
O12 -0.00237 -0.00027 -0.00474
O13 -0.00211 -0.00088 -0.00356
O14 0.00331 -0.00258 0.00101
O15 -0.00292 0.00015 0.00460
O16 -0.00112 0.00181 -0.00325
O17 -0.00639 -0.02391 0.02513
O18 -0.00349 -0.00340 -0.00291
O19 0.00432 0.00088 -0.00447
O20 -0.00276 0.00164 -0.00157
O21 -0.00112 0.00990 0.00391
O22 0.00255 -0.00095 -0.00506
O23 -0.00107 -0.00395 0.00038
O24 0.00796 -0.00957 -0.01115
O25 0.03275 -0.01392 0.06893
O26 -0.01842 0.00844 -0.01213
O27 -0.06364 0.05327 0.11110
O28 0.00208 0.00397 -0.00097
O29 0.02037 0.01757 0.04566
O30 0.00694 -0.00409 0.00977
O31 0.00485 -0.00053 0.00260
O32 -0.00638 -0.00047 0.00641
O33 -0.00501 0.00012 -0.00094
O34 0.00152 0.00111 -0.00176
O35 0.00078 0.00511 -0.00214
O36 -0.00237 0.00018 -0.00868
O37 0.00100 0.00314 0.00126
O38 -0.00569 -0.00432 0.01174
Zn1 0.00011 -0.00215 -0.00106
Zn2 0.00213 -0.00288 -0.00388
Sb1 -0.00893 0.00193 0.02370
Sb2 -0.00565 0.00256 0.01269
Sb3 0.00041 0.00546 0.00642
Sb4 0.00240 0.00025 0.00601
Sb5 0.00460 0.00160 -0.00858
Sb6 0.00454 0.00117 0.00796
Sb7 -0.02916 -0.00163 -0.02524
Sb8 0.00270 0.00142 0.00596
Sb9 -0.00087 0.00262 0.00016
Sb10 0.00466 0.00151 0.00718
Sb11 0.01514 0.03781 -0.00025
Sb12 -0.00121 -0.00153 0.00362
Sb13 0.02579 0.03212 0.02313
Sb14 0.03424 -0.01601 0.03280
Sb15 0.01645 -0.01893 0.00463
Sb16 -0.00925 -0.00081 -0.00332
Sb17 -0.00330 -0.00303 0.00714
Sb18 0.00193 0.00260 0.00280
Sb19 0.00240 -0.05580 -0.27499
Sb20 0.00409 0.00156 0.00376
Sb21 -0.00918 -0.01069 -0.01235
Sb22 -0.00494 0.00034 -0.00902
Sb23 -0.00228 -0.00418 -0.00520
Sb24 -0.00293 -0.00490 0.01103

Sb19 moved by -0.00375 -0.00517 -0.01357
O1 -0.00100 -0.00096 0.00002
O2 -0.00167 0.00131 -0.00492
O3 0.00399 0.00290 -0.00128
O4 0.00021 -0.00432 0.00041
O5 -0.00733 -0.00208 0.00874
O6 0.00320 0.00417 0.00618
O7 -0.00095 0.00321 0.00143
O8 -0.00138 0.00051 0.00649
O9 0.01058 0.00779 0.00636
O10 0.00142 -0.00059 0.00639
O11 0.00273 -0.00158 0.00409
O12 0.00225 0.00189 0.00313
O13 -0.00172 0.00194 -0.00103
O14 -0.00124 0.00026 -0.00032
O15 0.00072 -0.00086 -0.00271
O16 -0.00061 -0.00231 0.00142
O17 0.01159 0.02702 -0.02179
O18 0.00150 0.00127 -0.00040
O19 -0.00486 -0.00238 0.00389
O20 -0.00191 0.00056 0.00352
O21 0.00148 -0.00969 -0.00167
O22 0.00046 -0.00110 0.00606
O23 0.00055 -0.00054 0.00327
O24 -0.00841 0.00936 0.01219
O25 -0.02999 0.02117 -0.06766
O26 0.01460 -0.00635 0.01360
O27 0.06810 -0.05305 -0.11373
O28 -0.00532 -0.00040 0.00052
O29 -0.02762 -0.02412 -0.04989
O30 -0.00271 0.00388 -0.00783
O31 0.00016 0.00079 0.00107
O32 0.00513 -0.00364 -0.00439
O33 0.00439 0.00116 0.00180
O34 0.00223 -0.00377 0.00242
O35 0.00362 0.00532 -0.00512
O36 0.00059 -0.00076 0.00780
O37 -0.00134 -0.00264 -0.00135
O38 0.00486 0.00261 -0.00902
Zn1 -0.00211 0.00136 0.00592
Zn2 -0.00417 -0.00246 0.00650
Sb1 0.00690 0.00095 -0.01813
Sb2 0.00678 -0.00607 -0.01730
Sb3 0.00258 -0.00595 -0.00491
Sb4 0.00040 0.00223 -0.00143
Sb5 -0.00193 -0.00116 0.00068
Sb6 -0.00016 -0.00002 -0.01001
Sb7 0.02377 0.00153 0.01876
Sb8 0.00081 -0.00277 -0.00437
Sb9 -0.00383 0.00117 0.00303
Sb10 -0.00610 -0.00552 0.00011
Sb11 -0.01670 -0.03443 0.00033
Sb12 0.00136 0.00559 -0.00106
Sb13 -0.02707 -0.03632 -0.02385
Sb14 -0.03186 0.01430 -0.03224
Sb15 -0.01336 0.01969 -0.00996
Sb16 0.00617 0.00337 0.00282
Sb17 -0.00265 0.00267 -0.00281
Sb18 0.00024 0.00218 -0.00893
Sb19 -0.00153 0.05238 0.28187
Sb20 -0.00115 -0.00146 -0.00758
Sb21 0.01015 0.00939 0.01125
Sb22 -0.00056 -0.00086 0.00761
Sb23 0.00146 0.00270 0.00750
Sb24 0.00624 0.00154 -0.01149

Sb20 moved by 0.01500 0.00001 0.00000
O1 0.00231 -0.00082 0.00046
O2 0.00097 -0.00022 -0.00366
O3 0.00160 0.00231 0.00275
O4 -0.00197 -0.00171 -0.00010
O5 0.00839 -0.00059 -0.00588
O6 0.04176 0.06326 0.00975
O7 -0.00092 0.01096 -0.00549
O8 0.00394 0.00095 -0.00100
O9 -0.00062 0.00298 -0.00263
O10 0.00076 -0.00471 0.00423
O11 0.00363 -0.00310 0.00182
O12 0.00239 0.00018 -0.00010
O13 -0.00425 0.00070 -0.00188
O14 0.00032 -0.00094 0.00085
O15 -0.00142 -0.00069 0.00122
O16 -0.00295 -0.00011 0.00285
O17 0.00328 0.00102 0.00080
O18 -0.00151 -0.00136 -0.00163
O19 -0.00187 0.00003 0.00053
O20 0.08530 -0.01752 -0.05621
O21 0.00422 -0.00097 0.00474
O22 -0.01845 -0.00116 -0.00783
O23 -0.00460 0.01113 0.00276
O24 0.00460 -0.00427 -0.00664
O25 0.00257 0.00222 -0.00043
O26 -0.00016 -0.00087 0.00193
O27 -0.00114 0.00138 -0.00381
O28 -0.00544 -0.00041 -0.00275
O29 -0.00147 0.00010 -0.00183
O30 0.00504 0.00056 -0.01215
O31 0.03048 -0.00205 -0.00254
O32 -0.00282 -0.00239 0.00249
O33 -0.00282 0.00253 0.00317
O34 -0.01187 0.00189 0.00566
O35 0.00142 0.00555 -0.00055
O36 0.01584 -0.02093 -0.01355
O37 -0.00335 0.00470 -0.00102
O38 -0.00143 0.00141 -0.00339
Zn1 0.00024 0.00001 0.00163
Zn2 0.00095 -0.00212 0.00094
Sb1 0.00683 -0.00699 0.04046
Sb2 0.02056 0.02448 0.00912
Sb3 0.00259 -0.00472 0.00202
Sb4 -0.00109 0.00516 0.00245
Sb5 0.00282 -0.00054 -0.00538
Sb6 -0.00853 0.00618 -0.00517
Sb7 -0.00313 0.00110 -0.00148
Sb8 0.00289 -0.01144 0.00135
Sb9 -0.00292 0.00213 0.00028
Sb10 0.00127 -0.00163 0.00270
Sb11 0.00034 -0.00059 0.00380
Sb12 0.00672 -0.00284 -0.00089
Sb13 -0.00966 -0.00224 0.00125
Sb14 -0.00218 -0.00260 0.00282
Sb15 0.00218 0.00590 -0.00670
Sb16 -0.04836 0.01122 -0.01221
Sb17 0.01338 0.00634 -0.00821
Sb18 0.06800 -0.00901 -0.01515
Sb19 -0.00146 -0.00225 0.00251
Sb20 -0.22966 -0.04836 0.05350
Sb21 0.00243 -0.00023 -0.00051
Sb22 0.01802 -0.00791 0.01768
Sb23 0.00581 -0.00248 0.00308
Sb24 0.00219 -0.00562 -0.00085

Sb20 moved by -0.01500 -0.00001 0.00000
O1 -0.00039 0.00096 0.00225
O2 0.00132 0.00090 -0.00216
O3 0.00220 0.00201 0.00074
O4 0.00607 -0.00083 -0.00539
O5 -0.01309 -0.00043 0.00469
O6 -0.04101 -0.06570 -0.00858
O7 0.00078 -0.01023 0.00248
O8 -0.00700 -0.00098 0.00114
O9 -0.00059 -0.00211 -0.00151
O10 -0.00207 0.00473 -0.00255
O11 -0.00330 0.00177 -0.00145
O12 -0.00245 0.00146 -0.00146
O13 0.00045 0.00036 -0.00271
O14 0.00165 -0.00127 -0.00014
O15 -0.00075 -0.00003 0.00063
O16 0.00125 -0.00044 -0.00472
O17 0.00145 0.00155 0.00195
O18 -0.00050 -0.00077 -0.00168
O19 0.00119 -0.00160 -0.00105
O20 -0.08569 0.01910 0.05284
O21 -0.00389 0.00119 -0.00262
O22 0.02153 -0.00086 0.00878
O23 0.00406 -0.01547 0.00089
O24 -0.00509 0.00420 0.00779
O25 0.00110 0.00294 0.00312
O26 -0.00329 0.00285 -0.00024
O27 0.00077 0.00061 0.00426
O28 0.00212 0.00391 0.00226
O29 -0.00172 -0.00362 0.00109
O30 -0.00080 -0.00064 0.01391
O31 -0.02636 0.00262 0.00480
O32 0.00166 -0.00172 -0.00056
O33 0.00229 -0.00126 -0.00230
O34 0.01581 -0.00476 -0.00513
O35 0.00300 0.00485 -0.00673
O36 -0.01477 0.01867 0.01361
O37 0.00297 -0.00420 0.00094
O38 0.00059 -0.00311 0.00603
Zn1 -0.00223 -0.00076 0.00323
Zn2 -0.00297 -0.00323 0.00175
Sb1 -0.00894 0.00974 -0.03430
Sb2 -0.01908 -0.02815 -0.01394
Sb3 0.00034 0.00421 -0.00054
Sb4 0.00388 -0.00267 0.00196
Sb5 -0.00015 0.00100 -0.00245
Sb6 0.01279 -0.00490 0.00302
Sb7 -0.00215 -0.00076 -0.00501
Sb8 0.00059 0.00997 0.00023
Sb9 -0.00179 0.00169 0.00290
Sb10 -0.00272 -0.00242 0.00456
Sb11 -0.00172 0.00416 -0.00357
Sb12 -0.00658 0.00718 0.00345
Sb13 0.00764 -0.00283 -0.00190
Sb14 0.00513 0.00060 -0.00203
Sb15 0.00067 -0.00470 0.00126
Sb16 0.04513 -0.00874 0.01188
Sb17 -0.01942 -0.00680 0.01272
Sb18 -0.06467 0.01356 0.00858
Sb19 0.00191 -0.00321 -0.00384
Sb20 0.22463 0.05279 -0.05127
Sb21 -0.00100 -0.00108 -0.00051
Sb22 -0.02335 0.00732 -0.01907
Sb23 -0.00671 0.00101 -0.00062
Sb24 0.00128 0.00237 0.00028

Sb20 moved by 0.00133 0.01494 0.00001
O1 0.00111 -0.00049 -0.00005
O2 0.00069 0.00042 -0.00529
O3 0.00233 0.00260 0.00114
O4 0.00170 -0.00090 -0.00148
O5 -0.00429 0.00547 -0.00016
O6 0.06196 0.22284 0.02528
O7 0.00082 -0.00127 -0.00046
O8 0.00189 -0.00403 0.00026
O9 0.00007 -0.00109 -0.00040
O10 0.00023 -0.01363 0.00035
O11 0.00021 -0.00944 -0.00109
O12 0.00174 -0.00396 -0.00024
O13 -0.00210 -0.00006 -0.00193
O14 0.00105 -0.00188 0.00137
O15 -0.00088 0.00018 0.00010
O16 -0.00161 0.00213 -0.00272
O17 0.00108 0.00066 -0.00196
O18 -0.00071 -0.00226 -0.00111
O19 0.00013 -0.00381 0.00074
O20 -0.01501 0.03134 0.01248
O21 -0.00266 -0.00252 0.00140
O22 0.00487 0.00029 -0.00058
O23 -0.00110 0.00061 0.00110
O24 0.00617 -0.00588 -0.00995
O25 0.00156 0.00346 0.00196
O26 -0.00106 -0.00472 0.00233
O27 0.00029 0.00025 0.00101
O28 -0.00200 -0.01055 -0.00240
O29 -0.00177 -0.00320 -0.00010
O30 0.00552 -0.00289 0.00871
O31 0.01039 0.01968 0.01856
O32 -0.00224 -0.00354 0.00244
O33 -0.00094 -0.00175 -0.00094
O34 0.00841 0.00163 -0.00185
O35 0.00106 0.00668 -0.00299
O36 -0.01691 0.02888 -0.00309
O37 0.00064 -0.00439 -0.00039
O38 0.00039 -0.00272 0.00538
Zn1 -0.00101 -0.00133 0.00271
Zn2 -0.00145 -0.00219 0.00030
Sb1 -0.00407 0.00152 -0.00344
Sb2 0.02541 0.03682 0.01744
Sb3 0.00132 0.00092 -0.00095
Sb4 0.00399 0.00832 0.00761
Sb5 0.00181 -0.00243 -0.00322
Sb6 -0.00311 0.02144 -0.00789
Sb7 -0.00209 -0.00250 -0.00117
Sb8 -0.00123 0.00152 0.00193
Sb9 -0.00295 0.00301 0.00328
Sb10 -0.00031 -0.00043 0.00195
Sb11 -0.00238 0.00381 -0.00508
Sb12 -0.00307 0.00420 0.00301
Sb13 -0.00710 0.00432 0.00878
Sb14 0.00201 -0.00115 -0.00139
Sb15 0.00516 0.00766 -0.00535
Sb16 0.00551 -0.00125 -0.01419
Sb17 -0.00167 -0.00665 0.00452
Sb18 0.00330 -0.00768 0.00770
Sb19 0.00098 0.00004 -0.00006
Sb20 -0.06461 -0.33434 -0.05441
Sb21 0.00019 0.00062 -0.00131
Sb22 -0.01572 0.00469 -0.00810
Sb23 0.00145 0.00331 0.00235
Sb24 -0.00139 0.01559 -0.00045

Sb20 moved by -0.00133 -0.01494 -0.00001
O1 0.00084 0.00064 0.00273
O2 0.00157 0.00028 -0.00060
O3 0.00148 0.00172 0.00235
O4 0.00239 -0.00165 -0.00389
O5 -0.00053 -0.00655 -0.00094
O6 -0.06971 -0.24337 -0.02569
O7 -0.00098 0.00185 -0.00250
O8 -0.00512 0.00403 -0.00010
O9 -0.00127 0.00194 -0.00374
O10 -0.00150 0.01367 0.00129
O11 0.00009 0.00818 0.00144
O12 -0.00190 0.00555 -0.00138
O13 -0.00170 0.00112 -0.00266
O14 0.00092 -0.00034 -0.00066
O15 -0.00128 -0.00091 0.00174
O16 -0.00013 -0.00261 0.00093
O17 0.00367 0.00193 0.00477
O18 -0.00129 0.00012 -0.00220
O19 -0.00062 0.00231 -0.00131
O20 0.00997 -0.02907 -0.01021
O21 0.00299 0.00279 0.00073
O22 -0.00174 -0.00235 0.00165
O23 0.00060 -0.00523 0.00255
O24 -0.00668 0.00589 0.01126
O25 0.00212 0.00172 0.00075
O26 -0.00241 0.00675 -0.00063
O27 -0.00067 0.00174 -0.00048
O28 -0.00119 0.01413 0.00197
O29 -0.00140 -0.00032 -0.00061
O30 -0.00133 0.00283 -0.00695
O31 -0.00551 -0.01931 -0.01481
O32 0.00107 -0.00055 -0.00048
O33 0.00040 0.00301 0.00178
O34 -0.00468 -0.00421 0.00255
O35 0.00338 0.00371 -0.00433
O36 0.01568 -0.02963 0.00251
O37 -0.00099 0.00497 0.00029
O38 -0.00124 0.00103 -0.00274
Zn1 -0.00095 0.00054 0.00211
Zn2 -0.00058 -0.00318 0.00238
Sb1 0.00190 0.00139 0.00893
Sb2 -0.02463 -0.04085 -0.02247
Sb3 0.00166 -0.00135 0.00246
Sb4 -0.00112 -0.00580 -0.00301
Sb5 0.00084 0.00293 -0.00459
Sb6 0.00752 -0.02043 0.00587
Sb7 -0.00322 0.00284 -0.00532
Sb8 0.00481 -0.00282 -0.00037
Sb9 -0.00183 0.00081 -0.00008
Sb10 -0.00117 -0.00361 0.00531
Sb11 0.00100 -0.00022 0.00533
Sb12 0.00316 -0.00020 -0.00047
Sb13 0.00522 -0.00948 -0.00961
Sb14 0.00092 -0.00084 0.00215
Sb15 -0.00226 -0.00650 -0.00014
Sb16 -0.00850 0.00357 0.01409
Sb17 -0.00423 0.00626 -0.00033
Sb18 -0.00150 0.01264 -0.01388
Sb19 -0.00053 -0.00555 -0.00135
Sb20 0.07632 0.35499 0.05152
Sb21 0.00124 -0.00190 0.00022
Sb22 0.01039 -0.00531 0.00686
Sb23 -0.00244 -0.00485 0.00007
Sb24 0.00466 -0.01883 -0.00007

Sb20 moved by 0.00375 0.00517 0.01357
O1 0.00218 -0.00136 -0.00298
O2 0.00070 -0.00034 -0.00877
O3 0.00239 0.00194 -0.00173
O4 0.00076 -0.00101 -0.00570
O5 0.00007 0.00325 -0.01944
O6 0.04574 0.11795 0.04030
O7 -0.00199 0.01044 -0.00468
O8 -0.00031 -0.00012 0.00253
O9 -0.00050 0.00618 -0.00420
O10 0.00237 -0.00417 0.00377
O11 0.00250 -0.00718 0.00211
O12 0.00033 -0.00409 -0.00242
O13 -0.00288 0.00080 -0.00254
O14 0.00072 -0.00070 -0.00158
O15 -0.00050 -0.00104 -0.00306
O16 -0.00112 -0.00148 0.00124
O17 0.00003 0.00032 -0.00303
O18 -0.00167 -0.00208 -0.00296
O19 -0.00037 -0.00291 0.00239
O20 -0.03267 0.02171 0.08681
O21 0.00621 0.00941 0.00060
O22 -0.00775 -0.00354 0.00573
O23 -0.00148 0.00101 0.00613
O24 0.00173 -0.00372 -0.00077
O25 -0.00013 0.00094 -0.00327
O26 -0.00216 -0.00093 0.00026
O27 -0.00048 0.00148 -0.00374
O28 -0.00154 -0.00139 -0.00018
O29 -0.00320 0.00261 -0.00633
O30 -0.00219 0.00289 -0.01460
O31 0.01809 0.00635 0.05334
O32 -0.00008 -0.00096 0.00088
O33 0.00007 0.00274 0.00291
O34 0.00339 -0.00112 0.00659
O35 0.00424 0.00286 -0.00467
O36 -0.02658 0.00576 0.01301
O37 -0.00420 0.00778 0.00224
O38 -0.00210 0.00306 -0.00692
Zn1 0.00037 0.00035 0.00364
Zn2 -0.00030 -0.00354 0.00367
Sb1 0.02077 -0.00881 0.02876
Sb2 0.01178 0.02205 0.00141
Sb3 0.00317 -0.00323 0.00489
Sb4 0.00270 0.01173 0.01000
Sb5 0.00076 0.00255 0.00039
Sb6 -0.00359 0.00704 -0.00774
Sb7 -0.00174 0.00136 0.00361
Sb8 0.00262 -0.00544 -0.00354
Sb9 -0.00446 0.00373 0.00584
Sb10 -0.00084 -0.00197 0.00427
Sb11 0.00227 -0.00357 0.00979
Sb12 0.00011 0.00314 -0.00357
Sb13 -0.00295 0.00555 0.00556
Sb14 -0.00686 -0.00401 0.01552
Sb15 -0.00356 -0.00418 -0.00763
Sb16 -0.02221 -0.00667 0.05102
Sb17 -0.00426 0.00178 0.00077
Sb18 0.00361 0.01072 -0.04295
Sb19 0.00271 -0.00285 0.00567
Sb20 -0.02519 -0.18078 -0.23482
Sb21 0.00078 -0.00212 0.00355
Sb22 0.02567 -0.01091 0.01969
Sb23 0.00151 -0.00396 0.00257
Sb24 -0.00050 0.00070 -0.00766

Sb20 moved by -0.00375 -0.00517 -0.01357
O1 -0.00022 0.00149 0.00569
O2 0.00156 0.00103 0.00289
O3 0.00143 0.00238 0.00522
O4 0.00331 -0.00154 0.00032
O5 -0.00495 -0.00415 0.01785
O6 -0.04657 -0.12269 -0.03820
O7 0.00183 -0.00979 0.00175
O8 -0.00283 0.00006 -0.00237
O9 -0.00065 -0.00527 0.00007
O10 -0.00365 0.00421 -0.00208
O11 -0.00214 0.00581 -0.00172
O12 -0.00043 0.00564 0.00085
O13 -0.00093 0.00027 -0.00202
O14 0.00126 -0.00152 0.00230
O15 -0.00165 0.00032 0.00492
O16 -0.00063 0.00099 -0.00299
O17 0.00468 0.00227 0.00578
O18 -0.00033 -0.00008 -0.00034
O19 -0.00022 0.00141 -0.00292
O20 0.03080 -0.01961 -0.08724
O21 -0.00598 -0.00930 0.00146
O22 0.01086 0.00149 -0.00464
O23 0.00097 -0.00555 -0.00249
O24 -0.00216 0.00371 0.00192
O25 0.00378 0.00422 0.00594
O26 -0.00131 0.00297 0.00140
O27 0.00009 0.00049 0.00425
O28 -0.00178 0.00488 -0.00034
O29 0.00001 -0.00610 0.00553
O30 0.00647 -0.00295 0.01642
O31 -0.01576 -0.00492 -0.05480
O32 -0.00108 -0.00316 0.00103
O33 -0.00060 -0.00149 -0.00210
O34 0.00024 -0.00152 -0.00591
O35 0.00016 0.00755 -0.00265
O36 0.02531 -0.00642 -0.01319
O37 0.00387 -0.00734 -0.00239
O38 0.00128 -0.00479 0.00960
Zn1 -0.00233 -0.00114 0.00117
Zn2 -0.00173 -0.00180 -0.00098
Sb1 -0.02244 0.01153 -0.02321
Sb2 -0.01063 -0.02570 -0.00603
Sb3 -0.00019 0.00277 -0.00342
Sb4 0.00008 -0.00910 -0.00550
Sb5 0.00189 -0.00210 -0.00819
Sb6 0.00789 -0.00572 0.00552
Sb7 -0.00356 -0.00103 -0.01009
Sb8 0.00089 0.00411 0.00510
Sb9 -0.00031 0.00011 -0.00266
Sb10 -0.00066 -0.00207 0.00294
Sb11 -0.00367 0.00711 -0.00958
Sb12 0.00007 0.00090 0.00610
Sb13 0.00101 -0.01076 -0.00626
Sb14 0.00957 0.00202 -0.01450
Sb15 0.00647 0.00536 0.00230
Sb16 0.01960 0.00944 -0.05219
Sb17 -0.00159 -0.00212 0.00335
Sb18 -0.00165 -0.00585 0.03680
Sb19 -0.00221 -0.00262 -0.00699
Sb20 0.02872 0.18397 0.23826
Sb21 0.00066 0.00083 -0.00462
Sb22 -0.03140 0.01042 -0.02117
Sb23 -0.00244 0.00252 -0.00007
Sb24 0.00392 -0.00405 0.00714

Sb21 moved by 0.01500 0.00001 0.00000
O1 -0.00211 0.00099 -0.00091
O2 0.00282 0.00063 -0.00550
O3 0.00133 0.00046 0.00155
O4 0.02006 -0.00286 -0.00184
O5 -0.00787 -0.00019 0.00113
O6 -0.00023 -0.00006 0.00161
O7 -0.00069 -0.00228 -0.00413
O8 -0.00104 -0.00024 0.00135
O9 -0.01048 0.00187 -0.00130
O10 -0.00135 -0.00018 0.00152
O11 -0.00059 0.00017 -0.00005
O12 -0.00047 0.00100 -0.00212
O13 0.00519 0.00400 -0.00033
O14 0.01850 -0.00853 0.00183
O15 -0.00360 0.00009 0.00084
O16 -0.00111 -0.00292 0.00202
O17 0.00765 0.01210 0.00873
O18 -0.00369 0.00228 -0.00236
O19 -0.00175 -0.00113 0.00093
O20 -0.00179 0.00107 0.00164
O21 0.00268 -0.00324 0.00642
O22 0.00641 -0.00105 0.00205
O23 0.00048 -0.00249 0.00176
O24 -0.00243 0.00269 0.00504
O25 -0.00823 0.01033 -0.00584
O26 0.00609 -0.00234 -0.00001
O27 0.19765 0.05067 0.04504
O28 -0.00437 0.00103 -0.00072
O29 -0.01345 -0.00556 -0.00674
O30 -0.00155 -0.00100 0.00054
O31 0.00076 0.00014 0.00185
O32 -0.00124 -0.00200 -0.00744
O33 0.00057 -0.00072 -0.00191
O34 0.00213 -0.00192 0.00180
O35 0.00289 0.00617 -0.00509
O36 -0.00182 -0.00070 -0.00506
O37 -0.00214 0.00116 -0.00067
O38 -0.00503 0.00124 -0.00026
Zn1 -0.00832 0.00412 0.00439
Zn2 0.00068 -0.01542 0.01019
Sb1 0.00577 0.00128 0.02134
Sb2 0.00283 -0.00200 -0.00554
Sb3 -0.00503 0.00762 0.00540
Sb4 0.00235 0.00019 0.00300
Sb5 0.00278 0.00194 -0.00278
Sb6 0.00387 0.00004 -0.00144
Sb7 0.00201 -0.00902 0.00148
Sb8 0.00040 0.00028 0.00169
Sb9 0.00180 0.00039 0.00114
Sb10 0.00230 -0.01479 -0.01254
Sb11 0.00952 0.00275 0.00367
Sb12 0.00040 0.00288 0.00012
Sb13 -0.00554 -0.00341 -0.00906
Sb14 0.02066 0.00309 0.00258
Sb15 -0.00937 0.00183 -0.00252
Sb16 -0.00036 0.00419 -0.00137
Sb17 -0.00043 0.00148 -0.00841
Sb18 -0.00208 0.00237 -0.00267
Sb19 0.05590 -0.01842 -0.02072
Sb20 0.00317 -0.00065 -0.00207
Sb21 -0.29580 -0.02916 -0.02713
Sb22 0.00136 -0.00166 0.00018
Sb23 0.00929 0.00261 0.00821
Sb24 0.00368 -0.00122 -0.00246

Sb21 moved by -0.01500 -0.00001 0.00000
O1 0.00406 -0.00085 0.00366
O2 -0.00061 0.00008 -0.00030
O3 0.00253 0.00389 0.00200
O4 -0.01620 -0.00016 -0.00266
O5 0.00299 -0.00081 -0.00231
O6 0.00083 -0.00047 -0.00026
O7 0.00052 0.00297 0.00117
O8 -0.00210 0.00021 -0.00121
O9 0.00931 -0.00090 -0.00275
O10 0.00010 0.00034 0.00013
O11 0.00091 -0.00146 0.00041
O12 0.00035 0.00060 0.00054
O13 -0.00909 -0.00298 -0.00430
O14 -0.01674 0.00646 -0.00108
O15 0.00146 -0.00083 0.00106
O16 -0.00060 0.00253 -0.00395
O17 -0.00319 -0.00954 -0.00607
O18 0.00179 -0.00453 -0.00093
O19 0.00120 -0.00037 -0.00151
O20 -0.00290 0.00114 0.00028
O21 -0.00246 0.00342 -0.00433
O22 -0.00347 -0.00101 -0.00112
O23 -0.00101 -0.00200 0.00188
O24 0.00197 -0.00274 -0.00385
O25 0.01192 -0.00527 0.00858
O26 -0.00962 0.00439 0.00183
O27 -0.21713 -0.05349 -0.04743
O28 0.00108 0.00250 0.00021
O29 0.01023 0.00209 0.00605
O30 0.00583 0.00091 0.00136
O31 0.00424 0.00013 0.00177
O32 0.00010 -0.00203 0.00934
O33 -0.00110 0.00198 0.00270
O34 0.00161 -0.00072 -0.00119
O35 0.00152 0.00419 -0.00214
O36 0.00005 0.00013 0.00424
O37 0.00180 -0.00067 0.00050
O38 0.00424 -0.00293 0.00294
Zn1 0.00643 -0.00518 0.00047
Zn2 -0.00289 0.01013 -0.00770
Sb1 -0.00782 0.00157 -0.01583
Sb2 -0.00157 -0.00154 0.00073
Sb3 0.00813 -0.00813 -0.00394
Sb4 0.00046 0.00232 0.00146
Sb5 -0.00014 -0.00145 -0.00510
Sb6 0.00047 0.00113 -0.00068
Sb7 -0.00731 0.00951 -0.00803
Sb8 0.00312 -0.00163 -0.00010
Sb9 -0.00660 0.00349 0.00203
Sb10 -0.00407 0.01081 0.02000
Sb11 -0.01096 0.00074 -0.00347
Sb12 -0.00025 0.00117 0.00252
Sb13 0.00363 -0.00174 0.00844
Sb14 -0.01771 -0.00508 -0.00185
Sb15 0.01228 -0.00059 -0.00295
Sb16 -0.00265 -0.00171 0.00096
Sb17 -0.00564 -0.00186 0.01305
Sb18 0.00431 0.00240 -0.00344
Sb19 -0.05665 0.01306 0.01978
Sb20 -0.00026 0.00071 -0.00175
Sb21 0.31865 0.03278 0.02730
Sb22 -0.00691 0.00113 -0.00148
Sb23 -0.01018 -0.00412 -0.00562
Sb24 -0.00030 -0.00208 0.00198

Sb21 moved by 0.00133 0.01494 0.00001
O1 0.00289 -0.00077 0.00395
O2 0.00544 -0.00427 -0.00075
O3 -0.00383 -0.00441 -0.00072
O4 0.00097 0.05229 -0.06651
O5 -0.00045 0.00141 -0.00072
O6 -0.00053 -0.00033 0.00092
O7 -0.00209 0.00519 -0.00438
O8 -0.00140 0.00054 -0.00191
O9 0.00909 0.00711 -0.00338
O10 -0.00067 0.00049 -0.00127
O11 0.00007 -0.00225 0.00015
O12 -0.00279 -0.00311 -0.00478
O13 -0.00700 -0.00458 -0.00569
O14 -0.00539 0.12556 0.03469
O15 -0.00139 -0.00206 0.00193
O16 -0.00233 -0.00484 0.00552
O17 0.01472 -0.00370 -0.00729
O18 0.00466 -0.01407 -0.00183
O19 -0.00223 -0.00271 -0.00010
O20 -0.00112 -0.00005 0.00332
O21 -0.00281 -0.00277 0.00716
O22 0.00726 0.00032 0.00568
O23 -0.00031 -0.00106 0.00135
O24 0.00362 0.00009 -0.00233
O25 0.00155 0.00765 0.00024
O26 -0.00029 0.00570 -0.00389
O27 0.06455 0.03998 0.01766
O28 -0.00165 0.00238 -0.00010
O29 -0.00070 0.00182 0.00106
O30 0.00354 -0.00140 0.00261
O31 0.00271 -0.00036 0.00432
O32 -0.00044 0.00761 0.00075
O33 -0.00005 0.00237 0.00116
O34 0.00333 -0.00651 0.00606
O35 0.00282 -0.00395 -0.00090
O36 -0.00013 -0.00026 0.00034
O37 -0.00016 0.00067 0.00197
O38 0.00624 -0.00246 0.00616
Zn1 -0.00303 0.02756 -0.00958
Zn2 -0.01552 0.01930 -0.02417
Sb1 -0.00559 -0.00603 0.00437
Sb2 0.00033 -0.00363 -0.00078
Sb3 0.01480 0.00766 0.01089
Sb4 0.00032 0.00557 -0.00115
Sb5 0.00365 0.00819 0.00199
Sb6 0.00223 0.00056 0.00152
Sb7 -0.01252 0.00405 -0.00906
Sb8 0.00186 -0.00200 0.00254
Sb9 0.00091 0.01172 -0.00026
Sb10 -0.01828 0.01669 0.04044
Sb11 -0.00643 0.00152 -0.00123
Sb12 0.00114 0.00675 -0.00189
Sb13 -0.00092 0.00117 0.01467
Sb14 0.00291 -0.01036 0.00157
Sb15 0.00245 -0.00619 -0.00830
Sb16 0.00071 0.00720 -0.00280
Sb17 0.00199 0.00408 -0.02417
Sb18 -0.00197 0.00340 -0.00665
Sb19 -0.00331 -0.02015 -0.00520
Sb20 0.00204 0.00119 -0.00411
Sb21 -0.05833 -0.26856 0.02712
Sb22 -0.00449 0.00129 -0.00628
Sb23 -0.00291 -0.00487 0.00066
Sb24 0.00228 -0.00133 -0.00056

Sb21 moved by -0.00133 -0.01494 -0.00001
O1 -0.00096 0.00092 -0.00118
O2 -0.00313 0.00496 -0.00505
O3 0.00757 0.00871 0.00424
O4 0.00345 -0.05442 0.05763
O5 -0.00440 -0.00243 -0.00049
O6 0.00113 -0.00020 0.00043
O7 0.00194 -0.00461 0.00141
O8 -0.00174 -0.00057 0.00206
O9 -0.01031 -0.00633 -0.00074
O10 -0.00059 -0.00033 0.00295
O11 0.00025 0.00095 0.00022
O12 0.00270 0.00472 0.00323
O13 0.00318 0.00561 0.00108
O14 0.00981 -0.13978 -0.03850
O15 -0.00079 0.00134 -0.00004
O16 0.00059 0.00445 -0.00732
O17 -0.00981 0.00628 0.00988
O18 -0.00662 0.01188 -0.00150
O19 0.00165 0.00120 -0.00045
O20 -0.00357 0.00225 -0.00144
O21 0.00310 0.00287 -0.00511
O22 -0.00426 -0.00237 -0.00474
O23 -0.00022 -0.00343 0.00228
O24 -0.00404 -0.00010 0.00351
O25 0.00211 -0.00237 0.00245
O26 -0.00316 -0.00356 0.00563
O27 -0.06588 -0.03746 -0.01730
O28 -0.00164 0.00115 -0.00037
O29 -0.00259 -0.00538 -0.00180
O30 0.00072 0.00127 -0.00068
O31 0.00230 0.00063 -0.00071
O32 -0.00064 -0.01186 0.00138
O33 -0.00050 -0.00112 -0.00032
O34 0.00040 0.00388 -0.00542
O35 0.00158 0.01440 -0.00641
O36 -0.00166 -0.00031 -0.00127
O37 -0.00017 -0.00019 -0.00213
O38 -0.00714 0.00074 -0.00350
Zn1 0.00102 -0.02811 0.01407
Zn2 0.01377 -0.02494 0.02716
Sb1 0.00359 0.00891 0.00148
Sb2 0.00093 0.00008 -0.00404
Sb3 -0.01192 -0.00811 -0.00950
Sb4 0.00247 -0.00307 0.00556
Sb5 -0.00092 -0.00771 -0.00976
Sb6 0.00212 0.00064 -0.00365
Sb7 0.00708 -0.00372 0.00245
Sb8 0.00166 0.00064 -0.00098
Sb9 -0.00559 -0.00790 0.00337
Sb10 0.01694 -0.02093 -0.03346
Sb11 0.00505 0.00215 0.00139
Sb12 -0.00099 -0.00267 0.00445
Sb13 -0.00103 -0.00639 -0.01511
Sb14 -0.00004 0.00835 -0.00075
Sb15 0.00049 0.00749 0.00284
Sb16 -0.00377 -0.00470 0.00242
Sb17 -0.00799 -0.00454 0.02866
Sb18 0.00416 0.00136 0.00058
Sb19 0.00408 0.01436 0.00362
Sb20 0.00089 -0.00114 0.00032
Sb21 0.05728 0.27892 -0.01980
Sb22 -0.00102 -0.00180 0.00499
Sb23 0.00195 0.00339 0.00177
Sb24 0.00110 -0.00196 0.00002

Sb21 moved by 0.00375 0.00517 0.01357
O1 0.00179 0.00024 0.00463
O2 -0.00227 0.00238 -0.00047
O3 0.00398 0.00362 0.00720
O4 0.00520 -0.04428 0.15909
O5 -0.00779 -0.00025 0.00026
O6 -0.00013 -0.00124 -0.00122
O7 -0.00268 -0.00084 -0.00367
O8 -0.00108 -0.00078 -0.00406
O9 0.00608 0.00189 0.00021
O10 -0.00152 -0.00027 -0.00218
O11 -0.00090 -0.00026 -0.00171
O12 -0.00230 -0.00051 -0.00388
O13 -0.00407 -0.00069 -0.00176
O14 -0.00170 0.08108 0.06195
O15 -0.00096 -0.00161 0.00513
O16 -0.00057 0.00551 -0.00934
O17 0.01871 -0.00628 0.00436
O18 0.00267 -0.00839 -0.00024
O19 0.00163 0.00009 -0.00250
O20 -0.00312 0.00174 -0.00154
O21 0.00489 0.00578 0.00320
O22 -0.00085 -0.00039 -0.00402
O23 -0.00064 -0.00383 0.00041
O24 0.00635 -0.00092 -0.00188
O25 0.00295 0.00595 0.00304
O26 0.00420 -0.00410 -0.00759
O27 0.10191 0.03452 0.04871
O28 -0.00537 0.00096 -0.00421
O29 0.00029 -0.00118 0.00268
O30 0.00368 -0.00076 0.00305
O31 0.00288 0.00038 0.00046
O32 -0.00658 0.00266 -0.00713
O33 -0.00175 -0.00218 -0.00585
O34 0.00142 0.00186 -0.00431
O35 0.00251 0.00184 -0.00051
O36 -0.00242 -0.00003 -0.00567
O37 -0.00260 0.00358 -0.00349
O38 0.00031 0.00021 0.00634
Zn1 0.00020 -0.01643 -0.00210
Zn2 -0.00359 -0.01007 -0.01739
Sb1 0.01290 0.00115 0.01420
Sb2 0.00029 0.00023 0.00193
Sb3 0.00874 0.00725 0.00540
Sb4 0.00394 0.00093 0.00368
Sb5 0.00259 0.00651 -0.00884
Sb6 0.00243 0.00081 0.00343
Sb7 -0.00780 0.00191 -0.01388
Sb8 0.00229 0.00224 0.00668
Sb9 -0.00394 0.00545 -0.00046
Sb10 -0.01090 0.01990 0.02051
Sb11 -0.00329 0.00283 -0.00521
Sb12 -0.00059 -0.00138 0.00701
Sb13 -0.00754 0.01372 0.01050
Sb14 -0.00005 -0.00407 -0.00335
Sb15 -0.00411 -0.00854 0.01445
Sb16 -0.00414 -0.00112 -0.00062
Sb17 -0.00602 -0.00475 0.02428
Sb18 0.00282 0.00222 0.00225
Sb19 -0.01159 -0.01355 -0.01180
Sb20 0.00203 -0.00042 0.00166
Sb21 -0.11090 -0.07818 -0.29876
Sb22 -0.00224 -0.00178 -0.00194
Sb23 0.01449 0.00189 0.01137
Sb24 0.00183 -0.00225 0.00351

Sb21 moved by -0.00375 -0.00517 -0.01357
O1 0.00017 -0.00009 -0.00187
O2 0.00451 -0.00167 -0.00537
O3 -0.00014 0.00074 -0.00364
O4 -0.00002 0.04672 -0.17249
O5 0.00306 -0.00077 -0.00152
O6 0.00072 0.00070 0.00255
O7 0.00258 0.00149 0.00068
O8 -0.00205 0.00072 0.00415
O9 -0.00716 -0.00111 -0.00439
O10 0.00026 0.00043 0.00382
O11 0.00121 -0.00103 0.00205
O12 0.00219 0.00212 0.00227
O13 0.00022 0.00172 -0.00288
O14 0.00466 -0.08794 -0.06228
O15 -0.00119 0.00089 -0.00321
O16 -0.00115 -0.00587 0.00741
O17 -0.01378 0.00883 -0.00140
O18 -0.00461 0.00620 -0.00310
O19 -0.00217 -0.00158 0.00191
O20 -0.00155 0.00046 0.00344
O21 -0.00456 -0.00558 -0.00098
O22 0.00380 -0.00168 0.00495
O23 0.00011 -0.00067 0.00322
O24 -0.00674 0.00088 0.00309
O25 0.00073 -0.00071 -0.00031
O26 -0.00751 0.00596 0.00908
O27 -0.10558 -0.03289 -0.04756
O28 0.00203 0.00256 0.00368
O29 -0.00354 -0.00236 -0.00338
O30 0.00060 0.00062 -0.00108
O31 0.00213 -0.00011 0.00317
O32 0.00529 -0.00664 0.00890
O33 0.00117 0.00340 0.00659
O34 0.00230 -0.00447 0.00490
O35 0.00189 0.00856 -0.00672
O36 0.00065 -0.00054 0.00477
O37 0.00221 -0.00305 0.00331
O38 -0.00115 -0.00193 -0.00357
Zn1 -0.00214 0.01546 0.00701
Zn2 0.00148 0.00481 0.01980
Sb1 -0.01518 0.00178 -0.00857
Sb2 0.00097 -0.00374 -0.00672
Sb3 -0.00577 -0.00780 -0.00387
Sb4 -0.00112 0.00157 0.00083
Sb5 0.00007 -0.00605 0.00089
Sb6 0.00190 0.00037 -0.00550
Sb7 0.00246 -0.00159 0.00727
Sb8 0.00122 -0.00356 -0.00505
Sb9 -0.00084 -0.00163 0.00360
Sb10 0.00959 -0.02416 -0.01317
Sb11 0.00182 0.00084 0.00532
Sb12 0.00074 0.00541 -0.00436
Sb13 0.00544 -0.01848 -0.01114
Sb14 0.00279 0.00206 0.00421
Sb15 0.00686 0.00951 -0.01959
Sb16 0.00108 0.00363 0.00018
Sb17 0.00009 0.00440 -0.01978
Sb18 -0.00063 0.00254 -0.00834
Sb19 0.01226 0.00786 0.01004
Sb20 0.00088 0.00047 -0.00544
Sb21 0.11331 0.07711 0.30641
Sb22 -0.00328 0.00122 0.00057
Sb23 -0.01516 -0.00330 -0.00882
Sb24 0.00154 -0.00105 -0.00398

Sb22 moved by 0.01500 0.00001 0.00000
O1 0.00308 -0.00016 0.00212
O2 0.00031 0.00034 -0.00264
O3 0.00078 0.00206 -0.00060
O4 0.00140 -0.00116 -0.00309
O5 -0.00141 0.00049 -0.00350
O6 0.00519 0.01049 -0.00217
O7 -0.00075 0.00082 -0.00114
O8 -0.00315 0.00038 -0.00004
O9 0.00359 0.00071 -0.00723
O10 0.00171 0.00023 0.00129
O11 0.00063 -0.00086 0.00048
O12 -0.00050 0.00066 -0.00054
O13 -0.00350 0.00031 -0.00225
O14 -0.00169 0.00129 -0.00219
O15 -0.00088 -0.00346 -0.00301
O16 -0.00113 -0.00128 0.00098
O17 0.00134 0.00213 0.00209
O18 0.00059 -0.00127 -0.00414
O19 0.00263 -0.00003 0.00056
O20 -0.02122 0.00345 -0.00734
O21 -0.01221 -0.01177 -0.00270
O22 -0.00062 -0.00111 -0.00015
O23 -0.00163 -0.00105 0.00244
O24 0.00144 0.00179 0.00041
O25 0.00351 0.00394 0.00296
O26 -0.00318 0.00310 0.00055
O27 -0.00264 0.00070 0.00099
O28 0.00391 0.00735 0.00327
O29 0.00361 0.00012 0.00202
O30 0.11622 0.04150 -0.05640
O31 0.06076 0.01451 0.01869
O32 -0.01046 0.00395 0.00432
O33 -0.00339 0.00198 0.00487
O34 0.00552 -0.00338 0.00583
O35 -0.00784 0.00094 -0.00335
O36 -0.00923 0.00275 -0.00302
O37 0.02371 -0.00294 0.00056
O38 0.03046 -0.00133 -0.01534
Zn1 0.00088 -0.00047 0.00208
Zn2 0.02325 -0.00555 0.00907
Sb1 0.00078 0.00061 0.00514
Sb2 -0.01139 -0.00767 -0.00382
Sb3 0.00407 -0.00047 0.00010
Sb4 0.00159 0.00244 0.00347
Sb5 0.00525 0.00548 -0.00118
Sb6 0.00222 -0.00126 -0.00081
Sb7 -0.00545 -0.00102 -0.00617
Sb8 0.00362 -0.00268 -0.00061
Sb9 -0.00409 0.00259 0.00496
Sb10 0.00054 -0.00174 0.00600
Sb11 -0.04960 0.00801 -0.00133
Sb12 0.00094 0.00039 -0.00905
Sb13 0.00025 -0.00734 -0.00082
Sb14 -0.00252 -0.00371 0.00218
Sb15 0.01546 0.00424 -0.00207
Sb16 0.07546 -0.00274 -0.01220
Sb17 -0.00241 0.00183 0.00078
Sb18 0.01398 0.00228 -0.00312
Sb19 -0.00009 0.00029 -0.00418
Sb20 0.02226 -0.01500 0.02979
Sb21 0.00486 -0.00275 -0.00032
Sb22 -0.27879 -0.03226 0.05245
Sb23 0.00234 -0.02061 -0.00318
Sb24 -0.00842 0.00091 -0.00075

Sb22 moved by -0.01500 -0.00001 0.00000
O1 -0.00116 0.00030 0.00061
O2 0.00197 0.00035 -0.00322
O3 0.00302 0.00227 0.00417
O4 0.00268 -0.00140 -0.00229
O5 -0.00338 -0.00150 0.00225
O6 -0.00455 -0.01092 0.00349
O7 0.00060 -0.00017 -0.00183
O8 0.00001 -0.00043 0.00018
O9 -0.00477 0.00019 0.00304
O10 -0.00293 -0.00007 0.00040
O11 -0.00030 -0.00044 -0.00012
O12 0.00039 0.00095 -0.00103
O13 -0.00031 0.00076 -0.00233
O14 0.00363 -0.00351 0.00292
O15 -0.00131 0.00273 0.00494
O16 -0.00060 0.00075 -0.00270
O17 0.00342 0.00043 0.00070
O18 -0.00260 -0.00090 0.00081
O19 -0.00319 -0.00146 -0.00107
O20 0.01657 -0.00125 0.00918
O21 0.01239 0.01180 0.00477
O22 0.00361 -0.00092 0.00111
O23 0.00111 -0.00337 0.00119
O24 -0.00184 -0.00184 0.00082
O25 0.00016 0.00122 -0.00025
O26 -0.00026 -0.00113 0.00115
O27 0.00226 0.00127 -0.00048
O28 -0.00712 -0.00370 -0.00373
O29 -0.00676 -0.00360 -0.00275
O30 -0.10621 -0.03909 0.05254
O31 -0.05046 -0.01457 -0.01185
O32 0.00927 -0.00822 -0.00239
O33 0.00277 -0.00071 -0.00399
O34 -0.00181 0.00064 -0.00505
O35 0.01223 0.00960 -0.00387
O36 0.00742 -0.00328 0.00209
O37 -0.02397 0.00314 -0.00087
O38 -0.03204 0.00010 0.01690
Zn1 -0.00286 -0.00031 0.00272
Zn2 -0.02536 0.00034 -0.00667
Sb1 -0.00291 0.00223 0.00058
Sb2 0.01253 0.00414 -0.00112
Sb3 -0.00112 0.00001 0.00136
Sb4 0.00121 0.00008 0.00101
Sb5 -0.00256 -0.00520 -0.00677
Sb6 0.00212 0.00243 -0.00131
Sb7 0.00013 0.00138 -0.00032
Sb8 -0.00010 0.00127 0.00217
Sb9 -0.00063 0.00125 -0.00183
Sb10 -0.00199 -0.00230 0.00124
Sb11 0.04793 -0.00450 0.00167
Sb12 -0.00068 0.00372 0.01143
Sb13 -0.00226 0.00218 0.00010
Sb14 0.00539 0.00169 -0.00136
Sb15 -0.01253 -0.00290 -0.00322
Sb16 -0.07687 0.00505 0.01135
Sb17 -0.00351 -0.00213 0.00341
Sb18 -0.01177 0.00243 -0.00294
Sb19 0.00051 -0.00575 0.00279
Sb20 -0.01912 0.01494 -0.03324
Sb21 -0.00341 0.00146 -0.00078
Sb22 0.26128 0.02971 -0.04964
Sb23 -0.00295 0.01902 0.00573
Sb24 0.01162 -0.00424 0.00018

Sb22 moved by 0.00133 0.01494 0.00001
O1 0.00074 0.00020 -0.00130
O2 0.00220 -0.00016 -0.00541
O3 0.00111 0.00180 -0.00018
O4 0.00186 -0.00138 -0.00098
O5 -0.00331 -0.00102 0.00125
O6 0.00050 -0.00231 0.00154
O7 0.00000 -0.00073 -0.00147
O8 -0.00064 -0.00075 -0.00013
O9 0.00040 -0.00097 -0.00164
O10 0.00095 -0.00842 0.00009
O11 -0.00138 -0.00047 -0.00207
O12 -0.00005 0.00135 -0.00101
O13 -0.00210 0.00043 -0.00243
O14 0.00172 -0.00146 0.00130
O15 -0.00294 -0.00219 -0.00386
O16 -0.00422 0.00593 -0.00367
O17 0.00295 -0.00173 0.00184
O18 -0.00021 0.00115 -0.00043
O19 -0.00004 -0.00046 -0.00469
O20 0.00191 -0.00119 -0.00040
O21 0.00362 0.00502 0.00244
O22 0.00251 -0.00171 0.00262
O23 -0.00064 -0.00606 0.00325
O24 0.00251 -0.00394 0.00088
O25 0.00124 -0.00083 0.00188
O26 -0.00109 -0.00180 0.00143
O27 -0.00021 0.00094 0.00105
O28 -0.00590 -0.00516 -0.00369
O29 -0.00251 -0.00329 0.00047
O30 0.04672 0.05182 -0.03910
O31 0.03429 0.01650 0.00939
O32 0.00843 -0.00160 0.00268
O33 0.00531 -0.00379 -0.00685
O34 0.00000 0.00760 0.01003
O35 -0.00141 0.00492 -0.00637
O36 0.00042 -0.00203 0.00207
O37 -0.00686 0.14523 0.04432
O38 -0.00613 0.03794 -0.02772
Zn1 -0.00147 0.00048 0.00340
Zn2 -0.00470 -0.00937 0.00222
Sb1 -0.00109 0.00260 0.00012
Sb2 -0.00094 0.01424 -0.00806
Sb3 0.00144 -0.00051 0.00058
Sb4 0.00174 -0.00079 0.00419
Sb5 0.00609 0.00583 -0.00162
Sb6 0.00191 0.00171 -0.00162
Sb7 -0.00449 0.00504 0.00104
Sb8 0.00130 0.00535 0.00336
Sb9 -0.00184 -0.00014 0.00567
Sb10 -0.00077 -0.00190 0.00289
Sb11 0.00003 0.00138 -0.01358
Sb12 -0.00261 -0.01150 0.02480
Sb13 -0.00434 0.00104 -0.00005
Sb14 0.00212 0.00113 -0.00185
Sb15 -0.00484 -0.00095 -0.00242
Sb16 -0.00713 -0.00773 0.01347
Sb17 -0.00174 -0.00047 -0.00301
Sb18 0.00259 0.00561 -0.00612
Sb19 0.00310 0.00095 -0.00247
Sb20 -0.00433 0.00445 -0.01101
Sb21 -0.00030 0.00082 -0.00242
Sb22 -0.05629 -0.29841 0.00397
Sb23 -0.01692 0.03983 0.00002
Sb24 0.01373 0.01395 0.01339

Sb22 moved by -0.00133 -0.01494 -0.00001
O1 0.00120 -0.00005 0.00407
O2 0.00006 0.00085 -0.00039
O3 0.00271 0.00251 0.00371
O4 0.00223 -0.00115 -0.00443
O5 -0.00150 0.00000 -0.00244
O6 0.00001 0.00169 -0.00018
O7 -0.00015 0.00138 -0.00151
O8 -0.00249 0.00070 0.00028
O9 -0.00161 0.00190 -0.00254
O10 -0.00224 0.00856 0.00154
O11 0.00167 -0.00082 0.00240
O12 -0.00006 0.00025 -0.00058
O13 -0.00168 0.00063 -0.00217
O14 0.00024 -0.00073 -0.00060
O15 0.00081 0.00147 0.00578
O16 0.00248 -0.00641 0.00187
O17 0.00175 0.00431 0.00093
O18 -0.00181 -0.00332 -0.00289
O19 -0.00051 -0.00104 0.00413
O20 -0.00640 0.00336 0.00238
O21 -0.00326 -0.00477 -0.00029
O22 0.00055 -0.00035 -0.00160
O23 0.00013 0.00154 0.00039
O24 -0.00304 0.00393 0.00034
O25 0.00244 0.00601 0.00084
O26 -0.00239 0.00383 0.00025
O27 -0.00019 0.00105 -0.00052
O28 0.00265 0.00880 0.00320
O29 -0.00066 -0.00018 -0.00118
O30 -0.04140 -0.05204 0.04007
O31 -0.02958 -0.01657 -0.00573
O32 -0.00953 -0.00245 -0.00073
O33 -0.00582 0.00506 0.00762
O34 0.00374 -0.01038 -0.00933
O35 0.00586 0.00544 -0.00090
O36 -0.00214 0.00142 -0.00291
O37 0.00453 -0.13378 -0.03885
O38 0.00487 -0.03954 0.02967
Zn1 -0.00051 -0.00127 0.00143
Zn2 0.00279 0.00400 0.00050
Sb1 -0.00106 0.00025 0.00553
Sb2 0.00231 -0.01785 0.00330
Sb3 0.00150 0.00006 0.00092
Sb4 0.00107 0.00330 0.00026
Sb5 -0.00348 -0.00537 -0.00623
Sb6 0.00249 -0.00051 -0.00046
Sb7 -0.00079 -0.00472 -0.00758
Sb8 0.00219 -0.00669 -0.00177
Sb9 -0.00291 0.00399 -0.00253
Sb10 -0.00069 -0.00214 0.00437
Sb11 -0.00138 0.00198 0.01392
Sb12 0.00271 0.01553 -0.02220
Sb13 0.00244 -0.00616 -0.00065
Sb14 0.00076 -0.00316 0.00262
Sb15 0.00771 0.00211 -0.00301
Sb16 0.00366 0.01025 -0.01390
Sb17 -0.00421 0.00010 0.00724
Sb18 -0.00047 -0.00078 -0.00005
Sb19 -0.00261 -0.00646 0.00106
Sb20 0.00716 -0.00425 0.00699
Sb21 0.00175 -0.00214 0.00134
Sb22 0.05279 0.28658 -0.00963
Sb23 0.01560 -0.04065 0.00257
Sb24 -0.01027 -0.01713 -0.01375

Sb22 moved by 0.00375 0.00517 0.01357
O1 0.00215 -0.00099 -0.00280
O2 0.00294 -0.00078 -0.00781
O3 -0.00010 0.00091 -0.00068
O4 0.00379 0.00025 -0.00871
O5 0.00083 0.00069 -0.00544
O6 0.00091 0.00598 -0.00180
O7 -0.00015 0.00257 -0.00412
O8 0.00008 -0.00005 -0.00080
O9 -0.00472 0.00929 -0.01142
O10 -0.00175 -0.00534 -0.00301
O11 -0.00248 -0.00040 -0.00342
O12 -0.00110 -0.00019 -0.00427
O13 -0.00154 -0.00062 -0.00509
O14 -0.00323 0.00305 -0.00281
O15 -0.00375 -0.00529 -0.00288
O16 -0.00079 0.00166 -0.01136
O17 0.00545 0.00025 0.00414
O18 -0.00350 -0.00262 -0.00719
O19 -0.00238 -0.00353 -0.00339
O20 -0.01431 0.00429 0.00487
O21 0.00079 -0.00071 0.00567
O22 0.00451 0.00111 -0.00206
O23 -0.00027 -0.00115 0.00296
O24 -0.00299 0.00094 0.00452
O25 0.00274 0.00177 0.00117
O26 -0.00116 -0.00096 0.00305
O27 0.00082 0.00186 0.00014
O28 -0.00110 -0.00358 0.00113
O29 0.00146 0.01045 -0.00055
O30 -0.00253 -0.00880 0.05307
O31 0.02679 0.01178 0.03772
O32 0.00131 0.00389 0.01011
O33 0.00345 -0.00163 -0.00029
O34 0.00886 0.00623 -0.01331
O35 -0.00440 -0.00059 -0.00132
O36 -0.00481 0.00163 -0.00347
O37 0.00294 0.08895 0.06079
O38 0.01106 -0.00396 0.01361
Zn1 -0.00169 0.00097 0.00647
Zn2 0.02655 -0.00734 0.00024
Sb1 -0.00405 -0.00046 0.00845
Sb2 -0.00126 -0.00484 -0.00592
Sb3 0.00094 -0.00031 0.00639
Sb4 0.00167 0.00189 0.00849
Sb5 0.00611 0.00745 -0.00428
Sb6 0.00505 0.00010 0.00473
Sb7 -0.00733 0.00547 0.00073
Sb8 -0.00015 0.00107 0.00344
Sb9 -0.00106 0.00476 0.00808
Sb10 0.00401 -0.00181 0.01008
Sb11 -0.01964 -0.01769 0.05876
Sb12 -0.00788 0.01001 0.02453
Sb13 0.00018 -0.00205 -0.00460
Sb14 0.00083 -0.00839 0.00584
Sb15 0.00188 0.00072 -0.00609
Sb16 -0.00003 0.00676 -0.04212
Sb17 -0.00649 -0.00910 0.01685
Sb18 0.00186 0.00055 -0.00389
Sb19 -0.00556 -0.00686 -0.00619
Sb20 0.02070 -0.01003 0.02084
Sb21 0.00201 -0.00579 -0.00060
Sb22 -0.03534 -0.11021 -0.19627
Sb23 -0.01586 0.01316 -0.01894
Sb24 0.01074 0.01565 0.01006

Sb22 moved by -0.00375 -0.00517 -0.01357
O1 -0.00023 0.00114 0.00554
O2 -0.00067 0.00148 0.00198
O3 0.00392 0.00341 0.00420
O4 0.00032 -0.00279 0.00324
O5 -0.00564 -0.00170 0.00424
O6 -0.00033 -0.00652 0.00317
O7 0.00001 -0.00192 0.00115
O8 -0.00322 0.00000 0.00097
O9 0.00354 -0.00841 0.00726
O10 0.00051 0.00543 0.00469
O11 0.00278 -0.00091 0.00378
O12 0.00100 0.00178 0.00269
O13 -0.00225 0.00168 0.00050
O14 0.00520 -0.00527 0.00352
O15 0.00163 0.00463 0.00476
O16 -0.00093 -0.00218 0.00952
O17 -0.00074 0.00235 -0.00139
O18 0.00149 0.00046 0.00389
O19 0.00176 0.00198 0.00286
O20 0.00979 -0.00211 -0.00286
O21 -0.00043 0.00094 -0.00353
O22 -0.00139 -0.00313 0.00310
O23 -0.00025 -0.00334 0.00069
O24 0.00252 -0.00098 -0.00329
O25 0.00091 0.00343 0.00152
O26 -0.00231 0.00297 -0.00137
O27 -0.00118 0.00013 0.00036
O28 -0.00210 0.00718 -0.00158
O29 -0.00468 -0.01399 -0.00024
O30 0.00758 0.00915 -0.05142
O31 -0.01901 -0.01182 -0.03247
O32 -0.00245 -0.00801 -0.00822
O33 -0.00400 0.00292 0.00114
O34 -0.00492 -0.00876 0.01391
O35 0.00887 0.01103 -0.00597
O36 0.00307 -0.00222 0.00263
O37 -0.00455 -0.08243 -0.05878
O38 -0.01338 0.00357 -0.01343
Zn1 -0.00030 -0.00175 -0.00163
Zn2 -0.02875 0.00208 0.00244
Sb1 0.00189 0.00331 -0.00279
Sb2 0.00251 0.00134 0.00100
Sb3 0.00199 -0.00014 -0.00491
Sb4 0.00114 0.00062 -0.00404
Sb5 -0.00352 -0.00706 -0.00352
Sb6 -0.00069 0.00109 -0.00686
Sb7 0.00208 -0.00518 -0.00724
Sb8 0.00364 -0.00243 -0.00190
Sb9 -0.00368 -0.00094 -0.00497
Sb10 -0.00549 -0.00223 -0.00283
Sb11 0.01851 0.02167 -0.05916
Sb12 0.00786 -0.00564 -0.02182
Sb13 -0.00215 -0.00305 0.00392
Sb14 0.00209 0.00640 -0.00504
Sb15 0.00100 0.00047 0.00066
Sb16 -0.00336 -0.00424 0.04155
Sb17 0.00048 0.00861 -0.01239
Sb18 0.00023 0.00425 -0.00232
Sb19 0.00603 0.00133 0.00488
Sb20 -0.01767 0.01011 -0.02474
Sb21 -0.00059 0.00448 -0.00043
Sb22 0.02890 0.10118 0.19456
Sb23 0.01496 -0.01470 0.02143
Sb24 -0.00733 -0.01875 -0.01059

Sb23 moved by 0.01500 0.00001 0.00000
O1 0.00095 0.00015 0.00126
O2 0.00046 0.00040 -0.00262
O3 0.00247 0.00229 0.00000
O4 0.00279 0.00054 -0.01083
O5 -0.00393 -0.00047 -0.00009
O6 -0.00776 -0.00413 -0.00223
O7 -0.00187 0.00146 0.00153
O8 -0.01172 0.00192 0.00607
O9 0.00109 0.00090 -0.00145
O10 -0.01236 -0.00544 -0.00943
O11 -0.00517 -0.00056 -0.00368
O12 -0.00259 0.00035 -0.00130
O13 -0.00139 -0.00017 -0.00217
O14 0.00094 -0.00161 -0.00672
O15 0.00069 0.00011 -0.00059
O16 -0.00012 0.00174 -0.00344
O17 -0.00267 0.00076 0.00050
O18 0.00000 -0.00181 -0.00166
O19 0.00671 0.00502 -0.00889
O20 -0.00579 0.00021 0.00226
O21 -0.01483 -0.00894 -0.00446
O22 0.00407 0.00034 0.00206
O23 0.00047 0.00789 0.00033
O24 -0.01186 -0.00104 0.00477
O25 0.00130 0.00104 0.00296
O26 -0.01466 0.01288 -0.00385
O27 -0.00745 0.00150 0.00329
O28 0.01493 0.00702 0.00932
O29 -0.00015 -0.00266 0.00013
O30 -0.00323 0.00160 0.00463
O31 -0.00288 0.00168 0.00281
O32 0.01157 0.00326 -0.00533
O33 0.09413 -0.02391 -0.06603
O34 0.00411 0.00150 -0.00451
O35 0.00268 -0.00175 -0.00470
O36 -0.00383 0.00051 0.00077
O37 0.03710 -0.02699 0.02082
O38 0.00811 -0.00171 0.00403
Zn1 -0.00050 -0.00148 0.00345
Zn2 -0.00540 0.01253 0.01697
Sb1 0.00084 -0.00009 0.00188
Sb2 0.01975 0.01798 0.00349
Sb3 0.00291 0.00121 0.00045
Sb4 0.00327 0.00054 0.00248
Sb5 -0.00129 0.00016 -0.00074
Sb6 0.01358 0.00104 -0.00058
Sb7 -0.00089 0.00093 -0.00390
Sb8 0.00276 -0.02047 -0.02262
Sb9 -0.00321 0.00260 0.00389
Sb10 -0.00383 -0.00085 0.00647
Sb11 -0.00235 -0.00016 -0.00376
Sb12 -0.01433 -0.00192 0.01136
Sb13 0.01134 -0.01165 0.00086
Sb14 0.00025 -0.00103 -0.00195
Sb15 0.06142 0.00901 -0.01858
Sb16 0.00940 0.00629 -0.00127
Sb17 -0.00697 -0.00260 0.00736
Sb18 0.00133 0.00031 -0.00630
Sb19 0.01268 -0.00167 -0.00665
Sb20 0.00770 0.00143 -0.00200
Sb21 0.01044 -0.00397 0.01437
Sb22 -0.00019 -0.01676 -0.01206
Sb23 -0.23809 0.04990 0.04833
Sb24 0.03909 -0.01517 0.03546

Sb23 moved by -0.01500 -0.00001 0.00000
O1 0.00099 -0.00001 0.00148
O2 0.00181 0.00028 -0.00320
O3 0.00133 0.00203 0.00349
O4 0.00130 -0.00310 0.00549
O5 -0.00090 -0.00054 -0.00111
O6 0.00838 0.00361 0.00360
O7 0.00173 -0.00081 -0.00449
O8 0.00849 -0.00195 -0.00589
O9 -0.00227 -0.00002 -0.00268
O10 0.01123 0.00558 0.01121
O11 0.00548 -0.00076 0.00402
O12 0.00249 0.00124 -0.00027
O13 -0.00241 0.00124 -0.00241
O14 0.00103 -0.00059 0.00747
O15 -0.00285 -0.00083 0.00244
O16 -0.00161 -0.00227 0.00169
O17 0.00739 0.00177 0.00230
O18 -0.00200 -0.00033 -0.00165
O19 -0.00724 -0.00651 0.00834
O20 0.00113 0.00200 -0.00035
O21 0.01511 0.00915 0.00661
O22 -0.00103 -0.00238 -0.00104
O23 -0.00101 -0.01236 0.00329
O24 0.01144 0.00098 -0.00360
O25 0.00238 0.00407 -0.00020
O26 0.01126 -0.01094 0.00551
O27 0.00700 0.00048 -0.00276
O28 -0.01593 -0.00205 -0.00756
O29 -0.00296 -0.00084 -0.00088
O30 0.00756 -0.00167 -0.00272
O31 0.00796 -0.00143 0.00082
O32 -0.01540 -0.00932 0.00707
O33 -0.09956 0.02781 0.07293
O34 -0.00037 -0.00423 0.00526
O35 0.00171 0.01223 -0.00257
O36 0.00207 -0.00108 -0.00163
O37 -0.03718 0.02595 -0.02008
O38 -0.00897 -0.00008 -0.00142
Zn1 -0.00147 0.00072 0.00137
Zn2 0.00342 -0.01802 -0.01442
Sb1 -0.00297 0.00294 0.00377
Sb2 -0.01857 -0.02156 -0.00831
Sb3 0.00004 -0.00168 0.00100
Sb4 -0.00046 0.00197 0.00198
Sb5 0.00397 0.00026 -0.00707
Sb6 -0.00925 0.00019 -0.00156
Sb7 -0.00442 -0.00054 -0.00264
Sb8 0.00074 0.01909 0.02426
Sb9 -0.00153 0.00122 -0.00071
Sb10 0.00238 -0.00321 0.00074
Sb11 0.00086 0.00372 0.00400
Sb12 0.01450 0.00606 -0.00902
Sb13 -0.01333 0.00664 -0.00154
Sb14 0.00264 -0.00099 0.00274
Sb15 -0.05936 -0.00815 0.01349
Sb16 -0.01249 -0.00383 0.00086
Sb17 0.00104 0.00226 -0.00318
Sb18 0.00086 0.00445 0.00016
Sb19 -0.01221 -0.00379 0.00517
Sb20 -0.00481 -0.00137 -0.00183
Sb21 -0.00904 0.00268 -0.01555
Sb22 -0.00548 0.01630 0.01083
Sb23 0.24277 -0.05157 -0.05550
Sb24 -0.03542 0.01190 -0.03553

Sb23 moved by 0.00133 0.01494 0.00001
O1 0.00064 -0.00004 0.00101
O2 0.00096 0.00034 -0.00306
O3 0.00205 0.00086 0.00456
O4 0.00173 -0.00095 -0.00470
O5 -0.00259 -0.00046 -0.00063
O6 -0.00453 -0.00442 -0.00122
O7 0.00001 0.00011 -0.00378
O8 0.00433 0.00014 -0.00115
O9 -0.00125 0.00336 -0.00407
O10 -0.00960 0.00183 -0.00486
O11 -0.00176 0.00084 -0.00148
O12 -0.00134 0.00167 -0.00255
O13 -0.00226 0.00036 -0.00345
O14 -0.00027 0.00077 -0.00409
O15 -0.00230 -0.00289 0.00207
O16 0.00058 -0.00329 0.00294
O17 0.00192 0.00152 0.00279
O18 -0.00146 -0.00267 -0.00307
O19 0.00684 0.00648 -0.00320
O20 -0.00024 -0.00023 0.00378
O21 -0.00503 -0.00186 0.00334
O22 0.00022 -0.00298 0.00011
O23 0.00134 -0.01041 0.00092
O24 -0.00507 -0.00137 0.00289
O25 0.00164 0.00228 0.00190
O26 -0.00414 0.00995 -0.00009
O27 -0.00269 0.00162 0.00231
O28 -0.01001 0.03280 -0.00082
O29 -0.00176 0.00287 0.00223
O30 0.00982 -0.00215 -0.00383
O31 0.01003 -0.00263 0.00668
O32 0.00246 0.02861 -0.00150
O33 -0.01088 0.03302 0.01783
O34 0.00132 -0.00412 0.00484
O35 0.00150 -0.00439 -0.00355
O36 -0.00044 -0.00184 -0.00035
O37 -0.02602 0.09292 -0.04629
O38 0.00517 -0.00481 -0.01003
Zn1 -0.00090 -0.00129 0.00105
Zn2 0.00584 0.01021 0.01349
Sb1 -0.00060 0.00218 0.00298
Sb2 0.01462 0.01534 0.00384
Sb3 0.00188 -0.00057 0.00359
Sb4 0.00241 -0.00014 0.00293
Sb5 0.00112 0.01085 -0.00764
Sb6 0.00396 -0.00068 0.00363
Sb7 -0.00230 0.00246 -0.00340
Sb8 -0.00973 0.01160 0.01925
Sb9 -0.00187 0.00349 0.00106
Sb10 -0.00034 -0.00111 0.00658
Sb11 -0.00522 -0.00266 0.01186
Sb12 -0.00139 0.00332 -0.02212
Sb13 -0.00164 -0.00457 -0.00337
Sb14 0.00109 -0.00370 -0.00174
Sb15 0.02153 -0.01825 -0.02568
Sb16 -0.00663 0.00490 -0.00185
Sb17 -0.00251 0.00278 0.00222
Sb18 0.00095 0.00990 -0.00323
Sb19 0.00357 -0.00576 -0.00440
Sb20 0.00028 0.00438 -0.00661
Sb21 0.00495 -0.00536 0.00444
Sb22 -0.02205 0.03996 0.00322
Sb23 0.02759 -0.21118 0.04225
Sb24 0.00649 -0.03693 0.00517

Sb23 moved by -0.00133 -0.01494 -0.00001
O1 0.00126 0.00019 0.00173
O2 0.00132 0.00035 -0.00276
O3 0.00176 0.00345 -0.00098
O4 0.00237 -0.00160 -0.00071
O5 -0.00225 -0.00055 -0.00057
O6 0.00516 0.00393 0.00259
O7 -0.00017 0.00054 0.00086
O8 -0.00759 -0.00015 0.00137
O9 0.00008 -0.00253 -0.00004
O10 0.00846 -0.00164 0.00665
O11 0.00208 -0.00217 0.00185
O12 0.00125 -0.00008 0.00100
O13 -0.00154 0.00070 -0.00111
O14 0.00227 -0.00302 0.00484
O15 0.00011 0.00216 -0.00015
O16 -0.00232 0.00279 -0.00472
O17 0.00281 0.00107 -0.00004
O18 -0.00053 0.00052 -0.00020
O19 -0.00746 -0.00802 0.00269
O20 -0.00444 0.00243 -0.00188
O21 0.00526 0.00197 -0.00128
O22 0.00283 0.00095 0.00090
O23 -0.00184 0.00600 0.00263
O24 0.00463 0.00136 -0.00170
O25 0.00201 0.00290 0.00078
O26 0.00065 -0.00796 0.00175
O27 0.00232 0.00035 -0.00182
O28 0.00787 -0.02845 0.00132
O29 -0.00142 -0.00641 -0.00300
O30 -0.00563 0.00205 0.00577
O31 -0.00506 0.00287 -0.00309
O32 -0.00549 -0.03429 0.00314
O33 0.01024 -0.03215 -0.01684
O34 0.00243 0.00139 -0.00414
O35 0.00293 0.01479 -0.00372
O36 -0.00133 0.00128 -0.00053
O37 0.02932 -0.09882 0.05032
O38 -0.00614 0.00300 0.01285
Zn1 -0.00110 0.00050 0.00376
Zn2 -0.00804 -0.01564 -0.01094
Sb1 -0.00152 0.00066 0.00268
Sb2 -0.01342 -0.01904 -0.00869
Sb3 0.00106 0.00012 -0.00216
Sb4 0.00039 0.00267 0.00150
Sb5 0.00155 -0.01031 -0.00025
Sb6 0.00038 0.00189 -0.00582
Sb7 -0.00297 -0.00215 -0.00312
Sb8 0.01318 -0.01324 -0.01768
Sb9 -0.00283 0.00034 0.00205
Sb10 -0.00115 -0.00293 0.00061
Sb11 0.00388 0.00632 -0.01179
Sb12 0.00157 0.00082 0.02472
Sb13 -0.00033 -0.00061 0.00269
Sb14 0.00184 0.00169 0.00255
Sb15 -0.01867 0.01970 0.02047
Sb16 0.00364 -0.00238 0.00145
Sb17 -0.00345 -0.00315 0.00200
Sb18 0.00121 -0.00514 -0.00289
Sb19 -0.00312 0.00027 0.00310
Sb20 0.00265 -0.00435 0.00281
Sb21 -0.00350 0.00409 -0.00547
Sb22 0.01700 -0.04110 -0.00430
Sb23 -0.03129 0.21799 -0.04526
Sb24 -0.00317 0.03377 -0.00579

Sb23 moved by 0.00375 0.00517 0.01357
O1 0.00221 0.00007 -0.00106
O2 0.00101 0.00065 -0.00514
O3 0.00197 0.00215 -0.00068
O4 0.00283 0.00136 -0.01266
O5 0.00127 -0.00099 -0.00410
O6 -0.00679 -0.00457 -0.00202
O7 -0.00003 -0.00051 -0.00484
O8 0.00530 0.00056 -0.00076
O9 -0.00141 0.00007 -0.00626
O10 -0.00937 -0.00329 -0.00805
O11 -0.00439 0.00129 -0.00436
O12 -0.00191 0.00131 -0.00427
O13 -0.00310 -0.00063 -0.00475
O14 0.00005 -0.00196 -0.00690
O15 -0.00048 -0.00097 -0.00092
O16 -0.00153 0.00340 -0.00654
O17 0.00177 0.00453 0.00395
O18 -0.00135 -0.00188 -0.00398
O19 0.00460 0.00517 -0.00649
O20 -0.00167 0.00022 0.00415
O21 -0.00880 -0.00379 0.00426
O22 0.00141 -0.00195 -0.00158
O23 0.00083 -0.01142 0.00235
O24 -0.01052 -0.00116 0.00655
O25 0.00356 0.00452 0.00125
O26 -0.00314 0.00991 0.00329
O27 -0.00482 0.00082 -0.00047
O28 0.02030 0.02479 0.05838
O29 0.00073 0.00103 -0.00194
O30 0.00456 -0.00288 0.00494
O31 0.00290 0.00086 0.00621
O32 -0.02323 -0.00055 0.02653
O33 -0.05426 0.03923 0.09252
O34 -0.00007 0.00201 0.00014
O35 0.00116 0.00057 -0.00311
O36 -0.00124 -0.00099 -0.00263
O37 0.02141 -0.01939 0.05183
O38 0.00890 -0.01587 -0.00322
Zn1 -0.00040 -0.00171 0.00511
Zn2 0.00521 0.01192 0.01330
Sb1 -0.00306 0.00205 0.00706
Sb2 0.02021 0.01999 0.00355
Sb3 0.00288 0.00065 0.00547
Sb4 0.00257 -0.00110 0.00657
Sb5 0.00000 0.00070 -0.00297
Sb6 0.00651 0.00006 0.00577
Sb7 -0.00369 -0.00107 -0.00249
Sb8 -0.01489 0.01551 0.02502
Sb9 -0.00342 0.00252 0.00514
Sb10 0.00108 0.00054 0.01073
Sb11 -0.00883 0.00516 0.01094
Sb12 -0.00082 -0.01253 0.01030
Sb13 0.00199 -0.00638 -0.00700
Sb14 -0.00080 -0.00404 0.00869
Sb15 0.01608 -0.02343 -0.03339
Sb16 0.00097 0.00571 -0.00434
Sb17 -0.00371 -0.00290 0.00880
Sb18 -0.00077 0.00755 -0.00322
Sb19 -0.00371 -0.00763 -0.00582
Sb20 0.00410 0.00274 -0.00306
Sb21 0.01053 -0.00408 0.01322
Sb22 -0.01293 0.00944 -0.02045
Sb23 0.00376 -0.02954 -0.25322
Sb24 0.03246 -0.02186 0.02665

Sb23 moved by -0.00375 -0.00517 -0.01357
O1 -0.00028 0.00009 0.00378
O2 0.00127 0.00004 -0.00070
O3 0.00184 0.00218 0.00413
O4 0.00127 -0.00392 0.00729
O5 -0.00611 -0.00003 0.00291
O6 0.00736 0.00404 0.00338
O7 -0.00012 0.00115 0.00189
O8 -0.00851 -0.00057 0.00101
O9 0.00023 0.00078 0.00219
O10 0.00817 0.00347 0.00981
O11 0.00468 -0.00260 0.00471
O12 0.00181 0.00030 0.00271
O13 -0.00069 0.00171 0.00018
O14 0.00195 -0.00025 0.00761
O15 -0.00167 0.00028 0.00276
O16 -0.00020 -0.00392 0.00477
O17 0.00296 -0.00196 -0.00121
O18 -0.00064 -0.00023 0.00069
O19 -0.00515 -0.00662 0.00593
O20 -0.00300 0.00197 -0.00221
O21 0.00894 0.00388 -0.00219
O22 0.00165 -0.00009 0.00262
O23 -0.00134 0.00696 0.00130
O24 0.00999 0.00113 -0.00531
O25 0.00009 0.00063 0.00142
O26 -0.00036 -0.00785 -0.00164
O27 0.00450 0.00115 0.00095
O28 -0.01904 -0.01842 -0.05427
O29 -0.00396 -0.00461 0.00120
O30 -0.00035 0.00278 -0.00310
O31 0.00211 -0.00062 -0.00257
O32 0.02099 -0.00447 -0.02512
O33 0.04996 -0.03685 -0.08899
O34 0.00380 -0.00471 0.00060
O35 0.00326 0.00987 -0.00418
O36 -0.00054 0.00042 0.00178
O37 -0.02169 0.01943 -0.05216
O38 -0.00989 0.01451 0.00598
Zn1 -0.00157 0.00095 -0.00027
Zn2 -0.00751 -0.01738 -0.01055
Sb1 0.00095 0.00080 -0.00142
Sb2 -0.01884 -0.02344 -0.00837
Sb3 0.00007 -0.00112 -0.00403
Sb4 0.00023 0.00360 -0.00211
Sb5 0.00265 -0.00035 -0.00480
Sb6 -0.00215 0.00114 -0.00791
Sb7 -0.00161 0.00140 -0.00400
Sb8 0.01805 -0.01683 -0.02339
Sb9 -0.00133 0.00127 -0.00195
Sb10 -0.00258 -0.00461 -0.00353
Sb11 0.00761 -0.00162 -0.01093
Sb12 0.00095 0.01649 -0.00784
Sb13 -0.00387 0.00122 0.00632
Sb14 0.00375 0.00214 -0.00795
Sb15 -0.01297 0.02468 0.02798
Sb16 -0.00397 -0.00317 0.00393
Sb17 -0.00224 0.00255 -0.00460
Sb18 0.00293 -0.00276 -0.00295
Sb19 0.00417 0.00220 0.00461
Sb20 -0.00117 -0.00267 -0.00080
Sb21 -0.00920 0.00280 -0.01432
Sb22 0.00749 -0.00980 0.01951
Sb23 -0.00458 0.02519 0.24841
Sb24 -0.02853 0.01831 -0.02694

Sb24 moved by 0.01500 0.00001 0.00000
O1 0.00414 0.00236 -0.00509
O2 -0.00076 0.00053 -0.00720
O3 0.00160 0.00262 0.00121
O4 0.00089 -0.00240 -0.00046
O5 -0.00152 -0.00129 -0.00224
O6 0.00420 -0.00305 0.00367
O7 -0.00229 -0.00005 -0.00130
O8 -0.01564 -0.00280 0.00354
O9 0.00018 0.00049 -0.00291
O10 0.02886 0.00033 0.01052
O11 -0.02055 0.00362 -0.02410
O12 -0.01046 -0.00241 -0.00710
O13 -0.00487 0.00149 -0.00074
O14 0.00061 -0.00112 -0.00027
O15 0.00007 -0.00026 0.00110
O16 -0.00168 -0.00545 0.00674
O17 0.00232 0.00186 0.00249
O18 -0.00005 -0.00113 -0.00210
O19 0.10354 0.02257 -0.10324
O20 -0.00409 0.00161 0.00144
O21 -0.00179 0.00109 0.00237
O22 -0.00157 -0.00188 0.00107
O23 -0.00142 -0.00181 0.00179
O24 0.00221 -0.00167 0.00354
O25 0.00278 0.00304 0.00187
O26 -0.00566 0.00137 0.00369
O27 -0.00166 0.00072 0.00002
O28 0.09544 -0.05355 0.02660
O29 -0.00006 -0.00066 -0.00006
O30 0.00649 0.00019 -0.00105
O31 0.00692 0.00289 0.00509
O32 -0.01220 -0.00556 0.00455
O33 -0.00938 0.00260 0.00531
O34 0.00153 -0.01188 0.00273
O35 0.00144 0.00563 -0.00379
O36 -0.00311 0.00009 0.00046
O37 0.00503 -0.01492 -0.01011
O38 0.00008 -0.00280 -0.00341
Zn1 0.00188 -0.00103 0.00002
Zn2 0.00051 -0.00233 0.00237
Sb1 0.00096 0.00122 0.00228
Sb2 -0.02732 -0.00383 -0.01977
Sb3 0.00596 0.00172 0.00369
Sb4 0.01689 -0.01212 0.01923
Sb5 0.00180 -0.00030 -0.00307
Sb6 0.02302 0.02502 0.01172
Sb7 -0.00338 -0.00029 -0.00078
Sb8 0.01510 -0.00488 -0.00333
Sb9 -0.00875 0.00025 0.00022
Sb10 -0.00157 -0.00328 0.00256
Sb11 -0.00279 0.00183 0.00440
Sb12 0.03950 0.02880 -0.02176
Sb13 0.00269 0.00268 -0.00429
Sb14 -0.00126 -0.00100 0.00228
Sb15 0.01945 -0.00271 -0.00975
Sb16 -0.00298 -0.00072 -0.00253
Sb17 -0.00165 0.00598 -0.00268
Sb18 0.00578 0.00232 -0.00340
Sb19 -0.00248 -0.00386 -0.00455
Sb20 0.00188 -0.00304 -0.00332
Sb21 0.00270 -0.00023 -0.00109
Sb22 -0.01274 0.01262 0.00716
Sb23 0.03666 0.00089 0.02383
Sb24 -0.27944 0.01584 0.08590

Sb24 moved by -0.01500 -0.00001 0.00000
O1 -0.00219 -0.00218 0.00774
O2 0.00301 0.00016 0.00130
O3 0.00220 0.00170 0.00230
O4 0.00320 -0.00015 -0.00494
O5 -0.00329 0.00028 0.00103
O6 -0.00351 0.00268 -0.00228
O7 0.00215 0.00069 -0.00167
O8 0.01246 0.00269 -0.00342
O9 -0.00136 0.00035 -0.00121
O10 -0.03008 0.00019 -0.00870
O11 0.02069 -0.00497 0.02404
O12 0.01032 0.00392 0.00548
O13 0.00104 -0.00043 -0.00384
O14 0.00136 -0.00111 0.00101
O15 -0.00222 -0.00046 0.00078
O16 -0.00012 0.00491 -0.00853
O17 0.00243 0.00072 0.00028
O18 -0.00194 -0.00100 -0.00120
O19 -0.10762 -0.02601 0.10894
O20 -0.00055 0.00061 0.00046
O21 0.00210 -0.00090 -0.00022
O22 0.00460 -0.00017 -0.00007
O23 0.00089 -0.00270 0.00188
O24 -0.00259 0.00166 -0.00240
O25 0.00089 0.00215 0.00081
O26 0.00221 0.00060 -0.00197
O27 0.00130 0.00125 0.00046
O28 -0.10373 0.06214 -0.03032
O29 -0.00313 -0.00288 -0.00069
O30 -0.00223 -0.00032 0.00298
O31 -0.00189 -0.00265 -0.00149
O32 0.01099 0.00144 -0.00257
O33 0.00880 -0.00138 -0.00448
O34 0.00219 0.00920 -0.00208
O35 0.00297 0.00479 -0.00348
O36 0.00136 -0.00066 -0.00133
O37 -0.00605 0.01541 0.00988
O38 -0.00091 0.00110 0.00611
Zn1 -0.00384 0.00024 0.00480
Zn2 -0.00254 -0.00302 0.00029
Sb1 -0.00310 0.00162 0.00339
Sb2 0.02867 -0.00006 0.01507
Sb3 -0.00299 -0.00216 -0.00221
Sb4 -0.01385 0.01444 -0.01455
Sb5 0.00087 0.00074 -0.00477
Sb6 -0.01886 -0.02327 -0.01377
Sb7 -0.00191 0.00059 -0.00569
Sb8 -0.01156 0.00358 0.00489
Sb9 0.00396 0.00356 0.00291
Sb10 0.00011 -0.00076 0.00464
Sb11 0.00137 0.00178 -0.00423
Sb12 -0.03973 -0.02513 0.02487
Sb13 -0.00473 -0.00772 0.00357
Sb14 0.00416 -0.00099 -0.00147
Sb15 -0.01641 0.00387 0.00422
Sb16 -0.00009 0.00321 0.00213
Sb17 -0.00429 -0.00634 0.00691
Sb18 -0.00361 0.00245 -0.00272
Sb19 0.00291 -0.00162 0.00325
Sb20 0.00097 0.00311 -0.00052
Sb21 -0.00127 -0.00106 0.00000
Sb22 0.00730 -0.01324 -0.00850
Sb23 -0.03784 -0.00212 -0.02180
Sb24 0.29254 -0.02234 -0.08934

Sb24 moved by 0.00133 0.01494 0.00001
O1 0.00231 0.00060 0.00185
O2 0.00067 0.00079 -0.00276
O3 0.00136 0.00213 0.00324
O4 0.00136 -0.00278 -0.00013
O5 -0.00248 -0.00188 -0.00021
O6 -0.01015 -0.01872 -0.00320
O7 -0.00213 -0.00113 -0.00295
O8 -0.00936 0.00002 0.00157
O9 -0.00138 0.00051 -0.00338
O10 0.00837 0.10930 0.04470
O11 0.00352 0.01549 0.00409
O12 -0.00386 0.00708 -0.00250
O13 -0.00287 0.00282 -0.00136
O14 0.00120 -0.00076 -0.00155
O15 -0.00095 -0.00055 0.00293
O16 -0.00059 -0.00543 0.00519
O17 0.00298 0.00219 0.00427
O18 -0.00093 0.00033 -0.00189
O19 0.02460 0.02934 -0.04013
O20 -0.00117 -0.00076 0.00132
O21 0.00243 0.00047 0.00034
O22 -0.00030 -0.00327 0.00086
O23 0.00010 -0.00659 0.00205
O24 -0.01025 -0.00541 0.01111
O25 0.00229 0.00285 0.00138
O26 -0.00157 0.00753 -0.00014
O27 -0.00103 0.00125 0.00112
O28 -0.05251 0.08478 -0.01746
O29 -0.00114 -0.00117 0.00027
O30 0.00328 -0.00095 -0.00389
O31 0.00620 -0.00516 0.00086
O32 0.00121 0.00294 -0.00299
O33 0.00454 0.00406 0.00191
O34 0.00073 -0.01218 0.00450
O35 0.00233 0.00431 -0.00387
O36 0.00073 -0.00279 0.00060
O37 -0.01624 0.00298 -0.01576
O38 -0.00102 -0.00015 -0.00295
Zn1 0.00044 -0.00028 0.00001
Zn2 -0.00027 -0.00302 0.00231
Sb1 -0.00032 0.00349 0.00133
Sb2 -0.00376 0.06702 -0.01581
Sb3 0.00354 -0.00047 0.00284
Sb4 -0.00029 -0.00089 0.00185
Sb5 0.00142 0.00219 -0.00547
Sb6 0.04158 -0.00670 0.02761
Sb7 -0.00387 0.00145 -0.00545
Sb8 0.00233 0.00031 0.00052
Sb9 -0.00423 0.00015 -0.00292
Sb10 -0.00165 -0.00499 0.00661
Sb11 -0.00028 0.00032 0.00467
Sb12 0.03185 0.01935 -0.01280
Sb13 0.00909 -0.00335 -0.00712
Sb14 0.00113 -0.00008 -0.00003
Sb15 -0.00337 -0.00554 -0.00059
Sb16 -0.00624 0.00430 0.00339
Sb17 -0.00206 0.00813 -0.00297
Sb18 0.00168 0.00674 -0.00284
Sb19 -0.00025 -0.00601 -0.00325
Sb20 -0.00241 0.01727 -0.00499
Sb21 0.00132 -0.00033 -0.00147
Sb22 -0.00115 0.01612 0.01232
Sb23 -0.01057 -0.03465 -0.00208
Sb24 -0.00393 -0.29262 0.01729

Sb24 moved by -0.00133 -0.01494 -0.00001
O1 -0.00038 -0.00047 0.00094
O2 0.00161 -0.00010 -0.00305
O3 0.00243 0.00219 0.00030
O4 0.00274 0.00022 -0.00529
O5 -0.00234 0.00086 -0.00103
O6 0.01075 0.01829 0.00452
O7 0.00197 0.00179 -0.00003
O8 0.00618 -0.00004 -0.00144
O9 0.00020 0.00033 -0.00074
O10 -0.00716 -0.09943 -0.03820
O11 -0.00303 -0.01683 -0.00356
O12 0.00382 -0.00541 0.00097
O13 -0.00094 -0.00173 -0.00320
O14 0.00078 -0.00147 0.00228
O15 -0.00121 -0.00016 -0.00102
O16 -0.00116 0.00482 -0.00695
O17 0.00176 0.00041 -0.00147
O18 -0.00107 -0.00245 -0.00140
O19 -0.02582 -0.03048 0.04031
O20 -0.00357 0.00298 0.00061
O21 -0.00220 -0.00036 0.00176
O22 0.00334 0.00123 0.00012
O23 -0.00062 0.00213 0.00159
O24 0.00968 0.00535 -0.00978
O25 0.00137 0.00233 0.00131
O26 -0.00180 -0.00546 0.00176
O27 0.00066 0.00072 -0.00063
O28 0.04600 -0.07923 0.01520
O29 -0.00205 -0.00238 -0.00102
O30 0.00099 0.00083 0.00589
O31 -0.00128 0.00547 0.00282
O32 -0.00235 -0.00708 0.00491
O33 -0.00511 -0.00282 -0.00108
O34 0.00313 0.00943 -0.00390
O35 0.00207 0.00611 -0.00340
O36 -0.00255 0.00225 -0.00149
O37 0.01606 -0.00275 0.01572
O38 0.00020 -0.00159 0.00569
Zn1 -0.00242 -0.00049 0.00480
Zn2 -0.00177 -0.00231 0.00036
Sb1 -0.00180 -0.00064 0.00438
Sb2 0.00490 -0.06933 0.01093
Sb3 -0.00058 -0.00002 -0.00139
Sb4 0.00300 0.00348 0.00253
Sb5 0.00125 -0.00176 -0.00240
Sb6 -0.03695 0.00775 -0.02944
Sb7 -0.00144 -0.00112 -0.00112
Sb8 0.00120 -0.00171 0.00105
Sb9 -0.00050 0.00367 0.00600
Sb10 0.00017 0.00089 0.00060
Sb11 -0.00116 0.00329 -0.00454
Sb12 -0.03185 -0.01491 0.01563
Sb13 -0.01093 -0.00188 0.00636
Sb14 0.00178 -0.00190 0.00085
Sb15 0.00621 0.00684 -0.00474
Sb16 0.00332 -0.00179 -0.00391
Sb17 -0.00392 -0.00845 0.00727
Sb18 0.00053 -0.00197 -0.00329
Sb19 0.00071 0.00053 0.00195
Sb20 0.00548 -0.01733 0.00124
Sb21 0.00011 -0.00096 0.00040
Sb22 -0.00451 -0.01680 -0.01387
Sb23 0.00971 0.03337 0.00458
Sb24 0.00835 0.27601 -0.02223

Sb24 moved by 0.00375 0.00517 0.01357
O1 0.00191 0.00151 -0.00576
O2 0.00031 0.00073 -0.00929
O3 0.00276 0.00261 -0.00175
O4 0.00210 -0.00053 -0.00537
O5 -0.00081 -0.00162 -0.00228
O6 0.00048 -0.01075 0.00355
O7 -0.00192 -0.00091 -0.00189
O8 -0.01474 -0.00171 0.00599
O9 -0.00312 0.00001 -0.00529
O10 0.01952 0.07874 0.06154
O11 -0.01913 0.00987 -0.00495
O12 -0.00966 -0.00060 -0.00769
O13 -0.00213 0.00041 -0.00324
O14 0.00151 -0.00256 -0.00471
O15 -0.00064 -0.00046 -0.00320
O16 0.00021 0.00032 -0.00100
O17 0.00335 0.00506 0.00046
O18 -0.00098 -0.00159 -0.00423
O19 -0.05756 -0.01073 0.10825
O20 -0.00047 0.00010 0.00456
O21 0.00167 -0.00106 0.00116
O22 0.00201 -0.00130 0.00166
O23 -0.00058 -0.00182 0.00307
O24 -0.00249 0.00189 0.00821
O25 0.00107 0.00629 -0.00273
O26 -0.00021 0.00413 0.00110
O27 0.00286 0.00022 -0.00400
O28 0.02664 -0.00146 0.03378
O29 -0.00398 -0.00232 -0.00440
O30 0.00429 -0.00215 -0.00499
O31 0.00764 -0.00557 0.00456
O32 -0.00765 -0.00325 -0.00023
O33 -0.00876 0.00376 0.00862
O34 0.00078 0.00254 0.00544
O35 0.00230 0.00407 -0.00433
O36 -0.00048 -0.00085 0.00096
O37 -0.01828 -0.01460 -0.00699
O38 -0.00052 -0.00245 -0.00535
Zn1 -0.00008 -0.00141 0.00382
Zn2 0.00037 -0.00126 0.00474
Sb1 -0.00136 0.00167 0.00355
Sb2 -0.02164 0.01547 -0.03215
Sb3 0.00350 0.00282 0.00564
Sb4 0.01362 -0.00965 0.01859
Sb5 0.00082 0.00029 -0.00051
Sb6 0.03941 0.02285 0.01844
Sb7 -0.00260 -0.00317 0.00251
Sb8 0.01064 -0.00390 -0.00804
Sb9 -0.00571 0.00003 0.00919
Sb10 -0.00119 0.00063 0.01074
Sb11 0.00092 0.00268 0.00923
Sb12 -0.00165 -0.00271 -0.01992
Sb13 0.00109 -0.00490 -0.00402
Sb14 0.00223 -0.00108 0.00442
Sb15 0.00034 -0.00032 -0.00697
Sb16 -0.00706 0.00597 0.00119
Sb17 -0.00329 -0.00157 0.00268
Sb18 -0.00009 0.00282 -0.00573
Sb19 -0.00280 -0.00643 0.01034
Sb20 -0.00033 0.00523 -0.01047
Sb21 -0.00063 -0.00052 0.00336
Sb22 -0.00481 0.02043 0.01124
Sb23 0.03614 -0.00974 0.02215
Sb24 0.01682 -0.08824 -0.21329

Sb24 moved by -0.00375 -0.00517 -0.01357
O1 0.00003 -0.00136 0.00847
O2 0.00194 -0.00004 0.00341
O3 0.00106 0.00171 0.00525
O4 0.00198 -0.00203 -0.00001
O5 -0.00401 0.00060 0.00108
O6 0.00022 0.01033 -0.00218
O7 0.00177 0.00155 -0.00106
O8 0.01151 0.00164 -0.00580
O9 0.00195 0.00082 0.00117
O10 -0.01920 -0.07190 -0.05738
O11 0.01936 -0.01096 0.00569
O12 0.00952 0.00216 0.00608
O13 -0.00168 0.00067 -0.00132
O14 0.00047 0.00033 0.00542
O15 -0.00151 -0.00025 0.00506
O16 -0.00199 -0.00090 -0.00073
O17 0.00133 -0.00251 0.00228
O18 -0.00100 -0.00054 0.00092
O19 0.05398 0.00775 -0.10674
O20 -0.00423 0.00210 -0.00269
O21 -0.00142 0.00119 0.00091
O22 0.00102 -0.00075 -0.00063
O23 0.00004 -0.00266 0.00058
O24 0.00210 -0.00190 -0.00705
O25 0.00260 -0.00115 0.00546
O26 -0.00325 -0.00212 0.00052
O27 -0.00328 0.00175 0.00452
O28 -0.03076 0.00587 -0.03457
O29 0.00082 -0.00122 0.00368
O30 -0.00006 0.00209 0.00697
O31 -0.00272 0.00591 -0.00098
O32 0.00654 -0.00092 0.00215
O33 0.00815 -0.00255 -0.00785
O34 0.00298 -0.00529 -0.00479
O35 0.00211 0.00635 -0.00295
O36 -0.00127 0.00028 -0.00181
O37 0.01819 0.01512 0.00687
O38 -0.00029 0.00073 0.00807
Zn1 -0.00188 0.00062 0.00097
Zn2 -0.00242 -0.00408 -0.00206
Sb1 -0.00076 0.00118 0.00208
Sb2 0.02275 -0.01927 0.02724
Sb3 -0.00053 -0.00327 -0.00418
Sb4 -0.01064 0.01203 -0.01393
Sb5 0.00185 0.00013 -0.00731
Sb6 -0.03473 -0.02107 -0.02044
Sb7 -0.00268 0.00350 -0.00899
Sb8 -0.00701 0.00253 0.00957
Sb9 0.00091 0.00375 -0.00601
Sb10 -0.00032 -0.00466 -0.00350
Sb11 -0.00236 0.00093 -0.00910
Sb12 0.00212 0.00706 0.02265
Sb13 -0.00310 -0.00026 0.00338
Sb14 0.00067 -0.00090 -0.00364
Sb15 0.00248 0.00159 0.00169
Sb16 0.00414 -0.00350 -0.00159
Sb17 -0.00266 0.00125 0.00151
Sb18 0.00228 0.00194 -0.00041
Sb19 0.00332 0.00101 -0.01172
Sb20 0.00323 -0.00516 0.00672
Sb21 0.00209 -0.00075 -0.00442
Sb22 -0.00072 -0.02135 -0.01273
Sb23 -0.03742 0.00894 -0.01977
Sb24 -0.01161 0.07789 0.20792
```

### The modes' shifts

Each relaxed mode's eigenvector was applied to the two cells' dynamical matrices, which gives its frequency in each to first order and keeps the modes paired. The bulk modulus from the two cells is 0.6366/0.02400 = 26.5 GPa. For the highest mode the slope is (783.14 − 784.33)/0.6366 = -1.87 cm⁻¹ per GPa, and its Grüneisen parameter, the modulus times the slope over the frequency, is 26.5 × -1.87/783.8 = -0.06. An error bar is half the difference between the slopes from squeezing and from stretching, so it holds both the noise and the curvature.

| cm⁻¹ | Symmetry | Squeezed | Stretched | Slope (cm⁻¹ per GPa) | Grüneisen parameter | Kinetic energy and motion |
| --- | --- | --- | --- | --- | --- | --- |
| 36.17 | A | 36.48 | 35.98 | 0.78 ± 0.17 | 0.57 | Sb 80%, O 16% |
| 38.51 | A | 38.91 | 38.22 | 1.09 ± 0.16 | 0.75 | Sb 81%, O 16% |
| 40.69 | A | 41.27 | 40.23 | 1.64 ± 0.15 | 1.07 | Sb 84% |
| 42.70 | A | 43.28 | 42.36 | 1.44 ± 0.35 | 0.90 | Sb 84% |
| 44.92 | A | 45.48 | 44.53 | 1.49 ± 0.23 | 0.88 | Sb 85% |
| 47.18 | A | 47.32 | 47.17 | 0.23 ± 0.21 | 0.13 | Sb 79%, O 17% |
| 48.87 | A | 49.59 | 48.25 | 2.10 ± 0.11 | 1.14 | Sb 83% |
| 50.58 | A | 50.88 | 50.40 | 0.76 ± 0.19 | 0.40 | Sb 86% |
| 52.78 | A | 53.28 | 52.46 | 1.28 ± 0.26 | 0.65 | Sb 85% |
| 55.37 | A | 56.09 | 54.75 | 2.11 ± 0.11 | 1.01 | Sb 79%, O 18% |
| 57.08 | A | 57.54 | 56.73 | 1.27 ± 0.16 | 0.59 | Sb 84% |
| 59.34 | A | 59.98 | 58.84 | 1.79 ± 0.17 | 0.80 | Sb 83% |
| 61.81 | A | 62.48 | 61.21 | 1.99 ± 0.08 | 0.85 | Sb 79%, O 15% |
| 62.30 | A | 63.12 | 61.65 | 2.31 ± 0.23 | 0.98 | Sb 78%, O 20% |
| 64.05 | A | 64.34 | 63.85 | 0.77 ± 0.13 | 0.32 | Sb 80% |
| 67.95 | A | 69.12 | 66.98 | 3.35 ± 0.22 | 1.31 | Sb 75%, O 17% |
| 69.90 | A | 71.00 | 68.90 | 3.31 ± 0.08 | 1.25 | Sb 85% |
| 71.29 | A | 72.30 | 70.38 | 3.02 ± 0.08 | 1.13 | Sb 81%, O 16% |
| 72.19 | A | 73.19 | 71.27 | 3.02 ± 0.05 | 1.11 | Sb 82%, O 17% |
| 76.65 | A | 77.76 | 75.65 | 3.32 ± 0.09 | 1.15 | Sb 81%, O 17% |
| 77.29 | A | 78.05 | 76.66 | 2.18 ± 0.15 | 0.75 | Sb 76%, O 21% |
| 81.04 | A | 81.77 | 80.39 | 2.17 ± 0.08 | 0.71 | Sb 77%, O 21% |
| 81.91 | A | 82.68 | 81.24 | 2.26 ± 0.08 | 0.73 | Sb 79%, O 19% |
| 84.40 | A | 85.67 | 83.28 | 3.75 ± 0.15 | 1.18 | Sb 74%, O 23% |
| 85.36 | A | 86.17 | 84.59 | 2.48 ± 0.03 | 0.77 | Sb 78%, O 19% |
| 88.38 | A | 89.30 | 87.55 | 2.75 ± 0.09 | 0.82 | Sb 80%, O 19% |
| 90.71 | A | 91.54 | 90.04 | 2.35 ± 0.20 | 0.69 | Sb 66%, O 25% |
| 91.14 | A | 92.26 | 90.09 | 3.40 ± 0.05 | 0.99 | Sb 73%, O 19% |
| 93.00 | A | 93.67 | 92.46 | 1.89 ± 0.15 | 0.54 | Sb 64%, O 30% |
| 96.69 | A | 97.59 | 95.92 | 2.63 ± 0.13 | 0.72 | Sb 64%, O 22% |
| 97.49 | A | 98.52 | 96.59 | 3.04 ± 0.12 | 0.83 | Sb 71%, O 26% |
| 100.16 | A | 101.04 | 99.39 | 2.60 ± 0.11 | 0.69 | Sb 67%, O 27% |
| 101.40 | A | 102.35 | 100.58 | 2.79 ± 0.15 | 0.73 | Sb 64%, O 34% |
| 103.71 | A | 104.79 | 102.74 | 3.22 ± 0.08 | 0.82 | Sb 57%, O 40% |
| 105.57 | A | 106.66 | 104.69 | 3.09 ± 0.24 | 0.78 | Sb 61%, O 27% |
| 107.08 | A | 107.99 | 106.31 | 2.65 ± 0.17 | 0.66 | Sb 70%, O 25% |
| 109.86 | A | 110.69 | 109.15 | 2.41 ± 0.12 | 0.58 | Sb 66%, O 22% |
| 111.01 | A | 111.69 | 110.40 | 2.02 ± 0.06 | 0.48 | Sb 69%, O 25% |
| 112.70 | A | 113.87 | 111.68 | 3.44 ± 0.16 | 0.81 | Sb 51%, O 43% |
| 114.46 | A | 115.22 | 113.77 | 2.29 ± 0.05 | 0.53 | Sb 73%, O 22% |
| 118.63 | A | 119.57 | 117.78 | 2.82 ± 0.08 | 0.63 | Sb 69%, O 25% |
| 119.60 | A | 120.63 | 118.69 | 3.05 ± 0.11 | 0.68 | Sb 64%, O 33% |
| 123.73 | A | 124.90 | 122.67 | 3.50 ± 0.09 | 0.75 | Sb 56%, O 39% |
| 126.09 | A | 127.26 | 125.08 | 3.44 ± 0.17 | 0.72 | Sb 61%, O 29% |
| 129.47 | A | 130.29 | 128.71 | 2.47 ± 0.04 | 0.51 | Sb 69%, O 21% |
| 130.01 | A | 130.91 | 129.23 | 2.63 ± 0.11 | 0.54 | Sb 68%, O 31% |
| 131.07 | A | 132.16 | 130.11 | 3.22 ± 0.12 | 0.65 | Sb 61%, O 38% |
| 134.22 | A | 135.48 | 133.09 | 3.75 ± 0.10 | 0.74 | Sb 60%, O 33% |
| 137.97 | A | 139.01 | 137.06 | 3.06 ± 0.13 | 0.59 | Sb 61%, O 37% |
| 139.17 | A | 139.85 | 138.56 | 2.02 ± 0.06 | 0.39 | Sb 59%, O 39% |
| 140.47 | A | 141.34 | 139.70 | 2.57 ± 0.07 | 0.49 | Sb 62%, O 29% |
| 141.76 | A | 142.87 | 140.73 | 3.37 ± 0.06 | 0.63 | Sb 58%, O 31% |
| 145.30 | A | 145.86 | 144.84 | 1.59 ± 0.13 | 0.29 | Sb 61%, O 37% |
| 145.99 | A | 146.88 | 145.18 | 2.67 ± 0.07 | 0.49 | Sb 56%, O 42% |
| 149.43 | A | 150.33 | 148.60 | 2.72 ± 0.04 | 0.48 | Sb 68%, O 30% |
| 151.40 | A | 152.42 | 150.47 | 3.08 ± 0.07 | 0.54 | Sb 59%, O 34% |
| 153.15 | A | 154.02 | 152.37 | 2.58 ± 0.10 | 0.45 | Sb 51%, O 41% |
| 153.97 | A | 154.68 | 153.37 | 2.06 ± 0.11 | 0.36 | Sb 71%, O 27% |
| 156.62 | A | 157.55 | 155.76 | 2.82 ± 0.05 | 0.48 | Sb 64%, O 33% |
| 157.88 | A | 159.22 | 156.68 | 3.98 ± 0.11 | 0.67 | Sb 62%, O 33% |
| 160.30 | A | 161.36 | 159.31 | 3.22 ± 0.02 | 0.53 | Sb 67%, O 25% |
| 164.58 | A | 165.42 | 163.83 | 2.50 ± 0.07 | 0.40 | Sb 62%, O 28% |
| 165.71 | A | 166.66 | 164.88 | 2.79 ± 0.12 | 0.45 | Sb 49%, O 45% |
| 167.44 | A | 168.77 | 166.18 | 4.07 ± 0.02 | 0.65 | Sb 62%, O 36% |
| 168.75 | A | 169.36 | 168.23 | 1.78 ± 0.10 | 0.28 | Sb 56%, O 32% |
| 170.43 | A | 170.98 | 170.00 | 1.53 ± 0.15 | 0.24 | Sb 49%, O 46% |
| 170.91 | A | 172.03 | 169.88 | 3.39 ± 0.06 | 0.53 | Sb 65%, O 32% |
| 173.37 | A | 174.60 | 172.23 | 3.72 ± 0.03 | 0.57 | Sb 52%, O 47% |
| 176.63 | A | 178.07 | 175.30 | 4.34 ± 0.07 | 0.65 | O 62%, Sb 33% |
| 179.69 | A | 180.59 | 178.87 | 2.69 ± 0.06 | 0.40 | Sb 50%, O 48% |
| 181.45 | A | 182.25 | 180.74 | 2.38 ± 0.09 | 0.35 | O 56%, Sb 42% |
| 183.69 | A | 184.34 | 183.11 | 1.93 ± 0.05 | 0.28 | Sb 58%, O 37% |
| 186.65 | A | 187.20 | 186.17 | 1.61 ± 0.08 | 0.23 | Sb 49%, O 42% |
| 187.87 | A | 188.46 | 187.45 | 1.59 ± 0.22 | 0.22 | Sb 56%, O 33% |
| 188.82 | A | 189.73 | 188.00 | 2.71 ± 0.08 | 0.38 | O 45%, Sb 40%, Zn 15% |
| 193.37 | A | 194.14 | 192.73 | 2.21 ± 0.16 | 0.30 | Sb 52%, O 42% |
| 195.23 | A | 196.55 | 194.01 | 3.98 ± 0.08 | 0.54 | Sb 50%, O 43% |
| 196.71 | A | 197.29 | 196.22 | 1.67 ± 0.10 | 0.23 | O 49%, Sb 46% |
| 199.76 | A | 200.61 | 198.99 | 2.55 ± 0.07 | 0.34 | Sb 57%, O 38% |
| 199.92 | A | 201.23 | 198.70 | 3.99 ± 0.04 | 0.53 | Sb 57%, O 36% |
| 207.57 | A | 208.66 | 206.52 | 3.37 ± 0.04 | 0.43 | Sb 54%, O 43% |
| 208.40 | A | 209.32 | 207.51 | 2.84 ± 0.01 | 0.36 | Sb 49%, O 43% |
| 211.01 | A | 211.67 | 210.42 | 1.96 ± 0.05 | 0.25 | O 49%, Sb 47% |
| 214.27 | A | 215.10 | 213.51 | 2.50 ± 0.05 | 0.31 | O 62%, Sb 32% |
| 216.48 | A | 216.92 | 216.10 | 1.29 ± 0.07 | 0.16 | O 56%, Sb 36% |
| 218.98 | A | 220.34 | 217.69 | 4.17 ± 0.01 | 0.51 | O 52%, Sb 38% |
| 221.83 | A | 222.87 | 220.84 | 3.18 ± 0.01 | 0.38 | O 56%, Sb 39% |
| 225.65 | A | 226.40 | 224.99 | 2.22 ± 0.08 | 0.26 | O 55%, Sb 35% |
| 227.95 | A | 228.68 | 227.25 | 2.25 ± 0.02 | 0.26 | O 51%, Sb 42% |
| 231.27 | A | 232.17 | 230.41 | 2.76 ± 0.01 | 0.32 | O 57%, Sb 36% |
| 233.01 | A | 233.58 | 232.45 | 1.78 ± 0.04 | 0.20 | Sb 70%, O 23% |
| 237.81 | A | 238.58 | 237.07 | 2.37 ± 0.03 | 0.26 | Sb 50%, O 45% |
| 241.92 | A | 242.57 | 241.30 | 1.99 ± 0.01 | 0.22 | O 53%, Sb 41% |
| 244.85 | A | 244.12 | 245.65 | -2.40 ± 0.19 | -0.26 | O 74%, Sb 23% |
| 248.34 | A | 249.20 | 247.50 | 2.67 ± 0.02 | 0.29 | O 59%, Sb 37% |
| 252.05 | A | 251.89 | 252.24 | -0.54 ± 0.06 | -0.06 | O 68%, Sb 32% |
| 254.92 | A | 255.28 | 254.62 | 1.04 ± 0.10 | 0.11 | O 64%, Sb 27% |
| 257.46 | A | 258.60 | 256.37 | 3.49 ± 0.02 | 0.36 | O 70%, Sb 27% |
| 264.92 | A | 265.58 | 264.33 | 1.97 ± 0.08 | 0.20 | O 67%, Sb 25% |
| 266.93 | A | 267.80 | 266.11 | 2.66 ± 0.01 | 0.26 | O 68%, Sb 30% |
| 268.32 | A | 269.44 | 267.26 | 3.42 ± 0.01 | 0.34 | O 73%, Sb 23% |
| 273.11 | A | 273.91 | 272.35 | 2.44 ± 0.02 | 0.24 | O 71%, Sb 28% |
| 277.58 | A | 278.51 | 276.68 | 2.87 ± 0.02 | 0.27 | O 66%, Sb 32% |
| 279.20 | A | 279.28 | 279.12 | 0.24 ± 0.02 | 0.02 | O 80%, Sb 16% |
| 281.77 | A | 282.74 | 280.87 | 2.94 ± 0.04 | 0.28 | O 75%, Sb 21% |
| 283.18 | A | 283.83 | 282.57 | 1.98 ± 0.01 | 0.19 | O 77%, Sb 22% |
| 288.43 | A | 289.44 | 287.47 | 3.09 ± 0.01 | 0.28 | O 77%, Sb 21% |
| 299.20 | A | 300.61 | 297.88 | 4.29 ± 0.01 | 0.38 | O 80%, Sb 19% |
| 303.23 | A | 304.48 | 302.03 | 3.85 ± 0.04 | 0.34 | O 81%, Sb 17% |
| 307.58 | A | 309.18 | 306.01 | 4.97 ± 0.07 | 0.43 | O 82%, Sb 16% |
| 310.56 | A | 311.51 | 309.63 | 2.95 ± 0.04 | 0.25 | O 83%, Sb 15% |
| 315.07 | A | 316.85 | 313.32 | 5.54 ± 0.12 | 0.47 | O 81%, Sb 16% |
| 323.52 | A | 324.87 | 322.22 | 4.17 ± 0.05 | 0.34 | O 85% |
| 325.46 | A | 326.80 | 324.12 | 4.22 ± 0.10 | 0.34 | O 85% |
| 333.84 | A | 334.25 | 333.42 | 1.31 ± 0.05 | 0.10 | O 77%, Sb 21% |
| 342.22 | A | 343.49 | 340.98 | 3.94 ± 0.06 | 0.31 | O 80%, Sb 20%; stretches Sb–O |
| 352.07 | A | 353.32 | 350.74 | 4.05 ± 0.24 | 0.31 | O 78% |
| 358.89 | A | 360.11 | 357.66 | 3.84 ± 0.11 | 0.28 | O 81%, Sb 17% |
| 365.10 | A | 366.12 | 364.03 | 3.28 ± 0.15 | 0.24 | O 80%, Sb 17% |
| 369.30 | A | 370.63 | 367.93 | 4.23 ± 0.17 | 0.30 | O 84% |
| 374.53 | A | 375.55 | 373.53 | 3.18 ± 0.06 | 0.23 | O 86% |
| 378.16 | A | 380.20 | 376.09 | 6.45 ± 0.23 | 0.45 | O 85% |
| 390.55 | A | 391.41 | 389.65 | 2.78 ± 0.13 | 0.19 | O 83%, Sb 16%; stretches Sb–O |
| 395.76 | A | 397.06 | 394.44 | 4.12 ± 0.14 | 0.28 | O 84%, Sb 16%; stretches Sb–O |
| 396.46 | A | 397.50 | 395.40 | 3.30 ± 0.14 | 0.22 | O 86%; stretches Sb–O |
| 403.05 | A | 404.02 | 402.02 | 3.15 ± 0.19 | 0.21 | O 87%; stretches Sb–O |
| 407.77 | A | 409.66 | 405.81 | 6.06 ± 0.28 | 0.39 | O 87%; stretches Sb–O |
| 410.31 | A | 412.74 | 407.69 | 7.93 ± 0.53 | 0.51 | O 84% |
| 415.94 | A | 417.80 | 414.00 | 5.96 ± 0.30 | 0.38 | O 89%; stretches Sb–O |
| 421.70 | A | 423.47 | 419.80 | 5.77 ± 0.36 | 0.36 | O 86% |
| 426.86 | A | 429.00 | 424.62 | 6.89 ± 0.35 | 0.43 | O 88%; stretches Sb–O |
| 432.21 | A | 434.82 | 429.61 | 8.18 ± 0.19 | 0.50 | O 90%; stretches Sb–O |
| 438.21 | A | 440.58 | 435.80 | 7.51 ± 0.27 | 0.45 | O 89%; stretches Sb–O |
| 440.75 | A | 443.03 | 438.38 | 7.31 ± 0.31 | 0.44 | O 91%; stretches Sb–O |
| 447.05 | A | 449.41 | 444.65 | 7.49 ± 0.28 | 0.44 | O 91%; stretches Sb–O |
| 452.57 | A | 454.02 | 451.13 | 4.54 ± 0.09 | 0.27 | O 92%; stretches Sb–O |
| 458.37 | A | 460.13 | 456.59 | 5.55 ± 0.18 | 0.32 | O 91%; stretches Sb–O |
| 462.99 | A | 465.90 | 460.07 | 9.16 ± 0.27 | 0.52 | O 91%; stretches Sb–O |
| 465.87 | A | 468.15 | 463.54 | 7.25 ± 0.26 | 0.41 | O 91%; stretches Sb–O |
| 469.01 | A | 471.03 | 467.02 | 6.29 ± 0.13 | 0.36 | O 91%; stretches Sb–O |
| 472.90 | A | 475.11 | 470.66 | 6.99 ± 0.24 | 0.39 | O 91%; stretches Sb–O |
| 477.27 | A | 479.43 | 475.12 | 6.76 ± 0.15 | 0.38 | O 92%; stretches Sb–O |
| 479.79 | A | 480.76 | 478.80 | 3.07 ± 0.12 | 0.17 | O 92%; stretches Sb–O |
| 486.26 | A | 487.96 | 484.57 | 5.33 ± 0.14 | 0.29 | O 90%; stretches Sb–O |
| 491.79 | A | 493.67 | 489.90 | 5.93 ± 0.19 | 0.32 | O 87%; stretches Sb–O |
| 498.21 | A | 499.45 | 496.93 | 3.95 ± 0.17 | 0.21 | O 89%; stretches Sb–O |
| 505.67 | A | 506.93 | 504.39 | 3.99 ± 0.14 | 0.21 | O 92%; stretches Sb–O |
| 510.07 | A | 509.08 | 511.09 | -3.16 ± 0.15 | -0.16 | O 93%; stretches Sb–O |
| 515.81 | A | 517.04 | 514.56 | 3.89 ± 0.14 | 0.20 | O 92%; stretches Sb–O |
| 522.90 | A | 524.86 | 520.86 | 6.29 ± 0.28 | 0.32 | O 93%; stretches Sb–O |
| 525.87 | A | 525.50 | 526.15 | -1.01 ± 0.10 | -0.05 | O 93%; stretches Sb–O |
| 527.05 | A | 528.24 | 525.73 | 3.95 ± 0.33 | 0.20 | O 92%; stretches Sb–O |
| 538.13 | A | 539.33 | 536.90 | 3.81 ± 0.15 | 0.19 | O 93%; stretches Sb–O |
| 556.55 | A | 556.48 | 556.55 | -0.11 ± 0.10 | -0.01 | O 92%; stretches Sb–O |
| 560.29 | A | 561.24 | 559.25 | 3.12 ± 0.22 | 0.15 | O 94%; stretches Sb–O |
| 567.04 | A | 567.92 | 566.14 | 2.79 ± 0.12 | 0.13 | O 94%; stretches Sb–O |
| 570.48 | A | 572.64 | 568.32 | 6.79 ± 0.18 | 0.32 | O 96%; stretches Sb–O |
| 572.57 | A | 573.33 | 571.71 | 2.54 ± 0.22 | 0.12 | O 94%; stretches Sb–O |
| 580.95 | A | 581.99 | 579.84 | 3.38 ± 0.21 | 0.15 | O 95%; stretches Sb–O |
| 586.80 | A | 588.15 | 585.43 | 4.28 ± 0.14 | 0.19 | O 94%; stretches Sb–O |
| 592.61 | A | 595.13 | 590.07 | 7.94 ± 0.25 | 0.36 | O 96%; stretches Sb–O |
| 602.27 | A | 604.00 | 600.51 | 5.48 ± 0.20 | 0.24 | O 95%; stretches Sb–O |
| 609.73 | A | 611.72 | 607.64 | 6.40 ± 0.34 | 0.28 | O 94%; stretches Sb–O |
| 616.30 | A | 618.12 | 614.39 | 5.86 ± 0.30 | 0.25 | O 95%; stretches Sb–O |
| 626.40 | A | 628.32 | 624.42 | 6.13 ± 0.28 | 0.26 | O 95%; stretches Sb–O |
| 633.89 | A | 635.43 | 632.29 | 4.94 ± 0.23 | 0.21 | O 94%; stretches Sb–O |
| 642.27 | A | 643.45 | 641.01 | 3.84 ± 0.24 | 0.16 | O 95%; stretches Sb–O |
| 645.17 | A | 647.06 | 643.21 | 6.04 ± 0.26 | 0.25 | O 96%; stretches Sb–O |
| 647.55 | A | 649.48 | 645.57 | 6.14 ± 0.22 | 0.25 | O 96%; stretches Sb–O |
| 654.71 | A | 656.06 | 653.22 | 4.47 ± 0.34 | 0.18 | O 95%; stretches Sb–O |
| 658.97 | A | 659.49 | 658.33 | 1.83 ± 0.23 | 0.07 | O 95%; stretches Sb–O |
| 668.52 | A | 670.07 | 666.86 | 5.04 ± 0.30 | 0.20 | O 95%; stretches Sb–O |
| 674.52 | A | 675.19 | 673.57 | 2.54 ± 0.52 | 0.10 | O 94%; stretches Sb–O |
| 679.53 | A | 680.38 | 678.51 | 2.93 ± 0.35 | 0.11 | O 94%; stretches Sb–O |
| 680.78 | A | 681.70 | 679.79 | 3.01 ± 0.18 | 0.12 | O 95%; stretches Sb–O |
| 687.91 | A | 689.56 | 686.11 | 5.43 ± 0.38 | 0.21 | O 95%; stretches Sb–O |
| 697.71 | A | 698.35 | 697.01 | 2.11 ± 0.16 | 0.08 | O 95%; stretches Sb–O |
| 707.47 | A | 707.68 | 707.04 | 1.00 ± 0.38 | 0.04 | O 94%; stretches Sb–O |
| 709.14 | A | 709.62 | 708.49 | 1.77 ± 0.31 | 0.07 | O 94%; stretches Sb–O |
| 714.13 | A | 714.79 | 713.35 | 2.27 ± 0.25 | 0.08 | O 94%; stretches Sb–O |
| 717.40 | A | 718.67 | 716.06 | 4.10 ± 0.23 | 0.15 | O 95%; stretches Sb–O |
| 725.91 | A | 726.86 | 724.88 | 3.11 ± 0.23 | 0.11 | O 95%; stretches Sb–O |
| 731.97 | A | 733.88 | 729.94 | 6.19 ± 0.34 | 0.22 | O 95%; stretches Sb–O |
| 740.58 | A | 739.25 | 741.40 | -3.38 ± 0.74 | -0.12 | O 94%; stretches Sb–O |
| 745.56 | A | 745.86 | 745.10 | 1.19 ± 0.27 | 0.04 | O 95%; stretches Sb–O |
| 750.29 | A | 750.83 | 749.62 | 1.90 ± 0.27 | 0.07 | O 94%; stretches Sb–O |
| 757.41 | A | 758.00 | 756.75 | 1.97 ± 0.17 | 0.07 | O 94%; stretches Sb–O |
| 764.99 | A | 765.14 | 764.76 | 0.60 ± 0.14 | 0.02 | O 95%; stretches Sb–O |
| 783.77 | A | 783.14 | 784.33 | -1.87 ± 0.06 | -0.06 | O 95%; stretches Sb–O |

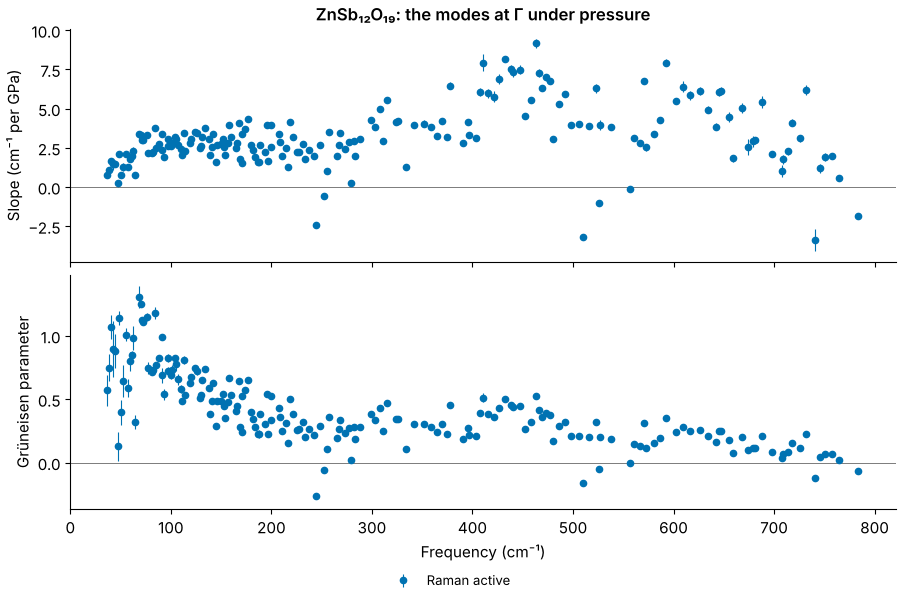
The slope with pressure (top) and the Grüneisen parameter (bottom) of each mode at Γ of polymorph S1 of ZnSb12O19. An error bar is half the difference between the slopes from squeezing and from stretching.

The error bars are numerical, and rounded up. They leave out the functional's own error, which is usually the larger, and all effects of temperature.

```
Our DFT code, r²SCAN+rVV10, the forces in the squeezed cell: 64 atoms (P1 at rest), 3×3×2 k-points, 500 eV, 4 s (median of 385 runs) on one NVIDIA H100 GPU
Our DFT code, r²SCAN+rVV10, the forces in the stretched cell: 64 atoms (P1 at rest), 3×3×2 k-points, 500 eV, 4 s (median of 385 runs) on one NVIDIA H100 GPU
```

